# Simulated properties of SrEuCdSe3O9, polymorph F1 (part 2 of 5)

The nominal charges in SrEuCdSe3O9 are Sr +2, Eu +2, Cd +2, Se +4 and O -2. A structure search gave the polymorphs and their orderings their names. “The learned potential” is the interatomic potential of that search. PET-MAD and PET-OMat are open learned potentials, and are named wherever they're used. Our DFT code, like VASP, is a plane-wave DFT code. These logs supplement a report on the compound, whose other calculations supply the inputs that aren't derived here.

F1-1, one ordering of polymorph F1, as relaxed in r²SCAN+rVV10 with no U, in fractional coordinates:
P1; a 9.462, b 9.638, c 10.857, α 83.6, β 81.4, γ 65.1
Sr 0.477 0.623 0.749
Sr 0.572 0.714 0.342
Sr 0.765 0.612 0.983
Sr 0.849 0.711 0.571
Eu 0.194 0.043 0.915
Eu 0.819 0.960 0.092
Eu 0.903 0.059 0.681
Eu 0.096 0.953 0.323
Cd 0.239 0.390 0.997
Cd 0.431 0.277 0.666
Cd 0.516 0.363 0.242
Cd 0.153 0.306 0.419
Se 0.568 0.935 0.828
Se 0.023 0.379 0.766
Se 0.650 0.285 0.897
Se 0.100 0.736 0.835
Se 0.919 0.271 0.163
Se 0.350 0.690 0.109
Se 0.990 0.614 0.225
Se 0.434 0.071 0.170
Se 0.233 0.597 0.494
Se 0.678 0.058 0.436
Se 0.316 0.979 0.556
Se 0.753 0.395 0.502
O 0.636 0.041 0.719
O 0.634 0.238 0.053
O 0.460 0.364 0.858
O 0.038 0.428 0.612
O 0.335 0.147 0.558
O 0.035 0.627 0.942
O 0.329 0.523 0.104
O 0.352 0.233 0.252
O 0.332 0.133 0.043
O 0.212 0.299 0.807
O 0.317 0.437 0.410
O 0.334 0.534 0.622
O 0.997 0.366 0.050
O 0.956 0.556 0.377
O 0.803 0.700 0.181
O 0.374 0.755 0.958
O 0.680 0.447 0.886
O 0.359 0.952 0.251
O 0.654 0.895 0.428
O 0.669 0.579 0.554
O 0.652 0.427 0.377
O 0.538 0.608 0.149
O 0.655 0.756 0.769
O 0.677 0.902 0.948
O 0.306 0.719 0.416
O 0.293 0.915 0.707
O 0.127 0.058 0.516
O 0.714 0.112 0.284
O 0.012 0.779 0.237
O 0.673 0.301 0.615
O 0.996 0.215 0.777
O 0.012 0.914 0.897
O 0.990 0.774 0.716
O 0.866 0.976 0.481
O 0.003 0.086 0.109
O 0.023 0.235 0.286
Sr has 7 O at 2.44–2.70 Å; Eu has 7 O at 2.42–2.70 Å; Cd has 6 or 7 O at 2.27–2.60 Å; Se has 3 O at 1.69–1.74 Å.
By those neighbours, the Sr polyhedra share corners and edges with one another and form chains; the Eu polyhedra share corners and edges with one another and form chains; the Cd polyhedra share corners and edges with one another and form chains; no two Se share an anion. All the bonds between cations and anions together form a three-dimensional network.

F1-107, an ordering of polymorph F1, as relaxed in r²SCAN+rVV10 with no U, in fractional coordinates:
P1; a 9.464, b 9.668, c 10.832, α 83.5, β 81.4, γ 65.1
Sr 0.760 0.619 0.990
Sr 0.237 0.385 0.011
Sr 0.431 0.283 0.648
Sr 0.187 0.035 0.905
Eu 0.489 0.623 0.755
Eu 0.574 0.722 0.352
Eu 0.520 0.371 0.244
Eu 0.140 0.296 0.419
Cd 0.855 0.703 0.582
Cd 0.815 0.970 0.086
Cd 0.907 0.053 0.663
Cd 0.099 0.945 0.329
Se 0.588 0.935 0.824
Se 0.010 0.374 0.768
Se 0.656 0.280 0.894
Se 0.089 0.741 0.828
Se 0.898 0.262 0.165
Se 0.353 0.714 0.107
Se 0.982 0.646 0.227
Se 0.425 0.065 0.172
Se 0.232 0.606 0.493
Se 0.692 0.040 0.439
Se 0.319 0.953 0.555
Se 0.772 0.399 0.504
O 0.661 0.041 0.720
O 0.621 0.223 0.047
O 0.469 0.366 0.849
O 0.037 0.444 0.618
O 0.342 0.118 0.553
O 0.022 0.623 0.920
O 0.325 0.553 0.104
O 0.336 0.247 0.229
O 0.325 0.099 0.047
O 0.198 0.294 0.810
O 0.321 0.427 0.434
O 0.343 0.570 0.613
O 0.974 0.376 0.075
O 0.960 0.587 0.380
O 0.793 0.726 0.186
O 0.394 0.760 0.953
O 0.680 0.442 0.904
O 0.347 0.965 0.279
O 0.671 0.872 0.457
O 0.684 0.578 0.565
O 0.661 0.438 0.384
O 0.538 0.630 0.156
O 0.676 0.754 0.766
O 0.681 0.902 0.953
O 0.303 0.711 0.385
O 0.305 0.897 0.709
O 0.127 0.032 0.520
O 0.698 0.087 0.283
O 0.007 0.812 0.221
O 0.702 0.294 0.611
O 0.992 0.209 0.753
O 0.000 0.910 0.900
O 0.988 0.792 0.699
O 0.883 0.970 0.472
O 0.977 0.097 0.088
O 0.004 0.204 0.289
Sr has 7 O at 2.44–2.68 Å; Eu has 7 O at 2.45–2.70 Å; Cd has 6 or 7 O at 2.29–2.56 Å; Se has 3 O at 1.69–1.74 Å.
By those neighbours, the Sr polyhedra share corners and edges with one another and form isolated groups; the Eu polyhedra share corners and edges with one another and form isolated groups; the Cd polyhedra share corners and edges with one another and form isolated groups; no two Se share an anion. All the bonds between cations and anions together form a three-dimensional network.

A calculation below may use another cell or other axes, or relax the structure again.

## Vibrations at the zone centre, in DFT: polymorph F1 of SrEuCdSe3O9

Polymorph F1 of SrEuCdSe3O9 has several orderings, and each that is calculated stands for those nearest to it. At 300 K, ordering F1-1 (P1) stands for 74% and ordering F1-107 (P1) stands for 17% of the polymorph. Orderings that stand for the other 10% weren't taken further.

### Ordering F1-1 (P1)

#### The relaxed cell

A calculation with spin can converge on a state that isn't the lowest. With a U, here 8.93 eV on Eu, several fillings of a partly filled shell can each be self-consistent too. So a single point in r²SCAN+rVV10+U came before the relaxation, on a coarse k-mesh and with scf.lower_state_search set to standard. At that setting our DFT code can try other magnetic orders of the same cell and keep a lower one. It doesn't always try any, and no setting proves that a state is the lowest.

That run ended at an energy of -168580.0150 eV, with a net moment of 28.00 μB in its cell. The magnetic atoms kept the relative signs that they started with. The relaxed cell has a net moment of 28.00 μB, with parallel moments on 4 Eu. The table has each atom that was given a starting moment or ended either run with at least 0.3 μB. These moments needn't add up to the cell's.

| Atom | Start (μB) | After the single point (μB) | Relaxed (μB) |
|---|---:|---:|---:|
| Eu1 | 6.42 | 6.78 | 6.80 |
| Eu2 | 6.42 | 6.77 | 6.79 |
| Eu3 | 6.42 | 6.75 | 6.77 |
| Eu4 | 6.42 | 6.77 | 6.79 |

Frequencies are curvatures of the energy at its minimum, and a low one moves a lot with a small error in the structure. So the cell and the atoms were relaxed again with the settings that give the forces: r²SCAN+rVV10 with a Hubbard U of 8.93 eV on Eu in our DFT code, with projector-augmented waves up to 500 eV and a mesh of 3×3×2 k-points through Γ. All the runs here are without spin–orbit coupling. Our DFT code's steps follow, between which the energy can also shift slightly as the basis follows the cell. The aim was forces under 0.004 eV/Å and stresses under 0.01 GPa.

| Step | Energy above the lowest (meV/atom) | Largest force component (eV/Å) | Pressure (GPa) |
| --- | --- | --- | --- |
| 1 | 2.135 | 0.5805 | 0.001 |
| 2 | 0.230 | 0.1288 | -0.381 |
| 3 | 0.088 | 0.0378 | 0.021 |
| 4 | 0.076 | 0.0185 | -0.014 |
| 5 | 0.067 | 0.0066 | 0.005 |
| 6 | 0.067 | 0.0025 | -0.001 |
| 7 | 0.000 | 0.0026 | -0.001 |

The volume went from 14.784 to 14.921 Å³ per atom. The total energy at rest is -2809.6691 eV per atom, which compares only with runs of the same build and settings and the same U. The space group is P1 and the point group 1. The gap on this mesh is 3.77 eV. The primitive cell that it returned, averaged over that symmetry, has these vectors, as rows in Å. They fix the Cartesian axes x, y and z of every tensor below:

```
 9.4950  -0.0231   0.0066
 4.0434   8.7767   0.0138
 1.6366   0.5883  10.7331
```

| Atom | Fractional coordinates in the primitive cell | Moment (μB) |
| --- | --- | --- |
| O1 | 0.63197 0.04346 0.72236 | -0.01 |
| O2 | 0.63086 0.24240 0.05278 | -0.01 |
| O3 | 0.45869 0.36608 0.85760 | 0.00 |
| O4 | 0.03831 0.42799 0.61142 | 0.00 |
| O5 | 0.33810 0.14793 0.56048 | 0.00 |
| O6 | 0.03584 0.62546 0.94164 | 0.00 |
| O7 | 0.32950 0.52053 0.10488 | 0.00 |
| O8 | 0.35310 0.23045 0.25543 | 0.00 |
| O9 | 0.33348 0.13763 0.04304 | -0.01 |
| O10 | 0.21113 0.30342 0.80628 | -0.01 |
| O11 | 0.31716 0.43711 0.41031 | 0.00 |
| O12 | 0.33494 0.53244 0.62187 | 0.00 |
| O13 | 0.99713 0.36602 0.04910 | 0.00 |
| O14 | 0.95904 0.55340 0.37719 | 0.00 |
| O15 | 0.80516 0.69290 0.18205 | -0.01 |
| O16 | 0.37611 0.75094 0.95759 | -0.01 |
| O17 | 0.67741 0.44962 0.88521 | 0.00 |
| O18 | 0.36315 0.95003 0.24611 | -0.01 |
| O19 | 0.65448 0.89363 0.42667 | 0.00 |
| O20 | 0.66918 0.57906 0.55266 | 0.00 |
| O21 | 0.64959 0.42874 0.37762 | 0.00 |
| O22 | 0.53825 0.60535 0.14940 | 0.00 |
| O23 | 0.65538 0.75755 0.76714 | 0.00 |
| O24 | 0.67417 0.89831 0.94859 | -0.01 |
| O25 | 0.30865 0.71728 0.41741 | -0.01 |
| O26 | 0.29330 0.91456 0.70475 | -0.01 |
| O27 | 0.12977 0.06376 0.51418 | -0.02 |
| O28 | 0.71014 0.11529 0.28678 | -0.01 |
| O29 | 0.01391 0.77443 0.23657 | -0.02 |
| O30 | 0.67044 0.30352 0.61426 | -0.01 |
| O31 | 0.99399 0.21857 0.77757 | -0.02 |
| O32 | 0.01261 0.91122 0.89592 | -0.02 |
| O33 | 0.99222 0.76942 0.71567 | -0.01 |
| O34 | 0.86350 0.97435 0.48184 | -0.02 |
| O35 | 0.00052 0.08944 0.11029 | -0.02 |
| O36 | 0.02131 0.23967 0.28499 | -0.01 |
| Se1 | 0.56775 0.93320 0.82864 | 0.00 |
| Se2 | 0.02304 0.38020 0.76589 | 0.00 |
| Se3 | 0.64674 0.28885 0.89801 | 0.00 |
| Se4 | 0.09991 0.73514 0.83469 | 0.00 |
| Se5 | 0.91949 0.27192 0.16227 | 0.00 |
| Se6 | 0.35202 0.68623 0.10794 | 0.00 |
| Se7 | 0.99109 0.61166 0.22587 | 0.00 |
| Se8 | 0.43450 0.07385 0.16942 | 0.00 |
| Se9 | 0.23546 0.59512 0.49471 | 0.00 |
| Se10 | 0.67755 0.05612 0.43774 | 0.00 |
| Se11 | 0.31641 0.98226 0.55524 | 0.00 |
| Se12 | 0.74980 0.39660 0.50125 | 0.00 |
| Sr1 | 0.47658 0.62420 0.74756 | 0.00 |
| Sr2 | 0.57173 0.71448 0.34052 | 0.00 |
| Sr3 | 0.76566 0.61053 0.98271 | 0.00 |
| Sr4 | 0.85065 0.70897 0.56953 | 0.00 |
| Cd1 | 0.23738 0.39155 0.99668 | 0.00 |
| Cd2 | 0.43144 0.27763 0.66696 | 0.00 |
| Cd3 | 0.51581 0.36279 0.24369 | 0.00 |
| Cd4 | 0.15305 0.30612 0.42078 | 0.00 |
| Eu1 | 0.19409 0.04339 0.91568 | 6.80 |
| Eu2 | 0.81769 0.95960 0.09373 | 6.79 |
| Eu3 | 0.90253 0.05854 0.68131 | 6.77 |
| Eu4 | 0.09791 0.95330 0.32250 | 6.79 |

The spins are collinear and parallel, with 28.0 μB in the cell: parallel moments on 4 Eu; the lowest order of the magnetic calculations needs a larger cell.

The U is the same as in the magnetic calculations, where it is calculated by linear response but marked as unsettled. A U belongs to its program's projectors, so this one is our DFT code's alone.

#### Displaced cells and force constants

Each atom that symmetry doesn't relate to an earlier one was moved by 0.015 Å, in as many directions as its site's symmetry needs, and in both senses unless symmetry turns one into the other. That takes 360 cells, where there would be 360 without symmetry. Our DFT code returned these energies in eV (at zero smearing) and forces along x, y and z in eV/Å, with the shifts in Å:

```
at rest; energy -168580.143216
O1 -0.00123 0.00058 0.00008
O2 0.00037 0.00066 -0.00086
O3 -0.00030 0.00022 -0.00042
O4 -0.00022 -0.00036 0.00142
O5 0.00124 -0.00148 0.00007
O6 -0.00014 -0.00055 0.00070
O7 0.00041 0.00050 -0.00002
O8 -0.00063 0.00147 0.00061
O9 -0.00074 0.00088 -0.00048
O10 -0.00004 0.00087 -0.00016
O11 0.00039 -0.00108 -0.00042
O12 0.00144 -0.00054 0.00038
O13 0.00119 0.00046 -0.00165
O14 0.00110 -0.00085 -0.00041
O15 -0.00046 -0.00105 -0.00021
O16 0.00011 -0.00037 -0.00021
O17 -0.00028 0.00049 0.00010
O18 -0.00008 -0.00021 -0.00024
O19 -0.00064 0.00050 -0.00001
O20 0.00019 0.00104 0.00026
O21 -0.00020 0.00086 0.00077
O22 -0.00182 0.00027 0.00007
O23 -0.00052 -0.00057 -0.00005
O24 -0.00116 -0.00003 -0.00101
O25 0.00040 0.00036 0.00048
O26 -0.00104 -0.00046 -0.00076
O27 0.00082 0.00016 -0.00003
O28 -0.00026 -0.00068 0.00034
O29 0.00106 -0.00061 0.00005
O30 -0.00103 -0.00048 0.00020
O31 -0.00079 -0.00023 -0.00008
O32 0.00108 0.00018 0.00022
O33 0.00104 0.00050 0.00017
O34 -0.00048 -0.00012 0.00011
O35 -0.00105 -0.00120 -0.00112
O36 -0.00033 0.00062 -0.00047
Se1 0.00214 -0.00010 0.00127
Se2 0.00070 -0.00018 -0.00167
Se3 -0.00003 -0.00078 0.00080
Se4 -0.00119 0.00017 -0.00147
Se5 -0.00152 0.00069 0.00176
Se6 0.00012 0.00041 0.00100
Se7 -0.00073 0.00111 0.00017
Se8 0.00134 -0.00083 0.00108
Se9 -0.00153 0.00074 -0.00115
Se10 0.00120 -0.00129 -0.00045
Se11 -0.00070 0.00255 0.00011
Se12 0.00170 -0.00173 -0.00095
Sr1 -0.00059 -0.00148 0.00030
Sr2 0.00073 -0.00023 -0.00074
Sr3 0.00106 -0.00016 0.00007
Sr4 0.00069 0.00073 0.00052
Cd1 -0.00060 0.00041 0.00072
Cd2 0.00045 0.00143 0.00006
Cd3 0.00083 -0.00048 -0.00003
Cd4 0.00078 0.00089 0.00045
Eu1 -0.00017 0.00038 0.00063
Eu2 -0.00037 -0.00028 0.00104
Eu3 0.00033 -0.00067 0.00007
Eu4 -0.00203 -0.00102 -0.00101

O1 moved by 0.01500 -0.00004 0.00001; energy -168580.141761
O1 -0.19303 -0.08485 0.12567
O2 -0.00111 0.00152 0.00284
O3 -0.00338 0.00156 -0.00031
O4 0.00014 -0.00045 0.00155
O5 0.00689 -0.00029 0.00502
O6 -0.00159 -0.00144 0.00238
O7 0.00120 0.00253 -0.00068
O8 -0.00129 0.00040 -0.00058
O9 -0.00185 -0.00149 -0.00444
O10 0.00343 -0.00117 -0.00006
O11 0.00019 -0.00162 -0.00080
O12 0.00136 0.00011 0.00006
O13 0.00170 0.00070 -0.00217
O14 0.00139 -0.00070 -0.00105
O15 -0.00115 -0.00083 -0.00111
O16 0.00409 0.00338 -0.00537
O17 0.00111 0.00721 0.00120
O18 0.00041 0.00020 -0.00127
O19 -0.00271 -0.00179 -0.00020
O20 0.00074 0.00487 0.00120
O21 -0.00086 0.00186 -0.00113
O22 -0.00255 0.00149 -0.00100
O23 -0.01448 0.01768 0.00942
O24 -0.03799 -0.00486 0.00270
O25 0.00074 0.00048 0.00010
O26 0.00228 -0.00073 0.00271
O27 0.00843 -0.00099 -0.00296
O28 -0.00023 -0.00079 -0.00322
O29 0.00105 -0.00091 -0.00060
O30 0.00223 0.00764 -0.00614
O31 0.00416 0.00382 0.00247
O32 0.00258 -0.00060 0.00304
O33 0.00487 -0.00543 0.00331
O34 -0.00100 -0.00037 -0.00826
O35 -0.00045 -0.00186 -0.00230
O36 -0.00021 0.00068 -0.00132
Se1 0.19440 0.08325 -0.13490
Se2 -0.00270 -0.00201 -0.00259
Se3 0.00395 -0.00627 -0.00355
Se4 -0.00292 0.00223 -0.00639
Se5 -0.00215 0.00087 0.00309
Se6 -0.00002 -0.00217 0.00549
Se7 -0.00024 0.00101 0.00098
Se8 0.00304 -0.00074 0.00492
Se9 -0.00176 0.00124 -0.00016
Se10 0.00723 -0.00077 0.00628
Se11 -0.00667 0.00156 -0.00357
Se12 -0.00041 -0.00566 0.00303
Sr1 -0.00432 -0.00604 -0.00146
Sr2 0.00126 -0.00082 0.00039
Sr3 0.00224 -0.00428 0.00258
Sr4 0.00372 0.00512 -0.00032
Cd1 -0.00041 0.00167 -0.00005
Cd2 0.01606 -0.01506 0.00345
Cd3 0.00207 -0.00173 0.00063
Cd4 -0.00036 0.00147 0.00051
Eu1 -0.00834 0.00362 0.00118
Eu2 0.00149 0.00146 0.00196
Eu3 0.01351 -0.00233 -0.00117
Eu4 -0.00375 -0.00055 0.00100

O1 moved by -0.01500 0.00004 -0.00001; energy -168580.141798
O1 0.19064 0.09031 -0.13136
O2 0.00183 -0.00018 -0.00454
O3 0.00270 -0.00118 -0.00058
O4 -0.00058 -0.00027 0.00128
O5 -0.00439 -0.00259 -0.00491
O6 0.00128 0.00031 -0.00095
O7 -0.00039 -0.00154 0.00063
O8 0.00004 0.00254 0.00180
O9 0.00037 0.00325 0.00347
O10 -0.00346 0.00291 -0.00025
O11 0.00059 -0.00054 -0.00003
O12 0.00153 -0.00123 0.00071
O13 0.00068 0.00023 -0.00112
O14 0.00081 -0.00100 0.00024
O15 0.00021 -0.00125 0.00069
O16 -0.00389 -0.00416 0.00498
O17 -0.00167 -0.00617 -0.00100
O18 -0.00057 -0.00062 0.00079
O19 0.00141 0.00278 0.00019
O20 -0.00035 -0.00275 -0.00068
O21 0.00044 -0.00014 0.00267
O22 -0.00107 -0.00095 0.00113
O23 0.01363 -0.01872 -0.00971
O24 0.03611 0.00497 -0.00477
O25 0.00007 0.00024 0.00087
O26 -0.00431 -0.00018 -0.00421
O27 -0.00668 0.00129 0.00282
O28 -0.00030 -0.00056 0.00389
O29 0.00106 -0.00032 0.00069
O30 -0.00433 -0.00848 0.00648
O31 -0.00568 -0.00421 -0.00258
O32 -0.00040 0.00094 -0.00256
O33 -0.00276 0.00633 -0.00295
O34 0.00002 0.00013 0.00834
O35 -0.00166 -0.00054 0.00006
O36 -0.00046 0.00057 0.00038
Se1 -0.19297 -0.08878 0.14426
Se2 0.00405 0.00162 -0.00074
Se3 -0.00388 0.00468 0.00516
Se4 0.00053 -0.00184 0.00341
Se5 -0.00089 0.00049 0.00044
Se6 0.00026 0.00300 -0.00351
Se7 -0.00120 0.00122 -0.00063
Se8 -0.00037 -0.00091 -0.00275
Se9 -0.00130 0.00026 -0.00215
Se10 -0.00473 -0.00182 -0.00713
Se11 0.00520 0.00354 0.00376
Se12 0.00381 0.00219 -0.00492
Sr1 0.00311 0.00308 0.00206
Sr2 0.00019 0.00034 -0.00187
Sr3 -0.00012 0.00390 -0.00241
Sr4 -0.00228 -0.00369 0.00133
Cd1 -0.00080 -0.00082 0.00149
Cd2 -0.01518 0.01862 -0.00355
Cd3 -0.00040 0.00077 -0.00069
Cd4 0.00191 0.00030 0.00040
Eu1 0.00798 -0.00289 0.00008
Eu2 -0.00218 -0.00200 0.00013
Eu3 -0.01093 0.00104 0.00093
Eu4 -0.00032 -0.00149 -0.00299

O1 moved by 0.00628 0.01362 0.00002; energy -168580.141341
O1 -0.15704 -0.20134 0.17384
O2 -0.00059 0.00049 0.00504
O3 0.00344 0.00755 0.00746
O4 -0.00034 0.00092 0.00079
O5 -0.00359 -0.00756 -0.00204
O6 -0.00159 0.00085 0.00086
O7 0.00112 0.00320 -0.00001
O8 -0.00065 -0.00048 -0.00136
O9 -0.00107 -0.00207 -0.00337
O10 -0.00410 0.00241 0.00181
O11 -0.00026 -0.00065 -0.00111
O12 0.00086 0.00129 0.00005
O13 0.00145 0.00143 -0.00212
O14 0.00138 0.00036 -0.00145
O15 -0.00216 0.00004 -0.00233
O16 0.00354 0.00211 -0.00489
O17 0.00436 0.01089 0.00120
O18 0.00059 -0.00008 -0.00126
O19 -0.00154 -0.00310 0.00100
O20 0.00136 0.00798 0.00233
O21 -0.00170 0.00243 -0.00215
O22 -0.00169 0.00183 -0.00138
O23 0.01574 0.03749 -0.01073
O24 -0.02233 0.00084 -0.02148
O25 0.00057 0.00086 -0.00037
O26 0.00121 -0.00195 0.00434
O27 0.00282 -0.00124 -0.00195
O28 0.00039 -0.00230 -0.00326
O29 0.00063 -0.00063 -0.00080
O30 0.01290 0.01229 -0.01263
O31 0.00149 0.00110 0.00133
O32 0.00056 -0.00125 0.00156
O33 -0.00274 0.00009 0.00108
O34 -0.00095 -0.00295 -0.00190
O35 -0.00094 -0.00237 -0.00217
O36 -0.00036 0.00053 -0.00177
Se1 0.14906 0.13832 -0.13364
Se2 0.00144 -0.00258 -0.00081
Se3 -0.00444 -0.00410 -0.00674
Se4 -0.00002 0.00043 -0.00169
Se5 -0.00234 0.00105 0.00354
Se6 -0.00069 -0.00273 0.00499
Se7 0.00069 0.00035 0.00194
Se8 0.00135 0.00090 0.00476
Se9 -0.00065 -0.00058 0.00013
Se10 0.00307 0.00456 0.00321
Se11 -0.00133 0.00808 -0.00510
Se12 -0.00004 -0.00942 0.00551
Sr1 -0.00821 -0.00890 -0.00192
Sr2 0.00036 -0.00135 0.00111
Sr3 0.00204 -0.00909 0.00523
Sr4 0.00439 -0.00369 -0.00722
Cd1 0.00140 -0.00010 -0.00205
Cd2 -0.00119 0.01003 -0.00050
Cd3 0.00203 -0.00155 0.00082
Cd4 0.00065 0.00028 0.00211
Eu1 -0.00511 0.00381 0.00017
Eu2 0.00404 0.00356 0.00446
Eu3 0.00520 0.00420 -0.00123
Eu4 -0.00250 -0.00043 0.00080

O1 moved by -0.00628 -0.01362 -0.00002; energy -168580.141289
O1 0.16357 0.20969 -0.18649
O2 0.00130 0.00083 -0.00666
O3 -0.00406 -0.00701 -0.00820
O4 -0.00010 -0.00166 0.00204
O5 0.00614 0.00459 0.00224
O6 0.00131 -0.00194 0.00054
O7 -0.00031 -0.00219 -0.00003
O8 -0.00061 0.00342 0.00259
O9 -0.00043 0.00382 0.00241
O10 0.00404 -0.00068 -0.00213
O11 0.00103 -0.00150 0.00027
O12 0.00199 -0.00239 0.00068
O13 0.00094 -0.00051 -0.00117
O14 0.00083 -0.00206 0.00063
O15 0.00124 -0.00212 0.00193
O16 -0.00333 -0.00283 0.00447
O17 -0.00491 -0.00985 -0.00098
O18 -0.00076 -0.00034 0.00079
O19 0.00026 0.00411 -0.00102
O20 -0.00097 -0.00588 -0.00184
O21 0.00127 -0.00071 0.00367
O22 -0.00195 -0.00128 0.00152
O23 -0.01758 -0.03998 0.01136
O24 0.02022 -0.00074 0.01954
O25 0.00025 -0.00013 0.00134
O26 -0.00326 0.00106 -0.00585
O27 -0.00117 0.00156 0.00188
O28 -0.00091 0.00094 0.00397
O29 0.00148 -0.00058 0.00090
O30 -0.01473 -0.01300 0.01285
O31 -0.00306 -0.00158 -0.00150
O32 0.00159 0.00162 -0.00113
O33 0.00479 0.00093 -0.00075
O34 -0.00003 0.00271 0.00216
O35 -0.00116 -0.00004 -0.00006
O36 -0.00030 0.00071 0.00084
Se1 -0.15315 -0.14583 0.14856
Se2 -0.00007 0.00224 -0.00252
Se3 0.00445 0.00255 0.00832
Se4 -0.00235 -0.00011 -0.00122
Se5 -0.00070 0.00034 -0.00002
Se6 0.00094 0.00354 -0.00299
Se7 -0.00215 0.00187 -0.00160
Se8 0.00133 -0.00255 -0.00261
Se9 -0.00240 0.00205 -0.00241
Se10 -0.00066 -0.00711 -0.00415
Se11 -0.00012 -0.00302 0.00530
Se12 0.00348 0.00599 -0.00741
Sr1 0.00710 0.00592 0.00254
Sr2 0.00109 0.00086 -0.00259
Sr3 0.00003 0.00874 -0.00514
Sr4 -0.00305 0.00508 0.00829
Cd1 -0.00257 0.00093 0.00347
Cd2 0.00147 -0.00621 0.00029
Cd3 -0.00036 0.00060 -0.00089
Cd4 0.00089 0.00151 -0.00123
Eu1 0.00475 -0.00305 0.00112
Eu2 -0.00477 -0.00410 -0.00236
Eu3 -0.00425 -0.00557 0.00130
Eu4 -0.00156 -0.00162 -0.00282

O1 moved by 0.00226 0.00081 0.01481; energy -168580.141945
O1 0.09545 0.11784 -0.19326
O2 0.00004 0.00135 0.00139
O3 -0.00229 0.00169 -0.00302
O4 -0.00004 -0.00062 -0.00013
O5 0.01067 0.00194 0.00462
O6 0.00124 -0.00116 0.00011
O7 -0.00012 -0.00052 0.00078
O8 -0.00089 0.00334 0.00340
O9 -0.00069 0.00219 0.00199
O10 0.00155 0.00005 -0.00225
O11 0.00071 -0.00169 0.00022
O12 0.00134 -0.00131 -0.00027
O13 0.00081 -0.00056 -0.00051
O14 0.00081 -0.00118 0.00174
O15 0.00170 -0.00234 0.00273
O16 -0.00235 -0.00201 0.00272
O17 -0.00084 0.00145 0.00014
O18 -0.00128 -0.00061 0.00164
O19 0.00049 0.00423 0.00327
O20 -0.00007 -0.00197 -0.00103
O21 0.00042 -0.00033 0.00248
O22 -0.00196 -0.00062 0.00192
O23 0.00723 -0.01301 -0.02044
O24 -0.00306 -0.01936 0.03052
O25 0.00045 0.00044 0.00108
O26 -0.00242 0.00068 -0.00706
O27 0.00272 0.00087 0.00002
O28 -0.00199 0.00047 0.01049
O29 0.00149 -0.00018 0.00160
O30 -0.00893 -0.00751 0.00472
O31 -0.00115 -0.00068 -0.00173
O32 0.00246 -0.00043 -0.00107
O33 0.00069 0.00119 -0.00320
O34 -0.00545 0.00158 0.00725
O35 -0.00101 -0.00041 0.00054
O36 0.00008 0.00031 0.00137
Se1 -0.09978 -0.07941 0.16772
Se2 -0.00024 0.00016 -0.00005
Se3 0.00311 -0.00173 0.00117
Se4 -0.00181 0.00094 0.00123
Se5 -0.00089 0.00097 -0.00119
Se6 0.00087 0.00186 -0.00245
Se7 -0.00230 0.00164 -0.00241
Se8 0.00198 -0.00249 -0.00445
Se9 -0.00169 0.00125 -0.00120
Se10 0.00225 -0.00444 -0.00968
Se11 -0.00665 -0.00429 0.00419
Se12 0.00277 0.00214 -0.00422
Sr1 0.00239 0.00028 0.00378
Sr2 -0.00023 -0.00075 -0.00383
Sr3 0.00020 0.00702 -0.00223
Sr4 0.00138 -0.00667 0.00296
Cd1 0.00020 0.00017 0.00104
Cd2 0.00079 0.00365 0.00472
Cd3 -0.00044 0.00142 -0.00341
Cd4 0.00015 0.00223 -0.00170
Eu1 0.00327 -0.00195 0.00113
Eu2 -0.00646 -0.00295 -0.00634
Eu3 0.00532 -0.00043 0.00645
Eu4 0.00000 -0.00168 -0.00395

O1 moved by -0.00226 -0.00081 -0.01481; energy -168580.141966
O1 -0.09188 -0.11032 0.18831
O2 0.00070 -0.00002 -0.00317
O3 0.00165 -0.00127 0.00214
O4 -0.00041 -0.00011 0.00300
O5 -0.00827 -0.00489 -0.00450
O6 -0.00151 0.00006 0.00128
O7 0.00094 0.00152 -0.00084
O8 -0.00038 -0.00039 -0.00219
O9 -0.00082 -0.00044 -0.00301
O10 -0.00159 0.00168 0.00194
O11 0.00007 -0.00045 -0.00105
O12 0.00154 0.00022 0.00104
O13 0.00158 0.00148 -0.00280
O14 0.00140 -0.00053 -0.00255
O15 -0.00262 0.00023 -0.00314
O16 0.00258 0.00127 -0.00317
O17 0.00027 -0.00047 0.00006
O18 0.00111 0.00019 -0.00212
O19 -0.00178 -0.00326 -0.00336
O20 0.00046 0.00406 0.00156
O21 -0.00082 0.00205 -0.00093
O22 -0.00169 0.00116 -0.00180
O23 -0.00812 0.01193 0.02014
O24 0.00040 0.01854 -0.03152
O25 0.00035 0.00028 -0.00011
O26 0.00032 -0.00160 0.00557
O27 -0.00113 -0.00056 -0.00006
O28 0.00152 -0.00184 -0.00998
O29 0.00063 -0.00104 -0.00152
O30 0.00693 0.00662 -0.00431
O31 -0.00043 0.00020 0.00157
O32 -0.00030 0.00079 0.00150
O33 0.00134 -0.00016 0.00353
O34 0.00464 -0.00185 -0.00714
O35 -0.00108 -0.00199 -0.00280
O36 -0.00074 0.00094 -0.00231
Se1 0.09830 0.07336 -0.16042
Se2 0.00163 -0.00051 -0.00331
Se3 -0.00311 0.00023 0.00050
Se4 -0.00056 -0.00060 -0.00413
Se5 -0.00216 0.00040 0.00474
Se6 -0.00062 -0.00104 0.00448
Se7 0.00084 0.00060 0.00276
Se8 0.00074 0.00080 0.00664
Se9 -0.00137 0.00023 -0.00112
Se10 0.00006 0.00191 0.00883
Se11 0.00531 0.00942 -0.00400
Se12 0.00063 -0.00559 0.00232
Sr1 -0.00360 -0.00325 -0.00321
Sr2 0.00171 0.00030 0.00235
Sr3 0.00192 -0.00733 0.00243
Sr4 -0.00003 0.00816 -0.00199
Cd1 -0.00140 0.00067 0.00041
Cd2 0.00013 -0.00073 -0.00462
Cd3 0.00212 -0.00241 0.00337
Cd4 0.00141 -0.00046 0.00259
Eu1 -0.00364 0.00270 0.00014
Eu2 0.00568 0.00239 0.00845
Eu3 -0.00480 -0.00089 -0.00637
Eu4 -0.00408 -0.00036 0.00195

O2 moved by 0.01500 -0.00004 0.00001; energy -168580.142805
O1 -0.00268 0.00023 -0.00001
O2 -0.05507 0.00714 0.02056
O3 -0.00854 0.00202 0.02828
O4 0.00021 -0.00045 0.00097
O5 0.00140 -0.00116 -0.00027
O6 0.00027 -0.00085 0.00080
O7 0.00136 -0.00860 -0.00076
O8 0.00264 0.00120 -0.00327
O9 0.00413 0.00208 -0.00044
O10 0.00188 0.00016 -0.00018
O11 0.00050 -0.00160 -0.00102
O12 0.00176 -0.00125 0.00097
O13 0.00455 0.00098 -0.00385
O14 0.00139 -0.00087 -0.00024
O15 -0.00075 -0.00200 0.00056
O16 -0.00022 -0.00051 0.00131
O17 -0.00340 0.00724 -0.01581
O18 0.00496 0.00154 -0.00308
O19 -0.00130 0.00021 -0.00033
O20 0.00008 0.00148 -0.00007
O21 -0.00053 0.00135 0.00114
O22 -0.00435 0.00241 0.00042
O23 -0.00063 0.00076 0.00040
O24 -0.00121 0.00179 0.00010
O25 0.00050 0.00006 0.00051
O26 -0.00078 -0.00037 -0.00108
O27 0.00150 -0.00011 -0.00011
O28 -0.00186 -0.00081 0.00271
O29 0.00184 -0.00123 0.00051
O30 -0.00189 -0.00017 -0.00044
O31 0.00016 -0.00019 -0.00039
O32 0.00157 -0.00082 -0.00050
O33 0.00097 0.00023 -0.00005
O34 -0.00062 -0.00020 -0.00008
O35 0.00399 -0.00305 0.00108
O36 0.00454 -0.00079 0.00259
Se1 0.00188 -0.00094 -0.00137
Se2 -0.00161 -0.00013 -0.00096
Se3 0.05162 -0.00298 -0.03135
Se4 -0.00128 0.00115 -0.00124
Se5 -0.00638 0.00003 0.00149
Se6 0.00438 0.00208 -0.00001
Se7 -0.00198 0.00192 -0.00003
Se8 -0.00240 -0.00137 0.00417
Se9 -0.00179 0.00115 -0.00110
Se10 0.00203 -0.00097 -0.00046
Se11 -0.00137 0.00245 0.00070
Se12 0.00131 -0.00204 -0.00087
Sr1 0.00167 -0.00162 0.00055
Sr2 0.00166 -0.00179 -0.00002
Sr3 -0.00018 -0.00350 -0.00027
Sr4 0.00051 0.00056 0.00067
Cd1 -0.00774 0.00426 -0.00073
Cd2 0.00009 -0.00004 -0.00175
Cd3 0.00540 -0.00197 -0.00123
Cd4 -0.00148 0.00142 0.00126
Eu1 -0.00312 0.00100 0.00071
Eu2 0.00641 -0.00553 0.00138
Eu3 -0.00013 0.00047 0.00115
Eu4 -0.00391 0.00057 -0.00159

O2 moved by -0.01500 0.00004 -0.00001; energy -168580.142791
O1 0.00026 0.00096 0.00017
O2 0.05644 -0.00535 -0.02459
O3 0.00797 -0.00142 -0.02955
O4 -0.00067 -0.00028 0.00189
O5 0.00109 -0.00179 0.00043
O6 -0.00056 -0.00026 0.00060
O7 -0.00052 0.00970 0.00071
O8 -0.00392 0.00177 0.00458
O9 -0.00575 -0.00040 -0.00052
O10 -0.00196 0.00159 -0.00014
O11 0.00029 -0.00054 0.00020
O12 0.00114 0.00015 -0.00019
O13 -0.00216 -0.00003 0.00050
O14 0.00081 -0.00083 -0.00056
O15 -0.00019 -0.00010 -0.00098
O16 0.00045 -0.00025 -0.00175
O17 0.00263 -0.00633 0.01579
O18 -0.00518 -0.00199 0.00265
O19 0.00002 0.00079 0.00032
O20 0.00030 0.00059 0.00061
O21 0.00012 0.00037 0.00045
O22 0.00071 -0.00191 -0.00030
O23 -0.00040 -0.00192 -0.00052
O24 -0.00110 -0.00186 -0.00214
O25 0.00031 0.00065 0.00047
O26 -0.00131 -0.00056 -0.00044
O27 0.00013 0.00042 0.00006
O28 0.00134 -0.00056 -0.00196
O29 0.00027 0.00001 -0.00042
O30 -0.00020 -0.00080 0.00090
O31 -0.00177 -0.00027 0.00023
O32 0.00059 0.00118 0.00092
O33 0.00110 0.00077 0.00039
O34 -0.00032 -0.00003 0.00032
O35 -0.00601 0.00060 -0.00326
O36 -0.00514 0.00202 -0.00347
Se1 0.00239 0.00075 0.00397
Se2 0.00303 -0.00022 -0.00238
Se3 -0.05217 0.00114 0.03577
Se4 -0.00110 -0.00079 -0.00168
Se5 0.00334 0.00134 0.00206
Se6 -0.00417 -0.00122 0.00204
Se7 0.00052 0.00030 0.00037
Se8 0.00507 -0.00029 -0.00209
Se9 -0.00127 0.00032 -0.00123
Se10 0.00036 -0.00160 -0.00047
Se11 -0.00003 0.00266 -0.00050
Se12 0.00211 -0.00140 -0.00108
Sr1 -0.00288 -0.00128 0.00000
Sr2 -0.00020 0.00134 -0.00148
Sr3 0.00234 0.00319 0.00047
Sr4 0.00087 0.00090 0.00035
Cd1 0.00658 -0.00351 0.00225
Cd2 0.00077 0.00289 0.00183
Cd3 -0.00365 0.00083 0.00099
Cd4 0.00304 0.00033 -0.00041
Eu1 0.00279 -0.00023 0.00060
Eu2 -0.00722 0.00496 0.00075
Eu3 0.00081 -0.00186 -0.00105
Eu4 -0.00014 -0.00259 -0.00045

O2 moved by 0.00628 0.01362 0.00002; energy -168580.142489
O1 -0.00104 -0.00006 0.00058
O2 -0.01755 -0.09931 0.06253
O3 -0.00637 -0.00415 -0.00766
O4 -0.00009 -0.00063 0.00062
O5 0.00137 -0.00163 -0.00026
O6 -0.00011 0.00074 0.00056
O7 -0.00532 0.00646 0.00077
O8 0.00056 -0.00211 -0.00161
O9 0.00280 -0.00020 0.00013
O10 -0.00009 0.00004 -0.00019
O11 0.00000 -0.00143 -0.00047
O12 0.00063 -0.00022 -0.00049
O13 0.00283 -0.00010 -0.00203
O14 0.00139 -0.00011 -0.00142
O15 0.00049 0.00193 -0.00087
O16 0.00009 0.00145 -0.00160
O17 0.00720 0.00601 -0.04115
O18 0.00583 0.00139 -0.00290
O19 -0.00053 0.00098 -0.00058
O20 0.00042 0.00106 -0.00066
O21 0.00028 0.00062 0.00202
O22 -0.00153 0.00638 0.00131
O23 0.00021 0.00304 0.00114
O24 0.00278 0.00378 0.00287
O25 0.00050 0.00094 0.00033
O26 -0.00098 0.00017 -0.00114
O27 0.00065 -0.00004 -0.00012
O28 -0.00076 -0.00235 -0.00375
O29 -0.00122 0.00303 -0.00252
O30 -0.00141 -0.00184 0.00141
O31 -0.00162 -0.00190 -0.00027
O32 -0.00024 0.00182 0.00198
O33 0.00097 0.00106 0.00035
O34 -0.00088 0.00013 -0.00041
O35 -0.00209 -0.00449 -0.00201
O36 0.00266 -0.00088 0.00086
Se1 -0.00051 -0.00184 -0.00388
Se2 -0.00044 0.00136 -0.00031
Se3 0.01929 0.05862 -0.01811
Se4 -0.00086 -0.00199 -0.00185
Se5 -0.00369 0.00511 0.00322
Se6 0.00125 -0.00437 0.00166
Se7 -0.00076 -0.00206 0.00088
Se8 -0.00336 0.00482 0.00320
Se9 -0.00112 0.00032 -0.00053
Se10 0.00120 -0.00140 0.00031
Se11 -0.00088 0.00239 0.00089
Se12 0.00211 -0.00068 -0.00145
Sr1 0.00176 -0.00441 0.00315
Sr2 -0.00032 -0.00249 -0.00067
Sr3 -0.00422 -0.00591 -0.00149
Sr4 0.00037 -0.00019 0.00122
Cd1 0.00039 0.00319 -0.00011
Cd2 0.00049 0.00282 0.00135
Cd3 0.00183 0.00993 0.00640
Cd4 0.00002 0.00127 0.00116
Eu1 -0.00066 0.00015 0.00005
Eu2 -0.00096 0.01758 0.00138
Eu3 0.00122 -0.00112 -0.00108
Eu4 -0.00198 -0.00065 -0.00072

O2 moved by -0.00628 -0.01362 -0.00002; energy -168580.142458
O1 -0.00136 0.00129 -0.00043
O2 0.01827 0.10250 -0.06569
O3 0.00601 0.00439 0.00692
O4 -0.00036 -0.00011 0.00224
O5 0.00112 -0.00132 0.00042
O6 -0.00016 -0.00187 0.00084
O7 0.00605 -0.00549 -0.00081
O8 -0.00184 0.00512 0.00287
O9 -0.00435 0.00198 -0.00112
O10 0.00005 0.00170 -0.00012
O11 0.00079 -0.00072 -0.00035
O12 0.00227 -0.00090 0.00128
O13 -0.00045 0.00103 -0.00128
O14 0.00081 -0.00161 0.00064
O15 -0.00143 -0.00406 0.00046
O16 0.00013 -0.00221 0.00117
O17 -0.00750 -0.00469 0.04039
O18 -0.00611 -0.00183 0.00248
O19 -0.00075 0.00002 0.00056
O20 -0.00005 0.00099 0.00119
O21 -0.00069 0.00109 -0.00044
O22 -0.00214 -0.00577 -0.00114
O23 -0.00126 -0.00419 -0.00128
O24 -0.00518 -0.00394 -0.00499
O25 0.00030 -0.00022 0.00066
O26 -0.00111 -0.00109 -0.00039
O27 0.00098 0.00035 0.00007
O28 0.00025 0.00104 0.00450
O29 0.00336 -0.00432 0.00267
O30 -0.00069 0.00086 -0.00095
O31 0.00002 0.00143 0.00012
O32 0.00242 -0.00147 -0.00158
O33 0.00111 -0.00006 -0.00002
O34 -0.00005 -0.00037 0.00066
O35 -0.00002 0.00211 -0.00025
O36 -0.00331 0.00213 -0.00178
Se1 0.00481 0.00161 0.00657
Se2 0.00183 -0.00169 -0.00303
Se3 -0.01987 -0.06086 0.02124
Se4 -0.00153 0.00236 -0.00106
Se5 0.00066 -0.00374 0.00033
Se6 -0.00095 0.00520 0.00035
Se7 -0.00069 0.00434 -0.00055
Se8 0.00607 -0.00660 -0.00100
Se9 -0.00194 0.00117 -0.00180
Se10 0.00119 -0.00117 -0.00122
Se11 -0.00052 0.00271 -0.00068
Se12 0.00132 -0.00275 -0.00049
Sr1 -0.00292 0.00151 -0.00258
Sr2 0.00179 0.00205 -0.00084
Sr3 0.00634 0.00561 0.00167
Sr4 0.00101 0.00166 -0.00019
Cd1 -0.00166 -0.00236 0.00162
Cd2 0.00035 0.00000 -0.00131
Cd3 -0.00032 -0.01098 -0.00618
Cd4 0.00154 0.00049 -0.00029
Eu1 0.00033 0.00060 0.00123
Eu2 0.00065 -0.01927 0.00091
Eu3 -0.00054 -0.00027 0.00117
Eu4 -0.00208 -0.00140 -0.00131

O2 moved by 0.00226 0.00081 0.01481; energy -168580.140159
O1 0.00224 0.00515 0.00159
O2 0.01390 0.05084 -0.41189
O3 0.03266 -0.01966 0.01105
O4 -0.00065 -0.00095 0.00560
O5 0.00132 -0.00105 0.00226
O6 0.00011 -0.00138 -0.00103
O7 -0.00548 0.00752 -0.00754
O8 -0.00906 -0.00229 0.00312
O9 -0.00366 0.00432 -0.00774
O10 0.00202 0.00149 -0.00050
O11 0.00020 0.00145 0.00296
O12 0.00537 -0.00300 0.00655
O13 0.00476 0.00248 -0.00783
O14 0.00069 -0.00097 0.00194
O15 -0.00140 -0.00285 -0.00088
O16 0.00176 -0.00118 -0.00634
O17 -0.01707 -0.03682 -0.00590
O18 -0.00566 -0.00242 0.00201
O19 -0.00240 -0.00300 0.00258
O20 -0.00003 0.00070 0.00404
O21 0.00449 0.00028 0.00910
O22 -0.00100 0.00702 -0.00398
O23 -0.00120 -0.00295 -0.00029
O24 -0.00271 0.00087 -0.00537
O25 -0.00041 -0.00095 0.00292
O26 -0.00113 -0.00175 0.00112
O27 0.00068 -0.00001 0.00265
O28 0.00196 -0.01207 0.02410
O29 0.00112 -0.00262 0.00121
O30 -0.00491 -0.00277 0.01212
O31 -0.00584 -0.00048 0.00075
O32 0.00140 -0.00018 -0.00274
O33 0.00104 0.00096 0.00020
O34 0.00380 -0.00220 0.00592
O35 0.00296 -0.00221 -0.00234
O36 0.00316 -0.00029 0.00196
Se1 0.00037 -0.00178 0.00639
Se2 0.00371 0.00257 -0.00483
Se3 -0.02720 -0.00484 0.37246
Se4 -0.00178 0.00177 0.00012
Se5 -0.00934 -0.00038 0.00634
Se6 -0.00032 -0.00363 0.00761
Se7 0.00005 0.00269 -0.00107
Se8 0.01226 0.00197 0.00777
Se9 -0.00308 0.00060 -0.00782
Se10 0.00257 0.00276 -0.01355
Se11 -0.00052 0.00302 -0.00327
Se12 0.00300 0.00185 -0.01250
Sr1 -0.00296 0.00803 -0.00582
Sr2 0.00087 0.00144 -0.00356
Sr3 0.00591 0.00324 0.00850
Sr4 0.00104 0.00242 -0.00326
Cd1 -0.00660 0.00072 0.01243
Cd2 -0.00470 -0.00209 -0.01030
Cd3 0.00201 0.00280 0.00656
Cd4 0.00155 -0.00074 -0.00498
Eu1 0.00015 -0.00050 0.00527
Eu2 -0.00037 0.00651 0.00734
Eu3 0.00298 -0.00786 -0.00762
Eu4 -0.00261 0.00043 -0.00356

O2 moved by -0.00226 -0.00081 -0.01481; energy -168580.140024
O1 -0.00471 -0.00402 -0.00138
O2 -0.01557 -0.05866 0.44314
O3 -0.03377 0.02037 -0.01237
O4 0.00020 0.00022 -0.00278
O5 0.00116 -0.00192 -0.00211
O6 -0.00040 0.00029 0.00245
O7 0.00628 -0.00658 0.00741
O8 0.00766 0.00514 -0.00188
O9 0.00222 -0.00255 0.00674
O10 -0.00213 0.00025 0.00020
O11 0.00061 -0.00362 -0.00385
O12 -0.00253 0.00193 -0.00584
O13 -0.00237 -0.00157 0.00453
O14 0.00152 -0.00072 -0.00279
O15 0.00050 0.00081 0.00046
O16 -0.00154 0.00045 0.00595
O17 0.01691 0.03836 0.00637
O18 0.00549 0.00199 -0.00249
O19 0.00110 0.00398 -0.00261
O20 0.00042 0.00141 -0.00352
O21 -0.00489 0.00146 -0.00756
O22 -0.00264 -0.00640 0.00406
O23 0.00018 0.00186 0.00022
O24 0.00049 -0.00085 0.00343
O25 0.00122 0.00170 -0.00198
O26 -0.00096 0.00085 -0.00263
O27 0.00095 0.00032 -0.00274
O28 -0.00232 0.01039 -0.02311
O29 0.00095 0.00147 -0.00119
O30 0.00285 0.00183 -0.01184
O31 0.00431 -0.00001 -0.00089
O32 0.00074 0.00060 0.00324
O33 0.00104 0.00003 0.00016
O34 -0.00473 0.00195 -0.00570
O35 -0.00513 -0.00024 0.00003
O36 -0.00382 0.00152 -0.00291
Se1 0.00386 0.00156 -0.00398
Se2 -0.00232 -0.00293 0.00150
Se3 0.02988 0.01050 -0.40595
Se4 -0.00060 -0.00148 -0.00309
Se5 0.00631 0.00186 -0.00274
Se6 0.00063 0.00447 -0.00563
Se7 -0.00153 -0.00052 0.00145
Se8 -0.00958 -0.00358 -0.00547
Se9 0.00004 0.00087 0.00556
Se10 -0.00018 -0.00532 0.01273
Se11 -0.00087 0.00210 0.00349
Se12 0.00037 -0.00534 0.01065
Sr1 0.00178 -0.01108 0.00645
Sr2 0.00058 -0.00194 0.00210
Sr3 -0.00382 -0.00359 -0.00840
Sr4 0.00033 -0.00097 0.00431
Cd1 0.00539 0.00015 -0.01110
Cd2 0.00565 0.00500 0.01049
Cd3 -0.00067 -0.00259 -0.00471
Cd4 0.00002 0.00251 0.00590
Eu1 -0.00048 0.00126 -0.00406
Eu2 -0.00034 -0.00708 -0.00508
Eu3 -0.00235 0.00663 0.00778
Eu4 -0.00144 -0.00248 0.00159

O3 moved by 0.01500 -0.00004 0.00001; energy -168580.140633
O1 -0.00424 0.00617 -0.00177
O2 -0.00798 -0.00243 0.03453
O3 -0.34740 0.09138 -0.05341
O4 0.00170 -0.00135 0.00320
O5 0.00218 0.00037 0.00120
O6 0.00324 -0.00645 0.00209
O7 -0.00875 -0.00551 -0.00599
O8 -0.00286 0.00037 -0.00012
O9 -0.00195 0.01098 -0.00957
O10 0.03397 -0.00139 0.00805
O11 0.00038 0.00026 0.00145
O12 0.00423 -0.00676 0.00867
O13 0.00546 0.00024 -0.00286
O14 0.00175 -0.00129 0.00007
O15 0.00082 -0.00200 0.00111
O16 -0.00194 0.00146 0.00150
O17 0.04764 0.02593 0.00600
O18 -0.00099 0.00103 -0.00196
O19 -0.00134 -0.00023 0.00035
O20 0.00031 0.00150 -0.00080
O21 -0.00009 0.00143 0.00071
O22 -0.00504 0.00296 0.00125
O23 -0.00037 0.00315 -0.00071
O24 -0.00354 0.00017 -0.00258
O25 -0.00062 -0.00129 0.00274
O26 -0.00118 0.00057 -0.00122
O27 0.00230 0.00000 -0.00020
O28 -0.00057 -0.00197 0.00431
O29 0.00189 -0.00188 0.00065
O30 -0.00301 -0.00138 -0.00428
O31 0.01115 0.00471 -0.00190
O32 0.00292 -0.00505 -0.00138
O33 0.00227 -0.00107 0.00125
O34 -0.00027 -0.00080 0.00055
O35 0.00118 -0.00143 -0.00051
O36 0.00129 0.00018 0.00038
Se1 0.00299 -0.00541 0.00377
Se2 -0.01773 0.00226 -0.00391
Se3 0.26352 -0.11355 0.03177
Se4 -0.00107 0.00685 -0.00308
Se5 -0.00548 0.00014 0.00063
Se6 0.00569 0.00143 -0.00161
Se7 -0.00237 0.00300 0.00024
Se8 0.00914 -0.00125 0.00760
Se9 -0.00368 0.00126 -0.00624
Se10 0.00245 -0.00054 -0.00315
Se11 -0.00224 0.00145 0.00049
Se12 -0.00004 -0.00258 0.00067
Sr1 0.01340 -0.00059 0.00154
Sr2 0.00173 -0.00105 -0.00109
Sr3 -0.00692 -0.00662 -0.00364
Sr4 -0.00082 0.00117 0.00033
Cd1 0.00974 -0.00082 -0.00409
Cd2 0.00526 -0.00108 -0.00565
Cd3 0.00435 -0.00503 -0.00729
Cd4 -0.00052 0.00050 -0.00050
Eu1 -0.00360 -0.00136 0.00120
Eu2 -0.00195 0.00764 -0.00177
Eu3 -0.00116 0.00359 0.00444
Eu4 -0.00327 0.00003 -0.00144

O3 moved by -0.01500 0.00004 -0.00001; energy -168580.140745
O1 0.00181 -0.00485 0.00191
O2 0.00856 0.00369 -0.03574
O3 0.32618 -0.08139 0.04439
O4 -0.00215 0.00064 -0.00044
O5 0.00032 -0.00333 -0.00106
O6 -0.00356 0.00542 -0.00070
O7 0.00957 0.00645 0.00584
O8 0.00159 0.00259 0.00136
O9 0.00047 -0.00931 0.00863
O10 -0.03454 0.00298 -0.00855
O11 0.00041 -0.00240 -0.00228
O12 -0.00128 0.00565 -0.00789
O13 -0.00305 0.00067 -0.00041
O14 0.00045 -0.00043 -0.00087
O15 -0.00174 -0.00009 -0.00149
O16 0.00216 -0.00224 -0.00193
O17 -0.04622 -0.02446 -0.00552
O18 0.00080 -0.00146 0.00151
O19 0.00006 0.00124 -0.00037
O20 0.00006 0.00056 0.00133
O21 -0.00030 0.00027 0.00088
O22 0.00136 -0.00240 -0.00110
O23 -0.00070 -0.00424 0.00057
O24 0.00119 -0.00021 0.00051
O25 0.00142 0.00201 -0.00176
O26 -0.00089 -0.00151 -0.00030
O27 -0.00065 0.00031 0.00014
O28 0.00004 0.00060 -0.00358
O29 0.00023 0.00065 -0.00055
O30 0.00082 0.00041 0.00481
O31 -0.01272 -0.00522 0.00171
O32 -0.00075 0.00541 0.00181
O33 -0.00021 0.00208 -0.00094
O34 -0.00069 0.00057 -0.00033
O35 -0.00327 -0.00098 -0.00171
O36 -0.00194 0.00107 -0.00129
Se1 0.00125 0.00513 -0.00111
Se2 0.01904 -0.00259 0.00066
Se3 -0.24239 0.10173 -0.02373
Se4 -0.00132 -0.00653 0.00019
Se5 0.00242 0.00125 0.00284
Se6 -0.00537 -0.00057 0.00363
Se7 0.00090 -0.00076 0.00008
Se8 -0.00642 -0.00041 -0.00545
Se9 0.00060 0.00022 0.00390
Se10 -0.00004 -0.00204 0.00221
Se11 0.00084 0.00367 -0.00029
Se12 0.00345 -0.00081 -0.00263
Sr1 -0.01449 -0.00217 -0.00101
Sr2 -0.00027 0.00059 -0.00042
Sr3 0.00900 0.00623 0.00374
Sr4 0.00221 0.00027 0.00073
Cd1 -0.01260 0.00202 0.00708
Cd2 -0.00461 0.00379 0.00538
Cd3 -0.00267 0.00401 0.00719
Cd4 0.00207 0.00128 0.00140
Eu1 0.00323 0.00216 0.00006
Eu2 0.00121 -0.00814 0.00381
Eu3 0.00187 -0.00494 -0.00424
Eu4 -0.00080 -0.00207 -0.00058

O3 moved by 0.00628 0.01362 0.00002; energy -168580.142590
O1 -0.00121 0.00952 0.00007
O2 -0.00150 -0.00556 -0.00470
O3 -0.06266 -0.06331 -0.00675
O4 -0.00008 -0.00129 0.00275
O5 0.00208 -0.00026 0.00044
O6 -0.00057 -0.00057 0.00065
O7 -0.00072 0.00141 0.00578
O8 -0.00080 0.00029 -0.00049
O9 0.00059 0.00497 -0.00617
O10 0.01212 -0.00235 0.00186
O11 0.00010 -0.00208 -0.00063
O12 -0.00143 -0.00247 -0.00210
O13 0.00192 -0.00025 -0.00139
O14 0.00113 -0.00105 -0.00011
O15 -0.00027 -0.00066 0.00016
O16 0.00080 0.00311 0.00177
O17 0.04467 -0.01426 0.00528
O18 0.00080 0.00142 -0.00176
O19 -0.00045 0.00106 0.00007
O20 0.00155 -0.00084 -0.00229
O21 -0.00015 0.00051 0.00064
O22 -0.00097 0.00028 0.00111
O23 0.00190 0.00481 0.00082
O24 -0.00153 0.00192 -0.00183
O25 0.00048 0.00078 0.00039
O26 -0.00126 0.00268 -0.00238
O27 0.00050 0.00064 -0.00012
O28 -0.00044 -0.00068 0.00042
O29 0.00075 -0.00027 0.00016
O30 -0.00275 -0.00367 0.00077
O31 -0.00073 -0.00086 0.00006
O32 0.00004 0.00246 0.00080
O33 -0.00049 0.00140 -0.00050
O34 -0.00062 0.00007 0.00055
O35 -0.00104 -0.00131 -0.00134
O36 -0.00021 0.00051 -0.00057
Se1 -0.00115 -0.00915 0.00379
Se2 -0.00334 0.00304 -0.00281
Se3 -0.00018 0.06446 0.00176
Se4 0.00155 -0.00173 -0.00167
Se5 -0.00151 0.00142 0.00143
Se6 -0.00118 -0.00199 -0.00204
Se7 -0.00045 0.00122 -0.00021
Se8 0.00304 -0.00207 0.00617
Se9 -0.00102 0.00095 -0.00026
Se10 0.00128 -0.00158 -0.00107
Se11 -0.00148 0.00048 0.00210
Se12 0.00137 0.00058 -0.00017
Sr1 0.00292 0.00176 0.00098
Sr2 0.00042 -0.00116 -0.00062
Sr3 -0.00179 -0.00285 -0.00127
Sr4 0.00040 0.00007 0.00040
Cd1 0.00673 0.00393 -0.00426
Cd2 0.00499 0.01102 0.00655
Cd3 0.00078 0.00159 -0.00034
Cd4 0.00063 0.00137 0.00033
Eu1 -0.00148 -0.00197 0.00059
Eu2 0.00037 -0.00185 0.00195
Eu3 0.00170 -0.00186 -0.00169
Eu4 -0.00219 -0.00173 -0.00101

O3 moved by -0.00628 -0.01362 -0.00002; energy -168580.142595
O1 -0.00120 -0.00852 0.00002
O2 0.00223 0.00698 0.00267
O3 0.06276 0.06189 0.00767
O4 -0.00037 0.00056 0.00009
O5 0.00040 -0.00268 -0.00030
O6 0.00027 -0.00053 0.00077
O7 0.00150 -0.00046 -0.00578
O8 -0.00043 0.00267 0.00171
O9 -0.00212 -0.00326 0.00530
O10 -0.01239 0.00410 -0.00220
O11 0.00068 -0.00008 -0.00023
O12 0.00428 0.00138 0.00282
O13 0.00044 0.00117 -0.00189
O14 0.00107 -0.00066 -0.00071
O15 -0.00066 -0.00142 -0.00058
O16 -0.00057 -0.00382 -0.00211
O17 -0.04427 0.01516 -0.00495
O18 -0.00096 -0.00184 0.00129
O19 -0.00082 -0.00004 -0.00010
O20 -0.00115 0.00287 0.00277
O21 -0.00027 0.00120 0.00090
O22 -0.00266 0.00023 -0.00097
O23 -0.00290 -0.00596 -0.00091
O24 -0.00074 -0.00198 -0.00016
O25 0.00033 -0.00004 0.00056
O26 -0.00085 -0.00354 0.00082
O27 0.00111 -0.00032 0.00005
O28 -0.00008 -0.00066 0.00021
O29 0.00136 -0.00094 -0.00008
O30 0.00067 0.00270 -0.00032
O31 -0.00089 0.00036 -0.00021
O32 0.00211 -0.00206 -0.00035
O33 0.00257 -0.00040 0.00084
O34 -0.00034 -0.00029 -0.00035
O35 -0.00109 -0.00108 -0.00090
O36 -0.00046 0.00074 -0.00038
Se1 0.00543 0.00901 -0.00130
Se2 0.00478 -0.00337 -0.00052
Se3 -0.00179 -0.06500 -0.00059
Se4 -0.00392 0.00204 -0.00128
Se5 -0.00149 -0.00004 0.00210
Se6 0.00143 0.00283 0.00397
Se7 -0.00100 0.00099 0.00056
Se8 -0.00041 0.00040 -0.00406
Se9 -0.00202 0.00053 -0.00201
Se10 0.00110 -0.00101 0.00021
Se11 0.00009 0.00460 -0.00184
Se12 0.00205 -0.00399 -0.00172
Sr1 -0.00367 -0.00381 -0.00093
Sr2 0.00102 0.00069 -0.00085
Sr3 0.00392 0.00256 0.00142
Sr4 0.00096 0.00140 0.00066
Cd1 -0.00778 -0.00300 0.00552
Cd2 -0.00426 -0.00821 -0.00691
Cd3 0.00086 -0.00250 0.00037
Cd4 0.00094 0.00040 0.00058
Eu1 0.00117 0.00271 0.00066
Eu2 -0.00111 0.00121 0.00016
Eu3 -0.00104 0.00048 0.00179
Eu4 -0.00186 -0.00032 -0.00099

O3 moved by 0.00226 0.00081 0.01481; energy -168580.142150
O1 -0.00143 0.01019 -0.00318
O2 0.02815 -0.02146 0.01208
O3 -0.09467 0.02283 -0.13006
O4 0.00001 -0.00054 0.00137
O5 0.00213 -0.00043 0.00113
O6 0.00032 0.00068 -0.00131
O7 0.00323 0.01137 0.00943
O8 -0.00114 0.00208 0.00280
O9 -0.00257 -0.00460 0.00243
O10 0.01315 -0.00106 -0.00377
O11 0.00065 0.00099 0.00312
O12 0.00801 -0.00898 0.01155
O13 0.00185 0.00050 -0.00234
O14 0.00073 -0.00117 0.00227
O15 -0.00043 -0.00144 0.00081
O16 0.00045 0.00140 -0.00444
O17 0.01806 0.00725 -0.00921
O18 -0.00116 -0.00130 0.00216
O19 -0.00086 0.00026 0.00114
O20 -0.00013 -0.00089 0.00054
O21 0.00208 0.00016 0.00470
O22 0.00019 0.00091 0.00152
O23 -0.00084 0.00103 -0.00169
O24 -0.00291 0.00031 -0.00466
O25 -0.00082 -0.00183 0.00390
O26 -0.00064 -0.00125 -0.00116
O27 0.00164 0.00001 0.00089
O28 -0.00056 -0.00120 0.00500
O29 0.00098 -0.00118 0.00134
O30 -0.01196 -0.00043 0.01135
O31 0.00124 0.00089 -0.00089
O32 0.00147 -0.00062 -0.00147
O33 0.00061 0.00066 -0.00125
O34 -0.00006 -0.00016 0.00153
O35 0.00003 -0.00135 -0.00062
O36 0.00078 0.00041 0.00155
Se1 -0.00027 -0.00357 0.00888
Se2 -0.00376 0.00080 -0.00196
Se3 0.05631 -0.02046 0.06943
Se4 -0.00217 0.00045 0.00228
Se5 -0.00385 0.00050 -0.00010
Se6 -0.00386 -0.00486 0.00315
Se7 -0.00016 0.00178 -0.00257
Se8 0.00163 0.00082 -0.00363
Se9 -0.00432 0.00104 -0.00907
Se10 0.00147 -0.00122 -0.00459
Se11 -0.00174 0.00212 -0.00069
Se12 0.00160 0.00329 -0.00643
Sr1 0.00197 -0.00131 0.00843
Sr2 0.00087 0.00080 -0.00371
Sr3 -0.00167 -0.00265 0.00028
Sr4 0.00085 0.00101 -0.00007
Cd1 -0.01137 0.00229 0.01951
Cd2 0.00350 0.00648 0.01256
Cd3 0.00039 -0.00225 -0.00837
Cd4 0.00044 0.00029 -0.00221
Eu1 0.00030 -0.00028 0.00384
Eu2 -0.00131 0.00473 0.00101
Eu3 0.00132 -0.00138 0.00097
Eu4 -0.00182 -0.00048 -0.00346

O3 moved by -0.00226 -0.00081 -0.01481; energy -168580.142155
O1 -0.00098 -0.00916 0.00341
O2 -0.02653 0.02218 -0.01334
O3 0.09336 -0.02026 0.13086
O4 -0.00046 -0.00019 0.00150
O5 0.00038 -0.00251 -0.00098
O6 -0.00061 -0.00182 0.00274
O7 -0.00243 -0.01019 -0.00932
O8 -0.00011 0.00086 -0.00159
O9 0.00105 0.00633 -0.00341
O10 -0.01340 0.00282 0.00356
O11 0.00013 -0.00317 -0.00398
O12 -0.00523 0.00811 -0.01100
O13 0.00054 0.00043 -0.00097
O14 0.00147 -0.00053 -0.00310
O15 -0.00051 -0.00065 -0.00123
O16 -0.00022 -0.00216 0.00399
O17 -0.01877 -0.00646 0.00920
O18 0.00099 0.00089 -0.00264
O19 -0.00042 0.00074 -0.00116
O20 0.00051 0.00300 0.00000
O21 -0.00251 0.00156 -0.00319
O22 -0.00382 -0.00039 -0.00140
O23 -0.00020 -0.00220 0.00160
O24 0.00062 -0.00038 0.00265
O25 0.00165 0.00259 -0.00297
O26 -0.00145 0.00034 -0.00036
O27 -0.00002 0.00030 -0.00095
O28 0.00004 -0.00016 -0.00433
O29 0.00112 -0.00004 -0.00126
O30 0.01014 -0.00056 -0.01120
O31 -0.00288 -0.00138 0.00076
O32 0.00068 0.00100 0.00192
O33 0.00146 0.00033 0.00161
O34 -0.00089 -0.00008 -0.00131
O35 -0.00213 -0.00105 -0.00162
O36 -0.00145 0.00083 -0.00250
Se1 0.00456 0.00339 -0.00639
Se2 0.00521 -0.00113 -0.00139
Se3 -0.05477 0.01809 -0.06810
Se4 -0.00021 -0.00011 -0.00525
Se5 0.00080 0.00086 0.00366
Se6 0.00408 0.00568 -0.00109
Se7 -0.00129 0.00044 0.00293
Se8 0.00106 -0.00249 0.00580
Se9 0.00127 0.00045 0.00683
Se10 0.00091 -0.00135 0.00371
Se11 0.00035 0.00299 0.00090
Se12 0.00182 -0.00682 0.00455
Sr1 -0.00317 -0.00155 -0.00792
Sr2 0.00057 -0.00128 0.00224
Sr3 0.00383 0.00238 -0.00009
Sr4 0.00053 0.00045 0.00110
Cd1 0.00937 -0.00137 -0.01779
Cd2 -0.00353 -0.00453 -0.01419
Cd3 0.00128 0.00130 0.00834
Cd4 0.00112 0.00149 0.00311
Eu1 -0.00063 0.00104 -0.00259
Eu2 0.00057 -0.00529 0.00111
Eu3 -0.00066 0.00001 -0.00090
Eu4 -0.00224 -0.00158 0.00145

O4 moved by 0.01500 -0.00004 0.00001; energy -168580.142789
O1 -0.00087 0.00028 0.00023
O2 0.00081 0.00061 -0.00137
O3 0.00162 -0.00051 -0.00043
O4 -0.05678 0.00527 0.02485
O5 0.00204 -0.01055 -0.00064
O6 -0.00172 -0.00101 0.00063
O7 0.00055 0.00082 -0.00040
O8 -0.00053 0.00092 -0.00003
O9 -0.00048 0.00016 0.00002
O10 -0.00847 0.00246 0.02901
O11 0.00381 -0.00145 -0.00458
O12 0.00658 0.00072 0.00040
O13 0.00040 0.00086 -0.00247
O14 -0.00056 -0.00100 0.00208
O15 -0.00063 -0.00114 -0.00035
O16 0.00043 -0.00021 -0.00057
O17 0.00075 0.00065 -0.00028
O18 0.00001 -0.00045 -0.00026
O19 0.00004 -0.00028 0.00046
O20 0.00534 -0.00052 0.00264
O21 0.00462 -0.00044 0.00386
O22 -0.00118 -0.00002 -0.00004
O23 -0.00003 -0.00174 -0.00086
O24 -0.00127 -0.00029 -0.00130
O25 0.00557 0.00218 -0.00245
O26 -0.00135 -0.00055 0.00078
O27 -0.00166 0.00231 0.00033
O28 0.00000 -0.00069 0.00046
O29 0.00037 -0.00096 -0.00028
O30 0.00238 0.00013 -0.00202
O31 -0.00362 0.00706 -0.01552
O32 0.00093 0.00151 0.00067
O33 0.00096 0.00252 0.00137
O34 -0.00072 -0.00078 0.00079
O35 -0.00117 -0.00070 -0.00148
O36 -0.00064 0.00118 -0.00019
Se1 0.00215 0.00096 0.00154
Se2 0.05303 -0.00236 -0.03671
Se3 -0.00239 -0.00087 0.00153
Se4 -0.00138 -0.00068 -0.00425
Se5 -0.00194 0.00023 0.00196
Se6 -0.00051 0.00028 0.00168
Se7 0.00015 0.00148 0.00011
Se8 0.00107 -0.00045 0.00125
Se9 -0.00553 0.00019 0.00219
Se10 0.00019 -0.00055 -0.00054
Se11 0.00355 0.00410 -0.00090
Se12 -0.00337 -0.00284 -0.00145
Sr1 -0.00364 -0.00087 0.00034
Sr2 -0.00115 0.00132 -0.00135
Sr3 0.00056 0.00105 0.00127
Sr4 0.00783 -0.00432 0.00081
Cd1 -0.00088 -0.00101 -0.00103
Cd2 -0.00673 0.00546 -0.00152
Cd3 -0.00146 0.00009 0.00088
Cd4 0.00539 -0.00038 -0.00049
Eu1 0.00211 0.00009 0.00101
Eu2 -0.00051 -0.00044 0.00121
Eu3 -0.00099 -0.00411 -0.00036
Eu4 -0.00111 -0.00266 -0.00020

O4 moved by -0.01500 0.00004 -0.00001; energy -168580.142799
O1 -0.00158 0.00089 -0.00006
O2 -0.00007 0.00071 -0.00038
O3 -0.00224 0.00093 -0.00040
O4 0.05573 -0.00650 -0.01969
O5 0.00042 0.00750 0.00078
O6 0.00140 -0.00012 0.00078
O7 0.00026 0.00018 0.00034
O8 -0.00073 0.00202 0.00124
O9 -0.00102 0.00160 -0.00101
O10 0.00837 -0.00088 -0.02889
O11 -0.00300 -0.00072 0.00365
O12 -0.00357 -0.00173 0.00034
O13 0.00199 0.00008 -0.00088
O14 0.00277 -0.00070 -0.00296
O15 -0.00032 -0.00094 -0.00009
O16 -0.00020 -0.00052 0.00014
O17 -0.00127 0.00031 0.00049
O18 -0.00018 0.00004 -0.00022
O19 -0.00132 0.00129 -0.00049
O20 -0.00506 0.00264 -0.00218
O21 -0.00509 0.00217 -0.00236
O22 -0.00246 0.00056 0.00016
O23 -0.00100 0.00061 0.00076
O24 -0.00104 0.00023 -0.00072
O25 -0.00471 -0.00142 0.00338
O26 -0.00075 -0.00034 -0.00228
O27 0.00329 -0.00197 -0.00038
O28 -0.00051 -0.00067 0.00021
O29 0.00175 -0.00025 0.00037
O30 -0.00447 -0.00111 0.00247
O31 0.00226 -0.00746 0.01559
O32 0.00123 -0.00113 -0.00023
O33 0.00111 -0.00151 -0.00101
O34 -0.00023 0.00056 -0.00056
O35 -0.00093 -0.00170 -0.00077
O36 -0.00003 0.00007 -0.00078
Se1 0.00213 -0.00118 0.00100
Se2 -0.05114 0.00230 0.03053
Se3 0.00231 -0.00069 0.00009
Se4 -0.00099 0.00101 0.00128
Se5 -0.00112 0.00113 0.00162
Se6 0.00076 0.00054 0.00034
Se7 -0.00161 0.00075 0.00026
Se8 0.00161 -0.00121 0.00094
Se9 0.00249 0.00128 -0.00441
Se10 0.00220 -0.00202 -0.00035
Se11 -0.00492 0.00097 0.00108
Se12 0.00676 -0.00060 -0.00048
Sr1 0.00246 -0.00211 0.00020
Sr2 0.00259 -0.00182 -0.00011
Sr3 0.00153 -0.00133 -0.00108
Sr4 -0.00640 0.00582 0.00019
Cd1 -0.00028 0.00185 0.00251
Cd2 0.00759 -0.00252 0.00156
Cd3 0.00313 -0.00103 -0.00090
Cd4 -0.00391 0.00233 0.00157
Eu1 -0.00242 0.00061 0.00029
Eu2 -0.00023 -0.00012 0.00089
Eu3 0.00160 0.00276 0.00045
Eu4 -0.00295 0.00059 -0.00181

O4 moved by 0.00628 0.01362 0.00002; energy -168580.142454
O1 -0.00116 0.00179 -0.00015
O2 0.00048 0.00042 -0.00159
O3 -0.00042 -0.00060 -0.00042
O4 -0.01867 -0.10324 0.06974
O5 -0.00423 0.00464 0.00080
O6 -0.00003 -0.00127 0.00127
O7 0.00057 0.00042 -0.00038
O8 -0.00100 0.00107 0.00051
O9 -0.00157 0.00113 -0.00136
O10 -0.00615 -0.00325 -0.00731
O11 0.00168 -0.00484 -0.00281
O12 0.00519 -0.00160 0.00094
O13 0.00082 -0.00086 -0.00038
O14 0.00055 -0.00253 -0.00477
O15 -0.00095 -0.00071 -0.00075
O16 0.00024 0.00038 -0.00061
O17 -0.00116 -0.00113 -0.00005
O18 0.00005 0.00035 -0.00043
O19 -0.00250 0.00364 -0.00197
O20 -0.00079 -0.00216 -0.00058
O21 0.00265 -0.00059 0.00202
O22 -0.00196 0.00011 -0.00007
O23 -0.00194 0.00125 0.00175
O24 -0.00130 0.00053 -0.00084
O25 0.00661 0.00205 -0.00236
O26 -0.00097 0.00132 -0.00213
O27 0.00134 0.00590 0.00110
O28 -0.00003 -0.00008 -0.00046
O29 0.00117 -0.00001 -0.00050
O30 0.00054 -0.00105 -0.00025
O31 0.00653 0.00580 -0.04033
O32 0.00186 0.00379 0.00152
O33 0.00526 0.00500 0.00435
O34 0.00032 0.00267 -0.00038
O35 -0.00079 -0.00121 -0.00204
O36 0.00013 0.00043 0.00071
Se1 0.00253 -0.00237 0.00094
Se2 0.02054 0.06080 -0.02600
Se3 -0.00103 0.00070 0.00207
Se4 -0.00406 -0.00158 -0.00701
Se5 -0.00108 0.00172 0.00129
Se6 -0.00009 0.00016 0.00187
Se7 -0.00073 0.00085 0.00105
Se8 0.00174 -0.00123 0.00174
Se9 -0.00685 0.00639 0.00133
Se10 0.00131 -0.00387 0.00007
Se11 -0.00001 -0.00213 0.00074
Se12 -0.00031 0.00262 0.00050
Sr1 -0.00118 -0.00176 -0.00034
Sr2 0.00062 -0.00003 -0.00049
Sr3 0.00196 -0.00070 -0.00110
Sr4 -0.00020 0.01855 0.00002
Cd1 -0.00057 0.00185 0.00196
Cd2 0.00138 0.00440 -0.00083
Cd3 0.00004 -0.00001 0.00075
Cd4 0.00199 0.01166 0.00684
Eu1 0.00209 -0.00260 0.00353
Eu2 -0.00064 -0.00119 0.00162
Eu3 -0.00487 -0.00638 -0.00141
Eu4 -0.00300 -0.00337 -0.00091

O4 moved by -0.00628 -0.01362 -0.00002; energy -168580.142475
O1 -0.00130 -0.00061 0.00032
O2 0.00026 0.00091 -0.00016
O3 -0.00022 0.00103 -0.00042
O4 0.01822 0.10068 -0.06552
O5 0.00680 -0.00757 -0.00066
O6 -0.00031 0.00010 0.00015
O7 0.00024 0.00057 0.00032
O8 -0.00026 0.00188 0.00070
O9 0.00005 0.00065 0.00036
O10 0.00583 0.00520 0.00690
O11 -0.00088 0.00261 0.00194
O12 -0.00225 0.00048 -0.00017
O13 0.00159 0.00180 -0.00299
O14 0.00165 0.00077 0.00388
O15 0.00000 -0.00137 0.00031
O16 -0.00001 -0.00112 0.00019
O17 0.00062 0.00211 0.00025
O18 -0.00021 -0.00075 -0.00006
O19 0.00119 -0.00257 0.00190
O20 0.00117 0.00421 0.00112
O21 -0.00307 0.00231 -0.00048
O22 -0.00168 0.00042 0.00019
O23 0.00089 -0.00237 -0.00183
O24 -0.00102 -0.00059 -0.00118
O25 -0.00569 -0.00130 0.00328
O26 -0.00112 -0.00222 0.00062
O27 0.00031 -0.00565 -0.00119
O28 -0.00048 -0.00127 0.00111
O29 0.00094 -0.00120 0.00058
O30 -0.00261 0.00009 0.00066
O31 -0.00836 -0.00664 0.04115
O32 0.00032 -0.00340 -0.00106
O33 -0.00310 -0.00389 -0.00392
O34 -0.00126 -0.00287 0.00059
O35 -0.00130 -0.00117 -0.00021
O36 -0.00080 0.00083 -0.00167
Se1 0.00176 0.00214 0.00160
Se2 -0.01859 -0.06044 0.02119
Se3 0.00098 -0.00229 -0.00045
Se4 0.00164 0.00195 0.00394
Se5 -0.00198 -0.00037 0.00228
Se6 0.00034 0.00066 0.00015
Se7 -0.00073 0.00137 -0.00069
Se8 0.00095 -0.00044 0.00045
Se9 0.00376 -0.00480 -0.00365
Se10 0.00108 0.00125 -0.00094
Se11 -0.00144 0.00724 -0.00054
Se12 0.00371 -0.00607 -0.00242
Sr1 -0.00001 -0.00120 0.00091
Sr2 0.00084 -0.00044 -0.00098
Sr3 0.00013 0.00042 0.00130
Sr4 0.00115 -0.01599 0.00081
Cd1 -0.00058 -0.00098 -0.00045
Cd2 -0.00040 -0.00154 0.00088
Cd3 0.00162 -0.00094 -0.00078
Cd4 -0.00028 -0.00981 -0.00624
Eu1 -0.00246 0.00330 -0.00224
Eu2 -0.00011 0.00062 0.00047
Eu3 0.00553 0.00502 0.00152
Eu4 -0.00107 0.00129 -0.00107

O4 moved by 0.00226 0.00081 0.01481; energy -168580.140022
O1 -0.00104 -0.00014 -0.00146
O2 -0.00003 -0.00003 0.00333
O3 0.00174 0.00070 -0.00080
O4 0.01534 0.06295 -0.44410
O5 -0.00455 0.00579 -0.00727
O6 0.00330 0.00403 0.00227
O7 0.00046 0.00085 0.00223
O8 -0.00087 0.00411 0.00411
O9 0.00323 -0.00146 0.00567
O10 0.03322 -0.01940 0.01158
O11 -0.00809 -0.00465 0.00219
O12 -0.00150 0.00288 -0.00689
O13 -0.00268 -0.00198 0.01052
O14 0.00322 -0.01175 0.02368
O15 0.00363 -0.00324 0.00547
O16 0.00005 -0.00188 0.00194
O17 -0.00552 -0.00007 0.00096
O18 -0.00089 -0.00150 0.00218
O19 -0.00065 -0.00181 0.00102
O20 0.00439 0.00031 -0.00079
O21 0.00325 0.00008 0.00329
O22 -0.00164 0.00003 0.00267
O23 -0.00022 -0.00100 -0.00291
O24 -0.00097 0.00030 -0.00074
O25 -0.00529 -0.00199 0.00286
O26 0.00057 -0.00114 -0.00683
O27 0.00186 0.00671 -0.00400
O28 -0.00070 -0.00068 0.00256
O29 -0.00079 -0.00438 0.00270
O30 0.00265 0.00174 -0.00598
O31 -0.01774 -0.03873 -0.00648
O32 0.00021 -0.00189 -0.00002
O33 -0.00037 0.00136 -0.00409
O34 -0.00161 -0.00181 -0.00104
O35 -0.00132 -0.00155 0.00264
O36 0.00433 -0.00002 0.00777
Se1 0.00135 0.00160 0.00253
Se2 -0.02949 -0.01373 0.40705
Se3 0.00291 0.00230 -0.00237
Se4 -0.00296 -0.00157 0.00354
Se5 -0.00027 0.00440 -0.00973
Se6 0.00019 0.00109 -0.00272
Se7 0.00085 0.00528 -0.01338
Se8 -0.00033 -0.00099 -0.00565
Se9 0.00981 0.00363 0.00522
Se10 0.00236 0.00010 -0.00141
Se11 -0.00137 -0.00160 0.00642
Se12 -0.00634 -0.00332 0.00338
Sr1 -0.00028 -0.00224 0.00497
Sr2 0.00011 0.00134 -0.00324
Sr3 0.00376 -0.00744 -0.00755
Sr4 0.00079 0.00672 0.00725
Cd1 -0.00569 -0.00313 -0.00964
Cd2 -0.00534 0.00151 0.01188
Cd3 0.00157 -0.00220 -0.00550
Cd4 0.00244 0.00249 0.00451
Eu1 -0.00242 0.01008 -0.00561
Eu2 -0.00003 0.00151 -0.00277
Eu3 0.00529 0.00261 0.00849
Eu4 -0.00195 0.00083 -0.00385

O4 moved by -0.00226 -0.00081 -0.01481; energy -168580.140140
O1 -0.00141 0.00128 0.00162
O2 0.00077 0.00135 -0.00505
O3 -0.00232 -0.00026 -0.00005
O4 -0.01335 -0.05427 0.41392
O5 0.00705 -0.00869 0.00750
O6 -0.00357 -0.00510 -0.00091
O7 0.00035 0.00015 -0.00227
O8 -0.00041 -0.00114 -0.00284
O9 -0.00469 0.00319 -0.00660
O10 -0.03281 0.02087 -0.01142
O11 0.00901 0.00259 -0.00305
O12 0.00432 -0.00398 0.00768
O13 0.00505 0.00288 -0.01369
O14 -0.00117 0.01036 -0.02480
O15 -0.00459 0.00117 -0.00589
O16 0.00017 0.00113 -0.00237
O17 0.00492 0.00106 -0.00079
O18 0.00072 0.00106 -0.00263
O19 -0.00061 0.00276 -0.00099
O20 -0.00395 0.00181 0.00138
O21 -0.00366 0.00165 -0.00172
O22 -0.00200 0.00051 -0.00253
O23 -0.00079 -0.00020 0.00274
O24 -0.00135 -0.00036 -0.00131
O25 0.00610 0.00273 -0.00188
O26 -0.00265 0.00021 0.00528
O27 -0.00023 -0.00648 0.00399
O28 0.00017 -0.00069 -0.00185
O29 0.00292 0.00319 -0.00260
O30 -0.00473 -0.00268 0.00639
O31 0.01578 0.03769 0.00604
O32 0.00193 0.00220 0.00043
O33 0.00234 -0.00045 0.00434
O34 0.00064 0.00154 0.00127
O35 -0.00080 -0.00089 -0.00488
O36 -0.00500 0.00125 -0.00870
Se1 0.00293 -0.00175 0.00006
Se2 0.02813 0.00584 -0.37526
Se3 -0.00296 -0.00386 0.00397
Se4 0.00064 0.00193 -0.00632
Se5 -0.00274 -0.00299 0.01321
Se6 0.00006 -0.00027 0.00472
Se7 -0.00231 -0.00307 0.01366
Se8 0.00300 -0.00066 0.00777
Se9 -0.01286 -0.00220 -0.00766
Se10 0.00004 -0.00263 0.00048
Se11 -0.00009 0.00670 -0.00620
Se12 0.00972 -0.00024 -0.00536
Sr1 -0.00091 -0.00072 -0.00432
Sr2 0.00134 -0.00181 0.00171
Sr3 -0.00162 0.00702 0.00770
Sr4 0.00055 -0.00521 -0.00636
Cd1 0.00445 0.00390 0.01101
Cd2 0.00625 0.00131 -0.01166
Cd3 0.00008 0.00124 0.00542
Cd4 -0.00057 -0.00189 -0.00549
Eu1 0.00208 -0.00923 0.00684
Eu2 -0.00070 -0.00206 0.00485
Eu3 -0.00460 -0.00392 -0.00829
Eu4 -0.00211 -0.00286 0.00181

O5 moved by 0.01500 -0.00004 0.00001; energy -168580.141731
O1 0.00445 -0.00744 0.00934
O2 0.00052 0.00073 -0.00081
O3 0.00062 0.00072 0.00029
O4 0.00061 -0.00683 -0.00426
O5 -0.19908 -0.16544 -0.04190
O6 0.00064 -0.00017 0.00004
O7 0.00045 0.00113 -0.00008
O8 -0.00310 0.00188 0.00119
O9 -0.00140 0.00059 -0.00021
O10 -0.00921 0.00393 0.00413
O11 -0.00114 0.00361 -0.00265
O12 0.00175 0.00490 -0.00078
O13 0.00085 -0.00009 -0.00088
O14 0.00121 -0.00160 -0.00042
O15 0.00001 -0.00161 -0.00016
O16 -0.00030 0.00006 -0.00109
O17 0.00016 0.00117 -0.00005
O18 -0.00156 -0.00037 0.00117
O19 -0.00034 -0.00438 -0.00188
O20 0.00025 0.00201 0.00053
O21 0.00061 0.00149 0.00045
O22 -0.00216 0.00072 -0.00015
O23 -0.00171 -0.00312 -0.00035
O24 -0.00068 -0.00113 0.00155
O25 0.00271 0.00464 -0.00019
O26 -0.00257 0.00790 -0.01819
O27 0.04727 0.03160 0.01576
O28 0.00100 -0.00205 -0.00672
O29 0.00195 -0.00026 0.00004
O30 0.00359 0.00116 -0.00070
O31 -0.00043 -0.00283 -0.00216
O32 0.00210 0.00066 -0.00060
O33 0.00234 0.00074 0.00042
O34 0.01005 -0.00635 -0.00001
O35 0.00004 -0.00145 -0.00093
O36 0.00153 -0.00053 0.00189
Se1 0.00715 0.00665 -0.00600
Se2 0.00594 0.00080 0.00359
Se3 -0.00182 -0.00122 0.00009
Se4 -0.00303 -0.00102 -0.00080
Se5 -0.00295 0.00122 0.00060
Se6 0.00019 -0.00056 0.00140
Se7 -0.00108 0.00172 0.00010
Se8 0.00257 -0.00004 0.00067
Se9 -0.00237 -0.00463 0.00165
Se10 -0.00285 0.00616 0.00565
Se11 0.11655 0.12484 0.02155
Se12 -0.00120 -0.00336 0.00068
Sr1 0.00057 -0.00577 0.00100
Sr2 0.00260 -0.00065 -0.00133
Sr3 0.00068 0.00072 -0.00033
Sr4 -0.00030 0.00333 -0.00018
Cd1 -0.00012 -0.00011 -0.00017
Cd2 0.01628 0.01151 0.00942
Cd3 0.00114 -0.00210 0.00172
Cd4 0.01703 -0.00012 0.00630
Eu1 0.00126 0.00222 0.00367
Eu2 -0.00161 0.00036 0.00194
Eu3 -0.00918 0.00000 0.00339
Eu4 -0.00647 -0.00395 -0.00621

O5 moved by -0.01500 0.00004 -0.00001; energy -168580.141676
O1 -0.00678 0.00845 -0.00900
O2 0.00021 0.00060 -0.00092
O3 -0.00123 -0.00028 -0.00115
O4 -0.00103 0.00610 0.00708
O5 0.20496 0.16947 0.04242
O6 -0.00092 -0.00094 0.00136
O7 0.00036 -0.00013 0.00003
O8 0.00181 0.00107 0.00009
O9 -0.00009 0.00116 -0.00074
O10 0.00905 -0.00221 -0.00444
O11 0.00189 -0.00573 0.00177
O12 0.00113 -0.00588 0.00151
O13 0.00154 0.00101 -0.00242
O14 0.00100 -0.00014 -0.00038
O15 -0.00095 -0.00048 -0.00025
O16 0.00053 -0.00080 0.00067
O17 -0.00072 -0.00019 0.00025
O18 0.00140 -0.00005 -0.00161
O19 -0.00095 0.00528 0.00179
O20 0.00013 0.00009 -0.00001
O21 -0.00102 0.00024 0.00109
O22 -0.00148 -0.00018 0.00028
O23 0.00065 0.00195 0.00024
O24 -0.00163 0.00105 -0.00354
O25 -0.00181 -0.00386 0.00115
O26 0.00053 -0.00894 0.01640
O27 -0.04754 -0.03265 -0.01636
O28 -0.00152 0.00068 0.00725
O29 0.00016 -0.00098 0.00004
O30 -0.00556 -0.00207 0.00108
O31 -0.00113 0.00237 0.00201
O32 0.00009 -0.00030 0.00104
O33 -0.00024 0.00024 -0.00006
O34 -0.01090 0.00599 0.00023
O35 -0.00213 -0.00095 -0.00132
O36 -0.00217 0.00178 -0.00283
Se1 -0.00280 -0.00677 0.00845
Se2 -0.00456 -0.00114 -0.00687
Se3 0.00176 -0.00035 0.00150
Se4 0.00062 0.00136 -0.00214
Se5 -0.00010 0.00015 0.00293
Se6 0.00005 0.00137 0.00060
Se7 -0.00037 0.00052 0.00023
Se8 0.00013 -0.00164 0.00144
Se9 -0.00070 0.00605 -0.00387
Se10 0.00532 -0.00861 -0.00645
Se11 -0.12052 -0.12676 -0.02142
Se12 0.00456 -0.00015 -0.00254
Sr1 -0.00172 0.00273 -0.00038
Sr2 -0.00110 0.00014 -0.00019
Sr3 0.00143 -0.00104 0.00048
Sr4 0.00168 -0.00183 0.00122
Cd1 -0.00107 0.00095 0.00161
Cd2 -0.01441 -0.00754 -0.00832
Cd3 0.00055 0.00111 -0.00176
Cd4 -0.01578 0.00243 -0.00601
Eu1 -0.00161 -0.00144 -0.00235
Eu2 0.00086 -0.00090 0.00016
Eu3 0.00978 -0.00135 -0.00330
Eu4 0.00236 0.00193 0.00424

O5 moved by 0.00628 0.01362 0.00002; energy -168580.140162
O1 0.00213 -0.00932 0.00724
O2 0.00071 0.00040 -0.00046
O3 0.00176 0.00085 0.00054
O4 -0.00811 0.00680 0.00641
O5 -0.22733 -0.33669 -0.03969
O6 0.00204 0.00144 -0.00089
O7 0.00097 0.00240 -0.00054
O8 -0.00027 -0.00242 -0.00489
O9 -0.00181 -0.00086 -0.00067
O10 -0.00930 0.00561 0.01257
O11 0.00464 0.01645 -0.00518
O12 0.00343 0.01012 -0.00069
O13 0.00016 -0.00028 0.00040
O14 0.00048 -0.00001 -0.00237
O15 -0.00113 -0.00056 -0.00028
O16 -0.00004 0.00062 -0.00292
O17 -0.00045 0.00172 -0.00016
O18 -0.00304 -0.00228 0.00457
O19 -0.00502 -0.00388 0.00029
O20 -0.00083 0.00461 0.00079
O21 0.00082 0.00193 0.00042
O22 -0.00194 0.00134 -0.00012
O23 -0.00298 -0.00227 -0.00105
O24 -0.00195 -0.00060 0.00005
O25 0.01046 0.01226 -0.00092
O26 0.00677 0.00897 -0.04178
O27 0.04728 -0.01330 0.01300
O28 0.00049 -0.00283 -0.00272
O29 0.00220 0.00105 0.00002
O30 0.00436 0.00085 -0.00113
O31 -0.00383 -0.00760 -0.00103
O32 0.00281 0.00110 -0.00128
O33 0.00307 0.00176 0.00065
O34 0.00718 -0.00458 -0.00016
O35 0.00016 -0.00271 -0.00153
O36 0.00049 -0.00111 0.00153
Se1 0.00930 0.00583 -0.00282
Se2 0.01057 0.00287 -0.00536
Se3 -0.00211 -0.00072 -0.00030
Se4 -0.00595 -0.00313 0.00034
Se5 -0.00194 0.00252 0.00090
Se6 -0.00059 -0.00197 0.00255
Se7 -0.00068 -0.00048 0.00234
Se8 0.00467 0.00530 0.00069
Se9 -0.00600 -0.01603 0.00177
Se10 -0.00041 0.00935 0.00315
Se11 0.14697 0.30874 0.04548
Se12 -0.00040 -0.00462 0.00069
Sr1 0.00106 -0.01181 0.00298
Sr2 0.00327 -0.00515 -0.00547
Sr3 0.00119 -0.00087 -0.00056
Sr4 0.00204 -0.00138 0.00071
Cd1 -0.00108 -0.00108 -0.00161
Cd2 0.01068 0.01126 0.00473
Cd3 -0.00094 -0.00119 0.00302
Cd4 0.01303 0.00783 0.00424
Eu1 0.00076 0.00715 0.00615
Eu2 -0.00132 0.00042 0.00173
Eu3 -0.00919 0.00224 0.00474
Eu4 -0.00735 -0.00404 -0.00809

O5 moved by -0.00628 -0.01362 -0.00002; energy -168580.140017
O1 -0.00463 0.01045 -0.00714
O2 0.00002 0.00092 -0.00125
O3 -0.00238 -0.00044 -0.00142
O4 0.00758 -0.00754 -0.00358
O5 0.24821 0.36257 0.04002
O6 -0.00236 -0.00257 0.00233
O7 -0.00016 -0.00142 0.00049
O8 -0.00102 0.00538 0.00627
O9 0.00035 0.00262 -0.00026
O10 0.00915 -0.00391 -0.01282
O11 -0.00385 -0.01850 0.00416
O12 -0.00054 -0.01108 0.00143
O13 0.00222 0.00120 -0.00369
O14 0.00172 -0.00169 0.00155
O15 0.00020 -0.00152 -0.00013
O16 0.00027 -0.00137 0.00254
O17 -0.00011 -0.00077 0.00037
O18 0.00291 0.00190 -0.00505
O19 0.00364 0.00494 -0.00028
O20 0.00123 -0.00255 -0.00028
O21 -0.00124 -0.00022 0.00111
O22 -0.00169 -0.00081 0.00025
O23 0.00196 0.00116 0.00095
O24 -0.00037 0.00055 -0.00208
O25 -0.00971 -0.01159 0.00182
O26 -0.00914 -0.01032 0.04097
O27 -0.04654 0.01403 -0.01335
O28 -0.00104 0.00148 0.00346
O29 -0.00010 -0.00227 0.00007
O30 -0.00638 -0.00181 0.00153
O31 0.00229 0.00714 0.00085
O32 -0.00067 -0.00073 0.00175
O33 -0.00103 -0.00077 -0.00032
O34 -0.00822 0.00438 0.00037
O35 -0.00227 0.00032 -0.00070
O36 -0.00113 0.00236 -0.00247
Se1 -0.00506 -0.00611 0.00543
Se2 -0.00919 -0.00317 0.00208
Se3 0.00206 -0.00082 0.00189
Se4 0.00365 0.00349 -0.00332
Se5 -0.00110 -0.00114 0.00261
Se6 0.00085 0.00280 -0.00056
Se7 -0.00077 0.00271 -0.00200
Se8 -0.00202 -0.00706 0.00138
Se9 0.00300 0.01755 -0.00400
Se10 0.00295 -0.01193 -0.00409
Se11 -0.16702 -0.33420 -0.04706
Se12 0.00380 0.00117 -0.00256
Sr1 -0.00230 0.00894 -0.00244
Sr2 -0.00189 0.00467 0.00405
Sr3 0.00093 0.00054 0.00070
Sr4 -0.00065 0.00281 0.00035
Cd1 -0.00012 0.00193 0.00304
Cd2 -0.00793 -0.00710 -0.00328
Cd3 0.00262 0.00027 -0.00306
Cd4 -0.01168 -0.00579 -0.00353
Eu1 -0.00114 -0.00647 -0.00492
Eu2 0.00060 -0.00099 0.00033
Eu3 0.00992 -0.00360 -0.00463
Eu4 0.00334 0.00200 0.00615

O5 moved by 0.00226 0.00081 0.01481; energy -168580.142487
O1 0.00462 -0.00563 0.00575
O2 0.00007 0.00044 0.00142
O3 0.00106 0.00021 0.00062
O4 -0.00128 0.00036 -0.00633
O5 -0.08046 -0.06869 -0.08276
O6 -0.00052 -0.00003 0.00141
O7 0.00038 0.00016 0.00084
O8 -0.00313 0.00354 0.01029
O9 0.00114 0.00052 0.00342
O10 -0.00744 0.01060 0.01113
O11 -0.00199 -0.00491 -0.00199
O12 0.00047 0.00272 -0.00302
O13 0.00019 -0.00021 0.00055
O14 0.00125 -0.00124 -0.00037
O15 -0.00022 -0.00113 0.00069
O16 -0.00028 -0.00078 0.00144
O17 -0.00032 0.00036 0.00071
O18 0.00021 0.00029 0.00096
O19 -0.00281 0.00056 -0.00047
O20 0.00006 0.00185 -0.00063
O21 -0.00077 0.00121 -0.00015
O22 -0.00164 0.00031 0.00087
O23 -0.00058 -0.00266 -0.00050
O24 0.00033 -0.00088 0.00216
O25 0.00316 0.00313 -0.00008
O26 -0.01270 -0.02930 -0.01935
O27 0.01964 0.01037 -0.00421
O28 -0.00031 -0.00096 0.00055
O29 0.00138 -0.00037 0.00057
O30 0.00121 0.00031 -0.00167
O31 -0.00317 -0.00096 0.00040
O32 0.00096 0.00048 0.00043
O33 0.00108 0.00071 -0.00064
O34 -0.00038 0.00029 -0.00068
O35 -0.00074 -0.00096 0.00013
O36 0.00179 -0.00019 0.00190
Se1 0.00300 0.00554 -0.00542
Se2 0.00832 -0.00522 0.00136
Se3 -0.00101 -0.00003 -0.00144
Se4 -0.00055 -0.00063 -0.00140
Se5 -0.00208 0.00142 -0.00106
Se6 0.00015 0.00068 -0.00083
Se7 -0.00106 0.00146 -0.00091
Se8 -0.00017 -0.00464 -0.00493
Se9 -0.00194 -0.00068 0.00578
Se10 0.00172 0.00024 0.00080
Se11 0.04903 0.07943 0.06555
Se12 0.00093 -0.00255 0.00141
Sr1 -0.00091 -0.00150 0.00149
Sr2 0.00168 -0.00255 -0.00250
Sr3 0.00111 0.00025 -0.00159
Sr4 0.00065 0.00035 0.00293
Cd1 -0.00147 0.00051 -0.00307
Cd2 0.01504 0.01036 0.01355
Cd3 0.00252 0.00043 -0.00115
Cd4 0.01053 -0.00166 0.01305
Eu1 0.00114 0.00187 -0.00401
Eu2 -0.00064 -0.00056 -0.00079
Eu3 -0.00213 0.00002 0.00386
Eu4 -0.00416 -0.00202 -0.00407

O5 moved by -0.00226 -0.00081 -0.01481; energy -168580.142488
O1 -0.00696 0.00672 -0.00554
O2 0.00068 0.00089 -0.00314
O3 -0.00165 0.00023 -0.00146
O4 0.00084 -0.00112 0.00917
O5 0.08187 0.06309 0.08196
O6 0.00024 -0.00106 -0.00001
O7 0.00043 0.00085 -0.00089
O8 0.00192 -0.00059 -0.00926
O9 -0.00264 0.00122 -0.00440
O10 0.00729 -0.00865 -0.01125
O11 0.00280 0.00285 0.00111
O12 0.00242 -0.00377 0.00377
O13 0.00218 0.00113 -0.00383
O14 0.00096 -0.00049 -0.00044
O15 -0.00070 -0.00096 -0.00109
O16 0.00050 0.00004 -0.00187
O17 -0.00024 0.00062 -0.00052
O18 -0.00042 -0.00074 -0.00139
O19 0.00154 0.00041 0.00045
O20 0.00032 0.00023 0.00114
O21 0.00037 0.00051 0.00170
O22 -0.00200 0.00023 -0.00074
O23 -0.00046 0.00150 0.00038
O24 -0.00263 0.00081 -0.00417
O25 -0.00230 -0.00235 0.00103
O26 0.01036 0.02822 0.01788
O27 -0.01801 -0.01029 0.00446
O28 -0.00021 -0.00040 0.00014
O29 0.00074 -0.00084 -0.00048
O30 -0.00326 -0.00126 0.00206
O31 0.00157 0.00048 -0.00055
O32 0.00121 -0.00011 0.00000
O33 0.00101 0.00029 0.00098
O34 -0.00054 -0.00053 0.00089
O35 -0.00136 -0.00145 -0.00236
O36 -0.00246 0.00143 -0.00283
Se1 0.00127 -0.00569 0.00793
Se2 -0.00687 0.00485 -0.00465
Se3 0.00094 -0.00153 0.00304
Se4 -0.00185 0.00096 -0.00152
Se5 -0.00097 -0.00003 0.00457
Se6 0.00009 0.00013 0.00283
Se7 -0.00040 0.00076 0.00125
Se8 0.00288 0.00306 0.00712
Se9 -0.00115 0.00207 -0.00806
Se10 0.00064 -0.00281 -0.00169
Se11 -0.04967 -0.07303 -0.06455
Se12 0.00246 -0.00091 -0.00330
Sr1 -0.00024 -0.00151 -0.00087
Sr2 -0.00021 0.00206 0.00098
Sr3 0.00100 -0.00058 0.00173
Sr4 0.00072 0.00111 -0.00188
Cd1 0.00027 0.00031 0.00449
Cd2 -0.01306 -0.00667 -0.01309
Cd3 -0.00088 -0.00141 0.00109
Cd4 -0.00965 0.00418 -0.01276
Eu1 -0.00144 -0.00106 0.00526
Eu2 -0.00012 0.00001 0.00287
Eu3 0.00273 -0.00135 -0.00367
Eu4 0.00007 -0.00005 0.00200

O6 moved by 0.01500 -0.00004 0.00001; energy -168580.141781
O1 -0.00265 -0.00035 0.00173
O2 0.00078 0.00049 -0.00065
O3 0.00308 -0.00181 -0.00036
O4 -0.00178 0.00050 0.00507
O5 0.00203 0.00058 -0.00055
O6 -0.19150 -0.09041 0.13379
O7 0.00578 0.00150 0.00487
O8 -0.00083 0.00096 0.00026
O9 -0.00079 0.00156 -0.00077
O10 -0.00317 0.00232 -0.00011
O11 -0.00033 -0.00215 -0.00158
O12 0.00033 -0.00305 -0.00374
O13 0.00460 0.00877 -0.00810
O14 0.00106 -0.00093 -0.00392
O15 -0.00101 -0.00134 -0.00863
O16 0.00325 -0.00048 0.00303
O17 0.00440 0.00434 0.00214
O18 0.00025 -0.00009 -0.00060
O19 -0.00065 0.00012 -0.00063
O20 0.00084 0.00060 -0.00062
O21 0.00002 0.00092 0.00002
O22 0.00490 -0.00068 -0.00202
O23 0.00093 -0.00153 0.00258
O24 0.00281 -0.00591 0.00202
O25 0.00079 0.00081 -0.00050
O26 0.00296 0.00349 -0.00591
O27 0.00004 0.00135 -0.00107
O28 0.00006 -0.00051 -0.00027
O29 -0.00106 -0.00294 -0.00017
O30 -0.00051 -0.00011 -0.00037
O31 0.00057 0.00649 0.00109
O32 -0.01309 0.01873 0.01002
O33 -0.03632 -0.00469 0.00494
O34 -0.00116 0.00002 -0.00079
O35 -0.00062 0.00252 -0.00025
O36 -0.00097 0.00166 -0.00236
Se1 0.00031 0.00204 -0.00355
Se2 0.00475 -0.00593 -0.00620
Se3 -0.00332 -0.00260 -0.00021
Se4 0.19453 0.08858 -0.14677
Se5 -0.00368 -0.00319 0.00579
Se6 -0.00525 -0.00066 -0.00243
Se7 0.00544 0.00173 0.00704
Se8 0.00111 -0.00035 0.00205
Se9 0.00028 0.00081 0.00270
Se10 0.00173 -0.00138 0.00032
Se11 -0.00077 -0.00012 0.00453
Se12 0.00097 -0.00184 0.00031
Sr1 -0.00868 0.00169 0.00095
Sr2 -0.00107 0.00023 0.00103
Sr3 0.01161 -0.00156 -0.00099
Sr4 0.00243 0.00244 0.00130
Cd1 0.01529 -0.01689 0.00436
Cd2 0.00065 0.00270 -0.00071
Cd3 -0.00028 0.00025 -0.00007
Cd4 0.00205 -0.00042 0.00108
Eu1 -0.00377 -0.00429 -0.00112
Eu2 0.00257 0.00434 0.00030
Eu3 0.00145 -0.00470 0.00256
Eu4 -0.00143 -0.00163 0.00014

O6 moved by -0.01500 0.00004 -0.00001; energy -168580.141785
O1 0.00022 0.00153 -0.00160
O2 -0.00005 0.00082 -0.00106
O3 -0.00374 0.00225 -0.00048
O4 0.00135 -0.00124 -0.00225
O5 0.00046 -0.00353 0.00069
O6 0.19122 0.08513 -0.12658
O7 -0.00498 -0.00058 -0.00489
O8 -0.00043 0.00199 0.00095
O9 -0.00071 0.00021 -0.00021
O10 0.00315 -0.00053 -0.00015
O11 0.00111 0.00001 0.00075
O12 0.00254 0.00194 0.00449
O13 -0.00219 -0.00797 0.00486
O14 0.00116 -0.00079 0.00311
O15 0.00010 -0.00075 0.00836
O16 -0.00308 -0.00026 -0.00347
O17 -0.00502 -0.00345 -0.00198
O18 -0.00042 -0.00033 0.00012
O19 -0.00063 0.00089 0.00061
O20 -0.00046 0.00146 0.00113
O21 -0.00043 0.00080 0.00154
O22 -0.00865 0.00124 0.00221
O23 -0.00199 0.00043 -0.00273
O24 -0.00516 0.00595 -0.00407
O25 0.00001 -0.00008 0.00147
O26 -0.00503 -0.00437 0.00436
O27 0.00158 -0.00103 0.00100
O28 -0.00058 -0.00086 0.00095
O29 0.00319 0.00174 0.00024
O30 -0.00155 -0.00086 0.00077
O31 -0.00214 -0.00703 -0.00125
O32 0.01506 -0.01847 -0.00941
O33 0.03797 0.00552 -0.00455
O34 0.00023 -0.00026 0.00102
O35 -0.00150 -0.00497 -0.00199
O36 0.00031 -0.00042 0.00144
Se1 0.00399 -0.00231 0.00614
Se2 -0.00348 0.00561 0.00287
Se3 0.00331 0.00108 0.00181
Se4 -0.19421 -0.08299 0.13708
Se5 0.00064 0.00458 -0.00229
Se6 0.00557 0.00149 0.00445
Se7 -0.00701 0.00051 -0.00675
Se8 0.00158 -0.00133 0.00011
Se9 -0.00332 0.00066 -0.00501
Se10 0.00065 -0.00120 -0.00121
Se11 -0.00062 0.00522 -0.00430
Se12 0.00243 -0.00160 -0.00221
Sr1 0.00752 -0.00462 -0.00036
Sr2 0.00253 -0.00070 -0.00254
Sr3 -0.01137 0.00118 0.00152
Sr4 -0.00111 -0.00099 -0.00026
Cd1 -0.01647 0.01702 -0.00270
Cd2 0.00026 0.00014 0.00083
Cd3 0.00195 -0.00120 0.00000
Cd4 -0.00049 0.00219 -0.00018
Eu1 0.00346 0.00505 0.00239
Eu2 -0.00338 -0.00487 0.00181
Eu3 -0.00080 0.00340 -0.00244
Eu4 -0.00263 -0.00041 -0.00216

O6 moved by 0.00628 0.01362 0.00002; energy -168580.141288
O1 -0.00262 0.00194 0.00025
O2 0.00028 0.00202 -0.00158
O3 -0.00428 0.00184 0.00145
O4 -0.00127 -0.00050 0.00720
O5 0.00193 0.00122 0.00013
O6 -0.16480 -0.20869 0.18882
O7 -0.00465 -0.00557 -0.00228
O8 -0.00128 0.00198 0.00003
O9 -0.00121 0.00278 -0.00066
O10 0.00359 0.00837 0.00762
O11 0.00031 -0.00298 -0.00233
O12 0.00112 -0.00354 -0.00264
O13 0.01489 0.01345 -0.01451
O14 0.00170 -0.00243 -0.00397
O15 -0.00083 -0.00403 -0.00236
O16 0.00212 -0.00173 0.00471
O17 0.00206 0.00201 0.00131
O18 0.00002 0.00023 -0.00103
O19 -0.00110 0.00030 -0.00083
O20 0.00044 0.00016 -0.00056
O21 -0.00019 0.00082 -0.00051
O22 -0.00025 -0.00110 -0.00135
O23 -0.00107 -0.00211 0.00117
O24 -0.00465 -0.00048 -0.00011
O25 0.00101 0.00054 -0.00052
O26 0.00227 0.00211 -0.00526
O27 0.00096 0.00162 -0.00145
O28 0.00003 0.00063 -0.00043
O29 0.00014 -0.00433 0.00103
O30 -0.00081 0.00075 -0.00039
O31 0.00385 0.01017 0.00116
O32 0.01804 0.04003 -0.01107
O33 -0.02016 0.00123 -0.01984
O34 -0.00214 0.00081 -0.00207
O35 0.00006 0.00567 0.00088
O36 -0.00184 0.00228 -0.00340
Se1 0.00317 0.00016 0.00109
Se2 -0.00351 -0.00384 -0.00935
Se3 0.00065 -0.00344 0.00173
Se4 0.15394 0.14458 -0.15064
Se5 -0.00331 -0.00717 0.00834
Se6 -0.00008 0.00588 -0.00411
Se7 0.00119 0.00704 0.00408
Se8 0.00232 -0.00215 0.00224
Se9 -0.00145 0.00238 0.00253
Se10 0.00272 -0.00194 0.00123
Se11 -0.00144 -0.00059 0.00393
Se12 0.00077 -0.00179 0.00087
Sr1 -0.00543 0.00182 -0.00018
Sr2 0.00018 0.00040 0.00090
Sr3 0.00565 0.00512 -0.00140
Sr4 0.00488 0.00449 0.00373
Cd1 -0.00129 0.00748 0.00062
Cd2 0.00246 0.00089 -0.00270
Cd3 0.00075 -0.00114 0.00161
Cd4 0.00199 -0.00029 0.00127
Eu1 -0.00780 -0.00718 -0.00173
Eu2 0.00315 -0.00452 -0.00679
Eu3 0.00116 -0.00957 0.00526
Eu4 -0.00240 -0.00210 0.00087

O6 moved by -0.00628 -0.01362 -0.00002; energy -168580.141355
O1 0.00016 -0.00079 -0.00007
O2 0.00045 -0.00069 -0.00014
O3 0.00365 -0.00139 -0.00228
O4 0.00085 -0.00022 -0.00446
O5 0.00056 -0.00418 0.00001
O6 0.15573 0.20055 -0.17462
O7 0.00540 0.00658 0.00218
O8 0.00003 0.00098 0.00119
O9 -0.00025 -0.00102 -0.00029
O10 -0.00365 -0.00673 -0.00802
O11 0.00047 0.00083 0.00149
O12 0.00176 0.00246 0.00339
O13 -0.01276 -0.01277 0.01140
O14 0.00050 0.00072 0.00312
O15 -0.00008 0.00195 0.00190
O16 -0.00193 0.00096 -0.00514
O17 -0.00264 -0.00103 -0.00110
O18 -0.00019 -0.00066 0.00055
O19 -0.00018 0.00070 0.00080
O20 -0.00006 0.00192 0.00108
O21 -0.00023 0.00090 0.00206
O22 -0.00341 0.00164 0.00148
O23 0.00005 0.00097 -0.00128
O24 0.00237 0.00040 -0.00191
O25 -0.00020 0.00019 0.00148
O26 -0.00435 -0.00303 0.00373
O27 0.00067 -0.00132 0.00139
O28 -0.00055 -0.00199 0.00111
O29 0.00197 0.00310 -0.00095
O30 -0.00127 -0.00171 0.00078
O31 -0.00544 -0.01071 -0.00134
O32 -0.01508 -0.03831 0.01076
O33 0.02204 -0.00039 0.02011
O34 0.00118 -0.00105 0.00228
O35 -0.00217 -0.00809 -0.00310
O36 0.00119 -0.00104 0.00249
Se1 0.00109 -0.00034 0.00143
Se2 0.00483 0.00348 0.00605
Se3 -0.00068 0.00188 -0.00013
Se4 -0.14810 -0.13709 0.13536
Se5 0.00023 0.00853 -0.00482
Se6 0.00038 -0.00501 0.00612
Se7 -0.00266 -0.00484 -0.00368
Se8 0.00035 0.00049 -0.00009
Se9 -0.00161 -0.00091 -0.00482
Se10 -0.00033 -0.00063 -0.00212
Se11 0.00004 0.00571 -0.00373
Se12 0.00264 -0.00167 -0.00276
Sr1 0.00428 -0.00480 0.00075
Sr2 0.00127 -0.00087 -0.00238
Sr3 -0.00386 -0.00543 0.00164
Sr4 -0.00351 -0.00305 -0.00270
Cd1 0.00070 -0.00759 0.00114
Cd2 -0.00159 0.00197 0.00283
Cd3 0.00092 0.00016 -0.00166
Cd4 -0.00044 0.00205 -0.00035
Eu1 0.00738 0.00796 0.00296
Eu2 -0.00385 0.00404 0.00885
Eu3 -0.00045 0.00824 -0.00506
Eu4 -0.00166 0.00008 -0.00288

O6 moved by 0.00226 0.00081 0.01481; energy -168580.141947
O1 0.00015 -0.00004 -0.00049
O2 0.00052 0.00052 -0.00264
O3 0.00125 -0.00063 -0.00250
O4 -0.00056 0.00037 0.00382
O5 0.00073 -0.00251 0.00089
O6 0.09217 0.11124 -0.19151
O7 0.00989 0.00392 0.00452
O8 -0.00032 0.00084 0.00121
O9 -0.00094 0.00007 -0.00124
O10 -0.00211 0.00233 -0.00276
O11 0.00015 0.00080 0.00237
O12 0.00153 0.00082 0.00299
O13 -0.00676 -0.00690 0.00288
O14 -0.00056 0.00023 0.00981
O15 -0.00534 0.00081 0.00729
O16 -0.00119 0.00077 -0.00665
O17 -0.00038 0.00020 -0.00147
O18 -0.00006 -0.00009 0.00033
O19 -0.00023 0.00113 0.00153
O20 0.00008 0.00159 0.00181
O21 0.00020 0.00050 0.00268
O22 -0.00016 0.00103 0.00004
O23 0.00100 -0.00127 -0.00132
O24 -0.00165 0.00062 -0.00450
O25 -0.00072 -0.00009 0.00236
O26 -0.00350 -0.00226 0.00220
O27 0.00075 -0.00067 0.00190
O28 -0.00056 -0.00107 0.00250
O29 0.00228 0.00340 0.00336
O30 -0.00138 -0.00171 0.00152
O31 -0.00148 0.00086 -0.00011
O32 0.00856 -0.01289 -0.02004
O33 -0.00046 -0.01842 0.03112
O34 0.00173 -0.00136 0.00317
O35 -0.00119 -0.00434 -0.00243
O36 0.00027 -0.00061 0.00121
Se1 0.00157 0.00078 0.00406
Se2 0.00396 -0.00124 -0.00139
Se3 -0.00104 -0.00043 0.00270
Se4 -0.09849 -0.07379 0.16313
Se5 -0.00046 0.00469 -0.00152
Se6 -0.00589 -0.00647 0.00537
Se7 0.00005 -0.00227 -0.00916
Se8 0.00121 -0.00037 0.00111
Se9 -0.00088 -0.00088 -0.00673
Se10 -0.00051 -0.00080 -0.00305
Se11 -0.00007 0.00410 -0.00338
Se12 0.00243 -0.00111 -0.00406
Sr1 0.00289 -0.00379 0.00074
Sr2 0.00280 -0.00096 -0.00363
Sr3 0.00574 -0.00009 0.00668
Sr4 -0.00521 -0.00192 -0.00679
Cd1 -0.00043 0.00288 0.00541
Cd2 0.00123 0.00119 0.00035
Cd3 0.00020 0.00088 -0.00221
Cd4 -0.00054 0.00286 -0.00302
Eu1 0.00289 0.00217 0.00431
Eu2 0.00030 -0.00773 0.00375
Eu3 -0.00041 0.00668 -0.00242
Eu4 -0.00306 -0.00160 -0.00415

O6 moved by -0.00226 -0.00081 -0.01481; energy -168580.141908
O1 -0.00261 0.00120 0.00067
O2 0.00022 0.00080 0.00089
O3 -0.00189 0.00108 0.00166
O4 0.00011 -0.00110 -0.00093
O5 0.00176 -0.00045 -0.00074
O6 -0.09859 -0.11885 0.19825
O7 -0.00899 -0.00293 -0.00455
O8 -0.00093 0.00210 0.00001
O9 -0.00056 0.00169 0.00025
O10 0.00206 -0.00057 0.00249
O11 0.00064 -0.00296 -0.00319
O12 0.00137 -0.00191 -0.00217
O13 0.00907 0.00775 -0.00619
O14 0.00271 -0.00192 -0.01046
O15 0.00427 -0.00286 -0.00759
O16 0.00143 -0.00150 0.00620
O17 -0.00017 0.00078 0.00167
O18 -0.00011 -0.00033 -0.00081
O19 -0.00105 -0.00012 -0.00155
O20 0.00029 0.00048 -0.00128
O21 -0.00060 0.00122 -0.00113
O22 -0.00345 -0.00050 0.00007
O23 -0.00204 0.00014 0.00122
O24 -0.00062 -0.00071 0.00248
O25 0.00153 0.00081 -0.00138
O26 0.00141 0.00134 -0.00369
O27 0.00089 0.00098 -0.00196
O28 0.00003 -0.00029 -0.00183
O29 -0.00015 -0.00457 -0.00320
O30 -0.00070 0.00075 -0.00111
O31 -0.00008 -0.00133 -0.00003
O32 -0.00655 0.01320 0.02066
O33 0.00287 0.02020 -0.03183
O34 -0.00269 0.00115 -0.00296
O35 -0.00092 0.00191 0.00019
O36 -0.00094 0.00185 -0.00215
Se1 0.00271 -0.00098 -0.00154
Se2 -0.00263 0.00082 -0.00201
Se3 0.00099 -0.00113 -0.00106
Se4 0.10201 0.08011 -0.17101
Se5 -0.00259 -0.00331 0.00505
Se6 0.00608 0.00727 -0.00335
Se7 -0.00143 0.00445 0.00946
Se8 0.00147 -0.00129 0.00107
Se9 -0.00221 0.00238 0.00440
Se10 0.00291 -0.00179 0.00215
Se11 -0.00133 0.00102 0.00356
Se12 0.00098 -0.00234 0.00214
Sr1 -0.00403 0.00082 -0.00016
Sr2 -0.00132 0.00048 0.00214
Sr3 -0.00351 -0.00026 -0.00648
Sr4 0.00662 0.00339 0.00780
Cd1 -0.00079 -0.00212 -0.00395
Cd2 -0.00033 0.00166 -0.00025
Cd3 0.00146 -0.00184 0.00215
Cd4 0.00208 -0.00106 0.00389
Eu1 -0.00321 -0.00141 -0.00302
Eu2 -0.00101 0.00714 -0.00160
Eu3 0.00105 -0.00806 0.00252
Eu4 -0.00102 -0.00047 0.00213

O7 moved by 0.01500 -0.00004 0.00001; energy -168580.141694
O1 -0.00044 0.00100 -0.00059
O2 0.00130 -0.00605 -0.00661
O3 -0.00940 0.00321 0.00366
O4 -0.00008 -0.00025 0.00145
O5 0.00129 -0.00088 0.00001
O6 0.00515 -0.00847 0.00979
O7 -0.20429 -0.16999 -0.03982
O8 -0.00217 0.00592 -0.00151
O9 -0.00046 0.00639 -0.00167
O10 0.00088 0.00147 0.00050
O11 -0.00209 -0.00065 0.00024
O12 0.00085 -0.00080 0.00071
O13 0.00574 0.00216 -0.00253
O14 0.00230 -0.00223 -0.00732
O15 0.01011 -0.00733 -0.00034
O16 -0.00162 0.00804 -0.01776
O17 -0.00002 -0.00221 -0.00194
O18 0.00209 0.00413 -0.00087
O19 0.00013 0.00070 -0.00007
O20 0.00119 0.00095 0.00044
O21 0.00176 -0.00036 0.00327
O22 0.04604 0.03323 0.01566
O23 0.00054 -0.00001 -0.00088
O24 0.00022 0.00031 -0.00079
O25 -0.00116 0.00024 0.00196
O26 -0.00146 -0.00002 -0.00169
O27 0.00052 0.00058 -0.00027
O28 -0.00019 -0.00144 0.00036
O29 0.00142 -0.00569 -0.00176
O30 -0.00137 -0.00101 0.00096
O31 -0.00041 0.00060 -0.00034
O32 -0.00008 -0.00241 -0.00009
O33 0.00151 -0.00063 0.00272
O34 -0.00010 -0.00067 0.00015
O35 -0.00101 -0.00023 -0.00082
O36 0.00052 0.00129 -0.00078
Se1 0.00033 -0.00142 0.00195
Se2 -0.00109 -0.00082 -0.00232
Se3 0.00521 0.00019 0.00601
Se4 0.00376 0.00691 -0.00869
Se5 -0.00444 -0.00095 0.00334
Se6 0.12090 0.12931 0.02094
Se7 -0.00468 0.00865 0.00616
Se8 0.00060 -0.00610 0.00396
Se9 -0.00027 0.00152 -0.00165
Se10 0.00094 -0.00064 -0.00054
Se11 -0.00067 0.00164 0.00056
Se12 0.00024 -0.00132 -0.00223
Sr1 0.00085 0.00031 0.00329
Sr2 -0.00354 -0.00309 -0.00594
Sr3 -0.00816 0.00057 0.00344
Sr4 -0.00045 0.00135 0.00143
Cd1 0.01419 0.00937 0.00939
Cd2 0.00091 0.00090 -0.00078
Cd3 0.01756 -0.00180 0.00631
Cd4 0.00110 -0.00075 0.00219
Eu1 0.00100 -0.00398 0.00134
Eu2 -0.00136 0.00244 0.00026
Eu3 -0.00004 0.00024 -0.00032
Eu4 -0.00012 -0.00135 -0.00151

O7 moved by -0.01500 0.00004 -0.00001; energy -168580.141699
O1 -0.00202 0.00017 0.00076
O2 -0.00059 0.00737 0.00491
O3 0.00888 -0.00276 -0.00449
O4 -0.00036 -0.00048 0.00139
O5 0.00120 -0.00208 0.00014
O6 -0.00555 0.00752 -0.00857
O7 0.20161 0.16394 0.03952
O8 0.00095 -0.00300 0.00277
O9 -0.00103 -0.00475 0.00072
O10 -0.00095 0.00027 -0.00079
O11 0.00290 -0.00151 -0.00114
O12 0.00203 -0.00028 0.00003
O13 -0.00345 -0.00128 -0.00075
O14 -0.00009 0.00053 0.00666
O15 -0.01115 0.00537 -0.00007
O16 0.00180 -0.00866 0.01759
O17 -0.00055 0.00318 0.00213
O18 -0.00234 -0.00460 0.00041
O19 -0.00140 0.00033 0.00005
O20 -0.00083 0.00112 0.00009
O21 -0.00218 0.00206 -0.00172
O22 -0.04778 -0.03132 -0.01502
O23 -0.00159 -0.00112 0.00077
O24 -0.00256 -0.00035 -0.00125
O25 0.00196 0.00049 -0.00103
O26 -0.00062 -0.00089 0.00018
O27 0.00111 -0.00027 0.00021
O28 -0.00034 0.00011 0.00031
O29 0.00070 0.00458 0.00193
O30 -0.00071 0.00006 -0.00055
O31 -0.00116 -0.00108 0.00019
O32 0.00226 0.00281 0.00053
O33 0.00056 0.00164 -0.00242
O34 -0.00085 0.00045 0.00006
O35 -0.00108 -0.00221 -0.00142
O36 -0.00119 -0.00006 -0.00014
Se1 0.00398 0.00121 0.00061
Se2 0.00249 0.00047 -0.00100
Se3 -0.00525 -0.00176 -0.00446
Se4 -0.00622 -0.00665 0.00586
Se5 0.00144 0.00238 0.00014
Se6 -0.11802 -0.12142 -0.01896
Se7 0.00313 -0.00655 -0.00591
Se8 0.00210 0.00450 -0.00188
Se9 -0.00280 -0.00003 -0.00060
Se10 0.00145 -0.00196 -0.00035
Se11 -0.00072 0.00348 -0.00035
Se12 0.00317 -0.00213 0.00033
Sr1 -0.00202 -0.00328 -0.00275
Sr2 0.00504 0.00261 0.00442
Sr3 0.01033 -0.00089 -0.00324
Sr4 0.00184 0.00010 -0.00040
Cd1 -0.01635 -0.00965 -0.00894
Cd2 -0.00002 0.00196 0.00090
Cd3 -0.01558 0.00030 -0.00576
Cd4 0.00043 0.00255 -0.00132
Eu1 -0.00136 0.00481 -0.00011
Eu2 0.00062 -0.00304 0.00183
Eu3 0.00070 -0.00159 0.00046
Eu4 -0.00398 -0.00066 -0.00047

O7 moved by 0.00628 0.01362 0.00002; energy -168580.140027
O1 0.00098 0.00261 -0.00154
O2 -0.00749 0.00765 0.00394
O3 -0.00954 0.00492 0.01184
O4 0.00013 -0.00052 0.00172
O5 0.00184 0.00043 -0.00045
O6 0.00305 -0.01041 0.00795
O7 -0.24652 -0.36175 -0.03514
O8 0.00351 0.01864 -0.00381
O9 0.00118 0.01166 -0.00160
O10 0.00207 0.00175 0.00072
O11 0.00073 -0.00489 -0.00592
O12 0.00047 -0.00226 0.00023
O13 0.00652 0.00195 -0.00301
O14 0.00184 -0.00298 -0.00353
O15 0.00753 -0.00566 -0.00047
O16 0.00774 0.00872 -0.04213
O17 -0.00330 -0.00685 -0.00096
O18 0.00984 0.01178 -0.00159
O19 0.00034 0.00192 -0.00010
O20 0.00122 -0.00023 -0.00005
O21 0.00072 -0.00089 0.00295
O22 0.04490 -0.01355 0.01302
O23 0.00138 0.00039 -0.00163
O24 0.00099 0.00129 -0.00057
O25 -0.00266 -0.00172 0.00533
O26 -0.00122 0.00058 -0.00354
O27 0.00083 0.00120 -0.00015
O28 -0.00091 0.00013 -0.00150
O29 -0.00330 -0.00499 0.00028
O30 -0.00205 -0.00110 0.00220
O31 -0.00106 0.00133 -0.00057
O32 -0.00134 -0.00161 -0.00072
O33 0.00028 -0.00009 0.00129
O34 -0.00136 0.00036 0.00010
O35 -0.00209 0.00232 -0.00054
O36 0.00074 0.00183 -0.00087
Se1 -0.00261 -0.00359 0.00314
Se2 -0.00141 -0.00056 -0.00264
Se3 0.00984 0.00217 -0.00258
Se4 0.00601 0.00618 -0.00574
Se5 -0.00365 -0.00230 0.00342
Se6 0.16728 0.33606 0.04397
Se7 -0.00249 0.01187 0.00384
Se8 -0.00287 -0.01759 0.00401
Se9 0.00185 0.00693 -0.00160
Se10 0.00142 -0.00282 0.00169
Se11 -0.00155 0.00024 0.00172
Se12 0.00124 -0.00018 -0.00194
Sr1 0.00046 0.00514 0.00575
Sr2 -0.00448 -0.00314 -0.00784
Sr3 -0.00843 0.00275 0.00472
Sr4 -0.00018 0.00146 0.00126
Cd1 0.00779 0.00896 0.00439
Cd2 -0.00010 -0.00015 -0.00215
Cd3 0.01334 0.00639 0.00366
Cd4 -0.00103 0.00004 0.00350
Eu1 0.00154 -0.01025 0.00340
Eu2 0.00097 -0.00232 0.00120
Eu3 0.00050 -0.00134 -0.00056
Eu4 0.00055 -0.00590 -0.00578

O7 moved by -0.00628 -0.01362 -0.00002; energy -168580.140177
O1 -0.00339 -0.00142 0.00167
O2 0.00831 -0.00631 -0.00566
O3 0.00900 -0.00444 -0.01273
O4 -0.00057 -0.00020 0.00111
O5 0.00065 -0.00336 0.00059
O6 -0.00329 0.00932 -0.00648
O7 0.22889 0.33409 0.03548
O8 -0.00477 -0.01579 0.00521
O9 -0.00268 -0.01004 0.00065
O10 -0.00213 0.00003 -0.00099
O11 0.00009 0.00272 0.00493
O12 0.00238 0.00116 0.00049
O13 -0.00419 -0.00103 -0.00028
O14 0.00039 0.00126 0.00266
O15 -0.00837 0.00353 0.00006
O16 -0.00725 -0.00905 0.04099
O17 0.00271 0.00780 0.00118
O18 -0.00995 -0.01214 0.00117
O19 -0.00160 -0.00091 0.00008
O20 -0.00083 0.00229 0.00056
O21 -0.00115 0.00260 -0.00140
O22 -0.04765 0.01368 -0.01261
O23 -0.00238 -0.00154 0.00148
O24 -0.00327 -0.00134 -0.00145
O25 0.00343 0.00241 -0.00435
O26 -0.00087 -0.00148 0.00197
O27 0.00080 -0.00088 0.00009
O28 0.00040 -0.00150 0.00218
O29 0.00551 0.00372 -0.00021
O30 -0.00002 0.00014 -0.00180
O31 -0.00052 -0.00177 0.00041
O32 0.00349 0.00195 0.00115
O33 0.00180 0.00108 -0.00095
O34 0.00040 -0.00059 0.00011
O35 -0.00004 -0.00470 -0.00169
O36 -0.00139 -0.00057 -0.00005
Se1 0.00681 0.00336 -0.00054
Se2 0.00279 0.00019 -0.00068
Se3 -0.00988 -0.00378 0.00413
Se4 -0.00835 -0.00575 0.00275
Se5 0.00061 0.00367 0.00008
Se6 -0.14837 -0.30483 -0.04071
Se7 0.00089 -0.00964 -0.00345
Se8 0.00549 0.01588 -0.00191
Se9 -0.00487 -0.00537 -0.00060
Se10 0.00097 0.00024 -0.00258
Se11 0.00014 0.00485 -0.00149
Se12 0.00216 -0.00328 0.00006
Sr1 -0.00160 -0.00802 -0.00514
Sr2 0.00589 0.00266 0.00629
Sr3 0.01047 -0.00306 -0.00454
Sr4 0.00154 0.00002 -0.00019
Cd1 -0.01082 -0.00943 -0.00432
Cd2 0.00099 0.00297 0.00228
Cd3 -0.01147 -0.00761 -0.00354
Cd4 0.00257 0.00168 -0.00262
Eu1 -0.00182 0.01090 -0.00207
Eu2 -0.00172 0.00179 0.00087
Eu3 0.00016 0.00000 0.00070
Eu4 -0.00454 0.00386 0.00369

O7 moved by 0.00226 0.00081 0.01481; energy -168580.142498
O1 -0.00165 0.00105 0.00080
O2 -0.00071 0.00146 -0.00872
O3 -0.00780 0.00972 0.01051
O4 -0.00055 -0.00057 0.00376
O5 0.00122 -0.00183 0.00094
O6 0.00546 -0.00676 0.00632
O7 -0.07781 -0.06004 -0.08165
O8 -0.00307 -0.00268 -0.00088
O9 -0.00175 0.00419 -0.00389
O10 0.00127 0.00088 0.00089
O11 -0.00211 0.00096 0.00942
O12 0.00332 -0.00088 0.00432
O13 0.00340 0.00123 -0.00355
O14 0.00106 -0.00115 -0.00025
O15 -0.00039 -0.00056 -0.00095
O16 -0.01159 -0.02948 -0.01791
O17 -0.00250 -0.00022 0.00045
O18 0.00247 0.00242 -0.00081
O19 -0.00038 0.00071 0.00048
O20 0.00048 0.00128 0.00143
O21 0.00195 0.00004 0.00317
O22 0.01634 0.01092 -0.00481
O23 -0.00062 -0.00036 0.00019
O24 -0.00119 0.00017 -0.00189
O25 0.00073 0.00097 0.00161
O26 -0.00142 -0.00087 0.00091
O27 0.00101 0.00018 0.00081
O28 -0.00012 -0.00110 0.00035
O29 -0.00114 -0.00030 -0.00044
O30 -0.00202 -0.00116 0.00239
O31 -0.00078 -0.00032 0.00057
O32 0.00105 -0.00199 -0.00024
O33 0.00245 -0.00037 0.00330
O34 -0.00028 -0.00018 0.00105
O35 -0.00115 -0.00045 -0.00204
O36 -0.00092 0.00101 -0.00144
Se1 0.00288 -0.00079 0.00137
Se2 -0.00026 0.00052 -0.00395
Se3 0.00760 -0.00578 0.00394
Se4 -0.00027 0.00581 -0.00813
Se5 -0.00225 -0.00012 0.00417
Se6 0.04734 0.07175 0.06447
Se7 -0.00019 0.00256 0.00141
Se8 0.00108 -0.00204 0.00807
Se9 -0.00305 -0.00320 -0.00721
Se10 0.00089 -0.00092 -0.00152
Se11 -0.00069 0.00286 -0.00167
Se12 0.00119 -0.00102 -0.00381
Sr1 0.00064 -0.00017 -0.00428
Sr2 -0.00126 -0.00121 -0.00361
Sr3 -0.00122 0.00049 0.00374
Sr4 0.00048 0.00045 -0.00128
Cd1 0.01318 0.00881 0.01460
Cd2 -0.00043 0.00157 -0.00373
Cd3 0.01117 -0.00358 0.01298
Cd4 0.00252 0.00182 -0.00071
Eu1 -0.00057 0.00054 0.00172
Eu2 -0.00038 -0.00070 0.00351
Eu3 0.00038 -0.00024 -0.00162
Eu4 -0.00112 -0.00333 -0.00265

O7 moved by -0.00226 -0.00081 -0.01481; energy -168580.142490
O1 -0.00082 0.00010 -0.00063
O2 0.00144 -0.00010 0.00700
O3 0.00726 -0.00948 -0.01153
O4 0.00010 -0.00016 -0.00092
O5 0.00126 -0.00114 -0.00079
O6 -0.00586 0.00571 -0.00496
O7 0.07983 0.06383 0.08254
O8 0.00177 0.00553 0.00213
O9 0.00025 -0.00247 0.00293
O10 -0.00137 0.00086 -0.00120
O11 0.00285 -0.00311 -0.01007
O12 -0.00043 -0.00020 -0.00356
O13 -0.00104 -0.00031 0.00026
O14 0.00114 -0.00056 -0.00058
O15 -0.00058 -0.00152 0.00054
O16 0.01208 0.02894 0.01744
O17 0.00196 0.00121 -0.00025
O18 -0.00269 -0.00290 0.00034
O19 -0.00091 0.00029 -0.00051
O20 -0.00011 0.00080 -0.00091
O21 -0.00235 0.00168 -0.00163
O22 -0.01999 -0.01015 0.00463
O23 -0.00043 -0.00078 -0.00029
O24 -0.00113 -0.00023 -0.00013
O25 0.00012 -0.00021 -0.00068
O26 -0.00066 -0.00005 -0.00243
O27 0.00062 0.00013 -0.00088
O28 -0.00040 -0.00024 0.00032
O29 0.00324 -0.00088 0.00052
O30 -0.00004 0.00021 -0.00201
O31 -0.00079 -0.00015 -0.00071
O32 0.00112 0.00238 0.00069
O33 -0.00039 0.00138 -0.00298
O34 -0.00068 -0.00005 -0.00084
O35 -0.00095 -0.00196 -0.00020
O36 0.00025 0.00023 0.00050
Se1 0.00142 0.00059 0.00116
Se2 0.00167 -0.00087 0.00061
Se3 -0.00771 0.00423 -0.00239
Se4 -0.00210 -0.00553 0.00524
Se5 -0.00077 0.00150 -0.00065
Se6 -0.04795 -0.07239 -0.06320
Se7 -0.00124 -0.00034 -0.00107
Se8 0.00163 0.00047 -0.00593
Se9 -0.00004 0.00460 0.00489
Se10 0.00151 -0.00165 0.00063
Se11 -0.00070 0.00226 0.00188
Se12 0.00221 -0.00245 0.00192
Sr1 -0.00186 -0.00284 0.00488
Sr2 0.00274 0.00076 0.00218
Sr3 0.00340 -0.00083 -0.00364
Sr4 0.00091 0.00100 0.00233
Cd1 -0.01550 -0.00885 -0.01354
Cd2 0.00132 0.00131 0.00387
Cd3 -0.00884 0.00188 -0.01245
Cd4 -0.00094 -0.00004 0.00161
Eu1 0.00020 0.00027 -0.00048
Eu2 -0.00036 0.00014 -0.00144
Eu3 0.00028 -0.00111 0.00178
Eu4 -0.00296 0.00131 0.00068

O8 moved by 0.01500 -0.00004 0.00001; energy -168580.142395
O1 -0.00190 0.00086 -0.00008
O2 0.00367 0.00047 -0.00990
O3 -0.00255 0.00104 -0.00064
O4 -0.00013 -0.00082 0.00120
O5 -0.00120 0.00006 -0.00219
O6 -0.00035 -0.00118 0.00108
O7 -0.00117 0.00576 -0.00254
O8 -0.10918 -0.01630 0.01935
O9 -0.01051 0.02233 0.01862
O10 -0.00005 0.00057 0.00011
O11 -0.00406 0.00430 0.00643
O12 0.00158 -0.00063 0.00049
O13 0.00087 -0.00073 0.00053
O14 0.00166 -0.00371 0.00034
O15 0.00115 -0.00315 0.00039
O16 0.00020 0.00058 -0.00070
O17 0.00072 0.00218 -0.00019
O18 -0.01256 0.02815 0.01451
O19 -0.00187 -0.00210 0.00106
O20 0.00054 0.00114 0.00017
O21 0.00155 0.00129 0.00134
O22 -0.00141 0.00148 0.00001
O23 -0.00125 -0.00075 -0.00045
O24 -0.00237 -0.00105 -0.00500
O25 0.00130 0.00117 -0.00030
O26 -0.00105 0.00034 -0.00189
O27 0.00125 0.00278 -0.00239
O28 0.00929 -0.00843 0.00624
O29 0.00107 -0.00252 0.00018
O30 -0.00029 -0.00016 -0.00020
O31 -0.00006 -0.00012 -0.00003
O32 0.00185 0.00014 -0.00019
O33 0.00131 0.00037 0.00055
O34 0.00227 -0.00169 0.00206
O35 0.00088 0.00164 0.00002
O36 0.01610 0.00072 0.00448
Se1 0.00528 -0.00080 0.00301
Se2 0.00018 -0.00027 -0.00172
Se3 0.00136 -0.00458 0.00421
Se4 -0.00116 0.00049 -0.00177
Se5 -0.00587 -0.00011 -0.00496
Se6 -0.00147 -0.00283 0.00056
Se7 -0.00093 0.00445 -0.00149
Se8 0.07543 -0.04312 -0.02985
Se9 -0.00361 -0.00004 -0.00067
Se10 0.00107 0.00283 -0.00987
Se11 0.00084 0.00025 0.00177
Se12 -0.00033 -0.00172 -0.00086
Sr1 -0.00029 -0.00223 0.00074
Sr2 0.00209 -0.00051 -0.00061
Sr3 0.00013 0.00117 -0.00042
Sr4 0.00051 0.00213 0.00050
Cd1 0.00178 0.00354 -0.00358
Cd2 0.00194 0.00166 -0.00003
Cd3 0.02860 0.00915 -0.00240
Cd4 0.01291 -0.00002 -0.00778
Eu1 -0.00158 -0.00075 -0.00052
Eu2 -0.00467 0.00166 0.00263
Eu3 -0.00135 -0.00071 0.00030
Eu4 -0.00617 -0.00364 0.00034

O8 moved by -0.01500 0.00004 -0.00001; energy -168580.142424
O1 -0.00057 0.00029 0.00027
O2 -0.00289 0.00081 0.00800
O3 0.00190 -0.00060 -0.00018
O4 -0.00032 0.00008 0.00165
O5 0.00370 -0.00304 0.00235
O6 0.00006 0.00008 0.00033
O7 0.00195 -0.00470 0.00245
O8 0.10591 0.01559 -0.02021
O9 0.00931 -0.02056 -0.01956
O10 -0.00001 0.00117 -0.00041
O11 0.00477 -0.00640 -0.00719
O12 0.00130 -0.00045 0.00028
O13 0.00156 0.00166 -0.00387
O14 0.00054 0.00201 -0.00116
O15 -0.00210 0.00108 -0.00080
O16 0.00003 -0.00130 0.00028
O17 -0.00128 -0.00119 0.00038
O18 0.01255 -0.02876 -0.01494
O19 0.00055 0.00307 -0.00109
O20 -0.00016 0.00095 0.00035
O21 -0.00195 0.00045 0.00021
O22 -0.00223 -0.00093 0.00013
O23 0.00021 -0.00036 0.00036
O24 0.00006 0.00100 0.00300
O25 -0.00047 -0.00041 0.00125
O26 -0.00103 -0.00126 0.00038
O27 0.00038 -0.00250 0.00235
O28 -0.00953 0.00686 -0.00544
O29 0.00105 0.00131 -0.00009
O30 -0.00178 -0.00080 0.00060
O31 -0.00150 -0.00035 -0.00011
O32 0.00032 0.00023 0.00063
O33 0.00077 0.00063 -0.00020
O34 -0.00319 0.00143 -0.00181
O35 -0.00296 -0.00408 -0.00229
O36 -0.01711 0.00054 -0.00544
Se1 -0.00099 0.00060 -0.00051
Se2 0.00120 -0.00008 -0.00163
Se3 -0.00138 0.00299 -0.00260
Se4 -0.00122 -0.00016 -0.00117
Se5 0.00281 0.00150 0.00859
Se6 0.00169 0.00361 0.00143
Se7 -0.00051 -0.00225 0.00184
Se8 -0.07298 0.04366 0.03339
Se9 0.00056 0.00149 -0.00162
Se10 0.00137 -0.00534 0.00884
Se11 -0.00225 0.00488 -0.00156
Se12 0.00373 -0.00174 -0.00105
Sr1 -0.00090 -0.00075 -0.00015
Sr2 -0.00061 -0.00003 -0.00083
Sr3 0.00198 -0.00152 0.00057
Sr4 0.00087 -0.00066 0.00053
Cd1 -0.00299 -0.00261 0.00501
Cd2 -0.00104 0.00121 0.00014
Cd3 -0.02482 -0.00872 0.00220
Cd4 -0.01157 0.00214 0.00947
Eu1 0.00117 0.00150 0.00174
Eu2 0.00398 -0.00221 -0.00053
Eu3 0.00200 -0.00063 -0.00017
Eu4 0.00203 0.00163 -0.00232

O8 moved by 0.00628 0.01362 0.00002; energy -168580.141064
O1 -0.00248 -0.00080 0.00195
O2 0.00147 -0.00292 -0.00779
O3 -0.00224 -0.00017 0.00024
O4 -0.00069 -0.00074 0.00383
O5 0.00057 -0.00488 0.00116
O6 -0.00070 -0.00010 0.00031
O7 0.00385 0.01814 -0.00640
O8 -0.06236 -0.28584 -0.14956
O9 0.01364 -0.00900 0.02841
O10 0.00110 -0.00078 0.00176
O11 0.00348 0.02405 0.02170
O12 0.00387 -0.00015 0.00484
O13 0.00270 -0.00127 -0.00205
O14 -0.00035 0.00144 -0.00162
O15 -0.00374 0.00163 -0.00085
O16 0.00170 0.00313 -0.00265
O17 0.00028 0.00116 0.00032
O18 0.01673 0.04162 -0.00083
O19 -0.00337 -0.00142 -0.00113
O20 0.00027 0.00236 0.00030
O21 0.00231 0.00182 0.00171
O22 0.00121 0.00352 0.00031
O23 -0.00072 0.00173 0.00150
O24 -0.00126 0.00153 0.00343
O25 0.00549 0.00616 -0.00312
O26 -0.00076 -0.00045 -0.00052
O27 0.00078 -0.00050 -0.00131
O28 0.00365 -0.00896 0.00360
O29 0.00149 0.00168 -0.00014
O30 -0.00085 -0.00087 0.00062
O31 -0.00030 -0.00122 0.00059
O32 0.00147 0.00179 0.00111
O33 0.00098 0.00107 0.00146
O34 0.00114 -0.00115 0.00066
O35 0.00072 -0.00248 -0.00189
O36 0.00204 -0.00233 -0.00180
Se1 0.00218 -0.00092 -0.00389
Se2 -0.00031 0.00127 -0.00370
Se3 0.00152 -0.00274 0.00159
Se4 -0.00122 -0.00149 -0.00241
Se5 -0.00353 0.00230 0.00267
Se6 -0.00737 -0.01014 -0.00002
Se7 0.00220 -0.00253 0.00226
Se8 0.00043 0.22390 0.11246
Se9 -0.00623 -0.00891 -0.00507
Se10 0.00295 0.00351 -0.00534
Se11 0.00033 0.00477 0.00231
Se12 0.00089 -0.00216 -0.00234
Sr1 -0.00174 -0.00263 -0.00013
Sr2 0.00308 -0.00847 0.00389
Sr3 0.00084 -0.00164 0.00025
Sr4 0.00188 -0.00010 -0.00063
Cd1 0.00332 0.00847 0.00524
Cd2 0.00071 0.00367 -0.00238
Cd3 0.01367 0.00848 0.00073
Cd4 0.00805 0.00364 -0.00456
Eu1 -0.00549 -0.00162 -0.00333
Eu2 0.00390 -0.00030 0.00160
Eu3 0.00000 -0.00029 -0.00039
Eu4 -0.01119 -0.00285 0.00306

O8 moved by -0.00628 -0.01362 -0.00002; energy -168580.140968
O1 0.00003 0.00197 -0.00181
O2 -0.00074 0.00420 0.00607
O3 0.00165 0.00059 -0.00109
O4 0.00024 0.00000 -0.00100
O5 0.00191 0.00198 -0.00111
O6 0.00041 -0.00101 0.00109
O7 -0.00304 -0.01695 0.00618
O8 0.05768 0.30436 0.16364
O9 -0.01521 0.01092 -0.02971
O10 -0.00118 0.00253 -0.00209
O11 -0.00266 -0.02587 -0.02207
O12 -0.00097 -0.00095 -0.00404
O13 -0.00033 0.00217 -0.00122
O14 0.00255 -0.00317 0.00083
O15 0.00282 -0.00373 0.00044
O16 -0.00145 -0.00385 0.00217
O17 -0.00084 -0.00020 -0.00012
O18 -0.01733 -0.04373 0.00002
O19 0.00209 0.00246 0.00110
O20 0.00012 -0.00030 0.00023
O21 -0.00271 -0.00012 -0.00016
O22 -0.00482 -0.00304 -0.00017
O23 -0.00032 -0.00286 -0.00161
O24 -0.00104 -0.00159 -0.00549
O25 -0.00468 -0.00541 0.00410
O26 -0.00132 -0.00044 -0.00104
O27 0.00088 0.00086 0.00123
O28 -0.00426 0.00756 -0.00295
O29 0.00061 -0.00289 0.00024
O30 -0.00121 -0.00010 -0.00022
O31 -0.00127 0.00076 -0.00075
O32 0.00069 -0.00142 -0.00068
O33 0.00108 -0.00007 -0.00112
O34 -0.00212 0.00094 -0.00045
O35 -0.00283 0.00011 -0.00033
O36 -0.00257 0.00361 0.00093
Se1 0.00210 0.00071 0.00648
Se2 0.00172 -0.00163 0.00037
Se3 -0.00159 0.00120 -0.00002
Se4 -0.00115 0.00182 -0.00051
Se5 0.00046 -0.00093 0.00077
Se6 0.00760 0.01102 0.00207
Se7 -0.00363 0.00477 -0.00195
Se8 0.00378 -0.24134 -0.12245
Se9 0.00316 0.01046 0.00280
Se10 -0.00051 -0.00613 0.00452
Se11 -0.00177 0.00025 -0.00208
Se12 0.00250 -0.00128 0.00044
Sr1 0.00056 -0.00033 0.00074
Sr2 -0.00170 0.00803 -0.00544
Sr3 0.00125 0.00133 -0.00008
Sr4 -0.00050 0.00155 0.00168
Cd1 -0.00449 -0.00759 -0.00385
Cd2 0.00020 -0.00078 0.00251
Cd3 -0.00986 -0.00840 -0.00091
Cd4 -0.00638 -0.00179 0.00540
Eu1 0.00517 0.00237 0.00461
Eu2 -0.00466 -0.00029 0.00046
Eu3 0.00066 -0.00106 0.00055
Eu4 0.00722 0.00073 -0.00512

O8 moved by 0.00226 0.00081 0.01481; energy -168580.141709
O1 -0.00256 -0.00108 0.00324
O2 -0.00302 -0.00023 0.00076
O3 -0.00142 -0.00057 0.00195
O4 -0.00088 -0.00026 0.00509
O5 0.00142 -0.00784 0.01000
O6 -0.00055 -0.00108 0.00141
O7 -0.00170 -0.00175 -0.00166
O8 0.00214 -0.19178 -0.19322
O9 0.01355 0.02045 0.03717
O10 0.00179 -0.00031 0.00332
O11 0.00691 0.02196 0.01420
O12 0.00373 -0.00041 0.00481
O13 0.00575 0.00019 -0.00354
O14 -0.00020 0.00232 -0.00342
O15 -0.00246 0.00060 -0.00183
O16 0.00062 0.00073 0.00006
O17 -0.00082 -0.00039 0.00081
O18 0.01580 0.00310 -0.02182
O19 -0.00075 -0.00154 -0.00088
O20 0.00011 0.00167 0.00067
O21 0.00114 0.00150 0.00095
O22 -0.00235 0.00184 -0.00104
O23 -0.00092 0.00176 0.00219
O24 -0.00116 0.00154 0.00371
O25 0.00365 0.00439 -0.00221
O26 -0.00161 -0.00205 0.00417
O27 -0.00142 -0.00276 0.00154
O28 0.00393 -0.00474 -0.00124
O29 0.00130 0.00025 -0.00135
O30 -0.00101 -0.00064 0.00143
O31 -0.00061 -0.00124 0.00148
O32 0.00159 0.00152 0.00152
O33 0.00151 0.00065 0.00239
O34 0.00140 -0.00136 0.00034
O35 0.00006 -0.00290 -0.00322
O36 -0.00538 -0.00025 -0.00830
Se1 0.00273 -0.00092 -0.00543
Se2 -0.00048 0.00149 -0.00537
Se3 0.00149 0.00044 -0.00208
Se4 -0.00109 -0.00030 -0.00433
Se5 -0.00367 0.00069 0.00793
Se6 0.00005 -0.00169 0.00186
Se7 0.00014 -0.00106 0.00566
Se8 -0.01777 0.15061 0.14846
Se9 -0.00425 -0.00678 -0.00605
Se10 -0.00307 0.00261 -0.00303
Se11 0.00334 0.01118 -0.00360
Se12 0.00183 -0.00212 -0.00210
Sr1 -0.00183 -0.00126 -0.00224
Sr2 0.00136 -0.00338 0.00351
Sr3 0.00156 -0.00130 0.00018
Sr4 0.00144 0.00040 -0.00135
Cd1 -0.00282 0.01128 -0.00584
Cd2 -0.00145 0.00159 -0.00494
Cd3 -0.00271 -0.00243 0.00772
Cd4 -0.00562 0.00359 0.01284
Eu1 -0.00674 -0.00157 -0.00464
Eu2 0.00385 -0.00075 0.00241
Eu3 0.00132 -0.00076 -0.00235
Eu4 -0.00520 -0.00084 0.00333

O8 moved by -0.00226 -0.00081 -0.01481; energy -168580.141668
O1 0.00012 0.00224 -0.00307
O2 0.00378 0.00155 -0.00242
O3 0.00084 0.00099 -0.00278
O4 0.00042 -0.00047 -0.00227
O5 0.00108 0.00481 -0.00966
O6 0.00026 -0.00003 0.00001
O7 0.00252 0.00269 0.00165
O8 -0.00214 0.20483 0.19835
O9 -0.01548 -0.01989 -0.03948
O10 -0.00188 0.00207 -0.00363
O11 -0.00594 -0.02376 -0.01488
O12 -0.00084 -0.00068 -0.00403
O13 -0.00338 0.00072 0.00027
O14 0.00239 -0.00400 0.00258
O15 0.00153 -0.00269 0.00141
O16 -0.00041 -0.00150 -0.00043
O17 0.00026 0.00135 -0.00060
O18 -0.01606 -0.00344 0.02149
O19 -0.00050 0.00254 0.00086
O20 0.00027 0.00039 -0.00016
O21 -0.00155 0.00022 0.00058
O22 -0.00130 -0.00130 0.00118
O23 -0.00011 -0.00292 -0.00230
O24 -0.00112 -0.00161 -0.00571
O25 -0.00281 -0.00364 0.00315
O26 -0.00049 0.00111 -0.00567
O27 0.00301 0.00304 -0.00159
O28 -0.00448 0.00342 0.00182
O29 0.00082 -0.00147 0.00143
O30 -0.00105 -0.00031 -0.00104
O31 -0.00097 0.00078 -0.00163
O32 0.00056 -0.00116 -0.00108
O33 0.00057 0.00035 -0.00205
O34 -0.00235 0.00113 -0.00015
O35 -0.00218 0.00051 0.00099
O36 0.00478 0.00149 0.00737
Se1 0.00151 0.00075 0.00798
Se2 0.00189 -0.00186 0.00203
Se3 -0.00157 -0.00197 0.00365
Se4 -0.00129 0.00065 0.00138
Se5 0.00063 0.00067 -0.00446
Se6 0.00022 0.00255 0.00012
Se7 -0.00160 0.00328 -0.00528
Se8 0.02068 -0.16215 -0.15053
Se9 0.00117 0.00829 0.00379
Se10 0.00538 -0.00518 0.00222
Se11 -0.00468 -0.00601 0.00380
Se12 0.00158 -0.00133 0.00022
Sr1 0.00064 -0.00170 0.00283
Sr2 0.00010 0.00291 -0.00496
Sr3 0.00056 0.00097 -0.00004
Sr4 -0.00006 0.00106 0.00240
Cd1 0.00162 -0.01051 0.00722
Cd2 0.00232 0.00126 0.00505
Cd3 0.00425 0.00144 -0.00772
Cd4 0.00614 -0.00121 -0.01089
Eu1 0.00644 0.00235 0.00590
Eu2 -0.00456 0.00016 -0.00034
Eu3 -0.00065 -0.00059 0.00249
Eu4 0.00112 -0.00122 -0.00531

O9 moved by 0.01500 -0.00004 0.00001; energy -168580.141891
O1 -0.00235 0.00074 0.00031
O2 0.00535 0.00234 -0.00470
O3 -0.00158 0.00226 -0.00214
O4 0.00004 -0.00138 0.00544
O5 0.00059 -0.00236 0.00214
O6 -0.00019 -0.00107 0.00055
O7 0.00066 0.00244 -0.00120
O8 -0.01068 0.02198 0.01566
O9 -0.17593 0.04079 -0.17207
O10 0.00255 -0.00331 0.00618
O11 0.00054 0.00156 0.00177
O12 0.00187 -0.00090 0.00214
O13 0.01259 -0.00745 -0.00502
O14 0.00095 -0.00108 -0.00021
O15 0.00083 -0.00332 -0.00058
O16 0.00022 0.00309 -0.00291
O17 0.00112 0.00210 -0.00061
O18 -0.03727 -0.00120 -0.00476
O19 0.00033 -0.00008 0.00226
O20 0.00043 0.00067 0.00081
O21 0.00079 0.00054 0.00098
O22 -0.00251 0.00042 -0.00097
O23 -0.00158 -0.00038 -0.00016
O24 -0.00167 -0.00330 -0.00563
O25 -0.00008 0.00043 0.00108
O26 -0.00224 0.00072 0.00494
O27 0.00088 0.00001 0.00104
O28 0.00423 0.00026 0.00313
O29 0.00148 -0.00123 -0.00013
O30 -0.00062 -0.00049 0.00038
O31 0.00138 -0.00285 0.00231
O32 0.00537 0.00319 0.00008
O33 0.00193 0.00045 0.00171
O34 0.00095 -0.00075 0.00165
O35 0.00729 -0.00067 -0.00490
O36 -0.00240 0.00064 -0.00617
Se1 0.00806 -0.00093 0.00432
Se2 -0.00226 0.00313 -0.00506
Se3 -0.00225 -0.00391 0.00631
Se4 -0.00145 -0.00159 -0.00353
Se5 -0.00793 0.00216 0.01058
Se6 -0.00006 -0.00215 0.00516
Se7 -0.00116 0.00214 0.00062
Se8 0.18287 -0.06882 0.14754
Se9 -0.00166 -0.00009 -0.00348
Se10 -0.00098 -0.00081 -0.00467
Se11 0.00039 0.00458 -0.00374
Se12 0.00087 -0.00141 -0.00135
Sr1 -0.00031 -0.00248 -0.00027
Sr2 0.00091 0.00415 -0.00308
Sr3 -0.00013 0.00270 0.00041
Sr4 0.00009 0.00197 -0.00094
Cd1 0.00432 0.01040 0.00104
Cd2 0.00242 0.00131 -0.00175
Cd3 -0.00388 -0.00487 0.00003
Cd4 0.00564 -0.00088 -0.00377
Eu1 0.01424 0.00559 0.00900
Eu2 -0.00875 0.00125 0.00467
Eu3 -0.00161 -0.00084 -0.00155
Eu4 -0.00068 -0.00341 0.00117

O9 moved by -0.01500 0.00004 -0.00001; energy -168580.141919
O1 -0.00013 0.00041 -0.00013
O2 -0.00454 -0.00100 0.00297
O3 0.00088 -0.00183 0.00134
O4 -0.00050 0.00066 -0.00264
O5 0.00191 -0.00059 -0.00199
O6 -0.00010 -0.00004 0.00086
O7 0.00011 -0.00151 0.00114
O8 0.00914 -0.01896 -0.01448
O9 0.17321 -0.03523 0.16409
O10 -0.00261 0.00512 -0.00655
O11 0.00024 -0.00373 -0.00263
O12 0.00100 -0.00018 -0.00140
O13 -0.01030 0.00855 0.00173
O14 0.00125 -0.00063 -0.00060
O15 -0.00176 0.00121 0.00017
O16 0.00002 -0.00385 0.00252
O17 -0.00171 -0.00113 0.00080
O18 0.03666 0.00082 0.00413
O19 -0.00160 0.00108 -0.00226
O20 -0.00005 0.00141 -0.00030
O21 -0.00120 0.00118 0.00057
O22 -0.00114 0.00012 0.00111
O23 0.00051 -0.00072 0.00006
O24 -0.00063 0.00318 0.00358
O25 0.00090 0.00030 -0.00012
O26 0.00018 -0.00166 -0.00653
O27 0.00075 0.00030 -0.00111
O28 -0.00475 -0.00159 -0.00244
O29 0.00063 0.00000 0.00023
O30 -0.00146 -0.00046 0.00002
O31 -0.00296 0.00242 -0.00248
O32 -0.00325 -0.00287 0.00035
O33 0.00013 0.00054 -0.00139
O34 -0.00190 0.00052 -0.00144
O35 -0.00956 -0.00171 0.00273
O36 0.00175 0.00062 0.00528
Se1 -0.00372 0.00068 -0.00180
Se2 0.00366 -0.00352 0.00174
Se3 0.00227 0.00233 -0.00463
Se4 -0.00093 0.00197 0.00062
Se5 0.00490 -0.00087 -0.00712
Se6 0.00032 0.00301 -0.00319
Se7 -0.00031 0.00010 -0.00027
Se8 -0.17682 0.06403 -0.13715
Se9 -0.00140 0.00156 0.00120
Se10 0.00336 -0.00178 0.00376
Se11 -0.00180 0.00051 0.00398
Se12 0.00253 -0.00205 -0.00054
Sr1 -0.00088 -0.00046 0.00086
Sr2 0.00058 -0.00461 0.00159
Sr3 0.00225 -0.00304 -0.00025
Sr4 0.00130 -0.00052 0.00198
Cd1 -0.00573 -0.00990 0.00038
Cd2 -0.00155 0.00155 0.00186
Cd3 0.00560 0.00392 -0.00010
Cd4 -0.00411 0.00267 0.00470
Eu1 -0.01563 -0.00541 -0.00873
Eu2 0.00804 -0.00180 -0.00256
Eu3 0.00229 -0.00050 0.00171
Eu4 -0.00341 0.00138 -0.00321

O9 moved by 0.00628 0.01362 0.00002; energy -168580.142287
O1 -0.00384 -0.00131 0.00181
O2 0.00360 -0.00026 0.00063
O3 0.00846 0.00095 -0.00764
O4 -0.00076 -0.00024 0.00102
O5 0.00071 -0.00347 0.00073
O6 0.00047 0.00082 -0.00028
O7 0.00564 0.00989 0.00134
O8 0.01470 -0.00902 0.02382
O9 -0.03871 -0.11975 0.00058
O10 -0.00472 -0.00032 -0.00460
O11 0.00035 0.00039 0.00058
O12 0.00127 0.00014 -0.00013
O13 -0.01086 -0.00093 0.00156
O14 0.00083 -0.00042 0.00011
O15 -0.00154 -0.00001 0.00001
O16 0.00161 0.00369 -0.00263
O17 0.00161 0.00234 0.00006
O18 -0.01585 0.01034 -0.02584
O19 -0.00148 -0.00014 -0.00019
O20 0.00012 0.00180 0.00014
O21 0.00004 0.00150 0.00092
O22 -0.00052 0.00194 0.00033
O23 -0.00183 0.00230 0.00112
O24 -0.00374 0.00079 -0.00031
O25 0.00179 0.00186 -0.00054
O26 -0.00099 0.00018 0.00158
O27 0.00119 -0.00075 -0.00004
O28 -0.00006 -0.00180 0.00086
O29 0.00146 0.00068 0.00035
O30 -0.00064 -0.00069 -0.00054
O31 -0.00067 -0.00418 0.00122
O32 0.00294 0.00293 0.00060
O33 0.00088 0.00104 0.00025
O34 -0.00019 -0.00039 0.00019
O35 0.00352 -0.00579 -0.00354
O36 0.00046 -0.00099 0.00053
Se1 0.00609 0.00044 -0.00129
Se2 0.00465 0.00043 -0.00099
Se3 -0.00699 -0.00030 0.00073
Se4 -0.00176 -0.00337 -0.00093
Se5 -0.00154 0.00847 -0.00067
Se6 -0.00409 -0.00710 0.00486
Se7 0.00008 -0.00067 -0.00070
Se8 0.02063 0.05529 -0.00040
Se9 -0.00222 -0.00090 -0.00079
Se10 0.00121 -0.00009 -0.00143
Se11 -0.00031 0.00535 -0.00037
Se12 0.00161 -0.00238 -0.00093
Sr1 -0.00133 -0.00419 0.00091
Sr2 0.00215 -0.00357 0.00010
Sr3 0.00152 -0.00280 0.00054
Sr4 0.00108 0.00007 -0.00001
Cd1 0.00529 0.04953 -0.00320
Cd2 0.00080 0.00306 0.00183
Cd3 -0.00161 -0.00171 -0.00141
Cd4 0.00232 0.00072 -0.00137
Eu1 0.01340 0.01129 0.00919
Eu2 -0.00011 0.00044 0.00134
Eu3 -0.00009 0.00003 0.00001
Eu4 -0.00604 -0.00116 0.00097

O9 moved by -0.00628 -0.01362 -0.00002; energy -168580.142290
O1 0.00142 0.00247 -0.00168
O2 -0.00279 0.00157 -0.00230
O3 -0.00895 -0.00051 0.00668
O4 0.00031 -0.00047 0.00177
O5 0.00178 0.00051 -0.00061
O6 -0.00073 -0.00198 0.00172
O7 -0.00475 -0.00879 -0.00133
O8 -0.01593 0.01170 -0.02217
O9 0.03940 0.11658 0.00140
O10 0.00461 0.00211 0.00420
O11 0.00043 -0.00258 -0.00145
O12 0.00159 -0.00122 0.00084
O13 0.01314 0.00180 -0.00480
O14 0.00137 -0.00129 -0.00092
O15 0.00059 -0.00205 -0.00041
O16 -0.00141 -0.00450 0.00223
O17 -0.00216 -0.00136 0.00014
O18 0.01598 -0.01073 0.02594
O19 0.00019 0.00116 0.00013
O20 0.00026 0.00028 0.00036
O21 -0.00046 0.00022 0.00061
O22 -0.00307 -0.00141 -0.00016
O23 0.00081 -0.00346 -0.00124
O24 0.00149 -0.00084 -0.00170
O25 -0.00097 -0.00112 0.00150
O26 -0.00109 -0.00111 -0.00317
O27 0.00043 0.00107 -0.00004
O28 -0.00051 0.00043 -0.00023
O29 0.00065 -0.00189 -0.00026
O30 -0.00142 -0.00026 0.00092
O31 -0.00092 0.00376 -0.00141
O32 -0.00080 -0.00258 -0.00015
O33 0.00118 -0.00004 0.00008
O34 -0.00078 0.00017 0.00000
O35 -0.00567 0.00341 0.00135
O36 -0.00106 0.00222 -0.00144
Se1 -0.00187 -0.00062 0.00384
Se2 -0.00324 -0.00083 -0.00230
Se3 0.00688 -0.00124 0.00086
Se4 -0.00061 0.00372 -0.00200
Se5 -0.00154 -0.00709 0.00412
Se6 0.00433 0.00796 -0.00293
Se7 -0.00152 0.00289 0.00104
Se8 -0.01967 -0.05588 0.00041
Se9 -0.00083 0.00238 -0.00147
Se10 0.00121 -0.00249 0.00061
Se11 -0.00110 -0.00026 0.00064
Se12 0.00180 -0.00108 -0.00094
Sr1 0.00015 0.00123 -0.00028
Sr2 -0.00069 0.00302 -0.00155
Sr3 0.00057 0.00247 -0.00041
Sr4 0.00030 0.00137 0.00108
Cd1 -0.00675 -0.04459 0.00360
Cd2 0.00009 -0.00021 -0.00166
Cd3 0.00333 0.00082 0.00130
Cd4 -0.00080 0.00108 0.00235
Eu1 -0.01438 -0.01064 -0.00851
Eu2 -0.00056 -0.00101 0.00067
Eu3 0.00076 -0.00137 0.00016
Eu4 0.00194 -0.00090 -0.00298

O9 moved by 0.00226 0.00081 0.01481; energy -168580.140630
O1 -0.00542 -0.00085 0.00339
O2 0.00118 0.00147 -0.00853
O3 -0.00893 -0.00157 0.00337
O4 0.00027 -0.00166 0.00802
O5 0.00139 -0.00206 0.00427
O6 -0.00040 -0.00062 -0.00006
O7 -0.00047 0.00059 -0.00330
O8 0.01834 0.02651 0.03874
O9 -0.19779 0.07948 -0.32667
O10 0.00790 -0.00578 0.01054
O11 0.00053 0.00410 0.00402
O12 0.00320 -0.00187 0.00492
O13 0.00935 -0.00111 -0.00890
O14 0.00077 -0.00025 -0.00007
O15 0.00032 -0.00232 -0.00178
O16 0.00115 0.00306 -0.00518
O17 -0.00080 0.00054 -0.00107
O18 -0.01206 -0.02623 0.02349
O19 0.00110 0.00006 0.00271
O20 0.00063 0.00095 0.00245
O21 0.00145 -0.00012 0.00258
O22 -0.00306 -0.00029 -0.00237
O23 -0.00404 0.00515 0.00276
O24 -0.00553 0.00235 -0.00454
O25 -0.00125 -0.00088 0.00259
O26 -0.00154 0.00013 0.00746
O27 0.00111 -0.00028 0.00308
O28 0.00381 -0.00136 0.00270
O29 0.00071 -0.00125 -0.00071
O30 -0.00188 -0.00117 0.00258
O31 0.00158 -0.00186 0.00236
O32 0.00511 0.00363 0.00010
O33 0.00138 0.00068 0.00233
O34 0.00061 -0.00080 0.00291
O35 0.00037 -0.00106 -0.00572
O36 -0.00676 0.00262 -0.00400
Se1 0.01168 -0.00349 -0.00102
Se2 -0.00543 0.00383 -0.00632
Se3 0.00630 -0.00280 0.00641
Se4 -0.00095 -0.00170 -0.00380
Se5 -0.00111 -0.00173 0.01153
Se6 0.00096 -0.00035 0.00787
Se7 -0.00063 0.00118 0.00145
Se8 0.16880 -0.08156 0.24188
Se9 -0.00178 0.00026 -0.00663
Se10 -0.00156 -0.00044 -0.00595
Se11 -0.00015 0.00470 -0.00771
Se12 0.00111 -0.00103 -0.00431
Sr1 -0.00167 -0.00166 -0.00197
Sr2 -0.00165 0.00689 -0.00392
Sr3 0.00067 -0.00006 0.00344
Sr4 0.00079 0.00151 -0.00355
Cd1 0.00069 0.00338 0.00658
Cd2 0.00143 0.00259 -0.00656
Cd3 -0.00798 -0.00651 0.00318
Cd4 0.00757 -0.00361 -0.00899
Eu1 0.00937 0.00401 0.01269
Eu2 -0.00405 0.00093 0.00720
Eu3 0.00008 -0.00103 -0.00352
Eu4 0.00514 -0.00121 -0.00245

O9 moved by -0.00226 -0.00081 -0.01481; energy -168580.140754
O1 0.00300 0.00203 -0.00322
O2 -0.00053 -0.00018 0.00682
O3 0.00830 0.00202 -0.00415
O4 -0.00073 0.00093 -0.00520
O5 0.00110 -0.00090 -0.00410
O6 0.00010 -0.00051 0.00150
O7 0.00120 0.00032 0.00322
O8 -0.01877 -0.02306 -0.03617
O9 0.18200 -0.06859 0.30561
O10 -0.00804 0.00763 -0.01098
O11 0.00026 -0.00620 -0.00483
O12 -0.00031 0.00078 -0.00414
O13 -0.00680 0.00198 0.00561
O14 0.00143 -0.00146 -0.00077
O15 -0.00125 0.00022 0.00135
O16 -0.00091 -0.00380 0.00480
O17 0.00023 0.00041 0.00129
O18 0.01197 0.02514 -0.02332
O19 -0.00236 0.00095 -0.00273
O20 -0.00025 0.00112 -0.00193
O21 -0.00185 0.00183 -0.00104
O22 -0.00060 0.00082 0.00249
O23 0.00306 -0.00638 -0.00289
O24 0.00323 -0.00236 0.00262
O25 0.00205 0.00161 -0.00162
O26 -0.00055 -0.00105 -0.00899
O27 0.00050 0.00059 -0.00315
O28 -0.00429 -0.00001 -0.00205
O29 0.00140 0.00002 0.00079
O30 -0.00019 0.00022 -0.00217
O31 -0.00316 0.00140 -0.00251
O32 -0.00301 -0.00331 0.00035
O33 0.00070 0.00032 -0.00198
O34 -0.00155 0.00057 -0.00270
O35 -0.00240 -0.00132 0.00347
O36 0.00607 -0.00136 0.00300
Se1 -0.00756 0.00327 0.00341
Se2 0.00682 -0.00418 0.00296
Se3 -0.00630 0.00127 -0.00489
Se4 -0.00142 0.00208 0.00085
Se5 -0.00201 0.00311 -0.00791
Se6 -0.00068 0.00120 -0.00588
Se7 -0.00084 0.00106 -0.00107
Se8 -0.15157 0.07149 -0.22092
Se9 -0.00128 0.00121 0.00432
Se10 0.00392 -0.00214 0.00506
Se11 -0.00123 0.00040 0.00790
Se12 0.00229 -0.00241 0.00242
Sr1 0.00050 -0.00127 0.00254
Sr2 0.00308 -0.00732 0.00245
Sr3 0.00144 -0.00025 -0.00332
Sr4 0.00059 -0.00005 0.00460
Cd1 -0.00194 -0.00259 -0.00522
Cd2 -0.00056 0.00025 0.00667
Cd3 0.00957 0.00552 -0.00316
Cd4 -0.00592 0.00536 0.00987
Eu1 -0.01073 -0.00369 -0.01203
Eu2 0.00332 -0.00152 -0.00510
Eu3 0.00059 -0.00032 0.00366
Eu4 -0.00916 -0.00087 0.00050

O10 moved by 0.01500 -0.00004 0.00001; energy -168580.140731
O1 0.00222 -0.00553 0.00149
O2 0.00229 -0.00031 0.00103
O3 0.03420 -0.00200 0.00803
O4 -0.00858 -0.00309 0.03609
O5 -0.00791 -0.00738 -0.00563
O6 -0.00331 0.00479 -0.00122
O7 0.00132 0.00239 0.00107
O8 -0.00065 0.00273 0.00240
O9 0.00179 -0.00545 0.00755
O10 -0.32774 0.08192 -0.04452
O11 -0.00186 -0.00220 -0.00120
O12 0.00020 0.00975 -0.00885
O13 -0.00058 -0.00029 -0.00631
O14 0.00081 -0.00214 0.00361
O15 -0.00017 -0.00177 0.00032
O16 -0.00003 0.00105 -0.00082
O17 0.01194 0.00573 -0.00183
O18 -0.00107 -0.00180 0.00191
O19 0.00012 -0.00057 0.00045
O20 0.00243 0.00089 0.00092
O21 0.00140 0.00046 0.00161
O22 -0.00059 0.00014 -0.00010
O23 0.00121 -0.00579 -0.00159
O24 -0.00004 -0.00149 -0.00002
O25 -0.00048 0.00162 -0.00130
O26 -0.00290 0.00134 0.00096
O27 -0.00225 0.00273 0.00107
O28 0.00038 -0.00110 0.00081
O29 0.00041 -0.00137 0.00043
O30 0.00311 -0.00071 -0.00112
O31 0.04503 0.02615 0.00545
O32 0.00108 0.00347 -0.00052
O33 -0.00153 0.00066 -0.00153
O34 0.00100 -0.00094 0.00165
O35 -0.00088 -0.00065 -0.00207
O36 -0.00023 0.00124 -0.00056
Se1 0.00266 0.00645 -0.00038
Se2 0.24322 -0.10389 0.02344
Se3 -0.01834 0.00143 -0.00170
Se4 -0.00007 -0.00486 0.00117
Se5 -0.00325 -0.00037 0.00341
Se6 -0.00134 -0.00091 0.00169
Se7 0.00046 0.00193 -0.00255
Se8 -0.00082 -0.00028 -0.00378
Se9 0.00622 0.00036 0.00544
Se10 -0.00059 0.00044 -0.00036
Se11 0.00462 0.00352 -0.00254
Se12 -0.00225 -0.00244 -0.00197
Sr1 -0.00397 -0.00323 0.00086
Sr2 -0.00042 0.00078 -0.00117
Sr3 -0.00046 0.00408 0.00451
Sr4 -0.00083 0.00840 -0.00236
Cd1 0.00458 -0.00170 -0.00428
Cd2 0.01343 -0.00024 -0.00720
Cd3 -0.00043 -0.00085 -0.00098
Cd4 0.00420 -0.00363 -0.00677
Eu1 0.01395 0.00128 0.00209
Eu2 -0.00186 0.00020 0.00080
Eu3 -0.00783 -0.00707 -0.00367
Eu4 -0.00105 -0.00187 -0.00133

O10 moved by -0.01500 0.00004 -0.00001; energy -168580.140629
O1 -0.00465 0.00661 -0.00131
O2 -0.00155 0.00162 -0.00268
O3 -0.03431 0.00258 -0.00868
O4 0.00829 0.00242 -0.03378
O5 0.01038 0.00449 0.00589
O6 0.00299 -0.00606 0.00265
O7 -0.00052 -0.00139 -0.00112
O8 -0.00062 0.00020 -0.00119
O9 -0.00336 0.00722 -0.00855
O10 0.34827 -0.08965 0.05243
O11 0.00266 0.00005 0.00035
O12 0.00268 -0.01075 0.00958
O13 0.00307 0.00122 0.00289
O14 0.00139 0.00044 -0.00448
O15 -0.00076 -0.00033 -0.00074
O16 0.00024 -0.00176 0.00040
O17 -0.01251 -0.00471 0.00207
O18 0.00091 0.00139 -0.00239
O19 -0.00141 0.00158 -0.00048
O20 -0.00206 0.00119 -0.00042
O21 -0.00182 0.00126 -0.00009
O22 -0.00306 0.00041 0.00023
O23 -0.00226 0.00467 0.00149
O24 -0.00226 0.00143 -0.00198
O25 0.00131 -0.00087 0.00225
O26 0.00082 -0.00222 -0.00248
O27 0.00392 -0.00245 -0.00115
O28 -0.00090 -0.00026 -0.00015
O29 0.00171 0.00015 -0.00035
O30 -0.00522 -0.00024 0.00150
O31 -0.04859 -0.02716 -0.00589
O32 0.00111 -0.00315 0.00099
O33 0.00364 0.00032 0.00192
O34 -0.00198 0.00072 -0.00147
O35 -0.00121 -0.00174 -0.00018
O36 -0.00047 0.00002 -0.00042
Se1 0.00164 -0.00663 0.00288
Se2 -0.26303 0.11374 -0.03320
Se3 0.01837 -0.00301 0.00323
Se4 -0.00228 0.00527 -0.00421
Se5 0.00021 0.00169 0.00017
Se6 0.00160 0.00171 0.00033
Se7 -0.00192 0.00030 0.00294
Se8 0.00353 -0.00138 0.00598
Se9 -0.00931 0.00111 -0.00773
Se10 0.00301 -0.00303 -0.00051
Se11 -0.00609 0.00156 0.00273
Se12 0.00567 -0.00102 0.00013
Sr1 0.00282 0.00023 -0.00026
Sr2 0.00187 -0.00126 -0.00030
Sr3 0.00252 -0.00439 -0.00441
Sr4 0.00221 -0.00699 0.00345
Cd1 -0.00554 0.00268 0.00611
Cd2 -0.01085 0.00272 0.00573
Cd3 0.00210 -0.00011 0.00092
Cd4 -0.00266 0.00546 0.00772
Eu1 -0.01439 -0.00072 -0.00078
Eu2 0.00109 -0.00074 0.00128
Eu3 0.00853 0.00581 0.00387
Eu4 -0.00302 -0.00019 -0.00066

O10 moved by 0.00628 0.01362 0.00002; energy -168580.142612
O1 -0.00163 0.00044 0.00006
O2 0.00052 -0.00027 0.00061
O3 0.01215 -0.00305 0.00172
O4 -0.00220 -0.00649 -0.00231
O5 0.00023 -0.00046 0.00590
O6 -0.00017 0.00876 0.00068
O7 0.00133 0.00189 0.00034
O8 -0.00091 0.00049 0.00040
O9 -0.00348 -0.00123 -0.00271
O10 -0.06415 -0.05974 -0.00937
O11 0.00021 -0.00230 -0.00159
O12 0.00280 0.00378 -0.00564
O13 -0.00057 -0.00270 -0.00097
O14 0.00092 -0.00082 -0.00039
O15 -0.00065 -0.00084 0.00021
O16 -0.00023 0.00314 -0.00195
O17 -0.00023 -0.00009 0.00032
O18 -0.00005 0.00012 -0.00030
O19 -0.00091 0.00079 0.00011
O20 0.00022 0.00096 0.00004
O21 -0.00010 0.00074 0.00063
O22 -0.00217 0.00085 -0.00014
O23 -0.00160 0.00168 0.00053
O24 -0.00269 0.00082 -0.00166
O25 0.00133 0.00207 -0.00117
O26 -0.00038 0.00262 0.00098
O27 0.00167 0.00015 0.00094
O28 -0.00022 -0.00091 0.00068
O29 0.00128 -0.00001 0.00012
O30 -0.00029 -0.00120 0.00036
O31 0.04300 -0.01405 0.00494
O32 0.00371 0.00565 0.00130
O33 0.00063 0.00259 -0.00066
O34 -0.00021 0.00021 0.00059
O35 0.00031 -0.00326 -0.00369
O36 -0.00031 0.00029 -0.00064
Se1 0.00494 -0.00186 0.00098
Se2 0.00399 0.06189 0.00060
Se3 -0.00410 0.00249 -0.00055
Se4 -0.00455 -0.00933 0.00110
Se5 -0.00173 0.00304 0.00249
Se6 -0.00070 -0.00196 0.00332
Se7 -0.00064 0.00074 -0.00042
Se8 0.00184 -0.00055 0.00183
Se9 0.00020 -0.00054 0.00420
Se10 0.00138 -0.00109 -0.00086
Se11 -0.00207 0.00025 -0.00260
Se12 0.00168 -0.00103 -0.00118
Sr1 -0.00193 -0.00384 0.00017
Sr2 0.00056 -0.00092 -0.00068
Sr3 0.00244 -0.00144 -0.00167
Sr4 0.00140 -0.00087 0.00141
Cd1 0.00414 0.00997 0.00790
Cd2 0.00741 0.00477 -0.00466
Cd3 0.00066 -0.00005 -0.00012
Cd4 0.00076 0.00293 0.00018
Eu1 0.00278 0.00298 0.00151
Eu2 -0.00075 -0.00088 0.00091
Eu3 -0.00258 -0.00334 -0.00132
Eu4 -0.00230 -0.00197 -0.00080

O10 moved by -0.00628 -0.01362 -0.00002; energy -168580.142582
O1 -0.00081 0.00072 0.00009
O2 0.00022 0.00160 -0.00234
O3 -0.01256 0.00349 -0.00254
O4 0.00176 0.00567 0.00545
O5 0.00228 -0.00245 -0.00580
O6 -0.00016 -0.00970 0.00080
O7 -0.00052 -0.00091 -0.00037
O8 -0.00035 0.00247 0.00084
O9 0.00201 0.00298 0.00178
O10 0.06337 0.06330 0.00730
O11 0.00055 0.00013 0.00075
O12 0.00011 -0.00483 0.00628
O13 0.00296 0.00364 -0.00238
O14 0.00128 -0.00090 -0.00037
O15 -0.00028 -0.00126 -0.00061
O16 0.00049 -0.00394 0.00156
O17 -0.00028 0.00109 -0.00013
O18 -0.00012 -0.00055 -0.00016
O19 -0.00036 0.00020 -0.00012
O20 0.00018 0.00111 0.00049
O21 -0.00029 0.00097 0.00094
O22 -0.00145 -0.00032 0.00028
O23 0.00058 -0.00285 -0.00066
O24 0.00037 -0.00088 -0.00037
O25 -0.00053 -0.00133 0.00213
O26 -0.00171 -0.00355 -0.00257
O27 -0.00004 0.00019 -0.00101
O28 -0.00030 -0.00045 0.00001
O29 0.00082 -0.00122 -0.00001
O30 -0.00176 0.00024 0.00003
O31 -0.04556 0.01365 -0.00523
O32 -0.00158 -0.00527 -0.00088
O33 0.00140 -0.00159 0.00096
O34 -0.00074 -0.00045 -0.00037
O35 -0.00243 0.00091 0.00149
O36 -0.00034 0.00096 -0.00028
Se1 -0.00067 0.00168 0.00159
Se2 -0.00069 -0.06324 -0.00349
Se3 0.00400 -0.00408 0.00215
Se4 0.00216 0.00961 -0.00397
Se5 -0.00133 -0.00172 0.00103
Se6 0.00093 0.00281 -0.00137
Se7 -0.00080 0.00150 0.00072
Se8 0.00084 -0.00112 0.00030
Se9 -0.00319 0.00203 -0.00646
Se10 0.00101 -0.00148 -0.00005
Se11 0.00067 0.00484 0.00287
Se12 0.00168 -0.00243 -0.00072
Sr1 0.00072 0.00089 0.00044
Sr2 0.00089 0.00045 -0.00082
Sr3 -0.00034 0.00115 0.00186
Sr4 -0.00002 0.00241 -0.00039
Cd1 -0.00516 -0.00910 -0.00597
Cd2 -0.00667 -0.00201 0.00495
Cd3 0.00099 -0.00092 0.00004
Cd4 0.00081 -0.00120 0.00063
Eu1 -0.00356 -0.00314 0.00029
Eu2 0.00001 0.00032 0.00115
Eu3 0.00322 0.00196 0.00148
Eu4 -0.00176 -0.00008 -0.00124

O10 moved by 0.00226 0.00081 0.01481; energy -168580.142138
O1 -0.00072 0.00193 -0.00197
O2 0.00060 0.00046 -0.00090
O3 0.01301 -0.00183 -0.00412
O4 0.02669 -0.02165 0.01363
O5 0.00429 0.00957 0.00951
O6 -0.00052 0.00923 -0.00267
O7 0.00121 0.00144 0.00105
O8 -0.00038 0.00356 0.00416
O9 0.00572 -0.00784 0.01072
O10 -0.09353 0.01991 -0.13259
O11 -0.00015 -0.00048 0.00184
O12 -0.00036 -0.00613 0.00339
O13 -0.00982 0.00039 0.00950
O14 0.00081 -0.00138 0.00438
O15 0.00002 -0.00111 0.00123
O16 0.00063 -0.00124 -0.00043
O17 0.00185 0.00156 -0.00073
O18 -0.00132 -0.00237 0.00315
O19 -0.00077 -0.00002 0.00120
O20 0.00126 0.00098 0.00080
O21 0.00092 0.00068 0.00284
O22 -0.00099 0.00007 0.00100
O23 -0.00012 -0.00136 -0.00170
O24 -0.00160 0.00013 -0.00246
O25 -0.00066 -0.00080 0.00297
O26 -0.00067 0.00120 -0.00512
O27 0.00294 0.00083 0.00143
O28 -0.00061 -0.00097 0.00298
O29 0.00085 -0.00086 0.00121
O30 -0.00037 -0.00038 -0.00052
O31 0.01842 0.00741 -0.00911
O32 0.00051 0.00172 -0.00153
O33 -0.00084 0.00083 -0.00362
O34 -0.00038 -0.00040 0.00118
O35 -0.00128 -0.00330 -0.00091
O36 0.00195 -0.00010 0.00340
Se1 0.00114 0.00007 0.00503
Se2 0.05447 -0.01871 0.06698
Se3 -0.00450 0.00024 0.00042
Se4 -0.00347 -0.00315 0.00641
Se5 -0.00168 0.00587 -0.00371
Se6 -0.00089 0.00003 0.00007
Se7 -0.00047 0.00122 -0.00412
Se8 -0.00154 -0.00055 -0.00676
Se9 -0.00117 0.00246 -0.00602
Se10 0.00172 -0.00072 -0.00311
Se11 -0.00479 -0.00272 0.00229
Se12 -0.00065 -0.00205 -0.00286
Sr1 -0.00017 -0.00205 0.00350
Sr2 0.00097 0.00032 -0.00318
Sr3 0.00196 -0.00072 0.00103
Sr4 -0.00023 0.00562 0.00053
Cd1 0.00410 0.00718 0.01618
Cd2 -0.01012 0.00329 0.01908
Cd3 0.00049 -0.00107 -0.00273
Cd4 0.00034 -0.00095 -0.00792
Eu1 0.00257 0.00008 0.00914
Eu2 -0.00020 -0.00002 0.00041
Eu3 -0.00256 -0.00333 0.00021
Eu4 -0.00191 0.00003 -0.00404

O10 moved by -0.00226 -0.00081 -0.01481; energy -168580.142150
O1 -0.00173 -0.00074 0.00212
O2 0.00014 0.00087 -0.00086
O3 -0.01345 0.00225 0.00318
O4 -0.02801 0.02152 -0.01125
O5 -0.00179 -0.01270 -0.00953
O6 0.00018 -0.01020 0.00401
O7 -0.00042 -0.00046 -0.00110
O8 -0.00087 -0.00058 -0.00291
O9 -0.00712 0.00937 -0.01148
O10 0.09409 -0.02033 0.13059
O11 0.00093 -0.00167 -0.00267
O12 0.00326 0.00507 -0.00262
O13 0.01195 0.00056 -0.01255
O14 0.00139 -0.00033 -0.00519
O15 -0.00095 -0.00097 -0.00165
O16 -0.00040 0.00050 0.00001
O17 -0.00234 -0.00055 0.00091
O18 0.00114 0.00193 -0.00359
O19 -0.00051 0.00103 -0.00122
O20 -0.00088 0.00109 -0.00027
O21 -0.00133 0.00103 -0.00128
O22 -0.00264 0.00047 -0.00087
O23 -0.00091 0.00021 0.00158
O24 -0.00072 -0.00019 0.00041
O25 0.00147 0.00152 -0.00199
O26 -0.00142 -0.00209 0.00363
O27 -0.00132 -0.00050 -0.00147
O28 0.00008 -0.00039 -0.00229
O29 0.00126 -0.00036 -0.00112
O30 -0.00171 -0.00059 0.00094
O31 -0.01985 -0.00769 0.00917
O32 0.00165 -0.00133 0.00195
O33 0.00289 0.00017 0.00393
O34 -0.00056 0.00017 -0.00095
O35 -0.00082 0.00085 -0.00136
O36 -0.00259 0.00134 -0.00430
Se1 0.00313 -0.00027 -0.00244
Se2 -0.05466 0.01914 -0.07005
Se3 0.00439 -0.00182 0.00120
Se4 0.00108 0.00348 -0.00929
Se5 -0.00138 -0.00443 0.00721
Se6 0.00113 0.00079 0.00194
Se7 -0.00098 0.00099 0.00445
Se8 0.00420 -0.00112 0.00886
Se9 -0.00189 -0.00098 0.00371
Se10 0.00066 -0.00185 0.00219
Se11 0.00343 0.00783 -0.00214
Se12 0.00406 -0.00139 0.00092
Sr1 -0.00102 -0.00090 -0.00290
Sr2 0.00049 -0.00078 0.00169
Sr3 0.00015 0.00042 -0.00081
Sr4 0.00161 -0.00414 0.00048
Cd1 -0.00434 -0.00540 -0.01291
Cd2 0.01185 -0.00053 -0.01925
Cd3 0.00117 0.00010 0.00267
Cd4 0.00122 0.00272 0.00879
Eu1 -0.00288 0.00059 -0.00781
Eu2 -0.00054 -0.00054 0.00168
Eu3 0.00317 0.00193 -0.00010
Eu4 -0.00215 -0.00207 0.00201

O11 moved by 0.01500 -0.00004 0.00001; energy -168580.142426
O1 -0.00143 -0.00004 0.00047
O2 0.00047 0.00019 -0.00107
O3 -0.00033 -0.00008 -0.00015
O4 0.00316 -0.00048 -0.00765
O5 -0.00026 0.00382 -0.00238
O6 -0.00085 -0.00030 0.00054
O7 -0.00209 0.00202 -0.00225
O8 -0.00501 0.00680 0.00742
O9 -0.00060 0.00076 -0.00038
O10 -0.00228 0.00173 -0.00041
O11 -0.10541 -0.01537 0.02012
O12 -0.00891 0.02121 0.01913
O13 0.00195 0.00081 -0.00208
O14 0.01020 -0.00820 0.00551
O15 0.00218 -0.00257 0.00170
O16 0.00008 0.00042 -0.00136
O17 0.00042 0.00060 0.00013
O18 0.00082 0.00057 -0.00101
O19 -0.00067 -0.00137 0.00002
O20 0.00212 0.00381 0.00141
O21 0.01649 0.00082 0.00560
O22 -0.00151 0.00291 -0.00231
O23 0.00015 -0.00060 -0.00035
O24 -0.00087 -0.00014 -0.00062
O25 -0.01236 0.02930 0.01488
O26 -0.00094 0.00050 -0.00126
O27 0.00124 0.00132 -0.00012
O28 0.00026 -0.00353 0.00103
O29 -0.00013 -0.00320 0.00115
O30 -0.00130 -0.00175 0.00251
O31 0.00022 0.00153 -0.00038
O32 0.00038 -0.00002 -0.00015
O33 -0.00014 -0.00060 -0.00381
O34 0.00120 -0.00224 0.00070
O35 -0.00070 -0.00110 -0.00127
O36 0.00143 0.00105 0.00008
Se1 0.00218 0.00018 0.00094
Se2 0.00206 -0.00407 0.00186
Se3 -0.00054 -0.00087 0.00071
Se4 0.00196 -0.00044 0.00027
Se5 -0.00357 0.00068 0.00193
Se6 0.00175 -0.00184 0.00268
Se7 -0.00089 0.00512 -0.00910
Se8 -0.00077 -0.00154 0.00153
Se9 0.07290 -0.04418 -0.03261
Se10 0.00097 0.00200 -0.00208
Se11 -0.00225 -0.00071 -0.00036
Se12 -0.00278 -0.00245 -0.00784
Sr1 -0.00181 -0.00253 -0.00080
Sr2 -0.00320 -0.00279 0.00061
Sr3 -0.00053 -0.00017 0.00033
Sr4 -0.00361 0.00258 0.00202
Cd1 0.00088 0.00064 0.00065
Cd2 0.00294 0.00445 -0.00438
Cd3 0.01300 -0.00152 -0.00894
Cd4 0.02609 0.00869 -0.00160
Eu1 0.00012 -0.00038 0.00111
Eu2 -0.00053 0.00115 0.00103
Eu3 -0.00066 0.00074 -0.00045
Eu4 -0.00070 -0.00127 -0.00084

O11 moved by -0.01500 0.00004 -0.00001; energy -168580.142404
O1 -0.00102 0.00120 -0.00031
O2 0.00027 0.00115 -0.00066
O3 -0.00029 0.00053 -0.00071
O4 -0.00365 -0.00021 0.01067
O5 0.00277 -0.00684 0.00257
O6 0.00058 -0.00079 0.00085
O7 0.00289 -0.00100 0.00218
O8 0.00383 -0.00391 -0.00627
O9 -0.00089 0.00098 -0.00061
O10 0.00224 0.00002 0.00009
O11 0.10825 0.01685 -0.01889
O12 0.01150 -0.02231 -0.01841
O13 0.00043 0.00011 -0.00122
O14 -0.00827 0.00670 -0.00645
O15 -0.00313 0.00051 -0.00215
O16 0.00014 -0.00116 0.00093
O17 -0.00099 0.00038 0.00006
O18 -0.00101 -0.00102 0.00056
O19 -0.00062 0.00237 -0.00004
O20 -0.00176 -0.00169 -0.00086
O21 -0.01656 0.00088 -0.00403
O22 -0.00213 -0.00233 0.00243
O23 -0.00120 -0.00055 0.00023
O24 -0.00145 0.00008 -0.00142
O25 0.01301 -0.02838 -0.01395
O26 -0.00116 -0.00144 -0.00027
O27 0.00040 -0.00102 0.00005
O28 -0.00078 0.00215 -0.00035
O29 0.00228 0.00202 -0.00105
O30 -0.00082 0.00079 -0.00207
O31 -0.00179 -0.00201 0.00023
O32 0.00179 0.00037 0.00057
O33 0.00221 0.00159 0.00412
O34 -0.00213 0.00199 -0.00048
O35 -0.00140 -0.00131 -0.00097
O36 -0.00211 0.00018 -0.00102
Se1 0.00211 -0.00038 0.00162
Se2 -0.00071 0.00375 -0.00520
Se3 0.00050 -0.00070 0.00091
Se4 -0.00436 0.00079 -0.00315
Se5 0.00054 0.00071 0.00161
Se6 -0.00148 0.00264 -0.00068
Se7 -0.00062 -0.00296 0.00958
Se8 0.00345 -0.00010 0.00063
Se9 -0.07571 0.04344 0.02896
Se10 0.00141 -0.00456 0.00117
Se11 0.00087 0.00587 0.00057
Se12 0.00620 -0.00102 0.00584
Sr1 0.00071 -0.00041 0.00144
Sr2 0.00473 0.00228 -0.00213
Sr3 0.00264 -0.00016 -0.00017
Sr4 0.00492 -0.00113 -0.00100
Cd1 -0.00208 0.00018 0.00081
Cd2 -0.00203 -0.00170 0.00451
Cd3 -0.01114 0.00022 0.00809
Cd4 -0.02665 -0.00829 0.00262
Eu1 -0.00046 0.00115 0.00016
Eu2 -0.00022 -0.00171 0.00107
Eu3 0.00132 -0.00206 0.00058
Eu4 -0.00340 -0.00071 -0.00121

O11 moved by 0.00628 0.01362 0.00002; energy -168580.140949
O1 -0.00180 0.00097 -0.00029
O2 -0.00007 0.00033 0.00147
O3 0.00090 -0.00148 0.00153
O4 0.00086 -0.00397 -0.00550
O5 0.00490 0.01618 -0.00596
O6 -0.00143 -0.00191 0.00261
O7 -0.00025 -0.00289 0.00114
O8 0.00242 0.02628 0.02232
O9 0.00171 0.00121 0.00390
O10 -0.00202 0.00049 0.00049
O11 -0.05779 -0.30747 -0.16232
O12 0.01592 -0.01034 0.03005
O13 0.00140 0.00018 -0.00133
O14 0.00498 -0.00890 0.00287
O15 0.00096 -0.00201 0.00047
O16 0.00042 -0.00039 -0.00002
O17 0.00021 -0.00036 0.00072
O18 0.00505 0.00557 -0.00383
O19 -0.00026 0.00257 -0.00022
O20 0.00216 -0.00020 -0.00047
O21 0.00210 -0.00216 -0.00061
O22 -0.00188 -0.00041 -0.00127
O23 -0.00027 0.00086 0.00073
O24 -0.00121 0.00052 0.00023
O25 0.01790 0.04400 -0.00057
O26 0.00059 0.00315 -0.00306
O27 0.00382 0.00334 0.00026
O28 -0.00178 0.00162 -0.00072
O29 -0.00164 -0.00259 -0.00103
O30 0.00048 -0.00225 -0.00024
O31 -0.00022 0.00045 0.00015
O32 0.00085 0.00260 0.00184
O33 0.00088 0.00216 0.00470
O34 -0.00385 0.00255 -0.00050
O35 -0.00105 0.00020 -0.00135
O36 0.00220 0.00186 0.00040
Se1 0.00212 -0.00158 0.00041
Se2 0.00229 -0.00218 -0.00082
Se3 -0.00113 0.00058 -0.00118
Se4 -0.00105 -0.00082 -0.00677
Se5 -0.00228 0.00001 0.00059
Se6 0.00126 0.00263 0.00322
Se7 0.00105 0.00575 -0.00471
Se8 -0.00333 -0.01041 -0.00303
Se9 -0.00468 0.24459 0.12128
Se10 0.00426 -0.00481 0.00149
Se11 -0.00817 -0.00826 -0.00113
Se12 -0.00036 -0.00014 -0.00003
Sr1 -0.00594 -0.00342 -0.00368
Sr2 -0.00835 -0.00184 0.00330
Sr3 0.00079 0.00014 -0.00036
Sr4 0.00512 0.00068 0.00109
Cd1 -0.00037 0.00257 -0.00168
Cd2 0.00442 0.00960 0.00489
Cd3 0.00802 0.00223 -0.00503
Cd4 0.01102 0.00842 0.00140
Eu1 -0.00138 -0.00075 0.00024
Eu2 0.00092 -0.00104 -0.00015
Eu3 0.00013 -0.00215 0.00024
Eu4 0.00043 -0.00954 0.00387

O11 moved by -0.00628 -0.01362 -0.00002; energy -168580.141039
O1 -0.00065 0.00019 0.00045
O2 0.00081 0.00100 -0.00320
O3 -0.00150 0.00190 -0.00235
O4 -0.00130 0.00328 0.00833
O5 -0.00241 -0.01933 0.00628
O6 0.00114 0.00080 -0.00119
O7 0.00107 0.00383 -0.00110
O8 -0.00371 -0.02365 -0.02157
O9 -0.00322 0.00055 -0.00491
O10 0.00192 0.00127 -0.00080
O11 0.06197 0.28928 0.14868
O12 -0.01295 0.00908 -0.02894
O13 0.00097 0.00075 -0.00197
O14 -0.00269 0.00723 -0.00365
O15 -0.00186 -0.00011 -0.00087
O16 -0.00020 -0.00037 -0.00036
O17 -0.00078 0.00133 -0.00052
O18 -0.00522 -0.00600 0.00334
O19 -0.00100 -0.00157 0.00018
O20 -0.00177 0.00223 0.00097
O21 -0.00264 0.00384 0.00209
O22 -0.00177 0.00090 0.00142
O23 -0.00077 -0.00200 -0.00084
O24 -0.00109 -0.00059 -0.00225
O25 -0.01667 -0.04157 0.00185
O26 -0.00270 -0.00409 0.00159
O27 -0.00222 -0.00297 -0.00033
O28 0.00126 -0.00295 0.00137
O29 0.00376 0.00133 0.00113
O30 -0.00254 0.00131 0.00061
O31 -0.00135 -0.00090 -0.00030
O32 0.00132 -0.00224 -0.00139
O33 0.00118 -0.00116 -0.00433
O34 0.00288 -0.00278 0.00071
O35 -0.00106 -0.00259 -0.00089
O36 -0.00288 -0.00059 -0.00133
Se1 0.00216 0.00138 0.00213
Se2 -0.00088 0.00180 -0.00247
Se3 0.00106 -0.00214 0.00278
Se4 -0.00134 0.00117 0.00381
Se5 -0.00075 0.00134 0.00294
Se6 -0.00098 -0.00171 -0.00124
Se7 -0.00255 -0.00348 0.00498
Se8 0.00603 0.00867 0.00516
Se9 0.00008 -0.22690 -0.11145
Se10 -0.00189 0.00222 -0.00234
Se11 0.00679 0.01332 0.00130
Se12 0.00378 -0.00331 -0.00179
Sr1 0.00474 0.00047 0.00426
Sr2 0.00972 0.00145 -0.00474
Sr3 0.00133 -0.00047 0.00050
Sr4 -0.00374 0.00081 -0.00002
Cd1 -0.00084 -0.00177 0.00310
Cd2 -0.00356 -0.00679 -0.00472
Cd3 -0.00647 -0.00327 0.00503
Cd4 -0.01157 -0.00766 -0.00040
Eu1 0.00105 0.00151 0.00100
Eu2 -0.00167 0.00049 0.00223
Eu3 0.00055 0.00079 -0.00011
Eu4 -0.00441 0.00745 -0.00582

O11 moved by 0.00226 0.00081 0.01481; energy -168580.141695
O1 -0.00166 -0.00005 0.00083
O2 -0.00025 0.00079 0.00274
O3 0.00161 -0.00100 0.00306
O4 -0.00380 -0.00131 0.00311
O5 -0.00093 -0.00378 -0.00162
O6 -0.00147 -0.00215 0.00384
O7 0.00071 -0.00570 0.00965
O8 0.00567 0.02411 0.01507
O9 0.00158 0.00098 0.00387
O10 -0.00122 0.00004 0.00227
O11 0.00172 -0.20317 -0.19490
O12 0.01573 0.02125 0.03925
O13 0.00119 0.00036 -0.00045
O14 0.00519 -0.00485 -0.00175
O15 0.00114 -0.00223 0.00013
O16 -0.00037 -0.00198 0.00459
O17 -0.00011 -0.00033 0.00159
O18 0.00315 0.00373 -0.00283
O19 -0.00040 0.00120 -0.00135
O20 0.00149 -0.00060 -0.00178
O21 -0.00547 0.00002 -0.00710
O22 -0.00383 -0.00258 0.00162
O23 -0.00021 0.00055 0.00113
O24 -0.00070 0.00010 0.00117
O25 0.01613 0.00324 -0.02113
O26 -0.00049 0.00076 -0.00045
O27 0.00023 0.00166 -0.00114
O28 -0.00155 0.00246 -0.00250
O29 0.00081 -0.00270 -0.00083
O30 0.00371 -0.00075 -0.00176
O31 -0.00133 -0.00122 0.00066
O32 0.00061 0.00266 0.00248
O33 0.00095 0.00212 0.00476
O34 -0.00246 0.00146 -0.00149
O35 -0.00121 -0.00046 -0.00081
O36 0.00103 0.00138 -0.00028
Se1 0.00226 -0.00032 -0.00151
Se2 0.00230 0.00114 -0.00461
Se3 -0.00135 0.00082 -0.00285
Se4 -0.00040 -0.00091 -0.00816
Se5 -0.00137 0.00014 0.00067
Se6 0.00392 0.00883 -0.00270
Se7 -0.00460 0.00491 -0.00248
Se8 -0.00132 -0.00827 -0.00404
Se9 -0.02027 0.15995 0.14708
Se10 0.00214 -0.00334 0.00485
Se11 -0.00075 0.00042 0.00103
Se12 -0.00052 -0.00179 0.00542
Sr1 -0.00703 -0.00334 -0.00483
Sr2 -0.00229 0.00001 0.00337
Sr3 0.00209 -0.00033 -0.00225
Sr4 0.00482 0.00029 0.00184
Cd1 -0.00249 0.00053 -0.00423
Cd2 -0.00184 0.01256 -0.00661
Cd3 -0.00458 0.00147 0.01164
Cd4 -0.00238 -0.00090 0.00810
Eu1 -0.00145 0.00066 -0.00193
Eu2 0.00045 -0.00057 -0.00085
Eu3 0.00083 -0.00177 0.00020
Eu4 -0.00142 -0.00416 0.00320

O11 moved by -0.00226 -0.00081 -0.01481; energy -168580.141728
O1 -0.00078 0.00122 -0.00067
O2 0.00099 0.00053 -0.00445
O3 -0.00220 0.00141 -0.00390
O4 0.00334 0.00059 -0.00033
O5 0.00340 0.00088 0.00172
O6 0.00117 0.00105 -0.00244
O7 0.00009 0.00677 -0.00989
O8 -0.00712 -0.02151 -0.01401
O9 -0.00308 0.00077 -0.00486
O10 0.00111 0.00171 -0.00259
O11 -0.00221 0.19124 0.19051
O12 -0.01243 -0.02112 -0.03717
O13 0.00118 0.00056 -0.00284
O14 -0.00297 0.00309 0.00104
O15 -0.00207 0.00014 -0.00052
O16 0.00060 0.00126 -0.00502
O17 -0.00044 0.00130 -0.00139
O18 -0.00334 -0.00418 0.00238
O19 -0.00088 -0.00019 0.00134
O20 -0.00110 0.00266 0.00229
O21 0.00500 0.00171 0.00865
O22 0.00023 0.00315 -0.00150
O23 -0.00081 -0.00167 -0.00125
O24 -0.00162 -0.00015 -0.00320
O25 -0.01524 -0.00260 0.02198
O26 -0.00159 -0.00165 -0.00111
O27 0.00141 -0.00135 0.00107
O28 0.00105 -0.00385 0.00320
O29 0.00128 0.00148 0.00092
O30 -0.00577 -0.00020 0.00214
O31 -0.00024 0.00077 -0.00082
O32 0.00154 -0.00228 -0.00205
O33 0.00108 -0.00112 -0.00445
O34 0.00151 -0.00169 0.00171
O35 -0.00090 -0.00194 -0.00142
O36 -0.00169 -0.00014 -0.00065
Se1 0.00202 0.00011 0.00407
Se2 -0.00088 -0.00153 0.00131
Se3 0.00127 -0.00236 0.00446
Se4 -0.00193 0.00121 0.00523
Se5 -0.00167 0.00124 0.00283
Se6 -0.00373 -0.00808 0.00472
Se7 0.00322 -0.00269 0.00274
Se8 0.00403 0.00658 0.00615
Se9 0.01703 -0.14895 -0.14550
Se10 0.00026 0.00077 -0.00578
Se11 -0.00067 0.00465 -0.00080
Se12 0.00393 -0.00165 -0.00727
Sr1 0.00582 0.00037 0.00544
Sr2 0.00376 -0.00047 -0.00489
Sr3 0.00000 0.00000 0.00241
Sr4 -0.00347 0.00120 -0.00078
Cd1 0.00132 0.00031 0.00568
Cd2 0.00275 -0.00965 0.00680
Cd3 0.00728 -0.00304 -0.01278
Cd4 0.00407 0.00270 -0.00726
Eu1 0.00111 0.00009 0.00320
Eu2 -0.00120 0.00002 0.00293
Eu3 -0.00018 0.00043 -0.00004
Eu4 -0.00266 0.00211 -0.00525

O12 moved by 0.01500 -0.00004 0.00001; energy -168580.141922
O1 -0.00132 0.00000 0.00003
O2 0.00068 -0.00039 0.00318
O3 0.00245 -0.00424 0.00617
O4 0.00482 0.00138 -0.00241
O5 0.00156 0.00057 -0.00107
O6 -0.00124 -0.00039 0.00094
O7 -0.00019 -0.00028 0.00202
O8 -0.00049 0.00408 0.00277
O9 -0.00031 0.00049 0.00126
O10 -0.00126 0.00292 -0.00192
O11 -0.00967 0.01951 0.01426
O12 -0.17362 0.03487 -0.16602
O13 0.00160 0.00047 -0.00146
O14 0.00565 0.00010 0.00236
O15 0.00097 -0.00172 0.00114
O16 -0.00095 0.00079 0.00511
O17 0.00197 -0.00191 0.00252
O18 -0.00059 -0.00017 0.00034
O19 -0.00020 0.00008 -0.00028
O20 0.00877 0.00107 -0.00375
O21 -0.00248 0.00077 -0.00500
O22 -0.00186 0.00022 0.00109
O23 0.00324 0.00233 0.00021
O24 -0.00023 -0.00006 0.00055
O25 -0.03651 -0.00031 -0.00453
O26 -0.00091 0.00325 -0.00339
O27 0.00017 0.00034 -0.00112
O28 -0.00039 -0.00087 0.00047
O29 0.00204 -0.00123 0.00226
O30 0.01057 -0.00909 -0.00310
O31 0.00057 0.00138 -0.00077
O32 0.00009 0.00031 0.00019
O33 0.00054 -0.00282 -0.00431
O34 0.00086 -0.00237 -0.00030
O35 -0.00079 -0.00160 -0.00049
O36 0.00064 0.00019 -0.00028
Se1 0.00193 -0.00175 -0.00082
Se2 -0.00154 -0.00330 0.00379
Se3 -0.00327 0.00259 -0.00273
Se4 0.00460 -0.00068 0.00132
Se5 -0.00239 0.00107 0.00136
Se6 0.00121 0.00219 -0.00267
Se7 -0.00286 0.00162 -0.00397
Se8 0.00124 -0.00158 -0.00126
Se9 0.17709 -0.06371 0.13947
Se10 0.00068 -0.00040 0.00000
Se11 -0.00093 -0.00018 0.00433
Se12 -0.00470 0.00037 0.00816
Sr1 0.01566 0.00412 0.00966
Sr2 0.00199 -0.00259 0.00175
Sr3 -0.00067 -0.00033 -0.00141
Sr4 -0.00764 0.00215 0.00393
Cd1 0.00138 0.00028 -0.00111
Cd2 0.00590 0.01213 0.00052
Cd3 0.00572 -0.00225 -0.00415
Cd4 -0.00394 -0.00344 0.00054
Eu1 0.00009 -0.00060 -0.00001
Eu2 -0.00100 0.00098 -0.00041
Eu3 -0.00088 0.00236 0.00029
Eu4 -0.00191 0.00328 -0.00324

O12 moved by -0.01500 0.00004 -0.00001; energy -168580.141874
O1 -0.00114 0.00117 0.00013
O2 0.00007 0.00171 -0.00487
O3 -0.00307 0.00461 -0.00694
O4 -0.00535 -0.00214 0.00526
O5 0.00096 -0.00347 0.00123
O6 0.00097 -0.00071 0.00046
O7 0.00099 0.00127 -0.00206
O8 -0.00078 -0.00112 -0.00153
O9 -0.00118 0.00126 -0.00222
O10 0.00127 -0.00118 0.00156
O11 0.01074 -0.02173 -0.01505
O12 0.17748 -0.03965 0.17363
O13 0.00079 0.00045 -0.00183
O14 -0.00345 -0.00184 -0.00319
O15 -0.00190 -0.00037 -0.00156
O16 0.00116 -0.00151 -0.00547
O17 -0.00252 0.00284 -0.00230
O18 0.00041 -0.00025 -0.00081
O19 -0.00108 0.00094 0.00025
O20 -0.00822 0.00097 0.00419
O21 0.00205 0.00093 0.00651
O22 -0.00178 0.00032 -0.00095
O23 -0.00423 -0.00342 -0.00031
O24 -0.00207 0.00001 -0.00256
O25 0.03776 0.00100 0.00566
O26 -0.00119 -0.00414 0.00184
O27 0.00147 -0.00003 0.00105
O28 -0.00013 -0.00048 0.00020
O29 0.00007 0.00001 -0.00219
O30 -0.01255 0.00795 0.00350
O31 -0.00212 -0.00184 0.00063
O32 0.00210 0.00001 0.00023
O33 0.00152 0.00387 0.00467
O34 -0.00182 0.00215 0.00051
O35 -0.00131 -0.00081 -0.00174
O36 -0.00130 0.00105 -0.00066
Se1 0.00234 0.00150 0.00335
Se2 0.00286 0.00296 -0.00719
Se3 0.00321 -0.00412 0.00432
Se4 -0.00704 0.00107 -0.00423
Se5 -0.00066 0.00031 0.00216
Se6 -0.00095 -0.00136 0.00464
Se7 0.00142 0.00063 0.00433
Se8 0.00144 -0.00009 0.00340
Se9 -0.18332 0.06818 -0.14991
Se10 0.00172 -0.00218 -0.00089
Se11 -0.00048 0.00525 -0.00409
Se12 0.00809 -0.00373 -0.01000
Sr1 -0.01573 -0.00649 -0.00805
Sr2 -0.00050 0.00210 -0.00321
Sr3 0.00275 0.00000 0.00155
Sr4 0.00899 -0.00069 -0.00290
Cd1 -0.00255 0.00054 0.00256
Cd2 -0.00479 -0.00896 -0.00037
Cd3 -0.00403 0.00127 0.00406
Cd4 0.00544 0.00520 0.00036
Eu1 -0.00042 0.00135 0.00127
Eu2 0.00025 -0.00153 0.00249
Eu3 0.00153 -0.00368 -0.00015
Eu4 -0.00218 -0.00534 0.00123

O12 moved by 0.00628 0.01362 0.00002; energy -168580.142311
O1 -0.00066 0.00192 -0.00084
O2 -0.00013 0.00085 -0.00136
O3 -0.00475 -0.00099 -0.00467
O4 0.00297 -0.00118 0.00286
O5 0.00625 0.00766 0.00134
O6 -0.00290 -0.00244 0.00253
O7 -0.00008 -0.00143 0.00066
O8 -0.00064 0.00302 0.00164
O9 -0.00088 0.00154 -0.00095
O10 0.00868 0.00174 -0.00740
O11 0.01586 -0.01113 0.02306
O12 -0.03980 -0.11399 -0.00382
O13 0.00158 0.00031 -0.00241
O14 0.00133 -0.00194 0.00015
O15 -0.00022 -0.00131 -0.00009
O16 0.00028 0.00023 0.00201
O17 -0.00010 -0.00291 0.00128
O18 0.00129 0.00129 -0.00130
O19 -0.00024 0.00171 0.00025
O20 0.00488 -0.00370 -0.00220
O21 0.00057 -0.00069 0.00170
O22 -0.00149 -0.00063 0.00000
O23 0.00121 0.00195 0.00040
O24 -0.00130 0.00050 -0.00095
O25 -0.01558 0.01059 -0.02594
O26 0.00062 0.00409 -0.00313
O27 0.00195 0.00184 0.00018
O28 -0.00055 -0.00023 0.00084
O29 0.00025 -0.00126 -0.00010
O30 -0.01319 -0.00172 0.00345
O31 0.00106 0.00172 -0.00009
O32 -0.00031 0.00325 0.00147
O33 -0.00155 0.00135 0.00087
O34 -0.00153 0.00084 0.00033
O35 -0.00115 -0.00044 -0.00130
O36 -0.00007 0.00138 -0.00038
Se1 0.00155 -0.00347 0.00182
Se2 -0.00616 0.00012 -0.00168
Se3 0.00360 -0.00038 0.00147
Se4 0.00313 0.00047 -0.00413
Se5 -0.00157 -0.00007 0.00188
Se6 0.00057 0.00309 0.00063
Se7 -0.00072 0.00225 -0.00084
Se8 0.00066 -0.00247 0.00141
Se9 0.02046 0.05541 0.00105
Se10 0.00199 -0.00301 -0.00129
Se11 -0.00487 -0.00525 0.00420
Se12 0.00162 0.00611 -0.00327
Sr1 0.01310 0.00895 0.00899
Sr2 -0.00319 -0.00033 0.00135
Sr3 0.00080 0.00052 0.00008
Sr4 0.00090 0.00139 0.00080
Cd1 -0.00031 0.00204 0.00243
Cd2 0.00664 0.04515 -0.00237
Cd3 0.00245 -0.00071 -0.00186
Cd4 -0.00172 -0.00050 -0.00083
Eu1 -0.00095 -0.00238 0.00112
Eu2 0.00005 -0.00093 0.00049
Eu3 0.00087 -0.00337 0.00052
Eu4 -0.00059 -0.00440 -0.00004

O12 moved by -0.00628 -0.01362 -0.00002; energy -168580.142291
O1 -0.00182 -0.00071 0.00098
O2 0.00088 0.00046 -0.00032
O3 0.00419 0.00138 0.00392
O4 -0.00350 0.00046 -0.00007
O5 -0.00384 -0.01072 -0.00125
O6 0.00258 0.00133 -0.00110
O7 0.00089 0.00243 -0.00068
O8 -0.00061 -0.00003 -0.00039
O9 -0.00060 0.00020 0.00002
O10 -0.00889 -0.00001 0.00721
O11 -0.01511 0.00924 -0.02434
O12 0.04050 0.11771 0.00165
O13 0.00079 0.00061 -0.00086
O14 0.00093 0.00024 -0.00092
O15 -0.00070 -0.00079 -0.00029
O16 -0.00006 -0.00097 -0.00236
O17 -0.00044 0.00385 -0.00105
O18 -0.00147 -0.00172 0.00084
O19 -0.00103 -0.00071 -0.00028
O20 -0.00446 0.00574 0.00268
O21 -0.00104 0.00243 -0.00018
O22 -0.00214 0.00116 0.00015
O23 -0.00222 -0.00307 -0.00051
O24 -0.00101 -0.00056 -0.00106
O25 0.01609 -0.00990 0.02636
O26 -0.00267 -0.00493 0.00160
O27 -0.00037 -0.00152 -0.00028
O28 0.00004 -0.00113 -0.00017
O29 0.00187 0.00003 0.00023
O30 0.01122 0.00082 -0.00311
O31 -0.00264 -0.00218 -0.00007
O32 0.00245 -0.00286 -0.00102
O33 0.00356 -0.00036 -0.00054
O34 0.00060 -0.00110 -0.00013
O35 -0.00096 -0.00196 -0.00091
O36 -0.00058 -0.00014 -0.00054
Se1 0.00270 0.00325 0.00072
Se2 0.00760 -0.00050 -0.00164
Se3 -0.00368 -0.00114 0.00010
Se4 -0.00545 -0.00015 0.00119
Se5 -0.00148 0.00145 0.00161
Se6 -0.00031 -0.00225 0.00132
Se7 -0.00076 -0.00002 0.00112
Se8 0.00202 0.00081 0.00071
Se9 -0.02176 -0.05498 -0.00116
Se10 0.00038 0.00044 0.00040
Se11 0.00348 0.01031 -0.00391
Se12 0.00183 -0.00957 0.00144
Sr1 -0.01366 -0.01183 -0.00783
Sr2 0.00468 -0.00013 -0.00283
Sr3 0.00131 -0.00086 0.00004
Sr4 0.00040 0.00008 0.00031
Cd1 -0.00087 -0.00121 -0.00105
Cd2 -0.00550 -0.04632 0.00347
Cd3 -0.00075 -0.00028 0.00173
Cd4 0.00322 0.00220 0.00178
Eu1 0.00061 0.00314 0.00010
Eu2 -0.00080 0.00039 0.00157
Eu3 -0.00019 0.00203 -0.00036
Eu4 -0.00347 0.00243 -0.00201

O12 moved by 0.00226 0.00081 0.01481; energy -168580.140704
O1 -0.00152 0.00040 -0.00059
O2 0.00095 -0.00069 0.00580
O3 0.00796 -0.00691 0.01060
O4 0.00069 0.00042 -0.00631
O5 0.00048 -0.00126 -0.00316
O6 -0.00453 -0.00207 0.00412
O7 0.00063 -0.00001 0.00417
O8 -0.00050 0.00663 0.00507
O9 0.00103 -0.00046 0.00403
O10 -0.00876 -0.00111 0.00367
O11 0.01820 0.02410 0.03626
O12 -0.18320 0.06725 -0.31195
O13 0.00026 -0.00027 0.00081
O14 0.00516 -0.00146 0.00213
O15 0.00066 -0.00186 0.00239
O16 -0.00015 0.00029 0.00791
O17 0.00219 -0.00096 0.00253
O18 -0.00178 -0.00151 0.00189
O19 -0.00094 -0.00005 -0.00072
O20 0.00145 0.00109 -0.00434
O21 -0.00652 0.00280 -0.00279
O22 -0.00148 -0.00013 0.00320
O23 0.00277 0.00254 0.00005
O24 -0.00080 0.00016 0.00111
O25 -0.01173 -0.02484 0.02382
O26 0.00006 0.00316 -0.00572
O27 -0.00030 -0.00035 -0.00250
O28 -0.00053 0.00000 0.00072
O29 0.00278 -0.00112 0.00275
O30 0.00693 -0.00207 -0.00711
O31 -0.00133 -0.00028 -0.00122
O32 -0.00271 0.00659 0.00332
O33 -0.00333 0.00286 -0.00336
O34 0.00029 -0.00140 -0.00158
O35 -0.00058 -0.00131 0.00130
O36 0.00126 -0.00060 0.00140
Se1 0.00240 -0.00170 -0.00097
Se2 0.00709 -0.00208 0.00397
Se3 -0.00649 0.00330 -0.00399
Se4 0.00907 -0.00359 -0.00388
Se5 -0.00219 0.00155 -0.00175
Se6 0.00055 0.00239 -0.00687
Se7 -0.00340 0.00204 -0.00542
Se8 0.00111 -0.00126 -0.00444
Se9 0.15344 -0.07184 0.22635
Se10 0.00127 -0.00130 0.00081
Se11 0.00004 0.00176 0.00696
Se12 0.00211 -0.00405 0.00876
Sr1 0.01046 0.00267 0.01309
Sr2 0.00764 -0.00040 -0.00209
Sr3 0.00101 -0.00053 -0.00332
Sr4 -0.00301 0.00191 0.00642
Cd1 0.00043 0.00165 -0.00600
Cd2 0.00197 0.00567 0.00618
Cd3 0.00752 -0.00496 -0.00942
Cd4 -0.00794 -0.00502 0.00361
Eu1 -0.00132 0.00018 -0.00174
Eu2 -0.00033 0.00045 -0.00316
Eu3 -0.00003 -0.00066 0.00352
Eu4 -0.00447 0.00624 -0.00428

O12 moved by -0.00226 -0.00081 -0.01481; energy -168580.140578
O1 -0.00092 0.00078 0.00073
O2 -0.00019 0.00200 -0.00751
O3 -0.00850 0.00723 -0.01130
O4 -0.00105 -0.00112 0.00913
O5 0.00207 -0.00161 0.00334
O6 0.00421 0.00094 -0.00272
O7 0.00018 0.00101 -0.00424
O8 -0.00076 -0.00374 -0.00388
O9 -0.00254 0.00222 -0.00502
O10 0.00871 0.00284 -0.00405
O11 -0.01823 -0.02676 -0.03843
O12 0.20042 -0.07747 0.33320
O13 0.00212 0.00119 -0.00412
O14 -0.00299 -0.00024 -0.00291
O15 -0.00160 -0.00023 -0.00280
O16 0.00038 -0.00102 -0.00832
O17 -0.00274 0.00191 -0.00233
O18 0.00162 0.00109 -0.00237
O19 -0.00033 0.00106 0.00071
O20 -0.00114 0.00096 0.00486
O21 0.00613 -0.00109 0.00441
O22 -0.00214 0.00066 -0.00307
O23 -0.00375 -0.00363 -0.00017
O24 -0.00152 -0.00021 -0.00315
O25 0.01246 0.02623 -0.02351
O26 -0.00216 -0.00408 0.00416
O27 0.00195 0.00067 0.00245
O28 0.00001 -0.00136 -0.00001
O29 -0.00068 -0.00010 -0.00266
O30 -0.00917 0.00117 0.00750
O31 -0.00022 -0.00016 0.00105
O32 0.00480 -0.00613 -0.00286
O33 0.00539 -0.00191 0.00358
O34 -0.00125 0.00118 0.00181
O35 -0.00152 -0.00108 -0.00354
O36 -0.00193 0.00185 -0.00233
Se1 0.00187 0.00145 0.00354
Se2 -0.00575 0.00170 -0.00721
Se3 0.00644 -0.00486 0.00563
Se4 -0.01129 0.00395 0.00111
Se5 -0.00085 -0.00018 0.00527
Se6 -0.00032 -0.00156 0.00889
Se7 0.00197 0.00019 0.00576
Se8 0.00158 -0.00040 0.00661
Se9 -0.17115 0.08171 -0.24794
Se10 0.00112 -0.00129 -0.00174
Se11 -0.00147 0.00332 -0.00675
Se12 0.00137 0.00059 -0.01076
Sr1 -0.01057 -0.00517 -0.01188
Sr2 -0.00622 -0.00003 0.00055
Sr3 0.00108 0.00020 0.00347
Sr4 0.00437 -0.00042 -0.00539
Cd1 -0.00159 -0.00081 0.00744
Cd2 -0.00102 -0.00277 -0.00597
Cd3 -0.00595 0.00402 0.00937
Cd4 0.00957 0.00681 -0.00279
Eu1 0.00097 0.00055 0.00302
Eu2 -0.00041 -0.00101 0.00524
Eu3 0.00069 -0.00070 -0.00335
Eu4 0.00044 -0.00834 0.00226

O13 moved by 0.01500 -0.00004 0.00001; energy -168580.141749
O1 -0.00072 0.00063 -0.00038
O2 0.00374 0.00092 0.00222
O3 0.00394 -0.00092 -0.00032
O4 -0.00102 -0.00041 -0.00235
O5 0.00089 -0.00245 -0.00083
O6 0.00326 0.01317 -0.00860
O7 0.00504 0.00430 0.00132
O8 -0.00096 0.00330 0.00520
O9 0.01074 -0.01777 0.00700
O10 -0.00187 -0.00022 -0.01092
O11 0.00115 -0.00119 -0.00051
O12 0.00185 -0.00029 -0.00064
O13 -0.19695 -0.07056 0.12846
O14 -0.00104 -0.00166 0.00339
O15 -0.00370 0.00013 0.00009
O16 0.00075 -0.00052 -0.00018
O17 0.00294 0.00053 0.00254
O18 -0.00281 -0.00180 0.00263
O19 0.00053 0.00274 -0.00058
O20 -0.00049 -0.00077 -0.00089
O21 -0.00053 -0.00125 -0.00513
O22 0.00146 -0.00149 0.00085
O23 -0.00035 -0.00138 0.00032
O24 -0.00076 -0.00187 -0.00072
O25 0.00074 0.00125 -0.00017
O26 -0.00078 -0.00012 -0.00174
O27 -0.00045 0.00106 -0.00169
O28 0.00479 0.00257 -0.00518
O29 0.00233 0.00685 0.00205
O30 -0.00022 0.00028 -0.00154
O31 -0.00333 -0.00232 0.00056
O32 0.00157 0.00488 0.00154
O33 -0.00005 0.00196 -0.00265
O34 -0.00106 0.00104 -0.00111
O35 -0.01269 0.02398 0.00655
O36 -0.04036 -0.00068 -0.00251
Se1 0.00111 0.00099 0.00187
Se2 0.00888 0.00019 0.00484
Se3 -0.00522 -0.00093 -0.00259
Se4 -0.00480 -0.00558 0.00422
Se5 0.19465 0.06060 -0.13256
Se6 -0.00364 -0.00206 0.00032
Se7 0.00462 -0.00330 -0.00544
Se8 -0.00166 0.00039 -0.01058
Se9 -0.00237 0.00017 0.00018
Se10 0.00033 -0.00388 0.00426
Se11 0.00086 0.00235 0.00122
Se12 0.00412 -0.00105 0.00443
Sr1 -0.00200 -0.00090 0.00091
Sr2 0.00062 0.00161 -0.00157
Sr3 0.01555 -0.01018 0.00311
Sr4 0.00193 -0.00030 0.00145
Cd1 0.01570 0.00142 0.00236
Cd2 -0.00211 0.00213 0.00221
Cd3 -0.00680 0.00162 0.00003
Cd4 0.00475 0.00337 0.00272
Eu1 0.00457 0.00518 -0.00046
Eu2 -0.00511 -0.00540 -0.00083
Eu3 0.00096 -0.00170 0.00154
Eu4 -0.00052 -0.00666 0.00234

O13 moved by -0.01500 0.00004 -0.00001; energy -168580.141713
O1 -0.00173 0.00053 0.00055
O2 -0.00296 0.00041 -0.00394
O3 -0.00456 0.00136 -0.00049
O4 0.00056 -0.00031 0.00520
O5 0.00159 -0.00051 0.00098
O6 -0.00356 -0.01407 0.00992
O7 -0.00416 -0.00323 -0.00136
O8 -0.00027 -0.00035 -0.00394
O9 -0.01209 0.01918 -0.00792
O10 0.00177 0.00193 0.01045
O11 -0.00037 -0.00096 -0.00032
O12 0.00103 -0.00079 0.00139
O13 0.19947 0.07558 -0.13843
O14 0.00323 -0.00005 -0.00419
O15 0.00274 -0.00226 -0.00052
O16 -0.00051 -0.00021 -0.00025
O17 -0.00352 0.00045 -0.00236
O18 0.00261 0.00135 -0.00307
O19 -0.00181 -0.00175 0.00056
O20 0.00088 0.00284 0.00141
O21 0.00012 0.00299 0.00670
O22 -0.00505 0.00202 -0.00072
O23 -0.00069 0.00023 -0.00042
O24 -0.00155 0.00180 -0.00130
O25 0.00007 -0.00051 0.00113
O26 -0.00131 -0.00079 0.00022
O27 0.00206 -0.00074 0.00162
O28 -0.00533 -0.00396 0.00587
O29 -0.00021 -0.00801 -0.00195
O30 -0.00184 -0.00123 0.00193
O31 0.00175 0.00184 -0.00068
O32 0.00060 -0.00447 -0.00110
O33 0.00211 -0.00095 0.00296
O34 0.00012 -0.00127 0.00133
O35 0.01078 -0.02633 -0.00893
O36 0.04021 0.00207 0.00157
Se1 0.00317 -0.00118 0.00068
Se2 -0.00738 -0.00055 -0.00813
Se3 0.00515 -0.00062 0.00418
Se4 0.00241 0.00589 -0.00712
Se5 -0.20148 -0.06410 0.14394
Se6 0.00385 0.00284 0.00169
Se7 -0.00600 0.00550 0.00577
Se8 0.00433 -0.00203 0.01266
Se9 -0.00068 0.00129 -0.00247
Se10 0.00205 0.00131 -0.00516
Se11 -0.00223 0.00276 -0.00100
Se12 -0.00074 -0.00240 -0.00632
Sr1 0.00081 -0.00206 -0.00030
Sr2 0.00082 -0.00207 0.00009
Sr3 -0.01353 0.01038 -0.00319
Sr4 -0.00055 0.00176 -0.00040
Cd1 -0.01417 -0.00031 -0.00162
Cd2 0.00299 0.00073 -0.00208
Cd3 0.00847 -0.00260 -0.00010
Cd4 -0.00314 -0.00160 -0.00183
Eu1 -0.00484 -0.00448 0.00168
Eu2 0.00434 0.00484 0.00290
Eu3 -0.00031 0.00034 -0.00140
Eu4 -0.00354 0.00456 -0.00433

O13 moved by 0.00628 0.01362 0.00002; energy -168580.141656
O1 -0.00080 0.00148 -0.00113
O2 0.00224 0.00000 0.00226
O3 0.00128 -0.00088 -0.00028
O4 -0.00021 -0.00187 -0.00235
O5 0.00060 -0.00239 -0.00082
O6 0.00898 0.01491 -0.01170
O7 0.00392 0.00285 0.00096
O8 -0.00187 0.00101 0.00250
O9 -0.00327 -0.00483 0.00220
O10 -0.00152 -0.00244 -0.00442
O11 0.00103 -0.00155 -0.00058
O12 0.00162 -0.00060 -0.00071
O13 -0.14496 -0.16219 0.15966
O14 -0.00097 -0.00249 0.00526
O15 0.00045 0.00523 0.00413
O16 -0.00018 0.00096 -0.00071
O17 -0.00136 -0.00245 0.00024
O18 -0.00175 0.00051 0.00079
O19 0.00001 0.00277 -0.00023
O20 -0.00016 -0.00102 -0.00077
O21 -0.00012 -0.00083 -0.00296
O22 -0.00214 -0.00032 0.00192
O23 -0.00158 0.00131 -0.00179
O24 -0.00091 0.00336 -0.00133
O25 0.00060 0.00185 -0.00024
O26 -0.00096 0.00064 -0.00137
O27 -0.00099 0.00138 -0.00234
O28 0.00310 0.00083 -0.00355
O29 0.00457 0.01002 0.00264
O30 -0.00008 0.00001 -0.00131
O31 -0.00185 -0.00352 0.00237
O32 0.00240 0.00687 0.00217
O33 -0.00002 0.00232 -0.00302
O34 -0.00024 0.00102 -0.00121
O35 0.01844 0.03484 -0.01568
O36 -0.02132 0.00082 -0.01915
Se1 0.00306 -0.00250 0.00269
Se2 0.00451 0.00594 0.00192
Se3 -0.00164 0.00144 -0.00263
Se4 -0.00488 -0.00727 0.00463
Se5 0.13340 0.10416 -0.11769
Se6 -0.00117 -0.00285 0.00098
Se7 -0.00135 -0.00302 -0.00926
Se8 0.00124 -0.00056 -0.00212
Se9 -0.00271 0.00008 0.00025
Se10 0.00026 -0.00364 0.00302
Se11 0.00146 0.00218 0.00167
Se12 0.00250 -0.00019 0.00304
Sr1 -0.00086 -0.00127 0.00159
Sr2 0.00209 -0.00031 -0.00261
Sr3 0.00079 0.00856 -0.00065
Sr4 0.00155 -0.00024 0.00169
Cd1 0.00303 0.00592 0.00168
Cd2 -0.00059 0.00190 0.00166
Cd3 -0.00291 0.00199 -0.00075
Cd4 0.00521 0.00504 0.00385
Eu1 0.00402 -0.00426 -0.00718
Eu2 -0.00751 -0.00735 -0.00129
Eu3 -0.00008 -0.00200 0.00173
Eu4 -0.00145 -0.00932 0.00434

O13 moved by -0.00628 -0.01362 -0.00002; energy -168580.141596
O1 -0.00165 -0.00031 0.00129
O2 -0.00147 0.00135 -0.00397
O3 -0.00189 0.00131 -0.00054
O4 -0.00024 0.00114 0.00521
O5 0.00189 -0.00056 0.00096
O6 -0.00914 -0.01570 0.01291
O7 -0.00306 -0.00184 -0.00101
O8 0.00059 0.00193 -0.00130
O9 0.00173 0.00666 -0.00318
O10 0.00140 0.00416 0.00413
O11 -0.00024 -0.00061 -0.00026
O12 0.00127 -0.00050 0.00146
O13 0.15432 0.16727 -0.17333
O14 0.00313 0.00076 -0.00598
O15 -0.00140 -0.00722 -0.00448
O16 0.00041 -0.00170 0.00029
O17 0.00083 0.00341 -0.00002
O18 0.00159 -0.00091 -0.00127
O19 -0.00129 -0.00175 0.00020
O20 0.00054 0.00308 0.00129
O21 -0.00029 0.00254 0.00451
O22 -0.00149 0.00084 -0.00178
O23 0.00054 -0.00244 0.00167
O24 -0.00141 -0.00342 -0.00070
O25 0.00021 -0.00112 0.00121
O26 -0.00112 -0.00154 -0.00016
O27 0.00262 -0.00106 0.00227
O28 -0.00362 -0.00216 0.00422
O29 -0.00244 -0.01114 -0.00251
O30 -0.00198 -0.00096 0.00171
O31 0.00028 0.00305 -0.00251
O32 -0.00022 -0.00647 -0.00174
O33 0.00207 -0.00131 0.00332
O34 -0.00071 -0.00124 0.00143
O35 -0.02143 -0.03839 0.01432
O36 0.02082 0.00055 0.01821
Se1 0.00122 0.00227 -0.00014
Se2 -0.00309 -0.00627 -0.00529
Se3 0.00156 -0.00302 0.00421
Se4 0.00252 0.00762 -0.00756
Se5 -0.14309 -0.10682 0.13114
Se6 0.00139 0.00367 0.00103
Se7 -0.00006 0.00524 0.00954
Se8 0.00146 -0.00113 0.00432
Se9 -0.00035 0.00140 -0.00255
Se10 0.00213 0.00105 -0.00389
Se11 -0.00286 0.00292 -0.00145
Se12 0.00089 -0.00325 -0.00493
Sr1 -0.00033 -0.00168 -0.00099
Sr2 -0.00062 -0.00016 0.00111
Sr3 0.00103 -0.00844 0.00066
Sr4 -0.00017 0.00171 -0.00066
Cd1 -0.00369 -0.00512 -0.00043
Cd2 0.00149 0.00096 -0.00154
Cd3 0.00455 -0.00293 0.00070
Cd4 -0.00364 -0.00324 -0.00294
Eu1 -0.00440 0.00493 0.00845
Eu2 0.00683 0.00676 0.00339
Eu3 0.00073 0.00064 -0.00158
Eu4 -0.00266 0.00723 -0.00640

O13 moved by 0.00226 0.00081 0.01481; energy -168580.141838
O1 -0.00166 0.00036 0.00120
O2 -0.00124 0.00124 -0.00616
O3 -0.00088 0.00083 -0.00094
O4 -0.00110 0.00128 0.01276
O5 0.00192 0.00021 0.00187
O6 -0.00558 -0.00903 0.00494
O7 0.00030 0.00003 -0.00151
O8 0.00142 0.00022 -0.00087
O9 -0.00282 0.00325 -0.00642
O10 -0.00480 0.00335 0.00972
O11 0.00010 -0.00058 0.00078
O12 0.00168 -0.00144 0.00266
O13 0.10328 0.10472 -0.20699
O14 0.00092 0.00027 0.00180
O15 -0.00243 0.00104 -0.00197
O16 0.00051 0.00008 -0.00229
O17 0.00471 0.00250 0.00113
O18 0.00199 -0.00043 -0.00133
O19 -0.00127 -0.00060 0.00094
O20 0.00006 0.00286 0.00219
O21 -0.00022 0.00190 0.00380
O22 -0.00155 0.00064 -0.00185
O23 0.00004 -0.00186 0.00098
O24 -0.00191 -0.00261 -0.00143
O25 0.00002 -0.00120 0.00204
O26 -0.00119 -0.00082 0.00177
O27 0.00368 -0.00125 0.00360
O28 -0.00292 -0.00187 0.00319
O29 0.00063 0.00066 0.00037
O30 -0.00256 -0.00124 0.00269
O31 0.00102 0.00349 0.00443
O32 0.00093 -0.00288 -0.00128
O33 0.00144 -0.00067 0.00211
O34 -0.00086 -0.00080 0.00226
O35 0.00554 -0.01830 -0.01898
O36 -0.00282 -0.01621 0.03297
Se1 0.00206 0.00092 0.00069
Se2 0.00079 -0.00279 -0.01249
Se3 -0.00316 -0.00535 0.00517
Se4 0.00085 0.00380 -0.00467
Se5 -0.10927 -0.06236 0.17269
Se6 -0.00055 0.00111 0.00369
Se7 0.00209 0.00068 0.00123
Se8 0.00065 -0.00004 0.00585
Se9 -0.00084 0.00179 -0.00459
Se10 0.00230 -0.00007 -0.00398
Se11 -0.00330 0.00277 -0.00273
Se12 0.00249 -0.00290 -0.00649
Sr1 -0.00080 -0.00109 -0.00133
Sr2 0.00162 -0.00070 -0.00086
Sr3 0.00287 0.00049 0.00703
Sr4 -0.00034 0.00235 -0.00319
Cd1 0.00703 0.00002 0.00509
Cd2 0.00350 0.00079 -0.00321
Cd3 0.00347 -0.00211 0.00058
Cd4 -0.00556 -0.00188 -0.00769
Eu1 0.00044 -0.00928 0.00367
Eu2 0.00319 0.00138 0.00491
Eu3 -0.00116 -0.00131 -0.00320
Eu4 -0.00278 0.00661 -0.00437

O13 moved by -0.00226 -0.00081 -0.01481; energy -168580.141907
O1 -0.00080 0.00080 -0.00102
O2 0.00198 0.00008 0.00446
O3 0.00028 -0.00041 0.00011
O4 0.00068 -0.00205 -0.01010
O5 0.00057 -0.00318 -0.00173
O6 0.00532 0.00797 -0.00351
O7 0.00050 0.00095 0.00146
O8 -0.00268 0.00270 0.00207
O9 0.00125 -0.00140 0.00543
O10 0.00491 -0.00166 -0.01021
O11 0.00069 -0.00158 -0.00163
O12 0.00120 0.00036 -0.00193
O13 -0.09339 -0.09795 0.19703
O14 0.00128 -0.00197 -0.00268
O15 0.00147 -0.00315 0.00153
O16 -0.00028 -0.00083 0.00190
O17 -0.00530 -0.00152 -0.00093
O18 -0.00214 0.00002 0.00084
O19 -0.00001 0.00161 -0.00098
O20 0.00031 -0.00078 -0.00168
O21 -0.00020 -0.00018 -0.00231
O22 -0.00207 -0.00012 0.00199
O23 -0.00108 0.00072 -0.00107
O24 -0.00039 0.00254 -0.00057
O25 0.00080 0.00193 -0.00109
O26 -0.00089 -0.00010 -0.00328
O27 -0.00203 0.00154 -0.00366
O28 0.00241 0.00051 -0.00255
O29 0.00148 -0.00188 -0.00029
O30 0.00049 0.00029 -0.00230
O31 -0.00263 -0.00402 -0.00468
O32 0.00123 0.00326 0.00173
O33 0.00064 0.00167 -0.00177
O34 -0.00011 0.00057 -0.00206
O35 -0.00748 0.01599 0.01652
O36 0.00176 0.01682 -0.03289
Se1 0.00221 -0.00112 0.00183
Se2 0.00052 0.00250 0.00920
Se3 0.00313 0.00381 -0.00360
Se4 -0.00323 -0.00344 0.00172
Se5 0.09916 0.05816 -0.16283
Se6 0.00080 -0.00028 -0.00172
Se7 -0.00347 0.00162 -0.00078
Se8 0.00205 -0.00162 -0.00363
Se9 -0.00222 -0.00033 0.00232
Se10 0.00010 -0.00251 0.00311
Se11 0.00189 0.00235 0.00294
Se12 0.00096 -0.00057 0.00464
Sr1 -0.00038 -0.00187 0.00192
Sr2 -0.00018 0.00024 -0.00060
Sr3 -0.00082 -0.00070 -0.00693
Sr4 0.00173 -0.00092 0.00426
Cd1 -0.00842 0.00082 -0.00374
Cd2 -0.00265 0.00207 0.00334
Cd3 -0.00181 0.00115 -0.00063
Cd4 0.00708 0.00365 0.00863
Eu1 -0.00081 0.01007 -0.00250
Eu2 -0.00396 -0.00194 -0.00285
Eu3 0.00185 -0.00002 0.00335
Eu4 -0.00127 -0.00862 0.00240

O14 moved by 0.01500 -0.00004 0.00001; energy -168580.142705
O1 -0.00094 0.00074 -0.00026
O2 0.00066 0.00084 -0.00133
O3 0.00035 -0.00005 -0.00086
O4 -0.00189 -0.00021 0.00396
O5 0.00135 -0.00222 0.00025
O6 -0.00020 0.00013 -0.00095
O7 0.00157 0.00075 -0.00025
O8 -0.00006 -0.00040 -0.00071
O9 -0.00090 0.00065 -0.00078
O10 -0.00032 0.00080 -0.00038
O11 0.00975 -0.00113 0.00235
O12 0.00600 -0.00243 0.00394
O13 -0.00093 -0.00080 -0.00143
O14 -0.06908 -0.00511 0.05628
O15 -0.01426 -0.00253 0.03169
O16 0.00059 -0.00048 -0.00101
O17 -0.00001 0.00090 -0.00027
O18 0.00009 -0.00109 0.00032
O19 -0.00126 -0.00397 -0.00037
O20 0.00667 0.00226 -0.00682
O21 0.00431 0.00170 0.00159
O22 0.00009 -0.00026 0.00062
O23 -0.00041 -0.00095 -0.00050
O24 -0.00126 -0.00045 -0.00112
O25 0.00452 0.00213 -0.00147
O26 -0.00086 -0.00064 -0.00075
O27 0.00062 0.00040 0.00024
O28 -0.00033 -0.00053 0.00159
O29 0.00098 0.01053 -0.01360
O30 0.00412 0.00107 -0.00348
O31 -0.00132 -0.00055 -0.00034
O32 0.00097 0.00075 -0.00013
O33 -0.00007 0.00123 -0.00029
O34 -0.00182 0.00079 0.00050
O35 -0.00111 0.00030 -0.00053
O36 -0.00073 0.00471 0.00134
Se1 0.00185 0.00014 0.00187
Se2 0.00114 0.00047 -0.00148
Se3 -0.00045 -0.00099 0.00179
Se4 -0.00176 -0.00082 -0.00071
Se5 -0.00206 -0.00050 -0.00285
Se6 -0.00252 0.00039 0.00196
Se7 0.06438 0.00511 -0.07284
Se8 0.00206 0.00042 0.00136
Se9 -0.00568 -0.00269 -0.00351
Se10 0.00308 -0.00029 -0.00132
Se11 -0.00102 0.00324 0.00005
Se12 -0.00380 -0.00596 0.00211
Sr1 -0.00263 -0.00083 0.00174
Sr2 -0.00989 0.00596 -0.00305
Sr3 0.00101 -0.00109 -0.00078
Sr4 0.00653 0.00200 0.00320
Cd1 -0.00123 0.00181 0.00219
Cd2 -0.00162 0.00287 -0.00033
Cd3 -0.00237 0.00032 0.00040
Cd4 0.01073 -0.00919 0.00134
Eu1 -0.00032 0.00026 0.00087
Eu2 0.00189 -0.00084 0.00174
Eu3 0.00115 -0.00222 0.00100
Eu4 -0.00338 -0.00448 -0.00176

O14 moved by -0.01500 0.00004 -0.00001; energy -168580.142665
O1 -0.00151 0.00040 0.00044
O2 0.00008 0.00047 -0.00038
O3 -0.00095 0.00048 0.00005
O4 0.00145 -0.00052 -0.00107
O5 0.00113 -0.00075 -0.00010
O6 -0.00011 -0.00125 0.00241
O7 -0.00082 0.00025 0.00021
O8 -0.00119 0.00333 0.00190
O9 -0.00059 0.00110 -0.00019
O10 0.00025 0.00094 0.00009
O11 -0.00876 -0.00109 -0.00312
O12 -0.00308 0.00132 -0.00315
O13 0.00333 0.00174 -0.00186
O14 0.07256 0.00387 -0.05819
O15 0.01332 0.00070 -0.03246
O16 -0.00037 -0.00026 0.00061
O17 -0.00055 0.00007 0.00048
O18 -0.00027 0.00068 -0.00080
O19 0.00001 0.00500 0.00034
O20 -0.00638 -0.00017 0.00750
O21 -0.00479 -0.00002 -0.00004
O22 -0.00376 0.00081 -0.00051
O23 -0.00061 -0.00018 0.00039
O24 -0.00104 0.00038 -0.00089
O25 -0.00370 -0.00137 0.00240
O26 -0.00123 -0.00027 -0.00077
O27 0.00100 -0.00009 -0.00032
O28 -0.00018 -0.00085 -0.00093
O29 0.00095 -0.01179 0.01343
O30 -0.00625 -0.00206 0.00393
O31 -0.00025 0.00008 0.00020
O32 0.00119 -0.00039 0.00059
O33 0.00214 -0.00023 0.00065
O34 0.00088 -0.00105 -0.00030
O35 -0.00100 -0.00273 -0.00171
O36 0.00008 -0.00349 -0.00229
Se1 0.00243 -0.00033 0.00066
Se2 0.00026 -0.00082 -0.00187
Se3 0.00038 -0.00057 -0.00021
Se4 -0.00061 0.00118 -0.00227
Se5 -0.00099 0.00190 0.00641
Se6 0.00282 0.00044 0.00003
Se7 -0.06704 -0.00305 0.07461
Se8 0.00063 -0.00208 0.00080
Se9 0.00268 0.00412 0.00126
Se10 -0.00071 -0.00225 0.00044
Se11 -0.00037 0.00187 0.00015
Se12 0.00720 0.00251 -0.00409
Sr1 0.00145 -0.00215 -0.00118
Sr2 0.01140 -0.00653 0.00163
Sr3 0.00108 0.00074 0.00089
Sr4 -0.00517 -0.00069 -0.00230
Cd1 0.00005 -0.00102 -0.00079
Cd2 0.00253 0.00001 0.00042
Cd3 0.00404 -0.00128 -0.00040
Cd4 -0.00924 0.01069 -0.00034
Eu1 -0.00002 0.00050 0.00037
Eu2 -0.00266 0.00035 0.00031
Eu3 -0.00049 0.00091 -0.00087
Eu4 -0.00063 0.00246 -0.00021

O14 moved by 0.00628 0.01362 0.00002; energy -168580.142364
O1 -0.00097 0.00179 -0.00044
O2 0.00047 0.00149 -0.00121
O3 -0.00042 0.00009 -0.00083
O4 -0.00104 -0.00187 -0.00752
O5 0.00062 -0.00064 -0.00017
O6 -0.00025 -0.00183 0.00114
O7 -0.00039 -0.00095 -0.00011
O8 -0.00297 0.00417 0.00315
O9 -0.00101 0.00131 -0.00005
O10 -0.00131 0.00142 -0.00058
O11 -0.00252 -0.00602 -0.00165
O12 0.00423 -0.00283 0.00125
O13 -0.00040 -0.00132 -0.00035
O14 -0.03312 -0.10944 0.08981
O15 -0.01008 -0.00299 -0.01069
O16 0.00018 -0.00053 -0.00106
O17 -0.00025 0.00012 -0.00029
O18 0.00046 0.00092 -0.00059
O19 -0.00239 0.00555 0.00105
O20 0.00177 -0.00270 -0.00205
O21 0.00256 0.00004 0.00125
O22 -0.00137 -0.00113 0.00020
O23 -0.00202 0.00037 0.00154
O24 -0.00206 0.00040 -0.00179
O25 0.00184 -0.00032 0.00012
O26 -0.00107 0.00008 -0.00160
O27 0.00047 0.00253 -0.00059
O28 -0.00013 0.00129 -0.00075
O29 0.01600 0.01343 -0.03915
O30 0.00401 0.00029 -0.00283
O31 -0.00034 0.00098 -0.00027
O32 0.00148 0.00061 -0.00053
O33 0.00238 0.00074 0.00157
O34 0.00015 0.00251 0.00079
O35 0.00079 0.00429 0.00176
O36 0.00992 0.01069 0.01038
Se1 0.00227 -0.00157 0.00182
Se2 0.00116 -0.00240 -0.00026
Se3 -0.00012 -0.00105 0.00165
Se4 -0.00129 0.00078 -0.00177
Se5 -0.00612 0.00042 -0.00923
Se6 -0.00118 0.00238 0.00254
Se7 0.02738 0.06359 -0.05222
Se8 0.00119 -0.00327 0.00020
Se9 -0.00458 0.00627 0.00144
Se10 0.00044 -0.00550 0.00029
Se11 0.00047 0.00082 0.00097
Se12 -0.00344 0.00173 0.00194
Sr1 -0.00096 -0.00078 0.00118
Sr2 0.00258 0.00285 -0.00247
Sr3 0.00152 0.00210 0.00145
Sr4 0.00244 0.01330 0.00943
Cd1 0.00024 0.00105 0.00039
Cd2 0.00023 0.00144 0.00028
Cd3 0.00048 -0.00052 -0.00101
Cd4 0.00057 0.01298 0.00131
Eu1 -0.00018 -0.00094 0.00081
Eu2 0.00134 -0.00518 0.00436
Eu3 -0.00065 -0.00294 0.00048
Eu4 -0.00704 -0.00809 -0.00250

O14 moved by -0.00628 -0.01362 -0.00002; energy -168580.142368
O1 -0.00149 -0.00064 0.00062
O2 0.00026 -0.00017 -0.00051
O3 -0.00019 0.00034 0.00001
O4 0.00062 0.00116 0.01048
O5 0.00186 -0.00231 0.00031
O6 -0.00007 0.00070 0.00035
O7 0.00114 0.00193 0.00007
O8 0.00175 -0.00126 -0.00197
O9 -0.00048 0.00045 -0.00092
O10 0.00126 0.00032 0.00029
O11 0.00329 0.00388 0.00078
O12 -0.00133 0.00173 -0.00049
O13 0.00285 0.00231 -0.00297
O14 0.03478 0.10918 -0.08980
O15 0.00934 0.00063 0.01039
O16 0.00004 -0.00022 0.00067
O17 -0.00031 0.00086 0.00049
O18 -0.00062 -0.00136 0.00012
O19 0.00107 -0.00452 -0.00109
O20 -0.00142 0.00483 0.00257
O21 -0.00302 0.00169 0.00028
O22 -0.00226 0.00167 -0.00007
O23 0.00098 -0.00150 -0.00163
O24 -0.00023 -0.00048 -0.00020
O25 -0.00102 0.00106 0.00082
O26 -0.00101 -0.00100 0.00009
O27 0.00118 -0.00225 0.00053
O28 -0.00040 -0.00266 0.00141
O29 -0.01343 -0.01413 0.03812
O30 -0.00616 -0.00126 0.00329
O31 -0.00124 -0.00146 0.00013
O32 0.00067 -0.00026 0.00098
O33 -0.00029 0.00025 -0.00120
O34 -0.00111 -0.00273 -0.00058
O35 -0.00292 -0.00672 -0.00404
O36 -0.01078 -0.00974 -0.01154
Se1 0.00200 0.00137 0.00070
Se2 0.00023 0.00206 -0.00310
Se3 0.00007 -0.00051 -0.00006
Se4 -0.00107 -0.00039 -0.00121
Se5 0.00312 0.00092 0.01293
Se6 0.00144 -0.00150 -0.00055
Se7 -0.02922 -0.06185 0.05200
Se8 0.00149 0.00163 0.00196
Se9 0.00154 -0.00478 -0.00367
Se10 0.00196 0.00292 -0.00117
Se11 -0.00188 0.00430 -0.00078
Se12 0.00691 -0.00524 -0.00386
Sr1 -0.00022 -0.00219 -0.00061
Sr2 -0.00120 -0.00332 0.00104
Sr3 0.00054 -0.00248 -0.00138
Sr4 -0.00118 -0.01178 -0.00795
Cd1 -0.00142 -0.00029 0.00099
Cd2 0.00067 0.00142 -0.00016
Cd3 0.00120 -0.00046 0.00097
Cd4 0.00158 -0.01222 -0.00012
Eu1 -0.00016 0.00171 0.00045
Eu2 -0.00205 0.00470 -0.00230
Eu3 0.00131 0.00162 -0.00036
Eu4 0.00299 0.00608 0.00049

O14 moved by 0.00226 0.00081 0.01481; energy -168580.140417
O1 -0.00181 -0.00014 0.00229
O2 0.00056 -0.00046 0.00147
O3 0.00024 0.00028 0.00210
O4 0.00202 -0.00637 0.02552
O5 0.00119 -0.00363 0.00023
O6 -0.00363 -0.00280 0.01126
O7 -0.00636 0.00025 0.00117
O8 0.00001 -0.00023 -0.00238
O9 -0.00058 0.00135 -0.00018
O10 0.00385 -0.00096 0.00408
O11 0.00722 -0.00058 -0.00253
O12 0.00492 -0.00161 0.00300
O13 0.00455 0.00456 -0.00007
O14 0.04425 0.05906 -0.38381
O15 0.02708 -0.02255 0.01722
O16 -0.00059 -0.00117 0.00383
O17 -0.00005 0.00082 0.00215
O18 -0.00066 -0.00094 -0.00087
O19 -0.00112 0.00301 -0.00421
O20 -0.00862 -0.00087 0.00373
O21 -0.00315 0.00233 -0.00462
O22 -0.00234 0.00135 -0.00121
O23 -0.00281 0.00222 0.00650
O24 0.00280 -0.00149 0.00454
O25 0.00510 0.00372 -0.00481
O26 -0.00138 -0.00080 0.00099
O27 0.00004 -0.00172 -0.00105
O28 0.00095 -0.00224 -0.00346
O29 -0.01474 -0.03587 -0.01385
O30 -0.00574 -0.00226 0.00358
O31 -0.00253 -0.00428 0.00228
O32 0.00076 -0.00007 0.00349
O33 0.00657 0.00017 0.00807
O34 0.00011 0.00117 -0.00317
O35 -0.00234 -0.00314 -0.00158
O36 -0.00289 0.00287 -0.00585
Se1 0.00037 -0.00165 -0.00491
Se2 0.00000 0.00572 -0.01168
Se3 -0.00018 0.00007 -0.00288
Se4 -0.00039 0.00391 -0.01127
Se5 -0.00311 -0.00144 0.00648
Se6 0.00458 0.00349 -0.00177
Se7 -0.05409 -0.02481 0.33334
Se8 0.00128 0.00123 0.00229
Se9 -0.00916 -0.00200 0.00199
Se10 0.00047 -0.00246 0.00383
Se11 0.00004 0.00416 -0.00075
Se12 0.01174 0.00247 0.00196
Sr1 0.00018 -0.00270 -0.00417
Sr2 -0.00178 -0.00192 0.00959
Sr3 -0.00379 -0.00370 -0.00974
Sr4 0.00034 0.00775 0.01465
Cd1 0.00110 -0.00559 -0.00649
Cd2 0.00020 0.00309 -0.00180
Cd3 0.00118 -0.00098 0.00495
Cd4 -0.00199 0.01089 0.00630
Eu1 0.00014 0.00187 -0.00284
Eu2 -0.00160 0.00982 -0.00461
Eu3 0.00060 0.00114 -0.00171
Eu4 0.00297 0.00271 0.00542

O14 moved by -0.00226 -0.00081 -0.01481; energy -168580.140303
O1 -0.00064 0.00134 -0.00214
O2 0.00018 0.00178 -0.00318
O3 -0.00084 0.00015 -0.00295
O4 -0.00238 0.00550 -0.02240
O5 0.00129 0.00068 -0.00010
O6 0.00336 0.00171 -0.00994
O7 0.00723 0.00073 -0.00121
O8 -0.00132 0.00325 0.00368
O9 -0.00090 0.00040 -0.00075
O10 -0.00390 0.00269 -0.00436
O11 -0.00656 -0.00164 0.00160
O12 -0.00202 0.00049 -0.00228
O13 -0.00221 -0.00366 -0.00314
O14 -0.04807 -0.07097 0.40929
O15 -0.02852 0.02093 -0.01833
O16 0.00082 0.00043 -0.00423
O17 -0.00052 0.00013 -0.00195
O18 0.00050 0.00053 0.00040
O19 -0.00016 -0.00205 0.00415
O20 0.00888 0.00291 -0.00321
O21 0.00276 -0.00060 0.00612
O22 -0.00130 -0.00083 0.00137
O23 0.00173 -0.00334 -0.00656
O24 -0.00512 0.00145 -0.00658
O25 -0.00427 -0.00301 0.00575
O26 -0.00070 -0.00010 -0.00255
O27 0.00159 0.00206 0.00096
O28 -0.00147 0.00090 0.00414
O29 0.01714 0.03512 0.01439
O30 0.00368 0.00131 -0.00320
O31 0.00094 0.00380 -0.00243
O32 0.00142 0.00047 -0.00304
O33 -0.00447 0.00084 -0.00773
O34 -0.00107 -0.00137 0.00335
O35 0.00027 0.00081 -0.00061
O36 0.00239 -0.00150 0.00509
Se1 0.00391 0.00140 0.00746
Se2 0.00140 -0.00608 0.00844
Se3 0.00012 -0.00162 0.00447
Se4 -0.00202 -0.00361 0.00835
Se5 -0.00002 0.00280 -0.00316
Se6 -0.00436 -0.00267 0.00375
Se7 0.05899 0.03526 -0.36121
Se8 0.00139 -0.00294 -0.00019
Se9 0.00611 0.00363 -0.00414
Se10 0.00196 -0.00013 -0.00471
Se11 -0.00143 0.00093 0.00100
Se12 -0.00833 -0.00590 -0.00373
Sr1 -0.00135 -0.00025 0.00478
Sr2 0.00314 0.00153 -0.01114
Sr3 0.00595 0.00343 0.00993
Sr4 0.00093 -0.00515 -0.01217
Cd1 -0.00232 0.00652 0.00796
Cd2 0.00069 -0.00024 0.00195
Cd3 0.00049 0.00002 -0.00506
Cd4 0.00364 -0.00935 -0.00522
Eu1 -0.00049 -0.00112 0.00408
Eu2 0.00083 -0.01047 0.00670
Eu3 0.00005 -0.00251 0.00188
Eu4 -0.00706 -0.00481 -0.00745

O15 moved by 0.01500 -0.00004 0.00001; energy -168580.140641
O1 -0.00191 -0.00098 0.00247
O2 0.00011 0.00182 -0.00184
O3 0.00098 -0.00017 -0.00055
O4 -0.00038 -0.00082 0.00565
O5 0.00173 -0.00243 0.00030
O6 -0.00074 -0.00069 -0.00403
O7 0.01105 0.00433 -0.00178
O8 0.00100 -0.00288 -0.00142
O9 0.00054 -0.00089 0.00020
O10 0.00026 0.00053 0.00032
O11 0.00305 -0.00076 0.00079
O12 0.00288 -0.00095 0.00135
O13 -0.00202 0.00300 -0.00327
O14 -0.01285 -0.00523 0.03030
O15 -0.34625 0.09561 -0.07577
O16 0.00206 -0.00064 -0.00079
O17 0.00278 0.00416 0.00123
O18 0.00230 -0.00407 0.00046
O19 -0.00486 -0.00248 -0.00268
O20 -0.00272 0.00252 -0.00090
O21 -0.00071 0.00485 -0.00248
O22 0.01836 -0.00100 0.00279
O23 0.00002 -0.00119 0.00276
O24 0.00061 -0.00455 0.00482
O25 0.00858 0.00107 -0.00097
O26 -0.00035 -0.00088 -0.00051
O27 0.00237 -0.00057 0.00132
O28 -0.00149 0.00046 0.00093
O29 0.04650 0.02597 0.01227
O30 -0.00160 0.00004 -0.00022
O31 -0.00124 -0.00056 0.00035
O32 0.00097 0.00095 -0.00038
O33 0.00080 0.00104 0.00012
O34 -0.00286 0.00188 0.00126
O35 -0.00173 0.00132 -0.00207
O36 -0.00332 0.00038 -0.00264
Se1 -0.00037 0.00135 -0.00276
Se2 0.00130 0.00050 -0.00384
Se3 -0.00167 -0.00214 0.00198
Se4 -0.00190 -0.00126 0.00000
Se5 0.00113 -0.00400 0.00415
Se6 -0.01474 0.00055 0.00047
Se7 0.27324 -0.11980 0.04293
Se8 0.00068 0.00526 0.00160
Se9 -0.00521 -0.00127 -0.00333
Se10 0.00507 -0.00079 -0.00112
Se11 -0.00241 0.00430 -0.00007
Se12 0.00629 -0.00313 0.00150
Sr1 -0.00228 -0.00161 -0.00009
Sr2 0.00956 -0.00245 -0.00524
Sr3 0.00611 -0.00142 0.00120
Sr4 0.00325 -0.00255 -0.00510
Cd1 -0.00145 0.00416 0.00463
Cd2 -0.00037 0.00254 -0.00055
Cd3 -0.00209 -0.00131 0.00051
Cd4 -0.00205 0.00890 -0.00242
Eu1 -0.00148 0.00045 0.00076
Eu2 0.01542 0.00414 0.00188
Eu3 0.00117 -0.00123 -0.00047
Eu4 -0.00914 -0.00735 -0.00397

O15 moved by -0.01500 0.00004 -0.00001; energy -168580.140760
O1 -0.00054 0.00214 -0.00230
O2 0.00065 -0.00054 0.00012
O3 -0.00158 0.00059 -0.00028
O4 -0.00007 0.00009 -0.00279
O5 0.00077 -0.00052 -0.00014
O6 0.00037 -0.00041 0.00552
O7 -0.01026 -0.00339 0.00170
O8 -0.00224 0.00583 0.00265
O9 -0.00205 0.00266 -0.00119
O10 -0.00033 0.00122 -0.00062
O11 -0.00227 -0.00141 -0.00162
O12 0.00001 -0.00015 -0.00056
O13 0.00441 -0.00198 -0.00002
O14 0.01474 0.00354 -0.03083
O15 0.32430 -0.08745 0.06677
O16 -0.00183 -0.00009 0.00032
O17 -0.00332 -0.00318 -0.00102
O18 -0.00246 0.00370 -0.00095
O19 0.00361 0.00343 0.00258
O20 0.00313 -0.00047 0.00144
O21 0.00030 -0.00317 0.00404
O22 -0.02220 0.00148 -0.00270
O23 -0.00105 0.00006 -0.00285
O24 -0.00286 0.00448 -0.00683
O25 -0.00783 -0.00036 0.00197
O26 -0.00174 -0.00003 -0.00099
O27 -0.00073 0.00089 -0.00137
O28 0.00097 -0.00185 -0.00027
O29 -0.04266 -0.02675 -0.01165
O30 -0.00048 -0.00102 0.00064
O31 -0.00034 0.00009 -0.00050
O32 0.00117 -0.00059 0.00084
O33 0.00130 -0.00005 0.00026
O34 0.00188 -0.00210 -0.00104
O35 -0.00042 -0.00371 -0.00020
O36 0.00262 0.00088 0.00167
Se1 0.00464 -0.00156 0.00529
Se2 0.00010 -0.00086 0.00048
Se3 0.00160 0.00060 -0.00039
Se4 -0.00047 0.00164 -0.00299
Se5 -0.00420 0.00534 -0.00054
Se6 0.01498 0.00030 0.00161
Se7 -0.25379 0.11107 -0.03541
Se8 0.00198 -0.00698 0.00060
Se9 0.00216 0.00278 0.00098
Se10 -0.00264 -0.00177 0.00024
Se11 0.00101 0.00080 0.00026
Se12 -0.00289 -0.00031 -0.00342
Sr1 0.00110 -0.00135 0.00068
Sr2 -0.00907 0.00219 0.00478
Sr3 -0.00417 0.00095 -0.00144
Sr4 -0.00187 0.00399 0.00614
Cd1 0.00030 -0.00335 -0.00315
Cd2 0.00126 0.00033 0.00066
Cd3 0.00374 0.00039 -0.00056
Cd4 0.00362 -0.00712 0.00331
Eu1 0.00116 0.00029 0.00050
Eu2 -0.01608 -0.00439 0.00012
Eu3 -0.00051 -0.00010 0.00059
Eu4 0.00507 0.00523 0.00193

O15 moved by 0.00628 0.01362 0.00002; energy -168580.142550
O1 -0.00132 0.00092 -0.00019
O2 -0.00062 0.00458 -0.00303
O3 -0.00065 0.00084 -0.00075
O4 -0.00038 -0.00018 0.00112
O5 0.00093 -0.00116 0.00013
O6 -0.00068 -0.00348 0.00063
O7 -0.00095 0.00016 0.00069
O8 -0.00187 0.00323 0.00138
O9 -0.00226 0.00211 -0.00115
O10 -0.00057 0.00124 0.00004
O11 0.00009 -0.00124 -0.00078
O12 0.00142 -0.00068 0.00011
O13 0.00097 0.00716 -0.00092
O14 -0.00605 -0.00375 -0.00747
O15 -0.05767 -0.07027 -0.01039
O16 0.00036 -0.00138 0.00055
O17 0.00177 0.00326 0.00045
O18 -0.00054 -0.00084 0.00018
O19 -0.00117 0.00288 0.00487
O20 0.00023 0.00075 -0.00066
O21 0.00061 0.00246 -0.00148
O22 0.00460 -0.00209 0.00060
O23 -0.00016 -0.00315 0.00042
O24 -0.00506 -0.00107 -0.00482
O25 0.00160 -0.00006 0.00083
O26 -0.00099 -0.00057 -0.00078
O27 0.00108 0.00060 0.00022
O28 0.00006 0.00199 0.00146
O29 0.04645 -0.01595 0.00942
O30 -0.00013 0.00050 -0.00097
O31 -0.00044 0.00061 0.00003
O32 0.00247 -0.00164 -0.00233
O33 0.00073 0.00007 -0.00018
O34 0.00041 -0.00006 0.00098
O35 0.00192 0.00466 0.00015
O36 -0.00066 0.00266 -0.00105
Se1 0.00337 0.00155 0.00335
Se2 0.00088 -0.00092 -0.00204
Se3 -0.00074 -0.00336 0.00388
Se4 -0.00090 0.00235 -0.00052
Se5 -0.00372 -0.00917 0.00332
Se6 -0.00253 0.00419 0.00066
Se7 0.00114 0.06738 -0.00116
Se8 0.00424 -0.00230 0.00054
Se9 -0.00119 0.00178 -0.00134
Se10 -0.00053 -0.00371 -0.00183
Se11 -0.00045 0.00256 -0.00007
Se12 0.00161 -0.00308 0.00243
Sr1 -0.00102 -0.00121 0.00027
Sr2 0.00653 0.00417 -0.00459
Sr3 0.00726 0.00979 0.01019
Sr4 0.00075 0.00315 0.00035
Cd1 0.00075 -0.00077 -0.00113
Cd2 0.00051 0.00075 0.00001
Cd3 0.00025 -0.00303 -0.00004
Cd4 0.00174 -0.00131 0.00121
Eu1 -0.00059 -0.00042 0.00057
Eu2 0.00398 0.00398 0.00052
Eu3 -0.00005 -0.00151 0.00024
Eu4 -0.00485 -0.00397 -0.00213

O15 moved by -0.00628 -0.01362 -0.00002; energy -168580.142593
O1 -0.00113 0.00025 0.00034
O2 0.00132 -0.00319 0.00127
O3 0.00001 -0.00040 -0.00010
O4 -0.00007 -0.00054 0.00165
O5 0.00155 -0.00179 0.00002
O6 0.00036 0.00236 0.00084
O7 0.00169 0.00081 -0.00072
O8 0.00060 -0.00024 -0.00014
O9 0.00077 -0.00035 0.00020
O10 0.00049 0.00051 -0.00037
O11 0.00066 -0.00091 -0.00007
O12 0.00144 -0.00040 0.00062
O13 0.00146 -0.00638 -0.00246
O14 0.00834 0.00220 0.00639
O15 0.05725 0.06596 0.01142
O16 -0.00014 0.00063 -0.00095
O17 -0.00233 -0.00228 -0.00026
O18 0.00036 0.00041 -0.00064
O19 -0.00012 -0.00190 -0.00486
O20 0.00018 0.00134 0.00116
O21 -0.00103 -0.00075 0.00307
O22 -0.00833 0.00263 -0.00046
O23 -0.00088 0.00202 -0.00056
O24 0.00272 0.00102 0.00276
O25 -0.00078 0.00078 0.00014
O26 -0.00110 -0.00034 -0.00076
O27 0.00055 -0.00028 -0.00029
O28 -0.00058 -0.00334 -0.00073
O29 -0.04342 0.01463 -0.00902
O30 -0.00193 -0.00145 0.00136
O31 -0.00112 -0.00106 -0.00019
O32 -0.00029 0.00195 0.00272
O33 0.00134 0.00092 0.00050
O34 -0.00135 -0.00019 -0.00077
O35 -0.00397 -0.00707 -0.00236
O36 0.00005 -0.00141 0.00018
Se1 0.00093 -0.00177 -0.00077
Se2 0.00051 0.00054 -0.00125
Se3 0.00070 0.00177 -0.00222
Se4 -0.00147 -0.00195 -0.00241
Se5 0.00066 0.01062 0.00013
Se6 0.00283 -0.00332 0.00133
Se7 -0.00451 -0.06409 0.00109
Se8 -0.00154 0.00062 0.00158
Se9 -0.00184 -0.00030 -0.00093
Se10 0.00292 0.00115 0.00090
Se11 -0.00094 0.00254 0.00030
Se12 0.00174 -0.00040 -0.00435
Sr1 -0.00015 -0.00175 0.00035
Sr2 -0.00505 -0.00457 0.00304
Sr3 -0.00532 -0.01013 -0.01050
Sr4 0.00063 -0.00164 0.00076
Cd1 -0.00196 0.00155 0.00252
Cd2 0.00038 0.00210 0.00013
Cd3 0.00145 0.00204 -0.00004
Cd4 -0.00015 0.00297 -0.00029
Eu1 0.00023 0.00119 0.00070
Eu2 -0.00418 -0.00341 0.00101
Eu3 0.00070 0.00017 -0.00008
Eu4 0.00081 0.00197 0.00011

O15 moved by 0.00226 0.00081 0.01481; energy -168580.142047
O1 -0.00221 -0.00149 0.00352
O2 0.00103 -0.00003 -0.00182
O3 0.00110 0.00002 0.00038
O4 -0.00039 -0.00093 0.00765
O5 0.00132 -0.00168 0.00099
O6 -0.00855 0.00076 0.00866
O7 0.00148 0.00072 -0.00089
O8 0.00008 0.00008 -0.00126
O9 -0.00104 0.00114 -0.00196
O10 0.00050 0.00105 0.00127
O11 0.00261 -0.00119 -0.00025
O12 0.00294 -0.00111 0.00289
O13 0.00110 0.00570 -0.00382
O14 0.03098 -0.02801 0.01763
O15 -0.11681 0.02829 -0.14097
O16 0.00098 -0.00052 -0.00161
O17 0.00388 0.00516 0.00186
O18 0.00089 0.00101 -0.00218
O19 0.00006 0.00747 0.00483
O20 -0.00047 0.00027 0.00242
O21 -0.00075 -0.00057 0.00111
O22 0.00430 -0.00063 -0.00310
O23 0.00049 -0.00144 0.00395
O24 0.00334 -0.00530 0.00579
O25 -0.00160 -0.00011 0.00158
O26 -0.00116 -0.00094 0.00171
O27 0.00112 -0.00005 0.00106
O28 0.00006 0.00013 -0.00306
O29 0.02584 0.00698 -0.00534
O30 -0.00228 -0.00132 0.00245
O31 -0.00123 -0.00058 0.00097
O32 0.00060 -0.00141 0.00050
O33 0.00257 0.00000 0.00344
O34 0.00053 0.00058 0.00143
O35 -0.00236 -0.00066 -0.00295
O36 -0.00294 0.00054 -0.00438
Se1 -0.00031 0.00181 -0.00417
Se2 0.00076 0.00038 -0.00585
Se3 -0.00178 -0.00192 0.00090
Se4 -0.00024 0.00456 -0.00619
Se5 -0.00206 -0.00194 0.00856
Se6 -0.00327 0.00163 0.00312
Se7 0.06550 -0.02546 0.06909
Se8 0.00037 -0.00047 0.00445
Se9 -0.00375 0.00139 -0.00431
Se10 -0.00140 -0.00538 0.00044
Se11 -0.00059 0.00310 -0.00246
Se12 0.00352 0.00052 -0.00392
Sr1 -0.00150 -0.00187 -0.00245
Sr2 -0.00840 0.00217 0.01596
Sr3 0.00735 0.00500 0.02312
Sr4 0.00039 -0.00182 -0.00728
Cd1 0.00044 -0.00083 0.00164
Cd2 0.00030 0.00244 -0.00221
Cd3 0.00067 -0.00064 0.00283
Cd4 -0.00143 0.00792 -0.00018
Eu1 -0.00011 0.00058 0.00045
Eu2 0.00319 0.00081 0.00949
Eu3 0.00070 0.00017 -0.00246
Eu4 -0.00438 -0.00407 -0.00102

O15 moved by -0.00226 -0.00081 -0.01481; energy -168580.142049
O1 -0.00023 0.00268 -0.00340
O2 -0.00030 0.00134 0.00014
O3 -0.00174 0.00041 -0.00122
O4 -0.00006 0.00020 -0.00484
O5 0.00116 -0.00128 -0.00085
O6 0.00843 -0.00192 -0.00739
O7 -0.00077 0.00024 0.00088
O8 -0.00135 0.00290 0.00248
O9 -0.00045 0.00063 0.00101
O10 -0.00056 0.00069 -0.00158
O11 -0.00182 -0.00096 -0.00060
O12 -0.00008 0.00002 -0.00216
O13 0.00131 -0.00482 0.00058
O14 -0.02787 0.02551 -0.01798
O15 0.11432 -0.02775 0.14238
O16 -0.00078 -0.00022 0.00124
O17 -0.00454 -0.00430 -0.00169
O18 -0.00107 -0.00142 0.00171
O19 -0.00133 -0.00638 -0.00481
O20 0.00086 0.00180 -0.00192
O21 0.00034 0.00229 0.00043
O22 -0.00804 0.00115 0.00327
O23 -0.00155 0.00034 -0.00411
O24 -0.00570 0.00534 -0.00792
O25 0.00239 0.00084 -0.00062
O26 -0.00093 0.00003 -0.00326
O27 0.00050 0.00036 -0.00115
O28 -0.00057 -0.00150 0.00372
O29 -0.02363 -0.00840 0.00517
O30 0.00023 0.00037 -0.00207
O31 -0.00034 0.00010 -0.00113
O32 0.00156 0.00181 -0.00003
O33 -0.00050 0.00101 -0.00312
O34 -0.00147 -0.00083 -0.00123
O35 0.00025 -0.00175 0.00073
O36 0.00229 0.00071 0.00345
Se1 0.00460 -0.00205 0.00676
Se2 0.00062 -0.00071 0.00256
Se3 0.00176 0.00040 0.00066
Se4 -0.00214 -0.00428 0.00327
Se5 -0.00100 0.00332 -0.00508
Se6 0.00363 -0.00076 -0.00115
Se7 -0.06465 0.02666 -0.06884
Se8 0.00232 -0.00122 -0.00232
Se9 0.00070 0.00008 0.00206
Se10 0.00376 0.00280 -0.00130
Se11 -0.00079 0.00200 0.00270
Se12 -0.00013 -0.00398 0.00205
Sr1 0.00034 -0.00109 0.00307
Sr2 0.00924 -0.00254 -0.01724
Sr3 -0.00627 -0.00611 -0.02495
Sr4 0.00097 0.00330 0.00839
Cd1 -0.00163 0.00163 -0.00029
Cd2 0.00059 0.00040 0.00235
Cd3 0.00101 -0.00033 -0.00289
Cd4 0.00299 -0.00616 0.00113
Eu1 -0.00022 0.00018 0.00079
Eu2 -0.00400 -0.00132 -0.00748
Eu3 -0.00005 -0.00152 0.00263
Eu4 0.00038 0.00208 -0.00096

O16 moved by 0.01500 -0.00004 0.00001; energy -168580.142781
O1 0.00278 0.00254 -0.00314
O2 0.00003 0.00080 0.00086
O3 -0.00236 0.00191 0.00015
O4 0.00009 -0.00038 0.00131
O5 0.00083 -0.00145 -0.00026
O6 0.00303 0.00021 -0.00114
O7 -0.00120 0.00955 -0.01204
O8 -0.00054 0.00316 0.00103
O9 -0.00065 0.00249 0.00045
O10 -0.00018 0.00053 0.00041
O11 0.00036 -0.00072 -0.00093
O12 0.00039 0.00012 0.00022
O13 0.00182 -0.00016 -0.00130
O14 0.00158 -0.00100 -0.00119
O15 0.00149 -0.00167 0.00043
O16 -0.05831 -0.00609 0.04688
O17 -0.00087 -0.00669 -0.00089
O18 -0.00164 -0.00072 0.00054
O19 -0.00036 0.00073 -0.00026
O20 0.00027 0.00083 -0.00005
O21 0.00012 0.00048 0.00136
O22 -0.01723 -0.00248 0.03263
O23 0.00429 0.00084 -0.00588
O24 0.00278 0.00125 -0.00095
O25 0.00008 0.00064 -0.00070
O26 -0.00244 -0.00026 -0.00095
O27 0.00034 0.00020 -0.00043
O28 -0.00008 -0.00081 -0.00001
O29 0.00236 -0.00062 -0.00009
O30 -0.00082 -0.00059 0.00005
O31 -0.00040 -0.00044 -0.00010
O32 0.00588 -0.00231 0.00236
O33 0.00670 -0.00110 0.00306
O34 0.00028 -0.00037 -0.00011
O35 -0.00087 -0.00219 -0.00145
O36 -0.00038 0.00041 -0.00058
Se1 -0.00254 -0.00398 0.00432
Se2 -0.00037 0.00006 -0.00168
Se3 0.00334 0.00093 -0.00055
Se4 -0.00596 -0.00012 -0.00090
Se5 -0.00139 0.00147 0.00166
Se6 0.06270 0.00651 -0.06576
Se7 -0.00339 0.00121 0.00118
Se8 0.00091 -0.00267 -0.00184
Se9 -0.00176 0.00010 -0.00069
Se10 0.00067 -0.00133 0.00028
Se11 -0.00012 0.00250 0.00072
Se12 0.00150 -0.00156 -0.00059
Sr1 0.00563 -0.00003 0.00301
Sr2 0.00083 -0.00098 -0.00144
Sr3 -0.01019 0.00568 -0.00218
Sr4 -0.00142 0.00124 0.00154
Cd1 -0.00221 -0.00332 -0.00019
Cd2 0.00134 -0.00043 0.00069
Cd3 0.00449 -0.00106 0.00092
Cd4 0.00055 0.00052 0.00086
Eu1 0.00699 -0.00363 0.00077
Eu2 -0.00317 0.00051 0.00109
Eu3 -0.00129 0.00099 -0.00067
Eu4 -0.00233 0.00076 0.00022

O16 moved by -0.01500 0.00004 -0.00001; energy -168580.142783
O1 -0.00519 -0.00134 0.00326
O2 0.00070 0.00055 -0.00257
O3 0.00174 -0.00146 -0.00096
O4 -0.00054 -0.00036 0.00152
O5 0.00166 -0.00150 0.00040
O6 -0.00331 -0.00135 0.00258
O7 0.00222 -0.00845 0.01228
O8 -0.00071 -0.00019 0.00020
O9 -0.00084 -0.00072 -0.00140
O10 0.00010 0.00122 -0.00072
O11 0.00042 -0.00143 0.00007
O12 0.00249 -0.00121 0.00051
O13 0.00056 0.00107 -0.00198
O14 0.00062 -0.00071 0.00036
O15 -0.00240 -0.00044 -0.00082
O16 0.05742 0.00507 -0.04590
O17 0.00027 0.00761 0.00109
O18 0.00145 0.00029 -0.00100
O19 -0.00092 0.00027 0.00022
O20 0.00010 0.00124 0.00056
O21 -0.00055 0.00125 0.00017
O22 0.01357 0.00275 -0.03214
O23 -0.00528 -0.00197 0.00566
O24 -0.00503 -0.00126 -0.00109
O25 0.00074 0.00010 0.00163
O26 0.00035 -0.00065 -0.00061
O27 0.00128 0.00012 0.00035
O28 -0.00044 -0.00054 0.00068
O29 -0.00017 -0.00060 0.00017
O30 -0.00125 -0.00036 0.00034
O31 -0.00116 -0.00003 -0.00004
O32 -0.00381 0.00274 -0.00199
O33 -0.00470 0.00211 -0.00276
O34 -0.00124 0.00014 0.00031
O35 -0.00124 -0.00020 -0.00078
O36 -0.00028 0.00083 -0.00035
Se1 0.00681 0.00374 -0.00169
Se2 0.00177 -0.00040 -0.00164
Se3 -0.00337 -0.00251 0.00213
Se4 0.00356 0.00049 -0.00208
Se5 -0.00164 -0.00010 0.00184
Se6 -0.06144 -0.00545 0.06589
Se7 0.00189 0.00100 -0.00083
Se8 0.00177 0.00098 0.00396
Se9 -0.00130 0.00136 -0.00156
Se10 0.00173 -0.00125 -0.00116
Se11 -0.00128 0.00260 -0.00048
Se12 0.00191 -0.00190 -0.00128
Sr1 -0.00680 -0.00282 -0.00229
Sr2 0.00065 0.00054 -0.00001
Sr3 0.01223 -0.00591 0.00227
Sr4 0.00281 0.00024 -0.00045
Cd1 0.00096 0.00412 0.00157
Cd2 -0.00045 0.00326 -0.00056
Cd3 -0.00281 0.00003 -0.00094
Cd4 0.00100 0.00125 0.00006
Eu1 -0.00727 0.00437 0.00045
Eu2 0.00242 -0.00108 0.00095
Eu3 0.00194 -0.00237 0.00084
Eu4 -0.00174 -0.00277 -0.00220

O16 moved by 0.00628 0.01362 0.00002; energy -168580.142440
O1 0.00391 0.00230 -0.00337
O2 0.00012 0.00260 -0.00098
O3 0.00053 0.00360 0.00105
O4 0.00006 0.00032 -0.00008
O5 0.00146 -0.00065 -0.00055
O6 0.00109 -0.00153 0.00106
O7 0.00718 0.00949 -0.03300
O8 0.00027 0.00528 0.00152
O9 0.00247 0.00421 0.00246
O10 0.00120 0.00370 -0.00109
O11 0.00110 -0.00126 -0.00221
O12 0.00206 -0.00014 0.00075
O13 0.00131 0.00161 -0.00114
O14 0.00120 -0.00102 -0.00145
O15 0.00009 -0.00220 0.00001
O16 -0.02936 -0.10048 0.09718
O17 -0.00358 0.00530 0.00202
O18 -0.00014 -0.00067 0.00099
O19 -0.00060 0.00018 -0.00043
O20 -0.00100 0.00158 0.00112
O21 -0.00109 0.00140 -0.00026
O22 -0.01129 -0.00183 -0.00801
O23 0.00181 -0.00342 -0.00295
O24 0.00234 -0.00048 -0.00046
O25 0.00035 -0.00048 0.00074
O26 -0.00147 -0.00117 -0.00563
O27 0.00004 0.00058 -0.00082
O28 -0.00035 -0.00008 -0.00019
O29 0.00052 -0.00184 -0.00010
O30 -0.00073 0.00045 -0.00019
O31 -0.00339 0.00375 -0.00311
O32 -0.00068 -0.00340 -0.00140
O33 0.00427 -0.00124 0.00107
O34 -0.00055 -0.00016 -0.00038
O35 -0.00267 0.00084 0.00125
O36 -0.00019 0.00103 0.00010
Se1 -0.00439 0.00254 0.00406
Se2 0.00026 -0.00346 -0.00032
Se3 0.00002 -0.00495 0.00061
Se4 -0.00279 0.00582 0.00089
Se5 -0.00100 -0.00155 0.00042
Se6 0.03134 0.06558 -0.06102
Se7 -0.00211 0.00278 0.00171
Se8 -0.00132 -0.00386 -0.00410
Se9 -0.00144 0.00198 -0.00093
Se10 0.00102 -0.00163 0.00074
Se11 -0.00079 0.00154 0.00219
Se12 0.00203 -0.00262 -0.00013
Sr1 0.00235 0.00788 0.00665
Sr2 0.00127 0.00184 0.00044
Sr3 0.00120 0.00392 -0.00190
Sr4 0.00005 0.00135 0.00168
Cd1 -0.00600 -0.00547 -0.00157
Cd2 -0.00057 -0.00117 0.00038
Cd3 0.00367 -0.00513 0.00394
Cd4 0.00028 -0.00023 0.00146
Eu1 0.00234 0.00996 0.00214
Eu2 -0.00072 -0.00046 0.00009
Eu3 0.00050 -0.00046 0.00051
Eu4 -0.00151 -0.00035 -0.00147

O16 moved by -0.00628 -0.01362 -0.00002; energy -168580.142454
O1 -0.00627 -0.00111 0.00346
O2 0.00062 -0.00126 -0.00073
O3 -0.00114 -0.00320 -0.00188
O4 -0.00050 -0.00104 0.00289
O5 0.00103 -0.00230 0.00069
O6 -0.00137 0.00041 0.00037
O7 -0.00660 -0.00882 0.03396
O8 -0.00153 -0.00231 -0.00028
O9 -0.00391 -0.00240 -0.00337
O10 -0.00126 -0.00191 0.00076
O11 -0.00031 -0.00088 0.00137
O12 0.00082 -0.00093 -0.00002
O13 0.00106 -0.00067 -0.00214
O14 0.00100 -0.00068 0.00061
O15 -0.00103 0.00010 -0.00041
O16 0.02968 0.09836 -0.09901
O17 0.00307 -0.00434 -0.00183
O18 -0.00006 0.00021 -0.00142
O19 -0.00068 0.00081 0.00040
O20 0.00137 0.00048 -0.00061
O21 0.00065 0.00033 0.00176
O22 0.00747 0.00264 0.00810
O23 -0.00281 0.00223 0.00281
O24 -0.00460 0.00040 -0.00155
O25 0.00048 0.00122 0.00015
O26 -0.00062 0.00026 0.00401
O27 0.00157 -0.00026 0.00073
O28 -0.00016 -0.00127 0.00086
O29 0.00167 0.00063 0.00018
O30 -0.00133 -0.00139 0.00057
O31 0.00178 -0.00415 0.00290
O32 0.00285 0.00373 0.00187
O33 -0.00220 0.00224 -0.00074
O34 -0.00040 -0.00007 0.00058
O35 0.00054 -0.00322 -0.00344
O36 -0.00048 0.00021 -0.00103
Se1 0.00859 -0.00267 -0.00149
Se2 0.00113 0.00304 -0.00298
Se3 -0.00010 0.00341 0.00097
Se4 0.00039 -0.00546 -0.00386
Se5 -0.00203 0.00290 0.00307
Se6 -0.03069 -0.06440 0.06403
Se7 0.00062 -0.00061 -0.00136
Se8 0.00396 0.00219 0.00616
Se9 -0.00164 -0.00054 -0.00132
Se10 0.00137 -0.00094 -0.00162
Se11 -0.00060 0.00355 -0.00193
Se12 0.00138 -0.00084 -0.00173
Sr1 -0.00345 -0.01075 -0.00625
Sr2 0.00023 -0.00225 -0.00186
Sr3 0.00098 -0.00423 0.00199
Sr4 0.00132 0.00011 -0.00060
Cd1 0.00478 0.00625 0.00297
Cd2 0.00145 0.00400 -0.00023
Cd3 -0.00205 0.00407 -0.00397
Cd4 0.00128 0.00198 -0.00055
Eu1 -0.00293 -0.00826 -0.00105
Eu2 -0.00004 -0.00008 0.00197
Eu3 0.00016 -0.00088 -0.00035
Eu4 -0.00255 -0.00162 -0.00051

O16 moved by 0.00226 0.00081 0.01481; energy -168580.140326
O1 -0.00554 -0.00181 0.00335
O2 0.00183 -0.00140 -0.00693
O3 0.00120 0.00195 -0.00480
O4 -0.00052 -0.00061 0.00356
O5 0.00033 -0.00398 0.00193
O6 0.00353 0.00338 -0.00661
O7 -0.01706 -0.03508 -0.01676
O8 -0.00105 -0.00050 0.00116
O9 -0.00325 -0.00016 -0.00471
O10 -0.00060 -0.00065 -0.00016
O11 -0.00071 -0.00036 0.00434
O12 0.00653 -0.00049 0.00769
O13 0.00131 -0.00010 -0.00365
O14 0.00037 -0.00146 0.00361
O15 -0.00073 -0.00012 -0.00152
O16 0.04008 0.08465 -0.40524
O17 -0.00149 0.00683 -0.00378
O18 0.00338 0.00403 -0.00019
O19 -0.00039 0.00105 0.00188
O20 -0.00235 0.00439 0.00736
O21 0.00414 -0.00106 0.00740
O22 0.02583 -0.02185 0.01439
O23 -0.00780 -0.00338 0.00310
O24 -0.00456 0.00100 -0.00610
O25 -0.00180 -0.00075 0.00848
O26 -0.00135 -0.00592 0.01202
O27 0.00354 -0.00128 0.00354
O28 -0.00026 -0.00169 0.00197
O29 -0.00605 -0.00087 0.00158
O30 -0.00199 -0.00093 0.00290
O31 -0.00052 -0.00222 0.00110
O32 0.00556 -0.00141 -0.00110
O33 0.00697 -0.00108 0.00324
O34 -0.00038 -0.00022 0.00261
O35 -0.00033 -0.00216 -0.00406
O36 -0.00031 0.00077 -0.00049
Se1 0.01211 0.00471 0.00403
Se2 0.00124 0.00136 -0.00295
Se3 -0.00195 -0.00428 0.00722
Se4 -0.01198 -0.00090 0.00466
Se5 -0.00267 0.00237 0.00369
Se6 -0.04988 -0.04308 0.37427
Se7 0.00406 0.00427 -0.00217
Se8 -0.00019 -0.00236 0.00652
Se9 -0.00084 0.00339 -0.01108
Se10 0.00121 -0.00073 -0.00376
Se11 -0.00045 0.00665 -0.00873
Se12 0.00025 -0.00369 -0.00766
Sr1 0.00037 0.00015 0.00786
Sr2 -0.00441 -0.00378 -0.00981
Sr3 0.00008 -0.00247 0.01000
Sr4 0.00120 -0.00050 -0.00435
Cd1 0.00574 0.00347 0.00946
Cd2 0.00058 0.00294 -0.00141
Cd3 -0.00013 0.01088 -0.00668
Cd4 0.00134 0.00250 -0.00300
Eu1 -0.00084 0.00944 0.00596
Eu2 -0.00004 -0.00066 0.00555
Eu3 0.00005 0.00133 -0.00211
Eu4 -0.00047 -0.00753 -0.00659

O16 moved by -0.00226 -0.00081 -0.01481; energy -168580.140458
O1 0.00309 0.00297 -0.00318
O2 -0.00108 0.00271 0.00518
O3 -0.00178 -0.00154 0.00398
O4 0.00007 -0.00013 -0.00068
O5 0.00216 0.00105 -0.00178
O6 -0.00385 -0.00447 0.00806
O7 0.01760 0.03570 0.01624
O8 -0.00021 0.00341 0.00004
O9 0.00171 0.00184 0.00371
O10 0.00050 0.00236 -0.00012
O11 0.00148 -0.00182 -0.00520
O12 -0.00371 -0.00062 -0.00696
O13 0.00106 0.00102 0.00035
O14 0.00184 -0.00025 -0.00444
O15 -0.00020 -0.00196 0.00109
O16 -0.03464 -0.07416 0.37800
O17 0.00093 -0.00578 0.00404
O18 -0.00358 -0.00447 -0.00034
O19 -0.00088 -0.00004 -0.00191
O20 0.00280 -0.00235 -0.00691
O21 -0.00454 0.00276 -0.00585
O22 -0.02909 0.02198 -0.01377
O23 0.00686 0.00229 -0.00322
O24 0.00224 -0.00108 0.00413
O25 0.00261 0.00149 -0.00745
O26 -0.00076 0.00511 -0.01366
O27 -0.00193 0.00161 -0.00362
O28 -0.00026 0.00032 -0.00130
O29 0.00812 -0.00032 -0.00151
O30 -0.00008 -0.00007 -0.00249
O31 -0.00102 0.00170 -0.00119
O32 -0.00334 0.00181 0.00163
O33 -0.00494 0.00212 -0.00290
O34 -0.00057 -0.00001 -0.00239
O35 -0.00174 -0.00031 0.00177
O36 -0.00036 0.00047 -0.00047
Se1 -0.00786 -0.00496 -0.00160
Se2 0.00017 -0.00167 -0.00042
Se3 0.00185 0.00271 -0.00562
Se4 0.00959 0.00112 -0.00774
Se5 -0.00037 -0.00095 -0.00012
Se6 0.04459 0.03444 -0.34356
Se7 -0.00550 -0.00205 0.00253
Se8 0.00293 0.00076 -0.00431
Se9 -0.00218 -0.00190 0.00878
Se10 0.00118 -0.00184 0.00287
Se11 -0.00095 -0.00156 0.00894
Se12 0.00314 0.00028 0.00578
Sr1 -0.00146 -0.00401 -0.00883
Sr2 0.00582 0.00326 0.00832
Sr3 0.00216 0.00206 -0.00983
Sr4 0.00016 0.00195 0.00539
Cd1 -0.00691 -0.00263 -0.00800
Cd2 0.00033 -0.00005 0.00150
Cd3 0.00183 -0.01178 0.00664
Cd4 0.00022 -0.00073 0.00391
Eu1 0.00046 -0.00861 -0.00488
Eu2 -0.00072 0.00011 -0.00343
Eu3 0.00060 -0.00267 0.00222
Eu4 -0.00359 0.00541 0.00461

O17 moved by 0.01500 -0.00004 0.00001; energy -168580.141521
O1 0.00019 0.00504 -0.00094
O2 -0.00257 0.01009 -0.01814
O3 0.04579 0.02703 0.00943
O4 0.00078 -0.00181 -0.00400
O5 0.00168 -0.00188 -0.00002
O6 0.00458 -0.00012 -0.00015
O7 0.00068 -0.00290 -0.00213
O8 0.00038 0.00164 -0.00010
O9 0.00068 0.00228 -0.00128
O10 0.01220 -0.00477 0.00040
O11 0.00110 -0.00086 -0.00037
O12 0.00369 -0.00137 0.00257
O13 0.00444 -0.00225 0.00312
O14 0.00137 -0.00094 -0.00020
O15 0.00259 -0.00020 0.00357
O16 -0.00043 -0.00380 -0.00118
O17 -0.22540 -0.18540 -0.01214
O18 0.00090 0.00037 -0.00109
O19 -0.00057 0.00136 -0.00016
O20 -0.00144 0.00105 -0.00009
O21 -0.00074 0.00066 0.00106
O22 -0.00649 0.00052 0.00142
O23 -0.00194 0.00641 -0.00181
O24 -0.00107 0.00471 -0.00194
O25 0.00041 -0.00009 0.00094
O26 -0.00072 -0.00294 -0.00049
O27 0.00122 -0.00064 -0.00004
O28 -0.00077 0.00004 -0.00137
O29 0.00190 0.00063 -0.00009
O30 -0.00360 -0.00046 0.00255
O31 0.00520 -0.00613 -0.00396
O32 0.00106 0.00061 0.00047
O33 0.00204 0.00090 -0.00007
O34 -0.00092 0.00041 -0.00034
O35 -0.00168 -0.00317 -0.00101
O36 0.00047 -0.00022 0.00122
Se1 0.00124 -0.00571 0.00235
Se2 -0.00828 0.00437 0.00426
Se3 0.13939 0.14410 -0.00248
Se4 -0.00360 -0.00057 -0.00058
Se5 0.00020 0.00510 -0.00394
Se6 0.00331 0.00273 0.00292
Se7 -0.00401 0.00120 -0.00057
Se8 0.00003 -0.00193 0.00238
Se9 -0.00303 0.00102 -0.00256
Se10 0.00110 -0.00231 0.00048
Se11 -0.00113 0.00344 -0.00038
Se12 0.00329 -0.00026 -0.00136
Sr1 0.01891 -0.00896 0.01145
Sr2 0.00157 -0.00070 -0.00137
Sr3 0.01920 0.01364 0.00936
Sr4 0.00045 -0.00096 0.00239
Cd1 -0.01036 0.00245 0.00517
Cd2 -0.00360 -0.00153 -0.00628
Cd3 0.00148 0.00149 0.00359
Cd4 -0.00056 0.00172 0.00172
Eu1 -0.00180 0.00285 -0.00056
Eu2 0.00084 -0.00456 0.00161
Eu3 0.00267 -0.00006 0.00005
Eu4 -0.00239 -0.00035 -0.00126

O17 moved by -0.01500 0.00004 -0.00001; energy -168580.141508
O1 -0.00258 -0.00385 0.00110
O2 0.00344 -0.00882 0.01623
O3 -0.04808 -0.02772 -0.01054
O4 -0.00124 0.00105 0.00673
O5 0.00081 -0.00109 0.00016
O6 -0.00482 -0.00096 0.00154
O7 0.00016 0.00391 0.00209
O8 -0.00162 0.00132 0.00131
O9 -0.00214 -0.00055 0.00035
O10 -0.01220 0.00642 -0.00073
O11 -0.00031 -0.00130 -0.00048
O12 -0.00080 0.00030 -0.00183
O13 -0.00201 0.00313 -0.00632
O14 0.00083 -0.00077 -0.00061
O15 -0.00349 -0.00188 -0.00392
O16 0.00069 0.00302 0.00076
O17 0.22913 0.19535 0.01172
O18 -0.00106 -0.00080 0.00062
O19 -0.00071 -0.00034 0.00014
O20 0.00180 0.00101 0.00062
O21 0.00032 0.00105 0.00050
O22 0.00283 -0.00004 -0.00134
O23 0.00088 -0.00748 0.00168
O24 -0.00123 -0.00469 -0.00010
O25 0.00041 0.00082 0.00001
O26 -0.00137 0.00201 -0.00103
O27 0.00041 0.00094 -0.00003
O28 0.00024 -0.00139 0.00203
O29 0.00022 -0.00183 0.00018
O30 0.00154 -0.00049 -0.00208
O31 -0.00676 0.00553 0.00373
O32 0.00109 -0.00022 -0.00002
O33 0.00004 0.00011 0.00040
O34 -0.00003 -0.00064 0.00055
O35 -0.00044 0.00075 -0.00123
O36 -0.00113 0.00146 -0.00213
Se1 0.00303 0.00548 0.00021
Se2 0.00975 -0.00461 -0.00752
Se3 -0.14302 -0.15499 0.00508
Se4 0.00119 0.00088 -0.00234
Se5 -0.00319 -0.00367 0.00738
Se6 -0.00310 -0.00188 -0.00089
Se7 0.00252 0.00102 0.00090
Se8 0.00261 0.00027 -0.00024
Se9 -0.00003 0.00045 0.00028
Se10 0.00128 -0.00028 -0.00136
Se11 -0.00026 0.00168 0.00060
Se12 0.00015 -0.00318 -0.00059
Sr1 -0.02039 0.00660 -0.01146
Sr2 -0.00010 0.00024 -0.00012
Sr3 -0.01630 -0.01294 -0.00856
Sr4 0.00094 0.00239 -0.00132
Cd1 0.00913 -0.00164 -0.00380
Cd2 0.00443 0.00440 0.00646
Cd3 0.00016 -0.00243 -0.00356
Cd4 0.00211 0.00006 -0.00080
Eu1 0.00145 -0.00205 0.00180
Eu2 -0.00157 0.00392 0.00050
Eu3 -0.00196 -0.00132 0.00006
Eu4 -0.00167 -0.00169 -0.00076

O17 moved by 0.00628 0.01362 0.00002; energy -168580.139698
O1 0.00545 0.01003 -0.00084
O2 0.00524 0.00707 -0.04340
O3 0.04182 -0.01344 0.00791
O4 0.00033 -0.00266 -0.00126
O5 0.00204 -0.00068 -0.00023
O6 0.00540 -0.00048 -0.00047
O7 -0.00194 -0.00711 -0.00087
O8 0.00131 0.00152 -0.00071
O9 0.00130 0.00265 -0.00105
O10 0.00977 -0.00425 0.00047
O11 0.00079 -0.00187 -0.00111
O12 0.00022 -0.00328 0.00044
O13 0.00254 -0.00363 0.00232
O14 0.00159 -0.00145 -0.00001
O15 0.00418 0.00053 0.00519
O16 -0.00664 0.00600 0.00575
O17 -0.25869 -0.39091 0.01312
O18 0.00259 0.00177 -0.00196
O19 0.00018 0.00268 -0.00047
O20 0.00026 -0.00213 -0.00411
O21 -0.00120 -0.00032 0.00058
O22 -0.00625 0.00047 0.00707
O23 0.00132 0.01695 -0.00231
O24 0.00159 0.00818 -0.00079
O25 0.00006 0.00026 0.00094
O26 -0.00135 0.00205 -0.00265
O27 -0.00031 0.00046 -0.00016
O28 -0.00072 0.00087 -0.00382
O29 0.00147 0.00158 -0.00028
O30 -0.00399 -0.00282 0.00484
O31 -0.00345 -0.00324 0.00042
O32 -0.00056 0.00381 0.00116
O33 0.00155 0.00189 -0.00027
O34 -0.00081 0.00096 -0.00033
O35 -0.00274 -0.00259 -0.00159
O36 -0.00056 0.00014 -0.00004
Se1 -0.00322 -0.01525 0.00105
Se2 -0.00440 0.01081 0.00207
Se3 0.18787 0.35374 -0.00104
Se4 -0.00182 -0.00265 -0.00109
Se5 0.00205 0.00503 -0.00164
Se6 0.00801 0.00320 -0.00590
Se7 -0.00471 0.00148 -0.00096
Se8 -0.00308 -0.00332 0.00376
Se9 -0.00171 0.00113 -0.00080
Se10 0.00025 -0.00329 0.00202
Se11 -0.00080 0.00070 0.00276
Se12 0.00439 0.00406 -0.00052
Sr1 0.00670 0.00558 0.00173
Sr2 0.00087 -0.00175 -0.00152
Sr3 0.01816 0.01774 0.00894
Sr4 -0.00100 -0.00122 0.00352
Cd1 -0.00985 0.00414 0.00604
Cd2 -0.00412 -0.00044 -0.00747
Cd3 0.00049 0.00658 0.00710
Cd4 -0.00011 0.00210 0.00187
Eu1 0.00027 -0.00130 -0.00008
Eu2 0.00208 -0.01074 0.00414
Eu3 0.00383 -0.00358 -0.00441
Eu4 -0.00198 -0.00174 -0.00104

O17 moved by -0.00628 -0.01362 -0.00002; energy -168580.139499
O1 -0.00791 -0.00885 0.00093
O2 -0.00462 -0.00587 0.04240
O3 -0.04314 0.01417 -0.00884
O4 -0.00081 0.00192 0.00413
O5 0.00043 -0.00228 0.00038
O6 -0.00562 -0.00063 0.00184
O7 0.00279 0.00813 0.00079
O8 -0.00259 0.00143 0.00195
O9 -0.00281 -0.00089 0.00009
O10 -0.00991 0.00598 -0.00080
O11 0.00000 -0.00028 0.00028
O12 0.00267 0.00219 0.00031
O13 -0.00022 0.00452 -0.00565
O14 0.00061 -0.00028 -0.00077
O15 -0.00505 -0.00263 -0.00550
O16 0.00680 -0.00676 -0.00617
O17 0.27995 0.42354 -0.01788
O18 -0.00279 -0.00221 0.00151
O19 -0.00147 -0.00168 0.00045
O20 0.00010 0.00419 0.00469
O21 0.00082 0.00202 0.00101
O22 0.00260 0.00001 -0.00695
O23 -0.00236 -0.01794 0.00209
O24 -0.00394 -0.00824 -0.00126
O25 0.00075 0.00047 0.00003
O26 -0.00074 -0.00301 0.00114
O27 0.00195 -0.00014 0.00010
O28 0.00021 -0.00224 0.00455
O29 0.00067 -0.00281 0.00038
O30 0.00195 0.00191 -0.00432
O31 0.00168 0.00283 -0.00051
O32 0.00275 -0.00344 -0.00073
O33 0.00053 -0.00089 0.00059
O34 -0.00013 -0.00119 0.00055
O35 0.00065 0.00021 -0.00065
O36 -0.00012 0.00111 -0.00090
Se1 0.00756 0.01507 0.00155
Se2 0.00603 -0.01103 -0.00544
Se3 -0.21055 -0.38900 0.00593
Se4 -0.00058 0.00297 -0.00180
Se5 -0.00507 -0.00369 0.00521
Se6 -0.00779 -0.00231 0.00794
Se7 0.00320 0.00078 0.00126
Se8 0.00582 0.00168 -0.00165
Se9 -0.00135 0.00034 -0.00151
Se10 0.00215 0.00072 -0.00294
Se11 -0.00058 0.00442 -0.00258
Se12 -0.00097 -0.00750 -0.00151
Sr1 -0.00801 -0.00833 -0.00125
Sr2 0.00060 0.00130 0.00000
Sr3 -0.01428 -0.01657 -0.00765
Sr4 0.00239 0.00272 -0.00245
Cd1 0.00869 -0.00332 -0.00465
Cd2 0.00501 0.00327 0.00765
Cd3 0.00115 -0.00761 -0.00718
Cd4 0.00168 -0.00033 -0.00100
Eu1 -0.00057 0.00203 0.00136
Eu2 -0.00289 0.01022 -0.00211
Eu3 -0.00325 0.00214 0.00458
Eu4 -0.00209 -0.00031 -0.00098

O17 moved by 0.00226 0.00081 0.01481; energy -168580.142569
O1 0.00046 0.00243 -0.00026
O2 -0.01556 -0.03503 -0.00724
O3 0.01391 0.00572 -0.00876
O4 -0.00044 -0.00067 0.00153
O5 0.00120 -0.00169 0.00069
O6 0.00282 -0.00013 -0.00137
O7 -0.00172 -0.00065 0.00032
O8 -0.00066 0.00186 0.00117
O9 -0.00113 0.00144 -0.00171
O10 0.00019 0.00099 -0.00063
O11 0.00054 -0.00044 0.00099
O12 0.00402 -0.00066 0.00272
O13 0.00412 -0.00110 -0.00009
O14 0.00080 -0.00116 0.00176
O15 0.00132 -0.00097 0.00220
O16 -0.00132 0.00211 -0.00388
O17 -0.05715 -0.02715 -0.07740
O18 -0.00086 -0.00007 0.00053
O19 -0.00066 0.00054 0.00078
O20 -0.00044 0.00113 0.00446
O21 0.00150 0.00029 0.00436
O22 -0.00574 0.00570 0.00693
O23 -0.00225 -0.00216 -0.00261
O24 -0.00249 0.00314 -0.00420
O25 0.00004 -0.00020 0.00188
O26 -0.00093 -0.00318 0.00018
O27 0.00119 -0.00009 0.00106
O28 -0.00063 -0.00060 0.00222
O29 0.00131 -0.00058 0.00088
O30 -0.00086 0.00189 0.00513
O31 -0.00400 0.00136 -0.00103
O32 0.00107 0.00069 -0.00084
O33 0.00083 0.00084 -0.00068
O34 -0.00016 -0.00002 0.00106
O35 -0.00048 -0.00264 -0.00135
O36 0.00122 -0.00005 0.00176
Se1 0.00240 -0.00134 0.00562
Se2 0.00225 0.00139 -0.00020
Se3 0.02964 0.04316 0.05899
Se4 -0.00202 -0.00059 0.00075
Se5 -0.00344 0.00384 -0.00243
Se6 0.00554 -0.00316 0.00148
Se7 -0.00202 0.00198 -0.00197
Se8 0.00333 -0.00147 0.00098
Se9 -0.00228 0.00127 -0.00400
Se10 0.00107 -0.00114 -0.00244
Se11 -0.00075 0.00328 -0.00199
Se12 0.00253 -0.00195 -0.00834
Sr1 0.01201 -0.00875 0.01674
Sr2 0.00040 -0.00001 -0.00398
Sr3 0.01460 0.01099 0.01225
Sr4 0.00181 0.00159 -0.00042
Cd1 -0.00252 0.00146 0.00447
Cd2 -0.00125 0.00043 -0.00133
Cd3 0.00152 0.00023 -0.00464
Cd4 0.00048 0.00084 -0.00142
Eu1 -0.00012 -0.00002 0.00319
Eu2 -0.00119 0.00090 0.00200
Eu3 0.00096 -0.00304 -0.00116
Eu4 -0.00203 -0.00079 -0.00271

O17 moved by -0.00226 -0.00081 -0.01481; energy -168580.142569
O1 -0.00286 -0.00119 0.00043
O2 0.01597 0.03596 0.00563
O3 -0.01435 -0.00539 0.00820
O4 0.00000 -0.00006 0.00133
O5 0.00129 -0.00125 -0.00054
O6 -0.00309 -0.00098 0.00278
O7 0.00252 0.00160 -0.00039
O8 -0.00058 0.00109 0.00004
O9 -0.00035 0.00032 0.00073
O10 -0.00020 0.00074 0.00032
O11 0.00024 -0.00171 -0.00183
O12 -0.00115 -0.00045 -0.00196
O13 -0.00169 0.00201 -0.00319
O14 0.00141 -0.00055 -0.00258
O15 -0.00222 -0.00111 -0.00260
O16 0.00156 -0.00288 0.00345
O17 0.05543 0.02476 0.07746
O18 0.00071 -0.00034 -0.00102
O19 -0.00061 0.00048 -0.00081
O20 0.00082 0.00095 -0.00399
O21 -0.00192 0.00143 -0.00283
O22 0.00201 -0.00505 -0.00666
O23 0.00122 0.00110 0.00249
O24 0.00018 -0.00315 0.00216
O25 0.00077 0.00092 -0.00091
O26 -0.00116 0.00231 -0.00172
O27 0.00044 0.00040 -0.00112
O28 0.00010 -0.00076 -0.00158
O29 0.00081 -0.00063 -0.00079
O30 -0.00127 -0.00293 -0.00484
O31 0.00245 -0.00186 0.00090
O32 0.00109 -0.00031 0.00128
O33 0.00124 0.00016 0.00102
O34 -0.00079 -0.00021 -0.00084
O35 -0.00163 0.00021 -0.00090
O36 -0.00187 0.00128 -0.00269
Se1 0.00185 0.00105 -0.00305
Se2 -0.00090 -0.00170 -0.00314
Se3 -0.02825 -0.04223 -0.05720
Se4 -0.00037 0.00092 -0.00369
Se5 0.00039 -0.00242 0.00593
Se6 -0.00522 0.00398 0.00056
Se7 0.00054 0.00024 0.00232
Se8 -0.00066 -0.00020 0.00120
Se9 -0.00077 0.00021 0.00170
Se10 0.00131 -0.00144 0.00156
Se11 -0.00066 0.00181 0.00222
Se12 0.00085 -0.00151 0.00652
Sr1 -0.01383 0.00655 -0.01666
Sr2 0.00105 -0.00048 0.00250
Sr3 -0.01195 -0.01080 -0.01207
Sr4 -0.00045 -0.00015 0.00147
Cd1 0.00125 -0.00061 -0.00298
Cd2 0.00212 0.00242 0.00135
Cd3 0.00016 -0.00114 0.00462
Cd4 0.00107 0.00094 0.00232
Eu1 -0.00023 0.00077 -0.00193
Eu2 0.00047 -0.00152 0.00010
Eu3 -0.00027 0.00169 0.00126
Eu4 -0.00203 -0.00126 0.00070

O18 moved by 0.01500 -0.00004 0.00001; energy -168580.141391
O1 -0.00074 0.00110 -0.00122
O2 0.00548 0.00493 -0.00754
O3 -0.00121 0.00159 -0.00144
O4 -0.00013 -0.00027 0.00059
O5 -0.00024 -0.00407 0.00076
O6 0.00019 -0.00059 0.00068
O7 0.00263 0.01027 0.00170
O8 -0.01335 0.02583 0.01740
O9 -0.03798 0.00018 -0.00684
O10 -0.00101 0.00136 -0.00126
O11 0.00131 0.00410 0.00242
O12 0.00095 0.00119 -0.00134
O13 -0.00150 -0.00013 0.00087
O14 0.00128 -0.00035 -0.00104
O15 0.00189 -0.00263 0.00051
O16 -0.00141 0.00030 0.00349
O17 0.00070 0.00300 -0.00099
O18 -0.24432 -0.13713 0.12300
O19 0.00277 0.00111 0.00312
O20 0.00036 0.00057 0.00074
O21 -0.00004 -0.00020 0.00078
O22 -0.00460 0.00259 0.00064
O23 -0.00098 -0.00195 -0.00109
O24 -0.00226 -0.00218 -0.00546
O25 0.00390 0.00844 -0.00577
O26 -0.00129 -0.00039 -0.00292
O27 -0.00171 -0.00122 -0.00489
O28 0.00387 -0.00108 0.00462
O29 0.00580 0.00349 0.00230
O30 -0.00070 -0.00044 -0.00030
O31 -0.00077 -0.00061 -0.00043
O32 0.00163 -0.00051 -0.00051
O33 0.00128 0.00048 -0.00039
O34 0.00875 -0.00299 -0.00378
O35 0.00291 -0.00473 0.00234
O36 0.00158 -0.00638 0.00051
Se1 0.00425 0.00054 0.00516
Se2 0.00146 -0.00031 -0.00101
Se3 -0.00002 -0.00352 0.00680
Se4 -0.00171 0.00049 -0.00085
Se5 -0.00329 0.00527 -0.00267
Se6 0.00350 -0.00686 -0.00456
Se7 -0.00405 -0.00100 0.00012
Se8 0.24349 0.12735 -0.12397
Se9 -0.00448 -0.00586 0.00098
Se10 -0.00500 -0.00075 -0.00567
Se11 0.00474 0.00378 0.00437
Se12 0.00093 -0.00107 -0.00071
Sr1 0.00037 -0.00257 0.00051
Sr2 0.01553 -0.01390 0.00673
Sr3 0.00127 0.00086 -0.00078
Sr4 -0.00056 0.00070 0.00116
Cd1 0.00005 -0.00525 0.00206
Cd2 0.00091 0.00080 0.00120
Cd3 -0.00432 -0.00684 -0.00096
Cd4 0.00590 0.00126 -0.00348
Eu1 0.00192 0.00323 -0.00175
Eu2 -0.00987 0.00331 0.00122
Eu3 -0.00079 -0.00001 0.00204
Eu4 0.01668 -0.00231 -0.00517

O18 moved by -0.01500 0.00004 -0.00001; energy -168580.141415
O1 -0.00172 0.00006 0.00140
O2 -0.00469 -0.00355 0.00577
O3 0.00057 -0.00116 0.00061
O4 -0.00032 -0.00047 0.00226
O5 0.00274 0.00110 -0.00061
O6 -0.00048 -0.00052 0.00073
O7 -0.00183 -0.00939 -0.00176
O8 0.01178 -0.02295 -0.01600
O9 0.03595 0.00125 0.00601
O10 0.00096 0.00038 0.00096
O11 -0.00053 -0.00631 -0.00328
O12 0.00194 -0.00231 0.00213
O13 0.00391 0.00107 -0.00420
O14 0.00091 -0.00136 0.00024
O15 -0.00289 0.00056 -0.00091
O16 0.00168 -0.00103 -0.00394
O17 -0.00126 -0.00201 0.00118
O18 0.23994 0.12734 -0.11706
O19 -0.00408 -0.00015 -0.00315
O20 0.00002 0.00153 -0.00025
O21 -0.00037 0.00194 0.00076
O22 0.00104 -0.00199 -0.00049
O23 -0.00006 0.00082 0.00099
O24 -0.00008 0.00211 0.00345
O25 -0.00311 -0.00784 0.00683
O26 -0.00077 -0.00053 0.00136
O27 0.00340 0.00154 0.00488
O28 -0.00444 -0.00027 -0.00396
O29 -0.00373 -0.00479 -0.00224
O30 -0.00137 -0.00050 0.00069
O31 -0.00079 0.00015 0.00028
O32 0.00053 0.00087 0.00093
O33 0.00079 0.00052 0.00074
O34 -0.00984 0.00281 0.00408
O35 -0.00508 0.00241 -0.00463
O36 -0.00225 0.00772 -0.00144
Se1 0.00004 -0.00075 -0.00264
Se2 -0.00009 -0.00004 -0.00233
Se3 -0.00002 0.00194 -0.00516
Se4 -0.00068 -0.00014 -0.00209
Se5 0.00025 -0.00399 0.00622
Se6 -0.00340 0.00773 0.00659
Se7 0.00266 0.00325 0.00023
Se8 -0.23328 -0.11889 0.11803
Se9 0.00145 0.00739 -0.00329
Se10 0.00748 -0.00182 0.00482
Se11 -0.00623 0.00139 -0.00414
Se12 0.00248 -0.00242 -0.00118
Sr1 -0.00156 -0.00040 0.00009
Sr2 -0.01411 0.01290 -0.00791
Sr3 0.00086 -0.00122 0.00092
Sr4 0.00196 0.00077 -0.00013
Cd1 -0.00126 0.00615 -0.00063
Cd2 -0.00001 0.00207 -0.00109
Cd3 0.00601 0.00588 0.00089
Cd4 -0.00438 0.00055 0.00440
Eu1 -0.00232 -0.00248 0.00303
Eu2 0.00915 -0.00382 0.00087
Eu3 0.00145 -0.00135 -0.00191
Eu4 -0.02294 0.00028 0.00407

O18 moved by 0.00628 0.01362 0.00002; energy -168580.140713
O1 -0.00065 0.00075 -0.00089
O2 0.00411 0.00330 -0.00598
O3 0.00045 0.00190 -0.00209
O4 -0.00041 0.00033 -0.00011
O5 0.00046 -0.00460 0.00097
O6 0.00010 -0.00017 0.00076
O7 0.00530 0.01468 0.00195
O8 0.02061 0.04307 0.00478
O9 -0.01713 0.01160 -0.02744
O10 -0.00190 0.00208 -0.00244
O11 0.00150 0.00655 0.00403
O12 0.00128 0.00167 -0.00161
O13 -0.00138 0.00157 -0.00064
O14 0.00037 0.00087 -0.00132
O15 -0.00301 -0.00070 0.00169
O16 -0.00097 -0.00031 0.00530
O17 0.00067 0.00328 -0.00041
O18 -0.23055 -0.26501 0.17231
O19 -0.00162 -0.00283 0.00038
O20 -0.00097 0.00346 -0.00275
O21 0.00003 0.00469 -0.00019
O22 0.00054 0.00819 0.00334
O23 -0.00062 -0.00254 -0.00114
O24 -0.00170 -0.00258 -0.00391
O25 0.00945 0.00919 -0.00845
O26 -0.00087 -0.00136 -0.00281
O27 -0.00066 -0.00209 -0.00106
O28 0.00315 -0.00236 0.00501
O29 0.00383 0.00115 0.00104
O30 -0.00021 0.00050 -0.00147
O31 -0.00117 -0.00035 -0.00064
O32 0.00130 -0.00087 -0.00040
O33 0.00118 0.00036 -0.00048
O34 0.00427 -0.00202 -0.00232
O35 -0.00041 -0.00441 0.00051
O36 -0.00452 0.00002 -0.00018
Se1 0.00267 0.00200 0.00419
Se2 0.00240 -0.00096 -0.00013
Se3 -0.00125 -0.00362 0.00514
Se4 -0.00198 0.00061 -0.00071
Se5 -0.00010 0.00265 0.00111
Se6 -0.00356 -0.00763 -0.00771
Se7 -0.00063 -0.00204 0.00081
Se8 0.21731 0.19171 -0.13368
Se9 -0.00580 -0.00787 0.00134
Se10 -0.00135 0.00205 -0.00557
Se11 0.00109 0.00695 0.00268
Se12 0.00232 -0.00466 0.00067
Sr1 -0.00017 -0.00246 0.00097
Sr2 -0.00050 0.00812 -0.00151
Sr3 0.00288 -0.00127 -0.00251
Sr4 0.00094 0.00075 0.00191
Cd1 -0.00076 -0.00994 0.00339
Cd2 -0.00006 0.00055 0.00176
Cd3 -0.00950 -0.01015 -0.00017
Cd4 0.00588 -0.00340 -0.00730
Eu1 0.00371 0.00530 0.00141
Eu2 -0.00560 0.00340 0.00067
Eu3 0.00013 -0.00029 0.00165
Eu4 0.00205 0.00321 -0.00175

O18 moved by -0.00628 -0.01362 -0.00002; energy -168580.140820
O1 -0.00180 0.00041 0.00105
O2 -0.00335 -0.00199 0.00423
O3 -0.00106 -0.00147 0.00125
O4 -0.00004 -0.00106 0.00295
O5 0.00201 0.00160 -0.00083
O6 -0.00040 -0.00093 0.00064
O7 -0.00454 -0.01381 -0.00206
O8 -0.02082 -0.03886 -0.00388
O9 0.01556 -0.00986 0.02613
O10 0.00182 -0.00033 0.00211
O11 -0.00074 -0.00869 -0.00482
O12 0.00161 -0.00278 0.00241
O13 0.00374 -0.00067 -0.00263
O14 0.00182 -0.00258 0.00050
O15 0.00205 -0.00136 -0.00211
O16 0.00124 -0.00040 -0.00581
O17 -0.00123 -0.00231 0.00060
O18 0.21363 0.25026 -0.15898
O19 0.00026 0.00383 -0.00045
O20 0.00136 -0.00139 0.00328
O21 -0.00043 -0.00297 0.00174
O22 -0.00415 -0.00778 -0.00325
O23 -0.00042 0.00141 0.00102
O24 -0.00061 0.00252 0.00189
O25 -0.00871 -0.00854 0.00954
O26 -0.00120 0.00044 0.00122
O27 0.00231 0.00239 0.00094
O28 -0.00368 0.00096 -0.00432
O29 -0.00172 -0.00234 -0.00094
O30 -0.00186 -0.00147 0.00186
O31 -0.00040 -0.00013 0.00049
O32 0.00086 0.00124 0.00084
O33 0.00089 0.00064 0.00082
O34 -0.00525 0.00178 0.00254
O35 -0.00166 0.00200 -0.00274
O36 0.00388 0.00119 -0.00074
Se1 0.00159 -0.00220 -0.00165
Se2 -0.00100 0.00061 -0.00320
Se3 0.00119 0.00206 -0.00354
Se4 -0.00040 -0.00028 -0.00221
Se5 -0.00297 -0.00124 0.00238
Se6 0.00374 0.00847 0.00980
Se7 -0.00079 0.00426 -0.00046
Se8 -0.19879 -0.17959 0.12230
Se9 0.00273 0.00933 -0.00363
Se10 0.00380 -0.00456 0.00467
Se11 -0.00249 -0.00181 -0.00239
Se12 0.00108 0.00123 -0.00257
Sr1 -0.00101 -0.00051 -0.00036
Sr2 0.00230 -0.00914 0.00030
Sr3 -0.00079 0.00094 0.00266
Sr4 0.00045 0.00069 -0.00087
Cd1 -0.00040 0.01079 -0.00192
Cd2 0.00096 0.00234 -0.00163
Cd3 0.01103 0.00920 0.00010
Cd4 -0.00426 0.00523 0.00817
Eu1 -0.00405 -0.00455 -0.00017
Eu2 0.00488 -0.00395 0.00139
Eu3 0.00052 -0.00105 -0.00149
Eu4 -0.00634 -0.00520 -0.00017

O18 moved by 0.00226 0.00081 0.01481; energy -168580.142417
O1 -0.00215 0.00001 0.00194
O2 -0.00162 -0.00028 0.00080
O3 -0.00208 -0.00039 0.00206
O4 -0.00025 -0.00050 0.00364
O5 0.00240 0.00264 0.00092
O6 -0.00045 -0.00123 0.00137
O7 0.00035 0.00137 -0.00009
O8 0.01350 -0.00019 -0.02055
O9 -0.01058 -0.02423 0.02235
O10 0.00184 -0.00004 0.00267
O11 -0.00021 -0.00353 -0.00211
O12 0.00193 -0.00162 0.00216
O13 0.00350 0.00027 -0.00277
O14 0.00163 -0.00133 -0.00123
O15 0.00038 -0.00110 -0.00207
O16 0.00060 0.00066 0.00051
O17 -0.00095 -0.00054 0.00093
O18 0.07383 0.09199 -0.12397
O19 0.00451 0.00282 0.00167
O20 0.00071 -0.00039 0.00188
O21 -0.00061 -0.00185 0.00094
O22 -0.00339 0.00201 -0.00205
O23 -0.00069 0.00059 0.00156
O24 -0.00112 0.00050 0.00078
O25 -0.00496 -0.00489 0.00413
O26 -0.00239 0.00044 0.00715
O27 -0.00083 0.00211 0.00400
O28 -0.00147 -0.00020 -0.00390
O29 0.00047 -0.00179 -0.00151
O30 -0.00150 -0.00083 0.00158
O31 -0.00030 -0.00012 0.00117
O32 0.00117 0.00069 0.00137
O33 0.00150 0.00026 0.00160
O34 -0.00042 0.00054 0.00111
O35 0.00095 -0.00222 -0.00246
O36 -0.00136 0.00220 -0.00377
Se1 0.00250 -0.00108 -0.00316
Se2 -0.00084 0.00056 -0.00390
Se3 0.00163 -0.00025 -0.00158
Se4 -0.00100 0.00049 -0.00366
Se5 -0.00170 0.00121 0.00541
Se6 0.00169 -0.00039 0.00225
Se7 -0.00138 0.00179 0.00141
Se8 -0.07500 -0.05861 0.10794
Se9 0.00038 0.00463 -0.00298
Se10 -0.00155 -0.00583 0.00242
Se11 -0.00059 -0.00263 -0.00710
Se12 0.00137 -0.00029 -0.00209
Sr1 -0.00109 -0.00028 -0.00268
Sr2 0.00585 -0.00418 0.00735
Sr3 0.00194 -0.00054 0.00006
Sr4 0.00011 0.00137 -0.00103
Cd1 -0.00220 0.00772 -0.00107
Cd2 -0.00023 0.00116 -0.00280
Cd3 0.00213 0.00035 0.00273
Cd4 0.00023 -0.00254 0.00275
Eu1 -0.00513 -0.00080 -0.00593
Eu2 0.00200 -0.00203 0.00179
Eu3 0.00165 -0.00099 -0.00229
Eu4 -0.00275 -0.00068 0.00436

O18 moved by -0.00226 -0.00081 -0.01481; energy -168580.142427
O1 -0.00031 0.00115 -0.00176
O2 0.00233 0.00158 -0.00246
O3 0.00149 0.00081 -0.00289
O4 -0.00020 -0.00023 -0.00080
O5 0.00010 -0.00553 -0.00078
O6 0.00016 0.00012 0.00004
O7 0.00047 -0.00039 0.00006
O8 -0.01489 0.00304 0.02169
O9 0.00960 0.02685 -0.02386
O10 -0.00192 0.00180 -0.00298
O11 0.00099 0.00132 0.00123
O12 0.00095 0.00052 -0.00140
O13 -0.00114 0.00064 -0.00051
O14 0.00057 -0.00039 0.00041
O15 -0.00131 -0.00099 0.00164
O16 -0.00040 -0.00143 -0.00090
O17 0.00038 0.00149 -0.00071
O18 -0.07642 -0.09460 0.12365
O19 -0.00569 -0.00179 -0.00166
O20 -0.00032 0.00245 -0.00137
O21 0.00019 0.00354 0.00061
O22 -0.00025 -0.00148 0.00219
O23 -0.00034 -0.00172 -0.00165
O24 -0.00117 -0.00054 -0.00276
O25 0.00570 0.00556 -0.00311
O26 0.00027 -0.00133 -0.00854
O27 0.00240 -0.00176 -0.00400
O28 0.00093 -0.00114 0.00452
O29 0.00164 0.00058 0.00159
O30 -0.00057 -0.00013 -0.00117
O31 -0.00127 -0.00034 -0.00131
O32 0.00099 -0.00032 -0.00092
O33 0.00057 0.00073 -0.00126
O34 -0.00050 -0.00077 -0.00091
O35 -0.00307 -0.00016 0.00022
O36 0.00073 -0.00098 0.00283
Se1 0.00176 0.00087 0.00568
Se2 0.00224 -0.00093 0.00055
Se3 -0.00169 -0.00128 0.00312
Se4 -0.00137 -0.00015 0.00071
Se5 -0.00136 0.00018 -0.00191
Se6 -0.00144 0.00121 -0.00030
Se7 -0.00009 0.00043 -0.00105
Se8 0.07942 0.05884 -0.10552
Se9 -0.00342 -0.00313 0.00070
Se10 0.00389 0.00319 -0.00328
Se11 -0.00076 0.00764 0.00726
Se12 0.00203 -0.00315 0.00020
Sr1 -0.00010 -0.00266 0.00326
Sr2 -0.00425 0.00343 -0.00880
Sr3 0.00017 0.00022 0.00008
Sr4 0.00126 0.00009 0.00207
Cd1 0.00100 -0.00690 0.00248
Cd2 0.00110 0.00169 0.00291
Cd3 -0.00040 -0.00127 -0.00277
Cd4 0.00131 0.00429 -0.00177
Eu1 0.00480 0.00153 0.00718
Eu2 -0.00268 0.00145 0.00028
Eu3 -0.00096 -0.00035 0.00242
Eu4 -0.00116 -0.00140 -0.00645

O19 moved by 0.01500 -0.00004 0.00001; energy -168580.141636
O1 -0.00328 0.00054 0.00150
O2 -0.00029 0.00108 -0.00254
O3 -0.00100 0.00074 -0.00056
O4 0.00045 -0.00271 0.00143
O5 0.00156 -0.00632 -0.00188
O6 -0.00016 -0.00105 0.00115
O7 0.00117 0.00120 0.00009
O8 -0.00183 -0.00096 0.00081
O9 0.00022 -0.00049 0.00119
O10 0.00073 0.00022 -0.00036
O11 0.00037 -0.00068 -0.00020
O12 0.00188 -0.00033 -0.00001
O13 0.00235 0.00064 -0.00247
O14 0.00046 -0.00246 -0.00071
O15 -0.00468 0.00034 0.00107
O16 0.00039 -0.00045 0.00000
O17 -0.00021 0.00136 0.00002
O18 0.00331 -0.00280 0.00450
O19 -0.21101 -0.18288 -0.03698
O20 -0.00099 0.00750 -0.00118
O21 0.00083 0.00533 0.00074
O22 0.00051 0.00142 0.00274
O23 -0.00191 -0.00032 -0.00029
O24 -0.00193 -0.00015 -0.00079
O25 0.00511 0.00132 -0.00065
O26 0.00028 -0.00162 -0.00815
O27 0.01139 -0.00617 -0.00047
O28 -0.00008 0.01538 -0.01641
O29 0.00170 -0.00427 -0.00281
O30 0.00018 0.00263 -0.00056
O31 0.00025 0.00007 0.00003
O32 0.00211 -0.00012 0.00037
O33 0.00299 -0.00019 0.00208
O34 0.04560 0.02973 0.01713
O35 0.00007 -0.00084 -0.00206
O36 0.00097 0.00082 -0.00011
Se1 0.00346 0.00092 0.00117
Se2 0.00005 0.00046 -0.00211
Se3 0.00024 -0.00201 0.00128
Se4 -0.00267 0.00069 -0.00252
Se5 -0.00353 -0.00030 0.00267
Se6 -0.00236 0.00036 0.00042
Se7 0.00293 0.00351 0.00167
Se8 0.00261 0.00460 -0.00432
Se9 -0.00396 -0.00038 0.00012
Se10 0.12980 0.13307 0.01998
Se11 -0.00433 0.01025 0.00666
Se12 0.00045 -0.00673 -0.00057
Sr1 -0.00074 -0.00333 0.00195
Sr2 0.01328 0.00799 0.00471
Sr3 0.00166 -0.00066 -0.00054
Sr4 0.01636 -0.00402 0.00972
Cd1 -0.00104 0.00127 0.00030
Cd2 0.00239 0.00166 0.00026
Cd3 0.00380 -0.00572 0.00101
Cd4 -0.00053 0.00351 -0.00044
Eu1 -0.00138 0.00109 0.00162
Eu2 0.00147 0.00151 0.00406
Eu3 -0.00402 -0.00331 -0.00522
Eu4 -0.01149 0.00008 0.00248

O19 moved by -0.01500 0.00004 -0.00001; energy -168580.141673
O1 0.00084 0.00062 -0.00141
O2 0.00103 0.00024 0.00083
O3 0.00040 -0.00032 -0.00028
O4 -0.00090 0.00199 0.00141
O5 0.00096 0.00346 0.00208
O6 -0.00014 -0.00005 0.00026
O7 -0.00037 -0.00022 -0.00014
O8 0.00059 0.00394 0.00041
O9 -0.00171 0.00225 -0.00218
O10 -0.00080 0.00153 0.00006
O11 0.00041 -0.00150 -0.00064
O12 0.00099 -0.00077 0.00077
O13 0.00002 0.00028 -0.00082
O14 0.00172 0.00079 -0.00009
O15 0.00377 -0.00239 -0.00145
O16 -0.00017 -0.00029 -0.00042
O17 -0.00035 -0.00039 0.00018
O18 -0.00353 0.00242 -0.00507
O19 0.20615 0.17570 0.03571
O20 0.00139 -0.00548 0.00171
O21 -0.00125 -0.00369 0.00082
O22 -0.00418 -0.00090 -0.00265
O23 0.00089 -0.00080 0.00017
O24 -0.00038 0.00010 -0.00125
O25 -0.00435 -0.00062 0.00163
O26 -0.00237 0.00072 0.00678
O27 -0.00987 0.00662 0.00040
O28 -0.00056 -0.01654 0.01724
O29 0.00041 0.00304 0.00289
O30 -0.00232 -0.00363 0.00096
O31 -0.00182 -0.00052 -0.00017
O32 0.00004 0.00048 0.00008
O33 -0.00094 0.00118 -0.00175
O34 -0.04496 -0.02883 -0.01631
O35 -0.00220 -0.00156 -0.00018
O36 -0.00165 0.00043 -0.00084
Se1 0.00078 -0.00114 0.00142
Se2 0.00134 -0.00083 -0.00123
Se3 -0.00030 0.00047 0.00032
Se4 0.00030 -0.00034 -0.00042
Se5 0.00053 0.00168 0.00085
Se6 0.00264 0.00047 0.00159
Se7 -0.00436 -0.00130 -0.00135
Se8 0.00002 -0.00633 0.00655
Se9 0.00093 0.00190 -0.00243
Se10 -0.12449 -0.12756 -0.02037
Se11 0.00279 -0.00527 -0.00649
Se12 0.00299 0.00331 -0.00136
Sr1 -0.00046 0.00039 -0.00137
Sr2 -0.01244 -0.00931 -0.00666
Sr3 0.00045 0.00033 0.00069
Sr4 -0.01480 0.00503 -0.00822
Cd1 -0.00015 -0.00045 0.00113
Cd2 -0.00154 0.00123 -0.00010
Cd3 -0.00217 0.00482 -0.00110
Cd4 0.00209 -0.00177 0.00136
Eu1 0.00104 -0.00034 -0.00038
Eu2 -0.00219 -0.00208 -0.00205
Eu3 0.00472 0.00195 0.00533
Eu4 0.00748 -0.00213 -0.00445

O19 moved by 0.00628 0.01362 0.00002; energy -168580.139692
O1 -0.00419 -0.00211 0.00457
O2 -0.00018 0.00144 -0.00479
O3 -0.00127 0.00129 -0.00064
O4 -0.00064 0.00210 -0.00077
O5 -0.00298 -0.00594 0.00010
O6 -0.00050 -0.00080 0.00152
O7 0.00089 0.00213 0.00011
O8 -0.00348 -0.00043 -0.00077
O9 -0.00085 -0.00011 -0.00008
O10 -0.00069 0.00134 -0.00062
O11 -0.00133 0.00194 0.00041
O12 0.00124 0.00095 -0.00031
O13 0.00374 0.00186 -0.00340
O14 -0.00319 0.00536 0.00202
O15 -0.00489 0.00316 0.00690
O16 0.00044 -0.00081 0.00036
O17 0.00053 0.00268 -0.00013
O18 0.00194 -0.00487 0.00401
O19 -0.26218 -0.40373 -0.03671
O20 0.00250 0.01820 -0.00179
O21 0.00351 0.00943 0.00162
O22 0.00198 0.00242 0.00421
O23 -0.00024 -0.00344 -0.00412
O24 -0.00213 -0.00138 -0.00088
O25 0.00613 0.00088 -0.00141
O26 -0.00037 -0.00217 -0.00436
O27 0.00848 -0.00461 -0.00054
O28 0.01007 0.01484 -0.04142
O29 -0.00223 -0.00571 -0.00022
O30 0.00631 0.00823 -0.00044
O31 0.00076 0.00149 -0.00025
O32 0.00204 -0.00148 -0.00058
O33 -0.00079 -0.00173 -0.00045
O34 0.04196 -0.01437 0.01175
O35 0.00088 -0.00069 -0.00282
O36 0.00178 0.00161 0.00021
Se1 0.00454 0.00565 0.00148
Se2 0.00059 -0.00207 0.00122
Se3 -0.00021 -0.00326 0.00230
Se4 -0.00143 0.00136 -0.00101
Se5 -0.00660 -0.00193 0.00392
Se6 -0.00292 0.00058 -0.00013
Se7 0.00716 0.00020 -0.00404
Se8 0.00497 0.00598 -0.00121
Se9 -0.00244 -0.00233 -0.00018
Se10 0.18886 0.36608 0.05220
Se11 -0.00306 0.01339 0.00493
Se12 -0.00499 -0.01656 -0.00070
Sr1 -0.00201 -0.00358 0.00283
Sr2 0.00951 0.01087 0.00387
Sr3 0.00084 -0.00158 -0.00127
Sr4 0.00909 0.00725 0.00351
Cd1 -0.00063 -0.00028 0.00034
Cd2 0.00382 -0.00178 -0.00425
Cd3 0.00561 -0.01239 0.00356
Cd4 0.00183 -0.00117 -0.00013
Eu1 -0.00092 0.00126 0.00161
Eu2 0.00134 0.00716 0.00455
Eu3 -0.00484 -0.00246 -0.00697
Eu4 -0.01116 0.00268 0.00331

O19 moved by -0.00628 -0.01362 -0.00002; energy -168580.139869
O1 0.00171 0.00322 -0.00448
O2 0.00090 -0.00012 0.00303
O3 0.00064 -0.00086 -0.00020
O4 0.00019 -0.00279 0.00360
O5 0.00557 0.00293 0.00001
O6 0.00021 -0.00030 -0.00012
O7 -0.00010 -0.00114 -0.00017
O8 0.00223 0.00334 0.00202
O9 -0.00061 0.00185 -0.00087
O10 0.00062 0.00040 0.00030
O11 0.00208 -0.00410 -0.00125
O12 0.00164 -0.00203 0.00107
O13 -0.00133 -0.00093 0.00008
O14 0.00545 -0.00709 -0.00284
O15 0.00401 -0.00523 -0.00735
O16 -0.00021 0.00009 -0.00081
O17 -0.00109 -0.00170 0.00033
O18 -0.00205 0.00450 -0.00446
O19 0.24056 0.37384 0.03463
O20 -0.00211 -0.01626 0.00240
O21 -0.00388 -0.00773 -0.00005
O22 -0.00569 -0.00189 -0.00417
O23 -0.00079 0.00232 0.00396
O24 -0.00020 0.00133 -0.00116
O25 -0.00537 -0.00014 0.00242
O26 -0.00169 0.00125 0.00276
O27 -0.00676 0.00489 0.00048
O28 -0.01028 -0.01574 0.04141
O29 0.00430 0.00454 0.00036
O30 -0.00837 -0.00918 0.00092
O31 -0.00232 -0.00196 0.00009
O32 0.00013 0.00185 0.00101
O33 0.00285 0.00272 0.00080
O34 -0.04224 0.01381 -0.01132
O35 -0.00296 -0.00172 0.00056
O36 -0.00242 -0.00037 -0.00115
Se1 -0.00026 -0.00586 0.00115
Se2 0.00080 0.00171 -0.00453
Se3 0.00016 0.00171 -0.00069
Se4 -0.00096 -0.00103 -0.00192
Se5 0.00348 0.00330 -0.00036
Se6 0.00323 0.00021 0.00216
Se7 -0.00866 0.00196 0.00438
Se8 -0.00234 -0.00761 0.00330
Se9 -0.00059 0.00383 -0.00212
Se10 -0.16574 -0.33604 -0.04968
Se11 0.00147 -0.00828 -0.00464
Se12 0.00833 0.01309 -0.00125
Sr1 0.00082 0.00058 -0.00225
Sr2 -0.00956 -0.01282 -0.00622
Sr3 0.00126 0.00124 0.00145
Sr4 -0.00758 -0.00604 -0.00235
Cd1 -0.00055 0.00113 0.00110
Cd2 -0.00284 0.00468 0.00430
Cd3 -0.00386 0.01140 -0.00358
Cd4 -0.00030 0.00299 0.00100
Eu1 0.00057 -0.00050 -0.00033
Eu2 -0.00203 -0.00765 -0.00252
Eu3 0.00546 0.00113 0.00706
Eu4 0.00706 -0.00471 -0.00530

O19 moved by 0.00226 0.00081 0.01481; energy -168580.142545
O1 -0.00183 0.00163 0.00383
O2 -0.00006 0.00029 0.00137
O3 -0.00009 0.00027 0.00065
O4 0.00030 -0.00285 0.00236
O5 -0.00079 -0.00120 -0.00042
O6 -0.00078 -0.00124 0.00247
O7 0.00047 0.00061 0.00051
O8 0.00011 -0.00063 -0.00038
O9 0.00158 -0.00054 0.00218
O10 0.00048 0.00073 0.00093
O11 0.00032 -0.00107 -0.00168
O12 0.00123 -0.00003 -0.00041
O13 0.00092 0.00058 -0.00080
O14 0.00042 0.00065 -0.00449
O15 -0.00382 0.00578 0.00520
O16 -0.00007 -0.00075 0.00180
O17 -0.00038 0.00029 0.00092
O18 0.00352 -0.00178 0.00186
O19 -0.07767 -0.06652 -0.07484
O20 -0.00138 0.00061 -0.00239
O21 -0.00156 0.00371 -0.00279
O22 -0.00022 0.00076 0.00186
O23 -0.00110 -0.00043 0.00386
O24 0.00052 -0.00031 0.00239
O25 0.00319 0.00058 -0.00149
O26 -0.00103 -0.00075 -0.00028
O27 0.00058 0.00075 -0.00051
O28 -0.01271 -0.03289 -0.01499
O29 -0.00196 -0.00055 0.00048
O30 0.00148 0.00221 0.00013
O31 -0.00056 -0.00026 0.00074
O32 0.00130 0.00063 0.00176
O33 0.00367 0.00014 0.00276
O34 0.02021 0.00750 -0.00449
O35 -0.00132 -0.00104 -0.00100
O36 -0.00032 0.00105 -0.00133
Se1 0.00227 -0.00031 -0.00518
Se2 0.00036 0.00035 -0.00390
Se3 -0.00014 -0.00037 -0.00153
Se4 -0.00197 0.00081 -0.00432
Se5 -0.00066 0.00006 0.00184
Se6 -0.00098 0.00097 -0.00095
Se7 0.00401 -0.00303 0.00187
Se8 -0.00143 0.00392 -0.00322
Se9 -0.00232 0.00003 0.00083
Se10 0.05039 0.08217 0.06970
Se11 -0.00033 0.00406 0.00065
Se12 0.00128 -0.00415 0.00376
Sr1 0.00030 -0.00078 -0.00062
Sr2 0.00692 0.00461 0.00781
Sr3 0.00062 -0.00009 -0.00300
Sr4 0.01142 -0.00439 0.01614
Cd1 -0.00065 0.00109 -0.00108
Cd2 0.00133 -0.00106 -0.00202
Cd3 0.00049 0.00039 0.00127
Cd4 0.00073 0.00015 0.00339
Eu1 -0.00062 0.00015 -0.00142
Eu2 0.00244 0.00123 -0.00571
Eu3 -0.00181 -0.00182 -0.00330
Eu4 -0.00433 0.00008 0.00321

O19 moved by -0.00226 -0.00081 -0.01481; energy -168580.142542
O1 -0.00058 -0.00041 -0.00363
O2 0.00081 0.00104 -0.00307
O3 -0.00051 0.00016 -0.00149
O4 -0.00074 0.00208 0.00050
O5 0.00327 -0.00173 0.00056
O6 0.00049 0.00013 -0.00107
O7 0.00034 0.00038 -0.00056
O8 -0.00136 0.00362 0.00162
O9 -0.00311 0.00232 -0.00317
O10 -0.00056 0.00101 -0.00125
O11 0.00047 -0.00109 0.00084
O12 0.00165 -0.00107 0.00116
O13 0.00144 0.00033 -0.00248
O14 0.00178 -0.00235 0.00369
O15 0.00295 -0.00800 -0.00569
O16 0.00030 0.00001 -0.00222
O17 -0.00019 0.00067 -0.00072
O18 -0.00376 0.00138 -0.00235
O19 0.07645 0.06907 0.07578
O20 0.00175 0.00142 0.00292
O21 0.00114 -0.00203 0.00435
O22 -0.00344 -0.00024 -0.00174
O23 0.00006 -0.00072 -0.00394
O24 -0.00282 0.00026 -0.00442
O25 -0.00240 0.00015 0.00246
O26 -0.00105 -0.00016 -0.00127
O27 0.00104 -0.00044 0.00045
O28 0.01242 0.03170 0.01564
O29 0.00410 -0.00065 -0.00037
O30 -0.00359 -0.00321 0.00027
O31 -0.00102 -0.00022 -0.00089
O32 0.00086 -0.00026 -0.00133
O33 -0.00160 0.00087 -0.00243
O34 -0.02115 -0.00753 0.00442
O35 -0.00079 -0.00136 -0.00122
O36 -0.00036 0.00019 0.00040
Se1 0.00202 0.00009 0.00769
Se2 0.00104 -0.00069 0.00055
Se3 0.00008 -0.00118 0.00314
Se4 -0.00041 -0.00047 0.00140
Se5 -0.00235 0.00132 0.00166
Se6 0.00124 -0.00015 0.00295
Se7 -0.00553 0.00525 -0.00156
Se8 0.00415 -0.00566 0.00538
Se9 -0.00074 0.00145 -0.00312
Se10 -0.04848 -0.08553 -0.07168
Se11 -0.00104 0.00104 -0.00044
Se12 0.00215 0.00076 -0.00569
Sr1 -0.00147 -0.00217 0.00123
Sr2 -0.00579 -0.00541 -0.00930
Sr3 0.00150 -0.00022 0.00315
Sr4 -0.00953 0.00517 -0.01462
Cd1 -0.00054 -0.00028 0.00252
Cd2 -0.00046 0.00393 0.00218
Cd3 0.00112 -0.00129 -0.00135
Cd4 0.00083 0.00163 -0.00250
Eu1 0.00029 0.00061 0.00268
Eu2 -0.00325 -0.00185 0.00783
Eu3 0.00249 0.00049 0.00351
Eu4 0.00035 -0.00215 -0.00528

O20 moved by 0.01500 -0.00004 0.00001; energy -168580.142444
O1 -0.00067 0.00162 -0.00033
O2 0.00026 0.00097 -0.00109
O3 -0.00017 0.00164 -0.00084
O4 0.00503 -0.00388 0.00508
O5 0.00130 -0.00264 0.00000
O6 0.00050 -0.00058 0.00051
O7 0.00142 0.00116 0.00009
O8 -0.00028 0.00139 0.00048
O9 -0.00050 0.00069 -0.00006
O10 0.00221 -0.00015 0.00066
O11 0.00234 0.00018 0.00051
O12 0.00986 0.00067 0.00033
O13 0.00050 0.00039 -0.00165
O14 0.00767 -0.00210 -0.01028
O15 -0.00341 0.00033 -0.00050
O16 0.00019 -0.00171 -0.00274
O17 -0.00190 0.00132 -0.00034
O18 0.00008 -0.00159 0.00034
O19 -0.00184 0.00358 -0.00160
O20 -0.10345 -0.02461 0.00281
O21 -0.00583 0.02893 0.01914
O22 -0.00132 0.00026 0.00087
O23 -0.00291 0.00173 0.00286
O24 -0.00105 0.00020 -0.00068
O25 0.00466 -0.00088 0.00213
O26 -0.00088 -0.00239 -0.00007
O27 0.00269 -0.00179 0.00033
O28 -0.00023 0.00135 -0.00089
O29 0.00225 0.00120 -0.00046
O30 -0.01259 0.02718 0.00692
O31 -0.00139 -0.00188 0.00069
O32 0.00167 0.00030 0.00038
O33 0.00491 0.00066 0.00295
O34 -0.00080 0.00292 -0.00103
O35 -0.00150 -0.00126 -0.00135
O36 -0.00100 -0.00009 -0.00332
Se1 0.00200 -0.00122 0.00103
Se2 -0.00078 0.00294 -0.00785
Se3 0.00062 -0.00142 0.00158
Se4 -0.00324 0.00057 -0.00206
Se5 0.00112 0.00029 0.00310
Se6 -0.00119 -0.00033 0.00126
Se7 0.00002 -0.00262 0.00523
Se8 0.00189 -0.00010 0.00048
Se9 -0.00842 -0.00013 -0.00402
Se10 0.00195 -0.00435 0.00091
Se11 -0.00132 0.00517 -0.00083
Se12 0.06709 -0.03787 -0.01286
Sr1 0.01209 -0.00289 -0.00791
Sr2 0.00764 0.00062 0.00036
Sr3 0.00224 -0.00011 -0.00053
Sr4 0.02278 0.00763 0.00026
Cd1 -0.00176 0.00050 0.00075
Cd2 -0.00161 -0.00070 0.00140
Cd3 -0.00149 -0.00160 -0.00153
Cd4 -0.00256 0.00278 0.00149
Eu1 -0.00052 0.00142 0.00048
Eu2 -0.00013 -0.00100 0.00138
Eu3 0.00119 -0.00098 -0.00098
Eu4 -0.00348 0.00032 -0.00097

O20 moved by -0.01500 0.00004 -0.00001; energy -168580.142448
O1 -0.00175 -0.00041 0.00046
O2 0.00048 0.00035 -0.00064
O3 -0.00042 -0.00123 -0.00001
O4 -0.00536 0.00305 -0.00217
O5 0.00119 -0.00031 0.00015
O6 -0.00080 -0.00053 0.00091
O7 -0.00060 -0.00017 -0.00013
O8 -0.00097 0.00156 0.00074
O9 -0.00098 0.00107 -0.00090
O10 -0.00227 0.00188 -0.00094
O11 -0.00152 -0.00237 -0.00139
O12 -0.00713 -0.00181 0.00044
O13 0.00186 0.00052 -0.00162
O14 -0.00537 0.00035 0.00928
O15 0.00244 -0.00242 0.00009
O16 0.00003 0.00097 0.00237
O17 0.00134 -0.00036 0.00053
O18 -0.00025 0.00115 -0.00081
O19 0.00056 -0.00250 0.00154
O20 0.10199 0.02381 -0.00342
O21 0.00568 -0.02738 -0.01777
O22 -0.00229 0.00026 -0.00071
O23 0.00188 -0.00281 -0.00289
O24 -0.00126 -0.00025 -0.00133
O25 -0.00387 0.00163 -0.00121
O26 -0.00121 0.00150 -0.00147
O27 -0.00108 0.00213 -0.00041
O28 -0.00028 -0.00265 0.00155
O29 -0.00014 -0.00240 0.00054
O30 0.01077 -0.02826 -0.00653
O31 -0.00021 0.00139 -0.00084
O32 0.00049 0.00009 0.00007
O33 -0.00279 0.00036 -0.00256
O34 -0.00016 -0.00307 0.00122
O35 -0.00060 -0.00112 -0.00088
O36 0.00033 0.00136 0.00244
Se1 0.00226 0.00096 0.00152
Se2 0.00219 -0.00324 0.00442
Se3 -0.00068 -0.00012 0.00004
Se4 0.00085 -0.00024 -0.00090
Se5 -0.00416 0.00107 0.00036
Se6 0.00141 0.00118 0.00071
Se7 -0.00144 0.00482 -0.00487
Se8 0.00079 -0.00157 0.00166
Se9 0.00538 0.00162 0.00180
Se10 0.00044 0.00169 -0.00178
Se11 -0.00006 -0.00009 0.00107
Se12 -0.06391 0.03640 0.01167
Sr1 -0.01343 0.00013 0.00902
Sr2 -0.00615 -0.00098 -0.00187
Sr3 -0.00012 -0.00020 0.00066
Sr4 -0.01980 -0.00522 0.00094
Cd1 0.00057 0.00034 0.00067
Cd2 0.00241 0.00358 -0.00125
Cd3 0.00306 0.00062 0.00141
Cd4 0.00416 -0.00098 -0.00058
Eu1 0.00018 -0.00067 0.00076
Eu2 -0.00061 0.00042 0.00070
Eu3 -0.00051 -0.00046 0.00116
Eu4 -0.00059 -0.00240 -0.00103

O20 moved by 0.00628 0.01362 0.00002; energy -168580.140895
O1 0.00247 0.00634 -0.00367
O2 0.00072 0.00065 -0.00134
O3 0.00018 -0.00123 -0.00233
O4 0.00047 -0.00433 0.00258
O5 0.00214 0.00122 0.00048
O6 -0.00027 -0.00127 0.00124
O7 0.00075 -0.00045 0.00032
O8 -0.00040 0.00273 0.00106
O9 -0.00098 0.00171 -0.00038
O10 0.00075 0.00045 0.00014
O11 0.00369 -0.00290 -0.00177
O12 0.00506 -0.00475 0.00066
O13 -0.00074 -0.00086 0.00034
O14 0.00487 -0.00565 -0.00613
O15 -0.00033 -0.00140 -0.00118
O16 -0.00004 -0.00031 0.00181
O17 -0.00095 -0.00231 0.00015
O18 -0.00044 0.00182 -0.00137
O19 0.00481 0.01635 -0.00278
O20 -0.06620 -0.30767 -0.08066
O21 0.02129 0.00329 0.03588
O22 -0.00198 -0.00323 0.00058
O23 0.00038 0.01036 0.01057
O24 0.00062 0.00158 0.00124
O25 -0.00149 -0.00187 0.00069
O26 -0.00213 0.00144 -0.00114
O27 -0.00325 0.00337 -0.00011
O28 0.00126 0.00513 -0.00269
O29 0.00195 0.00051 -0.00015
O30 0.01670 0.03623 -0.01734
O31 -0.00275 -0.00146 -0.00068
O32 0.00105 0.00194 0.00051
O33 0.00548 0.00210 0.00362
O34 0.00211 0.00555 -0.00030
O35 -0.00133 0.00138 0.00004
O36 -0.00145 0.00195 0.00353
Se1 -0.00037 -0.00959 0.00039
Se2 0.00115 0.00276 -0.00423
Se3 0.00071 0.00099 0.00404
Se4 -0.00168 -0.00026 -0.00323
Se5 -0.00060 -0.00046 -0.00315
Se6 -0.00046 0.00163 -0.00035
Se7 -0.00123 -0.00013 0.00236
Se8 0.00090 -0.00304 0.00142
Se9 -0.00357 0.00462 -0.00212
Se10 -0.00543 -0.01328 0.00045
Se11 0.00264 -0.00255 0.00068
Se12 0.00538 0.24639 0.06472
Sr1 0.00743 0.00417 -0.00747
Sr2 0.00667 0.00809 0.00449
Sr3 0.00130 0.00194 -0.00167
Sr4 0.00778 0.00813 -0.00056
Cd1 -0.00091 0.00100 0.00079
Cd2 -0.00921 -0.00037 0.00327
Cd3 -0.00693 -0.00256 -0.00558
Cd4 0.00353 0.00180 0.00068
Eu1 0.00060 -0.00059 -0.00033
Eu2 -0.00128 -0.00205 0.00108
Eu3 0.00345 -0.00988 0.00353
Eu4 -0.00193 -0.00313 -0.00061

O20 moved by -0.00628 -0.01362 -0.00002; energy -168580.140762
O1 -0.00495 -0.00520 0.00387
O2 0.00002 0.00069 -0.00040
O3 -0.00078 0.00168 0.00150
O4 -0.00100 0.00361 0.00022
O5 0.00033 -0.00416 -0.00033
O6 -0.00002 0.00015 0.00018
O7 0.00006 0.00145 -0.00038
O8 -0.00087 0.00022 0.00015
O9 -0.00051 0.00004 -0.00058
O10 -0.00085 0.00132 -0.00047
O11 -0.00292 0.00077 0.00095
O12 -0.00211 0.00369 0.00009
O13 0.00313 0.00179 -0.00364
O14 -0.00276 0.00391 0.00539
O15 -0.00060 -0.00070 0.00079
O16 0.00026 -0.00045 -0.00227
O17 0.00039 0.00334 0.00000
O18 0.00027 -0.00227 0.00091
O19 -0.00606 -0.01523 0.00268
O20 0.06511 0.33286 0.09007
O21 -0.02196 -0.00181 -0.03507
O22 -0.00166 0.00380 -0.00047
O23 -0.00141 -0.01149 -0.01055
O24 -0.00291 -0.00163 -0.00322
O25 0.00236 0.00258 0.00029
O26 0.00004 -0.00237 -0.00037
O27 0.00488 -0.00304 0.00004
O28 -0.00175 -0.00647 0.00332
O29 0.00015 -0.00177 0.00025
O30 -0.01910 -0.03867 0.01800
O31 0.00118 0.00102 0.00053
O32 0.00113 -0.00158 -0.00005
O33 -0.00334 -0.00112 -0.00322
O34 -0.00306 -0.00578 0.00050
O35 -0.00077 -0.00378 -0.00228
O36 0.00080 -0.00070 -0.00448
Se1 0.00465 0.00939 0.00214
Se2 0.00028 -0.00315 0.00097
Se3 -0.00080 -0.00263 -0.00244
Se4 -0.00073 0.00063 0.00027
Se5 -0.00246 0.00183 0.00668
Se6 0.00071 -0.00082 0.00236
Se7 -0.00023 0.00240 -0.00206
Se8 0.00180 0.00140 0.00074
Se9 0.00044 -0.00316 -0.00020
Se10 0.00783 0.01071 -0.00130
Se11 -0.00400 0.00764 -0.00049
Se12 -0.00151 -0.27221 -0.07504
Sr1 -0.00848 -0.00702 0.00799
Sr2 -0.00522 -0.00848 -0.00604
Sr3 0.00081 -0.00225 0.00182
Sr4 -0.00499 -0.00597 0.00168
Cd1 -0.00028 -0.00017 0.00065
Cd2 0.01018 0.00315 -0.00318
Cd3 0.00865 0.00159 0.00555
Cd4 -0.00196 -0.00006 0.00021
Eu1 -0.00094 0.00135 0.00159
Eu2 0.00053 0.00150 0.00101
Eu3 -0.00286 0.00855 -0.00342
Eu4 -0.00216 0.00110 -0.00138

O20 moved by 0.00226 0.00081 0.01481; energy -168580.142078
O1 0.00001 0.00292 -0.00176
O2 0.00004 -0.00016 0.00296
O3 -0.00133 -0.00197 -0.00004
O4 0.00285 -0.00306 0.00059
O5 0.00157 -0.00100 -0.00086
O6 -0.00094 -0.00109 0.00241
O7 0.00071 0.00010 0.00118
O8 -0.00066 0.00163 0.00105
O9 -0.00018 0.00053 0.00170
O10 0.00096 0.00017 0.00042
O11 0.00195 -0.00231 -0.00251
O12 -0.00117 -0.00150 -0.00358
O13 -0.00015 -0.00023 0.00062
O14 -0.00489 -0.00057 0.00254
O15 -0.00197 -0.00136 0.00208
O16 -0.00019 0.00055 0.00674
O17 -0.00090 -0.00423 0.00461
O18 0.00038 -0.00373 0.00150
O19 -0.00189 0.00022 -0.00272
O20 -0.01275 -0.11366 -0.14572
O21 0.01593 0.03118 0.02740
O22 0.00123 -0.00071 0.00378
O23 0.00177 0.00995 0.00710
O24 0.00101 0.00077 0.00248
O25 0.00417 0.00017 -0.00114
O26 -0.00157 0.00218 -0.00347
O27 -0.00089 0.00127 -0.00132
O28 0.00047 0.00283 -0.00062
O29 0.00031 -0.00187 0.00037
O30 0.00572 -0.01481 -0.01759
O31 -0.00091 -0.00121 -0.00020
O32 0.00073 0.00116 0.00114
O33 0.00194 0.00096 0.00064
O34 -0.00117 0.00206 -0.00175
O35 -0.00142 0.00038 0.00023
O36 -0.00065 0.00125 0.00135
Se1 0.00022 -0.00668 -0.00122
Se2 -0.00178 0.00224 -0.00427
Se3 0.00233 0.00451 -0.00224
Se4 -0.00044 -0.00007 -0.00287
Se5 -0.00028 -0.00041 -0.00205
Se6 -0.00212 0.00299 -0.00371
Se7 0.00077 0.00274 -0.00253
Se8 0.00241 0.00058 -0.00194
Se9 -0.00263 0.00024 0.00372
Se10 0.00121 -0.00399 0.00293
Se11 0.00011 0.00076 0.00411
Se12 0.00155 0.09047 0.08689
Sr1 -0.00840 0.00208 0.01729
Sr2 0.00450 0.00073 0.01628
Sr3 -0.00017 0.00011 -0.00452
Sr4 0.00155 0.00059 0.00792
Cd1 0.00007 0.00058 -0.00134
Cd2 -0.00066 0.00108 0.00218
Cd3 -0.00570 -0.00192 -0.00558
Cd4 0.00209 0.00020 0.00247
Eu1 0.00014 -0.00023 -0.00120
Eu2 -0.00096 -0.00004 -0.00144
Eu3 0.00012 -0.00203 0.00200
Eu4 -0.00208 -0.00131 -0.00046

O20 moved by -0.00226 -0.00081 -0.01481; energy -168580.142062
O1 -0.00243 -0.00170 0.00187
O2 0.00070 0.00147 -0.00468
O3 0.00070 0.00237 -0.00082
O4 -0.00328 0.00232 0.00221
O5 0.00092 -0.00195 0.00101
O6 0.00064 -0.00001 -0.00100
O7 0.00008 0.00088 -0.00122
O8 -0.00060 0.00133 0.00018
O9 -0.00131 0.00123 -0.00267
O10 -0.00103 0.00157 -0.00075
O11 -0.00117 0.00017 0.00169
O12 0.00410 0.00038 0.00431
O13 0.00253 0.00114 -0.00389
O14 0.00714 -0.00117 -0.00333
O15 0.00107 -0.00075 -0.00248
O16 0.00042 -0.00127 -0.00710
O17 0.00032 0.00513 -0.00435
O18 -0.00057 0.00337 -0.00199
O19 0.00062 0.00079 0.00270
O20 0.01500 0.11826 0.14697
O21 -0.01690 -0.03066 -0.02654
O22 -0.00486 0.00123 -0.00364
O23 -0.00275 -0.01095 -0.00711
O24 -0.00331 -0.00082 -0.00450
O25 -0.00336 0.00054 0.00213
O26 -0.00053 -0.00306 0.00191
O27 0.00249 -0.00093 0.00125
O28 -0.00099 -0.00421 0.00133
O29 0.00180 0.00065 -0.00026
O30 -0.00778 0.01404 0.01781
O31 -0.00067 0.00074 0.00003
O32 0.00142 -0.00078 -0.00071
O33 0.00011 0.00005 -0.00033
O34 0.00023 -0.00227 0.00198
O35 -0.00068 -0.00276 -0.00245
O36 -0.00001 0.00001 -0.00222
Se1 0.00403 0.00642 0.00378
Se2 0.00314 -0.00258 0.00096
Se3 -0.00235 -0.00598 0.00386
Se4 -0.00192 0.00040 -0.00004
Se5 -0.00279 0.00180 0.00551
Se6 0.00239 -0.00215 0.00569
Se7 -0.00224 -0.00050 0.00284
Se8 0.00026 -0.00227 0.00411
Se9 -0.00045 0.00124 -0.00603
Se10 0.00117 0.00140 -0.00386
Se11 -0.00149 0.00432 -0.00385
Se12 0.00179 -0.09662 -0.08857
Sr1 0.00631 -0.00465 -0.01556
Sr2 -0.00348 -0.00049 -0.01919
Sr3 0.00225 -0.00044 0.00465
Sr4 -0.00017 0.00090 -0.00687
Cd1 -0.00125 0.00025 0.00277
Cd2 0.00146 0.00177 -0.00201
Cd3 0.00738 0.00096 0.00551
Cd4 -0.00048 0.00156 -0.00158
Eu1 -0.00048 0.00097 0.00245
Eu2 0.00020 -0.00052 0.00352
Eu3 0.00058 0.00062 -0.00180
Eu4 -0.00197 -0.00075 -0.00157

O21 moved by 0.01500 -0.00004 0.00001; energy -168580.141618
O1 -0.00188 -0.00076 0.00089
O2 0.00004 0.00133 0.00389
O3 -0.00020 0.00023 0.00189
O4 0.00465 0.00056 0.00415
O5 0.00206 -0.00073 -0.00067
O6 0.00008 -0.00063 0.00108
O7 0.00237 0.00063 0.00184
O8 0.00112 0.00342 0.00158
O9 0.00025 0.00069 0.00105
O10 0.00157 0.00023 0.00078
O11 0.01675 -0.00603 -0.00793
O12 -0.00081 0.00141 -0.00578
O13 0.00085 0.00070 -0.00161
O14 0.00565 0.00014 -0.00415
O15 -0.00100 0.00009 -0.00073
O16 0.00044 -0.00149 0.00420
O17 -0.00081 -0.00038 0.00196
O18 0.00009 -0.00006 -0.00066
O19 0.00039 0.00405 -0.00175
O20 -0.00573 0.02755 0.01626
O21 -0.21346 0.00765 -0.20295
O22 0.00066 -0.00754 0.00740
O23 -0.00046 0.00115 0.00201
O24 -0.00032 0.00004 0.00075
O25 0.00248 -0.00536 -0.00068
O26 -0.00113 -0.00028 -0.00066
O27 0.00289 -0.00219 -0.00036
O28 -0.00051 0.01100 -0.00289
O29 0.00239 0.00113 -0.00029
O30 -0.04175 -0.00511 0.00389
O31 0.00001 -0.00093 0.00143
O32 0.00122 -0.00025 0.00095
O33 0.00195 -0.00024 0.00017
O34 -0.00326 0.00078 -0.00214
O35 -0.00168 -0.00212 -0.00124
O36 -0.00040 -0.00146 -0.00447
Se1 0.00222 -0.00094 -0.00101
Se2 -0.00132 0.00074 -0.00589
Se3 -0.00001 0.00115 -0.00368
Se4 -0.00177 0.00069 -0.00190
Se5 0.00279 0.00036 0.00413
Se6 -0.00497 0.00337 -0.00300
Se7 -0.00298 -0.00130 0.00370
Se8 0.00024 -0.00231 -0.00103
Se9 -0.00432 0.00695 0.00769
Se10 0.00121 -0.00782 0.00786
Se11 -0.00207 0.00227 0.00032
Se12 0.22657 -0.03934 0.17634
Sr1 0.00397 -0.00323 -0.00438
Sr2 0.01006 0.00817 0.00289
Sr3 0.00245 -0.00035 -0.00179
Sr4 -0.00514 -0.00357 0.00119
Cd1 -0.00185 0.00000 -0.00089
Cd2 0.00416 -0.00038 0.00213
Cd3 0.00601 0.00125 0.00148
Cd4 -0.00727 0.00058 0.00335
Eu1 -0.00070 0.00142 -0.00067
Eu2 -0.00010 -0.00145 -0.00081
Eu3 0.00035 0.00484 -0.00231
Eu4 -0.00208 0.00169 -0.00092

O21 moved by -0.01500 0.00004 -0.00001; energy -168580.141649
O1 -0.00056 0.00192 -0.00073
O2 0.00070 -0.00002 -0.00566
O3 -0.00040 0.00020 -0.00273
O4 -0.00507 -0.00126 -0.00128
O5 0.00043 -0.00224 0.00082
O6 -0.00037 -0.00047 0.00033
O7 -0.00158 0.00037 -0.00191
O8 -0.00239 -0.00050 -0.00039
O9 -0.00174 0.00106 -0.00202
O10 -0.00164 0.00151 -0.00108
O11 -0.01629 0.00394 0.00717
O12 0.00370 -0.00247 0.00657
O13 0.00150 0.00021 -0.00166
O14 -0.00346 -0.00183 0.00334
O15 0.00002 -0.00218 0.00033
O16 -0.00022 0.00076 -0.00464
O17 0.00025 0.00135 -0.00177
O18 -0.00025 -0.00039 0.00021
O19 -0.00169 -0.00309 0.00171
O20 0.00579 -0.02537 -0.01573
O21 0.20822 -0.00359 0.19380
O22 -0.00427 0.00819 -0.00736
O23 -0.00057 -0.00230 -0.00212
O24 -0.00199 -0.00010 -0.00278
O25 -0.00167 0.00615 0.00164
O26 -0.00096 -0.00064 -0.00086
O27 -0.00125 0.00248 0.00029
O28 0.00007 -0.01244 0.00359
O29 -0.00029 -0.00236 0.00038
O30 0.03906 0.00421 -0.00371
O31 -0.00159 0.00045 -0.00156
O32 0.00094 0.00062 -0.00052
O33 0.00012 0.00124 0.00017
O34 0.00231 -0.00101 0.00236
O35 -0.00045 -0.00024 -0.00098
O36 -0.00024 0.00267 0.00351
Se1 0.00206 0.00074 0.00356
Se2 0.00270 -0.00109 0.00252
Se3 -0.00006 -0.00270 0.00531
Se4 -0.00061 -0.00036 -0.00103
Se5 -0.00574 0.00096 -0.00066
Se6 0.00523 -0.00257 0.00502
Se7 0.00157 0.00352 -0.00334
Se8 0.00246 0.00069 0.00319
Se9 0.00127 -0.00555 -0.01002
Se10 0.00116 0.00527 -0.00875
Se11 0.00067 0.00285 -0.00011
Se12 -0.21616 0.03386 -0.16618
Sr1 -0.00517 0.00029 0.00500
Sr2 -0.00876 -0.00867 -0.00442
Sr3 -0.00035 0.00003 0.00192
Sr4 0.00654 0.00502 -0.00014
Cd1 0.00067 0.00083 0.00232
Cd2 -0.00331 0.00325 -0.00203
Cd3 -0.00529 -0.00266 -0.00263
Cd4 0.00882 0.00120 -0.00242
Eu1 0.00036 -0.00066 0.00192
Eu2 -0.00065 0.00089 0.00289
Eu3 0.00036 -0.00617 0.00243
Eu4 -0.00197 -0.00375 -0.00108

O21 moved by 0.00628 0.01362 0.00002; energy -168580.142371
O1 -0.00058 0.00119 -0.00088
O2 0.00068 0.00051 0.00052
O3 0.00026 -0.00036 -0.00016
O4 0.00060 -0.00089 0.00204
O5 0.00215 -0.00034 -0.00004
O6 0.00001 -0.00065 0.00052
O7 0.00012 -0.00069 0.00024
O8 0.00049 0.00309 0.00151
O9 -0.00063 0.00158 -0.00076
O10 0.00026 0.00067 0.00012
O11 0.00726 -0.00613 -0.00417
O12 0.00044 -0.00129 -0.00031
O13 -0.00088 -0.00023 -0.00035
O14 0.00379 -0.00164 -0.00065
O15 0.00299 -0.00065 -0.00231
O16 -0.00010 -0.00014 -0.00012
O17 -0.00068 -0.00097 0.00044
O18 -0.00100 0.00418 -0.00302
O19 0.00392 0.00868 0.00093
O20 0.02358 0.00290 0.03258
O21 -0.08304 -0.08676 -0.06179
O22 -0.00489 -0.00177 -0.00189
O23 -0.00034 0.00147 0.00128
O24 -0.00069 0.00048 -0.00068
O25 -0.00530 0.00059 0.00231
O26 -0.00126 0.00013 -0.00068
O27 0.00072 0.00034 0.00006
O28 0.00327 0.01254 0.00007
O29 0.00184 0.00109 0.00022
O30 -0.01900 -0.00179 -0.01287
O31 -0.00119 -0.00064 0.00007
O32 0.00083 0.00061 0.00048
O33 0.00133 0.00084 0.00018
O34 -0.00199 0.00222 -0.00097
O35 -0.00191 -0.00001 -0.00064
O36 -0.00209 0.00065 -0.00032
Se1 0.00156 -0.00198 0.00131
Se2 0.00043 0.00061 -0.00290
Se3 -0.00015 0.00105 0.00055
Se4 -0.00111 -0.00021 -0.00155
Se5 0.00124 0.00097 0.00032
Se6 0.00169 0.00112 0.00122
Se7 -0.00438 0.00044 0.00102
Se8 -0.00107 -0.00458 0.00178
Se9 0.00162 0.00626 -0.00023
Se10 -0.00218 -0.01170 0.00710
Se11 -0.00092 0.00077 -0.00012
Se12 0.05763 0.04129 0.03522
Sr1 0.00185 -0.00124 -0.00286
Sr2 0.00815 0.02576 -0.00118
Sr3 0.00106 0.00066 0.00076
Sr4 -0.00325 -0.00212 0.00049
Cd1 -0.00051 0.00068 0.00063
Cd2 -0.00090 0.00146 0.00205
Cd3 0.01001 0.00712 0.00536
Cd4 -0.00052 0.00128 0.00097
Eu1 0.00015 -0.00001 0.00027
Eu2 -0.00075 -0.00253 -0.00036
Eu3 0.00145 -0.00128 0.00036
Eu4 -0.00013 -0.00262 -0.00113

O21 moved by -0.00628 -0.01362 -0.00002; energy -168580.142359
O1 -0.00185 0.00001 0.00103
O2 0.00006 0.00081 -0.00232
O3 -0.00087 0.00079 -0.00072
O4 -0.00110 0.00015 0.00075
O5 0.00033 -0.00260 0.00020
O6 -0.00029 -0.00045 0.00087
O7 0.00067 0.00168 -0.00030
O8 -0.00176 -0.00013 -0.00029
O9 -0.00088 0.00019 -0.00025
O10 -0.00036 0.00109 -0.00045
O11 -0.00651 0.00403 0.00339
O12 0.00250 0.00015 0.00109
O13 0.00327 0.00116 -0.00296
O14 -0.00157 -0.00009 -0.00010
O15 -0.00387 -0.00146 0.00187
O16 0.00032 -0.00060 -0.00034
O17 0.00012 0.00193 -0.00026
O18 0.00079 -0.00452 0.00249
O19 -0.00518 -0.00770 -0.00092
O20 -0.02276 -0.00079 -0.03103
O21 0.08409 0.08584 0.06511
O22 0.00121 0.00236 0.00195
O23 -0.00070 -0.00260 -0.00140
O24 -0.00163 -0.00053 -0.00137
O25 0.00607 0.00011 -0.00131
O26 -0.00084 -0.00104 -0.00084
O27 0.00088 0.00000 -0.00011
O28 -0.00388 -0.01418 0.00050
O29 0.00027 -0.00232 -0.00012
O30 0.01718 0.00114 0.01319
O31 -0.00040 0.00019 -0.00024
O32 0.00133 -0.00025 -0.00006
O33 0.00074 0.00017 0.00015
O34 0.00110 -0.00247 0.00123
O35 -0.00019 -0.00239 -0.00160
O36 0.00145 0.00061 -0.00059
Se1 0.00272 0.00176 0.00128
Se2 0.00099 -0.00098 -0.00037
Se3 0.00010 -0.00261 0.00113
Se4 -0.00127 0.00055 -0.00136
Se5 -0.00432 0.00041 0.00321
Se6 -0.00139 -0.00031 0.00082
Se7 0.00289 0.00181 -0.00071
Se8 0.00373 0.00287 0.00043
Se9 -0.00472 -0.00476 -0.00213
Se10 0.00455 0.00920 -0.00807
Se11 -0.00045 0.00433 0.00032
Se12 -0.05598 -0.04481 -0.03870
Sr1 -0.00304 -0.00168 0.00351
Sr2 -0.00638 -0.02381 -0.00075
Sr3 0.00104 -0.00098 -0.00057
Sr4 0.00464 0.00363 0.00053
Cd1 -0.00068 0.00014 0.00083
Cd2 0.00170 0.00138 -0.00192
Cd3 -0.00885 -0.00802 -0.00598
Cd4 0.00214 0.00048 -0.00013
Eu1 -0.00048 0.00076 0.00101
Eu2 -0.00001 0.00198 0.00249
Eu3 -0.00078 -0.00017 -0.00020
Eu4 -0.00394 0.00057 -0.00090

O21 moved by 0.00226 0.00081 0.01481; energy -168580.140498
O1 -0.00316 -0.00186 0.00225
O2 0.00068 0.00190 0.00803
O3 -0.00036 0.00008 0.00386
O4 0.00351 -0.00034 0.00383
O5 0.00108 -0.00154 -0.00089
O6 -0.00086 -0.00162 0.00282
O7 0.00309 0.00167 0.00218
O8 0.00022 0.00258 0.00084
O9 -0.00041 0.00096 0.00148
O10 0.00102 0.00023 0.00194
O11 0.00764 -0.00564 -0.00995
O12 -0.00458 0.00329 -0.00340
O13 -0.00479 -0.00091 0.00245
O14 0.00261 -0.00062 -0.00638
O15 -0.00355 -0.00187 0.00050
O16 0.00072 -0.00187 0.00695
O17 -0.00010 -0.00007 0.00393
O18 -0.00010 -0.00101 -0.00022
O19 -0.00028 0.00237 -0.00379
O20 0.01953 0.03493 0.02706
O21 -0.23657 0.02026 -0.33710
O22 0.00557 -0.01188 0.01185
O23 -0.00028 0.00203 0.00357
O24 0.00056 -0.00041 0.00260
O25 0.00117 -0.00050 -0.00314
O26 -0.00120 0.00031 -0.00054
O27 0.00197 -0.00108 -0.00158
O28 0.00184 0.01275 -0.00642
O29 0.00160 0.00016 -0.00094
O30 -0.00969 -0.02096 0.03473
O31 0.00091 -0.00075 0.00212
O32 0.00141 0.00018 0.00243
O33 0.00256 -0.00082 0.00194
O34 -0.00280 0.00036 -0.00380
O35 -0.00415 0.00479 0.00097
O36 -0.00442 0.00241 -0.00343
Se1 0.00246 -0.00071 -0.00356
Se2 -0.00161 0.00060 -0.00668
Se3 -0.00050 0.00086 -0.00923
Se4 -0.00171 0.00090 -0.00475
Se5 0.00811 -0.00316 -0.00016
Se6 -0.00831 0.00385 -0.00452
Se7 0.00146 -0.00011 0.00369
Se8 0.00145 -0.00143 -0.00119
Se9 0.00141 0.00258 0.00845
Se10 0.00046 -0.00518 0.01303
Se11 -0.00094 0.00205 0.00096
Se12 0.20933 -0.04163 0.26080
Sr1 0.00461 -0.00613 -0.00914
Sr2 0.00503 0.00394 0.01004
Sr3 0.00207 0.00109 -0.00550
Sr4 -0.00687 -0.00368 0.00227
Cd1 0.00008 -0.00003 -0.00290
Cd2 0.00958 0.00232 -0.00197
Cd3 0.00203 -0.00061 0.00381
Cd4 -0.00256 0.00117 0.00541
Eu1 -0.00015 0.00091 -0.00326
Eu2 -0.00151 -0.00135 -0.00198
Eu3 -0.00249 0.00769 -0.00252
Eu4 -0.00184 -0.00146 0.00218

O21 moved by -0.00226 -0.00081 -0.01481; energy -168580.140595
O1 0.00069 0.00301 -0.00208
O2 0.00004 -0.00059 -0.00977
O3 -0.00028 0.00036 -0.00468
O4 -0.00394 -0.00039 -0.00101
O5 0.00140 -0.00142 0.00103
O6 0.00057 0.00052 -0.00141
O7 -0.00230 -0.00067 -0.00224
O8 -0.00147 0.00038 0.00037
O9 -0.00107 0.00078 -0.00242
O10 -0.00109 0.00152 -0.00226
O11 -0.00682 0.00351 0.00919
O12 0.00745 -0.00438 0.00410
O13 0.00723 0.00185 -0.00575
O14 -0.00048 -0.00111 0.00560
O15 0.00261 -0.00022 -0.00088
O16 -0.00050 0.00114 -0.00739
O17 -0.00046 0.00105 -0.00373
O18 -0.00005 0.00054 -0.00022
O19 -0.00102 -0.00137 0.00376
O20 -0.01835 -0.03213 -0.02583
O21 0.21775 -0.01400 0.31686
O22 -0.00922 0.01264 -0.01191
O23 -0.00076 -0.00315 -0.00366
O24 -0.00286 0.00035 -0.00461
O25 -0.00028 0.00119 0.00410
O26 -0.00089 -0.00122 -0.00101
O27 -0.00034 0.00139 0.00150
O28 -0.00232 -0.01421 0.00718
O29 0.00051 -0.00140 0.00105
O30 0.00804 0.01947 -0.03337
O31 -0.00247 0.00030 -0.00227
O32 0.00075 0.00018 -0.00199
O33 -0.00048 0.00181 -0.00161
O34 0.00184 -0.00058 0.00400
O35 0.00209 -0.00727 -0.00320
O36 0.00376 -0.00114 0.00258
Se1 0.00182 0.00050 0.00610
Se2 0.00299 -0.00097 0.00337
Se3 0.00045 -0.00245 0.01077
Se4 -0.00067 -0.00055 0.00182
Se5 -0.01127 0.00454 0.00351
Se6 0.00856 -0.00304 0.00651
Se7 -0.00288 0.00236 -0.00342
Se8 0.00125 -0.00020 0.00331
Se9 -0.00455 -0.00110 -0.01068
Se10 0.00194 0.00256 -0.01393
Se11 -0.00046 0.00305 -0.00072
Se12 -0.18742 0.03391 -0.24162
Sr1 -0.00574 0.00315 0.00974
Sr2 -0.00365 -0.00447 -0.01157
Sr3 0.00002 -0.00143 0.00564
Sr4 0.00820 0.00514 -0.00119
Cd1 -0.00126 0.00087 0.00433
Cd2 -0.00865 0.00052 0.00214
Cd3 -0.00157 -0.00076 -0.00467
Cd4 0.00412 0.00058 -0.00449
Eu1 -0.00019 -0.00015 0.00452
Eu2 0.00077 0.00081 0.00403
Eu3 0.00311 -0.00898 0.00269
Eu4 -0.00222 -0.00060 -0.00421

O22 moved by 0.01500 -0.00004 0.00001; energy -168580.140651
O1 -0.00196 0.00107 0.00002
O2 -0.00216 0.00219 0.00029
O3 -0.00347 0.00260 0.00195
O4 0.00042 -0.00081 0.00152
O5 0.00090 -0.00146 0.00030
O6 0.00663 -0.00191 0.00139
O7 0.04637 0.02957 0.00933
O8 -0.00021 0.00458 -0.00015
O9 -0.00141 0.00257 -0.00170
O10 0.00120 -0.00010 0.00054
O11 0.00072 -0.00127 -0.00252
O12 0.00140 -0.00017 0.00068
O13 0.00443 -0.00141 -0.00177
O14 0.00303 -0.00125 -0.00119
O15 0.01992 -0.00324 0.00310
O16 -0.01516 -0.00366 0.03004
O17 -0.00497 -0.00221 -0.00294
O18 -0.00291 0.00360 -0.00161
O19 0.00171 0.00364 0.00108
O20 0.00067 0.00063 0.00329
O21 0.00221 -0.00364 0.00812
O22 -0.33621 0.08854 -0.07420
O23 -0.00301 0.00055 -0.00071
O24 -0.00204 0.00366 -0.00369
O25 -0.00218 -0.00006 -0.00063
O26 -0.00150 -0.00110 0.00194
O27 0.00082 -0.00021 0.00024
O28 -0.00048 -0.00112 -0.00016
O29 0.01152 0.00281 -0.00185
O30 -0.00231 -0.00201 0.00343
O31 -0.00022 -0.00158 0.00044
O32 0.00274 -0.00038 0.00100
O33 0.00278 0.00001 0.00146
O34 0.00107 -0.00054 0.00023
O35 0.00087 -0.00641 -0.00286
O36 0.00178 -0.00050 0.00052
Se1 0.00638 -0.00123 0.00314
Se2 -0.00064 0.00149 -0.00197
Se3 0.00483 0.00049 0.00048
Se4 -0.00410 0.00020 -0.00381
Se5 -0.00453 0.00518 0.00279
Se6 0.27023 -0.11748 0.03893
Se7 -0.01562 0.00202 -0.00094
Se8 0.00146 -0.00587 0.00222
Se9 -0.00132 0.00155 -0.00026
Se10 -0.00004 -0.00201 -0.00048
Se11 0.00003 0.00279 -0.00176
Se12 -0.00058 -0.00060 -0.00506
Sr1 0.00163 -0.00447 -0.00566
Sr2 0.00569 -0.00094 -0.00058
Sr3 0.00559 -0.00059 -0.00025
Sr4 -0.00102 0.00049 -0.00010
Cd1 -0.00956 -0.00652 -0.00555
Cd2 0.00120 0.00081 -0.00091
Cd3 0.01720 0.00370 0.00214
Cd4 -0.00079 0.00092 0.00076
Eu1 -0.00143 0.00669 -0.00136
Eu2 -0.00279 -0.00086 0.00178
Eu3 -0.00035 0.00038 -0.00085
Eu4 -0.00248 0.00293 0.00237

O22 moved by -0.01500 0.00004 -0.00001; energy -168580.140593
O1 -0.00048 0.00011 0.00012
O2 0.00290 -0.00079 -0.00194
O3 0.00293 -0.00221 -0.00281
O4 -0.00086 0.00008 0.00129
O5 0.00159 -0.00149 -0.00016
O6 -0.00690 0.00084 -0.00002
O7 -0.04744 -0.02921 -0.00990
O8 -0.00104 -0.00165 0.00139
O9 -0.00006 -0.00087 0.00077
O10 -0.00127 0.00184 -0.00087
O11 0.00011 -0.00088 0.00164
O12 0.00147 -0.00091 0.00003
O13 -0.00208 0.00230 -0.00150
O14 -0.00083 -0.00047 0.00043
O15 -0.02064 0.00121 -0.00345
O16 0.01565 0.00289 -0.03078
O17 0.00437 0.00320 0.00320
O18 0.00271 -0.00412 0.00115
O19 -0.00299 -0.00263 -0.00111
O20 -0.00030 0.00142 -0.00279
O21 -0.00274 0.00537 -0.00666
O22 0.35521 -0.09877 0.08258
O23 0.00196 -0.00167 0.00057
O24 -0.00028 -0.00368 0.00165
O25 0.00304 0.00076 0.00150
O26 -0.00058 0.00019 -0.00349
O27 0.00081 0.00052 -0.00031
O28 -0.00005 -0.00021 0.00083
O29 -0.00937 -0.00398 0.00199
O30 0.00026 0.00106 -0.00304
O31 -0.00136 0.00111 -0.00060
O32 -0.00057 0.00076 -0.00057
O33 -0.00072 0.00099 -0.00116
O34 -0.00203 0.00032 -0.00002
O35 -0.00297 0.00399 0.00062
O36 -0.00242 0.00174 -0.00142
Se1 -0.00210 0.00100 -0.00056
Se2 0.00204 -0.00183 -0.00133
Se3 -0.00494 -0.00205 0.00105
Se4 0.00170 0.00011 0.00095
Se5 0.00148 -0.00375 0.00068
Se6 -0.29190 0.12992 -0.04411
Se7 0.01415 0.00018 0.00120
Se8 0.00124 0.00426 -0.00014
Se9 -0.00177 -0.00010 -0.00195
Se10 0.00244 -0.00059 -0.00040
Se11 -0.00143 0.00232 0.00199
Se12 0.00399 -0.00284 0.00322
Sr1 -0.00281 0.00153 0.00627
Sr2 -0.00405 0.00065 -0.00057
Sr3 -0.00274 0.00024 -0.00035
Sr4 0.00240 0.00097 0.00115
Cd1 0.00843 0.00745 0.00709
Cd2 -0.00032 0.00203 0.00105
Cd3 -0.01572 -0.00515 -0.00202
Cd4 0.00232 0.00086 0.00013
Eu1 0.00108 -0.00594 0.00264
Eu2 0.00206 0.00026 0.00029
Eu3 0.00101 -0.00174 0.00101
Eu4 -0.00162 -0.00495 -0.00442

O22 moved by 0.00628 0.01362 0.00002; energy -168580.142582
O1 -0.00043 0.00183 -0.00098
O2 0.00128 0.00641 0.00511
O3 0.00078 0.00013 0.00087
O4 -0.00022 -0.00059 0.00130
O5 0.00151 -0.00059 0.00010
O6 0.00181 -0.00210 0.00189
O7 0.04874 -0.01425 0.01054
O8 0.00066 0.00558 0.00142
O9 -0.00090 0.00321 -0.00164
O10 0.00036 0.00110 -0.00006
O11 0.00287 -0.00289 -0.00417
O12 0.00138 -0.00126 0.00021
O13 0.00096 -0.00016 -0.00112
O14 0.00142 -0.00219 0.00039
O15 0.00694 -0.00382 0.00061
O16 -0.00870 -0.00297 -0.00709
O17 -0.00197 -0.00050 0.00372
O18 0.00082 0.00854 0.00011
O19 0.00141 0.00349 0.00066
O20 0.00039 -0.00264 0.00086
O21 -0.00627 0.00020 -0.00635
O22 -0.06207 -0.06356 -0.01680
O23 -0.00058 -0.00069 -0.00108
O24 -0.00051 0.00181 -0.00320
O25 -0.00198 -0.00154 0.00210
O26 -0.00121 -0.00030 -0.00095
O27 0.00053 0.00065 0.00026
O28 -0.00012 0.00141 -0.00167
O29 -0.00030 -0.00119 0.00072
O30 -0.00065 -0.00011 0.00000
O31 -0.00131 -0.00004 -0.00010
O32 0.00064 0.00010 -0.00008
O33 0.00080 0.00048 0.00000
O34 -0.00058 0.00046 0.00007
O35 -0.00199 0.00062 -0.00075
O36 -0.00159 0.00139 -0.00096
Se1 0.00219 -0.00177 0.00443
Se2 0.00089 0.00010 -0.00177
Se3 -0.00106 -0.00029 -0.00344
Se4 0.00000 0.00122 -0.00213
Se5 0.00076 -0.00032 0.00115
Se6 0.01365 0.06263 0.00193
Se7 -0.00374 0.00531 -0.00051
Se8 -0.00281 -0.00956 0.00344
Se9 -0.00034 0.00456 -0.00044
Se10 0.00010 -0.00375 0.00174
Se11 -0.00064 0.00167 -0.00022
Se12 0.00250 0.00016 0.00144
Sr1 -0.00065 0.00090 0.00067
Sr2 0.00720 0.01084 0.00784
Sr3 0.00483 0.00539 -0.00160
Sr4 0.00027 0.00112 0.00033
Cd1 -0.00444 -0.00320 -0.00179
Cd2 -0.00017 0.00054 -0.00021
Cd3 -0.00025 -0.00275 0.00449
Cd4 0.00028 0.00038 0.00047
Eu1 0.00054 -0.00186 0.00149
Eu2 -0.00096 -0.00302 0.00146
Eu3 0.00048 -0.00168 -0.00012
Eu4 -0.00058 -0.00261 -0.00255

O22 moved by -0.00628 -0.01362 -0.00002; energy -168580.142591
O1 -0.00204 -0.00067 0.00115
O2 -0.00055 -0.00518 -0.00700
O3 -0.00141 0.00032 -0.00170
O4 -0.00023 -0.00015 0.00155
O5 0.00097 -0.00238 0.00006
O6 -0.00210 0.00099 -0.00049
O7 -0.04908 0.01540 -0.01095
O8 -0.00189 -0.00258 -0.00019
O9 -0.00062 -0.00145 0.00064
O10 -0.00044 0.00064 -0.00025
O11 -0.00213 0.00077 0.00338
O12 0.00150 0.00018 0.00055
O13 0.00142 0.00107 -0.00217
O14 0.00079 0.00049 -0.00122
O15 -0.00777 0.00173 -0.00102
O16 0.00885 0.00206 0.00696
O17 0.00142 0.00154 -0.00353
O18 -0.00102 -0.00876 -0.00053
O19 -0.00268 -0.00248 -0.00068
O20 0.00000 0.00471 -0.00030
O21 0.00592 0.00150 0.00798
O22 0.05773 0.06600 0.01545
O23 -0.00047 -0.00046 0.00098
O24 -0.00180 -0.00186 0.00113
O25 0.00279 0.00227 -0.00117
O26 -0.00088 -0.00062 -0.00053
O27 0.00110 -0.00034 -0.00031
O28 -0.00040 -0.00279 0.00237
O29 0.00249 0.00001 -0.00064
O30 -0.00142 -0.00085 0.00041
O31 -0.00025 -0.00044 -0.00004
O32 0.00154 0.00026 0.00053
O33 0.00129 0.00051 0.00036
O34 -0.00035 -0.00070 0.00015
O35 -0.00010 -0.00306 -0.00150
O36 0.00091 -0.00015 0.00001
Se1 0.00215 0.00159 -0.00185
Se2 0.00051 -0.00045 -0.00158
Se3 0.00101 -0.00133 0.00511
Se4 -0.00242 -0.00088 -0.00082
Se5 -0.00380 0.00173 0.00239
Se6 -0.01137 -0.06297 0.00053
Se7 0.00222 -0.00313 0.00086
Se8 0.00546 0.00781 -0.00123
Se9 -0.00273 -0.00313 -0.00187
Se10 0.00228 0.00119 -0.00266
Se11 -0.00074 0.00345 0.00040
Se12 0.00089 -0.00359 -0.00337
Sr1 -0.00053 -0.00391 -0.00015
Sr2 -0.00549 -0.01117 -0.00875
Sr3 -0.00266 -0.00578 0.00175
Sr4 0.00109 0.00034 0.00071
Cd1 0.00322 0.00399 0.00322
Cd2 0.00107 0.00232 0.00032
Cd3 0.00146 0.00085 -0.00405
Cd4 0.00129 0.00139 0.00041
Eu1 -0.00089 0.00271 -0.00025
Eu2 0.00018 0.00248 0.00063
Eu3 0.00017 0.00036 0.00026
Eu4 -0.00347 0.00061 0.00058

O22 moved by 0.00226 0.00081 0.01481; energy -168580.142135
O1 -0.00233 -0.00038 0.00210
O2 0.00046 0.00238 -0.00446
O3 0.00051 0.00111 0.00122
O4 -0.00024 -0.00053 0.00406
O5 0.00100 -0.00152 0.00095
O6 -0.00125 -0.00141 0.00121
O7 0.02435 0.01035 -0.00548
O8 -0.00055 0.00240 -0.00056
O9 -0.00186 0.00198 -0.00302
O10 -0.00002 0.00061 0.00091
O11 -0.00177 -0.00161 0.00103
O12 0.00244 -0.00110 0.00343
O13 0.00237 0.00185 -0.00376
O14 0.00193 -0.00109 -0.00185
O15 0.00528 -0.00215 -0.00332
O16 0.02911 -0.02403 0.01347
O17 0.00041 0.00700 0.00608
O18 0.00017 0.00411 -0.00281
O19 0.00247 0.00445 0.00139
O20 0.00105 0.00096 0.00427
O21 0.00705 -0.00526 0.01243
O22 -0.12524 0.02504 -0.12841
O23 -0.00092 -0.00122 0.00191
O24 -0.00161 -0.00155 -0.00057
O25 -0.00519 0.00156 0.00552
O26 -0.00143 -0.00121 0.00310
O27 0.00110 0.00026 0.00081
O28 -0.00006 -0.00149 -0.00066
O29 0.00197 -0.00045 -0.00055
O30 -0.00284 -0.00247 0.00458
O31 -0.00070 -0.00065 0.00113
O32 0.00235 -0.00054 0.00066
O33 0.00277 -0.00006 0.00257
O34 0.00083 -0.00043 0.00100
O35 -0.00051 -0.00208 -0.00269
O36 -0.00042 0.00077 -0.00181
Se1 0.00356 0.00196 -0.00137
Se2 0.00094 0.00044 -0.00437
Se3 -0.00251 -0.00615 0.00108
Se4 -0.00378 0.00113 -0.00421
Se5 -0.00300 0.00078 0.00540
Se6 0.06067 -0.02498 0.06857
Se7 -0.00380 0.00253 0.00227
Se8 0.00037 -0.00342 0.00545
Se9 0.00038 0.00331 -0.00563
Se10 -0.00008 -0.00184 -0.00088
Se11 -0.00024 0.00255 -0.00313
Se12 -0.00002 -0.00064 -0.00703
Sr1 -0.00071 -0.00364 -0.00763
Sr2 0.00765 0.00715 0.02096
Sr3 -0.00211 0.00016 0.01280
Sr4 -0.00046 0.00037 -0.00201
Cd1 -0.00367 -0.00262 -0.00090
Cd2 0.00104 0.00220 -0.00259
Cd3 0.00662 0.00252 0.00716
Cd4 0.00108 0.00142 0.00046
Eu1 -0.00100 0.00499 0.00033
Eu2 -0.00028 -0.00035 0.00360
Eu3 0.00007 0.00035 -0.00224
Eu4 -0.00142 -0.00180 0.00002

O22 moved by -0.00226 -0.00081 -0.01481; energy -168580.142149
O1 -0.00013 0.00154 -0.00192
O2 0.00026 -0.00102 0.00280
O3 -0.00114 -0.00067 -0.00203
O4 -0.00020 -0.00020 -0.00120
O5 0.00148 -0.00143 -0.00080
O6 0.00100 0.00028 0.00022
O7 -0.02358 -0.00915 0.00563
O8 -0.00069 0.00055 0.00176
O9 0.00037 -0.00022 0.00205
O10 -0.00005 0.00113 -0.00121
O11 0.00253 -0.00057 -0.00187
O12 0.00044 0.00000 -0.00265
O13 0.00002 -0.00093 0.00047
O14 0.00029 -0.00061 0.00099
O15 -0.00611 0.00007 0.00288
O16 -0.02978 0.02403 -0.01433
O17 -0.00097 -0.00614 -0.00598
O18 -0.00037 -0.00454 0.00228
O19 -0.00369 -0.00335 -0.00139
O20 -0.00065 0.00109 -0.00372
O21 -0.00737 0.00685 -0.01070
O22 0.12288 -0.02703 0.12683
O23 -0.00012 0.00009 -0.00200
O24 -0.00070 0.00149 -0.00145
O25 0.00588 -0.00080 -0.00444
O26 -0.00066 0.00030 -0.00461
O27 0.00052 0.00006 -0.00089
O28 -0.00046 0.00013 0.00130
O29 0.00025 -0.00074 0.00061
O30 0.00075 0.00149 -0.00413
O31 -0.00086 0.00018 -0.00127
O32 -0.00019 0.00090 -0.00021
O33 -0.00070 0.00106 -0.00221
O34 -0.00176 0.00019 -0.00079
O35 -0.00158 -0.00035 0.00044
O36 -0.00025 0.00048 0.00086
Se1 0.00073 -0.00216 0.00390
Se2 0.00044 -0.00079 0.00102
Se3 0.00249 0.00464 0.00046
Se4 0.00141 -0.00077 0.00124
Se5 -0.00005 0.00061 -0.00185
Se6 -0.06231 0.02670 -0.06623
Se7 0.00224 -0.00033 -0.00190
Se8 0.00233 0.00175 -0.00329
Se9 -0.00340 -0.00177 0.00330
Se10 0.00244 -0.00076 0.00000
Se11 -0.00114 0.00254 0.00332
Se12 0.00344 -0.00280 0.00513
Sr1 -0.00047 0.00067 0.00817
Sr2 -0.00531 -0.00677 -0.02087
Sr3 0.00468 -0.00052 -0.01287
Sr4 0.00182 0.00109 0.00304
Cd1 0.00241 0.00339 0.00228
Cd2 -0.00014 0.00067 0.00269
Cd3 -0.00491 -0.00357 -0.00709
Cd4 0.00048 0.00035 0.00046
Eu1 0.00065 -0.00420 0.00089
Eu2 -0.00047 -0.00020 -0.00151
Eu3 0.00059 -0.00168 0.00236
Eu4 -0.00264 -0.00022 -0.00197

O23 moved by 0.01500 -0.00004 0.00001; energy -168580.142467
O1 -0.01537 0.02526 0.00866
O2 0.00025 0.00150 -0.00158
O3 -0.00014 0.00273 -0.00091
O4 0.00026 -0.00216 0.00174
O5 0.00008 -0.00363 0.00032
O6 0.00130 -0.00185 0.00211
O7 0.00147 0.00207 -0.00037
O8 -0.00136 0.00157 0.00029
O9 -0.00179 -0.00011 -0.00390
O10 0.00171 -0.00115 0.00009
O11 0.00106 -0.00112 -0.00023
O12 0.00514 -0.00039 0.00307
O13 0.00136 -0.00079 -0.00103
O14 0.00120 -0.00256 -0.00265
O15 0.00006 -0.00088 0.00073
O16 0.00487 -0.00001 -0.00830
O17 -0.00169 0.00309 -0.00157
O18 -0.00053 -0.00010 -0.00036
O19 -0.00204 0.00146 -0.00043
O20 -0.00221 0.00307 0.00275
O21 -0.00016 0.00102 0.00099
O22 -0.00429 0.00135 -0.00002
O23 -0.09914 -0.01062 0.00636
O24 -0.01050 0.02866 0.01973
O25 0.00104 0.00045 0.00039
O26 0.00397 -0.00472 0.00324
O27 0.00250 -0.00112 0.00106
O28 -0.00035 -0.00021 0.00002
O29 0.00200 -0.00018 0.00010
O30 -0.00048 0.00072 -0.00022
O31 -0.00075 -0.00217 0.00010
O32 0.00287 0.00201 0.00119
O33 0.01375 0.00091 0.00125
O34 -0.00056 0.00147 -0.00052
O35 -0.00038 -0.00149 -0.00165
O36 -0.00023 0.00033 -0.00018
Se1 0.07374 -0.04847 -0.01888
Se2 -0.00016 0.00293 -0.00202
Se3 0.00032 -0.00274 0.00159
Se4 -0.00701 -0.00023 -0.00664
Se5 -0.00109 0.00143 0.00123
Se6 0.00082 -0.00296 0.00514
Se7 -0.00186 0.00068 0.00052
Se8 0.00404 -0.00190 0.00259
Se9 -0.00343 0.00141 -0.00170
Se10 0.00202 -0.00233 0.00021
Se11 -0.00087 0.00654 -0.00609
Se12 0.00174 -0.00265 -0.00117
Sr1 0.01942 0.00427 0.00019
Sr2 0.00189 -0.00027 -0.00133
Sr3 0.00666 0.00163 -0.00144
Sr4 0.01114 0.00016 -0.00562
Cd1 -0.00203 0.00185 0.00047
Cd2 0.00160 0.00029 0.00000
Cd3 0.00112 -0.00108 0.00035
Cd4 0.00027 0.00218 0.00032
Eu1 -0.00442 0.00226 0.00207
Eu2 -0.00201 -0.00138 -0.00010
Eu3 -0.00173 -0.00295 0.00099
Eu4 -0.00315 -0.00105 -0.00095

O23 moved by -0.01500 0.00004 -0.00001; energy -168580.142475
O1 0.01271 -0.02410 -0.00850
O2 0.00048 -0.00021 -0.00013
O3 -0.00047 -0.00237 0.00008
O4 -0.00071 0.00142 0.00111
O5 0.00244 0.00071 -0.00016
O6 -0.00162 0.00072 -0.00066
O7 -0.00066 -0.00109 0.00033
O8 0.00011 0.00135 0.00091
O9 0.00030 0.00184 0.00289
O10 -0.00177 0.00287 -0.00040
O11 -0.00028 -0.00105 -0.00063
O12 -0.00231 -0.00072 -0.00237
O13 0.00102 0.00172 -0.00226
O14 0.00100 0.00084 0.00180
O15 -0.00101 -0.00119 -0.00116
O16 -0.00470 -0.00072 0.00803
O17 0.00114 -0.00217 0.00180
O18 0.00038 -0.00031 -0.00013
O19 0.00076 -0.00044 0.00041
O20 0.00258 -0.00105 -0.00230
O21 -0.00026 0.00068 0.00054
O22 0.00067 -0.00082 0.00015
O23 0.09957 0.01259 -0.00516
O24 0.00795 -0.02865 -0.02157
O25 -0.00023 0.00028 0.00056
O26 -0.00618 0.00393 -0.00485
O27 -0.00089 0.00145 -0.00114
O28 -0.00018 -0.00115 0.00066
O29 0.00010 -0.00103 -0.00002
O30 -0.00162 -0.00172 0.00064
O31 -0.00082 0.00169 -0.00025
O32 -0.00074 -0.00160 -0.00072
O33 -0.01144 0.00011 -0.00092
O34 -0.00041 -0.00168 0.00074
O35 -0.00173 -0.00092 -0.00060
O36 -0.00044 0.00092 -0.00076
Se1 -0.06900 0.04623 0.02050
Se2 0.00154 -0.00326 -0.00133
Se3 -0.00038 0.00125 0.00000
Se4 0.00463 0.00055 0.00360
Se5 -0.00195 -0.00004 0.00230
Se6 -0.00061 0.00381 -0.00316
Se7 0.00042 0.00153 -0.00016
Se8 -0.00137 0.00024 -0.00039
Se9 0.00038 0.00007 -0.00055
Se10 0.00038 -0.00026 -0.00113
Se11 -0.00056 -0.00150 0.00639
Se12 0.00167 -0.00075 -0.00073
Sr1 -0.02214 -0.00817 0.00024
Sr2 -0.00045 -0.00021 -0.00013
Sr3 -0.00454 -0.00207 0.00165
Sr4 -0.00964 0.00113 0.00622
Cd1 0.00084 -0.00099 0.00096
Cd2 -0.00074 0.00268 0.00009
Cd3 0.00054 0.00014 -0.00040
Cd4 0.00129 -0.00040 0.00059
Eu1 0.00401 -0.00151 -0.00082
Eu2 0.00133 0.00083 0.00222
Eu3 0.00247 0.00158 -0.00086
Eu4 -0.00091 -0.00101 -0.00105

O23 moved by 0.00628 0.01362 0.00002; energy -168580.140783
O1 0.00962 0.04284 -0.01212
O2 0.00155 0.00407 -0.00371
O3 0.00313 0.00513 0.00015
O4 -0.00108 0.00120 0.00121
O5 -0.00157 -0.00306 -0.00136
O6 -0.00043 -0.00222 0.00083
O7 0.00136 0.00190 -0.00009
O8 -0.00111 0.00390 0.00253
O9 -0.00104 0.00328 0.00324
O10 -0.00406 0.00448 -0.00030
O11 0.00064 0.00035 0.00061
O12 0.00558 0.00083 0.00386
O13 0.00054 0.00216 -0.00259
O14 0.00079 -0.00046 0.00124
O15 -0.00081 -0.00331 -0.00040
O16 0.00340 -0.00361 -0.00626
O17 0.00546 0.01606 -0.00383
O18 -0.00154 -0.00157 0.00106
O19 -0.00102 -0.00211 0.00010
O20 0.00128 0.01187 0.01002
O21 0.00138 0.00224 0.00293
O22 -0.00185 0.00015 -0.00070
O23 -0.05181 -0.33579 -0.11834
O24 0.01731 0.00390 0.03308
O25 0.00020 -0.00033 0.00098
O26 -0.00086 -0.00485 0.00020
O27 0.00121 -0.00028 -0.00018
O28 0.00013 -0.00019 -0.00006
O29 0.00128 -0.00205 0.00058
O30 0.00352 0.00477 -0.00363
O31 -0.00036 0.00275 0.00018
O32 0.00317 -0.00197 -0.00073
O33 0.00370 -0.00255 -0.00038
O34 0.00009 -0.00139 -0.00143
O35 -0.00059 0.00061 -0.00037
O36 -0.00062 0.00110 -0.00020
Se1 -0.00491 0.26869 0.09759
Se2 0.00400 -0.00465 -0.00108
Se3 -0.00704 -0.01046 0.00163
Se4 -0.00325 0.00337 -0.00137
Se5 -0.00174 -0.00152 0.00204
Se6 -0.00035 -0.00112 0.00321
Se7 -0.00056 0.00192 -0.00095
Se8 0.00247 -0.00144 -0.00374
Se9 -0.00196 0.00098 -0.00323
Se10 0.00130 0.00032 0.00285
Se11 0.00068 0.00615 -0.00192
Se12 -0.00034 -0.01065 -0.00154
Sr1 0.00545 0.00480 -0.00056
Sr2 0.00090 0.00188 -0.00271
Sr3 0.00757 0.00710 0.00717
Sr4 0.00743 0.00535 -0.00576
Cd1 -0.00081 -0.00171 0.00127
Cd2 0.00456 -0.00999 0.00351
Cd3 -0.00007 -0.00234 0.00010
Cd4 0.00149 -0.00052 -0.00042
Eu1 0.00432 0.00048 0.00035
Eu2 -0.00629 -0.00172 -0.00317
Eu3 -0.00731 -0.00246 0.00192
Eu4 -0.00220 -0.00025 -0.00125

O23 moved by -0.00628 -0.01362 -0.00002; energy -168580.140896
O1 -0.01193 -0.04006 0.01221
O2 -0.00082 -0.00276 0.00204
O3 -0.00375 -0.00469 -0.00096
O4 0.00064 -0.00191 0.00162
O5 0.00403 0.00006 0.00150
O6 0.00012 0.00113 0.00057
O7 -0.00055 -0.00088 0.00005
O8 -0.00015 -0.00095 -0.00131
O9 -0.00047 -0.00152 -0.00420
O10 0.00397 -0.00274 -0.00001
O11 0.00012 -0.00250 -0.00146
O12 -0.00277 -0.00191 -0.00317
O13 0.00184 -0.00122 -0.00071
O14 0.00141 -0.00123 -0.00202
O15 -0.00011 0.00121 0.00000
O16 -0.00313 0.00291 0.00579
O17 -0.00605 -0.01523 0.00411
O18 0.00137 0.00115 -0.00152
O19 -0.00027 0.00307 -0.00009
O20 -0.00090 -0.00981 -0.00962
O21 -0.00181 -0.00052 -0.00141
O22 -0.00179 0.00040 0.00082
O23 0.05371 0.31318 0.10768
O24 -0.01948 -0.00380 -0.03439
O25 0.00061 0.00108 -0.00002
O26 -0.00113 0.00391 -0.00166
O27 0.00044 0.00057 0.00013
O28 -0.00065 -0.00119 0.00075
O29 0.00083 0.00082 -0.00048
O30 -0.00555 -0.00571 0.00398
O31 -0.00121 -0.00323 -0.00033
O32 -0.00101 0.00232 0.00116
O33 -0.00172 0.00353 0.00070
O34 -0.00105 0.00114 0.00164
O35 -0.00150 -0.00301 -0.00187
O36 -0.00004 0.00014 -0.00073
Se1 0.00748 -0.24815 -0.08520
Se2 -0.00262 0.00431 -0.00223
Se3 0.00696 0.00888 -0.00006
Se4 0.00092 -0.00303 -0.00151
Se5 -0.00131 0.00289 0.00149
Se6 0.00060 0.00191 -0.00118
Se7 -0.00089 0.00031 0.00129
Se8 0.00023 -0.00023 0.00588
Se9 -0.00108 0.00046 0.00097
Se10 0.00111 -0.00282 -0.00374
Se11 -0.00209 -0.00097 0.00205
Se12 0.00374 0.00718 -0.00033
Sr1 -0.00804 -0.00844 0.00106
Sr2 0.00054 -0.00237 0.00123
Sr3 -0.00544 -0.00752 -0.00692
Sr4 -0.00616 -0.00400 0.00688
Cd1 -0.00036 0.00252 0.00014
Cd2 -0.00358 0.01280 -0.00334
Cd3 0.00173 0.00137 -0.00017
Cd4 0.00007 0.00230 0.00132
Eu1 -0.00467 0.00031 0.00093
Eu2 0.00552 0.00118 0.00525
Eu3 0.00791 0.00118 -0.00176
Eu4 -0.00186 -0.00180 -0.00077

O23 moved by 0.00226 0.00081 0.01481; energy -168580.141999
O1 0.00709 -0.01027 -0.02036
O2 0.00088 0.00208 -0.00153
O3 -0.00071 0.00205 -0.00207
O4 -0.00100 0.00180 -0.00137
O5 0.00065 -0.00279 -0.00031
O6 0.00265 -0.00068 -0.00080
O7 -0.00022 -0.00053 0.00036
O8 -0.00115 0.00350 0.00288
O9 -0.00101 0.00222 0.00205
O10 -0.00156 0.00217 -0.00161
O11 0.00021 -0.00002 0.00085
O12 0.00242 -0.00007 0.00099
O13 0.00154 -0.00166 -0.00054
O14 0.00066 0.00085 0.00588
O15 0.00235 -0.00190 0.00355
O16 -0.00481 -0.00102 0.00245
O17 -0.00184 0.00017 -0.00255
O18 -0.00126 -0.00098 0.00162
O19 -0.00107 -0.00378 0.00408
O20 0.00278 0.01202 0.00723
O21 0.00193 0.00147 0.00420
O22 -0.00278 -0.00043 0.00210
O23 -0.01134 -0.14878 -0.15454
O24 0.01469 0.03329 0.02969
O25 0.00005 0.00003 0.00170
O26 0.00210 -0.00418 -0.00163
O27 0.00199 -0.00077 0.00049
O28 -0.00067 -0.00117 0.00371
O29 0.00132 -0.00166 0.00158
O30 0.00066 0.00160 -0.00188
O31 -0.00057 0.00069 -0.00118
O32 0.00223 -0.00113 -0.00176
O33 -0.00160 -0.00006 -0.00413
O34 -0.00133 -0.00237 0.00052
O35 -0.00063 -0.00051 -0.00018
O36 0.00028 0.00060 0.00151
Se1 -0.00525 0.11842 0.11045
Se2 0.00179 -0.00202 0.00242
Se3 0.00025 -0.00319 0.00275
Se4 -0.00215 0.00054 0.00312
Se5 -0.00101 0.00102 -0.00128
Se6 0.00107 0.00215 -0.00162
Se7 -0.00236 0.00347 -0.00430
Se8 0.00265 -0.00193 -0.00355
Se9 -0.00109 0.00042 -0.00252
Se10 0.00319 0.00389 -0.00299
Se11 -0.00288 0.00624 -0.00245
Se12 -0.00025 -0.00826 -0.00304
Sr1 0.00000 -0.00198 0.00768
Sr2 -0.00039 0.00017 -0.00550
Sr3 0.00228 0.00398 0.00943
Sr4 -0.00382 0.00192 0.01298
Cd1 -0.00062 -0.00023 0.00156
Cd2 0.00043 -0.00078 0.00223
Cd3 -0.00007 -0.00025 -0.00242
Cd4 0.00114 0.00029 -0.00137
Eu1 0.00262 -0.00009 0.00209
Eu2 -0.00610 -0.00163 -0.00395
Eu3 -0.00097 -0.00103 0.00253
Eu4 -0.00145 -0.00088 -0.00324

O23 moved by -0.00226 -0.00081 -0.01481; energy -168580.142012
O1 -0.00951 0.01118 0.02061
O2 -0.00014 -0.00075 -0.00023
O3 0.00009 -0.00164 0.00122
O4 0.00056 -0.00256 0.00425
O5 0.00186 -0.00015 0.00048
O6 -0.00293 -0.00041 0.00219
O7 0.00103 0.00153 -0.00042
O8 -0.00011 -0.00056 -0.00168
O9 -0.00050 -0.00048 -0.00308
O10 0.00152 -0.00045 0.00131
O11 0.00058 -0.00214 -0.00169
O12 0.00048 -0.00103 -0.00021
O13 0.00086 0.00254 -0.00275
O14 0.00154 -0.00260 -0.00674
O15 -0.00328 -0.00018 -0.00397
O16 0.00500 0.00030 -0.00289
O17 0.00128 0.00082 0.00274
O18 0.00109 0.00057 -0.00211
O19 -0.00019 0.00486 -0.00417
O20 -0.00246 -0.01009 -0.00681
O21 -0.00235 0.00024 -0.00266
O22 -0.00088 0.00097 -0.00197
O23 0.00893 0.14288 0.15329
O24 -0.01649 -0.03205 -0.03087
O25 0.00076 0.00070 -0.00074
O26 -0.00422 0.00328 0.00015
O27 -0.00037 0.00108 -0.00054
O28 0.00015 -0.00017 -0.00305
O29 0.00081 0.00045 -0.00149
O30 -0.00278 -0.00260 0.00233
O31 -0.00101 -0.00117 0.00104
O32 -0.00007 0.00150 0.00220
O33 0.00360 0.00107 0.00449
O34 0.00039 0.00217 -0.00028
O35 -0.00147 -0.00190 -0.00207
O36 -0.00094 0.00065 -0.00245
Se1 0.00942 -0.11404 -0.10745
Se2 -0.00041 0.00170 -0.00581
Se3 -0.00029 0.00164 -0.00112
Se4 -0.00022 -0.00020 -0.00603
Se5 -0.00202 0.00038 0.00480
Se6 -0.00081 -0.00135 0.00365
Se7 0.00089 -0.00125 0.00467
Se8 0.00006 0.00024 0.00575
Se9 -0.00198 0.00107 0.00021
Se10 -0.00084 -0.00655 0.00209
Se11 0.00152 -0.00117 0.00264
Se12 0.00367 0.00486 0.00112
Sr1 -0.00119 -0.00101 -0.00710
Sr2 0.00187 -0.00063 0.00404
Sr3 0.00013 -0.00477 -0.00836
Sr4 0.00597 -0.00078 -0.01293
Cd1 -0.00059 0.00107 -0.00012
Cd2 0.00042 0.00372 -0.00216
Cd3 0.00174 -0.00071 0.00237
Cd4 0.00041 0.00150 0.00227
Eu1 -0.00302 0.00088 -0.00081
Eu2 0.00535 0.00107 0.00605
Eu3 0.00169 -0.00030 -0.00242
Eu4 -0.00262 -0.00118 0.00123

O24 moved by 0.01500 -0.00004 0.00001; energy -168580.141487
O1 -0.03797 -0.00580 0.00450
O2 0.00031 0.00507 -0.00273
O3 -0.00267 0.00087 -0.00189
O4 -0.00034 -0.00046 0.00163
O5 0.00173 -0.00256 0.00156
O6 0.00384 -0.00629 -0.00011
O7 0.00181 0.00220 -0.00036
O8 -0.00183 0.00188 0.00073
O9 -0.00126 -0.00174 -0.00470
O10 0.00107 -0.00131 -0.00065
O11 0.00068 -0.00128 0.00001
O12 0.00236 -0.00113 0.00063
O13 0.00159 0.00056 -0.00249
O14 0.00098 -0.00182 0.00369
O15 0.00125 -0.00616 0.00442
O16 0.00403 0.00165 -0.00436
O17 -0.00019 0.00350 -0.00143
O18 -0.00115 -0.00030 -0.00005
O19 -0.00142 -0.00020 0.00184
O20 0.00030 0.00293 0.00233
O21 0.00063 0.00099 0.00238
O22 -0.00269 0.00139 -0.00033
O23 -0.00959 0.02384 0.01572
O24 -0.22815 0.01827 -0.20628
O25 0.00077 0.00039 0.00090
O26 0.00450 0.00026 0.00430
O27 0.00262 -0.00091 0.00166
O28 -0.00159 0.00157 0.00637
O29 0.00309 -0.00401 0.00262
O30 -0.00212 -0.00104 0.00087
O31 0.00011 -0.00041 -0.00028
O32 0.01317 -0.00195 -0.00401
O33 0.00014 -0.00034 -0.00516
O34 -0.00069 -0.00036 0.00176
O35 0.00337 0.00202 -0.00146
O36 0.00053 0.00052 0.00091
Se1 0.23607 -0.04336 0.16746
Se2 0.00002 0.00011 -0.00151
Se3 0.00134 -0.00599 0.00513
Se4 -0.00642 0.00546 0.00498
Se5 -0.00237 -0.00137 0.00038
Se6 -0.00159 -0.00236 0.00517
Se7 -0.00294 0.00473 -0.00348
Se8 0.00686 -0.00231 0.00318
Se9 -0.00238 0.00104 -0.00162
Se10 0.00204 0.00032 -0.00554
Se11 -0.00201 0.00467 -0.00548
Se12 0.00149 -0.00268 -0.00311
Sr1 -0.00602 -0.00601 0.00062
Sr2 0.00218 -0.00031 -0.00273
Sr3 0.01047 0.00814 0.00405
Sr4 0.00513 -0.00091 -0.00387
Cd1 -0.00146 0.00351 0.00084
Cd2 -0.00001 0.00711 -0.00159
Cd3 0.00117 -0.00163 -0.00116
Cd4 0.00009 0.00237 -0.00128
Eu1 -0.00908 0.00198 0.00507
Eu2 0.01280 0.00222 0.00995
Eu3 0.00133 -0.00317 0.00494
Eu4 -0.00393 -0.00139 -0.00292

O24 moved by -0.01500 0.00004 -0.00001; energy -168580.141492
O1 0.03613 0.00695 -0.00413
O2 0.00040 -0.00373 0.00099
O3 0.00206 -0.00044 0.00105
O4 -0.00011 -0.00027 0.00121
O5 0.00077 -0.00038 -0.00142
O6 -0.00413 0.00510 0.00153
O7 -0.00098 -0.00120 0.00032
O8 0.00061 0.00101 0.00045
O9 -0.00022 0.00353 0.00375
O10 -0.00115 0.00308 0.00034
O11 0.00010 -0.00088 -0.00086
O12 0.00052 0.00004 0.00012
O13 0.00078 0.00040 -0.00084
O14 0.00122 0.00010 -0.00449
O15 -0.00222 0.00401 -0.00480
O16 -0.00379 -0.00240 0.00395
O17 -0.00035 -0.00248 0.00164
O18 0.00102 -0.00011 -0.00044
O19 0.00013 0.00120 -0.00186
O20 0.00008 -0.00085 -0.00181
O21 -0.00104 0.00073 -0.00083
O22 -0.00091 -0.00085 0.00044
O23 0.00888 -0.02515 -0.01586
O24 0.23183 -0.02102 0.21607
O25 0.00005 0.00033 0.00006
O26 -0.00664 -0.00119 -0.00588
O27 -0.00099 0.00123 -0.00174
O28 0.00104 -0.00289 -0.00565
O29 -0.00097 0.00273 -0.00250
O30 0.00004 0.00008 -0.00046
O31 -0.00168 -0.00004 0.00013
O32 -0.01078 0.00225 0.00438
O33 0.00191 0.00132 0.00545
O34 -0.00027 0.00013 -0.00155
O35 -0.00543 -0.00436 -0.00076
O36 -0.00118 0.00073 -0.00184
Se1 -0.23992 0.04561 -0.17799
Se2 0.00139 -0.00048 -0.00182
Se3 -0.00138 0.00442 -0.00353
Se4 0.00403 -0.00503 -0.00785
Se5 -0.00069 0.00269 0.00314
Se6 0.00179 0.00319 -0.00318
Se7 0.00150 -0.00247 0.00381
Se8 -0.00426 0.00071 -0.00096
Se9 -0.00068 0.00044 -0.00066
Se10 0.00037 -0.00290 0.00462
Se11 0.00062 0.00042 0.00575
Se12 0.00192 -0.00078 0.00121
Sr1 0.00481 0.00306 -0.00003
Sr2 -0.00071 -0.00017 0.00127
Sr3 -0.00820 -0.00843 -0.00386
Sr4 -0.00373 0.00236 0.00490
Cd1 0.00026 -0.00266 0.00058
Cd2 0.00086 -0.00423 0.00172
Cd3 0.00051 0.00066 0.00111
Cd4 0.00145 -0.00059 0.00219
Eu1 0.00871 -0.00124 -0.00387
Eu2 -0.01260 -0.00242 -0.00681
Eu3 -0.00065 0.00180 -0.00475
Eu4 -0.00016 -0.00066 0.00090

O24 moved by 0.00628 0.01362 0.00002; energy -168580.142395
O1 -0.02128 0.00062 -0.01505
O2 0.00204 0.00565 -0.00127
O3 -0.00115 0.00237 -0.00087
O4 -0.00051 0.00026 0.00181
O5 0.00047 -0.00206 0.00009
O6 -0.00385 -0.00088 0.00166
O7 0.00129 0.00239 -0.00010
O8 -0.00208 0.00366 0.00217
O9 -0.00393 0.00194 0.00024
O10 -0.00088 0.00140 -0.00010
O11 0.00041 -0.00056 -0.00013
O12 0.00180 -0.00025 0.00063
O13 -0.00027 0.00461 -0.00432
O14 0.00068 -0.00065 0.00000
O15 -0.00382 -0.00233 -0.00257
O16 0.00288 -0.00048 -0.00114
O17 0.00402 0.00799 0.00133
O18 -0.00251 -0.00191 0.00072
O19 -0.00108 -0.00109 0.00061
O20 0.00044 0.00334 0.00176
O21 0.00022 0.00139 0.00108
O22 0.00112 0.00104 -0.00201
O23 0.02150 0.00157 0.03271
O24 -0.08077 -0.08244 -0.06693
O25 0.00055 0.00023 0.00045
O26 0.00000 -0.00122 0.00034
O27 0.00122 -0.00015 0.00023
O28 -0.00022 0.00021 0.00242
O29 0.00130 -0.00427 0.00110
O30 -0.00022 0.00040 -0.00078
O31 -0.00008 0.00088 -0.00002
O32 0.00632 -0.00387 -0.00199
O33 -0.00026 -0.00055 -0.00031
O34 -0.00010 -0.00084 0.00039
O35 0.00078 0.00145 -0.00093
O36 -0.00052 0.00115 -0.00078
Se1 0.06039 0.04428 0.03738
Se2 0.00105 -0.00194 -0.00204
Se3 -0.00245 -0.00985 0.00435
Se4 0.00019 0.00506 -0.00078
Se5 -0.00318 -0.00288 0.00348
Se6 -0.00328 -0.00084 0.00284
Se7 0.00214 0.00241 0.00069
Se8 0.00529 0.00042 -0.00117
Se9 -0.00156 0.00052 -0.00148
Se10 0.00126 0.00061 -0.00135
Se11 -0.00067 0.00398 -0.00155
Se12 0.00099 -0.00372 -0.00095
Sr1 -0.00467 -0.00431 0.00003
Sr2 0.00082 0.00076 -0.00011
Sr3 0.00756 0.02321 0.00005
Sr4 0.00325 0.00073 -0.00291
Cd1 0.00074 -0.00145 0.00076
Cd2 0.00157 0.00011 0.00033
Cd3 0.00036 -0.00287 -0.00060
Cd4 0.00130 0.00036 -0.00036
Eu1 -0.00136 0.00099 0.00163
Eu2 0.01114 0.00712 0.00969
Eu3 -0.00191 -0.00092 0.00305
Eu4 -0.00250 -0.00079 -0.00143

O24 moved by -0.00628 -0.01362 -0.00002; energy -168580.142403
O1 0.01863 0.00028 0.01513
O2 -0.00126 -0.00424 -0.00044
O3 0.00047 -0.00192 -0.00001
O4 0.00006 -0.00100 0.00102
O5 0.00204 -0.00091 0.00008
O6 0.00359 -0.00019 -0.00029
O7 -0.00049 -0.00139 0.00004
O8 0.00081 -0.00069 -0.00093
O9 0.00240 -0.00020 -0.00121
O10 0.00083 0.00032 -0.00023
O11 0.00037 -0.00159 -0.00069
O12 0.00109 -0.00084 0.00012
O13 0.00270 -0.00377 0.00106
O14 0.00152 -0.00107 -0.00078
O15 0.00292 0.00023 0.00220
O16 -0.00268 -0.00024 0.00067
O17 -0.00461 -0.00699 -0.00117
O18 0.00232 0.00148 -0.00118
O19 -0.00020 0.00210 -0.00061
O20 -0.00006 -0.00126 -0.00122
O21 -0.00062 0.00033 0.00050
O22 -0.00481 -0.00049 0.00217
O23 -0.02285 -0.00264 -0.03371
O24 0.07693 0.08468 0.06348
O25 0.00026 0.00049 0.00053
O26 -0.00203 0.00032 -0.00181
O27 0.00043 0.00045 -0.00026
O28 -0.00031 -0.00156 -0.00168
O29 0.00084 0.00303 -0.00098
O30 -0.00188 -0.00139 0.00119
O31 -0.00148 -0.00136 -0.00014
O32 -0.00412 0.00420 0.00239
O33 0.00227 0.00157 0.00063
O34 -0.00085 0.00061 -0.00014
O35 -0.00285 -0.00386 -0.00132
O36 -0.00013 0.00009 -0.00012
Se1 -0.05435 -0.04426 -0.03344
Se2 0.00032 0.00159 -0.00128
Se3 0.00243 0.00823 -0.00269
Se4 -0.00252 -0.00474 -0.00209
Se5 0.00015 0.00429 -0.00002
Se6 0.00356 0.00165 -0.00083
Se7 -0.00362 -0.00016 -0.00038
Se8 -0.00257 -0.00210 0.00334
Se9 -0.00149 0.00095 -0.00084
Se10 0.00114 -0.00319 0.00038
Se11 -0.00075 0.00114 0.00169
Se12 0.00241 0.00027 -0.00099
Sr1 0.00347 0.00129 0.00060
Sr2 0.00064 -0.00123 -0.00141
Sr3 -0.00564 -0.02587 0.00053
Sr4 -0.00185 0.00069 0.00389
Cd1 -0.00192 0.00228 0.00069
Cd2 -0.00070 0.00287 -0.00021
Cd3 0.00131 0.00191 0.00050
Cd4 0.00025 0.00143 0.00122
Eu1 0.00094 -0.00020 -0.00030
Eu2 -0.01150 -0.00773 -0.00716
Eu3 0.00261 -0.00040 -0.00288
Eu4 -0.00157 -0.00126 -0.00062

O24 moved by 0.00226 0.00081 0.01481; energy -168580.140540
O1 -0.00367 -0.02391 0.03107
O2 0.00158 0.00528 -0.00592
O3 -0.00217 0.00022 -0.00403
O4 -0.00054 -0.00003 0.00180
O5 0.00375 -0.00166 0.00304
O6 0.00311 -0.00167 -0.00328
O7 0.00087 0.00121 -0.00102
O8 -0.00484 0.00836 0.00569
O9 -0.00554 0.00344 -0.00408
O10 0.00101 -0.00051 -0.00172
O11 0.00083 0.00010 0.00171
O12 0.00311 -0.00125 0.00236
O13 0.00144 0.00027 -0.00238
O14 0.00095 -0.00179 0.00576
O15 0.00530 -0.00858 0.00662
O16 0.00088 0.00046 -0.00596
O17 -0.00091 0.00199 -0.00309
O18 -0.00479 -0.00146 0.00234
O19 -0.00054 0.00036 0.00363
O20 0.00054 0.00367 0.00392
O21 0.00166 0.00048 0.00435
O22 -0.00438 -0.00069 0.00078
O23 0.01965 0.02947 0.02915
O24 -0.23379 0.02049 -0.32213
O25 0.00005 -0.00010 0.00208
O26 0.00262 -0.00092 0.00258
O27 0.00233 -0.00075 0.00264
O28 -0.00110 0.00145 0.00925
O29 0.00320 -0.00309 0.00284
O30 -0.00383 -0.00256 0.00272
O31 -0.00095 -0.00056 -0.00086
O32 0.00387 -0.00130 -0.00481
O33 -0.00459 0.00221 -0.00224
O34 -0.00060 -0.00050 0.00371
O35 0.00301 0.00228 -0.00149
O36 -0.00028 0.00070 0.00139
Se1 0.19226 -0.03840 0.23474
Se2 0.00070 -0.00049 -0.00116
Se3 0.00090 -0.00403 0.00947
Se4 -0.00069 0.00043 0.00649
Se5 -0.00131 -0.00133 -0.00014
Se6 0.00202 -0.00054 0.00430
Se7 -0.00515 0.00472 -0.00452
Se8 0.01171 -0.00491 -0.00028
Se9 -0.00218 0.00078 -0.00435
Se10 0.00149 -0.00030 -0.00983
Se11 -0.00291 0.00357 -0.00518
Se12 0.00168 -0.00227 -0.00594
Sr1 -0.00776 -0.00594 0.00171
Sr2 0.00171 0.00144 -0.00673
Sr3 0.00536 0.00519 0.01070
Sr4 0.00566 -0.00314 -0.00825
Cd1 -0.00103 -0.00024 0.00401
Cd2 -0.00317 0.01153 -0.00205
Cd3 -0.00073 -0.00165 -0.00219
Cd4 0.00098 0.00179 -0.00424
Eu1 -0.00342 0.00188 0.00687
Eu2 0.01192 0.00202 0.01507
Eu3 0.00679 0.00011 -0.00004
Eu4 -0.00207 -0.00132 -0.00483

O24 moved by -0.00226 -0.00081 -0.01481; energy -168580.140464
O1 0.00078 0.02569 -0.03176
O2 -0.00084 -0.00394 0.00415
O3 0.00157 0.00020 0.00321
O4 0.00009 -0.00070 0.00107
O5 -0.00129 -0.00131 -0.00289
O6 -0.00345 0.00060 0.00466
O7 -0.00005 -0.00019 0.00095
O8 0.00351 -0.00531 -0.00443
O9 0.00404 -0.00173 0.00299
O10 -0.00109 0.00226 0.00143
O11 -0.00004 -0.00224 -0.00255
O12 -0.00023 0.00016 -0.00160
O13 0.00094 0.00070 -0.00096
O14 0.00126 0.00006 -0.00655
O15 -0.00619 0.00637 -0.00696
O16 -0.00059 -0.00117 0.00551
O17 0.00037 -0.00102 0.00330
O18 0.00457 0.00102 -0.00283
O19 -0.00075 0.00064 -0.00365
O20 -0.00017 -0.00161 -0.00341
O21 -0.00208 0.00124 -0.00282
O22 0.00075 0.00123 -0.00068
O23 -0.02157 -0.03134 -0.03012
O24 0.24996 -0.02544 0.34011
O25 0.00076 0.00083 -0.00111
O26 -0.00473 0.00001 -0.00407
O27 -0.00071 0.00106 -0.00270
O28 0.00058 -0.00279 -0.00856
O29 -0.00107 0.00184 -0.00274
O30 0.00179 0.00162 -0.00232
O31 -0.00062 0.00009 0.00072
O32 -0.00179 0.00167 0.00524
O33 0.00666 -0.00121 0.00262
O34 -0.00032 0.00026 -0.00349
O35 -0.00505 -0.00462 -0.00076
O36 -0.00040 0.00056 -0.00235
Se1 -0.20656 0.04268 -0.25146
Se2 0.00070 0.00013 -0.00220
Se3 -0.00096 0.00250 -0.00783
Se4 -0.00163 -0.00012 -0.00945
Se5 -0.00175 0.00265 0.00371
Se6 -0.00180 0.00133 -0.00223
Se7 0.00369 -0.00248 0.00488
Se8 -0.00888 0.00325 0.00264
Se9 -0.00088 0.00069 0.00205
Se10 0.00089 -0.00225 0.00896
Se11 0.00154 0.00156 0.00536
Se12 0.00172 -0.00117 0.00404
Sr1 0.00662 0.00299 -0.00115
Sr2 -0.00023 -0.00189 0.00524
Sr3 -0.00319 -0.00544 -0.01050
Sr4 -0.00433 0.00460 0.00928
Cd1 -0.00016 0.00107 -0.00256
Cd2 0.00410 -0.00874 0.00214
Cd3 0.00238 0.00066 0.00216
Cd4 0.00058 -0.00001 0.00512
Eu1 0.00305 -0.00109 -0.00562
Eu2 -0.01138 -0.00222 -0.01212
Eu3 -0.00614 -0.00142 0.00010
Eu4 -0.00201 -0.00073 0.00281

O25 moved by 0.01500 -0.00004 0.00001; energy -168580.141372
O1 -0.00089 0.00060 0.00008
O2 0.00047 0.00073 -0.00171
O3 -0.00133 0.00077 -0.00155
O4 0.00490 0.00401 -0.00535
O5 0.00352 0.00860 0.00195
O6 0.00025 -0.00006 -0.00053
O7 -0.00117 -0.00211 0.00066
O8 0.00027 0.00667 0.00347
O9 -0.00123 0.00263 -0.00219
O10 -0.00092 0.00231 -0.00118
O11 -0.01215 0.02369 0.01594
O12 -0.03543 -0.00076 -0.00619
O13 0.00152 0.00051 -0.00208
O14 0.00522 -0.00118 0.00373
O15 0.00780 -0.00353 -0.00337
O16 -0.00022 -0.00028 -0.00237
O17 -0.00028 0.00011 -0.00025
O18 0.00343 0.00822 -0.00666
O19 0.00413 0.00469 0.00188
O20 0.00448 -0.00309 0.00367
O21 0.00187 -0.00641 0.00159
O22 -0.00446 -0.00114 -0.00509
O23 0.00011 -0.00108 -0.00048
O24 -0.00080 -0.00004 -0.00143
O25 -0.24591 -0.12687 0.12078
O26 -0.00263 0.00030 0.00297
O27 -0.00217 0.00243 0.00042
O28 -0.00010 -0.00017 -0.00035
O29 0.00400 -0.00034 0.00288
O30 -0.00386 -0.00118 0.00285
O31 0.00020 0.00240 -0.00117
O32 0.00065 -0.00131 -0.00082
O33 -0.00001 -0.00178 -0.00434
O34 0.00179 -0.00165 0.00087
O35 -0.00077 -0.00162 -0.00043
O36 -0.00017 -0.00086 -0.00042
Se1 0.00156 -0.00001 0.00171
Se2 0.00068 -0.00307 0.00435
Se3 0.00079 -0.00094 0.00144
Se4 0.00093 0.00099 0.00242
Se5 -0.00250 0.00138 0.00182
Se6 0.00589 0.00161 0.00555
Se7 -0.00622 0.00181 -0.00480
Se8 -0.00167 -0.00746 0.00317
Se9 0.23780 0.11897 -0.12073
Se10 -0.00202 -0.00357 -0.00050
Se11 0.00295 -0.00524 -0.00571
Se12 -0.00019 0.00340 -0.00533
Sr1 0.00154 0.00144 -0.00250
Sr2 0.02300 -0.00154 -0.00661
Sr3 -0.00020 0.00050 0.00182
Sr4 -0.00890 0.00430 0.00082
Cd1 -0.00008 -0.00024 0.00185
Cd2 0.00114 -0.00440 0.00141
Cd3 0.00606 0.00008 -0.00391
Cd4 -0.00433 -0.00554 -0.00037
Eu1 0.00085 -0.00081 0.00075
Eu2 -0.00157 -0.00018 0.00164
Eu3 0.00051 0.00041 -0.00088
Eu4 0.01384 -0.01509 0.00678

O25 moved by -0.01500 0.00004 -0.00001; energy -168580.141339
O1 -0.00156 0.00056 0.00008
O2 0.00027 0.00060 -0.00003
O3 0.00070 -0.00033 0.00069
O4 -0.00540 -0.00479 0.00823
O5 -0.00102 -0.01144 -0.00179
O6 -0.00053 -0.00104 0.00192
O7 0.00196 0.00313 -0.00071
O8 -0.00152 -0.00367 -0.00222
O9 -0.00027 -0.00085 0.00119
O10 0.00087 -0.00056 0.00085
O11 0.01325 -0.02577 -0.01695
O12 0.03884 -0.00002 0.00680
O13 0.00085 0.00040 -0.00120
O14 -0.00298 -0.00054 -0.00453
O15 -0.00860 0.00140 0.00289
O16 0.00043 -0.00045 0.00198
O17 -0.00029 0.00086 0.00045
O18 -0.00358 -0.00851 0.00609
O19 -0.00535 -0.00360 -0.00187
O20 -0.00403 0.00507 -0.00310
O21 -0.00227 0.00803 -0.00005
O22 0.00076 0.00167 0.00517
O23 -0.00115 -0.00005 0.00038
O24 -0.00152 -0.00002 -0.00060
O25 0.25105 0.13693 -0.12638
O26 0.00051 -0.00122 -0.00447
O27 0.00372 -0.00217 -0.00051
O28 -0.00040 -0.00119 0.00101
O29 -0.00185 -0.00085 -0.00279
O30 0.00175 0.00020 -0.00241
O31 -0.00177 -0.00289 0.00103
O32 0.00152 0.00166 0.00125
O33 0.00210 0.00278 0.00466
O34 -0.00267 0.00140 -0.00066
O35 -0.00132 -0.00080 -0.00177
O36 -0.00050 0.00207 -0.00051
Se1 0.00273 -0.00020 0.00084
Se2 0.00069 0.00274 -0.00772
Se3 -0.00083 -0.00061 0.00017
Se4 -0.00333 -0.00064 -0.00533
Se5 -0.00055 0.00003 0.00169
Se6 -0.00555 -0.00084 -0.00357
Se7 0.00467 0.00042 0.00510
Se8 0.00433 0.00573 -0.00100
Se9 -0.24857 -0.12762 0.12672
Se10 0.00435 0.00097 -0.00040
Se11 -0.00421 0.01030 0.00588
Se12 0.00359 -0.00676 0.00341
Sr1 -0.00266 -0.00439 0.00307
Sr2 -0.01927 0.00105 0.00418
Sr3 0.00231 -0.00082 -0.00166
Sr4 0.01024 -0.00288 0.00022
Cd1 -0.00111 0.00105 -0.00041
Cd2 -0.00023 0.00719 -0.00128
Cd3 -0.00436 -0.00108 0.00383
Cd4 0.00586 0.00731 0.00128
Eu1 -0.00118 0.00158 0.00050
Eu2 0.00080 -0.00039 0.00046
Eu3 0.00013 -0.00172 0.00104
Eu4 -0.01788 0.01361 -0.00913

O25 moved by 0.00628 0.01362 0.00002; energy -168580.140852
O1 -0.00098 0.00103 0.00012
O2 0.00015 0.00140 -0.00243
O3 -0.00222 0.00154 -0.00275
O4 0.00356 0.00241 -0.00388
O5 0.00610 0.01293 0.00226
O6 0.00042 -0.00036 -0.00028
O7 -0.00036 -0.00259 0.00094
O8 0.00048 0.00907 0.00506
O9 -0.00089 0.00308 -0.00245
O10 0.00072 0.00266 -0.00188
O11 0.02088 0.03935 0.00360
O12 -0.01461 0.00983 -0.02615
O13 0.00213 0.00160 -0.00345
O14 0.00440 -0.00240 0.00425
O15 0.00362 -0.00279 -0.00201
O16 0.00021 -0.00130 -0.00210
O17 -0.00069 0.00042 -0.00050
O18 0.00883 0.00878 -0.00920
O19 0.00223 0.00233 0.00082
O20 0.00081 -0.00237 0.00177
O21 -0.00458 0.00051 0.00098
O22 -0.00330 -0.00204 -0.00081
O23 -0.00018 -0.00153 -0.00051
O24 -0.00097 -0.00018 -0.00161
O25 -0.21575 -0.24488 0.15980
O26 -0.00223 -0.00037 0.00468
O27 0.00265 0.00776 0.00315
O28 -0.00113 0.00108 -0.00049
O29 -0.00001 -0.00404 0.00043
O30 -0.00362 0.00074 0.00111
O31 0.00017 0.00270 -0.00066
O32 0.00103 -0.00198 -0.00096
O33 0.00056 -0.00207 -0.00293
O34 -0.00275 0.00014 0.00207
O35 -0.00230 0.00154 -0.00482
O36 0.00018 0.00471 -0.00139
Se1 0.00130 0.00019 0.00194
Se2 -0.00054 -0.00322 0.00289
Se3 0.00176 -0.00168 0.00243
Se4 -0.00063 0.00243 0.00169
Se5 -0.00089 -0.00288 0.00353
Se6 0.00191 0.00489 0.00337
Se7 -0.00290 0.00428 -0.00486
Se8 -0.00283 -0.00940 0.00339
Se9 0.19885 0.17556 -0.12208
Se10 0.00123 -0.00454 0.00002
Se11 -0.00362 -0.00569 -0.00862
Se12 0.00321 0.00015 -0.00136
Sr1 0.00328 0.00341 0.00091
Sr2 0.00685 0.00409 -0.00251
Sr3 0.00079 0.00018 0.00148
Sr4 -0.00465 0.00445 0.00023
Cd1 -0.00116 -0.00056 0.00245
Cd2 0.00025 -0.00909 0.00283
Cd3 0.00585 -0.00501 -0.00792
Cd4 -0.00948 -0.00881 0.00015
Eu1 0.00022 -0.00058 0.00144
Eu2 0.00007 -0.00004 0.00249
Eu3 0.00210 -0.00169 -0.00247
Eu4 -0.00357 0.00685 -0.00118

O25 moved by -0.00628 -0.01362 -0.00002; energy -168580.140740
O1 -0.00147 0.00012 0.00005
O2 0.00060 -0.00007 0.00070
O3 0.00162 -0.00111 0.00192
O4 -0.00403 -0.00312 0.00674
O5 -0.00357 -0.01575 -0.00205
O6 -0.00071 -0.00075 0.00169
O7 0.00118 0.00362 -0.00099
O8 -0.00172 -0.00614 -0.00388
O9 -0.00061 -0.00131 0.00144
O10 -0.00080 -0.00090 0.00158
O11 -0.02115 -0.04276 -0.00410
O12 0.01757 -0.01089 0.02725
O13 0.00025 -0.00067 0.00016
O14 -0.00220 0.00073 -0.00507
O15 -0.00453 0.00071 0.00159
O16 0.00000 0.00056 0.00174
O17 0.00013 0.00056 0.00070
O18 -0.00893 -0.00912 0.00861
O19 -0.00350 -0.00134 -0.00086
O20 -0.00047 0.00445 -0.00126
O21 0.00414 0.00124 0.00056
O22 -0.00036 0.00259 0.00099
O23 -0.00086 0.00038 0.00040
O24 -0.00133 0.00011 -0.00042
O25 0.23309 0.25949 -0.17254
O26 0.00010 -0.00058 -0.00612
O27 -0.00106 -0.00732 -0.00318
O28 0.00062 -0.00244 0.00117
O29 0.00220 0.00283 -0.00029
O30 0.00157 -0.00168 -0.00074
O31 -0.00175 -0.00316 0.00051
O32 0.00113 0.00234 0.00140
O33 0.00151 0.00307 0.00326
O34 0.00182 -0.00040 -0.00185
O35 0.00020 -0.00393 0.00257
O36 -0.00086 -0.00349 0.00045
Se1 0.00298 -0.00038 0.00060
Se2 0.00193 0.00286 -0.00621
Se3 -0.00182 0.00011 -0.00082
Se4 -0.00174 -0.00209 -0.00461
Se5 -0.00215 0.00424 -0.00002
Se6 -0.00166 -0.00410 -0.00145
Se7 0.00139 -0.00211 0.00521
Se8 0.00553 0.00776 -0.00124
Se9 -0.21759 -0.18738 0.13318
Se10 0.00113 0.00197 -0.00092
Se11 0.00229 0.01077 0.00874
Se12 0.00022 -0.00364 -0.00050
Sr1 -0.00446 -0.00636 -0.00028
Sr2 -0.00511 -0.00463 0.00091
Sr3 0.00134 -0.00051 -0.00134
Sr4 0.00599 -0.00298 0.00084
Cd1 -0.00004 0.00136 -0.00102
Cd2 0.00060 0.01193 -0.00274
Cd3 -0.00425 0.00398 0.00789
Cd4 0.01117 0.01056 0.00076
Eu1 -0.00055 0.00135 -0.00020
Eu2 -0.00083 -0.00050 -0.00041
Eu3 -0.00142 0.00035 0.00261
Eu4 -0.00080 -0.00840 -0.00107

O25 moved by 0.00226 0.00081 0.01481; energy -168580.142424
O1 -0.00155 -0.00014 0.00077
O2 0.00039 0.00052 0.00139
O3 0.00167 -0.00076 0.00246
O4 -0.00222 -0.00138 0.00312
O5 0.00115 -0.00053 0.00004
O6 -0.00104 -0.00112 0.00254
O7 0.00164 0.00452 0.00079
O8 -0.00122 -0.00096 -0.00111
O9 -0.00023 -0.00015 0.00127
O10 -0.00187 0.00018 0.00241
O11 0.01435 -0.00330 -0.02138
O12 -0.00955 -0.02651 0.02412
O13 0.00064 0.00005 -0.00013
O14 -0.00008 -0.00049 -0.00460
O15 -0.00065 -0.00042 0.00056
O16 -0.00106 0.00042 0.00743
O17 0.00015 0.00071 0.00132
O18 -0.00532 -0.00550 0.00335
O19 -0.00100 -0.00043 -0.00144
O20 0.00242 -0.00022 -0.00108
O21 -0.00136 0.00244 -0.00269
O22 -0.00325 0.00218 0.00435
O23 -0.00050 -0.00011 0.00106
O24 -0.00069 -0.00027 0.00044
O25 0.07932 0.09411 -0.12468
O26 -0.00049 0.00085 0.00003
O27 -0.00104 0.00178 -0.00222
O28 0.00038 -0.00112 -0.00054
O29 0.00579 0.00152 0.00150
O30 0.00132 -0.00075 -0.00089
O31 -0.00145 -0.00138 0.00079
O32 0.00087 0.00145 0.00184
O33 0.00110 0.00109 0.00190
O34 0.00047 -0.00016 -0.00175
O35 -0.00059 -0.00244 0.00077
O36 -0.00089 -0.00266 -0.00007
Se1 0.00231 0.00031 -0.00093
Se2 0.00242 0.00050 -0.00413
Se3 -0.00169 -0.00007 -0.00149
Se4 -0.00071 -0.00094 -0.00589
Se5 -0.00203 0.00225 0.00018
Se6 -0.00037 -0.00440 -0.00622
Se7 -0.00325 -0.00303 0.00315
Se8 0.00321 0.00307 -0.00070
Se9 -0.08040 -0.05799 0.10587
Se10 0.00033 -0.00067 0.00086
Se11 0.00111 0.00151 0.00149
Se12 0.00152 -0.00091 0.00285
Sr1 -0.00557 -0.00256 -0.00636
Sr2 -0.00084 -0.00001 0.00538
Sr3 0.00244 -0.00046 -0.00222
Sr4 0.00292 -0.00103 0.00116
Cd1 -0.00125 0.00017 -0.00217
Cd2 -0.00113 0.00890 -0.00172
Cd3 0.00023 -0.00402 0.00231
Cd4 0.00221 0.00184 0.00326
Eu1 -0.00066 0.00157 -0.00248
Eu2 -0.00099 0.00026 -0.00053
Eu3 0.00120 -0.00097 0.00013
Eu4 0.00335 -0.00426 0.00655

O25 moved by -0.00226 -0.00081 -0.01481; energy -168580.142406
O1 -0.00090 0.00131 -0.00062
O2 0.00036 0.00080 -0.00312
O3 -0.00228 0.00118 -0.00330
O4 0.00179 0.00067 -0.00035
O5 0.00134 -0.00241 0.00009
O6 0.00075 0.00002 -0.00115
O7 -0.00085 -0.00359 -0.00084
O8 -0.00003 0.00396 0.00238
O9 -0.00126 0.00191 -0.00224
O10 0.00177 0.00158 -0.00273
O11 -0.01343 0.00125 0.02062
O12 0.01191 0.02455 -0.02279
O13 0.00173 0.00087 -0.00317
O14 0.00230 -0.00123 0.00384
O15 -0.00030 -0.00167 -0.00096
O16 0.00132 -0.00118 -0.00798
O17 -0.00071 0.00025 -0.00114
O18 0.00521 0.00514 -0.00387
O19 -0.00028 0.00143 0.00142
O20 -0.00202 0.00228 0.00160
O21 0.00091 -0.00069 0.00424
O22 -0.00032 -0.00169 -0.00429
O23 -0.00053 -0.00103 -0.00118
O24 -0.00162 0.00022 -0.00247
O25 -0.07606 -0.09113 0.12541
O26 -0.00157 -0.00173 -0.00157
O27 0.00267 -0.00146 0.00215
O28 -0.00091 -0.00023 0.00123
O29 -0.00376 -0.00276 -0.00144
O30 -0.00337 -0.00020 0.00128
O31 -0.00011 0.00093 -0.00096
O32 0.00128 -0.00109 -0.00142
O33 0.00095 -0.00012 -0.00161
O34 -0.00142 -0.00007 0.00198
O35 -0.00151 0.00005 -0.00300
O36 0.00024 0.00394 -0.00087
Se1 0.00196 -0.00051 0.00350
Se2 -0.00101 -0.00088 0.00086
Se3 0.00163 -0.00148 0.00310
Se4 -0.00164 0.00128 0.00299
Se5 -0.00101 -0.00088 0.00334
Se6 0.00058 0.00532 0.00827
Se7 0.00185 0.00531 -0.00285
Se8 -0.00054 -0.00477 0.00284
Se9 0.07553 0.05753 -0.10839
Se10 0.00207 -0.00191 -0.00177
Se11 -0.00252 0.00360 -0.00123
Se12 0.00190 -0.00256 -0.00473
Sr1 0.00438 -0.00037 0.00697
Sr2 0.00217 -0.00043 -0.00680
Sr3 -0.00035 0.00014 0.00239
Sr4 -0.00160 0.00252 -0.00011
Cd1 0.00007 0.00067 0.00362
Cd2 0.00203 -0.00604 0.00188
Cd3 0.00145 0.00308 -0.00245
Cd4 -0.00073 -0.00012 -0.00239
Eu1 0.00033 -0.00083 0.00376
Eu2 0.00025 -0.00082 0.00262
Eu3 -0.00054 -0.00038 0.00002
Eu4 -0.00755 0.00246 -0.00859

O26 moved by 0.01500 -0.00004 0.00001; energy -168580.142769
O1 0.00207 0.00155 -0.00188
O2 0.00063 0.00062 -0.00098
O3 -0.00045 0.00005 0.00003
O4 -0.00052 -0.00017 0.00307
O5 -0.00042 0.00791 -0.01198
O6 0.00383 0.00123 -0.00246
O7 -0.00002 0.00049 -0.00034
O8 -0.00064 0.00179 0.00005
O9 -0.00195 0.00149 -0.00082
O10 -0.00189 0.00244 0.00040
O11 0.00050 0.00066 0.00002
O12 0.00157 0.00118 0.00137
O13 0.00145 0.00042 -0.00183
O14 0.00129 -0.00098 -0.00077
O15 0.00023 -0.00131 -0.00040
O16 -0.00128 -0.00020 -0.00026
O17 0.00004 -0.00001 0.00020
O18 -0.00035 0.00009 -0.00154
O19 0.00065 0.00062 -0.00020
O20 0.00035 -0.00024 -0.00024
O21 -0.00029 0.00066 0.00064
O22 -0.00227 0.00030 -0.00024
O23 0.00462 -0.00278 0.00253
O24 0.00445 -0.00148 0.00197
O25 -0.00116 -0.00018 0.00129
O26 -0.05843 -0.00735 0.04468
O27 -0.01477 -0.00251 0.03165
O28 0.00020 -0.00083 -0.00047
O29 0.00134 -0.00040 -0.00015
O30 -0.00047 -0.00131 0.00068
O31 -0.00141 -0.00677 -0.00100
O32 0.00564 0.00108 -0.00535
O33 0.00476 0.00152 0.00020
O34 0.00147 -0.00068 0.00080
O35 -0.00102 -0.00121 -0.00116
O36 0.00001 0.00028 0.00012
Se1 -0.00241 -0.00111 0.00164
Se2 0.00373 0.00130 -0.00297
Se3 -0.00081 -0.00045 0.00085
Se4 -0.00601 -0.00288 0.00151
Se5 -0.00180 0.00068 0.00211
Se6 0.00071 0.00040 0.00151
Se7 -0.00120 0.00108 0.00091
Se8 0.00110 -0.00153 0.00170
Se9 -0.00201 -0.00116 -0.00419
Se10 -0.00155 -0.00130 0.00052
Se11 0.06079 0.00929 -0.06488
Se12 0.00200 -0.00069 -0.00107
Sr1 0.00673 -0.00522 0.00043
Sr2 0.00042 0.00155 0.00053
Sr3 -0.00053 0.00148 -0.00075
Sr4 -0.00213 0.00151 0.00069
Cd1 0.00026 -0.00135 0.00134
Cd2 -0.00119 -0.00229 -0.00085
Cd3 0.00062 -0.00084 0.00035
Cd4 0.00438 0.00023 0.00148
Eu1 0.00589 0.00188 0.00329
Eu2 -0.00242 0.00025 0.00201
Eu3 -0.01038 0.00500 -0.00205
Eu4 -0.00195 -0.00177 -0.00172

O26 moved by -0.01500 0.00004 -0.00001; energy -168580.142795
O1 -0.00453 -0.00035 0.00201
O2 0.00011 0.00071 -0.00074
O3 -0.00016 0.00038 -0.00086
O4 0.00008 -0.00059 -0.00025
O5 0.00269 -0.01096 0.01183
O6 -0.00415 -0.00237 0.00391
O7 0.00083 0.00050 0.00030
O8 -0.00062 0.00116 0.00119
O9 0.00046 0.00026 -0.00012
O10 0.00183 -0.00072 -0.00074
O11 0.00028 -0.00284 -0.00086
O12 0.00131 -0.00229 -0.00063
O13 0.00092 0.00049 -0.00145
O14 0.00091 -0.00074 -0.00004
O15 -0.00116 -0.00079 0.00001
O16 0.00151 -0.00055 -0.00011
O17 -0.00061 0.00098 -0.00001
O18 0.00017 -0.00052 0.00110
O19 -0.00200 0.00038 0.00019
O20 0.00003 0.00231 0.00074
O21 -0.00012 0.00105 0.00091
O22 -0.00136 0.00024 0.00039
O23 -0.00555 0.00159 -0.00258
O24 -0.00668 0.00141 -0.00395
O25 0.00199 0.00092 -0.00034
O26 0.05745 0.00677 -0.04757
O27 0.01643 0.00308 -0.03206
O28 -0.00072 -0.00053 0.00117
O29 0.00078 -0.00081 0.00026
O30 -0.00160 0.00037 -0.00030
O31 -0.00013 0.00636 0.00084
O32 -0.00353 -0.00072 0.00590
O33 -0.00275 -0.00057 0.00016
O34 -0.00244 0.00046 -0.00061
O35 -0.00107 -0.00119 -0.00108
O36 -0.00066 0.00095 -0.00104
Se1 0.00671 0.00088 0.00096
Se2 -0.00236 -0.00163 -0.00033
Se3 0.00075 -0.00111 0.00074
Se4 0.00364 0.00326 -0.00452
Se5 -0.00125 0.00070 0.00139
Se6 -0.00045 0.00043 0.00046
Se7 -0.00026 0.00115 -0.00058
Se8 0.00160 -0.00012 0.00041
Se9 -0.00105 0.00266 0.00194
Se10 0.00399 -0.00126 -0.00142
Se11 -0.06321 -0.00444 0.06691
Se12 0.00139 -0.00276 -0.00080
Sr1 -0.00796 0.00226 0.00020
Sr2 0.00104 -0.00207 -0.00205
Sr3 0.00265 -0.00178 0.00087
Sr4 0.00351 -0.00003 0.00041
Cd1 -0.00145 0.00220 0.00009
Cd2 0.00215 0.00517 0.00103
Cd3 0.00105 -0.00011 -0.00043
Cd4 -0.00284 0.00161 -0.00062
Eu1 -0.00625 -0.00125 -0.00216
Eu2 0.00167 -0.00082 0.00004
Eu3 0.01111 -0.00645 0.00225
Eu4 -0.00214 -0.00031 -0.00033

O26 moved by 0.00628 0.01362 0.00002; energy -168580.142407
O1 -0.00010 -0.00040 0.00041
O2 0.00057 0.00123 -0.00214
O3 0.00059 0.00280 -0.00125
O4 -0.00044 0.00153 0.00139
O5 0.00838 0.00876 -0.03344
O6 0.00505 0.00111 -0.00284
O7 0.00062 0.00134 -0.00063
O8 0.00009 0.00126 -0.00117
O9 -0.00016 0.00127 -0.00024
O10 0.00081 0.00389 0.00121
O11 0.00132 0.00286 0.00056
O12 0.00483 0.00311 0.00342
O13 0.00160 0.00138 -0.00214
O14 0.00101 -0.00029 -0.00089
O15 -0.00056 -0.00109 -0.00067
O16 -0.00029 -0.00109 -0.00523
O17 -0.00237 0.00382 -0.00221
O18 -0.00014 -0.00102 0.00011
O19 -0.00120 -0.00068 -0.00012
O20 -0.00149 0.00321 0.00257
O21 -0.00007 0.00129 0.00137
O22 -0.00258 0.00071 -0.00067
O23 -0.00233 -0.00404 -0.00170
O24 0.00184 -0.00170 -0.00024
O25 0.00045 -0.00006 0.00189
O26 -0.03201 -0.10308 0.10357
O27 -0.00891 -0.00178 -0.00807
O28 -0.00018 -0.00088 -0.00065
O29 0.00104 -0.00100 -0.00036
O30 -0.00086 0.00050 0.00062
O31 -0.00395 0.00445 0.00172
O32 0.00338 -0.00285 -0.00271
O33 0.00444 -0.00009 0.00068
O34 0.00012 -0.00122 0.00037
O35 -0.00252 -0.00032 0.00011
O36 -0.00112 0.00111 -0.00137
Se1 0.00106 0.00549 0.00376
Se2 0.00052 -0.00406 -0.00192
Se3 -0.00020 -0.00339 0.00197
Se4 -0.00814 0.00301 0.00160
Se5 -0.00136 -0.00039 0.00247
Se6 -0.00002 -0.00055 0.00315
Se7 -0.00088 0.00082 0.00132
Se8 0.00143 0.00041 0.00128
Se9 -0.00444 -0.00249 -0.00662
Se10 -0.00016 0.00038 0.00100
Se11 0.03164 0.06996 -0.06961
Se12 0.00219 -0.00396 -0.00224
Sr1 0.00196 0.00668 0.00142
Sr2 0.00128 0.00038 -0.00134
Sr3 0.00106 -0.00011 0.00048
Sr4 0.00035 0.00055 -0.00043
Cd1 -0.00146 -0.00216 0.00107
Cd2 -0.00471 -0.00434 -0.00219
Cd3 0.00036 -0.00160 0.00085
Cd4 0.00361 -0.00369 0.00435
Eu1 0.00304 0.00998 0.00805
Eu2 -0.00092 0.00044 0.00225
Eu3 0.00043 0.00346 -0.00193
Eu4 -0.00150 0.00116 0.00001

O26 moved by -0.00628 -0.01362 -0.00002; energy -168580.142427
O1 -0.00235 0.00158 -0.00027
O2 0.00017 0.00008 0.00044
O3 -0.00120 -0.00241 0.00042
O4 -0.00001 -0.00228 0.00143
O5 -0.00566 -0.01137 0.03257
O6 -0.00544 -0.00224 0.00432
O7 0.00018 -0.00035 0.00060
O8 -0.00135 0.00167 0.00240
O9 -0.00133 0.00046 -0.00071
O10 -0.00089 -0.00211 -0.00153
O11 -0.00054 -0.00502 -0.00142
O12 -0.00200 -0.00426 -0.00272
O13 0.00077 -0.00048 -0.00113
O14 0.00119 -0.00143 0.00008
O15 -0.00037 -0.00100 0.00028
O16 0.00052 0.00035 0.00492
O17 0.00184 -0.00290 0.00246
O18 -0.00004 0.00059 -0.00052
O19 -0.00016 0.00167 0.00011
O20 0.00190 -0.00116 -0.00209
O21 -0.00033 0.00043 0.00017
O22 -0.00103 -0.00018 0.00083
O23 0.00128 0.00293 0.00156
O24 -0.00414 0.00165 -0.00178
O25 0.00038 0.00082 -0.00098
O26 0.02980 0.10343 -0.10332
O27 0.01073 0.00182 0.00803
O28 -0.00034 -0.00049 0.00135
O29 0.00108 -0.00020 0.00046
O30 -0.00120 -0.00147 -0.00024
O31 0.00232 -0.00490 -0.00187
O32 -0.00125 0.00328 0.00318
O33 -0.00243 0.00110 -0.00035
O34 -0.00108 0.00099 -0.00017
O35 0.00043 -0.00207 -0.00233
O36 0.00049 0.00011 0.00048
Se1 0.00324 -0.00571 -0.00117
Se2 0.00089 0.00369 -0.00139
Se3 0.00015 0.00189 -0.00040
Se4 0.00585 -0.00274 -0.00456
Se5 -0.00169 0.00178 0.00101
Se6 0.00027 0.00138 -0.00119
Se7 -0.00057 0.00141 -0.00100
Se8 0.00128 -0.00204 0.00083
Se9 0.00143 0.00397 0.00442
Se10 0.00259 -0.00290 -0.00191
Se11 -0.03342 -0.06515 0.06845
Se12 0.00119 0.00054 0.00038
Sr1 -0.00289 -0.01056 -0.00064
Sr2 0.00017 -0.00093 -0.00018
Sr3 0.00105 -0.00022 -0.00035
Sr4 0.00105 0.00089 0.00150
Cd1 0.00028 0.00302 0.00034
Cd2 0.00562 0.00724 0.00234
Cd3 0.00130 0.00066 -0.00092
Cd4 -0.00201 0.00556 -0.00348
Eu1 -0.00346 -0.00931 -0.00656
Eu2 0.00018 -0.00100 -0.00020
Eu3 0.00017 -0.00482 0.00213
Eu4 -0.00262 -0.00326 -0.00209

O26 moved by 0.00226 0.00081 0.01481; energy -168580.140481
O1 0.00271 0.00460 -0.00722
O2 0.00010 0.00043 0.00096
O3 -0.00072 -0.00116 -0.00067
O4 0.00124 -0.00240 -0.00453
O5 -0.01555 -0.03654 -0.01711
O6 -0.00441 -0.00278 0.00394
O7 -0.00057 -0.00203 0.00185
O8 -0.00170 0.00231 0.00548
O9 0.00482 0.00095 0.00686
O10 0.00147 0.00241 -0.00471
O11 -0.00003 -0.00290 0.00024
O12 -0.00090 -0.00144 -0.00377
O13 0.00028 0.00031 0.00098
O14 0.00112 -0.00175 0.00135
O15 -0.00015 -0.00120 0.00220
O16 -0.00027 -0.00561 0.01269
O17 -0.00012 -0.00153 0.00098
O18 -0.00225 -0.00145 0.00782
O19 -0.00785 -0.00005 0.00161
O20 0.00079 0.00031 -0.00239
O21 -0.00011 0.00090 0.00103
O22 0.00076 -0.00117 0.00352
O23 0.00397 -0.00189 -0.00133
O24 0.00476 -0.00148 0.00203
O25 0.00391 0.00446 0.00071
O26 0.03334 0.07866 -0.37384
O27 0.02875 -0.02170 0.01338
O28 -0.00107 -0.00124 0.00454
O29 0.00147 0.00006 0.00200
O30 -0.00102 -0.00083 -0.00160
O31 -0.00202 0.00590 -0.00409
O32 -0.00617 -0.00216 0.00320
O33 -0.00225 0.00165 -0.00479
O34 -0.00098 0.00066 -0.00124
O35 -0.00440 0.00227 0.00693
O36 0.00402 -0.00121 0.00616
Se1 -0.00837 -0.00154 0.00745
Se2 -0.00126 -0.00350 0.00473
Se3 0.00053 0.00060 -0.00014
Se4 0.00875 0.00432 0.00117
Se5 -0.00306 -0.00167 -0.00508
Se6 0.00054 0.00434 -0.00790
Se7 -0.00086 0.00161 -0.00324
Se8 0.00193 0.00189 -0.00903
Se9 -0.00314 -0.00087 0.00407
Se10 0.00615 0.00210 -0.00286
Se11 -0.04646 -0.03511 0.34179
Se12 0.00052 -0.00026 0.00055
Sr1 -0.00100 0.00631 0.00623
Sr2 0.00233 -0.00656 -0.00639
Sr3 0.00079 0.00174 -0.00188
Sr4 0.00100 0.00037 0.00481
Cd1 -0.00061 0.00173 -0.00053
Cd2 0.00673 0.00442 0.00857
Cd3 0.00140 0.00109 -0.00345
Cd4 -0.00025 0.01198 -0.00624
Eu1 0.00148 0.00256 0.00855
Eu2 0.00014 -0.00147 -0.00380
Eu3 -0.00096 -0.00302 0.00988
Eu4 -0.00733 -0.00438 -0.01038

O26 moved by -0.00226 -0.00081 -0.01481; energy -168580.140386
O1 -0.00512 -0.00345 0.00734
O2 0.00065 0.00090 -0.00273
O3 0.00012 0.00162 -0.00019
O4 -0.00169 0.00168 0.00739
O5 0.01830 0.03396 0.01776
O6 0.00412 0.00167 -0.00255
O7 0.00137 0.00301 -0.00190
O8 0.00046 0.00067 -0.00425
O9 -0.00626 0.00082 -0.00781
O10 -0.00157 -0.00064 0.00438
O11 0.00082 0.00079 -0.00105
O12 0.00383 0.00043 0.00455
O13 0.00210 0.00064 -0.00428
O14 0.00107 0.00005 -0.00215
O15 -0.00078 -0.00089 -0.00261
O16 0.00051 0.00477 -0.01299
O17 -0.00047 0.00255 -0.00082
O18 0.00208 0.00102 -0.00835
O19 0.00661 0.00103 -0.00162
O20 -0.00044 0.00183 0.00296
O21 -0.00029 0.00081 0.00055
O22 -0.00438 0.00169 -0.00337
O23 -0.00506 0.00072 0.00113
O24 -0.00703 0.00138 -0.00405
O25 -0.00307 -0.00370 0.00032
O26 -0.04070 -0.09116 0.39868
O27 -0.02750 0.02242 -0.01390
O28 0.00054 -0.00012 -0.00385
O29 0.00063 -0.00128 -0.00190
O30 -0.00105 -0.00013 0.00201
O31 0.00044 -0.00643 0.00388
O32 0.00823 0.00248 -0.00276
O33 0.00433 -0.00063 0.00507
O34 0.00002 -0.00090 0.00148
O35 0.00223 -0.00464 -0.00909
O36 -0.00469 0.00247 -0.00709
Se1 0.01267 0.00146 -0.00475
Se2 0.00270 0.00315 -0.00805
Se3 -0.00060 -0.00219 0.00178
Se4 -0.01110 -0.00394 -0.00398
Se5 0.00002 0.00301 0.00858
Se6 -0.00029 -0.00350 0.00989
Se7 -0.00060 0.00061 0.00357
Se8 0.00072 -0.00358 0.01120
Se9 0.00003 0.00228 -0.00643
Se10 -0.00377 -0.00467 0.00195
Se11 0.05062 0.05010 -0.36980
Se12 0.00289 -0.00324 -0.00249
Sr1 -0.00015 -0.00937 -0.00547
Sr2 -0.00088 0.00615 0.00485
Sr3 0.00132 -0.00207 0.00206
Sr4 0.00040 0.00108 -0.00379
Cd1 -0.00059 -0.00093 0.00200
Cd2 -0.00587 -0.00158 -0.00847
Cd3 0.00025 -0.00205 0.00338
Cd4 0.00176 -0.01027 0.00712
Eu1 -0.00189 -0.00093 -0.00581
Eu2 -0.00088 0.00092 0.00589
Eu3 0.00150 0.00176 -0.00976
Eu4 0.00332 0.00239 0.00837

O27 moved by 0.01500 -0.00004 0.00001; energy -168580.140622
O1 0.00632 -0.00072 0.00097
O2 0.00105 0.00016 -0.00106
O3 0.00116 -0.00080 0.00026
O4 -0.00270 0.00129 0.00270
O5 0.04959 0.02871 0.01053
O6 -0.00092 -0.00006 0.00074
O7 0.00011 0.00064 0.00022
O8 -0.00023 0.00123 -0.00165
O9 -0.00067 0.00126 -0.00018
O10 -0.00316 0.00325 0.00236
O11 0.00081 0.00206 -0.00127
O12 0.00079 0.00105 -0.00077
O13 -0.00008 -0.00096 0.00153
O14 0.00091 -0.00117 -0.00114
O15 0.00109 -0.00147 -0.00009
O16 -0.00036 -0.00101 0.00269
O17 0.00013 -0.00094 0.00050
O18 -0.00267 -0.00065 -0.00141
O19 0.01000 0.00398 -0.00209
O20 0.00207 -0.00430 -0.00145
O21 0.00185 -0.00018 0.00167
O22 -0.00181 -0.00005 0.00038
O23 0.00118 -0.00094 0.00091
O24 0.00066 -0.00043 0.00029
O25 -0.00252 0.00380 -0.00115
O26 -0.01678 -0.00412 0.03054
O27 -0.35028 0.09838 -0.08030
O28 0.00166 -0.00098 -0.00069
O29 0.00369 0.00281 0.00112
O30 0.00212 -0.00215 0.00013
O31 -0.00551 -0.00272 -0.00297
O32 -0.00160 0.00144 -0.00041
O33 0.00013 0.00407 -0.00225
O34 0.01915 -0.00239 0.00340
O35 -0.00064 -0.00194 0.00211
O36 0.00190 -0.00361 0.00644
Se1 -0.00092 -0.00042 -0.00110
Se2 0.00548 0.00095 -0.00223
Se3 -0.00148 0.00105 0.00069
Se4 0.00304 -0.00106 0.00009
Se5 -0.00366 0.00184 -0.00201
Se6 0.00093 0.00050 -0.00104
Se7 -0.00200 0.00018 0.00030
Se8 0.00152 0.00008 0.00206
Se9 -0.00124 -0.00410 -0.00005
Se10 -0.01349 -0.00068 -0.00141
Se11 0.28580 -0.12538 0.04248
Se12 -0.00109 0.00253 0.00020
Sr1 -0.00186 0.00491 -0.00192
Sr2 0.00019 0.00383 0.00296
Sr3 0.00048 0.00082 -0.00087
Sr4 -0.00171 0.00023 0.00121
Cd1 0.00002 -0.00027 -0.00028
Cd2 -0.00890 -0.00564 -0.00651
Cd3 -0.00075 -0.00054 0.00048
Cd4 0.01702 0.00494 0.00290
Eu1 0.00210 -0.00267 -0.00579
Eu2 -0.00216 -0.00046 0.00051
Eu3 0.00422 -0.00139 -0.00060
Eu4 0.00205 -0.00178 -0.00068

O27 moved by -0.01500 0.00004 -0.00001; energy -168580.140709
O1 -0.00879 0.00184 -0.00077
O2 -0.00032 0.00116 -0.00064
O3 -0.00178 0.00124 -0.00109
O4 0.00225 -0.00209 0.00005
O5 -0.04521 -0.03101 -0.00985
O6 0.00062 -0.00107 0.00069
O7 0.00070 0.00035 -0.00026
O8 -0.00108 0.00172 0.00292
O9 -0.00080 0.00048 -0.00075
O10 0.00302 -0.00147 -0.00265
O11 -0.00004 -0.00419 0.00041
O12 0.00207 -0.00209 0.00148
O13 0.00245 0.00188 -0.00481
O14 0.00130 -0.00057 0.00033
O15 -0.00201 -0.00063 -0.00031
O16 0.00059 0.00026 -0.00308
O17 -0.00068 0.00192 -0.00029
O18 0.00244 0.00025 0.00103
O19 -0.01131 -0.00302 0.00201
O20 -0.00169 0.00639 0.00197
O21 -0.00229 0.00191 -0.00016
O22 -0.00183 0.00059 -0.00024
O23 -0.00222 -0.00021 -0.00101
O24 -0.00296 0.00037 -0.00228
O25 0.00336 -0.00297 0.00210
O26 0.01443 0.00323 -0.03174
O27 0.32948 -0.08740 0.07213
O28 -0.00217 -0.00037 0.00131
O29 -0.00156 -0.00401 -0.00102
O30 -0.00416 0.00122 0.00025
O31 0.00397 0.00224 0.00275
O32 0.00378 -0.00109 0.00088
O33 0.00194 -0.00311 0.00260
O34 -0.02031 0.00211 -0.00325
O35 -0.00145 -0.00044 -0.00432
O36 -0.00243 0.00483 -0.00729
Se1 0.00522 0.00025 0.00358
Se2 -0.00403 -0.00131 -0.00103
Se3 0.00141 -0.00263 0.00088
Se4 -0.00542 0.00143 -0.00305
Se5 0.00061 -0.00047 0.00548
Se6 -0.00068 0.00032 0.00302
Se7 0.00054 0.00206 0.00002
Se8 0.00119 -0.00172 0.00001
Se9 -0.00183 0.00553 -0.00216
Se10 0.01589 -0.00187 0.00059
Se11 -0.26553 0.11894 -0.03527
Se12 0.00450 -0.00603 -0.00204
Sr1 0.00068 -0.00786 0.00250
Sr2 0.00129 -0.00433 -0.00441
Sr3 0.00162 -0.00113 0.00100
Sr4 0.00307 0.00128 -0.00015
Cd1 -0.00120 0.00112 0.00169
Cd2 0.00974 0.00839 0.00653
Cd3 0.00244 -0.00043 -0.00053
Cd4 -0.01527 -0.00268 -0.00218
Eu1 -0.00243 0.00340 0.00703
Eu2 0.00142 -0.00010 0.00155
Eu3 -0.00430 0.00007 0.00148
Eu4 -0.00628 -0.00044 -0.00163

O27 moved by 0.00628 0.01362 0.00002; energy -168580.142595
O1 0.00089 -0.00088 0.00131
O2 0.00041 0.00037 -0.00106
O3 0.00017 0.00034 -0.00028
O4 0.00070 0.00527 0.00756
O5 0.05080 -0.01616 0.01107
O6 0.00063 0.00063 -0.00027
O7 0.00067 0.00143 -0.00001
O8 0.00196 -0.00043 -0.00331
O9 -0.00085 0.00018 -0.00070
O10 0.00103 0.00074 0.00120
O11 0.00163 0.00287 0.00030
O12 0.00136 0.00171 -0.00066
O13 0.00148 0.00072 -0.00178
O14 0.00125 0.00131 -0.00263
O15 -0.00049 -0.00047 -0.00029
O16 -0.00004 -0.00022 -0.00038
O17 -0.00083 0.00052 0.00011
O18 -0.00242 -0.00207 0.00134
O19 -0.00204 -0.00013 0.00069
O20 -0.00080 0.00284 0.00061
O21 -0.00146 0.00157 0.00028
O22 -0.00215 0.00079 0.00030
O23 -0.00099 -0.00060 -0.00034
O24 -0.00138 -0.00005 -0.00117
O25 0.00129 0.00827 0.00059
O26 -0.01002 -0.00254 -0.00777
O27 -0.05702 -0.06567 -0.01560
O28 0.00009 -0.00201 0.00102
O29 0.00326 0.00264 0.00068
O30 -0.00131 -0.00114 0.00084
O31 -0.00244 -0.00128 0.00372
O32 0.00100 0.00013 -0.00068
O33 0.00167 0.00217 -0.00177
O34 0.00654 -0.00282 0.00085
O35 -0.00078 -0.00540 -0.00039
O36 -0.00662 -0.00015 -0.00781
Se1 0.00331 0.00093 0.00063
Se2 -0.00033 0.00047 -0.00607
Se3 0.00010 -0.00027 0.00071
Se4 -0.00131 -0.00141 0.00136
Se5 -0.00050 0.00287 0.00429
Se6 0.00024 -0.00056 0.00064
Se7 -0.00189 -0.00144 0.00248
Se8 0.00254 0.00305 0.00190
Se9 -0.00546 -0.00753 0.00100
Se10 -0.00159 0.00288 -0.00104
Se11 0.00890 0.06583 0.00013
Se12 0.00404 -0.00266 -0.00162
Sr1 0.00006 -0.00370 0.00107
Sr2 0.00200 -0.00179 -0.00215
Sr3 0.00123 -0.00114 -0.00014
Sr4 0.00020 -0.00192 0.00094
Cd1 -0.00120 -0.00044 0.00042
Cd2 -0.00346 -0.00214 -0.00250
Cd3 0.00028 -0.00094 0.00010
Cd4 0.00008 -0.00048 0.00458
Eu1 -0.00020 0.00282 0.00087
Eu2 -0.00092 0.00007 0.00081
Eu3 0.00429 0.00453 -0.00218
Eu4 0.00436 0.01054 0.00821

O27 moved by -0.00628 -0.01362 -0.00002; energy -168580.142588
O1 -0.00334 0.00204 -0.00115
O2 0.00033 0.00095 -0.00067
O3 -0.00078 0.00010 -0.00057
O4 -0.00113 -0.00590 -0.00456
O5 -0.04717 0.01305 -0.01055
O6 -0.00090 -0.00173 0.00167
O7 0.00014 -0.00042 -0.00005
O8 -0.00318 0.00335 0.00448
O9 -0.00064 0.00156 -0.00028
O10 -0.00109 0.00098 -0.00152
O11 -0.00086 -0.00507 -0.00114
O12 0.00155 -0.00281 0.00145
O13 0.00091 0.00021 -0.00153
O14 0.00095 -0.00301 0.00180
O15 -0.00046 -0.00161 -0.00013
O16 0.00028 -0.00051 -0.00008
O17 0.00026 0.00046 0.00008
O18 0.00225 0.00164 -0.00178
O19 0.00068 0.00110 -0.00069
O20 0.00117 -0.00073 -0.00008
O21 0.00106 0.00015 0.00128
O22 -0.00149 -0.00024 -0.00017
O23 -0.00008 -0.00053 0.00022
O24 -0.00095 -0.00001 -0.00087
O25 -0.00046 -0.00773 0.00033
O26 0.00802 0.00180 0.00595
O27 0.05928 0.06406 0.01703
O28 -0.00063 0.00065 -0.00033
O29 -0.00115 -0.00386 -0.00059
O30 -0.00076 0.00019 -0.00044
O31 0.00085 0.00075 -0.00387
O32 0.00118 0.00025 0.00111
O33 0.00040 -0.00118 0.00215
O34 -0.00760 0.00260 -0.00064
O35 -0.00133 0.00300 -0.00190
O36 0.00589 0.00141 0.00679
Se1 0.00101 -0.00113 0.00194
Se2 0.00172 -0.00076 0.00268
Se3 -0.00016 -0.00129 0.00091
Se4 -0.00113 0.00174 -0.00431
Se5 -0.00253 -0.00152 -0.00073
Se6 0.00000 0.00137 0.00139
Se7 0.00045 0.00365 -0.00211
Se8 0.00016 -0.00466 0.00026
Se9 0.00243 0.00909 -0.00336
Se10 0.00405 -0.00540 0.00014
Se11 -0.01228 -0.05955 -0.00037
Se12 -0.00063 -0.00082 -0.00030
Sr1 -0.00123 0.00064 -0.00045
Sr2 -0.00056 0.00127 0.00062
Sr3 0.00089 0.00080 0.00030
Sr4 0.00122 0.00336 0.00010
Cd1 0.00000 0.00127 0.00103
Cd2 0.00438 0.00503 0.00264
Cd3 0.00137 -0.00002 -0.00015
Cd4 0.00193 0.00320 -0.00418
Eu1 -0.00015 -0.00201 0.00048
Eu2 0.00019 -0.00063 0.00129
Eu3 -0.00367 -0.00581 0.00231
Eu4 -0.00867 -0.01273 -0.01081

O27 moved by 0.00226 0.00081 0.01481; energy -168580.142153
O1 -0.00302 -0.00042 0.00078
O2 0.00037 0.00051 0.00180
O3 -0.00026 0.00008 0.00061
O4 -0.00011 0.00125 -0.00219
O5 0.02601 0.00831 -0.00524
O6 -0.00122 -0.00149 0.00279
O7 0.00015 0.00055 0.00089
O8 -0.00275 0.00104 0.00203
O9 0.00031 0.00040 0.00251
O10 0.00075 0.00171 0.00147
O11 0.00043 -0.00009 -0.00158
O12 0.00028 0.00052 -0.00218
O13 -0.00058 -0.00144 0.00270
O14 0.00136 -0.00150 -0.00162
O15 0.00104 -0.00140 0.00072
O16 -0.00034 -0.00111 0.00381
O17 -0.00027 0.00017 0.00125
O18 -0.00532 0.00073 0.00432
O19 0.00013 0.00053 -0.00060
O20 0.00073 0.00024 -0.00126
O21 -0.00034 0.00101 -0.00064
O22 -0.00156 0.00044 0.00092
O23 0.00075 -0.00128 0.00043
O24 0.00073 -0.00059 0.00157
O25 0.00057 0.00450 -0.00212
O26 0.02827 -0.02464 0.01307
O27 -0.12085 0.02616 -0.12643
O28 0.00059 -0.00093 -0.00108
O29 0.00470 0.00399 0.00159
O30 0.00019 0.00101 -0.00194
O31 -0.00002 0.00624 0.00618
O32 0.00067 -0.00033 0.00219
O33 0.00074 -0.00099 0.00070
O34 0.00502 -0.00136 -0.00317
O35 -0.00029 -0.00159 0.00307
O36 0.00655 -0.00512 0.01062
Se1 -0.00043 0.00098 -0.00179
Se2 -0.00175 -0.00543 -0.00137
Se3 0.00023 -0.00037 -0.00194
Se4 0.00017 0.00210 -0.00423
Se5 -0.00327 0.00188 -0.00398
Se6 0.00071 0.00029 -0.00246
Se7 -0.00219 0.00035 -0.00014
Se8 0.00305 0.00161 -0.00326
Se9 -0.00238 -0.00187 0.00324
Se10 -0.00164 0.00019 0.00172
Se11 0.05879 -0.02266 0.06550
Se12 0.00024 -0.00178 0.00270
Sr1 -0.00131 0.00291 0.00005
Sr2 0.00121 -0.00091 0.00027
Sr3 0.00079 0.00082 -0.00228
Sr4 0.00069 0.00073 0.00314
Cd1 -0.00002 0.00105 -0.00193
Cd2 -0.00257 -0.00175 -0.00155
Cd3 0.00113 -0.00001 0.00001
Cd4 0.00638 0.00335 0.00762
Eu1 -0.00023 -0.00176 -0.00750
Eu2 -0.00177 -0.00051 -0.00173
Eu3 -0.00341 -0.00019 0.01367
Eu4 0.00415 0.00588 0.02027

O27 moved by -0.00226 -0.00081 -0.01481; energy -168580.142141
O1 0.00054 0.00160 -0.00063
O2 0.00037 0.00081 -0.00355
O3 -0.00035 0.00035 -0.00146
O4 -0.00032 -0.00202 0.00497
O5 -0.02348 -0.01146 0.00518
O6 0.00094 0.00039 -0.00139
O7 0.00067 0.00044 -0.00094
O8 0.00151 0.00194 -0.00080
O9 -0.00181 0.00136 -0.00350
O10 -0.00081 0.00002 -0.00182
O11 0.00034 -0.00208 0.00076
O12 0.00260 -0.00162 0.00294
O13 0.00298 0.00239 -0.00604
O14 0.00084 -0.00021 0.00084
O15 -0.00200 -0.00069 -0.00114
O16 0.00057 0.00037 -0.00425
O17 -0.00029 0.00081 -0.00106
O18 0.00525 -0.00119 -0.00490
O19 -0.00152 0.00044 0.00062
O20 -0.00036 0.00187 0.00178
O21 -0.00007 0.00071 0.00220
O22 -0.00207 0.00009 -0.00078
O23 -0.00179 0.00015 -0.00055
O24 -0.00305 0.00053 -0.00362
O25 0.00027 -0.00376 0.00314
O26 -0.02948 0.02299 -0.01418
O27 0.12132 -0.02333 0.12808
O28 -0.00113 -0.00044 0.00180
O29 -0.00266 -0.00530 -0.00152
O30 -0.00227 -0.00197 0.00234
O31 -0.00155 -0.00659 -0.00623
O32 0.00149 0.00069 -0.00177
O33 0.00133 0.00199 -0.00037
O34 -0.00607 0.00112 0.00341
O35 -0.00183 -0.00079 -0.00534
O36 -0.00730 0.00649 -0.01174
Se1 0.00470 -0.00120 0.00438
Se2 0.00311 0.00503 -0.00190
Se3 -0.00028 -0.00119 0.00356
Se4 -0.00256 -0.00176 0.00132
Se5 0.00021 -0.00052 0.00750
Se6 -0.00047 0.00055 0.00448
Se7 0.00076 0.00189 0.00046
Se8 -0.00040 -0.00333 0.00544
Se9 -0.00068 0.00335 -0.00554
Se10 0.00413 -0.00273 -0.00265
Se11 -0.05837 0.02689 -0.06560
Se12 0.00317 -0.00169 -0.00462
Sr1 0.00014 -0.00590 0.00058
Sr2 0.00024 0.00041 -0.00182
Sr3 0.00132 -0.00116 0.00245
Sr4 0.00070 0.00072 -0.00211
Cd1 -0.00118 -0.00023 0.00339
Cd2 0.00353 0.00466 0.00173
Cd3 0.00053 -0.00095 -0.00009
Cd4 -0.00485 -0.00149 -0.00685
Eu1 -0.00012 0.00253 0.00880
Eu2 0.00105 -0.00005 0.00383
Eu3 0.00358 -0.00112 -0.01329
Eu4 -0.00910 -0.00880 -0.02391

O28 moved by 0.01500 -0.00004 0.00001; energy -168580.142678
O1 -0.00118 0.00129 -0.00176
O2 -0.00123 0.00084 0.00156
O3 -0.00061 0.00016 -0.00068
O4 0.00003 -0.00024 0.00093
O5 0.00254 -0.00121 -0.00019
O6 0.00018 -0.00038 0.00034
O7 0.00049 -0.00026 0.00015
O8 0.00870 0.00154 0.00341
O9 0.00371 -0.00094 0.00301
O10 0.00060 0.00062 -0.00060
O11 0.00091 -0.00299 -0.00171
O12 0.00131 -0.00081 0.00014
O13 0.00627 0.00184 -0.00522
O14 0.00102 -0.00067 0.00083
O15 -0.00170 -0.00013 0.00026
O16 0.00029 -0.00056 -0.00023
O17 -0.00079 0.00020 -0.00018
O18 0.00407 0.00162 -0.00217
O19 -0.00033 0.01157 -0.01317
O20 0.00021 0.00268 0.00090
O21 -0.00053 0.00491 0.00268
O22 -0.00203 0.00051 0.00029
O23 -0.00060 -0.00010 -0.00048
O24 -0.00247 0.00063 -0.00171
O25 0.00055 -0.00068 0.00118
O26 -0.00058 -0.00058 -0.00165
O27 0.00274 -0.00033 0.00058
O28 -0.07179 -0.00637 0.05885
O29 0.00041 -0.00477 -0.00029
O30 -0.00316 -0.00175 0.00040
O31 -0.00049 0.00017 -0.00040
O32 0.00115 -0.00002 0.00004
O33 0.00097 0.00016 0.00010
O34 -0.01443 -0.00178 0.03189
O35 0.00511 -0.00038 -0.00801
O36 0.00402 0.00134 0.00027
Se1 0.00148 -0.00105 0.00229
Se2 0.00030 -0.00036 -0.00070
Se3 0.00040 -0.00018 0.00101
Se4 -0.00153 0.00028 -0.00090
Se5 -0.00680 -0.00276 0.00468
Se6 -0.00016 0.00110 0.00098
Se7 0.00101 0.00196 -0.00077
Se8 -0.00251 -0.00449 -0.00145
Se9 -0.00073 0.00213 -0.00096
Se10 0.06756 0.00352 -0.07578
Se11 -0.00351 0.00249 0.00109
Se12 0.00109 -0.00297 -0.00569
Sr1 -0.00077 -0.00161 0.00057
Sr2 -0.00078 -0.00362 -0.00162
Sr3 0.00182 -0.00160 0.00096
Sr4 0.00295 0.00005 0.00130
Cd1 -0.00259 0.00181 0.00034
Cd2 -0.00020 0.00292 0.00161
Cd3 0.01079 -0.01020 0.00072
Cd4 -0.00233 0.00170 0.00089
Eu1 -0.00214 0.00105 0.00206
Eu2 0.00525 0.00129 0.00390
Eu3 0.00028 -0.00161 -0.00068
Eu4 -0.01228 0.00503 -0.00322

O28 moved by -0.01500 0.00004 -0.00001; energy -168580.142691
O1 -0.00125 -0.00011 0.00188
O2 0.00197 0.00048 -0.00333
O3 -0.00001 0.00028 -0.00018
O4 -0.00048 -0.00049 0.00190
O5 0.00002 -0.00174 0.00033
O6 -0.00046 -0.00072 0.00105
O7 0.00033 0.00127 -0.00020
O8 -0.01016 0.00148 -0.00226
O9 -0.00525 0.00270 -0.00403
O10 -0.00068 0.00112 0.00027
O11 -0.00013 0.00085 0.00089
O12 0.00157 -0.00028 0.00062
O13 -0.00383 -0.00090 0.00187
O14 0.00117 -0.00102 -0.00163
O15 0.00076 -0.00194 -0.00065
O16 -0.00006 -0.00018 -0.00020
O17 0.00023 0.00077 0.00037
O18 -0.00425 -0.00208 0.00174
O19 -0.00078 -0.01053 0.01342
O20 0.00017 -0.00058 -0.00038
O21 0.00010 -0.00318 -0.00111
O22 -0.00161 0.00002 -0.00015
O23 -0.00043 -0.00104 0.00036
O24 0.00016 -0.00068 -0.00034
O25 0.00026 0.00139 -0.00020
O26 -0.00150 -0.00033 0.00010
O27 -0.00108 0.00063 -0.00063
O28 0.07003 0.00452 -0.05719
O29 0.00168 0.00353 0.00039
O30 0.00107 0.00077 0.00000
O31 -0.00108 -0.00063 0.00024
O32 0.00099 0.00039 0.00040
O33 0.00109 0.00085 0.00022
O34 0.01347 0.00129 -0.03133
O35 -0.00714 -0.00204 0.00561
O36 -0.00462 -0.00006 -0.00122
Se1 0.00279 0.00083 0.00031
Se2 0.00110 0.00000 -0.00262
Se3 -0.00046 -0.00138 0.00062
Se4 -0.00085 0.00005 -0.00201
Se5 0.00376 0.00414 -0.00109
Se6 0.00039 -0.00028 0.00102
Se7 -0.00245 0.00023 0.00110
Se8 0.00513 0.00287 0.00356
Se9 -0.00232 -0.00066 -0.00135
Se10 -0.06396 -0.00594 0.07354
Se11 0.00206 0.00260 -0.00087
Se12 0.00232 -0.00051 0.00375
Sr1 -0.00042 -0.00136 0.00004
Sr2 0.00218 0.00312 0.00010
Sr3 0.00029 0.00125 -0.00080
Sr4 -0.00155 0.00135 -0.00022
Cd1 0.00138 -0.00101 0.00112
Cd2 0.00108 -0.00002 -0.00145
Cd3 -0.00906 0.00951 -0.00088
Cd4 0.00388 0.00006 -0.00005
Eu1 0.00180 -0.00027 -0.00076
Eu2 -0.00596 -0.00168 -0.00165
Eu3 0.00040 0.00029 0.00086
Eu4 0.00815 -0.00698 0.00114

O28 moved by 0.00628 0.01362 0.00002; energy -168580.142341
O1 -0.00131 -0.00069 0.00046
O2 -0.00042 -0.00091 -0.01011
O3 -0.00160 0.00072 -0.00086
O4 -0.00012 0.00028 0.00119
O5 0.00055 -0.00294 -0.00002
O6 0.00015 0.00076 0.00010
O7 -0.00026 0.00132 -0.00029
O8 -0.00363 -0.00358 -0.00061
O9 0.00196 -0.00139 0.00032
O10 -0.00015 0.00071 -0.00054
O11 -0.00198 0.00160 0.00216
O12 0.00121 -0.00012 0.00090
O13 0.00631 0.00117 -0.00471
O14 0.00122 0.00113 -0.00146
O15 0.00008 0.00151 0.00045
O16 0.00006 0.00021 -0.00116
O17 0.00016 0.00162 -0.00011
O18 0.00128 -0.00093 -0.00048
O19 0.01376 0.01348 -0.03748
O20 0.00204 0.00669 0.00324
O21 0.01043 0.01114 0.01200
O22 -0.00233 0.00267 -0.00066
O23 -0.00012 -0.00006 -0.00077
O24 0.00032 0.00019 0.00034
O25 0.00093 0.00149 0.00020
O26 -0.00098 -0.00064 -0.00162
O27 0.00133 -0.00125 0.00011
O28 -0.03484 -0.11199 0.09094
O29 -0.00065 0.00423 0.00106
O30 -0.00274 -0.00240 0.00166
O31 -0.00088 -0.00078 -0.00044
O32 -0.00084 0.00149 0.00234
O33 0.00027 0.00098 -0.00046
O34 -0.01081 -0.00156 -0.01062
O35 0.00050 -0.00506 -0.00344
O36 0.00239 -0.00033 -0.00001
Se1 0.00195 0.00051 0.00093
Se2 0.00061 -0.00028 -0.00099
Se3 0.00042 -0.00284 0.00221
Se4 -0.00124 -0.00158 -0.00108
Se5 -0.00677 0.00442 0.00464
Se6 0.00142 -0.00139 0.00202
Se7 -0.00144 -0.00295 0.00089
Se8 -0.00140 0.00471 0.00371
Se9 -0.00172 -0.00161 -0.00210
Se10 0.03087 0.06242 -0.05487
Se11 -0.00210 0.00451 0.00166
Se12 -0.00296 -0.00191 -0.01249
Sr1 -0.00058 -0.00283 0.00047
Sr2 -0.00417 -0.00720 -0.00229
Sr3 0.00007 -0.00243 0.00057
Sr4 0.00238 -0.00414 0.00372
Cd1 -0.00078 0.00041 0.00097
Cd2 0.00127 0.00221 -0.00023
Cd3 0.00016 0.01238 0.00062
Cd4 0.00046 0.00094 -0.00053
Eu1 -0.00043 0.00114 0.00159
Eu2 0.00184 0.01293 0.01034
Eu3 0.00096 0.00181 0.00150
Eu4 -0.00013 0.00200 -0.00287

O28 moved by -0.00628 -0.01362 -0.00002; energy -168580.142368
O1 -0.00111 0.00188 -0.00038
O2 0.00114 0.00222 0.00826
O3 0.00097 -0.00028 0.00000
O4 -0.00032 -0.00101 0.00164
O5 0.00200 0.00000 0.00015
O6 -0.00044 -0.00186 0.00130
O7 0.00108 -0.00032 0.00026
O8 0.00239 0.00651 0.00187
O9 -0.00347 0.00314 -0.00129
O10 0.00007 0.00103 0.00022
O11 0.00273 -0.00373 -0.00296
O12 0.00167 -0.00097 -0.00014
O13 -0.00385 -0.00024 0.00135
O14 0.00098 -0.00283 0.00066
O15 -0.00100 -0.00362 -0.00086
O16 0.00016 -0.00094 0.00073
O17 -0.00072 -0.00064 0.00030
O18 -0.00147 0.00051 0.00002
O19 -0.01551 -0.01299 0.03857
O20 -0.00163 -0.00458 -0.00267
O21 -0.01064 -0.00913 -0.01023
O22 -0.00133 -0.00210 0.00078
O23 -0.00091 -0.00106 0.00066
O24 -0.00265 -0.00024 -0.00240
O25 -0.00012 -0.00074 0.00077
O26 -0.00110 -0.00027 0.00007
O27 0.00029 0.00156 -0.00016
O28 0.03487 0.10920 -0.09123
O29 0.00280 -0.00548 -0.00096
O30 0.00060 0.00137 -0.00123
O31 -0.00070 0.00031 0.00027
O32 0.00300 -0.00114 -0.00193
O33 0.00178 0.00003 0.00077
O34 0.00967 0.00160 0.01073
O35 -0.00258 0.00260 0.00120
O36 -0.00301 0.00156 -0.00091
Se1 0.00231 -0.00076 0.00167
Se2 0.00078 -0.00008 -0.00233
Se3 -0.00047 0.00126 -0.00058
Se4 -0.00112 0.00192 -0.00182
Se5 0.00366 -0.00299 -0.00110
Se6 -0.00115 0.00220 -0.00001
Se7 -0.00003 0.00518 -0.00056
Se8 0.00407 -0.00638 -0.00162
Se9 -0.00134 0.00306 -0.00021
Se10 -0.02810 -0.06453 0.05469
Se11 0.00069 0.00054 -0.00144
Se12 0.00633 -0.00151 0.01041
Sr1 -0.00059 -0.00014 0.00014
Sr2 0.00562 0.00669 0.00080
Sr3 0.00204 0.00208 -0.00039
Sr4 -0.00104 0.00553 -0.00266
Cd1 -0.00042 0.00041 0.00048
Cd2 -0.00039 0.00071 0.00041
Cd3 0.00091 -0.01233 -0.00097
Cd4 0.00108 0.00085 0.00140
Eu1 0.00009 -0.00037 -0.00031
Eu2 -0.00246 -0.01355 -0.00872
Eu3 -0.00025 -0.00311 -0.00128
Eu4 -0.00387 -0.00404 0.00080

O28 moved by 0.00226 0.00081 0.01481; energy -168580.140332
O1 -0.00476 -0.00174 0.01082
O2 0.00235 -0.00491 0.02231
O3 0.00345 -0.00143 0.00367
O4 -0.00007 -0.00122 0.00357
O5 -0.00557 -0.00171 0.00129
O6 -0.00069 -0.00103 0.00292
O7 0.00040 -0.00156 0.00011
O8 0.00620 0.00212 -0.00152
O9 0.00272 -0.00015 0.00201
O10 0.00051 0.00098 0.00232
O11 0.00102 -0.00264 -0.00334
O12 0.00154 -0.00006 0.00068
O13 -0.00334 -0.00104 0.00153
O14 0.00234 -0.00246 -0.00421
O15 0.00001 0.00013 -0.00363
O16 -0.00021 -0.00078 0.00146
O17 -0.00200 -0.00325 0.00241
O18 0.00475 0.00311 -0.00551
O19 -0.01656 -0.03484 -0.01492
O20 -0.00092 -0.00116 -0.00015
O21 -0.00289 0.00316 -0.00479
O22 -0.00237 -0.00154 -0.00074
O23 -0.00083 -0.00080 0.00329
O24 0.00468 -0.00045 0.00701
O25 -0.00022 -0.00030 -0.00020
O26 -0.00179 -0.00120 0.00343
O27 0.00010 0.00121 -0.00132
O28 0.04969 0.07031 -0.40545
O29 0.00054 0.00173 -0.00421
O30 0.00234 0.00349 0.00169
O31 -0.00026 0.00039 0.00194
O32 -0.00180 0.00281 0.00756
O33 0.00499 -0.00103 0.00578
O34 0.02865 -0.02223 0.01865
O35 -0.00941 -0.00267 0.00209
O36 -0.00323 0.00218 -0.00561
Se1 0.00314 0.00367 -0.00880
Se2 0.00049 0.00039 -0.00506
Se3 -0.00071 0.00468 -0.00894
Se4 -0.00302 -0.00163 -0.00776
Se5 0.00808 0.00409 0.00453
Se6 0.00065 0.00208 0.00014
Se7 -0.00144 0.00000 0.00468
Se8 -0.00582 -0.00379 0.00431
Se9 -0.00158 0.00260 0.00001
Se10 -0.06052 -0.03610 0.35747
Se11 0.00402 0.00562 -0.00271
Se12 0.00015 -0.00376 0.00386
Sr1 -0.00022 -0.00009 -0.00309
Sr2 0.00572 0.00358 0.00561
Sr3 0.00121 0.00135 -0.00166
Sr4 -0.00073 0.01066 -0.00511
Cd1 -0.00084 0.00186 -0.00105
Cd2 0.00219 -0.00469 -0.00719
Cd3 -0.00188 0.00908 0.00568
Cd4 0.00110 0.00030 0.00526
Eu1 0.00059 -0.00073 -0.00381
Eu2 -0.00007 0.00643 0.01350
Eu3 -0.00505 -0.00424 -0.01020
Eu4 -0.00488 -0.00273 0.00937

O28 moved by -0.00226 -0.00081 -0.01481; energy -168580.140446
O1 0.00229 0.00289 -0.01056
O2 -0.00170 0.00637 -0.02432
O3 -0.00409 0.00188 -0.00453
O4 -0.00038 0.00049 -0.00075
O5 0.00799 -0.00123 -0.00116
O6 0.00040 -0.00011 -0.00149
O7 0.00041 0.00255 -0.00015
O8 -0.00733 0.00090 0.00284
O9 -0.00423 0.00194 -0.00295
O10 -0.00059 0.00078 -0.00263
O11 -0.00019 0.00041 0.00243
O12 0.00133 -0.00102 0.00004
O13 0.00571 0.00196 -0.00481
O14 -0.00014 0.00073 0.00339
O15 -0.00093 -0.00224 0.00324
O16 0.00044 0.00003 -0.00184
O17 0.00145 0.00424 -0.00222
O18 -0.00495 -0.00351 0.00506
O19 0.01500 0.03538 0.01443
O20 0.00127 0.00317 0.00062
O21 0.00231 -0.00156 0.00617
O22 -0.00127 0.00205 0.00089
O23 -0.00022 -0.00037 -0.00341
O24 -0.00702 0.00038 -0.00903
O25 0.00103 0.00101 0.00116
O26 -0.00029 0.00029 -0.00497
O27 0.00153 -0.00089 0.00123
O28 -0.04405 -0.06139 0.38009
O29 0.00157 -0.00291 0.00433
O30 -0.00437 -0.00441 -0.00137
O31 -0.00130 -0.00084 -0.00209
O32 0.00401 -0.00246 -0.00718
O33 -0.00291 0.00201 -0.00543
O34 -0.02909 0.02153 -0.01773
O35 0.00742 0.00030 -0.00434
O36 0.00255 -0.00095 0.00472
Se1 0.00116 -0.00383 0.01133
Se2 0.00090 -0.00075 0.00174
Se3 0.00065 -0.00624 0.01046
Se4 0.00062 0.00201 0.00483
Se5 -0.01113 -0.00274 -0.00113
Se6 -0.00041 -0.00123 0.00182
Se7 -0.00006 0.00224 -0.00435
Se8 0.00848 0.00198 -0.00231
Se9 -0.00147 -0.00108 -0.00225
Se10 0.05642 0.02521 -0.33040
Se11 -0.00539 -0.00051 0.00294
Se12 0.00334 0.00032 -0.00556
Sr1 -0.00096 -0.00286 0.00370
Sr2 -0.00425 -0.00400 -0.00709
Sr3 0.00092 -0.00166 0.00178
Sr4 0.00213 -0.00911 0.00614
Cd1 -0.00035 -0.00102 0.00244
Cd2 -0.00128 0.00745 0.00727
Cd3 0.00344 -0.00981 -0.00592
Cd4 0.00045 0.00147 -0.00432
Eu1 -0.00094 0.00148 0.00505
Eu2 -0.00057 -0.00813 -0.01282
Eu3 0.00565 0.00283 0.01030
Eu4 0.00090 0.00061 -0.01132

O29 moved by 0.01500 -0.00004 0.00001; energy -168580.141687
O1 -0.00123 0.00012 0.00054
O2 0.00115 -0.00224 -0.00073
O3 0.00052 -0.00051 -0.00058
O4 -0.00091 0.00009 -0.00038
O5 0.00215 -0.00062 0.00021
O6 -0.00227 -0.00058 0.00229
O7 0.00075 -0.00455 -0.00205
O8 -0.00061 0.00195 0.00083
O9 -0.00032 0.00113 -0.00091
O10 -0.00068 0.00143 -0.00029
O11 -0.00082 -0.00351 -0.00034
O12 0.00242 -0.00190 0.00206
O13 0.00249 0.00373 -0.00245
O14 0.00119 0.01519 -0.01744
O15 0.04332 0.02735 0.01615
O16 0.00138 -0.00158 -0.00759
O17 0.00055 0.00053 0.00022
O18 0.00470 0.00066 -0.00161
O19 0.00001 -0.00337 -0.00296
O20 0.00139 0.00148 -0.00070
O21 0.00114 0.00109 0.00112
O22 0.00865 -0.00613 -0.00030
O23 0.00043 -0.00075 0.00007
O24 0.00089 -0.00070 0.00089
O25 0.00334 -0.00221 0.00506
O26 -0.00076 -0.00061 -0.00037
O27 0.00344 0.00138 0.00324
O28 -0.00088 -0.00232 -0.00001
O29 -0.20467 -0.17475 -0.03606
O30 0.00015 -0.00025 -0.00065
O31 -0.00077 0.00066 -0.00015
O32 -0.00032 0.00053 0.00017
O33 0.00039 0.00037 0.00052
O34 -0.00473 0.00122 0.00131
O35 -0.00241 0.00478 -0.00278
O36 0.00041 0.00567 -0.00100
Se1 0.00057 0.00031 0.00008
Se2 0.00094 -0.00142 -0.00112
Se3 -0.00066 0.00013 -0.00005
Se4 0.00011 0.00113 -0.00180
Se5 -0.00251 -0.00413 0.00272
Se6 -0.00312 0.00809 0.00717
Se7 0.12360 0.12645 0.01954
Se8 -0.00123 -0.00206 0.00244
Se9 -0.00024 0.00608 -0.00629
Se10 0.00487 0.00118 0.00111
Se11 -0.00355 0.00256 -0.00065
Se12 -0.00033 -0.00290 -0.00001
Sr1 -0.00172 -0.00073 0.00123
Sr2 -0.00847 0.00101 0.00272
Sr3 -0.00302 -0.00265 -0.00509
Sr4 0.00254 0.00250 0.00358
Cd1 0.00136 0.00055 0.00085
Cd2 -0.00008 0.00223 -0.00037
Cd3 -0.00052 0.00217 -0.00086
Cd4 0.00372 -0.00470 0.00159
Eu1 -0.00019 -0.00146 0.00218
Eu2 0.01555 -0.00467 0.01061
Eu3 0.00104 -0.00118 -0.00069
Eu4 0.01184 0.00873 0.00578

O29 moved by -0.01500 0.00004 -0.00001; energy -168580.141637
O1 -0.00121 0.00105 -0.00038
O2 -0.00041 0.00355 -0.00099
O3 -0.00114 0.00093 -0.00027
O4 0.00046 -0.00081 0.00320
O5 0.00035 -0.00232 -0.00006
O6 0.00198 -0.00053 -0.00081
O7 0.00003 0.00545 0.00195
O8 -0.00065 0.00102 0.00040
O9 -0.00117 0.00064 -0.00006
O10 0.00060 0.00033 -0.00002
O11 0.00158 0.00132 -0.00050
O12 0.00046 0.00079 -0.00129
O13 -0.00004 -0.00277 -0.00085
O14 0.00112 -0.01710 0.01648
O15 -0.04585 -0.03058 -0.01716
O16 -0.00115 0.00083 0.00702
O17 -0.00112 0.00043 -0.00003
O18 -0.00482 -0.00106 0.00112
O19 -0.00128 0.00438 0.00294
O20 -0.00099 0.00060 0.00121
O21 -0.00153 0.00061 0.00045
O22 -0.01218 0.00653 0.00044
O23 -0.00146 -0.00038 -0.00019
O24 -0.00318 0.00065 -0.00290
O25 -0.00249 0.00290 -0.00399
O26 -0.00132 -0.00030 -0.00115
O27 -0.00179 -0.00104 -0.00326
O28 0.00038 0.00092 0.00068
O29 0.21042 0.18166 0.03739
O30 -0.00220 -0.00071 0.00104
O31 -0.00080 -0.00112 0.00000
O32 0.00247 -0.00017 0.00028
O33 0.00168 0.00062 -0.00017
O34 0.00376 -0.00149 -0.00113
O35 0.00029 -0.00713 0.00052
O36 -0.00106 -0.00435 0.00005
Se1 0.00370 -0.00052 0.00247
Se2 0.00045 0.00105 -0.00220
Se3 0.00061 -0.00168 0.00165
Se4 -0.00246 -0.00077 -0.00117
Se5 -0.00056 0.00547 0.00083
Se6 0.00352 -0.00714 -0.00513
Se7 -0.12796 -0.13226 -0.01969
Se8 0.00388 0.00036 -0.00027
Se9 -0.00276 -0.00454 0.00393
Se10 -0.00250 -0.00373 -0.00198
Se11 0.00212 0.00254 0.00085
Se12 0.00370 -0.00057 -0.00189
Sr1 0.00054 -0.00222 -0.00062
Sr2 0.00987 -0.00149 -0.00425
Sr3 0.00509 0.00233 0.00526
Sr4 -0.00118 -0.00103 -0.00247
Cd1 -0.00251 0.00024 0.00055
Cd2 0.00096 0.00063 0.00049
Cd3 0.00218 -0.00309 0.00078
Cd4 -0.00213 0.00640 -0.00066
Eu1 -0.00014 0.00220 -0.00091
Eu2 -0.01648 0.00457 -0.00899
Eu3 -0.00037 -0.00016 0.00083
Eu4 -0.01530 -0.00993 -0.00732

O29 moved by 0.00628 0.01362 0.00002; energy -168580.139897
O1 -0.00150 0.00048 0.00071
O2 0.00015 0.00335 -0.00281
O3 -0.00110 0.00078 -0.00087
O4 -0.00083 0.00057 -0.00279
O5 0.00197 0.00039 0.00022
O6 -0.00316 -0.00328 0.00554
O7 -0.00417 -0.00377 0.00026
O8 -0.00234 0.00476 0.00158
O9 -0.00112 0.00252 -0.00126
O10 -0.00099 0.00203 -0.00038
O11 -0.00248 -0.00293 -0.00191
O12 0.00128 -0.00148 0.00071
O13 0.00849 0.00928 -0.00230
O14 0.01114 0.01477 -0.04191
O15 0.04174 -0.01508 0.01152
O16 0.00062 -0.00210 -0.00341
O17 0.00118 0.00218 -0.00009
O18 0.00570 0.00015 -0.00250
O19 -0.00368 -0.00474 -0.00052
O20 0.00232 0.00161 -0.00156
O21 0.00193 0.00193 0.00133
O22 0.00557 -0.00438 -0.00031
O23 0.00026 -0.00225 -0.00094
O24 -0.00337 -0.00255 -0.00190
O25 0.00183 -0.00427 0.00450
O26 -0.00074 -0.00102 0.00003
O27 0.00505 0.00248 0.00508
O28 -0.00431 0.00524 0.00254
O29 -0.23874 -0.37062 -0.03357
O30 0.00159 0.00101 -0.00173
O31 0.00005 0.00207 -0.00028
O32 0.00145 -0.00268 -0.00350
O33 0.00025 -0.00089 0.00045
O34 -0.00471 0.00393 0.00684
O35 0.00098 0.01487 -0.00329
O36 0.00293 0.00973 -0.00026
Se1 0.00200 0.00088 0.00203
Se2 0.00046 -0.00279 0.00003
Se3 -0.00005 -0.00287 0.00372
Se4 0.00123 0.00590 -0.00168
Se5 -0.00788 -0.01353 0.00270
Se6 -0.00141 0.01115 0.00509
Se7 0.16308 0.33190 0.04819
Se8 0.00059 -0.00428 0.00201
Se9 0.00230 0.00736 -0.00308
Se10 0.00873 -0.00196 -0.00421
Se11 -0.00431 0.00281 -0.00126
Se12 -0.00341 -0.00464 0.00141
Sr1 -0.00121 -0.00056 0.00124
Sr2 -0.00837 0.00373 0.00363
Sr3 -0.00386 -0.00170 -0.00709
Sr4 0.00236 0.00800 0.00426
Cd1 0.00280 -0.00306 -0.00375
Cd2 0.00034 0.00058 -0.00021
Cd3 0.00181 -0.00268 -0.00066
Cd4 0.00559 -0.01162 0.00419
Eu1 -0.00138 -0.00162 0.00289
Eu2 0.00754 0.00722 0.00318
Eu3 0.00016 -0.00214 -0.00131
Eu4 0.00965 0.01185 0.00545

O29 moved by -0.00628 -0.01362 -0.00002; energy -168580.139718
O1 -0.00096 0.00068 -0.00054
O2 0.00060 -0.00209 0.00110
O3 0.00050 -0.00035 0.00005
O4 0.00039 -0.00130 0.00567
O5 0.00054 -0.00334 -0.00007
O6 0.00290 0.00222 -0.00406
O7 0.00488 0.00483 -0.00027
O8 0.00111 -0.00180 -0.00036
O9 -0.00036 -0.00077 0.00027
O10 0.00093 -0.00028 0.00007
O11 0.00327 0.00082 0.00105
O12 0.00157 0.00041 0.00003
O13 -0.00613 -0.00838 -0.00108
O14 -0.00925 -0.01696 0.04182
O15 -0.04338 0.01332 -0.01216
O16 -0.00042 0.00137 0.00307
O17 -0.00176 -0.00122 0.00029
O18 -0.00582 -0.00059 0.00198
O19 0.00244 0.00570 0.00045
O20 -0.00196 0.00047 0.00210
O21 -0.00237 -0.00021 0.00021
O22 -0.00930 0.00495 0.00045
O23 -0.00130 0.00111 0.00083
O24 0.00106 0.00249 -0.00014
O25 -0.00107 0.00496 -0.00356
O26 -0.00134 0.00008 -0.00153
O27 -0.00335 -0.00217 -0.00505
O28 0.00373 -0.00658 -0.00186
O29 0.26115 0.40033 0.03558
O30 -0.00369 -0.00198 0.00215
O31 -0.00162 -0.00254 0.00013
O32 0.00070 0.00303 0.00399
O33 0.00184 0.00188 -0.00010
O34 0.00371 -0.00419 -0.00659
O35 -0.00309 -0.01715 0.00096
O36 -0.00363 -0.00849 -0.00070
Se1 0.00228 -0.00108 0.00052
Se2 0.00093 0.00243 -0.00336
Se3 0.00001 0.00132 -0.00216
Se4 -0.00361 -0.00555 -0.00133
Se5 0.00491 0.01493 0.00086
Se6 0.00186 -0.01034 -0.00317
Se7 -0.18514 -0.36227 -0.05117
Se8 0.00207 0.00261 0.00015
Se9 -0.00529 -0.00593 0.00086
Se10 -0.00630 -0.00054 0.00331
Se11 0.00286 0.00233 0.00144
Se12 0.00689 0.00120 -0.00336
Sr1 0.00004 -0.00240 -0.00067
Sr2 0.00986 -0.00422 -0.00513
Sr3 0.00601 0.00136 0.00730
Sr4 -0.00104 -0.00660 -0.00316
Cd1 -0.00408 0.00385 0.00525
Cd2 0.00055 0.00227 0.00033
Cd3 -0.00012 0.00167 0.00063
Cd4 -0.00412 0.01343 -0.00334
Eu1 0.00104 0.00242 -0.00161
Eu2 -0.00841 -0.00751 -0.00120
Eu3 0.00051 0.00082 0.00143
Eu4 -0.01223 -0.01245 -0.00660

O29 moved by 0.00226 0.00081 0.01481; energy -168580.142543
O1 -0.00188 -0.00012 0.00187
O2 0.00090 -0.00255 0.00033
O3 0.00034 0.00001 0.00075
O4 -0.00068 -0.00069 0.00365
O5 0.00140 -0.00128 0.00063
O6 -0.00081 0.00041 0.00442
O7 -0.00163 0.00071 -0.00052
O8 -0.00060 0.00146 -0.00070
O9 -0.00089 0.00142 -0.00133
O10 0.00020 0.00090 0.00092
O11 0.00115 -0.00318 -0.00146
O12 0.00376 -0.00198 0.00305
O13 0.00379 0.00331 -0.00186
O14 -0.01182 -0.03374 -0.01514
O15 0.01948 0.00622 -0.00458
O16 0.00018 -0.00073 0.00027
O17 -0.00021 0.00030 0.00098
O18 0.00311 -0.00004 -0.00244
O19 -0.00357 0.00067 0.00038
O20 -0.00002 0.00114 0.00041
O21 -0.00023 0.00129 -0.00012
O22 -0.00195 0.00081 -0.00039
O23 -0.00029 -0.00015 0.00141
O24 0.00149 -0.00031 0.00158
O25 0.00368 -0.00114 0.00239
O26 -0.00119 -0.00086 0.00134
O27 0.00246 0.00066 0.00207
O28 -0.00090 0.00072 -0.00387
O29 -0.07618 -0.06751 -0.07593
O30 -0.00134 -0.00042 0.00109
O31 -0.00085 -0.00038 0.00075
O32 0.00052 0.00019 0.00399
O33 0.00263 0.00018 0.00349
O34 -0.00375 0.00684 0.00559
O35 -0.00281 -0.00153 -0.00390
O36 -0.00190 0.00405 -0.00434
Se1 0.00134 0.00057 -0.00168
Se2 0.00058 0.00023 -0.00396
Se3 -0.00037 -0.00005 -0.00195
Se4 -0.00108 0.00018 -0.00770
Se5 -0.00172 -0.00183 0.00685
Se6 0.00041 0.00201 0.00148
Se7 0.04826 0.08486 0.07020
Se8 0.00022 -0.00163 0.00326
Se9 -0.00437 0.00530 -0.00514
Se10 0.00575 -0.00544 0.00136
Se11 -0.00198 0.00312 -0.00192
Se12 0.00266 -0.00229 -0.00091
Sr1 -0.00106 -0.00165 -0.00174
Sr2 -0.00150 0.00089 0.00344
Sr3 -0.00087 -0.00130 -0.00317
Sr4 0.00359 0.00226 -0.00628
Cd1 0.00020 -0.00204 -0.00135
Cd2 0.00034 0.00213 -0.00178
Cd3 0.00075 -0.00114 0.00303
Cd4 0.00033 0.00164 0.00169
Eu1 0.00064 0.00105 -0.00024
Eu2 0.01101 -0.00537 0.01722
Eu3 -0.00007 -0.00062 -0.00311
Eu4 0.00534 0.00447 0.00765

O29 moved by -0.00226 -0.00081 -0.01481; energy -168580.142543
O1 -0.00057 0.00128 -0.00170
O2 -0.00017 0.00392 -0.00207
O3 -0.00096 0.00042 -0.00159
O4 0.00022 -0.00004 -0.00084
O5 0.00109 -0.00166 -0.00048
O6 0.00049 -0.00158 -0.00304
O7 0.00245 0.00026 0.00048
O8 -0.00067 0.00149 0.00192
O9 -0.00060 0.00034 0.00036
O10 -0.00029 0.00084 -0.00123
O11 -0.00037 0.00099 0.00059
O12 -0.00084 0.00086 -0.00228
O13 -0.00137 -0.00234 -0.00144
O14 0.01379 0.03186 0.01434
O15 -0.02043 -0.00851 0.00445
O16 0.00005 -0.00002 -0.00065
O17 -0.00034 0.00069 -0.00078
O18 -0.00326 -0.00039 0.00196
O19 0.00226 0.00031 -0.00042
O20 0.00042 0.00094 0.00009
O21 -0.00017 0.00043 0.00166
O22 -0.00167 -0.00027 0.00052
O23 -0.00074 -0.00100 -0.00151
O24 -0.00381 0.00023 -0.00360
O25 -0.00282 0.00186 -0.00141
O26 -0.00089 -0.00005 -0.00285
O27 -0.00081 -0.00033 -0.00212
O28 0.00039 -0.00208 0.00453
O29 0.07826 0.06468 0.07513
O30 -0.00071 -0.00052 -0.00070
O31 -0.00071 -0.00008 -0.00090
O32 0.00164 0.00018 -0.00358
O33 -0.00056 0.00082 -0.00314
O34 0.00274 -0.00694 -0.00529
O35 0.00071 -0.00083 0.00165
O36 0.00124 -0.00276 0.00340
Se1 0.00294 -0.00076 0.00422
Se2 0.00082 -0.00060 0.00063
Se3 0.00031 -0.00152 0.00358
Se4 -0.00131 0.00017 0.00480
Se5 -0.00134 0.00315 -0.00330
Se6 -0.00019 -0.00118 0.00052
Se7 -0.04923 -0.08183 -0.06880
Se8 0.00246 -0.00004 -0.00110
Se9 0.00128 -0.00376 0.00285
Se10 -0.00330 0.00287 -0.00222
Se11 0.00057 0.00199 0.00213
Se12 0.00071 -0.00118 -0.00096
Sr1 -0.00014 -0.00131 0.00233
Sr2 0.00288 -0.00134 -0.00488
Sr3 0.00296 0.00097 0.00325
Sr4 -0.00214 -0.00074 0.00729
Cd1 -0.00138 0.00286 0.00275
Cd2 0.00055 0.00074 0.00190
Cd3 0.00090 0.00017 -0.00308
Cd4 0.00127 0.00006 -0.00077
Eu1 -0.00099 -0.00030 0.00149
Eu2 -0.01229 0.00553 -0.01563
Eu3 0.00072 -0.00074 0.00324
Eu4 -0.00908 -0.00620 -0.00969

O30 moved by 0.01500 -0.00004 0.00001; energy -168580.141682
O1 0.00207 0.01415 -0.00914
O2 -0.00047 0.00066 -0.00466
O3 -0.00220 -0.00074 -0.01118
O4 0.00318 -0.00021 0.00462
O5 0.00579 0.00228 0.00142
O6 0.00037 -0.00054 0.00028
O7 0.00008 -0.00046 -0.00092
O8 0.00012 0.00133 0.00052
O9 -0.00032 0.00111 -0.00142
O10 0.00413 -0.00024 -0.00006
O11 0.00015 0.00069 0.00430
O12 0.01291 -0.01913 0.00778
O13 0.00199 0.00114 -0.00335
O14 0.00630 0.00237 -0.00615
O15 -0.00103 0.00020 -0.00146
O16 0.00033 -0.00014 -0.00122
O17 -0.00285 -0.00158 0.00079
O18 0.00025 0.00054 -0.00080
O19 0.00062 0.00795 0.00195
O20 -0.01159 0.02598 0.00760
O21 -0.04086 -0.00052 -0.00190
O22 -0.00309 0.00128 -0.00160
O23 0.00005 0.00412 0.00133
O24 -0.00222 0.00138 -0.00375
O25 -0.00239 -0.00119 0.00336
O26 -0.00048 -0.00054 -0.00082
O27 0.00393 -0.00159 0.00083
O28 -0.00237 -0.00154 0.00409
O29 0.00224 0.00175 -0.00058
O30 -0.20377 -0.07413 0.13788
O31 0.00221 -0.00032 0.00221
O32 0.00137 -0.00067 0.00077
O33 0.00136 -0.00187 0.00049
O34 -0.00364 0.00107 0.00038
O35 -0.00169 -0.00309 -0.00228
O36 -0.00068 -0.00157 -0.00630
Se1 -0.00156 -0.00586 0.00687
Se2 -0.00426 -0.00006 -0.00515
Se3 0.00821 -0.00054 0.00739
Se4 -0.00246 0.00144 -0.00107
Se5 0.00087 0.00151 0.00708
Se6 0.00164 0.00022 0.00211
Se7 -0.00166 -0.00155 0.00505
Se8 0.00058 -0.00127 0.00228
Se9 -0.00443 0.00207 -0.01284
Se10 0.00640 -0.00563 -0.00612
Se11 -0.00435 0.00005 -0.00052
Se12 0.20348 0.06280 -0.14293
Sr1 0.00422 0.00338 -0.00070
Sr2 0.00231 -0.00581 0.00262
Sr3 0.00168 -0.00112 0.00147
Sr4 -0.00404 -0.00424 -0.00121
Cd1 -0.00317 0.00114 0.00288
Cd2 0.01563 0.00226 0.00199
Cd3 0.00493 0.00202 0.00222
Cd4 -0.00701 0.00305 0.00052
Eu1 -0.00158 0.00092 0.00124
Eu2 0.00090 -0.00137 0.00194
Eu3 0.01598 -0.01214 0.00376
Eu4 -0.00215 0.00086 -0.00187

O30 moved by -0.01500 0.00004 -0.00001; energy -168580.141715
O1 -0.00451 -0.01319 0.00940
O2 0.00122 0.00066 0.00292
O3 0.00162 0.00121 0.01051
O4 -0.00367 -0.00052 -0.00178
O5 -0.00337 -0.00531 -0.00128
O6 -0.00066 -0.00056 0.00112
O7 0.00074 0.00146 0.00087
O8 -0.00137 0.00161 0.00069
O9 -0.00117 0.00064 0.00045
O10 -0.00419 0.00198 -0.00028
O11 0.00061 -0.00284 -0.00518
O12 -0.01015 0.01838 -0.00707
O13 0.00037 -0.00021 0.00006
O14 -0.00408 -0.00405 0.00532
O15 0.00008 -0.00229 0.00105
O16 -0.00010 -0.00061 0.00080
O17 0.00230 0.00256 -0.00063
O18 -0.00042 -0.00097 0.00033
O19 -0.00190 -0.00700 -0.00198
O20 0.01177 -0.02395 -0.00694
O21 0.03993 0.00210 0.00345
O22 -0.00053 -0.00075 0.00174
O23 -0.00110 -0.00530 -0.00145
O24 -0.00007 -0.00145 0.00175
O25 0.00322 0.00194 -0.00242
O26 -0.00161 -0.00038 -0.00069
O27 -0.00235 0.00191 -0.00089
O28 0.00187 0.00018 -0.00343
O29 -0.00012 -0.00296 0.00067
O30 0.20144 0.06910 -0.13073
O31 -0.00377 -0.00016 -0.00234
O32 0.00079 0.00105 -0.00034
O33 0.00071 0.00288 -0.00015
O34 0.00272 -0.00126 -0.00014
O35 -0.00043 0.00070 0.00004
O36 0.00001 0.00280 0.00535
Se1 0.00584 0.00569 -0.00434
Se2 0.00567 -0.00031 0.00183
Se3 -0.00838 -0.00102 -0.00582
Se4 0.00008 -0.00112 -0.00187
Se5 -0.00389 -0.00014 -0.00356
Se6 -0.00141 0.00060 -0.00012
Se7 0.00022 0.00377 -0.00469
Se8 0.00210 -0.00038 -0.00012
Se9 0.00139 -0.00062 0.01062
Se10 -0.00408 0.00309 0.00523
Se11 0.00299 0.00509 0.00073
Se12 -0.19607 -0.06136 0.13303
Sr1 -0.00547 -0.00627 0.00134
Sr2 -0.00086 0.00539 -0.00412
Sr3 0.00044 0.00081 -0.00132
Sr4 0.00545 0.00570 0.00226
Cd1 0.00199 -0.00032 -0.00145
Cd2 -0.01758 0.00029 -0.00112
Cd3 -0.00332 -0.00298 -0.00227
Cd4 0.00855 -0.00126 0.00038
Eu1 0.00125 -0.00016 0.00002
Eu2 -0.00165 0.00081 0.00014
Eu3 -0.01522 0.01023 -0.00337
Eu4 -0.00190 -0.00292 -0.00015

O30 moved by 0.00628 0.01362 0.00002; energy -168580.141616
O1 0.00744 0.01541 -0.01183
O2 0.00030 -0.00081 -0.00453
O3 -0.00191 -0.00299 -0.00462
O4 0.00176 -0.00114 0.00474
O5 0.00461 0.00076 0.00110
O6 0.00042 0.00052 -0.00072
O7 -0.00022 -0.00030 -0.00093
O8 -0.00003 0.00090 0.00041
O9 -0.00058 0.00077 -0.00150
O10 0.00149 -0.00021 0.00004
O11 -0.00085 -0.00158 0.00156
O12 -0.00146 -0.00613 0.00304
O13 0.00221 0.00091 -0.00317
O14 0.00470 0.00060 -0.00466
O15 -0.00021 0.00023 -0.00162
O16 0.00010 0.00069 -0.00105
O17 -0.00135 -0.00275 0.00274
O18 0.00008 0.00108 -0.00085
O19 0.00274 0.01098 0.00245
O20 0.02105 0.03791 -0.01573
O21 -0.02141 0.00073 -0.01830
O22 -0.00374 0.00170 -0.00230
O23 0.00084 0.00611 0.00204
O24 -0.00210 0.00169 -0.00405
O25 -0.00139 0.00120 0.00146
O26 -0.00157 0.00085 -0.00107
O27 0.00059 -0.00053 0.00193
O28 -0.00228 -0.00238 0.00576
O29 0.00176 0.00177 -0.00028
O30 -0.15464 -0.16417 0.16924
O31 -0.00192 -0.00320 0.00006
O32 0.00001 0.00217 -0.00203
O33 0.00146 0.00411 -0.00028
O34 0.00034 0.00556 0.00429
O35 -0.00132 -0.00343 -0.00226
O36 -0.00024 -0.00111 -0.00421
Se1 -0.00157 -0.00742 0.00712
Se2 -0.00091 0.00213 -0.00528
Se3 0.00393 0.00529 0.00397
Se4 -0.00037 -0.00263 0.00022
Se5 -0.00081 0.00238 0.00587
Se6 0.00230 -0.00012 0.00270
Se7 -0.00176 -0.00137 0.00395
Se8 0.00028 -0.00126 0.00237
Se9 -0.00141 0.00097 -0.00431
Se10 0.00077 -0.00521 -0.00961
Se11 -0.00185 -0.00059 -0.00016
Se12 0.14208 0.10360 -0.12628
Sr1 0.00390 -0.00645 -0.00775
Sr2 0.00155 -0.00856 0.00482
Sr3 0.00060 -0.00151 0.00168
Sr4 -0.00666 -0.00620 -0.00183
Cd1 -0.00160 0.00080 0.00232
Cd2 0.00503 0.00703 0.00084
Cd3 0.00551 0.00363 0.00347
Cd4 -0.00307 0.00345 -0.00025
Eu1 -0.00028 0.00072 0.00201
Eu2 0.00046 -0.00117 0.00238
Eu3 -0.00006 0.00769 -0.00028
Eu4 -0.00075 -0.00105 -0.00283

O30 moved by -0.00628 -0.01362 -0.00002; energy -168580.141675
O1 -0.01001 -0.01456 0.01219
O2 0.00044 0.00214 0.00278
O3 0.00134 0.00344 0.00375
O4 -0.00223 0.00039 -0.00192
O5 -0.00217 -0.00372 -0.00095
O6 -0.00071 -0.00164 0.00213
O7 0.00103 0.00129 0.00088
O8 -0.00123 0.00206 0.00081
O9 -0.00091 0.00099 0.00053
O10 -0.00156 0.00196 -0.00037
O11 0.00165 -0.00056 -0.00239
O12 0.00438 0.00496 -0.00227
O13 0.00016 0.00001 -0.00012
O14 -0.00249 -0.00233 0.00386
O15 -0.00072 -0.00233 0.00121
O16 0.00012 -0.00144 0.00065
O17 0.00079 0.00372 -0.00256
O18 -0.00025 -0.00150 0.00038
O19 -0.00404 -0.01006 -0.00251
O20 -0.01976 -0.03468 0.01537
O21 0.02083 0.00085 0.01985
O22 0.00010 -0.00117 0.00243
O23 -0.00189 -0.00728 -0.00214
O24 -0.00019 -0.00175 0.00206
O25 0.00219 -0.00049 -0.00048
O26 -0.00052 -0.00176 -0.00045
O27 0.00103 0.00086 -0.00200
O28 0.00180 0.00105 -0.00517
O29 0.00035 -0.00300 0.00037
O30 0.14566 0.15914 -0.15871
O31 0.00031 0.00275 -0.00024
O32 0.00216 -0.00182 0.00248
O33 0.00062 -0.00310 0.00062
O34 -0.00127 -0.00589 -0.00413
O35 -0.00079 0.00104 0.00002
O36 -0.00043 0.00237 0.00328
Se1 0.00582 0.00721 -0.00457
Se2 0.00233 -0.00247 0.00197
Se3 -0.00401 -0.00688 -0.00232
Se4 -0.00201 0.00300 -0.00315
Se5 -0.00223 -0.00102 -0.00236
Se6 -0.00205 0.00095 -0.00071
Se7 0.00031 0.00361 -0.00363
Se8 0.00241 -0.00041 -0.00021
Se9 -0.00166 0.00052 0.00196
Se10 0.00157 0.00263 0.00878
Se11 0.00048 0.00570 0.00037
Se12 -0.13207 -0.10316 0.11470
Sr1 -0.00504 0.00359 0.00834
Sr2 -0.00005 0.00813 -0.00627
Sr3 0.00152 0.00120 -0.00153
Sr4 0.00798 0.00770 0.00285
Cd1 0.00041 0.00003 -0.00087
Cd2 -0.00470 -0.00413 -0.00052
Cd3 -0.00386 -0.00461 -0.00355
Cd4 0.00464 -0.00170 0.00114
Eu1 -0.00005 0.00002 -0.00076
Eu2 -0.00121 0.00061 -0.00029
Eu3 0.00099 -0.00946 0.00055
Eu4 -0.00333 -0.00099 0.00083

O30 moved by 0.00226 0.00081 0.01481; energy -168580.141908
O1 -0.00656 -0.00780 0.00426
O2 -0.00042 0.00216 0.01053
O3 -0.00523 0.00257 0.00987
O4 -0.00189 0.00014 -0.00387
O5 0.00115 -0.00190 -0.00136
O6 -0.00061 -0.00086 0.00198
O7 0.00107 0.00216 0.00180
O8 -0.00090 0.00206 0.00186
O9 -0.00051 0.00002 0.00174
O10 -0.00072 0.00145 -0.00071
O11 0.00255 -0.00237 -0.00190
O12 -0.00048 0.00179 -0.00561
O13 -0.00036 -0.00028 0.00086
O14 -0.00170 -0.00201 0.00267
O15 -0.00094 -0.00189 0.00195
O16 -0.00001 -0.00062 0.00235
O17 0.00164 0.00398 0.00482
O18 -0.00053 -0.00162 0.00120
O19 -0.00102 0.00168 0.00046
O20 0.00646 -0.01591 -0.01713
O21 -0.00264 -0.01491 0.03315
O22 0.00108 -0.00120 0.00368
O23 -0.00080 -0.00352 -0.00159
O24 -0.00070 -0.00113 0.00095
O25 0.00253 0.00002 -0.00056
O26 -0.00052 -0.00014 -0.00269
O27 0.00113 0.00062 -0.00198
O28 -0.00045 0.00058 0.00259
O29 0.00041 -0.00190 0.00107
O30 0.09383 0.09526 -0.19533
O31 0.00383 0.00157 0.00081
O32 0.00158 -0.00089 0.00143
O33 0.00029 -0.00257 0.00012
O34 -0.00260 0.00194 -0.00176
O35 -0.00121 0.00076 0.00084
O36 -0.00035 0.00171 0.00261
Se1 0.00417 0.00343 -0.00188
Se2 -0.00216 -0.00442 0.00272
Se3 -0.00015 -0.00279 -0.00995
Se4 -0.00153 0.00130 -0.00253
Se5 -0.00071 -0.00060 -0.00388
Se6 -0.00244 0.00061 -0.00191
Se7 0.00054 0.00245 -0.00357
Se8 0.00192 0.00004 -0.00229
Se9 -0.00236 0.00169 0.00362
Se10 0.00409 -0.00202 0.00050
Se11 -0.00143 0.00325 0.00265
Se12 -0.09807 -0.05700 0.16062
Sr1 0.00003 -0.01124 0.00333
Sr2 -0.00017 0.00735 -0.00416
Sr3 -0.00037 -0.00078 -0.00316
Sr4 0.00439 0.00249 0.00435
Cd1 0.00252 -0.00020 -0.00256
Cd2 0.00784 0.00101 0.00453
Cd3 -0.00564 -0.00326 -0.00829
Cd4 0.00349 -0.00081 0.00103
Eu1 -0.00039 0.00073 -0.00099
Eu2 -0.00145 0.00138 -0.00276
Eu3 0.00255 -0.00005 0.00666
Eu4 -0.00111 -0.00150 -0.00111

O30 moved by -0.00226 -0.00081 -0.01481; energy -168580.141883
O1 0.00408 0.00892 -0.00412
O2 0.00113 -0.00080 -0.01208
O3 0.00443 -0.00208 -0.01053
O4 0.00144 -0.00087 0.00668
O5 0.00135 -0.00104 0.00151
O6 0.00033 -0.00024 -0.00058
O7 -0.00027 -0.00115 -0.00184
O8 -0.00037 0.00089 -0.00062
O9 -0.00098 0.00172 -0.00270
O10 0.00064 0.00030 0.00039
O11 -0.00176 0.00024 0.00109
O12 0.00345 -0.00298 0.00639
O13 0.00275 0.00120 -0.00414
O14 0.00390 0.00030 -0.00345
O15 0.00003 -0.00020 -0.00235
O16 0.00023 -0.00011 -0.00277
O17 -0.00217 -0.00295 -0.00452
O18 0.00035 0.00120 -0.00166
O19 -0.00025 -0.00068 -0.00047
O20 -0.00625 0.01790 0.01788
O21 0.00265 0.01726 -0.03261
O22 -0.00473 0.00176 -0.00355
O23 -0.00024 0.00236 0.00146
O24 -0.00162 0.00106 -0.00298
O25 -0.00174 0.00069 0.00154
O26 -0.00157 -0.00076 0.00114
O27 0.00048 -0.00030 0.00191
O28 -0.00007 -0.00195 -0.00185
O29 0.00170 0.00067 -0.00097
O30 -0.10335 -0.10190 0.20223
O31 -0.00537 -0.00204 -0.00096
O32 0.00058 0.00126 -0.00102
O33 0.00177 0.00357 0.00020
O34 0.00167 -0.00215 0.00200
O35 -0.00088 -0.00317 -0.00307
O36 -0.00030 -0.00047 -0.00349
Se1 0.00010 -0.00365 0.00445
Se2 0.00353 0.00404 -0.00602
Se3 0.00017 0.00117 0.01152
Se4 -0.00085 -0.00097 -0.00037
Se5 -0.00237 0.00200 0.00737
Se6 0.00270 0.00020 0.00391
Se7 -0.00200 -0.00022 0.00388
Se8 0.00077 -0.00170 0.00442
Se9 -0.00070 -0.00022 -0.00598
Se10 -0.00176 -0.00063 -0.00149
Se11 0.00003 0.00185 -0.00241
Se12 0.10846 0.05892 -0.16871
Sr1 -0.00118 0.00826 -0.00263
Sr2 0.00161 -0.00785 0.00263
Sr3 0.00245 0.00044 0.00330
Sr4 -0.00299 -0.00102 -0.00328
Cd1 -0.00368 0.00102 0.00398
Cd2 -0.00675 0.00183 -0.00432
Cd3 0.00735 0.00230 0.00818
Cd4 -0.00192 0.00259 -0.00015
Eu1 0.00005 0.00003 0.00226
Eu2 0.00069 -0.00191 0.00482
Eu3 -0.00184 -0.00139 -0.00647
Eu4 -0.00294 -0.00056 -0.00093

O31 moved by 0.01500 -0.00004 0.00001; energy -168580.141513
O1 0.00366 0.00081 -0.00104
O2 0.00134 -0.00066 -0.00602
O3 0.01157 -0.00514 0.00015
O4 -0.00322 0.00919 -0.01545
O5 0.00158 -0.00499 -0.00219
O6 0.00117 0.00390 -0.00046
O7 0.00078 0.00003 -0.00004
O8 0.00008 0.00168 0.00068
O9 0.00142 0.00001 0.00164
O10 0.04762 0.02866 0.01073
O11 0.00138 -0.00092 -0.00113
O12 0.00277 0.00088 -0.00049
O13 -0.00135 0.00046 0.00055
O14 0.00057 -0.00012 -0.00210
O15 -0.00091 -0.00047 -0.00061
O16 0.00049 -0.00340 0.00016
O17 0.00569 -0.00501 -0.00374
O18 -0.00008 -0.00064 0.00028
O19 0.00039 0.00170 0.00000
O20 -0.00039 -0.00084 0.00033
O21 0.00059 0.00006 0.00240
O22 -0.00125 -0.00057 0.00011
O23 -0.00047 -0.00014 0.00013
O24 -0.00026 0.00032 -0.00133
O25 0.00137 0.00096 -0.00037
O26 -0.00169 -0.00361 -0.00175
O27 -0.00391 0.00056 0.00146
O28 0.00003 -0.00091 0.00083
O29 0.00107 0.00029 -0.00008
O30 0.00192 -0.00306 0.00450
O31 -0.22735 -0.19301 -0.01510
O32 -0.00043 0.00660 -0.00176
O33 0.00070 0.00558 -0.00128
O34 0.00286 0.00053 0.00458
O35 -0.00265 -0.00105 -0.00132
O36 -0.00079 0.00043 -0.00013
Se1 -0.00029 -0.00084 0.00234
Se2 0.13952 0.15206 -0.00494
Se3 -0.00877 0.00316 0.00631
Se4 -0.00174 -0.00517 0.00016
Se5 -0.00008 0.00201 0.00132
Se6 -0.00033 0.00150 0.00012
Se7 -0.00079 0.00005 0.00107
Se8 -0.00025 -0.00056 -0.00038
Se9 -0.00279 -0.00041 0.00020
Se10 -0.00244 -0.00088 -0.00144
Se11 0.00261 0.00487 0.00206
Se12 0.00331 0.00244 -0.00622
Sr1 -0.00219 0.00081 -0.00068
Sr2 0.00029 0.00035 -0.00103
Sr3 0.00315 0.00037 0.00005
Sr4 0.00174 -0.00363 0.00100
Cd1 -0.00443 -0.00252 -0.00570
Cd2 -0.00916 0.00358 0.00460
Cd3 -0.00052 0.00041 0.00110
Cd4 0.00147 0.00286 0.00398
Eu1 0.02037 -0.00812 0.01358
Eu2 -0.00049 -0.00186 0.00274
Eu3 0.01850 0.01292 0.00946
Eu4 -0.00103 -0.00152 -0.00185

O31 moved by -0.01500 0.00004 -0.00001; energy -168580.141558
O1 -0.00617 0.00033 0.00122
O2 -0.00059 0.00201 0.00441
O3 -0.01225 0.00566 -0.00097
O4 0.00265 -0.00987 0.01848
O5 0.00088 0.00203 0.00233
O6 -0.00152 -0.00503 0.00187
O7 0.00004 0.00098 0.00000
O8 -0.00135 0.00127 0.00055
O9 -0.00293 0.00172 -0.00260
O10 -0.04600 -0.02579 -0.01074
O11 -0.00062 -0.00124 0.00029
O12 0.00008 -0.00195 0.00120
O13 0.00372 0.00045 -0.00391
O14 0.00163 -0.00160 0.00131
O15 -0.00002 -0.00163 0.00021
O16 -0.00026 0.00267 -0.00058
O17 -0.00627 0.00612 0.00402
O18 -0.00010 0.00022 -0.00075
O19 -0.00168 -0.00072 -0.00002
O20 0.00079 0.00294 0.00018
O21 -0.00100 0.00166 -0.00087
O22 -0.00238 0.00112 0.00003
O23 -0.00056 -0.00102 -0.00025
O24 -0.00206 -0.00039 -0.00069
O25 -0.00058 -0.00023 0.00134
O26 -0.00043 0.00274 0.00024
O27 0.00556 -0.00019 -0.00148
O28 -0.00055 -0.00045 -0.00016
O29 0.00104 -0.00152 0.00017
O30 -0.00404 0.00214 -0.00419
O31 0.22164 0.18378 0.01542
O32 0.00261 -0.00631 0.00222
O33 0.00137 -0.00466 0.00163
O34 -0.00384 -0.00078 -0.00442
O35 0.00056 -0.00134 -0.00093
O36 0.00014 0.00083 -0.00082
Se1 0.00460 0.00068 0.00019
Se2 -0.13474 -0.14330 0.00072
Se3 0.00863 -0.00483 -0.00477
Se4 -0.00063 0.00555 -0.00311
Se5 -0.00300 -0.00065 0.00225
Se6 0.00057 -0.00070 0.00187
Se7 -0.00066 0.00219 -0.00075
Se8 0.00294 -0.00110 0.00253
Se9 -0.00022 0.00188 -0.00248
Se10 0.00487 -0.00169 0.00056
Se11 -0.00396 0.00021 -0.00187
Se12 0.00004 -0.00595 0.00440
Sr1 0.00101 -0.00381 0.00130
Sr2 0.00116 -0.00082 -0.00045
Sr3 -0.00108 -0.00066 0.00013
Sr4 -0.00039 0.00517 0.00002
Cd1 0.00329 0.00334 0.00707
Cd2 0.01009 -0.00070 -0.00442
Cd3 0.00219 -0.00139 -0.00118
Cd4 0.00011 -0.00111 -0.00316
Eu1 -0.02041 0.00827 -0.01169
Eu2 -0.00026 0.00133 -0.00068
Eu3 -0.01864 -0.01530 -0.00999
Eu4 -0.00304 -0.00054 -0.00016

O31 moved by 0.00628 0.01362 0.00002; energy -168580.139516
O1 0.00445 0.00035 -0.00132
O2 0.00082 -0.00157 -0.00319
O3 0.00922 -0.00473 0.00033
O4 0.00523 0.00688 -0.04245
O5 -0.00102 -0.00924 -0.00081
O6 0.00660 0.00892 -0.00009
O7 0.00133 0.00151 -0.00030
O8 -0.00023 0.00052 -0.00025
O9 -0.00224 -0.00235 -0.00057
O10 0.04410 -0.01289 0.00901
O11 0.00244 -0.00108 -0.00189
O12 0.00348 0.00132 -0.00034
O13 -0.00179 -0.00198 0.00312
O14 0.00059 0.00082 -0.00490
O15 -0.00095 0.00017 -0.00070
O16 0.00010 0.00243 -0.00207
O17 -0.00299 -0.00246 0.00077
O18 -0.00043 -0.00034 0.00013
O19 0.00005 0.00261 -0.00016
O20 -0.00155 -0.00032 -0.00035
O21 -0.00049 0.00039 0.00108
O22 -0.00281 0.00068 -0.00016
O23 -0.00226 0.00342 0.00095
O24 -0.00095 0.00132 -0.00148
O25 0.00324 0.00245 -0.00142
O26 -0.00723 0.00564 0.00500
O27 -0.00342 0.00036 0.00685
O28 0.00023 -0.00148 0.00108
O29 0.00189 0.00171 -0.00038
O30 0.00016 -0.00449 0.00387
O31 -0.27796 -0.42190 0.01471
O32 0.00283 0.01643 -0.00200
O33 0.00342 0.00904 -0.00015
O34 0.00441 0.00124 0.00646
O35 -0.00082 -0.00435 -0.00529
O36 -0.00129 -0.00056 -0.00063
Se1 0.00192 -0.00320 0.00156
Se2 0.20536 0.38556 -0.00409
Se3 -0.00461 0.00981 0.00399
Se4 -0.00653 -0.01438 -0.00113
Se5 0.00114 0.00640 0.00204
Se6 -0.00015 -0.00170 0.00380
Se7 -0.00163 -0.00109 0.00280
Se8 0.00129 -0.00034 0.00169
Se9 -0.00623 -0.00189 0.00185
Se10 -0.00324 -0.00044 -0.00192
Se11 0.00688 0.00539 -0.00654
Se12 0.00533 0.00263 -0.00403
Sr1 -0.00027 -0.00325 -0.00045
Sr2 0.00069 -0.00107 -0.00066
Sr3 0.00468 -0.00334 -0.00462
Sr4 0.00321 -0.01015 0.00377
Cd1 -0.00524 -0.00129 -0.00731
Cd2 -0.00901 0.00550 0.00561
Cd3 -0.00005 0.00078 0.00138
Cd4 0.00039 0.00818 0.00801
Eu1 0.00668 0.00790 0.00154
Eu2 -0.00182 -0.00210 0.00369
Eu3 0.01674 0.01623 0.00838
Eu4 -0.00173 -0.00258 -0.00181

O31 moved by -0.00628 -0.01362 -0.00002; energy -168580.139722
O1 -0.00696 0.00082 0.00152
O2 -0.00005 0.00291 0.00143
O3 -0.00975 0.00517 -0.00115
O4 -0.00554 -0.00746 0.04452
O5 0.00346 0.00626 0.00099
O6 -0.00687 -0.01004 0.00158
O7 -0.00050 -0.00050 0.00024
O8 -0.00103 0.00242 0.00146
O9 0.00074 0.00410 -0.00040
O10 -0.04341 0.01435 -0.00922
O11 -0.00163 -0.00108 0.00103
O12 -0.00058 -0.00241 0.00108
O13 0.00413 0.00285 -0.00652
O14 0.00160 -0.00252 0.00403
O15 0.00001 -0.00226 0.00028
O16 0.00013 -0.00310 0.00163
O17 0.00263 0.00338 -0.00063
O18 0.00025 -0.00008 -0.00060
O19 -0.00136 -0.00160 0.00012
O20 0.00192 0.00237 0.00087
O21 0.00009 0.00132 0.00047
O22 -0.00084 -0.00014 0.00028
O23 0.00120 -0.00455 -0.00105
O24 -0.00137 -0.00137 -0.00053
O25 -0.00240 -0.00170 0.00236
O26 0.00521 -0.00655 -0.00652
O27 0.00506 0.00000 -0.00690
O28 -0.00074 0.00014 -0.00044
O29 0.00024 -0.00292 0.00046
O30 -0.00218 0.00357 -0.00344
O31 0.25475 0.38943 -0.01024
O32 -0.00067 -0.01621 0.00255
O33 -0.00130 -0.00803 0.00050
O34 -0.00542 -0.00146 -0.00636
O35 -0.00126 0.00196 0.00299
O36 0.00059 0.00182 -0.00035
Se1 0.00237 0.00302 0.00096
Se2 -0.18162 -0.35198 -0.00219
Se3 0.00430 -0.01150 -0.00234
Se4 0.00408 0.01469 -0.00184
Se5 -0.00420 -0.00504 0.00161
Se6 0.00037 0.00250 -0.00175
Se7 0.00017 0.00331 -0.00243
Se8 0.00140 -0.00132 0.00047
Se9 0.00311 0.00334 -0.00410
Se10 0.00569 -0.00216 0.00106
Se11 -0.00824 -0.00035 0.00672
Se12 -0.00194 -0.00605 0.00209
Sr1 -0.00095 0.00032 0.00102
Sr2 0.00077 0.00061 -0.00082
Sr3 -0.00249 0.00311 0.00474
Sr4 -0.00176 0.01158 -0.00266
Cd1 0.00404 0.00214 0.00868
Cd2 0.00986 -0.00262 -0.00543
Cd3 0.00170 -0.00175 -0.00141
Cd4 0.00119 -0.00633 -0.00709
Eu1 -0.00691 -0.00736 -0.00018
Eu2 0.00107 0.00151 -0.00163
Eu3 -0.01782 -0.01903 -0.00934
Eu4 -0.00234 0.00051 -0.00017

O31 moved by 0.00226 0.00081 0.01481; energy -168580.142558
O1 0.00221 0.00099 -0.00220
O2 0.00021 0.00029 -0.00080
O3 -0.00005 0.00022 -0.00092
O4 -0.01555 -0.03570 -0.00523
O5 -0.00089 -0.00243 0.00054
O6 0.00156 0.00136 0.00025
O7 0.00024 0.00008 0.00066
O8 -0.00047 0.00215 0.00208
O9 0.00181 0.00092 0.00183
O10 0.01398 0.00648 -0.00857
O11 0.00033 -0.00067 0.00018
O12 0.00103 0.00005 -0.00081
O13 0.00133 0.00272 0.00331
O14 0.00074 -0.00076 0.00153
O15 -0.00013 -0.00097 0.00070
O16 0.00012 -0.00386 0.00107
O17 -0.00350 0.00188 -0.00087
O18 -0.00045 -0.00072 0.00116
O19 -0.00037 0.00055 0.00080
O20 0.00077 -0.00027 0.00006
O21 0.00134 0.00022 0.00300
O22 -0.00129 -0.00008 0.00120
O23 -0.00044 -0.00009 -0.00112
O24 -0.00123 0.00026 -0.00185
O25 -0.00040 0.00042 0.00131
O26 -0.00240 0.00190 -0.00451
O27 -0.00281 0.00557 0.00684
O28 -0.00052 -0.00100 0.00252
O29 0.00103 -0.00055 0.00085
O30 0.00163 -0.00191 0.00155
O31 -0.05929 -0.02593 -0.07806
O32 -0.00083 -0.00128 -0.00243
O33 -0.00055 0.00399 -0.00328
O34 0.00128 -0.00012 0.00271
O35 -0.00170 -0.00124 0.00303
O36 0.00132 0.00003 0.00300
Se1 0.00090 -0.00090 0.00363
Se2 0.02962 0.04394 0.05569
Se3 0.00150 0.00096 0.00219
Se4 -0.00072 -0.00106 0.00315
Se5 -0.00069 0.00070 -0.00543
Se6 0.00014 0.00143 -0.00165
Se7 -0.00084 0.00127 -0.00187
Se8 0.00046 -0.00036 -0.00183
Se9 0.00056 0.00012 -0.00137
Se10 -0.00020 -0.00041 -0.00261
Se11 0.00437 -0.00112 0.00053
Se12 -0.00023 0.00111 -0.00483
Sr1 -0.00054 -0.00173 0.00288
Sr2 0.00069 0.00001 -0.00244
Sr3 0.00153 -0.00239 -0.00112
Sr4 -0.00023 0.00175 0.00150
Cd1 -0.00214 -0.00059 -0.00054
Cd2 -0.00136 0.00246 0.00373
Cd3 0.00049 -0.00046 -0.00192
Cd4 0.00149 0.00152 -0.00420
Eu1 0.01455 -0.00864 0.01888
Eu2 0.00068 0.00055 0.00019
Eu3 0.01415 0.01017 0.01228
Eu4 -0.00231 -0.00081 -0.00433

O31 moved by -0.00226 -0.00081 -0.01481; energy -168580.142562
O1 -0.00469 0.00018 0.00236
O2 0.00052 0.00104 -0.00095
O3 -0.00062 0.00023 0.00007
O4 0.01542 0.03536 0.00796
O5 0.00340 -0.00048 -0.00037
O6 -0.00190 -0.00254 0.00116
O7 0.00056 0.00091 -0.00071
O8 -0.00078 0.00080 -0.00086
O9 -0.00329 0.00085 -0.00281
O10 -0.01422 -0.00463 0.00797
O11 0.00044 -0.00148 -0.00100
O12 0.00183 -0.00115 0.00158
O13 0.00110 -0.00172 -0.00650
O14 0.00147 -0.00096 -0.00231
O15 -0.00080 -0.00112 -0.00112
O16 0.00011 0.00306 -0.00146
O17 0.00292 -0.00088 0.00104
O18 0.00029 0.00031 -0.00164
O19 -0.00091 0.00045 -0.00082
O20 -0.00038 0.00237 0.00047
O21 -0.00177 0.00150 -0.00146
O22 -0.00234 0.00062 -0.00106
O23 -0.00059 -0.00107 0.00101
O24 -0.00108 -0.00032 -0.00017
O25 0.00119 0.00029 -0.00033
O26 0.00031 -0.00278 0.00301
O27 0.00453 -0.00537 -0.00704
O28 -0.00001 -0.00036 -0.00185
O29 0.00108 -0.00068 -0.00076
O30 -0.00374 0.00097 -0.00116
O31 0.05881 0.02882 0.07807
O32 0.00298 0.00157 0.00288
O33 0.00262 -0.00305 0.00362
O34 -0.00225 -0.00012 -0.00251
O35 -0.00041 -0.00117 -0.00522
O36 -0.00197 0.00122 -0.00392
Se1 0.00338 0.00070 -0.00108
Se2 -0.02962 -0.04673 -0.05925
Se3 -0.00152 -0.00256 -0.00057
Se4 -0.00164 0.00149 -0.00611
Se5 -0.00233 0.00068 0.00888
Se6 0.00011 -0.00059 0.00362
Se7 -0.00062 0.00096 0.00220
Se8 0.00222 -0.00131 0.00399
Se9 -0.00360 0.00136 -0.00095
Se10 0.00261 -0.00217 0.00172
Se11 -0.00584 0.00622 -0.00036
Se12 0.00364 -0.00461 0.00295
Sr1 -0.00063 -0.00122 -0.00228
Sr2 0.00076 -0.00048 0.00096
Sr3 0.00055 0.00207 0.00132
Sr4 0.00159 -0.00023 -0.00048
Cd1 0.00097 0.00143 0.00208
Cd2 0.00233 0.00038 -0.00367
Cd3 0.00118 -0.00051 0.00186
Cd4 0.00005 0.00020 0.00506
Eu1 -0.01423 0.00860 -0.01709
Eu2 -0.00141 -0.00109 0.00190
Eu3 -0.01405 -0.01202 -0.01214
Eu4 -0.00175 -0.00122 0.00232

O32 moved by 0.01500 -0.00004 0.00001; energy -168580.142487
O1 0.00028 -0.00066 0.00130
O2 0.00086 -0.00103 -0.00052
O3 0.00153 -0.00177 -0.00020
O4 -0.00037 0.00056 0.00052
O5 0.00225 -0.00002 -0.00028
O6 -0.01410 0.02403 0.00917
O7 -0.00078 -0.00163 0.00024
O8 0.00014 0.00156 0.00102
O9 0.00358 0.00096 0.00299
O10 -0.00005 0.00382 -0.00091
O11 -0.00032 -0.00100 -0.00078
O12 0.00044 -0.00159 -0.00321
O13 0.00168 0.00169 -0.00195
O14 0.00099 -0.00036 -0.00075
O15 -0.00056 0.00051 -0.00076
O16 0.00501 -0.00460 0.00384
O17 -0.00030 -0.00133 0.00019
O18 0.00046 -0.00022 -0.00022
O19 0.00040 0.00107 0.00002
O20 0.00078 0.00072 -0.00016
O21 -0.00006 0.00052 0.00112
O22 -0.00016 -0.00100 0.00118
O23 0.00130 0.00088 0.00074
O24 0.01070 0.00020 0.00002
O25 -0.00004 0.00050 0.00034
O26 0.00357 0.00000 -0.00884
O27 -0.00189 0.00130 -0.00010
O28 -0.00018 -0.00282 -0.00248
O29 -0.00034 0.00044 -0.00037
O30 -0.00074 -0.00181 0.00074
O31 -0.00232 0.00238 -0.00193
O32 -0.09857 -0.01338 0.00585
O33 -0.00790 0.02900 0.02064
O34 0.00006 0.00018 0.00107
O35 -0.00355 0.00082 0.00156
O36 -0.00026 0.00077 -0.00015
Se1 -0.00376 -0.00020 -0.00344
Se2 0.00139 -0.00227 -0.00069
Se3 -0.00093 0.00212 0.00050
Se4 0.06912 -0.04546 -0.02017
Se5 -0.00139 -0.00018 0.00138
Se6 0.00001 0.00431 -0.00517
Se7 0.00004 0.00000 0.00081
Se8 -0.00074 0.00004 0.00011
Se9 0.00121 -0.00036 0.00047
Se10 -0.00009 -0.00189 0.00009
Se11 0.00012 -0.00084 0.00421
Se12 0.00212 -0.00089 -0.00155
Sr1 -0.00472 0.00031 0.00174
Sr2 -0.00043 -0.00024 -0.00074
Sr3 -0.00092 -0.00226 0.00094
Sr4 -0.00085 -0.00036 -0.00049
Cd1 0.00052 -0.00102 0.00059
Cd2 -0.00109 0.00283 -0.00001
Cd3 0.00021 0.00089 -0.00024
Cd4 0.00112 0.00031 0.00078
Eu1 0.02170 0.00687 0.00025
Eu2 0.01063 -0.00038 -0.00549
Eu3 0.00584 0.00105 -0.00111
Eu4 -0.00070 -0.00106 -0.00169

O32 moved by -0.01500 0.00004 -0.00001; energy -168580.142462
O1 -0.00270 0.00184 -0.00118
O2 -0.00012 0.00236 -0.00122
O3 -0.00216 0.00222 -0.00065
O4 -0.00007 -0.00126 0.00231
O5 0.00024 -0.00292 0.00043
O6 0.01402 -0.02513 -0.00776
O7 0.00156 0.00260 -0.00030
O8 -0.00139 0.00141 0.00023
O9 -0.00501 0.00082 -0.00390
O10 -0.00002 -0.00200 0.00058
O11 0.00110 -0.00113 -0.00004
O12 0.00245 0.00052 0.00400
O13 0.00073 -0.00072 -0.00137
O14 0.00121 -0.00135 -0.00006
O15 -0.00036 -0.00262 0.00034
O16 -0.00467 0.00374 -0.00417
O17 -0.00026 0.00231 0.00000
O18 -0.00064 -0.00020 -0.00024
O19 -0.00167 -0.00008 -0.00004
O20 -0.00040 0.00136 0.00069
O21 -0.00034 0.00120 0.00044
O22 -0.00347 0.00152 -0.00103
O23 -0.00231 -0.00207 -0.00088
O24 -0.01324 -0.00027 -0.00204
O25 0.00083 0.00021 0.00065
O26 -0.00560 -0.00092 0.00718
O27 0.00350 -0.00098 0.00003
O28 -0.00034 0.00147 0.00320
O29 0.00245 -0.00168 0.00045
O30 -0.00132 0.00084 -0.00034
O31 0.00074 -0.00279 0.00174
O32 0.09919 0.01070 -0.00671
O33 0.01021 -0.02809 -0.02049
O34 -0.00100 -0.00043 -0.00083
O35 0.00145 -0.00317 -0.00373
O36 -0.00039 0.00048 -0.00077
Se1 0.00803 0.00002 0.00609
Se2 0.00001 0.00185 -0.00263
Se3 0.00088 -0.00370 0.00113
Se4 -0.07195 0.04776 0.01813
Se5 -0.00167 0.00150 0.00214
Se6 0.00028 -0.00343 0.00709
Se7 -0.00151 0.00224 -0.00044
Se8 0.00343 -0.00171 0.00200
Se9 -0.00426 0.00183 -0.00282
Se10 0.00246 -0.00067 -0.00101
Se11 -0.00148 0.00592 -0.00399
Se12 0.00128 -0.00257 -0.00036
Sr1 0.00360 -0.00326 -0.00113
Sr2 0.00188 -0.00022 -0.00076
Sr3 0.00295 0.00196 -0.00078
Sr4 0.00216 0.00181 0.00149
Cd1 -0.00168 0.00174 0.00087
Cd2 0.00198 0.00000 0.00014
Cd3 0.00145 -0.00186 0.00017
Cd4 0.00044 0.00144 0.00011
Eu1 -0.02048 -0.00518 0.00117
Eu2 -0.01149 0.00000 0.00803
Eu3 -0.00519 -0.00229 0.00121
Eu4 -0.00336 -0.00098 -0.00035

O32 moved by 0.00628 0.01362 0.00002; energy -168580.140928
O1 -0.00129 -0.00106 0.00021
O2 -0.00033 0.00201 -0.00105
O3 -0.00427 0.00383 -0.00060
O4 0.00093 0.00307 -0.00122
O5 0.00210 -0.00017 0.00009
O6 0.01091 0.04031 -0.01206
O7 -0.00244 -0.00105 -0.00152
O8 -0.00034 0.00313 0.00194
O9 0.00385 0.00239 0.00369
O10 0.00297 0.00616 0.00024
O11 -0.00008 0.00145 0.00159
O12 0.00117 0.00200 0.00454
O13 0.00563 0.00567 -0.00548
O14 0.00157 -0.00044 -0.00089
O15 0.00019 -0.00250 -0.00191
O16 -0.00021 -0.00461 0.00044
O17 0.00009 0.00318 0.00035
O18 -0.00049 -0.00099 0.00038
O19 -0.00048 -0.00079 0.00054
O20 0.00053 0.00261 0.00087
O21 -0.00054 0.00133 0.00095
O22 -0.00165 -0.00009 -0.00006
O23 0.00187 -0.00284 -0.00101
O24 0.00198 -0.00307 -0.00149
O25 -0.00113 -0.00112 0.00188
O26 0.00165 -0.00373 -0.00615
O27 0.00083 0.00004 -0.00067
O28 -0.00042 -0.00020 0.00152
O29 0.00079 -0.00315 -0.00001
O30 -0.00169 0.00130 -0.00057
O31 0.00449 0.01454 -0.00385
O32 -0.05326 -0.30856 -0.10423
O33 0.02019 0.00440 0.03436
O34 -0.00111 -0.00262 -0.00042
O35 -0.00010 0.00910 0.00838
O36 0.00111 0.00192 0.00151
Se1 -0.00055 0.00330 0.00135
Se2 -0.00564 -0.00961 -0.00099
Se3 0.00310 -0.00482 0.00128
Se4 -0.00726 0.24311 0.08265
Se5 -0.00342 -0.00769 0.00142
Se6 0.00170 0.00381 -0.00062
Se7 -0.00073 0.00270 0.00359
Se8 0.00092 -0.00046 -0.00136
Se9 -0.00040 0.00021 -0.00631
Se10 0.00153 -0.00079 -0.00141
Se11 -0.00107 0.00117 0.00183
Se12 0.00148 -0.00378 -0.00056
Sr1 0.00430 -0.00151 -0.00009
Sr2 0.00069 0.00060 -0.00095
Sr3 -0.00650 -0.00179 0.00198
Sr4 -0.00526 -0.00049 -0.00384
Cd1 0.00359 -0.01145 0.00429
Cd2 0.00031 -0.00085 0.00062
Cd3 0.00151 -0.00196 -0.00081
Cd4 -0.00006 -0.00098 0.00046
Eu1 0.00770 0.00670 -0.00069
Eu2 0.00625 0.00425 -0.00512
Eu3 0.00657 0.00771 0.00592
Eu4 -0.00186 0.00115 -0.00284

O32 moved by -0.00628 -0.01362 -0.00002; energy -168580.140818
O1 -0.00114 0.00221 -0.00003
O2 0.00107 -0.00070 -0.00066
O3 0.00368 -0.00340 -0.00025
O4 -0.00136 -0.00378 0.00400
O5 0.00038 -0.00281 0.00006
O6 -0.01135 -0.04304 0.01356
O7 0.00328 0.00209 0.00149
O8 -0.00090 -0.00018 -0.00070
O9 -0.00526 -0.00064 -0.00459
O10 -0.00305 -0.00442 -0.00058
O11 0.00086 -0.00361 -0.00243
O12 0.00173 -0.00309 -0.00379
O13 -0.00330 -0.00478 0.00223
O14 0.00063 -0.00125 0.00007
O15 -0.00112 0.00043 0.00150
O16 0.00034 0.00390 -0.00092
O17 -0.00066 -0.00220 -0.00015
O18 0.00031 0.00056 -0.00084
O19 -0.00080 0.00181 -0.00057
O20 -0.00016 -0.00055 -0.00035
O21 0.00013 0.00039 0.00060
O22 -0.00200 0.00065 0.00019
O23 -0.00291 0.00172 0.00092
O24 -0.00420 0.00303 -0.00052
O25 0.00195 0.00185 -0.00092
O26 -0.00379 0.00277 0.00468
O27 0.00080 0.00026 0.00061
O28 -0.00011 -0.00120 -0.00089
O29 0.00133 0.00198 0.00007
O30 -0.00038 -0.00229 0.00098
O31 -0.00603 -0.01487 0.00361
O32 0.05263 0.33032 0.11510
O33 -0.01828 -0.00358 -0.03476
O34 0.00015 0.00240 0.00063
O35 -0.00200 -0.01149 -0.01049
O36 -0.00176 -0.00067 -0.00240
Se1 0.00477 -0.00349 0.00116
Se2 0.00705 0.00928 -0.00230
Se3 -0.00315 0.00325 0.00030
Se4 0.00647 -0.26337 -0.09527
Se5 0.00038 0.00908 0.00207
Se6 -0.00144 -0.00306 0.00270
Se7 -0.00075 -0.00054 -0.00325
Se8 0.00174 -0.00117 0.00348
Se9 -0.00267 0.00127 0.00403
Se10 0.00086 -0.00181 0.00053
Se11 -0.00033 0.00397 -0.00165
Se12 0.00193 0.00034 -0.00134
Sr1 -0.00547 -0.00149 0.00067
Sr2 0.00076 -0.00107 -0.00053
Sr3 0.00866 0.00140 -0.00184
Sr4 0.00665 0.00194 0.00489
Cd1 -0.00487 0.01233 -0.00289
Cd2 0.00056 0.00372 -0.00047
Cd3 0.00014 0.00099 0.00075
Cd4 0.00161 0.00276 0.00044
Eu1 -0.00669 -0.00530 0.00203
Eu2 -0.00686 -0.00469 0.00712
Eu3 -0.00593 -0.00896 -0.00586
Eu4 -0.00219 -0.00318 0.00082

O32 moved by 0.00226 0.00081 0.01481; energy -168580.142026
O1 0.00172 0.00050 -0.00146
O2 -0.00031 0.00280 -0.00386
O3 -0.00189 0.00154 -0.00194
O4 0.00027 0.00115 0.00081
O5 0.00061 -0.00249 0.00045
O6 0.00831 -0.01107 -0.01996
O7 -0.00023 -0.00074 -0.00046
O8 -0.00092 0.00275 0.00204
O9 -0.00009 0.00145 0.00005
O10 -0.00059 0.00310 -0.00193
O11 -0.00008 0.00100 0.00188
O12 0.00129 0.00084 0.00322
O13 0.00285 0.00247 -0.00373
O14 0.00076 -0.00144 0.00288
O15 -0.00106 -0.00341 0.00010
O16 0.00286 -0.00391 -0.00123
O17 -0.00001 0.00134 -0.00103
O18 -0.00075 -0.00060 0.00108
O19 -0.00037 -0.00043 0.00160
O20 0.00043 0.00133 0.00113
O21 0.00052 0.00080 0.00293
O22 -0.00083 -0.00060 0.00055
O23 0.00079 -0.00198 -0.00205
O24 -0.00357 -0.00066 -0.00529
O25 -0.00077 -0.00053 0.00238
O26 -0.00584 -0.00125 0.00178
O27 -0.00015 -0.00039 0.00204
O28 -0.00043 0.00149 0.00734
O29 0.00080 -0.00471 0.00403
O30 -0.00051 -0.00322 0.00151
O31 -0.00263 -0.00060 -0.00279
O32 -0.00776 -0.13969 -0.15198
O33 0.01630 0.03160 0.02955
O34 0.00262 -0.00083 0.00415
O35 0.00167 0.00932 0.00574
O36 0.00168 0.00118 0.00282
Se1 0.00095 0.00033 0.00594
Se2 0.00122 -0.00268 0.00036
Se3 0.00105 -0.00249 0.00515
Se4 -0.00883 0.11227 0.10450
Se5 -0.00342 -0.00543 -0.00017
Se6 -0.00187 0.00384 -0.00121
Se7 0.00102 0.00616 -0.00225
Se8 0.00217 -0.00130 -0.00036
Se9 -0.00028 -0.00027 -0.00598
Se10 -0.00078 0.00122 -0.00542
Se11 0.00024 0.00435 -0.00245
Se12 0.00236 -0.00086 -0.00438
Sr1 0.00239 -0.00189 0.00164
Sr2 0.00143 0.00008 -0.00296
Sr3 -0.00040 -0.00045 0.00257
Sr4 -0.00480 -0.00052 -0.00440
Cd1 -0.00052 -0.00215 0.00299
Cd2 0.00026 0.00068 0.00094
Cd3 0.00115 -0.00128 -0.00183
Cd4 -0.00001 0.00108 -0.00201
Eu1 0.00058 -0.00037 0.00753
Eu2 -0.00732 0.00104 0.01523
Eu3 0.00186 0.00321 0.01002
Eu4 -0.00314 -0.00064 -0.00576

O32 moved by -0.00226 -0.00081 -0.01481; energy -168580.142006
O1 -0.00418 0.00064 0.00164
O2 0.00104 -0.00145 0.00209
O3 0.00125 -0.00108 0.00109
O4 -0.00072 -0.00188 0.00206
O5 0.00188 -0.00047 -0.00029
O6 -0.00862 0.01022 0.02128
O7 0.00102 0.00172 0.00039
O8 -0.00034 0.00021 -0.00082
O9 -0.00144 0.00031 -0.00105
O10 0.00053 -0.00133 0.00163
O11 0.00087 -0.00315 -0.00270
O12 0.00162 -0.00191 -0.00241
O13 -0.00042 -0.00151 0.00038
O14 0.00144 -0.00029 -0.00368
O15 0.00011 0.00129 -0.00054
O16 -0.00260 0.00316 0.00076
O17 -0.00054 -0.00036 0.00122
O18 0.00058 0.00018 -0.00155
O19 -0.00092 0.00144 -0.00162
O20 -0.00006 0.00075 -0.00060
O21 -0.00093 0.00092 -0.00138
O22 -0.00281 0.00114 -0.00043
O23 -0.00183 0.00084 0.00195
O24 0.00133 0.00059 0.00324
O25 0.00157 0.00124 -0.00140
O26 0.00379 0.00032 -0.00329
O27 0.00180 0.00070 -0.00210
O28 -0.00008 -0.00281 -0.00662
O29 0.00131 0.00342 -0.00388
O30 -0.00159 0.00231 -0.00112
O31 0.00106 0.00012 0.00265
O32 0.01139 0.14468 0.15359
O33 -0.01474 -0.03189 -0.03002
O34 -0.00357 0.00058 -0.00393
O35 -0.00372 -0.01157 -0.00787
O36 -0.00233 0.00008 -0.00374
Se1 0.00331 -0.00052 -0.00342
Se2 0.00016 0.00232 -0.00373
Se3 -0.00109 0.00090 -0.00349
Se4 0.00652 -0.11645 -0.10790
Se5 0.00035 0.00676 0.00371
Se6 0.00208 -0.00299 0.00324
Se7 -0.00244 -0.00386 0.00261
Se8 0.00054 -0.00038 0.00254
Se9 -0.00281 0.00177 0.00364
Se10 0.00319 -0.00378 0.00450
Se11 -0.00164 0.00077 0.00263
Se12 0.00104 -0.00262 0.00248
Sr1 -0.00351 -0.00110 -0.00106
Sr2 0.00004 -0.00054 0.00147
Sr3 0.00245 0.00011 -0.00239
Sr4 0.00617 0.00198 0.00542
Cd1 -0.00063 0.00289 -0.00150
Cd2 0.00065 0.00217 -0.00083
Cd3 0.00052 0.00030 0.00177
Cd4 0.00156 0.00069 0.00290
Eu1 -0.00094 0.00115 -0.00625
Eu2 0.00578 -0.00126 -0.01213
Eu3 -0.00153 -0.00406 -0.01088
Eu4 -0.00094 -0.00141 0.00373

O33 moved by 0.01500 -0.00004 0.00001; energy -168580.141452
O1 0.00259 -0.00528 -0.00052
O2 0.00031 0.00061 -0.00086
O3 0.00094 -0.00206 -0.00092
O4 -0.00028 0.00426 -0.00020
O5 0.00253 0.00018 -0.00018
O6 -0.03761 -0.00669 0.00499
O7 0.00088 -0.00057 0.00141
O8 -0.00036 0.00130 0.00106
O9 0.00015 0.00030 -0.00024
O10 -0.00262 0.00163 -0.00169
O11 -0.00080 -0.00067 -0.00031
O12 0.00095 -0.00315 -0.00384
O13 0.00011 -0.00019 -0.00104
O14 0.00001 0.00109 0.00523
O15 -0.00071 -0.00127 0.00140
O16 0.00585 0.00057 0.00494
O17 0.00072 0.00057 -0.00027
O18 0.00016 -0.00016 0.00020
O19 0.00131 -0.00237 0.00251
O20 0.00403 0.00408 0.00042
O21 0.00070 0.00075 0.00218
O22 -0.00007 -0.00081 0.00163
O23 0.01195 -0.00334 -0.00442
O24 -0.00204 -0.00099 -0.00651
O25 -0.00067 0.00033 0.00073
O26 0.00271 0.00160 -0.00479
O27 -0.00012 0.00127 -0.00024
O28 -0.00032 -0.00149 0.00439
O29 0.00041 -0.00118 0.00179
O30 -0.00069 -0.00020 -0.00060
O31 -0.00114 0.00248 -0.00180
O32 -0.00814 0.02562 0.01589
O33 -0.23712 0.02104 -0.21870
O34 0.00123 -0.00533 0.00475
O35 -0.00093 0.00047 0.00079
O36 0.00047 0.00071 0.00105
Se1 -0.00319 0.00591 0.00789
Se2 0.00241 -0.00550 0.00272
Se3 -0.00096 -0.00061 0.00109
Se4 0.24584 -0.04714 0.17959
Se5 -0.00172 -0.00010 -0.00029
Se6 -0.00112 0.00243 -0.00454
Se7 0.00001 0.00252 -0.00475
Se8 0.00059 -0.00054 0.00062
Se9 0.00403 -0.00093 0.00071
Se10 -0.00117 0.00219 -0.00413
Se11 -0.00215 -0.00015 0.00396
Se12 0.00073 -0.00369 -0.00232
Sr1 -0.00955 -0.00002 0.00456
Sr2 -0.00083 -0.00055 -0.00253
Sr3 0.00183 -0.00272 0.00548
Sr4 0.01285 0.00279 0.00804
Cd1 -0.00104 0.00609 -0.00084
Cd2 -0.00032 0.00453 0.00011
Cd3 0.00017 0.00093 -0.00169
Cd4 0.00111 -0.00012 -0.00087
Eu1 -0.00547 -0.00429 0.00108
Eu2 0.00403 -0.00202 -0.00320
Eu3 0.01018 0.00901 0.00413
Eu4 -0.00066 -0.00113 -0.00304

O33 moved by -0.01500 0.00004 -0.00001; energy -168580.141452
O1 -0.00504 0.00653 0.00066
O2 0.00043 0.00071 -0.00087
O3 -0.00155 0.00247 0.00008
O4 -0.00014 -0.00500 0.00305
O5 -0.00006 -0.00314 0.00033
O6 0.03669 0.00559 -0.00377
O7 -0.00008 0.00155 -0.00145
O8 -0.00090 0.00166 0.00017
O9 -0.00165 0.00146 -0.00072
O10 0.00255 0.00012 0.00138
O11 0.00155 -0.00142 -0.00049
O12 0.00192 0.00202 0.00457
O13 0.00228 0.00112 -0.00226
O14 0.00222 -0.00284 -0.00609
O15 -0.00021 -0.00082 -0.00181
O16 -0.00557 -0.00129 -0.00530
O17 -0.00128 0.00038 0.00046
O18 -0.00033 -0.00026 -0.00067
O19 -0.00261 0.00344 -0.00256
O20 -0.00369 -0.00207 0.00008
O21 -0.00112 0.00096 -0.00064
O22 -0.00357 0.00134 -0.00148
O23 -0.01323 0.00227 0.00438
O24 -0.00026 0.00095 0.00453
O25 0.00144 0.00039 0.00026
O26 -0.00481 -0.00251 0.00327
O27 0.00171 -0.00096 0.00019
O28 -0.00020 0.00014 -0.00374
O29 0.00171 -0.00004 -0.00170
O30 -0.00136 -0.00081 0.00103
O31 -0.00046 -0.00299 0.00163
O32 0.00999 -0.02507 -0.01541
O33 0.23294 -0.01737 0.20704
O34 -0.00214 0.00516 -0.00456
O35 -0.00117 -0.00288 -0.00303
O36 -0.00113 0.00054 -0.00199
Se1 0.00748 -0.00622 -0.00540
Se2 -0.00103 0.00516 -0.00604
Se3 0.00089 -0.00093 0.00052
Se4 -0.23978 0.04504 -0.16924
Se5 -0.00133 0.00147 0.00381
Se6 0.00136 -0.00159 0.00649
Se7 -0.00149 -0.00029 0.00511
Se8 0.00210 -0.00113 0.00153
Se9 -0.00699 0.00235 -0.00306
Se10 0.00355 -0.00481 0.00325
Se11 0.00080 0.00525 -0.00373
Se12 0.00270 0.00030 0.00041
Sr1 0.00840 -0.00293 -0.00391
Sr2 0.00231 0.00008 0.00105
Sr3 0.00026 0.00241 -0.00538
Sr4 -0.01243 -0.00167 -0.00807
Cd1 -0.00011 -0.00528 0.00227
Cd2 0.00122 -0.00170 0.00003
Cd3 0.00150 -0.00190 0.00161
Cd4 0.00044 0.00190 0.00176
Eu1 0.00515 0.00503 0.00018
Eu2 -0.00479 0.00148 0.00529
Eu3 -0.00970 -0.01039 -0.00402
Eu4 -0.00341 -0.00091 0.00100

O33 moved by 0.00628 0.01362 0.00002; energy -168580.142409
O1 -0.00498 0.00013 0.00117
O2 0.00010 0.00132 -0.00043
O3 -0.00122 0.00084 -0.00034
O4 0.00157 0.00512 0.00108
O5 0.00202 0.00037 0.00006
O6 -0.02020 -0.00005 -0.01463
O7 -0.00043 -0.00005 -0.00008
O8 -0.00063 0.00203 0.00092
O9 -0.00041 0.00120 -0.00024
O10 -0.00093 0.00320 -0.00061
O11 -0.00109 0.00120 0.00115
O12 -0.00179 0.00064 0.00115
O13 0.00207 0.00141 -0.00274
O14 0.00131 -0.00009 0.00153
O15 -0.00007 -0.00179 -0.00005
O16 0.00102 -0.00106 0.00071
O17 0.00050 0.00175 0.00014
O18 0.00000 -0.00033 -0.00027
O19 -0.00046 -0.00264 0.00091
O20 0.00194 0.00388 0.00064
O21 -0.00050 0.00147 0.00021
O22 -0.00154 0.00002 0.00025
O23 0.00509 -0.00493 -0.00228
O24 -0.00226 -0.00116 -0.00158
O25 -0.00211 -0.00127 0.00154
O26 0.00149 -0.00064 -0.00147
O27 0.00372 0.00080 -0.00201
O28 -0.00060 -0.00040 0.00064
O29 0.00067 -0.00218 0.00056
O30 -0.00308 0.00429 -0.00292
O31 0.00375 0.00728 0.00140
O32 0.02340 0.00280 0.03297
O33 -0.07960 -0.08286 -0.06583
O34 -0.00360 -0.00156 -0.00223
O35 -0.00082 0.00096 0.00026
O36 0.00007 0.00111 -0.00027
Se1 0.00332 0.00520 0.00199
Se2 -0.00178 -0.00996 0.00214
Se3 0.00038 -0.00277 0.00027
Se4 0.05876 0.04226 0.03669
Se5 -0.00226 -0.00123 0.00192
Se6 0.00026 0.00174 -0.00043
Se7 -0.00072 0.00296 -0.00052
Se8 0.00138 -0.00106 0.00079
Se9 0.00267 0.00164 -0.00378
Se10 0.00379 -0.00011 0.00010
Se11 -0.00385 0.00140 0.00161
Se12 -0.00018 -0.00578 0.00130
Sr1 -0.00163 -0.00113 0.00109
Sr2 0.00046 -0.00002 -0.00103
Sr3 -0.00140 -0.00053 0.00342
Sr4 0.01057 0.00774 0.00788
Cd1 0.00063 -0.00118 0.00108
Cd2 0.00203 -0.00045 0.00000
Cd3 0.00145 -0.00108 -0.00075
Cd4 0.00026 -0.00149 -0.00022
Eu1 -0.00414 -0.00236 0.00038
Eu2 0.00210 -0.00020 -0.00220
Eu3 0.00752 0.02558 -0.00062
Eu4 -0.00200 0.00005 -0.00040

O33 moved by -0.00628 -0.01362 -0.00002; energy -168580.142390
O1 0.00250 0.00100 -0.00097
O2 0.00064 0.00001 -0.00129
O3 0.00059 -0.00038 -0.00049
O4 -0.00206 -0.00596 0.00174
O5 0.00047 -0.00334 0.00009
O6 0.02011 -0.00079 0.01611
O7 0.00122 0.00106 0.00001
O8 -0.00062 0.00092 0.00029
O9 -0.00109 0.00056 -0.00073
O10 0.00092 -0.00147 0.00034
O11 0.00189 -0.00337 -0.00200
O12 0.00471 -0.00171 -0.00040
O13 0.00034 -0.00046 -0.00057
O14 0.00090 -0.00162 -0.00241
O15 -0.00086 -0.00030 -0.00039
O16 -0.00084 0.00030 -0.00119
O17 -0.00107 -0.00077 0.00007
O18 -0.00017 -0.00010 -0.00022
O19 -0.00084 0.00367 -0.00095
O20 -0.00158 -0.00179 -0.00012
O21 0.00008 0.00026 0.00131
O22 -0.00212 0.00053 -0.00014
O23 -0.00616 0.00384 0.00221
O24 0.00001 0.00108 -0.00043
O25 0.00294 0.00200 -0.00059
O26 -0.00356 -0.00030 0.00000
O27 -0.00205 -0.00049 0.00192
O28 0.00008 -0.00096 0.00000
O29 0.00144 0.00096 -0.00049
O30 0.00094 -0.00516 0.00327
O31 -0.00530 -0.00779 -0.00151
O32 -0.02090 -0.00250 -0.03164
O33 0.08311 0.08163 0.06750
O34 0.00262 0.00134 0.00241
O35 -0.00129 -0.00337 -0.00252
O36 -0.00074 0.00014 -0.00070
Se1 0.00091 -0.00539 0.00049
Se2 0.00314 0.00968 -0.00553
Se3 -0.00041 0.00120 0.00132
Se4 -0.06287 -0.04221 -0.04092
Se5 -0.00078 0.00260 0.00164
Se6 0.00000 -0.00093 0.00250
Se7 -0.00074 -0.00074 0.00094
Se8 0.00131 -0.00060 0.00139
Se9 -0.00576 -0.00016 0.00148
Se10 -0.00138 -0.00248 -0.00096
Se11 0.00243 0.00372 -0.00142
Se12 0.00357 0.00228 -0.00313
Sr1 0.00053 -0.00186 -0.00056
Sr2 0.00100 -0.00045 -0.00042
Sr3 0.00346 0.00017 -0.00330
Sr4 -0.00957 -0.00623 -0.00728
Cd1 -0.00180 0.00188 0.00037
Cd2 -0.00114 0.00330 0.00011
Cd3 0.00022 0.00010 0.00072
Cd4 0.00129 0.00327 0.00116
Eu1 0.00382 0.00317 0.00085
Eu2 -0.00286 -0.00032 0.00434
Eu3 -0.00663 -0.02458 0.00034
Eu4 -0.00206 -0.00209 -0.00158

O33 moved by 0.00226 0.00081 0.01481; energy -168580.140460
O1 0.00215 -0.00062 -0.00373
O2 0.00013 0.00100 -0.00082
O3 0.00088 -0.00126 -0.00201
O4 0.00107 0.00449 -0.00339
O5 0.00168 -0.00075 -0.00082
O6 -0.00117 -0.02550 0.03284
O7 0.00297 0.00038 0.00290
O8 -0.00022 0.00271 0.00278
O9 0.00091 0.00021 0.00151
O10 -0.00213 0.00102 -0.00390
O11 -0.00371 0.00575 0.00450
O12 -0.00323 0.00203 -0.00299
O13 -0.00168 -0.00174 0.00085
O14 0.00051 0.00113 0.00829
O15 -0.00056 -0.00145 0.00331
O16 0.00376 -0.00063 0.00312
O17 -0.00034 0.00021 -0.00074
O18 -0.00061 -0.00066 0.00136
O19 0.00149 -0.00158 0.00275
O20 0.00347 0.00402 0.00024
O21 -0.00011 0.00089 0.00270
O22 -0.00029 -0.00067 0.00250
O23 0.00251 -0.00226 -0.00515
O24 -0.00656 0.00168 -0.00350
O25 -0.00430 -0.00105 0.00309
O26 -0.00043 0.00033 -0.00625
O27 -0.00152 -0.00069 0.00080
O28 -0.00035 -0.00141 0.00650
O29 0.00130 -0.00063 0.00355
O30 -0.00080 -0.00082 -0.00012
O31 -0.00200 0.00088 -0.00346
O32 0.02206 0.03201 0.02967
O33 -0.25248 0.02506 -0.33926
O34 0.00512 -0.00775 0.00695
O35 -0.00063 0.00113 0.00240
O36 0.00144 0.00015 0.00297
Se1 0.00232 0.00043 0.00933
Se2 0.00196 -0.00335 0.00708
Se3 -0.00026 -0.00097 0.00156
Se4 0.20912 -0.04335 0.24937
Se5 -0.00150 0.00038 -0.00308
Se6 -0.00208 0.00127 -0.00412
Se7 -0.00054 0.00188 -0.00919
Se8 0.00079 -0.00080 -0.00213
Se9 0.00909 -0.00347 -0.00300
Se10 -0.00334 0.00224 -0.00521
Se11 0.00109 0.00166 0.00303
Se12 0.00198 -0.00336 -0.00298
Sr1 -0.00388 -0.00004 0.00617
Sr2 0.00094 -0.00045 -0.00433
Sr3 0.00722 0.00061 0.00027
Sr4 0.01162 0.00301 0.01402
Cd1 -0.00431 0.01049 -0.00123
Cd2 -0.00002 0.00071 0.00324
Cd3 0.00100 0.00033 -0.00457
Cd4 -0.00074 -0.00024 -0.00183
Eu1 -0.00721 -0.00424 0.00205
Eu2 0.00445 -0.00436 -0.00767
Eu3 0.00505 0.00539 0.01065
Eu4 -0.00111 0.00064 -0.00686

O33 moved by -0.00226 -0.00081 -0.01481; energy -168580.140558
O1 -0.00455 0.00175 0.00391
O2 0.00061 0.00033 -0.00094
O3 -0.00148 0.00168 0.00116
O4 -0.00151 -0.00524 0.00628
O5 0.00079 -0.00223 0.00099
O6 0.00135 0.02377 -0.03057
O7 -0.00213 0.00063 -0.00295
O8 -0.00104 0.00023 -0.00156
O9 -0.00240 0.00154 -0.00249
O10 0.00204 0.00073 0.00357
O11 0.00457 -0.00801 -0.00538
O12 0.00612 -0.00308 0.00387
O13 0.00404 0.00265 -0.00414
O14 0.00169 -0.00287 -0.00912
O15 -0.00040 -0.00063 -0.00373
O16 -0.00352 -0.00011 -0.00358
O17 -0.00022 0.00076 0.00093
O18 0.00044 0.00024 -0.00183
O19 -0.00279 0.00263 -0.00279
O20 -0.00315 -0.00201 0.00029
O21 -0.00029 0.00081 -0.00114
O22 -0.00334 0.00121 -0.00238
O23 -0.00346 0.00112 0.00506
O24 0.00425 -0.00174 0.00143
O25 0.00516 0.00180 -0.00211
O26 -0.00172 -0.00128 0.00477
O27 0.00315 0.00101 -0.00083
O28 -0.00017 0.00006 -0.00585
O29 0.00082 -0.00058 -0.00346
O30 -0.00126 -0.00020 0.00057
O31 0.00041 -0.00134 0.00329
O32 -0.01903 -0.03094 -0.02839
O33 0.23618 -0.01927 0.32019
O34 -0.00612 0.00765 -0.00680
O35 -0.00147 -0.00352 -0.00463
O36 -0.00210 0.00109 -0.00389
Se1 0.00189 -0.00060 -0.00675
Se2 -0.00055 0.00296 -0.01045
Se3 0.00020 -0.00059 0.00008
Se4 -0.19299 0.03936 -0.23354
Se5 -0.00154 0.00098 0.00660
Se6 0.00230 -0.00047 0.00615
Se7 -0.00090 0.00032 0.00951
Se8 0.00189 -0.00085 0.00430
Se9 -0.01230 0.00494 0.00051
Se10 0.00574 -0.00483 0.00430
Se11 -0.00247 0.00348 -0.00289
Se12 0.00145 -0.00003 0.00104
Sr1 0.00274 -0.00295 -0.00557
Sr2 0.00053 -0.00002 0.00285
Sr3 -0.00511 -0.00097 -0.00003
Sr4 -0.01157 -0.00193 -0.01392
Cd1 0.00307 -0.00961 0.00269
Cd2 0.00090 0.00215 -0.00313
Cd3 0.00065 -0.00129 0.00453
Cd4 0.00231 0.00204 0.00270
Eu1 0.00682 0.00499 -0.00075
Eu2 -0.00515 0.00380 0.00977
Eu3 -0.00447 -0.00682 -0.01056
Eu4 -0.00297 -0.00270 0.00485

O34 moved by 0.01500 -0.00004 0.00001; energy -168580.140792
O1 -0.00170 0.00031 -0.00497
O2 0.00022 0.00027 0.00350
O3 -0.00009 -0.00004 -0.00002
O4 -0.00047 0.00063 0.00027
O5 0.01175 0.00220 -0.00163
O6 -0.00084 -0.00207 0.00314
O7 0.00078 -0.00065 0.00018
O8 0.00211 0.00201 0.00206
O9 0.00068 0.00055 0.00040
O10 0.00145 0.00048 -0.00027
O11 0.00205 -0.00555 -0.00244
O12 0.00279 -0.00234 0.00107
O13 0.00060 0.00100 -0.00197
O14 -0.00025 0.00047 0.00033
O15 -0.00282 0.00101 0.00105
O16 0.00087 -0.00081 -0.00021
O17 -0.00073 0.00032 0.00049
O18 0.00924 0.00076 -0.00168
O19 0.04377 0.02582 0.01235
O20 -0.00011 0.00401 -0.00056
O21 -0.00298 0.00043 -0.00111
O22 -0.00027 -0.00058 0.00118
O23 -0.00058 0.00010 -0.00095
O24 -0.00137 0.00048 -0.00117
O25 0.00262 -0.00320 0.00130
O26 0.00091 -0.00070 -0.00153
O27 0.02064 -0.00111 0.00267
O28 -0.01406 -0.00558 0.03190
O29 -0.00321 -0.00326 -0.00242
O30 -0.00421 0.00181 -0.00162
O31 0.00256 0.00362 0.00098
O32 0.00160 -0.00075 0.00332
O33 0.00269 -0.00371 0.00585
O34 -0.31903 0.08518 -0.06690
O35 -0.00415 0.00039 -0.00222
O36 -0.00082 0.00454 -0.00340
Se1 0.00136 -0.00145 0.00304
Se2 -0.00100 -0.00162 -0.00052
Se3 0.00066 -0.00036 -0.00144
Se4 -0.00358 0.00164 -0.00529
Se5 0.00300 -0.00079 0.00390
Se6 -0.00151 0.00235 0.00103
Se7 0.00312 0.00140 -0.00067
Se8 -0.00247 -0.00331 -0.00114
Se9 -0.00234 0.00674 -0.00057
Se10 0.24931 -0.10812 0.03321
Se11 -0.01536 0.00270 -0.00023
Se12 0.00427 -0.00638 0.00112
Sr1 -0.00201 -0.00148 0.00065
Sr2 -0.00658 -0.00635 -0.00395
Sr3 0.00180 -0.00082 -0.00044
Sr4 0.01586 0.00400 0.00167
Cd1 -0.00135 0.00145 0.00009
Cd2 -0.00055 0.00538 0.00412
Cd3 -0.00211 0.00777 -0.00306
Cd4 -0.00203 0.00013 0.00095
Eu1 -0.00197 0.00030 0.00035
Eu2 0.00223 -0.00359 -0.00515
Eu3 0.00484 -0.00165 0.00220
Eu4 0.00675 -0.00396 -0.00680

O34 moved by -0.01500 0.00004 -0.00001; energy -168580.140702
O1 -0.00068 0.00084 0.00506
O2 0.00052 0.00106 -0.00525
O3 -0.00052 0.00047 -0.00083
O4 0.00001 -0.00132 0.00257
O5 -0.00924 -0.00511 0.00182
O6 0.00056 0.00096 -0.00173
O7 0.00003 0.00164 -0.00024
O8 -0.00336 0.00095 -0.00085
O9 -0.00218 0.00121 -0.00140
O10 -0.00154 0.00127 -0.00004
O11 -0.00128 0.00340 0.00160
O12 0.00010 0.00124 -0.00029
O13 0.00179 -0.00006 -0.00134
O14 0.00245 -0.00214 -0.00112
O15 0.00192 -0.00312 -0.00147
O16 -0.00064 0.00007 -0.00023
O17 0.00017 0.00066 -0.00030
O18 -0.00937 -0.00116 0.00118
O19 -0.04678 -0.02524 -0.01292
O20 0.00053 -0.00195 0.00110
O21 0.00259 0.00127 0.00269
O22 -0.00337 0.00111 -0.00106
O23 -0.00043 -0.00123 0.00082
O24 -0.00096 -0.00054 -0.00090
O25 -0.00183 0.00388 -0.00032
O26 -0.00300 -0.00023 0.00006
O27 -0.01882 0.00148 -0.00269
O28 0.01386 0.00420 -0.03151
O29 0.00530 0.00209 0.00259
O30 0.00214 -0.00287 0.00201
O31 -0.00416 -0.00411 -0.00115
O32 0.00055 0.00111 -0.00291
O33 -0.00069 0.00471 -0.00553
O34 0.33892 -0.09560 0.07566
O35 0.00202 -0.00277 -0.00004
O36 0.00015 -0.00326 0.00246
Se1 0.00291 0.00121 -0.00043
Se2 0.00241 0.00125 -0.00280
Se3 -0.00072 -0.00120 0.00307
Se4 0.00121 -0.00130 0.00239
Se5 -0.00604 0.00214 -0.00036
Se6 0.00176 -0.00152 0.00100
Se7 -0.00462 0.00080 0.00099
Se8 0.00516 0.00161 0.00336
Se9 -0.00070 -0.00522 -0.00177
Se10 -0.26760 0.11643 -0.04124
Se11 0.01398 0.00238 0.00036
Se12 -0.00084 0.00297 -0.00310
Sr1 0.00081 -0.00147 -0.00005
Sr2 0.00803 0.00594 0.00248
Sr3 0.00031 0.00048 0.00061
Sr4 -0.01456 -0.00284 -0.00054
Cd1 0.00016 -0.00064 0.00136
Cd2 0.00140 -0.00250 -0.00405
Cd3 0.00375 -0.00874 0.00302
Cd4 0.00360 0.00160 -0.00006
Eu1 0.00163 0.00046 0.00093
Eu2 -0.00298 0.00305 0.00724
Eu3 -0.00402 0.00046 -0.00168
Eu4 -0.00987 0.00171 0.00380

O34 moved by 0.00628 0.01362 0.00002; energy -168580.142567
O1 -0.00167 -0.00224 -0.00027
O2 0.00023 0.00078 -0.00091
O3 -0.00084 0.00057 -0.00021
O4 -0.00091 0.00306 -0.00067
O5 0.00006 -0.00184 0.00068
O6 -0.00031 -0.00032 0.00051
O7 0.00006 0.00072 0.00004
O8 -0.00088 0.00131 0.00031
O9 -0.00071 0.00072 -0.00064
O10 -0.00015 0.00138 -0.00038
O11 -0.00082 0.00058 0.00027
O12 -0.00005 0.00062 -0.00033
O13 0.00199 0.00133 -0.00260
O14 0.00138 0.00192 0.00079
O15 0.00035 -0.00094 0.00074
O16 0.00020 -0.00049 -0.00026
O17 0.00001 0.00126 0.00024
O18 0.00116 -0.00050 0.00021
O19 0.04441 -0.01510 0.00942
O20 0.00276 0.00670 0.00123
O21 -0.00058 0.00265 0.00015
O22 -0.00156 0.00067 0.00027
O23 0.00087 -0.00219 -0.00261
O24 -0.00146 -0.00043 -0.00134
O25 -0.00004 -0.00021 0.00094
O26 -0.00074 -0.00142 -0.00026
O27 0.00707 -0.00215 0.00035
O28 -0.00750 -0.00375 -0.00613
O29 0.00052 0.00177 0.00495
O30 -0.00132 0.00581 0.00091
O31 0.00122 0.00246 0.00022
O32 0.00158 -0.00285 0.00100
O33 -0.00300 -0.00052 -0.00383
O34 -0.05658 -0.06845 -0.01162
O35 -0.00106 -0.00150 -0.00183
O36 0.00049 0.00199 -0.00248
Se1 0.00229 0.00195 0.00236
Se2 -0.00011 -0.00244 0.00097
Se3 0.00022 -0.00147 0.00025
Se4 0.00015 0.00213 0.00071
Se5 -0.00161 -0.00043 0.00472
Se6 0.00038 0.00049 0.00082
Se7 -0.00235 -0.00128 -0.00133
Se8 0.00163 0.00025 0.00071
Se9 0.00133 -0.00065 -0.00159
Se10 0.00213 0.06578 -0.00266
Se11 -0.00331 0.00617 0.00007
Se12 -0.00030 -0.01081 0.00060
Sr1 -0.00093 -0.00229 0.00026
Sr2 -0.00217 -0.00325 -0.00188
Sr3 0.00071 -0.00096 0.00014
Sr4 0.00478 0.00375 0.00098
Cd1 -0.00052 -0.00019 0.00055
Cd2 0.00167 0.00043 -0.00155
Cd3 0.00170 -0.00232 0.00060
Cd4 0.00025 -0.00145 0.00059
Eu1 -0.00073 0.00064 0.00049
Eu2 -0.00029 0.00203 0.00052
Eu3 0.00700 0.00983 0.01205
Eu4 0.00390 0.00273 -0.00524

O34 moved by -0.00628 -0.01362 -0.00002; energy -168580.142567
O1 -0.00075 0.00342 0.00037
O2 0.00051 0.00053 -0.00075
O3 0.00023 -0.00015 -0.00062
O4 0.00049 -0.00385 0.00353
O5 0.00250 -0.00109 -0.00055
O6 0.00002 -0.00080 0.00092
O7 0.00076 0.00027 -0.00009
O8 -0.00034 0.00164 0.00092
O9 -0.00076 0.00103 -0.00031
O10 0.00010 0.00036 0.00008
O11 0.00162 -0.00277 -0.00113
O12 0.00293 -0.00171 0.00107
O13 0.00038 -0.00041 -0.00069
O14 0.00083 -0.00365 -0.00166
O15 -0.00129 -0.00113 -0.00115
O16 0.00003 -0.00025 -0.00015
O17 -0.00058 -0.00031 -0.00003
O18 -0.00134 0.00008 -0.00068
O19 -0.04661 0.01622 -0.00977
O20 -0.00244 -0.00462 -0.00074
O21 0.00011 -0.00094 0.00134
O22 -0.00208 -0.00014 -0.00014
O23 -0.00193 0.00110 0.00254
O24 -0.00084 0.00038 -0.00067
O25 0.00086 0.00094 0.00002
O26 -0.00134 0.00052 -0.00128
O27 -0.00535 0.00247 -0.00042
O28 0.00688 0.00223 0.00709
O29 0.00160 -0.00297 -0.00490
O30 -0.00080 -0.00664 -0.00044
O31 -0.00280 -0.00294 -0.00037
O32 0.00059 0.00321 -0.00052
O33 0.00510 0.00151 0.00421
O34 0.05515 0.07053 0.01036
O35 -0.00107 -0.00091 -0.00039
O36 -0.00115 -0.00074 0.00151
Se1 0.00198 -0.00221 0.00018
Se2 0.00149 0.00211 -0.00435
Se3 -0.00027 -0.00006 0.00131
Se4 -0.00255 -0.00177 -0.00367
Se5 -0.00138 0.00183 -0.00118
Se6 -0.00013 0.00033 0.00117
Se7 0.00089 0.00349 0.00172
Se8 0.00103 -0.00192 0.00142
Se9 -0.00440 0.00215 -0.00067
Se10 0.00216 -0.06947 0.00218
Se11 0.00186 -0.00111 0.00015
Se12 0.00373 0.00729 -0.00242
Sr1 -0.00024 -0.00068 0.00032
Sr2 0.00361 0.00273 0.00040
Sr3 0.00141 0.00063 0.00000
Sr4 -0.00395 -0.00344 0.00063
Cd1 -0.00068 0.00103 0.00087
Cd2 -0.00077 0.00247 0.00171
Cd3 -0.00006 0.00148 -0.00069
Cd4 0.00127 0.00324 0.00032
Eu1 0.00037 0.00011 0.00075
Eu2 -0.00045 -0.00264 0.00149
Eu3 -0.00618 -0.01116 -0.01143
Eu4 -0.00801 -0.00485 0.00331

O34 moved by 0.00226 0.00081 0.01481; energy -168580.142042
O1 -0.00959 0.00195 0.00786
O2 0.00014 0.00012 0.00556
O3 0.00012 0.00050 0.00098
O4 0.00037 -0.00086 -0.00009
O5 0.00242 -0.00126 -0.00088
O6 -0.00115 -0.00270 0.00433
O7 0.00048 0.00034 0.00095
O8 0.00160 0.00126 0.00075
O9 0.00096 0.00022 0.00224
O10 0.00170 0.00066 0.00065
O11 0.00111 -0.00248 -0.00227
O12 0.00112 -0.00027 -0.00124
O13 -0.00005 -0.00031 0.00066
O14 0.00134 0.00005 -0.00358
O15 0.00042 -0.00035 0.00115
O16 0.00001 -0.00087 0.00236
O17 -0.00076 0.00024 0.00119
O18 -0.00272 -0.00097 0.00126
O19 0.02423 0.00780 -0.00496
O20 -0.00080 0.00184 -0.00149
O21 -0.00279 0.00074 -0.00305
O22 -0.00148 0.00009 0.00111
O23 -0.00107 -0.00198 0.00024
O24 0.00043 -0.00046 0.00234
O25 0.00143 0.00166 -0.00147
O26 -0.00007 -0.00057 -0.00232
O27 0.00699 -0.00083 -0.00344
O28 0.02824 -0.02705 0.01855
O29 0.00171 0.00589 0.00489
O30 -0.00119 0.00466 -0.00218
O31 0.00426 0.00538 0.00175
O32 0.00212 -0.00114 0.00463
O33 0.00561 -0.00478 0.00712
O34 -0.11437 0.02624 -0.14281
O35 -0.00176 -0.00172 0.00107
O36 -0.00074 -0.00075 0.00000
Se1 0.00304 0.00411 -0.00342
Se2 -0.00133 -0.00161 -0.00115
Se3 0.00019 -0.00049 -0.00363
Se4 -0.00366 0.00228 -0.00685
Se5 0.00022 0.00269 -0.00132
Se6 0.00026 0.00088 -0.00174
Se7 -0.00310 -0.00280 0.00089
Se8 -0.00094 0.00020 -0.00242
Se9 -0.00256 0.00102 0.00234
Se10 0.06421 -0.02639 0.06751
Se11 -0.00417 0.00374 0.00249
Se12 0.00115 -0.00454 0.00574
Sr1 -0.00058 -0.00132 0.00027
Sr2 -0.00164 -0.00334 -0.00084
Sr3 0.00146 0.00055 -0.00250
Sr4 0.00407 0.00160 0.00884
Cd1 -0.00079 0.00147 -0.00169
Cd2 0.00139 0.00028 0.00121
Cd3 -0.00133 0.00655 -0.00075
Cd4 0.00055 0.00074 0.00338
Eu1 -0.00140 0.00007 -0.00238
Eu2 -0.00053 -0.00288 -0.00720
Eu3 0.00730 0.00541 0.02609
Eu4 -0.01010 0.00148 0.01532

O34 moved by -0.00226 -0.00081 -0.01481; energy -168580.142050
O1 0.00698 -0.00074 -0.00756
O2 0.00060 0.00120 -0.00726
O3 -0.00074 -0.00006 -0.00182
O4 -0.00082 0.00014 0.00288
O5 0.00017 -0.00166 0.00099
O6 0.00084 0.00156 -0.00288
O7 0.00034 0.00066 -0.00099
O8 -0.00287 0.00169 0.00048
O9 -0.00244 0.00152 -0.00318
O10 -0.00174 0.00108 -0.00097
O11 -0.00032 0.00030 0.00143
O12 0.00176 -0.00083 0.00198
O13 0.00242 0.00122 -0.00393
O14 0.00085 -0.00174 0.00279
O15 -0.00136 -0.00173 -0.00154
O16 0.00022 0.00012 -0.00275
O17 0.00020 0.00074 -0.00099
O18 0.00256 0.00054 -0.00173
O19 -0.02561 -0.00660 0.00520
O20 0.00118 0.00025 0.00200
O21 0.00238 0.00097 0.00460
O22 -0.00214 0.00045 -0.00096
O23 0.00004 0.00081 -0.00037
O24 -0.00274 0.00040 -0.00434
O25 -0.00060 -0.00094 0.00243
O26 -0.00199 -0.00034 0.00074
O27 -0.00526 0.00116 0.00334
O28 -0.02965 0.02648 -0.01834
O29 0.00040 -0.00719 -0.00484
O30 -0.00091 -0.00558 0.00252
O31 -0.00573 -0.00573 -0.00188
O32 0.00006 0.00147 -0.00415
O33 -0.00349 0.00568 -0.00668
O34 0.11501 -0.02918 0.14125
O35 -0.00035 -0.00068 -0.00329
O36 0.00008 0.00200 -0.00092
Se1 0.00124 -0.00425 0.00597
Se2 0.00270 0.00123 -0.00213
Se3 -0.00024 -0.00109 0.00519
Se4 0.00126 -0.00191 0.00389
Se5 -0.00325 -0.00131 0.00480
Se6 -0.00003 -0.00005 0.00371
Se7 0.00168 0.00502 -0.00059
Se8 0.00362 -0.00185 0.00453
Se9 -0.00050 0.00048 -0.00461
Se10 -0.06417 0.02489 -0.06836
Se11 0.00267 0.00132 -0.00224
Se12 0.00226 0.00108 -0.00759
Sr1 -0.00061 -0.00164 0.00035
Sr2 0.00303 0.00281 -0.00068
Sr3 0.00066 -0.00088 0.00263
Sr4 -0.00264 -0.00021 -0.00772
Cd1 -0.00040 -0.00063 0.00311
Cd2 -0.00050 0.00260 -0.00100
Cd3 0.00298 -0.00749 0.00064
Cd4 0.00099 0.00104 -0.00247
Eu1 0.00103 0.00068 0.00361
Eu2 -0.00020 0.00231 0.00922
Eu3 -0.00561 -0.00595 -0.02394
Eu4 0.00667 -0.00363 -0.01754

O35 moved by 0.01500 -0.00004 0.00001; energy -168580.142437
O1 -0.00062 0.00044 0.00003
O2 0.00531 -0.00272 0.00263
O3 0.00191 -0.00078 0.00038
O4 -0.00034 -0.00003 0.00116
O5 0.00232 -0.00063 0.00017
O6 0.00028 0.00043 0.00047
O7 0.00043 -0.00065 -0.00007
O8 0.00127 0.00257 0.00141
O9 0.00775 0.00209 -0.00044
O10 0.00012 0.00232 -0.00048
O11 0.00073 -0.00123 -0.00062
O12 0.00170 -0.00077 0.00082
O13 -0.01066 0.02774 0.00528
O14 0.00104 0.00117 -0.00181
O15 -0.00111 0.00243 -0.00161
O16 0.00030 -0.00224 0.00059
O17 -0.00089 -0.00108 0.00087
O18 0.00392 -0.00137 0.00127
O19 0.00049 0.00208 -0.00054
O20 -0.00026 0.00092 -0.00005
O21 -0.00082 0.00019 -0.00229
O22 0.00012 -0.00167 0.00043
O23 0.00015 -0.00039 0.00025
O24 0.00320 -0.00007 0.00237
O25 0.00068 -0.00114 0.00099
O26 -0.00102 -0.00210 -0.00407
O27 0.00121 0.00029 0.00067
O28 0.00581 -0.00177 -0.00897
O29 -0.00030 0.00218 -0.00167
O30 -0.00165 -0.00047 0.00011
O31 -0.00239 0.00077 -0.00053
O32 -0.00142 0.00232 0.00315
O33 0.00115 0.00069 0.00055
O34 -0.00354 0.00131 -0.00021
O35 -0.10250 -0.02321 0.00361
O36 -0.00597 0.02841 0.01825
Se1 -0.00015 0.00044 0.00034
Se2 0.00127 -0.00097 -0.00095
Se3 -0.00146 0.00219 -0.00516
Se4 -0.00123 -0.00076 -0.00185
Se5 0.06313 -0.03757 -0.01133
Se6 -0.00054 0.00294 0.00004
Se7 0.00051 -0.00189 0.00175
Se8 -0.00547 -0.00147 -0.00172
Se9 -0.00095 0.00167 -0.00175
Se10 0.00199 -0.00485 0.00445
Se11 -0.00205 0.00149 0.00067
Se12 0.00433 -0.00218 0.00061
Sr1 -0.00100 -0.00037 0.00011
Sr2 -0.00080 0.00109 -0.00049
Sr3 0.00179 -0.00047 -0.00123
Sr4 0.00100 0.00012 0.00084
Cd1 -0.00248 -0.00167 0.00191
Cd2 -0.00081 0.00149 0.00005
Cd3 -0.00248 0.00128 0.00105
Cd4 -0.00141 -0.00028 -0.00083
Eu1 0.01330 -0.00117 -0.00882
Eu2 0.02089 0.00584 0.00039
Eu3 0.00166 -0.00065 -0.00057
Eu4 0.00448 -0.00025 0.00045

O35 moved by -0.01500 0.00004 -0.00001; energy -168580.142460
O1 -0.00183 0.00074 0.00012
O2 -0.00468 0.00415 -0.00442
O3 -0.00254 0.00123 -0.00124
O4 -0.00011 -0.00070 0.00168
O5 0.00015 -0.00231 -0.00003
O6 -0.00059 -0.00159 0.00097
O7 0.00037 0.00165 0.00002
O8 -0.00256 0.00042 -0.00016
O9 -0.00909 -0.00029 -0.00055
O10 -0.00021 -0.00055 0.00018
O11 0.00004 -0.00092 -0.00021
O12 0.00118 -0.00032 -0.00008
O13 0.01279 -0.02671 -0.00857
O14 0.00115 -0.00293 0.00103
O15 0.00019 -0.00462 0.00123
O16 -0.00007 0.00148 -0.00099
O17 0.00035 0.00208 -0.00067
O18 -0.00408 0.00092 -0.00170
O19 -0.00178 -0.00109 0.00052
O20 0.00064 0.00113 0.00056
O21 0.00041 0.00151 0.00379
O22 -0.00373 0.00219 -0.00028
O23 -0.00119 -0.00077 -0.00037
O24 -0.00557 0.00000 -0.00445
O25 0.00013 0.00189 -0.00003
O26 -0.00107 0.00118 0.00248
O27 0.00040 0.00004 -0.00076
O28 -0.00643 0.00044 0.00982
O29 0.00242 -0.00347 0.00180
O30 -0.00040 -0.00047 0.00026
O31 0.00082 -0.00121 0.00039
O32 0.00358 -0.00202 -0.00279
O33 0.00091 0.00029 -0.00023
O34 0.00262 -0.00155 0.00042
O35 0.10226 0.02362 -0.00471
O36 0.00506 -0.02700 -0.01901
Se1 0.00443 -0.00064 0.00225
Se2 0.00013 0.00059 -0.00241
Se3 0.00138 -0.00381 0.00686
Se4 -0.00113 0.00117 -0.00108
Se5 -0.06593 0.03704 0.01418
Se6 0.00077 -0.00210 0.00194
Se7 -0.00197 0.00421 -0.00143
Se8 0.00814 -0.00021 0.00381
Se9 -0.00212 -0.00020 -0.00053
Se10 0.00036 0.00231 -0.00536
Se11 0.00068 0.00359 -0.00044
Se12 -0.00093 -0.00127 -0.00245
Sr1 -0.00018 -0.00258 0.00050
Sr2 0.00226 -0.00153 -0.00101
Sr3 0.00030 0.00025 0.00135
Sr4 0.00038 0.00136 0.00021
Cd1 0.00139 0.00247 -0.00050
Cd2 0.00171 0.00136 0.00008
Cd3 0.00410 -0.00227 -0.00112
Cd4 0.00305 0.00207 0.00179
Eu1 -0.01349 0.00173 0.00954
Eu2 -0.02328 -0.00736 0.00154
Eu3 -0.00102 -0.00071 0.00074
Eu4 -0.00858 -0.00190 -0.00245

O35 moved by 0.00628 0.01362 0.00002; energy -168580.140810
O1 -0.00158 -0.00037 0.00092
O2 0.00084 -0.00332 0.00011
O3 0.00043 -0.00023 -0.00018
O4 0.00018 -0.00046 0.00096
O5 0.00146 -0.00254 0.00046
O6 0.00348 0.00520 -0.00312
O7 0.00133 0.00311 0.00034
O8 0.00277 -0.00058 -0.00090
O9 0.00321 -0.00346 -0.00016
O10 0.00052 -0.00085 -0.00216
O11 0.00064 0.00021 0.00009
O12 0.00119 0.00029 0.00046
O13 0.01941 0.03869 -0.01962
O14 0.00246 0.00487 -0.00327
O15 0.00156 0.00525 -0.00091
O16 -0.00071 0.00131 -0.00074
O17 -0.00233 -0.00076 -0.00059
O18 -0.00169 -0.00239 0.00002
O19 0.00017 0.00155 -0.00016
O20 -0.00006 0.00360 0.00145
O21 -0.00132 0.00216 0.00510
O22 -0.00573 0.00347 -0.00009
O23 -0.00050 0.00144 0.00064
O24 0.00355 0.00128 0.00304
O25 0.00015 0.00265 -0.00056
O26 -0.00104 -0.00025 0.00105
O27 0.00031 -0.00369 0.00023
O28 0.00308 -0.00530 -0.00488
O29 0.00592 0.01404 -0.00254
O30 -0.00303 -0.00193 0.00233
O31 -0.00134 -0.00306 -0.00012
O32 0.00187 0.01054 0.01023
O33 0.00260 0.00204 0.00215
O34 -0.00033 -0.00047 -0.00067
O35 -0.06509 -0.32521 -0.08889
O36 0.02218 0.00305 0.03638
Se1 0.00169 -0.00033 -0.00102
Se2 0.00128 0.00178 0.00165
Se3 0.00057 0.00224 -0.00155
Se4 -0.00359 -0.00878 -0.00198
Se5 0.00032 0.26351 0.07378
Se6 0.00312 -0.00432 0.00166
Se7 -0.00661 -0.01053 0.00108
Se8 -0.00111 0.00328 0.00026
Se9 -0.00209 -0.00157 -0.00080
Se10 0.00082 -0.00238 0.00128
Se11 -0.00099 0.00370 -0.00118
Se12 0.00251 -0.00272 -0.00613
Sr1 0.00005 -0.00252 -0.00058
Sr2 0.00089 -0.00250 -0.00036
Sr3 0.00422 -0.00965 0.00366
Sr4 -0.00011 -0.00107 0.00040
Cd1 -0.01044 -0.00120 0.00407
Cd2 0.00021 0.00219 0.00008
Cd3 0.00374 0.00042 0.00016
Cd4 -0.00711 -0.00102 -0.00534
Eu1 0.00737 0.00574 -0.00672
Eu2 0.00633 0.00630 -0.00040
Eu3 0.00061 0.00149 -0.00156
Eu4 0.00372 0.00810 0.00317

O35 moved by -0.00628 -0.01362 -0.00002; energy -168580.140956
O1 -0.00088 0.00155 -0.00077
O2 -0.00002 0.00464 -0.00180
O3 -0.00102 0.00065 -0.00065
O4 -0.00063 -0.00028 0.00189
O5 0.00102 -0.00043 -0.00031
O6 -0.00373 -0.00628 0.00448
O7 -0.00051 -0.00212 -0.00039
O8 -0.00402 0.00351 0.00211
O9 -0.00475 0.00518 -0.00082
O10 -0.00060 0.00258 0.00184
O11 0.00015 -0.00236 -0.00092
O12 0.00169 -0.00138 0.00029
O13 -0.01670 -0.03628 0.01607
O14 -0.00028 -0.00660 0.00252
O15 -0.00249 -0.00734 0.00051
O16 0.00094 -0.00203 0.00030
O17 0.00176 0.00171 0.00079
O18 0.00146 0.00199 -0.00050
O19 -0.00144 -0.00051 0.00013
O20 0.00043 -0.00153 -0.00093
O21 0.00090 -0.00044 -0.00355
O22 0.00209 -0.00294 0.00022
O23 -0.00055 -0.00257 -0.00077
O24 -0.00593 -0.00132 -0.00514
O25 0.00065 -0.00188 0.00151
O26 -0.00104 -0.00063 -0.00251
O27 0.00134 0.00398 -0.00028
O28 -0.00352 0.00397 0.00548
O29 -0.00384 -0.01536 0.00271
O30 0.00095 0.00097 -0.00192
O31 -0.00024 0.00254 0.00001
O32 0.00029 -0.01019 -0.00992
O33 -0.00055 -0.00105 -0.00185
O34 -0.00062 0.00025 0.00088
O35 0.06444 0.30010 0.07784
O36 -0.02257 -0.00157 -0.03656
Se1 0.00262 0.00010 0.00360
Se2 0.00014 -0.00206 -0.00497
Se3 -0.00066 -0.00376 0.00309
Se4 0.00120 0.00911 -0.00092
Se5 -0.00384 -0.24026 -0.06194
Se6 -0.00290 0.00515 0.00036
Se7 0.00514 0.01274 -0.00078
Se8 0.00388 -0.00494 0.00192
Se9 -0.00099 0.00301 -0.00149
Se10 0.00157 -0.00023 -0.00214
Se11 -0.00042 0.00144 0.00138
Se12 0.00091 -0.00073 0.00422
Sr1 -0.00123 -0.00043 0.00119
Sr2 0.00059 0.00201 -0.00115
Sr3 -0.00205 0.00932 -0.00348
Sr4 0.00150 0.00252 0.00064
Cd1 0.00917 0.00209 -0.00260
Cd2 0.00068 0.00067 0.00004
Cd3 -0.00208 -0.00135 -0.00021
Cd4 0.00861 0.00280 0.00621
Eu1 -0.00787 -0.00510 0.00806
Eu2 -0.00845 -0.00752 0.00243
Eu3 0.00004 -0.00285 0.00171
Eu4 -0.00777 -0.01023 -0.00513

O35 moved by 0.00226 0.00081 0.01481; energy -168580.142056
O1 -0.00233 -0.00011 0.00200
O2 0.00315 -0.00194 -0.00175
O3 0.00061 -0.00044 0.00014
O4 -0.00057 -0.00115 0.00521
O5 0.00159 -0.00197 0.00135
O6 0.00097 0.00166 -0.00107
O7 0.00075 0.00100 -0.00100
O8 0.00096 0.00011 -0.00159
O9 -0.00325 -0.00013 -0.00442
O10 -0.00092 -0.00142 0.00019
O11 0.00030 -0.00121 -0.00008
O12 0.00208 -0.00103 0.00279
O13 0.00839 -0.01374 -0.01958
O14 0.00176 0.00264 -0.00150
O15 -0.00135 0.00156 -0.00223
O16 -0.00023 0.00218 -0.00314
O17 -0.00037 -0.00034 -0.00004
O18 0.00376 -0.00029 -0.00192
O19 -0.00138 -0.00064 0.00024
O20 -0.00011 0.00253 0.00158
O21 -0.00048 0.00142 0.00268
O22 -0.00350 0.00140 -0.00127
O23 -0.00094 0.00062 0.00100
O24 -0.00065 0.00041 -0.00065
O25 0.00109 -0.00405 0.00251
O26 -0.00109 0.00067 0.00685
O27 0.00400 -0.00069 0.00382
O28 -0.00604 -0.00051 0.00305
O29 -0.00046 -0.00093 -0.00277
O30 -0.00238 -0.00127 0.00248
O31 -0.00122 -0.00466 0.00423
O32 0.00342 0.01004 0.00705
O33 0.00302 0.00125 0.00352
O34 -0.00194 -0.00024 0.00237
O35 -0.01476 -0.11618 -0.14696
O36 0.01637 0.03082 0.02687
Se1 0.00333 -0.00045 -0.00029
Se2 0.00280 0.00488 -0.00463
Se3 -0.00230 0.00143 -0.00155
Se4 -0.00306 -0.00597 -0.00378
Se5 -0.00274 0.09515 0.08737
Se6 0.00082 -0.00130 0.00521
Se7 -0.00040 -0.00162 0.00372
Se8 0.00014 -0.00129 0.00605
Se9 -0.00016 0.00271 -0.00452
Se10 0.00263 0.00029 -0.00298
Se11 -0.00317 0.00535 -0.00504
Se12 0.00286 -0.00270 -0.00479
Sr1 -0.00040 -0.00223 -0.00152
Sr2 0.00046 -0.00061 -0.00011
Sr3 0.00082 -0.00178 0.00206
Sr4 0.00029 0.00089 -0.00197
Cd1 -0.00172 0.00014 0.00283
Cd2 0.00113 0.00184 -0.00206
Cd3 0.00214 -0.00106 0.00197
Cd4 -0.00565 -0.00049 -0.00511
Eu1 -0.00850 0.00372 0.01678
Eu2 0.00071 -0.00067 0.00804
Eu3 -0.00084 -0.00040 -0.00454
Eu4 0.00252 -0.00118 0.01888

O35 moved by -0.00226 -0.00081 -0.01481; energy -168580.142102
O1 -0.00011 0.00127 -0.00185
O2 -0.00243 0.00327 0.00007
O3 -0.00122 0.00088 -0.00097
O4 0.00012 0.00044 -0.00238
O5 0.00091 -0.00097 -0.00121
O6 -0.00130 -0.00282 0.00253
O7 0.00005 -0.00001 0.00095
O8 -0.00221 0.00283 0.00280
O9 0.00170 0.00192 0.00347
O10 0.00085 0.00320 -0.00048
O11 0.00049 -0.00096 -0.00077
O12 0.00081 -0.00007 -0.00203
O13 -0.00603 0.01447 0.01646
O14 0.00044 -0.00432 0.00066
O15 0.00041 -0.00367 0.00181
O16 0.00047 -0.00295 0.00276
O17 -0.00018 0.00132 0.00026
O18 -0.00393 -0.00011 0.00142
O19 0.00010 0.00165 -0.00027
O20 0.00049 -0.00047 -0.00108
O21 0.00006 0.00028 -0.00121
O22 -0.00010 -0.00089 0.00141
O23 -0.00008 -0.00178 -0.00110
O24 -0.00163 -0.00048 -0.00134
O25 -0.00025 0.00470 -0.00153
O26 -0.00101 -0.00160 -0.00843
O27 -0.00238 0.00102 -0.00390
O28 0.00547 -0.00082 -0.00239
O29 0.00256 -0.00029 0.00285
O30 0.00032 0.00033 -0.00210
O31 -0.00034 0.00426 -0.00444
O32 -0.00131 -0.00981 -0.00672
O33 -0.00097 -0.00026 -0.00320
O34 0.00097 0.00002 -0.00217
O35 0.01073 0.11123 0.14388
O36 -0.01648 -0.02840 -0.02712
Se1 0.00092 0.00026 0.00282
Se2 -0.00145 -0.00532 0.00128
Se3 0.00227 -0.00300 0.00313
Se4 0.00070 0.00637 0.00083
Se5 -0.00023 -0.09100 -0.08398
Se6 -0.00059 0.00215 -0.00326
Se7 -0.00104 0.00386 -0.00334
Se8 0.00258 -0.00038 -0.00387
Se9 -0.00287 -0.00121 0.00222
Se10 -0.00023 -0.00288 0.00211
Se11 0.00176 -0.00026 0.00528
Se12 0.00057 -0.00077 0.00296
Sr1 -0.00079 -0.00071 0.00212
Sr2 0.00098 0.00016 -0.00136
Sr3 0.00125 0.00152 -0.00196
Sr4 0.00110 0.00057 0.00302
Cd1 0.00062 0.00070 -0.00144
Cd2 -0.00026 0.00101 0.00219
Cd3 -0.00053 0.00011 -0.00202
Cd4 0.00719 0.00227 0.00601
Eu1 0.00908 -0.00336 -0.01666
Eu2 -0.00142 0.00010 -0.00597
Eu3 0.00152 -0.00095 0.00470
Eu4 -0.00613 -0.00160 -0.01941

O36 moved by 0.01500 -0.00004 0.00001; energy -168580.141630
O1 -0.00110 0.00049 0.00048
O2 0.00519 0.00170 0.00186
O3 0.00130 -0.00039 0.00050
O4 -0.00053 0.00029 0.00618
O5 0.00310 -0.00144 0.00196
O6 -0.00080 -0.00193 0.00149
O7 0.00126 0.00128 -0.00079
O8 0.01614 -0.00365 -0.00683
O9 -0.00282 0.00267 -0.00679
O10 0.00007 0.00083 0.00213
O11 0.00217 0.00092 0.00059
O12 0.00241 -0.00071 0.00185
O13 -0.03879 -0.00422 0.00261
O14 0.00068 0.01074 -0.00368
O15 -0.00343 -0.00007 -0.00246
O16 0.00006 -0.00018 -0.00019
O17 0.00052 -0.00012 0.00157
O18 0.00183 -0.00575 -0.00129
O19 0.00068 0.00221 -0.00029
O20 -0.00047 0.00009 0.00008
O21 -0.00030 -0.00103 -0.00325
O22 0.00027 -0.00206 -0.00021
O23 -0.00041 -0.00094 0.00057
O24 -0.00030 -0.00064 -0.00105
O25 0.00056 0.00087 -0.00015
O26 -0.00071 -0.00151 0.00367
O27 0.00295 -0.00780 0.00715
O28 0.00407 0.00030 -0.00331
O29 0.00180 0.00266 -0.00184
O30 -0.00136 -0.00021 0.00020
O31 -0.00125 -0.00105 0.00172
O32 0.00115 0.00173 0.00215
O33 0.00183 0.00057 0.00184
O34 -0.00095 0.00101 -0.00030
O35 -0.00640 0.02591 0.01480
O36 -0.21011 0.00487 -0.19289
Se1 0.00175 0.00032 0.00090
Se2 0.00069 0.00169 -0.00621
Se3 -0.00202 0.00001 -0.00335
Se4 -0.00111 -0.00058 -0.00365
Se5 0.21806 -0.03657 0.16668
Se6 -0.00132 0.00012 0.00124
Se7 -0.00037 -0.00532 0.00846
Se8 -0.00159 0.00554 0.00987
Se9 -0.00283 -0.00090 -0.00313
Se10 -0.00097 -0.00362 0.00283
Se11 -0.00551 0.00557 -0.00379
Se12 0.00593 -0.00201 0.00156
Sr1 -0.00108 -0.00051 -0.00093
Sr2 0.00075 0.00235 -0.00064
Sr3 0.00106 0.00534 -0.00230
Sr4 0.00097 -0.00036 -0.00131
Cd1 0.00314 -0.00139 0.00288
Cd2 -0.00076 0.00103 -0.00155
Cd3 -0.00714 -0.00088 0.00286
Cd4 0.00626 0.00305 0.00275
Eu1 0.00438 -0.00145 -0.00408
Eu2 -0.00613 -0.00472 0.00176
Eu3 0.00172 -0.00086 -0.00178
Eu4 0.00776 0.00871 0.00281

O36 moved by -0.01500 0.00004 -0.00001; energy -168580.141614
O1 -0.00135 0.00067 -0.00033
O2 -0.00449 -0.00040 -0.00362
O3 -0.00192 0.00082 -0.00135
O4 0.00009 -0.00101 -0.00331
O5 -0.00060 -0.00152 -0.00179
O6 0.00050 0.00083 -0.00009
O7 -0.00045 -0.00027 0.00074
O8 -0.01707 0.00653 0.00797
O9 0.00133 -0.00094 0.00578
O10 -0.00016 0.00091 -0.00245
O11 -0.00138 -0.00304 -0.00140
O12 0.00047 -0.00037 -0.00111
O13 0.04181 0.00509 -0.00569
O14 0.00145 -0.01237 0.00284
O15 0.00250 -0.00202 0.00205
O16 0.00016 -0.00055 -0.00023
O17 -0.00108 0.00111 -0.00139
O18 -0.00201 0.00527 0.00082
O19 -0.00195 -0.00120 0.00027
O20 0.00087 0.00195 0.00043
O21 -0.00013 0.00278 0.00482
O22 -0.00392 0.00262 0.00035
O23 -0.00063 -0.00020 -0.00068
O24 -0.00201 0.00057 -0.00098
O25 0.00023 -0.00009 0.00108
O26 -0.00137 0.00058 -0.00518
O27 -0.00136 0.00800 -0.00713
O28 -0.00458 -0.00168 0.00399
O29 0.00034 -0.00384 0.00195
O30 -0.00067 -0.00074 0.00017
O31 -0.00032 0.00059 -0.00186
O32 0.00101 -0.00136 -0.00171
O33 0.00024 0.00043 -0.00150
O34 0.00004 -0.00124 0.00050
O35 0.00462 -0.02843 -0.01707
O36 0.21465 -0.00599 0.20287
Se1 0.00253 -0.00052 0.00165
Se2 0.00071 -0.00205 0.00285
Se3 0.00198 -0.00157 0.00499
Se4 -0.00127 0.00092 0.00071
Se5 -0.22845 0.04001 -0.17537
Se6 0.00157 0.00069 0.00076
Se7 -0.00107 0.00753 -0.00812
Se8 0.00427 -0.00713 -0.00768
Se9 -0.00024 0.00232 0.00084
Se10 0.00332 0.00106 -0.00375
Se11 0.00409 -0.00044 0.00399
Se12 -0.00263 -0.00139 -0.00341
Sr1 -0.00010 -0.00245 0.00154
Sr2 0.00069 -0.00281 -0.00086
Sr3 0.00101 -0.00568 0.00247
Sr4 0.00041 0.00181 0.00236
Cd1 -0.00431 0.00221 -0.00142
Cd2 0.00164 0.00182 0.00167
Cd3 0.00880 -0.00010 -0.00295
Cd4 -0.00382 -0.00086 -0.00080
Eu1 -0.00470 0.00219 0.00531
Eu2 0.00536 0.00417 0.00032
Eu3 -0.00105 -0.00049 0.00194
Eu4 -0.01164 -0.01073 -0.00478

O36 moved by 0.00628 0.01362 0.00002; energy -168580.142378
O1 -0.00113 0.00043 -0.00003
O2 0.00114 0.00020 -0.00028
O3 -0.00003 0.00003 -0.00016
O4 0.00015 -0.00052 0.00282
O5 0.00097 -0.00271 0.00035
O6 0.00052 0.00008 -0.00030
O7 0.00138 0.00174 -0.00014
O8 0.00642 -0.00369 -0.00317
O9 -0.00164 0.00005 -0.00121
O10 0.00056 0.00027 0.00011
O11 0.00154 0.00078 0.00058
O12 0.00147 0.00032 -0.00010
O13 -0.01703 -0.00094 -0.01489
O14 0.00473 0.01263 -0.00075
O15 -0.00196 0.00151 -0.00133
O16 -0.00009 0.00020 -0.00006
O17 -0.00070 0.00009 0.00024
O18 -0.00567 -0.00014 0.00161
O19 0.00009 0.00213 0.00019
O20 -0.00075 0.00228 0.00077
O21 -0.00213 0.00093 0.00095
O22 -0.00194 0.00051 0.00016
O23 -0.00074 -0.00012 0.00020
O24 -0.00089 0.00028 -0.00097
O25 -0.00082 0.00524 -0.00284
O26 -0.00121 -0.00026 -0.00057
O27 -0.00209 -0.00219 -0.00182
O28 0.00217 -0.00149 0.00019
O29 0.00592 0.00778 0.00128
O30 -0.00319 -0.00120 0.00157
O31 -0.00116 -0.00168 0.00023
O32 0.00124 0.00206 0.00145
O33 0.00146 0.00098 0.00042
O34 0.00283 0.00010 -0.00184
O35 0.02159 0.00087 0.02902
O36 -0.08540 -0.08367 -0.06476
Se1 0.00228 -0.00044 0.00115
Se2 0.00050 0.00167 -0.00193
Se3 -0.00025 0.00000 -0.00038
Se4 -0.00179 -0.00162 -0.00134
Se5 0.05796 0.04169 0.04167
Se6 -0.00007 -0.00154 0.00065
Se7 -0.00422 -0.00986 0.00785
Se8 0.00434 0.00487 0.00210
Se9 -0.00418 -0.00362 -0.00007
Se10 -0.00222 -0.00185 0.00015
Se11 0.00075 0.00344 0.00028
Se12 0.00462 -0.00153 -0.00264
Sr1 -0.00023 -0.00189 -0.00004
Sr2 0.00282 -0.00186 -0.00088
Sr3 0.00218 -0.00076 0.00030
Sr4 0.00021 -0.00147 -0.00083
Cd1 -0.00201 0.00041 0.00281
Cd2 0.00056 0.00165 -0.00004
Cd3 -0.00041 -0.00022 0.00052
Cd4 0.00958 0.00817 0.00600
Eu1 0.00221 0.00065 -0.00248
Eu2 -0.00422 -0.00310 0.00105
Eu3 0.00037 0.00024 0.00071
Eu4 0.00556 0.02411 -0.00149

O36 moved by -0.00628 -0.01362 -0.00002; energy -168580.142356
O1 -0.00133 0.00073 0.00021
O2 -0.00036 0.00115 -0.00140
O3 -0.00057 0.00039 -0.00066
O4 -0.00060 -0.00020 0.00010
O5 0.00153 -0.00024 -0.00019
O6 -0.00083 -0.00122 0.00173
O7 -0.00056 -0.00075 0.00008
O8 -0.00764 0.00659 0.00434
O9 0.00009 0.00175 0.00022
O10 -0.00064 0.00148 -0.00038
O11 -0.00074 -0.00296 -0.00142
O12 0.00143 -0.00143 0.00089
O13 0.01917 0.00154 0.01167
O14 -0.00244 -0.01407 0.00004
O15 0.00097 -0.00358 0.00088
O16 0.00033 -0.00095 -0.00036
O17 0.00015 0.00087 -0.00002
O18 0.00553 -0.00025 -0.00212
O19 -0.00137 -0.00111 -0.00022
O20 0.00112 -0.00021 -0.00025
O21 0.00170 0.00076 0.00058
O22 -0.00167 0.00000 -0.00004
O23 -0.00029 -0.00102 -0.00029
O24 -0.00142 -0.00035 -0.00105
O25 0.00168 -0.00460 0.00387
O26 -0.00088 -0.00066 -0.00091
O27 0.00376 0.00246 0.00182
O28 -0.00271 0.00016 0.00043
O29 -0.00383 -0.00897 -0.00123
O30 0.00110 0.00023 -0.00116
O31 -0.00041 0.00122 -0.00036
O32 0.00092 -0.00170 -0.00101
O33 0.00063 0.00001 -0.00005
O34 -0.00384 -0.00032 0.00208
O35 -0.02414 -0.00331 -0.03226
O36 0.08336 0.08757 0.06212
Se1 0.00200 0.00024 0.00138
Se2 0.00090 -0.00202 -0.00148
Se3 0.00017 -0.00155 0.00193
Se4 -0.00059 0.00197 -0.00163
Se5 -0.05929 -0.04020 -0.03666
Se6 0.00029 0.00237 0.00136
Se7 0.00278 0.01200 -0.00744
Se8 -0.00161 -0.00655 0.00013
Se9 0.00114 0.00515 -0.00228
Se10 0.00465 -0.00075 -0.00102
Se11 -0.00220 0.00168 -0.00010
Se12 -0.00118 -0.00193 0.00074
Sr1 -0.00096 -0.00106 0.00061
Sr2 -0.00136 0.00139 -0.00059
Sr3 -0.00008 0.00055 -0.00017
Sr4 0.00118 0.00293 0.00182
Cd1 0.00091 0.00044 -0.00138
Cd2 0.00033 0.00121 0.00013
Cd3 0.00201 -0.00073 -0.00053
Cd4 -0.00754 -0.00646 -0.00456
Eu1 -0.00254 0.00006 0.00369
Eu2 0.00346 0.00249 0.00107
Eu3 0.00029 -0.00160 -0.00060
Eu4 -0.00999 -0.02865 -0.00008

O36 moved by 0.00226 0.00081 0.01481; energy -168580.140637
O1 -0.00205 -0.00047 0.00215
O2 0.00400 0.00083 0.00151
O3 0.00073 -0.00036 0.00164
O4 0.00006 0.00086 0.01023
O5 0.00380 -0.00045 0.00228
O6 -0.00205 -0.00302 0.00284
O7 0.00026 0.00038 -0.00103
O8 0.00675 -0.00321 -0.00896
O9 -0.00669 0.00472 -0.00413
O10 -0.00005 0.00066 0.00401
O11 0.00123 -0.00003 -0.00017
O12 0.00174 -0.00051 0.00235
O13 -0.00725 -0.01933 0.03189
O14 0.00307 0.01253 -0.00724
O15 -0.00304 -0.00046 -0.00416
O16 -0.00002 0.00035 -0.00022
O17 0.00143 0.00008 0.00228
O18 0.00074 -0.00102 -0.00369
O19 -0.00007 0.00140 -0.00099
O20 -0.00280 0.00668 0.00217
O21 -0.00426 0.00257 -0.00228
O22 -0.00061 -0.00097 -0.00138
O23 -0.00023 -0.00043 0.00197
O24 0.00032 -0.00107 0.00070
O25 0.00038 -0.00027 0.00063
O26 -0.00044 -0.00185 0.00642
O27 0.00766 -0.01215 0.01161
O28 0.00120 -0.00044 -0.00542
O29 0.00094 0.00078 -0.00393
O30 -0.00699 -0.00192 0.00429
O31 -0.00053 -0.00074 0.00359
O32 0.00141 0.00246 0.00365
O33 0.00266 0.00007 0.00361
O34 -0.00323 -0.00080 0.00087
O35 0.01767 0.03307 0.02484
O36 -0.21809 0.01528 -0.31166
Se1 0.00189 0.00041 -0.00185
Se2 0.00026 0.00136 -0.01157
Se3 -0.00232 -0.00021 -0.00408
Se4 -0.00090 -0.00024 -0.00613
Se5 0.18661 -0.03611 0.23792
Se6 -0.00024 0.00007 0.00197
Se7 -0.00106 -0.00248 0.01378
Se8 0.00428 0.00104 0.01064
Se9 -0.00145 0.00018 -0.00341
Se10 0.00312 -0.00252 0.00288
Se11 -0.00871 0.00604 -0.00522
Se12 0.01127 -0.00538 -0.00272
Sr1 -0.00053 -0.00102 -0.00341
Sr2 0.00090 -0.00069 0.00236
Sr3 -0.00170 0.00790 -0.00240
Sr4 -0.00040 -0.00033 -0.00238
Cd1 0.00843 0.00137 -0.00131
Cd2 0.00116 0.00106 -0.00352
Cd3 -0.00244 -0.00017 0.00484
Cd4 0.00312 0.00146 0.00506
Eu1 0.00484 -0.00435 -0.00886
Eu2 -0.00778 -0.00487 0.00271
Eu3 0.00130 0.00062 -0.00537
Eu4 0.00268 0.00367 0.00984

O36 moved by -0.00226 -0.00081 -0.01481; energy -168580.140534
O1 -0.00040 0.00163 -0.00199
O2 -0.00328 0.00050 -0.00321
O3 -0.00134 0.00079 -0.00247
O4 -0.00049 -0.00157 -0.00738
O5 -0.00129 -0.00251 -0.00212
O6 0.00178 0.00192 -0.00143
O7 0.00056 0.00063 0.00099
O8 -0.00804 0.00614 0.01010
O9 0.00521 -0.00298 0.00321
O10 0.00000 0.00108 -0.00434
O11 -0.00045 -0.00213 -0.00067
O12 0.00113 -0.00056 -0.00163
O13 0.00919 0.02078 -0.03617
O14 -0.00090 -0.01414 0.00634
O15 0.00212 -0.00164 0.00376
O16 0.00024 -0.00110 -0.00017
O17 -0.00202 0.00088 -0.00208
O18 -0.00099 0.00063 0.00323
O19 -0.00120 -0.00037 0.00095
O20 0.00314 -0.00454 -0.00166
O21 0.00385 -0.00088 0.00373
O22 -0.00302 0.00151 0.00153
O23 -0.00080 -0.00070 -0.00208
O24 -0.00264 0.00102 -0.00272
O25 0.00041 0.00106 0.00029
O26 -0.00164 0.00093 -0.00792
O27 -0.00602 0.01223 -0.01147
O28 -0.00166 -0.00090 0.00607
O29 0.00120 -0.00200 0.00403
O30 0.00486 0.00095 -0.00388
O31 -0.00105 0.00026 -0.00375
O32 0.00075 -0.00211 -0.00323
O33 -0.00059 0.00092 -0.00329
O34 0.00229 0.00056 -0.00069
O35 -0.02059 -0.03619 -0.02779
O36 0.23573 -0.01855 0.33193
Se1 0.00238 -0.00062 0.00439
Se2 0.00112 -0.00168 0.00830
Se3 0.00229 -0.00133 0.00567
Se4 -0.00148 0.00059 0.00321
Se5 -0.20802 0.04168 -0.25488
Se6 0.00049 0.00075 0.00000
Se7 -0.00040 0.00474 -0.01342
Se8 -0.00151 -0.00270 -0.00854
Se9 -0.00163 0.00125 0.00116
Se10 -0.00076 -0.00008 -0.00371
Se11 0.00731 -0.00092 0.00544
Se12 -0.00775 0.00192 0.00099
Sr1 -0.00064 -0.00193 0.00401
Sr2 0.00056 0.00023 -0.00383
Sr3 0.00384 -0.00827 0.00252
Sr4 0.00178 0.00177 0.00346
Cd1 -0.00966 -0.00052 0.00270
Cd2 -0.00028 0.00179 0.00365
Cd3 0.00409 -0.00077 -0.00492
Cd4 -0.00038 0.00072 -0.00335
Eu1 -0.00524 0.00513 0.01012
Eu2 0.00709 0.00432 -0.00067
Eu3 -0.00063 -0.00195 0.00553
Eu4 -0.00666 -0.00562 -0.01180

Se1 moved by 0.01500 -0.00004 0.00001; energy -168580.139228
O1 0.19464 0.08022 -0.13762
O2 0.00012 -0.00216 -0.00242
O3 0.00059 -0.00375 -0.00277
O4 -0.00021 0.00005 0.00060
O5 0.00617 0.00409 -0.00013
O6 -0.00198 0.00147 0.00027
O7 -0.00142 -0.00381 0.00122
O8 0.00250 0.00009 0.00083
O9 0.00510 0.00254 0.00831
O10 0.00045 0.00373 -0.00140
O11 0.00042 -0.00111 -0.00030
O12 0.00123 -0.00106 0.00071
O13 0.00016 0.00195 -0.00165
O14 0.00082 -0.00058 -0.00219
O15 -0.00295 0.00145 -0.00245
O16 -0.00459 -0.00535 0.01080
O17 -0.00119 -0.00503 0.00082
O18 0.00201 -0.00060 -0.00015
O19 0.00070 0.00252 -0.00022
O20 0.00004 -0.00167 -0.00152
O21 -0.00013 0.00018 0.00111
O22 0.00239 -0.00164 0.00095
O23 0.07083 -0.04036 -0.01614
O24 0.24170 -0.04838 0.17432
O25 -0.00018 -0.00029 0.00079
O26 -0.00563 0.00043 -0.01069
O27 -0.00225 0.00281 -0.00228
O28 -0.00090 -0.00058 0.00138
O29 -0.00050 -0.00004 -0.00056
O30 -0.00471 -0.00283 0.00294
O31 -0.00323 0.00061 -0.00101
O32 -0.00486 -0.00002 -0.00007
O33 -0.00433 0.00432 0.00102
O34 -0.00122 0.00040 0.00110
O35 -0.00334 -0.00067 0.00041
O36 -0.00072 0.00095 -0.00068
Se1 -0.53606 0.00798 -0.02516
Se2 0.00176 -0.00068 -0.00105
Se3 0.00294 0.00830 0.00252
Se4 0.00541 -0.00146 0.00044
Se5 -0.00109 -0.00012 0.00175
Se6 -0.00086 0.00695 -0.00998
Se7 0.00155 -0.00001 0.00159
Se8 -0.00923 0.00387 -0.00165
Se9 -0.00089 0.00132 -0.00202
Se10 0.00100 -0.00377 -0.00355
Se11 -0.00009 -0.00528 0.01540
Se12 0.00254 0.00153 -0.00180
Sr1 0.00766 0.01305 0.00347
Sr2 -0.00078 -0.00027 0.00064
Sr3 -0.00383 -0.01362 0.00111
Sr4 -0.00186 -0.00482 -0.00002
Cd1 -0.00094 -0.00173 0.00146
Cd2 -0.00919 0.00734 -0.00084
Cd3 -0.00006 0.00156 0.00010
Cd4 0.00093 -0.00036 0.00183
Eu1 0.02995 -0.01147 -0.01002
Eu2 0.01187 0.00113 0.01085
Eu3 0.01403 0.00368 -0.00746
Eu4 -0.00034 -0.00101 -0.00092

Se1 moved by -0.01500 0.00004 -0.00001; energy -168580.139230
O1 -0.19269 -0.07343 0.12991
O2 0.00063 0.00346 0.00071
O3 -0.00116 0.00423 0.00194
O4 -0.00023 -0.00081 0.00225
O5 -0.00376 -0.00711 0.00027
O6 0.00171 -0.00251 0.00109
O7 0.00225 0.00486 -0.00129
O8 -0.00376 0.00289 0.00041
O9 -0.00668 -0.00075 -0.00922
O10 -0.00055 -0.00200 0.00109
O11 0.00036 -0.00104 -0.00054
O12 0.00164 0.00000 0.00004
O13 0.00222 -0.00104 -0.00164
O14 0.00139 -0.00115 0.00135
O15 0.00206 -0.00355 0.00205
O16 0.00477 0.00467 -0.01139
O17 0.00060 0.00593 -0.00061
O18 -0.00220 0.00016 -0.00030
O19 -0.00198 -0.00150 0.00016
O20 0.00031 0.00368 0.00198
O21 -0.00030 0.00153 0.00041
O22 -0.00609 0.00221 -0.00083
O23 -0.07193 0.04011 0.01649
O24 -0.23429 0.04528 -0.16253
O25 0.00099 0.00103 0.00018
O26 0.00346 -0.00137 0.00933
O27 0.00388 -0.00254 0.00228
O28 0.00041 -0.00078 -0.00077
O29 0.00263 -0.00117 0.00064
O30 0.00267 0.00187 -0.00254
O31 0.00164 -0.00116 0.00086
O32 0.00694 0.00042 0.00049
O33 0.00635 -0.00322 -0.00063
O34 0.00033 -0.00064 -0.00088
O35 0.00125 -0.00176 -0.00267
O36 0.00006 0.00029 -0.00026
Se1 0.52701 -0.01202 0.02114
Se2 -0.00037 0.00040 -0.00229
Se3 -0.00307 -0.00980 -0.00092
Se4 -0.00773 0.00168 -0.00332
Se5 -0.00195 0.00152 0.00178
Se6 0.00115 -0.00621 0.01218
Se7 -0.00304 0.00222 -0.00122
Se8 0.01193 -0.00559 0.00369
Se9 -0.00217 0.00013 -0.00028
Se10 0.00133 0.00120 0.00275
Se11 -0.00118 0.01052 -0.01544
Se12 0.00088 -0.00492 -0.00008
Sr1 -0.00865 -0.01611 -0.00291
Sr2 0.00226 -0.00021 -0.00211
Sr3 0.00574 0.01337 -0.00109
Sr4 0.00306 0.00629 0.00113
Cd1 -0.00023 0.00247 -0.00005
Cd2 0.01014 -0.00463 0.00107
Cd3 0.00174 -0.00255 -0.00014
Cd4 0.00063 0.00216 -0.00095
Eu1 -0.03080 0.01257 0.01156
Eu2 -0.01261 -0.00165 -0.00858
Eu3 -0.01325 -0.00487 0.00742
Eu4 -0.00373 -0.00104 -0.00110

Se1 moved by 0.00628 0.01362 0.00002; energy -168580.139180
O1 0.16278 0.14229 -0.15051
O2 -0.00051 -0.00187 -0.00291
O3 -0.00474 -0.00834 -0.00350
O4 0.00074 -0.00289 0.00263
O5 0.00941 0.00401 0.00405
O6 0.00107 -0.00039 0.00107
O7 -0.00155 -0.00423 0.00021
O8 0.00004 0.00039 0.00007
O9 0.00097 0.00246 0.00019
O10 0.00609 -0.00242 -0.00118
O11 0.00066 -0.00268 -0.00052
O12 -0.00012 -0.00344 -0.00055
O13 0.00174 -0.00175 -0.00071
O14 0.00119 -0.00231 -0.00249
O15 -0.00018 0.00102 0.00038
O16 -0.00536 0.00168 0.00916
O17 -0.00577 -0.01459 0.00076
O18 0.00137 0.00145 -0.00129
O19 0.00086 0.00665 -0.00072
O20 -0.00088 -0.00909 -0.00584
O21 -0.00094 -0.00094 0.00056
O22 -0.00108 -0.00175 0.00254
O23 -0.01215 0.25031 0.08657
O24 0.05790 0.04292 0.03448
O25 0.00025 0.00033 0.00096
O26 -0.00383 0.00593 -0.00649
O27 -0.00077 0.00244 0.00001
O28 -0.00138 0.00039 0.00429
O29 0.00079 0.00043 0.00030
O30 -0.00783 -0.00635 0.00569
O31 -0.00251 -0.00266 -0.00093
O32 -0.00145 0.00354 0.00031
O33 0.00434 0.00482 0.00000
O34 -0.00198 0.00273 0.00439
O35 -0.00151 -0.00141 -0.00087
O36 -0.00012 0.00024 -0.00011
Se1 -0.21753 -0.49163 0.03903
Se2 -0.00274 0.00475 -0.00365
Se3 0.01174 0.01348 0.00600
Se4 -0.00034 -0.00252 -0.00286
Se5 -0.00066 0.00204 0.00055
Se6 0.00189 0.00689 -0.00771
Se7 -0.00083 0.00062 0.00043
Se8 -0.00031 -0.00143 0.00669
Se9 -0.00198 0.00212 -0.00109
Se10 0.00021 -0.00721 -0.01040
Se11 -0.00310 -0.00853 0.00964
Se12 0.00468 0.00793 -0.00278
Sr1 0.02377 0.01979 0.00555
Sr2 0.00044 -0.00164 -0.00013
Sr3 -0.01284 0.01807 -0.02349
Sr4 -0.01026 0.00027 0.01691
Cd1 -0.00231 0.00446 0.00283
Cd2 -0.00950 0.02939 -0.01249
Cd3 0.00086 0.00296 -0.00053
Cd4 -0.00028 0.00253 0.00018
Eu1 0.00103 -0.00528 -0.00070
Eu2 0.00468 -0.00175 0.00496
Eu3 0.01905 0.00000 -0.00492
Eu4 -0.00123 -0.00223 -0.00202

Se1 moved by -0.00628 -0.01362 -0.00002; energy -168580.139108
O1 -0.15616 -0.13417 0.13748
O2 0.00126 0.00322 0.00109
O3 0.00414 0.00874 0.00264
O4 -0.00119 0.00216 0.00023
O5 -0.00695 -0.00698 -0.00390
O6 -0.00132 -0.00075 0.00032
O7 0.00238 0.00524 -0.00026
O8 -0.00131 0.00262 0.00119
O9 -0.00252 -0.00065 -0.00104
O10 -0.00620 0.00420 0.00086
O11 0.00013 0.00054 -0.00031
O12 0.00303 0.00235 0.00133
O13 0.00063 0.00268 -0.00260
O14 0.00101 0.00059 0.00170
O15 -0.00072 -0.00317 -0.00076
O16 0.00555 -0.00256 -0.00964
O17 0.00521 0.01563 -0.00061
O18 -0.00158 -0.00189 0.00084
O19 -0.00216 -0.00568 0.00069
O20 0.00125 0.01120 0.00640
O21 0.00053 0.00265 0.00100
O22 -0.00259 0.00229 -0.00243
O23 0.01317 -0.27250 -0.09692
O24 -0.06112 -0.04365 -0.03766
O25 0.00056 0.00039 0.00001
O26 0.00175 -0.00687 0.00502
O27 0.00240 -0.00214 -0.00005
O28 0.00088 -0.00174 -0.00365
O29 0.00134 -0.00166 -0.00020
O30 0.00577 0.00541 -0.00526
O31 0.00093 0.00218 0.00079
O32 0.00368 -0.00316 0.00010
O33 -0.00225 -0.00384 0.00032
O34 0.00107 -0.00297 -0.00420
O35 -0.00057 -0.00098 -0.00140
O36 -0.00056 0.00101 -0.00082
Se1 0.21164 0.50654 -0.01187
Se2 0.00415 -0.00507 0.00031
Se3 -0.01176 -0.01503 -0.00428
Se4 -0.00211 0.00288 -0.00004
Se5 -0.00238 -0.00068 0.00299
Se6 -0.00166 -0.00614 0.00984
Se7 -0.00066 0.00162 -0.00010
Se8 0.00302 -0.00028 -0.00463
Se9 -0.00110 -0.00065 -0.00123
Se10 0.00216 0.00467 0.00961
Se11 0.00175 0.01368 -0.00950
Se12 -0.00127 -0.01140 0.00084
Sr1 -0.02520 -0.02301 -0.00511
Sr2 0.00104 0.00120 -0.00138
Sr3 0.01524 -0.01845 0.02395
Sr4 0.01169 0.00120 -0.01594
Cd1 0.00108 -0.00366 -0.00136
Cd2 0.01031 -0.02637 0.01242
Cd3 0.00079 -0.00396 0.00050
Cd4 0.00185 -0.00075 0.00069
Eu1 -0.00129 0.00606 0.00197
Eu2 -0.00556 0.00109 -0.00294
Eu3 -0.01839 -0.00138 0.00500
Eu4 -0.00284 0.00018 0.00000

Se1 moved by 0.00226 0.00081 0.01481; energy -168580.138949
O1 -0.10211 -0.06838 0.16219
O2 -0.00239 -0.00433 0.00469
O3 0.00194 0.00086 0.00630
O4 0.00011 -0.00095 0.00260
O5 -0.00476 -0.00164 -0.00525
O6 -0.00509 0.00172 0.00411
O7 0.00072 0.00136 0.00006
O8 0.00154 -0.00521 -0.00603
O9 0.00311 -0.00296 -0.00175
O10 -0.00121 0.00143 0.00360
O11 0.00007 -0.00196 -0.00312
O12 -0.00075 0.00077 -0.00169
O13 0.00169 0.00178 -0.00231
O14 0.00167 -0.00056 -0.00706
O15 -0.00474 0.00347 -0.00554
O16 0.00214 0.00077 0.00404
O17 0.00032 -0.00188 0.00446
O18 0.00414 0.00125 -0.00539
O19 -0.00051 0.00136 -0.00649
O20 -0.00013 -0.00073 -0.00277
O21 -0.00251 0.00172 -0.00376
O22 0.00060 0.00249 -0.00273
O23 -0.01118 0.11522 0.10908
O24 0.21219 -0.04588 0.25119
O25 0.00076 0.00082 -0.00177
O26 -0.00156 0.00253 0.00348
O27 -0.00197 0.00099 -0.00309
O28 0.00057 -0.00145 -0.00946
O29 -0.00034 0.00089 -0.00286
O30 0.00367 0.00270 -0.00338
O31 -0.00013 -0.00044 0.00196
O32 -0.00451 0.00263 0.00548
O33 0.00713 -0.00099 0.00743
O34 0.00104 0.00052 -0.00449
O35 -0.00230 -0.00323 -0.00222
O36 -0.00073 0.00069 -0.00355
Se1 -0.11319 0.01222 -0.56436
Se2 0.00020 0.00079 -0.00364
Se3 0.00047 0.00568 -0.00997
Se4 0.00133 -0.00239 -0.01220
Se5 -0.00238 0.00140 0.00539
Se6 -0.00388 -0.00181 0.00362
Se7 0.00240 -0.00184 0.00594
Se8 -0.00385 0.00731 0.02008
Se9 -0.00076 0.00024 0.00227
Se10 -0.00133 -0.00520 0.01405
Se11 0.00866 0.00381 0.00685
Se12 0.00189 -0.00215 0.00524
Sr1 0.01046 0.00653 -0.00272
Sr2 0.00125 -0.00136 0.00703
Sr3 0.00070 -0.03116 -0.00397
Sr4 -0.00881 0.01317 0.01460
Cd1 -0.00051 0.00306 -0.00331
Cd2 0.00691 -0.01978 0.00444
Cd3 0.00287 -0.00064 0.00392
Cd4 0.00093 -0.00052 0.00641
Eu1 -0.00693 0.00243 -0.00627
Eu2 0.02045 0.00573 0.01933
Eu3 -0.01004 -0.00034 -0.00298
Eu4 -0.00336 -0.00057 0.00431

Se1 moved by -0.00226 -0.00081 -0.01481; energy -168580.138988
O1 0.10646 0.07561 -0.16707
O2 0.00309 0.00561 -0.00633
O3 -0.00256 -0.00041 -0.00709
O4 -0.00055 0.00021 0.00023
O5 0.00727 -0.00132 0.00537
O6 0.00479 -0.00283 -0.00267
O7 0.00009 -0.00037 -0.00010
O8 -0.00278 0.00812 0.00722
O9 -0.00460 0.00478 0.00086
O10 0.00115 0.00030 -0.00389
O11 0.00070 -0.00021 0.00226
O12 0.00360 -0.00185 0.00240
O13 0.00070 -0.00087 -0.00097
O14 0.00053 -0.00115 0.00623
O15 0.00378 -0.00554 0.00512
O16 -0.00196 -0.00152 -0.00440
O17 -0.00089 0.00283 -0.00423
O18 -0.00427 -0.00166 0.00488
O19 -0.00079 -0.00037 0.00650
O20 0.00052 0.00282 0.00324
O21 0.00207 0.00000 0.00526
O22 -0.00422 -0.00193 0.00285
O23 0.01093 -0.12173 -0.10970
O24 -0.19541 0.04126 -0.23402
O25 0.00006 -0.00008 0.00272
O26 -0.00077 -0.00349 -0.00514
O27 0.00361 -0.00067 0.00298
O28 -0.00110 0.00008 0.01013
O29 0.00244 -0.00211 0.00295
O30 -0.00568 -0.00361 0.00371
O31 -0.00143 -0.00005 -0.00210
O32 0.00668 -0.00224 -0.00501
O33 -0.00502 0.00197 -0.00709
O34 -0.00202 -0.00075 0.00470
O35 0.00022 0.00081 -0.00004
O36 0.00007 0.00055 0.00260
Se1 0.09086 -0.00830 0.55318
Se2 0.00117 -0.00111 0.00032
Se3 -0.00053 -0.00726 0.01144
Se4 -0.00373 0.00273 0.00921
Se5 -0.00066 -0.00001 -0.00186
Se6 0.00409 0.00263 -0.00163
Se7 -0.00385 0.00406 -0.00558
Se8 0.00654 -0.00893 -0.01773
Se9 -0.00229 0.00123 -0.00452
Se10 0.00377 0.00268 -0.01494
Se11 -0.01015 0.00126 -0.00658
Se12 0.00152 -0.00130 -0.00708
Sr1 -0.01153 -0.00947 0.00337
Sr2 0.00020 0.00084 -0.00848
Sr3 0.00141 0.03064 0.00396
Sr4 0.01024 -0.01187 -0.01352
Cd1 -0.00067 -0.00218 0.00470
Cd2 -0.00595 0.02266 -0.00426
Cd3 -0.00119 -0.00030 -0.00397
Cd4 0.00061 0.00230 -0.00548
Eu1 0.00660 -0.00170 0.00744
Eu2 -0.02109 -0.00631 -0.01719
Eu3 0.01062 -0.00098 0.00317
Eu4 -0.00071 -0.00148 -0.00630

Se2 moved by 0.01500 -0.00004 0.00001; energy -168580.139555
O1 -0.00460 0.00299 -0.00048
O2 -0.00195 0.00049 0.00250
O3 -0.01871 0.00422 -0.00241
O4 0.05172 -0.00328 -0.03442
O5 0.00657 0.00697 0.00657
O6 0.00400 -0.00702 0.00384
O7 -0.00138 -0.00099 -0.00065
O8 -0.00114 0.00059 -0.00048
O9 -0.00370 0.00660 -0.00658
O10 0.26393 -0.11907 0.02629
O11 0.00183 0.00004 0.00091
O12 -0.00075 -0.00716 0.00766
O13 0.00933 0.00090 -0.00282
O14 0.00153 -0.00051 -0.00129
O15 0.00011 -0.00111 -0.00025
O16 -0.00096 -0.00036 0.00049
O17 -0.00935 -0.00112 0.00317
O18 0.00070 0.00131 -0.00201
O19 -0.00129 0.00071 -0.00028
O20 -0.00132 0.00219 -0.00206
O21 -0.00222 0.00148 -0.00129
O22 -0.00316 0.00109 0.00047
O23 -0.00137 0.00347 0.00099
O24 -0.00184 0.00069 -0.00095
O25 0.00042 -0.00099 0.00230
O26 0.00201 -0.00207 -0.00313
O27 0.00557 -0.00319 -0.00302
O28 -0.00066 -0.00058 0.00017
O29 0.00131 -0.00096 -0.00010
O30 -0.00602 0.00002 -0.00190
O31 0.13476 0.14358 0.00131
O32 0.00176 -0.00711 0.00106
O33 0.00280 -0.00294 0.00139
O34 -0.00218 -0.00019 -0.00167
O35 -0.00048 -0.00084 0.00091
O36 -0.00037 0.00041 -0.00092
Se1 0.00319 -0.00440 0.00086
Se2 -0.49213 -0.02303 -0.01019
Se3 0.02344 0.00356 -0.00342
Se4 0.00138 0.01145 -0.00247
Se5 -0.00084 -0.00157 -0.00007
Se6 0.00215 0.00100 0.00007
Se7 -0.00158 0.00163 0.00176
Se8 0.00345 -0.00148 0.00515
Se9 -0.00554 0.00354 -0.01037
Se10 0.00350 -0.00210 -0.00020
Se11 -0.00938 -0.00067 0.00263
Se12 0.00524 -0.00256 0.00605
Sr1 0.00556 -0.00327 0.00139
Sr2 0.00160 -0.00160 -0.00007
Sr3 0.00007 -0.00895 -0.00805
Sr4 -0.00129 -0.00345 0.00393
Cd1 0.01313 0.00893 0.02700
Cd2 0.02966 -0.00734 -0.01553
Cd3 0.00278 -0.00065 -0.00065
Cd4 -0.00226 0.00217 0.00218
Eu1 -0.02022 -0.00683 -0.00044
Eu2 0.00034 0.00130 0.00013
Eu3 0.01561 0.01615 0.00746
Eu4 -0.00280 -0.00008 -0.00044

Se2 moved by -0.01500 0.00004 -0.00001; energy -168580.139627
O1 0.00214 -0.00179 0.00065
O2 0.00270 0.00086 -0.00431
O3 0.01806 -0.00376 0.00152
O4 -0.05244 0.00187 0.03883
O5 -0.00397 -0.00989 -0.00632
O6 -0.00422 0.00595 -0.00230
O7 0.00221 0.00197 0.00059
O8 -0.00011 0.00235 0.00168
O9 0.00220 -0.00482 0.00558
O10 -0.24231 0.10949 -0.02009
O11 -0.00097 -0.00217 -0.00175
O12 0.00366 0.00598 -0.00676
O13 -0.00694 0.00005 -0.00057
O14 0.00065 -0.00114 0.00034
O15 -0.00108 -0.00097 -0.00021
O16 0.00119 -0.00041 -0.00091
O17 0.00870 0.00211 -0.00294
O18 -0.00086 -0.00173 0.00152
O19 0.00000 0.00033 0.00024
O20 0.00166 -0.00013 0.00260
O21 0.00180 0.00024 0.00284
O22 -0.00047 -0.00057 -0.00036
O23 0.00032 -0.00462 -0.00107
O24 -0.00047 -0.00075 -0.00108
O25 0.00043 0.00171 -0.00132
O26 -0.00407 0.00112 0.00160
O27 -0.00392 0.00344 0.00296
O28 0.00014 -0.00076 0.00048
O29 0.00082 -0.00024 0.00018
O30 0.00391 -0.00097 0.00238
O31 -0.13951 -0.15353 -0.00045
O32 0.00040 0.00744 -0.00061
O33 -0.00066 0.00401 -0.00103
O34 0.00122 -0.00001 0.00187
O35 -0.00163 -0.00155 -0.00315
O36 -0.00033 0.00084 -0.00005
Se1 0.00107 0.00419 0.00170
Se2 0.47493 0.04415 -0.00269
Se3 -0.02361 -0.00533 0.00512
Se4 -0.00383 -0.01106 -0.00050
Se5 -0.00219 0.00291 0.00363
Se6 -0.00192 -0.00016 0.00194
Se7 0.00012 0.00056 -0.00133
Se8 -0.00076 -0.00019 -0.00295
Se9 0.00230 -0.00206 0.00796
Se10 -0.00110 -0.00051 -0.00068
Se11 0.00789 0.00579 -0.00240
Se12 -0.00176 -0.00087 -0.00804
Sr1 -0.00677 0.00039 -0.00083
Sr2 -0.00013 0.00113 -0.00140
Sr3 0.00212 0.00870 0.00828
Sr4 0.00277 0.00474 -0.00284
Cd1 -0.01420 -0.00803 -0.02526
Cd2 -0.02835 0.01002 0.01541
Cd3 -0.00113 -0.00031 0.00063
Cd4 0.00373 -0.00025 -0.00104
Eu1 0.01969 0.00765 0.00161
Eu2 -0.00106 -0.00189 0.00197
Eu3 -0.01485 -0.01755 -0.00729
Eu4 -0.00126 -0.00197 -0.00156

Se2 moved by 0.00628 0.01362 0.00002; energy -168580.138898
O1 -0.00426 -0.00010 0.00051
O2 -0.00055 0.00207 0.00301
O3 -0.00574 0.00409 -0.00080
O4 0.01929 0.05962 -0.02528
O5 0.00430 0.00457 -0.00214
O6 -0.00367 -0.00446 0.00193
O7 -0.00093 -0.00022 0.00044
O8 -0.00092 0.00258 0.00162
O9 0.00103 0.00247 0.00025
O10 0.00661 0.06123 0.00109
O11 -0.00254 -0.00095 0.00191
O12 -0.00231 -0.00164 0.00201
O13 0.00493 0.00660 -0.00491
O14 0.00186 -0.00319 0.00465
O15 0.00038 -0.00207 0.00022
O16 -0.00014 -0.00368 0.00160
O17 0.00003 0.00884 0.00169
O18 0.00011 -0.00031 -0.00022
O19 -0.00033 -0.00157 0.00039
O20 0.00235 0.00319 0.00097
O21 -0.00023 0.00153 0.00047
O22 -0.00088 0.00020 0.00058
O23 0.00194 -0.00466 -0.00144
O24 -0.00117 -0.00163 -0.00121
O25 -0.00222 -0.00200 0.00236
O26 0.00150 -0.00556 -0.00470
O27 0.00379 -0.00108 -0.00620
O28 -0.00059 -0.00068 0.00082
O29 0.00004 -0.00283 0.00065
O30 -0.00299 0.00195 -0.00469
O31 0.18078 0.35139 0.00593
O32 -0.00052 -0.01142 -0.00100
O33 -0.00311 -0.00852 -0.00107
O34 -0.00247 -0.00182 -0.00163
O35 -0.00151 0.00116 0.00437
O36 0.00135 0.00158 0.00042
Se1 0.00211 0.00326 0.00175
Se2 -0.22159 -0.52430 0.03600
Se3 0.01319 -0.00713 -0.00589
Se4 0.00855 0.01561 0.00216
Se5 -0.00441 -0.00434 -0.00240
Se6 0.00087 0.00212 -0.00203
Se7 0.00013 0.00287 -0.00270
Se8 0.00110 -0.00114 -0.00030
Se9 0.00336 0.00509 -0.00744
Se10 0.00265 -0.00064 -0.00027
Se11 -0.00688 0.00476 0.00678
Se12 -0.00045 -0.00720 0.00443
Sr1 0.00044 -0.00164 0.00219
Sr2 0.00045 0.00044 -0.00101
Sr3 -0.00748 0.00565 0.01038
Sr4 -0.00483 0.01569 -0.00947
Cd1 0.00674 -0.00214 0.00733
Cd2 0.00800 -0.00308 -0.00214
Cd3 0.00197 -0.00177 -0.00239
Cd4 0.00149 -0.00873 -0.00667
Eu1 -0.01901 0.02632 -0.02003
Eu2 0.00083 0.00306 -0.00061
Eu3 0.02113 0.02177 0.01089
Eu4 -0.00162 0.00081 -0.00114

Se2 moved by -0.00628 -0.01362 -0.00002; energy -168580.138679
O1 0.00187 0.00120 -0.00033
O2 0.00130 -0.00078 -0.00473
O3 0.00523 -0.00364 -0.00002
O4 -0.02029 -0.06143 0.02835
O5 -0.00190 -0.00771 0.00229
O6 0.00341 0.00346 -0.00048
O7 0.00175 0.00124 -0.00050
O8 -0.00032 0.00035 -0.00042
O9 -0.00253 -0.00078 -0.00119
O10 -0.00799 -0.05932 -0.00171
O11 0.00339 -0.00116 -0.00278
O12 0.00521 0.00062 -0.00124
O13 -0.00259 -0.00567 0.00169
O14 0.00033 0.00156 -0.00561
O15 -0.00134 0.00001 -0.00068
O16 0.00036 0.00299 -0.00207
O17 -0.00063 -0.00789 -0.00148
O18 -0.00029 -0.00013 -0.00023
O19 -0.00095 0.00259 -0.00041
O20 -0.00201 -0.00111 -0.00048
O21 -0.00020 0.00018 0.00106
O22 -0.00276 0.00035 -0.00047
O23 -0.00296 0.00350 0.00134
O24 -0.00113 0.00156 -0.00082
O25 0.00306 0.00277 -0.00142
O26 -0.00369 0.00474 0.00330
O27 -0.00223 0.00140 0.00627
O28 0.00007 -0.00070 -0.00014
O29 0.00209 0.00166 -0.00057
O30 0.00094 -0.00297 0.00516
O31 -0.20462 -0.38687 -0.00361
O32 0.00270 0.01183 0.00139
O33 0.00517 0.00955 0.00140
O34 0.00156 0.00160 0.00189
O35 -0.00058 -0.00362 -0.00669
O36 -0.00203 -0.00036 -0.00137
Se1 0.00217 -0.00341 0.00078
Se2 0.24741 0.56026 -0.04235
Se3 -0.01334 0.00563 0.00751
Se4 -0.01081 -0.01525 -0.00506
Se5 0.00140 0.00583 0.00594
Se6 -0.00063 -0.00133 0.00410
Se7 -0.00161 -0.00070 0.00314
Se8 0.00158 -0.00051 0.00246
Se9 -0.00649 -0.00374 0.00514
Se10 -0.00030 -0.00191 -0.00064
Se11 0.00565 0.00037 -0.00675
Se12 0.00397 0.00381 -0.00635
Sr1 -0.00160 -0.00138 -0.00161
Sr2 0.00100 -0.00092 -0.00046
Sr3 0.00948 -0.00601 -0.01012
Sr4 0.00612 -0.01431 0.01038
Cd1 -0.00798 0.00280 -0.00601
Cd2 -0.00735 0.00599 0.00242
Cd3 -0.00033 0.00081 0.00236
Cd4 0.00005 0.01069 0.00774
Eu1 0.01906 -0.02590 0.02175
Eu2 -0.00160 -0.00361 0.00275
Eu3 -0.02083 -0.02335 -0.01087
Eu4 -0.00245 -0.00287 -0.00088

Se2 moved by 0.00226 0.00081 0.01481; energy -168580.139106
O1 -0.00274 0.00217 0.00173
O2 0.00073 0.00188 -0.00348
O3 -0.00516 0.00076 -0.00059
O4 -0.02439 -0.00460 0.37401
O5 0.00719 -0.00642 0.00329
O6 -0.00438 -0.00794 0.00254
O7 -0.00057 -0.00049 -0.00220
O8 -0.00077 -0.00074 -0.00302
O9 -0.00435 0.00396 -0.00543
O10 0.06115 -0.02100 0.06746
O11 0.00386 -0.00166 -0.00358
O12 0.00634 -0.00392 0.00624
O13 0.00894 0.00187 -0.01385
O14 0.00140 0.00048 -0.01034
O15 -0.00246 -0.00058 -0.00409
O16 -0.00006 0.00088 -0.00133
O17 0.00443 0.00221 0.00113
O18 0.00067 0.00134 -0.00285
O19 -0.00113 0.00372 -0.00236
O20 -0.00590 0.00127 -0.00169
O21 -0.00459 0.00152 -0.00394
O22 -0.00223 0.00041 -0.00249
O23 -0.00082 0.00049 0.00412
O24 -0.00107 -0.00053 -0.00047
O25 0.00623 0.00226 -0.00272
O26 -0.00180 -0.00068 0.00523
O27 0.00098 -0.00477 -0.00020
O28 0.00063 -0.00037 -0.00322
O29 0.00156 0.00079 -0.00240
O30 -0.00520 -0.00261 0.00461
O31 0.02562 0.04138 0.05811
O32 0.00201 -0.00121 0.00215
O33 0.00534 0.00168 0.00823
O34 0.00031 0.00213 -0.00006
O35 -0.00027 0.00232 -0.00375
O36 -0.00469 0.00250 -0.00984
Se1 0.00286 -0.00284 -0.00071
Se2 -0.08048 0.00432 -0.53587
Se3 -0.00055 -0.00633 0.00084
Se4 0.00130 0.00752 -0.01289
Se5 -0.00656 -0.00862 0.01832
Se6 0.00088 0.00048 0.00374
Se7 -0.00018 -0.00093 0.00941
Se8 0.00294 -0.00143 0.00759
Se9 -0.01728 -0.00256 0.00231
Se10 0.00024 -0.00364 0.00194
Se11 -0.00102 0.00827 -0.00369
Se12 0.01434 0.00173 0.00295
Sr1 -0.00009 -0.00119 -0.00579
Sr2 0.00072 -0.00175 0.00335
Sr3 -0.00608 0.01338 0.01107
Sr4 0.00618 -0.02299 0.00300
Cd1 0.01466 0.00345 0.01678
Cd2 0.00498 0.00322 -0.01699
Cd3 0.00070 0.00086 0.00541
Cd4 -0.00150 0.01148 0.02700
Eu1 -0.00151 -0.02039 0.00468
Eu2 -0.00102 -0.00112 0.00348
Eu3 0.00347 0.00400 -0.00428
Eu4 -0.00183 -0.00340 0.00340

Se2 moved by -0.00226 -0.00081 -0.01481; energy -168580.138980
O1 0.00029 -0.00105 -0.00157
O2 0.00002 -0.00057 0.00187
O3 0.00462 -0.00029 -0.00020
O4 0.02728 0.01078 -0.40716
O5 -0.00479 0.00357 -0.00321
O6 0.00400 0.00677 -0.00106
O7 0.00136 0.00148 0.00217
O8 -0.00051 0.00372 0.00428
O9 0.00287 -0.00219 0.00452
O10 -0.05871 0.02176 -0.06821
O11 -0.00311 -0.00054 0.00271
O12 -0.00347 0.00290 -0.00557
O13 -0.00638 -0.00093 0.01058
O14 0.00079 -0.00224 0.00959
O15 0.00154 -0.00155 0.00369
O16 0.00028 -0.00164 0.00096
O17 -0.00498 -0.00119 -0.00084
O18 -0.00085 -0.00177 0.00239
O19 -0.00015 -0.00273 0.00233
O20 0.00633 0.00079 0.00217
O21 0.00421 0.00019 0.00546
O22 -0.00139 0.00012 0.00264
O23 -0.00022 -0.00160 -0.00422
O24 -0.00121 0.00045 -0.00151
O25 -0.00539 -0.00151 0.00365
O26 -0.00026 -0.00026 -0.00685
O27 0.00063 0.00517 0.00009
O28 -0.00113 -0.00098 0.00388
O29 0.00054 -0.00205 0.00250
O30 0.00318 0.00168 -0.00431
O31 -0.02618 -0.04052 -0.05844
O32 0.00012 0.00147 -0.00168
O33 -0.00325 -0.00069 -0.00790
O34 -0.00129 -0.00238 0.00022
O35 -0.00182 -0.00459 0.00156
O36 0.00403 -0.00121 0.00887
Se1 0.00138 0.00269 0.00321
Se2 0.07491 -0.01225 0.56905
Se3 0.00056 0.00480 0.00064
Se4 -0.00365 -0.00709 0.00984
Se5 0.00332 0.00975 -0.01459
Se6 -0.00063 0.00036 -0.00180
Se7 -0.00125 0.00321 -0.00913
Se8 -0.00026 -0.00024 -0.00548
Se9 0.01420 0.00405 -0.00449
Se10 0.00218 0.00107 -0.00280
Se11 -0.00038 -0.00327 0.00402
Se12 -0.01104 -0.00521 -0.00474
Sr1 -0.00106 -0.00180 0.00643
Sr2 0.00071 0.00129 -0.00484
Sr3 0.00800 -0.01348 -0.01088
Sr4 -0.00483 0.02459 -0.00184
Cd1 -0.01554 -0.00266 -0.01539
Cd2 -0.00421 -0.00033 0.01735
Cd3 0.00095 -0.00183 -0.00551
Cd4 0.00318 -0.00982 -0.02649
Eu1 0.00113 0.02121 -0.00372
Eu2 0.00025 0.00058 -0.00145
Eu3 -0.00272 -0.00527 0.00459
Eu4 -0.00223 0.00132 -0.00540

Se3 moved by 0.01500 -0.00004 0.00001; energy -168580.139609
O1 0.00264 -0.00613 0.00294
O2 0.05239 -0.00148 -0.03798
O3 0.24181 -0.11000 0.02060
O4 -0.00258 -0.00041 0.00479
O5 -0.00056 -0.00294 -0.00056
O6 -0.00344 0.00169 0.00005
O7 0.00559 0.00890 0.00644
O8 0.00072 0.00254 0.00188
O9 -0.00303 -0.00567 0.00654
O10 -0.01837 0.00484 -0.00206
O11 -0.00014 -0.00204 -0.00161
O12 -0.00179 0.00495 -0.00598
O13 -0.00398 0.00108 -0.00410
O14 0.00069 -0.00077 -0.00050
O15 -0.00209 -0.00109 -0.00173
O16 0.00345 -0.00182 -0.00255
O17 0.14264 0.15833 -0.00111
O18 -0.00010 -0.00154 0.00151
O19 -0.00037 0.00017 -0.00014
O20 0.00084 0.00156 0.00248
O21 -0.00018 0.00071 0.00031
O22 0.00304 -0.00308 -0.00300
O23 -0.00018 -0.00839 0.00060
O24 0.00018 -0.00335 -0.00010
O25 0.00122 0.00197 -0.00141
O26 -0.00183 -0.00027 -0.00008
O27 -0.00064 0.00097 0.00041
O28 0.00018 -0.00041 -0.00039
O29 0.00043 -0.00036 -0.00021
O30 0.00726 0.00004 -0.00121
O31 -0.00945 -0.00116 0.00281
O32 0.00018 0.00405 0.00122
O33 0.00011 0.00136 0.00004
O34 0.00024 -0.00017 0.00024
O35 -0.00246 0.00013 -0.00331
O36 -0.00233 0.00131 -0.00254
Se1 0.00519 0.01139 0.00069
Se2 0.02426 0.00371 -0.00606
Se3 -0.47804 -0.04789 0.00239
Se4 0.00024 -0.00423 -0.00173
Se5 0.00195 -0.00050 0.00916
Se6 -0.00861 -0.00294 0.00345
Se7 0.00146 0.00033 0.00034
Se8 -0.00250 0.00197 -0.00793
Se9 0.00059 0.00007 0.00318
Se10 0.00026 -0.00072 0.00103
Se11 0.00135 0.00305 -0.00071
Se12 0.00225 -0.00424 -0.00281
Sr1 -0.01997 -0.00865 -0.00037
Sr2 -0.00003 0.00067 -0.00021
Sr3 0.01565 0.01634 0.00753
Sr4 0.00153 0.00229 -0.00053
Cd1 0.02822 -0.00798 -0.01462
Cd2 0.01412 0.01004 0.02586
Cd3 -0.00214 0.00068 0.00152
Cd4 0.00275 0.00076 -0.00019
Eu1 0.00588 -0.00147 0.00181
Eu2 -0.00241 -0.00424 0.00407
Eu3 -0.00099 -0.00946 -0.00780
Eu4 -0.00114 -0.00246 -0.00035

Se3 moved by -0.01500 0.00004 -0.00001; energy -168580.139518
O1 -0.00516 0.00726 -0.00290
O2 -0.05139 0.00345 0.03470
O3 -0.26407 0.12180 -0.02798
O4 0.00212 -0.00035 -0.00187
O5 0.00303 0.00000 0.00072
O6 0.00317 -0.00284 0.00135
O7 -0.00490 -0.00794 -0.00659
O8 -0.00205 0.00038 -0.00066
O9 0.00151 0.00752 -0.00766
O10 0.01834 -0.00313 0.00179
O11 0.00091 -0.00010 0.00079
O12 0.00467 -0.00606 0.00676
O13 0.00639 -0.00016 0.00073
O14 0.00152 -0.00095 -0.00030
O15 0.00117 -0.00103 0.00134
O16 -0.00325 0.00111 0.00213
O17 -0.13979 -0.14760 0.00021
O18 -0.00011 0.00113 -0.00199
O19 -0.00092 0.00082 0.00013
O20 -0.00046 0.00051 -0.00197
O21 -0.00020 0.00100 0.00128
O22 -0.00670 0.00369 0.00314
O23 -0.00086 0.00729 -0.00073
O24 -0.00256 0.00323 -0.00195
O25 -0.00042 -0.00124 0.00238
O26 -0.00027 -0.00062 -0.00144
O27 0.00226 -0.00064 -0.00045
O28 -0.00068 -0.00101 0.00120
O29 0.00170 -0.00090 0.00032
O30 -0.00934 -0.00103 0.00171
O31 0.00797 0.00068 -0.00300
O32 0.00199 -0.00368 -0.00081
O33 0.00196 -0.00036 0.00030
O34 -0.00114 -0.00008 0.00002
O35 0.00040 -0.00252 0.00105
O36 0.00168 -0.00007 0.00160
Se1 -0.00084 -0.01164 0.00190
Se2 -0.02278 -0.00387 0.00263
Se3 0.49631 0.02451 0.00886
Se4 -0.00261 0.00458 -0.00121
Se5 -0.00506 0.00186 -0.00555
Se6 0.00895 0.00375 -0.00146
Se7 -0.00293 0.00194 -0.00001
Se8 0.00536 -0.00364 0.01021
Se9 -0.00365 0.00142 -0.00552
Se10 0.00213 -0.00182 -0.00200
Se11 -0.00273 0.00204 0.00091
Se12 0.00114 0.00083 0.00087
Sr1 0.01898 0.00564 0.00103
Sr2 0.00149 -0.00114 -0.00129
Sr3 -0.01363 -0.01659 -0.00740
Sr4 -0.00018 -0.00081 0.00157
Cd1 -0.02983 0.00897 0.01629
Cd2 -0.01335 -0.00725 -0.02603
Cd3 0.00389 -0.00178 -0.00182
Cd4 -0.00118 0.00101 0.00105
Eu1 -0.00620 0.00215 -0.00051
Eu2 0.00155 0.00388 -0.00204
Eu3 0.00156 0.00803 0.00786
Eu4 -0.00294 0.00041 -0.00168

Se3 moved by 0.00628 0.01362 0.00002; energy -168580.138643
O1 -0.00460 -0.00331 0.00120
O2 0.02060 0.06077 -0.02576
O3 0.00865 0.06140 0.00102
O4 -0.00129 0.00117 0.00557
O5 0.00009 -0.00188 0.00055
O6 -0.00323 -0.00147 0.00111
O7 0.00355 0.00668 -0.00218
O8 -0.00352 0.00151 0.00281
O9 -0.00453 -0.00015 0.00094
O10 -0.00575 0.00489 -0.00046
O11 0.00009 -0.00008 0.00048
O12 0.00313 0.00076 0.00104
O13 -0.00113 0.00305 -0.00701
O14 0.00073 -0.00100 0.00036
O15 -0.00241 -0.00305 -0.00164
O16 0.00312 -0.00593 -0.00444
O17 0.20712 0.39070 0.00001
O18 -0.00258 -0.00248 0.00145
O19 -0.00167 -0.00162 0.00059
O20 -0.00013 0.00337 0.00604
O21 0.00156 0.00184 0.00177
O22 0.00141 -0.00116 -0.00643
O23 -0.00223 -0.01271 -0.00122
O24 -0.00532 -0.00828 -0.00252
O25 0.00060 0.00022 0.00039
O26 -0.00107 -0.00318 0.00094
O27 0.00188 0.00023 0.00030
O28 0.00047 -0.00290 0.00514
O29 0.00160 -0.00297 0.00061
O30 0.00270 0.00573 -0.00265
O31 -0.00076 0.00838 0.00170
O32 0.00333 -0.00344 -0.00103
O33 0.00078 -0.00118 0.00003
O34 0.00020 -0.00102 0.00044
O35 0.00109 0.00110 -0.00049
O36 -0.00044 0.00136 -0.00095
Se1 0.01160 0.01519 0.00513
Se2 0.01461 -0.00686 -0.00878
Se3 -0.25080 -0.56326 0.04242
Se4 -0.00085 0.00328 -0.00121
Se5 -0.00367 -0.00505 0.00768
Se6 -0.00660 0.00264 0.00810
Se7 0.00062 0.00219 0.00013
Se8 0.00608 0.00345 -0.00483
Se9 -0.00164 0.00054 -0.00237
Se10 0.00213 0.00027 -0.00321
Se11 -0.00016 0.00389 -0.00256
Se12 -0.00114 -0.00692 -0.00543
Sr1 -0.01938 0.02401 -0.02011
Sr2 0.00122 0.00162 -0.00083
Sr3 0.02122 0.02189 0.01100
Sr4 0.00209 0.00419 -0.00142
Cd1 0.00699 -0.00376 -0.00145
Cd2 0.00755 -0.00096 0.00627
Cd3 0.00151 -0.01000 -0.00695
Cd4 0.00196 -0.00046 -0.00189
Eu1 0.00078 0.00006 0.00243
Eu2 -0.00587 0.01451 -0.00860
Eu3 -0.00794 0.00469 0.00991
Eu4 -0.00240 -0.00045 -0.00113

Se3 moved by -0.00628 -0.01362 -0.00002; energy -168580.138881
O1 0.00212 0.00437 -0.00108
O2 -0.01931 -0.05838 0.02371
O3 -0.00795 -0.06113 -0.00154
O4 0.00083 -0.00186 -0.00274
O5 0.00239 -0.00111 -0.00039
O6 0.00289 0.00042 0.00028
O7 -0.00265 -0.00550 0.00213
O8 0.00220 0.00139 -0.00156
O9 0.00302 0.00183 -0.00192
O10 0.00557 -0.00316 0.00013
O11 0.00068 -0.00206 -0.00131
O12 -0.00025 -0.00179 -0.00032
O13 0.00348 -0.00208 0.00365
O14 0.00146 -0.00070 -0.00118
O15 0.00144 0.00095 0.00119
O16 -0.00279 0.00508 0.00389
O17 -0.18511 -0.35488 -0.00264
O18 0.00238 0.00202 -0.00190
O19 0.00037 0.00258 -0.00060
O20 0.00050 -0.00123 -0.00543
O21 -0.00195 -0.00009 -0.00021
O22 -0.00498 0.00169 0.00643
O23 0.00117 0.01151 0.00115
O24 0.00301 0.00819 0.00049
O25 0.00022 0.00053 0.00055
O26 -0.00100 0.00223 -0.00242
O27 -0.00025 0.00007 -0.00034
O28 -0.00097 0.00146 -0.00432
O29 0.00051 0.00174 -0.00053
O30 -0.00473 -0.00670 0.00297
O31 -0.00078 -0.00883 -0.00187
O32 -0.00118 0.00382 0.00146
O33 0.00128 0.00219 0.00031
O34 -0.00112 0.00077 -0.00018
O35 -0.00316 -0.00350 -0.00172
O36 -0.00020 -0.00011 0.00002
Se1 -0.00743 -0.01539 -0.00260
Se2 -0.01312 0.00645 0.00543
Se3 0.22601 0.52551 -0.03733
Se4 -0.00154 -0.00299 -0.00170
Se5 0.00051 0.00636 -0.00413
Se6 0.00667 -0.00184 -0.00591
Se7 -0.00205 0.00002 0.00023
Se8 -0.00332 -0.00500 0.00699
Se9 -0.00141 0.00091 0.00009
Se10 0.00027 -0.00279 0.00222
Se11 -0.00123 0.00125 0.00272
Se12 0.00451 0.00336 0.00350
Sr1 0.01781 -0.02661 0.02022
Sr2 0.00023 -0.00208 -0.00064
Sr3 -0.01871 -0.02195 -0.01070
Sr4 -0.00068 -0.00274 0.00241
Cd1 -0.00794 0.00454 0.00273
Cd2 -0.00661 0.00398 -0.00604
Cd3 0.00017 0.00886 0.00672
Cd4 -0.00039 0.00222 0.00276
Eu1 -0.00115 0.00076 -0.00116
Eu2 0.00520 -0.01498 0.01080
Eu3 0.00870 -0.00600 -0.00987
Eu4 -0.00166 -0.00159 -0.00090

Se3 moved by 0.00226 0.00081 0.01481; energy -168580.138981
O1 -0.00521 -0.00665 0.00181
O2 -0.02706 -0.00613 0.40567
O3 0.05784 -0.02150 0.06814
O4 0.00013 0.00077 -0.00131
O5 0.00026 -0.00255 -0.00208
O6 -0.00174 0.00116 0.00260
O7 0.00644 -0.00415 0.00341
O8 0.00275 0.00097 -0.00242
O9 0.00414 -0.00260 0.00550
O10 -0.00515 0.00125 -0.00044
O11 0.00022 -0.00325 -0.00406
O12 -0.00234 0.00257 -0.00482
O13 -0.00297 -0.00150 0.00279
O14 0.00201 -0.00037 -0.00422
O15 0.00040 0.00161 -0.00067
O16 -0.00063 -0.00046 0.00590
O17 0.02486 0.03919 0.05898
O18 0.00566 0.00148 -0.00326
O19 -0.00018 0.00176 -0.00248
O20 0.00102 0.00435 -0.00249
O21 -0.00453 0.00261 -0.00863
O22 -0.00131 -0.00480 -0.00008
O23 0.00022 -0.00166 0.00173
O24 0.00303 0.00091 0.00691
O25 0.00116 0.00203 -0.00224
O26 -0.00108 0.00068 -0.00164
O27 0.00060 0.00020 -0.00270
O28 0.00005 0.00069 -0.00932
O29 0.00018 0.00288 -0.00279
O30 0.00667 0.00039 -0.01191
O31 0.00359 0.00106 0.00085
O32 0.00079 0.00111 0.00460
O33 0.00117 -0.00018 0.00086
O34 -0.00258 0.00029 -0.00396
O35 -0.00706 -0.00067 -0.00278
O36 -0.00472 0.00140 -0.00502
Se1 0.00479 0.00703 -0.00975
Se2 0.00022 -0.00545 -0.00154
Se3 -0.07441 0.01119 -0.56809
Se4 -0.00051 -0.00257 -0.00376
Se5 0.01113 0.00365 0.00552
Se6 -0.00050 0.00608 -0.00321
Se7 -0.00154 -0.00181 0.00290
Se8 -0.01404 -0.00394 0.00410
Se9 0.00006 0.00004 0.00556
Se10 0.00186 -0.00327 0.00860
Se11 -0.00001 0.00275 0.00264
Se12 -0.00325 -0.01049 0.01539
Sr1 -0.00147 -0.02253 0.00494
Sr2 0.00078 -0.00247 0.00364
Sr3 0.00399 0.00429 -0.00459
Sr4 0.00007 -0.00005 0.00307
Cd1 0.00454 0.00200 -0.01663
Cd2 0.01540 0.00461 0.01613
Cd3 -0.00153 0.00991 0.02650
Cd4 0.00065 0.00213 0.00590
Eu1 0.00022 0.00082 -0.00553
Eu2 0.00538 -0.02502 0.00375
Eu3 -0.00653 0.01264 0.01082
Eu4 -0.00193 -0.00241 0.00323

Se3 moved by -0.00226 -0.00081 -0.01481; energy -168580.139132
O1 0.00285 0.00788 -0.00172
O2 0.02450 0.00086 -0.37144
O3 -0.06097 0.02293 -0.06854
O4 -0.00058 -0.00149 0.00403
O5 0.00224 -0.00041 0.00220
O6 0.00145 -0.00222 -0.00119
O7 -0.00554 0.00505 -0.00339
O8 -0.00398 0.00203 0.00367
O9 -0.00562 0.00429 -0.00639
O10 0.00500 0.00046 0.00007
O11 0.00059 0.00107 0.00318
O12 0.00521 -0.00367 0.00551
O13 0.00531 0.00239 -0.00599
O14 0.00017 -0.00134 0.00342
O15 -0.00131 -0.00369 0.00030
O16 0.00083 -0.00025 -0.00622
O17 -0.02649 -0.03963 -0.05857
O18 -0.00586 -0.00192 0.00282
O19 -0.00109 -0.00072 0.00245
O20 -0.00065 -0.00240 0.00295
O21 0.00411 -0.00094 0.01021
O22 -0.00232 0.00525 0.00026
O23 -0.00123 0.00064 -0.00187
O24 -0.00536 -0.00097 -0.00893
O25 -0.00034 -0.00130 0.00319
O26 -0.00100 -0.00157 0.00007
O27 0.00101 0.00012 0.00262
O28 -0.00056 -0.00200 0.00994
O29 0.00193 -0.00407 0.00288
O30 -0.00892 -0.00135 0.01229
O31 -0.00517 -0.00158 -0.00109
O32 0.00137 -0.00077 -0.00417
O33 0.00087 0.00120 -0.00057
O34 0.00161 -0.00049 0.00417
O35 0.00491 -0.00171 0.00058
O36 0.00403 -0.00015 0.00412
Se1 -0.00054 -0.00732 0.01240
Se2 0.00111 0.00507 -0.00167
Se3 0.08134 -0.00550 0.53318
Se4 -0.00183 0.00286 0.00088
Se5 -0.01407 -0.00225 -0.00211
Se6 0.00076 -0.00516 0.00508
Se7 0.00007 0.00403 -0.00258
Se8 0.01674 0.00226 -0.00206
Se9 -0.00311 0.00144 -0.00780
Se10 0.00052 0.00065 -0.00943
Se11 -0.00139 0.00234 -0.00237
Se12 0.00685 0.00727 -0.01750
Sr1 0.00033 0.01955 -0.00406
Sr2 0.00067 0.00203 -0.00514
Sr3 -0.00195 -0.00468 0.00457
Sr4 0.00133 0.00149 -0.00197
Cd1 -0.00561 -0.00120 0.01782
Cd2 -0.01481 -0.00172 -0.01597
Cd3 0.00307 -0.01077 -0.02618
Cd4 0.00091 -0.00035 -0.00496
Eu1 -0.00059 -0.00003 0.00675
Eu2 -0.00611 0.02434 -0.00178
Eu3 0.00738 -0.01420 -0.01071
Eu4 -0.00211 0.00035 -0.00525

Se4 moved by 0.01500 -0.00004 0.00001; energy -168580.139226
O1 -0.00297 0.00263 -0.00038
O2 0.00027 0.00109 -0.00147
O3 -0.00018 0.00318 -0.00159
O4 -0.00043 -0.00340 -0.00021
O5 -0.00060 -0.00594 0.00127
O6 0.19206 0.07310 -0.13045
O7 0.00542 0.00613 -0.00018
O8 -0.00060 0.00142 0.00071
O9 -0.00100 0.00036 -0.00017
O10 0.00105 -0.00332 -0.00239
O11 0.00355 -0.00239 -0.00006
O12 0.00731 0.00146 0.00967
O13 -0.00242 -0.00195 0.00109
O14 0.00052 -0.00071 0.00051
O15 -0.00120 -0.00041 0.00081
O16 -0.00459 0.00008 -0.01052
O17 -0.00266 0.00095 -0.00039
O18 -0.00060 -0.00085 0.00006
O19 -0.00213 0.00092 -0.00060
O20 -0.00186 0.00146 0.00130
O21 -0.00079 0.00122 0.00032
O22 -0.00472 0.00296 -0.00230
O23 -0.00630 -0.00020 -0.00015
O24 -0.00636 0.00381 0.00002
O25 0.00255 0.00000 0.00064
O26 -0.00586 -0.00599 0.01042
O27 0.00507 -0.00190 0.00082
O28 -0.00060 -0.00057 -0.00145
O29 0.00235 0.00144 -0.00013
O30 -0.00230 0.00102 -0.00004
O31 -0.00132 -0.00575 0.00078
O32 0.07166 -0.04082 -0.01651
O33 0.23881 -0.04321 0.16245
O34 -0.00288 0.00248 -0.00218
O35 -0.00110 -0.00376 -0.00283
O36 -0.00025 -0.00007 -0.00013
Se1 0.00868 -0.00209 0.00293
Se2 0.00333 0.00921 -0.00009
Se3 0.00141 -0.00110 0.00127
Se4 -0.52846 0.01247 -0.02062
Se5 -0.00072 0.00383 0.00095
Se6 0.00049 -0.00742 0.01661
Se7 -0.00089 -0.00148 -0.00284
Se8 0.00190 -0.00024 0.00023
Se9 -0.01247 0.00543 -0.00419
Se10 0.00353 -0.00227 0.00106
Se11 -0.00170 0.00943 -0.01102
Se12 0.00222 -0.00242 -0.00057
Sr1 0.02964 -0.01328 -0.01046
Sr2 0.00236 -0.00036 -0.00056
Sr3 0.01388 0.00404 -0.00770
Sr4 0.01209 0.00186 0.00977
Cd1 -0.01022 0.00624 -0.00021
Cd2 0.00023 -0.00074 0.00088
Cd3 0.00105 -0.00176 0.00132
Cd4 -0.00020 0.00297 0.00067
Eu1 0.00787 0.01524 0.00374
Eu2 -0.00275 -0.00571 0.00044
Eu3 -0.00465 -0.01532 0.00142
Eu4 -0.00357 -0.00100 0.00028

Se4 moved by -0.01500 0.00004 -0.00001; energy -168580.139194
O1 0.00049 -0.00153 0.00059
O2 0.00045 0.00026 -0.00026
O3 -0.00042 -0.00274 0.00075
O4 -0.00003 0.00269 0.00304
O5 0.00307 0.00292 -0.00110
O6 -0.19663 -0.07973 0.13970
O7 -0.00454 -0.00506 0.00014
O8 -0.00066 0.00152 0.00051
O9 -0.00048 0.00137 -0.00079
O10 -0.00117 0.00502 0.00207
O11 -0.00277 0.00020 -0.00079
O12 -0.00434 -0.00258 -0.00896
O13 0.00477 0.00286 -0.00438
O14 0.00166 -0.00099 -0.00127
O15 0.00022 -0.00168 -0.00123
O16 0.00490 -0.00080 0.00993
O17 0.00212 0.00009 0.00060
O18 0.00043 0.00042 -0.00053
O19 0.00084 0.00007 0.00059
O20 0.00223 0.00063 -0.00077
O21 0.00038 0.00050 0.00123
O22 0.00107 -0.00238 0.00237
O23 0.00535 -0.00096 0.00007
O24 0.00410 -0.00396 -0.00210
O25 -0.00172 0.00074 0.00030
O26 0.00381 0.00501 -0.01176
O27 -0.00338 0.00219 -0.00087
O28 0.00007 -0.00077 0.00215
O29 -0.00023 -0.00267 0.00026
O30 0.00023 -0.00197 0.00043
O31 -0.00022 0.00535 -0.00094
O32 -0.06943 0.04034 0.01651
O33 -0.24682 0.04729 -0.17611
O34 0.00190 -0.00270 0.00238
O35 -0.00098 0.00141 0.00065
O36 -0.00040 0.00131 -0.00077
Se1 -0.00446 0.00201 -0.00042
Se2 -0.00186 -0.00962 -0.00323
Se3 -0.00146 -0.00052 0.00033
Se4 0.53969 -0.00842 0.02448
Se5 -0.00234 -0.00250 0.00256
Se6 -0.00036 0.00811 -0.01434
Se7 -0.00052 0.00371 0.00310
Se8 0.00079 -0.00140 0.00193
Se9 0.00939 -0.00390 0.00201
Se10 -0.00110 -0.00030 -0.00198
Se11 0.00027 -0.00423 0.01103
Se12 0.00118 -0.00105 -0.00133
Sr1 -0.03029 0.00997 0.01078
Sr2 -0.00089 -0.00011 -0.00092
Sr3 -0.01192 -0.00452 0.00804
Sr4 -0.01076 -0.00044 -0.00894
Cd1 0.00897 -0.00528 0.00154
Cd2 0.00064 0.00367 -0.00074
Cd3 0.00061 0.00077 -0.00137
Cd4 0.00174 -0.00117 0.00021
Eu1 -0.00841 -0.01438 -0.00244
Eu2 0.00218 0.00514 0.00156
Eu3 0.00551 0.01389 -0.00114
Eu4 -0.00052 -0.00105 -0.00231

Se4 moved by 0.00628 0.01362 0.00002; energy -168580.139160
O1 -0.00012 0.00089 0.00035
O2 0.00121 -0.00174 0.00038
O3 0.00583 -0.00325 -0.00131
O4 -0.00109 -0.00307 -0.00062
O5 -0.00062 -0.00614 0.00016
O6 0.15492 0.13296 -0.13767
O7 0.00867 0.00597 0.00401
O8 -0.00033 -0.00034 0.00026
O9 -0.00250 -0.00213 -0.00172
O10 -0.00419 -0.00821 -0.00302
O11 0.00116 -0.00239 -0.00114
O12 0.00312 0.00095 0.00082
O13 -0.00554 -0.00560 0.00389
O14 -0.00005 0.00020 0.00352
O15 -0.00210 0.00198 0.00435
O16 -0.00214 0.00559 -0.00571
O17 -0.00194 -0.00183 -0.00056
O18 -0.00001 -0.00016 0.00011
O19 -0.00080 0.00167 0.00020
O20 -0.00032 0.00059 0.00046
O21 0.00003 0.00041 0.00121
O22 -0.00299 0.00242 -0.00011
O23 -0.00334 0.00295 0.00013
O24 0.00143 0.00430 -0.00118
O25 0.00206 0.00214 -0.00070
O26 -0.00582 0.00147 0.00790
O27 0.00146 -0.00175 0.00234
O28 -0.00030 -0.00243 -0.00203
O29 0.00248 0.00560 -0.00046
O30 -0.00040 -0.00321 0.00116
O31 -0.00592 -0.01488 0.00056
O32 -0.01225 0.26640 0.09540
O33 0.06154 0.04344 0.03669
O34 -0.00015 0.00233 0.00079
O35 -0.00197 -0.01084 -0.00695
O36 -0.00099 -0.00114 -0.00054
Se1 0.00350 -0.00301 -0.00008
Se2 0.01202 0.01448 0.00349
Se3 -0.00343 0.00406 -0.00116
Se4 -0.21144 -0.49950 0.01394
Se5 0.00142 0.01006 -0.00021
Se6 -0.00265 -0.01036 0.01020
Se7 -0.00168 -0.00482 -0.01004
Se8 0.00067 0.00057 0.00139
Se9 -0.00345 0.00024 0.00490
Se10 0.00091 -0.00183 -0.00009
Se11 0.00099 0.00906 -0.00814
Se12 0.00271 0.00000 -0.00238
Sr1 0.00018 -0.00676 -0.00083
Sr2 0.00145 -0.00153 -0.00168
Sr3 0.01898 0.00046 -0.00495
Sr4 0.00621 -0.00069 0.00483
Cd1 -0.01069 0.02863 -0.01175
Cd2 -0.00137 0.00562 0.00217
Cd3 -0.00029 0.00130 -0.00030
Cd4 0.00079 0.00444 0.00006
Eu1 0.02466 0.02215 0.00614
Eu2 -0.01132 -0.00052 0.01810
Eu3 -0.01394 0.01741 -0.02404
Eu4 -0.00230 -0.00257 -0.00051

Se4 moved by -0.00628 -0.01362 -0.00002; energy -168580.139218
O1 -0.00236 0.00032 -0.00018
O2 -0.00047 0.00307 -0.00212
O3 -0.00641 0.00364 0.00048
O4 0.00063 0.00231 0.00356
O5 0.00309 0.00318 -0.00001
O6 -0.16415 -0.14088 0.15226
O7 -0.00783 -0.00496 -0.00406
O8 -0.00093 0.00328 0.00095
O9 0.00097 0.00388 0.00071
O10 0.00411 0.00998 0.00273
O11 -0.00037 0.00018 0.00027
O12 -0.00018 -0.00210 -0.00020
O13 0.00791 0.00651 -0.00721
O14 0.00223 -0.00192 -0.00429
O15 0.00113 -0.00406 -0.00473
O16 0.00236 -0.00631 0.00524
O17 0.00139 0.00282 0.00075
O18 -0.00016 -0.00025 -0.00059
O19 -0.00050 -0.00065 -0.00023
O20 0.00067 0.00146 0.00008
O21 -0.00043 0.00130 0.00034
O22 -0.00065 -0.00187 0.00022
O23 0.00224 -0.00409 -0.00021
O24 -0.00376 -0.00435 -0.00083
O25 -0.00122 -0.00139 0.00165
O26 0.00379 -0.00225 -0.00939
O27 0.00020 0.00206 -0.00238
O28 -0.00022 0.00108 0.00268
O29 -0.00036 -0.00678 0.00056
O30 -0.00166 0.00224 -0.00075
O31 0.00435 0.01435 -0.00067
O32 0.01245 -0.24515 -0.08487
O33 -0.05858 -0.04173 -0.03525
O34 -0.00082 -0.00250 -0.00060
O35 -0.00013 0.00840 0.00468
O36 0.00032 0.00239 -0.00040
Se1 0.00086 0.00278 0.00260
Se2 -0.01066 -0.01484 -0.00694
Se3 0.00336 -0.00566 0.00278
Se4 0.21902 0.48476 -0.04127
Se5 -0.00447 -0.00867 0.00377
Se6 0.00285 0.01114 -0.00813
Se7 0.00024 0.00701 0.01026
Se8 0.00203 -0.00223 0.00080
Se9 0.00036 0.00128 -0.00710
Se10 0.00151 -0.00077 -0.00079
Se11 -0.00236 -0.00388 0.00822
Se12 0.00069 -0.00344 0.00046
Sr1 -0.00145 0.00378 0.00142
Sr2 0.00001 0.00105 0.00020
Sr3 -0.01688 -0.00074 0.00517
Sr4 -0.00470 0.00225 -0.00373
Cd1 0.00958 -0.02795 0.01338
Cd2 0.00229 -0.00274 -0.00208
Cd3 0.00194 -0.00226 0.00027
Cd4 0.00078 -0.00264 0.00081
Eu1 -0.02477 -0.02115 -0.00473
Eu2 0.01055 -0.00005 -0.01597
Eu3 0.01432 -0.01873 0.02390
Eu4 -0.00178 0.00050 -0.00148

Se4 moved by 0.00226 0.00081 0.01481; energy -168580.139004
O1 -0.00620 0.00282 0.00334
O2 0.00062 0.00004 0.00074
O3 -0.00154 0.00091 0.00335
O4 -0.00303 -0.00558 0.00666
O5 0.00157 -0.00063 0.00009
O6 -0.11012 -0.07678 0.17114
O7 -0.00566 0.00023 -0.00531
O8 -0.00090 0.00048 -0.00214
O9 -0.00291 0.00215 -0.00259
O10 0.00250 0.00132 0.00673
O11 0.00250 -0.00781 -0.00699
O12 0.00500 -0.00437 -0.00114
O13 0.00592 0.00382 -0.00521
O14 0.00174 -0.00141 -0.00995
O15 0.00084 -0.00043 -0.00478
O16 0.00009 0.00237 0.00423
O17 0.00018 0.00039 0.00208
O18 0.00046 0.00024 -0.00248
O19 -0.00186 0.00160 -0.00283
O20 -0.00068 -0.00057 -0.00083
O21 -0.00069 0.00098 -0.00248
O22 -0.00460 0.00110 -0.00261
O23 -0.00646 0.00207 0.00514
O24 0.00465 -0.00149 0.00624
O25 0.00458 0.00208 -0.00466
O26 0.00106 0.00094 0.00313
O27 0.00293 0.00215 -0.00292
O28 0.00025 -0.00062 -0.00641
O29 0.00101 -0.00001 -0.00622
O30 -0.00076 0.00120 -0.00100
O31 0.00045 -0.00216 0.00445
O32 -0.00991 0.11803 0.10708
O33 0.19761 -0.03778 0.23145
O34 -0.00452 0.00448 -0.00515
O35 -0.00149 -0.00251 -0.00389
O36 -0.00249 0.00158 -0.00481
Se1 0.00490 -0.00290 -0.00942
Se2 0.00075 0.00627 -0.01255
Se3 -0.00030 -0.00015 -0.00157
Se4 -0.08963 0.01112 -0.55146
Se5 -0.00139 -0.00010 0.00779
Se6 0.00959 0.00187 0.00737
Se7 -0.00304 -0.00254 0.01459
Se8 0.00194 -0.00127 0.00450
Se9 -0.00693 0.00866 0.01791
Se10 0.00437 -0.00405 0.00533
Se11 -0.00443 0.00019 0.00304
Se12 0.00070 -0.00153 0.00306
Sr1 -0.00720 0.00049 -0.00619
Sr2 -0.00081 0.00008 0.00434
Sr3 -0.00844 0.00020 -0.00340
Sr4 0.02033 0.00625 0.01788
Cd1 0.00601 -0.02088 0.00493
Cd2 0.00063 0.00417 -0.00386
Cd3 0.00104 -0.00172 0.00584
Cd4 0.00276 0.00072 0.00452
Eu1 0.01081 0.00853 -0.00241
Eu2 -0.00982 0.01265 0.01539
Eu3 -0.00065 -0.03276 -0.00364
Eu4 -0.00137 -0.00211 0.00660

Se4 moved by -0.00226 -0.00081 -0.01481; energy -168580.138969
O1 0.00376 -0.00166 -0.00320
O2 0.00011 0.00129 -0.00245
O3 0.00092 -0.00047 -0.00421
O4 0.00262 0.00490 -0.00390
O5 0.00092 -0.00232 0.00005
O6 0.10292 0.06948 -0.16449
O7 0.00645 0.00077 0.00529
O8 -0.00035 0.00249 0.00339
O9 0.00145 -0.00041 0.00166
O10 -0.00258 0.00041 -0.00709
O11 -0.00174 0.00570 0.00619
O12 -0.00212 0.00322 0.00182
O13 -0.00359 -0.00295 0.00198
O14 0.00047 -0.00029 0.00915
O15 -0.00174 -0.00166 0.00437
O16 0.00039 -0.00306 -0.00451
O17 -0.00075 0.00060 -0.00189
O18 -0.00064 -0.00067 0.00202
O19 0.00059 -0.00059 0.00281
O20 0.00104 0.00265 0.00136
O21 0.00028 0.00074 0.00404
O22 0.00095 -0.00057 0.00278
O23 0.00543 -0.00323 -0.00528
O24 -0.00700 0.00144 -0.00826
O25 -0.00381 -0.00137 0.00567
O26 -0.00310 -0.00185 -0.00471
O27 -0.00132 -0.00185 0.00287
O28 -0.00077 -0.00074 0.00710
O29 0.00112 -0.00119 0.00629
O30 -0.00132 -0.00215 0.00140
O31 -0.00202 0.00171 -0.00464
O32 0.01132 -0.11239 -0.10613
O33 -0.21460 0.04321 -0.24985
O34 0.00359 -0.00473 0.00537
O35 -0.00062 0.00009 0.00170
O36 0.00186 -0.00034 0.00392
Se1 -0.00062 0.00270 0.01203
Se2 0.00065 -0.00661 0.00935
Se3 0.00027 -0.00144 0.00316
Se4 0.11393 -0.01447 0.56161
Se5 -0.00166 0.00147 -0.00433
Se6 -0.00924 -0.00101 -0.00543
Se7 0.00153 0.00472 -0.01425
Se8 0.00074 -0.00039 -0.00239
Se9 0.00388 -0.00723 -0.02041
Se10 -0.00199 0.00149 -0.00623
Se11 0.00308 0.00492 -0.00282
Se12 0.00271 -0.00194 -0.00497
Sr1 0.00602 -0.00343 0.00688
Sr2 0.00227 -0.00054 -0.00585
Sr3 0.01061 -0.00055 0.00350
Sr4 -0.01909 -0.00478 -0.01691
Cd1 -0.00727 0.02168 -0.00355
Cd2 0.00026 -0.00136 0.00403
Cd3 0.00064 0.00074 -0.00593
Cd4 -0.00122 0.00103 -0.00364
Eu1 -0.01128 -0.00780 0.00362
Eu2 0.00903 -0.01306 -0.01336
Eu3 0.00132 0.03157 0.00396
Eu4 -0.00268 0.00011 -0.00865

Se5 moved by 0.01500 -0.00004 0.00001; energy -168580.139449
O1 -0.00185 -0.00003 0.00084
O2 -0.00452 0.00050 -0.00798
O3 -0.00424 0.00201 -0.00225
O4 -0.00062 0.00032 0.00265
O5 -0.00017 -0.00128 -0.00029
O6 -0.00229 -0.00148 0.00215
O7 -0.00254 -0.00052 -0.00027
O8 -0.00501 0.00129 -0.00090
O9 -0.00719 0.00384 0.00083
O10 -0.00173 0.00143 -0.00011
O11 -0.00166 -0.00099 0.00002
O12 0.00057 -0.00019 -0.00020
O13 0.20191 0.06370 -0.14497
O14 0.00056 -0.00570 -0.00161
O15 0.00225 -0.00462 -0.00094
O16 0.00024 0.00013 -0.00141
O17 0.00138 0.00359 -0.00228
O18 -0.00184 0.00222 -0.00029
O19 -0.00267 -0.00406 0.00139
O20 0.00282 0.00085 0.00113
O21 0.00401 0.00194 0.00987
O22 -0.00483 0.00416 -0.00117
O23 -0.00010 -0.00099 0.00041
O24 -0.00200 -0.00145 -0.00057
O25 -0.00056 0.00150 0.00005
O26 -0.00131 -0.00015 -0.00231
O27 -0.00130 0.00224 -0.00157
O28 -0.00556 -0.00398 0.01096
O29 0.00007 -0.00718 0.00037
O30 0.00133 -0.00080 0.00070
O31 0.00067 0.00202 0.00038
O32 0.00121 -0.00197 -0.00161
O33 0.00083 -0.00023 0.00024
O34 0.00400 -0.00230 0.00128
O35 0.06353 -0.02875 -0.01067
O36 0.22730 -0.03935 0.17418
Se1 0.00257 0.00063 0.00030
Se2 0.00135 -0.00366 -0.00649
Se3 0.00349 -0.00465 0.01313
Se4 -0.00037 0.00304 -0.00159
Se5 -0.50303 0.00975 -0.02522
Se6 0.00308 0.00068 0.00233
Se7 0.00171 0.01448 0.00197
Se8 0.00927 -0.00345 0.00367
Se9 -0.00080 0.00027 -0.00047
Se10 0.00086 0.00571 -0.01243
Se11 0.00129 0.00165 0.00131
Se12 -0.00997 0.00040 -0.00693
Sr1 -0.00020 -0.00260 0.00123
Sr2 0.00029 -0.00292 -0.00083
Sr3 -0.00759 -0.00020 0.00280
Sr4 -0.00011 0.00293 0.00076
Cd1 0.01153 0.00471 -0.00705
Cd2 0.00226 0.00125 0.00001
Cd3 0.01692 -0.00552 -0.00446
Cd4 0.01135 0.00069 0.00837
Eu1 -0.00309 -0.00788 -0.00137
Eu2 0.00829 0.01419 0.00379
Eu3 -0.00131 -0.00065 0.00084
Eu4 -0.00853 -0.01452 0.00028

Se5 moved by -0.01500 0.00004 -0.00001; energy -168580.139563
O1 -0.00059 0.00120 -0.00070
O2 0.00519 0.00081 0.00637
O3 0.00364 -0.00160 0.00146
O4 0.00019 -0.00105 0.00014
O5 0.00269 -0.00166 0.00043
O6 0.00202 0.00039 -0.00074
O7 0.00334 0.00145 0.00022
O8 0.00368 0.00168 0.00210
O9 0.00562 -0.00201 -0.00173
O10 0.00172 0.00030 -0.00023
O11 0.00245 -0.00120 -0.00089
O12 0.00231 -0.00090 0.00094
O13 -0.19422 -0.05787 0.13270
O14 0.00165 0.00399 0.00081
O15 -0.00310 0.00261 0.00053
O16 0.00000 -0.00090 0.00101
O17 -0.00200 -0.00267 0.00248
O18 0.00171 -0.00256 -0.00022
O19 0.00141 0.00514 -0.00145
O20 -0.00246 0.00124 -0.00062
O21 -0.00453 -0.00023 -0.00836
O22 0.00118 -0.00364 0.00132
O23 -0.00095 -0.00013 -0.00053
O24 -0.00032 0.00142 -0.00145
O25 0.00138 -0.00080 0.00092
O26 -0.00076 -0.00078 0.00076
O27 0.00297 -0.00197 0.00155
O28 0.00502 0.00268 -0.01047
O29 0.00203 0.00591 -0.00027
O30 -0.00343 -0.00017 -0.00029
O31 -0.00225 -0.00248 -0.00057
O32 0.00093 0.00229 0.00199
O33 0.00122 0.00122 0.00007
O34 -0.00503 0.00211 -0.00109
O35 -0.06556 0.02727 0.00882
O36 -0.21921 0.03795 -0.16199
Se1 0.00170 -0.00086 0.00225
Se2 0.00000 0.00332 0.00327
Se3 -0.00350 0.00317 -0.01175
Se4 -0.00199 -0.00265 -0.00132
Se5 0.48629 -0.01170 0.02427
Se6 -0.00284 0.00022 -0.00035
Se7 -0.00331 -0.01219 -0.00163
Se8 -0.00651 0.00164 -0.00148
Se9 -0.00225 0.00123 -0.00181
Se10 0.00157 -0.00839 0.01179
Se11 -0.00274 0.00344 -0.00107
Se12 0.01346 -0.00389 0.00500
Sr1 -0.00099 -0.00034 -0.00064
Sr2 0.00118 0.00239 -0.00068
Sr3 0.00978 -0.00030 -0.00250
Sr4 0.00151 -0.00150 0.00030
Cd1 -0.01264 -0.00374 0.00828
Cd2 -0.00139 0.00161 0.00011
Cd3 -0.01543 0.00472 0.00448
Cd4 -0.00984 0.00110 -0.00732
Eu1 0.00254 0.00866 0.00272
Eu2 -0.00884 -0.01485 -0.00176
Eu3 0.00201 -0.00069 -0.00067
Eu4 0.00427 0.01260 -0.00248

Se5 moved by 0.00628 0.01362 0.00002; energy -168580.139506
O1 -0.00132 0.00059 0.00062
O2 -0.00224 0.00528 -0.00504
O3 -0.00245 0.00193 -0.00133
O4 -0.00080 0.00115 0.00531
O5 0.00114 0.00020 0.00043
O6 -0.00459 -0.00715 0.00589
O7 -0.00235 -0.00219 -0.00051
O8 -0.00314 0.00334 -0.00002
O9 -0.00201 0.00923 -0.00278
O10 -0.00167 0.00390 0.00457
O11 -0.00048 -0.00168 -0.00070
O12 0.00141 -0.00131 0.00092
O13 0.14442 0.10710 -0.13346
O14 -0.00022 -0.00260 -0.00275
O15 -0.00360 -0.01047 -0.00187
O16 0.00087 -0.00271 0.00085
O17 0.00440 0.00431 0.00124
O18 0.00337 0.00078 -0.00042
O19 -0.00239 -0.00362 0.00026
O20 0.00093 -0.00001 -0.00028
O21 0.00128 0.00171 0.00107
O22 0.00096 -0.00099 -0.00084
O23 0.00032 -0.00326 0.00048
O24 -0.00333 -0.00336 -0.00221
O25 0.00060 -0.00298 0.00185
O26 -0.00117 -0.00140 -0.00348
O27 0.00099 0.00270 0.00019
O28 -0.00562 0.00301 0.00814
O29 -0.00375 -0.01553 -0.00079
O30 0.00070 0.00074 -0.00097
O31 0.00104 0.00585 -0.00034
O32 0.00036 -0.00870 -0.00557
O33 0.00024 -0.00138 0.00013
O34 0.00007 -0.00156 0.00266
O35 -0.00698 0.24350 0.06690
O36 0.05821 0.04102 0.03593
Se1 0.00157 0.00191 0.00153
Se2 -0.00105 -0.00576 -0.01154
Se3 0.00036 -0.00760 0.00914
Se4 0.00204 0.00938 -0.00314
Se5 -0.20339 -0.44829 0.04332
Se6 -0.00117 0.00590 -0.00019
Se7 0.01089 0.01938 0.00757
Se8 0.00259 -0.00433 0.00317
Se9 0.00004 0.00313 -0.00222
Se10 0.00308 0.00432 -0.00857
Se11 -0.00106 0.00129 0.00046
Se12 -0.00123 -0.00182 0.00366
Sr1 -0.00123 -0.00059 0.00037
Sr2 -0.00130 0.00326 0.00096
Sr3 -0.00850 0.02015 -0.01110
Sr4 0.00086 0.00391 0.00018
Cd1 0.02017 0.00161 -0.00708
Cd2 0.00163 0.00025 -0.00113
Cd3 0.00201 -0.00502 -0.00045
Cd4 0.00457 -0.00086 0.00330
Eu1 -0.01227 -0.00203 0.01885
Eu2 0.02413 0.02062 0.00567
Eu3 -0.00019 -0.00208 0.00020
Eu4 -0.01578 0.01782 -0.02700

Se5 moved by -0.00628 -0.01362 -0.00002; energy -168580.139431
O1 -0.00114 0.00056 -0.00045
O2 0.00299 -0.00399 0.00336
O3 0.00186 -0.00151 0.00051
O4 0.00036 -0.00188 -0.00251
O5 0.00137 -0.00317 -0.00027
O6 0.00430 0.00607 -0.00445
O7 0.00315 0.00320 0.00047
O8 0.00197 -0.00041 0.00120
O9 0.00054 -0.00751 0.00180
O10 0.00163 -0.00218 -0.00494
O11 0.00127 -0.00046 -0.00014
O12 0.00146 0.00023 -0.00018
O13 -0.13493 -0.10257 0.11943
O14 0.00243 0.00097 0.00185
O15 0.00269 0.00842 0.00141
O16 -0.00065 0.00197 -0.00126
O17 -0.00498 -0.00336 -0.00103
O18 -0.00355 -0.00125 -0.00006
O19 0.00113 0.00463 -0.00029
O20 -0.00057 0.00213 0.00081
O21 -0.00176 0.00000 0.00050
O22 -0.00464 0.00154 0.00096
O23 -0.00136 0.00213 -0.00057
O24 0.00107 0.00330 0.00023
O25 0.00021 0.00375 -0.00090
O26 -0.00092 0.00048 0.00201
O27 0.00067 -0.00249 -0.00020
O28 0.00505 -0.00450 -0.00752
O29 0.00587 0.01439 0.00084
O30 -0.00281 -0.00172 0.00141
O31 -0.00263 -0.00637 0.00019
O32 0.00180 0.00913 0.00606
O33 0.00184 0.00238 0.00023
O34 -0.00105 0.00132 -0.00247
O35 0.00575 -0.26805 -0.07776
O36 -0.05970 -0.04057 -0.03790
Se1 0.00269 -0.00211 0.00099
Se2 0.00246 0.00546 0.00835
Se3 -0.00041 0.00610 -0.00762
Se4 -0.00443 -0.00908 0.00017
Se5 0.19339 0.46952 -0.01938
Se6 0.00145 -0.00508 0.00219
Se7 -0.01231 -0.01715 -0.00709
Se8 0.00004 0.00272 -0.00098
Se9 -0.00310 -0.00169 -0.00006
Se10 -0.00071 -0.00695 0.00781
Se11 -0.00039 0.00385 -0.00028
Se12 0.00468 -0.00170 -0.00568
Sr1 0.00006 -0.00238 0.00020
Sr2 0.00274 -0.00377 -0.00242
Sr3 0.01056 -0.02044 0.01113
Sr4 0.00051 -0.00248 0.00088
Cd1 -0.02139 -0.00083 0.00845
Cd2 -0.00076 0.00261 0.00125
Cd3 -0.00037 0.00409 0.00043
Cd4 -0.00319 0.00250 -0.00250
Eu1 0.01200 0.00283 -0.01770
Eu2 -0.02516 -0.02145 -0.00371
Eu3 0.00087 0.00077 -0.00008
Eu4 0.01202 -0.01994 0.02535

Se5 moved by 0.00226 0.00081 0.01481; energy -168580.139047
O1 0.00001 0.00185 -0.00304
O2 -0.00075 0.00260 0.00245
O3 -0.00201 0.00069 -0.00244
O4 -0.00015 -0.00079 -0.00966
O5 -0.00010 -0.00175 -0.00256
O6 0.00334 0.00428 -0.00302
O7 0.00147 0.00130 0.00203
O8 -0.00801 0.00567 0.00739
O9 0.00711 -0.00491 0.00829
O10 0.00123 0.00119 -0.00559
O11 0.00024 -0.00245 -0.00140
O12 0.00094 -0.00022 -0.00314
O13 -0.09839 -0.05527 0.16263
O14 -0.00369 -0.01152 0.00541
O15 0.00199 -0.00140 0.00605
O16 0.00009 -0.00185 0.00170
O17 -0.00536 -0.00003 -0.00341
O18 -0.00450 0.00147 0.00402
O19 -0.00009 0.00159 0.00004
O20 0.00191 -0.00503 -0.00334
O21 0.00275 -0.00159 -0.00008
O22 -0.00097 -0.00049 0.00340
O23 -0.00094 -0.00025 -0.00296
O24 -0.00276 0.00212 -0.00290
O25 0.00037 0.00221 -0.00119
O26 -0.00072 0.00017 -0.00805
O27 -0.00314 0.00501 -0.00564
O28 0.00160 0.00094 0.00447
O29 0.00157 -0.00176 0.00497
O30 0.00466 0.00162 -0.00637
O31 -0.00096 0.00086 -0.00712
O32 0.00069 -0.00079 -0.00226
O33 -0.00107 0.00139 -0.00444
O34 0.00225 0.00177 -0.00310
O35 -0.00557 0.08806 0.08529
O36 0.20949 -0.03941 0.25561
Se1 0.00214 -0.00121 0.00489
Se2 -0.00113 -0.00463 0.01407
Se3 0.00767 0.00138 0.00544
Se4 -0.00170 -0.00073 0.00473
Se5 -0.11320 0.02178 -0.55168
Se6 -0.00090 0.00070 -0.00226
Se7 0.00199 0.00922 -0.01568
Se8 0.00313 -0.00327 -0.01291
Se9 -0.00248 0.00047 0.00307
Se10 -0.00364 -0.00350 0.00260
Se11 0.00328 -0.00051 0.00629
Se12 -0.00557 0.00587 0.01808
Sr1 -0.00052 -0.00167 0.00527
Sr2 0.00022 0.00271 -0.00369
Sr3 0.00751 -0.01795 0.00432
Sr4 0.00222 0.00084 0.00521
Cd1 -0.01783 -0.00017 0.00296
Cd2 -0.00180 0.00158 0.00527
Cd3 -0.00209 0.00077 -0.00653
Cd4 0.02197 0.00672 0.01978
Eu1 -0.01007 0.01587 0.01666
Eu2 0.01002 0.00670 -0.00256
Eu3 0.00147 -0.00161 0.00737
Eu4 -0.00322 -0.03462 -0.00268

Se5 moved by -0.00226 -0.00081 -0.01481; energy -168580.139091
O1 -0.00245 -0.00067 0.00318
O2 0.00134 -0.00130 -0.00423
O3 0.00142 -0.00025 0.00158
O4 -0.00032 0.00006 0.01248
O5 0.00258 -0.00121 0.00271
O6 -0.00360 -0.00532 0.00436
O7 -0.00063 -0.00029 -0.00207
O8 0.00675 -0.00271 -0.00614
O9 -0.00856 0.00661 -0.00925
O10 -0.00135 0.00056 0.00524
O11 0.00055 0.00029 0.00057
O12 0.00195 -0.00088 0.00388
O13 0.10875 0.06187 -0.17252
O14 0.00581 0.00977 -0.00614
O15 -0.00293 -0.00068 -0.00643
O16 0.00015 0.00110 -0.00212
O17 0.00483 0.00101 0.00358
O18 0.00431 -0.00190 -0.00445
O19 -0.00118 -0.00058 -0.00005
O20 -0.00151 0.00705 0.00383
O21 -0.00322 0.00335 0.00171
O22 -0.00262 0.00099 -0.00324
O23 -0.00010 -0.00090 0.00283
O24 0.00042 -0.00218 0.00084
O25 0.00045 -0.00147 0.00215
O26 -0.00136 -0.00107 0.00651
O27 0.00473 -0.00469 0.00557
O28 -0.00214 -0.00227 -0.00375
O29 0.00054 0.00054 -0.00483
O30 -0.00667 -0.00256 0.00672
O31 -0.00064 -0.00134 0.00701
O32 0.00148 0.00117 0.00265
O33 0.00311 -0.00038 0.00472
O34 -0.00317 -0.00198 0.00330
O35 0.00391 -0.09395 -0.08735
O36 -0.19104 0.03630 -0.23620
Se1 0.00214 0.00100 -0.00230
Se2 0.00260 0.00433 -0.01738
Se3 -0.00779 -0.00296 -0.00376
Se4 -0.00069 0.00106 -0.00760
Se5 0.08282 -0.01807 0.54108
Se6 0.00111 0.00014 0.00426
Se7 -0.00345 -0.00703 0.01585
Se8 -0.00045 0.00160 0.01498
Se9 -0.00059 0.00100 -0.00536
Se10 0.00597 0.00093 -0.00350
Se11 -0.00465 0.00561 -0.00606
Se12 0.00893 -0.00925 -0.01976
Sr1 -0.00067 -0.00127 -0.00463
Sr2 0.00124 -0.00313 0.00216
Sr3 -0.00536 0.01767 -0.00413
Sr4 -0.00083 0.00064 -0.00415
Cd1 0.01653 0.00103 -0.00144
Cd2 0.00267 0.00127 -0.00513
Cd3 0.00367 -0.00174 0.00642
Cd4 -0.02030 -0.00495 -0.01882
Eu1 0.00979 -0.01528 -0.01534
Eu2 -0.01062 -0.00722 0.00468
Eu3 -0.00081 0.00023 -0.00719
Eu4 -0.00087 0.03234 0.00049

Se6 moved by 0.01500 -0.00004 0.00001; energy -168580.139496
O1 -0.00135 -0.00025 0.00089
O2 0.00467 -0.00011 -0.00197
O3 0.00523 -0.00378 -0.00507
O4 -0.00086 -0.00030 0.00156
O5 0.00132 -0.00229 0.00013
O6 -0.00558 0.00168 -0.00459
O7 0.11868 0.11427 0.02351
O8 -0.00223 -0.00603 0.00120
O9 -0.00093 -0.00366 0.00064
O10 -0.00151 0.00067 -0.00095
O11 0.00199 -0.00059 0.00318
O12 0.00250 -0.00056 0.00063
O13 -0.00256 0.00081 -0.00177
O14 -0.00157 -0.00106 0.00448
O15 -0.01534 0.00284 -0.00167
O16 0.06192 0.00482 -0.05705
O17 0.00298 0.00771 0.00471
O18 0.00342 -0.00576 0.00118
O19 -0.00315 -0.00174 -0.00065
O20 -0.00109 0.00099 -0.00186
O21 -0.00530 0.00493 -0.00725
O22 0.29050 -0.12194 0.02954
O23 0.00023 -0.00142 0.00083
O24 -0.00282 -0.00305 0.00139
O25 0.00613 -0.00030 -0.00084
O26 -0.00046 -0.00086 -0.00047
O27 0.00160 -0.00007 0.00044
O28 -0.00052 0.00085 0.00084
O29 -0.00236 -0.00088 0.00093
O30 0.00050 0.00122 -0.00274
O31 -0.00125 -0.00028 0.00000
O32 0.00092 0.00197 -0.00186
O33 -0.00023 0.00122 -0.00191
O34 -0.00211 0.00091 0.00043
O35 -0.00171 0.00243 -0.00048
O36 -0.00178 0.00110 -0.00064
Se1 0.00106 0.00231 -0.00276
Se2 0.00274 -0.00032 -0.00120
Se3 -0.00885 -0.00405 0.00167
Se4 -0.00070 -0.00302 0.00814
Se5 0.00143 -0.00214 0.00044
Se6 -0.49949 0.00700 0.00202
Se7 0.02395 0.00281 -0.00683
Se8 0.00506 0.01032 0.00062
Se9 -0.00394 -0.00183 -0.00298
Se10 0.00267 -0.00147 -0.00053
Se11 -0.00125 0.00376 0.00044
Se12 0.00376 -0.00282 0.00315
Sr1 -0.00333 -0.00218 0.00005
Sr2 0.01448 0.00832 0.01935
Sr3 0.02528 -0.00403 -0.01275
Sr4 0.00298 0.00055 -0.00031
Cd1 0.01366 0.01467 0.00979
Cd2 -0.00040 0.00241 0.00113
Cd3 -0.02690 -0.01326 -0.00135
Cd4 0.00166 0.00256 -0.00132
Eu1 -0.00253 0.00042 0.00206
Eu2 0.00432 -0.00328 0.00194
Eu3 0.00097 -0.00221 0.00096
Eu4 -0.00451 -0.00795 -0.00643

Se6 moved by -0.01500 0.00004 -0.00001; energy -168580.139591
O1 -0.00107 0.00140 -0.00074
O2 -0.00387 0.00137 0.00019
O3 -0.00580 0.00416 0.00419
O4 0.00041 -0.00042 0.00126
O5 0.00117 -0.00065 0.00001
O6 0.00523 -0.00277 0.00609
O7 -0.12020 -0.12092 -0.02346
O8 0.00096 0.00893 0.00006
O9 -0.00054 0.00539 -0.00159
O10 0.00142 0.00110 0.00063
O11 -0.00125 -0.00154 -0.00398
O12 0.00035 -0.00052 0.00009
O13 0.00491 0.00016 -0.00151
O14 0.00378 -0.00062 -0.00540
O15 0.01435 -0.00492 0.00123
O16 -0.06220 -0.00604 0.05727
O17 -0.00345 -0.00669 -0.00444
O18 -0.00347 0.00542 -0.00156
O19 0.00186 0.00271 0.00060
O20 0.00149 0.00109 0.00233
O21 0.00488 -0.00317 0.00875
O22 -0.27169 0.11006 -0.02257
O23 -0.00121 0.00028 -0.00093
O24 0.00055 0.00292 -0.00333
O25 -0.00530 0.00105 0.00178
O26 -0.00162 -0.00002 -0.00114
O27 0.00000 0.00040 -0.00054
O28 0.00002 -0.00224 -0.00014
O29 0.00431 -0.00030 -0.00072
O30 -0.00256 -0.00217 0.00312
O31 -0.00034 -0.00014 -0.00017
O32 0.00120 -0.00161 0.00231
O33 0.00227 -0.00022 0.00224
O34 0.00117 -0.00116 -0.00024
O35 -0.00041 -0.00483 -0.00172
O36 0.00111 0.00015 -0.00029
Se1 0.00309 -0.00250 0.00526
Se2 -0.00133 -0.00008 -0.00212
Se3 0.00871 0.00248 -0.00006
Se4 -0.00158 0.00341 -0.01116
Se5 -0.00448 0.00350 0.00307
Se6 0.48005 0.01446 -0.00807
Se7 -0.02559 -0.00077 0.00731
Se8 -0.00241 -0.01190 0.00155
Se9 0.00089 0.00326 0.00072
Se10 -0.00029 -0.00107 -0.00037
Se11 -0.00014 0.00133 -0.00017
Se12 -0.00034 -0.00064 -0.00498
Sr1 0.00211 -0.00070 0.00072
Sr2 -0.01296 -0.00871 -0.02054
Sr3 -0.02283 0.00360 0.01263
Sr4 -0.00160 0.00091 0.00140
Cd1 -0.01474 -0.01392 -0.00832
Cd2 0.00129 0.00045 -0.00098
Cd3 0.02833 0.01230 0.00120
Cd4 -0.00006 -0.00082 0.00222
Eu1 0.00228 0.00015 -0.00075
Eu2 -0.00510 0.00282 0.00009
Eu3 -0.00031 0.00088 -0.00080
Eu4 0.00054 0.00599 0.00449

Se6 moved by 0.00628 0.01362 0.00002; energy -168580.139304
O1 -0.00362 -0.00180 0.00221
O2 0.00359 -0.00508 -0.00492
O3 0.00288 -0.00425 -0.00713
O4 -0.00060 -0.00054 0.00214
O5 0.00040 -0.00379 0.00059
O6 -0.00335 0.00625 -0.00798
O7 0.15591 0.30192 0.04317
O8 -0.00423 -0.01088 -0.00016
O9 -0.00317 -0.00748 0.00002
O10 -0.00183 -0.00105 -0.00055
O11 -0.00097 0.00218 0.00895
O12 0.00349 0.00137 0.00193
O13 -0.00260 -0.00165 -0.00059
O14 -0.00003 0.00098 0.00438
O15 -0.00652 0.00428 0.00007
O16 0.03143 0.06411 -0.06471
O17 0.00314 0.00521 -0.00169
O18 -0.00527 -0.00750 0.00094
O19 -0.00173 -0.00021 0.00023
O20 -0.00103 0.00254 0.00175
O21 0.00037 0.00200 0.00024
O22 0.00286 0.06648 -0.00219
O23 -0.00327 -0.00100 0.00238
O24 -0.00437 -0.00135 -0.00048
O25 0.00392 0.00410 -0.00492
O26 -0.00082 -0.00157 0.00299
O27 0.00122 -0.00093 0.00007
O28 0.00024 -0.00211 0.00207
O29 0.00658 0.00687 0.00041
O30 -0.00058 -0.00024 -0.00077
O31 0.00002 -0.00282 0.00088
O32 0.00451 0.00275 0.00184
O33 0.00231 0.00130 -0.00022
O34 0.00060 -0.00041 0.00043
O35 0.00096 -0.00548 -0.00247
O36 -0.00118 -0.00102 -0.00071
Se1 0.00765 0.00461 -0.00356
Se2 0.00207 0.00126 -0.00158
Se3 -0.00666 0.00150 0.00652
Se4 -0.00798 -0.00863 0.00539
Se5 -0.00007 0.00492 0.00113
Se6 -0.19937 -0.47626 0.04397
Se7 0.01133 -0.01012 -0.00867
Se8 0.01075 0.01716 0.00029
Se9 -0.00616 -0.00820 -0.00468
Se10 0.00137 0.00025 -0.00285
Se11 0.00022 0.00517 -0.00178
Se12 0.00174 -0.00281 -0.00189
Sr1 -0.00190 -0.01012 -0.00427
Sr2 0.00884 -0.00216 0.00674
Sr3 0.01017 -0.00553 -0.00116
Sr4 0.00169 -0.00042 -0.00135
Cd1 0.01979 0.02096 0.01442
Cd2 0.00105 0.00343 0.00111
Cd3 -0.02242 0.02674 -0.02484
Cd4 0.00255 0.00404 -0.00178
Eu1 -0.00451 0.01787 -0.00829
Eu2 -0.00090 0.00007 0.00221
Eu3 -0.00008 0.00021 0.00018
Eu4 -0.00845 0.00489 0.00658

Se6 moved by -0.00628 -0.01362 -0.00002; energy -168580.139103
O1 0.00120 0.00300 -0.00208
O2 -0.00296 0.00649 0.00328
O3 -0.00354 0.00473 0.00641
O4 0.00016 -0.00020 0.00071
O5 0.00210 0.00086 -0.00045
O6 0.00309 -0.00741 0.00948
O7 -0.17386 -0.33247 -0.04520
O8 0.00300 0.01385 0.00136
O9 0.00170 0.00920 -0.00093
O10 0.00178 0.00280 0.00026
O11 0.00174 -0.00441 -0.00989
O12 -0.00064 -0.00248 -0.00121
O13 0.00500 0.00255 -0.00269
O14 0.00225 -0.00272 -0.00521
O15 0.00566 -0.00637 -0.00048
O16 -0.03158 -0.06542 0.06195
O17 -0.00376 -0.00438 0.00189
O18 0.00516 0.00719 -0.00131
O19 0.00046 0.00125 -0.00027
O20 0.00143 -0.00049 -0.00126
O21 -0.00075 -0.00033 0.00137
O22 -0.00818 -0.06557 0.00195
O23 0.00228 -0.00009 -0.00253
O24 0.00208 0.00132 -0.00151
O25 -0.00313 -0.00332 0.00593
O26 -0.00126 0.00070 -0.00461
O27 0.00039 0.00126 -0.00017
O28 -0.00078 0.00077 -0.00142
O29 -0.00452 -0.00802 -0.00027
O30 -0.00151 -0.00074 0.00120
O31 -0.00159 0.00236 -0.00103
O32 -0.00240 -0.00237 -0.00143
O33 -0.00029 -0.00029 0.00053
O34 -0.00155 0.00019 -0.00024
O35 -0.00305 0.00306 0.00024
O36 0.00055 0.00225 -0.00021
Se1 -0.00347 -0.00493 0.00611
Se2 -0.00069 -0.00160 -0.00176
Se3 0.00676 -0.00306 -0.00508
Se4 0.00578 0.00905 -0.00833
Se5 -0.00300 -0.00350 0.00238
Se6 0.22032 0.50911 -0.03789
Se7 -0.01284 0.01245 0.00905
Se8 -0.00793 -0.01875 0.00176
Se9 0.00315 0.00977 0.00239
Se10 0.00103 -0.00285 0.00199
Se11 -0.00162 -0.00011 0.00207
Se12 0.00166 -0.00062 -0.00001
Sr1 0.00074 0.00731 0.00499
Sr2 -0.00744 0.00150 -0.00828
Sr3 -0.00826 0.00522 0.00139
Sr4 -0.00032 0.00188 0.00242
Cd1 -0.02133 -0.02037 -0.01313
Cd2 -0.00016 -0.00059 -0.00101
Cd3 0.02461 -0.02803 0.02530
Cd4 -0.00103 -0.00226 0.00273
Eu1 0.00412 -0.01722 0.00944
Eu2 0.00020 -0.00068 -0.00014
Eu3 0.00074 -0.00157 -0.00003
Eu4 0.00427 -0.00690 -0.00848

Se6 moved by 0.00226 0.00081 0.01481; energy -168580.139388
O1 0.00307 0.00263 -0.00396
O2 0.00011 0.00135 0.00539
O3 -0.00200 -0.00259 0.00119
O4 0.00034 0.00027 -0.00238
O5 0.00159 -0.00022 -0.00186
O6 -0.00441 -0.00383 0.00455
O7 0.04516 0.07103 0.06454
O8 -0.00149 -0.00120 0.00165
O9 0.00321 0.00209 0.00580
O10 0.00035 0.00296 -0.00144
O11 0.00217 0.00088 -0.00342
O12 -0.00188 0.00088 -0.00689
O13 -0.00019 0.00065 0.00118
O14 0.00165 0.00047 -0.00243
O15 -0.00325 -0.00033 0.00186
O16 -0.05246 -0.02990 0.34495
O17 0.00216 -0.00663 0.00118
O18 -0.00554 -0.00838 0.00254
O19 -0.00161 -0.00080 -0.00187
O20 0.00021 -0.00044 -0.00453
O21 -0.00475 0.00348 -0.00525
O22 0.07582 -0.02893 0.06509
O23 0.00348 -0.00023 -0.00309
O24 0.00255 -0.00038 0.00192
O25 0.00589 0.00107 -0.00795
O26 -0.00043 0.00153 -0.00956
O27 -0.00105 0.00057 -0.00315
O28 -0.00028 0.00053 -0.00038
O29 0.00708 0.00152 -0.00033
O30 0.00028 0.00110 -0.00337
O31 -0.00164 0.00301 -0.00270
O32 -0.00475 0.00153 -0.00133
O33 -0.00446 0.00155 -0.00448
O34 -0.00059 -0.00020 -0.00254
O35 -0.00194 0.00013 0.00319
O36 -0.00031 0.00007 0.00049
Se1 -0.00861 -0.00399 0.00507
Se2 0.00011 -0.00301 0.00148
Se3 0.00090 0.00538 -0.00355
Se4 0.01365 0.00214 0.00412
Se5 0.00023 -0.00128 -0.00181
Se6 -0.07296 0.00926 -0.50296
Se7 -0.00452 -0.00597 -0.00139
Se8 0.00453 0.00601 -0.00889
Se9 -0.00521 -0.00522 0.01193
Se10 0.00151 -0.00136 0.00223
Se11 -0.00025 0.00057 0.00753
Se12 0.00306 -0.00220 0.00563
Sr1 -0.00231 0.00734 0.02432
Sr2 0.01620 0.00448 0.01549
Sr3 -0.00261 0.00444 -0.01141
Sr4 0.00081 0.00194 0.00557
Cd1 -0.00042 0.00390 -0.00416
Cd2 0.00026 -0.00075 0.00352
Cd3 -0.00457 -0.02311 0.00370
Cd4 0.00004 -0.00051 0.00267
Eu1 0.00414 -0.02062 0.00290
Eu2 -0.00047 0.00003 -0.00503
Eu3 0.00057 -0.00258 0.00388
Eu4 -0.00622 0.00990 0.00658

Se6 moved by -0.00226 -0.00081 -0.01481; energy -168580.139220
O1 -0.00551 -0.00146 0.00411
O2 0.00067 -0.00010 -0.00727
O3 0.00141 0.00309 -0.00209
O4 -0.00078 -0.00099 0.00522
O5 0.00088 -0.00276 0.00202
O6 0.00414 0.00279 -0.00326
O7 -0.04399 -0.07002 -0.06424
O8 0.00020 0.00403 -0.00038
O9 -0.00471 -0.00041 -0.00677
O10 -0.00043 -0.00123 0.00112
O11 -0.00140 -0.00295 0.00266
O12 0.00480 -0.00193 0.00766
O13 0.00256 0.00026 -0.00449
O14 0.00054 -0.00218 0.00170
O15 0.00234 -0.00172 -0.00226
O16 0.05907 0.03817 -0.37496
O17 -0.00277 0.00775 -0.00102
O18 0.00526 0.00785 -0.00294
O19 0.00031 0.00179 0.00187
O20 0.00014 0.00256 0.00511
O21 0.00436 -0.00176 0.00687
O22 -0.07686 0.02846 -0.06551
O23 -0.00456 -0.00096 0.00297
O24 -0.00488 0.00034 -0.00399
O25 -0.00498 -0.00032 0.00896
O26 -0.00166 -0.00248 0.00808
O27 0.00269 -0.00028 0.00310
O28 -0.00024 -0.00191 0.00110
O29 -0.00491 -0.00268 0.00050
O30 -0.00237 -0.00206 0.00379
O31 0.00008 -0.00349 0.00255
O32 0.00696 -0.00119 0.00171
O33 0.00657 -0.00057 0.00480
O34 -0.00034 -0.00004 0.00277
O35 -0.00015 -0.00253 -0.00543
O36 -0.00032 0.00115 -0.00138
Se1 0.01288 0.00383 -0.00244
Se2 0.00130 0.00266 -0.00479
Se3 -0.00098 -0.00706 0.00529
Se4 -0.01619 -0.00181 -0.00695
Se5 -0.00332 0.00271 0.00531
Se6 0.06362 -0.01665 0.53474
Se7 0.00315 0.00818 0.00161
Se8 -0.00179 -0.00754 0.01098
Se9 0.00203 0.00655 -0.01417
Se10 0.00088 -0.00120 -0.00317
Se11 -0.00114 0.00458 -0.00736
Se12 0.00034 -0.00128 -0.00759
Sr1 0.00120 -0.01040 -0.02411
Sr2 -0.01452 -0.00499 -0.01699
Sr3 0.00475 -0.00480 0.01173
Sr4 0.00056 -0.00048 -0.00456
Cd1 -0.00067 -0.00301 0.00582
Cd2 0.00063 0.00359 -0.00339
Cd3 0.00620 0.02225 -0.00405
Cd4 0.00151 0.00230 -0.00182
Eu1 -0.00451 0.02152 -0.00157
Eu2 -0.00023 -0.00062 0.00714
Eu3 0.00008 0.00126 -0.00374
Eu4 0.00204 -0.01180 -0.00858

Se7 moved by 0.01500 -0.00004 0.00001; energy -168580.139545
O1 -0.00075 0.00193 -0.00165
O2 -0.00089 0.00122 0.00010
O3 -0.00195 0.00128 0.00036
O4 0.00066 -0.00078 0.00295
O5 0.00089 -0.00126 -0.00022
O6 0.00608 -0.00133 0.00059
O7 -0.00344 0.00039 0.00106
O8 -0.00083 0.00479 0.00133
O9 -0.00117 0.00196 -0.00037
O10 0.00117 0.00041 -0.00005
O11 0.00028 0.00097 -0.00451
O12 -0.00069 0.00046 -0.00208
O13 0.00647 -0.00274 0.00046
O14 0.06713 0.00015 -0.06747
O15 0.25230 -0.11360 0.02882
O16 -0.00254 -0.00069 0.00509
O17 -0.00355 -0.00235 -0.00054
O18 -0.00343 0.00140 -0.00047
O19 0.00298 0.00750 0.00387
O20 0.00090 0.00015 0.00171
O21 -0.00250 -0.00207 0.00344
O22 -0.01668 0.00383 -0.00091
O23 -0.00167 0.00013 -0.00156
O24 -0.00337 0.00415 -0.00538
O25 -0.00501 0.00051 -0.00129
O26 -0.00151 -0.00041 -0.00082
O27 -0.00044 -0.00055 -0.00128
O28 0.00145 -0.00222 -0.00053
O29 0.12821 0.13617 0.02307
O30 -0.00198 -0.00118 0.00166
O31 -0.00086 -0.00120 -0.00012
O32 0.00186 -0.00017 0.00186
O33 0.00179 0.00016 0.00027
O34 0.00337 -0.00365 -0.00269
O35 0.00017 -0.00820 -0.00060
O36 -0.00002 -0.00340 -0.00064
Se1 0.00444 -0.00125 0.00415
Se2 -0.00016 0.00118 -0.00108
Se3 0.00218 -0.00033 -0.00037
Se4 -0.00137 -0.00078 -0.00370
Se5 0.00105 0.01224 0.00350
Se6 0.02500 0.00245 -0.00682
Se7 -0.48587 -0.02906 0.00850
Se8 0.00275 -0.00448 -0.00035
Se9 0.00226 0.00065 0.00794
Se10 -0.00580 -0.00272 0.00107
Se11 0.00088 0.00218 0.00036
Se12 0.00132 0.00072 -0.00620
Sr1 0.00153 -0.00170 -0.00066
Sr2 0.02643 -0.00634 -0.01483
Sr3 0.01495 0.00679 0.02156
Sr4 -0.00312 -0.00064 0.00066
Cd1 -0.00322 -0.00639 -0.00652
Cd2 0.00108 -0.00025 0.00083
Cd3 0.00643 -0.00346 0.00129
Cd4 -0.00438 0.00095 0.00344
Eu1 0.00027 0.00249 -0.00037
Eu2 -0.01981 -0.00909 -0.00112
Eu3 -0.00014 0.00029 0.00065
Eu4 0.01082 0.01480 0.00466

Se7 moved by -0.01500 0.00004 -0.00001; energy -168580.139476
O1 -0.00171 -0.00077 0.00183
O2 0.00161 0.00013 -0.00182
O3 0.00133 -0.00083 -0.00117
O4 -0.00109 0.00003 0.00001
O5 0.00161 -0.00171 0.00037
O6 -0.00638 0.00020 0.00090
O7 0.00440 0.00055 -0.00120
O8 -0.00041 -0.00184 -0.00015
O9 -0.00031 -0.00020 -0.00060
O10 -0.00120 0.00132 -0.00024
O11 0.00057 -0.00311 0.00361
O12 0.00359 -0.00156 0.00283
O13 -0.00415 0.00356 -0.00391
O14 -0.06426 -0.00144 0.06632
O15 -0.27474 0.12356 -0.03618
O16 0.00275 -0.00009 -0.00541
O17 0.00299 0.00334 0.00075
O18 0.00326 -0.00187 0.00000
O19 -0.00433 -0.00653 -0.00394
O20 -0.00058 0.00193 -0.00120
O21 0.00206 0.00385 -0.00198
O22 0.01308 -0.00330 0.00107
O23 0.00061 -0.00127 0.00149
O24 0.00107 -0.00424 0.00337
O25 0.00589 0.00022 0.00220
O26 -0.00058 -0.00051 -0.00068
O27 0.00210 0.00084 0.00124
O28 -0.00200 0.00089 0.00121
O29 -0.12337 -0.12888 -0.02252
O30 -0.00012 0.00023 -0.00126
O31 -0.00072 0.00071 -0.00002
O32 0.00031 0.00052 -0.00143
O33 0.00031 0.00084 0.00010
O34 -0.00435 0.00346 0.00292
O35 -0.00229 0.00581 -0.00166
O36 -0.00075 0.00456 -0.00033
Se1 -0.00016 0.00105 -0.00163
Se2 0.00154 -0.00150 -0.00230
Se3 -0.00222 -0.00125 0.00196
Se4 -0.00101 0.00115 0.00073
Se5 -0.00396 -0.01089 0.00008
Se6 -0.02454 -0.00142 0.00868
Se7 0.50258 0.01032 -0.00085
Se8 -0.00004 0.00283 0.00250
Se9 -0.00539 0.00084 -0.01015
Se10 0.00825 0.00012 -0.00197
Se11 -0.00231 0.00296 -0.00016
Se12 0.00222 -0.00419 0.00435
Sr1 -0.00271 -0.00126 0.00122
Sr2 -0.02528 0.00601 0.01356
Sr3 -0.01291 -0.00717 -0.02167
Sr4 0.00454 0.00200 0.00021
Cd1 0.00191 0.00713 0.00785
Cd2 -0.00020 0.00310 -0.00072
Cd3 -0.00473 0.00240 -0.00129
Cd4 0.00575 0.00106 -0.00263
Eu1 -0.00064 -0.00169 0.00162
Eu2 0.01924 0.00845 0.00330
Eu3 0.00080 -0.00163 -0.00052
Eu4 -0.01498 -0.01680 -0.00669

Se7 moved by 0.00628 0.01362 0.00002; energy -168580.138864
O1 -0.00112 0.00044 -0.00012
O2 0.00058 -0.00268 0.00112
O3 0.00072 -0.00002 0.00030
O4 0.00047 -0.00097 0.00590
O5 0.00163 -0.00324 0.00029
O6 0.00305 0.00480 -0.00291
O7 0.00573 0.00799 0.00030
O8 0.00231 -0.00218 -0.00126
O9 -0.00001 -0.00087 -0.00040
O10 0.00120 -0.00005 -0.00007
O11 0.00404 0.00270 0.00067
O12 0.00101 0.00080 0.00009
O13 -0.00062 -0.00322 -0.00047
O14 0.03261 0.06089 -0.05864
O15 0.00590 0.06324 -0.00070
O16 -0.00091 0.00117 0.00480
O17 -0.00158 -0.00041 0.00060
O18 -0.00344 -0.00177 0.00071
O19 0.00312 0.00160 -0.00243
O20 -0.00290 0.00093 0.00288
O21 -0.00336 -0.00007 0.00107
O22 -0.00725 0.00559 0.00064
O23 -0.00139 0.00072 0.00149
O24 0.00119 0.00153 -0.00003
O25 -0.00125 0.00336 -0.00437
O26 -0.00127 -0.00071 -0.00032
O27 -0.00059 -0.00229 -0.00104
O28 0.00127 -0.00579 -0.00096
O29 0.18248 0.36462 0.05444
O30 -0.00386 -0.00216 0.00249
O31 -0.00180 -0.00240 0.00030
O32 0.00038 0.00215 0.00560
O33 0.00263 0.00163 0.00065
O34 0.00142 -0.00414 -0.00462
O35 -0.00334 -0.01451 -0.00240
O36 -0.00603 -0.00928 -0.00251
Se1 0.00210 -0.00063 -0.00007
Se2 0.00084 0.00197 -0.00350
Se3 0.00017 0.00085 -0.00237
Se4 -0.00366 -0.00514 -0.00510
Se5 0.01159 0.01818 0.00737
Se6 0.01210 -0.01085 -0.00836
Se7 -0.23813 -0.53764 0.02018
Se8 0.00148 0.00303 0.00103
Se9 -0.00273 -0.00745 0.00407
Se10 -0.00289 0.00275 0.00246
Se11 -0.00005 0.00394 0.00015
Se12 0.00805 0.00237 -0.00642
Sr1 0.00033 -0.00240 -0.00155
Sr2 0.00852 -0.00571 -0.00162
Sr3 0.00793 -0.00233 0.00684
Sr4 -0.00220 -0.00853 0.00040
Cd1 -0.00740 0.00384 0.00784
Cd2 0.00016 0.00182 0.00016
Cd3 0.00062 -0.00045 0.00175
Cd4 -0.00802 0.01921 -0.01189
Eu1 0.00090 0.00407 -0.00052
Eu2 -0.01847 0.02863 -0.01948
Eu3 0.00103 0.00111 0.00029
Eu4 0.01669 0.02196 0.00724

Se7 moved by -0.00628 -0.01362 -0.00002; energy -168580.139046
O1 -0.00133 0.00074 0.00027
O2 0.00018 0.00395 -0.00280
O3 -0.00132 0.00044 -0.00112
O4 -0.00091 0.00021 -0.00293
O5 0.00085 0.00026 -0.00015
O6 -0.00331 -0.00595 0.00423
O7 -0.00486 -0.00709 -0.00038
O8 -0.00358 0.00513 0.00247
O9 -0.00150 0.00264 -0.00057
O10 -0.00125 0.00177 -0.00021
O11 -0.00318 -0.00485 -0.00148
O12 0.00190 -0.00190 0.00069
O13 0.00295 0.00402 -0.00291
O14 -0.02996 -0.06182 0.05947
O15 -0.00546 -0.06560 0.00068
O16 0.00111 -0.00188 -0.00520
O17 0.00099 0.00134 -0.00039
O18 0.00323 0.00138 -0.00119
O19 -0.00432 -0.00049 0.00239
O20 0.00323 0.00110 -0.00231
O21 0.00292 0.00175 0.00044
O22 0.00352 -0.00505 -0.00050
O23 0.00033 -0.00182 -0.00158
O24 -0.00348 -0.00154 -0.00201
O25 0.00204 -0.00257 0.00528
O26 -0.00082 -0.00019 -0.00121
O27 0.00219 0.00259 0.00094
O28 -0.00173 0.00436 0.00157
O29 -0.16000 -0.33220 -0.05034
O30 0.00176 0.00118 -0.00207
O31 0.00021 0.00189 -0.00043
O32 0.00177 -0.00173 -0.00508
O33 -0.00054 -0.00061 -0.00030
O34 -0.00234 0.00386 0.00474
O35 0.00122 0.01207 0.00020
O36 0.00537 0.01051 0.00156
Se1 0.00220 0.00040 0.00262
Se2 0.00056 -0.00227 0.00010
Se3 -0.00022 -0.00237 0.00391
Se4 0.00124 0.00535 0.00216
Se5 -0.01482 -0.01688 -0.00390
Se6 -0.01182 0.01159 0.01033
Se7 0.21442 0.50553 -0.02535
Se8 0.00122 -0.00473 0.00113
Se9 -0.00045 0.00883 -0.00638
Se10 0.00518 -0.00530 -0.00325
Se11 -0.00132 0.00116 0.00008
Se12 -0.00455 -0.00571 0.00451
Sr1 -0.00150 -0.00056 0.00212
Sr2 -0.00685 0.00519 0.00003
Sr3 -0.00572 0.00215 -0.00657
Sr4 0.00353 0.00982 0.00057
Cd1 0.00630 -0.00297 -0.00652
Cd2 0.00073 0.00105 -0.00005
Cd3 0.00101 -0.00046 -0.00179
Cd4 0.00966 -0.01728 0.01293
Eu1 -0.00122 -0.00332 0.00172
Eu2 0.01735 -0.02881 0.02113
Eu3 -0.00037 -0.00244 -0.00013
Eu4 -0.02049 -0.02382 -0.00915

Se7 moved by 0.00226 0.00081 0.01481; energy -168580.139202
O1 -0.00035 0.00230 -0.00295
O2 0.00003 0.00141 -0.00193
O3 -0.00038 -0.00012 -0.00303
O4 -0.00013 0.00057 -0.01173
O5 0.00117 0.00084 -0.00115
O6 0.00757 0.00075 -0.00996
O7 0.00616 0.00213 0.00036
O8 -0.00212 0.00471 0.00616
O9 -0.00034 -0.00022 0.00077
O10 -0.00253 0.00141 -0.00405
O11 -0.00866 -0.00161 -0.00197
O12 -0.00297 0.00050 -0.00496
O13 -0.00376 -0.00777 0.00093
O14 -0.06556 -0.02457 0.36196
O15 0.06987 -0.03048 0.06809
O16 0.00071 0.00090 -0.00187
O17 -0.00149 -0.00078 -0.00195
O18 -0.00075 0.00062 0.00099
O19 0.00153 -0.00385 0.00215
O20 0.00511 0.00106 -0.00284
O21 0.00280 -0.00024 0.00422
O22 -0.00508 0.00075 0.00223
O23 -0.00036 -0.00179 -0.00465
O24 -0.00490 0.00283 -0.00582
O25 -0.00531 -0.00268 0.00394
O26 -0.00038 0.00045 -0.00430
O27 0.00073 0.00236 -0.00069
O28 -0.00088 0.00004 0.00477
O29 0.04640 0.08194 0.06984
O30 0.00348 0.00124 -0.00403
O31 0.00006 0.00196 -0.00237
O32 0.00176 0.00363 -0.00200
O33 -0.00364 0.00196 -0.00848
O34 -0.00070 -0.00210 0.00044
O35 0.00055 -0.00253 0.00213
O36 0.00756 0.00407 0.01151
Se1 0.00381 -0.00062 0.00715
Se2 0.00210 -0.00378 0.00759
Se3 0.00043 -0.00077 0.00322
Se4 -0.00426 -0.00982 0.01336
Se5 0.00135 0.01031 -0.01405
Se6 -0.00309 -0.00641 -0.00054
Se7 -0.06571 -0.00602 -0.53657
Se8 0.00111 -0.00359 -0.00239
Se9 0.01095 0.00584 0.00621
Se10 0.00175 0.00140 -0.00337
Se11 -0.00072 0.00005 0.00294
Se12 -0.01028 -0.00538 0.00320
Sr1 -0.00083 -0.00009 0.00532
Sr2 -0.00036 0.00387 -0.01394
Sr3 0.01713 0.00398 0.01870
Sr4 -0.00109 0.01172 0.02427
Cd1 -0.00607 0.01211 0.00996
Cd2 0.00033 -0.00058 0.00389
Cd3 0.00105 0.00000 -0.00698
Cd4 0.01103 -0.02970 0.00666
Eu1 -0.00066 -0.00033 0.00266
Eu2 -0.00385 -0.02104 0.00231
Eu3 0.00023 -0.00315 0.00380
Eu4 0.00044 0.00234 -0.00315

Se7 moved by -0.00226 -0.00081 -0.01481; energy -168580.139334
O1 -0.00209 -0.00114 0.00310
O2 0.00071 -0.00006 0.00015
O3 -0.00026 0.00056 0.00217
O4 -0.00031 -0.00125 0.01451
O5 0.00132 -0.00378 0.00130
O6 -0.00800 -0.00190 0.01131
O7 -0.00541 -0.00119 -0.00049
O8 0.00086 -0.00176 -0.00491
O9 -0.00119 0.00201 -0.00178
O10 0.00244 0.00036 0.00374
O11 0.00938 -0.00053 0.00121
O12 0.00581 -0.00157 0.00572
O13 0.00623 0.00877 -0.00431
O14 0.06061 0.01522 -0.33348
O15 -0.07379 0.02960 -0.06822
O16 -0.00049 -0.00163 0.00135
O17 0.00094 0.00177 0.00213
O18 0.00059 -0.00102 -0.00147
O19 -0.00278 0.00479 -0.00211
O20 -0.00468 0.00106 0.00338
O21 -0.00320 0.00194 -0.00262
O22 0.00140 -0.00026 -0.00211
O23 -0.00065 0.00061 0.00448
O24 0.00256 -0.00290 0.00372
O25 0.00605 0.00337 -0.00289
O26 -0.00172 -0.00138 0.00280
O27 0.00092 -0.00204 0.00066
O28 0.00034 -0.00136 -0.00404
O29 -0.04447 -0.08272 -0.07027
O30 -0.00557 -0.00220 0.00446
O31 -0.00162 -0.00240 0.00221
O32 0.00040 -0.00338 0.00238
O33 0.00570 -0.00100 0.00882
O34 -0.00025 0.00183 -0.00017
O35 -0.00261 0.00025 -0.00440
O36 -0.00822 -0.00278 -0.01241
Se1 0.00048 0.00044 -0.00454
Se2 -0.00072 0.00338 -0.01086
Se3 -0.00048 -0.00081 -0.00155
Se4 0.00202 0.01042 -0.01646
Se5 -0.00447 -0.00901 0.01771
Se6 0.00325 0.00726 0.00269
Se7 0.07474 0.01457 0.50763
Se8 0.00161 0.00187 0.00459
Se9 -0.01386 -0.00434 -0.00858
Se10 0.00065 -0.00394 0.00239
Se11 -0.00069 0.00506 -0.00276
Se12 0.01368 0.00187 -0.00518
Sr1 -0.00033 -0.00286 -0.00469
Sr2 0.00186 -0.00431 0.01224
Sr3 -0.01526 -0.00424 -0.01849
Sr4 0.00238 -0.01010 -0.02287
Cd1 0.00505 -0.01149 -0.00857
Cd2 0.00057 0.00341 -0.00376
Cd3 0.00058 -0.00094 0.00688
Cd4 -0.00937 0.03115 -0.00577
Eu1 0.00034 0.00106 -0.00136
Eu2 0.00314 0.02033 0.00007
Eu3 0.00042 0.00183 -0.00368
Eu4 -0.00458 -0.00448 0.00100

Se8 moved by 0.01500 -0.00004 0.00001; energy -168580.139345
O1 0.00049 -0.00018 0.00048
O2 -0.00335 -0.00285 0.01108
O3 0.00753 -0.00148 -0.00122
O4 -0.00050 0.00020 -0.00026
O5 0.00247 0.00160 -0.00179
O6 -0.00037 0.00065 0.00054
O7 -0.00032 -0.00368 0.00004
O8 0.07357 -0.03556 -0.02880
O9 0.17667 -0.05832 0.13330
O10 -0.00224 0.00244 -0.00284
O11 -0.00170 -0.00517 -0.00253
O12 0.00135 -0.00124 0.00021
O13 -0.00185 0.00169 -0.00193
O14 0.00180 -0.00132 -0.00055
O15 -0.00111 0.00245 -0.00128
O16 -0.00032 -0.00306 -0.00158
O17 -0.00159 -0.00385 0.00258
O18 0.23383 0.11345 -0.11682
O19 0.00069 0.00394 -0.00323
O20 0.00074 0.00029 0.00130
O21 -0.00132 -0.00127 0.00115
O22 -0.00171 -0.00433 -0.00068
O23 0.00220 -0.00060 0.00084
O24 0.00446 0.00171 0.00846
O25 -0.00259 -0.00283 0.00300
O26 -0.00130 -0.00027 -0.00011
O27 0.00095 0.00137 0.00161
O28 -0.00403 -0.00193 -0.00631
O29 -0.00148 -0.00020 -0.00072
O30 -0.00179 -0.00130 0.00094
O31 -0.00239 0.00043 -0.00075
O32 -0.00101 0.00070 0.00134
O33 0.00029 0.00089 -0.00029
O34 -0.00427 0.00197 -0.00177
O35 -0.00782 -0.00084 -0.00133
O36 -0.00325 0.00518 0.00262
Se1 -0.00846 0.00298 -0.00249
Se2 0.00283 -0.00141 -0.00031
Se3 -0.00399 0.00625 -0.01473
Se4 -0.00065 -0.00085 -0.00088
Se5 0.00633 -0.00147 0.00247
Se6 0.00386 0.00892 0.00315
Se7 0.00067 0.00057 -0.00025
Se8 -0.51532 -0.01917 -0.00044
Se9 -0.00034 0.00553 -0.00033
Se10 0.00510 -0.00429 0.01175
Se11 -0.00291 -0.00148 -0.00292
Se12 0.00242 -0.00060 -0.00190
Sr1 -0.00140 -0.00011 0.00042
Sr2 -0.00760 0.00281 -0.00266
Sr3 0.00067 -0.00196 0.00079
Sr4 0.00105 -0.00080 0.00154
Cd1 -0.00179 -0.01360 0.00538
Cd2 -0.00092 0.00200 0.00152
Cd3 0.00787 0.01635 0.00450
Cd4 -0.00553 -0.00137 0.00494
Eu1 0.01078 0.00168 0.01171
Eu2 0.02730 -0.01109 -0.00664
Eu3 0.00228 -0.00057 0.00005
Eu4 0.01699 0.00303 -0.00937

Se8 moved by -0.01500 0.00004 -0.00001; energy -168580.139239
O1 -0.00292 0.00137 -0.00034
O2 0.00413 0.00415 -0.01257
O3 -0.00803 0.00187 0.00040
O4 0.00003 -0.00092 0.00311
O5 0.00002 -0.00460 0.00201
O6 0.00009 -0.00174 0.00086
O7 0.00117 0.00475 -0.00011
O8 -0.07486 0.03738 0.02934
O9 -0.18305 0.06382 -0.14348
O10 0.00211 -0.00067 0.00249
O11 0.00253 0.00313 0.00176
O12 0.00155 0.00015 0.00059
O13 0.00415 -0.00083 -0.00129
O14 0.00038 -0.00035 -0.00028
O15 0.00021 -0.00453 0.00087
O16 0.00054 0.00234 0.00114
O17 0.00100 0.00475 -0.00233
O18 -0.24293 -0.12401 0.12502
O19 -0.00189 -0.00289 0.00322
O20 -0.00035 0.00177 -0.00078
O21 0.00091 0.00297 0.00038
O22 -0.00193 0.00483 0.00082
O23 -0.00322 -0.00057 -0.00096
O24 -0.00666 -0.00178 -0.01053
O25 0.00339 0.00359 -0.00204
O26 -0.00080 -0.00065 -0.00136
O27 0.00062 -0.00107 -0.00168
O28 0.00359 0.00058 0.00686
O29 0.00362 -0.00095 0.00081
O30 -0.00027 0.00033 -0.00054
O31 0.00080 -0.00092 0.00062
O32 0.00316 -0.00031 -0.00089
O33 0.00179 0.00012 0.00064
O34 0.00334 -0.00219 0.00193
O35 0.00579 -0.00160 -0.00090
O36 0.00262 -0.00404 -0.00364
Se1 0.01270 -0.00313 0.00516
Se2 -0.00138 0.00107 -0.00306
Se3 0.00384 -0.00773 0.01601
Se4 -0.00174 0.00117 -0.00206
Se5 -0.00946 0.00298 0.00100
Se6 -0.00360 -0.00811 -0.00113
Se7 -0.00213 0.00159 0.00061
Se8 0.53118 0.02517 0.00396
Se9 -0.00273 -0.00411 -0.00200
Se10 -0.00282 0.00163 -0.01245
Se11 0.00158 0.00662 0.00306
Se12 0.00099 -0.00283 0.00002
Sr1 0.00020 -0.00283 0.00016
Sr2 0.00904 -0.00313 0.00106
Sr3 0.00144 0.00171 -0.00062
Sr4 0.00033 0.00224 -0.00050
Cd1 0.00069 0.01436 -0.00386
Cd2 0.00177 0.00086 -0.00141
Cd3 -0.00637 -0.01715 -0.00448
Cd4 0.00731 0.00311 -0.00415
Eu1 -0.01114 -0.00094 -0.01066
Eu2 -0.02760 0.01021 0.00853
Eu3 -0.00161 -0.00078 0.00009
Eu4 -0.02118 -0.00523 0.00755

Se8 moved by 0.00628 0.01362 0.00002; energy -168580.138848
O1 -0.00041 0.00196 -0.00139
O2 -0.00159 0.00523 0.00639
O3 0.00262 -0.00154 0.00088
O4 0.00000 -0.00067 0.00052
O5 0.00251 0.00567 -0.00470
O6 0.00020 -0.00158 0.00108
O7 -0.00476 -0.01583 0.00042
O8 -0.00953 0.24506 0.13124
O9 0.01492 0.05838 -0.00728
O10 -0.00047 0.00161 -0.00113
O11 -0.00115 -0.01205 -0.00757
O12 0.00072 -0.00216 0.00008
O13 0.00097 0.00079 -0.00118
O14 0.00252 -0.00402 0.00144
O15 0.00482 -0.00362 -0.00093
O16 -0.00173 -0.00378 -0.00179
O17 -0.00183 -0.00335 0.00081
O18 0.20363 0.17683 -0.12234
O19 0.00487 0.00644 0.00203
O20 0.00107 -0.00180 0.00203
O21 -0.00206 -0.00311 0.00073
O22 -0.00638 -0.00820 -0.00155
O23 -0.00035 -0.00077 -0.00054
O24 -0.00015 0.00258 -0.00074
O25 -0.00686 -0.00680 0.00637
O26 -0.00179 0.00113 0.00203
O27 0.00169 0.00414 0.00262
O28 -0.00520 0.00590 -0.00498
O29 -0.00111 -0.00338 -0.00068
O30 -0.00175 -0.00106 0.00138
O31 -0.00122 0.00043 0.00001
O32 0.00099 0.00037 0.00015
O33 0.00099 0.00030 -0.00003
O34 -0.00431 0.00287 0.00048
O35 -0.00449 0.00331 -0.00177
O36 0.00422 0.00561 0.00154
Se1 0.00199 -0.00134 0.00671
Se2 0.00102 -0.00076 -0.00153
Se3 0.00088 0.00523 -0.00912
Se4 -0.00044 0.00091 -0.00177
Se5 -0.00050 -0.00269 0.00026
Se6 0.01181 0.01732 0.00583
Se7 -0.00346 0.00630 -0.00231
Se8 -0.23051 -0.53410 0.00315
Se9 0.00333 0.01068 -0.00060
Se10 0.00293 -0.01110 0.00997
Se11 -0.00383 -0.00716 -0.00580
Se12 0.00174 0.00087 -0.00127
Sr1 -0.00036 0.00078 -0.00007
Sr2 -0.00838 0.02380 -0.01518
Sr3 -0.00046 0.00374 0.00253
Sr4 -0.00025 0.00132 0.00038
Cd1 -0.00817 0.00922 -0.01315
Cd2 0.00055 0.00100 0.00043
Cd3 0.02842 0.02513 0.00397
Cd4 -0.01392 0.00744 0.01816
Eu1 0.00347 -0.00293 0.00681
Eu2 0.00055 -0.00542 0.00029
Eu3 0.00094 -0.00150 -0.00070
Eu4 0.02300 -0.00161 -0.01060

Se8 moved by -0.00628 -0.01362 -0.00002; energy -168580.138829
O1 -0.00201 -0.00078 0.00152
O2 0.00249 -0.00372 -0.00812
O3 -0.00314 0.00198 -0.00172
O4 -0.00046 -0.00005 0.00229
O5 0.00000 -0.00863 0.00486
O6 -0.00048 0.00047 0.00034
O7 0.00557 0.01673 -0.00042
O8 0.00641 -0.22597 -0.11747
O9 -0.01567 -0.05728 0.00801
O10 0.00035 0.00019 0.00075
O11 0.00196 0.00990 0.00670
O12 0.00217 0.00108 0.00068
O13 0.00131 0.00018 -0.00208
O14 -0.00033 0.00233 -0.00227
O15 -0.00573 0.00151 0.00053
O16 0.00197 0.00301 0.00145
O17 0.00126 0.00432 -0.00061
O18 -0.22047 -0.19080 0.13602
O19 -0.00615 -0.00543 -0.00207
O20 -0.00070 0.00387 -0.00153
O21 0.00162 0.00484 0.00078
O22 0.00276 0.00876 0.00171
O23 -0.00067 -0.00042 0.00041
O24 -0.00208 -0.00266 -0.00138
O25 0.00768 0.00753 -0.00543
O26 -0.00031 -0.00206 -0.00354
O27 -0.00010 -0.00383 -0.00266
O28 0.00465 -0.00723 0.00560
O29 0.00323 0.00218 0.00076
O30 -0.00031 0.00011 -0.00099
O31 -0.00038 -0.00089 -0.00017
O32 0.00114 -0.00002 0.00031
O33 0.00109 0.00069 0.00037
O34 0.00335 -0.00309 -0.00030
O35 0.00234 -0.00575 -0.00045
O36 -0.00488 -0.00436 -0.00245
Se1 0.00227 0.00121 -0.00407
Se2 0.00042 0.00038 -0.00178
Se3 -0.00095 -0.00672 0.01056
Se4 -0.00196 -0.00056 -0.00117
Se5 -0.00247 0.00408 0.00319
Se6 -0.01157 -0.01641 -0.00387
Se7 0.00199 -0.00411 0.00267
Se8 0.25043 0.53003 -0.02960
Se9 -0.00638 -0.00918 -0.00165
Se10 -0.00057 0.00849 -0.01077
Se11 0.00244 0.01225 0.00595
Se12 0.00168 -0.00433 -0.00060
Sr1 -0.00081 -0.00373 0.00065
Sr2 0.00989 -0.02442 0.01386
Sr3 0.00260 -0.00406 -0.00242
Sr4 0.00163 0.00013 0.00068
Cd1 0.00680 -0.00855 0.01446
Cd2 0.00031 0.00184 -0.00028
Cd3 -0.02636 -0.02571 -0.00383
Cd4 0.01546 -0.00566 -0.01719
Eu1 -0.00368 0.00382 -0.00551
Eu2 -0.00133 0.00481 0.00176
Eu3 -0.00027 0.00015 0.00086
Eu4 -0.02705 -0.00043 0.00865

Se8 moved by 0.00226 0.00081 0.01481; energy -168580.139247
O1 0.00281 0.00283 -0.00618
O2 0.00286 0.00133 0.00714
O3 0.00729 0.00247 -0.00628
O4 -0.00009 0.00032 -0.00560
O5 0.00111 -0.00085 -0.00642
O6 0.00081 0.00037 0.00053
O7 0.00288 0.00087 0.00644
O8 -0.02320 0.15796 0.15297
O9 0.15566 -0.06457 0.22058
O10 -0.00514 0.00416 -0.00780
O11 0.00047 -0.00689 -0.00599
O12 -0.00089 0.00070 -0.00489
O13 -0.01066 0.00240 0.00471
O14 0.00154 -0.00218 0.00095
O15 0.00025 -0.00154 0.00296
O16 -0.00291 -0.00514 0.00556
O17 0.00076 0.00205 0.00001
O18 -0.07860 -0.05935 0.10643
O19 -0.00551 0.00131 -0.00373
O20 -0.00026 0.00141 -0.00246
O21 -0.00252 0.00204 -0.00119
O22 -0.00091 0.00116 0.00395
O23 0.00128 -0.00645 -0.00451
O24 0.00165 -0.00307 -0.00146
O25 0.00164 0.00108 -0.00099
O26 -0.00046 -0.00037 -0.01072
O27 0.00192 0.00097 -0.00418
O28 -0.00344 0.00360 0.00269
O29 0.00194 -0.00033 0.00186
O30 0.00001 0.00023 -0.00321
O31 -0.00244 0.00120 -0.00291
O32 -0.00013 -0.00192 -0.00083
O33 0.00049 0.00042 -0.00303
O34 -0.00342 0.00097 -0.00325
O35 -0.00485 -0.00054 0.00415
O36 0.00821 -0.00142 0.00848
Se1 -0.00183 0.00750 0.01991
Se2 0.00496 -0.00370 0.00461
Se3 -0.00939 -0.00183 0.00285
Se4 -0.00191 0.00078 0.00212
Se5 0.00209 0.00131 -0.01259
Se6 0.00085 0.00196 -0.00819
Se7 -0.00211 0.00195 -0.00334
Se8 -0.07134 -0.02476 -0.52240
Se9 -0.00018 0.00229 0.00512
Se10 0.01126 -0.00042 0.00778
Se11 -0.00337 -0.00168 0.01288
Se12 0.00236 -0.00268 0.00288
Sr1 0.00087 -0.00230 0.00406
Sr2 0.00371 -0.01330 0.00248
Sr3 0.00129 0.00161 -0.00304
Sr4 0.00082 -0.00046 0.00572
Cd1 0.00106 -0.03531 0.00434
Cd2 0.00120 0.00068 0.00856
Cd3 0.01950 0.01275 -0.00588
Cd4 -0.01066 0.01258 0.01567
Eu1 0.01998 0.00808 0.01531
Eu2 -0.00521 0.00109 -0.00613
Eu3 -0.00069 -0.00026 0.00528
Eu4 -0.01145 -0.00109 -0.00174

Se8 moved by -0.00226 -0.00081 -0.01481; energy -168580.139127
O1 -0.00530 -0.00168 0.00638
O2 -0.00213 -0.00003 -0.00890
O3 -0.00792 -0.00208 0.00545
O4 -0.00037 -0.00106 0.00846
O5 0.00140 -0.00210 0.00654
O6 -0.00109 -0.00146 0.00086
O7 -0.00208 0.00011 -0.00654
O8 0.02108 -0.14426 -0.14750
O9 -0.17200 0.07475 -0.24037
O10 0.00506 -0.00243 0.00747
O11 0.00031 0.00476 0.00522
O12 0.00380 -0.00181 0.00570
O13 0.01304 -0.00150 -0.00804
O14 0.00065 0.00049 -0.00175
O15 -0.00119 -0.00053 -0.00339
O16 0.00317 0.00446 -0.00608
O17 -0.00133 -0.00109 0.00018
O18 0.07551 0.05679 -0.10690
O19 0.00423 -0.00030 0.00379
O20 0.00065 0.00066 0.00301
O21 0.00213 -0.00034 0.00277
O22 -0.00272 -0.00067 -0.00384
O23 -0.00234 0.00536 0.00442
O24 -0.00393 0.00295 -0.00071
O25 -0.00086 -0.00039 0.00202
O26 -0.00161 -0.00054 0.00922
O27 -0.00026 -0.00066 0.00415
O28 0.00304 -0.00493 -0.00195
O29 0.00015 -0.00087 -0.00178
O30 -0.00209 -0.00121 0.00363
O31 0.00087 -0.00170 0.00277
O32 0.00228 0.00232 0.00128
O33 0.00157 0.00058 0.00338
O34 0.00242 -0.00119 0.00351
O35 0.00273 -0.00187 -0.00644
O36 -0.00890 0.00269 -0.00941
Se1 0.00611 -0.00778 -0.01757
Se2 -0.00357 0.00337 -0.00797
Se3 0.00941 0.00030 -0.00126
Se4 -0.00047 -0.00047 -0.00505
Se5 -0.00513 0.00007 0.01618
Se6 -0.00058 -0.00105 0.01035
Se7 0.00068 0.00025 0.00368
Se8 0.09267 0.00561 0.53944
Se9 -0.00287 -0.00079 -0.00745
Se10 -0.00877 -0.00214 -0.00870
Se11 0.00191 0.00675 -0.01267
Se12 0.00103 -0.00076 -0.00482
Sr1 -0.00207 -0.00067 -0.00347
Sr2 -0.00233 0.01288 -0.00408
Sr3 0.00081 -0.00197 0.00324
Sr4 0.00057 0.00191 -0.00471
Cd1 -0.00231 0.03643 -0.00285
Cd2 -0.00031 0.00222 -0.00847
Cd3 -0.01791 -0.01366 0.00579
Cd4 0.01218 -0.01066 -0.01480
Eu1 -0.02048 -0.00732 -0.01413
Eu2 0.00448 -0.00163 0.00830
Eu3 0.00136 -0.00108 -0.00516
Eu4 0.00754 -0.00100 -0.00038

Se9 moved by 0.01500 -0.00004 0.00001; energy -168580.139215
O1 -0.00145 0.00165 -0.00010
O2 0.00012 0.00123 -0.00245
O3 -0.00242 0.00175 -0.00300
O4 -0.00426 -0.00436 0.01361
O5 0.00039 -0.00603 0.00007
O6 0.00164 -0.00131 0.00116
O7 0.00167 0.00362 -0.00194
O8 -0.00275 -0.00275 -0.00161
O9 -0.00089 0.00018 -0.00071
O10 0.00768 -0.00081 -0.00090
O11 0.07471 -0.03780 -0.02852
O12 0.18401 -0.06254 0.14537
O13 0.00034 -0.00045 -0.00078
O14 -0.00311 -0.00231 -0.00735
O15 -0.00415 0.00099 -0.00199
O16 -0.00011 -0.00015 0.00046
O17 -0.00177 0.00099 -0.00047
O18 -0.00304 -0.00354 0.00231
O19 -0.00309 0.00059 -0.00045
O20 -0.00675 0.00202 0.00015
O21 -0.00302 0.00567 0.00400
O22 -0.00156 0.00147 0.00187
O23 -0.00242 -0.00019 0.00066
O24 -0.00201 0.00032 -0.00156
O25 0.24816 0.12218 -0.12627
O26 -0.00152 -0.00347 -0.00212
O27 0.00112 -0.00428 -0.00069
O28 0.00054 -0.00127 0.00019
O29 0.00227 0.00295 -0.00322
O30 -0.00392 0.00104 -0.00031
O31 -0.00207 -0.00473 0.00245
O32 0.00381 0.00019 0.00108
O33 0.00649 0.00258 0.01007
O34 -0.00131 0.00342 -0.00100
O35 -0.00047 -0.00206 0.00021
O36 -0.00163 -0.00168 -0.00005
Se1 0.00278 -0.00087 0.00200
Se2 -0.00316 0.00700 -0.01724
Se3 0.00207 -0.00189 0.00217
Se4 -0.01210 0.00310 -0.00549
Se5 -0.00079 0.00206 0.00061
Se6 -0.00233 -0.00359 -0.00203
Se7 0.00314 -0.00185 0.01222
Se8 0.00254 0.00396 0.00202
Se9 -0.53419 -0.02344 -0.00431
Se10 0.00264 -0.00145 -0.00075
Se11 0.00285 0.01154 0.00206
Se12 0.00962 -0.00455 -0.00031
Sr1 0.00978 -0.00056 0.01136
Sr2 0.01903 0.00386 -0.00959
Sr3 0.00291 -0.00013 0.00001
Sr4 0.02824 -0.00964 -0.00706
Cd1 -0.00189 0.00098 0.00212
Cd2 -0.00105 -0.01222 0.00440
Cd3 -0.00578 -0.00281 0.00457
Cd4 0.00810 0.01758 0.00495
Eu1 -0.00097 0.00180 0.00070
Eu2 -0.00011 -0.00190 0.00204
Eu3 0.00003 -0.00270 0.00082
Eu4 -0.01060 0.00264 -0.00340

Se9 moved by -0.01500 0.00004 -0.00001; energy -168580.139327
O1 -0.00100 -0.00050 0.00027
O2 0.00064 0.00008 0.00071
O3 0.00186 -0.00134 0.00220
O4 0.00379 0.00367 -0.01103
O5 0.00205 0.00301 0.00010
O6 -0.00196 0.00018 0.00027
O7 -0.00087 -0.00258 0.00182
O8 0.00144 0.00560 0.00276
O9 -0.00063 0.00158 -0.00031
O10 -0.00786 0.00260 0.00057
O11 -0.07391 0.03680 0.02837
O12 -0.17643 0.05781 -0.13549
O13 0.00203 0.00138 -0.00252
O14 0.00524 0.00059 0.00667
O15 0.00321 -0.00311 0.00163
O16 0.00035 -0.00058 -0.00092
O17 0.00123 0.00001 0.00066
O18 0.00288 0.00309 -0.00278
O19 0.00179 0.00035 0.00042
O20 0.00705 0.00010 0.00035
O21 0.00257 -0.00385 -0.00237
O22 -0.00202 -0.00092 -0.00174
O23 0.00139 -0.00097 -0.00078
O24 -0.00030 -0.00039 -0.00047
O25 -0.23819 -0.11129 0.11836
O26 -0.00056 0.00254 0.00061
O27 0.00052 0.00463 0.00062
O28 -0.00103 -0.00013 0.00049
O29 -0.00023 -0.00422 0.00330
O30 0.00192 -0.00193 0.00064
O31 0.00052 0.00435 -0.00266
O32 -0.00166 0.00021 -0.00064
O33 -0.00454 -0.00158 -0.00971
O34 0.00034 -0.00366 0.00122
O35 -0.00163 -0.00033 -0.00245
O36 0.00096 0.00295 -0.00087
Se1 0.00151 0.00069 0.00055
Se2 0.00465 -0.00745 0.01425
Se3 -0.00217 0.00032 -0.00053
Se4 0.00977 -0.00281 0.00245
Se5 -0.00226 -0.00071 0.00290
Se6 0.00251 0.00438 0.00409
Se7 -0.00449 0.00416 -0.01207
Se8 0.00015 -0.00557 0.00017
Se9 0.51788 0.01708 0.00095
Se10 -0.00025 -0.00106 -0.00016
Se11 -0.00426 -0.00641 -0.00186
Se12 -0.00613 0.00096 -0.00153
Sr1 -0.01092 -0.00236 -0.01053
Sr2 -0.01742 -0.00418 0.00790
Sr3 -0.00081 -0.00019 0.00014
Sr4 -0.02735 0.01143 0.00830
Cd1 0.00073 -0.00015 -0.00066
Cd2 0.00185 0.01514 -0.00437
Cd3 0.00722 0.00188 -0.00453
Cd4 -0.00637 -0.01598 -0.00414
Eu1 0.00065 -0.00107 0.00058
Eu2 -0.00064 0.00136 0.00004
Eu3 0.00063 0.00128 -0.00069
Eu4 0.00656 -0.00485 0.00150

Se9 moved by 0.00628 0.01362 0.00002; energy -168580.138843
O1 -0.00088 -0.00048 0.00048
O2 0.00064 0.00030 -0.00166
O3 -0.00071 0.00083 -0.00128
O4 -0.00247 0.00368 0.00902
O5 -0.00399 -0.01788 0.00033
O6 0.00067 0.00074 -0.00070
O7 0.00165 0.00762 -0.00485
O8 -0.00223 -0.00963 -0.00662
O9 -0.00156 -0.00071 -0.00083
O10 0.00283 -0.00097 0.00123
O11 -0.00698 0.22911 0.11605
O12 0.01694 0.05738 -0.00754
O13 0.00032 -0.00035 -0.00020
O14 -0.00371 0.00548 -0.00581
O15 -0.00384 0.00170 -0.00017
O16 -0.00054 0.00124 0.00251
O17 -0.00064 0.00097 0.00030
O18 -0.00736 -0.00743 0.00565
O19 -0.00271 -0.00206 -0.00054
O20 -0.00346 0.00571 -0.00036
O21 0.00432 0.00574 0.00277
O22 -0.00095 0.00428 0.00283
O23 -0.00070 -0.00042 -0.00015
O24 -0.00124 -0.00022 -0.00123
O25 0.22285 0.18562 -0.13520
O26 -0.00299 -0.00414 -0.00241
O27 -0.00346 -0.00801 -0.00171
O28 0.00133 -0.00385 0.00195
O29 0.00641 0.00531 0.00187
O30 -0.00099 -0.00022 0.00070
O31 -0.00237 -0.00427 0.00070
O32 0.00122 0.00013 -0.00020
O33 0.00182 0.00297 0.00061
O34 0.00460 -0.00252 -0.00072
O35 0.00004 -0.00425 0.00127
O36 -0.00234 -0.00407 -0.00034
Se1 0.00295 0.00071 0.00099
Se2 0.00161 0.00606 -0.01177
Se3 0.00023 -0.00114 0.00081
Se4 -0.00152 -0.00110 0.00365
Se5 -0.00165 0.00388 0.00095
Se6 -0.00322 -0.00917 -0.00486
Se7 0.00078 -0.00822 0.01036
Se8 0.00624 0.00907 0.00176
Se9 -0.24998 -0.52779 0.03039
Se10 -0.00162 0.00386 -0.00267
Se11 0.01084 0.01983 0.00484
Se12 0.00260 -0.00513 -0.00241
Sr1 0.00323 -0.00479 0.00670
Sr2 0.02423 -0.00082 -0.01006
Sr3 0.00169 -0.00091 -0.00065
Sr4 0.00161 -0.00417 -0.00017
Cd1 -0.00040 0.00008 0.00099
Cd2 -0.00707 0.01067 -0.01421
Cd3 -0.01392 0.00601 0.01780
Cd4 0.02806 0.02603 0.00438
Eu1 0.00011 0.00264 0.00014
Eu2 -0.00153 0.00012 0.00091
Eu3 -0.00114 0.00305 0.00247
Eu4 -0.01168 0.02392 -0.01605

Se9 moved by -0.00628 -0.01362 -0.00002; energy -168580.138862
O1 -0.00158 0.00165 -0.00033
O2 0.00011 0.00101 -0.00003
O3 0.00014 -0.00045 0.00051
O4 0.00186 -0.00460 -0.00618
O5 0.00649 0.01502 -0.00023
O6 -0.00099 -0.00187 0.00215
O7 -0.00086 -0.00663 0.00479
O8 0.00095 0.01259 0.00786
O9 0.00006 0.00246 -0.00014
O10 -0.00299 0.00271 -0.00154
O11 0.00963 -0.24785 -0.12938
O12 -0.01482 -0.05785 0.00655
O13 0.00205 0.00126 -0.00308
O14 0.00594 -0.00722 0.00506
O15 0.00292 -0.00380 -0.00021
O16 0.00079 -0.00197 -0.00293
O17 0.00010 0.00000 -0.00009
O18 0.00718 0.00701 -0.00611
O19 0.00142 0.00305 0.00053
O20 0.00389 -0.00361 0.00086
O21 -0.00474 -0.00403 -0.00125
O22 -0.00265 -0.00373 -0.00273
O23 -0.00032 -0.00070 0.00003
O24 -0.00108 0.00016 -0.00080
O25 -0.20554 -0.17184 0.12213
O26 0.00090 0.00325 0.00082
O27 0.00508 0.00830 0.00162
O28 -0.00184 0.00248 -0.00126
O29 -0.00430 -0.00653 -0.00177
O30 -0.00097 -0.00079 -0.00034
O31 0.00081 0.00380 -0.00085
O32 0.00093 0.00029 0.00066
O33 0.00017 -0.00194 -0.00019
O34 -0.00557 0.00231 0.00093
O35 -0.00213 0.00184 -0.00348
O36 0.00170 0.00529 -0.00056
Se1 0.00134 -0.00092 0.00157
Se2 -0.00020 -0.00648 0.00861
Se3 -0.00034 -0.00040 0.00077
Se4 -0.00083 0.00137 -0.00669
Se5 -0.00141 -0.00250 0.00254
Se6 0.00346 0.01001 0.00693
Se7 -0.00221 0.01049 -0.01012
Se8 -0.00356 -0.01075 0.00035
Se9 0.22981 0.53269 -0.00422
Se10 0.00404 -0.00640 0.00177
Se11 -0.01224 -0.01481 -0.00460
Se12 0.00072 0.00166 0.00058
Sr1 -0.00453 0.00170 -0.00613
Sr2 -0.02276 0.00034 0.00850
Sr3 0.00041 0.00059 0.00079
Sr4 -0.00019 0.00567 0.00124
Cd1 -0.00077 0.00076 0.00042
Cd2 0.00815 -0.00766 0.01447
Cd3 0.01560 -0.00698 -0.01794
Cd4 -0.02692 -0.02464 -0.00369
Eu1 -0.00045 -0.00190 0.00113
Eu2 0.00078 -0.00067 0.00115
Eu3 0.00176 -0.00440 -0.00230
Eu4 0.00758 -0.02585 0.01389

Se9 moved by 0.00226 0.00081 0.01481; energy -168580.139113
O1 -0.00025 0.00157 -0.00015
O2 0.00043 0.00139 -0.00785
O3 -0.00559 0.00371 -0.00816
O4 0.00239 0.00060 0.00931
O5 0.00355 -0.00116 0.00652
O6 0.00397 0.00168 -0.00561
O7 0.00011 0.00101 -0.00649
O8 -0.00052 -0.00421 -0.00487
O9 -0.00313 0.00214 -0.00576
O10 0.00763 0.00337 -0.00618
O11 -0.02052 0.14334 0.14461
O12 0.17516 -0.07376 0.24618
O13 0.00235 0.00123 -0.00517
O14 -0.00212 0.00318 0.00157
O15 -0.00323 0.00013 -0.00335
O16 0.00047 -0.00023 -0.00996
O17 -0.00189 0.00162 -0.00266
O18 0.00124 0.00069 -0.00185
O19 0.00020 0.00083 0.00166
O20 -0.00377 0.00171 0.00553
O21 0.00846 -0.00127 0.00969
O22 -0.00092 0.00106 -0.00417
O23 -0.00134 -0.00254 -0.00114
O24 -0.00174 -0.00013 -0.00422
O25 -0.07712 -0.05555 0.10772
O26 -0.00428 -0.00570 0.00499
O27 0.00163 0.00101 0.00393
O28 0.00012 -0.00206 0.00157
O29 -0.00351 0.00038 -0.00354
O30 -0.01298 0.00165 0.00665
O31 0.00029 0.00159 -0.00026
O32 0.00305 -0.00620 -0.00442
O33 0.00361 -0.00278 -0.00033
O34 0.00032 -0.00060 0.00336
O35 -0.00152 -0.00083 -0.00414
O36 -0.00258 0.00216 -0.00252
Se1 0.00141 0.00033 0.00485
Se2 -0.00883 -0.00158 0.00068
Se3 0.00454 -0.00427 0.00719
Se4 -0.00564 0.00841 0.01764
Se5 -0.00078 -0.00044 0.00579
Se6 -0.00219 -0.00366 0.01376
Se7 0.00872 0.00173 0.00827
Se8 0.00260 0.00052 0.00740
Se9 -0.09370 -0.00432 -0.54141
Se10 -0.00024 -0.00048 -0.00386
Se11 0.00014 0.00415 -0.00942
Se12 0.00524 -0.00117 -0.01554
Sr1 0.01907 0.00571 0.01428
Sr2 -0.00836 -0.00030 -0.00146
Sr3 -0.00020 0.00024 0.00508
Sr4 -0.00389 0.00208 -0.00647
Cd1 0.00019 -0.00039 0.00926
Cd2 0.00208 -0.03506 0.00332
Cd3 -0.01034 0.01112 0.01499
Cd4 0.01914 0.01365 -0.00532
Eu1 0.00134 -0.00048 0.00458
Eu2 -0.00020 -0.00136 0.00635
Eu3 0.00056 0.00115 -0.00313
Eu4 0.00131 -0.01460 0.00270

Se9 moved by -0.00226 -0.00081 -0.01481; energy -168580.139240
O1 -0.00220 -0.00042 0.00033
O2 0.00032 -0.00005 0.00611
O3 0.00497 -0.00326 0.00733
O4 -0.00284 -0.00130 -0.00644
O5 -0.00106 -0.00179 -0.00632
O6 -0.00421 -0.00278 0.00698
O7 0.00068 -0.00002 0.00647
O8 -0.00073 0.00714 0.00603
O9 0.00161 -0.00038 0.00474
O10 -0.00769 -0.00158 0.00586
O11 0.02214 -0.15589 -0.14932
O12 -0.15729 0.06424 -0.22608
O13 0.00005 -0.00029 0.00184
O14 0.00420 -0.00492 -0.00245
O15 0.00234 -0.00223 0.00290
O16 -0.00026 -0.00053 0.00952
O17 0.00132 -0.00062 0.00285
O18 -0.00138 -0.00107 0.00132
O19 -0.00146 0.00016 -0.00168
O20 0.00416 0.00037 -0.00496
O21 -0.00884 0.00296 -0.00814
O22 -0.00275 -0.00052 0.00427
O23 0.00031 0.00138 0.00102
O24 -0.00057 0.00006 0.00218
O25 0.08090 0.05845 -0.10677
O26 0.00215 0.00472 -0.00641
O27 -0.00001 -0.00066 -0.00396
O28 -0.00064 0.00069 -0.00091
O29 0.00562 -0.00160 0.00354
O30 0.01090 -0.00258 -0.00622
O31 -0.00186 -0.00204 0.00012
O32 -0.00087 0.00652 0.00483
O33 -0.00157 0.00382 0.00081
O34 -0.00126 0.00035 -0.00312
O35 -0.00059 -0.00157 0.00187
O36 0.00189 -0.00090 0.00156
Se1 0.00287 -0.00050 -0.00230
Se2 0.01014 0.00119 -0.00399
Se3 -0.00459 0.00269 -0.00557
Se4 0.00325 -0.00799 -0.02037
Se5 -0.00226 0.00180 -0.00222
Se6 0.00251 0.00452 -0.01176
Se7 -0.01027 0.00049 -0.00790
Se8 0.00008 -0.00222 -0.00521
Se9 0.07178 0.02290 0.52334
Se10 0.00261 -0.00206 0.00297
Se11 -0.00156 0.00088 0.00948
Se12 -0.00183 -0.00229 0.01357
Sr1 -0.02007 -0.00867 -0.01358
Sr2 0.00969 -0.00014 0.00007
Sr3 0.00230 -0.00057 -0.00491
Sr4 0.00526 -0.00063 0.00743
Cd1 -0.00138 0.00117 -0.00780
Cd2 -0.00114 0.03762 -0.00325
Cd3 0.01205 -0.01222 -0.01503
Cd4 -0.01752 -0.01193 0.00625
Eu1 -0.00167 0.00125 -0.00331
Eu2 -0.00055 0.00083 -0.00423
Eu3 0.00010 -0.00246 0.00322
Eu4 -0.00529 0.01248 -0.00459

Se10 moved by 0.01500 -0.00004 0.00001; energy -168580.139502
O1 0.00476 -0.00012 0.00027
O2 0.00119 0.00029 0.00035
O3 0.00092 -0.00025 -0.00031
O4 -0.00122 0.00022 0.00271
O5 -0.00293 -0.00143 0.00129
O6 0.00041 0.00088 -0.00120
O7 0.00014 0.00088 -0.00032
O8 -0.00082 0.00344 -0.00373
O9 -0.00293 0.00188 -0.00298
O10 -0.00183 0.00190 0.00058
O11 0.00016 0.00242 0.00040
O12 0.00091 0.00058 0.00047
O13 0.00036 -0.00017 -0.00038
O14 0.00300 -0.00257 -0.00135
O15 0.00339 -0.00473 -0.00320
O16 -0.00042 -0.00031 -0.00013
O17 -0.00037 -0.00050 0.00004
O18 -0.00637 -0.00018 -0.00199
O19 0.12512 0.13159 0.02286
O20 0.00095 -0.00658 0.00061
O21 -0.00011 -0.00279 0.00026
O22 -0.00307 -0.00033 -0.00100
O23 0.00030 -0.00084 0.00186
O24 -0.00034 -0.00035 -0.00084
O25 -0.00278 0.00191 0.00000
O26 -0.00381 -0.00069 0.00464
O27 -0.01389 0.00382 -0.00093
O28 0.06515 0.00118 -0.06848
O29 0.00479 0.00597 0.00374
O30 0.00423 -0.00328 0.00261
O31 -0.00445 -0.00348 -0.00078
O32 -0.00018 0.00114 -0.00169
O33 -0.00133 0.00445 -0.00431
O34 0.26859 -0.12547 0.03598
O35 -0.00019 -0.00199 0.00025
O36 -0.00246 -0.00220 0.00202
Se1 0.00198 -0.00111 -0.00119
Se2 0.00300 0.00040 -0.00302
Se3 -0.00096 0.00065 0.00158
Se4 0.00112 -0.00123 0.00151
Se5 -0.00196 0.00294 -0.00319
Se6 0.00162 -0.00011 0.00113
Se7 -0.00778 -0.00009 0.00186
Se8 0.00535 -0.00072 0.01057
Se9 -0.00010 -0.00306 -0.00260
Se10 -0.49944 -0.01431 0.00229
Se11 0.02415 0.00419 -0.00780
Se12 0.00430 0.00999 0.00127
Sr1 0.00010 0.00059 -0.00092
Sr2 0.01356 0.01503 0.00524
Sr3 0.00062 0.00084 0.00069
Sr4 -0.01827 -0.00723 -0.00182
Cd1 0.00000 -0.00129 0.00159
Cd2 -0.00188 -0.00542 -0.00715
Cd3 -0.00414 -0.00089 0.00312
Cd4 0.00619 -0.00201 0.00160
Eu1 0.00217 0.00014 -0.00024
Eu2 -0.00416 -0.00169 0.00157
Eu3 0.01505 0.00705 0.02239
Eu4 0.02463 -0.00693 -0.01575

Se10 moved by -0.01500 0.00004 -0.00001; energy -168580.139556
O1 -0.00720 0.00131 -0.00019
O2 -0.00047 0.00105 -0.00219
O3 -0.00157 0.00070 -0.00055
O4 0.00079 -0.00098 0.00012
O5 0.00527 -0.00146 -0.00104
O6 -0.00069 -0.00199 0.00259
O7 0.00066 0.00013 0.00027
O8 -0.00050 -0.00051 0.00502
O9 0.00142 -0.00012 0.00202
O10 0.00176 -0.00017 -0.00092
O11 0.00060 -0.00458 -0.00120
O12 0.00195 -0.00168 0.00028
O13 0.00206 0.00108 -0.00292
O14 -0.00077 0.00082 0.00054
O15 -0.00430 0.00259 0.00277
O16 0.00064 -0.00042 -0.00030
O17 -0.00018 0.00149 0.00015
O18 0.00611 -0.00024 0.00158
O19 -0.12919 -0.13919 -0.02340
O20 -0.00055 0.00865 -0.00006
O21 -0.00019 0.00459 0.00133
O22 -0.00059 0.00090 0.00111
O23 -0.00134 -0.00028 -0.00197
O24 -0.00200 0.00029 -0.00121
O25 0.00358 -0.00114 0.00096
O26 0.00174 -0.00019 -0.00626
O27 0.01548 -0.00349 0.00084
O28 -0.06635 -0.00296 0.06938
O29 -0.00260 -0.00716 -0.00360
O30 -0.00625 0.00242 -0.00204
O31 0.00287 0.00298 0.00061
O32 0.00236 -0.00077 0.00207
O33 0.00339 -0.00342 0.00463
O34 -0.24830 0.11329 -0.02886
O35 -0.00185 -0.00042 -0.00248
O36 0.00182 0.00339 -0.00288
Se1 0.00230 0.00087 0.00379
Se2 -0.00161 -0.00073 -0.00031
Se3 0.00091 -0.00224 0.00007
Se4 -0.00350 0.00156 -0.00440
Se5 -0.00122 -0.00155 0.00666
Se6 -0.00134 0.00090 0.00088
Se7 0.00626 0.00234 -0.00151
Se8 -0.00259 -0.00096 -0.00851
Se9 -0.00297 0.00452 0.00032
Se10 0.48403 0.03270 -0.01031
Se11 -0.02575 0.00072 0.00814
Se12 -0.00104 -0.01342 -0.00321
Sr1 -0.00125 -0.00359 0.00152
Sr2 -0.01201 -0.01556 -0.00671
Sr3 0.00149 -0.00117 -0.00052
Sr4 0.01947 0.00876 0.00278
Cd1 -0.00118 0.00213 -0.00015
Cd2 0.00289 0.00836 0.00737
Cd3 0.00599 -0.00031 -0.00310
Cd4 -0.00468 0.00388 -0.00075
Eu1 -0.00251 0.00062 0.00154
Eu2 0.00337 0.00124 0.00071
Eu3 -0.01433 -0.00835 -0.02201
Eu4 -0.02840 0.00475 0.01354

Se10 moved by 0.00628 0.01362 0.00002; energy -168580.139010
O1 0.00176 0.00592 -0.00310
O2 0.00100 0.00026 0.00329
O3 0.00088 -0.00057 -0.00040
O4 0.00001 -0.00296 0.00325
O5 0.00624 0.00613 0.00055
O6 0.00000 -0.00057 0.00042
O7 0.00089 -0.00114 0.00020
O8 0.00297 0.00541 0.00161
O9 -0.00123 0.00230 -0.00089
O10 0.00079 0.00078 0.00046
O11 0.00327 -0.00450 -0.00215
O12 0.00204 -0.00218 0.00040
O13 -0.00151 -0.00105 0.00042
O14 0.00274 -0.00614 -0.00172
O15 0.00157 -0.00518 -0.00510
O16 -0.00014 -0.00068 0.00036
O17 -0.00124 -0.00149 0.00043
O18 -0.00219 0.00286 -0.00535
O19 0.16181 0.33684 0.05061
O20 -0.00226 -0.01285 -0.00108
O21 -0.00615 -0.00838 -0.00166
O22 -0.00298 -0.00216 -0.00064
O23 -0.00111 0.00129 0.00554
O24 0.00064 0.00105 -0.00034
O25 -0.00298 -0.00132 0.00130
O26 -0.00221 0.00107 0.00453
O27 -0.00473 0.00557 0.00064
O28 0.03143 0.06131 -0.06115
O29 0.00480 0.00035 -0.00248
O30 -0.00280 -0.00372 0.00129
O31 -0.00193 -0.00088 0.00034
O32 0.00001 0.00133 0.00176
O33 0.00322 0.00184 0.00109
O34 0.00528 0.06468 -0.00090
O35 -0.00393 -0.00109 0.00136
O36 -0.00334 -0.00010 -0.00025
Se1 -0.00019 -0.00536 -0.00276
Se2 0.00094 0.00101 -0.00431
Se3 0.00009 0.00109 -0.00079
Se4 -0.00112 -0.00051 -0.00263
Se5 0.00468 0.00426 -0.00346
Se6 0.00055 0.00184 0.00091
Se7 -0.00489 0.00521 0.00322
Se8 0.00036 -0.00929 0.00676
Se9 -0.00110 0.00439 -0.00129
Se10 -0.21634 -0.50986 0.02647
Se11 0.01173 -0.00871 -0.00968
Se12 0.01496 0.01572 0.00528
Sr1 0.00059 0.00225 -0.00095
Sr2 0.01854 0.02172 0.00751
Sr3 0.00166 0.00153 0.00030
Sr4 -0.01665 0.02870 -0.01902
Cd1 -0.00089 0.00066 0.00095
Cd2 -0.00624 0.00455 0.00708
Cd3 -0.00800 0.01735 -0.01241
Cd4 0.00054 0.00068 0.00202
Eu1 0.00084 -0.00056 -0.00119
Eu2 -0.00314 -0.00952 0.00064
Eu3 0.00700 -0.00299 0.00634
Eu4 0.00543 -0.00617 -0.00162

Se10 moved by -0.00628 -0.01362 -0.00002; energy -168580.138827
O1 -0.00424 -0.00472 0.00335
O2 -0.00027 0.00109 -0.00513
O3 -0.00152 0.00102 -0.00047
O4 -0.00047 0.00228 -0.00046
O5 -0.00380 -0.00899 -0.00036
O6 -0.00029 -0.00055 0.00101
O7 -0.00008 0.00215 -0.00024
O8 -0.00431 -0.00245 -0.00042
O9 -0.00029 -0.00054 -0.00011
O10 -0.00086 0.00098 -0.00079
O11 -0.00248 0.00234 0.00132
O12 0.00086 0.00107 0.00035
O13 0.00392 0.00200 -0.00374
O14 -0.00060 0.00451 0.00097
O15 -0.00253 0.00314 0.00478
O16 0.00037 -0.00007 -0.00077
O17 0.00069 0.00250 -0.00025
O18 0.00205 -0.00333 0.00494
O19 -0.18358 -0.36954 -0.05474
O20 0.00266 0.01497 0.00157
O21 0.00574 0.01010 0.00322
O22 -0.00064 0.00270 0.00080
O23 0.00009 -0.00248 -0.00574
O24 -0.00298 -0.00114 -0.00170
O25 0.00383 0.00201 -0.00032
O26 0.00014 -0.00202 -0.00609
O27 0.00646 -0.00526 -0.00072
O28 -0.03237 -0.06344 0.06004
O29 -0.00276 -0.00166 0.00259
O30 0.00077 0.00288 -0.00081
O31 0.00039 0.00045 -0.00050
O32 0.00218 -0.00099 -0.00135
O33 -0.00116 -0.00089 -0.00074
O34 -0.00757 -0.06463 0.00071
O35 0.00188 -0.00127 -0.00364
O36 0.00270 0.00138 -0.00065
Se1 0.00450 0.00528 0.00532
Se2 0.00045 -0.00140 0.00104
Se3 -0.00015 -0.00271 0.00246
Se4 -0.00127 0.00088 -0.00030
Se5 -0.00782 -0.00299 0.00699
Se6 -0.00033 -0.00101 0.00108
Se7 0.00354 -0.00301 -0.00299
Se8 0.00245 0.00771 -0.00459
Se9 -0.00197 -0.00287 -0.00100
Se10 0.24108 0.54169 -0.02162
Se11 -0.01315 0.01390 0.00993
Se12 -0.01137 -0.01912 -0.00713
Sr1 -0.00179 -0.00520 0.00161
Sr2 -0.01739 -0.02241 -0.00912
Sr3 0.00044 -0.00187 -0.00017
Sr4 0.01841 -0.02764 0.02053
Cd1 -0.00030 0.00015 0.00049
Cd2 0.00704 -0.00172 -0.00684
Cd3 0.00958 -0.01845 0.01220
Cd4 0.00105 0.00104 -0.00115
Eu1 -0.00119 0.00132 0.00247
Eu2 0.00243 0.00914 0.00153
Eu3 -0.00644 0.00149 -0.00633
Eu4 -0.00972 0.00416 -0.00029

Se10 moved by 0.00226 0.00081 0.01481; energy -168580.139347
O1 0.00640 0.00179 -0.01036
O2 0.00053 0.00142 -0.01361
O3 -0.00271 0.00062 -0.00418
O4 -0.00043 0.00013 0.00076
O5 0.00703 0.00019 0.00056
O6 0.00069 0.00110 -0.00234
O7 0.00031 0.00280 -0.00125
O8 -0.00963 0.00085 -0.00107
O9 -0.00519 0.00189 -0.00575
O10 -0.00012 0.00052 -0.00265
O11 -0.00106 0.00197 0.00497
O12 0.00187 -0.00164 0.00168
O13 0.00559 0.00191 -0.00572
O14 0.00058 -0.00022 0.00370
O15 -0.00053 -0.00291 0.00013
O16 0.00075 0.00058 -0.00365
O17 0.00056 0.00250 -0.00215
O18 -0.00615 -0.00318 0.00300
O19 0.04569 0.08436 0.07142
O20 0.00144 -0.00048 0.00341
O21 0.00764 0.00427 0.01253
O22 -0.00209 0.00245 -0.00070
O23 0.00022 0.00284 -0.00227
O24 -0.00594 0.00139 -0.00966
O25 -0.00025 0.00098 0.00177
O26 -0.00050 0.00074 -0.00232
O27 -0.00233 0.00078 0.00225
O28 -0.06059 -0.01895 0.33015
O29 0.00325 -0.00448 0.00214
O30 -0.00615 -0.00848 0.00285
O31 -0.00231 -0.00184 -0.00208
O32 0.00138 -0.00090 -0.00486
O33 -0.00275 0.00334 -0.00462
O34 0.07035 -0.03137 0.06740
O35 0.00370 -0.00169 -0.00407
O36 0.00246 -0.00062 0.00268
Se1 -0.00123 -0.01012 0.01629
Se2 0.00124 0.00007 0.00030
Se3 0.00135 -0.00411 0.00975
Se4 0.00059 -0.00038 0.00437
Se5 -0.01316 -0.00219 0.00593
Se6 0.00026 -0.00216 0.00388
Se7 -0.00036 0.00360 -0.00262
Se8 0.01366 0.00441 0.00875
Se9 -0.00163 -0.00176 -0.00460
Se10 -0.07255 -0.01483 -0.50605
Se11 -0.00387 -0.00431 -0.00175
Se12 0.00469 0.00784 -0.01666
Sr1 -0.00108 -0.00209 0.00212
Sr2 0.00322 0.00311 -0.00255
Sr3 0.00097 -0.00244 0.00370
Sr4 -0.00240 -0.01980 0.00154
Cd1 -0.00069 -0.00146 0.00445
Cd2 -0.00507 0.01324 0.00919
Cd3 0.01082 -0.03025 0.00604
Cd4 0.00106 0.00140 -0.00628
Eu1 -0.00028 0.00172 0.00562
Eu2 -0.00222 0.01111 0.02537
Eu3 0.01724 0.00370 0.01926
Eu4 -0.00228 0.00304 -0.01410

Se10 moved by -0.00226 -0.00081 -0.01481; energy -168580.139224
O1 -0.00871 -0.00059 0.01060
O2 0.00021 -0.00013 0.01194
O3 0.00211 -0.00022 0.00334
O4 -0.00002 -0.00089 0.00213
O5 -0.00449 -0.00309 -0.00033
O6 -0.00098 -0.00221 0.00377
O7 0.00049 -0.00182 0.00119
O8 0.00844 0.00209 0.00221
O9 0.00373 -0.00016 0.00476
O10 0.00008 0.00122 0.00236
O11 0.00185 -0.00412 -0.00583
O12 0.00105 0.00052 -0.00088
O13 -0.00319 -0.00098 0.00239
O14 0.00164 -0.00153 -0.00458
O15 -0.00040 0.00086 -0.00060
O16 -0.00051 -0.00132 0.00321
O17 -0.00114 -0.00156 0.00235
O18 0.00605 0.00280 -0.00356
O19 -0.04680 -0.08382 -0.07090
O20 -0.00110 0.00243 -0.00286
O21 -0.00806 -0.00259 -0.01102
O22 -0.00157 -0.00192 0.00079
O23 -0.00126 -0.00386 0.00222
O24 0.00365 -0.00141 0.00763
O25 0.00105 -0.00028 -0.00080
O26 -0.00159 -0.00167 0.00090
O27 0.00400 -0.00042 -0.00230
O28 0.06736 0.02533 -0.35847
O29 -0.00116 0.00332 -0.00212
O30 0.00399 0.00745 -0.00237
O31 0.00072 0.00137 0.00194
O32 0.00074 0.00131 0.00537
O33 0.00485 -0.00233 0.00504
O34 -0.06828 0.02993 -0.06745
O35 -0.00585 -0.00076 0.00181
O36 -0.00313 0.00189 -0.00366
Se1 0.00537 0.00967 -0.01358
Se2 0.00016 -0.00040 -0.00369
Se3 -0.00139 0.00259 -0.00821
Se4 -0.00299 0.00069 -0.00737
Se5 0.01011 0.00360 -0.00233
Se6 0.00000 0.00299 -0.00185
Se7 -0.00111 -0.00141 0.00306
Se8 -0.01112 -0.00610 -0.00652
Se9 -0.00146 0.00330 0.00227
Se10 0.06436 0.00592 0.53407
Se11 0.00257 0.00939 0.00182
Se12 -0.00121 -0.01123 0.01463
Sr1 -0.00013 -0.00084 -0.00156
Sr2 -0.00169 -0.00350 0.00119
Sr3 0.00115 0.00208 -0.00354
Sr4 0.00375 0.02138 -0.00078
Cd1 -0.00052 0.00230 -0.00301
Cd2 0.00580 -0.01018 -0.00904
Cd3 -0.00925 0.02961 -0.00609
Cd4 0.00053 0.00035 0.00721
Eu1 -0.00008 -0.00096 -0.00438
Eu2 0.00157 -0.01181 -0.02362
Eu3 -0.01635 -0.00512 -0.01919
Eu4 -0.00185 -0.00510 0.01232

Se11 moved by 0.01500 -0.00004 0.00001; energy -168580.139619
O1 -0.00711 0.00263 -0.00521
O2 -0.00030 0.00076 -0.00059
O3 -0.00183 0.00005 -0.00123
O4 0.00398 -0.00148 0.00023
O5 0.12091 0.11943 0.02546
O6 -0.00023 -0.00132 0.00139
O7 0.00043 -0.00044 0.00003
O8 0.00094 0.00189 0.00436
O9 0.00036 0.00080 -0.00009
O10 0.00529 -0.00307 -0.00488
O11 -0.00117 -0.00854 0.00018
O12 0.00121 -0.00500 0.00142
O13 0.00273 0.00213 -0.00460
O14 0.00077 0.00061 0.00030
O15 -0.00218 0.00002 0.00011
O16 0.00070 -0.00075 0.00000
O17 -0.00071 0.00055 0.00012
O18 0.00540 -0.00078 -0.00093
O19 -0.00413 -0.00039 0.00088
O20 -0.00043 0.00500 0.00094
O21 -0.00157 0.00123 0.00072
O22 -0.00108 -0.00001 0.00044
O23 -0.00066 0.00103 -0.00236
O24 -0.00246 0.00062 -0.00311
O25 0.00392 -0.00457 0.00200
O26 0.06121 0.00691 -0.05960
O27 0.26544 -0.10930 0.02054
O28 -0.00306 -0.00096 0.00559
O29 -0.00178 -0.00323 -0.00066
O30 -0.00469 -0.00008 -0.00001
O31 0.00246 0.00653 0.00420
O32 0.00186 -0.00059 0.00108
O33 -0.00046 -0.00225 0.00232
O34 -0.01511 0.00378 -0.00132
O35 -0.00242 -0.00090 -0.00340
O36 -0.00512 0.00445 -0.00805
Se1 0.00265 -0.00303 0.01092
Se2 -0.00789 -0.00310 -0.00054
Se3 0.00200 -0.00112 0.00121
Se4 -0.00213 0.00245 -0.00521
Se5 0.00049 -0.00060 0.00552
Se6 -0.00043 0.00168 0.00145
Se7 0.00087 0.00106 -0.00007
Se8 -0.00090 -0.00321 -0.00112
Se9 0.00205 0.01172 -0.00145
Se10 0.02625 0.00104 -0.00769
Se11 -0.47579 -0.01398 0.01037
Se12 0.00443 -0.00462 -0.00239
Sr1 -0.00299 -0.00166 0.00191
Sr2 -0.00148 -0.00741 -0.00647
Sr3 0.00164 -0.00164 0.00104
Sr4 0.00548 -0.00234 0.00136
Cd1 -0.00139 0.00145 0.00183
Cd2 0.01474 0.01570 0.00906
Cd3 0.00175 0.00132 -0.00187
Cd4 -0.02663 -0.01113 -0.00135
Eu1 -0.00287 -0.00050 0.00041
Eu2 0.00212 -0.00054 0.00021
Eu3 0.02484 -0.00426 -0.01277
Eu4 0.01208 0.00799 0.01942

Se11 moved by -0.01500 0.00004 -0.00001; energy -168580.139543
O1 0.00474 -0.00148 0.00528
O2 0.00104 0.00055 -0.00112
O3 0.00124 0.00035 0.00040
O4 -0.00448 0.00081 0.00267
O5 -0.11613 -0.11478 -0.02530
O6 -0.00009 0.00022 0.00002
O7 0.00038 0.00143 -0.00007
O8 -0.00216 0.00103 -0.00319
O9 -0.00182 0.00095 -0.00085
O10 -0.00540 0.00485 0.00461
O11 0.00197 0.00643 -0.00106
O12 0.00166 0.00394 -0.00068
O13 -0.00037 -0.00121 0.00133
O14 0.00141 -0.00228 -0.00113
O15 0.00124 -0.00209 -0.00050
O16 -0.00047 -0.00002 -0.00033
O17 0.00016 0.00038 0.00009
O18 -0.00558 0.00034 0.00049
O19 0.00302 0.00135 -0.00102
O20 0.00083 -0.00292 -0.00045
O21 0.00116 0.00048 0.00083
O22 -0.00253 0.00054 -0.00027
O23 -0.00033 -0.00216 0.00224
O24 0.00018 -0.00068 0.00108
O25 -0.00324 0.00521 -0.00113
O26 -0.06277 -0.00733 0.05750
O27 -0.28596 0.12194 -0.02725
O28 0.00252 -0.00043 -0.00481
O29 0.00390 0.00205 0.00078
O30 0.00264 -0.00092 0.00040
O31 -0.00413 -0.00705 -0.00442
O32 0.00024 0.00097 -0.00065
O33 0.00249 0.00331 -0.00205
O34 0.01421 -0.00402 0.00156
O35 0.00030 -0.00152 0.00123
O36 0.00447 -0.00324 0.00716
Se1 0.00153 0.00277 -0.00828
Se2 0.00937 0.00275 -0.00281
Se3 -0.00207 -0.00040 0.00039
Se4 -0.00012 -0.00212 0.00232
Se5 -0.00354 0.00199 -0.00206
Se6 0.00068 -0.00084 0.00050
Se7 -0.00232 0.00114 0.00043
Se8 0.00358 0.00159 0.00324
Se9 -0.00507 -0.01032 -0.00085
Se10 -0.02366 -0.00343 0.00666
Se11 0.49377 -0.00140 -0.00247
Se12 -0.00102 0.00119 0.00049
Sr1 0.00172 -0.00112 -0.00137
Sr2 0.00284 0.00686 0.00492
Sr3 0.00047 0.00131 -0.00091
Sr4 -0.00406 0.00371 -0.00027
Cd1 0.00020 -0.00063 -0.00042
Cd2 -0.01397 -0.01276 -0.00898
Cd3 -0.00012 -0.00224 0.00181
Cd4 0.02843 0.01290 0.00234
Eu1 0.00257 0.00116 0.00066
Eu2 -0.00286 -0.00003 0.00182
Eu3 -0.02451 0.00301 0.01317
Eu4 -0.01620 -0.01011 -0.02171

Se11 moved by 0.00628 0.01362 0.00002; energy -168580.139120
O1 -0.00460 0.00744 -0.00866
O2 -0.00001 0.00059 -0.00031
O3 -0.00197 -0.00144 -0.00093
O4 0.00301 -0.00622 -0.00287
O5 0.17551 0.33219 0.05006
O6 -0.00262 -0.00292 0.00290
O7 -0.00043 -0.00183 0.00051
O8 -0.00207 0.00491 0.01030
O9 0.00157 0.00281 0.00128
O10 0.00310 -0.00351 -0.00705
O11 -0.00329 -0.01364 -0.00112
O12 -0.00114 -0.00904 0.00082
O13 0.00166 0.00088 -0.00267
O14 0.00159 -0.00228 0.00141
O15 0.00041 -0.00133 0.00023
O16 0.00030 -0.00153 0.00374
O17 0.00033 -0.00171 0.00078
O18 0.00332 0.00342 -0.00567
O19 0.00497 0.00769 0.00026
O20 0.00229 -0.00349 -0.00111
O21 -0.00106 -0.00063 0.00042
O22 -0.00130 -0.00084 0.00026
O23 0.00309 0.00197 0.00175
O24 0.00025 0.00077 -0.00128
O25 -0.00521 -0.00673 0.00148
O26 0.03142 0.06745 -0.06710
O27 0.00630 0.06538 -0.00201
O28 -0.00149 0.00123 0.00524
O29 -0.00012 -0.00150 0.00025
O30 -0.00488 -0.00239 0.00122
O31 0.00275 0.00457 -0.00208
O32 -0.00168 -0.00015 0.00271
O33 -0.00204 -0.00071 0.00060
O34 -0.00650 0.00509 0.00040
O35 -0.00258 0.00050 0.00057
O36 0.00038 0.00187 -0.00088
Se1 -0.00490 -0.00915 0.00800
Se2 -0.00592 0.00215 0.00446
Se3 0.00130 0.00017 0.00104
Se4 0.00465 0.00479 -0.00636
Se5 -0.00149 -0.00077 0.00071
Se6 0.00101 0.00309 -0.00096
Se7 -0.00041 0.00267 -0.00229
Se8 -0.00332 -0.00989 -0.00270
Se9 0.00809 0.01888 -0.00172
Se10 0.01321 -0.01244 -0.00936
Se11 -0.22109 -0.50898 0.03916
Se12 0.00317 0.00244 -0.00146
Sr1 -0.00485 0.01590 -0.00868
Sr2 -0.00550 0.00564 0.00693
Sr3 0.00073 0.00076 0.00017
Sr4 0.00010 0.00117 0.00169
Cd1 -0.00013 0.00233 0.00186
Cd2 0.02113 0.02215 0.01372
Cd3 0.00264 0.00260 -0.00223
Cd4 -0.02286 0.02890 -0.02522
Eu1 -0.00135 -0.00894 -0.00466
Eu2 0.00073 -0.00141 -0.00089
Eu3 0.00964 -0.00605 -0.00116
Eu4 0.00615 -0.00283 0.00652

Se11 moved by -0.00628 -0.01362 -0.00002; energy -168580.139247
O1 0.00212 -0.00622 0.00873
O2 0.00074 0.00074 -0.00142
O3 0.00133 0.00187 0.00007
O4 -0.00336 0.00541 0.00562
O5 -0.15428 -0.30347 -0.04736
O6 0.00230 0.00178 -0.00147
O7 0.00123 0.00280 -0.00054
O8 0.00083 -0.00189 -0.00897
O9 -0.00303 -0.00104 -0.00221
O10 -0.00314 0.00521 0.00661
O11 0.00405 0.01146 0.00030
O12 0.00401 0.00799 -0.00012
O13 0.00073 0.00006 -0.00066
O14 0.00063 0.00056 -0.00219
O15 -0.00134 -0.00076 -0.00062
O16 -0.00008 0.00075 -0.00407
O17 -0.00089 0.00267 -0.00059
O18 -0.00348 -0.00389 0.00517
O19 -0.00620 -0.00676 -0.00033
O20 -0.00193 0.00559 0.00163
O21 0.00062 0.00237 0.00112
O22 -0.00232 0.00136 -0.00009
O23 -0.00408 -0.00312 -0.00183
O24 -0.00251 -0.00083 -0.00072
O25 0.00596 0.00734 -0.00061
O26 -0.03316 -0.06787 0.06830
O27 -0.00302 -0.06546 0.00233
O28 0.00095 -0.00256 -0.00454
O29 0.00223 0.00025 -0.00015
O30 0.00279 0.00145 -0.00084
O31 -0.00426 -0.00490 0.00193
O32 0.00379 0.00047 -0.00224
O33 0.00409 0.00167 -0.00030
O34 0.00547 -0.00532 -0.00019
O35 0.00046 -0.00289 -0.00278
O36 -0.00107 -0.00059 -0.00012
Se1 0.00900 0.00887 -0.00545
Se2 0.00716 -0.00250 -0.00762
Se3 -0.00133 -0.00174 0.00058
Se4 -0.00693 -0.00434 0.00343
Se5 -0.00155 0.00212 0.00281
Se6 -0.00075 -0.00223 0.00289
Se7 -0.00105 -0.00042 0.00259
Se8 0.00596 0.00814 0.00485
Se9 -0.01129 -0.01749 -0.00047
Se10 -0.01076 0.00976 0.00842
Se11 0.19909 0.48208 -0.04396
Se12 0.00026 -0.00593 -0.00044
Sr1 0.00373 -0.01878 0.00940
Sr2 0.00707 -0.00615 -0.00853
Sr3 0.00138 -0.00107 -0.00002
Sr4 0.00124 0.00035 -0.00063
Cd1 -0.00106 -0.00149 -0.00040
Cd2 -0.01990 -0.01907 -0.01346
Cd3 -0.00095 -0.00357 0.00211
Cd4 0.02390 -0.02679 0.02559
Eu1 0.00099 0.00954 0.00578
Eu2 -0.00146 0.00085 0.00295
Eu3 -0.00878 0.00469 0.00123
Eu4 -0.01015 0.00097 -0.00847

Se11 moved by 0.00226 0.00081 0.01481; energy -168580.139256
O1 -0.00582 -0.00277 0.00383
O2 0.00086 0.00125 -0.00430
O3 -0.00021 0.00206 -0.00151
O4 -0.00050 0.00032 0.00749
O5 0.04709 0.07267 0.06556
O6 0.00405 0.00137 -0.00332
O7 0.00082 0.00179 -0.00192
O8 0.00113 0.00333 -0.00242
O9 -0.00429 0.00218 -0.00764
O10 -0.00180 -0.00169 0.00158
O11 -0.00047 -0.00381 0.00064
O12 0.00542 0.00090 0.00662
O13 0.00252 0.00188 -0.00516
O14 0.00105 0.00022 -0.00115
O15 -0.00080 -0.00105 -0.00270
O16 0.00080 0.00151 -0.00901
O17 -0.00078 0.00350 -0.00206
O18 0.00497 0.00075 -0.00854
O19 0.00571 0.00301 -0.00049
O20 -0.00070 0.00232 0.00433
O21 -0.00023 0.00049 0.00156
O22 -0.00355 0.00069 -0.00285
O23 -0.00650 0.00047 -0.00185
O24 -0.00680 0.00090 -0.00575
O25 -0.00516 -0.00741 0.00331
O26 -0.06007 -0.04586 0.37057
O27 0.07256 -0.02733 0.06377
O28 0.00030 0.00064 -0.00180
O29 -0.00010 -0.00211 -0.00189
O30 -0.00234 -0.00054 0.00287
O31 0.00178 -0.00726 0.00096
O32 0.00509 0.00012 -0.00267
O33 0.00446 -0.00003 0.00288
O34 -0.00298 0.00076 0.00234
O35 -0.00074 -0.00273 -0.00650
O36 -0.00474 0.00315 -0.00634
Se1 0.01710 0.00238 0.00704
Se2 0.00173 0.00586 -0.00581
Se3 -0.00051 -0.00327 0.00362
Se4 -0.01186 -0.00317 0.00253
Se5 -0.00010 0.00031 0.00821
Se6 0.00039 -0.00153 0.00849
Se7 -0.00026 0.00111 0.00284
Se8 -0.00213 -0.00664 0.01406
Se9 0.00142 0.00739 -0.01116
Se10 -0.00289 -0.00868 -0.00201
Se11 -0.06231 0.01935 -0.53120
Se12 0.00354 -0.00362 -0.00425
Sr1 0.00346 -0.02144 0.00231
Sr2 -0.00331 0.01048 0.00691
Sr3 0.00123 -0.00209 0.00369
Sr4 0.00069 0.00104 -0.00538
Cd1 -0.00067 -0.00162 0.00400
Cd2 0.00074 0.00498 -0.00444
Cd3 0.00011 -0.00190 0.00206
Cd4 -0.00478 -0.02129 0.00394
Eu1 -0.00206 0.00983 0.02581
Eu2 -0.00009 0.00097 0.00616
Eu3 -0.00304 0.00408 -0.01157
Eu4 0.01350 0.00379 0.01574

Se11 moved by -0.00226 -0.00081 -0.01481; energy -168580.139387
O1 0.00334 0.00387 -0.00355
O2 -0.00012 0.00007 0.00257
O3 -0.00040 -0.00162 0.00068
O4 0.00002 -0.00097 -0.00449
O5 -0.04488 -0.07545 -0.06580
O6 -0.00436 -0.00248 0.00475
O7 0.00000 -0.00077 0.00186
O8 -0.00238 -0.00046 0.00355
O9 0.00276 -0.00046 0.00665
O10 0.00170 0.00338 -0.00183
O11 0.00129 0.00178 -0.00152
O12 -0.00253 -0.00192 -0.00587
O13 -0.00013 -0.00097 0.00184
O14 0.00116 -0.00192 0.00029
O15 -0.00015 -0.00104 0.00227
O16 -0.00057 -0.00221 0.00855
O17 0.00021 -0.00251 0.00226
O18 -0.00523 -0.00120 0.00801
O19 -0.00705 -0.00205 0.00037
O20 0.00107 -0.00026 -0.00381
O21 -0.00021 0.00125 -0.00005
O22 -0.00010 -0.00013 0.00298
O23 0.00541 -0.00159 0.00180
O24 0.00444 -0.00095 0.00374
O25 0.00609 0.00824 -0.00242
O26 0.05155 0.03550 -0.34302
O27 -0.07346 0.02861 -0.06329
O28 -0.00081 -0.00200 0.00239
O29 0.00223 0.00091 0.00197
O30 0.00028 -0.00041 -0.00245
O31 -0.00331 0.00665 -0.00107
O32 -0.00288 0.00029 0.00313
O33 -0.00238 0.00101 -0.00250
O34 0.00201 -0.00103 -0.00215
O35 -0.00132 0.00027 0.00419
O36 0.00404 -0.00192 0.00533
Se1 -0.01266 -0.00257 -0.00459
Se2 -0.00032 -0.00610 0.00233
Se3 0.00044 0.00171 -0.00204
Se4 0.00948 0.00347 -0.00554
Se5 -0.00294 0.00110 -0.00463
Se6 -0.00015 0.00231 -0.00645
Se7 -0.00120 0.00110 -0.00244
Se8 0.00494 0.00512 -0.01195
Se9 -0.00454 -0.00605 0.00894
Se10 0.00518 0.00613 0.00125
Se11 0.07033 -0.00571 0.50222
Se12 -0.00009 0.00012 0.00237
Sr1 -0.00461 0.01833 -0.00178
Sr2 0.00487 -0.01111 -0.00841
Sr3 0.00089 0.00175 -0.00354
Sr4 0.00064 0.00045 0.00639
Cd1 -0.00053 0.00247 -0.00257
Cd2 0.00005 -0.00220 0.00434
Cd3 0.00157 0.00093 -0.00207
Cd4 0.00637 0.02296 -0.00276
Eu1 0.00164 -0.00898 -0.02420
Eu2 -0.00065 -0.00152 -0.00404
Eu3 0.00370 -0.00539 0.01152
Eu4 -0.01778 -0.00580 -0.01772

Se12 moved by 0.01500 -0.00004 0.00001; energy -168580.139565
O1 -0.00334 -0.00037 0.00152
O2 -0.00004 0.00128 0.00051
O3 -0.00208 0.00065 -0.00029
O4 -0.00525 -0.00024 -0.00600
O5 -0.00162 -0.00242 -0.00021
O6 -0.00088 -0.00125 0.00159
O7 -0.00107 0.00066 -0.00033
O8 -0.00267 0.00154 0.00106
O9 -0.00158 0.00116 -0.00097
O10 -0.00400 0.00271 -0.00206
O11 -0.00407 -0.00130 -0.00196
O12 -0.00491 0.00222 0.00156
O13 0.00364 0.00023 -0.00124
O14 -0.00439 -0.00407 0.01087
O15 0.00416 -0.00324 0.00107
O16 -0.00009 0.00009 -0.00165
O17 0.00129 0.00269 0.00061
O18 -0.00086 0.00085 -0.00052
O19 -0.00190 -0.00617 0.00011
O20 0.06567 -0.02644 -0.00873
O21 0.21696 -0.03765 0.16379
O22 -0.00412 0.00223 -0.00147
O23 -0.00047 -0.00278 -0.00188
O24 -0.00136 -0.00071 -0.00095
O25 -0.00152 0.00284 0.00046
O26 -0.00075 -0.00002 -0.00205
O27 -0.00198 0.00403 -0.00131
O28 -0.00089 -0.00551 -0.00092
O29 -0.00098 -0.00538 0.00162
O30 0.19598 0.05578 -0.13328
O31 0.00087 0.00303 -0.00248
O32 0.00150 -0.00026 0.00085
O33 0.00005 -0.00112 0.00068
O34 0.00205 -0.00352 -0.00065
O35 0.00159 -0.00154 -0.00034
O36 0.00400 0.00183 0.00847
Se1 0.00296 0.00273 0.00117
Se2 0.00416 -0.00425 0.01099
Se3 0.00055 -0.00413 -0.00423
Se4 -0.00066 0.00105 -0.00260
Se5 -0.01328 0.00286 -0.00390
Se6 0.00220 -0.00048 0.00211
Se7 -0.00118 0.00831 -0.01241
Se8 0.00205 -0.00115 0.00166
Se9 0.00631 -0.00178 0.00135
Se10 0.00393 0.01190 0.00138
Se11 0.00204 0.00284 0.00153
Se12 -0.48620 0.01106 -0.02595
Sr1 -0.00347 -0.00975 -0.00180
Sr2 -0.00544 -0.01251 0.00032
Sr3 -0.00055 -0.00020 0.00088
Sr4 0.00939 0.01508 0.00343
Cd1 0.00124 0.00029 0.00061
Cd2 0.01264 0.00560 -0.00744
Cd3 0.01137 -0.00071 0.00770
Cd4 0.01715 -0.00443 -0.00404
Eu1 0.00013 -0.00081 0.00159
Eu2 -0.00113 0.00205 0.00117
Eu3 -0.00861 0.00029 0.00208
Eu4 -0.00255 -0.00367 -0.00101

Se12 moved by -0.01500 0.00004 -0.00001; energy -168580.139446
O1 0.00087 0.00152 -0.00136
O2 0.00076 0.00005 -0.00218
O3 0.00140 -0.00020 -0.00052
O4 0.00487 -0.00047 0.00872
O5 0.00412 -0.00047 0.00035
O6 0.00058 0.00013 -0.00016
O7 0.00186 0.00033 0.00029
O8 0.00140 0.00145 0.00019
O9 0.00009 0.00060 0.00001
O10 0.00390 -0.00094 0.00170
O11 0.00492 -0.00088 0.00114
O12 0.00786 -0.00339 -0.00086
O13 -0.00123 0.00070 -0.00206
O14 0.00662 0.00231 -0.01148
O15 -0.00502 0.00111 -0.00146
O16 0.00031 -0.00082 0.00126
O17 -0.00185 -0.00173 -0.00036
O18 0.00069 -0.00125 0.00004
O19 0.00064 0.00724 -0.00015
O20 -0.06537 0.02752 0.00886
O21 -0.22577 0.04193 -0.17521
O22 0.00044 -0.00165 0.00156
O23 -0.00054 0.00169 0.00183
O24 -0.00093 0.00065 -0.00104
O25 0.00229 -0.00220 0.00054
O26 -0.00135 -0.00086 0.00050
O27 0.00361 -0.00370 0.00123
O28 0.00036 0.00415 0.00158
O29 0.00307 0.00408 -0.00149
O30 -0.20356 -0.06167 0.14278
O31 -0.00238 -0.00344 0.00232
O32 0.00067 0.00061 -0.00040
O33 0.00203 0.00209 -0.00034
O34 -0.00307 0.00322 0.00087
O35 -0.00367 -0.00087 -0.00189
O36 -0.00456 -0.00058 -0.00937
Se1 0.00130 -0.00300 0.00136
Se2 -0.00282 0.00382 -0.01410
Se3 -0.00056 0.00256 0.00573
Se4 -0.00171 -0.00068 -0.00032
Se5 0.01015 -0.00145 0.00746
Se6 -0.00191 0.00132 -0.00014
Se7 -0.00032 -0.00597 0.01249
Se8 0.00063 -0.00054 0.00049
Se9 -0.00944 0.00340 -0.00368
Se10 -0.00141 -0.01454 -0.00227
Se11 -0.00342 0.00218 -0.00129
Se12 0.50317 -0.01107 0.02825
Sr1 0.00249 0.00678 0.00232
Sr2 0.00709 0.01193 -0.00164
Sr3 0.00263 -0.00013 -0.00075
Sr4 -0.00820 -0.01350 -0.00233
Cd1 -0.00241 0.00054 0.00083
Cd2 -0.01182 -0.00289 0.00777
Cd3 -0.00965 -0.00027 -0.00792
Cd4 -0.01542 0.00604 0.00487
Eu1 -0.00047 0.00155 -0.00033
Eu2 0.00037 -0.00257 0.00089
Eu3 0.00918 -0.00144 -0.00210
Eu4 -0.00153 0.00169 -0.00097

Se12 moved by 0.00628 0.01362 0.00002; energy -168580.139377
O1 -0.00569 -0.00589 0.00511
O2 -0.00010 0.00208 0.00300
O3 -0.00185 0.00305 0.00428
O4 -0.00335 0.00452 -0.00321
O5 -0.00141 -0.00411 -0.00046
O6 -0.00056 -0.00085 0.00165
O7 0.00015 0.00195 0.00037
O8 -0.00147 0.00104 0.00045
O9 -0.00080 0.00020 -0.00006
O10 -0.00235 0.00264 -0.00121
O11 -0.00219 0.00074 -0.00111
O12 0.00066 0.00762 -0.00191
O13 0.00285 0.00163 -0.00274
O14 -0.00503 0.00313 0.00847
O15 0.00019 -0.00271 0.00265
O16 0.00018 -0.00113 -0.00265
O17 0.00173 0.00661 -0.00040
O18 0.00020 -0.00301 0.00105
O19 -0.00578 -0.01507 -0.00080
O20 -0.00602 0.27591 0.07734
O21 0.05993 0.04296 0.03957
O22 -0.00177 0.00254 0.00015
O23 -0.00138 -0.01005 -0.00630
O24 -0.00212 -0.00191 -0.00129
O25 0.00423 0.00122 0.00055
O26 0.00002 -0.00297 0.00008
O27 0.00356 -0.00094 -0.00104
O28 -0.00165 -0.00244 -0.00186
O29 -0.00087 -0.00502 0.00048
O30 0.13558 0.09977 -0.11840
O31 0.00372 0.00371 0.00082
O32 0.00200 -0.00241 0.00130
O33 -0.00122 -0.00337 -0.00072
O34 -0.00369 -0.00863 -0.00174
O35 -0.00036 -0.00217 -0.00158
O36 0.00122 0.00146 -0.00008
Se1 0.00544 0.00943 -0.00004
Se2 0.00138 -0.00705 0.00724
Se3 -0.00212 -0.00628 -0.00893
Se4 -0.00158 0.00254 -0.00175
Se5 -0.00451 0.00067 0.00618
Se6 0.00002 -0.00062 0.00126
Se7 0.00134 0.00715 -0.00896
Se8 0.00265 0.00119 0.00016
Se9 -0.00071 -0.00262 0.00089
Se10 0.01297 0.01676 0.00670
Se11 -0.00220 0.00809 -0.00093
Se12 -0.19297 -0.47672 0.01617
Sr1 -0.01286 -0.00389 0.01822
Sr2 -0.01329 0.01899 -0.02708
Sr3 0.00058 -0.00145 0.00037
Sr4 0.02542 0.02163 0.00534
Cd1 0.00069 -0.00060 -0.00049
Cd2 0.02093 0.00268 -0.00746
Cd3 0.00447 -0.00200 0.00266
Cd4 0.00220 -0.00390 -0.00010
Eu1 -0.00095 0.00105 0.00079
Eu2 -0.00015 0.00292 0.00048
Eu3 -0.00944 0.01960 -0.01106
Eu4 -0.00390 0.00234 0.00061

Se12 moved by -0.00628 -0.01362 -0.00002; energy -168580.139482
O1 0.00324 0.00703 -0.00497
O2 0.00082 -0.00076 -0.00469
O3 0.00121 -0.00260 -0.00507
O4 0.00289 -0.00521 0.00600
O5 0.00391 0.00115 0.00060
O6 0.00027 -0.00025 -0.00024
O7 0.00064 -0.00094 -0.00042
O8 0.00021 0.00189 0.00078
O9 -0.00068 0.00154 -0.00091
O10 0.00225 -0.00088 0.00088
O11 0.00288 -0.00287 0.00031
O12 0.00221 -0.00868 0.00267
O13 -0.00043 -0.00068 -0.00060
O14 0.00725 -0.00470 -0.00920
O15 -0.00109 0.00062 -0.00303
O16 0.00004 0.00040 0.00218
O17 -0.00227 -0.00558 0.00059
O18 -0.00036 0.00256 -0.00151
O19 0.00448 0.01599 0.00081
O20 0.00554 -0.25119 -0.06813
O21 -0.05948 -0.04045 -0.03692
O22 -0.00190 -0.00190 -0.00009
O23 0.00035 0.00884 0.00613
O24 -0.00020 0.00185 -0.00075
O25 -0.00341 -0.00044 0.00044
O26 -0.00210 0.00205 -0.00161
O27 -0.00188 0.00124 0.00098
O28 0.00112 0.00100 0.00263
O29 0.00296 0.00379 -0.00039
O30 -0.14469 -0.10418 0.12928
O31 -0.00527 -0.00416 -0.00099
O32 0.00015 0.00277 -0.00087
O33 0.00325 0.00436 0.00102
O34 0.00270 0.00837 0.00199
O35 -0.00173 -0.00028 -0.00066
O36 -0.00181 -0.00021 -0.00087
Se1 -0.00116 -0.00959 0.00262
Se2 0.00001 0.00663 -0.01047
Se3 0.00204 0.00467 0.01041
Se4 -0.00078 -0.00220 -0.00115
Se5 0.00142 0.00077 -0.00255
Se6 0.00028 0.00141 0.00078
Se7 -0.00277 -0.00486 0.00915
Se8 0.00003 -0.00282 0.00198
Se9 -0.00229 0.00405 -0.00322
Se10 -0.01060 -0.01934 -0.00773
Se11 0.00078 -0.00299 0.00114
Se12 0.20325 0.45267 -0.03835
Sr1 0.01157 0.00090 -0.01748
Sr2 0.01443 -0.01935 0.02519
Sr3 0.00151 0.00110 -0.00019
Sr4 -0.02373 -0.01989 -0.00417
Cd1 -0.00186 0.00142 0.00193
Cd2 -0.02001 0.00023 0.00765
Cd3 -0.00263 0.00117 -0.00263
Cd4 -0.00061 0.00564 0.00095
Eu1 0.00061 -0.00030 0.00050
Eu2 -0.00058 -0.00345 0.00158
Eu3 0.01015 -0.02097 0.01132
Eu4 -0.00014 -0.00436 -0.00264

Se12 moved by 0.00226 0.00081 0.01481; energy -168580.139073
O1 0.00217 0.00525 -0.00356
O2 0.00041 0.00027 -0.01202
O3 0.00104 0.00054 -0.00585
O4 -0.00145 0.00176 0.00459
O5 0.00230 -0.00074 0.00205
O6 0.00098 0.00074 -0.00248
O7 -0.00106 0.00011 -0.00269
O8 -0.00085 -0.00009 -0.00044
O9 -0.00125 0.00107 -0.00383
O10 -0.00171 0.00143 -0.00218
O11 -0.00706 0.00305 0.00648
O12 0.00951 -0.00637 0.00915
O13 0.00688 0.00239 -0.00811
O14 0.00311 0.00070 0.00378
O15 0.00257 0.00114 -0.00336
O16 0.00044 0.00036 -0.00733
O17 -0.00032 0.00186 -0.00730
O18 0.00007 0.00140 -0.00146
O19 -0.00072 -0.00115 0.00459
O20 -0.00413 0.09632 0.08847
O21 0.19049 -0.03738 0.24139
O22 -0.00615 0.00514 -0.00582
O23 -0.00079 -0.00198 -0.00265
O24 -0.00336 0.00078 -0.00572
O25 -0.00391 0.00224 0.00482
O26 -0.00109 -0.00191 0.00075
O27 0.00170 -0.00064 0.00330
O28 -0.00506 -0.01166 0.00600
O29 0.00162 0.00069 0.00002
O30 -0.10803 -0.05808 0.16788
O31 -0.00556 -0.00050 -0.00334
O32 0.00061 0.00068 -0.00301
O33 -0.00055 0.00309 -0.00178
O34 0.00173 -0.00038 0.00620
O35 0.00081 -0.00758 -0.00479
O36 0.00277 -0.00216 -0.00143
Se1 0.00159 -0.00076 0.00753
Se2 0.00816 0.00156 0.00304
Se3 -0.00196 -0.00558 0.01653
Se4 -0.00078 -0.00129 0.00240
Se5 -0.00903 0.00867 0.02059
Se6 0.00436 -0.00263 0.00730
Se7 -0.00584 -0.00117 0.00325
Se8 0.00056 -0.00068 0.00508
Se9 0.00012 -0.00167 -0.01521
Se10 0.00447 0.00720 -0.01600
Se11 -0.00184 0.00302 -0.00288
Se12 -0.08495 0.01322 -0.54350
Sr1 -0.01057 0.01402 0.01585
Sr2 0.00012 -0.03257 -0.00230
Sr3 0.00205 -0.00105 0.00744
Sr4 0.01071 0.00737 -0.00325
Cd1 -0.00277 0.00071 0.00591
Cd2 -0.01666 0.00083 0.00228
Cd3 0.02251 0.00562 0.01942
Cd4 -0.00196 0.00225 -0.00604
Eu1 -0.00005 0.00010 0.00569
Eu2 0.00123 -0.00021 0.00587
Eu3 0.00699 -0.01912 0.00465
Eu4 -0.00264 0.00179 -0.00396

Se12 moved by -0.00226 -0.00081 -0.01481; energy -168580.139003
O1 -0.00465 -0.00416 0.00379
O2 0.00034 0.00106 0.01030
O3 -0.00161 -0.00010 0.00505
O4 0.00115 -0.00246 -0.00170
O5 0.00016 -0.00223 -0.00192
O6 -0.00129 -0.00186 0.00391
O7 0.00187 0.00089 0.00263
O8 -0.00042 0.00305 0.00165
O9 -0.00024 0.00070 0.00287
O10 0.00163 0.00031 0.00190
O11 0.00785 -0.00521 -0.00735
O12 -0.00667 0.00533 -0.00841
O13 -0.00455 -0.00148 0.00487
O14 -0.00089 -0.00244 -0.00464
O15 -0.00354 -0.00326 0.00297
O16 -0.00021 -0.00111 0.00694
O17 -0.00021 -0.00087 0.00745
O18 -0.00025 -0.00182 0.00099
O19 -0.00056 0.00217 -0.00467
O20 0.00406 -0.09081 -0.08820
O21 -0.21011 0.04352 -0.26076
O22 0.00256 -0.00461 0.00596
O23 -0.00026 0.00082 0.00259
O24 0.00107 -0.00084 0.00375
O25 0.00473 -0.00151 -0.00390
O26 -0.00101 0.00101 -0.00227
O27 -0.00012 0.00099 -0.00339
O28 0.00463 0.01034 -0.00540
O29 0.00049 -0.00192 0.00006
O30 0.09807 0.05164 -0.16105
O31 0.00397 0.00003 0.00323
O32 0.00156 -0.00030 0.00347
O33 0.00265 -0.00210 0.00214
O34 -0.00268 0.00013 -0.00601
O35 -0.00293 0.00523 0.00258
O36 -0.00338 0.00336 0.00042
Se1 0.00270 0.00055 -0.00504
Se2 -0.00671 -0.00190 -0.00644
Se3 0.00182 0.00397 -0.01495
Se4 -0.00160 0.00164 -0.00538
Se5 0.00603 -0.00738 -0.01729
Se6 -0.00414 0.00347 -0.00532
Se7 0.00446 0.00340 -0.00290
Se8 0.00213 -0.00098 -0.00293
Se9 -0.00316 0.00315 0.01300
Se10 -0.00208 -0.00975 0.01527
Se11 0.00049 0.00206 0.00309
Se12 0.11573 -0.01930 0.55655
Sr1 0.00931 -0.01679 -0.01529
Sr2 0.00135 0.03238 0.00098
Sr3 0.00007 0.00076 -0.00733
Sr4 -0.00946 -0.00594 0.00426
Cd1 0.00160 0.00012 -0.00449
Cd2 0.01766 0.00199 -0.00224
Cd3 -0.02096 -0.00659 -0.01954
Cd4 0.00359 -0.00047 0.00698
Eu1 -0.00028 0.00065 -0.00447
Eu2 -0.00199 -0.00036 -0.00380
Eu3 -0.00637 0.01774 -0.00455
Eu4 -0.00142 -0.00388 0.00198

Sr1 moved by 0.01500 -0.00004 0.00001; energy -168580.142303
O1 -0.00497 -0.00613 0.00406
O2 0.00264 0.00219 -0.00371
O3 0.01358 -0.00273 0.00029
O4 -0.00328 0.00041 0.00217
O5 0.00242 -0.00010 -0.00052
O6 -0.00826 -0.00217 0.00553
O7 0.00182 0.00094 0.00099
O8 -0.00032 0.00007 -0.00061
O9 -0.00046 -0.00006 -0.00158
O10 -0.00343 0.00099 0.00078
O11 -0.00088 -0.00635 -0.00644
O12 0.01653 0.00663 0.00773
O13 -0.00021 0.00083 -0.00167
O14 -0.00093 -0.00032 0.00066
O15 -0.00215 -0.00075 -0.00091
O16 0.00630 -0.00007 -0.00023
O17 0.01961 -0.00082 0.01059
O18 0.00089 -0.00019 -0.00090
O19 -0.00077 -0.00099 0.00100
O20 0.01311 0.00381 -0.00964
O21 0.00436 0.00144 0.00529
O22 0.00043 -0.00084 -0.00032
O23 0.02110 -0.00226 -0.00240
O24 -0.00657 -0.00201 -0.00737
O25 0.00250 0.00363 -0.00503
O26 0.00630 -0.00114 -0.00232
O27 -0.00049 0.00148 -0.00067
O28 -0.00044 -0.00059 0.00074
O29 -0.00008 -0.00078 -0.00024
O30 0.00381 0.00220 -0.00007
O31 -0.00238 0.00090 0.00016
O32 -0.00307 0.00744 0.00343
O33 -0.00794 0.00344 -0.00199
O34 -0.00189 0.00015 0.00033
O35 -0.00146 -0.00031 -0.00091
O36 -0.00083 0.00125 -0.00038
Se1 0.01038 0.02313 0.00991
Se2 0.00686 -0.00193 -0.00202
Se3 -0.01957 -0.01227 0.00351
Se4 0.02840 -0.01253 -0.01188
Se5 -0.00113 -0.00021 0.00184
Se6 -0.00259 0.00027 -0.00041
Se7 0.00140 0.00114 -0.00040
Se8 0.00053 -0.00022 0.00266
Se9 0.00874 0.00021 0.01701
Se10 0.00186 -0.00029 -0.00109
Se11 -0.00306 -0.00119 0.00487
Se12 -0.00130 -0.01376 -0.00993
Sr1 -0.12119 -0.00263 -0.01240
Sr2 -0.00269 0.00125 -0.00193
Sr3 0.01122 -0.00111 0.00974
Sr4 0.01368 0.00167 -0.00592
Cd1 0.00100 0.00416 -0.00226
Cd2 -0.00078 0.01414 -0.00087
Cd3 -0.00198 0.00089 0.00157
Cd4 0.00335 0.00111 0.00085
Eu1 -0.00311 -0.00187 -0.00063
Eu2 0.00240 -0.00136 0.00085
Eu3 0.00392 -0.00465 0.00078
Eu4 -0.00095 -0.00312 0.00033

Sr1 moved by -0.01500 0.00004 -0.00001; energy -168580.142323
O1 0.00248 0.00727 -0.00388
O2 -0.00191 -0.00089 0.00202
O3 -0.01430 0.00288 -0.00099
O4 0.00283 -0.00112 0.00068
O5 0.00010 -0.00279 0.00066
O6 0.00798 0.00108 -0.00414
O7 -0.00105 0.00002 -0.00104
O8 -0.00093 0.00287 0.00183
O9 -0.00103 0.00181 0.00060
O10 0.00335 0.00079 -0.00110
O11 0.00166 0.00422 0.00561
O12 -0.01487 -0.00831 -0.00797
O13 0.00260 0.00011 -0.00164
O14 0.00315 -0.00138 -0.00146
O15 0.00122 -0.00135 0.00048
O16 -0.00613 -0.00069 -0.00016
O17 -0.01973 0.00117 -0.00976
O18 -0.00105 -0.00023 0.00042
O19 -0.00049 0.00199 -0.00101
O20 -0.01243 -0.00193 0.00945
O21 -0.00478 0.00028 -0.00375
O22 -0.00401 0.00135 0.00047
O23 -0.02042 0.00204 0.00246
O24 0.00423 0.00194 0.00532
O25 -0.00171 -0.00294 0.00606
O26 -0.00840 0.00033 0.00073
O27 0.00208 -0.00114 0.00058
O28 -0.00008 -0.00077 -0.00005
O29 0.00218 -0.00044 0.00033
O30 -0.00587 -0.00320 0.00043
O31 0.00082 -0.00133 -0.00031
O32 0.00523 -0.00712 -0.00302
O33 0.00999 -0.00245 0.00230
O34 0.00094 -0.00039 -0.00010
O35 -0.00064 -0.00209 -0.00133
O36 0.00016 0.00000 -0.00057
Se1 -0.00597 -0.02312 -0.00730
Se2 -0.00547 0.00151 -0.00131
Se3 0.01941 0.01090 -0.00199
Se4 -0.03153 0.01323 0.00927
Se5 -0.00192 0.00158 0.00170
Se6 0.00285 0.00063 0.00230
Se7 -0.00284 0.00109 0.00075
Se8 0.00214 -0.00144 -0.00050
Se9 -0.01195 0.00123 -0.01953
Se10 0.00053 -0.00227 0.00018
Se11 0.00166 0.00619 -0.00453
Se12 0.00468 0.01031 0.00804
Sr1 0.11965 -0.00011 0.01366
Sr2 0.00413 -0.00173 0.00046
Sr3 -0.00906 0.00076 -0.00943
Sr4 -0.01219 -0.00019 0.00682
Cd1 -0.00214 -0.00337 0.00373
Cd2 0.00171 -0.01135 0.00099
Cd3 0.00365 -0.00184 -0.00165
Cd4 -0.00180 0.00064 0.00004
Eu1 0.00279 0.00257 0.00188
Eu2 -0.00314 0.00082 0.00125
Eu3 -0.00325 0.00335 -0.00066
Eu4 -0.00310 0.00107 -0.00235

Sr1 moved by 0.00628 0.01362 0.00002; energy -168580.142394
O1 -0.00697 -0.00773 0.00431
O2 0.00114 -0.00160 0.00693
O3 0.00600 0.00100 -0.00003
O4 -0.00093 -0.00059 0.00099
O5 -0.00215 -0.00952 0.00090
O6 -0.00069 0.00075 0.00007
O7 0.00265 0.00651 0.00105
O8 -0.00118 0.00004 0.00045
O9 -0.00155 -0.00181 -0.00087
O10 -0.00301 -0.00073 0.00004
O11 -0.00111 -0.00480 -0.00443
O12 0.01241 0.01062 0.00574
O13 0.00113 0.00057 -0.00137
O14 0.00086 -0.00020 -0.00121
O15 -0.00129 -0.00059 -0.00086
O16 0.00398 0.00853 0.00118
O17 0.00095 0.01016 -0.00209
O18 -0.00067 -0.00071 0.00076
O19 -0.00240 -0.00142 0.00138
O20 0.00414 0.00838 -0.00072
O21 0.00009 0.00205 -0.00144
O22 -0.00361 0.00347 -0.00188
O23 0.01456 0.00289 -0.00253
O24 -0.00757 -0.00174 -0.00711
O25 0.00394 0.00541 -0.00346
O26 -0.00149 0.00996 0.00568
O27 0.00608 -0.00415 0.00314
O28 -0.00046 -0.00194 0.00187
O29 0.00126 -0.00007 -0.00037
O30 0.00530 -0.00641 -0.00911
O31 0.00065 -0.00252 -0.00038
O32 0.00096 0.00250 0.00101
O33 -0.00142 0.00149 0.00042
O34 -0.00108 -0.00081 0.00039
O35 -0.00022 -0.00234 -0.00181
O36 0.00035 0.00006 -0.00010
Se1 0.01902 0.02496 0.00944
Se2 0.00159 -0.00024 -0.00133
Se3 -0.01441 0.02260 -0.01786
Se4 0.00085 -0.00566 -0.00248
Se5 -0.00238 0.00168 0.00169
Se6 -0.00171 -0.00807 0.00919
Se7 -0.00004 0.00029 0.00129
Se8 0.00225 0.00111 0.00072
Se9 0.00359 -0.00310 0.01319
Se10 0.00340 0.00198 -0.00175
Se11 -0.00192 0.01855 -0.01721
Se12 -0.00702 -0.00558 0.01058
Sr1 -0.05235 -0.09480 -0.00536
Sr2 -0.00002 -0.00285 -0.00110
Sr3 0.00362 -0.00665 0.00420
Sr4 0.00714 -0.00255 -0.00518
Cd1 0.00477 0.00053 -0.00445
Cd2 0.00977 0.01849 0.00453
Cd3 0.00103 -0.00087 -0.00003
Cd4 0.00139 0.00424 -0.00062
Eu1 -0.00344 0.00798 0.00526
Eu2 0.00066 0.00214 0.00138
Eu3 -0.00154 0.00338 0.00082
Eu4 -0.00292 -0.00228 -0.00144

Sr1 moved by -0.00628 -0.01362 -0.00002; energy -168580.142443
O1 0.00447 0.00891 -0.00414
O2 -0.00044 0.00290 -0.00864
O3 -0.00712 -0.00156 -0.00030
O4 0.00050 -0.00015 0.00186
O5 0.00465 0.00655 -0.00075
O6 0.00035 -0.00187 0.00137
O7 -0.00185 -0.00554 -0.00112
O8 -0.00008 0.00290 0.00077
O9 0.00006 0.00355 -0.00012
O10 0.00298 0.00246 -0.00035
O11 0.00188 0.00263 0.00357
O12 -0.01043 -0.01197 -0.00569
O13 0.00126 0.00035 -0.00192
O14 0.00135 -0.00151 0.00040
O15 0.00036 -0.00150 0.00045
O16 -0.00380 -0.00920 -0.00127
O17 -0.00145 -0.00944 0.00242
O18 0.00050 0.00031 -0.00124
O19 0.00111 0.00243 -0.00139
O20 -0.00382 -0.00645 0.00129
O21 -0.00053 -0.00035 0.00296
O22 -0.00002 -0.00294 0.00202
O23 -0.01415 -0.00334 0.00255
O24 0.00519 0.00171 0.00507
O25 -0.00314 -0.00469 0.00444
O26 -0.00088 -0.00978 -0.00741
O27 -0.00443 0.00444 -0.00321
O28 -0.00007 0.00057 -0.00118
O29 0.00085 -0.00115 0.00046
O30 -0.00750 0.00540 0.00962
O31 -0.00220 0.00204 0.00023
O32 0.00119 -0.00208 -0.00056
O33 0.00343 -0.00047 -0.00010
O34 0.00012 0.00058 -0.00017
O35 -0.00188 -0.00007 -0.00044
O36 -0.00100 0.00118 -0.00083
Se1 -0.01441 -0.02498 -0.00677
Se2 -0.00025 -0.00009 -0.00201
Se3 0.01473 -0.02431 0.01974
Se4 -0.00305 0.00593 -0.00050
Se5 -0.00067 -0.00030 0.00183
Se6 0.00196 0.00893 -0.00720
Se7 -0.00141 0.00193 -0.00095
Se8 0.00044 -0.00277 0.00145
Se9 -0.00670 0.00458 -0.01552
Se10 -0.00098 -0.00455 0.00083
Se11 0.00044 -0.01330 0.01735
Se12 0.01053 0.00237 -0.01250
Sr1 0.05119 0.09158 0.00543
Sr2 0.00146 0.00234 -0.00036
Sr3 -0.00154 0.00626 -0.00405
Sr4 -0.00574 0.00395 0.00619
Cd1 -0.00599 0.00031 0.00592
Cd2 -0.00901 -0.01580 -0.00449
Cd3 0.00064 -0.00007 -0.00003
Cd4 0.00016 -0.00245 0.00150
Eu1 0.00304 -0.00717 -0.00394
Eu2 -0.00139 -0.00269 0.00071
Eu3 0.00221 -0.00473 -0.00067
Eu4 -0.00115 0.00021 -0.00059

Sr1 moved by 0.00226 0.00081 0.01481; energy -168580.142344
O1 -0.00377 -0.00235 0.00467
O2 0.00098 0.00372 -0.00707
O3 0.00308 0.00031 0.00767
O4 -0.00058 -0.00099 0.00615
O5 0.00188 0.00086 0.00096
O6 -0.00058 -0.00149 0.00170
O7 0.00373 0.00548 -0.00515
O8 -0.00018 0.00055 -0.00212
O9 -0.00131 0.00150 -0.00285
O10 -0.00010 0.00039 0.00311
O11 -0.00096 -0.00574 -0.00619
O12 0.01228 0.00592 0.01224
O13 0.00161 0.00165 -0.00341
O14 0.00227 -0.00043 -0.00504
O15 -0.00111 -0.00085 -0.00304
O16 0.00374 0.00643 0.00829
O17 0.01391 -0.00302 0.01672
O18 0.00020 0.00038 -0.00330
O19 0.00087 0.00220 -0.00109
O20 -0.00590 -0.00291 0.01630
O21 -0.00425 -0.00030 -0.00746
O22 -0.00753 0.00350 -0.00730
O23 0.00296 -0.00147 0.00695
O24 -0.00188 -0.00084 -0.00073
O25 -0.00179 0.00299 -0.00678
O26 -0.00003 0.00115 0.00515
O27 -0.00122 0.00190 0.00002
O28 -0.00003 -0.00068 -0.00296
O29 0.00185 0.00002 -0.00222
O30 -0.00108 -0.00875 0.00316
O31 -0.00188 -0.00057 0.00269
O32 0.00196 0.00020 0.00188
O33 0.00393 -0.00010 0.00519
O34 -0.00035 -0.00031 0.00006
O35 -0.00125 -0.00202 -0.00287
O36 -0.00157 0.00088 -0.00397
Se1 0.00732 0.00857 -0.00099
Se2 0.00262 0.00117 -0.00804
Se3 -0.00412 -0.02245 0.00576
Se4 -0.00771 0.00179 -0.00802
Se5 -0.00060 0.00029 0.00658
Se6 -0.00072 -0.00496 0.02608
Se7 -0.00136 -0.00051 0.00540
Se8 0.00142 -0.00108 0.00501
Se9 0.01075 0.00237 0.01417
Se10 0.00021 -0.00181 0.00148
Se11 0.00052 -0.00752 0.00217
Se12 -0.00111 0.01671 0.01333
Sr1 -0.03189 -0.00658 -0.11270
Sr2 -0.00014 -0.00278 0.01198
Sr3 0.01301 0.00025 0.00597
Sr4 -0.00415 -0.00248 -0.00275
Cd1 -0.00632 -0.00187 0.00144
Cd2 0.00239 0.00984 -0.00824
Cd3 0.00233 -0.00161 0.00904
Cd4 0.00143 0.00140 0.00278
Eu1 -0.00202 0.00618 -0.00237
Eu2 0.00046 -0.00131 0.00386
Eu3 0.00149 0.00089 -0.00476
Eu4 -0.00173 -0.00163 0.00348

Sr1 moved by -0.00226 -0.00081 -0.01481; energy -168580.142343
O1 0.00134 0.00357 -0.00453
O2 -0.00025 -0.00239 0.00539
O3 -0.00371 -0.00005 -0.00842
O4 0.00014 0.00027 -0.00333
O5 0.00063 -0.00378 -0.00085
O6 0.00023 0.00036 -0.00023
O7 -0.00289 -0.00445 0.00503
O8 -0.00107 0.00241 0.00334
O9 -0.00017 0.00024 0.00191
O10 0.00002 0.00136 -0.00343
O11 0.00176 0.00361 0.00532
O12 -0.01052 -0.00750 -0.01215
O13 0.00077 -0.00072 0.00012
O14 -0.00007 -0.00128 0.00422
O15 0.00017 -0.00125 0.00264
O16 -0.00354 -0.00631 -0.00711
O17 -0.01375 0.00327 -0.01591
O18 -0.00039 -0.00083 0.00283
O19 -0.00216 -0.00121 0.00106
O20 0.00718 0.00461 -0.01708
O21 0.00381 0.00205 0.00900
O22 0.00388 -0.00294 0.00738
O23 -0.00389 0.00045 -0.00701
O24 -0.00040 0.00078 -0.00122
O25 0.00273 -0.00227 0.00778
O26 -0.00206 -0.00197 -0.00680
O27 0.00282 -0.00157 -0.00014
O28 -0.00049 -0.00068 0.00363
O29 0.00028 -0.00124 0.00231
O30 -0.00101 0.00783 -0.00283
O31 0.00031 0.00012 -0.00283
O32 0.00018 0.00022 -0.00141
O33 -0.00188 0.00111 -0.00488
O34 -0.00061 0.00008 0.00014
O35 -0.00086 -0.00037 0.00064
O36 0.00090 0.00037 0.00304
Se1 -0.00306 -0.00890 0.00341
Se2 -0.00124 -0.00153 0.00473
Se3 0.00401 0.02079 -0.00427
Se4 0.00548 -0.00150 0.00502
Se5 -0.00244 0.00108 -0.00308
Se6 0.00090 0.00590 -0.02364
Se7 -0.00010 0.00273 -0.00505
Se8 0.00127 -0.00056 -0.00289
Se9 -0.01407 -0.00100 -0.01648
Se10 0.00219 -0.00077 -0.00235
Se11 -0.00194 0.01262 -0.00170
Se12 0.00468 -0.02038 -0.01532
Sr1 0.03007 0.00454 0.11296
Sr2 0.00165 0.00235 -0.01356
Sr3 -0.01073 -0.00057 -0.00582
Sr4 0.00553 0.00396 0.00387
Cd1 0.00510 0.00268 -0.00005
Cd2 -0.00149 -0.00701 0.00844
Cd3 -0.00067 0.00060 -0.00909
Cd4 0.00013 0.00035 -0.00186
Eu1 0.00167 -0.00539 0.00355
Eu2 -0.00121 0.00076 -0.00181
Eu3 -0.00082 -0.00225 0.00492
Eu4 -0.00234 -0.00039 -0.00549

Sr2 moved by 0.01500 -0.00004 0.00001; energy -168580.142317
O1 -0.00069 -0.00006 -0.00095
O2 0.00130 -0.00093 -0.00078
O3 0.00069 -0.00057 -0.00038
O4 -0.00208 0.00038 0.00103
O5 0.00310 0.00053 0.00065
O6 -0.00194 -0.00033 0.00306
O7 -0.00392 -0.00323 -0.00118
O8 0.00073 0.00353 0.00095
O9 -0.00059 0.00240 -0.00302
O10 -0.00118 0.00122 0.00024
O11 -0.00357 -0.00913 -0.00244
O12 0.00267 -0.00541 0.00742
O13 0.00109 0.00201 -0.00080
O14 -0.00960 0.00618 -0.00161
O15 0.00942 0.00095 -0.01120
O16 0.00019 0.00018 -0.00542
O17 0.00056 0.00025 -0.00035
O18 0.01471 -0.00836 0.00296
O19 0.01257 0.00547 0.00444
O20 0.00712 0.00434 0.00315
O21 0.00922 0.00440 0.00356
O22 0.00297 0.00489 0.00543
O23 0.00065 -0.00091 -0.00136
O24 0.00029 -0.00060 -0.00023
O25 0.02029 -0.00277 -0.00360
O26 -0.00137 0.00030 0.00089
O27 0.00024 0.00183 0.00045
O28 -0.00176 -0.00540 0.00586
O29 -0.00813 -0.00643 -0.00043
O30 0.00055 -0.00034 -0.00093
O31 -0.00122 -0.00007 -0.00006
O32 -0.00007 0.00066 0.00107
O33 -0.00053 0.00091 0.00058
O34 -0.00776 0.00005 -0.00116
O35 -0.00258 -0.00034 -0.00119
O36 -0.00029 0.00290 -0.00042
Se1 0.00062 0.00027 0.00203
Se2 0.00156 -0.00089 -0.00175
Se3 -0.00078 0.00011 0.00093
Se4 0.00044 0.00022 -0.00327
Se5 -0.00198 -0.00133 0.00142
Se6 0.01388 0.00300 0.01425
Se7 0.02525 -0.00237 -0.00488
Se8 -0.00704 -0.00719 0.00582
Se9 0.01651 0.01811 -0.01388
Se10 0.01402 0.01266 -0.00064
Se11 -0.00283 -0.00340 -0.00342
Se12 -0.00465 -0.01407 0.00005
Sr1 -0.00397 -0.00072 -0.00014
Sr2 -0.12037 -0.00572 -0.00959
Sr3 -0.00422 -0.00194 -0.00408
Sr4 0.01168 -0.00086 0.01241
Cd1 0.00178 -0.00048 0.00047
Cd2 -0.00124 0.00496 -0.00057
Cd3 0.00003 0.00891 0.00087
Cd4 0.00530 -0.00274 0.00185
Eu1 0.00092 -0.00107 0.00081
Eu2 0.00208 0.00490 -0.00488
Eu3 0.00231 -0.00071 0.00110
Eu4 0.00960 -0.00816 0.00084

Sr2 moved by -0.01500 0.00004 -0.00001; energy -168580.142289
O1 -0.00176 0.00122 0.00111
O2 -0.00056 0.00224 -0.00095
O3 -0.00131 0.00100 -0.00046
O4 0.00165 -0.00110 0.00179
O5 -0.00061 -0.00346 -0.00050
O6 0.00165 -0.00078 -0.00164
O7 0.00468 0.00423 0.00115
O8 -0.00198 -0.00053 0.00029
O9 -0.00091 -0.00061 0.00202
O10 0.00111 0.00053 -0.00055
O11 0.00438 0.00708 0.00158
O12 0.00020 0.00441 -0.00677
O13 0.00130 -0.00108 -0.00249
O14 0.01169 -0.00778 0.00086
O15 -0.00923 -0.00321 0.00974
O16 0.00000 -0.00088 0.00502
O17 -0.00112 0.00072 0.00055
O18 -0.01496 0.00844 -0.00370
O19 -0.01314 -0.00359 -0.00401
O20 -0.00668 -0.00235 -0.00248
O21 -0.00957 -0.00279 -0.00197
O22 -0.00680 -0.00453 -0.00568
O23 -0.00168 -0.00022 0.00125
O24 -0.00259 0.00054 -0.00180
O25 -0.02199 0.00353 0.00556
O26 -0.00074 -0.00120 -0.00239
O27 0.00135 -0.00150 -0.00053
O28 0.00123 0.00398 -0.00519
O29 0.01024 0.00520 0.00056
O30 -0.00266 -0.00068 0.00142
O31 -0.00034 -0.00039 -0.00009
O32 0.00223 -0.00031 -0.00063
O33 0.00260 0.00007 -0.00026
O34 0.00682 -0.00032 0.00136
O35 0.00048 -0.00209 -0.00104
O36 -0.00036 -0.00167 -0.00051
Se1 0.00365 -0.00047 0.00052
Se2 -0.00017 0.00052 -0.00158
Se3 0.00073 -0.00166 0.00066
Se4 -0.00282 0.00013 0.00035
Se5 -0.00109 0.00273 0.00212
Se6 -0.01354 -0.00227 -0.01241
Se7 -0.02646 0.00449 0.00492
Se8 0.00965 0.00540 -0.00360
Se9 -0.02001 -0.01683 0.01189
Se10 -0.01155 -0.01502 -0.00017
Se11 0.00149 0.00846 0.00360
Se12 0.00788 0.01082 -0.00214
Sr1 0.00284 -0.00225 0.00069
Sr2 0.12304 0.00414 0.00816
Sr3 0.00628 0.00162 0.00426
Sr4 -0.01026 0.00230 -0.01119
Cd1 -0.00297 0.00128 0.00096
Cd2 0.00216 -0.00213 0.00069
Cd3 0.00171 -0.00991 -0.00094
Cd4 -0.00375 0.00445 -0.00094
Eu1 -0.00125 0.00183 0.00044
Eu2 -0.00282 -0.00541 0.00691
Eu3 -0.00166 -0.00060 -0.00096
Eu4 -0.01374 0.00627 -0.00288

Sr2 moved by 0.00628 0.01362 0.00002; energy -168580.142249
O1 -0.00153 -0.00054 -0.00072
O2 -0.00067 -0.00163 0.00105
O3 -0.00063 -0.00070 0.00070
O4 0.00042 -0.00051 0.00252
O5 0.00166 -0.00538 -0.00150
O6 -0.00046 -0.00001 0.00092
O7 -0.00401 -0.00280 -0.00093
O8 -0.00027 -0.00581 -0.00166
O9 0.00331 -0.00363 0.00467
O10 0.00041 -0.00010 0.00043
O11 -0.00355 -0.00508 -0.00067
O12 -0.00016 -0.00174 0.00346
O13 0.00281 0.00025 -0.00193
O14 0.00235 0.00252 -0.00338
O15 0.00137 0.00515 -0.00235
O16 -0.00053 0.00223 -0.00568
O17 -0.00037 -0.00095 0.00026
O18 -0.00621 0.01082 -0.00145
O19 0.01341 0.01135 0.00518
O20 0.00385 0.01030 0.00151
O21 0.01127 0.02236 0.00367
O22 -0.00069 0.01343 0.00793
O23 -0.00005 0.00143 -0.00036
O24 -0.00062 0.00076 0.00079
O25 0.00790 0.00399 -0.00124
O26 0.00048 -0.00024 -0.00619
O27 0.00430 -0.00238 -0.00082
O28 -0.00398 -0.00821 0.00693
O29 -0.00162 0.00044 0.00051
O30 -0.00548 -0.00642 0.00780
O31 -0.00044 -0.00126 0.00013
O32 0.00059 0.00123 0.00081
O33 0.00009 0.00103 0.00017
O34 -0.00914 -0.00044 -0.00238
O35 -0.00051 -0.00363 -0.00153
O36 0.00201 -0.00112 -0.00107
Se1 0.00147 -0.00136 0.00068
Se2 -0.00018 0.00078 -0.00298
Se3 0.00049 0.00108 -0.00142
Se4 -0.00063 -0.00106 -0.00184
Se5 -0.00409 0.00447 0.00440
Se6 0.01366 -0.00389 0.01007
Se7 0.00437 -0.00320 0.00288
Se8 0.00051 0.01943 -0.01072
Se9 0.00972 0.00585 -0.00703
Se10 0.02065 0.02032 -0.00040
Se11 -0.00811 0.00896 0.00912
Se12 -0.01182 0.01729 -0.02985
Sr1 -0.00067 -0.00437 -0.00226
Sr2 -0.05517 -0.11655 0.00298
Sr3 -0.00265 -0.00228 0.00217
Sr4 0.00444 -0.00661 0.00641
Cd1 0.00054 0.00345 -0.00006
Cd2 0.00334 0.00584 -0.00048
Cd3 0.00993 0.01383 0.00446
Cd4 -0.00033 0.00463 0.00175
Eu1 -0.00157 -0.00055 0.00052
Eu2 0.00429 0.00101 -0.00430
Eu3 0.00020 0.00233 0.00111
Eu4 -0.00369 -0.00411 -0.00078

Sr2 moved by -0.00628 -0.01362 -0.00002; energy -168580.142244
O1 -0.00092 0.00171 0.00086
O2 0.00140 0.00294 -0.00274
O3 0.00003 0.00112 -0.00154
O4 -0.00087 -0.00023 0.00033
O5 0.00085 0.00245 0.00164
O6 0.00019 -0.00109 0.00047
O7 0.00479 0.00375 0.00088
O8 -0.00093 0.00877 0.00288
O9 -0.00475 0.00538 -0.00565
O10 -0.00048 0.00184 -0.00075
O11 0.00438 0.00287 -0.00021
O12 0.00306 0.00061 -0.00269
O13 -0.00045 0.00065 -0.00135
O14 -0.00010 -0.00427 0.00259
O15 -0.00223 -0.00727 0.00197
O16 0.00076 -0.00295 0.00524
O17 -0.00020 0.00190 -0.00007
O18 0.00565 -0.01061 0.00062
O19 -0.01314 -0.00889 -0.00432
O20 -0.00342 -0.00841 -0.00093
O21 -0.01202 -0.02318 -0.00172
O22 -0.00337 -0.01319 -0.00855
O23 -0.00099 -0.00255 0.00024
O24 -0.00169 -0.00081 -0.00283
O25 -0.00742 -0.00317 0.00237
O26 -0.00256 -0.00068 0.00465
O27 -0.00266 0.00270 0.00076
O28 0.00343 0.00680 -0.00624
O29 0.00376 -0.00160 -0.00040
O30 0.00340 0.00546 -0.00743
O31 -0.00113 0.00079 -0.00028
O32 0.00157 -0.00086 -0.00038
O33 0.00197 -0.00002 0.00016
O34 0.00815 0.00023 0.00258
O35 -0.00161 0.00124 -0.00071
O36 -0.00269 0.00237 0.00014
Se1 0.00280 0.00114 0.00189
Se2 0.00157 -0.00113 -0.00036
Se3 -0.00054 -0.00261 0.00301
Se4 -0.00176 0.00138 -0.00108
Se5 0.00110 -0.00310 -0.00091
Se6 -0.01332 0.00470 -0.00807
Se7 -0.00599 0.00541 -0.00256
Se8 0.00196 -0.02104 0.01280
Se9 -0.01284 -0.00422 0.00476
Se10 -0.01795 -0.02260 -0.00032
Se11 0.00665 -0.00384 -0.00885
Se12 0.01549 -0.02087 0.02836
Sr1 -0.00051 0.00142 0.00284
Sr2 0.05622 0.11684 -0.00525
Sr3 0.00476 0.00199 -0.00195
Sr4 -0.00307 0.00798 -0.00537
Cd1 -0.00173 -0.00259 0.00150
Cd2 -0.00247 -0.00297 0.00061
Cd3 -0.00840 -0.01489 -0.00462
Cd4 0.00188 -0.00282 -0.00086
Eu1 0.00123 0.00130 0.00074
Eu2 -0.00500 -0.00161 0.00633
Eu3 0.00047 -0.00368 -0.00095
Eu4 -0.00032 0.00200 -0.00125

Sr2 moved by 0.00226 0.00081 0.01481; energy -168580.142332
O1 -0.00006 0.00192 -0.00343
O2 0.00115 0.00010 -0.00367
O3 -0.00052 0.00035 -0.00329
O4 -0.00104 0.00027 -0.00096
O5 0.00092 -0.00638 -0.00133
O6 0.00137 0.00048 -0.00219
O7 -0.00551 -0.00545 -0.00204
O8 -0.00031 0.00631 0.00446
O9 -0.00279 0.00277 -0.00346
O10 -0.00059 0.00113 -0.00245
O11 0.00101 0.00138 0.00303
O12 0.00399 -0.00009 -0.00027
O13 0.00045 -0.00099 -0.00148
O14 -0.00248 -0.00063 0.01002
O15 -0.00382 -0.00236 0.01562
O16 -0.00060 0.00144 -0.01022
O17 -0.00079 -0.00016 -0.00306
O18 0.00854 -0.00472 0.00726
O19 0.00761 0.00481 0.00841
O20 0.00263 0.00687 0.01872
O21 0.00532 0.00081 0.01168
O22 -0.00157 0.01017 0.02082
O23 -0.00094 -0.00236 -0.00482
O24 -0.00291 0.00155 -0.00657
O25 -0.00183 0.00075 0.00667
O26 0.00028 -0.00157 -0.00661
O27 0.00460 -0.00297 0.00065
O28 -0.00153 -0.00301 0.00796
O29 0.00320 0.00189 0.00346
O30 0.00224 0.00368 -0.00363
O31 -0.00111 -0.00006 -0.00172
O32 0.00092 0.00007 -0.00184
O33 -0.00098 0.00107 -0.00312
O34 -0.00506 0.00011 0.00021
O35 -0.00096 -0.00093 -0.00059
O36 -0.00009 0.00060 0.00258
Se1 0.00326 -0.00006 0.00886
Se2 0.00141 -0.00082 0.00227
Se3 0.00043 -0.00092 0.00501
Se4 -0.00079 -0.00100 0.00341
Se5 -0.00179 0.00253 -0.00112
Se6 0.02219 -0.00049 0.01641
Se7 -0.01117 0.00597 -0.01152
Se8 -0.00166 -0.01534 0.00541
Se9 -0.00719 -0.00281 -0.00229
Se10 0.00988 0.00807 -0.00358
Se11 -0.00704 0.01323 0.00813
Se12 0.00096 -0.03109 -0.00285
Sr1 -0.00223 -0.00145 0.01308
Sr2 -0.02682 0.00128 -0.11457
Sr3 -0.00322 0.00377 0.01293
Sr4 0.01311 0.00058 0.00712
Cd1 0.00111 0.00108 0.00427
Cd2 -0.00039 0.00130 0.00340
Cd3 0.00040 0.00713 -0.00736
Cd4 0.00125 0.00158 -0.00409
Eu1 0.00118 -0.00097 0.00503
Eu2 -0.00320 -0.00379 0.00167
Eu3 0.00044 -0.00193 0.00345
Eu4 0.00111 -0.00269 -0.00780

Sr2 moved by -0.00226 -0.00081 -0.01481; energy -168580.142348
O1 -0.00240 -0.00078 0.00362
O2 -0.00041 0.00124 0.00193
O3 -0.00008 0.00009 0.00245
O4 0.00058 -0.00100 0.00382
O5 0.00156 0.00340 0.00148
O6 -0.00167 -0.00159 0.00360
O7 0.00635 0.00650 0.00201
O8 -0.00092 -0.00334 -0.00324
O9 0.00129 -0.00099 0.00243
O10 0.00051 0.00061 0.00215
O11 -0.00024 -0.00358 -0.00388
O12 -0.00104 -0.00101 0.00109
O13 0.00193 0.00193 -0.00183
O14 0.00469 -0.00107 -0.01083
O15 0.00354 0.00016 -0.01641
O16 0.00084 -0.00217 0.00983
O17 0.00024 0.00116 0.00326
O18 -0.00890 0.00473 -0.00787
O19 -0.00842 -0.00329 -0.00830
O20 -0.00176 -0.00544 -0.01670
O21 -0.00562 0.00098 -0.01006
O22 -0.00298 -0.01058 -0.02240
O23 -0.00010 0.00120 0.00470
O24 0.00059 -0.00164 0.00457
O25 0.00259 -0.00005 -0.00570
O26 -0.00237 0.00064 0.00512
O27 -0.00294 0.00327 -0.00071
O28 0.00100 0.00165 -0.00731
O29 -0.00107 -0.00310 -0.00339
O30 -0.00431 -0.00463 0.00406
O31 -0.00047 -0.00041 0.00158
O32 0.00125 0.00029 0.00228
O33 0.00305 -0.00007 0.00346
O34 0.00415 -0.00035 0.00003
O35 -0.00115 -0.00147 -0.00166
O36 -0.00059 0.00066 -0.00353
Se1 0.00101 -0.00010 -0.00634
Se2 -0.00001 0.00046 -0.00561
Se3 -0.00050 -0.00065 -0.00340
Se4 -0.00160 0.00134 -0.00635
Se5 -0.00124 -0.00116 0.00469
Se6 -0.02222 0.00121 -0.01460
Se7 0.00970 -0.00378 0.01190
Se8 0.00427 0.01365 -0.00314
Se9 0.00416 0.00441 -0.00012
Se10 -0.00748 -0.01061 0.00272
Se11 0.00559 -0.00799 -0.00789
Se12 0.00238 0.02737 0.00075
Sr1 0.00101 -0.00155 -0.01239
Sr2 0.02776 -0.00080 0.11375
Sr3 0.00542 -0.00419 -0.01296
Sr4 -0.01155 0.00088 -0.00605
Cd1 -0.00232 -0.00027 -0.00284
Cd2 0.00128 0.00157 -0.00330
Cd3 0.00126 -0.00813 0.00739
Cd4 0.00032 0.00021 0.00498
Eu1 -0.00153 0.00176 -0.00376
Eu2 0.00247 0.00325 0.00045
Eu3 0.00022 0.00059 -0.00332
Eu4 -0.00513 0.00061 0.00581

Sr3 moved by 0.01500 -0.00004 0.00001; energy -168580.142434
O1 -0.00002 0.00120 -0.00107
O2 -0.00089 -0.00453 0.00455
O3 -0.00825 0.00076 -0.00201
O4 -0.00071 0.00085 0.00415
O5 0.00086 -0.00116 0.00017
O6 0.01236 -0.00056 0.00347
O7 -0.00885 -0.00563 -0.00063
O8 -0.00156 0.00169 0.00125
O9 -0.00194 0.00197 -0.00074
O10 -0.00150 0.00308 0.00088
O11 -0.00119 -0.00064 0.00086
O12 -0.00027 -0.00004 0.00058
O13 0.01584 -0.00668 -0.00150
O14 0.00109 -0.00031 -0.00537
O15 0.00478 0.00353 0.00585
O16 -0.01104 0.00485 0.00012
O17 0.01701 0.00957 0.00994
O18 0.00011 0.00171 0.00053
O19 -0.00003 0.00000 -0.00053
O20 0.00136 0.00076 -0.00113
O21 0.00119 0.00022 0.00162
O22 0.00192 0.00246 -0.00374
O23 0.00504 0.00403 -0.00016
O24 0.00813 0.00292 0.00169
O25 -0.00085 0.00064 0.00207
O26 -0.00265 0.00028 -0.00083
O27 0.00024 0.00060 -0.00024
O28 0.00051 -0.00211 0.00044
O29 -0.00298 -0.00417 -0.00109
O30 -0.00041 -0.00126 -0.00128
O31 0.00133 0.00273 -0.00006
O32 -0.00087 -0.00731 -0.00051
O33 0.00183 -0.00257 0.00650
O34 0.00027 -0.00084 0.00043
O35 -0.00030 0.00191 -0.00162
O36 -0.00031 0.00186 -0.00335
Se1 -0.00255 -0.01351 0.00254
Se2 -0.00035 -0.00902 -0.00818
Se3 0.01456 0.01429 0.00068
Se4 0.01189 0.01407 -0.01398
Se5 -0.01023 -0.00582 0.00997
Se6 0.02406 -0.00047 -0.00621
Se7 0.01315 0.00223 0.01448
Se8 0.00097 -0.00236 0.00144
Se9 0.00033 0.00059 -0.00269
Se10 0.00076 -0.00042 -0.00050
Se11 -0.00010 0.00192 0.00023
Se12 0.00011 -0.00150 0.00029
Sr1 0.00953 -0.00330 0.01080
Sr2 -0.00450 -0.00188 -0.00424
Sr3 -0.10547 -0.01245 -0.02530
Sr4 -0.00275 0.00171 0.00057
Cd1 0.01178 -0.00640 0.00219
Cd2 0.00290 0.00114 0.00128
Cd3 0.00294 0.00416 -0.00567
Cd4 0.00240 -0.00078 0.00044
Eu1 0.00343 -0.00343 0.00156
Eu2 -0.00053 0.01070 0.00288
Eu3 -0.00150 0.00286 -0.00060
Eu4 -0.00008 -0.00212 -0.00116

Sr3 moved by -0.01500 0.00004 -0.00001; energy -168580.142406
O1 -0.00240 0.00003 0.00114
O2 0.00164 0.00592 -0.00627
O3 0.00764 -0.00029 0.00119
O4 0.00027 -0.00160 -0.00134
O5 0.00162 -0.00180 -0.00002
O6 -0.01063 -0.00042 -0.00241
O7 0.00966 0.00666 0.00055
O8 0.00030 0.00128 -0.00002
O9 0.00045 -0.00020 -0.00021
O10 0.00148 -0.00136 -0.00117
O11 0.00198 -0.00150 -0.00170
O12 0.00315 -0.00104 0.00019
O13 -0.01326 0.00704 -0.00157
O14 0.00114 -0.00143 0.00455
O15 -0.00552 -0.00551 -0.00587
O16 0.01138 -0.00569 -0.00063
O17 -0.01847 -0.00968 -0.01047
O18 -0.00030 -0.00214 -0.00100
O19 -0.00124 0.00102 0.00050
O20 -0.00099 0.00131 0.00165
O21 -0.00161 0.00149 -0.00008
O22 -0.00643 -0.00192 0.00464
O23 -0.00618 -0.00510 -0.00012
O24 -0.01051 -0.00288 -0.00379
O25 0.00166 0.00009 -0.00111
O26 0.00054 -0.00121 -0.00068
O27 0.00139 -0.00030 0.00018
O28 -0.00103 0.00075 0.00023
O29 0.00514 0.00296 0.00116
O30 -0.00166 0.00031 0.00169
O31 -0.00291 -0.00322 -0.00009
O32 0.00302 0.00757 0.00097
O33 0.00027 0.00352 -0.00607
O34 -0.00121 0.00061 -0.00022
O35 -0.00180 -0.00436 -0.00063
O36 -0.00034 -0.00062 0.00244
Se1 0.00702 0.01313 0.00020
Se2 0.00170 0.00871 0.00485
Se3 -0.01472 -0.01609 0.00081
Se4 -0.01396 -0.01354 0.01079
Se5 0.00719 0.00729 -0.00653
Se6 -0.02405 0.00135 0.00852
Se7 -0.01469 0.00006 -0.01397
Se8 0.00174 0.00068 0.00068
Se9 -0.00339 0.00088 0.00039
Se10 0.00162 -0.00216 -0.00038
Se11 -0.00128 0.00319 -0.00002
Se12 0.00329 -0.00195 -0.00219
Sr1 -0.01075 0.00036 -0.01036
Sr2 0.00600 0.00141 0.00273
Sr3 0.10687 0.01359 0.02536
Sr4 0.00409 -0.00025 0.00051
Cd1 -0.01290 0.00708 -0.00074
Cd2 -0.00201 0.00168 -0.00115
Cd3 -0.00128 -0.00516 0.00566
Cd4 -0.00085 0.00255 0.00046
Eu1 -0.00375 0.00424 -0.00031
Eu2 -0.00028 -0.01120 -0.00077
Eu3 0.00213 -0.00418 0.00074
Eu4 -0.00398 0.00009 -0.00085

Sr3 moved by 0.00628 0.01362 0.00002; energy -168580.142214
O1 -0.00446 -0.00638 0.00720
O2 -0.00319 -0.00586 0.00526
O3 -0.00946 0.00041 -0.00250
O4 0.00066 -0.00091 -0.00421
O5 0.00189 -0.00242 0.00043
O6 0.00362 0.00527 0.00184
O7 -0.00281 0.00050 0.00009
O8 0.00021 -0.00049 -0.00025
O9 0.00137 -0.00252 -0.00069
O10 0.00320 -0.00128 -0.00068
O11 -0.00028 -0.00059 -0.00005
O12 0.00058 0.00042 0.00010
O13 -0.00186 0.01009 -0.00024
O14 0.00027 0.00204 -0.00577
O15 0.00080 0.01138 0.00727
O16 0.00067 0.00349 -0.00303
O17 0.01836 0.01538 0.01134
O18 0.00095 -0.00094 -0.00033
O19 -0.00084 -0.00090 -0.00003
O20 0.00073 0.00299 -0.00019
O21 0.00021 0.00148 0.00227
O22 -0.00052 0.00695 -0.00158
O23 0.00350 0.00797 0.00334
O24 0.01043 0.02349 0.00256
O25 0.00048 0.00055 0.00078
O26 -0.00023 -0.00077 0.00077
O27 0.00146 -0.00103 0.00073
O28 -0.00124 -0.00294 0.00204
O29 -0.00289 -0.00257 -0.00110
O30 -0.00166 -0.00176 -0.00079
O31 0.00054 -0.00246 -0.00200
O32 -0.00168 -0.00362 0.00000
O33 -0.00098 -0.00003 0.00384
O34 -0.00076 -0.00094 0.00102
O35 -0.00112 -0.00923 -0.00228
O36 0.00464 -0.00182 0.00517
Se1 -0.01218 0.01829 -0.02633
Se2 -0.00771 0.00567 0.00867
Se3 0.02095 0.02048 0.00168
Se4 0.00816 0.00471 -0.00684
Se5 -0.00495 0.01820 -0.01230
Se6 0.00676 -0.00374 0.00291
Se7 0.01139 -0.00360 0.00923
Se8 -0.00050 0.00321 0.00289
Se9 -0.00072 -0.00009 -0.00138
Se10 0.00193 0.00035 -0.00275
Se11 -0.00179 0.00382 -0.00149
Se12 0.00101 -0.00289 -0.00119
Sr1 0.00280 -0.00828 0.00557
Sr2 -0.00309 -0.00234 0.00177
Sr3 -0.05506 -0.12211 -0.01500
Sr4 0.00056 -0.00206 -0.00176
Cd1 -0.00102 -0.00356 0.00092
Cd2 -0.00002 0.00482 0.00157
Cd3 0.00408 0.00062 -0.00444
Cd4 -0.00061 -0.00019 0.00060
Eu1 -0.00219 0.00448 0.00259
Eu2 0.00999 0.01568 0.00760
Eu3 0.00281 0.00419 -0.00055
Eu4 -0.00123 0.00143 -0.00225

Sr3 moved by -0.00628 -0.01362 -0.00002; energy -168580.142207
O1 0.00202 0.00754 -0.00702
O2 0.00398 0.00725 -0.00699
O3 0.00888 -0.00001 0.00168
O4 -0.00111 0.00017 0.00704
O5 0.00060 -0.00053 -0.00028
O6 -0.00352 -0.00637 -0.00053
O7 0.00359 0.00044 -0.00015
O8 -0.00145 0.00342 0.00146
O9 -0.00284 0.00425 -0.00028
O10 -0.00325 0.00301 0.00035
O11 0.00106 -0.00156 -0.00078
O12 0.00231 -0.00152 0.00066
O13 0.00459 -0.00976 -0.00281
O14 0.00194 -0.00378 0.00501
O15 -0.00140 -0.01333 -0.00708
O16 -0.00049 -0.00422 0.00259
O17 -0.02074 -0.01586 -0.01236
O18 -0.00110 0.00054 -0.00015
O19 -0.00043 0.00193 0.00001
O20 -0.00035 -0.00092 0.00072
O21 -0.00061 0.00022 -0.00071
O22 -0.00329 -0.00639 0.00179
O23 -0.00458 -0.00893 -0.00350
O24 -0.01253 -0.02109 -0.00493
O25 0.00032 0.00018 0.00020
O26 -0.00185 -0.00014 -0.00229
O27 0.00017 0.00135 -0.00080
O28 0.00073 0.00158 -0.00140
O29 0.00504 0.00141 0.00119
O30 -0.00042 0.00079 0.00121
O31 -0.00216 0.00194 0.00186
O32 0.00379 0.00403 0.00047
O33 0.00301 0.00106 -0.00350
O34 -0.00020 0.00072 -0.00080
O35 -0.00104 0.00680 0.00004
O36 -0.00535 0.00307 -0.00609
Se1 0.01621 -0.01839 0.02853
Se2 0.00919 -0.00596 -0.01205
Se3 -0.02134 -0.02231 -0.00029
Se4 -0.01041 -0.00446 0.00389
Se5 0.00213 -0.01687 0.01585
Se6 -0.00639 0.00459 -0.00089
Se7 -0.01297 0.00583 -0.00892
Se8 0.00313 -0.00486 -0.00071
Se9 -0.00233 0.00156 -0.00093
Se10 0.00046 -0.00295 0.00187
Se11 0.00039 0.00128 0.00170
Se12 0.00240 -0.00055 -0.00073
Sr1 -0.00398 0.00538 -0.00497
Sr2 0.00456 0.00183 -0.00333
Sr3 0.05806 0.12103 0.01635
Sr4 0.00082 0.00351 0.00281
Cd1 -0.00023 0.00443 0.00053
Cd2 0.00089 -0.00195 -0.00146
Cd3 -0.00244 -0.00153 0.00441
Cd4 0.00216 0.00199 0.00030
Eu1 0.00186 -0.00374 -0.00132
Eu2 -0.01056 -0.01609 -0.00537
Eu3 -0.00214 -0.00554 0.00067
Eu4 -0.00284 -0.00350 0.00024

Sr3 moved by 0.00226 0.00081 0.01481; energy -168580.142373
O1 0.00121 0.00474 -0.00260
O2 -0.00037 -0.00194 0.00878
O3 -0.00550 0.00050 -0.00003
O4 0.00093 -0.00207 -0.00631
O5 0.00084 -0.00199 -0.00146
O6 0.00028 -0.00130 0.00795
O7 0.00235 0.00323 0.00291
O8 -0.00118 0.00179 0.00081
O9 -0.00044 0.00117 0.00279
O10 0.00435 -0.00291 0.00040
O11 0.00040 -0.00157 -0.00257
O12 -0.00028 0.00028 -0.00283
O13 0.00595 -0.00204 0.00508
O14 0.00023 0.00131 -0.01119
O15 0.00211 0.01133 0.02529
O16 -0.00347 -0.00060 0.00998
O17 0.01159 0.00720 0.01252
O18 -0.00084 -0.00244 0.00011
O19 -0.00119 -0.00085 -0.00300
O20 -0.00021 -0.00049 -0.00435
O21 -0.00182 0.00240 -0.00442
O22 -0.00144 -0.00090 0.01257
O23 -0.00125 0.00904 0.00831
O24 0.00454 -0.00044 0.00965
O25 0.00198 0.00115 -0.00191
O26 -0.00199 0.00044 -0.00258
O27 -0.00014 0.00033 -0.00225
O28 0.00065 -0.00088 -0.00140
O29 -0.00482 -0.00666 -0.00231
O30 0.00039 0.00047 -0.00356
O31 -0.00049 -0.00505 -0.00112
O32 0.00153 0.00072 0.00237
O33 0.00632 0.00127 0.00042
O34 -0.00092 0.00006 -0.00230
O35 -0.00224 0.00316 0.00072
O36 -0.00237 0.00197 -0.00264
Se1 0.00174 -0.02682 -0.00280
Se2 -0.00790 0.01377 0.00946
Se3 0.01044 0.01077 -0.00534
Se4 -0.00678 0.00022 -0.00542
Se5 -0.00020 -0.01237 0.00644
Se6 -0.00895 0.00445 -0.00974
Se7 0.02322 -0.00156 0.01810
Se8 0.00189 0.00159 -0.00216
Se9 -0.00131 -0.00009 0.00370
Se10 0.00178 -0.00109 0.00294
Se11 0.00027 0.00221 0.00352
Se12 0.00226 -0.00186 0.00647
Sr1 0.01027 -0.00199 0.00638
Sr2 -0.00433 0.00359 0.01241
Sr3 -0.04042 -0.01463 -0.10740
Sr4 -0.00074 0.00085 0.01215
Cd1 0.00232 -0.00142 -0.00596
Cd2 0.00032 0.00009 0.00348
Cd3 -0.00095 -0.00391 0.00062
Cd4 0.00235 -0.00087 0.00529
Eu1 0.00084 0.00071 -0.00413
Eu2 0.00031 0.00869 -0.00454
Eu3 -0.00041 -0.00035 0.00265
Eu4 -0.00073 -0.00033 0.00207

Sr3 moved by -0.00226 -0.00081 -0.01481; energy -168580.142373
O1 -0.00365 -0.00357 0.00273
O2 0.00112 0.00328 -0.01049
O3 0.00486 -0.00007 -0.00083
O4 -0.00137 0.00134 0.00909
O5 0.00165 -0.00096 0.00161
O6 -0.00055 0.00020 -0.00658
O7 -0.00155 -0.00224 -0.00294
O8 -0.00008 0.00116 0.00042
O9 -0.00104 0.00057 -0.00374
O10 -0.00445 0.00467 -0.00073
O11 0.00038 -0.00058 0.00173
O12 0.00316 -0.00136 0.00357
O13 -0.00351 0.00278 -0.00832
O14 0.00196 -0.00303 0.01033
O15 -0.00196 -0.01251 -0.02355
O16 0.00368 -0.00015 -0.01040
O17 -0.01288 -0.00692 -0.01253
O18 0.00068 0.00200 -0.00057
O19 -0.00010 0.00183 0.00297
O20 0.00060 0.00258 0.00487
O21 0.00142 -0.00066 0.00595
O22 -0.00273 0.00147 -0.01203
O23 -0.00013 -0.00978 -0.00943
O24 -0.00695 0.00030 -0.01172
O25 -0.00116 -0.00042 0.00287
O26 -0.00009 -0.00135 0.00104
O27 0.00177 -0.00002 0.00218
O28 -0.00117 -0.00049 0.00209
O29 0.00691 0.00538 0.00238
O30 -0.00245 -0.00141 0.00394
O31 -0.00108 0.00459 0.00097
O32 0.00064 -0.00031 -0.00193
O33 -0.00435 -0.00028 -0.00013
O34 -0.00004 -0.00029 0.00251
O35 0.00010 -0.00558 -0.00294
O36 0.00172 -0.00073 0.00176
Se1 0.00260 0.02681 0.00556
Se2 0.00943 -0.01435 -0.01291
Se3 -0.01054 -0.01239 0.00689
Se4 0.00441 0.00004 0.00264
Se5 -0.00276 0.01372 -0.00307
Se6 0.00924 -0.00361 0.01169
Se7 -0.02436 0.00385 -0.01751
Se8 0.00079 -0.00325 0.00427
Se9 -0.00173 0.00156 -0.00598
Se10 0.00062 -0.00146 -0.00383
Se11 -0.00167 0.00290 -0.00329
Se12 0.00115 -0.00163 -0.00834
Sr1 -0.01160 -0.00096 -0.00580
Sr2 0.00568 -0.00398 -0.01372
Sr3 0.04291 0.01396 0.10617
Sr4 0.00214 0.00064 -0.01117
Cd1 -0.00356 0.00228 0.00737
Cd2 0.00057 0.00276 -0.00334
Cd3 0.00260 0.00295 -0.00071
Cd4 -0.00078 0.00262 -0.00439
Eu1 -0.00119 0.00005 0.00540
Eu2 -0.00105 -0.00921 0.00653
Eu3 0.00106 -0.00100 -0.00248
Eu4 -0.00332 -0.00170 -0.00409

Sr4 moved by 0.01500 -0.00004 0.00001; energy -168580.142376
O1 0.00176 0.00331 0.00022
O2 0.00019 0.00040 -0.00048
O3 -0.00182 0.00062 -0.00005
O4 0.00690 -0.00449 0.00070
O5 0.00025 0.00045 0.00008
O6 0.00164 0.00326 -0.00580
O7 -0.00073 0.00008 -0.00004
O8 -0.00081 0.00287 0.00132
O9 -0.00135 0.00158 -0.00033
O10 -0.00155 0.00236 -0.00094
O11 -0.00387 0.00579 0.00408
O12 -0.00686 0.00357 -0.00232
O13 0.00243 0.00084 -0.00291
O14 0.00697 -0.00157 -0.00156
O15 0.00207 -0.00215 -0.00084
O16 -0.00200 -0.00010 0.00062
O17 -0.00053 -0.00126 0.00137
O18 -0.00134 0.00063 -0.00067
O19 0.01480 0.00271 0.00790
O20 0.02056 -0.00221 -0.00203
O21 -0.00602 -0.00078 -0.00585
O22 -0.00352 0.00061 -0.00084
O23 0.00975 0.00220 -0.00644
O24 0.00328 0.00073 0.00334
O25 -0.00918 -0.00109 0.00433
O26 -0.00387 0.00044 -0.00008
O27 -0.00157 0.00069 0.00030
O28 0.00200 0.00020 -0.00156
O29 0.00294 0.00041 0.00260
O30 -0.00577 -0.00633 0.00498
O31 0.00028 0.00201 -0.00128
O32 -0.00043 -0.00567 -0.00480
O33 0.01422 0.00591 0.01025
O34 0.01478 -0.00215 0.00125
O35 -0.00074 -0.00223 -0.00152
O36 -0.00006 -0.00004 -0.00157
Se1 -0.00033 -0.01102 -0.00742
Se2 -0.00135 -0.00528 0.00450
Se3 0.00083 0.00034 -0.00002
Se4 0.01032 0.00091 0.01684
Se5 -0.00233 0.00124 0.00340
Se6 0.00240 0.00046 0.00077
Se7 -0.00457 -0.00029 -0.00088
Se8 0.00171 -0.00203 0.00121
Se9 0.02660 -0.01122 -0.00948
Se10 -0.01763 -0.01209 0.00000
Se11 0.00407 -0.00024 -0.00045
Se12 0.01045 0.02110 0.00661
Sr1 0.01229 -0.00034 -0.00656
Sr2 0.01167 -0.00114 0.01004
Sr3 -0.00236 0.00128 -0.00094
Sr4 -0.11263 0.00019 -0.01902
Cd1 0.00077 -0.00189 0.00190
Cd2 0.00424 -0.00264 0.00018
Cd3 0.00422 -0.00149 -0.00020
Cd4 -0.00131 -0.00222 -0.00128
Eu1 0.00257 0.00019 0.00099
Eu2 -0.00289 0.00100 0.00271
Eu3 0.00011 0.01055 0.00009
Eu4 0.00032 0.00308 -0.00441

Sr4 moved by -0.01500 0.00004 -0.00001; energy -168580.142352
O1 -0.00423 -0.00212 -0.00004
O2 0.00055 0.00093 -0.00126
O3 0.00121 -0.00017 -0.00080
O4 -0.00733 0.00364 0.00221
O5 0.00223 -0.00344 0.00006
O6 -0.00192 -0.00434 0.00714
O7 0.00156 0.00092 -0.00001
O8 -0.00045 0.00008 -0.00010
O9 -0.00014 0.00017 -0.00063
O10 0.00152 -0.00063 0.00065
O11 0.00465 -0.00788 -0.00488
O12 0.00975 -0.00464 0.00308
O13 -0.00006 0.00008 -0.00038
O14 -0.00473 -0.00013 0.00075
O15 -0.00305 0.00009 0.00041
O16 0.00222 -0.00065 -0.00105
O17 -0.00005 0.00224 -0.00119
O18 0.00117 -0.00107 0.00021
O19 -0.01639 -0.00122 -0.00839
O20 -0.02198 0.00334 0.00239
O21 0.00564 0.00250 0.00743
O22 -0.00011 -0.00007 0.00099
O23 -0.01104 -0.00317 0.00692
O24 -0.00558 -0.00079 -0.00536
O25 0.00998 0.00183 -0.00335
O26 0.00178 -0.00139 -0.00145
O27 0.00321 -0.00041 -0.00036
O28 -0.00252 -0.00153 0.00218
O29 -0.00078 -0.00158 -0.00251
O30 0.00374 0.00539 -0.00459
O31 -0.00188 -0.00252 0.00114
O32 0.00260 0.00602 0.00522
O33 -0.01108 -0.00455 -0.00882
O34 -0.01561 0.00227 -0.00116
O35 -0.00136 -0.00018 -0.00071
O36 -0.00062 0.00128 0.00065
Se1 0.00461 0.01082 0.00998
Se2 0.00272 0.00501 -0.00795
Se3 -0.00089 -0.00191 0.00164
Se4 -0.01252 -0.00053 -0.01953
Se5 -0.00070 0.00013 0.00012
Se6 -0.00217 0.00036 0.00122
Se7 0.00309 0.00244 0.00135
Se8 0.00099 0.00038 0.00093
Se9 -0.02899 0.01236 0.00698
Se10 0.02014 0.00930 -0.00080
Se11 -0.00547 0.00541 0.00066
Se12 -0.00719 -0.02476 -0.00857
Sr1 -0.01358 -0.00264 0.00731
Sr2 -0.01027 0.00069 -0.01172
Sr3 0.00448 -0.00160 0.00108
Sr4 0.11457 0.00144 0.01906
Cd1 -0.00197 0.00271 -0.00046
Cd2 -0.00337 0.00545 -0.00003
Cd3 -0.00256 0.00050 0.00012
Cd4 0.00282 0.00405 0.00218
Eu1 -0.00290 0.00059 0.00027
Eu2 0.00214 -0.00157 -0.00060
Eu3 0.00052 -0.01183 0.00006
Eu4 -0.00441 -0.00509 0.00235

Sr4 moved by 0.00628 0.01362 0.00002; energy -168580.142362
O1 0.00408 -0.00450 -0.00703
O2 0.00014 -0.00030 0.00092
O3 -0.00053 -0.00048 -0.00002
O4 -0.00159 0.01668 0.00637
O5 0.00317 -0.00384 -0.00045
O6 0.00216 0.00409 -0.00486
O7 0.00050 0.00078 -0.00040
O8 0.00056 0.00065 0.00049
O9 0.00012 0.00001 0.00019
O10 0.00629 -0.00335 0.00321
O11 0.00031 0.00092 0.00081
O12 -0.00071 0.00121 0.00014
O13 0.00077 0.00007 -0.00050
O14 0.00483 0.01071 0.00393
O15 -0.00237 0.00226 -0.00258
O16 -0.00032 0.00016 -0.00108
O17 -0.00190 -0.00152 0.00172
O18 -0.00065 0.00020 0.00017
O19 0.00178 0.01001 -0.00090
O20 0.01419 0.00389 -0.00200
O21 -0.00652 -0.00092 -0.00540
O22 -0.00275 0.00089 -0.00064
O23 0.00341 0.00550 -0.00178
O24 -0.00078 0.00101 -0.00256
O25 -0.00030 0.00197 -0.00018
O26 -0.00153 -0.00056 -0.00089
O27 -0.00069 -0.00202 0.00032
O28 0.00009 -0.00488 0.00900
O29 0.00346 0.00637 0.00189
O30 -0.00753 -0.00782 0.00478
O31 -0.00437 -0.00831 0.00144
O32 -0.00054 -0.00300 -0.00283
O33 0.00866 0.00877 0.00608
O34 0.00932 0.00172 0.00062
O35 -0.00149 -0.00316 -0.00097
O36 -0.00121 -0.00140 -0.00164
Se1 -0.00400 -0.00294 0.00986
Se2 -0.00377 0.01435 -0.02129
Se3 0.00174 0.00250 -0.00061
Se4 0.00466 -0.00148 0.01119
Se5 0.00016 0.00319 0.00210
Se6 0.00091 -0.00064 0.00210
Se7 -0.00355 -0.00810 0.01043
Se8 0.00012 -0.00011 0.00019
Se9 0.00043 -0.00467 -0.00184
Se10 -0.01408 0.02588 -0.02004
Se11 -0.00142 0.00303 0.00047
Se12 0.01826 0.02256 0.00552
Sr1 0.00564 -0.00461 -0.00548
Sr2 0.00389 -0.00721 0.00426
Sr3 0.00051 -0.00274 -0.00022
Sr4 -0.04765 -0.10440 -0.00834
Cd1 -0.00122 -0.00082 0.00000
Cd2 -0.00104 0.00542 0.00093
Cd3 0.00171 0.00281 0.00029
Cd4 -0.00325 0.00888 0.00471
Eu1 0.00008 0.00315 -0.00013
Eu2 -0.00027 -0.00103 0.00056
Eu3 0.01041 0.01531 0.00624
Eu4 0.00364 -0.00012 -0.00625

Sr4 moved by -0.00628 -0.01362 -0.00002; energy -168580.142331
O1 -0.00641 0.00568 0.00706
O2 0.00060 0.00163 -0.00266
O3 -0.00007 0.00090 -0.00082
O4 0.00160 -0.01869 -0.00327
O5 -0.00068 0.00089 0.00060
O6 -0.00247 -0.00521 0.00627
O7 0.00032 0.00021 0.00035
O8 -0.00182 0.00230 0.00073
O9 -0.00162 0.00175 -0.00115
O10 -0.00639 0.00512 -0.00352
O11 0.00049 -0.00312 -0.00168
O12 0.00364 -0.00234 0.00063
O13 0.00161 0.00084 -0.00279
O14 -0.00256 -0.01265 -0.00530
O15 0.00143 -0.00435 0.00218
O16 0.00054 -0.00090 0.00068
O17 0.00135 0.00249 -0.00155
O18 0.00047 -0.00062 -0.00064
O19 -0.00312 -0.00871 0.00074
O20 -0.01531 -0.00251 0.00238
O21 0.00616 0.00261 0.00696
O22 -0.00088 -0.00036 0.00078
O23 -0.00442 -0.00649 0.00169
O24 -0.00150 -0.00104 0.00057
O25 0.00117 -0.00123 0.00112
O26 -0.00057 -0.00034 -0.00065
O27 0.00228 0.00236 -0.00038
O28 -0.00058 0.00354 -0.00832
O29 -0.00134 -0.00758 -0.00179
O30 0.00552 0.00684 -0.00439
O31 0.00276 0.00783 -0.00160
O32 0.00271 0.00341 0.00329
O33 -0.00601 -0.00771 -0.00519
O34 -0.00963 -0.00075 -0.00087
O35 -0.00061 0.00077 -0.00126
O36 0.00054 0.00265 0.00073
Se1 0.00817 0.00248 -0.00730
Se2 0.00527 -0.01481 0.01804
Se3 -0.00181 -0.00407 0.00223
Se4 -0.00699 0.00183 -0.01412
Se5 -0.00320 -0.00182 0.00140
Se6 -0.00067 0.00147 -0.00012
Se7 0.00210 0.01032 -0.01011
Se8 0.00257 -0.00156 0.00196
Se9 -0.00364 0.00621 -0.00041
Se10 0.01609 -0.02820 0.01882
Se11 0.00007 0.00204 -0.00024
Se12 -0.01518 -0.02619 -0.00750
Sr1 -0.00684 0.00171 0.00611
Sr2 -0.00241 0.00681 -0.00575
Sr3 0.00160 0.00245 0.00033
Sr4 0.04908 0.10634 0.01020
Cd1 0.00003 0.00166 0.00144
Cd2 0.00191 -0.00254 -0.00081
Cd3 -0.00007 -0.00377 -0.00035
Cd4 0.00486 -0.00715 -0.00387
Eu1 -0.00041 -0.00241 0.00139
Eu2 -0.00049 0.00046 0.00152
Eu3 -0.00961 -0.01650 -0.00596
Eu4 -0.00766 -0.00194 0.00419

Sr4 moved by 0.00226 0.00081 0.01481; energy -168580.142357
O1 -0.00136 -0.00745 0.00274
O2 0.00050 0.00127 -0.00455
O3 -0.00071 0.00017 -0.00090
O4 0.00088 -0.00041 0.00846
O5 0.00054 -0.00087 0.00253
O6 0.00097 0.00336 -0.00803
O7 0.00117 0.00084 -0.00201
O8 -0.00060 0.00035 -0.00112
O9 -0.00221 0.00099 -0.00428
O10 -0.00271 0.00311 0.00031
O11 0.00134 -0.00021 0.00128
O12 0.00364 -0.00122 0.00551
O13 0.00224 0.00136 -0.00566
O14 0.00481 0.00737 0.01153
O15 -0.00579 0.00135 -0.00752
O16 0.00081 0.00049 -0.00522
O17 0.00144 0.00255 -0.00099
O18 0.00037 0.00113 -0.00199
O19 0.00999 0.00075 0.01475
O20 0.00335 -0.00026 0.00734
O21 -0.00068 0.00022 0.00118
O22 -0.00270 0.00043 -0.00253
O23 -0.00521 -0.00389 0.01366
O24 -0.00489 -0.00158 -0.00857
O25 -0.00052 -0.00018 0.00152
O26 -0.00130 -0.00147 0.00367
O27 0.00109 0.00024 0.00255
O28 0.00081 0.00230 -0.00532
O29 0.00441 0.00261 -0.00686
O30 -0.00375 -0.00344 0.00527
O31 -0.00038 0.00283 0.00063
O32 -0.00020 -0.00503 -0.00511
O33 0.01168 0.00641 0.01472
O34 0.00308 -0.00057 0.00842
O35 -0.00073 -0.00172 -0.00369
O36 -0.00216 -0.00018 -0.00330
Se1 0.00086 0.01653 0.01389
Se2 0.00349 -0.01230 0.00039
Se3 -0.00086 -0.00205 0.00337
Se4 0.00996 0.00057 0.01761
Se5 -0.00131 0.00041 0.00667
Se6 -0.00039 -0.00130 0.00633
Se7 -0.00114 0.00006 0.02401
Se8 0.00232 -0.00157 0.00615
Se9 -0.00556 0.00169 -0.00814
Se10 -0.00436 -0.02143 0.00115
Se11 0.00068 0.00312 -0.00601
Se12 0.00667 0.00654 -0.00395
Sr1 -0.00488 -0.00481 -0.00313
Sr2 0.01385 0.00026 0.00567
Sr3 0.00058 -0.00267 0.01177
Sr4 -0.03515 -0.00713 -0.11098
Cd1 -0.00018 -0.00047 0.00502
Cd2 0.00183 0.00352 -0.00447
Cd3 0.00183 -0.00171 0.00254
Cd4 -0.00184 0.00744 -0.00381
Eu1 -0.00003 0.00097 0.00351
Eu2 0.00098 -0.00148 0.00975
Eu3 0.00265 0.00781 -0.00572
Eu4 -0.00727 -0.00361 -0.00002

Sr4 moved by -0.00226 -0.00081 -0.01481; energy -168580.142339
O1 -0.00107 0.00856 -0.00253
O2 0.00024 0.00005 0.00282
O3 0.00010 0.00026 0.00007
O4 -0.00132 -0.00035 -0.00551
O5 0.00194 -0.00209 -0.00238
O6 -0.00132 -0.00445 0.00943
O7 -0.00037 0.00017 0.00196
O8 -0.00066 0.00259 0.00232
O9 0.00072 0.00077 0.00331
O10 0.00264 -0.00135 -0.00056
O11 -0.00055 -0.00199 -0.00216
O12 -0.00074 0.00012 -0.00472
O13 0.00015 -0.00041 0.00235
O14 -0.00254 -0.01021 -0.01383
O15 0.00487 -0.00344 0.00716
O16 -0.00058 -0.00123 0.00480
O17 -0.00198 -0.00156 0.00120
O18 -0.00054 -0.00156 0.00151
O19 -0.01190 0.00096 -0.01536
O20 -0.00306 0.00220 -0.00685
O21 0.00023 0.00149 0.00029
O22 -0.00093 0.00011 0.00265
O23 0.00345 0.00309 -0.01262
O24 0.00261 0.00149 0.00654
O25 0.00139 0.00093 -0.00060
O26 -0.00080 0.00055 -0.00517
O27 0.00054 0.00007 -0.00261
O28 -0.00132 -0.00366 0.00594
O29 -0.00234 -0.00381 0.00705
O30 0.00166 0.00243 -0.00483
O31 -0.00121 -0.00330 -0.00072
O32 0.00235 0.00539 0.00556
O33 -0.00828 -0.00501 -0.01336
O34 -0.00404 0.00047 -0.00823
O35 -0.00137 -0.00069 0.00145
O36 0.00149 0.00144 0.00234
Se1 0.00327 -0.01656 -0.01125
Se2 -0.00207 0.01187 -0.00399
Se3 0.00079 0.00049 -0.00178
Se4 -0.01206 -0.00016 -0.02040
Se5 -0.00175 0.00095 -0.00312
Se6 0.00065 0.00213 -0.00433
Se7 -0.00026 0.00196 -0.02404
Se8 0.00037 -0.00009 -0.00397
Se9 0.00236 -0.00016 0.00590
Se10 0.00682 0.01886 -0.00189
Se11 -0.00205 0.00199 0.00620
Se12 -0.00325 -0.00986 0.00216
Sr1 0.00371 0.00183 0.00365
Sr2 -0.01258 -0.00073 -0.00716
Sr3 0.00148 0.00230 -0.01153
Sr4 0.03657 0.00826 0.11176
Cd1 -0.00101 0.00127 -0.00359
Cd2 -0.00094 -0.00064 0.00456
Cd3 -0.00016 0.00074 -0.00256
Cd4 0.00342 -0.00570 0.00477
Eu1 -0.00031 -0.00020 -0.00226
Eu2 -0.00173 0.00098 -0.00767
Eu3 -0.00200 -0.00910 0.00578
Eu4 0.00322 0.00158 -0.00194

Cd1 moved by 0.01500 -0.00004 0.00001; energy -168580.142388
O1 -0.00102 0.00268 0.00075
O2 -0.00683 0.00513 -0.00607
O3 0.01169 0.00289 -0.01354
O4 -0.00054 -0.00021 -0.00367
O5 0.00172 -0.00223 -0.00084
O6 0.01571 -0.00865 -0.00119
O7 0.01624 0.00431 0.01256
O8 0.00178 0.00467 -0.00217
O9 0.00432 0.00521 -0.00016
O10 0.00496 0.00357 0.00301
O11 0.00187 -0.00150 -0.00256
O12 0.00341 -0.00115 0.00112
O13 0.01469 -0.00285 0.00445
O14 0.00046 0.00035 0.00138
O15 -0.00136 0.00085 0.00087
O16 -0.00148 -0.00559 0.00672
O17 -0.01005 -0.00523 0.00001
O18 0.00057 -0.00071 -0.00192
O19 -0.00108 0.00067 -0.00001
O20 -0.00098 0.00122 0.00110
O21 -0.00146 0.00153 0.00160
O22 -0.01078 0.00019 -0.00164
O23 -0.00195 -0.00017 0.00013
O24 -0.00202 0.00183 -0.00143
O25 0.00092 -0.00049 -0.00022
O26 -0.00019 -0.00180 -0.00083
O27 0.00142 -0.00078 0.00051
O28 -0.00224 0.00004 0.00034
O29 0.00300 0.00229 0.00040
O30 -0.00362 -0.00040 0.00373
O31 -0.00468 -0.00356 -0.00087
O32 0.00220 0.00439 -0.00011
O33 0.00055 0.00208 -0.00364
O34 -0.00124 0.00033 0.00000
O35 -0.00299 -0.01104 -0.00147
O36 0.00338 -0.00269 0.00826
Se1 0.00178 -0.00180 0.00151
Se2 0.01440 0.00157 0.01135
Se3 0.02916 -0.00599 0.00164
Se4 -0.01086 -0.00673 0.00723
Se5 0.01045 0.01793 -0.01830
Se6 0.01436 0.01650 -0.00188
Se7 -0.00326 -0.00526 -0.00475
Se8 0.00004 -0.00851 0.00339
Se9 -0.00284 0.00154 -0.00019
Se10 0.00178 -0.00188 -0.00058
Se11 -0.00149 0.00343 0.00011
Se12 0.00353 -0.00115 -0.00347
Sr1 0.00098 0.00374 -0.00603
Sr2 0.00310 -0.00008 0.00062
Sr3 0.01337 -0.00621 0.00150
Sr4 0.00207 -0.00059 0.00081
Cd1 -0.10971 -0.00657 -0.00455
Cd2 -0.00655 -0.00055 -0.00506
Cd3 0.00722 -0.00393 0.00942
Cd4 -0.00314 0.00143 0.00063
Eu1 -0.00144 0.01118 0.00202
Eu2 0.00347 -0.00387 0.00209
Eu3 0.00285 -0.00240 -0.00032
Eu4 -0.00369 0.00300 -0.00178

Cd1 moved by -0.01500 0.00004 -0.00001; energy -168580.142405
O1 -0.00142 -0.00150 -0.00059
O2 0.00748 -0.00372 0.00436
O3 -0.01069 -0.00279 0.01119
O4 0.00005 -0.00049 0.00653
O5 0.00076 -0.00074 0.00099
O6 -0.01610 0.00824 0.00237
O7 -0.01427 -0.00204 -0.01148
O8 -0.00298 -0.00170 0.00347
O9 -0.00570 -0.00318 -0.00083
O10 -0.00517 -0.00195 -0.00366
O11 -0.00108 -0.00065 0.00172
O12 -0.00052 0.00006 -0.00037
O13 -0.01516 0.00350 -0.00699
O14 0.00173 -0.00206 -0.00217
O15 0.00040 -0.00294 -0.00129
O16 0.00170 0.00480 -0.00715
O17 0.00947 0.00620 0.00022
O18 -0.00077 0.00024 0.00151
O19 -0.00019 0.00034 -0.00001
O20 0.00135 0.00085 -0.00057
O21 0.00106 0.00018 -0.00006
O22 0.00719 0.00034 0.00176
O23 0.00092 -0.00099 -0.00024
O24 -0.00029 -0.00190 -0.00061
O25 -0.00011 0.00122 0.00118
O26 -0.00190 0.00089 -0.00069
O27 0.00020 0.00110 -0.00058
O28 0.00174 -0.00139 0.00032
O29 -0.00089 -0.00350 -0.00030
O30 0.00155 -0.00056 -0.00333
O31 0.00306 0.00310 0.00074
O32 -0.00003 -0.00396 0.00056
O33 0.00150 -0.00106 0.00392
O34 0.00028 -0.00056 0.00021
O35 0.00091 0.00873 -0.00079
O36 -0.00405 0.00397 -0.00929
Se1 0.00249 0.00161 0.00107
Se2 -0.01292 -0.00202 -0.01489
Se3 -0.02889 0.00429 -0.00032
Se4 0.00840 0.00691 -0.01002
Se5 -0.01381 -0.01671 0.02210
Se6 -0.01407 -0.01560 0.00399
Se7 0.00187 0.00746 0.00508
Se8 0.00250 0.00692 -0.00142
Se9 -0.00022 -0.00007 -0.00210
Se10 0.00060 -0.00070 -0.00031
Se11 0.00010 0.00168 0.00009
Se12 -0.00013 -0.00229 0.00157
Sr1 -0.00217 -0.00666 0.00658
Sr2 -0.00165 -0.00037 -0.00211
Sr3 -0.01132 0.00601 -0.00137
Sr4 -0.00068 0.00206 0.00023
Cd1 0.10886 0.00601 0.00630
Cd2 0.00739 0.00341 0.00518
Cd3 -0.00555 0.00296 -0.00937
Cd4 0.00473 0.00033 0.00025
Eu1 0.00116 -0.01048 -0.00079
Eu2 -0.00423 0.00327 -0.00001
Eu3 -0.00219 0.00103 0.00046
Eu4 -0.00035 -0.00507 -0.00022

Cd1 moved by 0.00628 0.01362 0.00002; energy -168580.142194
O1 -0.00002 0.00041 0.00002
O2 0.00092 0.00366 -0.00334
O3 0.00311 0.00541 -0.00390
O4 -0.00165 0.00172 -0.00389
O5 0.00095 -0.00309 -0.00008
O6 -0.00920 0.01099 0.00363
O7 0.01638 0.00764 0.01227
O8 0.00316 0.00950 0.00866
O9 0.01080 0.04326 -0.00078
O10 -0.00003 0.01243 0.00646
O11 0.00122 0.00082 -0.00136
O12 0.00214 0.00089 0.00173
O13 0.00786 0.00431 0.00011
O14 0.00213 -0.00027 -0.00545
O15 0.00258 -0.00298 -0.00125
O16 -0.00397 -0.00688 0.00625
O17 -0.00247 0.00100 0.00057
O18 -0.00501 -0.00840 0.00702
O19 -0.00005 -0.00049 0.00056
O20 -0.00022 0.00167 0.00071
O21 -0.00111 0.00158 0.00073
O22 -0.01194 -0.00042 -0.00241
O23 0.00016 -0.00310 -0.00062
O24 0.00128 -0.00240 -0.00204
O25 0.00004 -0.00068 0.00008
O26 -0.00231 -0.00287 0.00079
O27 0.00044 -0.00081 0.00091
O28 0.00019 -0.00097 0.00151
O29 0.00201 -0.00291 -0.00190
O30 -0.00144 -0.00036 0.00099
O31 -0.00508 -0.00214 -0.00090
O32 0.00029 -0.00937 -0.00142
O33 0.00601 -0.00277 0.00728
O34 0.00015 -0.00098 0.00094
O35 -0.00373 -0.00614 -0.00121
O36 -0.00039 -0.00004 0.00428
Se1 0.00011 0.00412 0.00378
Se2 0.01417 -0.00545 0.00581
Se3 0.00431 -0.00353 0.00384
Se4 0.00001 0.02329 -0.01975
Se5 0.00733 0.00744 -0.00780
Se6 0.01921 0.02189 0.00026
Se7 -0.00797 0.00468 0.00961
Se8 -0.01176 0.01062 -0.02974
Se9 -0.00156 0.00049 -0.00149
Se10 -0.00010 -0.00056 -0.00205
Se11 -0.00007 0.00441 -0.00200
Se12 0.00235 -0.00246 -0.00165
Sr1 0.00350 -0.00079 -0.00489
Sr2 0.00093 0.00321 0.00040
Sr3 0.00011 -0.00392 -0.00004
Sr4 -0.00083 -0.00011 0.00018
Cd1 -0.05253 -0.12555 -0.00302
Cd2 -0.00426 -0.00022 0.00228
Cd3 0.00273 -0.00897 0.00588
Cd4 0.00070 -0.00229 -0.00130
Eu1 0.01096 0.01675 0.00668
Eu2 -0.00231 0.00399 0.00366
Eu3 0.00122 0.00215 -0.00146
Eu4 0.00058 0.00361 -0.00210

Cd1 moved by -0.00628 -0.01362 -0.00002; energy -168580.142180
O1 -0.00244 0.00073 0.00015
O2 -0.00016 -0.00234 0.00167
O3 -0.00367 -0.00508 0.00307
O4 0.00119 -0.00244 0.00671
O5 0.00153 0.00011 0.00022
O6 0.00825 -0.01119 -0.00258
O7 -0.01372 -0.00543 -0.01089
O8 -0.00444 -0.00664 -0.00745
O9 -0.01205 -0.04588 0.00099
O10 -0.00031 -0.01080 -0.00739
O11 -0.00044 -0.00297 0.00052
O12 0.00073 -0.00196 -0.00099
O13 -0.00621 -0.00334 -0.00316
O14 0.00007 -0.00144 0.00464
O15 -0.00351 0.00089 0.00084
O16 0.00415 0.00609 -0.00670
O17 0.00195 0.00003 -0.00037
O18 0.00484 0.00797 -0.00747
O19 -0.00123 0.00150 -0.00058
O20 0.00060 0.00041 -0.00019
O21 0.00070 0.00014 0.00081
O22 0.00830 0.00098 0.00254
O23 -0.00120 0.00197 0.00051
O24 -0.00360 0.00235 0.00001
O25 0.00077 0.00141 0.00088
O26 0.00021 0.00195 -0.00228
O27 0.00120 0.00111 -0.00097
O28 -0.00071 -0.00039 -0.00083
O29 0.00012 0.00172 0.00199
O30 -0.00061 -0.00060 -0.00062
O31 0.00350 0.00164 0.00077
O32 0.00192 0.00975 0.00186
O33 -0.00390 0.00376 -0.00694
O34 -0.00111 0.00075 -0.00072
O35 0.00166 0.00369 -0.00107
O36 -0.00023 0.00127 -0.00521
Se1 0.00420 -0.00432 -0.00125
Se2 -0.01271 0.00510 -0.00915
Se3 -0.00453 0.00199 -0.00230
Se4 -0.00256 -0.02279 0.01669
Se5 -0.01049 -0.00595 0.01131
Se6 -0.01877 -0.02093 0.00195
Se7 0.00647 -0.00247 -0.00923
Se8 0.01457 -0.01243 0.03207
Se9 -0.00150 0.00097 -0.00079
Se10 0.00250 -0.00201 0.00115
Se11 -0.00132 0.00072 0.00220
Se12 0.00105 -0.00101 -0.00024
Sr1 -0.00465 -0.00221 0.00545
Sr2 0.00053 -0.00368 -0.00187
Sr3 0.00203 0.00355 0.00019
Sr4 0.00221 0.00156 0.00086
Cd1 0.05092 0.12887 0.00246
Cd2 0.00516 0.00312 -0.00210
Cd3 -0.00105 0.00797 -0.00594
Cd4 0.00085 0.00407 0.00219
Eu1 -0.01145 -0.01617 -0.00551
Eu2 0.00156 -0.00452 -0.00157
Eu3 -0.00056 -0.00347 0.00160
Eu4 -0.00465 -0.00565 0.00010

Cd1 moved by 0.00226 0.00081 0.01481; energy -168580.142636
O1 -0.00190 -0.00180 0.00073
O2 -0.00198 0.00113 0.01035
O3 -0.00379 -0.00199 0.01724
O4 -0.00208 0.00191 -0.00969
O5 0.00041 -0.00377 -0.00358
O6 0.00480 -0.00272 0.00491
O7 0.01284 0.00227 0.01511
O8 -0.00434 0.00935 -0.00550
O9 0.00092 0.00031 0.00557
O10 -0.00494 0.01130 0.01447
O11 0.00054 -0.00358 -0.00555
O12 -0.00008 0.00218 -0.00603
O13 0.00552 0.00051 0.00328
O14 0.00256 -0.00167 -0.00789
O15 0.00346 -0.00469 0.00046
O16 -0.00121 -0.00350 0.01003
O17 0.00281 0.00357 0.00295
O18 0.00104 0.00151 -0.00208
O19 -0.00107 0.00024 -0.00170
O20 0.00006 0.00116 -0.00168
O21 -0.00200 0.00161 -0.00252
O22 -0.00978 0.00037 -0.00094
O23 -0.00090 0.00005 0.00076
O24 -0.00100 0.00004 0.00214
O25 0.00156 0.00156 -0.00276
O26 -0.00039 -0.00065 -0.00206
O27 -0.00009 0.00011 -0.00243
O28 -0.00087 -0.00016 -0.00129
O29 0.00149 -0.00536 -0.00183
O30 0.00075 0.00030 -0.00295
O31 -0.00781 -0.00651 -0.00026
O32 0.00105 0.00412 0.00212
O33 -0.00027 0.00160 -0.00171
O34 -0.00116 0.00000 -0.00217
O35 -0.00027 0.00031 0.00062
O36 0.00230 0.00147 -0.00146
Se1 0.00273 0.00187 -0.00275
Se2 0.02882 -0.00493 0.01273
Se3 -0.01140 0.00317 -0.01406
Se4 -0.00327 -0.01257 0.00373
Se5 -0.00706 -0.00166 0.00221
Se6 0.01202 0.01458 -0.00635
Se7 -0.00860 0.01165 0.00989
Se8 0.00487 -0.01832 0.00321
Se9 -0.00033 0.00051 0.00728
Se10 0.00206 -0.00147 0.00304
Se11 0.00034 0.00348 0.00306
Se12 0.00185 -0.00297 0.00398
Sr1 -0.00311 -0.00506 0.00064
Sr2 0.00079 -0.00074 0.00313
Sr3 0.00402 -0.00160 -0.00661
Sr4 0.00193 -0.00080 0.00474
Cd1 -0.02323 -0.00850 -0.07465
Cd2 -0.00566 0.00575 0.01231
Cd3 0.00867 -0.00298 0.00513
Cd4 -0.00030 0.00149 0.01004
Eu1 -0.00061 0.00820 -0.00742
Eu2 0.00009 0.00051 -0.00338
Eu3 0.00190 0.00035 0.00316
Eu4 -0.00272 -0.00053 0.00231

Cd1 moved by -0.00226 -0.00081 -0.01481; energy -168580.142607
O1 -0.00056 0.00298 -0.00058
O2 0.00272 0.00021 -0.01204
O3 0.00404 0.00228 -0.01853
O4 0.00163 -0.00263 0.01257
O5 0.00209 0.00084 0.00373
O6 -0.00510 0.00184 -0.00352
O7 -0.01087 -0.00038 -0.01462
O8 0.00304 -0.00620 0.00677
O9 -0.00233 0.00158 -0.00653
O10 0.00397 -0.01053 -0.01675
O11 0.00023 0.00141 0.00470
O12 0.00294 -0.00330 0.00681
O13 -0.00301 0.00039 -0.00654
O14 -0.00035 -0.00005 0.00707
O15 -0.00433 0.00255 -0.00086
O16 0.00143 0.00274 -0.01044
O17 -0.00334 -0.00258 -0.00276
O18 -0.00121 -0.00194 0.00168
O19 -0.00021 0.00076 0.00168
O20 0.00032 0.00092 0.00219
O21 0.00159 0.00011 0.00408
O22 0.00615 0.00017 0.00108
O23 -0.00014 -0.00120 -0.00089
O24 -0.00133 -0.00010 -0.00417
O25 -0.00076 -0.00085 0.00375
O26 -0.00169 -0.00025 0.00051
O27 0.00173 0.00022 0.00237
O28 0.00034 -0.00120 0.00199
O29 0.00062 0.00409 0.00192
O30 -0.00282 -0.00125 0.00334
O31 0.00630 0.00612 0.00011
O32 0.00113 -0.00370 -0.00169
O33 0.00231 -0.00059 0.00196
O34 0.00020 -0.00024 0.00238
O35 -0.00184 -0.00276 -0.00286
O36 -0.00289 -0.00022 0.00058
Se1 0.00156 -0.00208 0.00534
Se2 -0.02776 0.00452 -0.01628
Se3 0.01126 -0.00474 0.01565
Se4 0.00080 0.01287 -0.00646
Se5 0.00399 0.00310 0.00117
Se6 -0.01176 -0.01371 0.00839
Se7 0.00704 -0.00927 -0.00948
Se8 -0.00227 0.01641 -0.00138
Se9 -0.00273 0.00100 -0.00960
Se10 0.00034 -0.00110 -0.00395
Se11 -0.00175 0.00160 -0.00284
Se12 0.00154 -0.00049 -0.00588
Sr1 0.00194 0.00209 -0.00001
Sr2 0.00066 0.00028 -0.00462
Sr3 -0.00186 0.00126 0.00677
Sr4 -0.00055 0.00229 -0.00369
Cd1 0.02105 0.00917 0.07818
Cd2 0.00666 -0.00298 -0.01232
Cd3 -0.00690 0.00202 -0.00518
Cd4 0.00183 0.00027 -0.00912
Eu1 0.00028 -0.00747 0.00877
Eu2 -0.00083 -0.00106 0.00543
Eu3 -0.00125 -0.00172 -0.00300
Eu4 -0.00134 -0.00150 -0.00434

Cd2 moved by 0.01500 -0.00004 0.00001; energy -168580.142379
O1 0.01446 -0.00845 -0.00138
O2 0.00005 0.00089 -0.00608
O3 0.00471 0.00306 0.00239
O4 -0.00734 0.00387 -0.00359
O5 0.01598 0.00103 0.01123
O6 0.00005 0.00158 0.00135
O7 0.00087 -0.00030 -0.00094
O8 0.00086 0.00106 -0.00151
O9 0.00123 0.00035 0.00024
O10 0.01130 0.00321 -0.01248
O11 0.00285 0.00215 -0.00337
O12 0.00671 0.00343 0.00085
O13 -0.00137 0.00048 0.00185
O14 -0.00099 -0.00015 -0.00038
O15 -0.00128 -0.00060 -0.00026
O16 0.00101 -0.00189 -0.00014
O17 -0.00428 -0.00269 -0.00083
O18 0.00038 -0.00098 -0.00094
O19 0.00133 0.00326 0.00045
O20 -0.00185 -0.00874 0.00004
O21 0.00353 -0.00232 0.00966
O22 -0.00105 -0.00077 0.00060
O23 0.00066 0.00337 -0.00044
O24 -0.00159 0.00143 -0.00471
O25 0.00112 -0.00010 -0.00125
O26 -0.00272 -0.00535 0.00615
O27 -0.00852 0.00014 -0.00169
O28 -0.00090 0.00053 0.00213
O29 0.00053 -0.00049 0.00001
O30 0.01705 -0.00262 0.00477
O31 -0.01042 -0.00618 -0.00016
O32 -0.00046 0.00077 0.00023
O33 0.00026 0.00261 -0.00029
O34 -0.00144 0.00167 0.00113
O35 -0.00231 -0.00088 -0.00025
O36 -0.00153 0.00131 0.00041
Se1 -0.00752 -0.00655 0.00961
Se2 0.02954 -0.00501 -0.00103
Se3 0.01366 0.00073 0.01404
Se4 -0.00139 -0.00177 -0.00117
Se5 0.00031 0.00116 -0.00081
Se6 -0.00072 0.00146 0.00089
Se7 -0.00008 0.00051 -0.00001
Se8 0.00000 -0.00008 0.00201
Se9 -0.00289 -0.00706 0.00131
Se10 -0.00122 -0.00748 -0.00527
Se11 0.01365 0.01844 -0.00267
Se12 0.01414 0.01525 -0.02127
Sr1 -0.00187 0.00943 0.00185
Sr2 -0.00099 0.00375 -0.00155
Sr3 0.00350 -0.00179 -0.00033
Sr4 0.00450 -0.00263 0.00153
Cd1 -0.00754 -0.00155 -0.00435
Cd2 -0.11214 -0.00402 -0.00325
Cd3 -0.00322 0.00007 0.00015
Cd4 0.00725 -0.00248 0.00977
Eu1 0.00150 0.00562 -0.00563
Eu2 0.00106 -0.00165 0.00134
Eu3 0.01309 -0.00714 0.00169
Eu4 0.00044 -0.00089 0.00035

Cd2 moved by -0.01500 0.00004 -0.00001; energy -168580.142368
O1 -0.01683 0.00892 0.00178
O2 0.00072 0.00041 0.00433
O3 -0.00518 -0.00251 -0.00289
O4 0.00698 -0.00468 0.00642
O5 -0.01468 -0.00526 -0.01220
O6 -0.00034 -0.00270 0.00006
O7 -0.00005 0.00131 0.00089
O8 -0.00212 0.00188 0.00273
O9 -0.00274 0.00141 -0.00121
O10 -0.01301 -0.00111 0.01372
O11 -0.00212 -0.00432 0.00246
O12 -0.00395 -0.00478 -0.00009
O13 0.00375 0.00044 -0.00515
O14 0.00317 -0.00157 -0.00042
O15 0.00035 -0.00150 -0.00015
O16 -0.00079 0.00115 -0.00028
O17 0.00376 0.00366 0.00101
O18 -0.00054 0.00056 0.00047
O19 -0.00261 -0.00227 -0.00048
O20 0.00220 0.01073 0.00050
O21 -0.00393 0.00400 -0.00801
O22 -0.00258 0.00130 -0.00046
O23 -0.00171 -0.00457 0.00032
O24 -0.00070 -0.00151 0.00274
O25 -0.00028 0.00087 0.00216
O26 0.00064 0.00448 -0.00766
O27 0.01010 0.00018 0.00164
O28 0.00039 -0.00189 -0.00147
O29 0.00157 -0.00074 0.00008
O30 -0.01615 0.00197 -0.00518
O31 0.00886 0.00572 -0.00002
O32 0.00262 -0.00038 0.00021
O33 0.00181 -0.00161 0.00063
O34 0.00052 -0.00191 -0.00090
O35 0.00021 -0.00151 -0.00200
O36 0.00087 -0.00005 -0.00134
Se1 0.01188 0.00650 -0.00720
Se2 -0.02847 0.00480 -0.00200
Se3 -0.01379 -0.00220 -0.01223
Se4 -0.00098 0.00209 -0.00179
Se5 -0.00335 0.00021 0.00433
Se6 0.00096 -0.00064 0.00111
Se7 -0.00136 0.00173 0.00035
Se8 0.00269 -0.00158 0.00014
Se9 -0.00002 0.00845 -0.00342
Se10 0.00355 0.00493 0.00438
Se11 -0.01509 -0.01341 0.00278
Se12 -0.01041 -0.01857 0.01909
Sr1 0.00063 -0.01231 -0.00122
Sr2 0.00242 -0.00419 0.00005
Sr3 -0.00140 0.00148 0.00048
Sr4 -0.00311 0.00414 -0.00048
Cd1 0.00640 0.00238 0.00579
Cd2 0.11261 0.00822 0.00305
Cd3 0.00484 -0.00103 -0.00020
Cd4 -0.00570 0.00426 -0.00898
Eu1 -0.00184 -0.00490 0.00694
Eu2 -0.00182 0.00109 0.00074
Eu3 -0.01236 0.00567 -0.00153
Eu4 -0.00450 -0.00119 -0.00236

Cd2 moved by 0.00628 0.01362 0.00002; energy -168580.142208
O1 -0.00963 0.01164 0.00312
O2 -0.00109 0.00278 -0.00622
O3 -0.00030 0.01208 0.00581
O4 0.00040 0.00273 -0.00122
O5 0.01541 0.00441 0.01053
O6 0.00110 -0.00072 0.00064
O7 0.00011 -0.00117 -0.00015
O8 0.00020 0.00343 -0.00027
O9 -0.00002 0.00233 0.00082
O10 0.00369 0.00583 -0.00387
O11 0.00424 0.00723 0.00778
O12 0.01325 0.04464 0.00016
O13 0.00075 0.00065 -0.00087
O14 0.00153 -0.00114 0.00096
O15 0.00019 -0.00199 0.00062
O16 -0.00119 -0.00282 0.00154
O17 -0.00466 -0.00145 -0.00077
O18 -0.00047 -0.00116 -0.00065
O19 0.00037 -0.00167 -0.00196
O20 -0.00262 -0.00387 0.00021
O21 -0.00031 0.00034 0.00550
O22 -0.00206 -0.00080 0.00111
O23 -0.00116 -0.00981 -0.00152
O24 0.00378 -0.00318 0.00619
O25 -0.00459 -0.00793 0.00789
O26 -0.00513 -0.00673 0.00566
O27 -0.00946 -0.00051 -0.00267
O28 0.00081 -0.00003 -0.00472
O29 0.00156 -0.00173 0.00062
O30 0.00718 0.00370 0.00137
O31 -0.00288 0.00042 0.00038
O32 0.00172 -0.00246 -0.00050
O33 0.00354 -0.00180 -0.00094
O34 0.00270 -0.00204 -0.00094
O35 -0.00152 -0.00034 -0.00042
O36 -0.00120 0.00129 -0.00041
Se1 0.00368 0.02246 -0.01692
Se2 0.00500 -0.00314 0.00144
Se3 0.01356 -0.00627 0.00837
Se4 -0.00329 0.00446 0.00124
Se5 -0.00092 -0.00022 0.00092
Se6 0.00067 0.00244 -0.00126
Se7 -0.00197 0.00194 -0.00156
Se8 0.00129 -0.00117 0.00072
Se9 -0.01457 0.01248 -0.03265
Se10 -0.00605 0.00214 0.00894
Se11 0.01820 0.02381 -0.00062
Se12 0.01075 0.00473 -0.01048
Sr1 0.01057 0.01497 0.00632
Sr2 0.00325 0.00434 -0.00186
Sr3 0.00185 0.00264 -0.00148
Sr4 -0.00138 0.00497 0.00310
Cd1 -0.00533 -0.00127 0.00293
Cd2 -0.05223 -0.12595 -0.00068
Cd3 0.00072 -0.00371 -0.00190
Cd4 0.00262 -0.00760 0.00633
Eu1 0.00386 0.00099 -0.00452
Eu2 -0.00194 -0.00117 0.00069
Eu3 -0.00080 -0.00462 0.00006
Eu4 -0.00182 0.00257 0.00006

Cd2 moved by -0.00628 -0.01362 -0.00002; energy -168580.142173
O1 0.00784 -0.01141 -0.00259
O2 0.00184 -0.00147 0.00451
O3 -0.00005 -0.01152 -0.00605
O4 -0.00087 -0.00346 0.00401
O5 -0.01479 -0.00859 -0.01179
O6 -0.00138 -0.00036 0.00076
O7 0.00070 0.00218 0.00010
O8 -0.00146 -0.00049 0.00150
O9 -0.00147 -0.00060 -0.00178
O10 -0.00380 -0.00398 0.00355
O11 -0.00344 -0.00929 -0.00861
O12 -0.01058 -0.04144 -0.00052
O13 0.00161 0.00027 -0.00240
O14 0.00067 -0.00056 -0.00178
O15 -0.00112 -0.00010 -0.00103
O16 0.00142 0.00208 -0.00199
O17 0.00411 0.00245 0.00095
O18 0.00030 0.00074 0.00019
O19 -0.00166 0.00266 0.00194
O20 0.00297 0.00599 0.00034
O21 -0.00014 0.00139 -0.00396
O22 -0.00158 0.00134 -0.00098
O23 0.00007 0.00866 0.00141
O24 -0.00613 0.00313 -0.00821
O25 0.00541 0.00866 -0.00694
O26 0.00309 0.00586 -0.00716
O27 0.01110 0.00081 0.00261
O28 -0.00133 -0.00133 0.00540
O29 0.00055 0.00052 -0.00053
O30 -0.00849 -0.00472 -0.00122
O31 0.00127 -0.00094 -0.00054
O32 0.00045 0.00281 0.00093
O33 -0.00146 0.00279 0.00128
O34 -0.00365 0.00180 0.00115
O35 -0.00058 -0.00207 -0.00182
O36 0.00053 -0.00005 -0.00053
Se1 0.00077 -0.02284 0.01960
Se2 -0.00344 0.00277 -0.00471
Se3 -0.01368 0.00470 -0.00676
Se4 0.00087 -0.00412 -0.00415
Se5 -0.00212 0.00160 0.00260
Se6 -0.00042 -0.00164 0.00327
Se7 0.00052 0.00028 0.00191
Se8 0.00139 -0.00049 0.00142
Se9 0.01138 -0.01085 0.03017
Se10 0.00849 -0.00470 -0.00987
Se11 -0.01979 -0.01884 0.00062
Se12 -0.00722 -0.00830 0.00859
Sr1 -0.01160 -0.01775 -0.00563
Sr2 -0.00179 -0.00482 0.00036
Sr3 0.00026 -0.00299 0.00162
Sr4 0.00277 -0.00354 -0.00205
Cd1 0.00413 0.00206 -0.00155
Cd2 0.05349 0.12641 0.00275
Cd3 0.00094 0.00275 0.00184
Cd4 -0.00108 0.00942 -0.00543
Eu1 -0.00422 -0.00019 0.00581
Eu2 0.00120 0.00062 0.00139
Eu3 0.00143 0.00332 0.00009
Eu4 -0.00224 -0.00461 -0.00208

Cd2 moved by 0.00226 0.00081 0.01481; energy -168580.142633
O1 0.00367 -0.00195 0.00432
O2 -0.00152 0.00309 -0.01211
O3 -0.00468 0.01155 0.01488
O4 -0.00262 0.00011 0.01263
O5 0.01225 -0.00083 0.01393
O6 -0.00081 -0.00295 0.00135
O7 -0.00039 -0.00174 -0.00371
O8 -0.00047 -0.00106 -0.00454
O9 -0.00222 0.00364 -0.00682
O10 -0.00513 -0.00080 0.01848
O11 -0.00341 0.00696 -0.00675
O12 0.00320 -0.00088 0.00663
O13 0.00296 0.00124 -0.00480
O14 0.00051 -0.00037 -0.00217
O15 -0.00112 -0.00084 -0.00237
O16 0.00076 -0.00066 -0.00163
O17 -0.00738 -0.00538 -0.00016
O18 0.00109 0.00097 -0.00346
O19 -0.00016 -0.00397 -0.00193
O20 0.00108 0.00244 0.00196
O21 0.00228 0.00164 -0.00030
O22 -0.00271 0.00023 -0.00230
O23 -0.00046 0.00308 0.00181
O24 -0.00253 0.00101 -0.00291
O25 0.00153 0.00223 -0.00146
O26 -0.00244 -0.00348 0.00926
O27 -0.00741 0.00028 -0.00107
O28 0.00123 -0.00151 -0.00714
O29 0.00060 -0.00076 -0.00170
O30 0.00299 -0.00048 0.00508
O31 0.00233 0.00299 0.00275
O32 0.00085 0.00072 0.00104
O33 0.00113 0.00054 0.00323
O34 0.00359 -0.00361 0.00086
O35 -0.00125 -0.00108 -0.00309
O36 -0.00212 0.00140 -0.00374
Se1 0.00008 -0.01264 0.00636
Se2 -0.01062 0.00361 -0.01650
Se3 0.02826 -0.00602 0.01544
Se4 -0.00054 0.00213 -0.00546
Se5 -0.00130 -0.00058 0.00667
Se6 0.00110 0.00135 0.00410
Se7 0.00004 0.00084 0.00377
Se8 0.00261 -0.00107 0.00949
Se9 0.00184 -0.01697 0.00103
Se10 -0.00663 0.00890 0.00908
Se11 0.01117 0.01647 -0.00663
Se12 -0.00372 -0.00400 -0.00031
Sr1 -0.00099 0.00620 -0.00769
Sr2 0.00004 0.00022 0.00256
Sr3 0.00262 0.00090 0.00309
Sr4 0.00115 0.00146 -0.00376
Cd1 -0.00686 0.00479 0.01311
Cd2 -0.01938 -0.00717 -0.07594
Cd3 -0.00028 0.00016 0.00962
Cd4 0.00859 -0.00150 0.00553
Eu1 -0.00271 -0.00329 0.00087
Eu2 0.00093 -0.00190 0.00533
Eu3 0.00329 -0.00201 -0.00672
Eu4 -0.00191 -0.00161 0.00294

Cd2 moved by -0.00226 -0.00081 -0.01481; energy -168580.142636
O1 -0.00611 0.00289 -0.00414
O2 0.00226 -0.00177 0.01034
O3 0.00493 -0.01017 -0.01383
O4 0.00217 -0.00085 -0.00983
O5 -0.01090 -0.00299 -0.01428
O6 0.00052 0.00183 0.00007
O7 0.00119 0.00270 0.00366
O8 -0.00077 0.00402 0.00577
O9 0.00074 -0.00186 0.00583
O10 0.00415 0.00270 -0.01832
O11 0.00424 -0.00932 0.00586
O12 -0.00041 -0.00034 -0.00591
O13 -0.00059 -0.00032 0.00152
O14 0.00171 -0.00134 0.00134
O15 0.00020 -0.00125 0.00196
O16 -0.00054 -0.00010 0.00124
O17 0.00675 0.00627 0.00035
O18 -0.00125 -0.00137 0.00297
O19 -0.00111 0.00503 0.00191
O20 -0.00070 -0.00032 -0.00145
O21 -0.00276 0.00008 0.00179
O22 -0.00094 0.00030 0.00243
O23 -0.00061 -0.00427 -0.00190
O24 0.00025 -0.00108 0.00097
O25 -0.00072 -0.00149 0.00236
O26 0.00035 0.00259 -0.01079
O27 0.00902 0.00003 0.00100
O28 -0.00176 0.00017 0.00782
O29 0.00151 -0.00046 0.00178
O30 -0.00519 -0.00046 -0.00470
O31 -0.00392 -0.00347 -0.00289
O32 0.00131 -0.00035 -0.00059
O33 0.00096 0.00045 -0.00288
O34 -0.00460 0.00342 -0.00066
O35 -0.00086 -0.00132 0.00086
O36 0.00146 -0.00015 0.00279
Se1 0.00429 0.01247 -0.00400
Se2 0.01210 -0.00395 0.01319
Se3 -0.02798 0.00451 -0.01362
Se4 -0.00185 -0.00179 0.00249
Se5 -0.00173 0.00196 -0.00314
Se6 -0.00084 -0.00050 -0.00212
Se7 -0.00150 0.00138 -0.00342
Se8 0.00008 -0.00063 -0.00732
Se9 -0.00481 0.01870 -0.00299
Se10 0.00912 -0.01163 -0.01005
Se11 -0.01258 -0.01141 0.00680
Se12 0.00716 0.00049 -0.00144
Sr1 -0.00020 -0.00914 0.00820
Sr2 0.00141 -0.00071 -0.00402
Sr3 -0.00049 -0.00120 -0.00295
Sr4 0.00023 -0.00001 0.00484
Cd1 0.00556 -0.00388 -0.01154
Cd2 0.02132 0.01017 0.07401
Cd3 0.00197 -0.00111 -0.00970
Cd4 -0.00714 0.00327 -0.00465
Eu1 0.00236 0.00405 0.00035
Eu2 -0.00167 0.00131 -0.00326
Eu3 -0.00268 0.00069 0.00686
Eu4 -0.00214 -0.00044 -0.00494

Cd3 moved by 0.01500 -0.00004 0.00001; energy -168580.142545
O1 0.00001 0.00133 -0.00145
O2 0.00488 -0.00024 -0.00015
O3 0.00318 -0.00144 -0.00132
O4 -0.00252 -0.00019 0.00252
O5 0.00153 -0.00358 0.00186
O6 -0.00126 -0.00014 0.00022
O7 0.01677 0.00678 0.00694
O8 0.02492 0.00141 -0.00692
O9 -0.00546 0.00035 -0.00859
O10 -0.00130 0.00127 -0.00032
O11 0.01225 0.00153 -0.00791
O12 0.00632 -0.00104 0.00648
O13 -0.00649 -0.00014 0.00226
O14 -0.00211 0.00022 0.00038
O15 -0.00338 -0.00037 0.00003
O16 0.00377 0.00112 -0.00188
O17 0.00040 -0.00017 0.00072
O18 -0.00525 -0.00909 0.00231
O19 0.00235 0.00435 -0.00100
O20 -0.00210 -0.00648 -0.00561
O21 0.00602 0.00888 0.00188
O22 0.01468 -0.00810 0.00380
O23 -0.00023 -0.00168 -0.00095
O24 -0.00083 -0.00070 -0.00259
O25 0.00563 0.00353 -0.00110
O26 -0.00126 -0.00086 -0.00013
O27 -0.00078 0.00030 0.00050
O28 0.00971 -0.00594 -0.00353
O29 -0.00030 0.00107 0.00009
O30 0.00310 0.00279 -0.00722
O31 -0.00214 -0.00057 -0.00020
O32 0.00046 0.00123 0.00058
O33 0.00037 0.00148 0.00039
O34 -0.00340 0.00220 -0.00175
O35 -0.00435 0.00356 0.00049
O36 -0.00832 0.00297 -0.00270
Se1 0.00124 0.00034 0.00344
Se2 0.00265 0.00019 -0.00212
Se3 -0.00303 0.00132 -0.00114
Se4 -0.00097 -0.00117 -0.00122
Se5 0.01478 -0.00550 -0.00335
Se6 -0.02745 -0.01294 0.00058
Se7 0.00485 -0.00164 -0.00029
Se8 0.00843 0.02583 0.01740
Se9 -0.00808 -0.01249 -0.01077
Se10 -0.00389 -0.00865 0.01090
Se11 0.00024 0.00409 -0.00085
Se12 0.01228 -0.00268 0.01960
Sr1 -0.00340 0.00003 0.00219
Sr2 -0.00012 0.01023 -0.00164
Sr3 0.00314 0.00247 -0.00220
Sr4 0.00409 0.00014 0.00105
Cd1 0.00581 -0.00042 0.00763
Cd2 -0.00358 0.00317 -0.00056
Cd3 -0.08993 0.00265 -0.00837
Cd4 0.01339 0.00084 -0.00665
Eu1 0.00244 -0.00014 0.00095
Eu2 -0.00240 -0.00387 -0.00119
Eu3 0.00203 -0.00306 0.00159
Eu4 0.00255 -0.00434 -0.00107

Cd3 moved by -0.01500 0.00004 -0.00001; energy -168580.142511
O1 -0.00247 -0.00017 0.00162
O2 -0.00417 0.00162 -0.00159
O3 -0.00384 0.00189 0.00047
O4 0.00207 -0.00055 0.00032
O5 0.00094 0.00062 -0.00172
O6 0.00096 -0.00098 0.00121
O7 -0.01641 -0.00519 -0.00765
O8 -0.02848 0.00012 0.00832
O9 0.00399 0.00142 0.00766
O10 0.00122 0.00047 0.00003
O11 -0.01190 -0.00328 0.00803
O12 -0.00343 -0.00006 -0.00573
O13 0.00880 0.00105 -0.00550
O14 0.00430 -0.00195 -0.00120
O15 0.00245 -0.00175 -0.00044
O16 -0.00354 -0.00184 0.00144
O17 -0.00092 0.00119 -0.00053
O18 0.00511 0.00869 -0.00280
O19 -0.00366 -0.00339 0.00098
O20 0.00248 0.00854 0.00611
O21 -0.00532 -0.00665 0.00081
O22 -0.01818 0.00892 -0.00380
O23 -0.00081 0.00055 0.00085
O24 -0.00149 0.00064 0.00058
O25 -0.00480 -0.00280 0.00205
O26 -0.00083 -0.00004 -0.00140
O27 0.00241 0.00002 -0.00058
O28 -0.01016 0.00409 0.00438
O29 0.00240 -0.00232 0.00000
O30 -0.00517 -0.00372 0.00756
O31 0.00058 0.00011 0.00005
O32 0.00171 -0.00086 -0.00014
O33 0.00171 -0.00049 -0.00004
O34 0.00249 -0.00246 0.00201
O35 0.00222 -0.00587 -0.00270
O36 0.00760 -0.00169 0.00174
Se1 0.00305 -0.00054 -0.00091
Se2 -0.00127 -0.00055 -0.00122
Se3 0.00299 -0.00297 0.00285
Se4 -0.00141 0.00151 -0.00172
Se5 -0.01757 0.00674 0.00677
Se6 0.02779 0.01357 0.00151
Se7 -0.00631 0.00392 0.00064
Se8 -0.00585 -0.02772 -0.01532
Se9 0.00496 0.01398 0.00851
Se10 0.00629 0.00617 -0.01196
Se11 -0.00163 0.00101 0.00107
Se12 -0.00872 -0.00076 -0.02134
Sr1 0.00222 -0.00300 -0.00157
Sr2 0.00155 -0.01065 0.00017
Sr3 -0.00106 -0.00276 0.00231
Sr4 -0.00270 0.00134 0.00000
Cd1 -0.00698 0.00128 -0.00630
Cd2 0.00448 -0.00031 0.00068
Cd3 0.09340 -0.00326 0.00655
Cd4 -0.01192 0.00094 0.00767
Eu1 -0.00279 0.00087 0.00027
Eu2 0.00163 0.00336 0.00329
Eu3 -0.00139 0.00172 -0.00145
Eu4 -0.00664 0.00226 -0.00091

Cd3 moved by 0.00628 0.01362 0.00002; energy -168580.142434
O1 -0.00185 0.00034 0.00141
O2 0.00108 0.01129 0.00125
O3 -0.00296 0.00347 -0.00203
O4 -0.00067 -0.00006 0.00021
O5 -0.00009 -0.00242 0.00189
O6 0.00004 -0.00133 0.00170
O7 0.00642 0.01055 0.00021
O8 0.01762 0.00597 -0.00578
O9 -0.00669 0.00121 -0.00881
O10 -0.00090 0.00163 -0.00074
O11 0.00469 0.00305 -0.00176
O12 0.00189 -0.00021 -0.00098
O13 -0.00008 0.00179 -0.00191
O14 0.00048 -0.00076 -0.00064
O15 -0.00248 -0.00293 -0.00001
O16 0.00115 -0.00412 0.00987
O17 0.00181 0.00651 0.00038
O18 -0.00803 -0.01096 0.00283
O19 -0.00422 -0.00757 0.00161
O20 -0.00177 -0.00371 -0.00327
O21 0.00430 0.01090 0.00073
O22 0.00943 -0.00644 0.00379
O23 -0.00095 -0.00263 -0.00004
O24 -0.00206 -0.00222 -0.00246
O25 0.00316 -0.00304 -0.00331
O26 -0.00147 -0.00161 0.00105
O27 0.00010 -0.00023 0.00065
O28 -0.00469 0.01309 0.00801
O29 0.00287 -0.00317 -0.00072
O30 0.00298 0.00396 -0.00599
O31 -0.00053 0.00051 -0.00028
O32 0.00207 -0.00143 -0.00044
O33 0.00204 -0.00027 0.00088
O34 0.00577 -0.00449 0.00495
O35 -0.00081 0.00091 -0.00124
O36 -0.00400 0.00201 -0.00108
Se1 0.00363 0.00268 0.00159
Se2 0.00135 -0.00125 -0.00052
Se3 -0.00019 -0.00990 0.00993
Se4 -0.00224 0.00192 -0.00245
Se5 0.00055 -0.00427 0.00164
Se6 -0.02321 0.02773 -0.02030
Se7 -0.00104 0.00117 0.00075
Se8 0.01939 0.02863 0.01667
Se9 -0.00644 0.00259 0.00550
Se10 -0.00106 0.01361 -0.02415
Se11 0.00131 0.00554 -0.00196
Se12 0.00591 -0.00361 0.01338
Sr1 -0.00053 -0.00183 -0.00006
Sr2 0.00902 0.01462 0.00407
Sr3 0.00619 0.00005 -0.00465
Sr4 0.00122 0.00418 -0.00044
Cd1 -0.00104 -0.00695 0.00219
Cd2 -0.00075 -0.00129 0.00051
Cd3 -0.03490 -0.09838 -0.00196
Cd4 0.00605 -0.00461 -0.00597
Eu1 0.00111 0.00349 0.00100
Eu2 -0.00405 0.00764 0.00624
Eu3 -0.00055 -0.00219 -0.00066
Eu4 -0.00337 0.00287 -0.00021

Cd3 moved by -0.00628 -0.01362 -0.00002; energy -168580.142432
O1 -0.00061 0.00081 -0.00124
O2 -0.00020 -0.01004 -0.00347
O3 0.00232 -0.00302 0.00119
O4 0.00022 -0.00067 0.00265
O5 0.00258 -0.00055 -0.00175
O6 -0.00034 0.00023 -0.00029
O7 -0.00561 -0.00935 -0.00037
O8 -0.02099 -0.00399 0.00714
O9 0.00526 0.00050 0.00790
O10 0.00083 0.00011 0.00044
O11 -0.00384 -0.00518 0.00084
O12 0.00102 -0.00086 0.00177
O13 0.00248 -0.00087 -0.00140
O14 0.00171 -0.00094 -0.00020
O15 0.00151 0.00085 -0.00040
O16 -0.00089 0.00340 -0.01023
O17 -0.00235 -0.00549 -0.00016
O18 0.00792 0.01051 -0.00334
O19 0.00290 0.00856 -0.00164
O20 0.00217 0.00582 0.00381
O21 -0.00403 -0.00910 0.00144
O22 -0.01236 0.00798 -0.00418
O23 -0.00008 0.00150 -0.00005
O24 -0.00025 0.00216 0.00047
O25 -0.00224 0.00379 0.00418
O26 -0.00062 0.00069 -0.00258
O27 0.00154 0.00054 -0.00073
O28 0.00486 -0.01565 -0.00701
O29 -0.00076 0.00196 0.00081
O30 -0.00506 -0.00492 0.00637
O31 -0.00103 -0.00098 0.00013
O32 0.00010 0.00180 0.00088
O33 0.00003 0.00127 -0.00052
O34 -0.00673 0.00427 -0.00472
O35 -0.00129 -0.00332 -0.00100
O36 0.00336 -0.00078 0.00015
Se1 0.00065 -0.00288 0.00093
Se2 0.00004 0.00089 -0.00282
Se3 0.00015 0.00824 -0.00827
Se4 -0.00014 -0.00159 -0.00050
Se5 -0.00365 0.00568 0.00189
Se6 0.02295 -0.02663 0.02193
Se7 -0.00038 0.00103 -0.00038
Se8 -0.01714 -0.03058 -0.01466
Se9 0.00324 -0.00130 -0.00779
Se10 0.00359 -0.01627 0.02334
Se11 -0.00272 -0.00043 0.00219
Se12 -0.00247 0.00018 -0.01528
Sr1 -0.00065 -0.00116 0.00065
Sr2 -0.00745 -0.01497 -0.00545
Sr3 -0.00404 -0.00039 0.00475
Sr4 0.00017 -0.00274 0.00149
Cd1 -0.00012 0.00782 -0.00077
Cd2 0.00165 0.00418 -0.00040
Cd3 0.03693 0.09843 0.00230
Cd4 -0.00449 0.00645 0.00690
Eu1 -0.00147 -0.00272 0.00024
Eu2 0.00336 -0.00822 -0.00420
Eu3 0.00120 0.00087 0.00081
Eu4 -0.00071 -0.00492 -0.00179

Cd3 moved by 0.00226 0.00081 0.01481; energy -168580.142505
O1 -0.00045 0.00130 -0.00356
O2 0.00005 0.00796 0.00382
O3 -0.00714 0.00311 -0.00802
O4 0.00034 0.00011 -0.00413
O5 0.00294 0.00072 -0.00111
O6 -0.00030 0.00124 -0.00158
O7 0.00841 0.00339 0.01227
O8 0.00164 0.00377 0.00723
O9 -0.00164 -0.00067 0.00120
O10 -0.00117 0.00132 -0.00280
O11 -0.00678 -0.00183 0.01266
O12 -0.00195 -0.00067 -0.00771
O13 0.00023 -0.00035 -0.00055
O14 0.00105 -0.00198 0.00470
O15 -0.00042 -0.00132 0.00262
O16 0.00157 0.00348 -0.00686
O17 0.00346 0.00688 -0.00527
O18 -0.00213 -0.00172 0.00315
O19 0.00056 0.00389 0.00094
O20 -0.00168 -0.00556 -0.00570
O21 0.00344 0.00787 0.00490
O22 0.00294 0.00256 0.00734
O23 -0.00014 -0.00085 -0.00262
O24 -0.00229 -0.00032 -0.00331
O25 -0.00261 -0.00629 0.00340
O26 -0.00071 0.00021 -0.00409
O27 0.00108 0.00006 0.00006
O28 0.00150 0.00000 0.00598
O29 0.00018 -0.00089 0.00320
O30 0.00193 0.00300 -0.00983
O31 0.00019 0.00077 -0.00222
O32 0.00086 -0.00054 -0.00151
O33 -0.00061 0.00053 -0.00407
O34 -0.00345 0.00199 -0.00016
O35 -0.00038 -0.00078 0.00092
O36 0.00130 0.00025 0.00371
Se1 0.00223 -0.00050 0.00554
Se2 0.00035 -0.00249 0.00403
Se3 0.00123 -0.00933 0.02743
Se4 0.00010 -0.00082 0.00425
Se5 -0.00379 0.00119 -0.00476
Se6 -0.00601 -0.02619 0.00528
Se7 0.00124 0.00212 -0.00706
Se8 0.00777 0.00655 -0.00246
Se9 0.00181 0.01657 0.01145
Se10 0.00347 -0.01615 0.00586
Se11 -0.00229 0.00140 0.00228
Se12 0.01106 -0.00264 0.02087
Sr1 0.00064 -0.00203 0.00938
Sr2 0.00203 0.00650 -0.00836
Sr3 -0.00397 -0.00204 0.00117
Sr4 0.00099 0.00129 0.00308
Cd1 0.00940 0.00201 0.00531
Cd2 0.00001 -0.00065 0.00978
Cd3 -0.02009 -0.00529 -0.09263
Cd4 -0.00441 -0.00321 -0.00245
Eu1 0.00072 -0.00094 0.00312
Eu2 -0.00263 0.00536 -0.00329
Eu3 0.00054 -0.00100 0.00507
Eu4 -0.00023 -0.00034 -0.00589

Cd3 moved by -0.00226 -0.00081 -0.01481; energy -168580.142500
O1 -0.00199 -0.00012 0.00372
O2 0.00101 -0.00777 -0.00744
O3 0.00656 -0.00269 0.00725
O4 -0.00079 -0.00084 0.00698
O5 -0.00043 -0.00366 0.00126
O6 0.00001 -0.00235 0.00298
O7 -0.00838 -0.00160 -0.01309
O8 -0.00282 -0.00083 -0.00601
O9 0.00014 0.00244 -0.00225
O10 0.00111 0.00043 0.00248
O11 0.00653 0.00029 -0.01235
O12 0.00486 -0.00044 0.00847
O13 0.00217 0.00128 -0.00277
O14 0.00115 0.00026 -0.00549
O15 -0.00051 -0.00077 -0.00304
O16 -0.00133 -0.00421 0.00638
O17 -0.00405 -0.00594 0.00555
O18 0.00195 0.00125 -0.00362
O19 -0.00187 -0.00291 -0.00092
O20 0.00206 0.00762 0.00624
O21 -0.00256 -0.00571 -0.00247
O22 -0.00660 -0.00182 -0.00731
O23 -0.00090 -0.00029 0.00250
O24 -0.00002 0.00027 0.00126
O25 0.00344 0.00697 -0.00243
O26 -0.00138 -0.00112 0.00257
O27 0.00056 0.00025 -0.00011
O28 -0.00200 -0.00145 -0.00524
O29 0.00192 -0.00034 -0.00311
O30 -0.00405 -0.00395 0.01022
O31 -0.00177 -0.00122 0.00207
O32 0.00130 0.00090 0.00194
O33 0.00268 0.00047 0.00440
O34 0.00253 -0.00223 0.00044
O35 -0.00172 -0.00163 -0.00317
O36 -0.00198 0.00100 -0.00464
Se1 0.00204 0.00029 -0.00297
Se2 0.00105 0.00213 -0.00736
Se3 -0.00121 0.00764 -0.02624
Se4 -0.00248 0.00117 -0.00717
Se5 0.00070 0.00020 0.00831
Se6 0.00634 0.02716 -0.00315
Se7 -0.00268 0.00011 0.00739
Se8 -0.00509 -0.00811 0.00483
Se9 -0.00503 -0.01497 -0.01365
Se10 -0.00103 0.01348 -0.00699
Se11 0.00088 0.00370 -0.00208
Se12 -0.00746 -0.00077 -0.02266
Sr1 -0.00182 -0.00089 -0.00878
Sr2 -0.00057 -0.00694 0.00682
Sr3 0.00609 0.00174 -0.00099
Sr4 0.00039 0.00019 -0.00204
Cd1 -0.01070 -0.00118 -0.00386
Cd2 0.00085 0.00348 -0.00963
Cd3 0.02178 0.00344 0.09320
Cd4 0.00596 0.00495 0.00329
Eu1 -0.00105 0.00168 -0.00185
Eu2 0.00190 -0.00595 0.00543
Eu3 0.00012 -0.00037 -0.00494
Eu4 -0.00384 -0.00170 0.00386

Cd4 moved by 0.01500 -0.00004 0.00001; energy -168580.142543
O1 -0.00236 0.00098 -0.00042
O2 -0.00189 0.00087 0.00024
O3 -0.00160 0.00064 -0.00060
O4 0.00444 -0.00131 0.00230
O5 0.01788 0.00424 0.00781
O6 0.00114 0.00021 -0.00087
O7 0.00074 -0.00164 0.00179
O8 0.01184 0.00356 -0.00781
O9 0.00412 0.00035 0.00564
O10 0.00342 -0.00075 -0.00104
O11 0.02790 -0.00008 -0.00779
O12 -0.00324 -0.00111 -0.00775
O13 0.00514 0.00350 -0.00879
O14 0.01107 -0.00579 -0.00462
O15 -0.00334 0.00133 -0.00218
O16 -0.00011 -0.00082 0.00041
O17 -0.00162 0.00011 0.00002
O18 0.00505 0.00301 -0.00173
O19 -0.00195 0.00230 0.00004
O20 -0.00316 0.00556 0.00182
O21 -0.00822 0.00308 -0.00149
O22 -0.00337 0.00042 0.00060
O23 -0.00103 0.00045 0.00033
O24 -0.00184 0.00087 -0.00077
O25 -0.00471 -0.00864 0.00325
O26 0.00258 0.00098 -0.00243
O27 0.01686 -0.00843 0.00373
O28 -0.00336 0.00041 0.00109
O29 0.00402 0.00344 -0.00110
O30 -0.00879 -0.00114 0.00414
O31 -0.00013 -0.00103 0.00059
O32 0.00142 -0.00089 -0.00057
O33 0.00138 -0.00021 -0.00140
O34 -0.00329 0.00064 0.00028
O35 -0.00329 -0.00881 -0.00686
O36 0.00420 0.00746 -0.00041
Se1 0.00229 -0.00135 0.00150
Se2 -0.00230 0.00206 -0.00376
Se3 0.00194 -0.00039 0.00036
Se4 -0.00217 0.00061 0.00069
Se5 0.00899 0.00005 0.02151
Se6 0.00098 0.00198 0.00004
Se7 -0.00582 -0.00640 0.01185
Se8 -0.00505 -0.01403 -0.00882
Se9 0.00578 0.02768 0.01485
Se10 0.00664 -0.00410 -0.00086
Se11 -0.02828 -0.01049 -0.00061
Se12 0.01786 -0.00759 -0.00587
Sr1 0.00198 -0.00198 0.00061
Sr2 0.00526 -0.00352 -0.00080
Sr3 0.00268 -0.00243 0.00155
Sr4 -0.00136 -0.00282 -0.00166
Cd1 -0.00453 0.00215 0.00015
Cd2 0.00692 0.00048 0.00715
Cd3 0.01353 -0.00049 -0.00727
Cd4 -0.09088 0.00451 -0.00608
Eu1 -0.00299 0.00188 0.00248
Eu2 0.00299 -0.00099 0.00161
Eu3 0.00251 0.00195 -0.00216
Eu4 -0.00290 0.00950 -0.00189

Cd4 moved by -0.01500 0.00004 -0.00001; energy -168580.142529
O1 -0.00008 0.00019 0.00057
O2 0.00263 0.00046 -0.00197
O3 0.00099 -0.00021 -0.00026
O4 -0.00486 0.00053 0.00056
O5 -0.01496 -0.00777 -0.00700
O6 -0.00142 -0.00131 0.00227
O7 0.00008 0.00263 -0.00183
O8 -0.01265 -0.00103 0.00807
O9 -0.00562 0.00141 -0.00661
O10 -0.00344 0.00248 0.00073
O11 -0.02481 -0.00067 0.00679
O12 0.00610 0.00000 0.00847
O13 -0.00276 -0.00261 0.00555
O14 -0.00893 0.00458 0.00362
O15 0.00236 -0.00339 0.00173
O16 0.00034 0.00007 -0.00083
O17 0.00105 0.00086 0.00017
O18 -0.00524 -0.00343 0.00126
O19 0.00068 -0.00126 -0.00006
O20 0.00356 -0.00358 -0.00133
O21 0.00785 -0.00140 0.00306
O22 -0.00026 0.00010 -0.00046
O23 -0.00001 -0.00159 -0.00045
O24 -0.00048 -0.00092 -0.00127
O25 0.00549 0.00936 -0.00227
O26 -0.00467 -0.00191 0.00093
O27 -0.01538 0.00846 -0.00365
O28 0.00284 -0.00175 -0.00040
O29 -0.00187 -0.00461 0.00119
O30 0.00679 0.00020 -0.00380
O31 -0.00148 0.00051 -0.00074
O32 0.00074 0.00125 0.00101
O33 0.00070 0.00121 0.00172
O34 0.00233 -0.00084 -0.00006
O35 0.00119 0.00642 0.00463
O36 -0.00591 -0.00671 -0.00164
Se1 0.00198 0.00115 0.00106
Se2 0.00368 -0.00232 0.00032
Se3 -0.00199 -0.00117 0.00126
Se4 -0.00022 -0.00027 -0.00360
Se5 -0.01218 0.00131 -0.01815
Se6 -0.00074 -0.00115 0.00195
Se7 0.00436 0.00853 -0.01134
Se8 0.00781 0.01236 0.01094
Se9 -0.00873 -0.02599 -0.01707
Se10 -0.00424 0.00147 -0.00004
Se11 0.02679 0.01581 0.00073
Se12 -0.01471 0.00428 0.00408
Sr1 -0.00316 -0.00095 0.00002
Sr2 -0.00379 0.00309 -0.00072
Sr3 -0.00056 0.00211 -0.00140
Sr4 0.00277 0.00424 0.00269
Cd1 0.00333 -0.00132 0.00129
Cd2 -0.00605 0.00234 -0.00693
Cd3 -0.01178 -0.00048 0.00708
Cd4 0.09056 -0.00309 0.00871
Eu1 0.00265 -0.00111 -0.00124
Eu2 -0.00375 0.00041 0.00047
Eu3 -0.00182 -0.00333 0.00234
Eu4 -0.00115 -0.01160 -0.00014

Cd4 moved by 0.00628 0.01362 0.00002; energy -168580.142453
O1 -0.00117 -0.00011 0.00108
O2 -0.00007 0.00091 -0.00199
O3 -0.00120 0.00104 -0.00103
O4 0.00044 0.01061 0.00361
O5 0.00699 0.00828 0.00032
O6 -0.00079 -0.00086 0.00206
O7 -0.00095 -0.00051 0.00183
O8 0.00348 0.00559 -0.00048
O9 -0.00034 0.00121 -0.00187
O10 -0.00271 0.00416 -0.00181
O11 0.02018 0.00401 -0.00660
O12 -0.00447 -0.00030 -0.00792
O13 0.00512 0.00485 -0.00771
O14 -0.00407 0.01433 0.00749
O15 0.00561 -0.00556 0.00465
O16 -0.00032 -0.00151 0.00164
O17 -0.00009 0.00121 -0.00015
O18 0.00233 -0.00334 -0.00376
O19 0.00120 -0.00194 -0.00086
O20 0.00049 0.00311 0.00002
O21 -0.00386 0.00233 0.00011
O22 -0.00245 -0.00018 0.00081
O23 0.00043 -0.00210 -0.00053
O24 -0.00010 -0.00081 -0.00023
O25 -0.00762 -0.01039 0.00384
O26 -0.00019 -0.00421 0.00908
O27 0.01067 -0.00732 0.00367
O28 -0.00080 -0.00054 0.00003
O29 -0.00276 -0.00912 0.00163
O30 -0.00234 0.00092 -0.00009
O31 0.00132 0.00585 0.00016
O32 0.00071 -0.00190 0.00023
O33 0.00025 -0.00176 -0.00130
O34 -0.00230 -0.00185 0.00026
O35 -0.00307 -0.00583 -0.00457
O36 0.00324 0.01005 -0.00081
Se1 0.00107 0.00154 0.00013
Se2 0.00051 -0.00946 0.00769
Se3 0.00068 -0.00191 0.00185
Se4 0.00029 0.00303 -0.00112
Se5 0.00271 -0.00119 0.01557
Se6 0.00203 0.00351 -0.00107
Se7 -0.00291 0.01632 -0.02404
Se8 -0.00330 0.00124 0.00756
Se9 0.01702 0.03041 0.01404
Se10 0.00078 -0.00139 0.00020
Se11 -0.02280 0.02977 -0.02051
Se12 0.00378 -0.00680 -0.00092
Sr1 0.00072 0.00155 0.00071
Sr2 -0.00062 0.00360 0.00007
Sr3 0.00022 -0.00151 -0.00067
Sr4 -0.00304 0.00859 0.00560
Cd1 -0.00175 -0.00229 0.00117
Cd2 0.00008 -0.00609 0.00168
Cd3 0.00606 -0.00602 -0.00650
Cd4 -0.03414 -0.09771 -0.00176
Eu1 -0.00008 -0.00004 0.00026
Eu2 0.00018 0.00324 0.00006
Eu3 0.00550 -0.00052 -0.00464
Eu4 0.00619 0.01383 0.00382

Cd4 moved by -0.00628 -0.01362 -0.00002; energy -168580.142424
O1 -0.00127 0.00127 -0.00092
O2 0.00082 0.00041 0.00025
O3 0.00059 -0.00060 0.00018
O4 -0.00103 -0.01125 -0.00027
O5 -0.00450 -0.01144 -0.00007
O6 0.00051 -0.00024 -0.00066
O7 0.00176 0.00153 -0.00186
O8 -0.00480 -0.00265 0.00178
O9 -0.00118 0.00053 0.00086
O10 0.00268 -0.00243 0.00151
O11 -0.01732 -0.00522 0.00565
O12 0.00729 -0.00076 0.00861
O13 -0.00273 -0.00392 0.00444
O14 0.00558 -0.01483 -0.00863
O15 -0.00653 0.00346 -0.00507
O16 0.00054 0.00077 -0.00205
O17 -0.00049 -0.00023 0.00034
O18 -0.00260 0.00290 0.00338
O19 -0.00248 0.00294 0.00084
O20 -0.00012 -0.00101 0.00049
O21 0.00342 -0.00060 0.00143
O22 -0.00120 0.00072 -0.00067
O23 -0.00147 0.00095 0.00041
O24 -0.00221 0.00074 -0.00181
O25 0.00837 0.01115 -0.00284
O26 -0.00193 0.00327 -0.01066
O27 -0.00974 0.00661 -0.00320
O28 0.00030 -0.00084 0.00067
O29 0.00491 0.00792 -0.00153
O30 0.00024 -0.00187 0.00050
O31 -0.00291 -0.00637 -0.00033
O32 0.00146 0.00225 0.00020
O33 0.00182 0.00275 0.00161
O34 0.00139 0.00161 -0.00005
O35 0.00095 0.00339 0.00231
O36 -0.00458 -0.00888 -0.00075
Se1 0.00321 -0.00174 0.00243
Se2 0.00087 0.00920 -0.01107
Se3 -0.00073 0.00035 -0.00024
Se4 -0.00268 -0.00269 -0.00178
Se5 -0.00578 0.00254 -0.01205
Se6 -0.00177 -0.00268 0.00305
Se7 0.00132 -0.01401 0.02430
Se8 0.00613 -0.00271 -0.00540
Se9 -0.01965 -0.02866 -0.01619
Se10 0.00158 -0.00116 -0.00112
Se11 0.02191 -0.02496 0.02110
Se12 -0.00031 0.00332 -0.00099
Sr1 -0.00188 -0.00451 -0.00009
Sr2 0.00210 -0.00408 -0.00157
Sr3 0.00189 0.00117 0.00080
Sr4 0.00436 -0.00711 -0.00452
Cd1 0.00055 0.00308 0.00028
Cd2 0.00079 0.00890 -0.00154
Cd3 -0.00440 0.00500 0.00640
Cd4 0.03536 0.09851 0.00221
Eu1 -0.00026 0.00082 0.00100
Eu2 -0.00094 -0.00378 0.00202
Eu3 -0.00487 -0.00081 0.00483
Eu4 -0.01037 -0.01599 -0.00594

Cd4 moved by 0.00226 0.00081 0.01481; energy -168580.142516
O1 -0.00130 0.00238 -0.00217
O2 0.00089 0.00112 -0.00639
O3 -0.00146 0.00061 -0.00301
O4 -0.00076 0.00832 0.00731
O5 0.01010 0.00087 0.01330
O6 0.00060 0.00011 -0.00299
O7 0.00210 0.00269 -0.00125
O8 -0.00686 0.00020 0.01223
O9 -0.00430 0.00076 -0.00858
O10 -0.00692 0.00393 -0.00783
O11 0.00270 0.00117 0.00619
O12 0.00059 -0.00207 0.00217
O13 0.00420 0.00376 -0.01156
O14 0.00288 -0.00019 0.00513
O15 -0.00330 0.00110 -0.00053
O16 0.00046 0.00042 -0.00359
O17 0.00081 0.00147 -0.00204
O18 -0.00321 -0.00658 0.00257
O19 -0.00158 0.00038 0.00304
O20 0.00081 0.00152 0.00233
O21 0.00142 0.00051 0.00500
O22 -0.00174 0.00015 0.00013
O23 -0.00066 -0.00141 -0.00178
O24 -0.00289 -0.00003 -0.00534
O25 -0.00152 -0.00134 0.00397
O26 0.00051 0.00328 -0.00740
O27 0.00597 0.00218 0.00734
O28 -0.00022 -0.00180 0.00519
O29 0.00233 0.00297 0.00084
O30 -0.00203 -0.00127 0.00131
O31 0.00299 0.00663 -0.00555
O32 0.00143 -0.00021 -0.00237
O33 -0.00026 0.00012 -0.00217
O34 -0.00044 -0.00021 0.00299
O35 -0.00275 -0.00809 -0.00710
O36 0.00166 0.00678 0.00282
Se1 0.00346 -0.00107 0.00701
Se2 0.00182 -0.00898 0.02582
Se3 -0.00037 -0.00305 0.00646
Se4 -0.00099 -0.00012 0.00289
Se5 0.00769 0.00003 0.02316
Se6 -0.00140 -0.00085 0.00337
Se7 0.00144 -0.01372 0.00687
Se8 0.00485 0.01468 0.01378
Se9 0.00498 0.00814 -0.00494
Se10 0.00301 -0.00045 -0.00744
Se11 -0.00742 -0.02427 0.00382
Se12 -0.00050 -0.00132 -0.00751
Sr1 0.00020 -0.00269 0.00268
Sr2 0.00260 0.00036 -0.00548
Sr3 0.00119 -0.00036 0.00506
Sr4 -0.00149 0.00622 -0.00381
Cd1 -0.00097 -0.00151 0.01032
Cd2 0.01055 0.00298 0.00460
Cd3 -0.00434 -0.00453 -0.00287
Cd4 -0.01993 -0.00278 -0.09202
Eu1 0.00110 -0.00027 0.00985
Eu2 -0.00010 0.00019 0.00374
Eu3 -0.00479 -0.00262 0.00104
Eu4 -0.00083 0.00577 -0.00861

Cd4 moved by -0.00226 -0.00081 -0.01481; energy -168580.142501
O1 -0.00115 -0.00121 0.00234
O2 -0.00015 0.00020 0.00465
O3 0.00084 -0.00019 0.00217
O4 0.00000 -0.00792 -0.00261
O5 -0.00685 -0.00462 -0.01238
O6 -0.00090 -0.00124 0.00440
O7 -0.00130 -0.00171 0.00120
O8 0.00663 0.00213 -0.01214
O9 0.00278 0.00102 0.00761
O10 0.00682 -0.00217 0.00746
O11 -0.00198 -0.00330 -0.00703
O12 0.00230 0.00096 -0.00134
O13 -0.00178 -0.00285 0.00827
O14 -0.00070 -0.00142 -0.00602
O15 0.00234 -0.00318 0.00005
O16 -0.00023 -0.00116 0.00317
O17 -0.00137 -0.00050 0.00223
O18 0.00302 0.00621 -0.00305
O19 0.00031 0.00064 -0.00306
O20 -0.00043 0.00056 -0.00179
O21 -0.00182 0.00121 -0.00346
O22 -0.00190 0.00039 -0.00001
O23 -0.00038 0.00027 0.00168
O24 0.00058 -0.00003 0.00332
O25 0.00235 0.00213 -0.00301
O26 -0.00260 -0.00420 0.00593
O27 -0.00432 -0.00207 -0.00730
O28 -0.00029 0.00044 -0.00453
O29 -0.00018 -0.00417 -0.00079
O30 -0.00006 0.00031 -0.00089
O31 -0.00452 -0.00706 0.00532
O32 0.00073 0.00058 0.00281
O33 0.00233 0.00087 0.00252
O34 -0.00051 -0.00002 -0.00278
O35 0.00065 0.00571 0.00485
O36 -0.00361 -0.00599 -0.00466
Se1 0.00082 0.00087 -0.00448
Se2 -0.00050 0.00875 -0.02873
Se3 0.00030 0.00148 -0.00485
Se4 -0.00138 0.00047 -0.00584
Se5 -0.01093 0.00128 -0.01975
Se6 0.00166 0.00167 -0.00135
Se7 -0.00294 0.01605 -0.00629
Se8 -0.00200 -0.01646 -0.01172
Se9 -0.00803 -0.00678 0.00244
Se10 -0.00064 -0.00213 0.00656
Se11 0.00594 0.02924 -0.00374
Se12 0.00395 -0.00215 0.00558
Sr1 -0.00138 -0.00026 -0.00210
Sr2 -0.00114 -0.00084 0.00401
Sr3 0.00092 0.00005 -0.00490
Sr4 0.00286 -0.00473 0.00479
Cd1 -0.00019 0.00237 -0.00891
Cd2 -0.00955 -0.00013 -0.00448
Cd3 0.00600 0.00359 0.00287
Cd4 0.02144 0.00544 0.09231
Eu1 -0.00144 0.00099 -0.00859
Eu2 -0.00064 -0.00076 -0.00165
Eu3 0.00544 0.00126 -0.00093
Eu4 -0.00323 -0.00786 0.00666

Eu1 moved by 0.01500 -0.00004 0.00001; energy -168580.142302
O1 -0.00940 -0.00110 0.00493
O2 -0.00258 0.00146 -0.00014
O3 -0.00371 0.00032 0.00058
O4 0.00205 0.00112 -0.00133
O5 0.00269 -0.00108 0.00113
O6 -0.00375 -0.00721 0.00470
O7 0.00158 0.00180 -0.00067
O8 -0.00201 -0.00376 -0.00558
O9 0.01479 0.00957 0.00745
O10 0.01417 -0.00202 0.00054
O11 0.00068 -0.00254 -0.00168
O12 0.00170 -0.00151 -0.00076
O13 0.00589 0.00295 -0.00182
O14 0.00095 -0.00079 -0.00008
O15 -0.00179 -0.00088 0.00004
O16 0.00726 -0.00083 -0.00192
O17 -0.00192 0.00168 0.00034
O18 0.00205 0.00310 -0.00581
O19 -0.00184 0.00024 -0.00028
O20 -0.00015 0.00204 0.00057
O21 -0.00073 0.00145 0.00084
O22 -0.00306 0.00163 -0.00065
O23 -0.00472 0.00633 0.00307
O24 -0.01003 0.00280 -0.00307
O25 0.00142 0.00032 -0.00017
O26 0.00506 0.00031 -0.00006
O27 0.00305 -0.00090 -0.00038
O28 -0.00224 -0.00007 0.00138
O29 0.00103 -0.00192 0.00094
O30 -0.00245 0.00004 0.00017
O31 0.01941 -0.00188 0.01121
O32 0.02129 -0.00207 -0.00220
O33 -0.00425 -0.00142 -0.00600
O34 -0.00227 0.00011 -0.00085
O35 0.01221 0.00111 -0.01180
O36 0.00422 0.00114 0.00392
Se1 0.03289 -0.01297 -0.00970
Se2 -0.01921 -0.01211 0.00078
Se3 0.00602 -0.00247 0.00038
Se4 0.00690 0.02343 0.00713
Se5 -0.00434 -0.01133 -0.00723
Se6 -0.00229 -0.00323 0.00595
Se7 -0.00028 0.00206 -0.00044
Se8 0.01238 -0.00194 0.02008
Se9 -0.00233 0.00141 0.00046
Se10 0.00353 -0.00124 -0.00091
Se11 -0.00342 0.00249 -0.00130
Se12 0.00201 -0.00272 -0.00083
Sr1 -0.00355 -0.00368 -0.00101
Sr2 0.00180 -0.00228 0.00059
Sr3 0.00464 -0.00407 0.00077
Sr4 0.00342 -0.00028 0.00029
Cd1 -0.00190 0.01334 -0.00027
Cd2 0.00209 0.00512 -0.00297
Cd3 0.00345 -0.00026 0.00046
Cd4 -0.00204 0.00228 0.00211
Eu1 -0.12170 -0.00045 -0.01317
Eu2 0.01229 0.00043 -0.00517
Eu3 0.01062 -0.00161 0.00955
Eu4 -0.00560 0.00054 -0.00209

Eu1 moved by -0.01500 0.00004 -0.00001; energy -168580.142306
O1 0.00695 0.00226 -0.00475
O2 0.00332 -0.00016 -0.00160
O3 0.00311 0.00008 -0.00140
O4 -0.00249 -0.00183 0.00414
O5 -0.00017 -0.00182 -0.00099
O6 0.00350 0.00614 -0.00331
O7 -0.00081 -0.00086 0.00062
O8 0.00075 0.00668 0.00678
O9 -0.01510 -0.00720 -0.00744
O10 -0.01414 0.00407 -0.00100
O11 0.00010 0.00039 0.00084
O12 0.00119 0.00043 0.00153
O13 -0.00351 -0.00200 -0.00144
O14 0.00125 -0.00091 -0.00074
O15 0.00086 -0.00119 -0.00046
O16 -0.00701 -0.00002 0.00157
O17 0.00134 -0.00075 -0.00014
O18 -0.00219 -0.00348 0.00527
O19 0.00058 0.00077 0.00025
O20 0.00054 0.00003 -0.00005
O21 0.00032 0.00027 0.00072
O22 -0.00053 -0.00112 0.00081
O23 0.00369 -0.00743 -0.00317
O24 0.00775 -0.00286 0.00108
O25 -0.00062 0.00040 0.00114
O26 -0.00707 -0.00121 -0.00154
O27 -0.00148 0.00124 0.00031
O28 0.00171 -0.00130 -0.00071
O29 0.00107 0.00071 -0.00086
O30 0.00038 -0.00101 0.00024
O31 -0.02141 0.00205 -0.01200
O32 -0.02086 0.00152 0.00247
O33 0.00635 0.00243 0.00636
O34 0.00133 -0.00034 0.00109
O35 -0.01460 -0.00331 0.01033
O36 -0.00486 0.00011 -0.00486
Se1 -0.02786 0.01241 0.01191
Se2 0.02073 0.01159 -0.00404
Se3 -0.00607 0.00097 0.00122
Se4 -0.00941 -0.02333 -0.01015
Se5 0.00131 0.01272 0.01076
Se6 0.00254 0.00416 -0.00407
Se7 -0.00118 0.00016 0.00080
Se8 -0.00951 0.00030 -0.01767
Se9 -0.00071 0.00007 -0.00277
Se10 -0.00115 -0.00134 0.00002
Se11 0.00202 0.00252 0.00162
Se12 0.00140 -0.00072 -0.00108
Sr1 0.00235 0.00078 0.00161
Sr2 -0.00036 0.00180 -0.00206
Sr3 -0.00254 0.00371 -0.00060
Sr4 -0.00205 0.00171 0.00073
Cd1 0.00067 -0.01244 0.00170
Cd2 -0.00125 -0.00223 0.00306
Cd3 -0.00178 -0.00067 -0.00052
Cd4 0.00360 -0.00052 -0.00119
Eu1 0.12157 0.00096 0.01378
Eu2 -0.01313 -0.00100 0.00739
Eu3 -0.01001 0.00030 -0.00956
Eu4 0.00155 -0.00258 0.00006

Eu1 moved by 0.00628 0.01362 0.00002; energy -168580.142412
O1 -0.00165 0.00195 -0.00062
O2 -0.00031 0.00052 -0.00143
O3 -0.00336 -0.00133 -0.00028
O4 0.00050 -0.00258 0.00934
O5 0.00353 0.00474 0.00128
O6 -0.00590 -0.00897 0.00499
O7 -0.00313 -0.00767 0.00092
O8 -0.00223 -0.00223 -0.00353
O9 0.01100 0.01321 0.00532
O10 0.00708 0.00276 -0.00062
O11 -0.00019 -0.00250 -0.00053
O12 0.00066 -0.00330 0.00000
O13 0.00760 -0.00509 -0.01099
O14 0.00093 -0.00210 0.00118
O15 -0.00095 -0.00182 0.00012
O16 -0.00036 0.00967 0.00743
O17 0.00125 -0.00169 -0.00035
O18 0.00341 0.00490 -0.00424
O19 -0.00049 0.00097 -0.00047
O20 0.00099 0.00005 -0.00023
O21 0.00051 0.00028 0.00119
O22 0.00337 -0.00407 0.00339
O23 -0.00056 0.00158 0.00058
O24 -0.00338 0.00106 -0.00072
O25 -0.00026 -0.00013 0.00150
O26 0.00297 0.00883 0.00027
O27 -0.00100 0.00340 -0.00195
O28 -0.00049 0.00006 -0.00036
O29 -0.00061 -0.00242 0.00136
O30 -0.00114 -0.00013 0.00042
O31 0.00031 0.01017 -0.00270
O32 0.01467 0.00259 -0.00254
O33 -0.00538 -0.00113 -0.00597
O34 -0.00130 0.00027 -0.00059
O35 0.00328 0.00583 -0.00262
O36 -0.00007 0.00191 -0.00280
Se1 0.00381 -0.00601 0.00038
Se2 -0.01437 0.02408 -0.02056
Se3 0.00088 -0.00111 0.00124
Se4 0.01556 0.02530 0.00669
Se5 -0.01030 -0.00343 0.01346
Se6 -0.00067 0.01629 -0.01725
Se7 0.00136 0.00432 -0.00116
Se8 0.00714 -0.00523 0.01614
Se9 -0.00056 0.00269 -0.00157
Se10 0.00195 -0.00211 0.00068
Se11 -0.00262 -0.00638 0.00879
Se12 0.00076 -0.00098 -0.00104
Sr1 -0.00380 0.00607 0.00488
Sr2 -0.00014 -0.00140 -0.00122
Sr3 -0.00092 0.00392 0.00087
Sr4 0.00165 0.00318 0.00084
Cd1 0.00881 0.01782 0.00540
Cd2 0.00594 0.00135 -0.00524
Cd3 0.00148 0.00291 -0.00114
Cd4 0.00096 0.00040 0.00042
Eu1 -0.05198 -0.09442 -0.00462
Eu2 0.00577 -0.00371 -0.00486
Eu3 0.00279 -0.00746 0.00424
Eu4 -0.00283 -0.00366 -0.00116

Eu1 moved by -0.00628 -0.01362 -0.00002; energy -168580.142403
O1 -0.00075 -0.00078 0.00075
O2 0.00104 0.00081 -0.00031
O3 0.00270 0.00178 -0.00056
O4 -0.00090 0.00189 -0.00653
O5 -0.00103 -0.00767 -0.00112
O6 0.00566 0.00785 -0.00359
O7 0.00391 0.00868 -0.00098
O8 0.00098 0.00519 0.00478
O9 -0.01156 -0.01114 -0.00556
O10 -0.00661 0.00002 -0.00023
O11 0.00097 0.00035 -0.00030
O12 0.00223 0.00222 0.00078
O13 -0.00509 0.00606 0.00759
O14 0.00128 0.00039 -0.00201
O15 0.00002 -0.00028 -0.00054
O16 0.00090 -0.01154 -0.00766
O17 -0.00183 0.00267 0.00055
O18 -0.00357 -0.00532 0.00375
O19 -0.00078 0.00003 0.00044
O20 -0.00061 0.00203 0.00075
O21 -0.00093 0.00144 0.00036
O22 -0.00703 0.00464 -0.00326
O23 -0.00046 -0.00277 -0.00070
O24 0.00112 -0.00115 -0.00129
O25 0.00107 0.00084 -0.00054
O26 -0.00500 -0.00980 -0.00213
O27 0.00262 -0.00308 0.00188
O28 -0.00004 -0.00142 0.00104
O29 0.00273 0.00119 -0.00129
O30 -0.00094 -0.00082 -0.00002
O31 -0.00196 -0.01032 0.00237
O32 -0.01394 -0.00286 0.00285
O33 0.00752 0.00210 0.00633
O34 0.00035 -0.00051 0.00080
O35 -0.00531 -0.00807 0.00033
O36 -0.00056 -0.00064 0.00189
Se1 0.00028 0.00588 0.00222
Se2 0.01535 -0.02429 0.01694
Se3 -0.00088 -0.00048 0.00037
Se4 -0.01828 -0.02518 -0.00976
Se5 0.00713 0.00456 -0.00992
Se6 0.00099 -0.01562 0.01936
Se7 -0.00283 -0.00211 0.00153
Se8 -0.00440 0.00357 -0.01395
Se9 -0.00250 -0.00121 -0.00075
Se10 0.00044 -0.00046 -0.00157
Se11 0.00122 0.01146 -0.00858
Se12 0.00265 -0.00248 -0.00085
Sr1 0.00268 -0.00908 -0.00435
Sr2 0.00159 0.00094 -0.00026
Sr3 0.00302 -0.00425 -0.00073
Sr4 -0.00029 -0.00172 0.00019
Cd1 -0.00986 -0.01683 -0.00387
Cd2 -0.00502 0.00149 0.00532
Cd3 0.00019 -0.00390 0.00109
Cd4 0.00059 0.00135 0.00048
Eu1 0.05156 0.09527 0.00645
Eu2 -0.00652 0.00322 0.00698
Eu3 -0.00210 0.00619 -0.00410
Eu4 -0.00123 0.00166 -0.00089

Eu1 moved by 0.00226 0.00081 0.01481; energy -168580.142345
O1 -0.00169 -0.00030 0.00107
O2 0.00000 0.00009 0.00390
O3 -0.00035 -0.00017 0.00286
O4 0.00047 0.00266 -0.00491
O5 0.00453 0.00357 -0.00503
O6 -0.00269 -0.00367 0.00550
O7 0.00105 0.00279 0.00082
O8 -0.00202 -0.00320 -0.00529
O9 0.01112 0.00848 0.01182
O10 0.00357 0.00067 0.00815
O11 0.00086 -0.00198 -0.00319
O12 0.00079 0.00002 -0.00213
O13 0.00109 -0.00758 0.00150
O14 0.00132 -0.00084 -0.00377
O15 -0.00053 -0.00120 -0.00033
O16 0.00113 0.00182 0.00540
O17 -0.00156 0.00025 0.00285
O18 -0.00202 0.00246 -0.00749
O19 0.00020 0.00110 -0.00231
O20 0.00005 0.00013 -0.00149
O21 -0.00150 0.00109 -0.00290
O22 -0.00362 0.00202 0.00013
O23 0.00038 -0.00058 0.00164
O24 0.00202 -0.00060 0.00439
O25 0.00063 0.00119 -0.00272
O26 0.00267 0.00645 0.00504
O27 -0.00531 0.00334 -0.00752
O28 0.00088 -0.00016 -0.00423
O29 0.00249 0.00087 -0.00095
O30 -0.00061 0.00084 -0.00158
O31 0.01391 -0.00430 0.01727
O32 0.00405 -0.00123 0.00676
O33 0.00041 -0.00031 0.00034
O34 -0.00103 -0.00007 -0.00301
O35 -0.00867 -0.00419 0.01638
O36 -0.00436 -0.00046 -0.00877
Se1 -0.00466 0.00144 -0.00552
Se2 -0.00374 -0.02237 0.00315
Se3 0.00194 0.00042 -0.00562
Se4 0.00391 0.00919 -0.00355
Se5 -0.00446 0.01981 0.01654
Se6 0.00114 -0.00935 0.00299
Se7 -0.00154 0.00066 0.00220
Se8 0.01423 0.00040 0.01732
Se9 -0.00152 0.00036 0.00302
Se10 0.00065 -0.00292 0.00478
Se11 -0.00128 -0.00367 0.02554
Se12 0.00263 -0.00209 0.00402
Sr1 -0.00236 0.00424 -0.00263
Sr2 0.00099 -0.00079 0.00377
Sr3 0.00231 0.00131 -0.00480
Sr4 0.00145 -0.00024 0.00341
Cd1 0.00121 0.00908 -0.00780
Cd2 -0.00522 -0.00086 0.00075
Cd3 0.00154 0.00001 0.00237
Cd4 0.00227 -0.00020 0.00966
Eu1 -0.03138 -0.00569 -0.11308
Eu2 -0.00521 -0.00381 -0.00267
Eu3 0.01231 -0.00016 0.00607
Eu4 -0.00288 -0.00377 0.01190

Eu1 moved by -0.00226 -0.00081 -0.01481; energy -168580.142326
O1 -0.00067 0.00149 -0.00098
O2 0.00073 0.00123 -0.00560
O3 -0.00025 0.00059 -0.00370
O4 -0.00091 -0.00339 0.00771
O5 -0.00208 -0.00656 0.00525
O6 0.00239 0.00251 -0.00406
O7 -0.00027 -0.00183 -0.00082
O8 0.00075 0.00613 0.00654
O9 -0.01149 -0.00622 -0.01213
O10 -0.00363 0.00126 -0.00854
O11 -0.00008 -0.00019 0.00235
O12 0.00208 -0.00111 0.00286
O13 0.00130 0.00848 -0.00471
O14 0.00088 -0.00088 0.00296
O15 -0.00039 -0.00089 -0.00007
O16 -0.00091 -0.00264 -0.00567
O17 0.00100 0.00070 -0.00266
O18 0.00173 -0.00288 0.00698
O19 -0.00149 -0.00009 0.00228
O20 0.00033 0.00194 0.00199
O21 0.00110 0.00063 0.00445
O22 0.00001 -0.00150 0.00006
O23 -0.00140 -0.00062 -0.00179
O24 -0.00429 0.00053 -0.00637
O25 0.00020 -0.00043 0.00369
O26 -0.00473 -0.00825 -0.00810
O27 0.00696 -0.00305 0.00751
O28 -0.00140 -0.00119 0.00492
O29 -0.00037 -0.00207 0.00105
O30 -0.00145 -0.00180 0.00197
O31 -0.01625 0.00463 -0.01804
O32 -0.00202 0.00146 -0.00638
O33 0.00163 0.00130 -0.00009
O34 0.00009 -0.00016 0.00322
O35 0.00563 0.00216 -0.01730
O36 0.00373 0.00167 0.00784
Se1 0.00877 -0.00159 0.00814
Se2 0.00519 0.02213 -0.00636
Se3 -0.00199 -0.00197 0.00721
Se4 -0.00628 -0.00870 0.00075
Se5 0.00125 -0.01819 -0.01292
Se6 -0.00087 0.01019 -0.00125
Se7 0.00008 0.00156 -0.00188
Se8 -0.01127 -0.00198 -0.01511
Se9 -0.00155 0.00110 -0.00528
Se10 0.00175 0.00035 -0.00568
Se11 -0.00005 0.00868 -0.02580
Se12 0.00077 -0.00136 -0.00590
Sr1 0.00120 -0.00723 0.00330
Sr2 0.00047 0.00029 -0.00527
Sr3 -0.00021 -0.00162 0.00493
Sr4 -0.00006 0.00170 -0.00234
Cd1 -0.00240 -0.00821 0.00917
Cd2 0.00613 0.00373 -0.00057
Cd3 0.00013 -0.00095 -0.00245
Cd4 -0.00071 0.00202 -0.00877
Eu1 0.03176 0.00539 0.11455
Eu2 0.00447 0.00323 0.00467
Eu3 -0.01183 -0.00119 -0.00592
Eu4 -0.00124 0.00168 -0.01382

Eu2 moved by 0.01500 -0.00004 0.00001; energy -168580.142345
O1 0.00062 0.00456 -0.00653
O2 0.00718 -0.00335 -0.00174
O3 -0.00193 0.00178 -0.00124
O4 -0.00036 -0.00059 0.00179
O5 -0.00001 -0.00197 0.00003
O6 0.00283 0.00193 0.00079
O7 -0.00058 0.00246 0.00002
O8 -0.00495 0.00814 0.00515
O9 -0.00914 0.00499 -0.00317
O10 -0.00152 0.00113 0.00023
O11 0.00023 0.00042 0.00035
O12 0.00081 0.00022 0.00046
O13 -0.00357 -0.00526 0.00302
O14 0.00338 -0.00004 -0.00204
O15 0.01521 -0.00401 0.00126
O16 -0.00268 0.00056 0.00051
O17 0.00096 0.00272 -0.00105
O18 -0.00961 -0.00162 0.00366
O19 0.00116 0.00148 0.00253
O20 0.00043 -0.00006 -0.00031
O21 0.00008 0.00033 -0.00040
O22 -0.00424 0.00078 0.00050
O23 -0.00220 -0.00628 -0.00528
O24 0.01101 0.00636 0.00794
O25 -0.00078 0.00142 -0.00003
O26 -0.00309 -0.00011 0.00005
O27 -0.00098 0.00037 -0.00121
O28 0.00531 -0.00092 -0.00024
O29 0.01724 0.00051 0.00959
O30 0.00025 -0.00014 -0.00111
O31 -0.00090 -0.00177 0.00109
O32 0.01227 0.00221 -0.00853
O33 0.00544 0.00119 0.00432
O34 0.00216 -0.00125 -0.00039
O35 0.02193 -0.00277 -0.00321
O36 -0.00608 -0.00095 -0.00704
Se1 0.01425 -0.00013 0.02032
Se2 0.00140 0.00083 -0.00248
Se3 -0.00200 -0.00606 0.00733
Se4 -0.00366 -0.01071 -0.01007
Se5 0.00714 0.02393 0.00966
Se6 0.00483 -0.00240 0.00031
Se7 -0.02033 -0.00960 0.00021
Se8 0.02847 -0.01225 -0.00729
Se9 -0.00127 -0.00067 -0.00092
Se10 -0.00256 -0.00255 -0.00180
Se11 0.00180 0.00262 0.00001
Se12 0.00094 -0.00116 0.00077
Sr1 0.00218 -0.00165 0.00074
Sr2 0.00319 0.00373 -0.00417
Sr3 0.00095 0.01113 0.00013
Sr4 -0.00183 0.00201 0.00220
Cd1 0.00327 -0.00349 0.00080
Cd2 0.00189 -0.00095 0.00129
Cd3 -0.00116 -0.00368 -0.00186
Cd4 0.00415 -0.00005 0.00027
Eu1 0.01259 0.00132 -0.00633
Eu2 -0.11582 -0.00148 -0.01789
Eu3 -0.00331 0.00077 -0.00082
Eu4 0.00902 -0.00198 0.00982

Eu2 moved by -0.01500 0.00004 -0.00001; energy -168580.142358
O1 -0.00308 -0.00344 0.00677
O2 -0.00646 0.00479 -0.00005
O3 0.00126 -0.00132 0.00038
O4 -0.00008 -0.00014 0.00106
O5 0.00247 -0.00099 0.00012
O6 -0.00311 -0.00306 0.00060
O7 0.00141 -0.00143 -0.00006
O8 0.00369 -0.00525 -0.00396
O9 0.00763 -0.00325 0.00219
O10 0.00144 0.00060 -0.00053
O11 0.00055 -0.00257 -0.00119
O12 0.00207 -0.00130 0.00028
O13 0.00590 0.00616 -0.00629
O14 -0.00118 -0.00170 0.00128
O15 -0.01627 0.00154 -0.00153
O16 0.00291 -0.00127 -0.00093
O17 -0.00149 -0.00170 0.00124
O18 0.00944 0.00119 -0.00415
O19 -0.00249 -0.00051 -0.00255
O20 -0.00005 0.00213 0.00083
O21 -0.00048 0.00139 0.00194
O22 0.00060 -0.00021 -0.00038
O23 0.00116 0.00516 0.00519
O24 -0.01441 -0.00682 -0.01108
O25 0.00159 -0.00067 0.00098
O26 0.00101 -0.00079 -0.00157
O27 0.00260 -0.00006 0.00113
O28 -0.00589 -0.00044 0.00095
O29 -0.01482 -0.00222 -0.00902
O30 -0.00231 -0.00081 0.00150
O31 -0.00066 0.00130 -0.00123
O32 -0.00987 -0.00202 0.00833
O33 -0.00338 -0.00019 -0.00398
O34 -0.00306 0.00099 0.00062
O35 -0.02221 0.00132 0.00112
O36 0.00538 0.00218 0.00608
Se1 -0.01020 -0.00009 -0.01804
Se2 0.00000 -0.00117 -0.00087
Se3 0.00197 0.00441 -0.00561
Se4 0.00128 0.01103 0.00712
Se5 -0.01003 -0.02230 -0.00606
Se6 -0.00459 0.00315 0.00169
Se7 0.01873 0.01202 0.00005
Se8 -0.02643 0.01092 0.00965
Se9 -0.00180 0.00213 -0.00136
Se10 0.00497 0.00006 0.00077
Se11 -0.00318 0.00249 0.00021
Se12 0.00245 -0.00230 -0.00267
Sr1 -0.00337 -0.00133 -0.00014
Sr2 -0.00170 -0.00425 0.00273
Sr3 0.00120 -0.01153 0.00001
Sr4 0.00320 -0.00054 -0.00119
Cd1 -0.00444 0.00435 0.00061
Cd2 -0.00099 0.00382 -0.00118
Cd3 0.00287 0.00265 0.00180
Cd4 -0.00259 0.00185 0.00065
Eu1 -0.01283 -0.00053 0.00744
Eu2 0.11473 0.00082 0.02101
Eu3 0.00395 -0.00212 0.00097
Eu4 -0.01302 -0.00010 -0.01164

Eu2 moved by 0.00628 0.01362 0.00002; energy -168580.142314
O1 0.00114 0.00537 -0.00558
O2 -0.00175 0.02024 0.00452
O3 0.00619 -0.00398 0.00303
O4 -0.00043 -0.00130 0.00328
O5 0.00130 -0.00124 -0.00032
O6 0.00521 -0.00573 -0.00633
O7 0.00247 -0.00189 -0.00059
O8 -0.00068 0.00349 0.00189
O9 -0.00288 0.00270 -0.00070
O10 -0.00023 0.00019 0.00023
O11 0.00163 -0.00182 -0.00050
O12 0.00232 -0.00142 0.00097
O13 -0.00549 -0.00684 0.00282
O14 0.00148 -0.00521 0.00858
O15 0.00967 -0.00090 0.00091
O16 -0.00033 -0.00051 -0.00033
O17 -0.00363 -0.00730 0.00181
O18 -0.00085 0.00138 -0.00081
O19 0.00178 0.00757 0.00184
O20 -0.00036 -0.00091 0.00042
O21 -0.00116 -0.00113 -0.00047
O22 -0.00333 -0.00205 0.00040
O23 -0.00223 -0.00398 -0.00330
O24 0.00599 0.00915 0.00396
O25 0.00001 0.00099 0.00074
O26 -0.00141 0.00019 -0.00164
O27 -0.00010 0.00068 -0.00074
O28 0.00342 0.01195 0.00619
O29 0.00365 0.00909 -0.00085
O30 -0.00149 -0.00077 0.00134
O31 -0.00229 -0.00201 0.00145
O32 0.00553 0.00552 -0.00246
O33 0.00127 0.00157 -0.00168
O34 -0.00240 0.00315 -0.00225
O35 0.01495 0.00243 -0.00345
O36 -0.00680 -0.00095 -0.00678
Se1 0.00849 -0.00213 0.01478
Se2 0.00245 0.00291 -0.00316
Se3 -0.00454 0.01355 -0.01963
Se4 -0.00710 -0.00221 0.00743
Se5 0.01548 0.02542 0.00866
Se6 -0.00069 0.00092 0.00133
Se7 -0.01657 0.02885 -0.01926
Se8 0.00321 -0.00637 0.00027
Se9 -0.00290 0.00123 -0.00189
Se10 -0.00174 -0.01057 0.01031
Se11 0.00011 0.00156 0.00131
Se12 0.00349 0.00073 -0.00059
Sr1 -0.00042 0.00134 -0.00048
Sr2 0.00641 0.00059 -0.00607
Sr3 0.01091 0.01580 0.00613
Sr4 0.00081 -0.00001 0.00000
Cd1 -0.00221 0.00452 0.00165
Cd2 -0.00020 0.00010 -0.00069
Cd3 -0.00331 0.00766 0.00441
Cd4 0.00157 0.00429 0.00070
Eu1 0.00579 -0.00303 -0.00541
Eu2 -0.04990 -0.10900 -0.00946
Eu3 -0.00025 -0.00342 0.00008
Eu4 0.00095 -0.00842 0.00399

Eu2 moved by -0.00628 -0.01362 -0.00002; energy -168580.142328
O1 -0.00358 -0.00420 0.00575
O2 0.00201 -0.01759 -0.00649
O3 -0.00678 0.00439 -0.00387
O4 -0.00002 0.00057 -0.00043
O5 0.00118 -0.00171 0.00047
O6 -0.00563 0.00460 0.00787
O7 -0.00166 0.00288 0.00054
O8 -0.00059 -0.00049 -0.00064
O9 0.00135 -0.00091 -0.00029
O10 0.00015 0.00157 -0.00053
O11 -0.00084 -0.00034 -0.00035
O12 0.00057 0.00032 -0.00022
O13 0.00781 0.00778 -0.00610
O14 0.00069 0.00348 -0.00940
O15 -0.01128 -0.00240 -0.00084
O16 0.00057 -0.00024 -0.00007
O17 0.00310 0.00827 -0.00160
O18 0.00062 -0.00182 0.00036
O19 -0.00306 -0.00657 -0.00188
O20 0.00074 0.00297 0.00009
O21 0.00075 0.00284 0.00199
O22 -0.00027 0.00257 -0.00027
O23 0.00118 0.00279 0.00317
O24 -0.00892 -0.00928 -0.00657
O25 0.00081 -0.00026 0.00022
O26 -0.00067 -0.00110 0.00010
O27 0.00172 -0.00035 0.00067
O28 -0.00403 -0.01309 -0.00494
O29 -0.00144 -0.01066 0.00111
O30 -0.00057 -0.00018 -0.00094
O31 0.00071 0.00155 -0.00159
O32 -0.00340 -0.00533 0.00289
O33 0.00077 -0.00060 0.00199
O34 0.00145 -0.00337 0.00246
O35 -0.01553 -0.00416 0.00134
O36 0.00608 0.00222 0.00583
Se1 -0.00428 0.00191 -0.01224
Se2 -0.00105 -0.00326 -0.00019
Se3 0.00439 -0.01499 0.02111
Se4 0.00484 0.00281 -0.01037
Se5 -0.01819 -0.02385 -0.00505
Se6 0.00090 -0.00006 0.00066
Se7 0.01555 -0.02689 0.01993
Se8 -0.00037 0.00464 0.00184
Se9 -0.00016 0.00025 -0.00040
Se10 0.00412 0.00799 -0.01116
Se11 -0.00150 0.00355 -0.00109
Se12 -0.00009 -0.00418 -0.00128
Sr1 -0.00077 -0.00428 0.00107
Sr2 -0.00500 -0.00105 0.00464
Sr3 -0.00895 -0.01629 -0.00612
Sr4 0.00058 0.00149 0.00105
Cd1 0.00103 -0.00371 -0.00022
Cd2 0.00109 0.00274 0.00081
Cd3 0.00491 -0.00858 -0.00442
Cd4 0.00001 -0.00252 0.00021
Eu1 -0.00612 0.00373 0.00662
Eu2 0.04921 0.10809 0.01066
Eu3 0.00091 0.00203 0.00011
Eu4 -0.00504 0.00630 -0.00599

Eu2 moved by 0.00226 0.00081 0.01481; energy -168580.142346
O1 0.00009 0.00466 -0.00880
O2 0.00142 0.00140 0.00545
O3 -0.00288 0.00240 -0.00010
O4 -0.00009 0.00011 -0.00229
O5 0.00198 -0.00117 -0.00194
O6 -0.00022 -0.00867 0.00350
O7 -0.00037 0.00114 0.00250
O8 0.00038 0.00236 0.00242
O9 0.00162 0.00022 0.00482
O10 -0.00047 0.00085 -0.00069
O11 0.00043 -0.00221 -0.00214
O12 -0.00001 -0.00042 -0.00356
O13 -0.00164 -0.00237 0.00344
O14 0.00212 0.00228 -0.00599
O15 0.00300 -0.00209 0.00842
O16 -0.00020 -0.00132 0.00440
O17 0.00024 0.00344 0.00072
O18 -0.00119 -0.00077 0.00099
O19 0.00278 0.00350 -0.00699
O20 0.00052 0.00068 -0.00232
O21 -0.00205 -0.00004 -0.00213
O22 -0.00148 0.00030 0.00258
O23 -0.00197 -0.00552 -0.00551
O24 0.00850 0.00647 0.01205
O25 0.00082 0.00185 -0.00129
O26 -0.00035 0.00051 -0.00576
O27 0.00002 0.00019 -0.00291
O28 0.00338 0.00970 0.01359
O29 0.01321 -0.00232 0.01652
O30 -0.00002 0.00058 -0.00387
O31 0.00080 0.00157 -0.00107
O32 -0.00357 -0.00298 0.01330
O33 -0.00260 -0.00094 -0.00741
O34 -0.00638 0.00224 -0.00753
O35 0.00210 -0.00247 0.00564
O36 -0.00071 -0.00001 -0.00003
Se1 0.01348 -0.00039 0.02121
Se2 -0.00002 -0.00128 0.00084
Se3 0.00243 -0.01247 0.00350
Se4 -0.00230 0.01729 0.01136
Se5 0.00331 0.00882 -0.00116
Se6 0.00157 0.00096 -0.00532
Se7 -0.00641 -0.01962 0.00155
Se8 -0.00250 0.00001 -0.00628
Se9 -0.00060 -0.00001 0.00400
Se10 0.00092 -0.00262 0.02471
Se11 -0.00114 0.00078 0.00549
Se12 0.00186 -0.00217 0.00413
Sr1 -0.00043 -0.00089 0.00316
Sr2 -0.00446 -0.00278 0.00015
Sr3 0.00346 0.00841 -0.00566
Sr4 0.00200 -0.00046 0.00924
Cd1 0.00083 0.00253 -0.00389
Cd2 0.00087 0.00054 0.00445
Cd3 -0.00188 0.00631 -0.00442
Cd4 0.00181 -0.00035 0.00310
Eu1 -0.00443 -0.00326 -0.00308
Eu2 -0.03697 -0.00869 -0.11231
Eu3 -0.00001 -0.00339 0.01187
Eu4 0.01138 -0.00038 0.00542

Eu2 moved by -0.00226 -0.00081 -0.01481; energy -168580.142316
O1 -0.00249 -0.00351 0.00898
O2 -0.00068 -0.00006 -0.00731
O3 0.00225 -0.00197 -0.00080
O4 -0.00036 -0.00084 0.00513
O5 0.00052 -0.00179 0.00209
O6 -0.00008 0.00761 -0.00215
O7 0.00118 -0.00013 -0.00256
O8 -0.00165 0.00064 -0.00115
O9 -0.00315 0.00154 -0.00583
O10 0.00039 0.00090 0.00036
O11 0.00036 0.00007 0.00131
O12 0.00290 -0.00066 0.00432
O13 0.00404 0.00334 -0.00678
O14 0.00006 -0.00399 0.00523
O15 -0.00392 -0.00014 -0.00881
O16 0.00043 0.00058 -0.00484
O17 -0.00078 -0.00246 -0.00058
O18 0.00095 0.00033 -0.00142
O19 -0.00402 -0.00251 0.00687
O20 -0.00014 0.00141 0.00285
O21 0.00164 0.00174 0.00369
O22 -0.00215 0.00024 -0.00244
O23 0.00095 0.00439 0.00539
O24 -0.01214 -0.00695 -0.01505
O25 -0.00001 -0.00111 0.00227
O26 -0.00174 -0.00143 0.00423
O27 0.00160 0.00011 0.00286
O28 -0.00397 -0.00990 -0.01142
O29 -0.01043 0.00035 -0.01583
O30 -0.00206 -0.00156 0.00428
O31 -0.00238 -0.00205 0.00091
O32 0.00651 0.00301 -0.01406
O33 0.00464 0.00197 0.00775
O34 0.00541 -0.00247 0.00770
O35 -0.00410 0.00022 -0.00785
O36 0.00008 0.00125 -0.00083
Se1 -0.00951 0.00015 -0.01883
Se2 0.00142 0.00092 -0.00415
Se3 -0.00250 0.01097 -0.00162
Se4 0.00007 -0.01715 -0.01440
Se5 -0.00637 -0.00760 0.00456
Se6 -0.00135 -0.00014 0.00735
Se7 0.00489 0.02182 -0.00135
Se8 0.00534 -0.00173 0.00838
Se9 -0.00246 0.00147 -0.00632
Se10 0.00141 0.00024 -0.02519
Se11 -0.00026 0.00433 -0.00527
Se12 0.00156 -0.00128 -0.00605
Sr1 -0.00075 -0.00208 -0.00255
Sr2 0.00589 0.00230 -0.00169
Sr3 -0.00134 -0.00879 0.00589
Sr4 -0.00062 0.00187 -0.00819
Cd1 -0.00203 -0.00172 0.00536
Cd2 0.00001 0.00234 -0.00432
Cd3 0.00351 -0.00724 0.00429
Cd4 -0.00025 0.00213 -0.00224
Eu1 0.00408 0.00405 0.00442
Eu2 0.03612 0.00854 0.11468
Eu3 0.00071 0.00209 -0.01181
Eu4 -0.01525 -0.00166 -0.00744

Eu3 moved by 0.01500 -0.00004 0.00001; energy -168580.142393
O1 0.00996 0.00009 0.00354
O2 -0.00011 0.00186 0.00188
O3 -0.00186 0.00244 0.00069
O4 -0.00153 -0.00552 0.00691
O5 -0.00825 -0.00764 -0.00058
O6 0.00098 -0.00020 -0.00020
O7 0.00004 0.00087 0.00007
O8 -0.00230 0.00187 0.00184
O9 -0.00270 0.00130 -0.00048
O10 -0.00820 0.00143 -0.00185
O11 -0.00060 -0.00086 0.00023
O12 0.00023 0.00060 0.00013
O13 0.00183 -0.00027 -0.00323
O14 0.00192 -0.00231 -0.00017
O15 0.00037 -0.00185 0.00009
O16 -0.00149 0.00057 -0.00031
O17 0.00205 0.00334 0.00022
O18 -0.00121 0.00009 0.00124
O19 -0.00504 -0.00315 -0.00131
O20 0.00105 0.00417 -0.00026
O21 -0.00023 0.00210 -0.00216
O22 -0.00250 0.00076 -0.00012
O23 -0.00263 -0.00791 -0.00068
O24 -0.00019 -0.00295 0.00550
O25 0.00060 0.00222 0.00124
O26 -0.01184 0.00467 -0.00059
O27 0.00554 0.00257 -0.00476
O28 -0.00032 0.00003 -0.00511
O29 0.00176 -0.00112 -0.00044
O30 0.01448 -0.00797 0.00035
O31 0.01825 0.01075 0.01118
O32 0.00666 0.00447 0.00094
O33 0.01101 0.00357 0.00334
O34 0.00388 0.00501 0.00549
O35 0.00030 -0.00151 -0.00251
O36 0.00106 0.00003 0.00033
Se1 0.01564 0.01412 -0.01191
Se2 0.01600 0.01599 -0.00169
Se3 -0.00127 -0.00938 -0.00560
Se4 -0.00637 -0.01302 -0.00099
Se5 -0.00318 0.00088 0.00317
Se6 0.00076 -0.00034 0.00120
Se7 -0.00119 0.00210 0.00009
Se8 0.00329 -0.00105 -0.00024
Se9 -0.00184 -0.00073 -0.00078
Se10 0.01591 -0.00069 0.01420
Se11 0.02411 0.00132 -0.00718
Se12 -0.00722 -0.00852 0.00763
Sr1 0.00298 -0.00523 0.00112
Sr2 0.00271 -0.00131 -0.00087
Sr3 -0.00075 0.00337 -0.00058
Sr4 0.00052 0.01178 0.00227
Cd1 0.00192 0.00025 0.00194
Cd2 0.01313 -0.00557 0.00152
Cd3 0.00255 -0.00223 0.00002
Cd4 0.00295 0.00562 -0.00534
Eu1 0.01016 -0.00169 0.01148
Eu2 -0.00398 0.00076 0.00117
Eu3 -0.10991 -0.01511 -0.02670
Eu4 -0.00786 -0.00280 -0.00434

Eu3 moved by -0.01500 0.00004 -0.00001; energy -168580.142379
O1 -0.01449 0.00096 -0.00303
O2 0.00083 -0.00051 -0.00356
O3 0.00118 -0.00198 -0.00154
O4 0.00107 0.00472 -0.00407
O5 0.01073 0.00466 0.00077
O6 -0.00130 -0.00098 0.00171
O7 0.00079 0.00014 -0.00011
O8 0.00104 0.00106 -0.00062
O9 0.00120 0.00044 -0.00050
O10 0.00813 0.00028 0.00152
O11 0.00138 -0.00132 -0.00108
O12 0.00265 -0.00170 0.00061
O13 0.00055 0.00119 -0.00007
O14 0.00028 0.00060 -0.00063
O15 -0.00131 -0.00024 -0.00050
O16 0.00175 -0.00129 -0.00012
O17 -0.00259 -0.00233 -0.00002
O18 0.00104 -0.00051 -0.00171
O19 0.00371 0.00415 0.00131
O20 -0.00067 -0.00205 0.00079
O21 -0.00020 -0.00038 0.00368
O22 -0.00114 -0.00022 0.00025
O23 0.00160 0.00689 0.00055
O24 -0.00216 0.00295 -0.00762
O25 0.00022 -0.00148 -0.00027
O26 0.00965 -0.00549 -0.00084
O27 -0.00300 -0.00226 0.00388
O28 -0.00022 -0.00136 0.00579
O29 0.00035 -0.00010 0.00053
O30 -0.01675 0.00762 -0.00019
O31 -0.01887 -0.01009 -0.01056
O32 -0.00438 -0.00417 -0.00033
O33 -0.00884 -0.00272 -0.00292
O34 -0.00501 -0.00536 -0.00566
O35 -0.00239 -0.00089 0.00027
O36 -0.00171 0.00122 -0.00126
Se1 -0.01171 -0.01454 0.01476
Se2 -0.01447 -0.01607 -0.00153
Se3 0.00127 0.00777 0.00721
Se4 0.00378 0.01354 -0.00215
Se5 0.00014 0.00050 0.00036
Se6 -0.00052 0.00115 0.00080
Se7 -0.00025 0.00013 0.00024
Se8 -0.00060 -0.00060 0.00241
Se9 -0.00124 0.00222 -0.00148
Se10 -0.01344 -0.00195 -0.01528
Se11 -0.02524 0.00372 0.00708
Se12 0.01062 0.00498 -0.00946
Sr1 -0.00419 0.00222 -0.00052
Sr2 -0.00125 0.00082 -0.00062
Sr3 0.00289 -0.00372 0.00074
Sr4 0.00093 -0.01037 -0.00124
Cd1 -0.00312 0.00063 -0.00051
Cd2 -0.01232 0.00859 -0.00141
Cd3 -0.00088 0.00127 -0.00009
Cd4 -0.00140 -0.00380 0.00619
Eu1 -0.01046 0.00242 -0.01006
Eu2 0.00328 -0.00132 0.00087
Eu3 0.11133 0.01221 0.02691
Eu4 0.00375 0.00075 0.00235

Eu3 moved by 0.00628 0.01362 0.00002; energy -168580.142184
O1 0.00218 0.00599 0.00166
O2 0.00123 0.00026 -0.00651
O3 0.00292 -0.00180 -0.00102
O4 -0.00393 -0.00681 0.00746
O5 -0.00209 -0.00138 0.00019
O6 -0.00338 -0.00760 0.00804
O7 0.00108 -0.00040 0.00034
O8 -0.00136 0.00205 0.00102
O9 -0.00172 0.00183 -0.00083
O10 -0.00934 0.00118 -0.00240
O11 0.00123 -0.00303 -0.00123
O12 0.00366 -0.00402 0.00010
O13 0.00054 -0.00073 -0.00273
O14 0.00002 -0.00309 0.00169
O15 -0.00063 -0.00199 0.00081
O16 0.00096 -0.00047 0.00138
O17 0.00128 -0.00143 -0.00195
O18 0.00006 0.00002 -0.00002
O19 -0.00489 -0.00176 -0.00122
O20 0.00032 -0.00675 -0.00064
O21 0.00480 -0.00149 0.00661
O22 -0.00114 -0.00099 0.00085
O23 -0.00344 -0.00456 -0.00030
O24 -0.00298 -0.00050 0.00274
O25 0.00144 -0.00034 0.00047
O26 -0.00030 0.00341 -0.00378
O27 0.00203 0.00663 -0.00163
O28 -0.00114 0.00249 -0.00526
O29 0.00088 -0.00210 0.00003
O30 -0.00483 0.00981 0.00163
O31 0.02079 0.01656 0.01273
O32 0.00495 0.00952 0.00324
O33 0.01392 0.02159 0.00476
O34 0.00028 0.01291 0.00691
O35 -0.00046 0.00083 -0.00158
O36 0.00007 0.00138 0.00100
Se1 0.01167 0.00484 -0.00453
Se2 0.02262 0.02221 -0.00053
Se3 -0.00855 0.00460 0.01124
Se4 -0.01637 0.01874 -0.02997
Se5 -0.00221 -0.00068 0.00160
Se6 -0.00101 0.00164 -0.00055
Se7 -0.00004 0.00292 -0.00237
Se8 0.00225 -0.00180 0.00095
Se9 -0.00343 0.00468 0.00066
Se10 0.01441 -0.00650 0.00905
Se11 0.00623 -0.00182 0.00218
Se12 -0.00129 0.01540 -0.01558
Sr1 -0.00272 0.00269 0.00232
Sr2 0.00152 0.00236 -0.00211
Sr3 0.00349 0.00471 -0.00056
Sr4 0.01071 0.01651 0.00679
Cd1 -0.00108 0.00385 0.00224
Cd2 -0.00003 -0.00284 0.00037
Cd3 -0.00062 -0.00176 0.00007
Cd4 0.00409 0.00187 -0.00408
Eu1 0.00327 -0.00694 0.00611
Eu2 -0.00058 -0.00316 -0.00143
Eu3 -0.05915 -0.12365 -0.01591
Eu4 -0.00623 -0.00306 0.00149

Eu3 moved by -0.00628 -0.01362 -0.00002; energy -168580.142196
O1 -0.00500 -0.00482 -0.00139
O2 -0.00050 0.00108 0.00480
O3 -0.00356 0.00226 0.00019
O4 0.00343 0.00602 -0.00460
O5 0.00460 -0.00151 -0.00003
O6 0.00307 0.00650 -0.00665
O7 -0.00027 0.00140 -0.00039
O8 0.00010 0.00091 0.00019
O9 0.00022 -0.00007 -0.00014
O10 0.00922 0.00060 0.00207
O11 -0.00047 0.00089 0.00040
O12 -0.00080 0.00295 0.00065
O13 0.00185 0.00166 -0.00059
O14 0.00218 0.00138 -0.00247
O15 -0.00030 -0.00011 -0.00122
O16 -0.00074 -0.00027 -0.00181
O17 -0.00180 0.00246 0.00214
O18 -0.00022 -0.00044 -0.00047
O19 0.00357 0.00271 0.00120
O20 0.00011 0.00885 0.00116
O21 -0.00517 0.00320 -0.00508
O22 -0.00250 0.00153 -0.00072
O23 0.00245 0.00338 0.00016
O24 0.00070 0.00041 -0.00477
O25 -0.00065 0.00105 0.00051
O26 -0.00173 -0.00434 0.00228
O27 -0.00023 -0.00633 0.00150
O28 0.00061 -0.00382 0.00589
O29 0.00123 0.00086 0.00006
O30 0.00238 -0.01017 -0.00149
O31 -0.02049 -0.01560 -0.01165
O32 -0.00273 -0.00937 -0.00272
O33 -0.01213 -0.02308 -0.00411
O34 -0.00157 -0.01331 -0.00734
O35 -0.00164 -0.00322 -0.00067
O36 -0.00074 -0.00012 -0.00195
Se1 -0.00752 -0.00495 0.00710
Se2 -0.02086 -0.02225 -0.00261
Se3 0.00840 -0.00623 -0.00958
Se4 0.01428 -0.01852 0.02744
Se5 -0.00085 0.00203 0.00195
Se6 0.00125 -0.00081 0.00256
Se7 -0.00141 -0.00067 0.00270
Se8 0.00044 0.00013 0.00123
Se9 0.00042 -0.00321 -0.00299
Se10 -0.01189 0.00391 -0.00991
Se11 -0.00775 0.00689 -0.00198
Se12 0.00448 -0.01881 0.01366
Sr1 0.00153 -0.00564 -0.00173
Sr2 -0.00006 -0.00280 0.00063
Sr3 -0.00140 -0.00504 0.00074
Sr4 -0.00951 -0.01520 -0.00590
Cd1 -0.00009 -0.00304 -0.00078
Cd2 0.00098 0.00566 -0.00027
Cd3 0.00229 0.00077 -0.00013
Cd4 -0.00252 -0.00015 0.00494
Eu1 -0.00361 0.00763 -0.00484
Eu2 -0.00016 0.00262 0.00350
Eu3 0.05889 0.12314 0.01479
Eu4 0.00216 0.00105 -0.00344

Eu3 moved by 0.00226 0.00081 0.01481; energy -168580.142355
O1 -0.00053 -0.00006 0.00723
O2 0.00145 -0.00093 -0.00860
O3 0.00398 -0.00349 0.00019
O4 -0.00102 -0.00282 0.01099
O5 0.00317 0.00132 0.00305
O6 0.00228 0.00354 -0.00205
O7 0.00001 -0.00002 -0.00160
O8 -0.00065 0.00094 -0.00163
O9 -0.00265 0.00165 -0.00387
O10 -0.00532 0.00115 0.00021
O11 -0.00019 -0.00074 -0.00022
O12 0.00163 -0.00023 0.00370
O13 0.00268 0.00142 -0.00546
O14 0.00206 -0.00113 -0.00220
O15 -0.00089 -0.00078 -0.00259
O16 -0.00079 0.00055 -0.00221
O17 0.00009 -0.00415 -0.00094
O18 0.00173 0.00065 -0.00273
O19 -0.00664 -0.00528 -0.00256
O20 -0.00073 0.00523 0.00196
O21 -0.00225 0.00226 -0.00159
O22 -0.00278 0.00048 -0.00208
O23 -0.00005 -0.00018 0.00210
O24 0.00369 0.00059 -0.00079
O25 -0.00046 -0.00175 0.00090
O26 -0.00447 -0.00082 0.00929
O27 0.00067 -0.00115 0.01287
O28 -0.00106 0.00147 -0.01090
O29 0.00039 -0.00188 -0.00301
O30 0.00418 -0.00284 0.00645
O31 0.01276 0.00757 0.01258
O32 0.00106 0.00797 0.01127
O33 0.00713 -0.00011 0.01098
O34 0.00154 0.01267 0.02421
O35 -0.00150 -0.00260 -0.00576
O36 -0.00197 0.00214 -0.00553
Se1 -0.00292 0.00003 -0.00267
Se2 0.01123 0.01167 -0.00760
Se3 -0.00846 0.01285 0.01184
Se4 -0.00158 -0.02708 -0.00575
Se5 -0.00103 0.00045 0.00909
Se6 0.00100 0.00010 0.00461
Se7 -0.00018 0.00130 0.00367
Se8 0.00161 -0.00176 0.00616
Se9 -0.00093 0.00303 -0.00438
Se10 0.02553 -0.00476 0.01790
Se11 -0.00997 0.00673 -0.01049
Se12 0.00240 -0.01464 0.00433
Sr1 0.00045 -0.00121 -0.00446
Sr2 0.00203 0.00042 0.00236
Sr3 0.00031 0.00022 0.00263
Sr4 0.00130 0.00966 -0.00494
Cd1 -0.00070 -0.00089 0.00417
Cd2 0.00363 -0.00047 -0.00672
Cd3 0.00245 -0.00225 0.00483
Cd4 -0.00098 -0.00258 0.00102
Eu1 0.01083 -0.00014 0.00686
Eu2 -0.00174 0.00004 0.01289
Eu3 -0.04373 -0.01391 -0.10880
Eu4 -0.00715 0.00256 0.01180

Eu3 moved by -0.00226 -0.00081 -0.01481; energy -168580.142346
O1 -0.00195 0.00122 -0.00701
O2 -0.00071 0.00225 0.00694
O3 -0.00457 0.00392 -0.00101
O4 0.00056 0.00207 -0.00817
O5 -0.00067 -0.00426 -0.00292
O6 -0.00258 -0.00465 0.00349
O7 0.00080 0.00102 0.00156
O8 -0.00060 0.00200 0.00285
O9 0.00116 0.00010 0.00292
O10 0.00528 0.00059 -0.00051
O11 0.00097 -0.00142 -0.00063
O12 0.00123 -0.00085 -0.00297
O13 -0.00031 -0.00052 0.00219
O14 0.00014 -0.00057 0.00137
O15 -0.00004 -0.00131 0.00219
O16 0.00101 -0.00129 0.00181
O17 -0.00065 0.00512 0.00115
O18 -0.00191 -0.00107 0.00226
O19 0.00540 0.00635 0.00256
O20 0.00114 -0.00312 -0.00145
O21 0.00182 -0.00054 0.00309
O22 -0.00086 0.00006 0.00222
O23 -0.00100 -0.00100 -0.00221
O24 -0.00591 -0.00065 -0.00117
O25 0.00127 0.00250 0.00005
O26 0.00240 -0.00008 -0.01081
O27 0.00153 0.00144 -0.01335
O28 0.00055 -0.00282 0.01162
O29 0.00173 0.00070 0.00311
O30 -0.00632 0.00208 -0.00609
O31 -0.01356 -0.00732 -0.01253
O32 0.00147 -0.00805 -0.00973
O33 -0.00494 0.00118 -0.01058
O34 -0.00357 -0.01388 -0.02617
O35 -0.00061 0.00018 0.00352
O36 0.00129 -0.00092 0.00461
Se1 0.00719 -0.00014 0.00506
Se2 -0.00979 -0.01195 0.00432
Se3 0.00828 -0.01421 -0.01012
Se4 -0.00087 0.02721 0.00260
Se5 -0.00201 0.00097 -0.00559
Se6 -0.00075 0.00072 -0.00263
Se7 -0.00129 0.00091 -0.00332
Se8 0.00106 0.00011 -0.00402
Se9 -0.00213 -0.00157 0.00213
Se10 -0.02351 0.00215 -0.01906
Se11 0.00856 -0.00165 0.01074
Se12 0.00093 0.01120 -0.00608
Sr1 -0.00162 -0.00175 0.00504
Sr2 -0.00059 -0.00091 -0.00384
Sr3 0.00180 -0.00054 -0.00251
Sr4 0.00007 -0.00826 0.00608
Cd1 -0.00049 0.00172 -0.00276
Cd2 -0.00269 0.00329 0.00687
Cd3 -0.00079 0.00132 -0.00490
Cd4 0.00255 0.00435 -0.00009
Eu1 -0.01103 0.00089 -0.00559
Eu2 0.00097 -0.00063 -0.01075
Eu3 0.04392 0.01301 0.11022
Eu4 0.00320 -0.00469 -0.01398

Eu4 moved by 0.01500 -0.00004 0.00001; energy -168580.142272
O1 -0.00294 0.00085 0.00239
O2 -0.00153 0.00158 -0.00121
O3 -0.00154 0.00060 -0.00004
O4 0.00070 -0.00185 0.00143
O5 -0.00315 -0.00532 -0.00119
O6 0.00045 -0.00123 -0.00039
O7 0.00234 0.00240 0.00051
O8 -0.00476 -0.00681 -0.00151
O9 0.00062 -0.00419 0.00688
O10 0.00095 0.00012 -0.00015
O11 0.00174 0.00096 -0.00011
O12 0.00157 0.00098 -0.00222
O13 0.00274 0.00048 -0.00272
O14 -0.00027 -0.00570 0.00515
O15 -0.00756 -0.00087 -0.00153
O16 -0.00017 0.00033 0.00138
O17 -0.00065 0.00071 0.00014
O18 0.02095 -0.00475 -0.00430
O19 -0.01013 -0.00515 -0.00064
O20 -0.00126 0.00185 0.00038
O21 -0.00027 0.00299 0.00087
O22 -0.00223 0.00205 0.00066
O23 -0.00164 -0.00023 0.00069
O24 -0.00304 0.00034 -0.00077
O25 0.01632 -0.00876 0.00422
O26 -0.00092 0.00010 -0.00621
O27 0.00507 0.00545 0.00593
O28 -0.01042 0.00602 -0.00142
O29 0.01426 0.00469 0.00472
O30 -0.00117 0.00100 0.00106
O31 0.00022 -0.00035 -0.00051
O32 0.00241 -0.00026 -0.00108
O33 0.00240 -0.00010 0.00093
O34 0.00729 0.00269 -0.00929
O35 0.00545 0.00212 0.00203
O36 0.00931 0.00472 0.00253
Se1 0.00383 0.00001 -0.00034
Se2 -0.00008 0.00063 -0.00137
Se3 0.00088 -0.00160 0.00080
Se4 -0.00272 0.00059 -0.00059
Se5 -0.00782 -0.01184 0.00242
Se6 -0.00243 -0.00540 -0.00248
Se7 0.01212 0.01546 -0.00010
Se8 0.02071 0.01805 -0.01266
Se9 -0.01010 -0.00593 0.00388
Se10 0.02757 -0.00508 -0.00437
Se11 0.01339 0.00506 0.01374
Se12 0.00121 -0.00358 -0.00141
Sr1 0.00048 -0.00295 0.00053
Sr2 0.01244 -0.00754 0.00105
Sr3 0.00301 -0.00020 0.00110
Sr4 0.00306 0.00584 -0.00540
Cd1 -0.00228 0.00406 0.00007
Cd2 0.00291 0.00053 -0.00014
Cd3 0.00543 -0.00404 0.00128
Cd4 -0.00014 0.01039 0.00126
Eu1 -0.00378 0.00116 0.00035
Eu2 0.01062 -0.00204 0.01286
Eu3 -0.00545 -0.00260 -0.00419
Eu4 -0.12404 -0.00640 -0.01288

Eu4 moved by -0.01500 0.00004 -0.00001; energy -168580.142339
O1 0.00049 0.00031 -0.00223
O2 0.00225 -0.00027 -0.00049
O3 0.00093 -0.00018 -0.00079
O4 -0.00114 0.00112 0.00140
O5 0.00569 0.00236 0.00132
O6 -0.00074 0.00013 0.00180
O7 -0.00153 -0.00144 -0.00056
O8 0.00347 0.00965 0.00274
O9 -0.00209 0.00586 -0.00775
O10 -0.00101 0.00162 -0.00017
O11 -0.00097 -0.00317 -0.00075
O12 0.00131 -0.00210 0.00301
O13 -0.00031 0.00050 -0.00068
O14 0.00249 0.00406 -0.00596
O15 0.00662 -0.00118 0.00113
O16 0.00042 -0.00108 -0.00183
O17 0.00008 0.00025 0.00006
O18 -0.01867 0.00425 0.00287
O19 0.00886 0.00617 0.00058
O20 0.00164 0.00025 0.00013
O21 -0.00016 -0.00127 0.00069
O22 -0.00136 -0.00153 -0.00051
O23 0.00060 -0.00089 -0.00080
O24 0.00074 -0.00039 -0.00124
O25 -0.01544 0.00897 -0.00298
O26 -0.00114 -0.00104 0.00467
O27 -0.00328 -0.00497 -0.00562
O28 0.01000 -0.00749 0.00203
O29 -0.01286 -0.00682 -0.00512
O30 -0.00091 -0.00197 -0.00067
O31 -0.00179 -0.00011 0.00035
O32 -0.00025 0.00062 0.00152
O33 -0.00034 0.00110 -0.00059
O34 -0.00937 -0.00276 0.01054
O35 -0.00762 -0.00446 -0.00440
O36 -0.01006 -0.00333 -0.00353
Se1 0.00044 -0.00022 0.00288
Se2 0.00147 -0.00099 -0.00195
Se3 -0.00092 0.00005 0.00079
Se4 0.00033 -0.00025 -0.00235
Se5 0.00497 0.01301 0.00133
Se6 0.00262 0.00628 0.00451
Se7 -0.01368 -0.01348 0.00035
Se8 -0.01754 -0.01947 0.01447
Se9 0.00711 0.00751 -0.00624
Se10 -0.02545 0.00263 0.00377
Se11 -0.01487 0.00015 -0.01337
Se12 0.00222 0.00010 -0.00051
Sr1 -0.00167 -0.00002 0.00007
Sr2 -0.01090 0.00691 -0.00250
Sr3 -0.00089 -0.00016 -0.00094
Sr4 -0.00168 -0.00443 0.00650
Cd1 0.00106 -0.00321 0.00136
Cd2 -0.00202 0.00235 0.00027
Cd3 -0.00376 0.00314 -0.00136
Cd4 0.00162 -0.00859 -0.00036
Eu1 0.00338 -0.00039 0.00096
Eu2 -0.01141 0.00150 -0.01095
Eu3 0.00616 0.00126 0.00431
Eu4 0.11883 0.00552 0.01080

Eu4 moved by 0.00628 0.01362 0.00002; energy -168580.142200
O1 -0.00152 0.00109 0.00036
O2 0.00102 0.00076 0.00012
O3 0.00013 -0.00077 0.00016
O4 -0.00132 -0.00263 0.00342
O5 -0.00327 -0.00485 -0.00085
O6 -0.00045 -0.00167 -0.00013
O7 0.00087 -0.00345 -0.00163
O8 -0.00478 -0.00262 0.00032
O9 -0.00237 -0.00034 0.00269
O10 -0.00040 -0.00003 0.00096
O11 0.00066 -0.00859 -0.00267
O12 0.00537 -0.00512 0.00570
O13 -0.00328 -0.00547 0.00606
O14 -0.00263 -0.00851 0.00617
O15 -0.00913 -0.00133 -0.00270
O16 0.00160 -0.00018 -0.00574
O17 0.00018 -0.00041 0.00030
O18 0.00717 0.00260 -0.00156
O19 -0.00361 0.00134 0.00042
O20 0.00082 -0.00132 0.00001
O21 0.00224 -0.00098 0.00019
O22 0.00158 -0.00225 -0.00078
O23 -0.00100 0.00035 0.00035
O24 -0.00227 0.00050 -0.00116
O25 -0.00576 0.00998 0.00031
O26 -0.00165 0.00229 -0.00619
O27 0.00220 0.01443 0.00901
O28 0.00090 0.00267 -0.00278
O29 0.01445 0.00932 0.00483
O30 0.00063 -0.00067 -0.00009
O31 -0.00081 -0.00161 0.00008
O32 0.00161 0.00217 -0.00009
O33 0.00151 0.00136 0.00198
O34 0.00041 0.00600 -0.00157
O35 0.00243 0.00911 -0.00019
O36 0.01281 0.02594 0.00231
Se1 0.00286 -0.00126 0.00109
Se2 0.00124 0.00159 -0.00392
Se3 -0.00095 0.00004 -0.00033
Se4 -0.00180 -0.00119 -0.00204
Se5 -0.01660 0.02012 -0.02856
Se6 -0.00723 0.00678 0.01000
Se7 0.01892 0.02328 0.00004
Se8 0.01312 0.00462 -0.00509
Se9 -0.00156 0.02122 -0.01327
Se10 0.00703 -0.00561 0.00256
Se11 0.01340 -0.00211 0.00926
Se12 -0.00096 0.00197 0.00161
Sr1 -0.00204 -0.00246 0.00013
Sr2 -0.00098 -0.00327 -0.00052
Sr3 0.00086 0.00276 0.00112
Sr4 0.00537 0.00210 -0.00486
Cd1 0.00239 0.00487 0.00017
Cd2 0.00162 0.00457 -0.00078
Cd3 -0.00023 0.00327 0.00131
Cd4 0.01010 0.01540 0.00507
Eu1 -0.00026 -0.00261 -0.00202
Eu2 0.00338 -0.00793 0.00713
Eu3 -0.00372 -0.00281 0.00193
Eu4 -0.05835 -0.12041 0.00235

Eu4 moved by -0.00628 -0.01362 -0.00002; energy -168580.142257
O1 -0.00094 0.00007 -0.00018
O2 -0.00027 0.00057 -0.00185
O3 -0.00074 0.00120 -0.00100
O4 0.00087 0.00191 -0.00061
O5 0.00580 0.00195 0.00100
O6 0.00015 0.00056 0.00157
O7 -0.00009 0.00442 0.00158
O8 0.00346 0.00563 0.00094
O9 0.00085 0.00213 -0.00368
O10 0.00031 0.00178 -0.00127
O11 0.00007 0.00642 0.00182
O12 -0.00253 0.00403 -0.00492
O13 0.00567 0.00640 -0.00933
O14 0.00487 0.00685 -0.00700
O15 0.00825 -0.00079 0.00230
O16 -0.00137 -0.00057 0.00533
O17 -0.00074 0.00139 -0.00009
O18 -0.00703 -0.00312 0.00093
O19 0.00230 -0.00040 -0.00047
O20 -0.00042 0.00338 0.00050
O21 -0.00264 0.00269 0.00135
O22 -0.00522 0.00278 0.00091
O23 -0.00003 -0.00150 -0.00046
O24 -0.00003 -0.00057 -0.00086
O25 0.00696 -0.00986 0.00101
O26 -0.00043 -0.00323 0.00470
O27 -0.00013 -0.01377 -0.00825
O28 -0.00148 -0.00400 0.00343
O29 -0.01393 -0.01199 -0.00565
O30 -0.00268 -0.00027 0.00048
O31 -0.00075 0.00117 -0.00023
O32 0.00056 -0.00182 0.00053
O33 0.00056 -0.00038 -0.00163
O34 -0.00141 -0.00622 0.00174
O35 -0.00458 -0.01130 -0.00213
O36 -0.01308 -0.02205 -0.00364
Se1 0.00142 0.00107 0.00145
Se2 0.00015 -0.00197 0.00060
Se3 0.00090 -0.00161 0.00193
Se4 -0.00057 0.00155 -0.00092
Se5 0.01325 -0.01861 0.03163
Se6 0.00755 -0.00596 -0.00805
Se7 -0.02071 -0.02140 0.00013
Se8 -0.01036 -0.00643 0.00722
Se9 -0.00129 -0.01979 0.01105
Se10 -0.00448 0.00305 -0.00344
Se11 -0.01489 0.00722 -0.00906
Se12 0.00432 -0.00543 -0.00348
Sr1 0.00086 -0.00049 0.00046
Sr2 0.00237 0.00285 -0.00095
Sr3 0.00123 -0.00308 -0.00099
Sr4 -0.00403 -0.00060 0.00596
Cd1 -0.00356 -0.00405 0.00125
Cd2 -0.00074 -0.00173 0.00089
Cd3 0.00190 -0.00427 -0.00137
Cd4 -0.00840 -0.01354 -0.00407
Eu1 -0.00009 0.00336 0.00329
Eu2 -0.00412 0.00748 -0.00505
Eu3 0.00438 0.00143 -0.00186
Eu4 0.05472 0.11744 -0.00351

Eu4 moved by 0.00226 0.00081 0.01481; energy -168580.142305
O1 0.00052 0.00171 -0.00292
O2 -0.00038 0.00136 -0.00338
O3 -0.00086 0.00040 -0.00274
O4 0.00062 -0.00097 -0.00139
O5 -0.00477 -0.00755 -0.00210
O6 0.00106 0.00082 -0.00289
O7 0.00016 -0.00439 -0.00137
O8 -0.00006 0.00405 0.00424
O9 0.00146 0.00133 -0.00128
O10 -0.00027 0.00112 -0.00309
O11 0.00076 0.00390 0.00340
O12 -0.00050 0.00145 -0.00265
O13 0.00442 0.00442 -0.00545
O14 -0.00007 -0.00320 0.00732
O15 -0.00481 -0.00091 -0.00013
O16 0.00136 -0.00133 -0.00609
O17 -0.00055 0.00055 -0.00156
O18 -0.00170 0.00065 0.00526
O19 0.00141 0.00293 0.00350
O20 0.00008 0.00140 0.00079
O21 0.00002 0.00084 0.00395
O22 0.00166 -0.00289 0.00075
O23 -0.00064 -0.00075 -0.00216
O24 -0.00334 0.00048 -0.00455
O25 0.00995 -0.00406 0.00755
O26 -0.00175 0.00124 -0.01113
O27 0.00235 0.01225 0.02355
O28 -0.00363 -0.00065 0.01066
O29 0.00981 0.00402 0.00841
O30 -0.00180 -0.00191 0.00043
O31 -0.00150 -0.00085 -0.00329
O32 0.00062 -0.00142 -0.00451
O33 -0.00075 0.00205 -0.00528
O34 -0.00494 -0.00162 0.01629
O35 0.00116 0.00398 0.01727
O36 0.00533 0.00004 0.01043
Se1 0.00248 -0.00131 0.00642
Se2 0.00119 -0.00036 0.00257
Se3 0.00068 -0.00127 0.00491
Se4 -0.00014 0.00005 0.00606
Se5 -0.00189 -0.02860 -0.00005
Se6 -0.00598 0.01064 0.00890
Se7 0.00769 0.01057 -0.00316
Se8 -0.00394 -0.00481 0.00002
Se9 -0.00504 -0.01400 0.00355
Se10 -0.00957 0.00394 -0.01213
Se11 0.02237 0.00140 0.01616
Se12 0.00146 0.00004 -0.00394
Sr1 0.00078 -0.00281 0.00466
Sr2 0.00391 -0.00189 -0.00758
Sr3 0.00113 -0.00128 0.00345
Sr4 -0.00209 -0.00268 0.00113
Cd1 -0.00140 0.00029 0.00411
Cd2 0.00217 0.00206 0.00369
Cd3 0.00126 0.00019 -0.00469
Cd4 0.00038 0.00868 -0.00705
Eu1 -0.00168 0.00064 0.01339
Eu2 0.01173 -0.00043 0.00768
Eu3 -0.00399 0.00318 0.01289
Eu4 -0.03197 -0.00069 -0.11684

Eu4 moved by -0.00226 -0.00081 -0.01481; energy -168580.142349
O1 -0.00297 -0.00054 0.00308
O2 0.00114 -0.00004 0.00163
O3 0.00025 0.00003 0.00190
O4 -0.00107 0.00023 0.00424
O5 0.00723 0.00454 0.00223
O6 -0.00134 -0.00191 0.00428
O7 0.00066 0.00540 0.00132
O8 -0.00118 -0.00105 -0.00300
O9 -0.00301 0.00044 0.00024
O10 0.00018 0.00062 0.00277
O11 0.00000 -0.00607 -0.00424
O12 0.00339 -0.00256 0.00346
O13 -0.00204 -0.00351 0.00213
O14 0.00227 0.00150 -0.00810
O15 0.00383 -0.00117 -0.00031
O16 -0.00113 0.00060 0.00563
O17 -0.00002 0.00043 0.00175
O18 0.00158 -0.00103 -0.00575
O19 -0.00270 -0.00194 -0.00351
O20 0.00031 0.00067 -0.00026
O21 -0.00041 0.00087 -0.00239
O22 -0.00532 0.00344 -0.00062
O23 -0.00040 -0.00038 0.00205
O24 0.00103 -0.00054 0.00252
O25 -0.00895 0.00434 -0.00645
O26 -0.00035 -0.00217 0.00958
O27 0.00018 -0.01093 -0.02185
O28 0.00310 -0.00071 -0.00999
O29 -0.00822 -0.00580 -0.00843
O30 -0.00027 0.00093 -0.00001
O31 -0.00008 0.00035 0.00314
O32 0.00155 0.00181 0.00495
O33 0.00282 -0.00102 0.00559
O34 0.00335 0.00148 -0.01572
O35 -0.00377 -0.00570 -0.02109
O36 -0.00611 0.00115 -0.01145
Se1 0.00181 0.00110 -0.00386
Se2 0.00022 0.00002 -0.00591
Se3 -0.00074 -0.00029 -0.00329
Se4 -0.00224 0.00025 -0.00896
Se5 -0.00107 0.03027 0.00379
Se6 0.00627 -0.00994 -0.00693
Se7 -0.00916 -0.00839 0.00346
Se8 0.00659 0.00303 0.00225
Se9 0.00206 0.01551 -0.00596
Se10 0.01196 -0.00647 0.01119
Se11 -0.02344 0.00379 -0.01575
Se12 0.00193 -0.00349 0.00200
Sr1 -0.00196 -0.00017 -0.00406
Sr2 -0.00250 0.00145 0.00606
Sr3 0.00098 0.00095 -0.00328
Sr4 0.00345 0.00413 -0.00012
Cd1 0.00021 0.00053 -0.00265
Cd2 -0.00126 0.00082 -0.00357
Cd3 0.00038 -0.00116 0.00464
Cd4 0.00119 -0.00685 0.00785
Eu1 0.00137 0.00015 -0.01222
Eu2 -0.01265 -0.00014 -0.00561
Eu3 0.00455 -0.00444 -0.01259
Eu4 0.02849 -0.00238 0.11421
```

The force constants are Φ(iα, jβ) = −ΔF(jβ)/Δu(iα), with the forces at rest taken off. In the first cell the force on O1 changes by -0.19151 eV/Å along its shift, so its spring that way is 0.19151/0.015 = 12.768 eV/Å² from this one sense. The two senses are averaged, and symmetry supplies the other atoms.

An exact Φ is symmetric, and each row sums to zero over the atoms, since moving the whole crystal costs nothing. The raw one is asymmetric by 0.0013 eV/Å² in root mean square and 0.024 at most, and its sums miss zero by up to 0.00069. Both faults were taken out. That repair, weighted by the masses and applied to a mode's eigenvector, measures the mode's noise, which is taken as no less than the root-mean-square asymmetry divided by the mode's mean mass, weighted by the squared displacements. For the lowest mode its size is 0.000145 eV/Å²/amu, which is worth 521.47 × √0.000145 = 6.3 cm⁻¹. A mode whose frequency is under its own noise can't be told from zero.

Each site's own block of Φ gives the springs that hold it when all other atoms stand still, and the frequencies at which it would rattle alone:

| Site | Atoms | Principal springs (eV/Å²) | Lone frequencies (cm⁻¹) |
| --- | --- | --- | --- |
| O1 | 1 | 3.72 6.81 29.38 | 252 340 707 |
| O2 | 1 | 3.51 7.00 30.14 | 244 345 716 |
| O3 | 1 | 5.31 7.68 25.05 | 300 361 653 |
| O4 | 1 | 3.55 6.96 30.34 | 246 344 718 |
| O5 | 1 | 3.63 6.28 29.12 | 249 327 703 |
| O6 | 1 | 3.75 6.74 29.61 | 253 339 709 |
| O7 | 1 | 3.69 6.35 28.97 | 250 328 702 |
| O8 | 1 | 3.41 7.94 29.72 | 241 367 711 |
| O9 | 1 | 3.68 8.35 29.35 | 250 377 706 |
| O10 | 1 | 5.25 7.79 25.07 | 299 364 653 |
| O11 | 1 | 3.42 7.89 29.73 | 241 366 711 |
| O12 | 1 | 3.76 8.26 29.65 | 253 375 710 |
| O13 | 1 | 3.67 6.72 28.14 | 250 338 692 |
| O14 | 1 | 4.02 6.86 29.36 | 261 341 706 |
| O15 | 1 | 5.55 7.54 25.97 | 307 358 664 |
| O16 | 1 | 3.39 5.65 29.19 | 240 310 704 |
| O17 | 1 | 4.05 7.22 33.13 | 262 350 750 |
| O18 | 1 | 3.41 6.75 30.90 | 241 339 725 |
| O19 | 1 | 3.71 6.30 31.57 | 251 327 732 |
| O20 | 1 | 6.06 7.69 25.40 | 321 362 657 |
| O21 | 1 | 3.41 6.56 30.74 | 241 334 723 |
| O22 | 1 | 5.17 6.64 26.73 | 296 336 674 |
| O23 | 1 | 5.49 7.04 27.51 | 305 346 684 |
| O24 | 1 | 3.53 6.55 32.28 | 245 334 741 |
| O25 | 1 | 3.39 6.77 31.05 | 240 339 726 |
| O26 | 1 | 3.41 5.63 29.09 | 241 309 703 |
| O27 | 1 | 5.12 6.71 26.30 | 295 338 669 |
| O28 | 1 | 4.01 6.87 29.19 | 261 342 704 |
| O29 | 1 | 3.65 6.33 31.32 | 249 328 730 |
| O30 | 1 | 3.64 6.82 27.96 | 249 341 689 |
| O31 | 1 | 3.95 7.32 32.89 | 259 353 748 |
| O32 | 1 | 5.48 7.07 27.01 | 305 347 678 |
| O33 | 1 | 3.56 6.46 32.46 | 246 331 743 |
| O34 | 1 | 5.60 7.54 25.59 | 308 358 659 |
| O35 | 1 | 5.98 7.71 24.85 | 319 362 650 |
| O36 | 1 | 3.36 6.51 30.53 | 239 333 720 |
| Se1 | 1 | 34.23 35.35 40.40 | 343 349 373 |
| Se2 | 1 | 31.24 35.67 41.52 | 328 350 378 |
| Se3 | 1 | 31.33 35.66 41.63 | 328 350 379 |
| Se4 | 1 | 33.96 35.28 40.28 | 342 349 372 |
| Se5 | 1 | 31.82 32.67 39.28 | 331 335 368 |
| Se6 | 1 | 32.59 32.74 38.60 | 335 336 365 |
| Se7 | 1 | 32.55 34.64 38.80 | 335 345 366 |
| Se8 | 1 | 34.05 35.72 39.36 | 342 351 368 |
| Se9 | 1 | 34.22 35.81 39.30 | 343 351 368 |
| Se10 | 1 | 32.28 34.53 39.08 | 333 345 367 |
| Se11 | 1 | 32.24 32.69 38.65 | 333 336 365 |
| Se12 | 1 | 32.10 32.90 39.42 | 332 337 368 |
| Sr1 | 1 | 6.75 6.90 8.67 | 145 146 164 |
| Sr2 | 1 | 6.94 8.51 8.73 | 147 162 165 |
| Sr3 | 1 | 5.28 7.73 9.51 | 128 155 172 |
| Sr4 | 1 | 6.18 7.70 8.73 | 138 155 165 |
| Cd1 | 1 | 5.05 7.24 9.24 | 110 132 149 |
| Cd2 | 1 | 5.01 7.40 9.17 | 110 134 149 |
| Cd3 | 1 | 5.66 6.61 7.36 | 117 126 133 |
| Cd4 | 1 | 5.60 6.53 7.38 | 116 126 134 |
| Eu1 | 1 | 6.86 6.97 8.77 | 111 112 125 |
| Eu2 | 1 | 6.28 7.90 8.90 | 106 119 126 |
| Eu3 | 1 | 5.40 7.97 9.75 | 98 119 132 |
| Eu4 | 1 | 6.80 8.70 8.84 | 110 125 126 |

#### The modes

Dividing Φ by the square roots of the two masses gives the dynamical matrix, whose eigenvalues are the squared frequencies. Three are the crystal's rigid translations, which leaves 177 optical modes. The matrix was first split by the point group's representations, so that each mode has a label however close two frequencies lie. By symmetry the optical modes are 177A, allowed in both Raman and infrared spectra.

For the highest mode the eigenvalue is 2.6119 eV/Å²/amu, and 521.47 × √2.6119 = 842.8 cm⁻¹. These are transverse frequencies, without the field of a long polar wave. The number of atoms that take part is the inverse of the sum of the squares of their shares of the kinetic energy.

| Mode | cm⁻¹ | THz | Symmetry | Allowed in | Atoms taking part | Kinetic energy and motion |
| --- | --- | --- | --- | --- | --- | --- |
| 1 | 53.8 | 1.61 | A | Raman and infrared | 9.6 | Eu 35%, O 23%, Cd 15% |
| 2 | 59.9 | 1.80 | A | Raman and infrared | 15.8 | Eu 38%, O 25%, Se 19% |
| 3 | 61.2 | 1.83 | A | Raman and infrared | 17.9 | Eu 32%, O 25%, Se 20% |
| 4 | 61.5 | 1.84 | A | Raman and infrared | 8.9 | Eu 38%, Cd 24%, Se 18% |
| 5 | 64.4 | 1.93 | A | Raman and infrared | 18.8 | Cd 31%, O 29%, Se 18% |
| 6 | 65.2 | 1.95 | A | Raman and infrared | 19.2 | Cd 36%, Se 20%, O 17% |
| 7 | 68.9 | 2.07 | A | Raman and infrared | 10.2 | Eu 39%, Cd 23%, Se 17% |
| 8 | 70.2 | 2.10 | A | Raman and infrared | 16.0 | Cd 34%, O 21%, Sr 20% |
| 9 | 71.8 | 2.15 | A | Raman and infrared | 14.0 | Cd 30%, Eu 24%, O 17% |
| 10 | 73.2 | 2.19 | A | Raman and infrared | 22.1 | Eu 23%, Se 23%, O 21% |
| 11 | 77.2 | 2.32 | A | Raman and infrared | 22.3 | Se 34%, Eu 25%, O 20% |
| 12 | 78.8 | 2.36 | A | Raman and infrared | 18.4 | Eu 35%, Se 24%, O 18% |
| 13 | 80.6 | 2.42 | A | Raman and infrared | 17.7 | Se 24%, Cd 24%, Eu 24% |
| 14 | 81.3 | 2.44 | A | Raman and infrared | 19.8 | Eu 33%, Se 27%, O 19% |
| 15 | 83.5 | 2.50 | A | Raman and infrared | 18.0 | Eu 34%, Cd 24%, Se 19% |
| 16 | 84.6 | 2.54 | A | Raman and infrared | 22.6 | Se 26%, O 23%, Eu 22% |
| 17 | 85.8 | 2.57 | A | Raman and infrared | 23.2 | O 26%, Eu 23%, Se 23% |
| 18 | 88.4 | 2.65 | A | Raman and infrared | 24.7 | Se 33%, O 28%, Cd 19% |
| 19 | 90.6 | 2.72 | A | Raman and infrared | 16.0 | Cd 31%, Se 22%, Sr 20% |
| 20 | 91.1 | 2.73 | A | Raman and infrared | 21.0 | Se 29%, Eu 21%, O 20% |
| 21 | 92.2 | 2.76 | A | Raman and infrared | 19.5 | O 27%, Se 24%, Eu 18% |
| 22 | 93.4 | 2.80 | A | Raman and infrared | 22.1 | Eu 25%, Se 24%, O 23% |
| 23 | 96.6 | 2.90 | A | Raman and infrared | 23.0 | Se 32%, O 29%, Eu 25% |
| 24 | 98.4 | 2.95 | A | Raman and infrared | 22.0 | Se 33%, O 29%, Cd 16% |
| 25 | 100.3 | 3.01 | A | Raman and infrared | 25.4 | Se 31%, O 30%, Eu 19% |
| 26 | 102.3 | 3.07 | A | Raman and infrared | 16.8 | Cd 34%, Sr 19%, Se 19% |
| 27 | 103.1 | 3.09 | A | Raman and infrared | 12.5 | Eu 28%, Cd 27%, Se 24% |
| 28 | 104.2 | 3.12 | A | Raman and infrared | 26.6 | Se 32%, O 22%, Eu 20% |
| 29 | 106.6 | 3.20 | A | Raman and infrared | 19.9 | O 24%, Se 22%, Eu 20% |
| 30 | 107.5 | 3.22 | A | Raman and infrared | 20.7 | Se 26%, Sr 25%, O 21% |
| 31 | 107.8 | 3.23 | A | Raman and infrared | 24.6 | Se 30%, O 27%, Cd 21% |
| 32 | 109.3 | 3.28 | A | Raman and infrared | 25.7 | Se 36%, O 32% |
| 33 | 110.4 | 3.31 | A | Raman and infrared | 24.5 | Se 37%, O 30%, Sr 16% |
| 34 | 110.7 | 3.32 | A | Raman and infrared | 30.9 | O 39%, Se 28%, Sr 16% |
| 35 | 112.4 | 3.37 | A | Raman and infrared | 31.0 | O 42%, Se 37%; shifts SeO₃ groups |
| 36 | 113.3 | 3.40 | A | Raman and infrared | 23.5 | O 37%, Se 31%, Sr 16% |
| 37 | 116.8 | 3.50 | A | Raman and infrared | 22.1 | Se 31%, O 28%, Sr 20% |
| 38 | 118.2 | 3.54 | A | Raman and infrared | 29.1 | Se 35%, O 34% |
| 39 | 120.0 | 3.60 | A | Raman and infrared | 29.0 | O 41%, Se 25%, Sr 17% |
| 40 | 121.6 | 3.64 | A | Raman and infrared | 29.2 | O 34%, Se 30%, Eu 15% |
| 41 | 123.0 | 3.69 | A | Raman and infrared | 29.6 | Se 32%, O 31%, Sr 18% |
| 42 | 126.5 | 3.79 | A | Raman and infrared | 12.5 | Eu 32%, O 25%, Se 25% |
| 43 | 129.4 | 3.88 | A | Raman and infrared | 21.9 | O 43%, Se 23%, Cd 21% |
| 44 | 130.8 | 3.92 | A | Raman and infrared | 25.1 | Se 45%, O 38%; shifts SeO₃ groups |
| 45 | 131.8 | 3.95 | A | Raman and infrared | 24.2 | Se 31%, O 27%, Cd 21% |
| 46 | 134.4 | 4.03 | A | Raman and infrared | 16.0 | Se 32%, Cd 30%, O 28% |
| 47 | 135.7 | 4.07 | A | Raman and infrared | 21.4 | Se 41%, O 24%, Cd 22% |
| 48 | 137.1 | 4.11 | A | Raman and infrared | 27.9 | Se 35%, O 33% |
| 49 | 138.5 | 4.15 | A | Raman and infrared | 27.4 | O 33%, Se 29%, Sr 17% |
| 50 | 141.2 | 4.23 | A | Raman and infrared | 30.6 | O 39%, Se 38% |
| 51 | 143.4 | 4.30 | A | Raman and infrared | 22.1 | O 39%, Se 30% |
| 52 | 145.6 | 4.36 | A | Raman and infrared | 21.5 | O 35%, Se 27%, Sr 24% |
| 53 | 148.9 | 4.46 | A | Raman and infrared | 21.4 | Se 41%, O 35%; shifts SeO₃ groups |
| 54 | 149.7 | 4.49 | A | Raman and infrared | 24.8 | Se 33%, O 32% |
| 55 | 151.1 | 4.53 | A | Raman and infrared | 19.9 | Se 43%, O 34% |
| 56 | 153.0 | 4.59 | A | Raman and infrared | 22.8 | Se 36%, O 32%, Cd 19% |
| 57 | 155.9 | 4.67 | A | Raman and infrared | 28.9 | Se 41%, O 32% |
| 58 | 158.7 | 4.76 | A | Raman and infrared | 24.5 | Se 42%, O 31%; shifts SeO₃ groups |
| 59 | 160.2 | 4.80 | A | Raman and infrared | 22.4 | Se 36%, O 33%, Sr 18% |
| 60 | 161.5 | 4.84 | A | Raman and infrared | 18.6 | Se 33%, O 31%, Eu 20% |
| 61 | 162.7 | 4.88 | A | Raman and infrared | 29.3 | Se 41%, O 29% |
| 62 | 164.6 | 4.93 | A | Raman and infrared | 22.9 | Se 36%, O 31%, Sr 21% |
| 63 | 165.3 | 4.96 | A | Raman and infrared | 29.0 | Se 38%, O 29% |
| 64 | 167.4 | 5.02 | A | Raman and infrared | 27.9 | O 36%, Se 35% |
| 65 | 168.3 | 5.05 | A | Raman and infrared | 29.3 | O 36%, Se 34% |
| 66 | 171.3 | 5.14 | A | Raman and infrared | 33.8 | O 46%, Se 26%, Sr 19% |
| 67 | 173.7 | 5.21 | A | Raman and infrared | 27.2 | O 44%, Se 24%, Sr 20% |
| 68 | 175.5 | 5.26 | A | Raman and infrared | 28.5 | O 38%, Se 27%, Sr 22% |
| 69 | 177.5 | 5.32 | A | Raman and infrared | 27.9 | O 43%, Se 29%, Sr 16% |
| 70 | 180.0 | 5.40 | A | Raman and infrared | 30.0 | O 44%, Se 27% |
| 71 | 182.5 | 5.47 | A | Raman and infrared | 28.6 | O 56%, Se 21%; turns SeO₃ groups |
| 72 | 184.3 | 5.53 | A | Raman and infrared | 31.0 | O 48%, Se 30% |
| 73 | 186.5 | 5.59 | A | Raman and infrared | 27.2 | O 42%, Se 31%, Sr 16% |
| 74 | 187.2 | 5.61 | A | Raman and infrared | 22.7 | O 33%, Sr 30%, Se 28% |
| 75 | 188.2 | 5.64 | A | Raman and infrared | 17.4 | O 48%, Se 25%, Sr 22% |
| 76 | 190.4 | 5.71 | A | Raman and infrared | 15.9 | O 58%, Se 24%; turns SeO₃ groups |
| 77 | 193.0 | 5.79 | A | Raman and infrared | 19.2 | O 74%, Se 19%; turns SeO₃ groups |
| 78 | 193.9 | 5.81 | A | Raman and infrared | 31.0 | O 72%, Se 17%; turns SeO₃ groups |
| 79 | 198.0 | 5.93 | A | Raman and infrared | 25.9 | O 73%, Se 18%; turns SeO₃ groups |
| 80 | 198.3 | 5.95 | A | Raman and infrared | 19.5 | O 57%, Se 20%; turns SeO₃ groups |
| 81 | 200.6 | 6.02 | A | Raman and infrared | 25.8 | O 65%, Se 17%; turns SeO₃ groups |
| 82 | 202.5 | 6.07 | A | Raman and infrared | 23.4 | O 63%, Se 21%; turns SeO₃ groups |
| 83 | 206.1 | 6.18 | A | Raman and infrared | 25.3 | O 67%; turns SeO₃ groups |
| 84 | 207.3 | 6.22 | A | Raman and infrared | 24.5 | O 66%, Se 20%; turns SeO₃ groups |
| 85 | 210.6 | 6.31 | A | Raman and infrared | 27.8 | O 62%, Se 20%; turns SeO₃ groups |
| 86 | 211.7 | 6.35 | A | Raman and infrared | 34.0 | O 63%, Se 20%; turns SeO₃ groups |
| 87 | 212.7 | 6.38 | A | Raman and infrared | 30.9 | O 65%, Se 19%; turns SeO₃ groups |
| 88 | 216.0 | 6.48 | A | Raman and infrared | 35.0 | O 69%, Se 21%; turns SeO₃ groups |
| 89 | 220.0 | 6.59 | A | Raman and infrared | 33.0 | O 69%, Se 16%; turns SeO₃ groups |
| 90 | 223.5 | 6.70 | A | Raman and infrared | 22.7 | O 58%, Se 23%; turns SeO₃ groups |
| 91 | 226.8 | 6.80 | A | Raman and infrared | 19.6 | O 74%; turns SeO₃ groups |
| 92 | 228.3 | 6.84 | A | Raman and infrared | 24.7 | O 67%; turns SeO₃ groups |
| 93 | 230.8 | 6.92 | A | Raman and infrared | 18.6 | O 86%; turns SeO₃ groups |
| 94 | 233.9 | 7.01 | A | Raman and infrared | 16.7 | O 85%; turns SeO₃ groups |
| 95 | 241.2 | 7.23 | A | Raman and infrared | 18.5 | O 85%; turns SeO₃ groups |
| 96 | 246.3 | 7.38 | A | Raman and infrared | 18.4 | O 88%; turns SeO₃ groups |
| 97 | 249.9 | 7.49 | A | Raman and infrared | 21.3 | O 91%; turns SeO₃ groups |
| 98 | 253.3 | 7.59 | A | Raman and infrared | 13.8 | O 90%; turns SeO₃ groups |
| 99 | 261.0 | 7.82 | A | Raman and infrared | 13.7 | O 93%; turns SeO₃ groups |
| 100 | 263.1 | 7.89 | A | Raman and infrared | 16.5 | O 88%; turns SeO₃ groups |
| 101 | 264.2 | 7.92 | A | Raman and infrared | 23.1 | O 88%; turns SeO₃ groups |
| 102 | 269.1 | 8.07 | A | Raman and infrared | 19.5 | O 91%; turns SeO₃ groups |
| 103 | 277.3 | 8.31 | A | Raman and infrared | 18.3 | O 91%; turns SeO₃ groups |
| 104 | 280.8 | 8.42 | A | Raman and infrared | 17.5 | O 90%; turns SeO₃ groups |
| 105 | 282.3 | 8.46 | A | Raman and infrared | 17.1 | O 89%; turns SeO₃ groups |
| 106 | 339.9 | 10.19 | A | Raman and infrared | 6.0 | O 91%; bends SeO₃ groups |
| 107 | 340.8 | 10.22 | A | Raman and infrared | 6.5 | O 90%; bends SeO₃ groups |
| 108 | 348.5 | 10.45 | A | Raman and infrared | 11.9 | O 89%; bends SeO₃ groups |
| 109 | 352.2 | 10.56 | A | Raman and infrared | 22.2 | O 92%; bends SeO₃ groups |
| 110 | 353.1 | 10.59 | A | Raman and infrared | 22.5 | O 90%; bends SeO₃ groups |
| 111 | 355.3 | 10.65 | A | Raman and infrared | 15.3 | O 92%; bends SeO₃ groups |
| 112 | 358.2 | 10.74 | A | Raman and infrared | 12.5 | O 92%; bends SeO₃ groups |
| 113 | 361.2 | 10.83 | A | Raman and infrared | 10.8 | O 92%; bends SeO₃ groups |
| 114 | 361.7 | 10.84 | A | Raman and infrared | 14.5 | O 92%; bends SeO₃ groups |
| 115 | 362.2 | 10.86 | A | Raman and infrared | 15.5 | O 91%; bends SeO₃ groups |
| 116 | 367.5 | 11.02 | A | Raman and infrared | 11.1 | O 92%; bends SeO₃ groups |
| 117 | 367.8 | 11.03 | A | Raman and infrared | 10.9 | O 93%; bends SeO₃ groups |
| 118 | 395.2 | 11.85 | A | Raman and infrared | 23.0 | O 90%; bends SeO₃ groups |
| 119 | 400.5 | 12.01 | A | Raman and infrared | 15.2 | O 89%; bends SeO₃ groups |
| 120 | 403.4 | 12.09 | A | Raman and infrared | 20.4 | O 90%; bends SeO₃ groups |
| 121 | 406.2 | 12.18 | A | Raman and infrared | 23.1 | O 89%; bends SeO₃ groups |
| 122 | 410.0 | 12.29 | A | Raman and infrared | 26.6 | O 91%; bends SeO₃ groups |
| 123 | 411.2 | 12.33 | A | Raman and infrared | 16.6 | O 91%; bends SeO₃ groups |
| 124 | 414.3 | 12.42 | A | Raman and infrared | 17.4 | O 92%; bends SeO₃ groups |
| 125 | 416.2 | 12.48 | A | Raman and infrared | 12.3 | O 90%; bends SeO₃ groups |
| 126 | 420.4 | 12.60 | A | Raman and infrared | 16.3 | O 90%; bends SeO₃ groups |
| 127 | 423.7 | 12.70 | A | Raman and infrared | 17.9 | O 86%; bends SeO₃ groups |
| 128 | 424.9 | 12.74 | A | Raman and infrared | 11.6 | O 91%; bends SeO₃ groups |
| 129 | 425.9 | 12.77 | A | Raman and infrared | 10.2 | O 90%; bends SeO₃ groups |
| 130 | 429.9 | 12.89 | A | Raman and infrared | 22.5 | O 86%; bends SeO₃ groups |
| 131 | 434.1 | 13.01 | A | Raman and infrared | 24.2 | O 84%, Se 15%; bends SeO₃ groups |
| 132 | 439.4 | 13.17 | A | Raman and infrared | 24.4 | O 87%; bends SeO₃ groups |
| 133 | 440.7 | 13.21 | A | Raman and infrared | 20.6 | O 84%, Se 16%; bends SeO₃ groups |
| 134 | 443.9 | 13.31 | A | Raman and infrared | 11.7 | O 82%, Se 18%; bends SeO₃ groups |
| 135 | 449.0 | 13.46 | A | Raman and infrared | 13.1 | O 85%; bends SeO₃ groups |
| 136 | 458.6 | 13.75 | A | Raman and infrared | 26.4 | O 84%, Se 16%; bends SeO₃ groups |
| 137 | 460.2 | 13.80 | A | Raman and infrared | 21.3 | O 84%, Se 16%; bends SeO₃ groups |
| 138 | 464.3 | 13.92 | A | Raman and infrared | 19.5 | O 84%; bends SeO₃ groups |
| 139 | 468.7 | 14.05 | A | Raman and infrared | 16.7 | O 83%, Se 16%; bends SeO₃ groups |
| 140 | 469.4 | 14.07 | A | Raman and infrared | 19.5 | O 85%; bends SeO₃ groups |
| 141 | 472.3 | 14.16 | A | Raman and infrared | 25.0 | O 83%, Se 16%; bends SeO₃ groups |
| 142 | 658.0 | 19.73 | A | Raman and infrared | 3.6 | O 81%, Se 19%; stretches Se–O out of phase |
| 143 | 673.4 | 20.19 | A | Raman and infrared | 4.1 | O 81%, Se 19%; stretches Se–O out of phase |
| 144 | 677.5 | 20.31 | A | Raman and infrared | 6.0 | O 81%, Se 19%; stretches Se–O out of phase |
| 145 | 680.4 | 20.40 | A | Raman and infrared | 5.2 | O 81%, Se 19%; stretches Se–O out of phase |
| 146 | 682.2 | 20.45 | A | Raman and infrared | 7.1 | O 81%, Se 19%; stretches Se–O out of phase |
| 147 | 697.3 | 20.90 | A | Raman and infrared | 16.7 | O 82%, Se 18%; stretches Se–O out of phase |
| 148 | 700.5 | 21.00 | A | Raman and infrared | 14.5 | O 81%, Se 19%; stretches Se–O out of phase |
| 149 | 710.1 | 21.29 | A | Raman and infrared | 14.3 | O 82%, Se 18%; stretches Se–O out of phase |
| 150 | 713.9 | 21.40 | A | Raman and infrared | 13.6 | O 81%, Se 19%; stretches Se–O out of phase |
| 151 | 717.7 | 21.52 | A | Raman and infrared | 10.8 | O 82%, Se 18%; stretches Se–O out of phase |
| 152 | 722.2 | 21.65 | A | Raman and infrared | 18.7 | O 82%, Se 18%; stretches Se–O out of phase |
| 153 | 723.2 | 21.68 | A | Raman and infrared | 11.3 | O 81%, Se 19%; stretches Se–O out of phase |
| 154 | 725.3 | 21.74 | A | Raman and infrared | 13.9 | O 82%, Se 18%; stretches Se–O out of phase |
| 155 | 733.5 | 21.99 | A | Raman and infrared | 16.6 | O 82%, Se 18%; stretches Se–O out of phase |
| 156 | 738.8 | 22.15 | A | Raman and infrared | 20.1 | O 81%, Se 19%; stretches Se–O out of phase |
| 157 | 739.4 | 22.17 | A | Raman and infrared | 14.7 | O 82%, Se 18%; stretches Se–O out of phase |
| 158 | 741.3 | 22.22 | A | Raman and infrared | 21.4 | O 82%, Se 17%; stretches Se–O out of phase |
| 159 | 745.2 | 22.34 | A | Raman and infrared | 23.2 | O 82%, Se 18%; stretches Se–O out of phase |
| 160 | 760.0 | 22.78 | A | Raman and infrared | 22.7 | O 83%, Se 17%; stretches Se–O out of phase |
| 161 | 766.1 | 22.97 | A | Raman and infrared | 13.3 | O 83%, Se 17%; stretches Se–O out of phase |
| 162 | 767.1 | 23.00 | A | Raman and infrared | 12.7 | O 83%, Se 17%; stretches Se–O out of phase |
| 163 | 773.4 | 23.19 | A | Raman and infrared | 21.5 | O 84%, Se 16%; stretches Se–O |
| 164 | 786.3 | 23.57 | A | Raman and infrared | 27.1 | O 85%, Se 15%; stretches Se–O |
| 165 | 801.0 | 24.01 | A | Raman and infrared | 9.0 | O 88%; stretches Se–O |
| 166 | 801.3 | 24.02 | A | Raman and infrared | 13.0 | O 89%; stretches Se–O symmetrically |
| 167 | 802.6 | 24.06 | A | Raman and infrared | 23.1 | O 86%; stretches Se–O |
| 168 | 806.2 | 24.17 | A | Raman and infrared | 18.5 | O 88%; stretches Se–O |
| 169 | 813.5 | 24.39 | A | Raman and infrared | 14.5 | O 90%; stretches Se–O symmetrically |
| 170 | 817.1 | 24.50 | A | Raman and infrared | 14.6 | O 88%; stretches Se–O |
| 171 | 821.5 | 24.63 | A | Raman and infrared | 12.7 | O 89%; stretches Se–O |
| 172 | 823.3 | 24.68 | A | Raman and infrared | 15.6 | O 89%; stretches Se–O |
| 173 | 827.2 | 24.80 | A | Raman and infrared | 18.3 | O 89%; stretches Se–O |
| 174 | 830.1 | 24.88 | A | Raman and infrared | 16.7 | O 88%; stretches Se–O |
| 175 | 832.7 | 24.96 | A | Raman and infrared | 17.9 | O 87%; stretches Se–O |
| 176 | 836.0 | 25.06 | A | Raman and infrared | 16.6 | O 88%; stretches Se–O |
| 177 | 842.8 | 25.27 | A | Raman and infrared | 7.9 | O 88%; stretches Se–O |

The eigenvectors of the lowest and highest modes follow, weighted by mass and of unit length, with one partner of any degenerate set:

| Atom | 54 cm⁻¹ (A) | 60 cm⁻¹ (A) | 61 cm⁻¹ (A) | 836 cm⁻¹ (A) | 843 cm⁻¹ (A) |
| --- | --- | --- | --- | --- | --- |
| O1 | -0.102 0.052 0.016 | 0.058 0.054 0.067 | -0.023 0.002 0.037 | 0.049 0.021 -0.047 | -0.061 -0.054 0.061 |
| O2 | 0.010 0.012 -0.006 | -0.011 0.023 0.008 | 0.061 -0.070 -0.047 | -0.010 -0.031 0.189 | -0.017 -0.029 0.281 |
| O3 | 0.014 0.038 -0.006 | 0.017 0.018 -0.004 | 0.016 -0.010 -0.013 | -0.006 0.002 0.006 | -0.147 0.066 -0.014 |
| O4 | 0.003 -0.018 -0.010 | 0.083 -0.016 -0.061 | 0.003 0.044 -0.005 | 0.010 0.040 -0.191 | -0.020 -0.036 0.308 |
| O5 | -0.073 -0.023 -0.075 | 0.031 -0.098 0.038 | -0.001 0.017 0.058 | -0.060 -0.074 -0.022 | -0.023 -0.032 -0.004 |
| O6 | 0.087 -0.053 -0.037 | -0.020 -0.005 0.028 | 0.016 0.113 0.045 | -0.092 -0.062 0.092 | -0.059 -0.054 0.060 |
| O7 | 0.069 0.019 0.047 | 0.001 0.056 0.009 | 0.013 -0.082 0.009 | 0.056 0.071 0.020 | -0.025 -0.033 -0.005 |
| O8 | -0.019 0.077 -0.089 | -0.014 0.083 -0.062 | 0.115 -0.131 0.132 | 0.004 -0.131 -0.086 | 0.010 -0.029 -0.029 |
| O9 | 0.032 -0.046 -0.037 | -0.037 0.008 -0.005 | 0.048 0.082 0.033 | 0.114 -0.064 0.163 | 0.018 -0.003 0.025 |
| O10 | -0.002 -0.045 -0.016 | 0.028 0.010 -0.029 | 0.003 0.075 0.002 | -0.034 0.013 -0.013 | -0.147 0.065 -0.012 |
| O11 | 0.056 -0.087 0.086 | 0.104 -0.128 0.121 | 0.032 0.025 -0.021 | -0.015 0.199 0.133 | 0.012 -0.047 -0.042 |
| O12 | -0.022 0.054 0.029 | 0.050 0.039 0.037 | -0.040 0.019 0.021 | -0.168 0.089 -0.239 | 0.036 -0.012 0.050 |
| O13 | 0.074 -0.034 0.030 | -0.038 -0.077 -0.058 | 0.002 -0.075 -0.071 | -0.047 -0.023 0.048 | 0.027 0.034 -0.044 |
| O14 | 0.058 -0.019 -0.026 | 0.097 -0.064 -0.011 | -0.001 -0.055 0.050 | -0.026 -0.026 0.174 | 0.020 0.033 -0.152 |
| O15 | 0.057 -0.016 -0.027 | -0.023 -0.078 0.035 | 0.006 -0.098 0.027 | -0.077 0.038 -0.014 | 0.014 -0.011 -0.008 |
| O16 | -0.050 0.005 -0.044 | -0.017 0.067 0.005 | -0.124 0.015 0.028 | -0.011 -0.030 0.142 | 0.008 -0.006 -0.019 |
| O17 | 0.030 0.006 -0.004 | 0.006 0.024 0.013 | -0.007 0.012 -0.015 | 0.093 0.132 0.003 | 0.275 0.404 -0.002 |
| O18 | -0.013 0.068 0.058 | 0.010 0.062 0.050 | -0.040 -0.045 -0.074 | 0.058 0.044 -0.036 | 0.042 0.026 -0.028 |
| O19 | -0.025 -0.005 -0.006 | 0.015 -0.018 0.002 | -0.013 -0.013 -0.080 | -0.095 -0.155 -0.021 | -0.072 -0.108 -0.021 |
| O20 | 0.004 0.004 -0.048 | 0.033 -0.010 0.013 | -0.054 0.009 -0.015 | 0.017 -0.003 -0.016 | -0.003 0.055 0.022 |
| O21 | 0.021 0.020 -0.065 | 0.076 0.021 -0.037 | 0.006 -0.007 -0.049 | 0.028 0.002 0.023 | -0.067 0.015 -0.088 |
| O22 | 0.088 0.072 -0.091 | 0.001 0.056 -0.008 | -0.008 -0.015 -0.043 | -0.006 0.005 0.004 | 0.049 -0.022 0.004 |
| O23 | 0.027 0.000 -0.007 | -0.006 0.058 -0.036 | -0.048 0.007 0.016 | 0.019 -0.123 -0.065 | -0.003 -0.070 -0.014 |
| O24 | 0.046 -0.002 -0.021 | -0.087 -0.002 0.052 | -0.020 -0.036 0.029 | 0.166 -0.028 0.193 | 0.047 -0.024 0.067 |
| O25 | 0.017 -0.067 -0.069 | -0.017 -0.064 -0.056 | 0.005 0.033 0.043 | -0.128 -0.098 0.088 | 0.061 0.041 -0.041 |
| O26 | 0.088 -0.014 0.044 | -0.142 0.005 0.047 | -0.014 0.032 0.045 | 0.018 0.035 -0.155 | 0.006 -0.009 -0.003 |
| O27 | -0.103 -0.088 0.114 | 0.029 -0.030 -0.062 | 0.008 0.015 0.016 | 0.010 -0.004 -0.007 | 0.047 -0.022 0.005 |
| O28 | -0.030 0.016 0.021 | -0.039 0.028 0.036 | 0.096 -0.048 -0.043 | 0.020 0.016 -0.122 | 0.018 0.031 -0.136 |
| O29 | 0.038 0.004 -0.004 | -0.021 -0.038 -0.048 | 0.006 -0.079 0.041 | 0.082 0.128 0.024 | -0.074 -0.112 -0.022 |
| O30 | -0.069 0.039 -0.046 | 0.041 -0.041 -0.061 | -0.044 -0.002 -0.048 | 0.085 0.046 -0.087 | 0.017 0.027 -0.032 |
| O31 | -0.017 -0.017 -0.011 | 0.007 0.047 -0.062 | 0.008 0.054 -0.010 | -0.016 -0.016 -0.010 | 0.259 0.383 0.003 |
| O32 | -0.015 -0.006 0.006 | -0.078 0.021 0.042 | -0.008 0.098 -0.052 | -0.016 0.136 0.071 | -0.001 -0.069 -0.014 |
| O33 | -0.024 0.009 0.003 | 0.000 -0.018 0.020 | -0.062 0.053 0.012 | -0.270 0.035 -0.308 | 0.066 -0.026 0.089 |
| O34 | -0.053 0.022 0.036 | 0.013 -0.025 -0.013 | -0.034 -0.016 0.024 | 0.088 -0.048 0.020 | 0.010 -0.008 -0.009 |
| O35 | 0.018 -0.008 0.045 | -0.094 -0.024 0.018 | 0.020 -0.052 0.028 | -0.011 -0.006 0.013 | -0.002 0.047 0.018 |
| O36 | 0.012 -0.020 0.051 | -0.013 -0.030 -0.033 | 0.071 -0.007 -0.037 | 0.023 -0.007 0.038 | -0.064 0.014 -0.085 |
| Se1 | -0.052 -0.031 0.068 | -0.040 0.098 0.001 | -0.046 -0.002 0.080 | -0.091 0.054 -0.035 | 0.002 0.054 -0.045 |
| Se2 | 0.011 -0.069 -0.026 | 0.102 0.053 -0.128 | -0.007 0.131 -0.017 | 0.013 -0.013 0.085 | -0.035 -0.169 -0.111 |
| Se3 | 0.009 0.052 -0.009 | 0.029 0.038 0.015 | 0.053 -0.025 -0.082 | -0.029 -0.044 -0.076 | -0.044 -0.181 -0.097 |
| Se4 | 0.062 0.022 -0.084 | -0.040 0.047 0.101 | -0.051 0.190 -0.041 | 0.151 -0.052 0.060 | -0.007 0.055 -0.053 |
| Se5 | 0.097 -0.010 0.057 | -0.076 -0.031 -0.022 | 0.082 -0.086 -0.028 | 0.008 0.015 -0.037 | 0.014 -0.038 0.045 |
| Se6 | 0.128 0.079 -0.054 | -0.002 0.130 0.005 | -0.089 -0.093 0.049 | -0.010 -0.019 -0.065 | -0.013 0.023 0.006 |
| Se7 | 0.132 -0.016 -0.052 | 0.013 -0.128 -0.050 | 0.011 -0.181 0.109 | 0.011 -0.054 -0.072 | 0.013 0.037 0.067 |
| Se8 | -0.004 0.032 0.014 | -0.044 0.102 -0.012 | 0.050 -0.101 0.005 | -0.072 0.058 -0.019 | -0.024 0.006 0.011 |
| Se9 | 0.030 -0.043 -0.043 | 0.072 -0.131 0.035 | -0.026 0.027 -0.003 | 0.126 -0.074 0.010 | -0.039 0.010 0.011 |
| Se10 | -0.115 0.018 0.034 | 0.005 -0.027 0.070 | -0.021 -0.039 -0.123 | -0.006 0.072 0.049 | 0.015 0.035 0.061 |
| Se11 | -0.140 -0.094 0.040 | -0.034 -0.142 0.101 | 0.002 0.034 0.103 | 0.008 0.019 0.070 | -0.012 0.024 0.000 |
| Se12 | -0.046 0.003 -0.075 | 0.123 0.001 -0.052 | -0.050 0.028 -0.053 | -0.044 -0.017 0.028 | 0.019 -0.038 0.040 |
| Sr1 | 0.081 -0.005 -0.050 | 0.038 0.101 0.074 | -0.102 0.061 0.049 | -0.003 0.002 0.010 | -0.004 -0.004 -0.005 |
| Sr2 | 0.057 0.040 -0.136 | -0.013 0.048 0.036 | -0.096 -0.024 -0.086 | 0.008 -0.001 -0.001 | -0.001 0.003 0.006 |
| Sr3 | 0.269 -0.060 -0.127 | 0.001 -0.002 -0.011 | 0.022 -0.084 0.008 | 0.002 -0.006 -0.004 | -0.012 -0.003 -0.003 |
| Sr4 | 0.009 -0.040 -0.058 | 0.086 -0.071 -0.048 | -0.120 0.051 0.010 | 0.000 0.005 0.011 | 0.002 0.007 -0.004 |
| Cd1 | 0.217 -0.070 0.044 | 0.027 0.029 -0.025 | 0.016 0.178 -0.155 | -0.001 0.005 -0.007 | 0.012 -0.004 -0.002 |
| Cd2 | -0.212 0.072 -0.168 | 0.141 0.036 -0.098 | -0.002 0.045 0.033 | 0.002 -0.006 0.008 | 0.012 -0.003 -0.003 |
| Cd3 | 0.053 0.074 -0.023 | 0.087 0.151 -0.007 | 0.128 -0.201 -0.134 | 0.001 -0.003 -0.006 | -0.001 -0.004 0.001 |
| Cd4 | 0.029 -0.086 -0.035 | 0.119 -0.253 -0.040 | 0.167 -0.040 0.063 | 0.000 -0.002 0.001 | 0.000 -0.003 0.001 |
| Eu1 | -0.068 -0.015 0.040 | -0.269 0.250 0.085 | 0.044 0.317 0.101 | 0.000 -0.002 -0.005 | -0.002 -0.003 -0.003 |
| Eu2 | 0.041 0.052 0.068 | -0.326 -0.036 0.208 | 0.117 -0.357 -0.027 | 0.001 -0.001 -0.008 | 0.001 0.006 -0.002 |
| Eu3 | -0.450 0.114 0.249 | 0.162 -0.072 -0.099 | -0.088 0.203 -0.039 | -0.002 0.004 0.006 | -0.010 -0.003 -0.003 |
| Eu4 | -0.070 -0.036 0.226 | -0.065 -0.148 -0.131 | -0.047 -0.021 0.121 | -0.006 0.002 -0.002 | 0.000 0.002 0.005 |

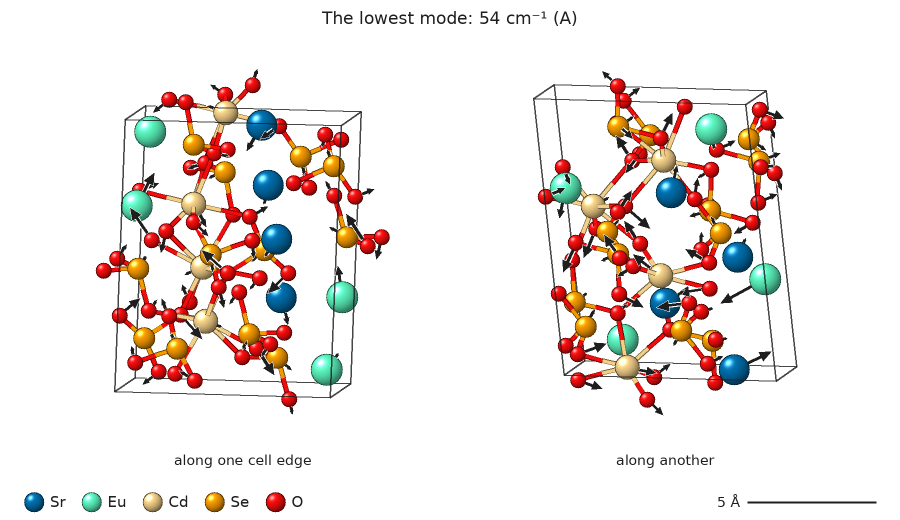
The lowest mode of ordering F1-1 (P1), at 54 cm⁻¹ (A). Its kinetic energy and motion: Eu 35%, O 23%, Cd 15%. The arrows give the atoms' displacements, much enlarged and seen along two edges of the cell. Those under 15% of the largest are left out.

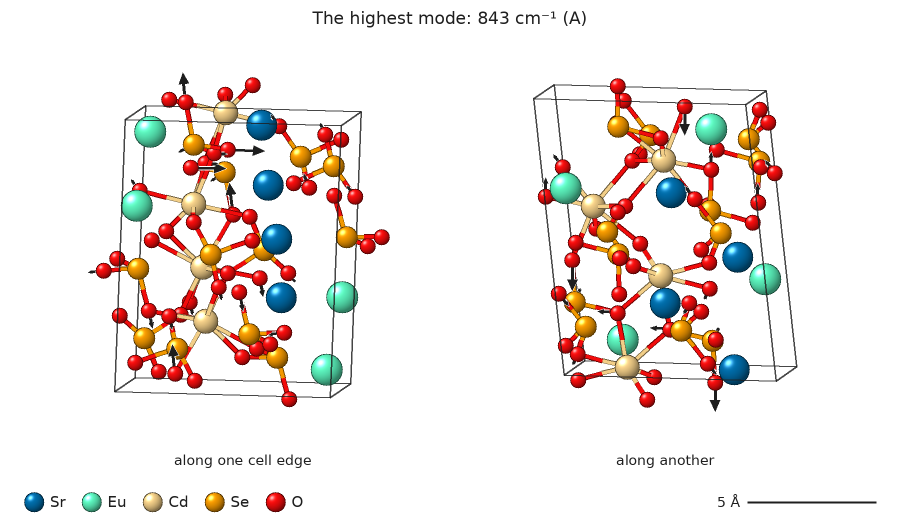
The highest mode of ordering F1-1 (P1), at 843 cm⁻¹ (A). Its kinetic energy and motion: O 88%; stretches Se–O. The arrows give the atoms' displacements, much enlarged and seen along two edges of the cell. Those under 15% of the largest are left out.

#### Convergence and error bars

To test the settings, a mode was frozen in, by 0.03 Å for the atom that moves most, in both senses. The table has its normal coordinate Q in Å √amu, and the returned forces projected on it, in eV/(Å √amu). The frequency is 521.47 times the root of (F₋ − F₊)/2Q.

| Mode | k-mesh | Cutoff (eV) | Q | F₊ | F₋ | cm⁻¹ |
| --- | --- | --- | --- | --- | --- | --- |
| 107 cm⁻¹ (A) | 3×3×2 | 500 | 0.67098 | -0.028078 | 0.028085 | 106.68 |
| 107 cm⁻¹ (A) | 4×4×3 | 500 | 0.67098 | -0.028077 | 0.028086 | 106.68 |
| 107 cm⁻¹ (A) | 3×3×2 | 650 | 0.67098 | -0.028105 | 0.028057 | 106.68 |
| 843 cm⁻¹ (A) | 3×3×2 | 500 | 0.24543 | -0.640965 | 0.643941 | 843.71 |
| 843 cm⁻¹ (A) | 4×4×3 | 500 | 0.24543 | -0.640964 | 0.643941 | 843.71 |
| 843 cm⁻¹ (A) | 3×3×2 | 650 | 0.24543 | -0.641181 | 0.643978 | 843.79 |

So the mode at 107 cm⁻¹ (A) moves by 0.00 for the finer mesh, 0.00 for the higher cutoff, 0.05 for freezing the mode in place of single atoms and 0.15 for the noise in the force constants, which add in quadrature to ±0.2 cm⁻¹.

So the mode at 843 cm⁻¹ (A) moves by 0.00 for the finer mesh, 0.08 for the higher cutoff, 0.93 for freezing the mode in place of single atoms and 0.11 for the noise in the force constants, which add in quadrature to ±1.0 cm⁻¹.

The error bars are numerical, and rounded up. They leave out the functional's own error, which is usually the larger, and all effects of temperature.

#### Against the learned potential

The search for structures calculated the same modes in its learned interatomic potential, which is neither PET-MAD nor PET-OMat, and returned the frequencies in the last column.

| Place | DFT (cm⁻¹) | Potential (cm⁻¹) |
| --- | --- | --- |
| 1 | 54 | 56 |
| 2 | 60 | 62 |
| 3 | 61 | 63 |
| 4 | 61 | 64 |
| 5 | 64 | 66 |
| 6 | 65 | 67 |
| 7 | 69 | 70 |
| 8 | 70 | 72 |
| 9 | 72 | 73 |
| 10 | 73 | 74 |
| 11 | 77 | 78 |
| 12 | 79 | 80 |
| 13 | 81 | 81 |
| 14 | 81 | 82 |
| 15 | 83 | 84 |
| 16 | 85 | 86 |
| 17 | 86 | 87 |
| 18 | 88 | 90 |
| 19 | 91 | 92 |
| 20 | 91 | 92 |
| 21 | 92 | 94 |
| 22 | 93 | 95 |
| 23 | 97 | 98 |
| 24 | 98 | 100 |
| 25 | 100 | 102 |
| 26 | 102 | 103 |
| 27 | 103 | 104 |
| 28 | 104 | 105 |
| 29 | 107 | 108 |
| 30 | 107 | 108 |
| 31 | 108 | 109 |
| 32 | 109 | 111 |
| 33 | 110 | 112 |
| 34 | 111 | 113 |
| 35 | 112 | 114 |
| 36 | 113 | 115 |
| 37 | 117 | 118 |
| 38 | 118 | 119 |
| 39 | 120 | 121 |
| 40 | 122 | 123 |
| 41 | 123 | 124 |
| 42 | 126 | 127 |
| 43 | 129 | 130 |
| 44 | 131 | 132 |
| 45 | 132 | 134 |
| 46 | 134 | 135 |
| 47 | 136 | 137 |
| 48 | 137 | 138 |
| 49 | 138 | 140 |
| 50 | 141 | 143 |
| 51 | 143 | 145 |
| 52 | 146 | 146 |
| 53 | 149 | 150 |
| 54 | 150 | 151 |
| 55 | 151 | 153 |
| 56 | 153 | 154 |
| 57 | 156 | 157 |
| 58 | 159 | 159 |
| 59 | 160 | 161 |
| 60 | 161 | 162 |
| 61 | 163 | 164 |
| 62 | 165 | 165 |
| 63 | 165 | 166 |
| 64 | 167 | 169 |
| 65 | 168 | 170 |
| 66 | 171 | 172 |
| 67 | 174 | 175 |
| 68 | 175 | 176 |
| 69 | 177 | 179 |
| 70 | 180 | 181 |
| 71 | 182 | 185 |
| 72 | 184 | 186 |
| 73 | 186 | 188 |
| 74 | 187 | 189 |
| 75 | 188 | 190 |
| 76 | 190 | 191 |
| 77 | 193 | 193 |
| 78 | 194 | 196 |
| 79 | 198 | 199 |
| 80 | 198 | 200 |
| 81 | 201 | 202 |
| 82 | 202 | 205 |
| 83 | 206 | 207 |
| 84 | 207 | 208 |
| 85 | 211 | 213 |
| 86 | 212 | 214 |
| 87 | 213 | 215 |
| 88 | 216 | 220 |
| 89 | 220 | 221 |
| 90 | 223 | 225 |
| 91 | 227 | 228 |
| 92 | 228 | 230 |
| 93 | 231 | 234 |
| 94 | 234 | 238 |
| 95 | 241 | 244 |
| 96 | 246 | 251 |
| 97 | 250 | 254 |
| 98 | 253 | 258 |
| 99 | 261 | 265 |
| 100 | 263 | 267 |
| 101 | 264 | 268 |
| 102 | 269 | 275 |
| 103 | 277 | 284 |
| 104 | 281 | 288 |
| 105 | 282 | 289 |
| 106 | 340 | 350 |
| 107 | 341 | 351 |
| 108 | 348 | 358 |
| 109 | 352 | 361 |
| 110 | 353 | 362 |
| 111 | 355 | 364 |
| 112 | 358 | 367 |
| 113 | 361 | 370 |
| 114 | 362 | 370 |
| 115 | 362 | 371 |
| 116 | 368 | 376 |
| 117 | 368 | 377 |
| 118 | 395 | 406 |
| 119 | 400 | 413 |
| 120 | 403 | 414 |
| 121 | 406 | 417 |
| 122 | 410 | 421 |
| 123 | 411 | 423 |
| 124 | 414 | 425 |
| 125 | 416 | 427 |
| 126 | 420 | 432 |
| 127 | 424 | 436 |
| 128 | 425 | 437 |
| 129 | 426 | 439 |
| 130 | 430 | 443 |
| 131 | 434 | 447 |
| 132 | 439 | 452 |
| 133 | 441 | 454 |
| 134 | 444 | 458 |
| 135 | 449 | 462 |
| 136 | 459 | 473 |
| 137 | 460 | 475 |
| 138 | 464 | 479 |
| 139 | 469 | 483 |
| 140 | 469 | 484 |
| 141 | 472 | 486 |
| 142 | 658 | 687 |
| 143 | 673 | 703 |
| 144 | 677 | 707 |
| 145 | 680 | 710 |
| 146 | 682 | 713 |
| 147 | 697 | 725 |
| 148 | 701 | 730 |
| 149 | 710 | 738 |
| 150 | 714 | 743 |
| 151 | 718 | 746 |
| 152 | 722 | 750 |
| 153 | 723 | 752 |
| 154 | 725 | 754 |
| 155 | 733 | 762 |
| 156 | 739 | 765 |
| 157 | 739 | 766 |
| 158 | 741 | 769 |
| 159 | 745 | 772 |
| 160 | 760 | 786 |
| 161 | 766 | 792 |
| 162 | 767 | 794 |
| 163 | 773 | 800 |
| 164 | 786 | 811 |
| 165 | 801 | 822 |
| 166 | 801 | 824 |
| 167 | 803 | 825 |
| 168 | 806 | 830 |
| 169 | 814 | 834 |
| 170 | 817 | 839 |
| 171 | 822 | 842 |
| 172 | 823 | 843 |
| 173 | 827 | 848 |
| 174 | 830 | 849 |
| 175 | 833 | 854 |
| 176 | 836 | 857 |
| 177 | 843 | 863 |

Paired in order of frequency, the learned potential's 177 optical modes differ from DFT's by 13 cm⁻¹ in root mean square, and by 31 at most. Above 100 cm⁻¹ the potential is 2.1% higher at the median. Its lowest is 56 cm⁻¹ and its highest 863. Each method is on its own relaxed cell.

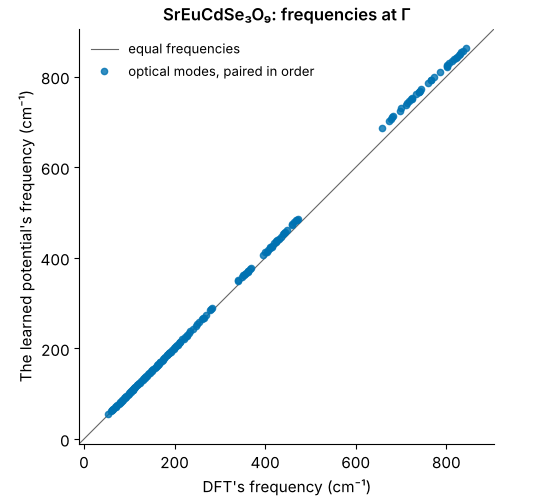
The optical frequencies at Γ of ordering F1-1 (P1), in the learned potential against DFT, paired in order of frequency and not by symmetry. An imaginary frequency is drawn as negative.

### Ordering F1-107 (P1)

#### The relaxed cell

A calculation with spin can converge on a state that isn't the lowest. With a U, here 8.93 eV on Eu, several fillings of a partly filled shell can each be self-consistent too. So a single point in r²SCAN+rVV10+U came before the relaxation, on a coarse k-mesh and with scf.lower_state_search set to standard. At that setting our DFT code can try other magnetic orders of the same cell and keep a lower one. It doesn't always try any, and no setting proves that a state is the lowest.

That run ended at an energy of -168579.9498 eV, with a net moment of 28.00 μB in its cell. The magnetic atoms kept the relative signs that they started with. The relaxed cell has a net moment of 28.00 μB, with parallel moments on 4 Eu. The table has each atom that was given a starting moment or ended either run with at least 0.3 μB. These moments needn't add up to the cell's.

| Atom | Start (μB) | After the single point (μB) | Relaxed (μB) |
|---|---:|---:|---:|
| Eu1 | 6.43 | 6.76 | 6.78 |
| Eu2 | 6.43 | 6.77 | 6.79 |
| Eu3 | 6.43 | 6.77 | 6.79 |
| Eu4 | 6.43 | 6.78 | 6.80 |

Frequencies are curvatures of the energy at its minimum, and a low one moves a lot with a small error in the structure. So the cell and the atoms were relaxed again with the settings that give the forces: r²SCAN+rVV10 with a Hubbard U of 8.93 eV on Eu in our DFT code, with projector-augmented waves up to 500 eV and a mesh of 3×3×2 k-points through Γ. All the runs here are without spin–orbit coupling. Our DFT code's steps follow, between which the energy can also shift slightly as the basis follows the cell. The aim was forces under 0.004 eV/Å and stresses under 0.01 GPa.

| Step | Energy above the lowest (meV/atom) | Largest force component (eV/Å) | Pressure (GPa) |
| --- | --- | --- | --- |
| 1 | 1.924 | 0.5389 | -0.050 |
| 2 | 0.225 | 0.1400 | -0.337 |
| 3 | 0.081 | 0.0427 | 0.030 |
| 4 | 0.059 | 0.0081 | -0.003 |
| 5 | 0.058 | 0.0053 | -0.001 |
| 6 | 0.058 | 0.0021 | 0.000 |
| 7 | 0.000 | 0.0021 | -0.001 |

The volume went from 14.788 to 14.911 Å³ per atom. The total energy at rest is -2809.6678 eV per atom, which compares only with runs of the same build and settings and the same U. The space group is P1 and the point group 1. The gap on this mesh is 3.89 eV. The primitive cell that it returned, averaged over that symmetry, has these vectors, as rows in Å. They fix the Cartesian axes x, y and z of every tensor below:

```
 9.4876  -0.0253   0.0063
 4.0636   8.7925   0.0176
 1.6210   0.6118  10.7137
```

| Atom | Fractional coordinates in the primitive cell | Moment (μB) |
| --- | --- | --- |
| O1 | 0.66279 0.04027 0.72077 | 0.00 |
| O2 | 0.62384 0.21722 0.04582 | -0.01 |
| O3 | 0.47139 0.36043 0.84990 | -0.01 |
| O4 | 0.03387 0.44782 0.61956 | -0.01 |
| O5 | 0.34223 0.11807 0.55416 | -0.01 |
| O6 | 0.02165 0.62285 0.91877 | 0.00 |
| O7 | 0.32349 0.55511 0.10038 | -0.01 |
| O8 | 0.33430 0.24742 0.22487 | -0.02 |
| O9 | 0.32356 0.10000 0.04583 | 0.00 |
| O10 | 0.19649 0.29564 0.80922 | 0.00 |
| O11 | 0.32047 0.42749 0.43488 | -0.02 |
| O12 | 0.34065 0.56828 0.61428 | -0.01 |
| O13 | 0.97323 0.37758 0.07893 | 0.00 |
| O14 | 0.95603 0.59142 0.37877 | -0.01 |
| O15 | 0.79645 0.73058 0.18209 | -0.01 |
| O16 | 0.39211 0.76484 0.95389 | -0.01 |
| O17 | 0.68112 0.43844 0.90720 | -0.01 |
| O18 | 0.34337 0.96740 0.27844 | -0.01 |
| O19 | 0.67083 0.87264 0.46223 | -0.01 |
| O20 | 0.68766 0.57544 0.56543 | -0.02 |
| O21 | 0.66483 0.43621 0.38463 | -0.02 |
| O22 | 0.53673 0.63162 0.15432 | -0.02 |
| O23 | 0.67852 0.75392 0.76690 | -0.01 |
| O24 | 0.68066 0.90178 0.95305 | 0.00 |
| O25 | 0.30038 0.71189 0.38806 | -0.01 |
| O26 | 0.30239 0.89869 0.70903 | -0.01 |
| O27 | 0.12742 0.03102 0.52090 | -0.01 |
| O28 | 0.69978 0.08233 0.28421 | -0.01 |
| O29 | 0.00904 0.81349 0.22090 | 0.00 |
| O30 | 0.70322 0.29190 0.60980 | 0.00 |
| O31 | 0.99254 0.20948 0.75109 | 0.00 |
| O32 | -0.00090 0.91031 0.89924 | 0.00 |
| O33 | 0.98817 0.79220 0.69879 | 0.00 |
| O34 | 0.88348 0.96901 0.47318 | 0.00 |
| O35 | 0.97484 0.10035 0.08349 | 0.00 |
| O36 | 0.00263 0.19960 0.28859 | -0.01 |
| Se1 | 0.58988 0.93414 0.82353 | 0.00 |
| Se2 | 0.00986 0.37346 0.76786 | 0.00 |
| Se3 | 0.65731 0.27738 0.89456 | 0.00 |
| Se4 | 0.08754 0.74198 0.82771 | 0.00 |
| Se5 | 0.89808 0.26069 0.16386 | 0.00 |
| Se6 | 0.35301 0.71463 0.10621 | 0.00 |
| Se7 | 0.98215 0.64960 0.22631 | 0.00 |
| Se8 | 0.42152 0.06663 0.17082 | 0.00 |
| Se9 | 0.23172 0.60461 0.49487 | 0.00 |
| Se10 | 0.69413 0.03875 0.44003 | 0.00 |
| Se11 | 0.31731 0.95482 0.55655 | 0.00 |
| Se12 | 0.77212 0.39906 0.50473 | 0.00 |
| Sr1 | 0.76103 0.61863 0.99012 | 0.00 |
| Sr2 | 0.23628 0.38597 0.00952 | 0.00 |
| Sr3 | 0.43243 0.28189 0.64797 | 0.00 |
| Sr4 | 0.18627 0.03519 0.90433 | 0.00 |
| Cd1 | 0.85519 0.70312 0.58280 | 0.00 |
| Cd2 | 0.81554 0.96949 0.08596 | 0.00 |
| Cd3 | 0.90673 0.05250 0.66337 | 0.00 |
| Cd4 | 0.10045 0.94391 0.33075 | 0.00 |
| Eu1 | 0.48900 0.62240 0.75758 | 6.78 |
| Eu2 | 0.57397 0.72323 0.35163 | 6.79 |
| Eu3 | 0.52056 0.37022 0.24243 | 6.79 |
| Eu4 | 0.13959 0.29646 0.41760 | 6.80 |

The spins are collinear and parallel, with 28.0 μB in the cell: parallel moments on 4 Eu; the magnetic calculations found this polymorph's lowest order in another arrangement of its atoms, so it isn't used here.

The U is the same as in the magnetic calculations, where it is calculated by linear response but marked as unsettled. A U belongs to its program's projectors, so this one is our DFT code's alone.

#### Displaced cells and force constants

Each atom that symmetry doesn't relate to an earlier one was moved by 0.015 Å, in as many directions as its site's symmetry needs, and in both senses unless symmetry turns one into the other. That takes 360 cells, where there would be 360 without symmetry. Our DFT code returned these energies in eV (at zero smearing) and forces along x, y and z in eV/Å, with the shifts in Å:

```
at rest; energy -168580.065426
O1 -0.00045 0.00023 0.00007
O2 0.00020 0.00006 -0.00134
O3 0.00010 0.00011 0.00037
O4 -0.00004 0.00080 0.00016
O5 0.00004 -0.00057 0.00018
O6 0.00043 -0.00036 0.00027
O7 0.00031 0.00028 -0.00020
O8 0.00010 -0.00021 0.00004
O9 -0.00008 -0.00059 -0.00166
O10 0.00006 -0.00022 0.00014
O11 -0.00073 0.00029 0.00001
O12 -0.00057 0.00058 0.00096
O13 0.00035 0.00070 -0.00010
O14 -0.00034 0.00038 0.00035
O15 -0.00025 0.00112 -0.00015
O16 0.00072 0.00004 -0.00208
O17 -0.00015 -0.00024 -0.00037
O18 0.00048 0.00030 -0.00005
O19 0.00019 -0.00015 -0.00022
O20 -0.00091 0.00016 0.00058
O21 -0.00091 0.00019 0.00019
O22 0.00082 -0.00074 -0.00035
O23 -0.00015 0.00092 0.00033
O24 -0.00045 -0.00011 0.00024
O25 -0.00059 -0.00027 -0.00006
O26 -0.00016 -0.00090 0.00108
O27 -0.00014 0.00048 0.00004
O28 -0.00055 0.00032 0.00106
O29 -0.00030 0.00056 0.00041
O30 -0.00060 0.00077 0.00025
O31 0.00020 0.00055 0.00039
O32 0.00098 -0.00144 -0.00091
O33 0.00065 0.00016 -0.00040
O34 -0.00014 -0.00027 0.00117
O35 0.00051 -0.00053 -0.00099
O36 -0.00008 -0.00130 -0.00059
Se1 0.00175 -0.00077 -0.00054
Se2 0.00028 -0.00101 -0.00171
Se3 0.00006 -0.00059 0.00072
Se4 -0.00203 0.00188 0.00002
Se5 -0.00129 0.00102 0.00089
Se6 -0.00112 0.00060 0.00185
Se7 0.00181 -0.00103 -0.00017
Se8 -0.00049 0.00075 0.00160
Se9 0.00186 -0.00091 -0.00084
Se10 0.00012 -0.00003 -0.00159
Se11 0.00000 0.00063 -0.00046
Se12 0.00165 -0.00109 0.00053
Sr1 0.00005 0.00047 0.00042
Sr2 0.00003 0.00008 0.00041
Sr3 -0.00042 -0.00097 -0.00063
Sr4 -0.00089 0.00014 -0.00008
Cd1 -0.00026 -0.00066 0.00061
Cd2 0.00074 -0.00002 0.00067
Cd3 0.00087 0.00015 0.00013
Cd4 -0.00054 0.00035 -0.00016
Eu1 -0.00050 -0.00005 0.00005
Eu2 -0.00036 0.00047 -0.00068
Eu3 -0.00003 0.00044 -0.00013
Eu4 0.00014 -0.00096 0.00027

O1 moved by 0.01500 -0.00004 0.00001; energy -168580.063808
O1 -0.21552 -0.08853 0.13310
O2 -0.00216 -0.00096 0.00289
O3 -0.00336 0.00144 0.00065
O4 0.00017 0.00124 -0.00015
O5 0.00284 -0.00059 0.00264
O6 -0.00198 -0.00173 0.00291
O7 0.00153 0.00261 -0.00099
O8 -0.00040 -0.00186 -0.00102
O9 -0.00075 -0.00263 -0.00684
O10 0.00278 -0.00171 0.00080
O11 -0.00048 -0.00061 0.00042
O12 -0.00009 -0.00111 0.00122
O13 0.00071 0.00134 -0.00060
O14 -0.00026 0.00049 -0.00078
O15 -0.00151 0.00227 -0.00179
O16 0.00550 0.00367 -0.00814
O17 0.00112 0.00767 0.00177
O18 0.00112 0.00087 -0.00138
O19 -0.00201 -0.00285 0.00159
O20 0.00032 0.00552 0.00219
O21 -0.00178 0.00176 -0.00238
O22 0.00015 0.00052 -0.00161
O23 -0.01503 0.02483 0.01218
O24 -0.03982 -0.00292 -0.00550
O25 0.00004 -0.00018 -0.00058
O26 0.00334 -0.00054 0.00455
O27 0.00362 -0.00054 0.00031
O28 -0.00155 0.00013 -0.00260
O29 -0.00062 -0.00030 -0.00034
O30 0.00327 0.01495 -0.00917
O31 0.00445 0.00440 0.00160
O32 0.00223 -0.00223 0.00502
O33 0.00749 -0.01784 0.00344
O34 -0.00262 -0.00171 -0.00851
O35 0.00137 -0.00078 -0.00134
O36 0.00032 -0.00109 -0.00138
Se1 0.21678 0.08152 -0.13609
Se2 -0.00302 -0.00368 -0.00224
Se3 0.00598 -0.00542 -0.00527
Se4 -0.00480 0.00444 -0.00858
Se5 -0.00196 0.00065 0.00192
Se6 -0.00195 -0.00186 0.00700
Se7 0.00332 -0.00126 0.00086
Se8 0.00163 0.00159 0.00625
Se9 0.00067 0.00020 -0.00022
Se10 0.00851 0.00134 0.00474
Se11 -0.00448 0.00068 -0.00412
Se12 -0.00212 -0.00733 0.00576
Sr1 0.00113 -0.00505 0.00324
Sr2 -0.00004 0.00162 -0.00040
Sr3 0.01414 -0.01130 0.00314
Sr4 -0.01004 0.00273 0.00051
Cd1 0.00524 0.00118 -0.00317
Cd2 0.00497 0.00264 0.00252
Cd3 0.02113 0.00023 -0.00012
Cd4 -0.00292 0.00101 0.00178
Eu1 -0.00468 -0.00536 -0.00153
Eu2 0.00008 -0.00051 0.00051
Eu3 0.00115 -0.00065 0.00062
Eu4 -0.00121 -0.00040 0.00071

O1 moved by -0.01500 0.00004 -0.00001; energy -168580.063818
O1 0.21539 0.09483 -0.13980
O2 0.00254 0.00109 -0.00557
O3 0.00352 -0.00128 0.00005
O4 -0.00025 0.00035 0.00046
O5 -0.00276 -0.00053 -0.00229
O6 0.00281 0.00100 -0.00235
O7 -0.00091 -0.00208 0.00058
O8 0.00061 0.00143 0.00110
O9 0.00061 0.00146 0.00353
O10 -0.00261 0.00126 -0.00052
O11 -0.00098 0.00117 -0.00039
O12 -0.00104 0.00226 0.00071
O13 -0.00002 0.00007 0.00040
O14 -0.00042 0.00028 0.00148
O15 0.00098 -0.00002 0.00148
O16 -0.00409 -0.00364 0.00401
O17 -0.00141 -0.00808 -0.00249
O18 -0.00016 -0.00027 0.00127
O19 0.00237 0.00253 -0.00199
O20 -0.00213 -0.00514 -0.00102
O21 -0.00005 -0.00138 0.00273
O22 0.00150 -0.00200 0.00090
O23 0.01494 -0.02293 -0.01170
O24 0.03946 0.00294 0.00597
O25 -0.00122 -0.00035 0.00046
O26 -0.00363 -0.00125 -0.00239
O27 -0.00391 0.00150 -0.00018
O28 0.00043 0.00052 0.00473
O29 0.00002 0.00141 0.00116
O30 -0.00449 -0.01319 0.00957
O31 -0.00399 -0.00324 -0.00081
O32 -0.00022 -0.00071 -0.00678
O33 -0.00614 0.01786 -0.00423
O34 0.00230 0.00113 0.01069
O35 -0.00036 -0.00027 -0.00063
O36 -0.00049 -0.00150 0.00020
Se1 -0.21790 -0.08965 0.14324
Se2 0.00355 0.00163 -0.00119
Se3 -0.00576 0.00421 0.00669
Se4 0.00073 -0.00064 0.00859
Se5 -0.00062 0.00138 -0.00014
Se6 -0.00030 0.00306 -0.00333
Se7 0.00031 -0.00080 -0.00120
Se8 -0.00263 -0.00008 -0.00304
Se9 0.00305 -0.00200 -0.00145
Se10 -0.00815 -0.00140 -0.00789
Se11 0.00446 0.00060 0.00319
Se12 0.00544 0.00512 -0.00468
Sr1 -0.00103 0.00594 -0.00239
Sr2 0.00008 -0.00144 0.00122
Sr3 -0.01506 0.00990 -0.00465
Sr4 0.00824 -0.00247 -0.00067
Cd1 -0.00571 -0.00256 0.00437
Cd2 -0.00344 -0.00268 -0.00120
Cd3 -0.01643 0.00022 -0.00050
Cd4 0.00182 -0.00031 -0.00209
Eu1 0.00366 0.00528 0.00162
Eu2 -0.00081 0.00144 -0.00186
Eu3 -0.00121 0.00154 -0.00088
Eu4 0.00147 -0.00152 -0.00017

O1 moved by 0.00629 0.01362 0.00003; energy -168580.063552
O1 -0.16953 -0.19535 0.17108
O2 -0.00224 -0.00193 0.00500
O3 0.00095 0.00726 0.00493
O4 -0.00037 0.00257 -0.00050
O5 -0.00112 -0.00351 0.00033
O6 -0.00109 0.00068 0.00093
O7 0.00109 0.00273 -0.00059
O8 -0.00008 -0.00234 -0.00104
O9 -0.00026 -0.00248 -0.00526
O10 -0.00094 -0.00030 0.00196
O11 -0.00181 0.00221 -0.00186
O12 -0.00023 0.00399 0.00071
O13 0.00062 0.00188 -0.00067
O14 -0.00038 0.00114 -0.00128
O15 -0.00223 0.00271 -0.00259
O16 0.00421 0.00207 -0.00653
O17 0.00353 0.01110 0.00243
O18 0.00135 0.00070 -0.00128
O19 -0.00059 -0.00395 0.00347
O20 0.00076 0.00749 0.00289
O21 -0.00177 0.00218 -0.00289
O22 0.00101 0.00061 -0.00174
O23 0.01527 0.03751 -0.00685
O24 -0.02100 0.00058 -0.02176
O25 -0.00002 0.00061 -0.00134
O26 0.00188 -0.00140 0.00459
O27 0.00125 -0.00058 0.00032
O28 -0.00082 -0.00137 -0.00271
O29 -0.00089 -0.00014 -0.00041
O30 0.00940 0.01704 -0.01263
O31 0.00356 0.00325 0.00131
O32 0.00022 -0.00349 0.00182
O33 -0.00446 -0.00390 0.00078
O34 -0.00182 -0.00325 -0.00303
O35 0.00124 -0.00117 -0.00133
O36 0.00011 -0.00144 -0.00150
Se1 0.16422 0.13094 -0.13367
Se2 -0.00075 -0.00487 -0.00147
Se3 0.00007 -0.00499 -0.00934
Se4 -0.00174 0.00286 -0.00148
Se5 -0.00235 0.00070 0.00204
Se6 -0.00221 -0.00186 0.00587
Se7 0.00398 -0.00175 0.00162
Se8 0.00017 0.00257 0.00541
Se9 0.00267 -0.00335 0.00042
Se10 0.00453 0.00694 0.00199
Se11 -0.00134 0.00302 -0.00397
Se12 -0.00231 -0.00887 0.00626
Sr1 -0.00001 -0.00822 0.00545
Sr2 0.00153 -0.00022 -0.00147
Sr3 -0.00051 0.00693 -0.00135
Sr4 -0.00585 0.00287 -0.00028
Cd1 0.00433 -0.00557 -0.00822
Cd2 0.00563 0.00454 0.00425
Cd3 0.00427 0.00543 0.00054
Cd4 -0.00157 0.00079 0.00132
Eu1 -0.00742 -0.00745 -0.00184
Eu2 -0.00088 -0.00092 0.00079
Eu3 0.00083 -0.00054 0.00092
Eu4 -0.00013 -0.00066 0.00146

O1 moved by -0.00629 -0.01362 -0.00003; energy -168580.063499
O1 0.17857 0.20292 -0.18373
O2 0.00259 0.00203 -0.00760
O3 -0.00078 -0.00694 -0.00414
O4 0.00029 -0.00097 0.00081
O5 0.00125 0.00237 0.00006
O6 0.00196 -0.00137 -0.00041
O7 -0.00047 -0.00218 0.00018
O8 0.00028 0.00192 0.00112
O9 0.00011 0.00129 0.00195
O10 0.00107 -0.00016 -0.00167
O11 0.00035 -0.00163 0.00188
O12 -0.00092 -0.00285 0.00120
O13 0.00008 -0.00048 0.00049
O14 -0.00029 -0.00037 0.00198
O15 0.00173 -0.00046 0.00230
O16 -0.00279 -0.00200 0.00238
O17 -0.00381 -0.01148 -0.00313
O18 -0.00040 -0.00010 0.00119
O19 0.00096 0.00366 -0.00390
O20 -0.00257 -0.00714 -0.00175
O21 -0.00007 -0.00180 0.00323
O22 0.00062 -0.00208 0.00103
O23 -0.01639 -0.03677 0.00819
O24 0.02036 -0.00063 0.02234
O25 -0.00116 -0.00114 0.00122
O26 -0.00219 -0.00037 -0.00243
O27 -0.00153 0.00154 -0.00022
O28 -0.00029 0.00201 0.00488
O29 0.00029 0.00127 0.00123
O30 -0.01049 -0.01517 0.01292
O31 -0.00313 -0.00214 -0.00053
O32 0.00172 0.00061 -0.00367
O33 0.00576 0.00429 -0.00158
O34 0.00151 0.00270 0.00540
O35 -0.00022 0.00011 -0.00064
O36 -0.00028 -0.00116 0.00033
Se1 -0.17045 -0.13960 0.14501
Se2 0.00129 0.00284 -0.00194
Se3 0.00014 0.00383 0.01073
Se4 -0.00231 0.00087 0.00157
Se5 -0.00023 0.00134 -0.00029
Se6 -0.00003 0.00305 -0.00218
Se7 -0.00037 -0.00031 -0.00196
Se8 -0.00115 -0.00106 -0.00222
Se9 0.00106 0.00152 -0.00210
Se10 -0.00428 -0.00699 -0.00524
Se11 0.00131 -0.00178 0.00304
Se12 0.00565 0.00673 -0.00522
Sr1 0.00005 0.00914 -0.00468
Sr2 -0.00146 0.00039 0.00228
Sr3 -0.00061 -0.00843 -0.00008
Sr4 0.00407 -0.00257 0.00014
Cd1 -0.00490 0.00419 0.00948
Cd2 -0.00415 -0.00456 -0.00291
Cd3 -0.00207 -0.00519 -0.00046
Cd4 0.00049 -0.00009 -0.00165
Eu1 0.00651 0.00733 0.00196
Eu2 0.00015 0.00185 -0.00214
Eu3 -0.00089 0.00144 -0.00119
Eu4 0.00039 -0.00124 -0.00092

O1 moved by 0.00224 0.00085 0.01481; energy -168580.064197
O1 0.10043 0.10993 -0.18802
O2 -0.00015 0.00101 0.00104
O3 -0.00171 0.00253 -0.00127
O4 0.00044 0.00030 -0.00106
O5 0.00442 0.00121 0.00112
O6 0.00229 -0.00073 -0.00069
O7 -0.00025 -0.00077 0.00081
O8 -0.00014 0.00144 0.00182
O9 -0.00003 0.00032 0.00086
O10 0.00083 -0.00028 -0.00155
O11 -0.00019 -0.00093 0.00111
O12 -0.00125 -0.00197 0.00061
O13 -0.00003 -0.00058 0.00127
O14 -0.00045 0.00040 0.00272
O15 0.00237 -0.00014 0.00306
O16 -0.00172 -0.00105 0.00049
O17 -0.00024 0.00193 0.00025
O18 -0.00088 -0.00035 0.00199
O19 0.00169 0.00444 0.00326
O20 -0.00163 -0.00310 -0.00103
O21 -0.00065 -0.00094 0.00186
O22 0.00045 -0.00148 0.00170
O23 0.00771 -0.01273 -0.01736
O24 -0.00784 -0.01907 0.03138
O25 -0.00094 -0.00042 0.00094
O26 -0.00164 -0.00037 -0.00359
O27 -0.00059 0.00098 -0.00044
O28 -0.00102 0.00237 0.01265
O29 0.00020 0.00191 0.00191
O30 -0.00606 -0.00766 0.00442
O31 -0.00003 -0.00006 -0.00103
O32 0.00349 -0.00318 -0.00244
O33 -0.00114 0.00342 -0.00572
O34 -0.00395 0.00254 0.00879
O35 0.00030 -0.00007 0.00033
O36 0.00018 -0.00206 0.00138
Se1 -0.10096 -0.07312 0.15398
Se2 -0.00049 -0.00005 -0.00014
Se3 0.00335 -0.00096 0.00160
Se4 -0.00265 0.00321 0.00480
Se5 -0.00084 0.00179 -0.00222
Se6 0.00008 0.00165 -0.00158
Se7 -0.00040 -0.00078 -0.00274
Se8 0.00035 -0.00045 -0.00344
Se9 0.00163 0.00010 -0.00132
Se10 0.00063 -0.00446 -0.01058
Se11 -0.00271 -0.00338 0.00329
Se12 0.00380 0.00261 -0.00216
Sr1 -0.00048 0.00732 -0.00209
Sr2 0.00091 -0.00030 0.00016
Sr3 0.00206 -0.00143 0.00622
Sr4 0.00174 -0.00135 0.00027
Cd1 -0.00064 -0.00658 0.00506
Cd2 -0.00511 -0.00245 -0.00724
Cd3 0.00565 -0.00061 0.00446
Cd4 0.00219 -0.00022 -0.00309
Eu1 0.00227 0.00121 0.00351
Eu2 -0.00165 -0.00011 -0.00357
Eu3 -0.00097 0.00210 -0.00369
Eu4 -0.00009 -0.00053 -0.00104

O1 moved by -0.00224 -0.00085 -0.01481; energy -168580.064212
O1 -0.09505 -0.10415 0.18387
O2 0.00055 -0.00088 -0.00378
O3 0.00189 -0.00234 0.00197
O4 -0.00053 0.00129 0.00140
O5 -0.00437 -0.00235 -0.00076
O6 -0.00143 0.00003 0.00120
O7 0.00087 0.00133 -0.00123
O8 0.00032 -0.00186 -0.00175
O9 -0.00015 -0.00150 -0.00424
O10 -0.00071 -0.00017 0.00183
O11 -0.00128 0.00151 -0.00107
O12 0.00013 0.00312 0.00133
O13 0.00074 0.00198 -0.00148
O14 -0.00021 0.00035 -0.00202
O15 -0.00286 0.00237 -0.00336
O16 0.00316 0.00113 -0.00470
O17 -0.00006 -0.00239 -0.00099
O18 0.00182 0.00096 -0.00210
O19 -0.00137 -0.00483 -0.00379
O20 -0.00018 0.00346 0.00221
O21 -0.00116 0.00132 -0.00148
O22 0.00117 0.00001 -0.00242
O23 -0.00787 0.01468 0.01791
O24 0.00647 0.01813 -0.03000
O25 -0.00025 -0.00012 -0.00105
O26 0.00131 -0.00142 0.00579
O27 0.00033 -0.00002 0.00054
O28 -0.00006 -0.00179 -0.01075
O29 -0.00080 -0.00080 -0.00110
O30 0.00490 0.00926 -0.00392
O31 0.00042 0.00114 0.00182
O32 -0.00152 0.00028 0.00060
O33 0.00237 -0.00301 0.00493
O34 0.00382 -0.00314 -0.00658
O35 0.00072 -0.00098 -0.00232
O36 -0.00034 -0.00052 -0.00257
Se1 0.09874 0.06647 -0.15111
Se2 0.00105 -0.00197 -0.00329
Se3 -0.00315 -0.00013 -0.00008
Se4 -0.00140 0.00054 -0.00471
Se5 -0.00174 0.00024 0.00401
Se6 -0.00231 -0.00047 0.00532
Se7 0.00400 -0.00126 0.00241
Se8 -0.00128 0.00194 0.00668
Se9 0.00210 -0.00191 -0.00039
Se10 -0.00047 0.00450 0.00743
Se11 0.00273 0.00467 -0.00424
Se12 -0.00049 -0.00479 0.00319
Sr1 0.00058 -0.00637 0.00297
Sr2 -0.00086 0.00047 0.00069
Sr3 -0.00297 -0.00035 -0.00753
Sr4 -0.00355 0.00164 -0.00041
Cd1 0.00011 0.00530 -0.00393
Cd2 0.00656 0.00243 0.00863
Cd3 -0.00413 0.00095 -0.00423
Cd4 -0.00332 0.00092 0.00280
Eu1 -0.00330 -0.00132 -0.00344
Eu2 0.00095 0.00107 0.00222
Eu3 0.00091 -0.00124 0.00345
Eu4 0.00036 -0.00139 0.00157

O2 moved by 0.01500 -0.00004 0.00001; energy -168580.064875
O1 -0.00279 -0.00132 0.00016
O2 -0.07348 -0.00523 0.05776
O3 -0.01440 -0.00120 0.03140
O4 0.00038 0.00071 -0.00077
O5 0.00029 -0.00023 -0.00022
O6 0.00063 -0.00111 0.00086
O7 -0.00040 -0.00404 -0.00059
O8 0.00588 -0.00005 -0.00699
O9 0.00491 0.00073 -0.00148
O10 0.00195 -0.00081 0.00068
O11 -0.00068 0.00003 -0.00022
O12 -0.00072 0.00021 0.00075
O13 0.00433 0.00240 -0.00202
O14 -0.00021 0.00020 0.00035
O15 -0.00056 0.00150 0.00007
O16 0.00048 0.00035 -0.00069
O17 0.00049 0.01145 -0.01373
O18 0.00659 0.00206 -0.00414
O19 -0.00021 -0.00031 -0.00048
O20 -0.00095 0.00073 0.00016
O21 -0.00211 0.00094 -0.00036
O22 -0.00047 0.00022 0.00010
O23 -0.00025 0.00229 0.00097
O24 -0.00055 0.00352 0.00216
O25 -0.00019 0.00002 -0.00053
O26 0.00010 -0.00068 0.00039
O27 0.00051 0.00021 -0.00046
O28 -0.00216 0.00046 0.00273
O29 -0.00028 -0.00033 0.00064
O30 -0.00052 0.00147 -0.00156
O31 0.00157 0.00076 0.00003
O32 0.00150 -0.00332 -0.00222
O33 0.00041 -0.00002 -0.00079
O34 -0.00052 -0.00034 0.00093
O35 0.01104 -0.00038 0.00285
O36 0.00456 -0.00305 0.00306
Se1 0.00130 -0.00163 -0.00525
Se2 -0.00233 -0.00117 -0.00064
Se3 0.06600 0.00424 -0.07405
Se4 -0.00131 0.00317 0.00025
Se5 -0.00554 -0.00316 -0.00191
Se6 0.00085 0.00131 0.00086
Se7 0.00168 -0.00037 -0.00021
Se8 -0.00566 -0.00237 0.00545
Se9 0.00146 -0.00080 -0.00011
Se10 0.00052 0.00040 -0.00120
Se11 -0.00044 0.00046 0.00076
Se12 0.00098 -0.00210 0.00147
Sr1 -0.00136 -0.00309 -0.00050
Sr2 -0.01010 0.00659 -0.00202
Sr3 -0.00037 -0.00174 -0.00128
Sr4 -0.00408 0.00081 0.00006
Cd1 -0.00032 -0.00083 0.00088
Cd2 0.01093 -0.01094 0.00163
Cd3 0.00028 0.00155 0.00169
Cd4 -0.00283 0.00184 -0.00064
Eu1 0.00174 -0.00083 0.00096
Eu2 0.00045 -0.00121 0.00030
Eu3 0.00594 0.00225 0.00291
Eu4 -0.00196 -0.00022 0.00178

O2 moved by -0.01500 0.00004 -0.00001; energy -168580.064863
O1 0.00191 0.00181 -0.00002
O2 0.07520 0.00581 -0.06129
O3 0.01460 0.00167 -0.03099
O4 -0.00048 0.00088 0.00112
O5 -0.00020 -0.00090 0.00059
O6 0.00021 0.00041 -0.00034
O7 0.00105 0.00461 0.00017
O8 -0.00576 -0.00034 0.00723
O9 -0.00518 -0.00197 -0.00182
O10 -0.00186 0.00038 -0.00042
O11 -0.00076 0.00054 0.00024
O12 -0.00040 0.00093 0.00119
O13 -0.00363 -0.00096 0.00178
O14 -0.00046 0.00057 0.00036
O15 0.00005 0.00075 -0.00038
O16 0.00097 -0.00030 -0.00350
O17 -0.00095 -0.01196 0.01270
O18 -0.00571 -0.00149 0.00410
O19 0.00058 0.00000 0.00006
O20 -0.00087 -0.00040 0.00101
O21 0.00029 -0.00057 0.00076
O22 0.00212 -0.00172 -0.00082
O23 -0.00005 -0.00047 -0.00032
O24 -0.00032 -0.00377 -0.00171
O25 -0.00100 -0.00058 0.00042
O26 -0.00043 -0.00112 0.00177
O27 -0.00078 0.00075 0.00056
O28 0.00106 0.00017 -0.00057
O29 -0.00033 0.00144 0.00018
O30 -0.00071 0.00006 0.00210
O31 -0.00122 0.00032 0.00077
O32 0.00046 0.00044 0.00037
O33 0.00090 0.00035 -0.00001
O34 0.00025 -0.00021 0.00144
O35 -0.00979 -0.00075 -0.00474
O36 -0.00468 0.00045 -0.00419
Se1 0.00218 0.00011 0.00422
Se2 0.00295 -0.00083 -0.00279
Se3 -0.06710 -0.00551 0.07664
Se4 -0.00275 0.00058 -0.00020
Se5 0.00302 0.00515 0.00373
Se6 -0.00311 -0.00008 0.00286
Se7 0.00195 -0.00169 -0.00013
Se8 0.00467 0.00388 -0.00234
Se9 0.00227 -0.00101 -0.00160
Se10 -0.00028 -0.00044 -0.00200
Se11 0.00043 0.00081 -0.00169
Se12 0.00234 -0.00006 -0.00046
Sr1 0.00151 0.00406 0.00138
Sr2 0.01022 -0.00652 0.00291
Sr3 -0.00048 -0.00022 -0.00001
Sr4 0.00232 -0.00051 -0.00016
Cd1 -0.00019 -0.00049 0.00033
Cd2 -0.00954 0.01065 -0.00020
Cd3 0.00147 -0.00129 -0.00147
Cd4 0.00176 -0.00112 0.00030
Eu1 -0.00276 0.00080 -0.00091
Eu2 -0.00117 0.00218 -0.00167
Eu3 -0.00604 -0.00151 -0.00331
Eu4 0.00223 -0.00172 -0.00129

O2 moved by 0.00629 0.01362 0.00003; energy -168580.064560
O1 -0.00233 -0.00193 0.00120
O2 -0.03656 -0.11054 0.09113
O3 -0.01001 -0.00104 -0.01092
O4 0.00002 0.00082 -0.00097
O5 0.00003 -0.00103 -0.00022
O6 0.00100 0.00090 -0.00012
O7 -0.00150 0.00539 0.00102
O8 0.00152 -0.00465 -0.00232
O9 0.00321 -0.00142 -0.00138
O10 0.00049 -0.00146 0.00018
O11 -0.00271 0.00167 0.00190
O12 -0.00158 0.00110 0.00009
O13 0.00173 -0.00033 -0.00023
O14 -0.00040 0.00093 -0.00068
O15 -0.00079 0.00358 -0.00093
O16 0.00097 0.00189 -0.00278
O17 0.01557 0.01437 -0.03852
O18 0.00664 0.00136 -0.00360
O19 0.00062 0.00101 -0.00043
O20 -0.00041 0.00075 -0.00018
O21 0.00053 0.00059 0.00143
O22 0.00153 0.00177 0.00055
O23 0.00120 0.00597 0.00307
O24 0.00939 0.00907 0.01106
O25 -0.00019 0.00113 -0.00077
O26 -0.00012 0.00013 0.00069
O27 -0.00024 0.00031 -0.00045
O28 -0.00139 -0.00097 -0.00730
O29 -0.00098 0.00141 0.00012
O30 -0.00059 -0.00043 0.00045
O31 -0.00028 -0.00099 0.00013
O32 -0.00104 0.00158 0.00209
O33 0.00051 0.00063 0.00016
O34 -0.00141 0.00015 0.00083
O35 -0.00317 -0.00638 -0.00245
O36 0.00263 -0.00370 0.00003
Se1 -0.00180 -0.00099 -0.01174
Se2 -0.00127 0.00058 0.00024
Se3 0.02929 0.06173 -0.05280
Se4 -0.00219 -0.00088 -0.00085
Se5 -0.00428 0.00721 0.00340
Se6 -0.00197 -0.00353 0.00208
Se7 0.00313 -0.00280 0.00094
Se8 -0.00562 0.00533 0.00441
Se9 0.00187 -0.00271 -0.00018
Se10 0.00082 -0.00203 -0.00012
Se11 -0.00013 0.00044 0.00059
Se12 0.00147 -0.00065 0.00028
Sr1 -0.00507 -0.00659 -0.00128
Sr2 0.00226 0.00317 -0.00147
Sr3 0.00015 0.00141 0.00086
Sr4 -0.00142 0.00019 -0.00112
Cd1 -0.00019 -0.00205 0.00075
Cd2 -0.00003 0.01402 0.00092
Cd3 0.00165 0.00103 -0.00017
Cd4 -0.00097 0.00028 0.00023
Eu1 0.00113 -0.00501 0.00375
Eu2 -0.00133 -0.00198 -0.00010
Eu3 0.00273 0.01233 0.00814
Eu4 -0.00016 -0.00012 0.00134

O2 moved by -0.00629 -0.01362 -0.00003; energy -168580.064550
O1 0.00150 0.00248 -0.00109
O2 0.03633 0.11212 -0.09272
O3 0.01039 0.00098 0.01175
O4 -0.00011 0.00076 0.00132
O5 0.00006 -0.00009 0.00059
O6 -0.00015 -0.00163 0.00065
O7 0.00208 -0.00481 -0.00143
O8 -0.00135 0.00430 0.00240
O9 -0.00342 0.00024 -0.00195
O10 -0.00037 0.00102 0.00010
O11 0.00125 -0.00108 -0.00186
O12 0.00046 0.00003 0.00186
O13 -0.00102 0.00173 0.00001
O14 -0.00027 -0.00017 0.00140
O15 0.00031 -0.00136 0.00064
O16 0.00047 -0.00183 -0.00141
O17 -0.01540 -0.01434 0.03665
O18 -0.00580 -0.00077 0.00357
O19 -0.00025 -0.00133 0.00001
O20 -0.00141 -0.00044 0.00134
O21 -0.00233 -0.00023 -0.00103
O22 0.00010 -0.00323 -0.00126
O23 -0.00152 -0.00417 -0.00246
O24 -0.01047 -0.00955 -0.01081
O25 -0.00100 -0.00168 0.00066
O26 -0.00021 -0.00192 0.00147
O27 -0.00003 0.00065 0.00055
O28 0.00031 0.00161 0.00954
O29 0.00037 -0.00029 0.00069
O30 -0.00065 0.00195 0.00012
O31 0.00063 0.00205 0.00066
O32 0.00304 -0.00448 -0.00396
O33 0.00080 -0.00031 -0.00096
O34 0.00116 -0.00071 0.00154
O35 0.00416 0.00535 0.00044
O36 -0.00278 0.00110 -0.00120
Se1 0.00532 -0.00059 0.01085
Se2 0.00185 -0.00255 -0.00366
Se3 -0.02950 -0.06330 0.05339
Se4 -0.00188 0.00466 0.00090
Se5 0.00172 -0.00515 -0.00156
Se6 -0.00026 0.00472 0.00163
Se7 0.00046 0.00076 -0.00129
Se8 0.00472 -0.00388 -0.00123
Se9 0.00185 0.00090 -0.00153
Se10 -0.00059 0.00200 -0.00309
Se11 0.00013 0.00082 -0.00152
Se12 0.00186 -0.00148 0.00072
Sr1 0.00517 0.00756 0.00213
Sr2 -0.00227 -0.00300 0.00235
Sr3 -0.00104 -0.00339 -0.00220
Sr4 -0.00034 0.00008 0.00098
Cd1 -0.00033 0.00074 0.00048
Cd2 0.00216 -0.01521 0.00073
Cd3 0.00010 -0.00080 0.00038
Cd4 -0.00011 0.00042 -0.00055
Eu1 -0.00209 0.00499 -0.00368
Eu2 0.00061 0.00296 -0.00127
Eu3 -0.00289 -0.01140 -0.00798
Eu4 0.00044 -0.00180 -0.00083

O2 moved by 0.00224 0.00085 0.01481; energy -168580.062734
O1 0.00331 0.00481 0.00168
O2 0.04498 0.06091 -0.36877
O3 0.02722 -0.02204 0.01850
O4 -0.00092 -0.00023 0.00470
O5 0.00035 -0.00015 0.00228
O6 -0.00005 -0.00094 -0.00048
O7 -0.00009 0.00301 -0.00448
O8 -0.00818 -0.00132 0.00367
O9 -0.00319 0.00109 -0.00753
O10 -0.00008 0.00056 -0.00081
O11 -0.00390 0.00352 0.00732
O12 0.00365 -0.00095 0.00684
O13 0.00480 0.00399 -0.00577
O14 -0.00065 -0.00006 0.00210
O15 -0.00075 -0.00071 -0.00087
O16 0.00218 -0.00172 -0.00671
O17 -0.01611 -0.03564 -0.01524
O18 -0.00541 -0.00162 0.00372
O19 -0.00121 -0.00404 0.00238
O20 -0.00129 -0.00003 0.00396
O21 0.00476 -0.00024 0.00807
O22 0.00124 0.00061 -0.00388
O23 -0.00123 -0.00065 0.00032
O24 -0.00265 0.00187 -0.00501
O25 -0.00122 -0.00092 0.00212
O26 0.00011 -0.00254 0.00334
O27 0.00033 0.00057 0.00264
O28 0.00122 -0.00518 0.02231
O29 -0.00033 -0.00147 0.00063
O30 -0.00438 -0.00142 0.01076
O31 -0.00563 -0.00039 0.00235
O32 0.00124 -0.00205 -0.00362
O33 0.00086 0.00026 0.00033
O34 0.00351 -0.00152 0.00479
O35 0.00801 0.00051 -0.00262
O36 0.00328 -0.00225 0.00196
Se1 -0.00016 -0.00333 0.00413
Se2 0.00478 0.00249 -0.00471
Se3 -0.05620 -0.02508 0.32138
Se4 -0.00248 0.00343 0.00038
Se5 -0.00870 -0.00224 0.00409
Se6 -0.00212 -0.00058 0.00724
Se7 0.00235 0.00057 -0.00116
Se8 0.01048 0.00385 0.00479
Se9 0.00011 -0.00290 -0.00738
Se10 -0.00137 0.00511 -0.01120
Se11 -0.00010 0.00133 -0.00430
Se12 0.00273 0.00265 -0.00947
Sr1 0.00502 0.00448 0.00665
Sr2 -0.00277 -0.00156 0.01070
Sr3 -0.00526 -0.00425 -0.01081
Sr4 -0.00044 -0.00030 0.00439
Cd1 -0.00011 0.00105 -0.00283
Cd2 -0.00157 0.00919 0.00708
Cd3 0.00247 -0.00580 -0.00689
Cd4 -0.00047 0.00194 -0.00209
Eu1 -0.00158 0.01006 -0.00633
Eu2 -0.00029 0.00223 -0.00258
Eu3 0.00077 0.00630 0.01222
Eu4 0.00108 -0.00226 -0.00431

O2 moved by -0.00224 -0.00085 -0.01481; energy -168580.062657
O1 -0.00425 -0.00436 -0.00147
O2 -0.05083 -0.07082 0.39122
O3 -0.02749 0.02274 -0.01846
O4 0.00083 0.00183 -0.00438
O5 -0.00027 -0.00100 -0.00192
O6 0.00091 0.00024 0.00101
O7 0.00070 -0.00250 0.00403
O8 0.00826 0.00087 -0.00358
O9 0.00306 -0.00225 0.00415
O10 0.00018 -0.00101 0.00111
O11 0.00239 -0.00293 -0.00725
O12 -0.00480 0.00212 -0.00494
O13 -0.00408 -0.00261 0.00556
O14 -0.00002 0.00083 -0.00143
O15 0.00024 0.00298 0.00055
O16 -0.00074 0.00181 0.00255
O17 0.01608 0.03561 0.01497
O18 0.00635 0.00223 -0.00383
O19 0.00157 0.00370 -0.00280
O20 -0.00052 0.00039 -0.00279
O21 -0.00655 0.00063 -0.00771
O22 0.00038 -0.00206 0.00314
O23 0.00095 0.00255 0.00039
O24 0.00192 -0.00198 0.00565
O25 0.00005 0.00041 -0.00226
O26 -0.00044 0.00076 -0.00116
O27 -0.00060 0.00038 -0.00256
O28 -0.00227 0.00569 -0.01996
O29 -0.00026 0.00260 0.00017
O30 0.00319 0.00297 -0.01036
O31 0.00610 0.00148 -0.00157
O32 0.00068 -0.00075 0.00188
O33 0.00046 0.00006 -0.00110
O34 -0.00377 0.00096 -0.00243
O35 -0.00713 -0.00164 0.00053
O36 -0.00343 -0.00038 -0.00316
Se1 0.00357 0.00177 -0.00539
Se2 -0.00424 -0.00453 0.00128
Se3 0.06287 0.03201 -0.34689
Se4 -0.00159 0.00027 -0.00038
Se5 0.00614 0.00445 -0.00218
Se6 -0.00008 0.00176 -0.00354
Se7 0.00127 -0.00265 0.00086
Se8 -0.01142 -0.00232 -0.00145
Se9 0.00362 0.00104 0.00570
Se10 0.00161 -0.00517 0.00810
Se11 0.00010 -0.00006 0.00337
Se12 0.00056 -0.00487 0.01054
Sr1 -0.00494 -0.00359 -0.00582
Sr2 0.00274 0.00181 -0.00994
Sr3 0.00447 0.00237 0.00959
Sr4 -0.00133 0.00059 -0.00460
Cd1 -0.00042 -0.00239 0.00404
Cd2 0.00312 -0.00942 -0.00557
Cd3 -0.00075 0.00619 0.00718
Cd4 -0.00061 -0.00125 0.00181
Eu1 0.00056 -0.01025 0.00643
Eu2 -0.00045 -0.00131 0.00125
Eu3 -0.00089 -0.00435 -0.01111
Eu4 -0.00080 0.00035 0.00487

O3 moved by 0.01500 -0.00004 0.00001; energy -168580.062893
O1 -0.00388 0.00282 -0.00138
O2 -0.01447 -0.00452 0.02904
O3 -0.34117 0.09766 -0.07663
O4 0.00177 0.00034 -0.00006
O5 0.00287 0.00291 0.00137
O6 0.00255 -0.00394 0.00130
O7 -0.00410 -0.00258 -0.00289
O8 -0.00272 0.00111 -0.00111
O9 -0.00091 0.00370 -0.00565
O10 0.02078 -0.00283 0.00357
O11 -0.00027 -0.00035 0.00301
O12 0.00111 -0.00390 0.00659
O13 0.00833 0.00154 -0.00122
O14 0.00031 -0.00003 0.00057
O15 0.00108 0.00035 0.00092
O16 -0.00098 0.00151 -0.00124
O17 0.04562 0.02555 0.01234
O18 -0.00028 0.00086 -0.00049
O19 -0.00013 -0.00039 0.00016
O20 -0.00084 0.00093 0.00003
O21 -0.00099 0.00075 0.00022
O22 -0.00142 0.00120 0.00086
O23 -0.00053 0.00299 -0.00055
O24 -0.00294 -0.00019 -0.00188
O25 -0.00128 -0.00173 0.00227
O26 -0.00058 0.00048 -0.00005
O27 0.00103 0.00018 -0.00004
O28 -0.00073 -0.00013 0.00487
O29 0.00006 -0.00053 0.00068
O30 -0.00101 0.00050 -0.00431
O31 0.00941 0.00497 -0.00106
O32 0.00287 -0.00663 -0.00290
O33 0.00166 -0.00109 0.00014
O34 0.00016 -0.00061 0.00163
O35 0.00327 -0.00002 0.00063
O36 0.00144 -0.00167 0.00052
Se1 0.00360 -0.00511 0.00159
Se2 -0.01471 -0.00051 -0.00294
Se3 0.27219 -0.12181 0.04422
Se4 -0.00251 0.00782 0.00034
Se5 -0.00502 -0.00096 -0.00163
Se6 0.00297 0.00113 0.00086
Se7 0.00039 0.00070 -0.00040
Se8 0.00479 -0.00057 0.00427
Se9 -0.00061 0.00051 -0.00477
Se10 0.00040 0.00053 -0.00365
Se11 -0.00152 -0.00075 0.00063
Se12 0.00082 -0.00251 0.00181
Sr1 -0.00687 -0.00607 -0.00227
Sr2 0.00808 -0.00202 -0.00294
Sr3 0.00465 -0.00195 -0.00005
Sr4 -0.00416 -0.00088 0.00057
Cd1 -0.00156 -0.00045 0.00071
Cd2 -0.00161 0.00807 -0.00205
Cd3 0.00008 0.00353 0.00364
Cd4 -0.00128 0.00146 -0.00087
Eu1 0.01553 0.00467 0.00086
Eu2 0.00035 -0.00010 -0.00123
Eu3 0.00247 -0.00275 -0.00580
Eu4 -0.00157 -0.00115 -0.00019

O3 moved by -0.01500 0.00004 -0.00001; energy -168580.062992
O1 0.00299 -0.00223 0.00153
O2 0.01455 0.00467 -0.03145
O3 0.32080 -0.08719 0.06880
O4 -0.00186 0.00127 0.00032
O5 -0.00277 -0.00403 -0.00100
O6 -0.00169 0.00327 -0.00080
O7 0.00475 0.00309 0.00241
O8 0.00294 -0.00154 0.00122
O9 0.00077 -0.00493 0.00235
O10 -0.02087 0.00235 -0.00334
O11 -0.00119 0.00093 -0.00298
O12 -0.00218 0.00504 -0.00465
O13 -0.00767 -0.00016 0.00106
O14 -0.00099 0.00080 0.00015
O15 -0.00158 0.00191 -0.00120
O16 0.00242 -0.00147 -0.00297
O17 -0.04418 -0.02560 -0.01252
O18 0.00122 -0.00027 0.00040
O19 0.00050 0.00007 -0.00059
O20 -0.00101 -0.00061 0.00115
O21 -0.00080 -0.00039 0.00019
O22 0.00303 -0.00265 -0.00156
O23 0.00019 -0.00115 0.00118
O24 0.00202 -0.00001 0.00231
O25 0.00009 0.00118 -0.00239
O26 0.00027 -0.00231 0.00222
O27 -0.00128 0.00077 0.00014
O28 -0.00038 0.00076 -0.00273
O29 -0.00065 0.00165 0.00014
O30 -0.00028 0.00106 0.00488
O31 -0.00904 -0.00393 0.00180
O32 -0.00090 0.00375 0.00107
O33 -0.00038 0.00143 -0.00097
O34 -0.00044 0.00007 0.00073
O35 -0.00226 -0.00105 -0.00259
O36 -0.00159 -0.00094 -0.00166
Se1 -0.00015 0.00352 -0.00257
Se2 0.01526 -0.00149 -0.00039
Se3 -0.25163 0.10960 -0.03559
Se4 -0.00156 -0.00412 -0.00025
Se5 0.00245 0.00303 0.00334
Se6 -0.00517 0.00009 0.00286
Se7 0.00321 -0.00277 0.00004
Se8 -0.00576 0.00210 -0.00109
Se9 0.00433 -0.00232 0.00306
Se10 -0.00017 -0.00058 0.00045
Se11 0.00151 0.00203 -0.00157
Se12 0.00251 0.00037 -0.00081
Sr1 0.00697 0.00694 0.00310
Sr2 -0.00895 0.00240 0.00473
Sr3 -0.00566 -0.00012 -0.00159
Sr4 0.00236 0.00121 -0.00073
Cd1 0.00106 -0.00089 0.00052
Cd2 0.00311 -0.00809 0.00337
Cd3 0.00170 -0.00325 -0.00334
Cd4 0.00019 -0.00075 0.00054
Eu1 -0.01644 -0.00444 -0.00087
Eu2 -0.00107 0.00107 -0.00015
Eu3 -0.00253 0.00362 0.00554
Eu4 0.00185 -0.00077 0.00071

O3 moved by 0.00629 0.01362 0.00003; energy -168580.064767
O1 -0.00061 0.00775 0.00109
O2 -0.00708 -0.00220 -0.00916
O3 -0.05501 -0.07191 -0.00905
O4 0.00018 -0.00037 0.00088
O5 0.00193 0.00206 0.00057
O6 0.00015 -0.00075 0.00060
O7 -0.00030 0.00202 0.00444
O8 0.00011 -0.00072 -0.00097
O9 0.00071 0.00117 -0.00452
O10 0.00630 -0.00285 0.00087
O11 -0.00032 -0.00235 0.00049
O12 -0.00467 -0.00035 -0.00296
O13 0.00148 0.00021 0.00045
O14 -0.00029 0.00031 0.00025
O15 -0.00006 0.00160 -0.00006
O16 0.00124 0.00282 -0.00019
O17 0.04478 -0.01650 0.00939
O18 0.00144 0.00137 -0.00138
O19 0.00051 0.00076 -0.00019
O20 0.00069 -0.00163 -0.00200
O21 -0.00124 -0.00021 -0.00015
O22 0.00173 -0.00080 0.00069
O23 0.00265 0.00643 0.00151
O24 -0.00060 0.00188 -0.00033
O25 -0.00069 0.00009 -0.00032
O26 -0.00131 0.00325 -0.00139
O27 -0.00056 0.00111 -0.00036
O28 -0.00073 0.00048 0.00070
O29 -0.00067 0.00087 0.00042
O30 -0.00112 -0.00209 0.00011
O31 -0.00066 -0.00002 0.00103
O32 -0.00015 0.00063 -0.00021
O33 -0.00067 0.00111 -0.00097
O34 -0.00063 0.00010 0.00136
O35 -0.00001 -0.00085 -0.00140
O36 -0.00010 -0.00147 -0.00086
Se1 -0.00111 -0.01071 0.00097
Se2 -0.00246 0.00227 -0.00198
Se3 0.00076 0.06756 -0.00081
Se4 0.00042 0.00029 -0.00058
Se5 -0.00092 0.00233 0.00062
Se6 -0.00263 -0.00150 -0.00039
Se7 0.00212 -0.00107 -0.00027
Se8 -0.00046 -0.00061 0.00546
Se9 0.00324 0.00069 0.00130
Se10 0.00027 -0.00085 -0.00196
Se11 -0.00074 -0.00204 0.00274
Se12 0.00200 0.00100 0.00146
Sr1 -0.00282 -0.00246 -0.00065
Sr2 0.00555 0.00481 -0.00296
Sr3 0.00545 0.00905 0.00899
Sr4 -0.00175 -0.00218 -0.00025
Cd1 -0.00073 -0.00117 0.00064
Cd2 0.00169 -0.00230 0.00154
Cd3 0.00234 -0.00092 -0.00167
Cd4 -0.00047 -0.00032 -0.00014
Eu1 0.00478 0.00531 -0.00015
Eu2 -0.00076 -0.00036 -0.00043
Eu3 0.00007 0.00292 -0.00021
Eu4 -0.00030 -0.00068 0.00032

O3 moved by -0.00629 -0.01362 -0.00003; energy -168580.064772
O1 -0.00024 -0.00744 -0.00104
O2 0.00759 0.00249 0.00621
O3 0.05565 0.06990 0.01123
O4 -0.00028 0.00196 -0.00055
O5 -0.00184 -0.00318 -0.00023
O6 0.00070 0.00003 -0.00005
O7 0.00090 -0.00150 -0.00481
O8 0.00011 0.00032 0.00103
O9 -0.00087 -0.00236 0.00126
O10 -0.00627 0.00241 -0.00058
O11 -0.00115 0.00293 -0.00051
O12 0.00350 0.00151 0.00484
O13 -0.00078 0.00119 -0.00065
O14 -0.00038 0.00046 0.00043
O15 -0.00044 0.00065 -0.00024
O16 0.00020 -0.00273 -0.00392
O17 -0.04420 0.01590 -0.00981
O18 -0.00047 -0.00076 0.00127
O19 -0.00013 -0.00105 -0.00025
O20 -0.00248 0.00191 0.00312
O21 -0.00059 0.00058 0.00051
O22 -0.00008 -0.00070 -0.00139
O23 -0.00290 -0.00460 -0.00084
O24 -0.00023 -0.00210 0.00086
O25 -0.00049 -0.00062 0.00019
O26 0.00094 -0.00497 0.00351
O27 0.00026 -0.00014 0.00043
O28 -0.00038 0.00016 0.00136
O29 0.00006 0.00026 0.00039
O30 -0.00012 0.00362 0.00044
O31 0.00101 0.00108 -0.00023
O32 0.00210 -0.00346 -0.00160
O33 0.00199 -0.00079 0.00018
O34 0.00035 -0.00064 0.00097
O35 0.00098 -0.00021 -0.00059
O36 -0.00008 -0.00111 -0.00034
Se1 0.00459 0.00923 -0.00212
Se2 0.00307 -0.00425 -0.00144
Se3 -0.00253 -0.06765 0.00181
Se4 -0.00448 0.00344 0.00059
Se5 -0.00162 -0.00028 0.00118
Se6 0.00039 0.00272 0.00404
Se7 0.00150 -0.00099 -0.00006
Se8 -0.00058 0.00210 -0.00228
Se9 0.00050 -0.00251 -0.00295
Se10 -0.00004 0.00077 -0.00117
Se11 0.00075 0.00328 -0.00359
Se12 0.00132 -0.00313 -0.00040
Sr1 0.00293 0.00344 0.00148
Sr2 -0.00545 -0.00458 0.00371
Sr3 -0.00643 -0.01099 -0.01068
Sr4 0.00001 0.00245 0.00007
Cd1 0.00020 -0.00014 0.00061
Cd2 -0.00019 0.00215 -0.00018
Cd3 -0.00062 0.00118 0.00189
Cd4 -0.00061 0.00100 -0.00016
Eu1 -0.00519 -0.00426 -0.00035
Eu2 0.00003 0.00131 -0.00091
Eu3 -0.00014 -0.00198 0.00002
Eu4 0.00058 -0.00124 0.00023

O3 moved by 0.00224 0.00085 0.01481; energy -168580.064268
O1 -0.00056 0.00579 -0.00196
O2 0.02910 -0.02760 0.01748
O3 -0.11641 0.03065 -0.14064
O4 0.00068 0.00064 -0.00093
O5 0.00387 0.00375 0.00199
O6 0.00135 0.00099 -0.00174
O7 0.00111 0.00677 0.00468
O8 -0.00051 -0.00070 0.00226
O9 -0.00074 -0.00222 -0.00117
O10 0.00669 -0.00153 -0.00281
O11 0.00026 -0.00065 0.00428
O12 0.00398 -0.00467 0.00772
O13 -0.00133 0.00015 0.00092
O14 -0.00043 0.00000 0.00288
O15 0.00002 0.00090 0.00083
O16 0.00106 0.00104 -0.00550
O17 0.02573 0.00696 -0.00536
O18 -0.00092 -0.00060 0.00224
O19 -0.00023 -0.00049 0.00075
O20 -0.00145 -0.00142 0.00090
O21 0.00067 -0.00036 0.00350
O22 0.00181 0.00000 0.00099
O23 -0.00127 0.00134 -0.00128
O24 -0.00283 -0.00019 -0.00379
O25 -0.00156 -0.00221 0.00335
O26 0.00051 -0.00177 0.00046
O27 0.00124 0.00026 0.00090
O28 -0.00057 -0.00028 0.00693
O29 -0.00032 0.00026 0.00132
O30 -0.00920 0.00212 0.00822
O31 0.00126 0.00086 -0.00047
O32 0.00163 -0.00269 -0.00276
O33 0.00032 0.00033 -0.00176
O34 0.00040 -0.00002 0.00249
O35 0.00297 -0.00049 -0.00055
O36 0.00148 -0.00180 0.00193
Se1 0.00086 -0.00350 0.00609
Se2 -0.00328 0.00031 -0.00002
Se3 0.06560 -0.02704 0.07021
Se4 -0.00311 0.00221 0.00325
Se5 -0.00360 0.00140 -0.00252
Se6 -0.00373 -0.00354 0.00245
Se7 0.00203 -0.00044 -0.00274
Se8 0.00148 0.00298 -0.00166
Se9 -0.00071 0.00099 -0.00624
Se10 -0.00005 0.00047 -0.00570
Se11 -0.00158 -0.00037 -0.00086
Se12 0.00283 0.00343 -0.00419
Sr1 -0.00232 -0.00269 0.00048
Sr2 -0.00805 0.00253 0.01650
Sr3 0.00549 0.00443 0.02182
Sr4 -0.00105 0.00018 0.00282
Cd1 -0.00009 -0.00034 0.00033
Cd2 -0.00128 0.00709 0.00032
Cd3 0.00183 -0.00109 0.00096
Cd4 -0.00066 0.00135 -0.00246
Eu1 0.00271 0.00072 0.00852
Eu2 -0.00005 0.00125 -0.00319
Eu3 -0.00031 -0.00206 -0.00802
Eu4 -0.00078 -0.00139 -0.00251

O3 moved by -0.00224 -0.00085 -0.01481; energy -168580.064248
O1 -0.00031 -0.00536 0.00215
O2 -0.02783 0.02693 -0.01971
O3 0.11501 -0.02778 0.14319
O4 -0.00079 0.00095 0.00129
O5 -0.00387 -0.00499 -0.00165
O6 -0.00051 -0.00170 0.00227
O7 -0.00048 -0.00614 -0.00504
O8 0.00072 0.00028 -0.00220
O9 0.00059 0.00104 -0.00217
O10 -0.00669 0.00108 0.00312
O11 -0.00174 0.00126 -0.00432
O12 -0.00516 0.00593 -0.00589
O13 0.00201 0.00126 -0.00112
O14 -0.00025 0.00077 -0.00220
O15 -0.00053 0.00135 -0.00115
O16 0.00039 -0.00099 0.00130
O17 -0.02591 -0.00765 0.00436
O18 0.00189 0.00121 -0.00236
O19 0.00060 0.00017 -0.00119
O20 -0.00037 0.00178 0.00029
O21 -0.00250 0.00074 -0.00315
O22 -0.00016 -0.00149 -0.00172
O23 0.00097 0.00048 0.00195
O24 0.00195 -0.00003 0.00427
O25 0.00040 0.00170 -0.00351
O26 -0.00084 -0.00004 0.00173
O27 -0.00154 0.00070 -0.00082
O28 -0.00054 0.00092 -0.00484
O29 -0.00029 0.00086 -0.00051
O30 0.00816 -0.00062 -0.00787
O31 -0.00095 0.00019 0.00129
O32 0.00033 -0.00015 0.00094
O33 0.00099 0.00000 0.00098
O34 -0.00068 -0.00054 -0.00015
O35 -0.00195 -0.00056 -0.00145
O36 -0.00167 -0.00078 -0.00313
Se1 0.00261 0.00196 -0.00720
Se2 0.00395 -0.00230 -0.00342
Se3 -0.06318 0.02480 -0.06887
Se4 -0.00095 0.00152 -0.00324
Se5 0.00103 0.00062 0.00433
Se6 0.00146 0.00473 0.00129
Se7 0.00159 -0.00163 0.00243
Se8 -0.00247 -0.00147 0.00490
Se9 0.00446 -0.00284 0.00459
Se10 0.00027 -0.00050 0.00256
Se11 0.00162 0.00167 -0.00009
Se12 0.00047 -0.00568 0.00526
Sr1 0.00248 0.00368 0.00038
Sr2 0.00751 -0.00225 -0.01547
Sr3 -0.00733 -0.00714 -0.02508
Sr4 -0.00071 0.00010 -0.00299
Cd1 -0.00042 -0.00099 0.00088
Cd2 0.00277 -0.00714 0.00107
Cd3 -0.00009 0.00136 -0.00077
Cd4 -0.00042 -0.00067 0.00217
Eu1 -0.00376 -0.00075 -0.00850
Eu2 -0.00068 -0.00030 0.00186
Eu3 0.00023 0.00297 0.00782
Eu4 0.00108 -0.00052 0.00307

O4 moved by 0.01500 -0.00004 0.00001; energy -168580.064906
O1 -0.00024 -0.00023 0.00056
O2 0.00063 -0.00006 -0.00230
O3 0.00193 -0.00048 0.00088
O4 -0.06960 -0.00605 0.05239
O5 -0.00061 -0.00492 -0.00021
O6 -0.00151 -0.00136 0.00089
O7 0.00064 0.00053 -0.00052
O8 0.00016 -0.00046 -0.00015
O9 -0.00011 -0.00095 -0.00164
O10 -0.01493 -0.00391 0.03182
O11 0.00478 0.00052 -0.00662
O12 0.00427 0.00150 0.00139
O13 0.00009 0.00114 -0.00140
O14 -0.00196 0.00046 0.00107
O15 -0.00076 0.00120 -0.00062
O16 0.00105 0.00005 -0.00273
O17 0.00149 -0.00012 -0.00061
O18 0.00094 0.00032 -0.00035
O19 0.00004 -0.00072 -0.00012
O20 0.00788 -0.00114 0.00427
O21 0.00462 -0.00104 0.00356
O22 0.00160 -0.00096 -0.00065
O23 0.00029 -0.00112 -0.00089
O24 -0.00075 -0.00029 -0.00019
O25 0.00478 0.00184 -0.00406
O26 -0.00025 -0.00077 0.00233
O27 -0.00149 0.00164 0.00069
O28 -0.00039 0.00023 0.00105
O29 -0.00081 0.00048 0.00001
O30 0.00260 0.00187 -0.00182
O31 -0.00099 0.01072 -0.00960
O32 0.00082 0.00001 -0.00034
O33 0.00083 0.00266 0.00086
O34 -0.00044 0.00026 0.00136
O35 0.00049 -0.00004 -0.00132
O36 -0.00122 -0.00064 -0.00085
Se1 0.00241 0.00047 -0.00040
Se2 0.06578 0.00873 -0.07406
Se3 -0.00247 -0.00080 0.00181
Se4 -0.00265 0.00013 -0.00365
Se5 -0.00160 0.00020 0.00149
Se6 -0.00176 0.00055 0.00294
Se7 0.00241 -0.00082 0.00043
Se8 -0.00079 0.00087 0.00211
Se9 -0.00306 -0.00328 0.00193
Se10 -0.00004 0.00029 -0.00163
Se11 0.00195 0.00151 -0.00158
Se12 -0.00249 -0.00364 0.00021
Sr1 -0.00035 0.00230 0.00199
Sr2 -0.00001 -0.00054 -0.00033
Sr3 -0.01006 0.00500 -0.00279
Sr4 0.00139 -0.00050 0.00087
Cd1 0.00869 -0.01014 0.00084
Cd2 0.00072 -0.00039 0.00101
Cd3 -0.00047 -0.00366 -0.00085
Cd4 0.00031 -0.00169 0.00066
Eu1 -0.00370 0.00077 0.00029
Eu2 -0.00227 0.00223 -0.00175
Eu3 -0.00223 0.00113 0.00108
Eu4 0.00634 0.00115 0.00316

O4 moved by -0.01500 0.00004 -0.00001; energy -168580.064914
O1 -0.00065 0.00070 -0.00041
O2 -0.00023 0.00019 -0.00042
O3 -0.00170 0.00068 -0.00013
O4 0.06817 0.00728 -0.05096
O5 0.00067 0.00376 0.00058
O6 0.00234 0.00063 -0.00035
O7 -0.00003 0.00002 0.00010
O8 0.00002 0.00004 0.00023
O9 -0.00006 -0.00023 -0.00171
O10 0.01507 0.00320 -0.03120
O11 -0.00618 0.00003 0.00649
O12 -0.00532 -0.00030 0.00051
O13 0.00062 0.00027 0.00117
O14 0.00128 0.00031 -0.00043
O15 0.00025 0.00106 0.00030
O16 0.00039 0.00003 -0.00145
O17 -0.00171 -0.00035 -0.00014
O18 0.00002 0.00030 0.00023
O19 0.00034 0.00043 -0.00031
O20 -0.00989 0.00156 -0.00321
O21 -0.00651 0.00143 -0.00324
O22 0.00003 -0.00051 -0.00008
O23 -0.00059 0.00296 0.00157
O24 -0.00013 0.00007 0.00066
O25 -0.00589 -0.00234 0.00388
O26 -0.00009 -0.00100 -0.00016
O27 0.00120 -0.00065 -0.00058
O28 -0.00071 0.00040 0.00105
O29 0.00021 0.00065 0.00079
O30 -0.00380 -0.00036 0.00237
O31 0.00157 -0.00957 0.01063
O32 0.00115 -0.00286 -0.00149
O33 0.00047 -0.00231 -0.00165
O34 0.00016 -0.00080 0.00099
O35 0.00053 -0.00101 -0.00068
O36 0.00105 -0.00196 -0.00035
Se1 0.00109 -0.00202 -0.00068
Se2 -0.06409 -0.01057 0.06928
Se3 0.00254 -0.00040 -0.00037
Se4 -0.00141 0.00359 0.00365
Se5 -0.00099 0.00183 0.00032
Se6 -0.00047 0.00065 0.00078
Se7 0.00120 -0.00124 -0.00074
Se8 -0.00019 0.00063 0.00112
Se9 0.00681 0.00146 -0.00354
Se10 0.00027 -0.00034 -0.00154
Se11 -0.00193 -0.00027 0.00065
Se12 0.00576 0.00149 0.00076
Sr1 0.00044 -0.00132 -0.00111
Sr2 0.00010 0.00073 0.00118
Sr3 0.00917 -0.00684 0.00147
Sr4 -0.00315 0.00072 -0.00099
Cd1 -0.00906 0.00889 0.00033
Cd2 0.00076 0.00035 0.00035
Cd3 0.00214 0.00393 0.00106
Cd4 -0.00139 0.00236 -0.00096
Eu1 0.00269 -0.00087 -0.00025
Eu2 0.00153 -0.00131 0.00042
Eu3 0.00217 -0.00022 -0.00129
Eu4 -0.00604 -0.00295 -0.00252

O4 moved by 0.00629 0.01362 0.00003; energy -168580.064518
O1 0.00004 0.00163 -0.00034
O2 0.00031 0.00008 -0.00268
O3 0.00044 -0.00110 0.00055
O4 -0.03488 -0.11844 0.10666
O5 -0.00181 0.00405 0.00163
O6 -0.00123 -0.00245 0.00173
O7 0.00040 -0.00032 -0.00067
O8 -0.00183 0.00086 0.00165
O9 -0.00123 0.00003 -0.00280
O10 -0.01196 0.00007 -0.01044
O11 0.00153 -0.00440 -0.00283
O12 0.00329 -0.00068 0.00184
O13 0.00055 -0.00010 -0.00046
O14 -0.00090 -0.00036 -0.00893
O15 -0.00155 0.00186 -0.00092
O16 0.00060 0.00088 -0.00240
O17 -0.00008 -0.00153 -0.00072
O18 0.00108 0.00151 -0.00067
O19 -0.00010 0.00127 -0.00040
O20 -0.00526 -0.00625 -0.00126
O21 0.00245 -0.00211 0.00076
O22 0.00087 -0.00097 -0.00082
O23 -0.00284 0.00534 0.00434
O24 -0.00020 0.00028 0.00116
O25 0.00573 0.00140 -0.00413
O26 -0.00026 0.00104 0.00061
O27 0.00063 0.00316 0.00102
O28 -0.00061 0.00086 0.00009
O29 0.00015 0.00201 0.00002
O30 0.00091 -0.00078 0.00059
O31 0.01210 0.01662 -0.03157
O32 0.00211 0.00314 0.00139
O33 0.00951 0.00753 0.00718
O34 -0.00010 0.00147 0.00083
O35 0.00111 0.00002 -0.00199
O36 0.00097 -0.00063 0.00010
Se1 0.00110 -0.00427 -0.00162
Se2 0.03400 0.06912 -0.07076
Se3 -0.00164 0.00048 0.00255
Se4 -0.00533 0.00085 -0.00974
Se5 -0.00162 0.00147 0.00094
Se6 -0.00149 0.00048 0.00297
Se7 0.00188 -0.00347 0.00198
Se8 -0.00025 -0.00085 0.00236
Se9 -0.00405 0.00403 0.00134
Se10 0.00051 -0.00189 -0.00062
Se11 -0.00064 -0.00345 -0.00051
Se12 -0.00088 0.00700 0.00319
Sr1 0.00054 0.00212 0.00035
Sr2 0.00100 0.00282 0.00232
Sr3 0.00136 0.00223 -0.00287
Sr4 0.00110 -0.00520 0.00392
Cd1 -0.00190 0.01364 0.00090
Cd2 0.00053 -0.00170 0.00115
Cd3 -0.00448 -0.00744 -0.00222
Cd4 -0.00138 -0.00272 0.00029
Eu1 -0.00098 0.00034 -0.00119
Eu2 -0.00044 0.00035 -0.00029
Eu3 -0.00059 0.00140 0.00105
Eu4 0.00365 0.00969 0.00633

O4 moved by -0.00629 -0.01362 -0.00003; energy -168580.064500
O1 -0.00095 -0.00114 0.00047
O2 0.00010 0.00006 -0.00003
O3 -0.00023 0.00132 0.00018
O4 0.03559 0.11890 -0.10886
O5 0.00193 -0.00520 -0.00127
O6 0.00204 0.00168 -0.00115
O7 0.00022 0.00086 0.00025
O8 0.00203 -0.00129 -0.00159
O9 0.00105 -0.00120 -0.00055
O10 0.01192 -0.00025 0.01065
O11 -0.00297 0.00490 0.00285
O12 -0.00437 0.00181 0.00009
O13 0.00017 0.00151 0.00020
O14 0.00020 0.00111 0.00949
O15 0.00102 0.00040 0.00060
O16 0.00084 -0.00080 -0.00178
O17 -0.00015 0.00108 -0.00004
O18 -0.00012 -0.00089 0.00055
O19 0.00048 -0.00158 -0.00001
O20 0.00346 0.00654 0.00245
O21 -0.00429 0.00250 -0.00040
O22 0.00077 -0.00051 0.00010
O23 0.00249 -0.00346 -0.00363
O24 -0.00069 -0.00051 -0.00067
O25 -0.00680 -0.00191 0.00394
O26 -0.00006 -0.00282 0.00156
O27 -0.00090 -0.00220 -0.00093
O28 -0.00050 -0.00022 0.00201
O29 -0.00074 -0.00087 0.00079
O30 -0.00212 0.00232 -0.00008
O31 -0.01209 -0.01610 0.03342
O32 -0.00013 -0.00600 -0.00317
O33 -0.00805 -0.00704 -0.00784
O34 -0.00019 -0.00200 0.00151
O35 -0.00009 -0.00105 0.00001
O36 -0.00114 -0.00195 -0.00129
Se1 0.00238 0.00270 0.00054
Se2 -0.03331 -0.07118 0.06962
Se3 0.00174 -0.00171 -0.00111
Se4 0.00124 0.00292 0.00964
Se5 -0.00098 0.00053 0.00086
Se6 -0.00076 0.00072 0.00074
Se7 0.00173 0.00139 -0.00229
Se8 -0.00071 0.00235 0.00087
Se9 0.00771 -0.00578 -0.00300
Se10 -0.00026 0.00183 -0.00254
Se11 0.00063 0.00472 -0.00041
Se12 0.00415 -0.00919 -0.00221
Sr1 -0.00045 -0.00111 0.00052
Sr2 -0.00090 -0.00260 -0.00144
Sr3 -0.00212 -0.00417 0.00156
Sr4 -0.00291 0.00541 -0.00406
Cd1 0.00074 -0.01356 -0.00001
Cd2 0.00095 0.00165 0.00019
Cd3 0.00620 0.00769 0.00249
Cd4 0.00028 0.00338 -0.00058
Eu1 -0.00004 -0.00042 0.00127
Eu2 -0.00029 0.00060 -0.00106
Eu3 0.00052 -0.00050 -0.00129
Eu4 -0.00330 -0.01164 -0.00617

O4 moved by 0.00224 0.00085 0.01481; energy -168580.062809
O1 -0.00071 -0.00031 -0.00105
O2 -0.00068 -0.00078 0.00318
O3 0.00017 0.00083 -0.00070
O4 0.04357 0.09262 -0.36924
O5 -0.00041 0.00270 -0.00403
O6 0.00410 0.00425 0.00061
O7 0.00044 0.00086 0.00176
O8 -0.00298 0.00282 0.00701
O9 0.00386 -0.00206 0.00432
O10 0.02742 -0.02198 0.01467
O11 -0.00818 -0.00094 0.00321
O12 -0.00416 0.00236 -0.00463
O13 -0.00219 -0.00076 0.00814
O14 -0.00046 -0.00527 0.01867
O15 0.00293 -0.00072 0.00353
O16 0.00071 -0.00114 -0.00016
O17 -0.00765 -0.00126 0.00170
O18 -0.00023 -0.00008 0.00200
O19 -0.00003 -0.00232 -0.00027
O20 0.00680 0.00080 -0.00031
O21 0.00387 -0.00072 0.00279
O22 0.00093 -0.00076 0.00207
O23 0.00048 -0.00035 -0.00238
O24 -0.00035 -0.00003 0.00054
O25 -0.00593 -0.00253 0.00359
O26 0.00100 -0.00246 -0.00279
O27 0.00137 0.00047 -0.00463
O28 -0.00073 -0.00002 0.00241
O29 -0.00166 -0.00270 0.00217
O30 0.00292 0.00484 -0.00706
O31 -0.01560 -0.03353 -0.01904
O32 0.00008 -0.00361 -0.00078
O33 -0.00278 -0.00034 -0.00598
O34 -0.00057 -0.00124 0.00039
O35 -0.00006 -0.00042 0.00263
O36 0.00468 -0.00134 0.00585
Se1 0.00120 0.00103 0.00025
Se2 -0.05472 -0.05299 0.33646
Se3 0.00475 0.00347 -0.00198
Se4 -0.00343 -0.00045 0.00628
Se5 -0.00037 0.00428 -0.00804
Se6 -0.00088 0.00097 -0.00166
Se7 0.00213 0.00423 -0.00859
Se8 -0.00198 -0.00133 -0.00475
Se9 0.01188 0.00180 0.00246
Se10 0.00087 0.00136 -0.00210
Se11 -0.00169 -0.00054 0.00430
Se12 -0.00733 -0.00474 0.00640
Sr1 0.00174 -0.00630 -0.00588
Sr2 -0.00491 -0.00327 -0.00930
Sr3 -0.00302 -0.00277 0.00878
Sr4 -0.00200 0.00973 -0.00628
Cd1 -0.00208 0.01021 0.00621
Cd2 0.00100 0.00191 -0.00271
Cd3 0.00749 0.00454 0.00729
Cd4 -0.00033 0.00224 -0.00092
Eu1 -0.00005 -0.00065 0.00458
Eu2 -0.00083 0.00236 -0.00239
Eu3 0.00068 -0.00086 -0.00457
Eu4 0.00183 0.00086 0.00796

O4 moved by -0.00224 -0.00085 -0.01481; energy -168580.062909
O1 -0.00021 0.00076 0.00119
O2 0.00108 0.00090 -0.00588
O3 0.00005 -0.00061 0.00142
O4 -0.03829 -0.07941 0.34673
O5 0.00050 -0.00380 0.00443
O6 -0.00327 -0.00496 -0.00014
O7 0.00019 -0.00029 -0.00217
O8 0.00323 -0.00325 -0.00698
O9 -0.00400 0.00086 -0.00763
O10 -0.02682 0.02106 -0.01383
O11 0.00681 0.00155 -0.00320
O12 0.00301 -0.00124 0.00660
O13 0.00288 0.00216 -0.00827
O14 -0.00026 0.00615 -0.01817
O15 -0.00345 0.00298 -0.00385
O16 0.00073 0.00121 -0.00403
O17 0.00730 0.00080 -0.00244
O18 0.00117 0.00065 -0.00210
O19 0.00039 0.00200 -0.00015
O20 -0.00852 -0.00041 0.00158
O21 -0.00572 0.00114 -0.00241
O22 0.00071 -0.00071 -0.00278
O23 -0.00073 0.00207 0.00294
O24 -0.00055 -0.00019 -0.00010
O25 0.00476 0.00199 -0.00371
O26 -0.00133 0.00065 0.00494
O27 -0.00162 0.00047 0.00472
O28 -0.00038 0.00064 -0.00026
O29 0.00107 0.00383 -0.00136
O30 -0.00416 -0.00327 0.00758
O31 0.01569 0.03417 0.01931
O32 0.00187 0.00067 -0.00108
O33 0.00395 0.00056 0.00509
O34 0.00028 0.00068 0.00197
O35 0.00106 -0.00066 -0.00462
O36 -0.00488 -0.00127 -0.00703
Se1 0.00231 -0.00250 -0.00128
Se2 0.04966 0.04113 -0.31527
Se3 -0.00460 -0.00463 0.00342
Se4 -0.00057 0.00423 -0.00610
Se5 -0.00218 -0.00221 0.00979
Se6 -0.00136 0.00022 0.00536
Se7 0.00148 -0.00628 0.00819
Se8 0.00100 0.00287 0.00796
Se9 -0.00818 -0.00363 -0.00425
Se10 -0.00063 -0.00139 -0.00111
Se11 0.00166 0.00182 -0.00523
Se12 0.01061 0.00239 -0.00547
Sr1 -0.00165 0.00716 0.00674
Sr2 0.00492 0.00338 0.01009
Sr3 0.00226 0.00077 -0.00999
Sr4 0.00024 -0.00935 0.00611
Cd1 0.00153 -0.01140 -0.00516
Cd2 0.00049 -0.00193 0.00407
Cd3 -0.00570 -0.00418 -0.00701
Cd4 -0.00075 -0.00152 0.00058
Eu1 -0.00096 0.00055 -0.00444
Eu2 0.00011 -0.00140 0.00100
Eu3 -0.00076 0.00174 0.00430
Eu4 -0.00151 -0.00369 -0.00864

O5 moved by 0.01500 -0.00004 0.00001; energy -168580.063837
O1 0.00236 -0.00238 0.00428
O2 0.00044 -0.00006 -0.00105
O3 0.00293 0.00088 0.00383
O4 -0.00066 -0.00101 -0.00012
O5 -0.21176 -0.17698 -0.02453
O6 0.00126 0.00004 -0.00050
O7 0.00030 0.00102 -0.00031
O8 -0.00158 0.00005 -0.00022
O9 -0.00067 -0.00082 -0.00133
O10 -0.00453 0.00087 0.00148
O11 -0.00237 0.00707 -0.00186
O12 -0.00056 0.00531 -0.00007
O13 0.00033 0.00026 0.00046
O14 0.00001 -0.00257 0.00042
O15 0.00015 0.00031 0.00003
O16 0.00024 0.00041 -0.00328
O17 0.00066 0.00094 -0.00051
O18 -0.00204 0.00016 0.00215
O19 0.00458 -0.00577 -0.00308
O20 -0.00094 0.00032 0.00072
O21 0.00003 0.00056 -0.00015
O22 0.00055 -0.00025 -0.00065
O23 -0.00053 -0.00107 0.00031
O24 0.00046 -0.00094 0.00201
O25 0.00080 0.00406 -0.00103
O26 -0.00271 0.00979 -0.01514
O27 0.04397 0.02739 0.01189
O28 0.00013 -0.00119 -0.00396
O29 0.00002 0.00012 0.00041
O30 0.00410 0.00126 -0.00067
O31 0.00063 -0.00338 -0.00260
O32 0.00185 -0.00131 -0.00157
O33 0.00217 0.00109 -0.00063
O34 0.01234 -0.00576 0.00091
O35 0.00140 -0.00026 -0.00098
O36 0.00210 -0.00213 0.00151
Se1 0.00298 0.00380 -0.00576
Se2 0.00404 0.00158 -0.00013
Se3 -0.00300 -0.00060 -0.00010
Se4 -0.00336 0.00109 0.00109
Se5 -0.00279 0.00124 -0.00057
Se6 -0.00120 -0.00030 0.00241
Se7 0.00146 -0.00011 -0.00101
Se8 0.00102 0.00217 0.00120
Se9 0.00104 -0.00632 0.00038
Se10 -0.00752 0.00569 0.00478
Se11 0.12847 0.13499 0.00671
Se12 -0.00091 -0.00169 0.00169
Sr1 -0.00028 0.00114 0.00010
Sr2 0.00083 -0.00034 -0.00034
Sr3 0.01642 0.01116 0.00727
Sr4 0.00043 0.00189 0.00279
Cd1 -0.00188 0.00181 -0.00035
Cd2 -0.00052 0.00069 0.00166
Cd3 -0.00859 0.00198 0.00432
Cd4 -0.00451 -0.00252 -0.00634
Eu1 0.00073 -0.00418 0.00076
Eu2 0.00169 0.00073 -0.00082
Eu3 -0.00032 -0.00123 0.00176
Eu4 0.02028 -0.00868 0.01231

O5 moved by -0.01500 0.00004 -0.00001; energy -168580.063818
O1 -0.00322 0.00281 -0.00406
O2 -0.00004 0.00019 -0.00163
O3 -0.00269 -0.00065 -0.00305
O4 0.00059 0.00256 0.00044
O5 0.21553 0.18388 0.02512
O6 -0.00040 -0.00076 0.00103
O7 0.00032 -0.00046 -0.00010
O8 0.00176 -0.00048 0.00032
O9 0.00051 -0.00038 -0.00198
O10 0.00462 -0.00136 -0.00124
O11 0.00088 -0.00642 0.00186
O12 -0.00057 -0.00408 0.00197
O13 0.00038 0.00114 -0.00066
O14 -0.00069 0.00333 0.00028
O15 -0.00066 0.00193 -0.00033
O16 0.00119 -0.00033 -0.00091
O17 -0.00095 -0.00140 -0.00023
O18 0.00299 0.00045 -0.00218
O19 -0.00418 0.00533 0.00259
O20 -0.00088 0.00004 0.00044
O21 -0.00183 -0.00017 0.00051
O22 0.00108 -0.00122 -0.00006
O23 0.00021 0.00288 0.00035
O24 -0.00135 0.00071 -0.00152
O25 -0.00191 -0.00457 0.00091
O26 0.00251 -0.01166 0.01713
O27 -0.04584 -0.02755 -0.01216
O28 -0.00125 0.00180 0.00597
O29 -0.00062 0.00098 0.00040
O30 -0.00525 0.00031 0.00114
O31 -0.00022 0.00448 0.00340
O32 0.00013 -0.00157 -0.00026
O33 -0.00085 -0.00079 -0.00014
O34 -0.01253 0.00511 0.00142
O35 -0.00038 -0.00079 -0.00101
O36 -0.00225 -0.00044 -0.00269
Se1 0.00056 -0.00527 0.00460
Se2 -0.00351 -0.00358 -0.00326
Se3 0.00308 -0.00058 0.00151
Se4 -0.00074 0.00267 -0.00106
Se5 0.00020 0.00080 0.00236
Se6 -0.00104 0.00148 0.00129
Se7 0.00216 -0.00193 0.00068
Se8 -0.00196 -0.00064 0.00195
Se9 0.00267 0.00447 -0.00204
Se10 0.00782 -0.00562 -0.00787
Se11 -0.13142 -0.14204 -0.00738
Se12 0.00418 -0.00053 -0.00062
Sr1 0.00037 -0.00020 0.00073
Sr2 -0.00075 0.00051 0.00116
Sr3 -0.01648 -0.01212 -0.00794
Sr4 -0.00223 -0.00158 -0.00288
Cd1 0.00135 -0.00310 0.00156
Cd2 0.00199 -0.00071 -0.00030
Cd3 0.01027 -0.00170 -0.00411
Cd4 0.00336 0.00323 0.00608
Eu1 -0.00171 0.00401 -0.00064
Eu2 -0.00236 0.00018 -0.00057
Eu3 0.00027 0.00210 -0.00199
Eu4 -0.02031 0.00736 -0.01238

O5 moved by 0.00629 0.01362 0.00003; energy -168580.062004
O1 0.00066 -0.00381 0.00362
O2 0.00060 -0.00061 -0.00082
O3 0.00447 0.00158 0.00534
O4 -0.00427 0.00650 0.00326
O5 -0.24450 -0.38258 -0.00776
O6 0.00295 0.00147 -0.00155
O7 0.00112 0.00235 -0.00055
O8 0.00052 -0.00361 -0.00442
O9 -0.00113 -0.00204 -0.00165
O10 -0.00489 0.00277 0.00702
O11 0.00105 0.01781 -0.00246
O12 0.00201 0.00882 0.00099
O13 -0.00008 0.00051 0.00040
O14 -0.00047 0.00304 -0.00148
O15 -0.00165 0.00154 -0.00012
O16 0.00042 0.00075 -0.00536
O17 0.00017 0.00187 -0.00074
O18 -0.00275 -0.00248 0.00552
O19 -0.00283 -0.00306 0.00034
O20 -0.00281 0.00358 0.00139
O21 -0.00068 0.00176 -0.00044
O22 0.00082 0.00037 -0.00047
O23 -0.00160 -0.00034 -0.00027
O24 -0.00067 -0.00061 0.00065
O25 0.00681 0.00955 -0.00095
O26 0.00621 0.00933 -0.04014
O27 0.04291 -0.01236 0.00853
O28 -0.00005 -0.00187 -0.00088
O29 0.00054 0.00153 0.00017
O30 0.00452 0.00077 -0.00088
O31 -0.00314 -0.00608 -0.00065
O32 0.00251 -0.00158 -0.00214
O33 0.00286 0.00177 -0.00032
O34 0.00960 -0.00514 0.00146
O35 0.00129 -0.00157 -0.00224
O36 -0.00161 -0.00464 -0.00067
Se1 0.00509 0.00371 -0.00335
Se2 0.00856 -0.00059 -0.00622
Se3 -0.00355 -0.00031 -0.00052
Se4 -0.00645 0.00005 0.00247
Se5 -0.00116 0.00160 0.00147
Se6 -0.00213 -0.00132 0.00359
Se7 0.00187 -0.00316 0.00259
Se8 0.00234 0.00729 0.00153
Se9 -0.00376 -0.01624 -0.00036
Se10 -0.00412 0.01101 0.00144
Se11 0.16995 0.34390 0.02121
Se12 0.00148 -0.00402 0.00104
Sr1 0.00015 -0.00030 0.00031
Sr2 0.00002 -0.00129 -0.00045
Sr3 0.01488 0.01548 0.00691
Sr4 -0.00016 0.00707 0.00511
Cd1 0.00033 -0.00303 0.00011
Cd2 0.00003 0.00100 0.00179
Cd3 -0.00830 0.00409 0.00561
Cd4 -0.00540 -0.00135 -0.00817
Eu1 0.00212 -0.01078 0.00338
Eu2 0.00354 -0.00356 -0.00569
Eu3 -0.00185 -0.00138 0.00284
Eu4 0.00754 0.00681 0.00161

O5 moved by -0.00629 -0.01362 -0.00003; energy -168580.061833
O1 -0.00161 0.00424 -0.00351
O2 -0.00020 0.00072 -0.00183
O3 -0.00420 -0.00138 -0.00450
O4 0.00413 -0.00490 -0.00294
O5 0.26511 0.41301 0.00628
O6 -0.00213 -0.00220 0.00211
O7 -0.00051 -0.00180 0.00015
O8 -0.00035 0.00318 0.00456
O9 0.00100 0.00085 -0.00163
O10 0.00498 -0.00326 -0.00672
O11 -0.00252 -0.01709 0.00236
O12 -0.00319 -0.00766 0.00091
O13 0.00078 0.00088 -0.00059
O14 -0.00021 -0.00233 0.00220
O15 0.00116 0.00071 -0.00018
O16 0.00103 -0.00068 0.00123
O17 -0.00045 -0.00236 0.00002
O18 0.00373 0.00314 -0.00552
O19 0.00303 0.00281 -0.00073
O20 0.00102 -0.00325 -0.00024
O21 -0.00113 -0.00139 0.00080
O22 0.00082 -0.00185 -0.00024
O23 0.00130 0.00219 0.00093
O24 -0.00024 0.00040 -0.00018
O25 -0.00801 -0.01008 0.00075
O26 -0.00674 -0.01144 0.04308
O27 -0.04393 0.01358 -0.00855
O28 -0.00108 0.00250 0.00302
O29 -0.00116 -0.00042 0.00065
O30 -0.00566 0.00077 0.00133
O31 0.00360 0.00715 0.00139
O32 -0.00056 -0.00129 0.00033
O33 -0.00158 -0.00145 -0.00048
O34 -0.00997 0.00458 0.00087
O35 -0.00028 0.00052 0.00026
O36 0.00146 0.00205 -0.00051
Se1 -0.00157 -0.00528 0.00232
Se2 -0.00798 -0.00136 0.00283
Se3 0.00362 -0.00083 0.00191
Se4 0.00245 0.00371 -0.00247
Se5 -0.00142 0.00044 0.00029
Se6 -0.00011 0.00252 0.00008
Se7 0.00176 0.00112 -0.00297
Se8 -0.00330 -0.00578 0.00155
Se9 0.00755 0.01444 -0.00128
Se10 0.00457 -0.01098 -0.00467
Se11 -0.19109 -0.37595 -0.02192
Se12 0.00181 0.00182 0.00004
Sr1 -0.00006 0.00122 0.00052
Sr2 0.00006 0.00148 0.00124
Sr3 -0.01402 -0.01596 -0.00713
Sr4 -0.00166 -0.00686 -0.00525
Cd1 -0.00082 0.00167 0.00115
Cd2 0.00146 -0.00104 -0.00048
Cd3 0.01007 -0.00380 -0.00540
Cd4 0.00432 0.00202 0.00792
Eu1 -0.00319 0.01073 -0.00334
Eu2 -0.00435 0.00443 0.00437
Eu3 0.00179 0.00230 -0.00308
Eu4 -0.00737 -0.00850 -0.00116

O5 moved by 0.00224 0.00085 0.01481; energy -168580.064775
O1 0.00241 -0.00132 0.00144
O2 -0.00015 -0.00026 0.00090
O3 0.00190 0.00019 0.00275
O4 -0.00076 0.00269 -0.00396
O5 -0.06696 -0.04517 -0.07549
O6 -0.00013 -0.00018 0.00108
O7 0.00024 0.00026 0.00063
O8 -0.00060 -0.00024 0.00431
O9 0.00157 -0.00100 0.00188
O10 -0.00396 0.00643 0.00648
O11 -0.00250 -0.00058 -0.00268
O12 -0.00205 0.00380 -0.00237
O13 -0.00009 0.00015 0.00144
O14 -0.00034 -0.00267 0.00130
O15 0.00007 0.00076 0.00103
O16 0.00036 -0.00026 0.00007
O17 0.00008 -0.00020 0.00052
O18 0.00031 0.00220 0.00395
O19 -0.00159 0.00057 -0.00166
O20 -0.00093 0.00046 -0.00065
O21 -0.00099 0.00060 -0.00074
O22 0.00122 -0.00071 0.00069
O23 0.00051 -0.00068 -0.00027
O24 0.00134 -0.00083 0.00273
O25 0.00177 0.00224 -0.00041
O26 -0.01503 -0.03570 -0.00890
O27 0.01490 0.00498 -0.00759
O28 -0.00076 -0.00001 0.00074
O29 -0.00039 0.00021 0.00108
O30 0.00261 0.00121 -0.00193
O31 -0.00285 0.00006 0.00079
O32 0.00076 -0.00134 -0.00054
O33 0.00058 0.00082 -0.00160
O34 0.00065 -0.00047 0.00080
O35 0.00073 0.00011 0.00044
O36 0.00232 -0.00141 0.00163
Se1 -0.00047 0.00277 -0.00438
Se2 0.00559 -0.00534 -0.00023
Se3 -0.00119 0.00027 -0.00151
Se4 -0.00065 0.00125 0.00036
Se5 -0.00211 0.00155 -0.00196
Se6 -0.00115 0.00072 -0.00046
Se7 0.00178 -0.00020 -0.00254
Se8 0.00026 0.00042 -0.00547
Se9 0.00191 -0.00280 0.00396
Se10 0.00044 0.00110 0.00036
Se11 0.03888 0.06689 0.06216
Se12 0.00043 -0.00167 0.00300
Sr1 0.00009 0.00073 -0.00133
Sr2 -0.00033 0.00026 -0.00295
Sr3 0.01017 0.00764 0.00958
Sr4 0.00081 0.00085 -0.00648
Cd1 -0.00017 -0.00124 0.00326
Cd2 0.00031 -0.00002 -0.00128
Cd3 -0.00126 0.00137 0.00412
Cd4 -0.00232 -0.00061 -0.00195
Eu1 -0.00122 0.00080 0.00092
Eu2 0.00071 -0.00196 -0.00222
Eu3 0.00110 0.00125 -0.00096
Eu4 0.01413 -0.00876 0.01808

O5 moved by -0.00224 -0.00085 -0.01481; energy -168580.064775
O1 -0.00327 0.00178 -0.00129
O2 0.00055 0.00038 -0.00359
O3 -0.00167 0.00003 -0.00201
O4 0.00067 -0.00110 0.00427
O5 0.06632 0.04126 0.07529
O6 0.00100 -0.00052 -0.00056
O7 0.00038 0.00031 -0.00104
O8 0.00080 -0.00016 -0.00427
O9 -0.00173 -0.00018 -0.00520
O10 0.00400 -0.00674 -0.00609
O11 0.00105 0.00121 0.00268
O12 0.00091 -0.00260 0.00428
O13 0.00078 0.00124 -0.00163
O14 -0.00034 0.00348 -0.00062
O15 -0.00058 0.00149 -0.00133
O16 0.00108 0.00033 -0.00426
O17 -0.00038 -0.00027 -0.00125
O18 0.00059 -0.00169 -0.00413
O19 0.00197 -0.00090 0.00125
O20 -0.00089 -0.00012 0.00182
O21 -0.00082 -0.00021 0.00110
O22 0.00041 -0.00076 -0.00140
O23 -0.00081 0.00248 0.00091
O24 -0.00221 0.00060 -0.00224
O25 -0.00291 -0.00271 0.00029
O26 0.01443 0.03357 0.01113
O27 -0.01503 -0.00413 0.00796
O28 -0.00033 0.00064 0.00140
O29 -0.00020 0.00092 -0.00026
O30 -0.00379 0.00033 0.00241
O31 0.00322 0.00099 -0.00002
O32 0.00122 -0.00154 -0.00130
O33 0.00074 -0.00049 0.00080
O34 -0.00088 -0.00009 0.00155
O35 0.00028 -0.00116 -0.00242
O36 -0.00249 -0.00121 -0.00279
Se1 0.00394 -0.00426 0.00330
Se2 -0.00495 0.00332 -0.00315
Se3 0.00129 -0.00145 0.00293
Se4 -0.00344 0.00249 -0.00029
Se5 -0.00046 0.00049 0.00372
Se6 -0.00109 0.00047 0.00415
Se7 0.00183 -0.00187 0.00223
Se8 -0.00126 0.00109 0.00874
Se9 0.00179 0.00091 -0.00561
Se10 -0.00024 -0.00112 -0.00355
Se11 -0.03783 -0.06375 -0.06240
Se12 0.00287 -0.00051 -0.00195
Sr1 0.00001 0.00020 0.00216
Sr2 0.00039 -0.00011 0.00377
Sr3 -0.01055 -0.00915 -0.01083
Sr4 -0.00254 -0.00050 0.00632
Cd1 -0.00036 -0.00010 -0.00203
Cd2 0.00115 -0.00001 0.00261
Cd3 0.00292 -0.00105 -0.00380
Cd4 0.00122 0.00130 0.00154
Eu1 0.00025 -0.00096 -0.00081
Eu2 -0.00141 0.00289 0.00082
Eu3 -0.00118 -0.00037 0.00070
Eu4 -0.01448 0.00761 -0.01803

O6 moved by 0.01500 -0.00004 0.00001; energy -168580.063730
O1 -0.00283 -0.00034 0.00233
O2 0.00041 0.00059 -0.00188
O3 0.00220 -0.00117 0.00106
O4 -0.00195 -0.00011 0.00421
O5 0.00088 0.00185 -0.00066
O6 -0.22735 -0.12329 0.13909
O7 0.00342 0.00080 0.00244
O8 0.00026 -0.00064 0.00050
O9 0.00025 -0.00182 -0.00146
O10 -0.00312 0.00178 0.00090
O11 -0.00117 -0.00120 -0.00105
O12 -0.00126 -0.00180 -0.00379
O13 0.00349 0.00819 -0.00588
O14 -0.00073 0.00034 -0.00206
O15 -0.00251 -0.00026 -0.00564
O16 0.00424 -0.00029 0.00100
O17 0.00467 0.00415 0.00164
O18 0.00078 0.00033 -0.00057
O19 -0.00008 -0.00045 -0.00073
O20 -0.00008 -0.00010 0.00009
O21 -0.00062 0.00018 -0.00030
O22 0.00835 -0.00281 -0.00385
O23 0.00237 -0.00188 0.00508
O24 0.00220 -0.00790 0.00174
O25 -0.00006 0.00026 -0.00140
O26 0.00487 0.00291 -0.00523
O27 -0.00103 0.00186 -0.00081
O28 -0.00054 0.00037 0.00009
O29 -0.00180 -0.00165 0.00095
O30 -0.00018 0.00088 0.00017
O31 0.00221 0.00961 0.00287
O32 -0.01407 0.02153 0.01344
O33 -0.03757 -0.00379 -0.00724
O34 -0.00095 0.00070 -0.00025
O35 0.00147 0.00367 0.00118
O36 -0.00065 0.00030 -0.00234
Se1 -0.00038 0.00356 -0.00568
Se2 0.00475 -0.00761 -0.00867
Se3 -0.00308 -0.00300 0.00043
Se4 0.22190 0.12082 -0.13857
Se5 -0.00388 -0.00472 0.00344
Se6 -0.00665 0.00067 -0.00175
Se7 0.00739 -0.00025 0.00441
Se8 -0.00121 0.00139 0.00189
Se9 0.00402 -0.00011 0.00341
Se10 0.00118 -0.00042 -0.00067
Se11 0.00008 -0.00231 0.00492
Se12 0.00113 -0.00113 0.00096
Sr1 0.02269 -0.00067 -0.00475
Sr2 0.01451 -0.01278 0.00698
Sr3 -0.00019 0.00004 -0.00145
Sr4 -0.00518 -0.00528 -0.00143
Cd1 0.00330 0.00268 0.00040
Cd2 0.00517 0.00127 -0.00308
Cd3 0.00154 -0.00538 0.00238
Cd4 -0.00016 -0.00025 0.00108
Eu1 -0.00886 0.00305 -0.00011
Eu2 -0.00152 0.00119 0.00119
Eu3 -0.00121 0.00043 0.00050
Eu4 0.00112 -0.00198 0.00053

O6 moved by -0.01500 0.00004 -0.00001; energy -168580.063725
O1 0.00196 0.00083 -0.00223
O2 -0.00002 -0.00047 -0.00079
O3 -0.00205 0.00140 -0.00033
O4 0.00190 0.00171 -0.00392
O5 -0.00079 -0.00297 0.00102
O6 0.22661 0.11534 -0.13224
O7 -0.00283 -0.00028 -0.00285
O8 -0.00006 0.00024 -0.00044
O9 -0.00041 0.00066 -0.00186
O10 0.00331 -0.00215 -0.00059
O11 -0.00030 0.00179 0.00108
O12 0.00011 0.00293 0.00573
O13 -0.00283 -0.00692 0.00577
O14 0.00007 0.00042 0.00274
O15 0.00205 0.00252 0.00540
O16 -0.00285 0.00037 -0.00519
O17 -0.00502 -0.00472 -0.00241
O18 0.00017 0.00028 0.00046
O19 0.00046 0.00015 0.00030
O20 -0.00173 0.00043 0.00106
O21 -0.00120 0.00019 0.00068
O22 -0.00685 0.00137 0.00323
O23 -0.00272 0.00378 -0.00448
O24 -0.00310 0.00778 -0.00127
O25 -0.00114 -0.00081 0.00130
O26 -0.00516 -0.00466 0.00735
O27 0.00074 -0.00090 0.00090
O28 -0.00057 0.00026 0.00204
O29 0.00122 0.00277 -0.00014
O30 -0.00103 0.00066 0.00032
O31 -0.00182 -0.00863 -0.00212
O32 0.01576 -0.02456 -0.01508
O33 0.03837 0.00381 0.00652
O34 0.00070 -0.00126 0.00261
O35 -0.00046 -0.00477 -0.00318
O36 0.00049 -0.00292 0.00119
Se1 0.00388 -0.00518 0.00465
Se2 -0.00435 0.00563 0.00529
Se3 0.00326 0.00186 0.00100
Se4 -0.22087 -0.10896 0.13064
Se5 0.00133 0.00682 -0.00170
Se6 0.00450 0.00051 0.00548
Se7 -0.00387 -0.00178 -0.00474
Se8 0.00024 0.00010 0.00132
Se9 -0.00027 -0.00171 -0.00512
Se10 -0.00097 0.00037 -0.00251
Se11 -0.00006 0.00356 -0.00581
Se12 0.00218 -0.00104 0.00009
Sr1 -0.02501 0.00156 0.00653
Sr2 -0.01445 0.01243 -0.00586
Sr3 -0.00062 -0.00200 0.00019
Sr4 0.00343 0.00556 0.00127
Cd1 -0.00389 -0.00401 0.00084
Cd2 -0.00374 -0.00126 0.00446
Cd3 0.00019 0.00577 -0.00213
Cd4 -0.00092 0.00096 -0.00141
Eu1 0.00789 -0.00312 0.00021
Eu2 0.00080 -0.00025 -0.00257
Eu3 0.00117 0.00047 -0.00077
Eu4 -0.00086 0.00006 0.00000

O6 moved by 0.00629 0.01362 0.00003; energy -168580.063091
O1 -0.00270 0.00158 0.00077
O2 -0.00040 0.00186 -0.00210
O3 -0.00229 0.00070 0.00232
O4 -0.00174 -0.00122 0.00629
O5 0.00076 0.00210 -0.00016
O6 -0.21037 -0.24904 0.19328
O7 -0.00096 -0.00265 -0.00027
O8 -0.00102 0.00196 -0.00255
O9 0.00026 0.00333 -0.00216
O10 0.00233 0.00850 0.00490
O11 -0.00077 -0.00201 -0.00123
O12 -0.00073 -0.00199 -0.00261
O13 0.00881 0.00929 -0.00862
O14 -0.00027 -0.00070 -0.00194
O15 -0.00155 -0.00137 -0.00125
O16 0.00287 -0.00086 0.00151
O17 0.00299 0.00218 0.00066
O18 0.00112 0.00119 -0.00158
O19 -0.00042 -0.00028 -0.00099
O20 -0.00023 -0.00050 0.00010
O21 -0.00075 0.00003 -0.00054
O22 0.00441 -0.00220 -0.00264
O23 -0.00074 -0.00198 0.00278
O24 -0.00482 -0.00097 0.00071
O25 0.00018 0.00007 -0.00127
O26 0.00335 0.00141 -0.00364
O27 0.00039 0.00208 -0.00137
O28 -0.00084 0.00100 -0.00069
O29 -0.00099 -0.00234 0.00134
O30 -0.00018 0.00139 0.00017
O31 0.00497 0.01362 0.00352
O32 0.01811 0.03940 -0.00455
O33 -0.01923 0.00470 -0.02407
O34 -0.00189 0.00143 -0.00150
O35 0.00187 0.00560 0.00227
O36 -0.00052 0.00089 -0.00285
Se1 0.00307 0.00093 -0.00128
Se2 -0.00283 -0.00755 -0.01268
Se3 -0.00010 -0.00440 0.00097
Se4 0.19637 0.18436 -0.15345
Se5 -0.00481 -0.00693 0.00389
Se6 -0.00290 0.00323 -0.00162
Se7 0.00356 0.00347 0.00270
Se8 0.00043 -0.00196 0.00317
Se9 0.00243 0.00130 0.00276
Se10 0.00218 -0.00101 0.00028
Se11 -0.00096 -0.00220 0.00375
Se12 0.00078 -0.00103 0.00121
Sr1 0.00704 0.00479 -0.00149
Sr2 -0.00014 0.00720 0.00008
Sr3 0.00146 -0.00184 -0.00301
Sr4 -0.00864 -0.00746 -0.00154
Cd1 0.00467 0.00481 0.00290
Cd2 0.00491 -0.00406 -0.00758
Cd3 0.00059 -0.00997 0.00463
Cd4 -0.00112 -0.00062 0.00168
Eu1 -0.00524 0.00325 -0.00070
Eu2 -0.00060 0.00101 0.00087
Eu3 0.00007 0.00033 0.00133
Eu4 0.00072 -0.00184 0.00101

O6 moved by -0.00629 -0.01362 -0.00003; energy -168580.063177
O1 0.00177 -0.00113 -0.00062
O2 0.00079 -0.00174 -0.00059
O3 0.00248 -0.00046 -0.00160
O4 0.00170 0.00286 -0.00607
O5 -0.00067 -0.00324 0.00052
O6 0.19790 0.23646 -0.17796
O7 0.00151 0.00321 -0.00019
O8 0.00122 -0.00238 0.00264
O9 -0.00040 -0.00451 -0.00115
O10 -0.00218 -0.00909 -0.00469
O11 -0.00069 0.00259 0.00125
O12 -0.00040 0.00314 0.00454
O13 -0.00819 -0.00798 0.00854
O14 -0.00040 0.00146 0.00259
O15 0.00107 0.00361 0.00090
O16 -0.00145 0.00091 -0.00568
O17 -0.00330 -0.00264 -0.00139
O18 -0.00017 -0.00059 0.00148
O19 0.00080 -0.00003 0.00056
O20 -0.00159 0.00085 0.00106
O21 -0.00107 0.00035 0.00090
O22 -0.00280 0.00072 0.00193
O23 0.00047 0.00381 -0.00211
O24 0.00396 0.00071 -0.00023
O25 -0.00136 -0.00061 0.00115
O26 -0.00366 -0.00322 0.00580
O27 -0.00066 -0.00113 0.00145
O28 -0.00026 -0.00037 0.00281
O29 0.00038 0.00344 -0.00053
O30 -0.00104 0.00016 0.00031
O31 -0.00461 -0.01266 -0.00279
O32 -0.01527 -0.04104 0.00215
O33 0.02039 -0.00451 0.02311
O34 0.00161 -0.00198 0.00384
O35 -0.00087 -0.00667 -0.00423
O36 0.00037 -0.00349 0.00171
Se1 0.00039 -0.00243 0.00017
Se2 0.00331 0.00553 0.00935
Se3 0.00025 0.00321 0.00045
Se4 -0.18773 -0.16919 0.13906
Se5 0.00223 0.00896 -0.00213
Se6 0.00072 -0.00200 0.00533
Se7 0.00005 -0.00551 -0.00297
Se8 -0.00141 0.00349 0.00002
Se9 0.00128 -0.00312 -0.00445
Se10 -0.00194 0.00096 -0.00346
Se11 0.00095 0.00348 -0.00467
Se12 0.00253 -0.00116 -0.00014
Sr1 -0.00728 -0.00378 0.00246
Sr2 0.00052 -0.00754 0.00099
Sr3 -0.00231 -0.00010 0.00176
Sr4 0.00678 0.00778 0.00135
Cd1 -0.00519 -0.00615 -0.00169
Cd2 -0.00339 0.00410 0.00890
Cd3 0.00118 0.01032 -0.00431
Cd4 0.00004 0.00134 -0.00199
Eu1 0.00426 -0.00336 0.00077
Eu2 -0.00014 -0.00006 -0.00221
Eu3 -0.00012 0.00054 -0.00159
Eu4 -0.00045 -0.00009 -0.00046

O6 moved by 0.00224 0.00085 0.01481; energy -168580.064439
O1 0.00170 -0.00023 -0.00091
O2 0.00078 -0.00045 -0.00227
O3 0.00125 -0.00013 -0.00159
O4 0.00021 0.00183 0.00127
O5 -0.00057 -0.00176 0.00109
O6 0.09188 0.10760 -0.15344
O7 0.00562 0.00227 0.00169
O8 0.00063 -0.00156 0.00173
O9 -0.00051 -0.00364 -0.00152
O10 -0.00148 0.00195 -0.00191
O11 -0.00103 0.00178 0.00177
O12 -0.00048 0.00139 0.00294
O13 -0.00523 -0.00493 0.00376
O14 -0.00137 0.00145 0.00891
O15 -0.00204 0.00338 0.00537
O16 -0.00025 0.00070 -0.00639
O17 -0.00066 -0.00140 -0.00202
O18 0.00000 -0.00006 0.00137
O19 0.00054 0.00042 0.00093
O20 -0.00108 0.00041 0.00183
O21 -0.00041 -0.00009 0.00171
O22 0.00082 -0.00019 0.00051
O23 0.00255 -0.00059 -0.00125
O24 -0.00148 0.00182 -0.00370
O25 -0.00173 -0.00091 0.00196
O26 -0.00236 -0.00201 0.00342
O27 -0.00159 -0.00015 0.00244
O28 -0.00035 0.00018 0.00356
O29 0.00089 0.00439 0.00158
O30 -0.00092 -0.00007 0.00101
O31 0.00030 0.00170 0.00075
O32 0.01206 -0.00881 -0.02251
O33 -0.00717 -0.02114 0.02297
O34 0.00223 -0.00147 0.00451
O35 -0.00017 -0.00317 -0.00287
O36 0.00049 -0.00245 0.00130
Se1 0.00151 0.00025 0.00358
Se2 0.00230 -0.00152 -0.00031
Se3 -0.00078 0.00029 0.00208
Se4 -0.09584 -0.07249 0.13490
Se5 0.00065 0.00510 -0.00139
Se6 -0.00439 -0.00369 0.00462
Se7 0.00107 -0.00529 -0.00885
Se8 -0.00089 0.00220 0.00041
Se9 0.00269 -0.00217 -0.00553
Se10 -0.00210 0.00069 -0.00405
Se11 0.00140 0.00152 -0.00330
Se12 0.00177 -0.00052 -0.00179
Sr1 0.00061 0.00065 0.00561
Sr2 0.00372 -0.00162 0.00746
Sr3 0.00040 -0.00115 -0.00063
Sr4 0.00138 0.00143 0.00308
Cd1 -0.00547 -0.00266 -0.00596
Cd2 0.00014 -0.00446 0.00385
Cd3 -0.00014 0.00784 -0.00157
Cd4 -0.00125 0.00001 -0.00323
Eu1 0.00187 -0.00193 0.00087
Eu2 0.00121 0.00009 -0.00324
Eu3 -0.00057 0.00115 -0.00179
Eu4 -0.00041 0.00026 -0.00288

O6 moved by -0.00224 -0.00085 -0.01481; energy -168580.064425
O1 -0.00262 0.00069 0.00106
O2 -0.00038 0.00057 -0.00044
O3 -0.00105 0.00035 0.00231
O4 -0.00032 -0.00025 -0.00092
O5 0.00065 0.00061 -0.00071
O6 -0.09543 -0.11255 0.15600
O7 -0.00492 -0.00171 -0.00207
O8 -0.00043 0.00113 -0.00166
O9 0.00034 0.00244 -0.00181
O10 0.00160 -0.00238 0.00220
O11 -0.00043 -0.00120 -0.00173
O12 -0.00064 -0.00022 -0.00096
O13 0.00587 0.00627 -0.00392
O14 0.00067 -0.00066 -0.00807
O15 0.00146 -0.00109 -0.00557
O16 0.00169 -0.00062 0.00218
O17 0.00037 0.00092 0.00127
O18 0.00096 0.00066 -0.00147
O19 -0.00017 -0.00073 -0.00135
O20 -0.00074 -0.00008 -0.00065
O21 -0.00140 0.00047 -0.00133
O22 0.00085 -0.00129 -0.00124
O23 -0.00285 0.00243 0.00190
O24 0.00063 -0.00207 0.00417
O25 0.00055 0.00036 -0.00206
O26 0.00201 0.00020 -0.00121
O27 0.00134 0.00111 -0.00234
O28 -0.00076 0.00046 -0.00144
O29 -0.00147 -0.00322 -0.00075
O30 -0.00029 0.00161 -0.00051
O31 0.00010 -0.00062 0.00004
O32 -0.01024 0.00580 0.02072
O33 0.00900 0.02226 -0.02438
O34 -0.00252 0.00093 -0.00217
O35 0.00117 0.00209 0.00086
O36 -0.00066 -0.00015 -0.00247
Se1 0.00196 -0.00177 -0.00468
Se2 -0.00176 -0.00054 -0.00317
Se3 0.00090 -0.00146 -0.00063
Se4 0.09558 0.08027 -0.13650
Se5 -0.00322 -0.00304 0.00317
Se6 0.00209 0.00484 -0.00090
Se7 0.00257 0.00316 0.00843
Se8 -0.00008 -0.00068 0.00280
Se9 0.00101 0.00037 0.00380
Se10 0.00235 -0.00074 0.00086
Se11 -0.00141 -0.00023 0.00233
Se12 0.00154 -0.00165 0.00283
Sr1 -0.00036 0.00026 -0.00482
Sr2 -0.00353 0.00155 -0.00659
Sr3 -0.00123 -0.00079 -0.00064
Sr4 -0.00311 -0.00112 -0.00321
Cd1 0.00495 0.00131 0.00715
Cd2 0.00133 0.00439 -0.00243
Cd3 0.00185 -0.00756 0.00178
Cd4 0.00015 0.00068 0.00290
Eu1 -0.00282 0.00182 -0.00078
Eu2 -0.00191 0.00085 0.00187
Eu3 0.00050 -0.00025 0.00153
Eu4 0.00068 -0.00215 0.00339

O7 moved by 0.01500 -0.00004 0.00001; energy -168580.063753
O1 0.00076 0.00053 -0.00070
O2 -0.00053 -0.00157 -0.00155
O3 -0.00430 0.00150 0.00176
O4 0.00029 0.00075 0.00024
O5 0.00003 0.00032 0.00006
O6 0.00352 -0.00314 0.00524
O7 -0.22456 -0.19181 -0.03259
O8 -0.00140 0.00643 -0.00190
O9 0.00022 0.00416 -0.00248
O10 0.00267 0.00065 0.00313
O11 -0.00224 0.00060 -0.00033
O12 -0.00150 0.00043 0.00109
O13 0.00529 0.00155 -0.00144
O14 0.00088 -0.00129 -0.00713
O15 0.00993 -0.00504 -0.00033
O16 0.00274 0.01480 -0.02058
O17 0.00033 -0.00423 -0.00325
O18 0.00200 0.00378 -0.00089
O19 0.00128 -0.00016 0.00007
O20 0.00032 -0.00006 0.00065
O21 0.00103 -0.00047 0.00201
O22 0.04648 0.02705 0.01586
O23 0.00099 0.00118 -0.00065
O24 0.00095 0.00028 0.00056
O25 -0.00283 -0.00027 0.00159
O26 -0.00076 -0.00041 -0.00024
O27 -0.00072 0.00103 -0.00010
O28 0.00005 -0.00250 0.00113
O29 0.00086 -0.00446 -0.00179
O30 -0.00063 0.00027 0.00074
O31 0.00101 0.00164 0.00035
O32 0.00054 -0.00335 -0.00086
O33 0.00161 -0.00090 0.00137
O34 0.00066 -0.00098 0.00100
O35 0.00049 -0.00030 -0.00071
O36 0.00043 -0.00111 -0.00098
Se1 -0.00038 -0.00181 0.00042
Se2 -0.00272 -0.00115 -0.00236
Se3 0.00396 0.00181 0.00212
Se4 -0.00053 0.00681 -0.00548
Se5 -0.00382 0.00017 0.00229
Se6 0.13789 0.14465 0.01676
Se7 -0.00264 0.00660 0.00618
Se8 -0.00147 -0.00452 0.00249
Se9 0.00336 0.00022 -0.00093
Se10 -0.00060 0.00078 -0.00229
Se11 0.00019 -0.00046 0.00020
Se12 0.00018 -0.00067 -0.00065
Sr1 -0.00933 0.00170 0.00419
Sr2 0.01517 0.01045 0.00768
Sr3 0.00032 -0.00146 -0.00135
Sr4 0.00116 -0.00423 0.00082
Cd1 -0.00170 0.00019 0.00190
Cd2 -0.00062 0.00256 -0.00019
Cd3 0.00036 0.00094 -0.00029
Cd4 0.00141 0.00049 -0.00002
Eu1 0.00130 0.00217 0.00363
Eu2 -0.00474 -0.00240 -0.00611
Eu3 0.01736 -0.00504 0.01056
Eu4 -0.00008 -0.00271 0.00203

O7 moved by -0.01500 0.00004 -0.00001; energy -168580.063766
O1 -0.00168 -0.00005 0.00084
O2 0.00091 0.00174 -0.00113
O3 0.00453 -0.00125 -0.00100
O4 -0.00038 0.00085 0.00008
O5 0.00005 -0.00146 0.00030
O6 -0.00271 0.00246 -0.00481
O7 0.22074 0.18329 0.03131
O8 0.00161 -0.00691 0.00200
O9 -0.00037 -0.00543 -0.00082
O10 -0.00259 -0.00111 -0.00290
O11 0.00080 -0.00002 0.00032
O12 0.00037 0.00073 0.00081
O13 -0.00465 -0.00017 0.00127
O14 -0.00155 0.00208 0.00799
O15 -0.01053 0.00742 0.00003
O16 -0.00140 -0.01449 0.01651
O17 -0.00065 0.00375 0.00251
O18 -0.00112 -0.00322 0.00079
O19 -0.00091 -0.00013 -0.00049
O20 -0.00215 0.00038 0.00052
O21 -0.00287 0.00084 -0.00165
O22 -0.04325 -0.02741 -0.01600
O23 -0.00131 0.00065 0.00131
O24 -0.00186 -0.00049 -0.00010
O25 0.00166 -0.00028 -0.00178
O26 0.00044 -0.00139 0.00241
O27 0.00046 -0.00008 0.00018
O28 -0.00115 0.00314 0.00099
O29 -0.00143 0.00568 0.00266
O30 -0.00059 0.00128 -0.00024
O31 -0.00062 -0.00057 0.00043
O32 0.00144 0.00050 -0.00097
O33 -0.00031 0.00123 -0.00219
O34 -0.00094 0.00043 0.00135
O35 0.00053 -0.00078 -0.00128
O36 -0.00060 -0.00150 -0.00019
Se1 0.00389 0.00027 -0.00149
Se2 0.00332 -0.00087 -0.00104
Se3 -0.00381 -0.00301 -0.00072
Se4 -0.00358 -0.00313 0.00560
Se5 0.00127 0.00191 -0.00054
Se6 -0.13635 -0.13435 -0.01276
Se7 0.00611 -0.00879 -0.00657
Se8 0.00052 0.00607 0.00068
Se9 0.00033 -0.00205 -0.00071
Se10 0.00084 -0.00084 -0.00088
Se11 -0.00019 0.00174 -0.00112
Se12 0.00314 -0.00151 0.00170
Sr1 0.00949 -0.00077 -0.00331
Sr2 -0.01584 -0.01123 -0.00743
Sr3 -0.00116 -0.00049 0.00009
Sr4 -0.00297 0.00458 -0.00101
Cd1 0.00118 -0.00153 -0.00070
Cd2 0.00210 -0.00264 0.00154
Cd3 0.00138 -0.00065 0.00055
Cd4 -0.00254 0.00024 -0.00026
Eu1 -0.00229 -0.00228 -0.00361
Eu2 0.00406 0.00333 0.00472
Eu3 -0.01723 0.00545 -0.01033
Eu4 0.00034 0.00081 -0.00152

O7 moved by 0.00629 0.01362 0.00003; energy -168580.061869
O1 0.00221 0.00183 -0.00164
O2 -0.00399 0.00627 0.00129
O3 -0.00430 0.00365 0.00710
O4 0.00032 0.00009 0.00071
O5 0.00072 0.00157 -0.00010
O6 0.00224 -0.00468 0.00433
O7 -0.27542 -0.40253 -0.02516
O8 0.00203 0.01662 -0.00271
O9 0.00253 0.00808 -0.00184
O10 0.00410 0.00133 0.00452
O11 -0.00032 -0.00289 -0.00418
O12 -0.00181 -0.00081 0.00097
O13 0.00591 0.00118 -0.00196
O14 0.00020 -0.00162 -0.00302
O15 0.00689 -0.00341 -0.00038
O16 0.01303 0.00958 -0.04506
O17 -0.00322 -0.00602 -0.00079
O18 0.00818 0.00958 -0.00054
O19 0.00164 0.00157 -0.00046
O20 0.00026 -0.00161 -0.00053
O21 -0.00313 -0.00248 -0.00059
O22 0.04184 -0.01694 0.01188
O23 0.00178 0.00127 -0.00152
O24 0.00186 0.00118 0.00071
O25 -0.00376 -0.00283 0.00507
O26 -0.00065 -0.00005 -0.00208
O27 -0.00093 0.00157 -0.00016
O28 -0.00077 0.00297 -0.00100
O29 -0.00465 -0.00323 0.00089
O30 -0.00090 0.00052 0.00087
O31 0.00065 0.00243 0.00028
O32 -0.00054 -0.00270 -0.00175
O33 0.00068 -0.00062 0.00019
O34 -0.00092 0.00021 0.00078
O35 -0.00131 0.00242 -0.00006
O36 -0.00029 0.00022 -0.00127
Se1 -0.00319 -0.00351 0.00183
Se2 -0.00317 -0.00077 -0.00300
Se3 0.00780 -0.00098 -0.00352
Se4 0.00119 0.00698 -0.00295
Se5 -0.00188 -0.00197 0.00179
Se6 0.19807 0.36956 0.03963
Se7 -0.00024 0.01002 0.00377
Se8 -0.00661 -0.01435 0.00247
Se9 0.00456 0.00522 -0.00085
Se10 0.00024 -0.00207 0.00149
Se11 -0.00030 -0.00165 0.00113
Se12 0.00160 0.00008 0.00139
Sr1 -0.00964 0.00450 0.00491
Sr2 0.01260 0.01405 0.00727
Sr3 -0.00045 -0.00219 -0.00172
Sr4 0.00261 -0.01022 0.00377
Cd1 -0.00117 0.00033 0.00186
Cd2 0.00158 -0.00214 0.00022
Cd3 0.00071 -0.00048 -0.00007
Cd4 0.00274 -0.00322 -0.00454
Eu1 0.00121 0.00737 0.00514
Eu2 -0.00558 -0.00149 -0.00797
Eu3 0.00848 0.00798 0.00221
Eu4 -0.00137 -0.00273 0.00288

O7 moved by -0.00629 -0.01362 -0.00003; energy -168580.062040
O1 -0.00308 -0.00135 0.00175
O2 0.00445 -0.00616 -0.00399
O3 0.00455 -0.00340 -0.00640
O4 -0.00041 0.00153 -0.00043
O5 -0.00063 -0.00270 0.00045
O6 -0.00134 0.00400 -0.00377
O7 0.25462 0.37281 0.02424
O8 -0.00183 -0.01717 0.00290
O9 -0.00264 -0.00928 -0.00146
O10 -0.00405 -0.00176 -0.00433
O11 -0.00112 0.00348 0.00414
O12 0.00066 0.00197 0.00093
O13 -0.00528 0.00023 0.00181
O14 -0.00085 0.00238 0.00364
O15 -0.00732 0.00563 0.00008
O16 -0.01128 -0.00921 0.04014
O17 0.00289 0.00558 0.00010
O18 -0.00721 -0.00897 0.00053
O19 -0.00125 -0.00188 0.00002
O20 -0.00207 0.00194 0.00169
O21 0.00130 0.00286 0.00097
O22 -0.03957 0.01510 -0.01238
O23 -0.00206 0.00055 0.00214
O24 -0.00273 -0.00140 -0.00024
O25 0.00256 0.00224 -0.00526
O26 0.00031 -0.00174 0.00421
O27 0.00065 -0.00061 0.00025
O28 -0.00034 -0.00228 0.00310
O29 0.00416 0.00429 -0.00011
O30 -0.00031 0.00102 -0.00039
O31 -0.00027 -0.00134 0.00050
O32 0.00252 -0.00021 -0.00007
O33 0.00064 0.00093 -0.00098
O34 0.00063 -0.00076 0.00155
O35 0.00230 -0.00348 -0.00193
O36 0.00011 -0.00280 0.00011
Se1 0.00661 0.00196 -0.00286
Se2 0.00379 -0.00128 -0.00038
Se3 -0.00772 -0.00026 0.00495
Se4 -0.00529 -0.00319 0.00293
Se5 -0.00067 0.00403 -0.00003
Se6 -0.17833 -0.33618 -0.03392
Se7 0.00365 -0.01208 -0.00403
Se8 0.00556 0.01584 0.00069
Se9 -0.00083 -0.00704 -0.00074
Se10 -0.00001 0.00202 -0.00462
Se11 0.00030 0.00292 -0.00203
Se12 0.00170 -0.00227 -0.00033
Sr1 0.00970 -0.00355 -0.00406
Sr2 -0.01419 -0.01538 -0.00745
Sr3 -0.00039 0.00024 0.00049
Sr4 -0.00431 0.01050 -0.00389
Cd1 0.00063 -0.00166 -0.00060
Cd2 -0.00014 0.00215 0.00109
Cd3 0.00103 0.00079 0.00034
Cd4 -0.00374 0.00396 0.00416
Eu1 -0.00216 -0.00739 -0.00508
Eu2 0.00483 0.00244 0.00656
Eu3 -0.00843 -0.00735 -0.00236
Eu4 0.00164 0.00077 -0.00237

O7 moved by 0.00224 0.00085 0.01481; energy -168580.064757
O1 -0.00092 0.00030 0.00101
O2 -0.00052 0.00176 -0.00548
O3 -0.00329 0.00665 0.00581
O4 -0.00029 0.00039 0.00224
O5 -0.00002 -0.00066 0.00101
O6 0.00350 -0.00222 0.00268
O7 -0.07498 -0.05804 -0.07549
O8 -0.00165 -0.00073 -0.00260
O9 -0.00126 0.00255 -0.00507
O10 0.00184 0.00003 0.00227
O11 -0.00141 0.00043 0.00418
O12 0.00107 0.00026 0.00423
O13 0.00363 0.00114 -0.00234
O14 -0.00029 0.00005 0.00062
O15 -0.00024 0.00161 -0.00064
O16 -0.01385 -0.03232 -0.01526
O17 -0.00299 -0.00021 0.00007
O18 0.00277 0.00276 -0.00019
O19 0.00031 -0.00051 0.00073
O20 -0.00069 0.00067 0.00212
O21 0.00169 0.00003 0.00265
O22 0.01998 0.00735 -0.00502
O23 -0.00037 0.00104 0.00059
O24 -0.00061 0.00020 -0.00054
O25 -0.00111 0.00108 0.00355
O26 -0.00047 -0.00134 0.00304
O27 0.00003 0.00058 0.00106
O28 -0.00019 -0.00283 0.00232
O29 -0.00226 0.00096 -0.00027
O30 -0.00124 0.00013 0.00200
O31 0.00046 0.00077 0.00113
O32 0.00154 -0.00310 -0.00162
O33 0.00255 -0.00077 0.00228
O34 0.00050 -0.00046 0.00225
O35 0.00039 -0.00031 -0.00207
O36 -0.00020 -0.00090 -0.00132
Se1 0.00283 -0.00113 -0.00073
Se2 -0.00105 -0.00042 -0.00377
Se3 0.00478 -0.00490 0.00232
Se4 -0.00383 0.00618 -0.00451
Se5 -0.00247 0.00032 0.00303
Se6 0.04539 0.07577 0.06657
Se7 0.00206 0.00038 0.00054
Se8 -0.00065 -0.00126 0.00630
Se9 0.00220 -0.00137 -0.00729
Se10 -0.00034 0.00078 -0.00438
Se11 -0.00008 0.00085 -0.00271
Se12 0.00086 -0.00051 -0.00238
Sr1 -0.00167 0.00129 0.00436
Sr2 0.00857 0.00686 0.01024
Sr3 -0.00083 -0.00087 -0.00386
Sr4 -0.00132 0.00052 0.00136
Cd1 -0.00076 -0.00080 -0.00137
Cd2 0.00085 -0.00070 0.00354
Cd3 0.00088 0.00064 -0.00168
Cd4 0.00021 -0.00191 -0.00182
Eu1 0.00174 0.00096 -0.00653
Eu2 -0.00229 -0.00063 -0.00367
Eu3 0.01239 -0.00613 0.01697
Eu4 0.00109 -0.00028 -0.00054

O7 moved by -0.00224 -0.00085 -0.01481; energy -168580.064756
O1 0.00000 0.00016 -0.00087
O2 0.00092 -0.00163 0.00281
O3 0.00357 -0.00657 -0.00517
O4 0.00020 0.00121 -0.00192
O5 0.00010 -0.00048 -0.00065
O6 -0.00270 0.00152 -0.00218
O7 0.07592 0.06069 0.07588
O8 0.00184 0.00027 0.00269
O9 0.00110 -0.00379 0.00177
O10 -0.00175 -0.00048 -0.00201
O11 -0.00005 0.00013 -0.00412
O12 -0.00220 0.00089 -0.00231
O13 -0.00296 0.00026 0.00216
O14 -0.00038 0.00072 0.00006
O15 -0.00028 0.00064 0.00034
O16 0.01557 0.03261 0.01108
O17 0.00272 -0.00024 -0.00079
O18 -0.00187 -0.00221 0.00009
O19 0.00005 0.00018 -0.00116
O20 -0.00114 -0.00033 -0.00097
O21 -0.00351 0.00036 -0.00229
O22 -0.01832 -0.00862 0.00403
O23 0.00006 0.00079 0.00008
O24 -0.00030 -0.00042 0.00102
O25 -0.00003 -0.00155 -0.00363
O26 0.00015 -0.00045 -0.00087
O27 -0.00030 0.00037 -0.00097
O28 -0.00092 0.00341 -0.00019
O29 0.00165 0.00019 0.00107
O30 0.00004 0.00142 -0.00152
O31 -0.00006 0.00031 -0.00034
O32 0.00043 0.00026 -0.00019
O33 -0.00128 0.00111 -0.00310
O34 -0.00078 -0.00009 0.00009
O35 0.00063 -0.00075 0.00009
O36 0.00003 -0.00170 0.00015
Se1 0.00068 -0.00040 -0.00036
Se2 0.00163 -0.00160 0.00036
Se3 -0.00473 0.00372 -0.00093
Se4 -0.00021 -0.00249 0.00458
Se5 -0.00010 0.00173 -0.00126
Se6 -0.04840 -0.07582 -0.06383
Se7 0.00158 -0.00246 -0.00087
Se8 -0.00030 0.00283 -0.00314
Se9 0.00154 -0.00046 0.00556
Se10 0.00059 -0.00082 0.00118
Se11 0.00008 0.00043 0.00180
Se12 0.00245 -0.00168 0.00344
Sr1 0.00184 -0.00038 -0.00358
Sr2 -0.00892 -0.00709 -0.00944
Sr3 0.00000 -0.00106 0.00260
Sr4 -0.00050 -0.00018 -0.00155
Cd1 0.00025 -0.00053 0.00260
Cd2 0.00063 0.00068 -0.00221
Cd3 0.00086 -0.00034 0.00195
Cd4 -0.00132 0.00262 0.00155
Eu1 -0.00280 -0.00111 0.00664
Eu2 0.00159 0.00159 0.00238
Eu3 -0.01190 0.00628 -0.01674
Eu4 -0.00081 -0.00163 0.00108

O8 moved by 0.01500 -0.00004 0.00001; energy -168580.064627
O1 -0.00097 0.00026 -0.00008
O2 0.00606 -0.00103 -0.01057
O3 -0.00274 0.00142 0.00010
O4 0.00002 -0.00135 -0.00285
O5 -0.00163 0.00068 -0.00035
O6 0.00058 -0.00168 0.00086
O7 -0.00121 0.00308 -0.00192
O8 -0.10712 -0.01779 0.00665
O9 -0.00879 0.02830 0.01694
O10 0.00042 -0.00004 0.00091
O11 -0.00364 0.00234 0.00286
O12 -0.00056 0.00073 0.00120
O13 0.00437 -0.00033 0.00127
O14 -0.00013 -0.00147 0.00106
O15 0.00186 -0.00106 0.00029
O16 0.00068 0.00123 -0.00329
O17 0.00103 0.00133 -0.00082
O18 -0.01289 0.02728 0.00783
O19 -0.00034 -0.00185 0.00058
O20 -0.00008 0.00032 0.00085
O21 0.00376 0.00022 0.00370
O22 0.00049 0.00302 -0.00181
O23 -0.00059 0.00064 -0.00005
O24 -0.00132 -0.00074 -0.00289
O25 -0.00022 0.00058 -0.00021
O26 -0.00029 -0.00044 0.00065
O27 0.00004 0.00205 -0.00031
O28 0.00428 -0.00331 0.00486
O29 -0.00030 -0.00067 0.00038
O30 0.00013 0.00064 0.00012
O31 0.00122 0.00121 0.00040
O32 0.00148 -0.00157 -0.00112
O33 0.00081 -0.00011 -0.00003
O34 0.00217 -0.00112 0.00190
O35 0.00263 0.00078 0.00000
O36 0.00902 -0.00002 -0.00032
Se1 0.00428 -0.00121 0.00088
Se2 -0.00090 -0.00184 -0.00104
Se3 0.00075 -0.00420 0.00536
Se4 -0.00151 0.00262 -0.00054
Se5 -0.00827 0.00050 -0.00211
Se6 0.00004 -0.00211 0.00298
Se7 0.00095 0.00157 -0.00115
Se8 0.06819 -0.04496 -0.01367
Se9 0.00197 -0.00163 -0.00115
Se10 -0.00137 0.00288 -0.00774
Se11 0.00057 -0.00045 0.00045
Se12 -0.00077 -0.00045 -0.00037
Sr1 -0.00148 0.00177 0.00065
Sr2 0.00639 0.00157 -0.00003
Sr3 0.00090 -0.00097 -0.00118
Sr4 -0.00241 -0.00113 -0.00118
Cd1 -0.00084 0.00065 0.00048
Cd2 -0.00289 0.00174 0.00180
Cd3 -0.00040 0.00016 0.00018
Cd4 -0.00232 -0.00188 0.00098
Eu1 -0.00023 -0.00063 0.00055
Eu2 0.00034 -0.00001 -0.00180
Eu3 0.02730 0.00872 -0.00029
Eu4 0.01347 -0.00224 -0.00891

O8 moved by -0.01500 0.00004 -0.00001; energy -168580.064633
O1 0.00004 0.00019 0.00024
O2 -0.00557 0.00112 0.00771
O3 0.00292 -0.00120 0.00064
O4 -0.00011 0.00296 0.00322
O5 0.00171 -0.00184 0.00070
O6 0.00027 0.00096 -0.00033
O7 0.00182 -0.00247 0.00148
O8 0.10535 0.01439 -0.00786
O9 0.00893 -0.02955 -0.02037
O10 -0.00028 -0.00042 -0.00060
O11 0.00218 -0.00172 -0.00277
O12 -0.00056 0.00043 0.00073
O13 -0.00367 0.00175 -0.00151
O14 -0.00054 0.00225 -0.00037
O15 -0.00239 0.00333 -0.00060
O16 0.00077 -0.00112 -0.00090
O17 -0.00133 -0.00181 0.00008
O18 0.01408 -0.02674 -0.00794
O19 0.00069 0.00152 -0.00101
O20 -0.00173 0.00004 0.00033
O21 -0.00552 0.00018 -0.00327
O22 0.00114 -0.00440 0.00107
O23 0.00029 0.00122 0.00072
O24 0.00043 0.00054 0.00341
O25 -0.00093 -0.00107 0.00006
O26 -0.00003 -0.00135 0.00151
O27 -0.00030 -0.00111 0.00039
O28 -0.00528 0.00383 -0.00268
O29 -0.00029 0.00180 0.00043
O30 -0.00134 0.00089 0.00038
O31 -0.00081 -0.00013 0.00039
O32 0.00050 -0.00130 -0.00070
O33 0.00050 0.00044 -0.00075
O34 -0.00243 0.00056 0.00046
O35 -0.00159 -0.00188 -0.00201
O36 -0.00935 -0.00263 -0.00083
Se1 -0.00079 -0.00034 -0.00202
Se2 0.00145 -0.00016 -0.00240
Se3 -0.00058 0.00300 -0.00392
Se4 -0.00254 0.00113 0.00057
Se5 0.00570 0.00156 0.00396
Se6 -0.00227 0.00322 0.00073
Se7 0.00268 -0.00365 0.00084
Se8 -0.06954 0.04831 0.01759
Se9 0.00174 -0.00025 -0.00053
Se10 0.00163 -0.00289 0.00448
Se11 -0.00058 0.00173 -0.00134
Se12 0.00409 -0.00174 0.00138
Sr1 0.00157 -0.00087 0.00020
Sr2 -0.00632 -0.00128 0.00082
Sr3 -0.00173 -0.00095 -0.00010
Sr4 0.00055 0.00140 0.00096
Cd1 0.00032 -0.00199 0.00073
Cd2 0.00442 -0.00175 -0.00045
Cd3 0.00213 0.00015 0.00007
Cd4 0.00114 0.00260 -0.00126
Eu1 -0.00077 0.00052 -0.00046
Eu2 -0.00104 0.00085 0.00048
Eu3 -0.02546 -0.00679 0.00021
Eu4 -0.01336 0.00054 0.01001

O8 moved by 0.00629 0.01362 0.00003; energy -168580.063150
O1 -0.00216 -0.00119 0.00183
O2 0.00271 -0.00493 -0.00590
O3 0.00012 -0.00042 -0.00031
O4 -0.00025 0.00105 0.00164
O5 -0.00042 -0.00352 0.00008
O6 0.00010 0.00143 -0.00079
O7 0.00579 0.01560 -0.00315
O8 -0.06105 -0.30251 -0.08709
O9 0.01835 0.00392 0.03403
O10 -0.00018 -0.00256 0.00017
O11 -0.00002 0.01144 0.01048
O12 0.00114 0.00215 0.00314
O13 -0.00037 -0.00142 -0.00017
O14 -0.00119 0.00188 0.00006
O15 -0.00416 0.00448 -0.00036
O16 0.00236 0.00410 -0.00487
O17 0.00043 0.00034 -0.00049
O18 0.01698 0.03841 -0.01614
O19 -0.00131 -0.00095 -0.00056
O20 -0.00085 0.00235 0.00112
O21 0.00397 0.00195 0.00426
O22 0.00319 0.00517 -0.00091
O23 -0.00046 0.00351 0.00170
O24 -0.00122 0.00129 0.00448
O25 0.00309 0.00529 -0.00374
O26 0.00018 -0.00066 0.00054
O27 0.00054 -0.00114 -0.00197
O28 -0.00083 -0.00368 0.00144
O29 0.00039 0.00312 0.00074
O30 -0.00097 -0.00009 0.00109
O31 0.00042 -0.00075 0.00091
O32 0.00143 0.00001 -0.00048
O33 0.00036 0.00087 -0.00018
O34 0.00053 -0.00052 0.00127
O35 0.00313 -0.00208 -0.00174
O36 0.00406 -0.00558 -0.00028
Se1 0.00240 -0.00173 -0.00560
Se2 0.00026 -0.00009 -0.00296
Se3 -0.00003 -0.00135 0.00197
Se4 -0.00229 -0.00022 0.00028
Se5 -0.00421 0.00458 -0.00007
Se6 -0.00713 -0.01042 0.00212
Se7 0.00501 -0.00553 0.00027
Se8 -0.00240 0.23834 0.06983
Se9 -0.00046 -0.01013 -0.00153
Se10 0.00040 0.00211 -0.00342
Se11 0.00042 0.00270 0.00337
Se12 0.00127 -0.00151 -0.00172
Sr1 -0.00014 -0.00164 0.00093
Sr2 0.00554 0.00861 0.00557
Sr3 -0.00024 0.00110 -0.00251
Sr4 -0.00727 -0.00155 -0.00487
Cd1 0.00044 -0.00174 -0.00032
Cd2 0.00424 0.00061 0.00068
Cd3 0.00062 0.00087 0.00012
Cd4 -0.00997 -0.00142 0.00298
Eu1 -0.00129 -0.00164 0.00019
Eu2 0.00262 -0.00901 0.00277
Eu3 0.01069 0.00856 -0.00134
Eu4 0.00764 0.00416 -0.00658

O8 moved by -0.00629 -0.01362 -0.00003; energy -168580.063061
O1 0.00126 0.00166 -0.00170
O2 -0.00239 0.00503 0.00329
O3 0.00009 0.00063 0.00105
O4 0.00015 0.00050 -0.00137
O5 0.00052 0.00245 0.00024
O6 0.00076 -0.00217 0.00133
O7 -0.00514 -0.01492 0.00267
O8 0.05872 0.32387 0.09620
O9 -0.01867 -0.00532 -0.03812
O10 0.00028 0.00213 0.00011
O11 -0.00144 -0.01085 -0.01033
O12 -0.00226 -0.00100 -0.00118
O13 0.00112 0.00280 -0.00001
O14 0.00051 -0.00113 0.00066
O15 0.00365 -0.00223 0.00006
O16 -0.00089 -0.00401 0.00064
O17 -0.00074 -0.00085 -0.00025
O18 -0.01632 -0.03934 0.01623
O19 0.00169 0.00067 0.00013
O20 -0.00095 -0.00202 0.00006
O21 -0.00572 -0.00158 -0.00383
O22 -0.00156 -0.00665 0.00019
O23 0.00016 -0.00168 -0.00105
O24 0.00035 -0.00152 -0.00402
O25 -0.00430 -0.00586 0.00366
O26 -0.00050 -0.00111 0.00161
O27 -0.00081 0.00211 0.00206
O28 -0.00036 0.00433 0.00063
O29 -0.00100 -0.00199 0.00008
O30 -0.00024 0.00162 -0.00058
O31 -0.00001 0.00186 -0.00013
O32 0.00053 -0.00289 -0.00135
O33 0.00094 -0.00055 -0.00062
O34 -0.00083 -0.00002 0.00106
O35 -0.00211 0.00104 -0.00023
O36 -0.00417 0.00302 -0.00088
Se1 0.00107 0.00019 0.00454
Se2 0.00030 -0.00195 -0.00044
Se3 0.00015 0.00021 -0.00058
Se4 -0.00176 0.00399 -0.00024
Se5 0.00156 -0.00254 0.00182
Se6 0.00490 0.01165 0.00161
Se7 -0.00137 0.00346 -0.00064
Se8 0.00276 -0.25780 -0.07502
Se9 0.00420 0.00833 -0.00018
Se10 -0.00014 -0.00220 0.00032
Se11 -0.00045 -0.00152 -0.00430
Se12 0.00201 -0.00063 0.00274
Sr1 0.00021 0.00259 -0.00007
Sr2 -0.00549 -0.00837 -0.00484
Sr3 -0.00058 -0.00302 0.00125
Sr4 0.00550 0.00182 0.00471
Cd1 -0.00096 0.00041 0.00155
Cd2 -0.00276 -0.00067 0.00066
Cd3 0.00111 -0.00058 0.00014
Cd4 0.00896 0.00205 -0.00332
Eu1 0.00029 0.00155 -0.00009
Eu2 -0.00340 0.00998 -0.00416
Eu3 -0.00929 -0.00704 0.00116
Eu4 -0.00721 -0.00596 0.00701

O8 moved by 0.00224 0.00085 0.01481; energy -168580.064260
O1 -0.00167 -0.00055 0.00215
O2 -0.00592 0.00028 0.00190
O3 -0.00138 -0.00033 0.00273
O4 -0.00023 0.00240 0.00682
O5 -0.00049 -0.00540 0.00475
O6 0.00087 -0.00341 0.00207
O7 -0.00146 -0.00058 -0.00282
O8 -0.00887 -0.12265 -0.14902
O9 0.01350 0.03461 0.02731
O10 0.00322 -0.00109 0.00405
O11 0.00173 0.01107 0.00694
O12 0.00148 0.00136 0.00423
O13 0.00436 0.00048 -0.00176
O14 -0.00067 0.00264 -0.00247
O15 -0.00197 0.00239 -0.00144
O16 0.00143 0.00207 -0.00267
O17 -0.00102 -0.00165 -0.00008
O18 0.00876 -0.01094 -0.01867
O19 0.00012 -0.00099 -0.00012
O20 -0.00141 0.00152 0.00157
O21 -0.00055 0.00081 0.00044
O22 0.00006 0.00186 -0.00218
O23 -0.00056 0.00272 0.00187
O24 -0.00076 0.00076 0.00260
O25 0.00072 0.00209 -0.00209
O26 -0.00056 -0.00172 0.00463
O27 -0.00114 -0.00173 0.00016
O28 0.00192 -0.00264 0.00000
O29 0.00008 0.00118 -0.00051
O30 -0.00181 0.00019 0.00215
O31 0.00055 -0.00020 0.00200
O32 0.00124 -0.00092 -0.00027
O33 0.00123 0.00003 0.00180
O34 0.00067 -0.00079 0.00161
O35 0.00163 -0.00137 -0.00270
O36 -0.00226 -0.00248 -0.00439
Se1 0.00276 -0.00189 -0.00483
Se2 -0.00176 0.00152 -0.00642
Se3 0.00177 0.00133 -0.00218
Se4 -0.00112 0.00289 -0.00322
Se5 -0.00279 0.00054 0.00556
Se6 -0.00056 -0.00182 0.00439
Se7 0.00256 -0.00273 0.00381
Se8 -0.00277 0.09037 0.09255
Se9 0.00006 -0.00737 -0.00300
Se10 -0.00193 0.00196 -0.00385
Se11 0.00243 0.00622 -0.00297
Se12 0.00297 -0.00171 -0.00092
Sr1 -0.00008 0.00004 0.00092
Sr2 0.00235 0.00309 0.01312
Sr3 -0.00173 -0.00072 -0.00517
Sr4 -0.00641 -0.00141 -0.00524
Cd1 0.00002 -0.00149 -0.00108
Cd2 0.00254 -0.00087 0.00243
Cd3 0.00164 0.00045 -0.00194
Cd4 -0.00207 0.00001 0.00221
Eu1 -0.00105 0.00027 -0.00240
Eu2 -0.00045 -0.00135 0.00127
Eu3 0.00253 0.00072 0.00702
Eu4 -0.00982 0.00292 0.01931

O8 moved by -0.00224 -0.00085 -0.01481; energy -168580.064252
O1 0.00076 0.00101 -0.00200
O2 0.00637 -0.00018 -0.00457
O3 0.00162 0.00053 -0.00199
O4 0.00015 -0.00077 -0.00645
O5 0.00055 0.00418 -0.00432
O6 -0.00004 0.00275 -0.00155
O7 0.00209 0.00113 0.00242
O8 0.01080 0.12530 0.14996
O9 -0.01417 -0.03715 -0.03141
O10 -0.00311 0.00063 -0.00376
O11 -0.00314 -0.01034 -0.00681
O12 -0.00261 -0.00019 -0.00230
O13 -0.00366 0.00090 0.00159
O14 -0.00001 -0.00185 0.00313
O15 0.00143 -0.00012 0.00113
O16 0.00001 -0.00200 -0.00148
O17 0.00072 0.00116 -0.00064
O18 -0.00778 0.01176 0.01840
O19 0.00025 0.00068 -0.00032
O20 -0.00042 -0.00117 -0.00042
O21 -0.00131 -0.00041 -0.00011
O22 0.00158 -0.00332 0.00148
O23 0.00026 -0.00087 -0.00120
O24 -0.00011 -0.00097 -0.00206
O25 -0.00186 -0.00258 0.00192
O26 0.00023 -0.00009 -0.00247
O27 0.00086 0.00266 -0.00010
O28 -0.00300 0.00326 0.00207
O29 -0.00067 -0.00005 0.00132
O30 0.00059 0.00135 -0.00165
O31 -0.00016 0.00128 -0.00121
O32 0.00072 -0.00194 -0.00155
O33 0.00007 0.00031 -0.00260
O34 -0.00096 0.00024 0.00072
O35 -0.00062 0.00032 0.00073
O36 0.00215 -0.00014 0.00319
Se1 0.00069 0.00036 0.00370
Se2 0.00234 -0.00353 0.00298
Se3 -0.00166 -0.00248 0.00358
Se4 -0.00296 0.00084 0.00327
Se5 0.00019 0.00151 -0.00381
Se6 -0.00169 0.00300 -0.00073
Se7 0.00108 0.00064 -0.00410
Se8 0.00181 -0.09189 -0.08935
Se9 0.00364 0.00549 0.00134
Se10 0.00214 -0.00200 0.00070
Se11 -0.00238 -0.00487 0.00208
Se12 0.00038 -0.00049 0.00200
Sr1 0.00018 0.00088 -0.00010
Sr2 -0.00266 -0.00232 -0.01353
Sr3 0.00087 -0.00122 0.00389
Sr4 0.00462 0.00170 0.00504
Cd1 -0.00053 0.00015 0.00231
Cd2 -0.00101 0.00082 -0.00110
Cd3 0.00011 -0.00015 0.00220
Cd4 0.00090 0.00067 -0.00247
Eu1 0.00004 -0.00037 0.00248
Eu2 -0.00024 0.00223 -0.00257
Eu3 -0.00263 0.00018 -0.00729
Eu4 0.00913 -0.00442 -0.01764

O9 moved by 0.01500 -0.00004 0.00001; energy -168580.063760
O1 -0.00115 0.00034 0.00024
O2 0.00525 0.00140 -0.00535
O3 -0.00077 0.00136 -0.00024
O4 -0.00007 -0.00045 0.00421
O5 -0.00055 -0.00146 0.00199
O6 0.00076 -0.00018 -0.00020
O7 0.00059 0.00295 -0.00162
O8 -0.00891 0.02432 0.01392
O9 -0.22263 0.01255 -0.22224
O10 0.00220 -0.00542 0.00526
O11 -0.00077 0.00183 0.00186
O12 0.00016 0.00067 0.00261
O13 0.00483 -0.00511 -0.00243
O14 -0.00032 0.00043 0.00053
O15 0.00174 -0.00124 -0.00038
O16 0.00084 0.00574 -0.00415
O17 0.00130 0.00156 -0.00082
O18 -0.04011 -0.00438 0.00186
O19 0.00049 -0.00137 0.00106
O20 -0.00072 -0.00013 0.00135
O21 -0.00003 -0.00044 0.00038
O22 -0.00137 0.00025 -0.00202
O23 -0.00094 0.00055 0.00017
O24 0.00007 -0.00305 -0.00435
O25 -0.00135 -0.00164 0.00088
O26 -0.00142 0.00101 0.00771
O27 0.00009 0.00041 0.00230
O28 0.00522 0.00149 0.00570
O29 0.00051 0.00122 -0.00033
O30 -0.00041 0.00064 0.00072
O31 0.00243 -0.00179 0.00304
O32 0.00485 0.00173 -0.00032
O33 0.00166 -0.00001 0.00131
O34 0.00178 -0.00102 0.00239
O35 0.01142 -0.00251 -0.00461
O36 -0.00155 0.00016 -0.00604
Se1 0.00676 -0.00129 0.00239
Se2 -0.00277 0.00272 -0.00536
Se3 -0.00217 -0.00326 0.00493
Se4 -0.00300 -0.00026 -0.00224
Se5 -0.00693 0.00512 0.00896
Se6 -0.00071 -0.00508 0.00703
Se7 0.00043 -0.00121 -0.00006
Se8 0.22367 -0.04200 0.18621
Se9 0.00212 -0.00163 -0.00313
Se10 -0.00141 0.00183 -0.00688
Se11 0.00010 0.00265 -0.00554
Se12 0.00110 -0.00068 -0.00017
Sr1 -0.00027 0.00294 0.00066
Sr2 0.00952 0.00924 0.00375
Sr3 0.00097 -0.00105 -0.00249
Sr4 0.01699 0.00469 0.01201
Cd1 -0.00097 0.00052 -0.00081
Cd2 -0.00708 0.00036 0.00401
Cd3 -0.00059 -0.00016 -0.00173
Cd4 0.00259 -0.00151 0.00196
Eu1 -0.00022 -0.00126 -0.00126
Eu2 -0.00031 0.00533 -0.00292
Eu3 -0.00527 -0.00389 0.00021
Eu4 0.00427 -0.00246 -0.00396

O9 moved by -0.01500 0.00004 -0.00001; energy -168580.063782
O1 0.00021 0.00011 -0.00008
O2 -0.00484 -0.00125 0.00267
O3 0.00092 -0.00115 0.00099
O4 -0.00002 0.00206 -0.00392
O5 0.00064 0.00033 -0.00164
O6 0.00010 -0.00058 0.00077
O7 0.00001 -0.00243 0.00119
O8 0.00883 -0.02462 -0.01383
O9 0.21850 -0.01140 0.20849
O10 -0.00206 0.00504 -0.00502
O11 -0.00069 -0.00126 -0.00185
O12 -0.00129 0.00048 -0.00070
O13 -0.00413 0.00660 0.00224
O14 -0.00035 0.00033 0.00018
O15 -0.00224 0.00347 0.00008
O16 0.00065 -0.00567 -0.00001
O17 -0.00161 -0.00204 0.00008
O18 0.04049 0.00499 -0.00220
O19 -0.00012 0.00104 -0.00148
O20 -0.00111 0.00047 -0.00019
O21 -0.00179 0.00083 -0.00001
O22 0.00301 -0.00173 0.00132
O23 0.00061 0.00133 0.00050
O24 -0.00094 0.00278 0.00479
O25 0.00018 0.00109 -0.00100
O26 0.00112 -0.00283 -0.00563
O27 -0.00035 0.00055 -0.00222
O28 -0.00629 -0.00083 -0.00355
O29 -0.00111 -0.00011 0.00115
O30 -0.00081 0.00090 -0.00023
O31 -0.00204 0.00294 -0.00228
O32 -0.00293 -0.00466 -0.00152
O33 -0.00037 0.00033 -0.00212
O34 -0.00207 0.00047 -0.00003
O35 -0.01063 0.00151 0.00268
O36 0.00139 -0.00274 0.00491
Se1 -0.00318 -0.00030 -0.00352
Se2 0.00333 -0.00479 0.00196
Se3 0.00235 0.00207 -0.00347
Se4 -0.00104 0.00408 0.00229
Se5 0.00437 -0.00317 -0.00726
Se6 -0.00155 0.00629 -0.00333
Se7 0.00318 -0.00083 -0.00028
Se8 -0.21850 0.04157 -0.17099
Se9 0.00161 -0.00018 0.00145
Se10 0.00164 -0.00187 0.00368
Se11 -0.00011 -0.00138 0.00467
Se12 0.00221 -0.00150 0.00122
Sr1 0.00038 -0.00203 0.00018
Sr2 -0.00963 -0.00911 -0.00298
Sr3 -0.00181 -0.00087 0.00121
Sr4 -0.01988 -0.00487 -0.01344
Cd1 0.00045 -0.00185 0.00203
Cd2 0.00858 -0.00038 -0.00265
Cd3 0.00235 0.00046 0.00200
Cd4 -0.00371 0.00222 -0.00230
Eu1 -0.00078 0.00117 0.00134
Eu2 -0.00037 -0.00438 0.00155
Eu3 0.00524 0.00477 -0.00046
Eu4 -0.00402 0.00056 0.00452

O9 moved by 0.00629 0.01362 0.00003; energy -168580.064561
O1 -0.00260 -0.00075 0.00131
O2 0.00356 -0.00079 -0.00157
O3 0.00369 0.00058 -0.00200
O4 -0.00038 0.00104 0.00052
O5 -0.00041 -0.00230 0.00067
O6 -0.00057 0.00421 -0.00285
O7 0.00482 0.00806 0.00110
O8 0.02281 0.00254 0.03588
O9 -0.08149 -0.08896 -0.07094
O10 -0.00299 -0.00168 -0.00192
O11 -0.00059 0.00245 0.00142
O12 -0.00010 0.00112 0.00129
O13 -0.00466 0.00073 0.00134
O14 -0.00056 0.00096 0.00052
O15 -0.00050 0.00145 -0.00007
O16 0.00358 0.00818 -0.00255
O17 0.00077 0.00151 -0.00032
O18 -0.01754 -0.00037 -0.01502
O19 -0.00024 -0.00058 -0.00003
O20 -0.00113 0.00073 0.00087
O21 -0.00053 0.00063 0.00039
O22 -0.00029 0.00177 -0.00118
O23 -0.00112 0.00248 0.00104
O24 -0.00282 0.00001 0.00078
O25 0.00009 0.00042 -0.00099
O26 -0.00027 -0.00013 0.00346
O27 0.00056 -0.00023 0.00041
O28 0.00014 -0.00028 0.00182
O29 0.00053 0.00170 0.00029
O30 -0.00047 0.00058 0.00015
O31 0.00046 -0.00256 0.00141
O32 0.00282 0.00102 -0.00030
O33 0.00066 0.00087 -0.00070
O34 0.00019 -0.00046 0.00145
O35 0.00517 -0.00427 -0.00310
O36 -0.00059 -0.00238 -0.00094
Se1 0.00478 -0.00036 -0.00253
Se2 0.00276 0.00042 -0.00125
Se3 -0.00398 -0.00133 0.00212
Se4 -0.00415 -0.00224 0.00116
Se5 0.00011 0.00620 0.00135
Se6 -0.00425 -0.00945 0.00731
Se7 0.00176 -0.00284 -0.00040
Se8 0.05085 0.04502 0.03488
Se9 0.00127 -0.00288 -0.00084
Se10 -0.00006 0.00083 -0.00287
Se11 -0.00020 0.00293 -0.00106
Se12 0.00173 -0.00149 0.00022
Sr1 0.00171 -0.00138 0.00043
Sr2 0.00684 0.02622 0.00007
Sr3 -0.00028 -0.00003 0.00008
Sr4 0.01436 0.00901 0.01143
Cd1 0.00011 -0.00109 0.00006
Cd2 -0.00030 0.00070 0.00130
Cd3 0.00068 0.00039 -0.00014
Cd4 -0.00221 0.00031 0.00188
Eu1 -0.00094 -0.00244 -0.00086
Eu2 0.00075 -0.00068 -0.00035
Eu3 -0.00413 -0.00234 -0.00048
Eu4 0.00273 -0.00081 -0.00318

O9 moved by -0.00629 -0.01362 -0.00003; energy -168580.064586
O1 0.00171 0.00122 -0.00119
O2 -0.00312 0.00089 -0.00106
O3 -0.00343 -0.00038 0.00270
O4 0.00029 0.00056 -0.00023
O5 0.00049 0.00116 -0.00033
O6 0.00138 -0.00484 0.00333
O7 -0.00418 -0.00753 -0.00147
O8 -0.02230 -0.00296 -0.03483
O9 0.08299 0.08538 0.06941
O10 0.00307 0.00125 0.00217
O11 -0.00087 -0.00189 -0.00142
O12 -0.00104 0.00003 0.00060
O13 0.00533 0.00063 -0.00149
O14 -0.00012 -0.00019 0.00019
O15 -0.00003 0.00083 -0.00022
O16 -0.00220 -0.00827 -0.00166
O17 -0.00107 -0.00200 -0.00041
O18 0.01873 0.00124 0.01494
O19 0.00061 0.00028 -0.00042
O20 -0.00069 -0.00040 0.00026
O21 -0.00129 -0.00024 -0.00003
O22 0.00198 -0.00327 0.00051
O23 0.00083 -0.00065 -0.00039
O24 0.00195 -0.00021 -0.00028
O25 -0.00125 -0.00092 0.00086
O26 -0.00005 -0.00167 -0.00138
O27 -0.00084 0.00119 -0.00036
O28 -0.00130 0.00089 0.00023
O29 -0.00114 -0.00057 0.00054
O30 -0.00073 0.00097 0.00033
O31 -0.00008 0.00366 -0.00065
O32 -0.00088 -0.00390 -0.00153
O33 0.00063 -0.00053 -0.00014
O34 -0.00049 -0.00008 0.00087
O35 -0.00418 0.00326 0.00116
O36 0.00048 -0.00026 -0.00022
Se1 -0.00133 -0.00118 0.00144
Se2 -0.00217 -0.00247 -0.00213
Se3 0.00407 0.00017 -0.00071
Se4 0.00007 0.00595 -0.00105
Se5 -0.00273 -0.00415 0.00035
Se6 0.00199 0.01071 -0.00371
Se7 0.00188 0.00078 0.00005
Se8 -0.05356 -0.04375 -0.03330
Se9 0.00245 0.00106 -0.00080
Se10 0.00031 -0.00090 -0.00023
Se11 0.00019 -0.00167 0.00023
Se12 0.00159 -0.00069 0.00086
Sr1 -0.00163 0.00231 0.00039
Sr2 -0.00655 -0.02366 0.00031
Sr3 -0.00055 -0.00190 -0.00130
Sr4 -0.01667 -0.00868 -0.01219
Cd1 -0.00062 -0.00024 0.00119
Cd2 0.00184 -0.00074 -0.00002
Cd3 0.00105 -0.00009 0.00044
Cd4 0.00104 0.00036 -0.00219
Eu1 -0.00007 0.00235 0.00100
Eu2 -0.00146 0.00153 -0.00099
Eu3 0.00409 0.00329 0.00019
Eu4 -0.00247 -0.00107 0.00377

O9 moved by 0.00224 0.00085 0.01481; energy -168580.062384
O1 -0.00577 -0.00137 0.00358
O2 0.00116 0.00040 -0.00771
O3 -0.00373 -0.00103 0.00134
O4 -0.00005 -0.00058 0.00671
O5 0.00026 -0.00094 0.00393
O6 0.00060 -0.00072 0.00019
O7 -0.00020 0.00128 -0.00361
O8 0.01929 0.03399 0.02918
O9 -0.25415 0.02044 -0.37627
O10 0.00658 -0.00804 0.00801
O11 -0.00049 0.00300 0.00355
O12 0.00112 0.00021 0.00460
O13 0.00310 0.00001 -0.00477
O14 -0.00042 0.00092 0.00047
O15 0.00085 0.00005 -0.00167
O16 0.00288 0.00674 -0.00731
O17 0.00016 0.00022 -0.00149
O18 -0.00677 -0.02180 0.03503
O19 0.00130 -0.00123 0.00193
O20 -0.00043 0.00053 0.00295
O21 0.00061 -0.00105 0.00225
O22 -0.00104 -0.00009 -0.00371
O23 -0.00340 0.00679 0.00298
O24 -0.00485 0.00224 -0.00201
O25 -0.00268 -0.00265 0.00217
O26 -0.00100 0.00109 0.01144
O27 -0.00032 0.00030 0.00412
O28 0.00356 0.00038 0.00478
O29 -0.00048 0.00047 -0.00054
O30 -0.00146 -0.00028 0.00250
O31 0.00280 -0.00085 0.00357
O32 0.00449 0.00191 -0.00076
O33 0.00093 0.00014 0.00198
O34 0.00104 -0.00086 0.00335
O35 0.00377 -0.00276 -0.00644
O36 -0.00527 0.00194 -0.00367
Se1 0.01105 -0.00434 -0.00380
Se2 -0.00538 0.00301 -0.00679
Se3 0.00315 -0.00155 0.00433
Se4 -0.00174 -0.00006 -0.00299
Se5 -0.00098 0.00135 0.00969
Se6 -0.00132 -0.00256 0.01191
Se7 0.00160 -0.00147 0.00063
Se8 0.20962 -0.04498 0.28488
Se9 0.00243 -0.00158 -0.00579
Se10 -0.00156 0.00151 -0.00732
Se11 -0.00003 0.00166 -0.01101
Se12 0.00131 -0.00061 -0.00312
Sr1 -0.00022 -0.00033 0.00367
Sr2 0.00434 0.00657 0.01095
Sr3 0.00039 0.00037 -0.00646
Sr4 0.01540 0.00448 0.01698
Cd1 -0.00038 -0.00001 -0.00360
Cd2 -0.00200 0.00071 0.00630
Cd3 0.00140 -0.00016 -0.00384
Cd4 0.00790 0.00117 -0.00202
Eu1 -0.00154 -0.00089 -0.00259
Eu2 -0.00325 0.00823 -0.00322
Eu3 -0.00745 -0.00389 0.00145
Eu4 0.00524 -0.00540 -0.00895

O9 moved by -0.00224 -0.00085 -0.01481; energy -168580.062561
O1 0.00491 0.00185 -0.00344
O2 -0.00085 -0.00031 0.00507
O3 0.00394 0.00124 -0.00057
O4 -0.00005 0.00220 -0.00642
O5 -0.00017 -0.00018 -0.00358
O6 0.00025 -0.00005 0.00039
O7 0.00080 -0.00072 0.00319
O8 -0.01831 -0.03365 -0.02828
O9 0.23539 -0.01657 0.34998
O10 -0.00651 0.00773 -0.00782
O11 -0.00097 -0.00241 -0.00352
O12 -0.00225 0.00094 -0.00267
O13 -0.00232 0.00134 0.00457
O14 -0.00026 -0.00015 0.00020
O15 -0.00136 0.00220 0.00136
O16 -0.00141 -0.00667 0.00320
O17 -0.00048 -0.00073 0.00078
O18 0.00805 0.02186 -0.03419
O19 -0.00091 0.00093 -0.00237
O20 -0.00139 -0.00020 -0.00179
O21 -0.00242 0.00142 -0.00189
O22 0.00266 -0.00138 0.00299
O23 0.00316 -0.00504 -0.00232
O24 0.00395 -0.00242 0.00261
O25 0.00149 0.00211 -0.00230
O26 0.00067 -0.00290 -0.00929
O27 0.00002 0.00066 -0.00403
O28 -0.00465 0.00025 -0.00270
O29 -0.00012 0.00065 0.00135
O30 0.00025 0.00183 -0.00201
O31 -0.00242 0.00198 -0.00280
O32 -0.00259 -0.00483 -0.00105
O33 0.00038 0.00018 -0.00276
O34 -0.00132 0.00031 -0.00102
O35 -0.00268 0.00172 0.00449
O36 0.00509 -0.00454 0.00244
Se1 -0.00770 0.00279 0.00253
Se2 0.00596 -0.00506 0.00337
Se3 -0.00299 0.00041 -0.00299
Se4 -0.00229 0.00387 0.00300
Se5 -0.00168 0.00070 -0.00786
Se6 -0.00092 0.00371 -0.00823
Se7 0.00202 -0.00059 -0.00094
Se8 -0.19136 0.04186 -0.25929
Se9 0.00130 -0.00025 0.00410
Se10 0.00178 -0.00158 0.00418
Se11 0.00004 -0.00043 0.01005
Se12 0.00201 -0.00156 0.00419
Sr1 0.00032 0.00126 -0.00286
Sr2 -0.00434 -0.00647 -0.01019
Sr3 -0.00125 -0.00232 0.00520
Sr4 -0.01875 -0.00470 -0.01823
Cd1 -0.00014 -0.00132 0.00484
Cd2 0.00350 -0.00077 -0.00496
Cd3 0.00036 0.00046 0.00410
Cd4 -0.00895 -0.00050 0.00177
Eu1 0.00054 0.00083 0.00265
Eu2 0.00250 -0.00723 0.00189
Eu3 0.00733 0.00477 -0.00167
Eu4 -0.00491 0.00347 0.00949

O10 moved by 0.01500 -0.00004 0.00001; energy -168580.062911
O1 0.00223 -0.00213 0.00058
O2 0.00210 -0.00035 -0.00172
O3 0.02103 -0.00257 0.00418
O4 -0.01488 -0.00549 0.03019
O5 -0.00455 -0.00386 -0.00294
O6 -0.00280 0.00352 -0.00104
O7 0.00294 0.00354 0.00102
O8 0.00044 -0.00063 0.00321
O9 0.00202 -0.00492 0.00491
O10 -0.33147 0.08647 -0.06928
O11 -0.00350 0.00165 -0.00087
O12 -0.00142 0.00491 -0.00263
O13 -0.00168 0.00043 -0.00178
O14 -0.00087 -0.00031 0.00398
O15 -0.00006 0.00064 0.00025
O16 0.00050 0.00066 -0.00297
O17 0.01066 0.00418 -0.00229
O18 -0.00067 -0.00108 0.00271
O19 0.00040 -0.00146 -0.00005
O20 0.00151 -0.00004 0.00166
O21 0.00099 -0.00023 0.00168
O22 0.00227 -0.00104 -0.00035
O23 0.00192 -0.00479 -0.00160
O24 0.00085 -0.00113 0.00081
O25 -0.00153 0.00033 -0.00026
O26 -0.00186 -0.00002 0.00135
O27 -0.00371 0.00303 0.00245
O28 0.00008 -0.00016 0.00119
O29 -0.00074 0.00031 0.00067
O30 0.00716 -0.00054 0.00103
O31 0.04121 0.03127 0.01366
O32 0.00074 0.00121 -0.00187
O33 -0.00083 0.00057 -0.00201
O34 0.00122 -0.00094 0.00167
O35 0.00059 -0.00024 -0.00189
O36 0.00007 -0.00082 -0.00012
Se1 0.00014 0.00420 0.00019
Se2 0.27211 -0.11565 0.03234
Se3 -0.01487 -0.00021 -0.00095
Se4 -0.00147 -0.00346 0.00175
Se5 -0.00171 0.00090 0.00148
Se6 -0.00272 -0.00038 0.00239
Se7 0.00254 -0.00040 -0.00223
Se8 -0.00290 0.00194 -0.00286
Se9 0.00712 -0.00248 0.00166
Se10 -0.00120 0.00163 -0.00181
Se11 0.00503 0.00145 -0.00079
Se12 -0.00164 -0.00151 -0.00255
Sr1 -0.00043 0.00424 0.00442
Sr2 0.00429 -0.00156 -0.00148
Sr3 0.00452 -0.00173 -0.00176
Sr4 0.01504 0.00631 0.00003
Cd1 -0.00201 0.00761 -0.00157
Cd2 -0.00050 0.00026 0.00081
Cd3 -0.00792 -0.00773 -0.00481
Cd4 0.00013 -0.00021 -0.00100
Eu1 -0.00381 -0.00080 0.00076
Eu2 -0.00113 0.00159 -0.00153
Eu3 -0.00172 0.00015 -0.00071
Eu4 0.00274 -0.00411 -0.00533

O10 moved by -0.01500 0.00004 -0.00001; energy -168580.062795
O1 -0.00316 0.00257 -0.00042
O2 -0.00170 0.00046 -0.00092
O3 -0.02062 0.00283 -0.00339
O4 0.01514 0.00708 -0.03015
O5 0.00461 0.00277 0.00338
O6 0.00362 -0.00438 0.00158
O7 -0.00233 -0.00300 -0.00144
O8 -0.00025 0.00020 -0.00315
O9 -0.00225 0.00375 -0.00826
O10 0.35440 -0.09761 0.07807
O11 0.00201 -0.00106 0.00087
O12 0.00027 -0.00371 0.00454
O13 0.00246 0.00096 0.00147
O14 0.00020 0.00108 -0.00330
O15 -0.00044 0.00160 -0.00056
O16 0.00092 -0.00055 -0.00120
O17 -0.01092 -0.00462 0.00161
O18 0.00163 0.00169 -0.00282
O19 -0.00003 0.00115 -0.00039
O20 -0.00331 0.00039 -0.00051
O21 -0.00281 0.00062 -0.00135
O22 -0.00065 -0.00043 -0.00037
O23 -0.00221 0.00662 0.00226
O24 -0.00172 0.00090 -0.00031
O25 0.00037 -0.00085 0.00012
O26 0.00153 -0.00173 0.00085
O27 0.00350 -0.00210 -0.00239
O28 -0.00118 0.00079 0.00090
O29 0.00015 0.00082 0.00013
O30 -0.00835 0.00213 -0.00059
O31 -0.04243 -0.03083 -0.01342
O32 0.00127 -0.00412 0.00008
O33 0.00215 -0.00027 0.00125
O34 -0.00150 0.00038 0.00066
O35 0.00046 -0.00080 -0.00012
O36 -0.00025 -0.00175 -0.00110
Se1 0.00335 -0.00569 -0.00131
Se2 -0.29435 0.12512 -0.04306
Se3 0.01499 -0.00099 0.00231
Se4 -0.00255 0.00728 -0.00181
Se5 -0.00091 0.00109 0.00037
Se6 0.00049 0.00156 0.00132
Se7 0.00108 -0.00165 0.00191
Se8 0.00194 -0.00043 0.00610
Se9 -0.00339 0.00064 -0.00332
Se10 0.00144 -0.00167 -0.00133
Se11 -0.00509 -0.00021 -0.00017
Se12 0.00493 -0.00071 0.00368
Sr1 0.00048 -0.00327 -0.00362
Sr2 -0.00401 0.00188 0.00267
Sr3 -0.00450 -0.00034 -0.00034
Sr4 -0.01687 -0.00634 -0.00010
Cd1 0.00147 -0.00895 0.00281
Cd2 0.00196 -0.00028 0.00053
Cd3 0.00971 0.00816 0.00515
Cd4 -0.00123 0.00089 0.00071
Eu1 0.00283 0.00066 -0.00069
Eu2 0.00041 -0.00065 0.00019
Eu3 0.00166 0.00074 0.00047
Eu4 -0.00248 0.00221 0.00587

O10 moved by 0.00629 0.01362 0.00003; energy -168580.064724
O1 -0.00067 -0.00020 0.00039
O2 0.00046 -0.00109 -0.00066
O3 0.00654 -0.00256 0.00119
O4 -0.00958 -0.00028 -0.00647
O5 -0.00085 0.00061 0.00461
O6 0.00087 0.00938 0.00102
O7 0.00222 0.00283 0.00036
O8 0.00041 -0.00281 0.00072
O9 -0.00391 -0.00168 -0.00545
O10 -0.06098 -0.07439 -0.01009
O11 -0.00083 -0.00007 -0.00095
O12 0.00025 0.00236 -0.00162
O13 -0.00101 -0.00122 0.00049
O14 -0.00052 0.00051 0.00012
O15 -0.00053 0.00152 0.00011
O16 -0.00015 0.00330 -0.00416
O17 -0.00117 -0.00083 0.00026
O18 0.00046 0.00052 -0.00011
O19 -0.00017 0.00009 -0.00019
O20 -0.00144 -0.00019 0.00020
O21 -0.00091 0.00004 0.00018
O22 0.00062 -0.00019 -0.00057
O23 -0.00112 0.00276 0.00082
O24 -0.00165 0.00055 -0.00030
O25 0.00014 0.00086 -0.00119
O26 0.00028 0.00222 0.00309
O27 0.00046 0.00075 0.00108
O28 -0.00053 0.00018 0.00103
O29 -0.00005 0.00132 0.00038
O30 0.00136 -0.00078 0.00160
O31 0.04347 -0.00887 0.00967
O32 0.00382 0.00391 0.00033
O33 0.00043 0.00211 -0.00125
O34 0.00018 -0.00003 0.00129
O35 0.00223 -0.00215 -0.00363
O36 -0.00018 -0.00172 -0.00076
Se1 0.00414 -0.00196 -0.00097
Se2 0.01176 0.05879 -0.00173
Se3 -0.00253 0.00278 0.00022
Se4 -0.00568 -0.00809 0.00249
Se5 -0.00090 0.00327 0.00169
Se6 -0.00224 -0.00173 0.00435
Se7 0.00184 -0.00179 -0.00051
Se8 0.00071 0.00241 0.00344
Se9 0.00202 -0.00242 0.00279
Se10 0.00022 0.00008 -0.00179
Se11 -0.00133 -0.00139 -0.00293
Se12 0.00260 0.00051 -0.00034
Sr1 0.00155 -0.00066 -0.00092
Sr2 0.00547 0.00970 0.00767
Sr3 0.00426 0.00419 -0.00309
Sr4 0.00475 0.00757 -0.00083
Cd1 0.00057 -0.00262 0.00116
Cd2 0.00027 -0.00046 0.00075
Cd3 -0.00258 -0.00396 -0.00181
Cd4 -0.00094 -0.00048 -0.00030
Eu1 -0.00138 -0.00230 0.00009
Eu2 -0.00028 -0.00018 -0.00075
Eu3 -0.00050 0.00072 -0.00023
Eu4 0.00021 0.00126 0.00001

O10 moved by -0.00629 -0.01362 -0.00003; energy -168580.064721
O1 -0.00023 0.00067 -0.00026
O2 -0.00005 0.00123 -0.00204
O3 -0.00623 0.00278 -0.00046
O4 0.00935 0.00170 0.00702
O5 0.00095 -0.00171 -0.00427
O6 -0.00005 -0.00988 -0.00040
O7 -0.00160 -0.00228 -0.00076
O8 -0.00021 0.00239 -0.00061
O9 0.00379 0.00049 0.00217
O10 0.06041 0.07618 0.00887
O11 -0.00065 0.00064 0.00098
O12 -0.00138 -0.00119 0.00349
O13 0.00171 0.00262 -0.00072
O14 -0.00016 0.00024 0.00063
O15 0.00002 0.00072 -0.00040
O16 0.00163 -0.00328 0.00002
O17 0.00095 0.00039 -0.00102
O18 0.00049 0.00008 0.00003
O19 0.00054 -0.00041 -0.00023
O20 -0.00034 0.00052 0.00097
O21 -0.00088 0.00033 0.00021
O22 0.00104 -0.00130 -0.00013
O23 0.00084 -0.00097 -0.00018
O24 0.00075 -0.00078 0.00076
O25 -0.00133 -0.00140 0.00108
O26 -0.00061 -0.00404 -0.00100
O27 -0.00074 0.00023 -0.00099
O28 -0.00057 0.00045 0.00110
O29 -0.00056 -0.00022 0.00044
O30 -0.00257 0.00234 -0.00111
O31 -0.04401 0.01001 -0.00923
O32 -0.00189 -0.00677 -0.00218
O33 0.00083 -0.00178 0.00040
O34 -0.00046 -0.00052 0.00106
O35 -0.00125 0.00114 0.00169
O36 0.00002 -0.00086 -0.00040
Se1 -0.00065 0.00044 -0.00007
Se2 -0.00905 -0.06186 -0.00126
Se3 0.00260 -0.00399 0.00121
Se4 0.00160 0.01177 -0.00236
Se5 -0.00170 -0.00128 0.00007
Se6 -0.00001 0.00295 -0.00071
Se7 0.00179 -0.00024 0.00013
Se8 -0.00170 -0.00090 -0.00027
Se9 0.00177 0.00063 -0.00444
Se10 0.00002 -0.00013 -0.00140
Se11 0.00133 0.00263 0.00207
Se12 0.00068 -0.00270 0.00137
Sr1 -0.00145 0.00164 0.00181
Sr2 -0.00523 -0.00949 -0.00641
Sr3 -0.00509 -0.00618 0.00187
Sr4 -0.00711 -0.00855 0.00134
Cd1 -0.00110 0.00141 0.00004
Cd2 0.00123 0.00042 0.00057
Cd3 0.00429 0.00422 0.00207
Cd4 -0.00014 0.00117 -0.00002
Eu1 0.00034 0.00223 0.00002
Eu2 -0.00045 0.00114 -0.00062
Eu3 0.00042 0.00017 -0.00004
Eu4 0.00006 -0.00322 0.00045

O10 moved by 0.00224 0.00085 0.01481; energy -168580.064356
O1 0.00053 0.00159 -0.00173
O2 0.00100 -0.00026 -0.00240
O3 0.00654 -0.00118 -0.00257
O4 0.02813 -0.02549 0.01429
O5 0.00078 0.00588 0.00572
O6 0.00079 0.00561 -0.00233
O7 0.00377 0.00431 0.00149
O8 0.00091 -0.00076 0.00431
O9 0.00503 -0.00582 0.00638
O10 -0.11765 0.02865 -0.12881
O11 -0.00122 -0.00021 0.00199
O12 -0.00118 -0.00090 0.00124
O13 -0.00661 0.00140 0.00674
O14 -0.00077 -0.00036 0.00535
O15 0.00020 0.00115 0.00087
O16 0.00141 -0.00094 -0.00292
O17 0.00086 0.00002 -0.00096
O18 -0.00087 -0.00145 0.00370
O19 -0.00007 -0.00051 0.00046
O20 0.00138 -0.00001 0.00116
O21 0.00070 -0.00021 0.00268
O22 0.00214 -0.00099 0.00067
O23 0.00054 -0.00032 -0.00148
O24 -0.00074 0.00006 -0.00123
O25 -0.00173 -0.00111 0.00197
O26 0.00010 0.00032 -0.00240
O27 0.00050 0.00123 0.00159
O28 -0.00048 0.00008 0.00354
O29 -0.00067 0.00025 0.00131
O30 -0.00144 -0.00018 0.00100
O31 0.02564 0.00854 -0.00332
O32 -0.00005 -0.00059 -0.00253
O33 -0.00132 0.00042 -0.00372
O34 -0.00004 -0.00025 0.00202
O35 -0.00062 -0.00183 -0.00066
O36 0.00117 -0.00211 0.00262
Se1 0.00073 -0.00053 0.00275
Se2 0.06366 -0.02455 0.06681
Se3 -0.00320 0.00089 0.00239
Se4 -0.00332 -0.00119 0.00595
Se5 0.00108 0.00522 -0.00382
Se6 -0.00258 -0.00011 0.00134
Se7 0.00225 -0.00050 -0.00365
Se8 -0.00293 0.00222 -0.00442
Se9 0.00358 0.00116 -0.00361
Se10 0.00037 0.00051 -0.00410
Se11 -0.00237 -0.00387 0.00029
Se12 -0.00062 -0.00071 -0.00270
Sr1 0.00087 -0.00059 0.00120
Sr2 0.00444 0.00460 0.01862
Sr3 -0.00528 0.00031 0.01318
Sr4 0.00177 0.00075 0.00850
Cd1 -0.00157 0.00600 0.00041
Cd2 0.00109 0.00052 0.00038
Cd3 -0.00220 -0.00355 -0.00100
Cd4 -0.00014 0.00119 -0.00266
Eu1 -0.00057 -0.00019 0.00290
Eu2 -0.00061 0.00130 -0.00296
Eu3 -0.00103 0.00011 -0.00279
Eu4 -0.00015 -0.00301 -0.00712

O10 moved by -0.00224 -0.00085 -0.01481; energy -168580.064360
O1 -0.00142 -0.00112 0.00187
O2 -0.00058 0.00039 -0.00033
O3 -0.00621 0.00139 0.00327
O4 -0.02904 0.02785 -0.01435
O5 -0.00070 -0.00712 -0.00543
O6 0.00003 -0.00631 0.00280
O7 -0.00308 -0.00367 -0.00187
O8 -0.00070 0.00031 -0.00418
O9 -0.00513 0.00453 -0.00958
O10 0.11926 -0.03140 0.12742
O11 -0.00025 0.00079 -0.00196
O12 0.00004 0.00204 0.00069
O13 0.00718 0.00002 -0.00680
O14 0.00009 0.00112 -0.00463
O15 -0.00071 0.00111 -0.00117
O16 0.00004 0.00102 -0.00128
O17 -0.00105 -0.00046 0.00019
O18 0.00180 0.00203 -0.00376
O19 0.00045 0.00020 -0.00089
O20 -0.00320 0.00033 0.00001
O21 -0.00250 0.00058 -0.00229
O22 -0.00048 -0.00049 -0.00138
O23 -0.00083 0.00212 0.00213
O24 -0.00015 -0.00028 0.00168
O25 0.00053 0.00057 -0.00208
O26 -0.00044 -0.00209 0.00458
O27 -0.00080 -0.00025 -0.00148
O28 -0.00063 0.00055 -0.00140
O29 0.00007 0.00088 -0.00049
O30 0.00027 0.00171 -0.00049
O31 -0.02538 -0.00726 0.00435
O32 0.00201 -0.00228 0.00068
O33 0.00263 -0.00009 0.00291
O34 -0.00024 -0.00030 0.00034
O35 0.00163 0.00074 -0.00135
O36 -0.00133 -0.00050 -0.00377
Se1 0.00276 -0.00099 -0.00380
Se2 -0.06509 0.02339 -0.06993
Se3 0.00322 -0.00210 -0.00094
Se4 -0.00074 0.00494 -0.00589
Se5 -0.00362 -0.00310 0.00557
Se6 0.00030 0.00129 0.00238
Se7 0.00138 -0.00157 0.00328
Se8 0.00194 -0.00069 0.00759
Se9 0.00017 -0.00297 0.00190
Se10 -0.00015 -0.00055 0.00091
Se11 0.00241 0.00515 -0.00125
Se12 0.00393 -0.00145 0.00370
Sr1 -0.00078 0.00155 -0.00029
Sr2 -0.00355 -0.00373 -0.01621
Sr3 0.00493 -0.00231 -0.01463
Sr4 -0.00351 -0.00053 -0.00859
Cd1 0.00105 -0.00731 0.00078
Cd2 0.00039 -0.00055 0.00097
Cd3 0.00386 0.00378 0.00123
Cd4 -0.00094 -0.00049 0.00232
Eu1 -0.00044 0.00010 -0.00280
Eu2 -0.00011 -0.00034 0.00159
Eu3 0.00094 0.00078 0.00251
Eu4 0.00043 0.00107 0.00760

O11 moved by 0.01500 -0.00004 0.00001; energy -168580.064649
O1 -0.00020 -0.00108 0.00066
O2 0.00024 -0.00214 -0.00444
O3 0.00056 0.00037 0.00129
O4 0.00540 0.00079 -0.00818
O5 -0.00159 0.00208 -0.00151
O6 0.00000 -0.00019 0.00001
O7 -0.00121 0.00144 -0.00072
O8 -0.00281 0.00186 0.00277
O9 -0.00012 -0.00043 -0.00143
O10 -0.00269 0.00095 0.00000
O11 -0.10272 -0.00978 0.00735
O12 -0.00909 0.02999 0.02244
O13 0.00103 0.00068 -0.00018
O14 0.00460 -0.00364 0.00424
O15 0.00142 -0.00012 0.00090
O16 0.00064 0.00049 -0.00246
O17 0.00092 0.00033 -0.00037
O18 0.00095 0.00146 -0.00034
O19 0.00035 -0.00196 -0.00005
O20 0.00101 0.00161 0.00139
O21 0.01084 0.00048 0.00137
O22 0.00083 0.00098 -0.00095
O23 0.00044 0.00066 0.00005
O24 -0.00034 -0.00043 0.00053
O25 -0.01442 0.02483 0.00846
O26 -0.00029 0.00017 0.00011
O27 -0.00019 0.00359 -0.00060
O28 -0.00007 -0.00151 0.00164
O29 -0.00148 -0.00150 0.00075
O30 0.00119 -0.00041 0.00137
O31 0.00132 0.00208 0.00015
O32 0.00025 -0.00157 -0.00149
O33 -0.00032 -0.00120 -0.00468
O34 0.00170 -0.00222 0.00139
O35 0.00133 -0.00052 -0.00054
O36 0.00429 -0.00122 0.00286
Se1 0.00222 0.00000 -0.00102
Se2 0.00089 -0.00471 0.00242
Se3 -0.00116 -0.00129 0.00138
Se4 0.00103 0.00087 0.00202
Se5 -0.00357 0.00205 -0.00003
Se6 -0.00035 -0.00065 0.00260
Se7 0.00152 0.00273 -0.00638
Se8 -0.00022 -0.00004 0.00131
Se9 0.07206 -0.04931 -0.02009
Se10 -0.00106 0.00285 -0.00227
Se11 0.00068 -0.00159 0.00049
Se12 -0.00438 -0.00130 -0.00413
Sr1 -0.00122 0.00044 0.00056
Sr2 0.00140 0.00001 -0.00013
Sr3 0.00528 0.00053 -0.00157
Sr4 -0.00054 -0.00042 0.00031
Cd1 -0.00463 0.00132 0.00202
Cd2 0.00011 0.00143 0.00052
Cd3 -0.00061 0.00161 0.00010
Cd4 0.00066 -0.00102 -0.00042
Eu1 -0.00220 -0.00119 -0.00103
Eu2 -0.00253 -0.00172 0.00012
Eu3 0.01208 -0.00084 -0.00795
Eu4 0.02272 0.00531 -0.00063

O11 moved by -0.01500 0.00004 -0.00001; energy -168580.064662
O1 -0.00070 0.00155 -0.00053
O2 0.00016 0.00225 0.00170
O3 -0.00037 -0.00013 -0.00058
O4 -0.00556 0.00084 0.00865
O5 0.00168 -0.00327 0.00190
O6 0.00087 -0.00051 0.00051
O7 0.00183 -0.00086 0.00032
O8 0.00300 -0.00233 -0.00276
O9 -0.00004 -0.00076 -0.00190
O10 0.00283 -0.00140 0.00028
O11 0.10296 0.01336 -0.00612
O12 0.00770 -0.02876 -0.02034
O13 -0.00033 0.00072 -0.00003
O14 -0.00539 0.00453 -0.00361
O15 -0.00194 0.00239 -0.00122
O16 0.00080 -0.00042 -0.00171
O17 -0.00122 -0.00080 -0.00037
O18 -0.00003 -0.00090 0.00026
O19 0.00002 0.00164 -0.00037
O20 -0.00285 -0.00124 -0.00020
O21 -0.01245 -0.00009 -0.00100
O22 0.00079 -0.00244 0.00024
O23 -0.00075 0.00116 0.00060
O24 -0.00055 0.00020 -0.00006
O25 0.01301 -0.02537 -0.00857
O26 -0.00004 -0.00200 0.00206
O27 -0.00009 -0.00271 0.00071
O28 -0.00103 0.00213 0.00049
O29 0.00091 0.00264 0.00007
O30 -0.00243 0.00194 -0.00084
O31 -0.00091 -0.00100 0.00064
O32 0.00172 -0.00134 -0.00036
O33 0.00161 0.00150 0.00383
O34 -0.00197 0.00165 0.00097
O35 -0.00033 -0.00056 -0.00147
O36 -0.00451 -0.00140 -0.00409
Se1 0.00127 -0.00153 -0.00004
Se2 -0.00036 0.00271 -0.00583
Se3 0.00130 0.00009 0.00007
Se4 -0.00510 0.00288 -0.00192
Se5 0.00099 0.00000 0.00184
Se6 -0.00188 0.00182 0.00107
Se7 0.00206 -0.00484 0.00612
Se8 -0.00075 0.00161 0.00190
Se9 -0.06791 0.04567 0.01760
Se10 0.00128 -0.00288 -0.00093
Se11 -0.00069 0.00293 -0.00142
Se12 0.00770 -0.00090 0.00508
Sr1 0.00131 0.00048 0.00029
Sr2 -0.00135 0.00014 0.00098
Sr3 -0.00610 -0.00259 0.00038
Sr4 -0.00124 0.00073 -0.00047
Cd1 0.00405 -0.00267 -0.00080
Cd2 0.00137 -0.00145 0.00083
Cd3 0.00234 -0.00128 0.00015
Cd4 -0.00178 0.00183 0.00007
Eu1 0.00127 0.00110 0.00117
Eu2 0.00188 0.00264 -0.00148
Eu3 -0.01200 0.00151 0.00720
Eu4 -0.02414 -0.00824 0.00101

O11 moved by 0.00629 0.01362 0.00003; energy -168580.063099
O1 -0.00115 0.00198 -0.00082
O2 -0.00001 0.00064 0.00033
O3 -0.00028 -0.00217 0.00011
O4 0.00249 -0.00395 -0.00430
O5 0.00551 0.01510 -0.00309
O6 -0.00112 -0.00197 0.00184
O7 -0.00006 -0.00259 -0.00011
O8 0.00075 0.01095 0.01013
O9 0.00131 0.00099 0.00062
O10 0.00013 -0.00065 -0.00051
O11 -0.05364 -0.32009 -0.10958
O12 0.01951 0.00509 0.03702
O13 -0.00009 -0.00010 0.00070
O14 -0.00073 -0.00387 0.00072
O15 0.00005 0.00076 -0.00038
O16 0.00111 0.00022 -0.00219
O17 0.00003 -0.00170 0.00029
O18 0.00502 0.00562 -0.00376
O19 0.00041 0.00250 -0.00009
O20 0.00150 -0.00191 -0.00034
O21 0.00174 -0.00285 -0.00026
O22 0.00155 -0.00251 -0.00192
O23 0.00020 0.00238 0.00063
O24 -0.00079 0.00039 0.00047
O25 0.01158 0.04169 -0.01385
O26 0.00118 0.00298 -0.00186
O27 0.00305 0.00606 0.00040
O28 -0.00140 0.00187 0.00056
O29 -0.00304 -0.00090 -0.00095
O30 -0.00053 -0.00065 0.00007
O31 0.00083 0.00131 0.00039
O32 0.00060 0.00135 0.00113
O33 0.00008 0.00262 0.00429
O34 -0.00400 0.00330 0.00106
O35 0.00086 0.00129 0.00045
O36 0.00455 0.00037 0.00355
Se1 0.00162 -0.00281 -0.00034
Se2 -0.00003 -0.00197 -0.00051
Se3 0.00028 0.00018 -0.00057
Se4 -0.00115 0.00138 -0.00533
Se5 -0.00178 0.00123 -0.00175
Se6 -0.00107 0.00262 0.00510
Se7 0.00309 0.00221 -0.00197
Se8 -0.00207 -0.00847 0.00091
Se9 -0.00537 0.25238 0.08572
Se10 0.00346 -0.00414 -0.00058
Se11 -0.00684 -0.00977 0.00001
Se12 -0.00091 0.00208 0.00082
Sr1 -0.00004 0.00134 0.00011
Sr2 0.00021 0.00228 -0.00168
Sr3 0.00564 0.00689 0.00557
Sr4 -0.00175 -0.00157 -0.00008
Cd1 0.00436 -0.00008 0.00038
Cd2 0.00141 -0.00152 -0.00022
Cd3 0.00067 -0.00232 0.00084
Cd4 0.00348 -0.01151 0.00356
Eu1 -0.00673 -0.00121 -0.00439
Eu2 -0.00794 -0.00094 0.00106
Eu3 0.00658 0.00469 -0.00621
Eu4 0.00765 0.00548 -0.00123

O11 moved by -0.00629 -0.01362 -0.00003; energy -168580.063189
O1 0.00025 -0.00149 0.00095
O2 0.00041 -0.00048 -0.00297
O3 0.00050 0.00237 0.00063
O4 -0.00251 0.00557 0.00455
O5 -0.00546 -0.01638 0.00353
O6 0.00197 0.00125 -0.00130
O7 0.00067 0.00309 -0.00026
O8 -0.00055 -0.01140 -0.01018
O9 -0.00148 -0.00218 -0.00397
O10 -0.00002 0.00022 0.00078
O11 0.05503 0.29991 0.09977
O12 -0.02046 -0.00375 -0.03433
O13 0.00078 0.00151 -0.00090
O14 0.00015 0.00461 0.00002
O15 -0.00054 0.00147 0.00009
O16 0.00033 -0.00016 -0.00196
O17 -0.00033 0.00120 -0.00102
O18 -0.00403 -0.00499 0.00361
O19 -0.00003 -0.00282 -0.00035
O20 -0.00332 0.00223 0.00150
O21 -0.00365 0.00321 0.00062
O22 0.00008 0.00101 0.00121
O23 -0.00049 -0.00054 0.00003
O24 -0.00009 -0.00061 0.00000
O25 -0.01261 -0.04063 0.01364
O26 -0.00152 -0.00480 0.00408
O27 -0.00333 -0.00509 -0.00029
O28 0.00030 -0.00122 0.00154
O29 0.00241 0.00198 0.00176
O30 -0.00070 0.00221 0.00041
O31 -0.00042 -0.00020 0.00040
O32 0.00136 -0.00422 -0.00296
O33 0.00121 -0.00229 -0.00508
O34 0.00371 -0.00384 0.00128
O35 0.00014 -0.00235 -0.00244
O36 -0.00479 -0.00296 -0.00479
Se1 0.00186 0.00127 -0.00073
Se2 0.00060 -0.00009 -0.00287
Se3 -0.00016 -0.00134 0.00199
Se4 -0.00289 0.00236 0.00536
Se5 -0.00077 0.00078 0.00356
Se6 -0.00114 -0.00135 -0.00141
Se7 0.00051 -0.00421 0.00156
Se8 0.00108 0.00997 0.00232
Se9 0.00748 -0.23418 -0.07831
Se10 -0.00323 0.00410 -0.00258
Se11 0.00683 0.01101 -0.00096
Se12 0.00428 -0.00427 0.00028
Sr1 0.00013 -0.00040 0.00072
Sr2 -0.00016 -0.00213 0.00250
Sr3 -0.00645 -0.00892 -0.00674
Sr4 -0.00002 0.00185 -0.00009
Cd1 -0.00489 -0.00123 0.00085
Cd2 0.00007 0.00149 0.00156
Cd3 0.00109 0.00261 -0.00060
Cd4 -0.00448 0.01215 -0.00383
Eu1 0.00572 0.00113 0.00448
Eu2 0.00716 0.00195 -0.00239
Eu3 -0.00680 -0.00391 0.00604
Eu4 -0.00881 -0.00807 0.00169

O11 moved by 0.00224 0.00085 0.01481; energy -168580.064228
O1 -0.00006 -0.00206 0.00124
O2 -0.00004 0.00195 0.00556
O3 0.00309 -0.00083 0.00436
O4 -0.00571 0.00040 0.00303
O5 -0.00166 -0.00102 -0.00254
O6 -0.00078 -0.00129 0.00228
O7 -0.00023 -0.00410 0.00415
O8 0.00255 0.01068 0.00684
O9 0.00183 0.00021 0.00173
O10 -0.00115 -0.00076 0.00222
O11 -0.01113 -0.13893 -0.15237
O12 0.01621 0.03485 0.03242
O13 -0.00048 0.00026 0.00141
O14 0.00222 -0.00305 -0.00113
O15 0.00069 0.00033 0.00022
O16 0.00011 -0.00049 0.00161
O17 0.00005 -0.00139 0.00131
O18 0.00216 0.00244 -0.00213
O19 0.00042 0.00068 -0.00126
O20 0.00018 -0.00101 -0.00135
O21 -0.00308 -0.00048 -0.00386
O22 0.00003 -0.00317 -0.00005
O23 0.00008 0.00155 0.00101
O24 0.00010 -0.00012 0.00233
O25 0.00810 -0.01063 -0.02003
O26 0.00049 0.00103 0.00027
O27 -0.00063 0.00266 -0.00170
O28 -0.00128 0.00249 -0.00205
O29 -0.00078 -0.00047 0.00003
O30 0.00240 0.00068 -0.00132
O31 -0.00055 -0.00074 0.00052
O32 0.00046 0.00068 0.00119
O33 0.00032 0.00159 0.00231
O34 -0.00171 0.00095 -0.00024
O35 0.00026 0.00070 0.00031
O36 0.00045 -0.00067 -0.00021
Se1 0.00241 -0.00025 -0.00359
Se2 0.00179 0.00104 -0.00411
Se3 -0.00161 0.00203 -0.00415
Se4 -0.00066 0.00085 -0.00451
Se5 -0.00037 0.00046 -0.00052
Se6 0.00117 0.00590 -0.00083
Se7 -0.00041 0.00204 -0.00218
Se8 -0.00213 -0.00575 -0.00042
Se9 -0.00477 0.10563 0.10007
Se10 0.00137 -0.00166 0.00277
Se11 0.00039 -0.00191 0.00192
Se12 0.00053 -0.00072 0.00498
Sr1 0.00080 0.00073 -0.00182
Sr2 -0.00116 0.00050 -0.00433
Sr3 0.00131 0.00226 0.01051
Sr4 -0.00160 0.00024 -0.00248
Cd1 0.00251 -0.00140 0.00216
Cd2 0.00105 -0.00085 -0.00115
Cd3 0.00077 -0.00057 0.00101
Cd4 -0.00059 -0.00211 0.00207
Eu1 -0.00633 -0.00123 -0.00521
Eu2 -0.00175 0.00014 0.00184
Eu3 -0.00715 0.00291 0.01451
Eu4 0.00143 -0.00120 0.00731

O11 moved by -0.00224 -0.00085 -0.01481; energy -168580.064239
O1 -0.00082 0.00249 -0.00110
O2 0.00043 -0.00185 -0.00829
O3 -0.00288 0.00105 -0.00364
O4 0.00557 0.00122 -0.00273
O5 0.00174 -0.00011 0.00289
O6 0.00164 0.00059 -0.00177
O7 0.00086 0.00473 -0.00463
O8 -0.00241 -0.01125 -0.00687
O9 -0.00200 -0.00141 -0.00506
O10 0.00124 0.00032 -0.00195
O11 0.00811 0.13532 0.15126
O12 -0.01679 -0.03238 -0.02965
O13 0.00118 0.00114 -0.00161
O14 -0.00292 0.00382 0.00189
O15 -0.00120 0.00192 -0.00050
O16 0.00133 0.00058 -0.00579
O17 -0.00034 0.00092 -0.00206
O18 -0.00125 -0.00188 0.00208
O19 -0.00005 -0.00101 0.00084
O20 -0.00200 0.00134 0.00250
O21 0.00120 0.00087 0.00425
O22 0.00162 0.00173 -0.00064
O23 -0.00037 0.00027 -0.00037
O24 -0.00099 -0.00010 -0.00186
O25 -0.00926 0.00984 0.02002
O26 -0.00082 -0.00281 0.00186
O27 0.00034 -0.00172 0.00177
O28 0.00018 -0.00189 0.00420
O29 0.00019 0.00160 0.00080
O30 -0.00360 0.00088 0.00179
O31 0.00096 0.00183 0.00025
O32 0.00150 -0.00357 -0.00304
O33 0.00096 -0.00128 -0.00318
O34 0.00146 -0.00153 0.00259
O35 0.00076 -0.00177 -0.00229
O36 -0.00058 -0.00194 -0.00093
Se1 0.00109 -0.00127 0.00251
Se2 -0.00122 -0.00307 0.00072
Se3 0.00172 -0.00321 0.00560
Se4 -0.00336 0.00288 0.00461
Se5 -0.00223 0.00160 0.00228
Se6 -0.00346 -0.00479 0.00451
Se7 0.00406 -0.00413 0.00181
Se8 0.00117 0.00731 0.00360
Se9 0.00841 -0.10333 -0.10137
Se10 -0.00115 0.00164 -0.00600
Se11 -0.00038 0.00319 -0.00280
Se12 0.00279 -0.00147 -0.00390
Sr1 -0.00072 0.00020 0.00266
Sr2 0.00124 -0.00033 0.00517
Sr3 -0.00180 -0.00471 -0.01076
Sr4 -0.00017 0.00005 0.00233
Cd1 -0.00309 0.00008 -0.00092
Cd2 0.00042 0.00084 0.00249
Cd3 0.00095 0.00089 -0.00074
Cd4 -0.00054 0.00288 -0.00244
Eu1 0.00533 0.00114 0.00533
Eu2 0.00108 0.00082 -0.00322
Eu3 0.00792 -0.00242 -0.01577
Eu4 -0.00113 -0.00074 -0.00678

O12 moved by 0.01500 -0.00004 0.00001; energy -168580.063723
O1 0.00002 0.00041 -0.00072
O2 0.00003 -0.00100 0.00304
O3 0.00173 -0.00519 0.00508
O4 0.00476 0.00280 -0.00432
O5 0.00006 0.00230 -0.00148
O6 -0.00023 -0.00022 0.00043
O7 -0.00064 -0.00065 0.00165
O8 0.00010 0.00166 0.00201
O9 0.00065 -0.00042 -0.00007
O10 -0.00077 0.00107 -0.00043
O11 -0.00898 0.02609 0.01642
O12 -0.22534 0.01751 -0.20010
O13 0.00066 0.00068 0.00034
O14 0.00576 0.00149 0.00574
O15 0.00167 -0.00008 0.00157
O16 -0.00089 0.00250 0.00530
O17 0.00184 -0.00394 0.00243
O18 -0.00064 -0.00020 0.00045
O19 0.00125 0.00018 -0.00087
O20 0.01035 -0.00183 -0.00329
O21 -0.00132 -0.00083 -0.00497
O22 0.00073 -0.00113 0.00141
O23 0.00382 0.00431 0.00052
O24 0.00056 -0.00018 0.00185
O25 -0.03805 -0.00662 0.00419
O26 0.00004 0.00514 -0.00132
O27 -0.00262 0.00120 -0.00156
O28 -0.00055 0.00029 0.00108
O29 0.00003 -0.00065 0.00183
O30 0.00355 -0.00499 -0.00080
O31 0.00183 0.00253 0.00010
O32 0.00013 -0.00172 -0.00131
O33 0.00013 -0.00264 -0.00540
O34 0.00126 -0.00283 0.00064
O35 0.00073 -0.00080 -0.00042
O36 0.00083 -0.00182 -0.00031
Se1 0.00077 -0.00310 -0.00222
Se2 -0.00195 -0.00398 0.00246
Se3 -0.00207 0.00340 -0.00314
Se4 0.00300 0.00067 0.00264
Se5 -0.00210 0.00136 0.00034
Se6 -0.00004 0.00245 -0.00388
Se7 0.00065 0.00125 -0.00609
Se8 -0.00064 -0.00025 -0.00048
Se9 0.23079 -0.04481 0.15903
Se10 -0.00112 0.00005 -0.00119
Se11 0.00114 -0.00510 0.00532
Se12 -0.00388 0.00377 0.00658
Sr1 -0.00206 0.00017 -0.00156
Sr2 0.00162 -0.00007 -0.00156
Sr3 0.00938 0.00768 0.00333
Sr4 -0.00038 -0.00107 -0.00133
Cd1 -0.00954 0.00051 0.00487
Cd2 -0.00009 0.00156 -0.00095
Cd3 0.00007 0.00331 0.00035
Cd4 -0.00087 0.00599 -0.00190
Eu1 0.01551 0.00291 0.00987
Eu2 0.00012 -0.00217 0.00469
Eu3 0.00452 -0.00124 -0.00453
Eu4 -0.00538 -0.00571 0.00060

O12 moved by -0.01500 0.00004 -0.00001; energy -168580.063710
O1 -0.00094 0.00011 0.00083
O2 0.00037 0.00111 -0.00571
O3 -0.00156 0.00535 -0.00432
O4 -0.00484 -0.00122 0.00464
O5 0.00006 -0.00339 0.00186
O6 0.00113 -0.00048 0.00008
O7 0.00125 0.00120 -0.00206
O8 0.00009 -0.00207 -0.00192
O9 -0.00080 -0.00077 -0.00325
O10 0.00094 -0.00151 0.00069
O11 0.00783 -0.02567 -0.01644
O12 0.23025 -0.01913 0.21351
O13 0.00005 0.00071 -0.00054
O14 -0.00649 -0.00075 -0.00510
O15 -0.00217 0.00234 -0.00188
O16 0.00230 -0.00238 -0.00940
O17 -0.00213 0.00339 -0.00314
O18 0.00157 0.00080 -0.00055
O19 -0.00088 -0.00046 0.00043
O20 -0.01196 0.00211 0.00440
O21 -0.00051 0.00119 0.00529
O22 0.00090 -0.00034 -0.00211
O23 -0.00407 -0.00241 0.00014
O24 -0.00144 -0.00003 -0.00137
O25 0.03746 0.00605 -0.00406
O26 -0.00041 -0.00691 0.00346
O27 0.00234 -0.00025 0.00164
O28 -0.00055 0.00034 0.00104
O29 -0.00061 0.00179 -0.00102
O30 -0.00475 0.00645 0.00130
O31 -0.00141 -0.00144 0.00069
O32 0.00188 -0.00122 -0.00055
O33 0.00118 0.00301 0.00463
O34 -0.00155 0.00230 0.00170
O35 0.00028 -0.00026 -0.00157
O36 -0.00099 -0.00077 -0.00087
Se1 0.00270 0.00150 0.00115
Se2 0.00246 0.00196 -0.00591
Se3 0.00221 -0.00453 0.00456
Se4 -0.00717 0.00315 -0.00255
Se5 -0.00048 0.00068 0.00144
Se6 -0.00218 -0.00126 0.00754
Se7 0.00297 -0.00332 0.00580
Se8 -0.00033 0.00176 0.00367
Se9 -0.23536 0.04551 -0.17361
Se10 0.00136 -0.00012 -0.00198
Se11 -0.00111 0.00634 -0.00624
Se12 0.00718 -0.00585 -0.00548
Sr1 0.00212 0.00076 0.00239
Sr2 -0.00154 0.00023 0.00240
Sr3 -0.01004 -0.00957 -0.00454
Sr4 -0.00139 0.00136 0.00118
Cd1 0.00902 -0.00185 -0.00370
Cd2 0.00156 -0.00159 0.00230
Cd3 0.00164 -0.00298 -0.00010
Cd4 -0.00026 -0.00527 0.00159
Eu1 -0.01543 -0.00265 -0.00862
Eu2 -0.00082 0.00309 -0.00598
Eu3 -0.00457 0.00212 0.00425
Eu4 0.00562 0.00380 -0.00007

O12 moved by 0.00629 0.01362 0.00003; energy -168580.064599
O1 -0.00174 0.00440 -0.00259
O2 -0.00019 0.00030 -0.00089
O3 -0.00324 -0.00116 -0.00195
O4 0.00277 0.00003 -0.00013
O5 0.00431 0.00690 0.00139
O6 -0.00203 -0.00188 0.00151
O7 -0.00022 -0.00144 0.00040
O8 0.00024 0.00209 0.00148
O9 0.00032 -0.00001 -0.00135
O10 0.00358 0.00029 -0.00202
O11 0.02227 0.00326 0.03384
O12 -0.08079 -0.08413 -0.06413
O13 0.00046 0.00056 -0.00013
O14 0.00063 -0.00026 0.00142
O15 0.00019 0.00081 0.00007
O16 0.00062 0.00090 0.00037
O17 0.00001 -0.00388 0.00076
O18 0.00131 0.00124 -0.00114
O19 0.00087 0.00103 -0.00031
O20 0.00391 -0.00354 -0.00135
O21 -0.00202 -0.00092 -0.00015
O22 0.00122 -0.00159 -0.00002
O23 0.00138 0.00336 0.00064
O24 -0.00054 0.00041 -0.00010
O25 -0.02041 0.00022 -0.01562
O26 0.00257 0.00629 0.00033
O27 -0.00105 0.00275 -0.00056
O28 -0.00078 0.00095 0.00138
O29 -0.00111 -0.00001 0.00039
O30 -0.00424 0.00053 0.00110
O31 0.00111 0.00233 0.00049
O32 -0.00049 0.00077 0.00023
O33 -0.00227 0.00082 -0.00034
O34 -0.00091 0.00022 0.00123
O35 0.00041 0.00002 -0.00057
O36 0.00027 -0.00092 -0.00030
Se1 -0.00006 -0.00448 0.00095
Se2 -0.00363 -0.00191 -0.00059
Se3 0.00292 0.00075 0.00123
Se4 0.00195 0.00284 -0.00146
Se5 -0.00131 0.00072 0.00049
Se6 -0.00095 0.00272 0.00085
Se7 0.00181 0.00035 -0.00182
Se8 -0.00114 -0.00134 0.00168
Se9 0.05777 0.04306 0.03233
Se10 0.00036 -0.00182 -0.00186
Se11 -0.00287 -0.00925 0.00482
Se12 0.00291 0.00347 0.00103
Sr1 -0.00046 0.00076 0.00001
Sr2 0.00016 0.00107 0.00106
Sr3 0.00644 0.02353 -0.00076
Sr4 -0.00135 -0.00221 -0.00084
Cd1 -0.00143 0.00014 0.00148
Cd2 0.00117 -0.00051 -0.00005
Cd3 0.00225 -0.00169 0.00017
Cd4 0.00063 -0.00110 0.00014
Eu1 0.01249 0.00747 0.00906
Eu2 -0.00275 0.00034 0.00244
Eu3 0.00263 0.00027 -0.00373
Eu4 -0.00403 -0.00389 -0.00003

O12 moved by -0.00629 -0.01362 -0.00003; energy -168580.064582
O1 0.00089 -0.00400 0.00276
O2 0.00059 -0.00018 -0.00176
O3 0.00348 0.00137 0.00273
O4 -0.00288 0.00159 0.00039
O5 -0.00426 -0.00802 -0.00108
O6 0.00286 0.00116 -0.00096
O7 0.00084 0.00200 -0.00078
O8 -0.00004 -0.00250 -0.00139
O9 -0.00046 -0.00118 -0.00194
O10 -0.00353 -0.00072 0.00233
O11 -0.02407 -0.00264 -0.03476
O12 0.07821 0.08770 0.06468
O13 0.00024 0.00084 -0.00006
O14 -0.00125 0.00105 -0.00066
O15 -0.00067 0.00142 -0.00034
O16 0.00081 -0.00082 -0.00447
O17 -0.00030 0.00339 -0.00147
O18 -0.00040 -0.00066 0.00105
O19 -0.00049 -0.00136 -0.00013
O20 -0.00570 0.00383 0.00247
O21 0.00015 0.00132 0.00051
O22 0.00042 0.00011 -0.00066
O23 -0.00166 -0.00153 0.00001
O24 -0.00034 -0.00064 0.00061
O25 0.01902 -0.00103 0.01542
O26 -0.00284 -0.00793 0.00186
O27 0.00071 -0.00178 0.00061
O28 -0.00032 -0.00032 0.00073
O29 0.00053 0.00112 0.00045
O30 0.00307 0.00104 -0.00064
O31 -0.00071 -0.00123 0.00029
O32 0.00245 -0.00363 -0.00205
O33 0.00354 -0.00051 -0.00048
O34 0.00065 -0.00080 0.00109
O35 0.00060 -0.00107 -0.00139
O36 -0.00044 -0.00168 -0.00087
Se1 0.00357 0.00298 -0.00209
Se2 0.00424 -0.00013 -0.00280
Se3 -0.00282 -0.00190 0.00016
Se4 -0.00598 0.00090 0.00152
Se5 -0.00127 0.00132 0.00126
Se6 -0.00128 -0.00153 0.00276
Se7 0.00179 -0.00239 0.00141
Se8 0.00016 0.00285 0.00149
Se9 -0.05235 -0.04468 -0.03266
Se10 -0.00015 0.00178 -0.00129
Se11 0.00290 0.01044 -0.00564
Se12 0.00044 -0.00567 0.00009
Sr1 0.00055 0.00017 0.00080
Sr2 -0.00009 -0.00091 -0.00028
Sr3 -0.00746 -0.02786 -0.00008
Sr4 -0.00042 0.00250 0.00064
Cd1 0.00083 -0.00145 -0.00018
Cd2 0.00030 0.00050 0.00136
Cd3 -0.00051 0.00199 0.00011
Cd4 -0.00174 0.00192 -0.00046
Eu1 -0.01310 -0.00765 -0.00851
Eu2 0.00207 0.00063 -0.00376
Eu3 -0.00268 0.00058 0.00342
Eu4 0.00428 0.00192 0.00060

O12 moved by 0.00224 0.00085 0.01481; energy -168580.062839
O1 -0.00023 0.00016 -0.00059
O2 -0.00007 -0.00093 0.00521
O3 0.00564 -0.00749 0.00719
O4 0.00120 0.00177 -0.00615
O5 -0.00068 0.00077 -0.00314
O6 -0.00454 -0.00216 0.00312
O7 0.00029 0.00000 0.00332
O8 0.00035 0.00239 0.00347
O9 0.00166 -0.00092 0.00196
O10 -0.00336 -0.00117 0.00080
O11 0.02041 0.03224 0.02991
O12 -0.22868 0.01978 -0.31344
O13 -0.00022 0.00012 0.00166
O14 0.00355 0.00033 0.00374
O15 0.00122 0.00014 0.00250
O16 -0.00064 0.00240 0.00797
O17 0.00188 -0.00290 0.00269
O18 -0.00237 -0.00174 0.00220
O19 0.00016 -0.00016 -0.00140
O20 0.00197 -0.00152 -0.00445
O21 -0.00609 0.00185 -0.00231
O22 0.00077 -0.00122 0.00324
O23 0.00325 0.00440 0.00028
O24 -0.00036 -0.00006 0.00229
O25 -0.00296 -0.02544 0.03235
O26 0.00146 0.00527 -0.00439
O27 -0.00209 0.00058 -0.00373
O28 -0.00078 0.00070 0.00102
O29 0.00210 0.00034 0.00322
O30 0.00284 -0.00049 -0.00374
O31 0.00058 0.00113 -0.00080
O32 -0.00360 0.00546 0.00309
O33 -0.00425 0.00205 -0.00520
O34 0.00111 -0.00187 -0.00058
O35 0.00098 0.00038 0.00113
O36 0.00157 -0.00189 0.00131
Se1 0.00199 -0.00295 -0.00271
Se2 0.00283 -0.00210 0.00205
Se3 -0.00419 0.00328 -0.00430
Se4 0.00926 -0.00131 -0.00009
Se5 -0.00181 0.00114 -0.00232
Se6 -0.00042 0.00148 -0.00805
Se7 -0.00031 0.00002 -0.00543
Se8 -0.00040 0.00024 -0.00322
Se9 0.18418 -0.03979 0.22375
Se10 -0.00023 -0.00044 -0.00067
Se11 0.00098 -0.00272 0.00923
Se12 0.00170 -0.00068 0.00846
Sr1 -0.00009 0.00024 -0.00344
Sr2 0.00099 0.00166 -0.00559
Sr3 0.00399 0.00477 0.00993
Sr4 -0.00221 -0.00112 -0.00249
Cd1 -0.00358 0.00067 0.00660
Cd2 0.00069 0.00099 -0.00403
Cd3 0.00036 -0.00045 0.00361
Cd4 -0.00417 0.01038 -0.00224
Eu1 0.01456 0.00254 0.01482
Eu2 0.00584 0.00107 -0.00047
Eu3 0.00501 -0.00364 -0.00883
Eu4 -0.00710 -0.00556 0.00167

O12 moved by -0.00224 -0.00085 -0.01481; energy -168580.062706
O1 -0.00068 0.00036 0.00068
O2 0.00047 0.00104 -0.00787
O3 -0.00539 0.00758 -0.00639
O4 -0.00122 -0.00015 0.00643
O5 0.00079 -0.00190 0.00352
O6 0.00535 0.00143 -0.00260
O7 0.00032 0.00054 -0.00372
O8 -0.00015 -0.00282 -0.00340
O9 -0.00183 -0.00027 -0.00529
O10 0.00349 0.00073 -0.00055
O11 -0.02276 -0.03242 -0.03076
O12 0.24533 -0.02353 0.33442
O13 0.00092 0.00128 -0.00186
O14 -0.00424 0.00044 -0.00299
O15 -0.00173 0.00210 -0.00279
O16 0.00207 -0.00231 -0.01213
O17 -0.00217 0.00238 -0.00341
O18 0.00335 0.00235 -0.00230
O19 0.00020 -0.00016 0.00097
O20 -0.00386 0.00185 0.00559
O21 0.00427 -0.00146 0.00273
O22 0.00089 -0.00026 -0.00394
O23 -0.00349 -0.00252 0.00035
O24 -0.00054 -0.00015 -0.00184
O25 0.00135 0.02554 -0.03337
O26 -0.00180 -0.00705 0.00650
O27 0.00183 0.00038 0.00383
O28 -0.00032 -0.00007 0.00112
O29 -0.00272 0.00076 -0.00241
O30 -0.00410 0.00207 0.00421
O31 -0.00017 -0.00002 0.00157
O32 0.00550 -0.00823 -0.00489
O33 0.00555 -0.00177 0.00429
O34 -0.00140 0.00133 0.00294
O35 0.00004 -0.00142 -0.00310
O36 -0.00174 -0.00070 -0.00248
Se1 0.00148 0.00136 0.00167
Se2 -0.00230 0.00005 -0.00540
Se3 0.00430 -0.00444 0.00574
Se4 -0.01320 0.00509 0.00033
Se5 -0.00077 0.00089 0.00408
Se6 -0.00184 -0.00025 0.01176
Se7 0.00395 -0.00206 0.00505
Se8 -0.00057 0.00127 0.00643
Se9 -0.19844 0.04247 -0.24373
Se10 0.00046 0.00040 -0.00253
Se11 -0.00099 0.00403 -0.01013
Se12 0.00167 -0.00152 -0.00743
Sr1 0.00016 0.00069 0.00427
Sr2 -0.00090 -0.00148 0.00640
Sr3 -0.00476 -0.00661 -0.01113
Sr4 0.00043 0.00138 0.00236
Cd1 0.00304 -0.00198 -0.00537
Cd2 0.00080 -0.00102 0.00536
Cd3 0.00138 0.00075 -0.00333
Cd4 0.00313 -0.00974 0.00190
Eu1 -0.01418 -0.00229 -0.01383
Eu2 -0.00657 -0.00008 -0.00097
Eu3 -0.00513 0.00453 0.00855
Eu4 0.00742 0.00364 -0.00118

O13 moved by 0.01500 -0.00004 0.00001; energy -168580.063670
O1 -0.00009 0.00036 -0.00038
O2 0.00419 -0.00027 0.00256
O3 0.00816 -0.00235 -0.00242
O4 -0.00032 0.00114 -0.00237
O5 0.00001 -0.00103 -0.00023
O6 0.00360 0.00759 -0.00631
O7 0.00532 0.00417 0.00218
O8 0.00414 -0.00292 0.00367
O9 0.00440 -0.00822 0.00085
O10 -0.00204 -0.00075 -0.00654
O11 -0.00005 -0.00050 -0.00088
O12 -0.00026 0.00056 0.00034
O13 -0.23427 -0.11756 0.12352
O14 -0.00170 0.00129 0.00380
O15 -0.00236 0.00329 0.00045
O16 0.00112 0.00003 -0.00245
O17 0.00357 0.00008 0.00320
O18 -0.00245 -0.00063 0.00258
O19 0.00076 0.00212 -0.00126
O20 -0.00159 -0.00144 -0.00057
O21 -0.00217 -0.00229 -0.00476
O22 0.00311 -0.00245 0.00043
O23 -0.00014 0.00059 0.00060
O24 -0.00027 -0.00121 0.00021
O25 -0.00026 -0.00025 -0.00019
O26 0.00000 -0.00064 0.00067
O27 -0.00108 0.00094 -0.00116
O28 0.00373 0.00393 -0.00447
O29 0.00185 0.00970 0.00138
O30 -0.00016 0.00139 -0.00108
O31 -0.00176 -0.00183 0.00007
O32 0.00121 0.00284 0.00135
O33 0.00008 0.00167 -0.00231
O34 -0.00082 0.00090 0.00011
O35 -0.00996 0.02419 0.01341
O36 -0.03733 -0.00163 -0.00507
Se1 0.00099 -0.00031 -0.00026
Se2 0.00660 -0.00060 0.00359
Se3 -0.00570 -0.00045 -0.00418
Se4 -0.00476 -0.00406 0.00334
Se5 0.23078 0.10695 -0.12584
Se6 -0.00436 -0.00112 0.00132
Se7 0.00436 -0.00800 -0.00521
Se8 -0.00275 0.00518 -0.00394
Se9 0.00127 -0.00059 0.00000
Se10 0.00017 -0.00255 0.00368
Se11 0.00086 0.00061 0.00003
Se12 0.00389 -0.00034 0.00481
Sr1 0.01491 -0.01175 0.00640
Sr2 0.01727 -0.00059 -0.00380
Sr3 -0.00189 -0.00039 0.00123
Sr4 0.00320 0.00351 -0.00133
Cd1 0.00094 -0.00191 0.00092
Cd2 -0.00494 -0.00626 -0.00050
Cd3 0.00150 -0.00041 0.00137
Cd4 0.00049 -0.00517 0.00161
Eu1 -0.00164 0.00021 0.00053
Eu2 -0.00013 0.00173 -0.00147
Eu3 -0.00965 0.00385 0.00041
Eu4 0.00239 0.00168 -0.00171

O13 moved by -0.01500 0.00004 -0.00001; energy -168580.063639
O1 -0.00082 0.00011 0.00052
O2 -0.00374 0.00038 -0.00524
O3 -0.00783 0.00252 0.00309
O4 0.00021 0.00047 0.00271
O5 0.00006 -0.00011 0.00059
O6 -0.00273 -0.00817 0.00675
O7 -0.00464 -0.00353 -0.00255
O8 -0.00389 0.00244 -0.00354
O9 -0.00454 0.00693 -0.00416
O10 0.00209 0.00030 0.00674
O11 -0.00141 0.00108 0.00091
O12 -0.00087 0.00060 0.00157
O13 0.23899 0.12732 -0.13080
O14 0.00100 -0.00052 -0.00307
O15 0.00180 -0.00109 -0.00077
O16 0.00034 0.00005 -0.00174
O17 -0.00385 -0.00052 -0.00395
O18 0.00336 0.00121 -0.00266
O19 -0.00039 -0.00244 0.00084
O20 -0.00022 0.00176 0.00172
O21 0.00037 0.00268 0.00512
O22 -0.00141 0.00096 -0.00114
O23 -0.00015 0.00122 0.00008
O24 -0.00062 0.00096 0.00027
O25 -0.00091 -0.00028 0.00007
O26 -0.00033 -0.00115 0.00148
O27 0.00079 0.00003 0.00123
O28 -0.00486 -0.00335 0.00662
O29 -0.00244 -0.00848 -0.00056
O30 -0.00104 0.00016 0.00156
O31 0.00215 0.00292 0.00073
O32 0.00076 -0.00566 -0.00316
O33 0.00121 -0.00133 0.00148
O34 0.00057 -0.00145 0.00222
O35 0.01126 -0.02521 -0.01554
O36 0.03769 -0.00069 0.00372
Se1 0.00249 -0.00121 -0.00083
Se2 -0.00593 -0.00146 -0.00701
Se3 0.00574 -0.00072 0.00556
Se4 0.00068 0.00776 -0.00327
Se5 -0.24057 -0.11400 0.13624
Se6 0.00206 0.00228 0.00237
Se7 -0.00064 0.00590 0.00484
Se8 0.00177 -0.00358 0.00711
Se9 0.00246 -0.00124 -0.00168
Se10 0.00005 0.00252 -0.00689
Se11 -0.00084 0.00066 -0.00094
Se12 -0.00060 -0.00183 -0.00373
Sr1 -0.01479 0.01318 -0.00584
Sr2 -0.01511 0.00085 0.00384
Sr3 0.00106 -0.00154 -0.00247
Sr4 -0.00493 -0.00328 0.00114
Cd1 -0.00145 0.00059 0.00031
Cd2 0.00638 0.00622 0.00184
Cd3 0.00023 0.00070 -0.00110
Cd4 -0.00157 0.00579 -0.00191
Eu1 0.00062 -0.00031 -0.00043
Eu2 -0.00061 -0.00076 0.00012
Eu3 0.00957 -0.00301 -0.00067
Eu4 -0.00206 -0.00359 0.00222

O13 moved by 0.00629 0.01362 0.00003; energy -168580.063231
O1 0.00028 0.00121 -0.00143
O2 0.00339 -0.00179 0.00319
O3 0.00425 -0.00176 -0.00138
O4 0.00023 -0.00005 -0.00221
O5 -0.00036 -0.00076 -0.00043
O6 0.00866 0.00846 -0.00903
O7 0.00318 0.00200 0.00106
O8 0.00082 -0.00300 0.00159
O9 -0.00354 -0.00124 -0.00057
O10 -0.00107 -0.00225 -0.00183
O11 -0.00047 -0.00085 -0.00072
O12 -0.00045 0.00043 0.00018
O13 -0.20333 -0.22668 0.16353
O14 -0.00132 0.00090 0.00541
O15 0.00215 0.00788 0.00303
O16 -0.00014 0.00126 -0.00270
O17 -0.00115 -0.00380 0.00019
O18 -0.00208 0.00127 0.00085
O19 0.00085 0.00251 -0.00091
O20 -0.00116 -0.00201 -0.00061
O21 -0.00151 -0.00243 -0.00312
O22 -0.00145 -0.00062 0.00170
O23 -0.00101 0.00281 -0.00234
O24 -0.00025 0.00391 -0.00082
O25 -0.00038 0.00023 -0.00012
O26 -0.00029 0.00012 0.00027
O27 -0.00187 0.00163 -0.00221
O28 0.00256 0.00249 -0.00347
O29 0.00421 0.01390 0.00127
O30 0.00000 0.00103 -0.00079
O31 -0.00091 -0.00254 0.00048
O32 0.00163 0.00512 0.00282
O33 0.00032 0.00209 -0.00258
O34 0.00067 0.00122 -0.00058
O35 0.02323 0.03886 -0.00033
O36 -0.01648 0.00713 -0.02563
Se1 0.00246 -0.00340 0.00124
Se2 0.00244 0.00313 0.00167
Se3 -0.00211 0.00259 -0.00434
Se4 -0.00559 -0.00619 0.00391
Se5 0.18652 0.16185 -0.12371
Se6 -0.00096 -0.00210 0.00174
Se7 -0.00202 -0.00871 -0.00806
Se8 0.00086 0.00247 0.00082
Se9 0.00103 -0.00049 0.00019
Se10 -0.00102 -0.00274 0.00234
Se11 0.00169 0.00003 0.00085
Se12 0.00223 0.00107 0.00388
Sr1 -0.00067 0.00830 -0.00069
Sr2 0.00500 0.00497 -0.00119
Sr3 -0.00091 -0.00057 0.00087
Sr4 0.00307 -0.00319 -0.00674
Cd1 0.00040 -0.00164 0.00137
Cd2 -0.00970 -0.00928 -0.00019
Cd3 0.00056 -0.00064 0.00191
Cd4 -0.00027 -0.00943 0.00298
Eu1 -0.00030 0.00007 0.00146
Eu2 0.00126 -0.00036 -0.00305
Eu3 -0.00516 0.00391 -0.00030
Eu4 0.00398 0.00369 0.00122

O13 moved by -0.00629 -0.01362 -0.00003; energy -168580.063124
O1 -0.00118 -0.00073 0.00157
O2 -0.00298 0.00196 -0.00588
O3 -0.00400 0.00198 0.00209
O4 -0.00033 0.00164 0.00258
O5 0.00045 -0.00037 0.00079
O6 -0.00774 -0.00908 0.00945
O7 -0.00255 -0.00146 -0.00148
O8 -0.00066 0.00259 -0.00152
O9 0.00335 0.00009 -0.00275
O10 0.00116 0.00181 0.00217
O11 -0.00099 0.00141 0.00074
O12 -0.00068 0.00071 0.00174
O13 0.21866 0.23970 -0.17719
O14 0.00061 -0.00016 -0.00463
O15 -0.00267 -0.00553 -0.00330
O16 0.00158 -0.00119 -0.00147
O17 0.00093 0.00332 -0.00087
O18 0.00304 -0.00065 -0.00097
O19 -0.00048 -0.00281 0.00048
O20 -0.00066 0.00233 0.00177
O21 -0.00031 0.00280 0.00348
O22 0.00311 -0.00089 -0.00240
O23 0.00071 -0.00097 0.00298
O24 -0.00065 -0.00414 0.00129
O25 -0.00079 -0.00077 0.00001
O26 -0.00003 -0.00191 0.00189
O27 0.00161 -0.00067 0.00230
O28 -0.00368 -0.00185 0.00560
O29 -0.00476 -0.01269 -0.00040
O30 -0.00121 0.00052 0.00128
O31 0.00132 0.00366 0.00031
O32 0.00035 -0.00800 -0.00469
O33 0.00097 -0.00176 0.00175
O34 -0.00095 -0.00176 0.00292
O35 -0.02331 -0.04121 -0.00123
O36 0.01639 -0.00965 0.02472
Se1 0.00104 0.00184 -0.00230
Se2 -0.00187 -0.00516 -0.00516
Se3 0.00217 -0.00383 0.00576
Se4 0.00155 0.00995 -0.00386
Se5 -0.20288 -0.17084 0.13866
Se6 -0.00130 0.00330 0.00194
Se7 0.00567 0.00662 0.00764
Se8 -0.00181 -0.00099 0.00241
Se9 0.00270 -0.00130 -0.00188
Se10 0.00125 0.00269 -0.00551
Se11 -0.00170 0.00124 -0.00176
Se12 0.00109 -0.00324 -0.00282
Sr1 0.00044 -0.00681 0.00127
Sr2 -0.00458 -0.00484 0.00188
Sr3 0.00008 -0.00137 -0.00214
Sr4 -0.00489 0.00339 0.00659
Cd1 -0.00091 0.00033 -0.00016
Cd2 0.01130 0.00922 0.00153
Cd3 0.00117 0.00092 -0.00165
Cd4 -0.00085 0.01009 -0.00332
Eu1 -0.00071 -0.00015 -0.00137
Eu2 -0.00196 0.00132 0.00169
Eu3 0.00506 -0.00301 0.00006
Eu4 -0.00371 -0.00559 -0.00067

O13 moved by 0.00224 0.00085 0.01481; energy -168580.064537
O1 -0.00086 -0.00009 0.00139
O2 -0.00098 0.00064 -0.00598
O3 0.00021 0.00081 0.00105
O4 -0.00131 0.00100 0.00802
O5 0.00057 -0.00036 0.00152
O6 -0.00442 -0.00548 0.00396
O7 -0.00024 -0.00058 -0.00180
O8 0.00201 -0.00144 -0.00126
O9 -0.00206 0.00105 -0.00575
O10 -0.00184 0.00096 0.00608
O11 -0.00070 0.00102 0.00131
O12 -0.00009 0.00032 0.00254
O13 0.08567 0.09983 -0.13887
O14 -0.00015 0.00104 0.00131
O15 -0.00174 0.00244 -0.00203
O16 0.00136 -0.00006 -0.00329
O17 0.00586 0.00208 0.00161
O18 0.00290 0.00007 -0.00115
O19 -0.00048 -0.00128 0.00065
O20 -0.00094 0.00157 0.00235
O21 -0.00073 0.00101 0.00232
O22 0.00152 -0.00061 -0.00231
O23 0.00029 -0.00032 0.00170
O24 -0.00082 -0.00285 0.00046
O25 -0.00102 -0.00101 0.00070
O26 -0.00016 -0.00134 0.00318
O27 0.00179 -0.00050 0.00300
O28 -0.00237 -0.00069 0.00275
O29 -0.00049 0.00111 0.00036
O30 -0.00150 0.00023 0.00215
O31 0.00160 0.00433 0.00218
O32 0.00080 -0.00356 -0.00224
O33 0.00111 -0.00093 0.00143
O34 -0.00194 -0.00093 0.00376
O35 0.01388 -0.00421 -0.02287
O36 -0.00890 -0.02642 0.02503
Se1 0.00138 0.00047 -0.00170
Se2 -0.00058 -0.00456 -0.01075
Se3 -0.00324 -0.00562 0.00391
Se4 -0.00032 0.00546 -0.00263
Se5 -0.09071 -0.06113 0.12250
Se6 -0.00188 0.00111 0.00365
Se7 0.00357 -0.00156 0.00049
Se8 -0.00068 0.00150 0.00565
Se9 0.00228 -0.00064 -0.00332
Se10 0.00179 0.00073 -0.00407
Se11 -0.00164 0.00134 -0.00264
Se12 0.00190 -0.00239 -0.00430
Sr1 0.00373 -0.00118 0.00793
Sr2 0.00146 0.00039 0.00631
Sr3 0.00108 -0.00142 -0.00313
Sr4 -0.00079 -0.00608 0.00074
Cd1 -0.00101 0.00092 -0.00230
Cd2 0.00261 0.00119 0.00342
Cd3 0.00016 -0.00024 -0.00284
Cd4 -0.00202 0.00819 -0.00194
Eu1 -0.00111 0.00072 -0.00166
Eu2 0.00040 0.00014 -0.00071
Eu3 0.00267 -0.00146 0.00034
Eu4 -0.00494 -0.00269 -0.00622

O13 moved by -0.00224 -0.00085 -0.01481; energy -168580.064538
O1 -0.00005 0.00056 -0.00126
O2 0.00139 -0.00054 0.00334
O3 -0.00003 -0.00059 -0.00030
O4 0.00126 0.00059 -0.00782
O5 -0.00048 -0.00078 -0.00117
O6 0.00532 0.00482 -0.00346
O7 0.00085 0.00112 0.00140
O8 -0.00181 0.00101 0.00134
O9 0.00187 -0.00221 0.00244
O10 0.00202 -0.00143 -0.00590
O11 -0.00075 -0.00045 -0.00131
O12 -0.00104 0.00083 -0.00063
O13 -0.08149 -0.09531 0.13762
O14 -0.00050 -0.00026 -0.00064
O15 0.00124 -0.00020 0.00173
O16 0.00007 0.00014 -0.00086
O17 -0.00626 -0.00257 -0.00238
O18 -0.00194 0.00054 0.00103
O19 0.00085 0.00099 -0.00109
O20 -0.00089 -0.00125 -0.00121
O21 -0.00110 -0.00065 -0.00201
O22 0.00011 -0.00088 0.00161
O23 -0.00059 0.00217 -0.00104
O24 -0.00006 0.00265 0.00002
O25 -0.00016 0.00048 -0.00083
O26 -0.00016 -0.00045 -0.00102
O27 -0.00206 0.00145 -0.00291
O28 0.00128 0.00134 -0.00068
O29 -0.00011 0.00002 0.00044
O30 0.00029 0.00132 -0.00167
O31 -0.00121 -0.00329 -0.00141
O32 0.00117 0.00072 0.00045
O33 0.00020 0.00127 -0.00223
O34 0.00163 0.00039 -0.00142
O35 -0.01270 0.00324 0.02092
O36 0.00823 0.02297 -0.02555
Se1 0.00211 -0.00201 0.00062
Se2 0.00111 0.00260 0.00742
Se3 0.00341 0.00451 -0.00252
Se4 -0.00375 -0.00173 0.00267
Se5 0.08525 0.06040 -0.12013
Se6 -0.00035 0.00008 0.00002
Se7 0.00004 -0.00048 -0.00079
Se8 -0.00028 0.00000 -0.00243
Se9 0.00144 -0.00118 0.00166
Se10 -0.00154 -0.00080 0.00095
Se11 0.00163 -0.00006 0.00174
Se12 0.00143 0.00020 0.00539
Sr1 -0.00375 0.00232 -0.00713
Sr2 -0.00153 -0.00021 -0.00546
Sr3 -0.00193 -0.00051 0.00189
Sr4 -0.00099 0.00642 -0.00096
Cd1 0.00049 -0.00227 0.00355
Cd2 -0.00120 -0.00126 -0.00210
Cd3 0.00159 0.00055 0.00311
Cd4 0.00095 -0.00748 0.00167
Eu1 0.00012 -0.00082 0.00176
Eu2 -0.00113 0.00081 -0.00064
Eu3 -0.00279 0.00236 -0.00059
Eu4 0.00520 0.00080 0.00678

O14 moved by 0.01500 -0.00004 0.00001; energy -168580.064998
O1 -0.00038 0.00014 -0.00005
O2 0.00033 -0.00007 -0.00167
O3 0.00076 -0.00015 0.00020
O4 -0.00166 0.00093 0.00035
O5 0.00039 -0.00089 0.00015
O6 0.00001 -0.00010 -0.00070
O7 0.00150 0.00029 -0.00034
O8 0.00030 -0.00125 -0.00028
O9 -0.00006 -0.00084 -0.00173
O10 -0.00047 -0.00018 -0.00020
O11 0.00432 -0.00253 0.00205
O12 0.00560 -0.00123 0.00412
O13 -0.00099 0.00027 0.00030
O14 -0.05669 -0.00157 0.04432
O15 -0.01482 0.00018 0.03038
O16 0.00122 -0.00016 -0.00286
O17 0.00009 -0.00005 -0.00057
O18 0.00113 -0.00054 0.00043
O19 -0.00023 -0.00883 -0.00185
O20 0.00441 0.00196 -0.00553
O21 0.00272 0.00149 0.00022
O22 0.00274 -0.00125 0.00035
O23 -0.00009 0.00060 -0.00027
O24 -0.00018 -0.00046 0.00079
O25 0.00304 0.00072 -0.00242
O26 0.00021 -0.00090 0.00096
O27 -0.00013 0.00010 0.00052
O28 -0.00082 0.00038 0.00286
O29 -0.00222 0.00847 -0.01275
O30 0.00297 0.00248 -0.00256
O31 -0.00028 0.00048 -0.00002
O32 0.00084 -0.00097 -0.00130
O33 0.00007 0.00092 0.00001
O34 -0.00233 0.00159 0.00172
O35 0.00064 0.00134 -0.00054
O36 0.00004 0.00004 0.00034
Se1 0.00175 -0.00051 -0.00022
Se2 0.00100 -0.00090 -0.00108
Se3 -0.00037 -0.00060 0.00141
Se4 -0.00219 0.00131 0.00006
Se5 -0.00152 -0.00057 -0.00186
Se6 -0.00378 0.00078 0.00281
Se7 0.05981 0.00159 -0.05967
Se8 -0.00030 0.00171 0.00137
Se9 -0.00219 -0.00131 0.00034
Se10 0.00397 0.00180 -0.00326
Se11 -0.00123 0.00091 -0.00039
Se12 -0.00249 -0.00500 0.00322
Sr1 0.00010 -0.00042 -0.00023
Sr2 -0.00040 0.00175 0.00160
Sr3 -0.00193 0.00085 -0.00144
Sr4 -0.00122 -0.00017 0.00036
Cd1 0.00487 0.00028 0.00274
Cd2 0.00443 -0.00042 0.00141
Cd3 0.00167 -0.00161 0.00073
Cd4 -0.00217 -0.00323 -0.00098
Eu1 -0.00267 0.00042 0.00097
Eu2 -0.01148 0.00590 -0.00267
Eu3 -0.00267 0.00126 0.00005
Eu4 0.00698 -0.00422 0.00028

O14 moved by -0.01500 0.00004 -0.00001; energy -168580.065003
O1 -0.00053 0.00032 0.00020
O2 0.00007 0.00019 -0.00101
O3 -0.00055 0.00036 0.00055
O4 0.00157 0.00065 0.00002
O5 -0.00032 -0.00024 0.00020
O6 0.00082 -0.00062 0.00127
O7 -0.00094 0.00026 -0.00006
O8 -0.00011 0.00083 0.00035
O9 -0.00009 -0.00035 -0.00159
O10 0.00059 -0.00027 0.00051
O11 -0.00568 0.00304 -0.00198
O12 -0.00664 0.00236 -0.00214
O13 0.00171 0.00115 -0.00051
O14 0.05692 0.00269 -0.04507
O15 0.01438 0.00225 -0.03100
O16 0.00021 0.00024 -0.00129
O17 -0.00039 -0.00043 -0.00016
O18 -0.00018 0.00116 -0.00056
O19 0.00065 0.00857 0.00144
O20 -0.00630 -0.00164 0.00683
O21 -0.00460 -0.00116 0.00017
O22 -0.00113 -0.00021 -0.00108
O23 -0.00020 0.00124 0.00094
O24 -0.00069 0.00023 -0.00028
O25 -0.00422 -0.00122 0.00226
O26 -0.00054 -0.00088 0.00121
O27 -0.00014 0.00086 -0.00044
O28 -0.00028 0.00023 -0.00076
O29 0.00141 -0.00744 0.01331
O30 -0.00421 -0.00097 0.00309
O31 0.00068 0.00060 0.00081
O32 0.00112 -0.00190 -0.00051
O33 0.00124 -0.00059 -0.00078
O34 0.00204 -0.00216 0.00059
O35 0.00038 -0.00242 -0.00144
O36 -0.00021 -0.00265 -0.00153
Se1 0.00173 -0.00103 -0.00089
Se2 -0.00043 -0.00112 -0.00237
Se3 0.00049 -0.00057 0.00000
Se4 -0.00186 0.00245 -0.00007
Se5 -0.00106 0.00263 0.00367
Se6 0.00159 0.00042 0.00088
Se7 -0.05710 -0.00385 0.06111
Se8 -0.00069 -0.00020 0.00185
Se9 0.00597 -0.00051 -0.00194
Se10 -0.00375 -0.00182 0.00012
Se11 0.00123 0.00034 -0.00053
Se12 0.00581 0.00285 -0.00223
Sr1 -0.00003 0.00132 0.00103
Sr2 0.00047 -0.00162 -0.00082
Sr3 0.00110 -0.00276 0.00015
Sr4 -0.00056 0.00046 -0.00054
Cd1 -0.00538 -0.00175 -0.00165
Cd2 -0.00296 0.00046 -0.00012
Cd3 0.00006 0.00193 -0.00048
Cd4 0.00115 0.00394 0.00073
Eu1 0.00166 -0.00053 -0.00092
Eu2 0.01081 -0.00505 0.00138
Eu3 0.00261 -0.00036 -0.00026
Eu4 -0.00675 0.00230 0.00029

O14 moved by 0.00629 0.01362 0.00003; energy -168580.064714
O1 -0.00033 0.00090 0.00000
O2 0.00009 0.00063 -0.00190
O3 0.00000 0.00010 0.00000
O4 -0.00065 0.00010 -0.00493
O5 -0.00246 0.00319 -0.00245
O6 0.00020 -0.00132 0.00094
O7 -0.00075 -0.00102 -0.00026
O8 -0.00149 0.00163 0.00207
O9 -0.00002 -0.00014 -0.00124
O10 -0.00078 0.00022 -0.00060
O11 -0.00235 -0.00339 -0.00162
O12 0.00302 -0.00130 0.00214
O13 0.00062 0.00069 0.00052
O14 -0.02630 -0.09256 0.08831
O15 -0.00823 -0.00211 -0.00870
O16 0.00082 -0.00030 -0.00302
O17 -0.00007 -0.00044 -0.00074
O18 0.00066 0.00116 0.00033
O19 -0.00509 0.00708 0.00161
O20 0.00207 -0.00223 -0.00262
O21 0.00234 -0.00012 0.00060
O22 0.00127 -0.00181 -0.00021
O23 -0.00039 0.00055 0.00009
O24 -0.00128 0.00027 -0.00079
O25 0.00078 -0.00098 -0.00014
O26 0.00010 -0.00028 -0.00003
O27 0.00101 0.00314 -0.00069
O28 -0.00083 0.00218 0.00045
O29 0.00558 0.00607 -0.03443
O30 0.00405 0.00223 -0.00265
O31 0.00035 0.00125 -0.00022
O32 0.00140 -0.00158 -0.00245
O33 0.00093 0.00009 0.00036
O34 0.00134 0.00323 0.00252
O35 0.00146 0.00357 0.00002
O36 0.00284 0.00161 0.00201
Se1 0.00226 -0.00097 0.00014
Se2 0.00029 -0.00171 -0.00020
Se3 -0.00011 -0.00098 0.00183
Se4 -0.00175 0.00319 -0.00018
Se5 -0.00367 -0.00188 -0.00361
Se6 -0.00214 0.00252 0.00323
Se7 0.02883 0.06142 -0.04651
Se8 0.00016 -0.00129 0.00057
Se9 0.00084 0.00446 0.00182
Se10 -0.00051 -0.00458 -0.00139
Se11 -0.00025 -0.00248 0.00039
Se12 -0.00445 0.00094 0.00314
Sr1 0.00037 0.00217 0.00147
Sr2 0.00055 0.00015 -0.00028
Sr3 -0.00023 -0.00068 -0.00046
Sr4 -0.00138 -0.00083 0.00090
Cd1 0.00227 0.00874 0.00462
Cd2 0.00373 -0.00404 0.00429
Cd3 -0.00013 -0.00221 0.00011
Cd4 -0.00553 -0.00490 -0.00189
Eu1 -0.00130 0.00050 0.00100
Eu2 -0.00048 0.00464 -0.00234
Eu3 -0.00028 0.00009 -0.00078
Eu4 0.00292 0.00744 0.00184

O14 moved by -0.00629 -0.01362 -0.00003; energy -168580.064701
O1 -0.00059 -0.00045 0.00016
O2 0.00031 -0.00051 -0.00078
O3 0.00020 0.00011 0.00074
O4 0.00056 0.00153 0.00532
O5 0.00258 -0.00439 0.00287
O6 0.00063 0.00059 -0.00035
O7 0.00132 0.00156 -0.00014
O8 0.00171 -0.00206 -0.00203
O9 -0.00013 -0.00105 -0.00209
O10 0.00091 -0.00067 0.00090
O11 0.00088 0.00400 0.00162
O12 -0.00415 0.00245 -0.00021
O13 0.00010 0.00075 -0.00075
O14 0.02567 0.09483 -0.08725
O15 0.00790 0.00409 0.00846
O16 0.00062 0.00036 -0.00112
O17 -0.00023 -0.00003 0.00001
O18 0.00030 -0.00058 -0.00045
O19 0.00539 -0.00741 -0.00200
O20 -0.00392 0.00264 0.00382
O21 -0.00422 0.00051 -0.00023
O22 0.00037 0.00034 -0.00051
O23 0.00010 0.00129 0.00058
O24 0.00042 -0.00051 0.00131
O25 -0.00196 0.00045 0.00001
O26 -0.00043 -0.00152 0.00222
O27 -0.00129 -0.00222 0.00079
O28 -0.00028 -0.00156 0.00165
O29 -0.00597 -0.00465 0.03432
O30 -0.00535 -0.00070 0.00320
O31 0.00006 -0.00016 0.00102
O32 0.00056 -0.00131 0.00063
O33 0.00037 0.00023 -0.00113
O34 -0.00163 -0.00373 -0.00017
O35 -0.00046 -0.00463 -0.00201
O36 -0.00305 -0.00426 -0.00323
Se1 0.00122 -0.00056 -0.00124
Se2 0.00028 -0.00031 -0.00323
Se3 0.00024 -0.00019 -0.00042
Se4 -0.00229 0.00060 0.00018
Se5 0.00112 0.00393 0.00547
Se6 -0.00008 -0.00128 0.00045
Se7 -0.02568 -0.06403 0.04606
Se8 -0.00116 0.00283 0.00265
Se9 0.00289 -0.00629 -0.00347
Se10 0.00079 0.00452 -0.00177
Se11 0.00025 0.00380 -0.00132
Se12 0.00783 -0.00320 -0.00211
Sr1 -0.00032 -0.00129 -0.00069
Sr2 -0.00048 -0.00005 0.00106
Sr3 -0.00060 -0.00126 -0.00081
Sr4 -0.00040 0.00113 -0.00108
Cd1 -0.00289 -0.01013 -0.00317
Cd2 -0.00221 0.00410 -0.00298
Cd3 0.00188 0.00254 0.00012
Cd4 0.00446 0.00562 0.00161
Eu1 0.00031 -0.00060 -0.00093
Eu2 -0.00030 -0.00372 0.00104
Eu3 0.00023 0.00078 0.00055
Eu4 -0.00243 -0.01026 -0.00117

O14 moved by 0.00224 0.00085 0.01481; energy -168580.062728
O1 -0.00155 -0.00098 0.00265
O2 0.00020 -0.00104 0.00042
O3 0.00038 -0.00012 0.00283
O4 0.00046 -0.00975 0.01889
O5 -0.00003 -0.00237 0.00105
O6 -0.00202 -0.00177 0.00907
O7 -0.00704 0.00001 0.00120
O8 0.00071 -0.00084 -0.00271
O9 0.00010 -0.00050 -0.00153
O10 0.00353 -0.00214 0.00462
O11 0.00363 -0.00171 -0.00190
O12 0.00577 -0.00112 0.00405
O13 0.00361 0.00454 0.00025
O14 0.03317 0.06508 -0.36915
O15 0.02781 -0.02108 0.01327
O16 0.00003 -0.00033 0.00222
O17 0.00005 0.00030 0.00164
O18 0.00052 -0.00003 -0.00201
O19 -0.00444 0.01307 -0.00607
O20 -0.01094 -0.00407 0.00397
O21 -0.00402 0.00121 -0.00507
O22 0.00044 0.00027 -0.00187
O23 -0.00023 0.00340 0.00405
O24 0.00354 -0.00193 0.00686
O25 0.00369 0.00364 -0.00791
O26 -0.00036 -0.00105 0.00306
O27 -0.00060 -0.00086 -0.00023
O28 0.00093 -0.00143 -0.00619
O29 -0.01823 -0.03583 -0.01364
O30 -0.00436 -0.00148 0.00307
O31 -0.00134 -0.00275 0.00234
O32 0.00023 -0.00082 0.00382
O33 0.00448 0.00018 0.00674
O34 0.00267 0.00177 -0.00297
O35 0.00005 -0.00349 -0.00058
O36 -0.00234 -0.00207 -0.00472
Se1 0.00061 -0.00161 -0.00683
Se2 0.00151 0.00341 -0.01264
Se3 0.00008 0.00016 -0.00282
Se4 -0.00114 0.00461 -0.01019
Se5 -0.00269 0.00022 0.00641
Se6 0.00397 0.00367 -0.00047
Se7 -0.04158 -0.01735 0.34428
Se8 -0.00176 0.00226 0.00326
Se9 -0.00758 -0.00203 0.00614
Se10 -0.00409 -0.00544 0.00588
Se11 0.00079 0.00209 -0.00156
Se12 0.01059 0.00449 0.00436
Sr1 -0.00493 -0.00345 -0.00842
Sr2 0.00173 -0.00673 -0.00602
Sr3 -0.00103 0.00103 -0.00272
Sr4 -0.00043 0.00179 -0.00384
Cd1 0.00262 -0.00242 -0.00159
Cd2 -0.00067 0.01190 -0.00611
Cd3 0.00132 0.00193 -0.00169
Cd4 0.00585 0.00372 0.00916
Eu1 -0.00033 -0.00158 -0.00526
Eu2 -0.00172 -0.00127 0.01000
Eu3 0.00042 -0.00024 0.00447
Eu4 -0.00012 0.00694 0.00665

O14 moved by -0.00224 -0.00085 -0.01481; energy -168580.062587
O1 0.00065 0.00147 -0.00253
O2 0.00020 0.00118 -0.00310
O3 -0.00017 0.00033 -0.00211
O4 -0.00046 0.01106 -0.01832
O5 0.00008 0.00129 -0.00075
O6 0.00287 0.00105 -0.00862
O7 0.00771 0.00052 -0.00160
O8 -0.00055 0.00049 0.00284
O9 -0.00025 -0.00069 -0.00177
O10 -0.00339 0.00167 -0.00432
O11 -0.00514 0.00224 0.00184
O12 -0.00687 0.00224 -0.00213
O13 -0.00289 -0.00312 -0.00040
O14 -0.03898 -0.07424 0.39795
O15 -0.02872 0.02372 -0.01412
O16 0.00141 0.00040 -0.00638
O17 -0.00036 -0.00079 -0.00238
O18 0.00043 0.00063 0.00192
O19 0.00475 -0.01337 0.00552
O20 0.00895 0.00432 -0.00280
O21 0.00223 -0.00080 0.00538
O22 0.00119 -0.00176 0.00118
O23 -0.00005 -0.00158 -0.00343
O24 -0.00446 0.00172 -0.00642
O25 -0.00483 -0.00419 0.00777
O26 0.00004 -0.00073 -0.00094
O27 0.00035 0.00186 0.00029
O28 -0.00203 0.00209 0.00833
O29 0.01795 0.03742 0.01484
O30 0.00316 0.00303 -0.00259
O31 0.00172 0.00380 -0.00156
O32 0.00174 -0.00204 -0.00564
O33 -0.00315 0.00016 -0.00752
O34 -0.00296 -0.00227 0.00530
O35 0.00098 0.00248 -0.00139
O36 0.00223 -0.00046 0.00359
Se1 0.00289 0.00007 0.00577
Se2 -0.00093 -0.00542 0.00924
Se3 0.00005 -0.00134 0.00425
Se4 -0.00295 -0.00089 0.01025
Se5 0.00006 0.00176 -0.00470
Se6 -0.00623 -0.00247 0.00415
Se7 0.05063 0.02369 -0.37427
Se8 0.00079 -0.00080 -0.00010
Se9 0.01132 0.00032 -0.00771
Se10 0.00435 0.00540 -0.00907
Se11 -0.00081 -0.00087 0.00068
Se12 -0.00727 -0.00663 -0.00319
Sr1 0.00507 0.00443 0.00928
Sr2 -0.00167 0.00697 0.00681
Sr3 0.00019 -0.00297 0.00150
Sr4 -0.00136 -0.00151 0.00367
Cd1 -0.00324 0.00185 0.00425
Cd2 0.00211 -0.01202 0.00746
Cd3 0.00040 -0.00165 0.00198
Cd4 -0.00698 -0.00305 -0.00952
Eu1 -0.00066 0.00148 0.00537
Eu2 0.00088 0.00230 -0.01139
Eu3 -0.00047 0.00112 -0.00476
Eu4 0.00043 -0.00892 -0.00592

O15 moved by 0.01500 -0.00004 0.00001; energy -168580.062827
O1 -0.00172 -0.00138 0.00301
O2 -0.00011 -0.00042 -0.00176
O3 0.00144 -0.00031 0.00047
O4 -0.00056 -0.00040 0.00356
O5 0.00045 -0.00230 0.00056
O6 -0.00188 -0.00073 -0.00109
O7 0.01055 0.00335 -0.00194
O8 0.00222 -0.00549 -0.00171
O9 0.00191 -0.00177 -0.00079
O10 0.00025 -0.00061 0.00060
O11 0.00095 -0.00017 0.00074
O12 0.00136 0.00015 0.00221
O13 -0.00171 0.00434 -0.00151
O14 -0.01506 -0.00178 0.03154
O15 -0.34981 0.09581 -0.08084
O16 0.00285 -0.00038 -0.00284
O17 0.00201 0.00273 0.00069
O18 0.00359 -0.00152 -0.00004
O19 -0.00436 -0.00094 -0.00277
O20 -0.00405 0.00102 -0.00013
O21 -0.00185 0.00392 -0.00231
O22 0.02048 -0.00240 0.00287
O23 0.00022 0.00107 0.00296
O24 0.00206 -0.00434 0.00784
O25 0.00694 -0.00160 0.00074
O26 0.00052 -0.00139 0.00090
O27 0.00138 -0.00066 0.00057
O28 -0.00313 0.00159 0.00174
O29 0.04834 0.02821 0.00853
O30 -0.00121 0.00127 0.00010
O31 -0.00024 0.00029 0.00071
O32 0.00087 -0.00142 -0.00256
O33 0.00057 0.00045 0.00003
O34 -0.00273 0.00198 0.00347
O35 0.00092 0.00348 -0.00171
O36 -0.00065 0.00020 -0.00150
Se1 -0.00021 0.00001 -0.00465
Se2 0.00128 -0.00048 -0.00394
Se3 -0.00097 -0.00123 0.00067
Se4 -0.00205 0.00229 0.00063
Se5 -0.00123 -0.00417 0.00170
Se6 -0.01560 0.00180 0.00075
Se7 0.28275 -0.12560 0.04758
Se8 -0.00320 0.00519 0.00246
Se9 -0.00139 -0.00116 -0.00295
Se10 0.00398 0.00066 -0.00155
Se11 -0.00144 0.00263 -0.00032
Se12 0.00561 -0.00199 0.00257
Sr1 0.00423 -0.00140 -0.00085
Sr2 -0.00057 0.00381 0.00377
Sr3 -0.00106 -0.00002 -0.00149
Sr4 -0.00243 0.00019 0.00040
Cd1 0.00232 -0.00386 -0.00610
Cd2 0.01803 0.00570 0.00184
Cd3 0.00152 -0.00048 -0.00076
Cd4 -0.00960 -0.00641 -0.00649
Eu1 -0.00201 -0.00035 -0.00050
Eu2 0.00453 -0.00013 -0.00193
Eu3 -0.00225 -0.00020 0.00056
Eu4 -0.00110 0.00534 -0.00175

O15 moved by -0.01500 0.00004 -0.00001; energy -168580.062944
O1 0.00080 0.00184 -0.00287
O2 0.00051 0.00051 -0.00091
O3 -0.00123 0.00051 0.00027
O4 0.00047 0.00198 -0.00321
O5 -0.00036 0.00118 -0.00019
O6 0.00267 0.00003 0.00173
O7 -0.00997 -0.00285 0.00148
O8 -0.00202 0.00509 0.00179
O9 -0.00208 0.00060 -0.00256
O10 -0.00013 0.00017 -0.00031
O11 -0.00241 0.00073 -0.00071
O12 -0.00249 0.00099 -0.00026
O13 0.00244 -0.00285 0.00130
O14 0.01415 0.00261 -0.03053
O15 0.32747 -0.08321 0.07211
O16 -0.00141 0.00045 -0.00138
O17 -0.00231 -0.00322 -0.00142
O18 -0.00262 0.00215 -0.00009
O19 0.00475 0.00063 0.00228
O20 0.00225 -0.00071 0.00132
O21 0.00004 -0.00359 0.00269
O22 -0.01906 0.00086 -0.00363
O23 -0.00052 0.00079 -0.00229
O24 -0.00283 0.00410 -0.00728
O25 -0.00813 0.00102 -0.00082
O26 -0.00086 -0.00040 0.00129
O27 -0.00166 0.00163 -0.00047
O28 0.00202 -0.00104 0.00028
O29 -0.04699 -0.02648 -0.00722
O30 -0.00002 0.00025 0.00041
O31 0.00064 0.00080 0.00008
O32 0.00106 -0.00147 0.00078
O33 0.00075 -0.00014 -0.00078
O34 0.00238 -0.00250 -0.00111
O35 0.00008 -0.00450 -0.00030
O36 0.00047 -0.00275 0.00029
Se1 0.00370 -0.00156 0.00352
Se2 -0.00071 -0.00155 0.00049
Se3 0.00109 0.00008 0.00074
Se4 -0.00198 0.00149 -0.00067
Se5 -0.00137 0.00617 0.00015
Se6 0.01338 -0.00058 0.00302
Se7 -0.25808 0.11235 -0.04053
Se8 0.00222 -0.00373 0.00079
Se9 0.00515 -0.00062 0.00120
Se10 -0.00370 -0.00071 -0.00155
Se11 0.00143 -0.00138 -0.00063
Se12 -0.00230 -0.00015 -0.00154
Sr1 -0.00435 0.00215 0.00137
Sr2 0.00067 -0.00368 -0.00292
Sr3 0.00023 -0.00190 0.00022
Sr4 0.00067 0.00009 -0.00055
Cd1 -0.00284 0.00250 0.00732
Cd2 -0.01640 -0.00524 -0.00069
Cd3 0.00023 0.00080 0.00100
Cd4 0.00846 0.00700 0.00607
Eu1 0.00101 0.00026 0.00058
Eu2 -0.00599 0.00110 0.00135
Eu3 0.00217 0.00113 -0.00081
Eu4 0.00138 -0.00725 0.00227

O15 moved by 0.00629 0.01362 0.00003; energy -168580.064804
O1 0.00007 0.00067 -0.00008
O2 0.00042 0.00219 -0.00342
O3 -0.00005 0.00074 0.00026
O4 -0.00019 0.00101 -0.00020
O5 -0.00052 -0.00054 0.00006
O6 -0.00181 -0.00243 0.00206
O7 -0.00109 -0.00035 0.00049
O8 -0.00101 0.00186 0.00052
O9 -0.00138 0.00022 -0.00203
O10 -0.00030 0.00022 0.00038
O11 -0.00118 0.00027 -0.00026
O12 -0.00087 0.00060 0.00072
O13 0.00149 0.00791 -0.00013
O14 -0.00733 -0.00313 -0.00710
O15 -0.06115 -0.06440 -0.01048
O16 0.00096 -0.00116 -0.00128
O17 0.00190 0.00278 0.00028
O18 0.00002 -0.00044 0.00067
O19 -0.00130 -0.00238 0.00264
O20 -0.00100 0.00004 -0.00043
O21 -0.00028 0.00186 -0.00186
O22 0.00828 -0.00331 0.00049
O23 -0.00007 -0.00234 0.00076
O24 -0.00631 -0.00107 -0.00710
O25 0.00145 -0.00169 0.00120
O26 -0.00016 -0.00119 0.00076
O27 0.00044 0.00059 0.00010
O28 0.00044 0.00659 0.00813
O29 0.04951 -0.01573 0.01114
O30 0.00018 0.00197 -0.00079
O31 0.00049 0.00141 0.00044
O32 0.00288 -0.00330 -0.00455
O33 0.00061 -0.00062 -0.00053
O34 0.00105 -0.00040 0.00237
O35 0.00179 0.00363 -0.00026
O36 -0.00013 0.00084 -0.00142
Se1 0.00201 0.00088 0.00200
Se2 0.00035 -0.00177 -0.00190
Se3 -0.00105 -0.00315 0.00297
Se4 -0.00119 0.00571 0.00058
Se5 -0.00490 -0.00708 0.00284
Se6 -0.00394 0.00487 0.00117
Se7 0.01097 0.06428 -0.00003
Se8 0.00213 -0.00020 0.00085
Se9 0.00307 0.00005 -0.00145
Se10 -0.00076 0.00148 -0.00645
Se11 0.00010 0.00104 -0.00036
Se12 0.00160 -0.00268 0.00343
Sr1 0.00532 0.01010 0.00653
Sr2 0.00132 -0.00166 -0.00120
Sr3 -0.00019 -0.00202 -0.00071
Sr4 -0.00128 -0.00039 -0.00003
Cd1 -0.00043 0.00173 0.00136
Cd2 0.00188 0.00123 0.00350
Cd3 0.00016 -0.00074 0.00001
Cd4 -0.00429 -0.00304 -0.00272
Eu1 -0.00079 0.00029 -0.00010
Eu2 0.00376 0.00579 -0.00326
Eu3 -0.00053 -0.00240 0.00026
Eu4 0.00077 -0.00326 0.00111

O15 moved by -0.00629 -0.01362 -0.00003; energy -168580.064785
O1 -0.00096 -0.00019 0.00020
O2 -0.00002 -0.00205 0.00071
O3 0.00024 -0.00052 0.00047
O4 0.00011 0.00060 0.00046
O5 0.00060 -0.00059 0.00029
O6 0.00266 0.00171 -0.00150
O7 0.00164 0.00086 -0.00089
O8 0.00119 -0.00225 -0.00043
O9 0.00123 -0.00140 -0.00128
O10 0.00041 -0.00066 -0.00011
O11 -0.00031 0.00031 0.00027
O12 -0.00029 0.00055 0.00118
O13 -0.00078 -0.00668 -0.00011
O14 0.00670 0.00406 0.00749
O15 0.06119 0.06453 0.01181
O16 0.00047 0.00123 -0.00288
O17 -0.00221 -0.00327 -0.00102
O18 0.00093 0.00104 -0.00077
O19 0.00166 0.00199 -0.00307
O20 -0.00079 0.00030 0.00158
O21 -0.00154 -0.00149 0.00228
O22 -0.00675 0.00183 -0.00120
O23 -0.00023 0.00417 -0.00014
O24 0.00536 0.00085 0.00749
O25 -0.00262 0.00115 -0.00131
O26 -0.00017 -0.00060 0.00139
O27 -0.00071 0.00038 -0.00002
O28 -0.00154 -0.00586 -0.00585
O29 -0.04895 0.01672 -0.00999
O30 -0.00138 -0.00042 0.00128
O31 -0.00008 -0.00031 0.00034
O32 -0.00089 0.00039 0.00268
O33 0.00069 0.00094 -0.00028
O34 -0.00131 -0.00016 -0.00002
O35 -0.00079 -0.00472 -0.00172
O36 -0.00001 -0.00345 0.00028
Se1 0.00149 -0.00244 -0.00304
Se2 0.00020 -0.00026 -0.00148
Se3 0.00118 0.00196 -0.00151
Se4 -0.00286 -0.00191 -0.00053
Se5 0.00235 0.00920 -0.00112
Se6 0.00176 -0.00364 0.00252
Se7 -0.00931 -0.06521 -0.00081
Se8 -0.00310 0.00167 0.00234
Se9 0.00070 -0.00186 -0.00021
Se10 0.00100 -0.00146 0.00321
Se11 -0.00010 0.00021 -0.00055
Se12 0.00165 0.00049 -0.00241
Sr1 -0.00547 -0.00931 -0.00621
Sr2 -0.00126 0.00178 0.00198
Sr3 -0.00064 0.00007 -0.00054
Sr4 -0.00050 0.00068 -0.00013
Cd1 -0.00010 -0.00301 -0.00004
Cd2 0.00013 -0.00014 -0.00277
Cd3 0.00156 0.00104 0.00026
Cd4 0.00322 0.00376 0.00242
Eu1 -0.00019 -0.00038 0.00020
Eu2 -0.00452 -0.00477 0.00188
Eu3 0.00050 0.00326 -0.00053
Eu4 -0.00049 0.00125 -0.00056

O15 moved by 0.00224 0.00085 0.01481; energy -168580.064363
O1 -0.00219 -0.00184 0.00396
O2 0.00040 -0.00082 -0.00220
O3 0.00129 -0.00029 0.00122
O4 -0.00058 0.00004 0.00434
O5 0.00023 -0.00083 0.00137
O6 -0.00538 0.00078 0.00635
O7 0.00126 0.00044 -0.00081
O8 0.00073 -0.00114 -0.00147
O9 -0.00014 -0.00050 -0.00306
O10 0.00046 -0.00016 0.00117
O11 0.00049 -0.00051 0.00032
O12 0.00135 -0.00004 0.00350
O13 0.00079 0.00476 -0.00240
O14 0.02809 -0.02380 0.01440
O15 -0.12174 0.03226 -0.12666
O16 0.00184 -0.00021 -0.00347
O17 0.00275 0.00333 0.00098
O18 0.00172 0.00176 -0.00210
O19 0.00087 0.00487 0.00515
O20 -0.00124 -0.00036 0.00253
O21 -0.00129 -0.00140 0.00069
O22 0.00630 -0.00167 -0.00350
O23 0.00048 0.00168 0.00419
O24 0.00682 -0.00574 0.01252
O25 -0.00256 -0.00108 0.00033
O26 -0.00023 -0.00109 0.00359
O27 -0.00029 0.00034 0.00106
O28 -0.00052 0.00241 -0.00209
O29 0.02127 0.01005 -0.00683
O30 -0.00170 -0.00014 0.00215
O31 -0.00003 0.00049 0.00135
O32 -0.00074 -0.00189 0.00093
O33 0.00175 -0.00029 0.00293
O34 0.00059 0.00065 0.00268
O35 0.00054 0.00067 -0.00213
O36 -0.00116 -0.00038 -0.00294
Se1 0.00036 -0.00018 -0.00697
Se2 0.00066 -0.00091 -0.00507
Se3 -0.00107 -0.00089 0.00015
Se4 -0.00024 0.00446 -0.00523
Se5 -0.00224 -0.00145 0.00507
Se6 -0.00414 0.00197 0.00399
Se7 0.06765 -0.02904 0.06894
Se8 -0.00206 0.00081 0.00513
Se9 -0.00070 0.00022 -0.00370
Se10 -0.00171 -0.00498 -0.00182
Se11 0.00032 0.00096 -0.00310
Se12 0.00306 0.00085 -0.00208
Sr1 0.00408 0.00470 0.01668
Sr2 0.00067 -0.00061 0.00139
Sr3 -0.00070 0.00005 -0.00282
Sr4 -0.00080 0.00051 0.00002
Cd1 -0.00024 -0.00254 -0.00703
Cd2 0.00614 0.00289 0.00774
Cd3 0.00151 0.00095 -0.00257
Cd4 -0.00322 -0.00255 -0.00148
Eu1 -0.00159 -0.00037 -0.00259
Eu2 -0.00542 0.00077 0.01473
Eu3 0.00003 0.00047 0.00234
Eu4 -0.00062 0.00357 0.00018

O15 moved by -0.00224 -0.00085 -0.01481; energy -168580.064361
O1 0.00130 0.00234 -0.00387
O2 0.00000 0.00094 -0.00046
O3 -0.00111 0.00051 -0.00049
O4 0.00049 0.00156 -0.00404
O5 -0.00015 -0.00030 -0.00102
O6 0.00635 -0.00154 -0.00595
O7 -0.00074 0.00008 0.00044
O8 -0.00054 0.00076 0.00156
O9 -0.00002 -0.00068 -0.00024
O10 -0.00034 -0.00029 -0.00088
O11 -0.00195 0.00109 -0.00032
O12 -0.00249 0.00119 -0.00161
O13 -0.00007 -0.00337 0.00226
O14 -0.02788 0.02384 -0.01324
O15 0.11971 -0.02744 0.12768
O16 -0.00042 0.00028 -0.00065
O17 -0.00311 -0.00390 -0.00173
O18 -0.00079 -0.00116 0.00200
O19 -0.00048 -0.00510 -0.00549
O20 -0.00056 0.00068 -0.00139
O21 -0.00053 0.00178 -0.00033
O22 -0.00476 0.00018 0.00282
O23 -0.00079 0.00017 -0.00356
O24 -0.00781 0.00565 -0.01224
O25 0.00135 0.00055 -0.00047
O26 -0.00010 -0.00070 -0.00145
O27 0.00002 0.00062 -0.00099
O28 -0.00057 -0.00181 0.00413
O29 -0.02189 -0.00913 0.00746
O30 0.00050 0.00169 -0.00167
O31 0.00044 0.00059 -0.00057
O32 0.00272 -0.00097 -0.00276
O33 -0.00045 0.00062 -0.00375
O34 -0.00086 -0.00121 -0.00037
O35 0.00046 -0.00174 0.00016
O36 0.00099 -0.00223 0.00176
Se1 0.00312 -0.00137 0.00589
Se2 -0.00010 -0.00110 0.00168
Se3 0.00121 -0.00026 0.00126
Se4 -0.00385 -0.00077 0.00531
Se5 -0.00034 0.00350 -0.00331
Se6 0.00200 -0.00074 -0.00033
Se7 -0.06189 0.02594 -0.06951
Se8 0.00108 0.00068 -0.00195
Se9 0.00441 -0.00204 0.00206
Se10 0.00192 0.00488 -0.00130
Se11 -0.00031 0.00030 0.00221
Se12 0.00025 -0.00303 0.00316
Sr1 -0.00476 -0.00451 -0.01723
Sr2 -0.00061 0.00075 -0.00064
Sr3 -0.00013 -0.00200 0.00158
Sr4 -0.00097 -0.00022 -0.00020
Cd1 -0.00028 0.00123 0.00831
Cd2 -0.00469 -0.00283 -0.00653
Cd3 0.00022 -0.00065 0.00285
Cd4 0.00220 0.00330 0.00122
Eu1 0.00062 0.00028 0.00270
Eu2 0.00415 0.00021 -0.01578
Eu3 -0.00008 0.00041 -0.00260
Eu4 0.00090 -0.00551 0.00039

O16 moved by 0.01500 -0.00004 0.00001; energy -168580.064939
O1 0.00437 0.00189 -0.00324
O2 -0.00005 0.00046 0.00016
O3 -0.00160 0.00146 0.00089
O4 0.00029 0.00050 0.00012
O5 -0.00043 -0.00069 -0.00011
O6 0.00398 0.00038 -0.00129
O7 0.00245 0.01267 -0.01587
O8 0.00005 0.00160 0.00066
O9 0.00000 0.00253 0.00031
O10 -0.00016 -0.00111 0.00092
O11 -0.00081 0.00076 -0.00063
O12 -0.00216 0.00121 -0.00022
O13 0.00074 -0.00044 0.00057
O14 0.00017 0.00027 -0.00042
O15 0.00189 0.00041 0.00073
O16 -0.06600 -0.00750 0.06184
O17 -0.00114 -0.00618 -0.00092
O18 -0.00180 -0.00108 0.00000
O19 0.00047 0.00041 -0.00081
O20 -0.00111 -0.00010 0.00050
O21 -0.00108 -0.00015 0.00000
O22 -0.01460 -0.00054 0.03239
O23 0.00478 0.00113 -0.00615
O24 0.00411 0.00162 0.00006
O25 -0.00041 0.00050 -0.00244
O26 -0.00153 -0.00055 0.00190
O27 -0.00046 0.00050 -0.00021
O28 -0.00029 0.00060 0.00052
O29 0.00129 0.00069 0.00016
O30 -0.00022 0.00100 -0.00021
O31 0.00092 -0.00032 0.00093
O32 0.00498 -0.00241 0.00054
O33 0.00491 -0.00113 0.00222
O34 0.00045 -0.00065 0.00075
O35 0.00096 -0.00165 -0.00165
O36 -0.00011 -0.00164 -0.00066
Se1 -0.00282 -0.00402 0.00370
Se2 -0.00068 0.00005 -0.00177
Se3 0.00272 0.00019 -0.00024
Se4 -0.00642 0.00089 -0.00106
Se5 -0.00085 0.00210 0.00075
Se6 0.06964 0.00285 -0.07810
Se7 -0.00138 -0.00088 0.00080
Se8 -0.00065 -0.00032 -0.00306
Se9 0.00113 -0.00196 0.00070
Se10 -0.00044 -0.00033 -0.00049
Se11 0.00055 0.00076 0.00000
Se12 0.00124 -0.00103 0.00126
Sr1 -0.01176 0.00748 -0.00219
Sr2 -0.00207 -0.00356 -0.00078
Sr3 0.00044 -0.00244 0.00023
Sr4 0.00789 -0.00748 0.00081
Cd1 -0.00241 0.00013 0.00245
Cd2 -0.00217 0.00046 0.00007
Cd3 -0.00113 0.00119 -0.00001
Cd4 -0.00128 0.00209 0.00155
Eu1 0.00527 0.00180 0.00358
Eu2 -0.00022 -0.00034 -0.00122
Eu3 0.00264 -0.00091 0.00100
Eu4 -0.00013 -0.00118 0.00061

O16 moved by -0.01500 0.00004 -0.00001; energy -168580.064924
O1 -0.00522 -0.00139 0.00333
O2 0.00044 -0.00031 -0.00283
O3 0.00180 -0.00123 -0.00014
O4 -0.00037 0.00109 0.00019
O5 0.00052 -0.00044 0.00046
O6 -0.00312 -0.00111 0.00184
O7 -0.00168 -0.01214 0.01583
O8 0.00015 -0.00200 -0.00058
O9 -0.00016 -0.00370 -0.00361
O10 0.00028 0.00068 -0.00064
O11 -0.00065 -0.00018 0.00063
O12 0.00103 -0.00006 0.00211
O13 -0.00004 0.00182 -0.00074
O14 -0.00084 0.00050 0.00111
O15 -0.00237 0.00183 -0.00100
O16 0.06604 0.00739 -0.06549
O17 0.00081 0.00567 0.00020
O18 0.00273 0.00166 -0.00010
O19 -0.00010 -0.00072 0.00037
O20 -0.00072 0.00043 0.00066
O21 -0.00075 0.00054 0.00035
O22 0.01620 -0.00118 -0.03281
O23 -0.00503 0.00069 0.00668
O24 -0.00490 -0.00178 0.00039
O25 -0.00074 -0.00102 0.00227
O26 0.00120 -0.00124 0.00022
O27 0.00018 0.00046 0.00028
O28 -0.00082 0.00003 0.00158
O29 -0.00182 0.00043 0.00064
O30 -0.00098 0.00056 0.00069
O31 -0.00052 0.00141 -0.00014
O32 -0.00308 -0.00044 -0.00241
O33 -0.00364 0.00146 -0.00306
O34 -0.00074 0.00010 0.00157
O35 0.00005 0.00060 -0.00032
O36 -0.00006 -0.00096 -0.00051
Se1 0.00630 0.00246 -0.00468
Se2 0.00125 -0.00207 -0.00164
Se3 -0.00258 -0.00140 0.00165
Se4 0.00237 0.00289 0.00110
Se5 -0.00171 -0.00006 0.00100
Se6 -0.07070 -0.00164 0.08066
Se7 0.00494 -0.00119 -0.00114
Se8 -0.00031 0.00181 0.00621
Se9 0.00258 0.00012 -0.00233
Se10 0.00068 0.00027 -0.00267
Se11 -0.00055 0.00051 -0.00089
Se12 0.00207 -0.00116 -0.00018
Sr1 0.01183 -0.00647 0.00297
Sr2 0.00208 0.00371 0.00156
Sr3 -0.00127 0.00048 -0.00148
Sr4 -0.00964 0.00794 -0.00104
Cd1 0.00189 -0.00144 -0.00118
Cd2 0.00364 -0.00050 0.00121
Cd3 0.00284 -0.00091 0.00030
Cd4 0.00018 -0.00136 -0.00183
Eu1 -0.00622 -0.00172 -0.00329
Eu2 -0.00048 0.00131 -0.00010
Eu3 -0.00269 0.00173 -0.00123
Eu4 0.00039 -0.00074 -0.00007

O16 moved by 0.00629 0.01362 0.00003; energy -168580.064608
O1 0.00492 0.00143 -0.00287
O2 0.00040 0.00195 -0.00248
O3 0.00075 0.00281 0.00118
O4 0.00011 0.00152 -0.00100
O5 0.00018 -0.00006 -0.00030
O6 0.00161 -0.00079 0.00031
O7 0.01427 0.00853 -0.03844
O8 0.00116 0.00411 0.00182
O9 0.00520 0.00663 0.00427
O10 0.00052 0.00245 -0.00069
O11 -0.00035 0.00049 -0.00081
O12 0.00099 0.00068 0.00231
O13 0.00050 0.00146 0.00002
O14 -0.00031 0.00009 -0.00027
O15 0.00026 -0.00019 0.00010
O16 -0.03383 -0.10527 0.08180
O17 -0.00251 0.00583 0.00084
O18 -0.00028 -0.00079 0.00086
O19 0.00005 -0.00049 -0.00066
O20 -0.00306 0.00135 0.00268
O21 -0.00161 0.00047 -0.00044
O22 -0.00690 -0.00448 -0.00918
O23 0.00128 -0.00263 -0.00226
O24 0.00293 -0.00033 0.00027
O25 -0.00082 -0.00151 0.00099
O26 -0.00053 -0.00255 -0.00327
O27 -0.00075 0.00070 -0.00047
O28 -0.00044 0.00102 0.00071
O29 -0.00125 -0.00078 0.00040
O30 -0.00036 0.00202 -0.00033
O31 -0.00150 0.00321 -0.00166
O32 0.00039 -0.00414 -0.00187
O33 0.00305 -0.00125 0.00057
O34 -0.00031 -0.00043 0.00083
O35 -0.00123 0.00086 0.00108
O36 -0.00032 -0.00079 -0.00022
Se1 -0.00357 0.00266 0.00290
Se2 0.00067 -0.00366 -0.00083
Se3 -0.00088 -0.00500 0.00137
Se4 -0.00409 0.00540 0.00124
Se5 -0.00074 -0.00083 0.00009
Se6 0.02966 0.06106 -0.04675
Se7 0.00062 0.00110 0.00102
Se8 -0.00424 -0.00120 -0.00665
Se9 0.00177 0.00005 -0.00133
Se10 0.00016 -0.00016 -0.00072
Se11 0.00007 0.00025 0.00092
Se12 0.00155 -0.00266 0.00103
Sr1 0.00083 0.00468 -0.00108
Sr2 -0.00483 -0.00588 -0.00132
Sr3 -0.00132 -0.00308 -0.00012
Sr4 -0.00192 0.01555 -0.00047
Cd1 -0.00059 -0.00009 0.00178
Cd2 0.00020 -0.00030 -0.00023
Cd3 0.00055 0.00030 0.00066
Cd4 0.00014 0.00046 -0.00086
Eu1 0.00200 0.01345 0.01205
Eu2 -0.00003 0.00226 -0.00001
Eu3 0.00177 -0.00356 0.00279
Eu4 -0.00003 -0.00193 0.00067

O16 moved by -0.00629 -0.01362 -0.00003; energy -168580.064605
O1 -0.00573 -0.00095 0.00295
O2 0.00000 -0.00181 -0.00018
O3 -0.00054 -0.00262 -0.00045
O4 -0.00019 0.00009 0.00129
O5 -0.00009 -0.00107 0.00064
O6 -0.00077 0.00007 0.00025
O7 -0.01410 -0.00837 0.03908
O8 -0.00094 -0.00450 -0.00171
O9 -0.00526 -0.00763 -0.00746
O10 -0.00041 -0.00287 0.00097
O11 -0.00111 0.00010 0.00082
O12 -0.00213 0.00048 -0.00042
O13 0.00019 -0.00005 -0.00021
O14 -0.00036 0.00069 0.00094
O15 -0.00077 0.00244 -0.00039
O16 0.03551 0.10385 -0.08607
O17 0.00227 -0.00635 -0.00157
O18 0.00117 0.00132 -0.00095
O19 0.00032 0.00018 0.00022
O20 0.00124 -0.00104 -0.00155
O21 -0.00023 -0.00008 0.00077
O22 0.00835 0.00325 0.00836
O23 -0.00154 0.00441 0.00289
O24 -0.00376 0.00010 0.00022
O25 -0.00033 0.00100 -0.00119
O26 0.00018 0.00076 0.00534
O27 0.00046 0.00026 0.00053
O28 -0.00067 -0.00039 0.00140
O29 0.00071 0.00192 0.00040
O30 -0.00084 -0.00046 0.00080
O31 0.00188 -0.00207 0.00240
O32 0.00158 0.00125 0.00006
O33 -0.00175 0.00157 -0.00137
O34 0.00003 -0.00013 0.00150
O35 0.00222 -0.00191 -0.00303
O36 0.00014 -0.00180 -0.00095
Se1 0.00700 -0.00415 -0.00397
Se2 -0.00011 0.00160 -0.00257
Se3 0.00099 0.00384 0.00004
Se4 0.00002 -0.00164 -0.00123
Se5 -0.00182 0.00284 0.00166
Se6 -0.03138 -0.05924 0.05044
Se7 0.00297 -0.00321 -0.00135
Se8 0.00322 0.00273 0.00968
Se9 0.00194 -0.00191 -0.00029
Se10 0.00008 0.00011 -0.00243
Se11 -0.00007 0.00101 -0.00178
Se12 0.00178 0.00048 0.00007
Sr1 -0.00068 -0.00374 0.00185
Sr2 0.00488 0.00600 0.00212
Sr3 0.00048 0.00112 -0.00111
Sr4 -0.00029 -0.01441 0.00009
Cd1 0.00006 -0.00123 -0.00052
Cd2 0.00126 0.00028 0.00154
Cd3 0.00118 0.00001 -0.00038
Cd4 -0.00124 0.00030 0.00061
Eu1 -0.00287 -0.01352 -0.01241
Eu2 -0.00064 -0.00127 -0.00126
Eu3 -0.00187 0.00437 -0.00303
Eu4 0.00030 0.00000 -0.00012

O16 moved by 0.00224 0.00085 0.01481; energy -168580.062389
O1 -0.00553 -0.00157 0.00311
O2 0.00157 -0.00116 -0.00600
O3 0.00080 0.00206 -0.00312
O4 -0.00063 0.00075 0.00214
O5 -0.00118 -0.00358 0.00263
O6 0.00399 0.00221 -0.00480
O7 -0.01706 -0.03566 -0.01305
O8 -0.00103 -0.00219 -0.00007
O9 -0.00183 0.00065 -0.00607
O10 -0.00082 -0.00205 -0.00038
O11 -0.00109 0.00038 0.00363
O12 0.00655 -0.00008 0.00989
O13 0.00006 0.00011 -0.00115
O14 -0.00106 -0.00033 0.00467
O15 -0.00068 0.00216 -0.00142
O16 0.05736 0.06012 -0.42494
O17 -0.00100 0.00398 -0.00484
O18 0.00368 0.00417 0.00155
O19 0.00070 -0.00005 0.00215
O20 -0.00462 0.00325 0.00886
O21 0.00344 -0.00135 0.00635
O22 0.02865 -0.02319 0.02222
O23 -0.00749 -0.00090 0.00373
O24 -0.00345 0.00121 -0.00537
O25 -0.00465 -0.00265 0.01131
O26 0.00117 -0.00654 0.01847
O27 0.00292 -0.00088 0.00408
O28 -0.00030 -0.00082 0.00360
O29 -0.00683 0.00020 0.00171
O30 -0.00130 0.00047 0.00279
O31 0.00048 -0.00149 0.00143
O32 0.00397 -0.00203 -0.00257
O33 0.00338 -0.00048 0.00187
O34 0.00043 -0.00011 0.00365
O35 0.00121 -0.00149 -0.00426
O36 0.00012 -0.00089 -0.00017
Se1 0.01190 0.00293 0.00268
Se2 0.00104 0.00051 -0.00257
Se3 -0.00095 -0.00287 0.00591
Se4 -0.00877 0.00040 0.00377
Se5 -0.00192 0.00295 0.00220
Se6 -0.06718 -0.02026 0.36990
Se7 0.00613 0.00198 -0.00334
Se8 -0.00209 -0.00074 0.00624
Se9 0.00313 0.00296 -0.01189
Se10 -0.00010 0.00087 -0.00546
Se11 -0.00023 0.00476 -0.01145
Se12 -0.00033 -0.00331 -0.00653
Sr1 -0.00110 -0.00134 0.01162
Sr2 0.00476 0.00347 0.00735
Sr3 -0.00069 0.00018 -0.00284
Sr4 -0.00145 0.00553 0.00658
Cd1 0.00084 -0.00175 -0.00443
Cd2 0.00146 -0.00089 0.00530
Cd3 0.00104 0.00122 -0.00192
Cd4 0.00139 -0.00554 -0.00708
Eu1 -0.00046 0.00872 0.01472
Eu2 -0.00589 -0.00302 -0.01119
Eu3 -0.00119 0.01082 -0.00601
Eu4 0.00070 0.00018 -0.00321

O16 moved by -0.00224 -0.00085 -0.01481; energy -168580.062576
O1 0.00463 0.00204 -0.00296
O2 -0.00117 0.00127 0.00330
O3 -0.00058 -0.00188 0.00389
O4 0.00054 0.00083 -0.00178
O5 0.00128 0.00248 -0.00228
O6 -0.00316 -0.00293 0.00536
O7 0.01746 0.03582 0.01216
O8 0.00121 0.00172 0.00011
O9 0.00158 -0.00194 0.00266
O10 0.00093 0.00157 0.00069
O11 -0.00038 0.00016 -0.00362
O12 -0.00774 0.00122 -0.00798
O13 0.00064 0.00129 0.00094
O14 0.00038 0.00110 -0.00398
O15 0.00017 0.00010 0.00109
O16 -0.04891 -0.05092 0.39303
O17 0.00070 -0.00439 0.00415
O18 -0.00271 -0.00355 -0.00173
O19 -0.00031 -0.00025 -0.00258
O20 0.00288 -0.00294 -0.00778
O21 -0.00525 0.00171 -0.00597
O22 -0.02658 0.02125 -0.02220
O23 0.00728 0.00277 -0.00309
O24 0.00253 -0.00146 0.00590
O25 0.00347 0.00211 -0.01135
O26 -0.00156 0.00487 -0.01651
O27 -0.00322 0.00186 -0.00401
O28 -0.00081 0.00145 -0.00150
O29 0.00617 0.00093 -0.00091
O30 0.00009 0.00104 -0.00228
O31 -0.00005 0.00254 -0.00060
O32 -0.00196 -0.00081 0.00080
O33 -0.00208 0.00082 -0.00265
O34 -0.00072 -0.00043 -0.00131
O35 -0.00017 0.00039 0.00224
O36 -0.00029 -0.00170 -0.00103
Se1 -0.00844 -0.00450 -0.00391
Se2 -0.00048 -0.00250 -0.00088
Se3 0.00103 0.00170 -0.00449
Se4 0.00470 0.00328 -0.00383
Se5 -0.00067 -0.00088 -0.00038
Se6 0.05756 0.01452 -0.33651
Se7 -0.00250 -0.00403 0.00302
Se8 0.00119 0.00228 -0.00289
Se9 0.00061 -0.00474 0.01021
Se10 0.00034 -0.00092 0.00230
Se11 0.00022 -0.00351 0.01053
Se12 0.00364 0.00118 0.00759
Sr1 0.00135 0.00217 -0.01074
Sr2 -0.00470 -0.00328 -0.00653
Sr3 -0.00013 -0.00208 0.00156
Sr4 -0.00038 -0.00515 -0.00688
Cd1 -0.00138 0.00041 0.00565
Cd2 0.00002 0.00085 -0.00393
Cd3 0.00070 -0.00091 0.00214
Cd4 -0.00246 0.00615 0.00675
Eu1 -0.00045 -0.01012 -0.01638
Eu2 0.00512 0.00391 0.00981
Eu3 0.00116 -0.00987 0.00576
Eu4 -0.00043 -0.00209 0.00376

O17 moved by 0.01500 -0.00004 0.00001; energy -168580.063840
O1 0.00084 0.00369 -0.00041
O2 0.00099 0.01664 -0.01870
O3 0.04421 0.02783 0.01778
O4 0.00156 0.00011 -0.00769
O5 0.00084 -0.00061 0.00029
O6 0.00529 0.00088 -0.00107
O7 0.00081 -0.00329 -0.00296
O8 0.00129 -0.00011 -0.00102
O9 0.00138 -0.00026 -0.00157
O10 0.01087 -0.00642 -0.00017
O11 0.00034 -0.00001 0.00006
O12 0.00144 -0.00016 0.00277
O13 0.00408 -0.00218 0.00570
O14 -0.00010 0.00036 0.00052
O15 0.00192 0.00239 0.00243
O16 -0.00023 -0.00219 -0.00270
O17 -0.21118 -0.18204 -0.03901
O18 0.00196 0.00062 -0.00106
O19 0.00023 0.00071 -0.00035
O20 -0.00241 0.00040 0.00040
O21 -0.00163 0.00007 0.00051
O22 -0.00350 0.00071 0.00097
O23 -0.00128 0.00647 -0.00113
O24 0.00030 0.00468 -0.00011
O25 -0.00051 -0.00066 0.00030
O26 0.00065 -0.00372 0.00160
O27 0.00073 -0.00029 -0.00011
O28 -0.00120 0.00076 -0.00058
O29 0.00047 0.00124 0.00048
O30 -0.00280 0.00072 0.00183
O31 0.00133 -0.00396 -0.00227
O32 0.00081 -0.00044 -0.00056
O33 0.00117 0.00062 -0.00071
O34 -0.00083 0.00014 0.00113
O35 -0.00100 -0.00333 -0.00100
O36 0.00098 -0.00282 0.00124
Se1 0.00078 -0.00582 0.00019
Se2 -0.00418 0.00588 0.00473
Se3 0.12762 0.13008 0.02257
Se4 -0.00442 0.00033 0.00141
Se5 0.00033 0.00718 -0.00507
Se6 0.00268 0.00282 0.00364
Se7 -0.00054 -0.00113 -0.00075
Se8 -0.00286 -0.00020 0.00288
Se9 0.00011 -0.00048 -0.00181
Se10 0.00046 -0.00117 -0.00111
Se11 -0.00061 0.00166 -0.00145
Se12 0.00306 0.00001 0.00035
Sr1 0.01491 0.01119 0.00746
Sr2 -0.00919 0.00150 0.00388
Sr3 -0.00438 -0.00313 -0.00589
Sr4 -0.00239 0.00278 -0.00075
Cd1 -0.00005 -0.00262 0.00205
Cd2 0.00381 -0.00556 0.00179
Cd3 0.00284 0.00039 0.00013
Cd4 -0.00111 0.00123 -0.00058
Eu1 0.01425 -0.00347 0.00854
Eu2 0.00028 -0.00012 -0.00132
Eu3 0.00186 0.00227 0.00297
Eu4 -0.00110 -0.00015 0.00129

O17 moved by -0.01500 0.00004 -0.00001; energy -168580.063826
O1 -0.00167 -0.00317 0.00055
O2 -0.00048 -0.01673 0.01586
O3 -0.04560 -0.02874 -0.01768
O4 -0.00164 0.00148 0.00784
O5 -0.00076 -0.00054 0.00006
O6 -0.00439 -0.00157 0.00158
O7 -0.00018 0.00385 0.00256
O8 -0.00107 -0.00031 0.00110
O9 -0.00152 -0.00093 -0.00174
O10 -0.01065 0.00586 0.00045
O11 -0.00179 0.00058 -0.00005
O12 -0.00255 0.00132 -0.00084
O13 -0.00332 0.00353 -0.00577
O14 -0.00058 0.00040 0.00018
O15 -0.00239 -0.00012 -0.00269
O16 0.00170 0.00222 -0.00149
O17 0.21458 0.19000 0.03965
O18 -0.00100 -0.00002 0.00095
O19 0.00015 -0.00102 -0.00008
O20 0.00057 -0.00008 0.00077
O21 -0.00020 0.00030 -0.00013
O22 0.00511 -0.00222 -0.00171
O23 0.00097 -0.00457 0.00176
O24 -0.00118 -0.00483 0.00057
O25 -0.00066 0.00012 -0.00043
O26 -0.00098 0.00191 0.00057
O27 -0.00100 0.00124 0.00019
O28 0.00009 -0.00012 0.00269
O29 -0.00105 -0.00010 0.00034
O30 0.00158 0.00082 -0.00128
O31 -0.00095 0.00496 0.00299
O32 0.00115 -0.00241 -0.00127
O33 0.00014 -0.00028 -0.00009
O34 0.00054 -0.00068 0.00121
O35 0.00199 0.00224 -0.00098
O36 -0.00115 0.00021 -0.00240
Se1 0.00269 0.00423 -0.00123
Se2 0.00489 -0.00777 -0.00810
Se3 -0.13058 -0.13962 -0.02178
Se4 0.00033 0.00338 -0.00135
Se5 -0.00284 -0.00506 0.00677
Se6 -0.00494 -0.00161 0.00009
Se7 0.00413 -0.00094 0.00039
Se8 0.00185 0.00170 0.00032
Se9 0.00360 -0.00134 0.00013
Se10 -0.00022 0.00111 -0.00206
Se11 0.00061 -0.00038 0.00053
Se12 0.00029 -0.00216 0.00067
Sr1 -0.01418 -0.00933 -0.00613
Sr2 0.00919 -0.00133 -0.00310
Sr3 0.00350 0.00121 0.00466
Sr4 0.00061 -0.00245 0.00057
Cd1 -0.00046 0.00126 -0.00080
Cd2 -0.00230 0.00546 -0.00042
Cd3 -0.00106 -0.00012 0.00010
Cd4 0.00001 -0.00052 0.00027
Eu1 -0.01540 0.00376 -0.00888
Eu2 -0.00099 0.00107 -0.00003
Eu3 -0.00194 -0.00137 -0.00316
Eu4 0.00136 -0.00175 -0.00074

O17 moved by 0.00629 0.01362 0.00003; energy -168580.062014
O1 0.00725 0.00966 0.00027
O2 0.01101 0.01627 -0.04323
O3 0.04180 -0.01479 0.01244
O4 0.00071 -0.00085 -0.00395
O5 0.00144 0.00104 0.00001
O6 0.00653 0.00070 -0.00203
O7 -0.00311 -0.00538 -0.00058
O8 0.00201 -0.00022 -0.00189
O9 0.00216 0.00055 -0.00149
O10 0.00853 -0.00524 -0.00023
O11 0.00023 -0.00152 -0.00101
O12 -0.00306 -0.00183 -0.00009
O13 0.00213 -0.00422 0.00461
O14 -0.00006 0.00008 0.00093
O15 0.00339 0.00342 0.00379
O16 -0.00510 0.00770 0.00184
O17 -0.24937 -0.37908 -0.04142
O18 0.00364 0.00197 -0.00222
O19 0.00093 0.00216 -0.00064
O20 -0.00050 -0.00254 -0.00311
O21 -0.00177 -0.00117 0.00046
O22 -0.00306 0.00289 0.00685
O23 0.00167 0.01504 -0.00195
O24 0.00239 0.00867 0.00037
O25 -0.00087 -0.00030 0.00062
O26 -0.00040 0.00207 -0.00097
O27 -0.00082 0.00093 -0.00050
O28 -0.00109 0.00117 -0.00272
O29 0.00014 0.00218 0.00042
O30 -0.00368 -0.00182 0.00480
O31 -0.00343 -0.00389 0.00031
O32 -0.00073 0.00296 0.00025
O33 0.00072 0.00156 -0.00081
O34 -0.00106 0.00066 0.00106
O35 -0.00279 -0.00284 -0.00275
O36 -0.00020 -0.00238 -0.00022
Se1 -0.00403 -0.01518 0.00071
Se2 -0.00253 0.00957 0.00358
Se3 0.16997 0.33618 0.05325
Se4 -0.00311 -0.00201 0.00071
Se5 0.00263 0.00836 -0.00152
Se6 0.00707 0.00044 -0.00406
Se7 -0.00105 -0.00089 -0.00123
Se8 -0.00620 -0.00186 0.00460
Se9 0.00169 0.00013 0.00006
Se10 0.00003 -0.00253 -0.00012
Se11 -0.00017 -0.00134 0.00251
Se12 0.00415 0.00450 0.00053
Sr1 0.01366 0.01550 0.00818
Sr2 -0.00877 0.00412 0.00467
Sr3 -0.00523 -0.00210 -0.00774
Sr4 -0.00012 -0.00159 -0.00074
Cd1 -0.00131 -0.00240 0.00274
Cd2 0.00542 -0.01236 0.00439
Cd3 0.00427 -0.00300 -0.00408
Cd4 -0.00066 -0.00049 -0.00034
Eu1 0.00823 0.00654 0.00355
Eu2 -0.00068 -0.00106 -0.00196
Eu3 0.00163 0.00782 0.00366
Eu4 -0.00052 0.00002 0.00137

O17 moved by -0.00629 -0.01362 -0.00003; energy -168580.061839
O1 -0.00817 -0.00919 -0.00022
O2 -0.01094 -0.01662 0.04123
O3 -0.04224 0.01535 -0.01193
O4 -0.00083 0.00243 0.00433
O5 -0.00137 -0.00218 0.00036
O6 -0.00561 -0.00143 0.00251
O7 0.00376 0.00587 0.00013
O8 -0.00183 -0.00018 0.00200
O9 -0.00234 -0.00173 -0.00182
O10 -0.00848 0.00481 0.00051
O11 -0.00169 0.00209 0.00103
O12 0.00193 0.00298 0.00200
O13 -0.00150 0.00556 -0.00484
O14 -0.00061 0.00067 -0.00020
O15 -0.00383 -0.00117 -0.00400
O16 0.00644 -0.00759 -0.00599
O17 0.26973 0.40953 0.04314
O18 -0.00274 -0.00137 0.00215
O19 -0.00056 -0.00248 0.00021
O20 -0.00133 0.00285 0.00431
O21 -0.00003 0.00153 -0.00008
O22 0.00464 -0.00440 -0.00752
O23 -0.00197 -0.01312 0.00251
O24 -0.00332 -0.00887 0.00007
O25 -0.00032 -0.00024 -0.00073
O26 0.00008 -0.00393 0.00315
O27 0.00055 0.00004 0.00060
O28 0.00000 -0.00053 0.00487
O29 -0.00072 -0.00105 0.00040
O30 0.00249 0.00341 -0.00424
O31 0.00371 0.00501 0.00053
O32 0.00273 -0.00583 -0.00208
O33 0.00059 -0.00124 -0.00001
O34 0.00079 -0.00121 0.00128
O35 0.00380 0.00183 0.00075
O36 0.00000 -0.00020 -0.00097
Se1 0.00758 0.01364 -0.00173
Se2 0.00331 -0.01154 -0.00707
Se3 -0.19102 -0.37014 -0.05572
Se4 -0.00096 0.00574 -0.00064
Se5 -0.00515 -0.00636 0.00337
Se6 -0.00927 0.00083 0.00774
Se7 0.00460 -0.00113 0.00085
Se8 0.00531 0.00338 -0.00145
Se9 0.00204 -0.00194 -0.00175
Se10 0.00020 0.00248 -0.00306
Se11 0.00019 0.00261 -0.00346
Se12 -0.00083 -0.00666 0.00044
Sr1 -0.01192 -0.01293 -0.00640
Sr2 0.00885 -0.00396 -0.00387
Sr3 0.00442 0.00015 0.00653
Sr4 -0.00162 0.00183 0.00060
Cd1 0.00079 0.00112 -0.00149
Cd2 -0.00403 0.01235 -0.00309
Cd3 -0.00262 0.00326 0.00441
Cd4 -0.00043 0.00116 0.00003
Eu1 -0.00934 -0.00639 -0.00357
Eu2 -0.00003 0.00202 0.00057
Eu3 -0.00175 -0.00699 -0.00386
Eu4 0.00081 -0.00194 -0.00086

O17 moved by 0.00224 0.00085 0.01481; energy -168580.064723
O1 0.00231 0.00332 0.00021
O2 -0.01227 -0.03171 -0.01723
O3 0.02052 0.00732 -0.00354
O4 -0.00004 0.00034 0.00108
O5 0.00010 -0.00081 0.00111
O6 0.00341 0.00006 -0.00200
O7 -0.00270 0.00030 0.00024
O8 -0.00007 -0.00012 0.00012
O9 -0.00019 -0.00022 -0.00273
O10 0.00000 0.00030 -0.00030
O11 -0.00054 0.00085 0.00160
O12 0.00226 0.00026 0.00376
O13 0.00448 -0.00103 0.00244
O14 -0.00049 0.00004 0.00247
O15 0.00129 0.00165 0.00160
O16 -0.00031 0.00180 -0.00643
O17 -0.08137 -0.07624 -0.07804
O18 0.00013 0.00036 0.00085
O19 0.00008 -0.00035 0.00056
O20 -0.00161 0.00020 0.00424
O21 0.00066 -0.00011 0.00348
O22 -0.00243 0.00638 0.00541
O23 -0.00155 0.00056 -0.00204
O24 -0.00182 0.00294 -0.00348
O25 -0.00131 -0.00093 0.00182
O26 0.00046 -0.00451 0.00264
O27 0.00055 0.00026 0.00131
O28 -0.00093 -0.00008 0.00316
O29 -0.00029 0.00058 0.00093
O30 -0.00142 0.00160 0.00381
O31 -0.00222 0.00096 0.00022
O32 0.00089 -0.00077 -0.00203
O33 0.00053 0.00048 -0.00098
O34 0.00008 -0.00017 0.00220
O35 0.00104 -0.00280 -0.00187
O36 0.00243 -0.00286 0.00222
Se1 0.00129 -0.00337 0.00453
Se2 0.00077 0.00095 -0.00122
Se3 0.05258 0.08854 0.07203
Se4 -0.00311 0.00100 0.00186
Se5 -0.00421 0.00623 -0.00386
Se6 0.00380 -0.00373 0.00320
Se7 0.00080 -0.00041 -0.00214
Se8 0.00043 0.00012 0.00178
Se9 0.00105 -0.00027 -0.00395
Se10 0.00001 0.00041 -0.00389
Se11 -0.00028 0.00143 -0.00343
Se12 0.00177 -0.00103 -0.00557
Sr1 0.00756 0.00659 0.00933
Sr2 -0.00230 0.00117 0.00473
Sr3 -0.00228 -0.00202 -0.00404
Sr4 -0.00100 -0.00018 0.00298
Cd1 0.00046 0.00007 -0.00033
Cd2 0.00058 0.00072 0.00216
Cd3 0.00155 -0.00219 -0.00191
Cd4 -0.00064 0.00114 -0.00206
Eu1 0.00984 -0.00428 0.01536
Eu2 -0.00085 0.00041 -0.00385
Eu3 0.00289 0.00206 -0.00672
Eu4 -0.00038 -0.00118 -0.00185

O17 moved by -0.00224 -0.00085 -0.01481; energy -168580.064741
O1 -0.00317 -0.00279 -0.00007
O2 0.01243 0.03168 0.01456
O3 -0.02035 -0.00731 0.00455
O4 -0.00006 0.00125 -0.00073
O5 0.00000 -0.00031 -0.00075
O6 -0.00254 -0.00077 0.00252
O7 0.00329 0.00023 -0.00066
O8 0.00028 -0.00030 -0.00006
O9 0.00005 -0.00096 -0.00060
O10 0.00013 -0.00074 0.00058
O11 -0.00092 -0.00028 -0.00158
O12 -0.00340 0.00087 -0.00183
O13 -0.00371 0.00241 -0.00261
O14 -0.00018 0.00072 -0.00176
O15 -0.00178 0.00061 -0.00189
O16 0.00175 -0.00175 0.00224
O17 0.08110 0.07434 0.07630
O18 0.00085 0.00025 -0.00097
O19 0.00030 0.00005 -0.00099
O20 -0.00021 0.00015 -0.00311
O21 -0.00248 0.00049 -0.00311
O22 0.00401 -0.00772 -0.00603
O23 0.00125 0.00130 0.00269
O24 0.00093 -0.00311 0.00394
O25 0.00013 0.00039 -0.00193
O26 -0.00079 0.00277 -0.00051
O27 -0.00082 0.00070 -0.00123
O28 -0.00019 0.00071 -0.00106
O29 -0.00031 0.00055 -0.00012
O30 0.00018 -0.00011 -0.00335
O31 0.00265 0.00010 0.00057
O32 0.00107 -0.00209 0.00021
O33 0.00078 -0.00015 0.00018
O34 -0.00037 -0.00038 0.00014
O35 -0.00004 0.00170 -0.00014
O36 -0.00256 0.00023 -0.00337
Se1 0.00217 0.00177 -0.00557
Se2 -0.00022 -0.00297 -0.00221
Se3 -0.05208 -0.08908 -0.06941
Se4 -0.00095 0.00275 -0.00181
Se5 0.00158 -0.00411 0.00563
Se6 -0.00597 0.00492 0.00053
Se7 0.00280 -0.00165 0.00180
Se8 -0.00144 0.00138 0.00145
Se9 0.00268 -0.00154 0.00226
Se10 0.00023 -0.00047 0.00071
Se11 0.00027 -0.00018 0.00253
Se12 0.00153 -0.00114 0.00666
Sr1 -0.00713 -0.00532 -0.00850
Sr2 0.00229 -0.00098 -0.00386
Sr3 0.00143 0.00008 0.00271
Sr4 -0.00079 0.00046 -0.00314
Cd1 -0.00099 -0.00141 0.00155
Cd2 0.00095 -0.00082 -0.00080
Cd3 0.00020 0.00248 0.00214
Cd4 -0.00045 -0.00043 0.00174
Eu1 -0.01136 0.00488 -0.01580
Eu2 0.00013 0.00052 0.00249
Eu3 -0.00289 -0.00112 0.00643
Eu4 0.00063 -0.00074 0.00238

O18 moved by 0.01500 -0.00004 0.00001; energy -168580.063904
O1 0.00019 0.00090 -0.00143
O2 0.00637 0.00410 -0.00847
O3 -0.00065 0.00150 -0.00102
O4 0.00042 0.00123 -0.00064
O5 -0.00247 -0.00296 0.00054
O6 0.00073 0.00020 -0.00030
O7 0.00188 0.00797 0.00146
O8 -0.01350 0.02419 0.00916
O9 -0.04062 -0.00203 -0.00287
O10 -0.00108 0.00029 -0.00106
O11 -0.00024 0.00500 0.00138
O12 -0.00166 0.00202 -0.00184
O13 -0.00255 -0.00078 0.00286
O14 0.00031 0.00028 0.00031
O15 0.00283 -0.00081 0.00076
O16 -0.00154 0.00028 0.00147
O17 0.00134 0.00259 -0.00112
O18 -0.20388 -0.08363 0.13583
O19 0.00196 -0.00071 0.00151
O20 -0.00068 -0.00070 0.00113
O21 -0.00052 -0.00224 0.00042
O22 -0.00218 0.00080 -0.00021
O23 -0.00069 -0.00093 -0.00092
O24 -0.00120 -0.00216 -0.00540
O25 0.00312 0.01341 -0.00967
O26 -0.00079 -0.00076 -0.00292
O27 -0.00171 -0.00054 -0.01057
O28 0.00328 0.00047 0.00536
O29 0.00424 0.00420 0.00154
O30 -0.00016 0.00075 -0.00015
O31 -0.00004 -0.00019 -0.00052
O32 0.00147 -0.00192 -0.00123
O33 0.00110 0.00030 -0.00130
O34 0.00398 -0.00140 0.00122
O35 0.00187 0.00049 0.00272
O36 0.01017 -0.01842 0.00564
Se1 0.00403 -0.00018 0.00438
Se2 0.00123 -0.00121 -0.00089
Se3 -0.00087 -0.00362 0.00633
Se4 -0.00278 0.00175 0.00139
Se5 -0.00392 0.00267 -0.00964
Se6 0.00357 -0.00449 -0.00307
Se7 -0.00193 -0.00336 -0.00070
Se8 0.21100 0.07469 -0.14023
Se9 -0.00210 -0.00670 0.00490
Se10 -0.00423 0.00101 -0.00570
Se11 0.00791 0.00121 0.00686
Se12 0.00048 0.00013 0.00088
Sr1 0.00004 0.00216 -0.00042
Sr2 0.00159 -0.00553 0.00356
Sr3 0.00036 -0.00191 0.00076
Sr4 0.00222 0.00213 0.00101
Cd1 -0.00166 -0.00007 0.00119
Cd2 -0.00785 0.00249 0.00110
Cd3 -0.00175 0.00092 0.00228
Cd4 0.01029 0.00041 0.00303
Eu1 0.00080 -0.00132 0.00091
Eu2 0.01481 -0.01056 0.00340
Eu3 -0.00495 -0.00501 -0.00202
Eu4 0.00458 0.00362 -0.00104

O18 moved by -0.01500 0.00004 -0.00001; energy -168580.063896
O1 -0.00110 -0.00043 0.00157
O2 -0.00594 -0.00393 0.00575
O3 0.00084 -0.00129 0.00175
O4 -0.00051 0.00035 0.00096
O5 0.00257 0.00183 -0.00021
O6 0.00012 -0.00093 0.00083
O7 -0.00127 -0.00747 -0.00187
O8 0.01348 -0.02466 -0.00892
O9 0.03996 0.00070 -0.00037
O10 0.00121 -0.00074 0.00135
O11 -0.00123 -0.00447 -0.00137
O12 0.00054 -0.00088 0.00378
O13 0.00327 0.00220 -0.00309
O14 -0.00100 0.00048 0.00040
O15 -0.00338 0.00306 -0.00106
O16 0.00299 -0.00020 -0.00565
O17 -0.00163 -0.00305 0.00038
O18 0.20372 0.07932 -0.12888
O19 -0.00159 0.00039 -0.00193
O20 -0.00114 0.00104 0.00002
O21 -0.00129 0.00263 -0.00006
O22 0.00385 -0.00225 -0.00047
O23 0.00038 0.00277 0.00157
O24 0.00029 0.00192 0.00585
O25 -0.00430 -0.01416 0.00966
O26 0.00048 -0.00105 0.00506
O27 0.00146 0.00154 0.01082
O28 -0.00443 0.00016 -0.00325
O29 -0.00491 -0.00315 -0.00073
O30 -0.00105 0.00080 0.00064
O31 0.00045 0.00129 0.00130
O32 0.00050 -0.00097 -0.00061
O33 0.00021 0.00002 0.00051
O34 -0.00425 0.00085 0.00109
O35 -0.00088 -0.00153 -0.00475
O36 -0.01046 0.01615 -0.00685
Se1 -0.00052 -0.00137 -0.00545
Se2 -0.00068 -0.00082 -0.00252
Se3 0.00101 0.00244 -0.00488
Se4 -0.00128 0.00202 -0.00136
Se5 0.00136 -0.00065 0.01148
Se6 -0.00588 0.00572 0.00677
Se7 0.00558 0.00134 0.00035
Se8 -0.20735 -0.06747 0.13518
Se9 0.00583 0.00492 -0.00661
Se10 0.00448 -0.00107 0.00254
Se11 -0.00803 0.00007 -0.00782
Se12 0.00283 -0.00233 0.00017
Sr1 0.00007 -0.00125 0.00125
Sr2 -0.00154 0.00575 -0.00276
Sr3 -0.00118 -0.00001 -0.00202
Sr4 -0.00406 -0.00186 -0.00118
Cd1 0.00115 -0.00126 0.00004
Cd2 0.00931 -0.00250 0.00025
Cd3 0.00349 -0.00062 -0.00202
Cd4 -0.01391 0.00005 -0.00271
Eu1 -0.00180 0.00122 -0.00082
Eu2 -0.01545 0.01096 -0.00451
Eu3 0.00491 0.00590 0.00176
Eu4 -0.00437 -0.00548 0.00161

O18 moved by 0.00629 0.01362 0.00003; energy -168580.063719
O1 0.00034 0.00067 -0.00125
O2 0.00440 0.00206 -0.00635
O3 0.00031 0.00152 -0.00117
O4 0.00016 0.00217 -0.00057
O5 -0.00115 -0.00432 0.00231
O6 0.00058 0.00076 -0.00035
O7 0.00416 0.01127 0.00184
O8 0.01953 0.03817 -0.01234
O9 -0.02130 -0.00006 -0.02167
O10 -0.00167 0.00079 -0.00182
O11 0.00056 0.00706 0.00214
O12 -0.00147 0.00234 -0.00208
O13 -0.00171 0.00141 0.00099
O14 -0.00083 0.00157 0.00007
O15 -0.00063 0.00035 0.00182
O16 -0.00146 -0.00034 0.00314
O17 0.00077 0.00247 -0.00076
O18 -0.16352 -0.17757 0.17359
O19 -0.00124 -0.00298 -0.00035
O20 -0.00212 0.00213 -0.00170
O21 -0.00031 0.00390 -0.00016
O22 0.00184 0.00536 0.00325
O23 -0.00035 -0.00125 -0.00095
O24 -0.00061 -0.00196 -0.00360
O25 0.00867 0.01476 -0.01245
O26 0.00012 -0.00232 -0.00315
O27 -0.00147 -0.00281 -0.00401
O28 0.00184 -0.00042 0.00491
O29 0.00304 0.00270 0.00131
O30 -0.00011 0.00173 -0.00106
O31 -0.00034 0.00007 -0.00055
O32 0.00121 -0.00232 -0.00131
O33 0.00085 0.00006 -0.00145
O34 0.00149 -0.00139 0.00139
O35 0.00028 -0.00147 0.00035
O36 -0.00254 -0.00671 0.00181
Se1 0.00258 0.00077 0.00348
Se2 0.00192 -0.00157 -0.00017
Se3 -0.00112 -0.00335 0.00498
Se4 -0.00304 0.00179 0.00157
Se5 -0.00097 0.00160 -0.00199
Se6 -0.00191 -0.00457 -0.00637
Se7 0.00079 -0.00401 -0.00036
Se8 0.15366 0.11834 -0.12946
Se9 -0.00225 -0.00831 0.00516
Se10 -0.00132 0.00274 -0.00554
Se11 0.00345 0.00733 0.00313
Se12 0.00247 -0.00382 0.00215
Sr1 0.00143 0.00031 -0.00147
Sr2 0.00081 -0.00853 0.00578
Sr3 -0.00072 -0.00226 0.00096
Sr4 0.00336 0.00393 0.00283
Cd1 -0.00032 -0.00045 0.00202
Cd2 -0.00373 0.00277 0.00015
Cd3 -0.00022 0.00058 0.00171
Cd4 0.00113 0.00563 0.00152
Eu1 0.00034 -0.00118 0.00132
Eu2 -0.00034 0.00748 -0.00082
Eu3 -0.00793 -0.00691 -0.00259
Eu4 0.00459 -0.00569 -0.00781

O18 moved by -0.00629 -0.01362 -0.00003; energy -168580.063747
O1 -0.00124 -0.00020 0.00138
O2 -0.00399 -0.00195 0.00367
O3 -0.00010 -0.00131 0.00190
O4 -0.00026 -0.00059 0.00090
O5 0.00123 0.00317 -0.00195
O6 0.00027 -0.00147 0.00088
O7 -0.00356 -0.01081 -0.00228
O8 -0.01845 -0.03740 0.01164
O9 0.02097 -0.00125 0.01832
O10 0.00179 -0.00125 0.00210
O11 -0.00203 -0.00652 -0.00211
O12 0.00035 -0.00120 0.00403
O13 0.00239 -0.00003 -0.00117
O14 0.00016 -0.00080 0.00063
O15 0.00011 0.00191 -0.00212
O16 0.00294 0.00043 -0.00739
O17 -0.00106 -0.00296 0.00002
O18 0.15613 0.17282 -0.16255
O19 0.00159 0.00269 -0.00010
O20 0.00031 -0.00181 0.00287
O21 -0.00149 -0.00351 0.00054
O22 -0.00019 -0.00694 -0.00400
O23 0.00005 0.00309 0.00161
O24 -0.00028 0.00175 0.00406
O25 -0.00998 -0.01561 0.01254
O26 -0.00044 0.00052 0.00527
O27 0.00124 0.00378 0.00407
O28 -0.00298 0.00103 -0.00281
O29 -0.00368 -0.00159 -0.00049
O30 -0.00110 -0.00020 0.00155
O31 0.00074 0.00102 0.00133
O32 0.00075 -0.00054 -0.00052
O33 0.00045 0.00028 0.00065
O34 -0.00176 0.00084 0.00094
O35 0.00075 0.00043 -0.00231
O36 0.00242 0.00405 -0.00296
Se1 0.00091 -0.00232 -0.00455
Se2 -0.00135 -0.00044 -0.00325
Se3 0.00124 0.00218 -0.00356
Se4 -0.00102 0.00195 -0.00152
Se5 -0.00162 0.00045 0.00371
Se6 -0.00039 0.00578 0.01011
Se7 0.00285 0.00196 0.00002
Se8 -0.14660 -0.11166 0.12194
Se9 0.00595 0.00648 -0.00684
Se10 0.00157 -0.00278 0.00239
Se11 -0.00348 -0.00606 -0.00399
Se12 0.00084 0.00166 -0.00110
Sr1 -0.00135 0.00062 0.00231
Sr2 -0.00071 0.00872 -0.00491
Sr3 -0.00011 0.00035 -0.00222
Sr4 -0.00516 -0.00366 -0.00300
Cd1 -0.00020 -0.00089 -0.00079
Cd2 0.00522 -0.00282 0.00118
Cd3 0.00194 -0.00028 -0.00143
Cd4 -0.00271 -0.00492 -0.00167
Eu1 -0.00134 0.00108 -0.00121
Eu2 -0.00013 -0.00694 -0.00040
Eu3 0.00779 0.00783 0.00231
Eu4 -0.00427 0.00385 0.00832

O18 moved by 0.00224 0.00085 0.01481; energy -168580.064195
O1 -0.00163 -0.00040 0.00209
O2 -0.00286 -0.00135 0.00200
O3 -0.00041 -0.00088 0.00255
O4 -0.00026 0.00041 0.00213
O5 0.00182 0.00394 0.00383
O6 -0.00005 -0.00165 0.00175
O7 -0.00009 0.00172 0.00013
O8 0.00728 -0.01603 -0.01800
O9 -0.00419 -0.01763 0.03171
O10 0.00252 -0.00142 0.00326
O11 -0.00090 -0.00258 -0.00154
O12 -0.00027 -0.00056 0.00268
O13 0.00244 0.00035 -0.00112
O14 0.00020 0.00065 -0.00174
O15 0.00013 0.00162 -0.00201
O16 0.00035 0.00100 0.00029
O17 -0.00090 -0.00165 0.00070
O18 0.09319 0.09921 -0.18547
O19 0.00383 0.00130 0.00063
O20 -0.00036 -0.00088 0.00179
O21 -0.00178 -0.00303 0.00009
O22 -0.00122 0.00108 -0.00215
O23 -0.00039 0.00279 0.00239
O24 -0.00041 0.00095 0.00319
O25 -0.00601 -0.00817 0.00378
O26 -0.00167 0.00075 0.01337
O27 -0.00558 0.00320 0.00925
O28 -0.00265 0.00082 -0.00444
O29 -0.00019 0.00042 -0.00089
O30 -0.00107 0.00051 0.00143
O31 0.00093 0.00186 0.00227
O32 0.00098 -0.00063 0.00041
O33 0.00077 -0.00048 0.00153
O34 -0.00115 0.00036 0.00038
O35 0.00193 -0.00140 -0.00190
O36 -0.00167 0.00049 -0.00573
Se1 0.00222 -0.00205 -0.00588
Se2 -0.00175 -0.00078 -0.00405
Se3 0.00140 0.00086 -0.00314
Se4 -0.00121 0.00245 -0.00319
Se5 -0.00215 0.00177 0.00496
Se6 0.00184 -0.00036 0.00241
Se7 0.00094 -0.00068 0.00243
Se8 -0.09491 -0.05602 0.15155
Se9 0.00400 0.00244 -0.00364
Se10 -0.00218 -0.00384 0.00265
Se11 0.00102 -0.00458 -0.00908
Se12 0.00145 -0.00002 -0.00050
Sr1 0.00099 0.00005 0.00020
Sr2 -0.00090 0.00747 -0.00264
Sr3 -0.00187 -0.00159 -0.00365
Sr4 -0.00724 -0.00269 -0.00832
Cd1 -0.00055 -0.00024 -0.00091
Cd2 0.00349 -0.00187 0.00100
Cd3 0.00400 -0.00051 -0.00298
Cd4 0.00601 -0.00002 0.00470
Eu1 -0.00161 0.00199 -0.00384
Eu2 0.00229 0.00079 0.00614
Eu3 0.00350 0.00221 0.00363
Eu4 0.00051 -0.00947 0.00348

O18 moved by -0.00224 -0.00085 -0.01481; energy -168580.064175
O1 0.00073 0.00087 -0.00194
O2 0.00325 0.00146 -0.00464
O3 0.00063 0.00109 -0.00180
O4 0.00017 0.00119 -0.00183
O5 -0.00170 -0.00500 -0.00339
O6 0.00089 0.00093 -0.00120
O7 0.00071 -0.00118 -0.00053
O8 -0.00724 0.01550 0.01826
O9 0.00451 0.01715 -0.03608
O10 -0.00242 0.00100 -0.00298
O11 -0.00057 0.00313 0.00154
O12 -0.00087 0.00170 -0.00076
O13 -0.00176 0.00104 0.00095
O14 -0.00088 0.00012 0.00241
O15 -0.00065 0.00065 0.00171
O16 0.00109 -0.00093 -0.00440
O17 0.00060 0.00116 -0.00142
O18 -0.09883 -0.10389 0.19042
O19 -0.00343 -0.00161 -0.00106
O20 -0.00146 0.00121 -0.00065
O21 -0.00005 0.00341 0.00026
O22 0.00287 -0.00254 0.00147
O23 0.00010 -0.00095 -0.00172
O24 -0.00046 -0.00117 -0.00266
O25 0.00479 0.00758 -0.00392
O26 0.00130 -0.00251 -0.01099
O27 0.00512 -0.00218 -0.00900
O28 0.00154 -0.00018 0.00651
O29 -0.00040 0.00071 0.00171
O30 -0.00013 0.00104 -0.00095
O31 -0.00053 -0.00075 -0.00147
O32 0.00098 -0.00224 -0.00222
O33 0.00053 0.00079 -0.00232
O34 0.00086 -0.00091 0.00194
O35 -0.00092 0.00037 -0.00006
O36 0.00158 -0.00318 0.00458
Se1 0.00122 0.00053 0.00476
Se2 0.00233 -0.00126 0.00063
Se3 -0.00128 -0.00202 0.00452
Se4 -0.00284 0.00131 0.00321
Se5 -0.00044 0.00027 -0.00325
Se6 -0.00414 0.00148 0.00120
Se7 0.00267 -0.00139 -0.00274
Se8 0.10004 0.06253 -0.15308
Se9 -0.00028 -0.00426 0.00198
Se10 0.00240 0.00376 -0.00578
Se11 -0.00092 0.00574 0.00817
Se12 0.00187 -0.00217 0.00158
Sr1 -0.00089 0.00088 0.00061
Sr2 0.00095 -0.00732 0.00341
Sr3 0.00101 -0.00037 0.00238
Sr4 0.00550 0.00298 0.00812
Cd1 0.00003 -0.00109 0.00214
Cd2 -0.00199 0.00183 0.00033
Cd3 -0.00223 0.00080 0.00322
Cd4 -0.00692 0.00069 -0.00493
Eu1 0.00060 -0.00205 0.00390
Eu2 -0.00295 0.00004 -0.00744
Eu3 -0.00353 -0.00131 -0.00386
Eu4 -0.00022 0.00751 -0.00285

O19 moved by 0.01500 -0.00004 0.00001; energy -168580.063872
O1 -0.00264 0.00039 0.00190
O2 -0.00019 0.00072 -0.00271
O3 -0.00021 0.00060 -0.00003
O4 -0.00019 0.00056 -0.00002
O5 0.00441 -0.00574 -0.00195
O6 0.00015 -0.00090 0.00071
O7 0.00140 0.00135 -0.00030
O8 -0.00040 -0.00161 0.00013
O9 0.00023 -0.00120 -0.00056
O10 0.00027 -0.00071 -0.00013
O11 -0.00056 0.00043 0.00021
O12 0.00049 0.00082 0.00077
O13 0.00091 0.00116 -0.00088
O14 -0.00078 -0.00518 -0.00395
O15 -0.00479 0.00163 0.00120
O16 0.00100 -0.00024 -0.00160
O17 -0.00011 0.00055 -0.00053
O18 0.00223 -0.00205 0.00345
O19 -0.20841 -0.16445 -0.00700
O20 -0.00223 0.00686 -0.00115
O21 -0.00111 0.00451 -0.00091
O22 0.00411 0.00003 0.00390
O23 -0.00218 0.00092 0.00053
O24 -0.00101 -0.00024 0.00028
O25 0.00406 0.00008 -0.00085
O26 0.00075 -0.00195 -0.00367
O27 0.01234 -0.00532 -0.00008
O28 -0.00630 0.00470 -0.01319
O29 0.00001 -0.00155 -0.00121
O30 0.00060 0.00492 -0.00072
O31 0.00063 0.00038 0.00011
O32 0.00153 -0.00101 -0.00066
O33 0.00320 -0.00128 0.00270
O34 0.04804 0.03400 0.00724
O35 0.00130 -0.00014 -0.00162
O36 0.00102 0.00033 -0.00150
Se1 0.00319 0.00037 -0.00037
Se2 0.00001 -0.00045 -0.00139
Se3 -0.00006 -0.00158 0.00151
Se4 -0.00331 0.00233 -0.00170
Se5 -0.00175 -0.00021 0.00209
Se6 -0.00455 0.00096 0.00096
Se7 0.00484 -0.00072 0.00212
Se8 0.00136 0.00417 -0.00246
Se9 -0.00053 -0.00152 0.00010
Se10 0.12338 0.12918 -0.01091
Se11 -0.00749 0.00586 0.00525
Se12 0.00098 -0.00586 0.00165
Sr1 0.00102 0.00016 -0.00014
Sr2 -0.00038 0.00072 0.00037
Sr3 0.00142 -0.00043 -0.00058
Sr4 -0.00190 0.00071 0.00105
Cd1 0.02328 -0.01298 0.01507
Cd2 0.00149 0.00122 0.00345
Cd3 -0.00299 -0.00280 -0.00616
Cd4 -0.00951 0.00246 0.00395
Eu1 -0.00082 -0.00172 0.00194
Eu2 0.01546 0.01064 0.00736
Eu3 0.00045 -0.00309 0.00015
Eu4 -0.00121 0.00126 -0.00124

O19 moved by -0.01500 0.00004 -0.00001; energy -168580.063882
O1 0.00172 0.00007 -0.00182
O2 0.00059 -0.00060 0.00004
O3 0.00042 -0.00040 0.00077
O4 0.00010 0.00107 0.00033
O5 -0.00435 0.00474 0.00238
O6 0.00069 0.00019 -0.00016
O7 -0.00079 -0.00082 -0.00011
O8 0.00062 0.00122 -0.00005
O9 -0.00038 0.00002 -0.00278
O10 -0.00016 0.00027 0.00041
O11 -0.00090 0.00012 -0.00020
O12 -0.00164 0.00032 0.00116
O13 -0.00023 0.00024 0.00069
O14 0.00007 0.00599 0.00467
O15 0.00432 0.00066 -0.00147
O16 0.00044 0.00031 -0.00258
O17 -0.00019 -0.00104 -0.00020
O18 -0.00130 0.00269 -0.00363
O19 0.20562 0.15757 0.00735
O20 0.00047 -0.00657 0.00235
O21 -0.00071 -0.00421 0.00130
O22 -0.00252 -0.00152 -0.00467
O23 0.00191 0.00091 0.00008
O24 0.00012 0.00002 0.00018
O25 -0.00529 -0.00065 0.00074
O26 -0.00107 0.00017 0.00595
O27 -0.01272 0.00640 0.00019
O28 0.00514 -0.00409 0.01554
O29 -0.00064 0.00266 0.00202
O30 -0.00187 -0.00340 0.00122
O31 -0.00022 0.00074 0.00068
O32 0.00043 -0.00186 -0.00116
O33 -0.00190 0.00159 -0.00348
O34 -0.04647 -0.03326 -0.00484
O35 -0.00030 -0.00092 -0.00036
O36 -0.00121 -0.00289 0.00029
Se1 0.00027 -0.00190 -0.00065
Se2 0.00055 -0.00159 -0.00202
Se3 0.00018 0.00042 -0.00009
Se4 -0.00074 0.00143 0.00173
Se5 -0.00079 0.00225 -0.00029
Se6 0.00235 0.00025 0.00275
Se7 -0.00119 -0.00134 -0.00250
Se8 -0.00239 -0.00272 0.00573
Se9 0.00430 -0.00026 -0.00180
Se10 -0.12112 -0.12229 0.00656
Se11 0.00742 -0.00471 -0.00628
Se12 0.00235 0.00369 -0.00062
Sr1 -0.00094 0.00077 0.00099
Sr2 0.00044 -0.00056 0.00045
Sr3 -0.00230 -0.00148 -0.00065
Sr4 0.00013 -0.00043 -0.00124
Cd1 -0.02347 0.01071 -0.01301
Cd2 0.00000 -0.00127 -0.00219
Cd3 0.00479 0.00309 0.00635
Cd4 0.00846 -0.00173 -0.00418
Eu1 -0.00019 0.00165 -0.00188
Eu2 -0.01690 -0.01052 -0.00936
Eu3 -0.00054 0.00406 -0.00043
Eu4 0.00149 -0.00324 0.00180

O19 moved by 0.00629 0.01362 0.00003; energy -168580.062040
O1 -0.00384 -0.00240 0.00560
O2 -0.00010 0.00159 -0.00556
O3 -0.00024 0.00132 -0.00014
O4 -0.00062 0.00236 -0.00191
O5 -0.00309 -0.00340 0.00073
O6 0.00004 -0.00058 0.00102
O7 0.00075 0.00247 -0.00066
O8 -0.00165 -0.00091 -0.00046
O9 -0.00104 -0.00078 -0.00203
O10 -0.00104 0.00037 -0.00016
O11 -0.00230 0.00377 0.00093
O12 0.00017 0.00175 0.00078
O13 0.00268 0.00261 -0.00189
O14 -0.00836 0.00892 0.01128
O15 -0.00289 -0.00052 0.00524
O16 0.00135 -0.00065 -0.00185
O17 0.00066 0.00205 -0.00086
O18 0.00072 -0.00330 0.00302
O19 -0.24335 -0.39157 0.03702
O20 0.00455 0.02222 -0.00095
O21 0.00202 0.00767 0.00119
O22 0.00549 0.00111 0.00529
O23 0.00114 -0.00388 -0.00846
O24 -0.00187 -0.00171 -0.00074
O25 0.00464 -0.00057 -0.00112
O26 0.00043 -0.00294 -0.00038
O27 0.00965 -0.00421 0.00029
O28 0.00090 0.00347 -0.04170
O29 -0.00254 -0.00733 -0.00054
O30 0.00642 0.01109 -0.00069
O31 0.00096 0.00162 0.00023
O32 0.00131 -0.00236 -0.00136
O33 0.00019 -0.00170 0.00041
O34 0.04632 -0.01194 0.00863
O35 0.00240 -0.00013 -0.00226
O36 0.00163 0.00085 -0.00128
Se1 0.00527 0.00802 0.00034
Se2 0.00024 -0.00314 0.00091
Se3 -0.00085 -0.00278 0.00328
Se4 -0.00241 0.00273 0.00007
Se5 -0.00501 -0.00185 0.00356
Se6 -0.00512 0.00108 0.00097
Se7 0.00798 0.00439 -0.00784
Se8 0.00383 0.00404 -0.00020
Se9 0.00154 -0.00343 -0.00084
Se10 0.17264 0.35631 -0.02208
Se11 -0.00392 0.01117 0.00241
Se12 -0.00330 -0.01745 -0.00080
Sr1 0.00042 -0.00121 0.00013
Sr2 0.00007 -0.00096 0.00052
Sr3 0.00271 -0.00448 -0.00543
Sr4 -0.00157 0.00114 0.00108
Cd1 0.00532 0.00428 0.00025
Cd2 0.00041 0.00655 0.00800
Cd3 -0.00342 -0.00191 -0.00810
Cd4 -0.00927 0.00424 0.00539
Eu1 -0.00281 -0.00189 0.00317
Eu2 0.01290 0.01435 0.00575
Eu3 0.00184 -0.01016 0.00316
Eu4 0.00096 -0.00338 -0.00039

O19 moved by -0.00629 -0.01362 -0.00003; energy -168580.062213
O1 0.00289 0.00281 -0.00555
O2 0.00049 -0.00145 0.00281
O3 0.00044 -0.00110 0.00086
O4 0.00054 -0.00077 0.00224
O5 0.00333 0.00221 -0.00039
O6 0.00081 -0.00012 -0.00049
O7 -0.00015 -0.00191 0.00024
O8 0.00183 0.00048 0.00053
O9 0.00089 -0.00042 -0.00130
O10 0.00115 -0.00082 0.00044
O11 0.00081 -0.00319 -0.00090
O12 -0.00130 -0.00059 0.00116
O13 -0.00195 -0.00119 0.00168
O14 0.00776 -0.00814 -0.01057
O15 0.00238 0.00279 -0.00551
O16 0.00009 0.00073 -0.00236
O17 -0.00095 -0.00252 0.00011
O18 0.00026 0.00391 -0.00309
O19 0.22526 0.36194 -0.03070
O20 -0.00644 -0.02209 0.00225
O21 -0.00380 -0.00726 -0.00081
O22 -0.00390 -0.00258 -0.00609
O23 -0.00140 0.00572 0.00900
O24 0.00095 0.00149 0.00116
O25 -0.00585 0.00004 0.00103
O26 -0.00074 0.00114 0.00251
O27 -0.00984 0.00517 -0.00018
O28 -0.00191 -0.00272 0.04301
O29 0.00191 0.00841 0.00138
O30 -0.00760 -0.00954 0.00125
O31 -0.00054 -0.00053 0.00055
O32 0.00065 -0.00053 -0.00049
O33 0.00105 0.00202 -0.00125
O34 -0.04564 0.01110 -0.00622
O35 -0.00135 -0.00092 0.00025
O36 -0.00178 -0.00344 0.00009
Se1 -0.00179 -0.00951 -0.00126
Se2 0.00032 0.00110 -0.00432
Se3 0.00097 0.00160 -0.00181
Se4 -0.00164 0.00101 0.00002
Se5 0.00237 0.00386 -0.00175
Se6 0.00291 0.00009 0.00276
Se7 -0.00432 -0.00648 0.00743
Se8 -0.00479 -0.00250 0.00338
Se9 0.00220 0.00161 -0.00088
Se10 -0.15393 -0.32512 0.01353
Se11 0.00371 -0.00995 -0.00330
Se12 0.00654 0.01519 0.00181
Sr1 -0.00034 0.00212 0.00074
Sr2 -0.00001 0.00112 0.00031
Sr3 -0.00348 0.00263 0.00413
Sr4 -0.00022 -0.00084 -0.00122
Cd1 -0.00547 -0.00601 0.00132
Cd2 0.00108 -0.00650 -0.00660
Cd3 0.00515 0.00223 0.00830
Cd4 0.00814 -0.00352 -0.00565
Eu1 0.00179 0.00176 -0.00309
Eu2 -0.01505 -0.01448 -0.00810
Eu3 -0.00184 0.01097 -0.00335
Eu4 -0.00071 0.00147 0.00091

O19 moved by 0.00224 0.00085 0.01481; energy -168580.064789
O1 0.00087 0.00332 0.00378
O2 -0.00013 0.00012 0.00087
O3 0.00041 0.00010 0.00121
O4 0.00000 0.00061 -0.00005
O5 -0.00242 0.00050 -0.00120
O6 -0.00014 -0.00105 0.00161
O7 0.00075 0.00015 0.00068
O8 0.00071 -0.00116 0.00005
O9 0.00115 -0.00104 0.00043
O10 0.00018 -0.00030 0.00074
O11 -0.00064 0.00058 -0.00099
O12 -0.00103 0.00088 -0.00018
O13 -0.00048 0.00059 0.00074
O14 -0.00250 0.00296 -0.00519
O15 -0.00343 0.00528 0.00574
O16 0.00021 -0.00025 0.00046
O17 -0.00023 -0.00041 0.00040
O18 0.00238 -0.00113 0.00120
O19 -0.04635 -0.00155 -0.07872
O20 -0.00422 -0.00417 -0.00229
O21 -0.00267 0.00316 -0.00333
O22 0.00263 -0.00085 0.00259
O23 -0.00248 0.00195 0.00990
O24 0.00153 -0.00016 0.00420
O25 0.00252 0.00009 -0.00199
O26 -0.00042 -0.00104 0.00021
O27 -0.00002 0.00045 -0.00056
O28 -0.01410 -0.03469 -0.00316
O29 -0.00175 0.00045 0.00116
O30 0.00072 0.00187 -0.00019
O31 0.00029 0.00055 0.00063
O32 0.00125 -0.00065 0.00042
O33 0.00391 -0.00052 0.00248
O34 0.00812 0.00696 -0.00905
O35 0.00026 -0.00026 -0.00031
O36 -0.00043 -0.00083 -0.00153
Se1 0.00165 -0.00403 -0.00848
Se2 0.00014 -0.00048 -0.00232
Se3 -0.00005 -0.00044 -0.00136
Se4 -0.00251 0.00245 -0.00288
Se5 0.00079 0.00078 0.00052
Se6 -0.00255 0.00166 -0.00065
Se7 0.00663 -0.00581 -0.00064
Se8 -0.00214 0.00308 -0.00229
Se9 0.00100 -0.00168 0.00167
Se10 0.02215 0.02495 0.05375
Se11 0.00142 0.00176 0.00200
Se12 0.00191 -0.00069 0.00531
Sr1 -0.00016 0.00123 -0.00297
Sr2 0.00000 0.00044 -0.00103
Sr3 0.00026 -0.00312 -0.00107
Sr4 -0.00086 -0.00016 -0.00166
Cd1 0.01675 -0.01216 0.01922
Cd2 0.00096 0.00003 -0.00405
Cd3 -0.00103 -0.00086 -0.00011
Cd4 -0.00167 0.00128 0.00239
Eu1 0.00117 0.00101 -0.00059
Eu2 0.01264 0.00940 0.01204
Eu3 -0.00104 0.00206 0.00032
Eu4 0.00005 -0.00122 0.00208

O19 moved by -0.00224 -0.00085 -0.01481; energy -168580.064794
O1 -0.00171 -0.00275 -0.00353
O2 0.00053 0.00000 -0.00354
O3 -0.00021 0.00011 -0.00048
O4 -0.00009 0.00100 0.00037
O5 0.00249 -0.00161 0.00154
O6 0.00099 0.00034 -0.00109
O7 -0.00013 0.00039 -0.00109
O8 -0.00051 0.00076 0.00004
O9 -0.00131 -0.00014 -0.00375
O10 -0.00007 -0.00014 -0.00046
O11 -0.00081 -0.00003 0.00100
O12 -0.00011 0.00027 0.00209
O13 0.00116 0.00080 -0.00093
O14 0.00183 -0.00218 0.00592
O15 0.00300 -0.00312 -0.00616
O16 0.00123 0.00033 -0.00462
O17 -0.00007 -0.00008 -0.00113
O18 -0.00147 0.00174 -0.00133
O19 0.04773 0.00496 0.07809
O20 0.00237 0.00438 0.00347
O21 0.00085 -0.00284 0.00371
O22 -0.00101 -0.00063 -0.00331
O23 0.00214 -0.00013 -0.00909
O24 -0.00241 -0.00006 -0.00370
O25 -0.00373 -0.00062 0.00188
O26 0.00008 -0.00074 0.00192
O27 -0.00032 0.00052 0.00063
O28 0.01336 0.03589 0.00509
O29 0.00118 0.00070 -0.00033
O30 -0.00198 -0.00041 0.00068
O31 0.00011 0.00053 0.00015
O32 0.00072 -0.00222 -0.00225
O33 -0.00257 0.00086 -0.00326
O34 -0.00867 -0.00743 0.01115
O35 0.00075 -0.00079 -0.00166
O36 0.00025 -0.00178 0.00037
Se1 0.00185 0.00246 0.00731
Se2 0.00043 -0.00153 -0.00109
Se3 0.00018 -0.00073 0.00277
Se4 -0.00154 0.00130 0.00293
Se5 -0.00337 0.00127 0.00123
Se6 0.00033 -0.00046 0.00434
Se7 -0.00310 0.00377 0.00026
Se8 0.00116 -0.00162 0.00552
Se9 0.00274 -0.00012 -0.00334
Se10 -0.02325 -0.02763 -0.05680
Se11 -0.00136 -0.00055 -0.00290
Se12 0.00143 -0.00139 -0.00428
Sr1 0.00025 -0.00028 0.00380
Sr2 0.00006 -0.00027 0.00185
Sr3 -0.00112 0.00120 -0.00013
Sr4 -0.00091 0.00044 0.00150
Cd1 -0.01645 0.00972 -0.01744
Cd2 0.00050 -0.00011 0.00535
Cd3 0.00277 0.00116 0.00048
Cd4 0.00066 -0.00061 -0.00277
Eu1 -0.00214 -0.00109 0.00068
Eu2 -0.01398 -0.00897 -0.01354
Eu3 0.00096 -0.00112 -0.00061
Eu4 0.00022 -0.00069 -0.00155

O20 moved by 0.01500 -0.00004 0.00001; energy -168580.064647
O1 0.00078 0.00150 -0.00093
O2 0.00016 0.00064 -0.00176
O3 0.00020 0.00181 -0.00029
O4 0.00895 -0.00822 0.00716
O5 0.00001 -0.00267 0.00028
O6 0.00125 0.00001 -0.00005
O7 0.00155 0.00098 -0.00020
O8 0.00093 -0.00054 -0.00056
O9 0.00012 -0.00093 -0.00117
O10 0.00248 -0.00195 0.00221
O11 0.00121 0.00203 0.00071
O12 0.01048 0.00072 0.00221
O13 -0.00034 0.00074 -0.00002
O14 0.00506 0.00123 -0.01067
O15 -0.00342 0.00247 -0.00009
O16 0.00052 -0.00222 -0.00570
O17 -0.00164 0.00090 -0.00092
O18 0.00071 -0.00115 0.00055
O19 -0.00117 0.00650 -0.00374
O20 -0.10337 -0.01132 0.00931
O21 -0.00845 0.02865 0.02151
O22 0.00131 -0.00040 0.00048
O23 -0.00313 0.00532 0.00542
O24 -0.00017 0.00008 0.00074
O25 0.00088 -0.00142 0.00100
O26 0.00028 -0.00300 0.00192
O27 0.00142 -0.00148 0.00025
O28 -0.00046 0.00136 0.00013
O29 0.00097 0.00250 0.00011
O30 -0.01356 0.02728 0.00843
O31 -0.00156 -0.00248 0.00102
O32 0.00147 -0.00166 -0.00098
O33 0.00217 0.00022 0.00010
O34 0.00053 0.00058 0.00164
O35 -0.00026 -0.00030 -0.00129
O36 -0.00122 -0.00224 -0.00386
Se1 0.00090 -0.00274 -0.00056
Se2 0.00124 0.00392 -0.01107
Se3 0.00079 -0.00182 0.00154
Se4 -0.00406 0.00204 0.00025
Se5 0.00163 -0.00009 0.00209
Se6 -0.00255 -0.00028 0.00273
Se7 0.00315 -0.00551 0.00369
Se8 -0.00001 0.00169 0.00091
Se9 -0.00407 -0.00136 -0.00519
Se10 -0.00188 -0.00271 -0.00093
Se11 -0.00060 0.00394 -0.00126
Se12 0.07303 -0.04409 -0.01755
Sr1 0.00151 0.00050 -0.00032
Sr2 -0.00137 -0.00004 0.00033
Sr3 -0.00329 -0.00295 0.00034
Sr4 -0.00126 0.00179 -0.00046
Cd1 0.01840 0.00256 0.00136
Cd2 0.00100 -0.00074 0.00110
Cd3 0.00253 -0.00097 0.00029
Cd4 -0.00188 0.00158 -0.00039
Eu1 0.01285 -0.00088 -0.00897
Eu2 0.00487 0.00254 -0.00188
Eu3 -0.00201 -0.00084 -0.00118
Eu4 -0.00366 0.00094 0.00215

O20 moved by -0.01500 0.00004 -0.00001; energy -168580.064683
O1 -0.00165 -0.00100 0.00103
O2 0.00024 -0.00051 -0.00093
O3 0.00002 -0.00161 0.00101
O4 -0.00878 0.00958 -0.00669
O5 0.00008 0.00154 0.00007
O6 -0.00040 -0.00072 0.00059
O7 -0.00093 -0.00044 -0.00020
O8 -0.00072 0.00013 0.00065
O9 -0.00027 -0.00026 -0.00213
O10 -0.00234 0.00148 -0.00189
O11 -0.00266 -0.00150 -0.00072
O12 -0.01184 0.00043 -0.00030
O13 0.00102 0.00065 -0.00016
O14 -0.00565 -0.00047 0.01117
O15 0.00289 -0.00021 -0.00021
O16 0.00092 0.00231 0.00159
O17 0.00134 -0.00140 0.00018
O18 0.00025 0.00175 -0.00066
O19 0.00152 -0.00672 0.00326
O20 0.09972 0.00870 -0.00949
O21 0.00686 -0.02837 -0.02137
O22 0.00034 -0.00109 -0.00117
O23 0.00283 -0.00342 -0.00468
O24 -0.00072 -0.00029 -0.00026
O25 -0.00204 0.00090 -0.00115
O26 -0.00061 0.00122 0.00023
O27 -0.00171 0.00246 -0.00017
O28 -0.00064 -0.00071 0.00199
O29 -0.00156 -0.00136 0.00070
O30 0.01256 -0.02579 -0.00791
O31 0.00192 0.00352 -0.00025
O32 0.00049 -0.00120 -0.00084
O33 -0.00088 0.00012 -0.00091
O34 -0.00081 -0.00111 0.00071
O35 0.00127 -0.00073 -0.00067
O36 0.00106 -0.00033 0.00272
Se1 0.00257 0.00114 -0.00051
Se2 -0.00061 -0.00587 0.00753
Se3 -0.00068 0.00066 -0.00010
Se4 0.00000 0.00170 -0.00022
Se5 -0.00420 0.00213 -0.00037
Se6 0.00030 0.00149 0.00094
Se7 0.00050 0.00342 -0.00404
Se8 -0.00096 -0.00020 0.00228
Se9 0.00781 -0.00045 0.00362
Se10 0.00210 0.00261 -0.00225
Se11 0.00061 -0.00270 0.00036
Se12 -0.07000 0.04392 0.01947
Sr1 -0.00141 0.00044 0.00114
Sr2 0.00142 0.00022 0.00048
Sr3 0.00238 0.00106 -0.00159
Sr4 -0.00052 -0.00150 0.00028
Cd1 -0.01724 -0.00291 0.00007
Cd2 0.00048 0.00069 0.00023
Cd3 -0.00076 0.00119 0.00001
Cd4 0.00079 -0.00092 0.00009
Eu1 -0.01401 0.00098 0.00960
Eu2 -0.00561 -0.00150 0.00051
Eu3 0.00188 0.00172 0.00088
Eu4 0.00399 -0.00285 -0.00161

O20 moved by 0.00629 0.01362 0.00003; energy -168580.063186
O1 0.00490 0.00583 -0.00437
O2 0.00070 0.00067 -0.00181
O3 0.00083 -0.00126 -0.00136
O4 0.00239 -0.00878 0.00411
O5 0.00016 0.00191 0.00028
O6 0.00053 -0.00077 0.00043
O7 0.00063 -0.00111 0.00038
O8 0.00057 0.00177 0.00089
O9 -0.00027 -0.00004 -0.00111
O10 0.00086 -0.00120 0.00089
O11 0.00137 -0.00163 -0.00081
O12 0.00236 -0.00221 0.00037
O13 -0.00140 -0.00078 0.00154
O14 0.00351 -0.00247 -0.00814
O15 -0.00079 0.00119 -0.00069
O16 0.00039 0.00037 -0.00082
O17 -0.00056 -0.00253 -0.00046
O18 -0.00021 0.00202 -0.00077
O19 0.00578 0.02213 -0.00776
O20 -0.05443 -0.30027 -0.10007
O21 0.01851 0.00434 0.03492
O22 0.00033 -0.00336 -0.00052
O23 -0.00015 0.01538 0.01424
O24 0.00145 0.00145 0.00302
O25 -0.00093 -0.00200 0.00040
O26 -0.00112 0.00036 0.00063
O27 -0.00380 0.00359 -0.00006
O28 0.00071 0.00396 -0.00229
O29 0.00097 0.00245 0.00050
O30 0.01204 0.04101 -0.01194
O31 -0.00360 -0.00238 -0.00130
O32 0.00112 -0.00019 -0.00050
O33 0.00223 0.00094 0.00014
O34 0.00441 0.00273 0.00266
O35 0.00018 0.00219 0.00094
O36 -0.00032 0.00127 0.00352
Se1 -0.00123 -0.01116 -0.00092
Se2 0.00327 0.00431 -0.00659
Se3 -0.00006 0.00077 0.00422
Se4 -0.00258 0.00137 -0.00099
Se5 -0.00011 0.00018 -0.00437
Se6 -0.00086 0.00118 0.00065
Se7 0.00176 -0.00377 0.00138
Se8 -0.00067 -0.00165 0.00165
Se9 -0.00075 0.00211 -0.00101
Se10 -0.00948 -0.01017 -0.00057
Se11 0.00364 -0.00313 0.00029
Se12 0.00038 0.23518 0.08125
Sr1 0.00031 0.00288 -0.00155
Sr2 -0.00022 0.00083 0.00010
Sr3 -0.00856 -0.00275 0.00155
Sr4 0.00001 -0.00083 -0.00095
Cd1 0.00187 0.00259 0.00161
Cd2 -0.00042 -0.00199 0.00093
Cd3 0.00469 -0.01095 0.00358
Cd4 -0.00087 -0.00184 0.00020
Eu1 0.00596 0.00453 -0.00510
Eu2 0.00576 0.00957 0.00381
Eu3 -0.00629 -0.00127 -0.00448
Eu4 0.00508 -0.00054 0.00020

O20 moved by -0.00629 -0.01362 -0.00003; energy -168580.063101
O1 -0.00584 -0.00539 0.00455
O2 -0.00030 -0.00053 -0.00089
O3 -0.00063 0.00150 0.00210
O4 -0.00258 0.01035 -0.00385
O5 -0.00008 -0.00304 0.00009
O6 0.00032 0.00005 0.00010
O7 0.00000 0.00167 -0.00079
O8 -0.00038 -0.00219 -0.00081
O9 0.00011 -0.00114 -0.00220
O10 -0.00076 0.00078 -0.00061
O11 -0.00284 0.00223 0.00085
O12 -0.00341 0.00339 0.00156
O13 0.00210 0.00218 -0.00174
O14 -0.00422 0.00318 0.00886
O15 0.00028 0.00105 0.00040
O16 0.00104 -0.00034 -0.00341
O17 0.00027 0.00210 -0.00031
O18 0.00116 -0.00144 0.00067
O19 -0.00540 -0.02211 0.00713
O20 0.05035 0.32172 0.11150
O21 -0.02053 -0.00411 -0.03532
O22 0.00129 0.00190 -0.00020
O23 -0.00017 -0.01348 -0.01334
O24 -0.00231 -0.00167 -0.00250
O25 -0.00024 0.00144 -0.00050
O26 0.00079 -0.00217 0.00155
O27 0.00355 -0.00264 0.00015
O28 -0.00180 -0.00330 0.00433
O29 -0.00157 -0.00135 0.00032
O30 -0.01348 -0.04111 0.01253
O31 0.00403 0.00352 0.00209
O32 0.00086 -0.00270 -0.00133
O33 -0.00092 -0.00064 -0.00094
O34 -0.00466 -0.00332 -0.00033
O35 0.00083 -0.00325 -0.00292
O36 0.00017 -0.00387 -0.00471
Se1 0.00470 0.00964 -0.00017
Se2 -0.00269 -0.00641 0.00326
Se3 0.00016 -0.00201 -0.00280
Se4 -0.00150 0.00241 0.00102
Se5 -0.00248 0.00186 0.00617
Se6 -0.00138 0.00000 0.00306
Se7 0.00185 0.00173 -0.00177
Se8 -0.00030 0.00317 0.00154
Se9 0.00445 -0.00393 -0.00073
Se10 0.00970 0.01017 -0.00257
Se11 -0.00362 0.00440 -0.00123
Se12 0.00407 -0.25794 -0.08968
Sr1 -0.00021 -0.00193 0.00238
Sr2 0.00028 -0.00067 0.00073
Sr3 0.00779 0.00075 -0.00283
Sr4 -0.00178 0.00111 0.00079
Cd1 -0.00090 -0.00316 -0.00019
Cd2 0.00189 0.00197 0.00041
Cd3 -0.00305 0.01134 -0.00337
Cd4 -0.00024 0.00256 -0.00049
Eu1 -0.00677 -0.00451 0.00508
Eu2 -0.00649 -0.00853 -0.00525
Eu3 0.00626 0.00215 0.00424
Eu4 -0.00481 -0.00142 0.00032

O20 moved by 0.00224 0.00085 0.01481; energy -168580.064241
O1 0.00165 0.00255 -0.00232
O2 -0.00020 -0.00047 0.00206
O3 -0.00041 -0.00230 0.00070
O4 0.00490 -0.00462 -0.00006
O5 0.00019 0.00016 -0.00111
O6 0.00005 -0.00064 0.00157
O7 0.00054 -0.00096 0.00144
O8 0.00048 0.00034 0.00096
O9 0.00069 -0.00062 0.00069
O10 0.00147 -0.00141 0.00090
O11 0.00042 -0.00097 -0.00192
O12 -0.00278 0.00009 -0.00337
O13 -0.00098 -0.00017 0.00202
O14 -0.00552 -0.00039 0.00283
O15 -0.00138 0.00053 0.00194
O16 0.00060 0.00211 0.00577
O17 -0.00056 -0.00422 0.00352
O18 0.00098 -0.00249 0.00127
O19 -0.00136 0.00109 -0.00367
O20 -0.00674 -0.13704 -0.15146
O21 0.01510 0.03097 0.02918
O22 0.00389 -0.00157 0.00367
O23 0.00208 0.01382 0.00902
O24 0.00166 0.00062 0.00406
O25 0.00214 -0.00035 -0.00140
O26 -0.00093 0.00156 -0.00227
O27 -0.00155 0.00162 -0.00154
O28 0.00000 0.00170 0.00016
O29 -0.00090 -0.00037 0.00099
O30 0.00763 -0.00840 -0.01995
O31 -0.00080 -0.00136 -0.00047
O32 0.00075 -0.00050 0.00013
O33 0.00109 0.00070 -0.00075
O34 -0.00020 0.00059 0.00010
O35 0.00017 0.00150 0.00117
O36 -0.00026 0.00003 0.00209
Se1 -0.00050 -0.00775 -0.00249
Se2 -0.00191 0.00354 -0.00529
Se3 0.00178 0.00434 -0.00175
Se4 -0.00141 0.00138 -0.00110
Se5 0.00002 -0.00009 -0.00386
Se6 -0.00269 0.00319 -0.00374
Se7 0.00276 0.00035 -0.00305
Se8 0.00025 0.00145 -0.00194
Se9 0.00073 -0.00067 0.00358
Se10 -0.00070 -0.00262 0.00012
Se11 0.00099 -0.00091 0.00429
Se12 -0.00393 0.10712 0.10194
Sr1 -0.00098 0.00092 -0.00433
Sr2 0.00062 0.00037 -0.00197
Sr3 -0.00216 -0.00129 0.00211
Sr4 -0.00047 -0.00049 -0.00194
Cd1 -0.00200 -0.00237 0.00779
Cd2 -0.00023 0.00021 -0.00180
Cd3 0.00101 -0.00221 0.00261
Cd4 -0.00065 -0.00036 0.00058
Eu1 -0.01107 0.00263 0.01781
Eu2 0.00120 0.00417 0.00946
Eu3 -0.00568 -0.00090 -0.00485
Eu4 0.00304 -0.00113 0.00186

O20 moved by -0.00224 -0.00085 -0.01481; energy -168580.064220
O1 -0.00251 -0.00204 0.00241
O2 0.00060 0.00058 -0.00473
O3 0.00061 0.00249 0.00001
O4 -0.00496 0.00620 0.00031
O5 -0.00010 -0.00128 0.00146
O6 0.00079 -0.00007 -0.00103
O7 0.00007 0.00151 -0.00184
O8 -0.00029 -0.00074 -0.00086
O9 -0.00085 -0.00056 -0.00401
O10 -0.00135 0.00097 -0.00064
O11 -0.00188 0.00154 0.00194
O12 0.00170 0.00104 0.00526
O13 0.00167 0.00156 -0.00220
O14 0.00489 0.00113 -0.00211
O15 0.00090 0.00171 -0.00223
O16 0.00084 -0.00201 -0.00989
O17 0.00025 0.00368 -0.00419
O18 -0.00006 0.00313 -0.00138
O19 0.00173 -0.00143 0.00324
O20 0.00669 0.14177 0.15365
O21 -0.01746 -0.03185 -0.02965
O22 -0.00225 0.00008 -0.00436
O23 -0.00233 -0.01180 -0.00821
O24 -0.00254 -0.00083 -0.00356
O25 -0.00333 -0.00021 0.00131
O26 0.00059 -0.00332 0.00438
O27 0.00125 -0.00064 0.00162
O28 -0.00111 -0.00108 0.00198
O29 0.00030 0.00149 -0.00017
O30 -0.00885 0.01020 0.02038
O31 0.00119 0.00242 0.00124
O32 0.00121 -0.00236 -0.00196
O33 0.00021 -0.00036 -0.00007
O34 -0.00007 -0.00112 0.00226
O35 0.00085 -0.00254 -0.00313
O36 0.00012 -0.00261 -0.00321
Se1 0.00396 0.00617 0.00144
Se2 0.00242 -0.00553 0.00191
Se3 -0.00162 -0.00544 0.00319
Se4 -0.00264 0.00236 0.00115
Se5 -0.00263 0.00215 0.00559
Se6 0.00046 -0.00198 0.00740
Se7 0.00084 -0.00239 0.00269
Se8 -0.00124 0.00004 0.00514
Se9 0.00299 -0.00113 -0.00529
Se10 0.00092 0.00256 -0.00333
Se11 -0.00097 0.00215 -0.00515
Se12 0.00717 -0.11371 -0.10131
Sr1 0.00105 0.00001 0.00514
Sr2 -0.00055 -0.00020 0.00279
Sr3 0.00127 -0.00066 -0.00334
Sr4 -0.00131 0.00077 0.00178
Cd1 0.00143 0.00108 -0.00654
Cd2 0.00169 -0.00024 0.00312
Cd3 0.00076 0.00243 -0.00230
Cd4 -0.00042 0.00104 -0.00090
Eu1 0.00917 -0.00236 -0.01667
Eu2 -0.00227 -0.00273 -0.01182
Eu3 0.00562 0.00179 0.00457
Eu4 -0.00270 -0.00081 -0.00134

O21 moved by 0.01500 -0.00004 0.00001; energy -168580.063679
O1 -0.00132 -0.00031 0.00049
O2 -0.00099 0.00216 0.00443
O3 0.00001 -0.00021 0.00201
O4 0.00555 0.00195 0.00413
O5 0.00097 -0.00076 -0.00004
O6 0.00071 -0.00032 0.00073
O7 0.00224 -0.00303 0.00232
O8 0.00472 0.00295 -0.00047
O9 0.00080 -0.00059 -0.00025
O10 0.00196 -0.00112 0.00153
O11 0.01080 -0.00208 -0.00376
O12 -0.00097 -0.00041 -0.00415
O13 -0.00094 0.00063 0.00030
O14 0.00332 0.00232 -0.00349
O15 -0.00122 0.00225 -0.00044
O16 0.00055 -0.00065 0.00238
O17 -0.00086 -0.00087 0.00137
O18 0.00088 0.00073 -0.00098
O19 -0.00003 0.00311 -0.00217
O20 -0.00872 0.02527 0.01677
O21 -0.23288 0.02265 -0.21686
O22 0.00261 -0.00615 0.00456
O23 -0.00009 0.00316 0.00244
O24 0.00034 0.00003 0.00197
O25 0.00295 -0.00558 -0.00060
O26 -0.00028 -0.00092 0.00111
O27 0.00100 -0.00171 -0.00052
O28 -0.00058 0.00432 -0.00105
O29 0.00103 0.00208 0.00001
O30 -0.03807 -0.00339 0.00227
O31 0.00110 -0.00029 0.00259
O32 0.00117 -0.00176 -0.00048
O33 0.00141 -0.00020 -0.00047
O34 -0.00224 -0.00006 0.00000
O35 -0.00070 0.00006 -0.00094
O36 -0.00065 -0.00402 -0.00477
Se1 0.00141 -0.00183 -0.00253
Se2 -0.00192 0.00014 -0.00696
Se3 0.00075 0.00097 -0.00416
Se4 -0.00276 0.00220 -0.00030
Se5 0.00450 -0.00086 0.00278
Se6 -0.00316 0.00401 -0.00187
Se7 0.00031 -0.00359 0.00394
Se8 -0.00147 -0.00145 0.00019
Se9 -0.00347 0.00436 0.00492
Se10 0.00133 -0.00476 0.00269
Se11 -0.00078 0.00108 -0.00006
Se12 0.24198 -0.05152 0.18022
Sr1 0.00153 0.00044 -0.00165
Sr2 -0.00172 -0.00021 -0.00147
Sr3 -0.00002 -0.00360 0.00475
Sr4 -0.00149 0.00137 -0.00176
Cd1 -0.00554 -0.00555 0.00123
Cd2 0.00103 -0.00111 -0.00046
Cd3 0.00080 0.00545 -0.00122
Cd4 -0.00130 0.00324 -0.00001
Eu1 0.00391 -0.00174 -0.00414
Eu2 0.00909 0.01000 0.00323
Eu3 0.01201 0.00316 0.00783
Eu4 -0.00867 0.00053 0.00484

O21 moved by -0.01500 0.00004 -0.00001; energy -168580.063735
O1 0.00042 0.00078 -0.00036
O2 0.00141 -0.00208 -0.00717
O3 0.00021 0.00042 -0.00127
O4 -0.00560 -0.00032 -0.00378
O5 -0.00089 -0.00039 0.00040
O6 0.00013 -0.00040 -0.00019
O7 -0.00164 0.00364 -0.00275
O8 -0.00458 -0.00343 0.00053
O9 -0.00096 -0.00061 -0.00306
O10 -0.00184 0.00067 -0.00124
O11 -0.01248 0.00271 0.00383
O12 -0.00016 0.00158 0.00612
O13 0.00160 0.00076 -0.00047
O14 -0.00400 -0.00154 0.00418
O15 0.00067 -0.00001 0.00016
O16 0.00089 0.00073 -0.00657
O17 0.00057 0.00038 -0.00210
O18 0.00009 -0.00018 0.00092
O19 0.00038 -0.00346 0.00173
O20 0.00660 -0.02478 -0.01553
O21 0.22522 -0.01940 0.20551
O22 -0.00094 0.00473 -0.00531
O23 -0.00021 -0.00133 -0.00180
O24 -0.00123 -0.00025 -0.00150
O25 -0.00413 0.00512 0.00047
O26 -0.00005 -0.00088 0.00105
O27 -0.00127 0.00265 0.00060
O28 -0.00051 -0.00371 0.00317
O29 -0.00164 -0.00096 0.00080
O30 0.03625 0.00497 -0.00201
O31 -0.00070 0.00136 -0.00177
O32 0.00080 -0.00111 -0.00134
O33 -0.00011 0.00053 -0.00032
O34 0.00196 -0.00049 0.00234
O35 0.00168 -0.00106 -0.00100
O36 0.00048 0.00139 0.00358
Se1 0.00208 0.00030 0.00146
Se2 0.00247 -0.00217 0.00350
Se3 -0.00065 -0.00214 0.00562
Se4 -0.00130 0.00154 0.00034
Se5 -0.00700 0.00283 -0.00107
Se6 0.00091 -0.00285 0.00557
Se7 0.00336 0.00152 -0.00425
Se8 0.00051 0.00303 0.00301
Se9 0.00721 -0.00627 -0.00665
Se10 -0.00111 0.00473 -0.00586
Se11 0.00077 0.00021 -0.00085
Se12 -0.23066 0.04674 -0.16619
Sr1 -0.00145 0.00050 0.00246
Sr2 0.00181 0.00038 0.00230
Sr3 -0.00083 0.00170 -0.00606
Sr4 -0.00029 -0.00109 0.00158
Cd1 0.00506 0.00421 0.00000
Cd2 0.00044 0.00108 0.00179
Cd3 0.00097 -0.00517 0.00148
Cd4 0.00023 -0.00257 -0.00028
Eu1 -0.00493 0.00165 0.00425
Eu2 -0.01001 -0.00912 -0.00463
Eu3 -0.01303 -0.00266 -0.00913
Eu4 0.00896 -0.00244 -0.00424

O21 moved by 0.00629 0.01362 0.00003; energy -168580.064590
O1 0.00063 0.00135 -0.00109
O2 0.00039 0.00104 0.00056
O3 0.00058 -0.00066 0.00050
O4 0.00115 -0.00052 0.00121
O5 0.00076 0.00079 0.00033
O6 0.00054 -0.00050 0.00020
O7 0.00051 -0.00351 0.00092
O8 0.00207 0.00290 0.00029
O9 -0.00029 0.00012 -0.00218
O10 0.00046 -0.00056 0.00041
O11 0.00439 -0.00385 -0.00205
O12 -0.00164 -0.00055 0.00051
O13 -0.00244 -0.00090 0.00125
O14 0.00242 0.00031 -0.00045
O15 0.00278 0.00169 -0.00228
O16 0.00034 0.00017 -0.00161
O17 -0.00055 -0.00181 0.00017
O18 -0.00159 0.00527 -0.00338
O19 0.00409 0.00684 0.00082
O20 0.02195 0.00290 0.03328
O21 -0.07773 -0.08684 -0.05992
O22 -0.00257 -0.00239 -0.00275
O23 0.00000 0.00353 0.00206
O24 -0.00004 0.00043 0.00053
O25 -0.00426 -0.00073 0.00093
O26 -0.00050 -0.00026 0.00163
O27 -0.00121 0.00118 0.00016
O28 0.00097 0.00476 0.00024
O29 0.00067 0.00240 0.00026
O30 -0.01985 0.00231 -0.01744
O31 -0.00078 -0.00019 0.00038
O32 0.00095 -0.00092 -0.00069
O33 0.00090 0.00047 -0.00035
O34 -0.00055 0.00163 0.00093
O35 -0.00084 0.00208 0.00052
O36 -0.00341 0.00007 0.00034
Se1 0.00090 -0.00298 -0.00040
Se2 0.00032 0.00054 -0.00347
Se3 0.00002 0.00128 0.00017
Se4 -0.00206 0.00159 -0.00026
Se5 0.00269 0.00171 -0.00144
Se6 0.00177 0.00206 0.00229
Se7 -0.00163 -0.00216 0.00155
Se8 -0.00251 -0.00374 0.00379
Se9 0.00296 0.00400 -0.00029
Se10 -0.00256 -0.00882 0.00176
Se11 0.00061 -0.00143 -0.00121
Se12 0.05658 0.04121 0.03407
Sr1 0.00018 0.00168 0.00100
Sr2 -0.00036 0.00030 0.00004
Sr3 -0.00322 -0.00134 0.00263
Sr4 -0.00035 -0.00035 -0.00075
Cd1 -0.00470 -0.00353 0.00052
Cd2 0.00003 -0.00247 0.00037
Cd3 0.00218 -0.00166 0.00051
Cd4 0.00094 -0.00163 -0.00012
Eu1 0.00190 0.00026 -0.00318
Eu2 0.00785 0.02990 -0.00100
Eu3 0.01085 0.00806 0.00793
Eu4 -0.00071 -0.00050 0.00119

O21 moved by -0.00629 -0.01362 -0.00003; energy -168580.064605
O1 -0.00150 -0.00085 0.00121
O2 0.00002 -0.00093 -0.00332
O3 -0.00037 0.00087 0.00021
O4 -0.00129 0.00210 -0.00094
O5 -0.00069 -0.00190 0.00004
O6 0.00031 -0.00021 0.00031
O7 0.00009 0.00409 -0.00136
O8 -0.00190 -0.00330 -0.00020
O9 0.00012 -0.00130 -0.00118
O10 -0.00037 0.00013 -0.00015
O11 -0.00588 0.00446 0.00211
O12 0.00056 0.00168 0.00142
O13 0.00316 0.00231 -0.00147
O14 -0.00306 0.00044 0.00120
O15 -0.00324 0.00055 0.00195
O16 0.00110 -0.00009 -0.00260
O17 0.00026 0.00132 -0.00092
O18 0.00248 -0.00458 0.00323
O19 -0.00369 -0.00719 -0.00121
O20 -0.02344 -0.00263 -0.03124
O21 0.07744 0.08463 0.06182
O22 0.00418 0.00093 0.00200
O23 -0.00030 -0.00171 -0.00142
O24 -0.00087 -0.00065 -0.00009
O25 0.00305 0.00017 -0.00101
O26 0.00017 -0.00153 0.00054
O27 0.00092 -0.00019 -0.00006
O28 -0.00211 -0.00420 0.00187
O29 -0.00126 -0.00128 0.00055
O30 0.01884 -0.00049 0.01802
O31 0.00115 0.00128 0.00037
O32 0.00102 -0.00195 -0.00115
O33 0.00040 -0.00014 -0.00045
O34 0.00033 -0.00219 0.00144
O35 0.00186 -0.00315 -0.00251
O36 0.00329 -0.00265 -0.00151
Se1 0.00259 0.00144 -0.00063
Se2 0.00027 -0.00256 0.00012
Se3 0.00009 -0.00245 0.00133
Se4 -0.00200 0.00216 0.00032
Se5 -0.00530 0.00034 0.00320
Se6 -0.00399 -0.00089 0.00144
Se7 0.00521 0.00012 -0.00190
Se8 0.00152 0.00520 -0.00053
Se9 0.00073 -0.00580 -0.00146
Se10 0.00276 0.00884 -0.00500
Se11 -0.00059 0.00268 0.00027
Se12 -0.05505 -0.04353 -0.03448
Sr1 -0.00009 -0.00074 -0.00012
Sr2 0.00043 -0.00013 0.00082
Sr3 0.00234 -0.00062 -0.00392
Sr4 -0.00142 0.00063 0.00062
Cd1 0.00421 0.00227 0.00068
Cd2 0.00144 0.00243 0.00101
Cd3 -0.00042 0.00184 -0.00025
Cd4 -0.00203 0.00233 -0.00021
Eu1 -0.00292 -0.00032 0.00333
Eu2 -0.00834 -0.02643 -0.00077
Eu3 -0.01133 -0.00714 -0.00866
Eu4 0.00106 -0.00145 -0.00073

O21 moved by 0.00224 0.00085 0.01481; energy -168580.062649
O1 -0.00304 -0.00194 0.00222
O2 -0.00050 0.00196 0.00737
O3 0.00012 -0.00035 0.00392
O4 0.00408 -0.00007 0.00284
O5 -0.00012 -0.00103 -0.00068
O6 -0.00001 -0.00092 0.00195
O7 0.00235 -0.00204 0.00247
O8 0.00421 0.00316 -0.00040
O9 0.00022 -0.00042 0.00053
O10 0.00182 -0.00107 0.00262
O11 0.00223 -0.00128 -0.00476
O12 -0.00574 0.00237 -0.00159
O13 -0.00483 -0.00074 0.00302
O14 0.00028 0.00105 -0.00541
O15 -0.00266 0.00019 0.00064
O16 0.00049 -0.00062 0.00470
O17 0.00006 -0.00027 0.00312
O18 0.00064 0.00014 -0.00044
O19 -0.00069 0.00229 -0.00385
O20 0.02125 0.03211 0.02959
O21 -0.25144 0.03072 -0.34271
O22 0.00683 -0.00863 0.00702
O23 0.00001 0.00438 0.00426
O24 0.00135 -0.00042 0.00411
O25 0.00266 -0.00133 -0.00365
O26 -0.00043 -0.00030 0.00096
O27 0.00096 -0.00091 -0.00170
O28 0.00046 0.00441 -0.00411
O29 0.00028 0.00144 -0.00049
O30 -0.00207 -0.02418 0.03304
O31 0.00301 0.00076 0.00332
O32 0.00127 -0.00086 0.00103
O33 0.00194 -0.00027 0.00081
O34 -0.00173 -0.00087 -0.00207
O35 -0.00312 0.00674 0.00353
O36 -0.00487 0.00160 -0.00360
Se1 0.00141 -0.00155 -0.00515
Se2 -0.00244 -0.00062 -0.00688
Se3 0.00014 0.00020 -0.00870
Se4 -0.00254 0.00208 -0.00261
Se5 0.00926 -0.00306 -0.00083
Se6 -0.00531 0.00396 -0.00311
Se7 0.00362 -0.00217 0.00280
Se8 -0.00015 -0.00123 -0.00070
Se9 0.00180 -0.00056 0.00684
Se10 0.00085 -0.00293 0.00653
Se11 -0.00010 0.00063 0.00070
Se12 0.20908 -0.04984 0.25364
Sr1 0.00107 0.00225 -0.00546
Sr2 0.00011 -0.00006 -0.00330
Sr3 0.00574 -0.00045 -0.00026
Sr4 -0.00075 0.00075 -0.00436
Cd1 -0.00848 -0.00625 0.00263
Cd2 -0.00104 -0.00123 -0.00161
Cd3 -0.00252 0.01004 -0.00140
Cd4 -0.00098 -0.00057 0.00307
Eu1 0.00428 -0.00409 -0.00838
Eu2 0.00395 0.00625 0.00945
Eu3 0.01050 0.00309 0.01295
Eu4 -0.00282 0.00059 0.00647

O21 moved by -0.00224 -0.00085 -0.01481; energy -168580.062758
O1 0.00211 0.00239 -0.00209
O2 0.00089 -0.00185 -0.01006
O3 0.00006 0.00057 -0.00319
O4 -0.00415 0.00166 -0.00256
O5 0.00021 -0.00010 0.00103
O6 0.00087 0.00021 -0.00141
O7 -0.00174 0.00262 -0.00288
O8 -0.00408 -0.00362 0.00050
O9 -0.00036 -0.00078 -0.00382
O10 -0.00169 0.00062 -0.00235
O11 -0.00361 0.00185 0.00479
O12 0.00461 -0.00122 0.00346
O13 0.00559 0.00216 -0.00321
O14 -0.00102 -0.00031 0.00614
O15 0.00214 0.00206 -0.00091
O16 0.00094 0.00070 -0.00890
O17 -0.00035 -0.00020 -0.00386
O18 0.00032 0.00040 0.00039
O19 0.00104 -0.00258 0.00339
O20 -0.02215 -0.03107 -0.02759
O21 0.23127 -0.02500 0.32313
O22 -0.00524 0.00728 -0.00782
O23 -0.00031 -0.00253 -0.00358
O24 -0.00223 0.00020 -0.00362
O25 -0.00379 0.00076 0.00355
O26 0.00010 -0.00149 0.00117
O27 -0.00122 0.00186 0.00177
O28 -0.00156 -0.00379 0.00626
O29 -0.00089 -0.00034 0.00132
O30 0.00127 0.02503 -0.03160
O31 -0.00258 0.00035 -0.00253
O32 0.00070 -0.00203 -0.00286
O33 -0.00063 0.00059 -0.00162
O34 0.00144 0.00032 0.00439
O35 0.00421 -0.00791 -0.00555
O36 0.00472 -0.00415 0.00254
Se1 0.00207 0.00000 0.00407
Se2 0.00298 -0.00142 0.00349
Se3 0.00000 -0.00140 0.01010
Se4 -0.00152 0.00168 0.00267
Se5 -0.01199 0.00509 0.00239
Se6 0.00307 -0.00277 0.00678
Se7 0.00003 0.00014 -0.00321
Se8 -0.00081 0.00280 0.00385
Se9 0.00187 -0.00122 -0.00849
Se10 -0.00061 0.00286 -0.00972
Se11 0.00009 0.00064 -0.00159
Se12 -0.18733 0.04285 -0.23348
Sr1 -0.00099 -0.00133 0.00630
Sr2 -0.00003 0.00023 0.00411
Sr3 -0.00657 -0.00152 -0.00092
Sr4 -0.00104 -0.00046 0.00420
Cd1 0.00789 0.00490 -0.00134
Cd2 0.00253 0.00122 0.00292
Cd3 0.00421 -0.00968 0.00169
Cd4 -0.00012 0.00127 -0.00340
Eu1 -0.00523 0.00399 0.00849
Eu2 -0.00475 -0.00542 -0.01086
Eu3 -0.01180 -0.00258 -0.01402
Eu4 0.00313 -0.00253 -0.00593

O22 moved by 0.01500 -0.00004 0.00001; energy -168580.062995
O1 -0.00113 0.00077 -0.00023
O2 -0.00109 0.00146 -0.00079
O3 -0.00210 0.00212 0.00158
O4 0.00074 0.00050 0.00016
O5 -0.00022 -0.00044 0.00062
O6 0.00805 0.00012 -0.00094
O7 0.04430 0.02425 0.01074
O8 -0.00021 0.00254 -0.00083
O9 -0.00226 -0.00084 -0.00317
O10 0.00151 -0.00113 0.00129
O11 -0.00071 0.00110 -0.00085
O12 -0.00066 0.00106 0.00087
O13 0.00260 -0.00288 0.00049
O14 0.00160 -0.00002 -0.00028
O15 0.01962 0.00030 0.00253
O16 -0.01451 -0.00132 0.02823
O17 -0.00447 -0.00247 -0.00283
O18 -0.00254 0.00276 -0.00182
O19 0.00350 0.00347 0.00091
O20 -0.00043 -0.00059 0.00366
O21 0.00084 -0.00436 0.00631
O22 -0.32146 0.08717 -0.07247
O23 -0.00258 0.00219 -0.00073
O24 -0.00124 0.00366 -0.00279
O25 -0.00082 -0.00087 -0.00554
O26 -0.00036 -0.00136 0.00457
O27 -0.00019 0.00031 0.00049
O28 -0.00090 0.00176 -0.00011
O29 0.01011 0.00405 -0.00139
O30 -0.00139 -0.00071 0.00278
O31 0.00079 -0.00050 0.00085
O32 0.00271 -0.00134 -0.00009
O33 0.00182 -0.00014 0.00025
O34 0.00113 -0.00056 0.00099
O35 0.00207 -0.00491 -0.00300
O36 0.00135 -0.00304 0.00015
Se1 0.00604 -0.00190 0.00148
Se2 -0.00132 0.00056 -0.00169
Se3 0.00372 -0.00044 0.00005
Se4 -0.00490 0.00065 -0.00102
Se5 -0.00227 0.00696 0.00134
Se6 0.25012 -0.11223 0.04755
Se7 -0.01273 -0.00046 -0.00053
Se8 0.00130 -0.00354 0.00358
Se9 0.00091 -0.00233 0.00099
Se10 -0.00136 -0.00169 -0.00005
Se11 0.00083 0.00072 -0.00277
Se12 -0.00068 0.00019 -0.00344
Sr1 0.01140 -0.00185 -0.00691
Sr2 -0.00735 -0.00595 -0.00280
Sr3 0.00023 -0.00167 -0.00116
Sr4 -0.00296 0.00677 -0.00340
Cd1 -0.00198 -0.00063 0.00008
Cd2 -0.00165 -0.00112 0.00113
Cd3 0.00029 0.00107 -0.00054
Cd4 -0.00149 0.00426 0.00356
Eu1 0.00170 -0.00338 -0.00666
Eu2 0.00386 -0.00020 0.00055
Eu3 0.01617 0.00515 0.00042
Eu4 -0.00137 -0.00102 0.00057

O22 moved by -0.01500 0.00004 -0.00001; energy -168580.062868
O1 0.00023 -0.00028 0.00035
O2 0.00149 -0.00130 -0.00188
O3 0.00234 -0.00193 -0.00085
O4 -0.00082 0.00110 0.00014
O5 0.00031 -0.00069 -0.00027
O6 -0.00716 -0.00081 0.00144
O7 -0.04542 -0.02406 -0.01168
O8 0.00045 -0.00296 0.00094
O9 0.00213 -0.00036 -0.00011
O10 -0.00140 0.00068 -0.00103
O11 -0.00073 -0.00052 0.00085
O12 -0.00049 0.00010 0.00101
O13 -0.00192 0.00423 -0.00066
O14 -0.00227 0.00078 0.00103
O15 -0.01993 0.00202 -0.00279
O16 0.01630 0.00135 -0.03267
O17 0.00415 0.00203 0.00217
O18 0.00348 -0.00224 0.00171
O19 -0.00315 -0.00379 -0.00136
O20 -0.00139 0.00091 -0.00251
O21 -0.00272 0.00474 -0.00595
O22 0.34347 -0.09900 0.08101
O23 0.00226 -0.00034 0.00135
O24 0.00034 -0.00384 0.00326
O25 -0.00028 0.00032 0.00536
O26 0.00004 -0.00043 -0.00243
O27 -0.00008 0.00064 -0.00041
O28 -0.00023 -0.00109 0.00222
O29 -0.01067 -0.00288 0.00224
O30 0.00019 0.00225 -0.00229
O31 -0.00039 0.00158 -0.00007
O32 -0.00074 -0.00152 -0.00175
O33 -0.00052 0.00047 -0.00107
O34 -0.00143 0.00002 0.00135
O35 -0.00107 0.00385 0.00102
O36 -0.00151 0.00044 -0.00130
Se1 -0.00256 0.00033 -0.00254
Se2 0.00190 -0.00257 -0.00170
Se3 -0.00364 -0.00075 0.00136
Se4 0.00083 0.00308 0.00112
Se5 -0.00029 -0.00487 0.00039
Se6 -0.27255 0.12443 -0.05167
Se7 0.01635 -0.00162 0.00012
Se8 -0.00226 0.00507 -0.00046
Se9 0.00280 0.00048 -0.00261
Se10 0.00161 0.00162 -0.00311
Se11 -0.00083 0.00054 0.00188
Se12 0.00399 -0.00236 0.00452
Sr1 -0.01039 0.00263 0.00668
Sr2 0.00741 0.00617 0.00364
Sr3 -0.00107 -0.00027 -0.00008
Sr4 0.00116 -0.00649 0.00326
Cd1 0.00147 -0.00070 0.00117
Cd2 0.00315 0.00105 0.00020
Cd3 0.00144 -0.00078 0.00081
Cd4 0.00037 -0.00354 -0.00392
Eu1 -0.00270 0.00330 0.00675
Eu2 -0.00442 0.00130 -0.00155
Eu3 -0.01633 -0.00459 -0.00058
Eu4 0.00162 -0.00089 -0.00004

O22 moved by 0.00629 0.01362 0.00003; energy -168580.064759
O1 0.00040 0.00127 -0.00095
O2 0.00055 0.00273 -0.00017
O3 0.00092 0.00010 0.00135
O4 0.00008 0.00054 0.00019
O5 0.00037 0.00039 0.00028
O6 0.00170 -0.00075 0.00059
O7 0.04338 -0.01697 0.00953
O8 0.00331 0.00530 0.00127
O9 -0.00012 0.00141 -0.00200
O10 0.00039 0.00008 0.00041
O11 0.00081 -0.00182 -0.00268
O12 -0.00095 0.00010 0.00059
O13 -0.00025 0.00006 0.00044
O14 0.00000 -0.00064 0.00112
O15 0.00661 -0.00112 0.00044
O16 -0.00544 -0.00459 -0.00940
O17 -0.00062 0.00186 0.00469
O18 0.00059 0.00693 0.00038
O19 0.00229 0.00289 -0.00002
O20 -0.00040 -0.00293 0.00126
O21 -0.00508 -0.00110 -0.00382
O22 -0.05479 -0.07198 -0.00890
O23 -0.00011 0.00064 -0.00052
O24 0.00024 0.00141 -0.00197
O25 -0.00141 -0.00326 0.00012
O26 -0.00031 -0.00077 0.00099
O27 -0.00073 0.00091 0.00023
O28 -0.00147 0.00436 -0.00128
O29 -0.00141 0.00029 0.00107
O30 -0.00077 0.00099 0.00002
O31 -0.00013 0.00079 0.00045
O32 0.00084 -0.00144 -0.00119
O33 0.00064 0.00004 -0.00061
O34 -0.00042 0.00033 0.00084
O35 -0.00074 0.00143 -0.00022
O36 -0.00167 -0.00002 -0.00132
Se1 0.00178 -0.00199 0.00245
Se2 0.00049 -0.00085 -0.00200
Se3 -0.00164 -0.00290 -0.00086
Se4 -0.00175 0.00263 -0.00020
Se5 0.00188 -0.00057 0.00022
Se6 -0.00184 0.07008 -0.00157
Se7 -0.00106 0.00280 -0.00062
Se8 -0.00326 -0.00868 0.00305
Se9 0.00214 0.00160 0.00016
Se10 -0.00037 -0.00261 0.00179
Se11 0.00027 -0.00026 -0.00103
Se12 0.00295 0.00098 0.00268
Sr1 0.00642 0.00479 -0.00441
Sr2 -0.00267 -0.00245 -0.00087
Sr3 -0.00074 -0.00170 -0.00040
Sr4 -0.00009 -0.00211 0.00094
Cd1 -0.00080 -0.00037 0.00051
Cd2 0.00014 -0.00266 0.00074
Cd3 0.00093 -0.00047 0.00007
Cd4 0.00069 -0.00097 -0.00189
Eu1 -0.00041 0.00230 -0.00008
Eu2 0.00614 0.01122 0.01093
Eu3 0.00480 0.00632 -0.00128
Eu4 -0.00038 -0.00157 0.00045

O22 moved by -0.00629 -0.01362 -0.00003; energy -168580.064759
O1 -0.00132 -0.00081 0.00110
O2 -0.00015 -0.00261 -0.00257
O3 -0.00072 0.00013 -0.00061
O4 -0.00017 0.00106 0.00014
O5 -0.00029 -0.00153 0.00010
O6 -0.00086 0.00003 -0.00006
O7 -0.04364 0.01764 -0.01023
O8 -0.00317 -0.00571 -0.00122
O9 -0.00008 -0.00260 -0.00137
O10 -0.00028 -0.00052 -0.00012
O11 -0.00230 0.00245 0.00274
O12 -0.00017 0.00106 0.00134
O13 0.00095 0.00134 -0.00065
O14 -0.00067 0.00141 -0.00043
O15 -0.00702 0.00337 -0.00074
O16 0.00680 0.00454 0.00553
O17 0.00033 -0.00231 -0.00546
O18 0.00032 -0.00620 -0.00042
O19 -0.00192 -0.00322 -0.00040
O20 -0.00141 0.00325 -0.00005
O21 0.00329 0.00147 0.00423
O22 0.05594 0.07297 0.00647
O23 -0.00021 0.00118 0.00119
O24 -0.00113 -0.00163 0.00240
O25 0.00026 0.00273 -0.00031
O26 -0.00002 -0.00103 0.00123
O27 0.00046 0.00004 -0.00013
O28 0.00040 -0.00380 0.00342
O29 0.00088 0.00086 -0.00027
O30 -0.00044 0.00055 0.00049
O31 0.00054 0.00030 0.00034
O32 0.00114 -0.00144 -0.00063
O33 0.00068 0.00027 -0.00016
O34 0.00016 -0.00089 0.00152
O35 0.00177 -0.00252 -0.00178
O36 0.00150 -0.00258 0.00014
Se1 0.00176 0.00047 -0.00351
Se2 0.00008 -0.00116 -0.00142
Se3 0.00176 0.00171 0.00233
Se4 -0.00234 0.00112 0.00022
Se5 -0.00447 0.00263 0.00158
Se6 0.00147 -0.07006 0.00578
Se7 0.00463 -0.00491 0.00029
Se8 0.00230 0.01014 0.00023
Se9 0.00157 -0.00347 -0.00185
Se10 0.00059 0.00259 -0.00502
Se11 -0.00027 0.00155 0.00007
Se12 0.00035 -0.00315 -0.00166
Sr1 -0.00635 -0.00395 0.00531
Sr2 0.00271 0.00256 0.00169
Sr3 -0.00009 -0.00024 -0.00088
Sr4 -0.00171 0.00250 -0.00113
Cd1 0.00027 -0.00096 0.00070
Cd2 0.00131 0.00265 0.00062
Cd3 0.00079 0.00078 0.00018
Cd4 -0.00177 0.00171 0.00162
Eu1 -0.00059 -0.00245 0.00008
Eu2 -0.00667 -0.01022 -0.01175
Eu3 -0.00550 -0.00673 0.00167
Eu4 0.00067 -0.00036 0.00007

O22 moved by 0.00224 0.00085 0.01481; energy -168580.064173
O1 -0.00173 -0.00057 0.00227
O2 0.00052 0.00118 -0.00481
O3 0.00107 0.00094 0.00173
O4 -0.00023 0.00037 0.00266
O5 -0.00026 -0.00047 0.00133
O6 -0.00204 -0.00120 0.00160
O7 0.02425 0.00820 -0.00533
O8 -0.00116 0.00054 -0.00162
O9 -0.00200 -0.00065 -0.00496
O10 0.00027 -0.00056 0.00134
O11 -0.00122 -0.00119 0.00019
O12 0.00113 0.00014 0.00429
O13 0.00138 0.00209 -0.00218
O14 0.00064 0.00011 -0.00133
O15 0.00587 0.00033 -0.00342
O16 0.03007 -0.02443 0.01963
O17 0.00063 0.00676 0.00472
O18 0.00024 0.00492 -0.00233
O19 0.00502 0.00476 0.00202
O20 0.00000 -0.00069 0.00494
O21 0.00393 -0.00534 0.00771
O22 -0.11798 0.03144 -0.15320
O23 -0.00081 0.00051 0.00269
O24 -0.00102 -0.00173 0.00078
O25 -0.00944 0.00158 0.00784
O26 -0.00041 -0.00161 0.00648
O27 0.00002 0.00090 0.00145
O28 0.00002 -0.00036 0.00007
O29 0.00129 0.00086 -0.00058
O30 -0.00169 -0.00120 0.00383
O31 0.00049 0.00035 0.00176
O32 0.00198 -0.00191 -0.00068
O33 0.00219 -0.00034 0.00215
O34 0.00151 -0.00036 0.00188
O35 0.00110 -0.00166 -0.00272
O36 -0.00036 -0.00113 -0.00204
Se1 0.00342 0.00118 -0.00362
Se2 0.00040 -0.00052 -0.00436
Se3 -0.00252 -0.00503 0.00151
Se4 -0.00397 0.00318 -0.00300
Se5 -0.00244 0.00131 0.00440
Se6 0.06845 -0.02918 0.07554
Se7 -0.00196 0.00000 0.00211
Se8 -0.00107 -0.00147 0.00761
Se9 0.00299 0.00334 -0.00562
Se10 -0.00164 -0.00151 -0.00117
Se11 0.00040 0.00041 -0.00501
Se12 -0.00059 0.00050 -0.00494
Sr1 -0.00893 0.00243 0.01864
Sr2 -0.00264 -0.00312 0.00023
Sr3 -0.00012 -0.00038 -0.00322
Sr4 -0.00241 0.00521 -0.00064
Cd1 -0.00148 -0.00083 -0.00235
Cd2 0.00071 -0.00029 0.00338
Cd3 0.00084 0.00104 -0.00226
Cd4 0.00035 -0.00055 0.00122
Eu1 -0.00069 -0.00310 -0.00924
Eu2 0.00627 0.00762 0.02367
Eu3 0.00316 0.00004 0.00866
Eu4 0.00017 -0.00084 0.00022

O22 moved by -0.00224 -0.00085 -0.01481; energy -168580.064186
O1 0.00081 0.00104 -0.00212
O2 -0.00013 -0.00104 0.00215
O3 -0.00087 -0.00071 -0.00098
O4 0.00014 0.00122 -0.00233
O5 0.00035 -0.00065 -0.00097
O6 0.00292 0.00048 -0.00106
O7 -0.02370 -0.00745 0.00516
O8 0.00136 -0.00094 0.00168
O9 0.00183 -0.00054 0.00164
O10 -0.00015 0.00012 -0.00104
O11 -0.00024 0.00173 -0.00020
O12 -0.00226 0.00101 -0.00235
O13 -0.00067 -0.00070 0.00198
O14 -0.00129 0.00066 0.00198
O15 -0.00628 0.00194 0.00308
O16 -0.02958 0.02531 -0.02443
O17 -0.00093 -0.00732 -0.00551
O18 0.00068 -0.00428 0.00217
O19 -0.00455 -0.00496 -0.00242
O20 -0.00180 0.00099 -0.00374
O21 -0.00569 0.00561 -0.00722
O22 0.12171 -0.03600 0.15120
O23 0.00050 0.00133 -0.00201
O24 0.00013 0.00150 -0.00029
O25 0.00810 -0.00206 -0.00782
O26 0.00007 -0.00018 -0.00430
O27 -0.00030 0.00007 -0.00137
O28 -0.00113 0.00101 0.00201
O29 -0.00178 0.00029 0.00136
O30 0.00046 0.00272 -0.00330
O31 -0.00008 0.00074 -0.00097
O32 -0.00001 -0.00096 -0.00114
O33 -0.00087 0.00066 -0.00293
O34 -0.00176 -0.00019 0.00045
O35 -0.00008 0.00058 0.00073
O36 0.00019 -0.00147 0.00085
Se1 0.00007 -0.00271 0.00251
Se2 0.00016 -0.00150 0.00092
Se3 0.00267 0.00385 -0.00012
Se4 -0.00009 0.00058 0.00301
Se5 -0.00013 0.00075 -0.00260
Se6 -0.07357 0.03174 -0.07189
Se7 0.00547 -0.00210 -0.00241
Se8 0.00010 0.00297 -0.00437
Se9 0.00074 -0.00510 0.00393
Se10 0.00185 0.00143 -0.00195
Se11 -0.00039 0.00083 0.00407
Se12 0.00389 -0.00266 0.00597
Sr1 0.00976 -0.00160 -0.01813
Sr2 0.00264 0.00323 0.00055
Sr3 -0.00070 -0.00155 0.00194
Sr4 0.00062 -0.00488 0.00042
Cd1 0.00094 -0.00050 0.00356
Cd2 0.00076 0.00026 -0.00204
Cd3 0.00089 -0.00073 0.00251
Cd4 -0.00144 0.00127 -0.00145
Eu1 -0.00031 0.00300 0.00928
Eu2 -0.00600 -0.00582 -0.02314
Eu3 -0.00317 0.00079 -0.00887
Eu4 0.00010 -0.00107 0.00033

O23 moved by 0.01500 -0.00004 0.00001; energy -168580.064721
O1 -0.01551 0.02450 0.00885
O2 0.00010 0.00157 -0.00250
O3 -0.00024 0.00327 -0.00089
O4 0.00040 -0.00236 0.00089
O5 -0.00031 -0.00198 0.00099
O6 0.00298 -0.00221 0.00275
O7 0.00146 0.00185 -0.00068
O8 -0.00034 -0.00036 -0.00031
O9 -0.00085 -0.00132 -0.00486
O10 0.00214 -0.00227 0.00064
O11 -0.00013 0.00038 0.00014
O12 0.00334 0.00042 0.00375
O13 0.00035 -0.00025 0.00041
O14 -0.00028 0.00009 0.00026
O15 0.00011 0.00106 0.00043
O16 0.00559 -0.00064 -0.01018
O17 -0.00128 0.00222 -0.00174
O18 -0.00004 0.00034 -0.00024
O19 -0.00185 0.00220 -0.00238
O20 -0.00390 0.00149 0.00312
O21 -0.00086 0.00032 0.00032
O22 -0.00159 0.00043 -0.00071
O23 -0.09375 -0.00779 0.01213
O24 -0.01117 0.02365 0.01473
O25 -0.00005 -0.00033 -0.00020
O26 0.00447 -0.00391 0.00434
O27 0.00210 -0.00040 0.00054
O28 -0.00054 0.00085 0.00033
O29 0.00039 0.00080 0.00049
O30 -0.00026 0.00141 0.00016
O31 -0.00004 -0.00096 0.00040
O32 0.00252 0.00078 0.00090
O33 0.01708 0.00267 0.00144
O34 0.00003 0.00074 0.00067
O35 0.00089 -0.00056 -0.00120
O36 0.00013 -0.00142 -0.00030
Se1 0.07211 -0.04712 -0.02033
Se2 -0.00003 0.00209 -0.00340
Se3 0.00112 -0.00334 0.00173
Se4 -0.00829 0.00184 -0.00575
Se5 -0.00089 0.00152 0.00049
Se6 -0.00070 -0.00240 0.00629
Se7 0.00097 -0.00114 -0.00044
Se8 0.00204 0.00040 0.00330
Se9 -0.00036 -0.00035 -0.00115
Se10 -0.00017 -0.00166 -0.00074
Se11 -0.00159 0.00347 -0.00599
Se12 0.00142 -0.00136 0.00061
Sr1 0.00657 0.00137 -0.00031
Sr2 -0.00147 0.00162 0.00022
Sr3 0.00015 -0.00084 -0.00194
Sr4 -0.00509 0.00157 0.00096
Cd1 0.00931 -0.00051 -0.00549
Cd2 -0.00046 -0.00102 -0.00049
Cd3 -0.00034 -0.00278 0.00146
Cd4 -0.00160 0.00050 0.00007
Eu1 0.01528 0.00353 -0.00144
Eu2 0.00081 0.00062 -0.00097
Eu3 0.00024 -0.00020 0.00032
Eu4 -0.00019 -0.00009 0.00050

O23 moved by -0.01500 0.00004 -0.00001; energy -168580.064718
O1 0.01444 -0.02395 -0.00874
O2 0.00029 -0.00150 -0.00016
O3 0.00046 -0.00314 0.00165
O4 -0.00048 0.00394 -0.00056
O5 0.00042 0.00087 -0.00063
O6 -0.00212 0.00147 -0.00217
O7 -0.00085 -0.00132 0.00028
O8 0.00054 -0.00008 0.00038
O9 0.00069 0.00012 0.00151
O10 -0.00201 0.00181 -0.00036
O11 -0.00133 0.00017 -0.00013
O12 -0.00453 0.00073 -0.00188
O13 0.00034 0.00166 -0.00061
O14 -0.00039 0.00068 0.00043
O15 -0.00063 0.00121 -0.00075
O16 -0.00422 0.00074 0.00617
O17 0.00099 -0.00276 0.00104
O18 0.00102 0.00028 0.00011
O19 0.00222 -0.00249 0.00195
O20 0.00208 -0.00122 -0.00204
O21 -0.00097 0.00005 0.00004
O22 0.00325 -0.00192 0.00000
O23 0.09482 0.01227 -0.01008
O24 0.00997 -0.02389 -0.01425
O25 -0.00113 -0.00020 0.00007
O26 -0.00490 0.00221 -0.00224
O27 -0.00239 0.00137 -0.00048
O28 -0.00057 -0.00022 0.00179
O29 -0.00101 0.00032 0.00032
O30 -0.00097 0.00010 0.00035
O31 0.00043 0.00204 0.00038
O32 -0.00059 -0.00360 -0.00268
O33 -0.01546 -0.00229 -0.00228
O34 -0.00033 -0.00127 0.00167
O35 0.00012 -0.00050 -0.00078
O36 -0.00030 -0.00117 -0.00088
Se1 -0.06832 0.04386 0.01853
Se2 0.00059 -0.00409 -0.00002
Se3 -0.00100 0.00225 -0.00033
Se4 0.00422 0.00189 0.00571
Se5 -0.00169 0.00052 0.00130
Se6 -0.00157 0.00362 -0.00263
Se7 0.00267 -0.00093 0.00011
Se8 -0.00304 0.00112 -0.00005
Se9 0.00410 -0.00146 -0.00049
Se10 0.00042 0.00159 -0.00245
Se11 0.00157 -0.00226 0.00516
Se12 0.00190 -0.00077 0.00045
Sr1 -0.00650 -0.00053 0.00112
Sr2 0.00154 -0.00143 0.00058
Sr3 -0.00101 -0.00102 0.00066
Sr4 0.00326 -0.00130 -0.00113
Cd1 -0.00975 -0.00102 0.00613
Cd2 0.00203 0.00101 0.00189
Cd3 0.00216 0.00305 -0.00122
Cd4 0.00052 0.00018 -0.00037
Eu1 -0.01767 -0.00439 0.00148
Eu2 -0.00155 0.00031 -0.00036
Eu3 -0.00031 0.00111 -0.00057
Eu4 0.00046 -0.00183 0.00005

O23 moved by 0.00629 0.01362 0.00003; energy -168580.063255
O1 0.01519 0.03825 -0.01380
O2 0.00142 0.00520 -0.00373
O3 0.00185 0.00610 -0.00032
O4 -0.00170 0.00475 -0.00068
O5 -0.00191 -0.00162 -0.00064
O6 -0.00109 -0.00282 0.00038
O7 0.00104 0.00120 -0.00034
O8 -0.00035 0.00245 0.00144
O9 -0.00076 0.00083 0.00242
O10 -0.00425 0.00318 -0.00024
O11 -0.00071 0.00190 0.00059
O12 0.00411 0.00156 0.00478
O13 0.00007 0.00233 -0.00110
O14 -0.00060 0.00002 0.00267
O15 0.00003 -0.00224 0.00098
O16 0.00299 -0.00385 -0.00706
O17 0.00441 0.01253 -0.00270
O18 -0.00144 -0.00109 0.00194
O19 -0.00067 -0.00404 0.00018
O20 0.00183 0.01333 0.01207
O21 0.00115 0.00192 0.00300
O22 0.00095 -0.00104 -0.00101
O23 -0.04827 -0.30052 -0.08953
O24 0.01735 0.00176 0.03489
O25 -0.00082 -0.00116 0.00074
O26 0.00039 -0.00482 0.00190
O27 0.00049 0.00021 0.00037
O28 -0.00026 0.00006 0.00070
O29 0.00006 -0.00037 0.00088
O30 0.00320 0.00665 -0.00356
O31 0.00140 0.00411 0.00078
O32 0.00408 -0.00386 -0.00250
O33 0.00418 -0.00448 -0.00148
O34 0.00017 -0.00116 -0.00056
O35 0.00077 0.00089 -0.00033
O36 -0.00020 -0.00047 -0.00025
Se1 -0.00487 0.24174 0.07073
Se2 0.00326 -0.00684 -0.00019
Se3 -0.00543 -0.01186 0.00115
Se4 -0.00375 0.00604 0.00012
Se5 -0.00167 -0.00109 0.00096
Se6 -0.00143 -0.00032 0.00352
Se7 0.00094 0.00045 -0.00186
Se8 0.00063 -0.00034 -0.00348
Se9 0.00135 -0.00088 -0.00309
Se10 0.00129 0.00246 0.00164
Se11 0.00063 0.00347 -0.00250
Se12 -0.00070 -0.01108 -0.00059
Sr1 0.00498 0.00890 0.00559
Sr2 0.00025 -0.00179 0.00104
Sr3 0.00283 -0.01004 0.00287
Sr4 0.00299 0.00014 0.00000
Cd1 0.00861 0.00416 -0.00929
Cd2 -0.00665 -0.00213 -0.00484
Cd3 -0.00882 -0.00148 0.00351
Cd4 -0.00086 0.00093 -0.00024
Eu1 0.00254 0.00469 -0.00149
Eu2 -0.00020 0.00266 -0.00285
Eu3 -0.00100 -0.00127 -0.00048
Eu4 0.00091 -0.00217 -0.00116

O23 moved by -0.00629 -0.01362 -0.00003; energy -168580.063319
O1 -0.01586 -0.03633 0.01381
O2 -0.00104 -0.00508 0.00109
O3 -0.00164 -0.00588 0.00106
O4 0.00162 -0.00314 0.00098
O5 0.00199 0.00045 0.00100
O6 0.00190 0.00213 0.00013
O7 -0.00041 -0.00062 -0.00007
O8 0.00054 -0.00286 -0.00135
O9 0.00059 -0.00202 -0.00572
O10 0.00437 -0.00363 0.00052
O11 -0.00076 -0.00132 -0.00059
O12 -0.00530 -0.00038 -0.00292
O13 0.00062 -0.00091 0.00091
O14 -0.00007 0.00075 -0.00197
O15 -0.00053 0.00446 -0.00126
O16 -0.00149 0.00395 0.00282
O17 -0.00473 -0.01308 0.00202
O18 0.00238 0.00169 -0.00204
O19 0.00105 0.00363 -0.00051
O20 -0.00367 -0.01301 -0.01106
O21 -0.00299 -0.00154 -0.00268
O22 0.00068 -0.00043 0.00029
O23 0.05035 0.28219 0.08142
O24 -0.01806 -0.00180 -0.03373
O25 -0.00036 0.00064 -0.00088
O26 -0.00064 0.00302 0.00030
O27 -0.00074 0.00073 -0.00027
O28 -0.00085 0.00054 0.00144
O29 -0.00066 0.00149 -0.00006
O30 -0.00438 -0.00508 0.00401
O31 -0.00099 -0.00303 -0.00001
O32 -0.00211 0.00095 0.00064
O33 -0.00299 0.00474 0.00063
O34 -0.00047 0.00059 0.00291
O35 0.00025 -0.00194 -0.00165
O36 0.00004 -0.00212 -0.00093
Se1 0.00688 -0.22380 -0.06360
Se2 -0.00272 0.00482 -0.00318
Se3 0.00555 0.01067 0.00024
Se4 -0.00025 -0.00228 -0.00003
Se5 -0.00092 0.00312 0.00081
Se6 -0.00081 0.00149 0.00021
Se7 0.00266 -0.00250 0.00152
Se8 -0.00159 0.00185 0.00666
Se9 0.00240 -0.00096 0.00143
Se10 -0.00101 -0.00240 -0.00481
Se11 -0.00066 -0.00217 0.00152
Se12 0.00401 0.00886 0.00166
Sr1 -0.00489 -0.00804 -0.00467
Sr2 -0.00017 0.00193 -0.00024
Sr3 -0.00360 0.00809 -0.00409
Sr4 -0.00477 0.00018 -0.00015
Cd1 -0.00920 -0.00564 0.01053
Cd2 0.00807 0.00211 0.00615
Cd3 0.01047 0.00186 -0.00321
Cd4 -0.00023 -0.00024 -0.00008
Eu1 -0.00468 -0.00536 0.00158
Eu2 -0.00053 -0.00174 0.00149
Eu3 0.00094 0.00216 0.00022
Eu4 -0.00064 0.00026 0.00170

O23 moved by 0.00224 0.00085 0.01481; energy -168580.064324
O1 0.01044 -0.00810 -0.01829
O2 0.00091 0.00330 -0.00194
O3 -0.00069 0.00254 -0.00142
O4 -0.00128 0.00552 -0.00255
O5 -0.00014 -0.00145 -0.00031
O6 0.00537 -0.00024 -0.00176
O7 -0.00047 -0.00102 0.00021
O8 -0.00036 0.00160 0.00157
O9 -0.00038 0.00024 0.00080
O10 -0.00184 0.00115 -0.00141
O11 -0.00092 0.00085 0.00077
O12 0.00041 0.00087 0.00148
O13 0.00059 -0.00235 0.00141
O14 -0.00094 0.00033 0.00432
O15 0.00240 0.00020 0.00352
O16 -0.00490 -0.00017 0.00096
O17 -0.00144 -0.00089 -0.00274
O18 -0.00094 -0.00060 0.00233
O19 0.00006 -0.00963 0.00946
O20 0.00384 0.01372 0.00868
O21 0.00131 0.00123 0.00392
O22 -0.00052 -0.00107 0.00209
O23 -0.00487 -0.11754 -0.14191
O24 0.01302 0.02928 0.02918
O25 -0.00101 -0.00070 0.00140
O26 0.00194 -0.00334 0.00006
O27 0.00049 -0.00009 0.00055
O28 -0.00108 -0.00135 0.00575
O29 0.00001 0.00044 0.00153
O30 0.00090 0.00373 -0.00207
O31 0.00066 0.00146 -0.00071
O32 0.00283 -0.00359 -0.00364
O33 -0.00703 -0.00191 -0.00805
O34 -0.00206 -0.00146 0.00130
O35 0.00045 -0.00034 -0.00039
O36 0.00041 -0.00155 0.00151
Se1 -0.00798 0.09144 0.08912
Se2 0.00075 -0.00351 0.00372
Se3 0.00015 -0.00310 0.00387
Se4 -0.00447 0.00130 0.00744
Se5 -0.00030 0.00217 -0.00218
Se6 0.00025 0.00229 -0.00102
Se7 -0.00030 0.00080 -0.00408
Se8 0.00071 -0.00027 -0.00285
Se9 0.00260 -0.00107 -0.00236
Se10 0.00531 0.00812 -0.00441
Se11 -0.00208 0.00284 -0.00213
Se12 0.00037 -0.00872 -0.00207
Sr1 0.00189 0.00421 0.01206
Sr2 0.00014 -0.00049 0.00106
Sr3 -0.00038 -0.00298 0.00166
Sr4 0.00146 -0.00035 0.00145
Cd1 -0.00403 0.00006 0.01243
Cd2 -0.00613 -0.00162 -0.00507
Cd3 -0.00110 0.00039 0.00265
Cd4 0.00029 0.00030 -0.00224
Eu1 0.00010 -0.00065 0.00738
Eu2 -0.00218 0.00044 -0.00562
Eu3 -0.00089 0.00087 -0.00269
Eu4 0.00059 -0.00153 -0.00177

O23 moved by -0.00224 -0.00085 -0.01481; energy -168580.064317
O1 -0.01133 0.00841 0.01854
O2 -0.00051 -0.00314 -0.00077
O3 0.00088 -0.00234 0.00213
O4 0.00122 -0.00398 0.00289
O5 0.00023 0.00032 0.00068
O6 -0.00450 -0.00045 0.00226
O7 0.00109 0.00157 -0.00063
O8 0.00055 -0.00202 -0.00151
O9 0.00021 -0.00144 -0.00418
O10 0.00198 -0.00162 0.00170
O11 -0.00053 -0.00028 -0.00074
O12 -0.00153 0.00027 0.00046
O13 0.00013 0.00370 -0.00160
O14 0.00028 0.00044 -0.00361
O15 -0.00290 0.00206 -0.00382
O16 0.00629 0.00026 -0.00514
O17 0.00113 0.00041 0.00199
O18 0.00189 0.00122 -0.00245
O19 0.00029 0.00947 -0.01008
O20 -0.00579 -0.01358 -0.00766
O21 -0.00314 -0.00086 -0.00356
O22 0.00212 -0.00040 -0.00280
O23 0.00292 0.11634 0.14218
O24 -0.01346 -0.02826 -0.02788
O25 -0.00017 0.00016 -0.00151
O26 -0.00230 0.00155 0.00214
O27 -0.00077 0.00105 -0.00046
O28 -0.00002 0.00201 -0.00365
O29 -0.00060 0.00069 -0.00072
O30 -0.00215 -0.00222 0.00261
O31 -0.00026 -0.00038 0.00150
O32 -0.00086 0.00071 0.00180
O33 0.00829 0.00226 0.00730
O34 0.00181 0.00092 0.00106
O35 0.00056 -0.00073 -0.00160
O36 -0.00058 -0.00105 -0.00268
Se1 0.01149 -0.08998 -0.09008
Se2 -0.00019 0.00151 -0.00718
Se3 -0.00001 0.00194 -0.00240
Se4 0.00044 0.00245 -0.00736
Se5 -0.00226 -0.00011 0.00394
Se6 -0.00248 -0.00110 0.00473
Se7 0.00389 -0.00285 0.00373
Se8 -0.00165 0.00176 0.00610
Se9 0.00112 -0.00074 0.00066
Se10 -0.00515 -0.00827 0.00123
Se11 0.00211 -0.00159 0.00120
Se12 0.00296 0.00658 0.00311
Sr1 -0.00154 -0.00378 -0.01008
Sr2 -0.00010 0.00067 -0.00022
Sr3 -0.00049 0.00109 -0.00297
Sr4 -0.00330 0.00065 -0.00160
Cd1 0.00458 -0.00191 -0.01266
Cd2 0.00757 0.00159 0.00641
Cd3 0.00291 -0.00008 -0.00243
Cd4 -0.00138 0.00040 0.00193
Eu1 -0.00102 0.00056 -0.00732
Eu2 0.00148 0.00051 0.00428
Eu3 0.00083 0.00001 0.00244
Eu4 -0.00033 -0.00038 0.00230

O24 moved by 0.01500 -0.00004 0.00001; energy -168580.063982
O1 -0.03982 -0.00425 -0.00073
O2 0.00008 0.01107 -0.00430
O3 -0.00238 0.00105 -0.00174
O4 -0.00035 0.00121 0.00028
O5 0.00094 -0.00122 0.00187
O6 0.00309 -0.00645 -0.00086
O7 0.00173 0.00215 -0.00068
O8 -0.00077 -0.00069 -0.00013
O9 0.00041 -0.00341 -0.00603
O10 0.00133 -0.00213 -0.00024
O11 -0.00062 -0.00015 0.00058
O12 0.00044 0.00000 0.00093
O13 0.00052 0.00084 -0.00052
O14 -0.00009 -0.00069 0.00445
O15 0.00218 -0.00650 0.00740
O16 0.00522 0.00163 -0.00590
O17 0.00060 0.00256 -0.00203
O18 -0.00025 0.00047 0.00007
O19 -0.00039 -0.00144 0.00195
O20 -0.00063 0.00211 0.00256
O21 -0.00012 0.00028 0.00188
O22 0.00004 0.00038 -0.00088
O23 -0.01054 0.02528 0.01394
O24 -0.19149 0.00431 -0.18288
O25 -0.00032 -0.00030 0.00019
O26 0.00460 0.00016 0.00421
O27 0.00147 -0.00016 0.00094
O28 -0.00087 0.00077 0.00534
O29 0.00159 0.00065 0.00215
O30 -0.00116 -0.00039 0.00096
O31 0.00089 0.00088 -0.00005
O32 0.01873 -0.00647 -0.01072
O33 -0.00290 0.00151 -0.00660
O34 -0.00012 0.00011 0.00286
O35 0.00234 0.00125 -0.00015
O36 0.00084 -0.00140 0.00080
Se1 0.20382 -0.03458 0.16394
Se2 -0.00039 -0.00110 -0.00125
Se3 -0.00008 -0.00653 0.00877
Se4 -0.00469 0.00873 0.00965
Se5 -0.00230 -0.00050 -0.00102
Se6 -0.00324 -0.00201 0.00619
Se7 -0.00312 0.00179 -0.00405
Se8 0.00465 0.00033 0.00464
Se9 0.00134 -0.00050 -0.00114
Se10 0.00058 0.00190 -0.00564
Se11 -0.00204 0.00142 -0.00468
Se12 0.00186 -0.00207 -0.00160
Sr1 0.00868 0.00941 0.00333
Sr2 -0.00014 0.00267 0.00039
Sr3 -0.00022 0.00403 -0.00276
Sr4 -0.00910 0.00060 0.00274
Cd1 0.00462 -0.00221 -0.00453
Cd2 0.00751 0.00206 0.00232
Cd3 0.00424 -0.00198 0.00230
Cd4 -0.00175 -0.00006 -0.00164
Eu1 -0.00533 -0.00416 0.00051
Eu2 0.00101 0.00032 -0.00257
Eu3 0.00015 -0.00065 -0.00181
Eu4 -0.00031 0.00008 -0.00099

O24 moved by -0.01500 0.00004 -0.00001; energy -168580.063982
O1 0.03947 0.00470 0.00111
O2 0.00026 -0.01086 0.00158
O3 0.00258 -0.00083 0.00247
O4 0.00026 0.00039 0.00003
O5 -0.00086 0.00009 -0.00153
O6 -0.00223 0.00567 0.00140
O7 -0.00110 -0.00159 0.00028
O8 0.00098 0.00024 0.00021
O9 -0.00061 0.00229 0.00274
O10 -0.00123 0.00170 0.00052
O11 -0.00084 0.00072 -0.00056
O12 -0.00157 0.00115 0.00098
O13 0.00017 0.00059 0.00030
O14 -0.00059 0.00144 -0.00372
O15 -0.00270 0.00864 -0.00760
O16 -0.00380 -0.00158 0.00172
O17 -0.00087 -0.00301 0.00131
O18 0.00123 0.00014 -0.00019
O19 0.00076 0.00114 -0.00237
O20 -0.00119 -0.00176 -0.00139
O21 -0.00169 0.00010 -0.00151
O22 0.00164 -0.00186 0.00016
O23 0.01060 -0.02348 -0.01317
O24 0.19336 -0.00670 0.19240
O25 -0.00086 -0.00024 -0.00031
O26 -0.00496 -0.00198 -0.00208
O27 -0.00175 0.00112 -0.00086
O28 -0.00024 -0.00013 -0.00319
O29 -0.00217 0.00047 -0.00131
O30 -0.00006 0.00194 -0.00046
O31 -0.00049 0.00022 0.00084
O32 -0.01639 0.00352 0.00875
O33 0.00417 -0.00120 0.00577
O34 -0.00017 -0.00065 -0.00052
O35 -0.00132 -0.00227 -0.00180
O36 -0.00100 -0.00118 -0.00198
Se1 -0.20524 0.03468 -0.17546
Se2 0.00096 -0.00094 -0.00217
Se3 0.00022 0.00534 -0.00733
Se4 0.00065 -0.00491 -0.00956
Se5 -0.00028 0.00250 0.00279
Se6 0.00096 0.00322 -0.00253
Se7 0.00671 -0.00383 0.00369
Se8 -0.00570 0.00124 -0.00138
Se9 0.00238 -0.00131 -0.00054
Se10 -0.00033 -0.00196 0.00244
Se11 0.00206 -0.00015 0.00380
Se12 0.00145 -0.00012 0.00264
Sr1 -0.00842 -0.00840 -0.00245
Sr2 0.00019 -0.00249 0.00042
Sr3 -0.00066 -0.00597 0.00152
Sr4 0.00730 -0.00032 -0.00293
Cd1 -0.00511 0.00086 0.00574
Cd2 -0.00510 -0.00165 0.00005
Cd3 -0.00247 0.00227 -0.00201
Cd4 0.00065 0.00076 0.00133
Eu1 0.00429 0.00407 -0.00042
Eu2 -0.00172 0.00063 0.00123
Eu3 -0.00022 0.00154 0.00155
Eu4 0.00058 -0.00200 0.00153

O24 moved by 0.00629 0.01362 0.00003; energy -168580.064567
O1 -0.01985 0.00004 -0.01712
O2 0.00354 0.01258 -0.00172
O3 -0.00104 0.00254 -0.00072
O4 -0.00034 0.00144 0.00028
O5 -0.00032 -0.00101 0.00037
O6 -0.00556 -0.00044 0.00249
O7 0.00125 0.00220 -0.00024
O8 -0.00086 0.00128 0.00076
O9 -0.00253 -0.00047 -0.00104
O10 -0.00032 0.00005 0.00020
O11 -0.00097 0.00073 0.00026
O12 -0.00021 0.00089 0.00097
O13 -0.00053 0.00519 -0.00288
O14 -0.00054 0.00047 0.00043
O15 -0.00302 -0.00128 -0.00166
O16 0.00413 -0.00021 -0.00267
O17 0.00448 0.00770 0.00065
O18 -0.00171 -0.00064 0.00133
O19 -0.00018 -0.00224 0.00077
O20 -0.00062 0.00246 0.00198
O21 -0.00044 0.00071 0.00058
O22 0.00386 -0.00031 -0.00256
O23 0.01687 0.00298 0.02930
O24 -0.07756 -0.08955 -0.05505
O25 -0.00040 -0.00040 -0.00027
O26 0.00073 -0.00131 0.00179
O27 0.00017 0.00028 0.00032
O28 -0.00021 -0.00002 0.00231
O29 -0.00046 -0.00051 0.00078
O30 0.00015 0.00143 -0.00068
O31 0.00101 0.00173 0.00038
O32 0.00887 -0.00734 -0.00592
O33 -0.00090 -0.00027 -0.00134
O34 0.00032 -0.00075 0.00138
O35 0.00176 0.00124 -0.00005
O36 -0.00002 -0.00058 -0.00085
Se1 0.05857 0.04169 0.03750
Se2 0.00030 -0.00277 -0.00196
Se3 -0.00374 -0.01092 0.00802
Se4 0.00147 0.00800 0.00083
Se5 -0.00357 -0.00274 0.00175
Se6 -0.00479 -0.00040 0.00376
Se7 0.00299 -0.00031 -0.00012
Se8 0.00256 0.00129 -0.00068
Se9 0.00198 -0.00130 -0.00095
Se10 0.00022 0.00243 -0.00174
Se11 -0.00030 0.00142 -0.00169
Se12 0.00115 -0.00308 0.00049
Sr1 0.00683 0.02860 -0.00068
Sr2 0.00177 -0.00159 0.00035
Sr3 0.00086 -0.00172 -0.00037
Sr4 -0.00222 0.00066 0.00061
Cd1 0.00271 -0.00121 -0.00295
Cd2 0.01014 0.00734 0.00537
Cd3 -0.00063 0.00002 0.00207
Cd4 -0.00047 0.00061 -0.00031
Eu1 -0.00410 -0.00277 -0.00017
Eu2 -0.00031 0.00132 -0.00013
Eu3 -0.00054 -0.00182 -0.00140
Eu4 0.00049 -0.00134 -0.00023

O24 moved by -0.00629 -0.01362 -0.00003; energy -168580.064567
O1 0.01872 0.00013 0.01720
O2 -0.00306 -0.01222 -0.00088
O3 0.00120 -0.00231 0.00141
O4 0.00025 0.00015 0.00003
O5 0.00042 -0.00014 0.00001
O6 0.00645 -0.00024 -0.00200
O7 -0.00064 -0.00164 -0.00017
O8 0.00104 -0.00169 -0.00067
O9 0.00235 -0.00074 -0.00230
O10 0.00045 -0.00052 0.00006
O11 -0.00049 -0.00016 -0.00022
O12 -0.00092 0.00026 0.00095
O13 0.00127 -0.00388 0.00274
O14 -0.00013 0.00029 0.00031
O15 0.00257 0.00348 0.00144
O16 -0.00274 0.00030 -0.00155
O17 -0.00481 -0.00818 -0.00142
O18 0.00264 0.00123 -0.00141
O19 0.00055 0.00194 -0.00118
O20 -0.00120 -0.00213 -0.00081
O21 -0.00136 -0.00033 -0.00019
O22 -0.00228 -0.00115 0.00188
O23 -0.01744 -0.00110 -0.02954
O24 0.07501 0.09216 0.05342
O25 -0.00078 -0.00014 0.00017
O26 -0.00101 -0.00046 0.00042
O27 -0.00043 0.00067 -0.00021
O28 -0.00090 0.00066 -0.00013
O29 -0.00013 0.00165 0.00005
O30 -0.00139 0.00008 0.00119
O31 -0.00060 -0.00065 0.00039
O32 -0.00687 0.00441 0.00404
O33 0.00215 0.00064 0.00053
O34 -0.00060 0.00021 0.00100
O35 -0.00074 -0.00231 -0.00193
O36 -0.00013 -0.00203 -0.00029
Se1 -0.05333 -0.04323 -0.03672
Se2 0.00024 0.00076 -0.00143
Se3 0.00387 0.00968 -0.00651
Se4 -0.00548 -0.00428 -0.00073
Se5 0.00101 0.00483 -0.00003
Se6 0.00259 0.00158 -0.00006
Se7 0.00057 -0.00174 -0.00026
Se8 -0.00349 0.00021 0.00387
Se9 0.00175 -0.00052 -0.00076
Se10 0.00001 -0.00249 -0.00150
Se11 0.00027 -0.00014 0.00071
Se12 0.00217 0.00091 0.00052
Sr1 -0.00703 -0.03028 0.00201
Sr2 -0.00171 0.00176 0.00048
Sr3 -0.00171 -0.00012 -0.00091
Sr4 0.00038 -0.00035 -0.00071
Cd1 -0.00322 -0.00015 0.00412
Cd2 -0.00814 -0.00741 -0.00347
Cd3 0.00245 0.00030 -0.00182
Cd4 -0.00062 0.00008 -0.00003
Eu1 0.00308 0.00262 0.00030
Eu2 -0.00041 -0.00038 -0.00126
Eu3 0.00048 0.00271 0.00109
Eu4 -0.00022 -0.00057 0.00073

O24 moved by 0.00224 0.00085 0.01481; energy -168580.062726
O1 -0.01242 -0.02144 0.03120
O2 0.00232 0.01324 -0.00802
O3 -0.00233 0.00068 -0.00369
O4 -0.00052 0.00207 0.00051
O5 0.00186 -0.00103 0.00264
O6 0.00182 -0.00125 -0.00387
O7 0.00088 0.00101 -0.00112
O8 -0.00319 0.00591 0.00251
O9 -0.00467 0.00170 -0.00400
O10 0.00074 -0.00127 -0.00138
O11 -0.00044 0.00038 0.00214
O12 0.00116 -0.00059 0.00285
O13 0.00028 -0.00011 -0.00006
O14 0.00020 -0.00114 0.00751
O15 0.00730 -0.01147 0.01268
O16 0.00138 0.00035 -0.00823
O17 -0.00009 0.00093 -0.00418
O18 -0.00534 -0.00135 0.00390
O19 0.00014 -0.00151 0.00411
O20 -0.00037 0.00330 0.00447
O21 0.00092 -0.00022 0.00403
O22 -0.00207 -0.00157 0.00047
O23 0.01365 0.03431 0.02802
O24 -0.20496 0.01961 -0.33059
O25 -0.00137 -0.00127 0.00204
O26 0.00361 -0.00075 0.00403
O27 0.00091 -0.00016 0.00217
O28 0.00003 0.00134 0.01035
O29 0.00241 0.00161 0.00258
O30 -0.00266 -0.00169 0.00243
O31 0.00009 0.00040 -0.00036
O32 0.00648 -0.00534 -0.01172
O33 -0.00595 0.00311 -0.00428
O34 -0.00017 0.00009 0.00495
O35 0.00147 0.00052 -0.00083
O36 0.00025 -0.00119 0.00144
Se1 0.18748 -0.03891 0.25876
Se2 0.00033 -0.00171 -0.00056
Se3 -0.00044 -0.00409 0.01453
Se4 0.00073 0.00345 0.00942
Se5 -0.00115 0.00036 -0.00144
Se6 0.00118 -0.00034 0.00522
Se7 -0.00672 0.00253 -0.00592
Se8 0.00906 -0.00287 -0.00144
Se9 0.00157 -0.00037 -0.00417
Se10 0.00033 0.00179 -0.01176
Se11 -0.00234 0.00127 -0.00581
Se12 0.00215 -0.00191 -0.00449
Sr1 0.00383 0.00493 0.01066
Sr2 0.00021 -0.00056 0.00366
Sr3 -0.00316 0.00715 -0.00329
Sr4 -0.00452 0.00102 0.00554
Cd1 0.00580 -0.00505 -0.00989
Cd2 0.00213 -0.00049 0.00354
Cd3 0.01008 0.00052 -0.00181
Cd4 0.00015 -0.00015 -0.00385
Eu1 -0.00760 -0.00448 0.00205
Eu2 0.00055 0.00174 -0.00667
Eu3 -0.00138 -0.00058 -0.00324
Eu4 0.00032 -0.00045 -0.00378

O24 moved by -0.00224 -0.00085 -0.01481; energy -168580.062586
O1 0.01122 0.02246 -0.03197
O2 -0.00196 -0.01301 0.00525
O3 0.00254 -0.00048 0.00443
O4 0.00043 -0.00049 -0.00017
O5 -0.00180 -0.00011 -0.00229
O6 -0.00106 0.00058 0.00442
O7 -0.00024 -0.00042 0.00069
O8 0.00333 -0.00625 -0.00244
O9 0.00452 -0.00293 0.00056
O10 -0.00063 0.00083 0.00169
O11 -0.00102 0.00020 -0.00212
O12 -0.00230 0.00175 -0.00092
O13 0.00041 0.00156 -0.00018
O14 -0.00087 0.00190 -0.00679
O15 -0.00780 0.01347 -0.01278
O16 0.00016 -0.00024 0.00402
O17 -0.00018 -0.00139 0.00346
O18 0.00624 0.00194 -0.00401
O19 0.00023 0.00120 -0.00455
O20 -0.00146 -0.00300 -0.00334
O21 -0.00275 0.00060 -0.00369
O22 0.00371 0.00009 -0.00122
O23 -0.01464 -0.03319 -0.02819
O24 0.22222 -0.02468 0.35593
O25 0.00019 0.00074 -0.00216
O26 -0.00396 -0.00104 -0.00185
O27 -0.00119 0.00112 -0.00208
O28 -0.00112 -0.00069 -0.00823
O29 -0.00298 -0.00049 -0.00175
O30 0.00147 0.00325 -0.00194
O31 0.00031 0.00069 0.00116
O32 -0.00460 0.00246 0.00984
O33 0.00729 -0.00280 0.00355
O34 -0.00009 -0.00065 -0.00262
O35 -0.00046 -0.00158 -0.00115
O36 -0.00042 -0.00139 -0.00264
Se1 -0.20238 0.04191 -0.28391
Se2 0.00023 -0.00031 -0.00289
Se3 0.00055 0.00295 -0.01309
Se4 -0.00471 0.00028 -0.00948
Se5 -0.00145 0.00164 0.00325
Se6 -0.00346 0.00150 -0.00143
Se7 0.01033 -0.00458 0.00559
Se8 -0.00989 0.00436 0.00482
Se9 0.00215 -0.00145 0.00249
Se10 -0.00010 -0.00181 0.00865
Se11 0.00236 0.00001 0.00488
Se12 0.00116 -0.00025 0.00556
Sr1 -0.00367 -0.00392 -0.00978
Sr2 -0.00015 0.00073 -0.00283
Sr3 0.00236 -0.00914 0.00201
Sr4 0.00272 -0.00071 -0.00573
Cd1 -0.00639 0.00373 0.01114
Cd2 0.00050 0.00086 -0.00143
Cd3 -0.00841 -0.00020 0.00202
Cd4 -0.00125 0.00084 0.00356
Eu1 0.00665 0.00439 -0.00200
Eu2 -0.00125 -0.00078 0.00533
Eu3 0.00131 0.00144 0.00301
Eu4 -0.00004 -0.00146 0.00432

O25 moved by 0.01500 -0.00004 0.00001; energy -168580.063969
O1 0.00018 0.00057 -0.00039
O2 0.00060 0.00032 -0.00206
O3 -0.00058 0.00032 -0.00053
O4 0.00528 0.00521 -0.00630
O5 0.00140 0.00698 0.00192
O6 0.00097 0.00024 -0.00101
O7 -0.00195 -0.00216 -0.00027
O8 0.00047 0.00370 0.00107
O9 -0.00083 0.00050 -0.00372
O10 -0.00089 0.00102 -0.00093
O11 -0.01437 0.01985 0.00969
O12 -0.03810 -0.00364 0.00479
O13 0.00067 0.00077 -0.00058
O14 0.00332 0.00021 0.00412
O15 0.00735 -0.00012 -0.00324
O16 0.00088 -0.00029 -0.00619
O17 -0.00008 -0.00058 -0.00109
O18 0.00415 0.00888 -0.00657
O19 0.00490 0.00349 0.00205
O20 0.00056 -0.00091 0.00321
O21 0.00265 -0.00552 0.00325
O22 0.00053 -0.00152 -0.00923
O23 0.00039 0.00042 -0.00015
O24 -0.00018 -0.00002 -0.00060
O25 -0.19387 -0.08091 0.12431
O26 -0.00199 -0.00063 0.00467
O27 -0.00363 0.00198 0.00035
O28 -0.00005 0.00029 0.00134
O29 0.00517 0.00169 0.00507
O30 -0.00202 -0.00007 0.00189
O31 0.00136 0.00314 -0.00021
O32 0.00039 -0.00274 -0.00240
O33 -0.00046 -0.00273 -0.00556
O34 0.00362 -0.00241 0.00105
O35 0.00026 -0.00111 -0.00133
O36 -0.00015 -0.00053 -0.00088
Se1 0.00102 -0.00085 0.00065
Se2 0.00005 -0.00407 0.00327
Se3 0.00049 -0.00070 0.00159
Se4 0.00006 0.00173 0.00436
Se5 -0.00152 0.00157 0.00190
Se6 0.00504 0.00165 0.00915
Se7 -0.00432 -0.00161 -0.00357
Se8 -0.00257 -0.00348 0.00560
Se9 0.19509 0.07674 -0.13460
Se10 -0.00346 -0.00204 -0.00242
Se11 0.00471 -0.00520 -0.00620
Se12 -0.00005 0.00101 -0.00430
Sr1 -0.00183 0.00108 0.00250
Sr2 0.00070 -0.00058 0.00169
Sr3 0.00072 -0.00516 0.00173
Sr4 0.00033 -0.00103 0.00080
Cd1 -0.00861 0.00229 0.00119
Cd2 -0.00058 0.00057 0.00099
Cd3 0.00104 0.00145 -0.00082
Cd4 0.01584 -0.01730 0.00394
Eu1 0.00141 0.00177 0.00099
Eu2 0.01098 -0.00044 -0.00121
Eu3 0.00301 0.00471 -0.00129
Eu4 -0.00356 -0.00580 -0.00155

O25 moved by -0.01500 0.00004 -0.00001; energy -168580.063984
O1 -0.00108 -0.00009 0.00053
O2 -0.00020 -0.00019 -0.00063
O3 0.00077 -0.00010 0.00125
O4 -0.00540 -0.00366 0.00664
O5 -0.00132 -0.00802 -0.00154
O6 -0.00011 -0.00095 0.00153
O7 0.00255 0.00270 -0.00012
O8 -0.00026 -0.00407 -0.00098
O9 0.00068 -0.00168 0.00038
O10 0.00101 -0.00147 0.00121
O11 0.01309 -0.01918 -0.00984
O12 0.03740 0.00495 -0.00293
O13 0.00002 0.00062 0.00039
O14 -0.00393 0.00055 -0.00340
O15 -0.00773 0.00235 0.00286
O16 0.00055 0.00037 0.00202
O17 -0.00023 0.00009 0.00035
O18 -0.00324 -0.00816 0.00642
O19 -0.00447 -0.00373 -0.00245
O20 -0.00236 0.00121 -0.00201
O21 -0.00443 0.00580 -0.00286
O22 0.00108 0.00002 0.00837
O23 -0.00069 0.00142 0.00081
O24 -0.00071 -0.00020 0.00106
O25 0.19325 0.08472 -0.13061
O26 0.00163 -0.00116 -0.00249
O27 0.00329 -0.00107 -0.00032
O28 -0.00105 0.00035 0.00077
O29 -0.00575 -0.00050 -0.00428
O30 0.00079 0.00160 -0.00138
O31 -0.00096 -0.00207 0.00099
O32 0.00158 -0.00014 0.00057
O33 0.00178 0.00308 0.00477
O34 -0.00386 0.00185 0.00129
O35 0.00076 0.00005 -0.00064
O36 -0.00001 -0.00209 -0.00028
Se1 0.00247 -0.00070 -0.00172
Se2 0.00051 0.00206 -0.00670
Se3 -0.00035 -0.00048 -0.00016
Se4 -0.00414 0.00202 -0.00430
Se5 -0.00107 0.00049 -0.00014
Se6 -0.00716 -0.00047 -0.00541
Se7 0.00785 -0.00045 0.00321
Se8 0.00159 0.00498 -0.00239
Se9 -0.19469 -0.08395 0.14005
Se10 0.00364 0.00195 -0.00075
Se11 -0.00456 0.00643 0.00528
Se12 0.00335 -0.00313 0.00531
Sr1 0.00192 -0.00014 -0.00165
Sr2 -0.00065 0.00074 -0.00086
Sr3 -0.00154 0.00317 -0.00297
Sr4 -0.00211 0.00132 -0.00096
Cd1 0.00810 -0.00364 0.00002
Cd2 0.00204 -0.00061 0.00036
Cd3 0.00067 -0.00114 0.00109
Cd4 -0.01695 0.01874 -0.00450
Eu1 -0.00236 -0.00185 -0.00090
Eu2 -0.00985 0.00142 -0.00046
Eu3 -0.00302 -0.00385 0.00101
Eu4 0.00381 0.00389 0.00208

O25 moved by 0.00629 0.01362 0.00003; energy -168580.063615
O1 -0.00011 0.00121 -0.00032
O2 0.00065 0.00145 -0.00237
O3 -0.00149 0.00117 -0.00166
O4 0.00409 0.00344 -0.00496
O5 0.00457 0.01063 0.00214
O6 0.00114 0.00001 -0.00092
O7 -0.00063 -0.00327 0.00113
O8 0.00102 0.00665 0.00219
O9 -0.00164 0.00111 -0.00461
O10 0.00020 0.00119 -0.00121
O11 0.01601 0.03845 -0.01019
O12 -0.02203 0.00214 -0.02011
O13 0.00050 0.00123 -0.00102
O14 0.00208 -0.00080 0.00546
O15 0.00173 -0.00026 -0.00195
O16 0.00147 -0.00167 -0.00598
O17 -0.00047 -0.00024 -0.00122
O18 0.01469 0.01340 -0.01255
O19 0.00248 0.00089 0.00103
O20 -0.00136 -0.00151 0.00184
O21 -0.00429 -0.00038 0.00113
O22 0.00013 -0.00381 -0.00209
O23 0.00002 -0.00017 -0.00020
O24 -0.00035 -0.00020 -0.00102
O25 -0.15302 -0.19340 0.16706
O26 -0.00146 -0.00200 0.00689
O27 0.00331 0.00863 0.00822
O28 -0.00056 0.00158 0.00038
O29 -0.00509 -0.00540 -0.00156
O30 -0.00199 0.00207 0.00050
O31 0.00118 0.00369 0.00054
O32 0.00097 -0.00352 -0.00287
O33 0.00040 -0.00301 -0.00412
O34 -0.00399 0.00113 0.00329
O35 -0.00018 0.00010 -0.00162
O36 -0.00064 0.00061 -0.00084
Se1 0.00087 -0.00059 0.00103
Se2 -0.00076 -0.00429 0.00244
Se3 0.00135 -0.00134 0.00250
Se4 -0.00176 0.00321 0.00392
Se5 -0.00038 -0.00043 0.00214
Se6 0.00077 0.00692 0.00548
Se7 0.00108 0.00433 -0.00538
Se8 -0.00200 -0.00737 0.00771
Se9 0.14480 0.12656 -0.12818
Se10 0.00076 -0.00217 -0.00062
Se11 -0.00382 -0.00290 -0.00948
Se12 0.00259 -0.00069 0.00020
Sr1 -0.00049 0.00115 0.00214
Sr2 -0.00029 -0.00113 0.00227
Sr3 0.00048 -0.00985 0.00421
Sr4 0.00020 -0.00084 0.00092
Cd1 -0.00529 0.00250 0.00006
Cd2 0.00052 -0.00058 0.00247
Cd3 0.00286 -0.00027 -0.00289
Cd4 -0.00253 0.01002 -0.00135
Eu1 0.00391 0.00371 0.00340
Eu2 0.00359 0.00587 -0.00164
Eu3 0.00355 -0.00429 -0.00776
Eu4 -0.00739 -0.00871 -0.00202

O25 moved by -0.00629 -0.01362 -0.00003; energy -168580.063583
O1 -0.00079 -0.00074 0.00046
O2 -0.00024 -0.00133 -0.00032
O3 0.00170 -0.00094 0.00240
O4 -0.00419 -0.00183 0.00527
O5 -0.00446 -0.01167 -0.00175
O6 -0.00029 -0.00072 0.00146
O7 0.00126 0.00383 -0.00153
O8 -0.00081 -0.00704 -0.00213
O9 0.00147 -0.00229 0.00126
O10 -0.00008 -0.00162 0.00149
O11 -0.01830 -0.03918 0.01096
O12 0.02108 -0.00083 0.02211
O13 0.00020 0.00018 0.00082
O14 -0.00271 0.00159 -0.00475
O15 -0.00221 0.00251 0.00165
O16 -0.00004 0.00174 0.00184
O17 0.00018 -0.00023 0.00049
O18 -0.01349 -0.01256 0.01226
O19 -0.00210 -0.00122 -0.00147
O20 -0.00047 0.00184 -0.00068
O21 0.00245 0.00078 -0.00077
O22 0.00147 0.00233 0.00143
O23 -0.00031 0.00199 0.00086
O24 -0.00053 -0.00003 0.00150
O25 0.16064 0.19920 -0.17924
O26 0.00110 0.00018 -0.00463
O27 -0.00360 -0.00755 -0.00803
O28 -0.00054 -0.00095 0.00173
O29 0.00455 0.00651 0.00243
O30 0.00078 -0.00052 -0.00002
O31 -0.00078 -0.00259 0.00026
O32 0.00100 0.00063 0.00105
O33 0.00090 0.00334 0.00333
O34 0.00372 -0.00169 -0.00096
O35 0.00119 -0.00116 -0.00036
O36 0.00044 -0.00321 -0.00036
Se1 0.00262 -0.00094 -0.00211
Se2 0.00133 0.00225 -0.00584
Se3 -0.00124 0.00016 -0.00106
Se4 -0.00230 0.00054 -0.00388
Se5 -0.00219 0.00247 -0.00036
Se6 -0.00300 -0.00571 -0.00184
Se7 0.00249 -0.00643 0.00502
Se8 0.00107 0.00890 -0.00451
Se9 -0.14922 -0.13497 0.13815
Se10 -0.00055 0.00212 -0.00255
Se11 0.00390 0.00417 0.00852
Se12 0.00073 -0.00151 0.00087
Sr1 0.00059 -0.00022 -0.00131
Sr2 0.00034 0.00127 -0.00145
Sr3 -0.00136 0.00789 -0.00553
Sr4 -0.00197 0.00114 -0.00110
Cd1 0.00476 -0.00382 0.00118
Cd2 0.00095 0.00057 -0.00115
Cd3 -0.00111 0.00057 0.00314
Cd4 0.00081 -0.00834 0.00068
Eu1 -0.00490 -0.00379 -0.00330
Eu2 -0.00405 -0.00494 0.00023
Eu3 -0.00366 0.00512 0.00754
Eu4 0.00774 0.00677 0.00258

O25 moved by 0.00224 0.00085 0.01481; energy -168580.064173
O1 -0.00086 -0.00081 0.00112
O2 -0.00019 -0.00039 0.00080
O3 0.00222 -0.00116 0.00329
O4 -0.00305 -0.00107 0.00341
O5 -0.00047 0.00057 0.00034
O6 -0.00080 -0.00095 0.00228
O7 0.00164 0.00456 0.00290
O8 0.00006 -0.00324 -0.00145
O9 0.00066 -0.00179 0.00008
O10 -0.00025 -0.00113 0.00204
O11 0.00709 -0.01362 -0.01975
O12 -0.00275 -0.01904 0.03397
O13 0.00027 0.00072 0.00057
O14 -0.00205 0.00128 -0.00640
O15 0.00155 0.00189 -0.00040
O16 -0.00151 0.00211 0.00862
O17 0.00020 0.00028 0.00128
O18 -0.00772 -0.00698 0.00420
O19 0.00012 -0.00045 -0.00164
O20 0.00030 -0.00007 -0.00054
O21 -0.00122 0.00077 -0.00298
O22 -0.00456 0.00165 0.00689
O23 -0.00020 0.00173 0.00165
O24 -0.00017 -0.00046 0.00214
O25 0.09504 0.11051 -0.19048
O26 -0.00040 -0.00013 0.00278
O27 -0.00215 0.00208 -0.00268
O28 -0.00049 0.00018 -0.00062
O29 0.00936 0.00436 0.00479
O30 0.00074 0.00023 -0.00035
O31 -0.00045 -0.00081 0.00123
O32 0.00062 0.00045 0.00165
O33 0.00073 0.00166 0.00214
O34 0.00140 -0.00106 -0.00103
O35 0.00080 -0.00136 -0.00044
O36 -0.00032 -0.00209 -0.00137
Se1 0.00239 -0.00037 -0.00343
Se2 0.00124 0.00059 -0.00516
Se3 -0.00146 -0.00010 -0.00191
Se4 -0.00107 0.00046 -0.00522
Se5 -0.00125 0.00164 0.00092
Se6 0.00018 -0.00372 -0.00739
Se7 -0.00430 -0.00805 0.00464
Se8 0.00041 0.00481 -0.00147
Se9 -0.09763 -0.07302 0.15918
Se10 -0.00077 0.00011 0.00019
Se11 0.00310 -0.00021 0.00021
Se12 0.00120 -0.00060 0.00303
Sr1 0.00235 -0.00029 -0.00249
Sr2 -0.00114 -0.00045 -0.00271
Sr3 -0.00140 0.00612 -0.00295
Sr4 -0.00206 0.00188 -0.00370
Cd1 0.00319 -0.00275 0.00105
Cd2 0.00010 0.00122 -0.00155
Cd3 0.00177 -0.00012 0.00048
Cd4 0.00006 0.00209 0.00491
Eu1 -0.00681 -0.00257 -0.00763
Eu2 0.00507 0.00056 0.00615
Eu3 0.00038 -0.00650 0.00296
Eu4 0.00318 0.00087 0.00386

O25 moved by -0.00224 -0.00085 -0.01481; energy -168580.064196
O1 -0.00003 0.00129 -0.00100
O2 0.00060 0.00051 -0.00348
O3 -0.00200 0.00135 -0.00256
O4 0.00297 0.00267 -0.00314
O5 0.00055 -0.00170 0.00002
O6 0.00165 0.00025 -0.00176
O7 -0.00104 -0.00407 -0.00338
O8 0.00014 0.00285 0.00154
O9 -0.00081 0.00061 -0.00340
O10 0.00034 0.00069 -0.00177
O11 -0.00840 0.01426 0.01960
O12 0.00125 0.01942 -0.03099
O13 0.00042 0.00067 -0.00076
O14 0.00136 -0.00053 0.00713
O15 -0.00209 0.00035 0.00013
O16 0.00301 -0.00207 -0.01298
O17 -0.00049 -0.00077 -0.00202
O18 0.00874 0.00765 -0.00429
O19 0.00025 0.00014 0.00120
O20 -0.00212 0.00039 0.00169
O21 -0.00063 -0.00036 0.00334
O22 0.00635 -0.00318 -0.00771
O23 -0.00009 0.00011 -0.00101
O24 -0.00072 0.00024 -0.00167
O25 -0.09028 -0.10507 0.18539
O26 0.00007 -0.00166 -0.00067
O27 0.00185 -0.00113 0.00273
O28 -0.00061 0.00045 0.00277
O29 -0.01006 -0.00323 -0.00400
O30 -0.00194 0.00131 0.00083
O31 0.00085 0.00191 -0.00046
O32 0.00133 -0.00333 -0.00350
O33 0.00056 -0.00135 -0.00300
O34 -0.00165 0.00050 0.00338
O35 0.00021 0.00032 -0.00154
O36 0.00015 -0.00050 0.00021
Se1 0.00109 -0.00118 0.00238
Se2 -0.00067 -0.00263 0.00179
Se3 0.00157 -0.00106 0.00334
Se4 -0.00295 0.00327 0.00531
Se5 -0.00133 0.00040 0.00083
Se6 -0.00251 0.00499 0.01116
Se7 0.00797 0.00601 -0.00501
Se8 -0.00138 -0.00331 0.00466
Se9 0.09566 0.06574 -0.15628
Se10 0.00099 -0.00015 -0.00340
Se11 -0.00304 0.00154 -0.00105
Se12 0.00212 -0.00158 -0.00195
Sr1 -0.00229 0.00122 0.00333
Sr2 0.00123 0.00064 0.00354
Sr3 0.00059 -0.00804 0.00173
Sr4 0.00029 -0.00162 0.00357
Cd1 -0.00374 0.00142 0.00019
Cd2 0.00138 -0.00125 0.00289
Cd3 -0.00005 0.00043 -0.00020
Cd4 -0.00112 -0.00131 -0.00523
Eu1 0.00577 0.00247 0.00776
Eu2 -0.00592 0.00041 -0.00758
Eu3 -0.00047 0.00742 -0.00329
Eu4 -0.00293 -0.00280 -0.00336

O26 moved by 0.01500 -0.00004 0.00001; energy -168580.065009
O1 0.00304 0.00089 -0.00202
O2 0.00046 -0.00001 -0.00109
O3 -0.00033 -0.00095 0.00117
O4 -0.00012 0.00070 0.00135
O5 -0.00268 0.00772 -0.01486
O6 0.00541 0.00117 -0.00277
O7 -0.00029 0.00002 -0.00041
O8 -0.00003 0.00022 -0.00035
O9 -0.00134 -0.00013 -0.00232
O10 -0.00163 0.00103 0.00059
O11 -0.00085 0.00180 0.00060
O12 -0.00036 0.00342 0.00238
O13 0.00051 0.00047 -0.00010
O14 0.00004 0.00049 0.00009
O15 0.00044 0.00081 -0.00029
O16 -0.00065 0.00027 -0.00046
O17 0.00067 -0.00089 0.00018
O18 -0.00017 0.00090 -0.00145
O19 0.00108 0.00008 -0.00063
O20 -0.00046 -0.00110 -0.00021
O21 -0.00102 -0.00013 -0.00006
O22 0.00063 -0.00081 -0.00055
O23 0.00459 -0.00069 0.00189
O24 0.00436 -0.00137 0.00345
O25 -0.00238 -0.00082 0.00001
O26 -0.05531 0.00227 0.02860
O27 -0.00878 -0.00066 0.03293
O28 -0.00012 0.00027 0.00060
O29 -0.00012 0.00088 0.00010
O30 -0.00027 0.00041 0.00034
O31 -0.00002 -0.00487 0.00013
O32 0.00440 -0.00195 -0.00492
O33 0.00460 0.00039 0.00046
O34 0.00180 -0.00099 0.00113
O35 0.00065 -0.00076 -0.00125
O36 0.00034 -0.00210 0.00012
Se1 -0.00279 -0.00124 -0.00051
Se2 0.00284 0.00014 -0.00249
Se3 -0.00100 0.00030 0.00037
Se4 -0.00676 0.00178 0.00184
Se5 -0.00173 0.00126 0.00090
Se6 -0.00040 0.00086 0.00171
Se7 0.00116 -0.00112 0.00041
Se8 -0.00111 0.00011 0.00234
Se9 0.00125 -0.00195 -0.00428
Se10 -0.00240 -0.00013 -0.00089
Se11 0.05548 0.00123 -0.04322
Se12 0.00163 0.00002 0.00082
Sr1 -0.00167 0.00183 -0.00011
Sr2 0.00101 -0.00134 0.00111
Sr3 -0.00156 -0.00421 -0.00096
Sr4 0.00410 -0.00076 -0.00058
Cd1 -0.00335 -0.00010 0.00077
Cd2 -0.00140 0.00048 0.00160
Cd3 -0.00669 0.00427 -0.00127
Cd4 -0.00088 -0.00115 -0.00209
Eu1 0.00673 -0.00727 0.00101
Eu2 -0.00087 0.00187 0.00054
Eu3 -0.00016 0.00025 -0.00003
Eu4 0.00249 -0.00108 0.00058

O26 moved by -0.01500 0.00004 -0.00001; energy -168580.065010
O1 -0.00393 -0.00039 0.00211
O2 -0.00007 0.00014 -0.00159
O3 0.00054 0.00116 -0.00045
O4 0.00004 0.00087 -0.00104
O5 0.00256 -0.00890 0.01496
O6 -0.00461 -0.00192 0.00334
O7 0.00091 0.00053 0.00001
O8 0.00023 -0.00065 0.00045
O9 0.00119 -0.00106 -0.00096
O10 0.00176 -0.00149 -0.00032
O11 -0.00061 -0.00126 -0.00058
O12 -0.00078 -0.00230 -0.00049
O13 0.00018 0.00092 -0.00008
O14 -0.00072 0.00027 0.00062
O15 -0.00094 0.00143 0.00001
O16 0.00209 -0.00020 -0.00366
O17 -0.00097 0.00041 -0.00092
O18 0.00110 -0.00031 0.00142
O19 -0.00075 -0.00038 0.00018
O20 -0.00136 0.00142 0.00135
O21 -0.00080 0.00051 0.00042
O22 0.00102 -0.00067 -0.00014
O23 -0.00480 0.00249 -0.00118
O24 -0.00519 0.00114 -0.00292
O25 0.00123 0.00031 -0.00013
O26 0.05587 -0.00355 -0.02869
O27 0.00850 0.00189 -0.03334
O28 -0.00099 0.00037 0.00153
O29 -0.00047 0.00024 0.00073
O30 -0.00094 0.00114 0.00014
O31 0.00045 0.00600 0.00064
O32 -0.00248 -0.00092 0.00319
O33 -0.00337 -0.00011 -0.00126
O34 -0.00208 0.00045 0.00120
O35 0.00038 -0.00029 -0.00073
O36 -0.00049 -0.00050 -0.00127
Se1 0.00629 -0.00033 -0.00053
Se2 -0.00229 -0.00213 -0.00091
Se3 0.00112 -0.00148 0.00106
Se4 0.00271 0.00198 -0.00185
Se5 -0.00085 0.00079 0.00084
Se6 -0.00184 0.00034 0.00194
Se7 0.00245 -0.00093 -0.00077
Se8 0.00017 0.00143 0.00080
Se9 0.00248 0.00015 0.00265
Se10 0.00265 0.00008 -0.00229
Se11 -0.05623 -0.00037 0.04524
Se12 0.00168 -0.00219 0.00025
Sr1 0.00178 -0.00088 0.00091
Sr2 -0.00095 0.00153 -0.00031
Sr3 0.00078 0.00230 -0.00025
Sr4 -0.00584 0.00088 0.00021
Cd1 0.00283 -0.00121 0.00052
Cd2 0.00288 -0.00053 -0.00031
Cd3 0.00847 -0.00404 0.00161
Cd4 -0.00024 0.00183 0.00175
Eu1 -0.00781 0.00715 -0.00087
Eu2 0.00017 -0.00098 -0.00193
Eu3 0.00010 0.00065 -0.00025
Eu4 -0.00225 -0.00078 -0.00008

O26 moved by 0.00629 0.01362 0.00003; energy -168580.064609
O1 0.00134 -0.00016 -0.00034
O2 0.00051 0.00096 -0.00282
O3 0.00120 0.00317 -0.00048
O4 0.00004 0.00264 -0.00091
O5 0.00885 0.00902 -0.04034
O6 0.00591 0.00101 -0.00257
O7 0.00050 0.00080 -0.00080
O8 0.00045 0.00000 -0.00093
O9 0.00115 -0.00045 -0.00033
O10 0.00012 0.00310 0.00116
O11 0.00020 0.00434 0.00166
O12 0.00495 0.00627 0.00608
O13 0.00065 0.00151 -0.00058
O14 -0.00019 0.00105 0.00006
O15 -0.00041 0.00091 -0.00031
O16 0.00047 -0.00166 -0.00653
O17 -0.00233 0.00364 -0.00331
O18 0.00031 -0.00095 0.00098
O19 -0.00043 -0.00166 -0.00028
O20 -0.00262 0.00177 0.00265
O21 -0.00097 0.00070 0.00059
O22 0.00033 -0.00045 -0.00103
O23 -0.00096 -0.00238 -0.00072
O24 0.00254 -0.00151 0.00162
O25 -0.00108 -0.00166 0.00070
O26 -0.02118 -0.10915 0.08503
O27 -0.00827 -0.00344 -0.00669
O28 -0.00045 0.00011 0.00034
O29 -0.00017 0.00034 0.00012
O30 -0.00071 0.00207 0.00039
O31 -0.00254 0.00530 0.00143
O32 0.00195 -0.00505 -0.00295
O33 0.00375 -0.00123 0.00080
O34 -0.00031 -0.00115 0.00125
O35 -0.00121 0.00033 0.00049
O36 -0.00090 -0.00093 -0.00136
Se1 -0.00047 0.00366 0.00144
Se2 0.00043 -0.00532 -0.00121
Se3 -0.00020 -0.00408 0.00192
Se4 -0.00716 0.00745 0.00154
Se5 -0.00120 -0.00006 0.00149
Se6 -0.00130 0.00033 0.00341
Se7 0.00167 -0.00115 0.00060
Se8 -0.00041 0.00169 0.00127
Se9 -0.00159 -0.00243 -0.00802
Se10 -0.00101 0.00151 -0.00044
Se11 0.02361 0.06202 -0.04884
Se12 0.00207 -0.00329 -0.00026
Sr1 0.00032 0.00088 0.00095
Sr2 -0.00100 -0.00209 0.00106
Sr3 -0.00559 -0.00716 -0.00263
Sr4 -0.00036 0.01227 0.01226
Cd1 -0.00078 -0.00088 -0.00013
Cd2 0.00029 0.00034 0.00153
Cd3 0.00193 0.00261 -0.00125
Cd4 -0.00028 0.00204 0.00125
Eu1 -0.00199 0.01914 -0.00017
Eu2 0.00033 0.00049 -0.00151
Eu3 -0.00035 -0.00059 0.00058
Eu4 0.00252 -0.00458 0.00305

O26 moved by -0.00629 -0.01362 -0.00003; energy -168580.064627
O1 -0.00224 0.00063 0.00046
O2 -0.00012 -0.00085 0.00016
O3 -0.00100 -0.00299 0.00122
O4 -0.00012 -0.00105 0.00121
O5 -0.00847 -0.00972 0.03962
O6 -0.00516 -0.00175 0.00315
O7 0.00011 -0.00026 0.00040
O8 -0.00026 -0.00044 0.00102
O9 -0.00130 -0.00075 -0.00295
O10 -0.00003 -0.00351 -0.00088
O11 -0.00168 -0.00379 -0.00167
O12 -0.00620 -0.00528 -0.00427
O13 0.00004 -0.00012 0.00041
O14 -0.00049 -0.00029 0.00064
O15 -0.00010 0.00134 0.00002
O16 0.00099 0.00174 0.00246
O17 0.00207 -0.00419 0.00263
O18 0.00060 0.00152 -0.00098
O19 0.00076 0.00134 -0.00015
O20 0.00082 -0.00145 -0.00152
O21 -0.00084 -0.00032 -0.00023
O22 0.00133 -0.00104 0.00036
O23 0.00066 0.00423 0.00135
O24 -0.00342 0.00129 -0.00113
O25 -0.00004 0.00120 -0.00084
O26 0.02075 0.10932 -0.08323
O27 0.00824 0.00419 0.00687
O28 -0.00065 0.00051 0.00180
O29 -0.00043 0.00079 0.00071
O30 -0.00049 -0.00055 0.00009
O31 0.00288 -0.00421 -0.00067
O32 -0.00001 0.00222 0.00113
O33 -0.00250 0.00159 -0.00163
O34 0.00006 0.00060 0.00110
O35 0.00223 -0.00137 -0.00246
O36 0.00076 -0.00169 0.00023
Se1 0.00397 -0.00520 -0.00247
Se2 0.00016 0.00329 -0.00219
Se3 0.00034 0.00296 -0.00052
Se4 0.00314 -0.00380 -0.00146
Se5 -0.00139 0.00211 0.00024
Se6 -0.00094 0.00088 0.00023
Se7 0.00195 -0.00091 -0.00095
Se8 -0.00054 -0.00013 0.00187
Se9 0.00536 0.00059 0.00649
Se10 0.00124 -0.00153 -0.00275
Se11 -0.02421 -0.06147 0.04842
Se12 0.00124 0.00114 0.00134
Sr1 -0.00023 0.00004 -0.00014
Sr2 0.00107 0.00228 -0.00027
Sr3 0.00476 0.00525 0.00140
Sr4 -0.00156 -0.01208 -0.01210
Cd1 0.00028 -0.00046 0.00139
Cd2 0.00119 -0.00037 -0.00022
Cd3 -0.00028 -0.00231 0.00160
Cd4 -0.00086 -0.00139 -0.00164
Eu1 0.00147 -0.02040 0.00054
Eu2 -0.00103 0.00038 0.00011
Eu3 0.00028 0.00149 -0.00085
Eu4 -0.00223 0.00273 -0.00254

O26 moved by 0.00224 0.00085 0.01481; energy -168580.062236
O1 0.00353 0.00253 -0.00556
O2 -0.00043 0.00001 0.00093
O3 -0.00100 -0.00195 0.00006
O4 0.00118 -0.00017 -0.00374
O5 -0.01561 -0.03656 -0.00936
O6 -0.00482 -0.00235 0.00309
O7 -0.00108 -0.00256 0.00205
O8 -0.00032 -0.00052 0.00357
O9 0.00645 -0.00095 0.00774
O10 0.00010 0.00227 -0.00341
O11 -0.00165 -0.00203 -0.00029
O12 -0.00250 0.00161 -0.00360
O13 -0.00001 0.00004 0.00206
O14 -0.00041 -0.00073 0.00240
O15 -0.00037 0.00082 0.00239
O16 0.00137 -0.00519 0.01559
O17 0.00030 -0.00252 0.00112
O18 -0.00357 -0.00248 0.01272
O19 -0.00448 0.00039 -0.00042
O20 -0.00014 -0.00074 -0.00276
O21 -0.00089 0.00076 0.00006
O22 0.00422 -0.00247 0.00455
O23 0.00360 -0.00013 -0.00107
O24 0.00343 -0.00105 0.00322
O25 0.00270 0.00418 0.00095
O26 0.01896 0.06610 -0.43349
O27 0.03167 -0.01949 0.01357
O28 -0.00084 -0.00016 0.00468
O29 -0.00031 0.00055 0.00235
O30 -0.00018 -0.00014 -0.00137
O31 -0.00201 0.00269 -0.00447
O32 -0.00440 -0.00290 0.00055
O33 -0.00222 0.00311 -0.00682
O34 0.00214 0.00010 0.00085
O35 -0.00302 0.00364 0.00641
O36 0.00417 -0.00358 0.00560
Se1 -0.00594 -0.00155 0.00350
Se2 0.00022 -0.00330 0.00261
Se3 0.00062 0.00122 -0.00044
Se4 0.00818 0.00336 0.00446
Se5 -0.00372 -0.00071 -0.00617
Se6 -0.00006 0.00438 -0.00941
Se7 0.00197 -0.00033 -0.00342
Se8 0.00153 0.00493 -0.01004
Se9 0.00030 -0.00232 0.00444
Se10 0.00209 0.00217 -0.00435
Se11 -0.03237 -0.03003 0.38191
Se12 0.00090 0.00092 0.00234
Sr1 -0.00051 0.00188 -0.00183
Sr2 0.00014 0.00147 -0.00191
Sr3 0.00456 0.00204 0.00668
Sr4 -0.00291 0.01106 0.01999
Cd1 -0.00004 -0.00112 0.00524
Cd2 0.00152 -0.00086 -0.00418
Cd3 -0.00489 -0.00026 0.01125
Cd4 -0.00571 -0.00290 -0.01001
Eu1 -0.00054 0.00661 0.00501
Eu2 0.00235 -0.00673 -0.00698
Eu3 0.00063 0.00180 -0.00354
Eu4 -0.00194 0.00815 -0.00533

O26 moved by -0.00224 -0.00085 -0.01481; energy -168580.062053
O1 -0.00442 -0.00206 0.00568
O2 0.00084 0.00013 -0.00366
O3 0.00123 0.00221 0.00065
O4 -0.00127 0.00178 0.00407
O5 0.01599 0.03588 0.01016
O6 0.00568 0.00163 -0.00257
O7 0.00168 0.00308 -0.00245
O8 0.00052 0.00013 -0.00348
O9 -0.00655 -0.00022 -0.01105
O10 0.00000 -0.00268 0.00365
O11 0.00020 0.00265 0.00034
O12 0.00147 -0.00036 0.00561
O13 0.00071 0.00139 -0.00227
O14 -0.00026 0.00150 -0.00168
O15 -0.00013 0.00143 -0.00269
O16 0.00014 0.00514 -0.01955
O17 -0.00063 0.00211 -0.00192
O18 0.00452 0.00308 -0.01293
O19 0.00486 -0.00074 0.00003
O20 -0.00170 0.00113 0.00397
O21 -0.00092 -0.00039 0.00034
O22 -0.00256 0.00097 -0.00524
O23 -0.00395 0.00192 0.00166
O24 -0.00431 0.00081 -0.00276
O25 -0.00389 -0.00474 -0.00101
O26 -0.02248 -0.07947 0.46792
O27 -0.03242 0.02081 -0.01395
O28 -0.00027 0.00079 -0.00255
O29 -0.00029 0.00056 -0.00153
O30 -0.00104 0.00171 0.00187
O31 0.00242 -0.00165 0.00522
O32 0.00630 -0.00003 -0.00238
O33 0.00354 -0.00278 0.00599
O34 -0.00246 -0.00066 0.00150
O35 0.00396 -0.00466 -0.00832
O36 -0.00434 0.00101 -0.00678
Se1 0.00945 0.00011 -0.00447
Se2 0.00040 0.00126 -0.00602
Se3 -0.00051 -0.00244 0.00191
Se4 -0.01225 0.00045 -0.00431
Se5 0.00114 0.00270 0.00794
Se6 -0.00216 -0.00316 0.01311
Se7 0.00165 -0.00172 0.00307
Se8 -0.00253 -0.00346 0.01324
Se9 0.00335 0.00047 -0.00627
Se10 -0.00184 -0.00221 0.00116
Se11 0.03604 0.04064 -0.41734
Se12 0.00240 -0.00315 -0.00132
Sr1 0.00060 -0.00095 0.00271
Sr2 -0.00009 -0.00133 0.00276
Sr3 -0.00541 -0.00400 -0.00796
Sr4 0.00082 -0.00943 -0.01826
Cd1 -0.00047 -0.00021 -0.00405
Cd2 -0.00002 0.00083 0.00553
Cd3 0.00658 0.00060 -0.01106
Cd4 0.00466 0.00365 0.00973
Eu1 -0.00043 -0.00676 -0.00476
Eu2 -0.00309 0.00776 0.00559
Eu3 -0.00070 -0.00092 0.00327
Eu4 0.00220 -0.01014 0.00587

O27 moved by 0.01500 -0.00004 0.00001; energy -168580.062765
O1 0.00333 0.00003 -0.00095
O2 0.00084 -0.00035 -0.00094
O3 0.00126 -0.00089 0.00167
O4 -0.00139 0.00224 0.00179
O5 0.04590 0.02683 0.00714
O6 -0.00047 0.00062 -0.00113
O7 -0.00029 -0.00033 0.00009
O8 0.00026 0.00045 -0.00103
O9 0.00016 0.00007 -0.00188
O10 -0.00357 0.00212 0.00122
O11 -0.00080 0.00384 -0.00070
O12 -0.00307 0.00076 -0.00069
O13 -0.00060 -0.00079 0.00209
O14 -0.00032 0.00162 -0.00020
O15 0.00128 0.00105 -0.00053
O16 0.00039 -0.00049 0.00114
O17 0.00072 -0.00140 0.00027
O18 -0.00117 -0.00045 -0.00513
O19 0.01276 0.00477 -0.00226
O20 0.00066 -0.00462 -0.00081
O21 0.00022 -0.00151 0.00121
O22 0.00076 -0.00137 -0.00014
O23 0.00210 0.00055 0.00066
O24 0.00117 -0.00053 0.00110
O25 -0.00402 0.00520 -0.00189
O26 -0.00891 -0.00612 0.03548
O27 -0.35820 0.09609 -0.05654
O28 0.00165 -0.00075 0.00329
O29 0.00064 0.00242 0.00130
O30 0.00227 -0.00463 0.00150
O31 -0.00794 -0.00664 -0.00399
O32 -0.00066 -0.00141 -0.00213
O33 0.00083 0.00885 -0.00724
O34 0.03662 -0.00164 0.00895
O35 0.00026 0.00079 0.00112
O36 0.00261 -0.00780 0.00741
Se1 -0.00196 -0.00112 -0.00169
Se2 0.00554 -0.00024 -0.00401
Se3 -0.00152 0.00119 0.00074
Se4 0.00471 0.00064 0.00534
Se5 -0.00354 0.00140 -0.00381
Se6 0.00007 0.00117 -0.00032
Se7 0.00020 -0.00227 0.00054
Se8 -0.00250 -0.00054 0.00370
Se9 0.00288 -0.00620 0.00150
Se10 -0.01834 0.00168 -0.00286
Se11 0.27714 -0.11733 0.02623
Se12 0.00170 0.00526 -0.00096
Sr1 -0.00113 0.00151 0.00022
Sr2 0.00105 -0.00069 0.00032
Sr3 -0.00788 -0.00719 -0.00415
Sr4 0.00216 -0.00389 -0.00634
Cd1 -0.00346 -0.00190 0.00075
Cd2 -0.00068 -0.00033 0.00000
Cd3 0.00728 0.00029 -0.00279
Cd4 0.00459 -0.00150 -0.00446
Eu1 -0.00219 0.00768 -0.00280
Eu2 -0.00199 0.00536 0.00397
Eu3 -0.00154 0.00086 -0.00020
Eu4 0.01405 -0.00042 0.00181

O27 moved by -0.01500 0.00004 -0.00001; energy -168580.062879
O1 -0.00420 0.00044 0.00110
O2 -0.00045 0.00048 -0.00173
O3 -0.00104 0.00110 -0.00091
O4 0.00130 -0.00067 -0.00148
O5 -0.04391 -0.02741 -0.00647
O6 0.00130 -0.00135 0.00168
O7 0.00090 0.00088 -0.00049
O8 -0.00008 -0.00089 0.00111
O9 -0.00029 -0.00127 -0.00139
O10 0.00365 -0.00253 -0.00092
O11 -0.00070 -0.00322 0.00069
O12 0.00189 0.00041 0.00256
O13 0.00129 0.00218 -0.00228
O14 -0.00034 -0.00088 0.00090
O15 -0.00176 0.00119 0.00023
O16 0.00104 0.00056 -0.00526
O17 -0.00101 0.00091 -0.00099
O18 0.00200 0.00104 0.00515
O19 -0.01236 -0.00513 0.00180
O20 -0.00246 0.00494 0.00196
O21 -0.00205 0.00189 -0.00086
O22 0.00087 -0.00011 -0.00056
O23 -0.00239 0.00128 0.00001
O24 -0.00205 0.00030 -0.00059
O25 0.00287 -0.00557 0.00175
O26 0.00839 0.00420 -0.03277
O27 0.33592 -0.08495 0.04907
O28 -0.00276 0.00140 -0.00126
O29 -0.00123 -0.00130 -0.00048
O30 -0.00349 0.00625 -0.00102
O31 0.00835 0.00765 0.00467
O32 0.00262 -0.00146 0.00032
O33 0.00047 -0.00861 0.00647
O34 -0.03747 0.00091 -0.00681
O35 0.00076 -0.00183 -0.00309
O36 -0.00269 0.00517 -0.00855
Se1 0.00543 -0.00040 0.00056
Se2 -0.00489 -0.00174 0.00060
Se3 0.00162 -0.00235 0.00066
Se4 -0.00875 0.00311 -0.00532
Se5 0.00094 0.00064 0.00552
Se6 -0.00230 0.00001 0.00397
Se7 0.00340 0.00022 -0.00090
Se8 0.00152 0.00210 -0.00055
Se9 0.00081 0.00431 -0.00306
Se10 0.01846 -0.00170 -0.00024
Se11 -0.25458 0.10784 -0.02121
Se12 0.00159 -0.00747 0.00206
Sr1 0.00122 -0.00056 0.00060
Sr2 -0.00098 0.00087 0.00048
Sr3 0.00701 0.00518 0.00285
Sr4 -0.00392 0.00414 0.00614
Cd1 0.00291 0.00060 0.00048
Cd2 0.00215 0.00030 0.00134
Cd3 -0.00701 0.00030 0.00445
Cd4 -0.00591 0.00203 0.00373
Eu1 0.00118 -0.00772 0.00285
Eu2 0.00131 -0.00441 -0.00525
Eu3 0.00149 0.00001 -0.00004
Eu4 -0.01366 -0.00132 -0.00130

O27 moved by 0.00629 0.01362 0.00003; energy -168580.064805
O1 0.00019 -0.00048 0.00028
O2 0.00022 -0.00017 -0.00105
O3 0.00033 0.00044 0.00070
O4 0.00044 0.00361 0.00058
O5 0.04428 -0.01372 0.00493
O6 0.00132 0.00108 -0.00115
O7 0.00057 0.00089 -0.00011
O8 0.00161 -0.00224 -0.00253
O9 -0.00005 -0.00100 -0.00188
O10 0.00088 -0.00007 0.00097
O11 0.00214 0.00601 0.00107
O12 -0.00093 0.00261 0.00017
O13 0.00036 0.00104 -0.00020
O14 -0.00068 0.00378 -0.00126
O15 -0.00066 0.00169 -0.00032
O16 0.00061 0.00003 -0.00203
O17 -0.00048 0.00004 -0.00025
O18 -0.00117 -0.00288 0.00062
O19 0.00010 -0.00033 -0.00016
O20 -0.00204 0.00212 0.00109
O21 -0.00241 0.00108 -0.00045
O22 0.00065 -0.00050 0.00011
O23 -0.00002 0.00088 0.00005
O24 -0.00036 -0.00020 0.00009
O25 -0.00061 0.00936 -0.00003
O26 -0.00489 -0.00628 -0.00292
O27 -0.06341 -0.06254 -0.01060
O28 -0.00018 -0.00058 0.00265
O29 0.00059 0.00188 0.00068
O30 -0.00110 0.00051 0.00034
O31 -0.00069 0.00364 0.00725
O32 0.00092 -0.00235 -0.00203
O33 0.00221 0.00391 -0.00465
O34 0.01366 -0.00346 0.00320
O35 0.00025 -0.00165 -0.00132
O36 -0.00305 -0.00347 -0.00310
Se1 0.00174 -0.00001 -0.00078
Se2 -0.00178 -0.00409 -0.00281
Se3 0.00035 -0.00037 0.00035
Se4 -0.00088 0.00077 0.00473
Se5 -0.00075 0.00150 0.00171
Se6 -0.00109 0.00019 0.00115
Se7 0.00110 -0.00325 0.00216
Se8 -0.00086 0.00327 0.00242
Se9 -0.00186 -0.01067 0.00176
Se10 -0.00424 0.00316 -0.00281
Se11 0.00527 0.06148 0.00113
Se12 0.00463 -0.00270 0.00019
Sr1 -0.00005 -0.00024 0.00041
Sr2 -0.00028 -0.00077 0.00063
Sr3 -0.00314 -0.00359 -0.00192
Sr4 -0.00088 0.00224 -0.00035
Cd1 -0.00136 -0.00318 0.00046
Cd2 0.00058 0.00040 0.00061
Cd3 0.00680 0.00431 -0.00409
Cd4 0.00427 0.01004 0.00727
Eu1 0.00028 -0.00172 0.00082
Eu2 0.00102 -0.00081 -0.00223
Eu3 -0.00046 -0.00018 -0.00019
Eu4 0.00295 0.00154 0.00063

O27 moved by -0.00629 -0.01362 -0.00003; energy -168580.064801
O1 -0.00111 0.00095 -0.00013
O2 0.00018 0.00029 -0.00165
O3 -0.00011 -0.00022 0.00002
O4 -0.00053 -0.00201 -0.00022
O5 -0.04322 0.01250 -0.00441
O6 -0.00045 -0.00180 0.00168
O7 0.00006 -0.00032 -0.00030
O8 -0.00139 0.00177 0.00257
O9 -0.00012 -0.00020 -0.00145
O10 -0.00076 -0.00039 -0.00068
O11 -0.00356 -0.00545 -0.00103
O12 -0.00017 -0.00146 0.00179
O13 0.00033 0.00036 -0.00001
O14 -0.00001 -0.00296 0.00193
O15 0.00014 0.00057 0.00001
O16 0.00084 0.00005 -0.00218
O17 0.00018 -0.00052 -0.00050
O18 0.00211 0.00347 -0.00067
O19 0.00022 -0.00001 -0.00026
O20 0.00021 -0.00176 0.00008
O21 0.00060 -0.00070 0.00082
O22 0.00099 -0.00097 -0.00083
O23 -0.00030 0.00095 0.00060
O24 -0.00054 -0.00001 0.00037
O25 -0.00053 -0.01008 -0.00018
O26 0.00457 0.00462 0.00479
O27 0.06402 0.06166 0.01235
O28 -0.00093 0.00121 -0.00053
O29 -0.00119 -0.00074 0.00013
O30 -0.00012 0.00104 0.00016
O31 0.00106 -0.00258 -0.00639
O32 0.00106 -0.00051 0.00020
O33 -0.00094 -0.00362 0.00393
O34 -0.01416 0.00290 -0.00088
O35 0.00077 0.00059 -0.00068
O36 0.00285 0.00087 0.00191
Se1 0.00179 -0.00152 -0.00028
Se2 0.00234 0.00208 -0.00065
Se3 -0.00022 -0.00081 0.00109
Se4 -0.00324 0.00297 -0.00472
Se5 -0.00182 0.00055 0.00008
Se6 -0.00116 0.00099 0.00258
Se7 0.00253 0.00117 -0.00245
Se8 -0.00010 -0.00171 0.00078
Se9 0.00559 0.00892 -0.00350
Se10 0.00452 -0.00317 -0.00037
Se11 -0.00726 -0.05922 -0.00246
Se12 -0.00131 0.00050 0.00084
Sr1 0.00015 0.00117 0.00043
Sr2 0.00033 0.00094 0.00020
Sr3 0.00233 0.00170 0.00066
Sr4 -0.00091 -0.00191 0.00026
Cd1 0.00087 0.00183 0.00075
Cd2 0.00090 -0.00043 0.00074
Cd3 -0.00498 -0.00391 0.00422
Cd4 -0.00553 -0.00939 -0.00810
Eu1 -0.00127 0.00154 -0.00070
Eu2 -0.00174 0.00171 0.00083
Eu3 0.00038 0.00107 -0.00005
Eu4 -0.00225 -0.00254 -0.00060

O27 moved by 0.00224 0.00085 0.01481; energy -168580.064366
O1 0.00030 0.00035 -0.00060
O2 -0.00022 -0.00032 0.00141
O3 0.00016 -0.00038 0.00143
O4 0.00045 0.00192 -0.00443
O5 0.02012 0.00567 -0.00859
O6 -0.00047 -0.00129 0.00258
O7 0.00011 0.00008 0.00088
O8 -0.00014 -0.00226 0.00006
O9 0.00217 -0.00115 0.00205
O10 0.00206 0.00008 0.00149
O11 -0.00120 0.00174 -0.00168
O12 -0.00247 0.00083 -0.00283
O13 -0.00094 -0.00136 0.00339
O14 0.00011 -0.00028 -0.00008
O15 0.00042 0.00098 0.00076
O16 0.00043 -0.00047 0.00242
O17 -0.00022 -0.00089 0.00104
O18 -0.01026 0.00046 0.00993
O19 0.00156 0.00075 -0.00105
O20 -0.00058 -0.00050 -0.00116
O21 -0.00141 0.00042 -0.00139
O22 0.00124 -0.00082 0.00105
O23 0.00064 0.00099 0.00077
O24 0.00064 -0.00029 0.00232
O25 -0.00064 0.00961 -0.00349
O26 0.03158 -0.02469 0.01540
O27 -0.09883 0.02052 -0.12907
O28 -0.00043 0.00018 0.00089
O29 0.00051 0.00151 0.00132
O30 -0.00014 0.00209 -0.00175
O31 0.00318 0.01297 0.00874
O32 0.00038 -0.00159 0.00140
O33 -0.00113 -0.00413 0.00119
O34 0.01285 -0.00215 -0.00310
O35 0.00079 0.00147 0.00234
O36 0.00647 -0.01013 0.01027
Se1 -0.00044 -0.00099 -0.00236
Se2 -0.00404 -0.00567 0.00108
Se3 0.00051 0.00021 -0.00208
Se4 -0.00155 0.00364 -0.00364
Se5 -0.00395 0.00119 -0.00654
Se6 -0.00078 0.00056 -0.00230
Se7 0.00086 -0.00149 -0.00085
Se8 -0.00036 0.00591 -0.00353
Se9 -0.00078 -0.00407 0.00715
Se10 -0.00360 0.00089 -0.00159
Se11 0.05010 -0.01560 0.06751
Se12 0.00082 -0.00099 0.00442
Sr1 0.00033 0.00103 -0.00200
Sr2 0.00018 0.00112 -0.00243
Sr3 -0.00278 -0.00324 -0.00031
Sr4 -0.00148 -0.00222 -0.00838
Cd1 0.00042 -0.00139 0.00377
Cd2 0.00036 -0.00068 -0.00203
Cd3 -0.00668 0.00094 0.01690
Cd4 0.00360 0.00677 0.01572
Eu1 -0.00143 0.00488 -0.00018
Eu2 0.00066 -0.00046 -0.00001
Eu3 0.00011 0.00069 -0.00059
Eu4 0.00275 -0.00091 0.00836

O27 moved by -0.00224 -0.00085 -0.01481; energy -168580.064355
O1 -0.00119 0.00013 0.00071
O2 0.00063 0.00045 -0.00411
O3 0.00003 0.00060 -0.00072
O4 -0.00054 -0.00034 0.00473
O5 -0.02016 -0.00699 0.00872
O6 0.00133 0.00058 -0.00206
O7 0.00051 0.00047 -0.00129
O8 0.00033 0.00189 0.00005
O9 -0.00234 -0.00003 -0.00540
O10 -0.00193 -0.00054 -0.00122
O11 -0.00026 -0.00120 0.00171
O12 0.00135 0.00032 0.00477
O13 0.00166 0.00278 -0.00362
O14 -0.00079 0.00104 0.00079
O15 -0.00093 0.00127 -0.00105
O16 0.00102 0.00054 -0.00659
O17 -0.00009 0.00041 -0.00178
O18 0.01146 0.00011 -0.01027
O19 -0.00126 -0.00109 0.00063
O20 -0.00124 0.00085 0.00232
O21 -0.00040 -0.00003 0.00178
O22 0.00040 -0.00066 -0.00175
O23 -0.00093 0.00085 -0.00012
O24 -0.00154 0.00007 -0.00186
O25 -0.00049 -0.01029 0.00345
O26 -0.03099 0.02222 -0.01273
O27 0.09836 -0.01746 0.13114
O28 -0.00068 0.00045 0.00125
O29 -0.00108 -0.00037 -0.00049
O30 -0.00107 -0.00056 0.00225
O31 -0.00279 -0.01171 -0.00783
O32 0.00159 -0.00130 -0.00323
O33 0.00242 0.00444 -0.00200
O34 -0.01330 0.00161 0.00556
O35 0.00022 -0.00255 -0.00434
O36 -0.00673 0.00778 -0.01166
Se1 0.00393 -0.00056 0.00132
Se2 0.00457 0.00367 -0.00445
Se3 -0.00038 -0.00139 0.00353
Se4 -0.00251 0.00012 0.00370
Se5 0.00138 0.00087 0.00837
Se6 -0.00146 0.00064 0.00601
Se7 0.00276 -0.00057 0.00050
Se8 -0.00060 -0.00447 0.00675
Se9 0.00453 0.00227 -0.00888
Se10 0.00389 -0.00092 -0.00161
Se11 -0.04905 0.01629 -0.06891
Se12 0.00250 -0.00120 -0.00340
Sr1 -0.00024 -0.00010 0.00284
Sr2 -0.00013 -0.00096 0.00327
Sr3 0.00200 0.00136 -0.00091
Sr4 -0.00030 0.00251 0.00824
Cd1 -0.00093 0.00006 -0.00254
Cd2 0.00113 0.00065 0.00337
Cd3 0.00766 -0.00057 -0.01635
Cd4 -0.00567 -0.00706 -0.01795
Eu1 0.00043 -0.00498 0.00031
Eu2 -0.00138 0.00137 -0.00141
Eu3 -0.00018 0.00020 0.00031
Eu4 -0.00252 -0.00095 -0.00789

O28 moved by 0.01500 -0.00004 0.00001; energy -168580.065012
O1 -0.00143 0.00041 -0.00031
O2 -0.00140 -0.00013 0.00067
O3 -0.00007 0.00000 0.00038
O4 0.00012 0.00067 -0.00004
O5 0.00075 -0.00032 -0.00015
O6 0.00044 -0.00068 0.00049
O7 0.00092 -0.00025 0.00012
O8 0.00484 -0.00264 0.00193
O9 0.00562 -0.00245 0.00171
O10 0.00068 -0.00049 0.00013
O11 -0.00025 -0.00087 -0.00074
O12 -0.00057 0.00032 0.00074
O13 0.00465 0.00216 -0.00269
O14 -0.00061 0.00021 0.00192
O15 -0.00282 0.00340 0.00013
O16 0.00099 0.00003 -0.00187
O17 -0.00079 -0.00054 -0.00063
O18 0.00432 0.00117 -0.00279
O19 -0.00543 0.00410 -0.01334
O20 -0.00082 0.00150 0.00105
O21 -0.00095 0.00189 0.00112
O22 0.00048 -0.00163 0.00034
O23 -0.00013 0.00123 -0.00023
O24 -0.00076 0.00042 0.00082
O25 -0.00009 -0.00051 -0.00006
O26 0.00027 -0.00099 0.00072
O27 0.00207 -0.00013 -0.00012
O28 -0.05472 0.01234 -0.00117
O29 0.00078 -0.00832 -0.00082
O30 -0.00188 0.00070 0.00018
O31 0.00040 0.00076 0.00030
O32 0.00109 -0.00160 -0.00126
O33 0.00107 -0.00080 0.00068
O34 -0.00493 0.00082 0.03350
O35 0.00374 0.00007 -0.00482
O36 0.00393 -0.00033 -0.00047
Se1 0.00144 -0.00082 -0.00090
Se2 -0.00021 -0.00105 -0.00131
Se3 0.00095 -0.00024 0.00052
Se4 -0.00233 0.00213 -0.00028
Se5 -0.00537 -0.00092 0.00370
Se6 -0.00228 0.00116 0.00164
Se7 0.00601 0.00101 -0.00105
Se8 -0.00516 0.00076 0.00263
Se9 0.00165 0.00017 -0.00053
Se10 0.04863 -0.00494 -0.01718
Se11 -0.00226 0.00059 0.00014
Se12 0.00143 -0.00213 -0.00171
Sr1 0.00093 -0.00101 0.00098
Sr2 -0.00163 0.00190 -0.00042
Sr3 -0.00081 0.00002 0.00018
Sr4 -0.00299 0.00046 0.00032
Cd1 0.00243 -0.00104 0.00067
Cd2 0.00574 -0.00121 -0.00034
Cd3 0.00037 -0.00169 -0.00238
Cd4 -0.00811 0.00383 -0.00084
Eu1 -0.00071 -0.00019 0.00008
Eu2 -0.00114 -0.00277 -0.00027
Eu3 0.00660 -0.00325 0.00012
Eu4 -0.00271 -0.00027 0.00077

O28 moved by -0.01500 0.00004 -0.00001; energy -168580.065029
O1 0.00054 0.00008 0.00038
O2 0.00182 0.00027 -0.00343
O3 0.00027 0.00022 0.00033
O4 -0.00021 0.00094 0.00035
O5 -0.00063 -0.00082 0.00052
O6 0.00041 -0.00002 0.00003
O7 -0.00029 0.00080 -0.00052
O8 -0.00473 0.00229 -0.00191
O9 -0.00587 0.00129 -0.00509
O10 -0.00057 0.00005 0.00013
O11 -0.00121 0.00146 0.00077
O12 -0.00057 0.00083 0.00118
O13 -0.00392 -0.00074 0.00246
O14 -0.00007 0.00058 -0.00119
O15 0.00232 -0.00113 -0.00042
O16 0.00046 0.00003 -0.00231
O17 0.00050 0.00007 -0.00012
O18 -0.00340 -0.00059 0.00274
O19 0.00601 -0.00427 0.01304
O20 -0.00100 -0.00115 0.00011
O21 -0.00086 -0.00151 -0.00072
O22 0.00116 0.00015 -0.00104
O23 -0.00016 0.00060 0.00086
O24 -0.00014 -0.00064 -0.00039
O25 -0.00109 -0.00002 -0.00005
O26 -0.00060 -0.00081 0.00142
O27 -0.00235 0.00108 0.00022
O28 0.05354 -0.01208 0.00575
O29 -0.00140 0.00934 0.00163
O30 0.00064 0.00082 0.00031
O31 -0.00001 0.00033 0.00047
O32 0.00087 -0.00129 -0.00058
O33 0.00022 0.00113 -0.00150
O34 0.00465 -0.00155 -0.03060
O35 -0.00271 -0.00113 0.00275
O36 -0.00401 -0.00221 -0.00071
Se1 0.00203 -0.00073 -0.00011
Se2 0.00078 -0.00097 -0.00209
Se3 -0.00083 -0.00094 0.00094
Se4 -0.00172 0.00162 0.00035
Se5 0.00280 0.00295 -0.00186
Se6 0.00004 0.00005 0.00205
Se7 -0.00236 -0.00309 0.00068
Se8 0.00415 0.00074 0.00051
Se9 0.00209 -0.00200 -0.00116
Se10 -0.04837 0.00511 0.01108
Se11 0.00225 0.00068 -0.00105
Se12 0.00189 -0.00005 0.00272
Sr1 -0.00084 0.00192 -0.00013
Sr2 0.00168 -0.00176 0.00127
Sr3 -0.00005 -0.00190 -0.00140
Sr4 0.00122 -0.00015 -0.00045
Cd1 -0.00291 -0.00035 0.00059
Cd2 -0.00435 0.00131 0.00182
Cd3 0.00140 0.00201 0.00269
Cd4 0.00701 -0.00307 0.00045
Eu1 -0.00029 0.00008 0.00003
Eu2 0.00037 0.00372 -0.00114
Eu3 -0.00662 0.00411 -0.00042
Eu4 0.00298 -0.00167 -0.00028

O28 moved by 0.00629 0.01362 0.00003; energy -168580.064787
O1 -0.00104 -0.00130 0.00194
O2 -0.00034 -0.00139 -0.00544
O3 -0.00038 0.00041 -0.00014
O4 -0.00005 0.00131 -0.00025
O5 -0.00103 -0.00202 0.00004
O6 0.00049 0.00017 0.00018
O7 -0.00201 0.00390 -0.00280
O8 -0.00114 -0.00376 -0.00123
O9 0.00338 -0.00245 -0.00027
O10 -0.00011 -0.00027 -0.00002
O11 -0.00218 0.00211 0.00184
O12 -0.00059 0.00111 0.00119
O13 0.00549 0.00196 -0.00267
O14 -0.00038 0.00215 -0.00074
O15 -0.00010 0.00771 0.00137
O16 0.00109 0.00063 -0.00312
O17 -0.00002 0.00030 -0.00094
O18 0.00224 -0.00012 -0.00073
O19 0.00173 0.00270 -0.03849
O20 0.00008 0.00392 0.00174
O21 0.00277 0.00373 0.00366
O22 0.00198 0.00239 -0.00110
O23 0.00034 0.00060 -0.00149
O24 -0.00016 -0.00042 0.00139
O25 -0.00041 0.00092 -0.00025
O26 -0.00003 -0.00111 0.00051
O27 -0.00020 -0.00022 0.00002
O28 -0.01238 -0.08864 0.04825
O29 -0.00585 0.00511 0.00159
O30 -0.00031 0.00044 0.00064
O31 0.00035 0.00044 0.00017
O32 0.00074 -0.00168 -0.00090
O33 -0.00006 0.00049 -0.00112
O34 -0.00547 -0.00578 -0.00409
O35 0.00174 -0.00354 -0.00318
O36 0.00304 -0.00231 0.00002
Se1 0.00247 0.00116 -0.00106
Se2 0.00012 -0.00131 -0.00094
Se3 0.00008 -0.00081 0.00168
Se4 -0.00164 0.00156 0.00054
Se5 -0.00666 0.00516 0.00334
Se6 -0.00124 -0.00254 0.00267
Se7 0.00357 -0.00549 0.00048
Se8 -0.00248 0.00566 0.00411
Se9 0.00219 -0.00310 -0.00129
Se10 0.01662 0.05669 -0.00889
Se11 -0.00097 0.00215 0.00070
Se12 -0.00072 -0.00313 -0.00414
Sr1 -0.00104 -0.00175 0.00053
Sr2 0.00018 0.00049 0.00062
Sr3 0.00042 -0.00165 -0.00190
Sr4 -0.00160 0.00049 0.00048
Cd1 0.00278 -0.00432 0.00351
Cd2 0.00219 0.00875 0.00428
Cd3 0.00073 0.00130 0.00111
Cd4 -0.00003 0.00306 -0.00077
Eu1 -0.00092 -0.00092 0.00077
Eu2 -0.00540 -0.00499 -0.00148
Eu3 0.00028 0.01740 0.00019
Eu4 -0.00021 -0.00131 -0.00016

O28 moved by -0.00629 -0.01362 -0.00003; energy -168580.064793
O1 0.00017 0.00179 -0.00188
O2 0.00074 0.00149 0.00266
O3 0.00057 -0.00019 0.00084
O4 -0.00004 0.00029 0.00057
O5 0.00113 0.00089 0.00032
O6 0.00037 -0.00087 0.00033
O7 0.00259 -0.00328 0.00234
O8 0.00134 0.00332 0.00132
O9 -0.00356 0.00127 -0.00306
O10 0.00022 -0.00017 0.00029
O11 0.00071 -0.00152 -0.00178
O12 -0.00055 0.00004 0.00073
O13 -0.00471 -0.00055 0.00243
O14 -0.00030 -0.00137 0.00145
O15 -0.00037 -0.00556 -0.00172
O16 0.00035 -0.00055 -0.00108
O17 -0.00028 -0.00077 0.00019
O18 -0.00129 0.00072 0.00064
O19 -0.00147 -0.00330 0.03892
O20 -0.00189 -0.00357 -0.00056
O21 -0.00450 -0.00328 -0.00322
O22 -0.00033 -0.00383 0.00038
O23 -0.00064 0.00125 0.00214
O24 -0.00073 0.00020 -0.00095
O25 -0.00078 -0.00143 0.00014
O26 -0.00030 -0.00068 0.00163
O27 -0.00011 0.00118 0.00006
O28 0.01140 0.08749 -0.04408
O29 0.00532 -0.00395 -0.00078
O30 -0.00095 0.00104 -0.00014
O31 0.00005 0.00064 0.00060
O32 0.00122 -0.00120 -0.00094
O33 0.00134 -0.00014 0.00028
O34 0.00490 0.00541 0.00633
O35 -0.00071 0.00243 0.00116
O36 -0.00315 -0.00031 -0.00116
Se1 0.00099 -0.00274 0.00004
Se2 0.00045 -0.00071 -0.00246
Se3 0.00004 -0.00037 -0.00022
Se4 -0.00241 0.00219 -0.00046
Se5 0.00404 -0.00301 -0.00159
Se6 -0.00101 0.00368 0.00105
Se7 -0.00002 0.00344 -0.00084
Se8 0.00151 -0.00413 -0.00092
Se9 0.00155 0.00125 -0.00040
Se10 -0.01605 -0.05622 0.00361
Se11 0.00098 -0.00091 -0.00160
Se12 0.00400 0.00098 0.00506
Sr1 0.00112 0.00266 0.00034
Sr2 -0.00011 -0.00033 0.00022
Sr3 -0.00128 -0.00023 0.00068
Sr4 -0.00017 -0.00020 -0.00061
Cd1 -0.00332 0.00293 -0.00225
Cd2 -0.00060 -0.00867 -0.00311
Cd3 0.00105 -0.00096 -0.00077
Cd4 -0.00097 -0.00236 0.00037
Eu1 -0.00007 0.00082 -0.00066
Eu2 0.00468 0.00594 0.00008
Eu3 -0.00070 -0.01538 -0.00065
Eu4 0.00047 -0.00060 0.00067

O28 moved by 0.00224 0.00085 0.01481; energy -168580.062188
O1 -0.00425 -0.00232 0.01259
O2 0.00149 -0.00983 0.01998
O3 0.00378 -0.00198 0.00577
O4 -0.00003 -0.00023 0.00150
O5 -0.00485 -0.00047 0.00052
O6 -0.00054 -0.00183 0.00303
O7 0.00032 -0.00186 0.00108
O8 0.00436 -0.00199 -0.00129
O9 0.00540 -0.00217 0.00197
O10 0.00026 -0.00037 0.00259
O11 -0.00018 -0.00057 -0.00316
O12 -0.00055 0.00092 0.00086
O13 -0.00429 -0.00144 0.00211
O14 0.00142 -0.00100 -0.00699
O15 0.00018 0.00904 -0.00362
O16 0.00025 -0.00007 0.00054
O17 -0.00184 -0.00361 0.00212
O18 0.00532 0.00263 -0.00667
O19 -0.01487 -0.03918 -0.00405
O20 -0.00177 -0.00264 0.00010
O21 -0.00281 0.00067 -0.00440
O22 -0.00032 -0.00270 -0.00099
O23 -0.00084 0.00084 0.00496
O24 0.00373 -0.00071 0.00908
O25 -0.00023 -0.00110 -0.00176
O26 -0.00056 -0.00151 0.00472
O27 0.00240 0.00106 -0.00054
O28 -0.01100 0.05310 -0.44564
O29 -0.00619 0.00758 -0.00608
O30 0.00290 0.00550 0.00147
O31 0.00049 0.00115 0.00236
O32 0.00091 0.00113 0.00291
O33 0.00468 -0.00260 0.00604
O34 0.03607 -0.01873 0.01039
O35 -0.00823 -0.00495 0.00140
O36 -0.00298 0.00175 -0.00734
Se1 0.00358 0.00288 -0.01250
Se2 0.00012 -0.00058 -0.00466
Se3 0.00158 0.00334 -0.01218
Se4 -0.00351 0.00162 -0.00661
Se5 0.00910 0.00527 0.00689
Se6 -0.00017 0.00214 0.00030
Se7 0.00186 -0.00591 0.00703
Se8 -0.00949 0.00051 0.00634
Se9 0.00107 0.00112 0.00092
Se10 -0.00741 -0.00348 0.41177
Se11 0.00279 0.00328 -0.00271
Se12 -0.00007 -0.00272 0.00639
Sr1 0.00027 0.00219 -0.00266
Sr2 -0.00059 0.00212 -0.00227
Sr3 0.00248 -0.00852 -0.00738
Sr4 -0.00056 -0.00147 -0.00537
Cd1 -0.00369 0.01005 -0.00529
Cd2 0.00236 -0.00101 0.00010
Cd3 -0.00478 -0.00359 -0.01071
Cd4 -0.00667 0.00044 0.01196
Eu1 0.00006 0.00171 -0.00372
Eu2 0.00387 0.00255 0.00805
Eu3 0.00007 0.00814 0.00564
Eu4 0.00009 -0.00154 0.00507

O28 moved by -0.00224 -0.00085 -0.01481; energy -168580.062327
O1 0.00334 0.00278 -0.01233
O2 -0.00122 0.01026 -0.02294
O3 -0.00360 0.00221 -0.00505
O4 -0.00006 0.00182 -0.00119
O5 0.00492 -0.00064 -0.00019
O6 0.00139 0.00110 -0.00248
O7 0.00034 0.00235 -0.00143
O8 -0.00410 0.00161 0.00144
O9 -0.00557 0.00102 -0.00528
O10 -0.00015 -0.00007 -0.00230
O11 -0.00125 0.00107 0.00312
O12 -0.00059 0.00023 0.00103
O13 0.00497 0.00285 -0.00229
O14 -0.00208 0.00175 0.00766
O15 -0.00068 -0.00688 0.00339
O16 0.00118 0.00013 -0.00467
O17 0.00156 0.00316 -0.00285
O18 -0.00438 -0.00201 0.00659
O19 0.01491 0.03831 0.00347
O20 -0.00006 0.00291 0.00103
O21 0.00090 -0.00036 0.00469
O22 0.00192 0.00117 0.00030
O23 0.00054 0.00096 -0.00430
O24 -0.00464 0.00046 -0.00860
O25 -0.00094 0.00054 0.00164
O26 0.00023 -0.00028 -0.00256
O27 -0.00263 -0.00009 0.00062
O28 0.00974 -0.04404 0.41317
O29 0.00561 -0.00641 0.00698
O30 -0.00408 -0.00392 -0.00103
O31 -0.00008 -0.00006 -0.00157
O32 0.00105 -0.00399 -0.00470
O33 -0.00335 0.00290 -0.00680
O34 -0.03581 0.01794 -0.00764
O35 0.00940 0.00401 -0.00340
O36 0.00278 -0.00434 0.00619
Se1 -0.00006 -0.00437 0.01138
Se2 0.00044 -0.00145 0.00124
Se3 -0.00146 -0.00453 0.01356
Se4 -0.00056 0.00214 0.00663
Se5 -0.01167 -0.00329 -0.00525
Se6 -0.00205 -0.00089 0.00336
Se7 0.00170 0.00383 -0.00735
Se8 0.00849 0.00089 -0.00325
Se9 0.00266 -0.00288 -0.00256
Se10 0.00741 -0.00336 -0.37867
Se11 -0.00280 -0.00202 0.00180
Se12 0.00344 0.00057 -0.00520
Sr1 -0.00016 -0.00123 0.00347
Sr2 0.00065 -0.00195 0.00305
Sr3 -0.00329 0.00650 0.00614
Sr4 -0.00122 0.00176 0.00519
Cd1 0.00316 -0.01129 0.00650
Cd2 -0.00063 0.00008 -0.00039
Cd3 0.00645 0.00383 0.01090
Cd4 0.00560 0.00022 -0.01218
Eu1 -0.00105 -0.00180 0.00381
Eu2 -0.00457 -0.00159 -0.00935
Eu3 -0.00017 -0.00721 -0.00609
Eu4 0.00016 -0.00037 -0.00449

O29 moved by 0.01500 -0.00004 0.00001; energy -168580.063867
O1 -0.00077 -0.00027 0.00064
O2 0.00023 -0.00071 -0.00133
O3 0.00046 -0.00046 0.00033
O4 -0.00055 0.00153 -0.00119
O5 0.00037 0.00022 -0.00001
O6 -0.00107 -0.00041 0.00170
O7 0.00145 -0.00514 -0.00209
O8 0.00010 0.00057 0.00038
O9 0.00074 -0.00004 -0.00200
O10 -0.00039 0.00027 -0.00020
O11 -0.00194 -0.00218 -0.00016
O12 -0.00025 -0.00048 0.00343
O13 0.00252 0.00463 -0.00084
O14 -0.00213 0.00752 -0.01815
O15 0.04644 0.03268 0.01242
O16 0.00228 -0.00176 -0.00888
O17 0.00061 -0.00013 -0.00048
O18 0.00509 0.00191 -0.00074
O19 0.00052 -0.00274 -0.00160
O20 0.00037 0.00098 -0.00026
O21 0.00044 0.00062 0.00056
O22 0.01123 -0.00685 -0.00002
O23 0.00055 0.00099 0.00052
O24 0.00144 -0.00116 0.00274
O25 0.00489 -0.00816 0.00949
O26 0.00001 -0.00083 0.00104
O27 0.00079 0.00103 0.00066
O28 0.00056 -0.00634 -0.00473
O29 -0.20736 -0.16526 -0.02760
O30 0.00014 0.00114 -0.00038
O31 0.00028 0.00126 0.00026
O32 -0.00089 -0.00105 -0.00010
O33 0.00018 -0.00002 0.00003
O34 -0.00904 0.00239 0.00579
O35 -0.00168 0.00476 -0.00363
O36 0.00040 0.00377 -0.00141
Se1 0.00051 -0.00051 -0.00180
Se2 0.00021 -0.00201 -0.00094
Se3 -0.00015 0.00016 0.00072
Se4 -0.00082 0.00235 -0.00058
Se5 -0.00234 -0.00389 0.00333
Se6 -0.00574 0.00794 0.00736
Se7 0.12790 0.12651 0.01260
Se8 -0.00335 -0.00078 0.00302
Se9 0.00723 0.00567 -0.00836
Se10 0.00549 0.00086 0.00310
Se11 -0.00185 0.00000 -0.00109
Se12 -0.00008 -0.00258 0.00096
Sr1 -0.00427 -0.00249 -0.00442
Sr2 0.00204 -0.00008 -0.00004
Sr3 -0.00071 -0.00007 -0.00095
Sr4 -0.00088 -0.00156 0.00201
Cd1 0.00071 0.00110 0.00444
Cd2 0.01768 -0.00060 0.00623
Cd3 0.00127 -0.00033 -0.00070
Cd4 0.01227 0.00833 0.00716
Eu1 -0.00162 0.00057 0.00121
Eu2 -0.00983 0.00112 0.00277
Eu3 -0.00095 0.00323 -0.00113
Eu4 0.00126 -0.00519 0.00083

O29 moved by -0.01500 0.00004 -0.00001; energy -168580.063855
O1 -0.00013 0.00074 -0.00052
O2 0.00018 0.00081 -0.00135
O3 -0.00025 0.00067 0.00040
O4 0.00046 0.00008 0.00149
O5 -0.00028 -0.00134 0.00037
O6 0.00193 -0.00030 -0.00113
O7 -0.00084 0.00559 0.00161
O8 0.00009 -0.00095 -0.00029
O9 -0.00089 -0.00113 -0.00133
O10 0.00050 -0.00070 0.00048
O11 0.00046 0.00272 0.00018
O12 -0.00089 0.00162 -0.00148
O13 -0.00175 -0.00320 0.00064
O14 0.00150 -0.00688 0.01859
O15 -0.04892 -0.03180 -0.01314
O16 -0.00083 0.00181 0.00456
O17 -0.00091 -0.00037 -0.00026
O18 -0.00405 -0.00126 0.00062
O19 -0.00013 0.00242 0.00117
O20 -0.00216 -0.00065 0.00142
O21 -0.00223 -0.00026 -0.00017
O22 -0.00950 0.00525 -0.00068
O23 -0.00084 0.00084 0.00012
O24 -0.00232 0.00094 -0.00227
O25 -0.00597 0.00748 -0.00943
O26 -0.00034 -0.00096 0.00112
O27 -0.00107 -0.00006 -0.00060
O28 -0.00164 0.00698 0.00684
O29 0.21093 0.17409 0.02826
O30 -0.00133 0.00040 0.00087
O31 0.00013 -0.00017 0.00052
O32 0.00284 -0.00182 -0.00168
O33 0.00112 0.00034 -0.00081
O34 0.00867 -0.00295 -0.00345
O35 0.00264 -0.00579 0.00160
O36 -0.00056 -0.00626 0.00022
Se1 0.00296 -0.00103 0.00073
Se2 0.00035 -0.00002 -0.00247
Se3 0.00028 -0.00131 0.00071
Se4 -0.00323 0.00139 0.00058
Se5 -0.00025 0.00590 -0.00149
Se6 0.00358 -0.00662 -0.00358
Se7 -0.12731 -0.13623 -0.01246
Se8 0.00234 0.00223 0.00021
Se9 -0.00342 -0.00741 0.00658
Se10 -0.00526 -0.00089 -0.00623
Se11 0.00184 0.00125 0.00017
Se12 0.00335 0.00041 0.00008
Sr1 0.00432 0.00345 0.00530
Sr2 -0.00193 0.00021 0.00082
Sr3 -0.00012 -0.00185 -0.00031
Sr4 -0.00088 0.00182 -0.00215
Cd1 -0.00124 -0.00241 -0.00314
Cd2 -0.01660 0.00114 -0.00553
Cd3 0.00047 0.00064 0.00095
Cd4 -0.01249 -0.00664 -0.00660
Eu1 0.00061 -0.00066 -0.00110
Eu2 0.00906 -0.00018 -0.00419
Eu3 0.00088 -0.00229 0.00086
Eu4 -0.00097 0.00321 -0.00027

O29 moved by 0.00629 0.01362 0.00003; energy -168580.062386
O1 -0.00137 -0.00032 0.00170
O2 -0.00059 0.00097 -0.00316
O3 -0.00073 0.00063 0.00019
O4 -0.00033 0.00258 -0.00345
O5 -0.00021 0.00091 -0.00023
O6 -0.00220 -0.00233 0.00479
O7 -0.00388 -0.00358 0.00018
O8 -0.00100 0.00317 0.00073
O9 0.00086 0.00049 -0.00203
O10 -0.00035 0.00086 -0.00030
O11 -0.00311 -0.00130 -0.00069
O12 -0.00154 0.00009 0.00197
O13 0.00950 0.01180 -0.00173
O14 0.00603 0.00529 -0.04194
O15 0.04409 -0.01282 0.01173
O16 0.00148 -0.00211 -0.00515
O17 0.00078 0.00114 -0.00057
O18 0.00575 0.00157 -0.00101
O19 -0.00160 -0.00820 -0.00023
O20 0.00136 0.00160 -0.00094
O21 0.00102 0.00157 0.00087
O22 0.00826 -0.00500 -0.00034
O23 0.00036 -0.00008 0.00033
O24 0.00043 -0.00167 0.00231
O25 0.00265 -0.00999 0.00759
O26 0.00019 -0.00123 0.00104
O27 0.00194 0.00122 0.00087
O28 -0.00813 0.00573 0.00579
O29 -0.23366 -0.33306 -0.01741
O30 0.00134 0.00260 -0.00117
O31 0.00093 0.00253 -0.00006
O32 0.00106 -0.00474 -0.00583
O33 -0.00022 -0.00149 -0.00051
O34 -0.00913 0.00354 0.01309
O35 0.00490 0.02108 -0.00597
O36 0.00238 0.00848 -0.00059
Se1 0.00144 0.00057 -0.00139
Se2 -0.00060 -0.00333 0.00061
Se3 0.00030 -0.00212 0.00300
Se4 0.00072 0.00756 -0.00043
Se5 -0.00577 -0.01559 0.00204
Se6 -0.00275 0.01109 0.00521
Se7 0.16061 0.30850 0.02653
Se8 -0.00239 -0.00212 0.00282
Se9 0.00918 0.00492 -0.00544
Se10 0.00951 0.00366 -0.00544
Se11 -0.00223 0.00028 -0.00126
Se12 -0.00264 -0.00488 0.00180
Sr1 -0.00476 -0.00254 -0.00585
Sr2 0.00247 -0.00430 -0.00406
Sr3 -0.00014 -0.00161 -0.00102
Sr4 -0.00284 -0.00094 0.00343
Cd1 -0.00016 0.00569 0.00804
Cd2 0.01394 0.00683 0.00364
Cd3 0.00030 -0.00135 -0.00180
Cd4 0.00684 0.00860 0.00249
Eu1 -0.00128 0.00064 0.00107
Eu2 -0.00991 0.00301 0.00368
Eu3 0.00133 -0.00144 -0.00027
Eu4 0.00153 -0.01101 0.00266

O29 moved by -0.00629 -0.01362 -0.00003; energy -168580.062204
O1 0.00046 0.00079 -0.00156
O2 0.00098 -0.00084 0.00047
O3 0.00095 -0.00042 0.00055
O4 0.00025 -0.00100 0.00382
O5 0.00030 -0.00206 0.00060
O6 0.00309 0.00166 -0.00425
O7 0.00439 0.00419 -0.00056
O8 0.00123 -0.00361 -0.00066
O9 -0.00103 -0.00168 -0.00130
O10 0.00047 -0.00131 0.00059
O11 0.00166 0.00190 0.00072
O12 0.00041 0.00107 -0.00005
O13 -0.00886 -0.01045 0.00148
O14 -0.00693 -0.00481 0.04338
O15 -0.04546 0.01552 -0.01229
O16 -0.00006 0.00220 0.00104
O17 -0.00109 -0.00162 -0.00016
O18 -0.00476 -0.00097 0.00091
O19 0.00199 0.00794 -0.00023
O20 -0.00322 -0.00127 0.00213
O21 -0.00287 -0.00120 -0.00051
O22 -0.00671 0.00355 -0.00038
O23 -0.00066 0.00192 0.00034
O24 -0.00130 0.00145 -0.00184
O25 -0.00387 0.00943 -0.00778
O26 -0.00053 -0.00057 0.00113
O27 -0.00223 -0.00029 -0.00082
O28 0.00697 -0.00513 -0.00370
O29 0.25235 0.36274 0.01586
O30 -0.00258 -0.00108 0.00169
O31 -0.00053 -0.00146 0.00085
O32 0.00089 0.00188 0.00413
O33 0.00156 0.00182 -0.00025
O34 0.00879 -0.00413 -0.01070
O35 -0.00389 -0.02198 0.00378
O36 -0.00254 -0.01096 -0.00061
Se1 0.00205 -0.00211 0.00030
Se2 0.00117 0.00133 -0.00406
Se3 -0.00018 0.00096 -0.00158
Se4 -0.00481 -0.00388 0.00038
Se5 0.00326 0.01771 -0.00020
Se6 0.00067 -0.00990 -0.00156
Se7 -0.17649 -0.34101 -0.02597
Se8 0.00141 0.00363 0.00040
Se9 -0.00549 -0.00681 0.00383
Se10 -0.00930 -0.00368 0.00234
Se11 0.00224 0.00100 0.00033
Se12 0.00603 0.00275 -0.00079
Sr1 0.00490 0.00347 0.00674
Sr2 -0.00248 0.00444 0.00494
Sr3 -0.00069 -0.00032 -0.00024
Sr4 0.00108 0.00127 -0.00358
Cd1 -0.00038 -0.00710 -0.00688
Cd2 -0.01269 -0.00661 -0.00246
Cd3 0.00143 0.00168 0.00205
Cd4 -0.00623 -0.00669 -0.00155
Eu1 0.00030 -0.00075 -0.00101
Eu2 0.00926 -0.00208 -0.00507
Eu3 -0.00139 0.00230 0.00003
Eu4 -0.00132 0.00919 -0.00220

O29 moved by 0.00224 0.00085 0.01481; energy -168580.064768
O1 -0.00130 -0.00042 0.00189
O2 0.00038 -0.00040 -0.00124
O3 0.00036 -0.00004 0.00124
O4 -0.00051 0.00076 0.00159
O5 0.00007 -0.00064 0.00082
O6 0.00059 0.00026 0.00177
O7 -0.00199 0.00091 -0.00083
O8 0.00000 0.00047 -0.00081
O9 -0.00064 -0.00025 -0.00257
O10 0.00024 -0.00025 0.00094
O11 -0.00070 -0.00176 -0.00040
O12 0.00082 -0.00027 0.00398
O13 0.00217 0.00237 -0.00051
O14 -0.01324 -0.02990 -0.01504
O15 0.01622 0.01200 -0.00643
O16 0.00072 -0.00021 -0.00176
O17 0.00007 -0.00016 0.00012
O18 0.00250 0.00104 -0.00169
O19 -0.00149 -0.00129 0.00062
O20 -0.00089 0.00059 0.00099
O21 -0.00100 0.00035 -0.00058
O22 0.00080 -0.00020 -0.00110
O23 0.00006 0.00133 0.00144
O24 0.00154 -0.00074 0.00261
O25 0.00494 -0.00617 0.00556
O26 -0.00043 -0.00109 0.00307
O27 0.00100 0.00049 0.00095
O28 -0.00208 0.00168 -0.00582
O29 -0.06948 -0.04885 -0.07623
O30 -0.00107 0.00121 0.00095
O31 0.00021 0.00038 0.00114
O32 -0.00048 0.00029 0.00690
O33 0.00246 -0.00005 0.00328
O34 -0.00697 0.00784 0.01178
O35 -0.00262 -0.00647 -0.00290
O36 -0.00109 0.00153 -0.00378
Se1 0.00135 -0.00030 -0.00328
Se2 0.00012 -0.00077 -0.00325
Se3 -0.00023 -0.00011 -0.00042
Se4 -0.00292 -0.00128 -0.00585
Se5 -0.00140 0.00080 0.00755
Se6 -0.00039 0.00196 0.00296
Se7 0.04539 0.05989 0.06053
Se8 -0.00116 -0.00001 0.00371
Se9 0.00270 0.00447 -0.00753
Se10 0.00749 -0.00419 0.00032
Se11 -0.00089 0.00119 -0.00247
Se12 0.00267 -0.00169 0.00037
Sr1 -0.00176 -0.00042 -0.00206
Sr2 0.00087 -0.00195 -0.00106
Sr3 -0.00039 -0.00056 -0.00218
Sr4 0.00063 0.00091 -0.00129
Cd1 0.00031 0.00049 -0.00263
Cd2 0.00947 -0.00183 0.01223
Cd3 0.00008 0.00034 -0.00369
Cd4 0.01240 0.00844 0.01339
Eu1 -0.00079 -0.00030 -0.00172
Eu2 -0.00237 0.00098 0.00279
Eu3 -0.00011 0.00005 0.00224
Eu4 -0.00028 -0.00044 0.00139

O29 moved by -0.00224 -0.00085 -0.01481; energy -168580.064762
O1 0.00039 0.00088 -0.00175
O2 0.00002 0.00051 -0.00145
O3 -0.00015 0.00025 -0.00050
O4 0.00042 0.00084 -0.00129
O5 0.00002 -0.00048 -0.00046
O6 0.00022 -0.00101 -0.00122
O7 0.00263 -0.00040 0.00043
O8 0.00019 -0.00088 0.00089
O9 0.00050 -0.00093 -0.00074
O10 -0.00013 -0.00019 -0.00065
O11 -0.00077 0.00230 0.00041
O12 -0.00194 0.00142 -0.00205
O13 -0.00142 -0.00091 0.00030
O14 0.01227 0.03043 0.01579
O15 -0.01669 -0.00997 0.00646
O16 0.00072 0.00028 -0.00240
O17 -0.00037 -0.00032 -0.00085
O18 -0.00153 -0.00043 0.00158
O19 0.00184 0.00096 -0.00105
O20 -0.00091 -0.00026 0.00016
O21 -0.00080 0.00003 0.00094
O22 0.00088 -0.00129 0.00040
O23 -0.00035 0.00050 -0.00078
O24 -0.00244 0.00051 -0.00213
O25 -0.00601 0.00557 -0.00562
O26 0.00011 -0.00070 -0.00091
O27 -0.00125 0.00048 -0.00087
O28 0.00099 -0.00108 0.00792
O29 0.06739 0.04679 0.07626
O30 -0.00013 0.00035 -0.00047
O31 0.00019 0.00072 -0.00036
O32 0.00247 -0.00317 -0.00887
O33 -0.00117 0.00036 -0.00409
O34 0.00662 -0.00823 -0.00926
O35 0.00368 0.00555 0.00089
O36 0.00093 -0.00411 0.00261
Se1 0.00214 -0.00124 0.00220
Se2 0.00045 -0.00126 -0.00016
Se3 0.00035 -0.00106 0.00185
Se4 -0.00112 0.00509 0.00594
Se5 -0.00122 0.00115 -0.00578
Se6 -0.00189 -0.00075 0.00075
Se7 -0.04055 -0.05991 -0.06041
Se8 0.00017 0.00152 -0.00051
Se9 0.00103 -0.00623 0.00581
Se10 -0.00720 0.00413 -0.00345
Se11 0.00087 0.00007 0.00156
Se12 0.00062 -0.00050 0.00069
Sr1 0.00183 0.00134 0.00284
Sr2 -0.00079 0.00209 0.00184
Sr3 -0.00044 -0.00137 0.00092
Sr4 -0.00243 -0.00064 0.00113
Cd1 -0.00081 -0.00178 0.00388
Cd2 -0.00863 0.00247 -0.01142
Cd3 0.00166 -0.00006 0.00395
Cd4 -0.01245 -0.00694 -0.01334
Eu1 -0.00022 0.00021 0.00181
Eu2 0.00158 -0.00002 -0.00410
Eu3 0.00004 0.00085 -0.00249
Eu4 0.00058 -0.00152 -0.00084

O30 moved by 0.01500 -0.00004 0.00001; energy -168580.063872
O1 0.00344 0.00930 -0.00654
O2 0.00030 0.00006 -0.00518
O3 -0.00024 -0.00024 -0.00827
O4 0.00312 0.00099 0.00322
O5 0.00469 0.00283 0.00250
O6 0.00085 -0.00008 -0.00013
O7 0.00030 -0.00004 -0.00083
O8 0.00084 -0.00095 -0.00124
O9 0.00012 -0.00054 -0.00255
O10 0.00776 -0.00162 -0.00179
O11 0.00107 -0.00044 0.00280
O12 0.00356 -0.00532 0.00418
O13 0.00078 0.00116 -0.00109
O14 0.00327 0.00392 -0.00420
O15 -0.00085 0.00226 -0.00123
O16 0.00110 0.00012 -0.00285
O17 -0.00233 -0.00261 -0.00071
O18 0.00092 0.00063 -0.00061
O19 0.00143 0.00692 0.00056
O20 -0.01409 0.02008 0.00985
O21 -0.03829 -0.00407 0.00448
O22 0.00004 -0.00056 -0.00132
O23 0.00021 0.00488 0.00158
O24 -0.00099 0.00099 -0.00182
O25 -0.00198 -0.00114 0.00155
O26 0.00017 -0.00118 0.00149
O27 0.00273 -0.00139 0.00018
O28 -0.00180 0.00124 0.00471
O29 0.00044 0.00237 -0.00029
O30 -0.20717 -0.09716 0.13984
O31 0.00809 0.00209 0.00667
O32 0.00074 -0.00177 -0.00120
O33 0.00050 0.00081 -0.00075
O34 -0.00291 0.00084 0.00155
O35 -0.00034 -0.00169 -0.00225
O36 -0.00131 -0.00374 -0.00462
Se1 -0.00040 -0.00510 0.00302
Se2 -0.00590 -0.00347 -0.00547
Se3 0.00613 0.00004 0.00815
Se4 -0.00235 0.00216 0.00092
Se5 0.00053 0.00120 0.00468
Se6 -0.00053 0.00051 0.00272
Se7 0.00157 -0.00327 0.00418
Se8 -0.00126 0.00095 0.00306
Se9 -0.00019 0.00107 -0.00565
Se10 0.00355 -0.00574 -0.00614
Se11 -0.00293 -0.00073 -0.00151
Se12 0.20815 0.08926 -0.15056
Sr1 0.00062 -0.00014 0.00146
Sr2 -0.00177 0.00046 0.00222
Sr3 0.01214 -0.00200 -0.00193
Sr4 -0.00196 0.00089 -0.00007
Cd1 -0.00385 -0.00544 -0.00093
Cd2 0.00199 -0.00129 0.00139
Cd3 0.01546 -0.01384 0.00288
Cd4 -0.00029 0.00161 -0.00096
Eu1 0.00262 0.00508 -0.00054
Eu2 0.00087 -0.00355 0.00183
Eu3 0.00176 0.00219 0.00048
Eu4 -0.00816 0.00219 0.00109

O30 moved by -0.01500 0.00004 -0.00001; energy -168580.063894
O1 -0.00430 -0.00895 0.00673
O2 0.00011 0.00006 0.00249
O3 0.00048 0.00047 0.00915
O4 -0.00327 0.00061 -0.00293
O5 -0.00467 -0.00405 -0.00217
O6 0.00000 -0.00063 0.00066
O7 0.00033 0.00060 0.00042
O8 -0.00064 0.00053 0.00132
O9 -0.00028 -0.00065 -0.00076
O10 -0.00776 0.00121 0.00213
O11 -0.00255 0.00105 -0.00282
O12 -0.00473 0.00657 -0.00229
O13 -0.00010 0.00024 0.00090
O14 -0.00393 -0.00312 0.00488
O15 0.00033 -0.00001 0.00093
O16 0.00034 -0.00005 -0.00132
O17 0.00205 0.00214 -0.00004
O18 0.00003 -0.00004 0.00051
O19 -0.00106 -0.00731 -0.00099
O20 0.01207 -0.01983 -0.00854
O21 0.03603 0.00427 -0.00403
O22 0.00161 -0.00092 0.00063
O23 -0.00052 -0.00309 -0.00093
O24 0.00010 -0.00122 0.00231
O25 0.00082 0.00063 -0.00169
O26 -0.00051 -0.00062 0.00068
O27 -0.00305 0.00236 -0.00009
O28 0.00072 -0.00062 -0.00261
O29 -0.00104 -0.00124 0.00110
O30 0.20518 0.09379 -0.13273
O31 -0.00763 -0.00109 -0.00580
O32 0.00123 -0.00110 -0.00064
O33 0.00080 -0.00047 -0.00005
O34 0.00269 -0.00134 0.00085
O35 0.00135 0.00064 0.00028
O36 0.00114 0.00113 0.00345
Se1 0.00389 0.00356 -0.00409
Se2 0.00654 0.00143 0.00210
Se3 -0.00614 -0.00120 -0.00677
Se4 -0.00171 0.00157 -0.00087
Se5 -0.00309 0.00083 -0.00292
Se6 -0.00173 0.00068 0.00097
Se7 0.00206 0.00120 -0.00450
Se8 0.00028 0.00057 0.00013
Se9 0.00394 -0.00294 0.00401
Se10 -0.00344 0.00573 0.00297
Se11 0.00298 0.00203 0.00060
Se12 -0.20120 -0.08557 0.14397
Sr1 -0.00052 0.00108 -0.00063
Sr2 0.00184 -0.00030 -0.00142
Sr3 -0.01500 0.00002 0.00107
Sr4 0.00020 -0.00060 -0.00010
Cd1 0.00336 0.00412 0.00217
Cd2 -0.00051 0.00125 -0.00005
Cd3 -0.01371 0.01351 -0.00243
Cd4 -0.00078 -0.00093 0.00064
Eu1 -0.00368 -0.00515 0.00065
Eu2 -0.00161 0.00454 -0.00320
Eu3 -0.00188 -0.00132 -0.00073
Eu4 0.00844 -0.00408 -0.00056

O30 moved by 0.00629 0.01362 0.00003; energy -168580.063503
O1 0.01385 0.01414 -0.01292
O2 0.00087 -0.00141 -0.00499
O3 -0.00031 -0.00277 -0.00184
O4 0.00228 -0.00116 0.00513
O5 0.00243 0.00068 0.00151
O6 0.00071 0.00032 -0.00072
O7 -0.00015 0.00010 -0.00099
O8 0.00029 -0.00131 -0.00097
O9 -0.00011 -0.00071 -0.00298
O10 0.00208 -0.00181 -0.00131
O11 -0.00103 -0.00096 0.00131
O12 -0.00401 0.00021 0.00180
O13 0.00109 0.00089 -0.00110
O14 0.00275 0.00259 -0.00391
O15 -0.00004 0.00257 -0.00157
O16 0.00108 0.00121 -0.00276
O17 -0.00112 -0.00383 0.00043
O18 0.00064 0.00142 -0.00058
O19 0.00450 0.01136 0.00008
O20 0.01827 0.03911 -0.00989
O21 -0.02036 0.00151 -0.02028
O22 -0.00085 0.00018 -0.00241
O23 0.00061 0.00816 0.00319
O24 -0.00171 0.00152 -0.00279
O25 -0.00193 0.00100 0.00015
O26 -0.00035 0.00045 0.00036
O27 -0.00387 0.00172 0.00195
O28 -0.00113 0.00043 0.00690
O29 0.00035 0.00300 0.00036
O30 -0.17892 -0.20259 0.18909
O31 -0.00339 -0.00652 -0.00033
O32 0.00025 -0.00043 -0.00181
O33 -0.00017 0.00209 -0.00104
O34 0.00376 0.00659 0.00901
O35 0.00024 -0.00249 -0.00268
O36 -0.00043 -0.00415 -0.00330
Se1 0.00015 -0.00935 0.00505
Se2 -0.00075 0.00381 -0.00702
Se3 0.00202 0.00520 0.00496
Se4 -0.00116 0.00000 0.00113
Se5 -0.00139 0.00274 0.00425
Se6 0.00037 0.00011 0.00343
Se7 0.00105 -0.00388 0.00334
Se8 -0.00149 0.00097 0.00345
Se9 0.00280 -0.00081 -0.00103
Se10 -0.00513 -0.00422 -0.00886
Se11 0.00074 -0.00173 0.00038
Se12 0.16342 0.14313 -0.15027
Sr1 -0.00045 -0.00060 0.00215
Sr2 -0.00045 0.00056 0.00207
Sr3 0.00502 0.00437 -0.00207
Sr4 -0.00100 -0.00014 0.00143
Cd1 -0.00873 -0.00837 -0.00146
Cd2 0.00187 -0.00103 0.00163
Cd3 0.00203 0.00415 0.00098
Cd4 0.00146 -0.00011 -0.00291
Eu1 0.00312 -0.00425 -0.00750
Eu2 0.00063 -0.00805 0.00406
Eu3 0.00415 0.00420 0.00268
Eu4 -0.00448 0.00219 -0.00004

O30 moved by -0.00629 -0.01362 -0.00003; energy -168580.063541
O1 -0.01502 -0.01393 0.01325
O2 -0.00047 0.00155 0.00226
O3 0.00054 0.00300 0.00253
O4 -0.00240 0.00271 -0.00482
O5 -0.00236 -0.00181 -0.00114
O6 0.00014 -0.00105 0.00126
O7 0.00077 0.00044 0.00058
O8 -0.00010 0.00091 0.00105
O9 -0.00005 -0.00047 -0.00034
O10 -0.00200 0.00137 0.00159
O11 -0.00041 0.00153 -0.00129
O12 0.00290 0.00091 0.00013
O13 -0.00039 0.00051 0.00090
O14 -0.00341 -0.00184 0.00460
O15 -0.00047 -0.00033 0.00127
O16 0.00036 -0.00115 -0.00141
O17 0.00082 0.00334 -0.00118
O18 0.00031 -0.00081 0.00048
O19 -0.00415 -0.01174 -0.00053
O20 -0.01920 -0.03748 0.01033
O21 0.01835 -0.00131 0.02056
O22 0.00248 -0.00166 0.00169
O23 -0.00092 -0.00634 -0.00251
O24 0.00084 -0.00174 0.00330
O25 0.00075 -0.00155 -0.00025
O26 0.00002 -0.00224 0.00180
O27 0.00359 -0.00075 -0.00186
O28 0.00004 0.00022 -0.00489
O29 -0.00095 -0.00188 0.00045
O30 0.16832 0.19720 -0.17569
O31 0.00370 0.00760 0.00105
O32 0.00172 -0.00245 -0.00002
O33 0.00150 -0.00177 0.00026
O34 -0.00402 -0.00724 -0.00676
O35 0.00078 0.00145 0.00069
O36 0.00026 0.00156 0.00212
Se1 0.00329 0.00778 -0.00611
Se2 0.00138 -0.00576 0.00361
Se3 -0.00192 -0.00640 -0.00348
Se4 -0.00291 0.00376 -0.00110
Se5 -0.00119 -0.00071 -0.00247
Se6 -0.00261 0.00109 0.00026
Se7 0.00257 0.00183 -0.00368
Se8 0.00052 0.00052 -0.00025
Se9 0.00091 -0.00098 -0.00067
Se10 0.00529 0.00416 0.00572
Se11 -0.00071 0.00299 -0.00129
Se12 -0.15120 -0.13824 0.13887
Sr1 0.00055 0.00155 -0.00132
Sr2 0.00050 -0.00039 -0.00124
Sr3 -0.00618 -0.00627 0.00089
Sr4 -0.00077 0.00040 -0.00159
Cd1 0.00811 0.00706 0.00267
Cd2 -0.00040 0.00099 -0.00028
Cd3 0.00022 -0.00474 -0.00044
Cd4 -0.00257 0.00081 0.00261
Eu1 -0.00408 0.00423 0.00757
Eu2 -0.00131 0.00901 -0.00536
Eu3 -0.00423 -0.00333 -0.00296
Eu4 0.00478 -0.00412 0.00055

O30 moved by 0.00224 0.00085 0.01481; energy -168580.064155
O1 -0.00838 -0.00741 0.00455
O2 -0.00158 0.00097 0.00882
O3 -0.00457 0.00180 0.00783
O4 -0.00156 0.00204 -0.00625
O5 -0.00012 -0.00084 -0.00144
O6 0.00043 -0.00033 0.00093
O7 0.00076 0.00069 0.00134
O8 0.00007 0.00060 0.00169
O9 0.00041 -0.00091 0.00036
O10 0.00196 0.00060 0.00036
O11 0.00056 -0.00057 -0.00124
O12 -0.00129 0.00123 -0.00249
O13 -0.00085 0.00023 0.00186
O14 -0.00250 -0.00094 0.00291
O15 -0.00047 0.00030 0.00162
O16 0.00034 -0.00029 0.00040
O17 0.00107 0.00346 0.00278
O18 0.00014 -0.00083 0.00117
O19 -0.00035 0.00083 -0.00035
O20 0.00660 -0.01199 -0.01925
O21 -0.00448 -0.02012 0.03206
O22 0.00311 -0.00207 0.00266
O23 -0.00016 -0.00222 -0.00144
O24 0.00010 -0.00122 0.00195
O25 0.00076 -0.00077 -0.00065
O26 -0.00003 -0.00072 -0.00057
O27 0.00122 -0.00015 -0.00198
O28 -0.00081 0.00088 0.00314
O29 -0.00079 -0.00034 0.00120
O30 0.09506 0.10970 -0.19201
O31 0.01113 0.00471 0.00454
O32 0.00138 -0.00263 -0.00037
O33 0.00050 -0.00044 -0.00121
O34 -0.00189 0.00110 -0.00107
O35 0.00052 0.00128 0.00151
O36 -0.00001 0.00003 0.00175
Se1 0.00252 0.00335 -0.00324
Se2 -0.00562 -0.00899 0.00267
Se3 0.00085 -0.00362 -0.00878
Se4 -0.00203 0.00268 0.00038
Se5 -0.00056 -0.00060 -0.00449
Se6 -0.00271 0.00110 -0.00093
Se7 0.00258 0.00024 -0.00334
Se8 0.00027 0.00116 -0.00155
Se9 0.00139 -0.00002 0.00193
Se10 0.00299 -0.00061 -0.00129
Se11 -0.00102 0.00093 0.00144
Se12 -0.09862 -0.07274 0.16416
Sr1 -0.00082 -0.00012 -0.00255
Sr2 0.00197 -0.00057 -0.00251
Sr3 0.00426 -0.00078 0.00565
Sr4 -0.00140 0.00123 -0.00203
Cd1 0.00290 0.00086 0.00396
Cd2 -0.00052 0.00191 -0.00265
Cd3 0.00053 0.00443 0.00490
Cd4 0.00018 0.00003 0.00009
Eu1 0.00026 -0.00798 0.00243
Eu2 -0.00116 0.00762 -0.00279
Eu3 -0.00598 -0.00213 -0.00716
Eu4 0.00343 -0.00307 0.00064

O30 moved by -0.00224 -0.00085 -0.01481; energy -168580.064130
O1 0.00741 0.00781 -0.00442
O2 0.00193 -0.00083 -0.01134
O3 0.00464 -0.00155 -0.00699
O4 0.00148 -0.00043 0.00654
O5 0.00022 -0.00028 0.00180
O6 0.00043 -0.00038 -0.00040
O7 -0.00015 -0.00013 -0.00174
O8 0.00012 -0.00101 -0.00160
O9 -0.00056 -0.00028 -0.00366
O10 -0.00181 -0.00105 -0.00010
O11 -0.00202 0.00114 0.00127
O12 0.00019 -0.00011 0.00441
O13 0.00155 0.00116 -0.00204
O14 0.00182 0.00170 -0.00217
O15 -0.00003 0.00195 -0.00191
O16 0.00110 0.00037 -0.00457
O17 -0.00136 -0.00390 -0.00346
O18 0.00080 0.00143 -0.00126
O19 0.00073 -0.00115 -0.00007
O20 -0.00858 0.01226 0.02056
O21 0.00302 0.02131 -0.03278
O22 -0.00149 0.00061 -0.00337
O23 -0.00014 0.00402 0.00208
O24 -0.00100 0.00099 -0.00147
O25 -0.00195 0.00023 0.00055
O26 -0.00030 -0.00106 0.00270
O27 -0.00152 0.00112 0.00207
O28 -0.00030 -0.00025 -0.00097
O29 0.00019 0.00145 -0.00037
O30 -0.10252 -0.11436 0.19748
O31 -0.01061 -0.00363 -0.00374
O32 0.00059 -0.00026 -0.00147
O33 0.00081 0.00077 0.00040
O34 0.00163 -0.00164 0.00345
O35 0.00051 -0.00234 -0.00347
O36 -0.00014 -0.00262 -0.00286
Se1 0.00096 -0.00489 0.00218
Se2 0.00614 0.00694 -0.00606
Se3 -0.00064 0.00240 0.01021
Se4 -0.00203 0.00107 -0.00031
Se5 -0.00206 0.00266 0.00623
Se6 0.00048 0.00009 0.00461
Se7 0.00103 -0.00229 0.00297
Se8 -0.00123 0.00036 0.00473
Se9 0.00233 -0.00179 -0.00364
Se10 -0.00280 0.00050 -0.00194
Se11 0.00103 0.00033 -0.00233
Se12 0.10789 0.07618 -0.16758
Sr1 0.00089 0.00104 0.00338
Sr2 -0.00189 0.00073 0.00332
Sr3 -0.00497 -0.00118 -0.00685
Sr4 -0.00038 -0.00094 0.00187
Cd1 -0.00339 -0.00217 -0.00271
Cd2 0.00198 -0.00192 0.00396
Cd3 0.00117 -0.00416 -0.00461
Cd4 -0.00126 0.00066 -0.00042
Eu1 -0.00123 0.00785 -0.00226
Eu2 0.00042 -0.00670 0.00140
Eu3 0.00596 0.00302 0.00687
Eu4 -0.00313 0.00115 -0.00012

O31 moved by 0.01500 -0.00004 0.00001; energy -168580.064003
O1 0.00373 0.00194 -0.00089
O2 0.00159 -0.00106 -0.00737
O3 0.00927 -0.00502 0.00038
O4 -0.00135 0.01476 -0.01607
O5 0.00047 -0.00445 -0.00274
O6 0.00238 0.00392 -0.00019
O7 0.00112 0.00041 -0.00007
O8 0.00110 -0.00044 0.00027
O9 0.00216 -0.00133 0.00069
O10 0.04264 0.02926 0.01832
O11 0.00037 0.00046 -0.00092
O12 0.00104 0.00083 0.00107
O13 -0.00160 0.00038 0.00160
O14 -0.00081 0.00076 -0.00113
O15 -0.00069 0.00163 -0.00035
O16 0.00144 -0.00217 -0.00179
O17 0.00099 -0.00464 -0.00272
O18 0.00023 -0.00018 0.00075
O19 0.00062 0.00047 -0.00023
O20 -0.00263 -0.00321 0.00003
O21 -0.00001 -0.00128 0.00295
O22 0.00141 -0.00138 -0.00012
O23 -0.00037 0.00231 0.00074
O24 0.00024 0.00045 -0.00001
O25 0.00055 0.00027 -0.00092
O26 -0.00040 -0.00378 -0.00096
O27 -0.00822 0.00327 0.00411
O28 -0.00035 0.00039 0.00131
O29 -0.00023 0.00132 0.00036
O30 0.00714 -0.00668 0.01038
O31 -0.19086 -0.16994 -0.04972
O32 -0.00029 0.00478 -0.00308
O33 0.00194 0.00366 -0.00018
O34 0.00076 0.00040 0.00196
O35 -0.00111 -0.00035 -0.00133
O36 -0.00066 -0.00158 -0.00016
Se1 -0.00068 -0.00269 0.00076
Se2 0.11783 0.12779 0.02890
Se3 -0.00550 0.00519 0.00629
Se4 -0.00347 -0.00407 0.00063
Se5 0.00020 0.00232 0.00033
Se6 -0.00149 0.00135 0.00117
Se7 0.00190 -0.00217 0.00024
Se8 -0.00205 0.00131 0.00020
Se9 -0.00036 -0.00192 0.00021
Se10 -0.00160 -0.00051 -0.00230
Se11 0.00500 0.00354 0.00352
Se12 0.00597 0.00711 -0.00764
Sr1 0.00187 0.00031 -0.00034
Sr2 -0.00389 -0.00224 -0.00494
Sr3 -0.00965 0.00010 0.00307
Sr4 0.01318 -0.00227 0.00735
Cd1 0.00218 -0.00633 0.00176
Cd2 0.00091 -0.00153 0.00205
Cd3 0.00992 0.00524 0.00368
Cd4 -0.00015 -0.00040 -0.00104
Eu1 -0.00167 0.00245 -0.00026
Eu2 -0.00073 0.00134 -0.00125
Eu3 -0.00134 0.00107 0.00051
Eu4 0.00198 0.00087 0.00303

O31 moved by -0.01500 0.00004 -0.00001; energy -168580.064012
O1 -0.00471 -0.00152 0.00104
O2 -0.00120 0.00120 0.00480
O3 -0.00913 0.00532 0.00035
O4 0.00118 -0.01298 0.01666
O5 -0.00038 0.00331 0.00309
O6 -0.00162 -0.00471 0.00072
O7 -0.00050 0.00016 -0.00033
O8 -0.00092 0.00002 -0.00018
O9 -0.00233 0.00014 -0.00402
O10 -0.04098 -0.02848 -0.01738
O11 -0.00185 0.00011 0.00095
O12 -0.00220 0.00033 0.00084
O13 0.00230 0.00102 -0.00184
O14 0.00014 0.00000 0.00184
O15 0.00019 0.00061 0.00005
O16 0.00000 0.00225 -0.00238
O17 -0.00129 0.00425 0.00206
O18 0.00072 0.00078 -0.00085
O19 -0.00025 -0.00079 -0.00020
O20 0.00084 0.00358 0.00113
O21 -0.00180 0.00168 -0.00261
O22 0.00023 -0.00010 -0.00059
O23 0.00008 -0.00052 -0.00009
O24 -0.00114 -0.00068 0.00049
O25 -0.00175 -0.00081 0.00081
O26 0.00006 0.00201 0.00314
O27 0.00804 -0.00229 -0.00403
O28 -0.00076 0.00024 0.00080
O29 -0.00038 -0.00021 0.00045
O30 -0.00854 0.00837 -0.01011
O31 0.18822 0.16395 0.04928
O32 0.00227 -0.00775 0.00131
O33 -0.00066 -0.00340 -0.00061
O34 -0.00105 -0.00096 0.00039
O35 0.00214 -0.00069 -0.00067
O36 0.00050 -0.00100 -0.00103
Se1 0.00420 0.00121 -0.00186
Se2 -0.11483 -0.12292 -0.03177
Se3 0.00558 -0.00648 -0.00493
Se4 -0.00056 0.00791 -0.00063
Se5 -0.00280 -0.00029 0.00147
Se6 -0.00075 -0.00016 0.00251
Se7 0.00172 0.00013 -0.00059
Se8 0.00109 0.00020 0.00299
Se9 0.00413 0.00011 -0.00189
Se10 0.00185 0.00047 -0.00087
Se11 -0.00498 -0.00229 -0.00448
Se12 -0.00274 -0.00937 0.00880
Sr1 -0.00183 0.00067 0.00123
Sr2 0.00400 0.00239 0.00574
Sr3 0.00888 -0.00204 -0.00430
Sr4 -0.01479 0.00218 -0.00709
Cd1 -0.00273 0.00508 -0.00057
Cd2 0.00056 0.00152 -0.00073
Cd3 -0.00883 -0.00587 -0.00398
Cd4 -0.00094 0.00110 0.00073
Eu1 0.00067 -0.00258 0.00036
Eu2 0.00001 -0.00039 -0.00010
Eu3 0.00128 -0.00019 -0.00079
Eu4 -0.00170 -0.00281 -0.00256

O31 moved by 0.00629 0.01362 0.00003; energy -168580.062118
O1 0.00476 0.00205 -0.00148
O2 0.00099 -0.00202 -0.00472
O3 0.00803 -0.00448 0.00021
O4 0.00883 0.01903 -0.04029
O5 -0.00339 -0.00715 -0.00062
O6 0.00960 0.01079 -0.00062
O7 0.00167 0.00175 -0.00017
O8 0.00113 -0.00189 -0.00054
O9 -0.00129 -0.00302 -0.00152
O10 0.04612 -0.01074 0.01204
O11 0.00115 0.00046 -0.00180
O12 0.00193 0.00162 0.00121
O13 -0.00265 -0.00156 0.00458
O14 -0.00059 0.00128 -0.00334
O15 -0.00067 0.00231 -0.00030
O16 0.00024 0.00213 -0.00388
O17 -0.00367 -0.00470 -0.00024
O18 -0.00030 -0.00007 0.00160
O19 0.00020 0.00126 -0.00025
O20 -0.00437 -0.00297 -0.00088
O21 -0.00127 -0.00083 0.00168
O22 0.00012 -0.00033 -0.00033
O23 -0.00161 0.00572 0.00132
O24 0.00015 0.00118 -0.00010
O25 0.00229 0.00201 -0.00216
O26 -0.00515 0.00492 0.00255
O27 -0.00997 0.00776 0.01369
O28 -0.00027 0.00016 0.00170
O29 0.00039 0.00258 0.00004
O30 0.00415 -0.01007 0.00864
O31 -0.24165 -0.38166 -0.05644
O32 0.00261 0.01469 -0.00491
O33 0.00408 0.00775 0.00040
O34 0.00196 0.00060 0.00239
O35 0.00060 -0.00303 -0.00479
O36 -0.00067 -0.00305 -0.00006
Se1 0.00004 -0.00482 0.00059
Se2 0.17275 0.35132 0.07095
Se3 -0.00292 0.00976 0.00481
Se4 -0.00768 -0.01448 0.00121
Se5 0.00140 0.00645 0.00034
Se6 -0.00145 -0.00102 0.00414
Se7 0.00119 -0.00363 0.00135
Se8 -0.00084 0.00223 0.00134
Se9 -0.00388 -0.00376 0.00191
Se10 -0.00215 -0.00025 -0.00280
Se11 0.01046 0.00108 -0.00315
Se12 0.00872 0.00759 -0.00478
Sr1 0.00340 -0.00406 -0.00487
Sr2 -0.00514 -0.00183 -0.00725
Sr3 -0.00996 0.00257 0.00449
Sr4 0.00747 0.00826 0.00247
Cd1 0.00351 -0.01364 0.00390
Cd2 -0.00050 -0.00123 0.00305
Cd3 0.00227 0.00289 -0.00102
Cd4 -0.00128 -0.00152 -0.00265
Eu1 0.00053 -0.00184 0.00012
Eu2 -0.00018 -0.00034 -0.00130
Eu3 -0.00091 0.00131 0.00055
Eu4 0.00163 0.00649 0.00397

O31 moved by -0.00629 -0.01362 -0.00003; energy -168580.062282
O1 -0.00573 -0.00159 0.00162
O2 -0.00057 0.00215 0.00198
O3 -0.00775 0.00468 0.00053
O4 -0.00864 -0.01683 0.04001
O5 0.00344 0.00605 0.00102
O6 -0.00871 -0.01147 0.00121
O7 -0.00103 -0.00120 -0.00024
O8 -0.00093 0.00147 0.00062
O9 0.00113 0.00183 -0.00179
O10 -0.04530 0.00998 -0.01150
O11 -0.00259 0.00009 0.00179
O12 -0.00304 -0.00048 0.00071
O13 0.00332 0.00293 -0.00478
O14 -0.00009 -0.00051 0.00400
O15 0.00016 -0.00005 0.00000
O16 0.00119 -0.00202 -0.00031
O17 0.00350 0.00419 -0.00055
O18 0.00125 0.00067 -0.00171
O19 0.00016 -0.00156 -0.00018
O20 0.00254 0.00326 0.00204
O21 -0.00053 0.00120 -0.00131
O22 0.00151 -0.00116 -0.00038
O23 0.00129 -0.00387 -0.00066
O24 -0.00103 -0.00140 0.00059
O25 -0.00343 -0.00254 0.00201
O26 0.00488 -0.00672 -0.00040
O27 0.00983 -0.00678 -0.01374
O28 -0.00083 0.00048 0.00040
O29 -0.00098 -0.00145 0.00078
O30 -0.00529 0.01172 -0.00810
O31 0.22309 0.35171 0.05374
O32 -0.00064 -0.01767 0.00324
O33 -0.00279 -0.00748 -0.00120
O34 -0.00225 -0.00113 -0.00002
O35 0.00043 0.00199 0.00274
O36 0.00048 0.00046 -0.00114
Se1 0.00345 0.00328 -0.00170
Se2 -0.15287 -0.32092 -0.06955
Se3 0.00286 -0.01100 -0.00333
Se4 0.00359 0.01823 -0.00121
Se5 -0.00396 -0.00439 0.00150
Se6 -0.00081 0.00221 -0.00042
Se7 0.00242 0.00156 -0.00168
Se8 -0.00014 -0.00073 0.00187
Se9 0.00753 0.00194 -0.00354
Se10 0.00240 0.00018 -0.00035
Se11 -0.01048 0.00011 0.00221
Se12 -0.00544 -0.00969 0.00576
Sr1 -0.00324 0.00502 0.00565
Sr2 0.00517 0.00200 0.00802
Sr3 0.00909 -0.00449 -0.00572
Sr4 -0.00913 -0.00817 -0.00253
Cd1 -0.00396 0.01223 -0.00263
Cd2 0.00197 0.00116 -0.00172
Cd3 -0.00217 -0.00401 0.00033
Cd4 0.00019 0.00219 0.00236
Eu1 -0.00156 0.00179 -0.00005
Eu2 -0.00055 0.00130 -0.00006
Eu3 0.00083 -0.00041 -0.00078
Eu4 -0.00131 -0.00834 -0.00348

O31 moved by 0.00224 0.00085 0.01481; energy -168580.064703
O1 0.00157 0.00101 -0.00178
O2 0.00006 -0.00033 -0.00029
O3 0.00031 0.00053 -0.00038
O4 -0.00963 -0.02704 -0.02025
O5 -0.00307 -0.00119 0.00061
O6 0.00369 0.00313 0.00001
O7 0.00045 0.00028 0.00056
O8 0.00029 0.00022 0.00160
O9 0.00275 -0.00093 0.00143
O10 0.02147 0.00689 -0.00316
O11 -0.00072 0.00043 -0.00005
O12 -0.00051 0.00092 -0.00016
O13 -0.00039 0.00077 0.00223
O14 -0.00082 0.00000 0.00199
O15 -0.00002 0.00117 0.00074
O16 0.00130 -0.00258 -0.00107
O17 -0.00284 0.00003 -0.00050
O18 -0.00050 -0.00039 0.00219
O19 -0.00004 -0.00004 0.00007
O20 -0.00071 -0.00256 -0.00039
O21 0.00130 -0.00104 0.00327
O22 0.00130 -0.00095 0.00098
O23 -0.00025 0.00181 -0.00069
O24 -0.00076 0.00024 -0.00052
O25 -0.00087 0.00036 0.00062
O26 -0.00075 0.00038 -0.00396
O27 -0.00598 0.01055 0.00972
O28 -0.00060 0.00011 0.00312
O29 -0.00038 0.00033 0.00117
O30 0.00673 -0.00441 0.00543
O31 -0.08654 -0.07935 -0.08034
O32 -0.00041 -0.00184 -0.00312
O33 -0.00036 0.00177 -0.00320
O34 0.00118 0.00003 0.00205
O35 -0.00052 0.00004 0.00391
O36 0.00148 -0.00179 0.00281
Se1 0.00105 -0.00163 0.00138
Se2 0.05315 0.09241 0.07179
Se3 0.00151 0.00119 0.00154
Se4 -0.00273 -0.00099 0.00525
Se5 -0.00156 -0.00013 -0.00490
Se6 -0.00118 0.00112 -0.00048
Se7 0.00178 -0.00067 -0.00203
Se8 -0.00122 0.00153 -0.00169
Se9 0.00217 -0.00193 -0.00021
Se10 -0.00088 0.00041 -0.00352
Se11 0.00637 -0.00323 0.00253
Se12 0.00083 0.00548 -0.00565
Sr1 0.00092 -0.00213 -0.00212
Sr2 -0.00202 -0.00102 -0.00320
Sr3 -0.00330 0.00007 0.00373
Sr4 0.00887 -0.00368 0.01433
Cd1 -0.00028 -0.00046 0.00209
Cd2 0.00171 0.00085 -0.00047
Cd3 0.00744 0.00420 0.00770
Cd4 -0.00129 0.00017 -0.00365
Eu1 -0.00039 -0.00052 0.00313
Eu2 -0.00037 0.00097 -0.00253
Eu3 -0.00054 0.00027 -0.00218
Eu4 0.00269 0.00117 -0.00551

O31 moved by -0.00224 -0.00085 -0.01481; energy -168580.064687
O1 -0.00250 -0.00055 0.00192
O2 0.00034 0.00046 -0.00241
O3 -0.00013 -0.00031 0.00111
O4 0.00969 0.02860 0.02059
O5 0.00318 0.00007 -0.00024
O6 -0.00288 -0.00389 0.00054
O7 0.00016 0.00026 -0.00097
O8 -0.00009 -0.00063 -0.00153
O9 -0.00290 -0.00024 -0.00475
O10 -0.02129 -0.00714 0.00316
O11 -0.00075 0.00015 0.00008
O12 -0.00064 0.00023 0.00208
O13 0.00111 0.00065 -0.00245
O14 0.00015 0.00077 -0.00126
O15 -0.00048 0.00108 -0.00104
O16 0.00014 0.00261 -0.00308
O17 0.00252 -0.00048 -0.00024
O18 0.00146 0.00099 -0.00230
O19 0.00041 -0.00028 -0.00049
O20 -0.00109 0.00293 0.00158
O21 -0.00316 0.00144 -0.00291
O22 0.00034 -0.00053 -0.00169
O23 -0.00004 0.00001 0.00134
O24 -0.00013 -0.00046 0.00099
O25 -0.00033 -0.00091 -0.00072
O26 0.00042 -0.00215 0.00612
O27 0.00577 -0.00978 -0.00978
O28 -0.00051 0.00052 -0.00101
O29 -0.00023 0.00077 -0.00035
O30 -0.00807 0.00600 -0.00497
O31 0.08690 0.08159 0.08176
O32 0.00237 -0.00111 0.00133
O33 0.00165 -0.00148 0.00240
O34 -0.00147 -0.00059 0.00029
O35 0.00152 -0.00110 -0.00583
O36 -0.00164 -0.00079 -0.00398
Se1 0.00244 0.00011 -0.00246
Se2 -0.05262 -0.09442 -0.07612
Se3 -0.00139 -0.00237 -0.00010
Se4 -0.00130 0.00482 -0.00522
Se5 -0.00103 0.00213 0.00665
Se6 -0.00105 0.00009 0.00415
Se7 0.00184 -0.00137 0.00169
Se8 0.00025 -0.00002 0.00490
Se9 0.00160 0.00012 -0.00149
Se10 0.00112 -0.00046 0.00035
Se11 -0.00642 0.00449 -0.00348
Se12 0.00253 -0.00773 0.00670
Sr1 -0.00085 0.00308 0.00298
Sr2 0.00210 0.00120 0.00407
Sr3 0.00253 -0.00202 -0.00503
Sr4 -0.01010 0.00331 -0.01394
Cd1 -0.00028 -0.00078 -0.00088
Cd2 -0.00022 -0.00087 0.00181
Cd3 -0.00624 -0.00441 -0.00740
Cd4 0.00020 0.00054 0.00335
Eu1 -0.00060 0.00043 -0.00304
Eu2 -0.00035 -0.00003 0.00118
Eu3 0.00049 0.00062 0.00193
Eu4 -0.00249 -0.00314 0.00608

O32 moved by 0.01500 -0.00004 0.00001; energy -168580.064692
O1 0.00078 -0.00115 0.00247
O2 0.00072 -0.00243 -0.00100
O3 0.00198 -0.00200 0.00086
O4 -0.00021 0.00212 -0.00080
O5 0.00091 0.00074 -0.00026
O6 -0.01439 0.02473 0.01241
O7 -0.00015 -0.00121 0.00051
O8 0.00059 0.00007 0.00022
O9 0.00384 -0.00036 0.00135
O10 -0.00021 0.00308 -0.00107
O11 -0.00147 0.00022 -0.00040
O12 -0.00144 -0.00063 -0.00344
O13 0.00058 0.00131 -0.00035
O14 -0.00047 0.00091 -0.00042
O15 -0.00034 0.00323 -0.00200
O16 0.00478 -0.00251 0.00048
O17 -0.00032 -0.00207 -0.00033
O18 0.00095 0.00033 -0.00012
O19 0.00074 -0.00005 -0.00004
O20 -0.00041 0.00008 0.00028
O21 -0.00072 0.00006 0.00046
O22 0.00255 -0.00171 0.00046
O23 0.00143 0.00358 0.00179
O24 0.01694 0.00044 0.00318
O25 -0.00119 -0.00001 -0.00033
O26 0.00330 -0.00140 -0.00489
O27 -0.00179 0.00117 -0.00035
O28 -0.00044 0.00000 0.00099
O29 -0.00216 0.00152 -0.00086
O30 -0.00085 0.00007 0.00072
O31 -0.00110 0.00291 -0.00097
O32 -0.09920 -0.01930 0.01063
O33 -0.00921 0.02462 0.01702
O34 -0.00017 -0.00052 0.00152
O35 -0.00283 0.00062 0.00178
O36 -0.00013 -0.00124 -0.00054
Se1 -0.00349 -0.00153 -0.00728
Se2 0.00107 -0.00364 -0.00110
Se3 -0.00016 0.00249 -0.00036
Se4 0.06926 -0.04496 -0.02642
Se5 -0.00181 0.00104 0.00119
Se6 -0.00231 0.00332 -0.00307
Se7 0.00333 -0.00249 0.00088
Se8 -0.00252 0.00106 0.00113
Se9 0.00513 -0.00153 0.00152
Se10 -0.00030 -0.00012 -0.00196
Se11 0.00042 -0.00196 0.00357
Se12 0.00192 -0.00068 0.00019
Sr1 -0.00240 -0.00212 0.00157
Sr2 0.00064 0.00004 -0.00017
Sr3 -0.00165 0.00062 -0.00092
Sr4 0.02680 0.00982 -0.00167
Cd1 -0.00166 -0.00191 -0.00062
Cd2 0.00795 0.00193 -0.00115
Cd3 0.00466 0.00279 -0.00515
Cd4 0.00060 0.00043 -0.00034
Eu1 -0.00490 0.00175 0.00097
Eu2 -0.00158 0.00054 -0.00043
Eu3 -0.00032 0.00145 0.00003
Eu4 0.00043 -0.00153 0.00063

O32 moved by -0.01500 0.00004 -0.00001; energy -168580.064671
O1 -0.00166 0.00163 -0.00239
O2 -0.00032 0.00256 -0.00169
O3 -0.00179 0.00223 -0.00013
O4 0.00012 -0.00048 0.00110
O5 -0.00082 -0.00186 0.00062
O6 0.01543 -0.02551 -0.01183
O7 0.00075 0.00174 -0.00092
O8 -0.00039 -0.00046 -0.00013
O9 -0.00393 -0.00081 -0.00460
O10 0.00031 -0.00343 0.00132
O11 0.00000 0.00038 0.00044
O12 0.00031 0.00180 0.00540
O13 0.00014 0.00013 0.00014
O14 -0.00020 -0.00014 0.00113
O15 -0.00016 -0.00101 0.00171
O16 -0.00327 0.00251 -0.00460
O17 0.00003 0.00160 -0.00040
O18 -0.00001 0.00026 0.00003
O19 -0.00036 -0.00027 -0.00038
O20 -0.00140 0.00026 0.00088
O21 -0.00109 0.00032 -0.00008
O22 -0.00089 0.00022 -0.00115
O23 -0.00169 -0.00181 -0.00117
O24 -0.01820 -0.00067 -0.00267
O25 -0.00001 -0.00054 0.00024
O26 -0.00359 -0.00042 0.00693
O27 0.00148 -0.00020 0.00045
O28 -0.00066 0.00063 0.00114
O29 0.00156 -0.00041 0.00168
O30 -0.00036 0.00148 -0.00024
O31 0.00149 -0.00177 0.00172
O32 0.09951 0.01314 -0.01412
O33 0.01082 -0.02427 -0.01778
O34 -0.00009 -0.00005 0.00085
O35 0.00382 -0.00161 -0.00368
O36 -0.00002 -0.00134 -0.00060
Se1 0.00697 0.00002 0.00630
Se2 -0.00049 0.00154 -0.00229
Se3 0.00030 -0.00368 0.00180
Se4 -0.07369 0.05073 0.02749
Se5 -0.00077 0.00095 0.00057
Se6 0.00009 -0.00207 0.00667
Se7 0.00028 0.00045 -0.00122
Se8 0.00154 0.00044 0.00203
Se9 -0.00139 -0.00029 -0.00325
Se10 0.00051 0.00009 -0.00123
Se11 -0.00039 0.00321 -0.00443
Se12 0.00139 -0.00151 0.00086
Sr1 0.00241 0.00308 -0.00071
Sr2 -0.00056 0.00004 0.00102
Sr3 0.00081 -0.00258 -0.00033
Sr4 -0.02670 -0.00847 0.00154
Cd1 0.00104 0.00055 0.00180
Cd2 -0.00652 -0.00180 0.00294
Cd3 -0.00295 -0.00238 0.00541
Cd4 -0.00167 0.00028 0.00001
Eu1 0.00395 -0.00183 -0.00086
Eu2 0.00085 0.00041 -0.00094
Eu3 0.00026 -0.00056 -0.00030
Eu4 -0.00016 -0.00040 -0.00010

O32 moved by 0.00629 0.01362 0.00003; energy -168580.063178
O1 -0.00061 -0.00209 -0.00030
O2 -0.00128 0.00284 -0.00175
O3 -0.00381 0.00345 -0.00013
O4 0.00122 0.00533 -0.00267
O5 0.00052 -0.00023 0.00008
O6 0.01510 0.03992 -0.00641
O7 -0.00163 -0.00076 -0.00116
O8 0.00019 0.00141 0.00052
O9 0.00448 0.00061 0.00222
O10 0.00238 0.00536 -0.00021
O11 -0.00114 0.00309 0.00164
O12 -0.00115 0.00236 0.00531
O13 0.00431 0.00573 -0.00302
O14 0.00003 0.00028 0.00054
O15 -0.00027 0.00018 -0.00126
O16 0.00148 -0.00330 -0.00133
O17 0.00068 0.00298 -0.00011
O18 0.00024 -0.00038 0.00077
O19 0.00080 -0.00120 0.00059
O20 -0.00091 0.00148 0.00126
O21 -0.00112 0.00079 0.00084
O22 0.00161 -0.00117 -0.00047
O23 0.00249 -0.00126 -0.00114
O24 0.00242 -0.00364 -0.00121
O25 -0.00203 -0.00169 0.00183
O26 0.00078 -0.00453 -0.00243
O27 -0.00080 -0.00017 -0.00021
O28 -0.00065 0.00000 0.00342
O29 -0.00074 -0.00249 0.00159
O30 -0.00101 0.00163 -0.00067
O31 0.00540 0.01512 -0.00219
O32 -0.05781 -0.29956 -0.12675
O33 0.01763 -0.00496 0.03253
O34 0.00091 -0.00257 0.00320
O35 0.00319 0.01395 0.01229
O36 0.00183 -0.00048 0.00300
Se1 0.00016 0.00271 0.00007
Se2 -0.00536 -0.01173 -0.00199
Se3 0.00291 -0.00532 0.00174
Se4 -0.01058 0.23811 0.09011
Se5 -0.00360 -0.00734 -0.00240
Se6 -0.00037 0.00361 0.00000
Se7 0.00287 0.00123 0.00156
Se8 -0.00118 0.00063 -0.00062
Se9 0.00236 -0.00200 -0.00589
Se10 -0.00108 0.00162 -0.00344
Se11 0.00004 0.00024 0.00089
Se12 0.00149 -0.00292 0.00047
Sr1 -0.00857 -0.00112 0.00379
Sr2 0.00286 -0.00839 0.00438
Sr3 -0.00034 -0.00261 0.00008
Sr4 0.01419 0.01014 -0.00114
Cd1 -0.00692 -0.00372 -0.00348
Cd2 0.00896 0.00345 -0.00816
Cd3 0.00686 0.00760 0.01034
Cd4 -0.00024 0.00244 -0.00228
Eu1 0.00337 -0.00053 0.00039
Eu2 -0.00050 0.00083 -0.00110
Eu3 0.00086 -0.00067 -0.00150
Eu4 -0.00098 -0.00225 -0.00010

O32 moved by -0.00629 -0.01362 -0.00003; energy -168580.063127
O1 -0.00027 0.00253 0.00045
O2 0.00168 -0.00272 -0.00092
O3 0.00402 -0.00323 0.00086
O4 -0.00129 -0.00370 0.00292
O5 -0.00043 -0.00092 0.00028
O6 -0.01451 -0.04227 0.00679
O7 0.00225 0.00135 0.00075
O8 0.00002 -0.00183 -0.00043
O9 -0.00458 -0.00182 -0.00548
O10 -0.00226 -0.00581 0.00047
O11 -0.00032 -0.00251 -0.00163
O12 0.00003 -0.00121 -0.00341
O13 -0.00364 -0.00434 0.00285
O14 -0.00070 0.00050 0.00013
O15 -0.00022 0.00211 0.00093
O16 -0.00011 0.00337 -0.00287
O17 -0.00099 -0.00345 -0.00061
O18 0.00070 0.00097 -0.00086
O19 -0.00043 0.00090 -0.00102
O20 -0.00091 -0.00115 -0.00010
O21 -0.00070 -0.00040 -0.00047
O22 0.00000 -0.00028 -0.00025
O23 -0.00279 0.00312 0.00181
O24 -0.00320 0.00345 0.00174
O25 0.00085 0.00116 -0.00195
O26 -0.00114 0.00271 0.00463
O27 0.00054 0.00112 0.00029
O28 -0.00045 0.00063 -0.00130
O29 0.00014 0.00367 -0.00085
O30 -0.00020 -0.00008 0.00115
O31 -0.00497 -0.01394 0.00290
O32 0.05630 0.31543 0.13623
O33 -0.01645 0.00529 -0.03381
O34 -0.00120 0.00203 -0.00087
O35 -0.00213 -0.01493 -0.01410
O36 -0.00199 -0.00211 -0.00413
Se1 0.00328 -0.00426 -0.00121
Se2 0.00596 0.00975 -0.00137
Se3 -0.00277 0.00415 -0.00034
Se4 0.00855 -0.25268 -0.10075
Se5 0.00103 0.00944 0.00419
Se6 -0.00183 -0.00245 0.00375
Se7 0.00072 -0.00338 -0.00188
Se8 0.00018 0.00090 0.00379
Se9 0.00136 0.00019 0.00423
Se10 0.00132 -0.00167 0.00026
Se11 -0.00005 0.00105 -0.00184
Se12 0.00182 0.00073 0.00059
Sr1 0.00873 0.00198 -0.00299
Sr2 -0.00286 0.00857 -0.00361
Sr3 -0.00052 0.00069 -0.00132
Sr4 -0.01440 -0.00919 0.00096
Cd1 0.00643 0.00239 0.00472
Cd2 -0.00744 -0.00332 0.00950
Cd3 -0.00510 -0.00720 -0.01016
Cd4 -0.00083 -0.00171 0.00198
Eu1 -0.00437 0.00040 -0.00031
Eu2 -0.00023 0.00012 -0.00025
Eu3 -0.00093 0.00154 0.00124
Eu4 0.00124 0.00033 0.00064

O32 moved by 0.00224 0.00085 0.01481; energy -168580.064225
O1 0.00551 0.00021 -0.00207
O2 -0.00110 0.00383 -0.00413
O3 -0.00187 0.00172 -0.00126
O4 0.00058 0.00343 -0.00018
O5 -0.00048 -0.00144 0.00067
O6 0.01356 -0.00468 -0.02183
O7 0.00019 -0.00091 -0.00085
O8 -0.00004 0.00049 0.00073
O9 0.00127 -0.00010 -0.00104
O10 -0.00078 0.00234 -0.00158
O11 -0.00139 0.00293 0.00213
O12 -0.00107 0.00194 0.00469
O13 0.00287 0.00416 -0.00218
O14 -0.00073 -0.00107 0.00515
O15 -0.00195 -0.00186 0.00184
O16 0.00273 -0.00220 -0.00356
O17 0.00024 0.00085 -0.00159
O18 0.00021 -0.00003 0.00137
O19 0.00053 -0.00079 0.00118
O20 -0.00092 0.00073 0.00162
O21 -0.00048 0.00026 0.00214
O22 0.00190 -0.00157 -0.00012
O23 0.00196 -0.00139 -0.00241
O24 -0.00768 -0.00123 -0.00879
O25 -0.00222 -0.00179 0.00291
O26 -0.00368 -0.00157 0.00224
O27 -0.00158 -0.00013 0.00252
O28 -0.00088 0.00043 0.00504
O29 0.00022 -0.00534 0.00850
O30 -0.00094 -0.00011 0.00089
O31 -0.00181 -0.00168 -0.00162
O32 -0.00241 -0.16714 -0.15112
O33 0.01514 0.02612 0.03472
O34 0.00188 -0.00180 0.00482
O35 0.00589 0.01576 0.00964
O36 0.00218 -0.00099 0.00373
Se1 -0.00038 -0.00065 0.00738
Se2 0.00070 -0.00323 0.00064
Se3 0.00091 -0.00333 0.00606
Se4 -0.01979 0.13407 0.12034
Se5 -0.00287 -0.00639 -0.00412
Se6 -0.00397 0.00331 0.00042
Se7 0.00482 0.00674 -0.00408
Se8 -0.00013 0.00047 0.00021
Se9 0.00310 -0.00194 -0.00647
Se10 -0.00187 0.00182 -0.00542
Se11 0.00166 0.00180 -0.00264
Se12 0.00178 -0.00095 -0.00203
Sr1 -0.00185 0.00073 0.00371
Sr2 0.00033 -0.00247 0.00351
Sr3 -0.00003 -0.00187 -0.00020
Sr4 0.00011 0.00024 0.00694
Cd1 -0.00830 -0.00322 -0.00506
Cd2 0.00112 -0.00216 0.00580
Cd3 -0.00103 0.01033 -0.00623
Cd4 -0.00220 0.00064 -0.00500
Eu1 0.00266 -0.00075 0.00141
Eu2 0.00067 0.00035 -0.00297
Eu3 0.00065 -0.00010 -0.00218
Eu4 -0.00098 -0.00082 -0.00226

O32 moved by -0.00224 -0.00085 -0.01481; energy -168580.064240
O1 -0.00642 0.00025 0.00222
O2 0.00148 -0.00366 0.00141
O3 0.00206 -0.00150 0.00198
O4 -0.00068 -0.00189 0.00054
O5 0.00056 0.00029 -0.00029
O6 -0.01274 0.00418 0.02233
O7 0.00044 0.00145 0.00043
O8 0.00024 -0.00091 -0.00066
O9 -0.00144 -0.00108 -0.00232
O10 0.00091 -0.00278 0.00188
O11 -0.00006 -0.00236 -0.00209
O12 -0.00003 -0.00078 -0.00269
O13 -0.00214 -0.00272 0.00196
O14 0.00005 0.00182 -0.00443
O15 0.00140 0.00407 -0.00212
O16 -0.00127 0.00227 -0.00066
O17 -0.00053 -0.00132 0.00084
O18 0.00074 0.00063 -0.00147
O19 -0.00017 0.00049 -0.00161
O20 -0.00090 -0.00039 -0.00045
O21 -0.00134 0.00012 -0.00176
O22 -0.00026 0.00009 -0.00060
O23 -0.00227 0.00324 0.00309
O24 0.00685 0.00100 0.00922
O25 0.00105 0.00124 -0.00301
O26 0.00336 -0.00025 -0.00005
O27 0.00132 0.00109 -0.00243
O28 -0.00023 0.00020 -0.00293
O29 -0.00079 0.00637 -0.00753
O30 -0.00027 0.00165 -0.00039
O31 0.00222 0.00276 0.00243
O32 0.00535 0.17137 0.15084
O33 -0.01434 -0.02717 -0.03668
O34 -0.00216 0.00127 -0.00246
O35 -0.00472 -0.01658 -0.01147
O36 -0.00234 -0.00160 -0.00489
Se1 0.00384 -0.00090 -0.00850
Se2 -0.00014 0.00122 -0.00409
Se3 -0.00078 0.00213 -0.00458
Se4 0.01597 -0.13681 -0.12188
Se5 0.00027 0.00841 0.00589
Se6 0.00167 -0.00210 0.00329
Se7 -0.00115 -0.00870 0.00372
Se8 -0.00084 0.00103 0.00301
Se9 0.00057 0.00015 0.00474
Se10 0.00211 -0.00189 0.00224
Se11 -0.00167 -0.00052 0.00168
Se12 0.00153 -0.00123 0.00307
Sr1 0.00189 0.00019 -0.00283
Sr2 -0.00024 0.00260 -0.00263
Sr3 -0.00079 -0.00008 -0.00108
Sr4 -0.00200 0.00002 -0.00707
Cd1 0.00785 0.00191 0.00630
Cd2 -0.00040 0.00252 -0.00340
Cd3 0.00270 -0.00997 0.00625
Cd4 0.00109 0.00005 0.00466
Eu1 -0.00360 0.00064 -0.00132
Eu2 -0.00138 0.00060 0.00161
Eu3 -0.00071 0.00099 0.00192
Eu4 0.00125 -0.00109 0.00279

O33 moved by 0.01500 -0.00004 0.00001; energy -168580.064112
O1 0.00638 -0.00847 -0.00225
O2 -0.00004 0.00002 -0.00110
O3 0.00113 -0.00184 -0.00002
O4 0.00017 0.01032 -0.00381
O5 0.00155 0.00117 -0.00023
O6 -0.03779 -0.00466 -0.00191
O7 0.00127 -0.00015 0.00163
O8 0.00025 -0.00060 0.00062
O9 0.00093 -0.00105 -0.00151
O10 -0.00144 0.00024 -0.00166
O11 -0.00171 0.00013 -0.00015
O12 -0.00108 -0.00240 -0.00379
O13 -0.00022 0.00060 0.00046
O14 -0.00092 0.00095 0.00426
O15 -0.00034 0.00112 0.00098
O16 0.00501 0.00071 0.00001
O17 0.00037 -0.00042 -0.00056
O18 0.00092 0.00032 0.00000
O19 0.00272 -0.00179 0.00275
O20 0.00062 0.00119 0.00072
O21 -0.00015 0.00010 0.00138
O22 0.00199 -0.00130 0.00106
O23 0.01594 -0.00259 -0.00961
O24 -0.00397 -0.00014 -0.00592
O25 -0.00172 -0.00002 0.00018
O26 0.00384 0.00072 -0.00255
O27 -0.00001 0.00214 -0.00185
O28 -0.00013 -0.00066 0.00512
O29 -0.00077 -0.00020 0.00236
O30 -0.00076 -0.00008 0.00016
O31 0.00150 0.00369 -0.00101
O32 -0.00922 0.02201 0.01408
O33 -0.17602 0.01724 -0.16300
O34 0.00163 -0.00617 0.00875
O35 0.00074 0.00195 0.00121
O36 0.00044 -0.00162 0.00117
Se1 -0.00172 0.00569 0.00916
Se2 -0.00030 -0.00517 0.00615
Se3 -0.00020 -0.00011 0.00104
Se4 0.18531 -0.04386 0.14516
Se5 -0.00137 0.00015 -0.00141
Se6 -0.00284 0.00083 -0.00177
Se7 0.00271 0.00058 -0.00377
Se8 -0.00122 0.00107 0.00136
Se9 0.00724 -0.00168 0.00237
Se10 -0.00330 0.00360 -0.00550
Se11 -0.00276 -0.00207 0.00355
Se12 0.00124 -0.00180 -0.00087
Sr1 0.00207 -0.00176 0.00288
Sr2 -0.00001 0.00488 -0.00199
Sr3 -0.00112 0.00205 -0.00052
Sr4 -0.00619 -0.00412 -0.00001
Cd1 0.00717 0.00092 0.00273
Cd2 0.00563 -0.00182 -0.00433
Cd3 0.00876 0.01150 0.00294
Cd4 0.00134 0.00016 -0.00179
Eu1 -0.00937 0.00092 0.00298
Eu2 -0.00203 0.00003 -0.00204
Eu3 -0.00052 0.00164 -0.00145
Eu4 0.00033 -0.00208 -0.00089

O33 moved by -0.01500 0.00004 -0.00001; energy -168580.064100
O1 -0.00731 0.00909 0.00240
O2 0.00044 0.00011 -0.00158
O3 -0.00091 0.00204 0.00075
O4 -0.00023 -0.00882 0.00416
O5 -0.00148 -0.00231 0.00059
O6 0.03816 0.00394 0.00234
O7 -0.00065 0.00070 -0.00201
O8 -0.00006 0.00018 -0.00055
O9 -0.00109 -0.00013 -0.00181
O10 0.00155 -0.00069 0.00195
O11 0.00022 0.00048 0.00018
O12 -0.00003 0.00349 0.00567
O13 0.00092 0.00080 -0.00066
O14 0.00025 -0.00019 -0.00359
O15 -0.00016 0.00112 -0.00129
O16 -0.00355 -0.00062 -0.00415
O17 -0.00066 -0.00007 -0.00017
O18 0.00003 0.00028 -0.00010
O19 -0.00238 0.00151 -0.00323
O20 -0.00243 -0.00087 0.00042
O21 -0.00167 0.00027 -0.00101
O22 -0.00035 -0.00018 -0.00176
O23 -0.01658 0.00448 0.01042
O24 0.00310 -0.00007 0.00643
O25 0.00051 -0.00052 -0.00029
O26 -0.00415 -0.00250 0.00471
O27 -0.00033 -0.00117 0.00196
O28 -0.00098 0.00130 -0.00303
O29 0.00018 0.00132 -0.00155
O30 -0.00045 0.00163 0.00033
O31 -0.00111 -0.00264 0.00179
O32 0.01080 -0.02481 -0.01603
O33 0.17574 -0.01378 0.15503
O34 -0.00187 0.00570 -0.00647
O35 0.00027 -0.00302 -0.00320
O36 -0.00060 -0.00097 -0.00235
Se1 0.00521 -0.00733 -0.01028
Se2 0.00087 0.00317 -0.00960
Se3 0.00031 -0.00105 0.00039
Se4 -0.18523 0.04521 -0.13666
Se5 -0.00121 0.00190 0.00319
Se6 0.00059 0.00036 0.00542
Se7 0.00090 -0.00264 0.00344
Se8 0.00025 0.00043 0.00184
Se9 -0.00343 -0.00019 -0.00407
Se10 0.00354 -0.00368 0.00235
Se11 0.00281 0.00331 -0.00441
Se12 0.00207 -0.00036 0.00193
Sr1 -0.00202 0.00271 -0.00206
Sr2 0.00011 -0.00470 0.00279
Sr3 0.00030 -0.00399 -0.00073
Sr4 0.00446 0.00441 -0.00016
Cd1 -0.00891 -0.00293 -0.00262
Cd2 -0.00418 0.00180 0.00570
Cd3 -0.00728 -0.01136 -0.00273
Cd4 -0.00244 0.00054 0.00146
Eu1 0.00838 -0.00101 -0.00284
Eu2 0.00132 0.00093 0.00070
Eu3 0.00046 -0.00075 0.00118
Eu4 -0.00006 0.00016 0.00142

O33 moved by 0.00629 0.01362 0.00003; energy -168580.064543
O1 -0.01386 -0.00009 0.00433
O2 -0.00007 0.00059 -0.00116
O3 -0.00062 0.00078 0.00045
O4 0.00229 0.01097 -0.00264
O5 0.00154 0.00138 0.00041
O6 -0.01881 0.00413 -0.02021
O7 -0.00026 -0.00023 -0.00015
O8 -0.00008 0.00046 0.00014
O9 0.00020 -0.00001 -0.00164
O10 -0.00017 0.00174 -0.00052
O11 -0.00236 0.00323 0.00127
O12 -0.00333 0.00119 0.00101
O13 0.00149 0.00196 -0.00116
O14 0.00010 0.00024 0.00191
O15 -0.00002 0.00022 -0.00009
O16 0.00132 -0.00056 -0.00160
O17 0.00047 0.00090 -0.00029
O18 0.00079 0.00014 -0.00063
O19 -0.00005 -0.00211 0.00068
O20 -0.00023 0.00136 0.00108
O21 -0.00092 0.00061 0.00031
O22 0.00103 -0.00096 -0.00019
O23 0.00888 -0.00619 -0.00579
O24 -0.00068 -0.00116 0.00024
O25 -0.00370 -0.00213 0.00193
O26 0.00175 -0.00175 0.00234
O27 0.00793 0.00129 -0.00597
O28 -0.00125 0.00064 0.00032
O29 -0.00066 -0.00134 0.00115
O30 -0.00007 0.00205 -0.00052
O31 0.00398 0.00802 0.00047
O32 0.01907 -0.00711 0.02789
O33 -0.05852 -0.10356 -0.02736
O34 -0.00541 -0.00074 -0.00471
O35 0.00070 0.00148 0.00027
O36 0.00002 -0.00058 -0.00071
Se1 0.00374 0.00914 -0.00185
Se2 -0.00379 -0.00937 0.00527
Se3 0.00036 -0.00235 0.00025
Se4 0.03965 0.05013 0.02077
Se5 -0.00188 -0.00078 0.00107
Se6 -0.00122 0.00144 0.00079
Se7 0.00223 0.00153 -0.00078
Se8 -0.00042 0.00010 0.00168
Se9 0.00612 -0.00024 -0.00265
Se10 0.00406 0.00027 -0.00135
Se11 -0.00598 0.00096 -0.00124
Se12 0.00064 -0.00370 0.00103
Sr1 -0.00278 0.00029 0.00258
Sr2 0.00137 -0.00187 0.00107
Sr3 0.00069 -0.00334 -0.00033
Sr4 -0.00388 -0.00199 -0.00055
Cd1 0.01030 0.00889 0.00512
Cd2 0.00306 -0.00054 -0.00187
Cd3 0.00977 0.03714 -0.00009
Cd4 -0.00068 0.00190 0.00132
Eu1 -0.00125 0.00048 0.00066
Eu2 -0.00039 0.00111 -0.00072
Eu3 0.00041 -0.00027 -0.00076
Eu4 -0.00065 -0.00377 -0.00032

O33 moved by -0.00629 -0.01362 -0.00003; energy -168580.064544
O1 0.01282 0.00051 -0.00414
O2 0.00047 -0.00047 -0.00154
O3 0.00081 -0.00054 0.00029
O4 -0.00244 -0.00957 0.00295
O5 -0.00144 -0.00251 -0.00004
O6 0.01992 -0.00466 0.02111
O7 0.00087 0.00078 -0.00028
O8 0.00028 -0.00087 -0.00008
O9 -0.00036 -0.00117 -0.00169
O10 0.00032 -0.00219 0.00084
O11 0.00091 -0.00268 -0.00126
O12 0.00225 -0.00004 0.00091
O13 -0.00077 -0.00054 0.00095
O14 -0.00078 0.00053 -0.00126
O15 -0.00049 0.00203 -0.00023
O16 0.00008 0.00062 -0.00261
O17 -0.00078 -0.00138 -0.00044
O18 0.00017 0.00046 0.00051
O19 0.00041 0.00179 -0.00112
O20 -0.00160 -0.00103 0.00008
O21 -0.00090 -0.00023 0.00005
O22 0.00059 -0.00051 -0.00054
O23 -0.00925 0.00808 0.00651
O24 -0.00015 0.00092 0.00025
O25 0.00254 0.00159 -0.00207
O26 -0.00204 -0.00006 -0.00012
O27 -0.00806 -0.00032 0.00594
O28 0.00014 0.00000 0.00176
O29 0.00007 0.00246 -0.00036
O30 -0.00112 -0.00054 0.00103
O31 -0.00356 -0.00690 0.00034
O32 -0.01691 0.00400 -0.02894
O33 0.06201 0.09994 0.02909
O34 0.00507 0.00024 0.00693
O35 0.00031 -0.00255 -0.00227
O36 -0.00020 -0.00200 -0.00050
Se1 -0.00031 -0.01064 0.00072
Se2 0.00436 0.00741 -0.00880
Se3 -0.00023 0.00117 0.00117
Se4 -0.04564 -0.04573 -0.02290
Se5 -0.00070 0.00281 0.00074
Se6 -0.00101 -0.00025 0.00296
Se7 0.00139 -0.00359 0.00049
Se8 -0.00055 0.00140 0.00155
Se9 -0.00245 -0.00154 0.00100
Se10 -0.00377 -0.00034 -0.00179
Se11 0.00591 0.00033 0.00029
Se12 0.00269 0.00153 0.00003
Sr1 0.00283 0.00063 -0.00174
Sr2 -0.00130 0.00196 -0.00022
Sr3 -0.00154 0.00140 -0.00095
Sr4 0.00214 0.00233 0.00036
Cd1 -0.01169 -0.01039 -0.00460
Cd2 -0.00160 0.00052 0.00327
Cd3 -0.00781 -0.03322 -0.00026
Cd4 -0.00041 -0.00120 -0.00159
Eu1 0.00032 -0.00059 -0.00063
Eu2 -0.00034 -0.00015 -0.00061
Eu3 -0.00047 0.00115 0.00052
Eu4 0.00092 0.00185 0.00090

O33 moved by 0.00224 0.00085 0.01481; energy -168580.062979
O1 0.00344 -0.00135 -0.00584
O2 -0.00024 0.00088 -0.00059
O3 0.00073 -0.00097 -0.00109
O4 0.00140 0.01020 -0.00664
O5 0.00007 -0.00005 -0.00103
O6 -0.01222 -0.02343 0.02509
O7 0.00215 0.00002 0.00246
O8 0.00046 -0.00015 0.00227
O9 0.00176 -0.00170 0.00054
O10 -0.00176 -0.00019 -0.00320
O11 -0.00510 0.00742 0.00304
O12 -0.00574 0.00264 -0.00371
O13 -0.00153 -0.00073 0.00211
O14 0.00000 0.00105 0.00796
O15 0.00013 0.00074 0.00330
O16 0.00390 -0.00007 0.00007
O17 -0.00036 -0.00048 -0.00091
O18 -0.00035 -0.00044 0.00203
O19 0.00351 -0.00097 0.00263
O20 -0.00017 0.00073 0.00020
O21 -0.00088 0.00029 0.00158
O22 0.00162 -0.00137 0.00231
O23 0.00430 -0.00194 -0.00912
O24 -0.00702 0.00164 -0.00365
O25 -0.00601 -0.00204 0.00354
O26 0.00126 0.00018 -0.00587
O27 -0.00642 -0.00080 0.00218
O28 0.00052 -0.00104 0.00784
O29 0.00003 0.00001 0.00434
O30 -0.00094 0.00020 -0.00053
O31 0.00079 0.00215 -0.00267
O32 0.01850 0.02952 0.03484
O33 -0.18885 0.04119 -0.30782
O34 0.00764 -0.01109 0.01521
O35 0.00087 0.00374 0.00317
O36 0.00162 -0.00247 0.00368
Se1 0.00434 0.00007 0.00887
Se2 0.00087 -0.00308 0.00911
Se3 0.00029 -0.00106 0.00148
Se4 0.16769 -0.05279 0.22871
Se5 -0.00117 0.00034 -0.00459
Se6 -0.00329 0.00088 -0.00316
Se7 0.00187 0.00089 -0.00838
Se8 -0.00111 0.00139 -0.00175
Se9 0.01243 -0.00406 -0.00097
Se10 -0.00755 0.00442 -0.00645
Se11 0.00406 -0.00131 0.00490
Se12 0.00172 -0.00136 -0.00056
Sr1 0.00779 0.00052 -0.00103
Sr2 -0.00257 0.00785 -0.00313
Sr3 -0.00043 -0.00093 0.00284
Sr4 -0.00869 -0.00448 0.00162
Cd1 0.00110 -0.00216 0.00576
Cd2 0.00699 -0.00422 -0.00982
Cd3 0.00370 0.00595 0.00968
Cd4 0.00079 0.00169 -0.00628
Eu1 -0.00466 0.00102 0.00551
Eu2 -0.00037 -0.00025 -0.00375
Eu3 0.00026 0.00113 -0.00426
Eu4 -0.00125 -0.00172 -0.00212

O33 moved by -0.00224 -0.00085 -0.01481; energy -168580.063095
O1 -0.00415 0.00176 0.00595
O2 0.00063 -0.00074 -0.00213
O3 -0.00052 0.00118 0.00180
O4 -0.00147 -0.00864 0.00701
O5 0.00000 -0.00112 0.00140
O6 0.01327 0.02215 -0.02380
O7 -0.00151 0.00054 -0.00286
O8 -0.00026 -0.00028 -0.00218
O9 -0.00190 0.00051 -0.00385
O10 0.00185 -0.00026 0.00346
O11 0.00370 -0.00696 -0.00304
O12 0.00462 -0.00145 0.00572
O13 0.00221 0.00212 -0.00229
O14 -0.00069 -0.00030 -0.00727
O15 -0.00066 0.00151 -0.00359
O16 -0.00243 0.00014 -0.00426
O17 0.00006 0.00000 0.00016
O18 0.00129 0.00104 -0.00212
O19 -0.00319 0.00070 -0.00309
O20 -0.00163 -0.00038 0.00097
O21 -0.00092 0.00008 -0.00118
O22 0.00002 -0.00011 -0.00301
O23 -0.00451 0.00378 0.00979
O24 0.00608 -0.00184 0.00406
O25 0.00487 0.00153 -0.00365
O26 -0.00167 -0.00199 0.00804
O27 0.00608 0.00176 -0.00201
O28 -0.00163 0.00168 -0.00573
O29 -0.00062 0.00111 -0.00351
O30 -0.00027 0.00134 0.00103
O31 -0.00043 -0.00112 0.00343
O32 -0.01574 -0.03163 -0.03539
O33 0.17561 -0.03454 0.28711
O34 -0.00793 0.01075 -0.01306
O35 0.00015 -0.00475 -0.00512
O36 -0.00177 -0.00013 -0.00482
Se1 -0.00091 -0.00161 -0.00982
Se2 -0.00027 0.00108 -0.01250
Se3 -0.00017 -0.00011 -0.00001
Se4 -0.15709 0.05043 -0.20991
Se5 -0.00141 0.00169 0.00633
Se6 0.00102 0.00031 0.00685
Se7 0.00175 -0.00296 0.00801
Se8 0.00014 0.00013 0.00495
Se9 -0.00884 0.00222 -0.00086
Se10 0.00775 -0.00448 0.00325
Se11 -0.00399 0.00260 -0.00587
Se12 0.00159 -0.00081 0.00158
Sr1 -0.00764 0.00038 0.00191
Sr2 0.00260 -0.00763 0.00395
Sr3 -0.00041 -0.00099 -0.00411
Sr4 0.00686 0.00476 -0.00173
Cd1 -0.00272 0.00038 -0.00518
Cd2 -0.00542 0.00416 0.01111
Cd3 -0.00205 -0.00565 -0.00951
Cd4 -0.00190 -0.00101 0.00594
Eu1 0.00365 -0.00113 -0.00539
Eu2 -0.00034 0.00120 0.00238
Eu3 -0.00033 -0.00024 0.00400
Eu4 0.00153 -0.00017 0.00263

O34 moved by 0.01500 -0.00004 0.00001; energy -168580.062638
O1 -0.00285 -0.00044 -0.00352
O2 -0.00019 -0.00118 0.00244
O3 0.00040 -0.00057 0.00090
O4 -0.00035 0.00099 -0.00023
O5 0.01250 0.00450 -0.00120
O6 -0.00040 -0.00190 0.00289
O7 0.00110 -0.00095 0.00039
O8 0.00240 -0.00052 0.00053
O9 0.00184 -0.00110 -0.00074
O10 0.00141 -0.00049 0.00006
O11 0.00109 -0.00480 -0.00158
O12 0.00084 -0.00094 0.00212
O13 -0.00034 0.00192 -0.00188
O14 -0.00252 0.00303 0.00338
O15 -0.00279 0.00359 0.00082
O16 0.00132 -0.00043 -0.00157
O17 -0.00083 -0.00094 0.00000
O18 0.00457 0.00020 -0.00169
O19 0.04642 0.02837 -0.00059
O20 -0.00023 0.00481 0.00015
O21 -0.00299 0.00066 -0.00111
O22 0.00208 -0.00165 0.00114
O23 0.00003 0.00121 -0.00167
O24 -0.00043 0.00038 0.00014
O25 0.00315 -0.00628 0.00127
O26 0.00177 -0.00201 0.00322
O27 0.03719 -0.00123 0.00789
O28 -0.00533 -0.00318 0.03815
O29 -0.00917 -0.00518 -0.00477
O30 -0.00341 0.00625 -0.00143
O31 0.00110 0.00244 0.00149
O32 0.00094 -0.00026 0.00106
O33 0.00234 -0.00640 0.00759
O34 -0.36737 0.08771 -0.04520
O35 -0.00199 -0.00175 -0.00186
O36 -0.00106 0.00910 -0.00934
Se1 0.00028 -0.00101 0.00136
Se2 -0.00097 -0.00201 -0.00151
Se3 0.00123 0.00026 -0.00188
Se4 -0.00443 0.00206 -0.00459
Se5 0.00610 0.00063 0.00745
Se6 -0.00270 0.00250 0.00190
Se7 0.00687 0.00046 -0.00293
Se8 -0.00501 0.00009 0.00080
Se9 0.00212 0.00566 -0.00250
Se10 0.27682 -0.10955 0.02166
Se11 -0.01847 0.00291 -0.00311
Se12 0.00247 -0.00693 0.00237
Sr1 0.00108 -0.00045 0.00000
Sr2 -0.00118 0.00101 -0.00018
Sr3 -0.00203 0.00359 0.00349
Sr4 -0.00226 -0.00016 -0.00103
Cd1 0.01137 -0.00627 0.00643
Cd2 0.00416 -0.00416 -0.00673
Cd3 0.00662 -0.00086 -0.00303
Cd4 0.01229 -0.00144 -0.00877
Eu1 -0.00217 0.00032 -0.00014
Eu2 -0.00802 -0.00492 -0.00452
Eu3 -0.00137 0.00831 -0.00274
Eu4 -0.00309 -0.00294 0.00093

O34 moved by -0.01500 0.00004 -0.00001; energy -168580.062518
O1 0.00207 0.00093 0.00353
O2 0.00059 0.00131 -0.00520
O3 -0.00019 0.00078 -0.00018
O4 0.00025 0.00062 0.00055
O5 -0.01243 -0.00558 0.00160
O6 0.00127 0.00121 -0.00237
O7 -0.00050 0.00151 -0.00081
O8 -0.00221 0.00011 -0.00046
O9 -0.00201 -0.00008 -0.00261
O10 -0.00131 0.00006 0.00023
O11 -0.00256 0.00539 0.00161
O12 -0.00197 0.00209 -0.00017
O13 0.00105 -0.00051 0.00167
O14 0.00185 -0.00223 -0.00267
O15 0.00232 -0.00137 -0.00113
O16 0.00013 0.00050 -0.00261
O17 0.00054 0.00046 -0.00074
O18 -0.00366 0.00041 0.00157
O19 -0.04807 -0.02937 0.00005
O20 -0.00159 -0.00455 0.00103
O21 0.00121 -0.00031 0.00152
O22 -0.00047 0.00018 -0.00189
O23 -0.00032 0.00065 0.00234
O24 -0.00048 -0.00060 0.00029
O25 -0.00431 0.00567 -0.00137
O26 -0.00211 0.00020 -0.00098
O27 -0.03690 0.00237 -0.00761
O28 0.00428 0.00392 -0.03663
O29 0.00857 0.00635 0.00568
O30 0.00217 -0.00488 0.00194
O31 -0.00071 -0.00135 -0.00070
O32 0.00102 -0.00263 -0.00292
O33 -0.00116 0.00678 -0.00849
O34 0.39200 -0.09831 0.05541
O35 0.00302 0.00070 -0.00013
O36 0.00088 -0.01162 0.00815
Se1 0.00319 -0.00061 -0.00239
Se2 0.00155 -0.00002 -0.00190
Se3 -0.00111 -0.00142 0.00336
Se4 0.00039 0.00169 0.00470
Se5 -0.00871 0.00142 -0.00568
Se6 0.00048 -0.00131 0.00182
Se7 -0.00333 -0.00254 0.00257
Se8 0.00406 0.00141 0.00245
Se9 0.00163 -0.00745 0.00077
Se10 -0.30176 0.12039 -0.03098
Se11 0.01859 -0.00167 0.00212
Se12 0.00089 0.00485 -0.00141
Sr1 -0.00100 0.00137 0.00085
Sr2 0.00125 -0.00086 0.00101
Sr3 0.00115 -0.00553 -0.00480
Sr4 0.00049 0.00045 0.00087
Cd1 -0.01210 0.00472 -0.00514
Cd2 -0.00271 0.00418 0.00813
Cd3 -0.00469 0.00132 0.00371
Cd4 -0.01176 0.00175 0.00684
Eu1 0.00117 -0.00040 0.00022
Eu2 0.00734 0.00594 0.00324
Eu3 0.00130 -0.00748 0.00252
Eu4 0.00339 0.00098 -0.00039

O34 moved by 0.00629 0.01362 0.00003; energy -168580.064899
O1 -0.00280 -0.00243 0.00153
O2 -0.00002 -0.00001 -0.00087
O3 -0.00008 0.00033 0.00086
O4 0.00032 0.00238 -0.00104
O5 0.00035 -0.00102 0.00031
O6 0.00096 0.00028 0.00006
O7 0.00001 0.00054 -0.00007
O8 0.00032 -0.00024 -0.00011
O9 0.00007 -0.00069 -0.00170
O10 0.00004 0.00018 0.00019
O11 -0.00171 0.00251 0.00049
O12 -0.00231 0.00153 0.00023
O13 0.00112 0.00221 -0.00167
O14 0.00045 0.00416 0.00302
O15 0.00071 0.00112 0.00087
O16 0.00063 -0.00015 -0.00166
O17 -0.00007 0.00022 -0.00021
O18 0.00119 -0.00039 0.00003
O19 0.04986 -0.01360 0.00305
O20 0.00015 0.00482 0.00091
O21 -0.00161 0.00222 -0.00107
O22 0.00109 -0.00040 0.00020
O23 0.00083 -0.00025 -0.00166
O24 -0.00009 -0.00054 0.00054
O25 -0.00095 -0.00047 -0.00007
O26 0.00000 -0.00193 0.00244
O27 0.01436 -0.00292 0.00189
O28 -0.00141 -0.00730 0.00021
O29 -0.00157 0.00088 0.00508
O30 -0.00078 0.00966 0.00031
O31 0.00121 0.00192 0.00102
O32 0.00075 -0.00313 -0.00132
O33 -0.00396 -0.00060 -0.00631
O34 -0.07575 -0.04208 -0.01849
O35 0.00012 -0.00187 -0.00209
O36 0.00135 0.00297 -0.00655
Se1 0.00144 0.00192 -0.00017
Se2 -0.00070 -0.00296 -0.00046
Se3 0.00025 -0.00081 -0.00018
Se4 -0.00201 0.00212 0.00148
Se5 0.00083 -0.00004 0.00613
Se6 -0.00093 0.00087 0.00142
Se7 0.00084 -0.00243 -0.00325
Se8 -0.00072 0.00127 0.00123
Se9 0.00434 -0.00229 -0.00109
Se10 0.01660 0.05560 0.00401
Se11 -0.00469 0.00419 -0.00151
Se12 -0.00155 -0.00971 0.00342
Sr1 -0.00032 -0.00043 0.00032
Sr2 -0.00017 -0.00079 0.00033
Sr3 0.00090 -0.00234 -0.00197
Sr4 -0.00095 0.00069 -0.00038
Cd1 -0.00436 -0.01109 0.00894
Cd2 0.00070 0.00173 -0.00009
Cd3 0.00629 0.01041 0.00942
Cd4 0.00602 0.00324 -0.00450
Eu1 -0.00049 -0.00078 -0.00025
Eu2 -0.00350 -0.00240 -0.00231
Eu3 0.00071 -0.00051 0.00059
Eu4 -0.00138 -0.00337 0.00049

O34 moved by -0.00629 -0.01362 -0.00003; energy -168580.064906
O1 0.00190 0.00291 -0.00144
O2 0.00042 0.00012 -0.00177
O3 0.00029 -0.00013 -0.00012
O4 -0.00040 -0.00080 0.00137
O5 -0.00021 -0.00008 0.00004
O6 -0.00012 -0.00100 0.00048
O7 0.00062 0.00000 -0.00034
O8 -0.00010 -0.00018 0.00019
O9 -0.00020 -0.00051 -0.00160
O10 0.00009 -0.00063 0.00009
O11 0.00026 -0.00197 -0.00048
O12 0.00117 -0.00038 0.00169
O13 -0.00043 -0.00081 0.00147
O14 -0.00114 -0.00344 -0.00240
O15 -0.00122 0.00116 -0.00117
O16 0.00081 0.00023 -0.00250
O17 -0.00024 -0.00071 -0.00052
O18 -0.00022 0.00099 -0.00015
O19 -0.05077 0.01343 -0.00361
O20 -0.00197 -0.00445 0.00025
O21 -0.00024 -0.00183 0.00141
O22 0.00054 -0.00109 -0.00091
O23 -0.00114 0.00211 0.00234
O24 -0.00080 0.00033 -0.00006
O25 -0.00022 -0.00007 -0.00006
O26 -0.00032 0.00014 -0.00028
O27 -0.01441 0.00388 -0.00178
O28 0.00038 0.00787 0.00221
O29 0.00100 0.00029 -0.00431
O30 -0.00046 -0.00795 0.00025
O31 -0.00080 -0.00083 -0.00022
O32 0.00122 0.00027 -0.00049
O33 0.00532 0.00093 0.00560
O34 0.07438 0.04234 0.01952
O35 0.00087 0.00080 0.00011
O36 -0.00148 -0.00552 0.00527
Se1 0.00203 -0.00350 -0.00090
Se2 0.00126 0.00094 -0.00297
Se3 -0.00012 -0.00035 0.00158
Se4 -0.00205 0.00163 -0.00147
Se5 -0.00336 0.00209 -0.00431
Se6 -0.00131 0.00033 0.00226
Se7 0.00276 0.00034 0.00298
Se8 -0.00031 0.00023 0.00197
Se9 -0.00061 0.00049 -0.00057
Se10 -0.01435 -0.05650 -0.00681
Se11 0.00466 -0.00295 0.00058
Se12 0.00484 0.00744 -0.00233
Sr1 0.00041 0.00136 0.00051
Sr2 0.00022 0.00096 0.00048
Sr3 -0.00174 0.00044 0.00076
Sr4 -0.00083 -0.00040 0.00020
Cd1 0.00383 0.00961 -0.00768
Cd2 0.00079 -0.00181 0.00135
Cd3 -0.00439 -0.01008 -0.00862
Cd4 -0.00727 -0.00264 0.00439
Eu1 -0.00051 0.00068 0.00033
Eu2 0.00276 0.00332 0.00096
Eu3 -0.00077 0.00148 -0.00087
Eu4 0.00162 0.00146 0.00006

O34 moved by 0.00224 0.00085 0.01481; energy -168580.064360
O1 -0.01050 -0.00023 0.00896
O2 -0.00012 -0.00037 0.00282
O3 0.00057 0.00004 0.00171
O4 0.00013 0.00046 -0.00076
O5 0.00138 0.00047 -0.00036
O6 -0.00107 -0.00278 0.00428
O7 0.00022 -0.00020 0.00101
O8 0.00110 -0.00047 0.00044
O9 0.00136 -0.00090 0.00048
O10 0.00072 -0.00034 0.00091
O11 -0.00036 -0.00042 -0.00159
O12 -0.00103 0.00077 -0.00066
O13 -0.00074 -0.00048 0.00242
O14 0.00000 0.00217 -0.00337
O15 0.00175 0.00169 0.00121
O16 0.00038 -0.00022 0.00056
O17 -0.00027 -0.00040 0.00073
O18 0.00108 0.00045 -0.00104
O19 0.01525 0.00799 -0.01130
O20 -0.00029 0.00247 -0.00069
O21 -0.00237 0.00064 -0.00313
O22 0.00082 -0.00112 0.00064
O23 -0.00057 -0.00080 0.00024
O24 0.00125 -0.00065 0.00382
O25 -0.00026 0.00136 -0.00223
O26 0.00005 -0.00099 0.00108
O27 0.01319 -0.00133 -0.00437
O28 0.02991 -0.02059 0.01078
O29 0.00311 0.01058 0.00919
O30 -0.00061 0.01048 -0.00279
O31 0.00114 0.00181 0.00127
O32 0.00130 0.00067 0.00279
O33 0.00812 -0.01066 0.01393
O34 -0.10128 0.00996 -0.13089
O35 0.00018 -0.00021 0.00121
O36 -0.00190 -0.00722 0.00251
Se1 0.00184 0.00413 -0.00530
Se2 -0.00067 -0.00162 -0.00208
Se3 0.00016 -0.00058 -0.00327
Se4 -0.00471 0.00193 -0.00795
Se5 -0.00140 0.00294 -0.00397
Se6 -0.00052 0.00108 -0.00086
Se7 -0.00215 -0.00618 0.00164
Se8 -0.00321 0.00067 -0.00003
Se9 0.00085 -0.00095 0.00322
Se10 0.05390 -0.01551 0.06609
Se11 -0.00362 0.00172 -0.00078
Se12 -0.00100 -0.00509 0.00766
Sr1 0.00046 0.00145 -0.00238
Sr2 0.00022 0.00088 -0.00203
Sr3 0.00048 -0.00171 0.00004
Sr4 -0.00137 -0.00060 -0.00283
Cd1 0.00525 0.00284 0.00606
Cd2 0.00014 -0.00151 -0.00721
Cd3 0.00817 0.00967 0.02233
Cd4 -0.01116 0.00257 0.01922
Eu1 -0.00059 0.00022 -0.00037
Eu2 -0.00277 -0.00147 -0.00039
Eu3 -0.00071 0.00510 -0.00009
Eu4 0.00072 -0.00164 0.00343

O34 moved by -0.00224 -0.00085 -0.01481; energy -168580.064340
O1 0.00937 0.00072 -0.00862
O2 0.00052 0.00050 -0.00550
O3 -0.00037 0.00017 -0.00098
O4 -0.00021 0.00113 0.00107
O5 -0.00122 -0.00158 0.00070
O6 0.00191 0.00203 -0.00371
O7 0.00041 0.00075 -0.00141
O8 -0.00091 0.00005 -0.00036
O9 -0.00151 -0.00029 -0.00378
O10 -0.00060 -0.00011 -0.00063
O11 -0.00110 0.00098 0.00161
O12 -0.00011 0.00038 0.00255
O13 0.00143 0.00187 -0.00261
O14 -0.00069 -0.00137 0.00413
O15 -0.00226 0.00057 -0.00149
O16 0.00106 0.00029 -0.00472
O17 -0.00003 -0.00008 -0.00146
O18 -0.00015 0.00013 0.00096
O19 -0.01463 -0.00808 0.01098
O20 -0.00151 -0.00210 0.00184
O21 0.00054 -0.00026 0.00348
O22 0.00083 -0.00036 -0.00132
O23 0.00027 0.00260 0.00039
O24 -0.00213 0.00042 -0.00332
O25 -0.00091 -0.00188 0.00209
O26 -0.00038 -0.00079 0.00104
O27 -0.01328 0.00227 0.00434
O28 -0.03195 0.02178 -0.00910
O29 -0.00372 -0.00963 -0.00853
O30 -0.00064 -0.00879 0.00321
O31 -0.00075 -0.00073 -0.00049
O32 0.00067 -0.00351 -0.00459
O33 -0.00669 0.01068 -0.01443
O34 0.10046 -0.01250 0.13070
O35 0.00082 -0.00084 -0.00318
O36 0.00176 0.00466 -0.00367
Se1 0.00164 -0.00561 0.00421
Se2 0.00123 -0.00040 -0.00133
Se3 -0.00003 -0.00060 0.00469
Se4 0.00064 0.00180 0.00793
Se5 -0.00118 -0.00090 0.00573
Se6 -0.00173 0.00012 0.00453
Se7 0.00580 0.00414 -0.00204
Se8 0.00225 0.00085 0.00321
Se9 0.00287 -0.00085 -0.00486
Se10 -0.05447 0.01588 -0.06862
Se11 0.00356 -0.00048 -0.00012
Se12 0.00429 0.00288 -0.00656
Sr1 -0.00036 -0.00051 0.00320
Sr2 -0.00016 -0.00070 0.00284
Sr3 -0.00131 -0.00019 -0.00124
Sr4 -0.00042 0.00088 0.00266
Cd1 -0.00571 -0.00421 -0.00470
Cd2 0.00135 0.00146 0.00851
Cd3 -0.00533 -0.00823 -0.01978
Cd4 0.01098 -0.00199 -0.01988
Eu1 -0.00041 -0.00031 0.00048
Eu2 0.00200 0.00237 -0.00101
Eu3 0.00063 -0.00420 -0.00020
Eu4 -0.00045 -0.00027 -0.00289

O35 moved by 0.01500 -0.00004 0.00001; energy -168580.064602
O1 0.00041 0.00064 -0.00030
O2 0.01044 -0.00866 0.00519
O3 0.00285 -0.00170 0.00253
O4 -0.00006 0.00147 -0.00045
O5 0.00093 -0.00010 0.00024
O6 0.00137 0.00068 -0.00060
O7 0.00028 -0.00171 -0.00021
O8 0.00220 0.00173 0.00077
O9 0.01107 -0.00053 -0.00005
O10 0.00012 0.00168 -0.00111
O11 0.00010 0.00029 -0.00037
O12 -0.00034 0.00037 0.00140
O13 -0.01035 0.03119 0.01323
O14 -0.00021 0.00136 -0.00019
O15 0.00016 0.00234 -0.00025
O16 0.00117 -0.00208 -0.00132
O17 -0.00163 -0.00316 0.00058
O18 0.00183 -0.00060 0.00126
O19 0.00099 0.00153 -0.00068
O20 -0.00167 0.00014 0.00034
O21 -0.00211 -0.00076 -0.00334
O22 0.00240 -0.00287 0.00014
O23 0.00024 0.00102 0.00021
O24 0.00138 0.00041 0.00091
O25 -0.00084 -0.00091 0.00031
O26 -0.00003 -0.00285 -0.00240
O27 -0.00040 0.00032 0.00036
O28 0.00265 0.00021 -0.00825
O29 -0.00244 0.00632 -0.00276
O30 -0.00143 0.00087 0.00035
O31 -0.00142 0.00141 -0.00044
O32 -0.00233 0.00294 0.00462
O33 0.00088 0.00026 -0.00009
O34 -0.00263 0.00047 0.00118
O35 -0.11014 -0.02193 0.01489
O36 -0.00750 0.02267 0.02148
Se1 -0.00027 -0.00091 -0.00062
Se2 0.00149 -0.00262 -0.00025
Se3 0.00045 0.00397 -0.00922
Se4 -0.00335 0.00033 0.00009
Se5 0.06937 -0.03711 -0.02232
Se6 -0.00147 0.00374 0.00100
Se7 0.00006 -0.00420 -0.00030
Se8 -0.00666 0.00000 -0.00275
Se9 0.00205 -0.00056 -0.00126
Se10 0.00210 -0.00365 0.00204
Se11 -0.00053 -0.00030 0.00025
Se12 0.00480 -0.00183 0.00164
Sr1 0.00148 -0.00020 0.00072
Sr2 -0.00433 -0.00198 0.00188
Sr3 -0.00190 -0.00107 -0.00069
Sr4 0.01425 -0.00276 -0.01136
Cd1 0.00001 -0.00143 0.00096
Cd2 0.03006 0.01029 -0.00044
Cd3 0.00225 0.00024 -0.00035
Cd4 0.00167 0.00441 -0.00550
Eu1 -0.00073 0.00165 -0.00028
Eu2 -0.00133 0.00157 -0.00094
Eu3 -0.00361 0.00237 0.00157
Eu4 -0.00186 -0.00236 -0.00106

O35 moved by -0.01500 0.00004 -0.00001; energy -168580.064574
O1 -0.00131 -0.00017 0.00043
O2 -0.01034 0.00902 -0.00801
O3 -0.00267 0.00195 -0.00183
O4 -0.00003 0.00012 0.00075
O5 -0.00085 -0.00102 0.00011
O6 -0.00055 -0.00143 0.00116
O7 0.00033 0.00226 -0.00019
O8 -0.00202 -0.00210 -0.00066
O9 -0.01099 -0.00065 -0.00325
O10 -0.00002 -0.00210 0.00139
O11 -0.00156 0.00027 0.00038
O12 -0.00080 0.00078 0.00050
O13 0.01084 -0.02958 -0.01343
O14 -0.00047 -0.00061 0.00089
O15 -0.00067 -0.00010 -0.00006
O16 0.00027 0.00214 -0.00283
O17 0.00137 0.00272 -0.00131
O18 -0.00092 0.00119 -0.00132
O19 -0.00062 -0.00185 0.00025
O20 -0.00014 0.00016 0.00081
O21 0.00028 0.00111 0.00365
O22 -0.00074 0.00137 -0.00084
O23 -0.00053 0.00080 0.00045
O24 -0.00227 -0.00065 -0.00043
O25 -0.00034 0.00037 -0.00043
O26 -0.00029 0.00105 0.00450
O27 0.00011 0.00066 -0.00030
O28 -0.00380 0.00045 0.01054
O29 0.00188 -0.00524 0.00361
O30 0.00024 0.00069 0.00011
O31 0.00182 -0.00029 0.00122
O32 0.00430 -0.00590 -0.00655
O33 0.00042 0.00006 -0.00073
O34 0.00238 -0.00102 0.00115
O35 0.11366 0.02471 -0.01506
O36 0.00708 -0.02517 -0.02252
Se1 0.00376 -0.00062 -0.00044
Se2 -0.00091 0.00058 -0.00317
Se3 -0.00039 -0.00521 0.01078
Se4 -0.00070 0.00348 -0.00003
Se5 -0.07173 0.03679 0.02283
Se6 -0.00078 -0.00252 0.00266
Se7 0.00357 0.00219 -0.00003
Se8 0.00567 0.00150 0.00583
Se9 0.00169 -0.00124 -0.00041
Se10 -0.00191 0.00363 -0.00521
Se11 0.00054 0.00154 -0.00114
Se12 -0.00149 -0.00035 -0.00052
Sr1 -0.00142 0.00121 0.00006
Sr2 0.00448 0.00211 -0.00109
Sr3 0.00107 -0.00087 -0.00055
Sr4 -0.01581 0.00275 0.01057
Cd1 -0.00053 0.00012 0.00028
Cd2 -0.03093 -0.01191 0.00179
Cd3 -0.00053 0.00005 0.00063
Cd4 -0.00273 -0.00381 0.00520
Eu1 -0.00027 -0.00174 0.00039
Eu2 0.00060 -0.00059 -0.00042
Eu3 0.00347 -0.00149 -0.00185
Eu4 0.00220 0.00045 0.00163

O35 moved by 0.00629 0.01362 0.00003; energy -168580.063017
O1 -0.00033 -0.00012 0.00040
O2 0.00477 -0.00956 0.00275
O3 0.00174 -0.00121 0.00128
O4 0.00039 0.00140 -0.00006
O5 0.00066 -0.00153 0.00083
O6 0.00469 0.00446 -0.00337
O7 0.00053 0.00229 -0.00021
O8 0.00219 -0.00154 -0.00051
O9 0.00268 -0.00350 -0.00262
O10 0.00033 -0.00120 -0.00150
O11 -0.00036 0.00210 0.00088
O12 -0.00071 0.00114 0.00198
O13 0.01868 0.04399 -0.00294
O14 0.00142 0.00410 -0.00304
O15 0.00353 0.00416 0.00022
O16 -0.00011 0.00102 -0.00260
O17 -0.00331 -0.00266 -0.00159
O18 0.00197 -0.00144 -0.00040
O19 0.00088 0.00079 -0.00024
O20 -0.00103 0.00278 0.00217
O21 -0.00090 0.00217 0.00526
O22 -0.00250 0.00218 -0.00080
O23 -0.00001 0.00239 0.00038
O24 0.00192 0.00115 0.00119
O25 -0.00122 0.00034 -0.00064
O26 -0.00032 -0.00076 0.00347
O27 0.00095 -0.00127 0.00196
O28 0.00134 -0.00294 -0.00690
O29 0.00366 0.02216 -0.00818
O30 -0.00202 -0.00068 0.00222
O31 -0.00034 -0.00171 0.00072
O32 0.00065 0.01432 0.01523
O33 0.00300 0.00118 0.00323
O34 -0.00232 -0.00078 0.00169
O35 -0.06692 -0.32530 -0.16198
O36 0.01590 -0.01036 0.03060
Se1 0.00093 -0.00144 -0.00184
Se2 0.00074 0.00020 0.00097
Se3 0.00229 0.00491 -0.00517
Se4 -0.00602 -0.00732 -0.00191
Se5 0.00319 0.26568 0.12764
Se6 0.00209 -0.00249 0.00256
Se7 -0.00676 -0.01177 -0.00042
Se8 -0.00339 0.00279 0.00214
Se9 0.00193 -0.00283 -0.00136
Se10 0.00191 -0.00213 -0.00002
Se11 -0.00108 0.00193 -0.00240
Se12 0.00160 -0.00218 -0.00508
Sr1 0.00257 -0.00834 0.00469
Sr2 -0.00949 -0.00175 0.00398
Sr3 -0.00083 -0.00048 -0.00114
Sr4 0.00419 0.00381 -0.00230
Cd1 -0.00143 -0.00207 0.00054
Cd2 0.01338 0.00911 0.00157
Cd3 0.00136 0.00236 -0.00237
Cd4 0.00458 0.00898 0.00552
Eu1 0.00047 -0.00071 -0.00097
Eu2 -0.00097 -0.00117 -0.00039
Eu3 0.00460 0.00080 0.00049
Eu4 -0.00540 -0.00346 -0.00362

O35 moved by -0.00629 -0.01362 -0.00003; energy -168580.063103
O1 -0.00058 0.00060 -0.00026
O2 -0.00427 0.00975 -0.00540
O3 -0.00151 0.00140 -0.00054
O4 -0.00048 0.00017 0.00039
O5 -0.00057 0.00040 -0.00046
O6 -0.00383 -0.00517 0.00388
O7 0.00010 -0.00174 -0.00021
O8 -0.00199 0.00109 0.00057
O9 -0.00290 0.00229 -0.00071
O10 -0.00023 0.00074 0.00178
O11 -0.00110 -0.00153 -0.00087
O12 -0.00042 0.00001 -0.00006
O13 -0.01755 -0.04087 0.00302
O14 -0.00213 -0.00337 0.00381
O15 -0.00408 -0.00187 -0.00052
O16 0.00155 -0.00093 -0.00159
O17 0.00301 0.00214 0.00086
O18 -0.00102 0.00205 0.00028
O19 -0.00051 -0.00108 -0.00020
O20 -0.00079 -0.00246 -0.00100
O21 -0.00092 -0.00179 -0.00488
O22 0.00413 -0.00366 0.00009
O23 -0.00029 -0.00055 0.00027
O24 -0.00282 -0.00136 -0.00071
O25 0.00004 -0.00087 0.00053
O26 -0.00001 -0.00101 -0.00126
O27 -0.00121 0.00222 -0.00186
O28 -0.00243 0.00362 0.00902
O29 -0.00423 -0.02134 0.00923
O30 0.00081 0.00222 -0.00172
O31 0.00073 0.00276 0.00011
O32 0.00134 -0.01732 -0.01735
O33 -0.00172 -0.00085 -0.00407
O34 0.00202 0.00024 0.00066
O35 0.07066 0.30579 0.14638
O36 -0.01597 0.00763 -0.03140
Se1 0.00257 -0.00012 0.00077
Se2 -0.00014 -0.00215 -0.00440
Se3 -0.00222 -0.00605 0.00652
Se4 0.00197 0.01104 0.00195
Se5 -0.00649 -0.24516 -0.11316
Se6 -0.00436 0.00368 0.00115
Se7 0.01040 0.00967 0.00004
Se8 0.00245 -0.00127 0.00111
Se9 0.00179 0.00102 -0.00032
Se10 -0.00166 0.00207 -0.00312
Se11 0.00107 -0.00065 0.00147
Se12 0.00172 0.00000 0.00611
Sr1 -0.00241 0.00925 -0.00381
Sr2 0.00947 0.00199 -0.00312
Sr3 0.00000 -0.00146 -0.00013
Sr4 -0.00617 -0.00357 0.00228
Cd1 0.00092 0.00074 0.00067
Cd2 -0.01425 -0.01032 -0.00025
Cd3 0.00036 -0.00209 0.00262
Cd4 -0.00569 -0.00836 -0.00576
Eu1 -0.00148 0.00062 0.00106
Eu2 0.00027 0.00210 -0.00097
Eu3 -0.00468 0.00012 -0.00072
Eu4 0.00566 0.00156 0.00414

O35 moved by 0.00224 0.00085 0.01481; energy -168580.063933
O1 -0.00069 0.00005 0.00143
O2 0.00550 -0.00494 -0.00218
O3 0.00213 -0.00137 0.00098
O4 -0.00033 -0.00002 0.00378
O5 0.00021 -0.00194 0.00173
O6 0.00295 0.00260 -0.00238
O7 0.00060 0.00104 -0.00137
O8 0.00149 -0.00133 -0.00170
O9 -0.00217 -0.00140 -0.00639
O10 -0.00079 -0.00252 0.00051
O11 -0.00014 0.00176 0.00116
O12 0.00002 0.00076 0.00309
O13 0.01447 0.00094 -0.02240
O14 0.00024 0.00165 0.00033
O15 -0.00065 0.00257 -0.00124
O16 0.00008 0.00237 -0.00530
O17 -0.00055 -0.00264 -0.00108
O18 0.00442 -0.00017 -0.00139
O19 -0.00029 -0.00096 0.00055
O20 -0.00132 0.00257 0.00271
O21 -0.00104 0.00182 0.00449
O22 -0.00117 0.00094 -0.00184
O23 -0.00030 0.00183 0.00091
O24 0.00074 0.00068 0.00038
O25 -0.00100 -0.00084 0.00058
O26 -0.00041 0.00057 0.00809
O27 0.00197 -0.00097 0.00330
O28 -0.00379 -0.00053 0.00238
O29 -0.00291 -0.00145 -0.00181
O30 -0.00205 -0.00056 0.00313
O31 -0.00037 -0.00341 0.00541
O32 0.00324 0.01307 0.01010
O33 0.00300 0.00060 0.00365
O34 -0.00145 -0.00102 0.00357
O35 -0.00399 -0.20181 -0.18923
O36 0.01608 0.02331 0.03740
Se1 0.00198 -0.00131 -0.00166
Se2 0.00283 0.00518 -0.00486
Se3 -0.00390 0.00386 -0.00304
Se4 -0.00495 -0.00499 -0.00282
Se5 -0.00924 0.16249 0.14515
Se6 -0.00019 -0.00110 0.00621
Se7 0.00146 -0.00371 0.00049
Se8 -0.00196 0.00074 0.00642
Se9 0.00197 -0.00148 -0.00352
Se10 0.00161 0.00097 -0.00437
Se11 -0.00136 0.00313 -0.00498
Se12 0.00244 -0.00233 -0.00571
Sr1 0.00073 -0.00244 0.00396
Sr2 -0.00311 -0.00007 0.00394
Sr3 0.00014 -0.00089 -0.00290
Sr4 -0.01092 0.00467 0.01702
Cd1 -0.00147 -0.00062 -0.00175
Cd2 -0.00218 -0.00183 0.00775
Cd3 -0.00029 0.00068 -0.00463
Cd4 -0.00269 0.01145 -0.00651
Eu1 0.00007 -0.00041 -0.00182
Eu2 -0.00007 -0.00043 -0.00061
Eu3 0.00351 0.00024 0.00142
Eu4 -0.00619 -0.00303 -0.00454

O35 moved by -0.00224 -0.00085 -0.01481; energy -168580.063981
O1 -0.00021 0.00042 -0.00130
O2 -0.00510 0.00504 -0.00041
O3 -0.00193 0.00159 -0.00022
O4 0.00025 0.00163 -0.00349
O5 -0.00011 0.00081 -0.00138
O6 -0.00213 -0.00334 0.00295
O7 0.00001 -0.00050 0.00098
O8 -0.00128 0.00091 0.00177
O9 0.00196 0.00023 0.00310
O10 0.00092 0.00210 -0.00022
O11 -0.00131 -0.00118 -0.00116
O12 -0.00116 0.00039 -0.00118
O13 -0.01376 0.00028 0.02210
O14 -0.00090 -0.00086 0.00032
O15 0.00016 -0.00033 0.00094
O16 0.00137 -0.00232 0.00117
O17 0.00024 0.00217 0.00035
O18 -0.00347 0.00078 0.00126
O19 0.00067 0.00066 -0.00099
O20 -0.00051 -0.00223 -0.00156
O21 -0.00081 -0.00144 -0.00417
O22 0.00281 -0.00243 0.00115
O23 0.00000 -0.00001 -0.00025
O24 -0.00163 -0.00091 0.00010
O25 -0.00018 0.00031 -0.00071
O26 0.00008 -0.00238 -0.00597
O27 -0.00224 0.00192 -0.00322
O28 0.00267 0.00118 -0.00032
O29 0.00231 0.00261 0.00260
O30 0.00084 0.00211 -0.00265
O31 0.00078 0.00455 -0.00471
O32 -0.00134 -0.01614 -0.01210
O33 -0.00171 -0.00028 -0.00448
O34 0.00115 0.00048 -0.00124
O35 0.00328 0.19100 0.18409
O36 -0.01573 -0.02466 -0.03735
Se1 0.00150 -0.00022 0.00058
Se2 -0.00231 -0.00728 0.00146
Se3 0.00411 -0.00505 0.00439
Se4 0.00092 0.00875 0.00284
Se5 0.00689 -0.15116 -0.14010
Se6 -0.00204 0.00230 -0.00258
Se7 0.00213 0.00163 -0.00081
Se8 0.00099 0.00077 -0.00319
Se9 0.00176 -0.00034 0.00186
Se10 -0.00135 -0.00105 0.00124
Se11 0.00135 -0.00187 0.00410
Se12 0.00091 0.00012 0.00678
Sr1 -0.00066 0.00340 -0.00318
Sr2 0.00322 0.00025 -0.00317
Sr3 -0.00098 -0.00105 0.00165
Sr4 0.01005 -0.00481 -0.01811
Cd1 0.00096 -0.00071 0.00300
Cd2 0.00380 0.00183 -0.00647
Cd3 0.00204 -0.00037 0.00492
Cd4 0.00163 -0.01073 0.00630
Eu1 -0.00108 0.00033 0.00192
Eu2 -0.00066 0.00138 -0.00073
Eu3 -0.00362 0.00068 -0.00167
Eu4 0.00643 0.00109 0.00510

O36 moved by 0.01500 -0.00004 0.00001; energy -168580.064046
O1 -0.00004 0.00026 0.00027
O2 0.00483 0.00088 0.00130
O3 0.00162 -0.00060 0.00177
O4 -0.00119 0.00249 0.00511
O5 0.00222 -0.00327 0.00245
O6 -0.00015 -0.00059 0.00095
O7 0.00082 -0.00018 -0.00038
O8 0.00937 0.00009 -0.00363
O9 -0.00156 -0.00049 -0.00672
O10 0.00021 -0.00041 0.00141
O11 0.00370 0.00341 -0.00031
O12 0.00035 0.00054 0.00251
O13 -0.03693 -0.00013 -0.00289
O14 -0.00021 0.00357 -0.00218
O15 -0.00081 0.00131 -0.00117
O16 0.00070 -0.00021 -0.00186
O17 0.00091 -0.00084 0.00203
O18 0.01086 -0.00727 -0.00284
O19 0.00132 0.00121 -0.00080
O20 -0.00204 0.00039 0.00054
O21 -0.00149 -0.00320 -0.00439
O22 0.00224 -0.00314 -0.00071
O23 0.00006 0.00068 0.00081
O24 0.00048 -0.00048 0.00046
O25 -0.00067 -0.00083 -0.00025
O26 0.00025 -0.00202 0.00542
O27 0.00251 -0.00404 0.00665
O28 0.00340 0.00189 -0.00256
O29 0.00019 0.00306 -0.00083
O30 -0.00181 0.00096 0.00048
O31 -0.00038 0.00018 0.00208
O32 0.00093 0.00069 0.00127
O33 0.00117 0.00004 0.00125
O34 -0.00109 0.00173 -0.00065
O35 -0.00667 0.02038 0.01497
O36 -0.18344 0.03478 -0.17259
Se1 0.00093 -0.00054 -0.00095
Se2 0.00091 0.00054 -0.00541
Se3 -0.00224 -0.00007 -0.00356
Se4 -0.00225 0.00113 -0.00210
Se5 0.18678 -0.06382 0.14390
Se6 -0.00173 0.00160 0.00203
Se7 0.00149 -0.00379 0.00377
Se8 -0.00674 0.00267 0.00961
Se9 0.00171 -0.00278 -0.00292
Se10 -0.00182 -0.00262 0.00315
Se11 -0.00310 0.00409 -0.00384
Se12 0.00767 -0.00210 0.00341
Sr1 0.00015 0.00500 -0.00200
Sr2 0.00147 -0.00219 0.00289
Sr3 -0.00229 -0.00113 -0.00222
Sr4 0.00339 -0.00142 -0.00381
Cd1 0.00002 -0.00183 0.00012
Cd2 -0.00469 -0.00457 0.00081
Cd3 0.00295 0.00013 -0.00168
Cd4 0.00515 0.01053 0.00088
Eu1 -0.00113 0.00125 -0.00155
Eu2 -0.00149 0.00345 -0.00033
Eu3 -0.00866 0.00178 0.00367
Eu4 0.01378 0.00387 0.00913

O36 moved by -0.01500 0.00004 -0.00001; energy -168580.064038
O1 -0.00085 0.00021 -0.00014
O2 -0.00443 -0.00079 -0.00400
O3 -0.00141 0.00082 -0.00105
O4 0.00108 -0.00087 -0.00474
O5 -0.00212 0.00210 -0.00208
O6 0.00100 -0.00012 -0.00042
O7 -0.00020 0.00074 -0.00003
O8 -0.00900 -0.00053 0.00365
O9 0.00139 -0.00070 0.00337
O10 -0.00010 -0.00004 -0.00112
O11 -0.00512 -0.00279 0.00034
O12 -0.00148 0.00061 -0.00058
O13 0.03810 0.00147 0.00285
O14 -0.00047 -0.00279 0.00286
O15 0.00032 0.00094 0.00087
O16 0.00074 0.00028 -0.00231
O17 -0.00122 0.00037 -0.00279
O18 -0.00983 0.00772 0.00274
O19 -0.00092 -0.00151 0.00038
O20 0.00025 -0.00010 0.00061
O21 -0.00034 0.00363 0.00478
O22 -0.00062 0.00168 0.00000
O23 -0.00036 0.00115 -0.00016
O24 -0.00136 0.00025 0.00001
O25 -0.00051 0.00030 0.00013
O26 -0.00057 0.00021 -0.00323
O27 -0.00280 0.00493 -0.00649
O28 -0.00454 -0.00128 0.00469
O29 -0.00075 -0.00188 0.00165
O30 0.00063 0.00058 0.00000
O31 0.00078 0.00091 -0.00130
O32 0.00103 -0.00356 -0.00308
O33 0.00013 0.00029 -0.00204
O34 0.00090 -0.00228 0.00295
O35 0.00793 -0.02151 -0.01698
O36 0.18536 -0.04131 0.17941
Se1 0.00255 -0.00100 -0.00012
Se2 -0.00034 -0.00255 0.00197
Se3 0.00238 -0.00109 0.00500
Se4 -0.00181 0.00262 0.00214
Se5 -0.19352 0.06917 -0.15123
Se6 -0.00050 -0.00041 0.00166
Se7 0.00211 0.00169 -0.00409
Se8 0.00575 -0.00107 -0.00636
Se9 0.00202 0.00092 0.00123
Se10 0.00198 0.00259 -0.00638
Se11 0.00310 -0.00280 0.00292
Se12 -0.00442 -0.00003 -0.00233
Sr1 -0.00009 -0.00407 0.00284
Sr2 -0.00137 0.00234 -0.00204
Sr3 0.00143 -0.00081 0.00095
Sr4 -0.00515 0.00170 0.00362
Cd1 -0.00053 0.00049 0.00111
Cd2 0.00612 0.00452 0.00053
Cd3 -0.00120 0.00017 0.00196
Cd4 -0.00603 -0.00955 -0.00116
Eu1 0.00012 -0.00134 0.00165
Eu2 0.00074 -0.00249 -0.00104
Eu3 0.00857 -0.00089 -0.00396
Eu4 -0.01254 -0.00523 -0.00766

O36 moved by 0.00629 0.01362 0.00003; energy -168580.064515
O1 -0.00010 0.00002 -0.00056
O2 0.00058 -0.00125 -0.00073
O3 0.00042 -0.00022 0.00056
O4 0.00008 0.00189 0.00212
O5 0.00019 -0.00472 0.00135
O6 0.00164 0.00105 -0.00081
O7 0.00071 0.00151 -0.00002
O8 0.00515 -0.00494 -0.00249
O9 0.00058 -0.00221 -0.00091
O10 0.00055 -0.00092 -0.00008
O11 0.00122 0.00323 0.00035
O12 -0.00065 0.00116 0.00111
O13 -0.01594 0.00890 -0.02465
O14 0.00096 0.00413 -0.00178
O15 0.00083 0.00273 -0.00003
O16 0.00041 0.00058 -0.00161
O17 -0.00107 -0.00095 -0.00052
O18 -0.01084 -0.00096 0.00270
O19 0.00212 0.00188 -0.00034
O20 -0.00226 0.00326 0.00175
O21 -0.00364 0.00125 0.00113
O22 -0.00015 0.00024 -0.00023
O23 -0.00017 0.00170 0.00028
O24 -0.00015 0.00050 0.00040
O25 0.00008 0.00110 -0.00109
O26 -0.00072 -0.00065 0.00089
O27 -0.00488 -0.00087 -0.00453
O28 0.00194 -0.00041 0.00225
O29 0.00444 0.00917 0.00133
O30 -0.00336 -0.00099 0.00202
O31 -0.00031 -0.00124 0.00079
O32 0.00101 0.00027 0.00025
O33 0.00059 0.00095 -0.00077
O34 0.00879 0.00047 -0.00640
O35 0.01910 -0.01064 0.02537
O36 -0.04465 -0.11130 -0.01200
Se1 0.00161 -0.00138 -0.00055
Se2 0.00058 0.00115 -0.00204
Se3 0.00005 0.00079 -0.00052
Se4 -0.00268 0.00017 0.00047
Se5 0.02279 0.05577 0.00646
Se6 -0.00039 -0.00116 0.00115
Se7 -0.00201 -0.00803 0.00374
Se8 -0.00071 0.00861 -0.00023
Se9 0.00119 -0.00463 -0.00031
Se10 -0.00689 0.00023 -0.00183
Se11 0.00397 0.00143 0.00017
Se12 0.00566 -0.00092 -0.00223
Sr1 0.00135 -0.00269 0.00108
Sr2 -0.00365 -0.00023 0.00237
Sr3 -0.00088 -0.00027 -0.00081
Sr4 0.00075 0.00053 -0.00214
Cd1 -0.00094 -0.00352 0.00112
Cd2 -0.00221 -0.00165 -0.00032
Cd3 0.00131 0.00191 0.00183
Cd4 0.00558 0.04251 -0.00118
Eu1 -0.00011 -0.00072 -0.00060
Eu2 0.00011 -0.00219 -0.00015
Eu3 0.00021 0.00111 0.00035
Eu4 0.01279 0.00949 0.00903

O36 moved by -0.00629 -0.01362 -0.00003; energy -168580.064534
O1 -0.00081 0.00045 0.00071
O2 -0.00013 0.00138 -0.00192
O3 -0.00019 0.00043 0.00020
O4 -0.00017 -0.00028 -0.00174
O5 -0.00009 0.00353 -0.00096
O6 -0.00080 -0.00178 0.00135
O7 -0.00008 -0.00096 -0.00040
O8 -0.00490 0.00449 0.00253
O9 -0.00079 0.00104 -0.00243
O10 -0.00043 0.00048 0.00039
O11 -0.00266 -0.00264 -0.00034
O12 -0.00047 -0.00001 0.00082
O13 0.01633 -0.00761 0.02400
O14 -0.00161 -0.00330 0.00247
O15 -0.00138 -0.00048 -0.00029
O16 0.00103 -0.00051 -0.00256
O17 0.00079 0.00046 -0.00018
O18 0.01188 0.00160 -0.00285
O19 -0.00175 -0.00219 -0.00010
O20 0.00043 -0.00291 -0.00058
O21 0.00176 -0.00087 -0.00077
O22 0.00180 -0.00175 -0.00049
O23 -0.00013 0.00014 0.00040
O24 -0.00073 -0.00073 0.00008
O25 -0.00129 -0.00159 0.00094
O26 0.00039 -0.00115 0.00132
O27 0.00464 0.00179 0.00470
O28 -0.00309 0.00105 -0.00019
O29 -0.00511 -0.00813 -0.00056
O30 0.00212 0.00253 -0.00151
O31 0.00071 0.00233 0.00002
O32 0.00096 -0.00311 -0.00205
O33 0.00073 -0.00064 0.00000
O34 -0.00920 -0.00103 0.00887
O35 -0.01820 0.00984 -0.02791
O36 0.04227 0.11349 0.00805
Se1 0.00188 -0.00016 -0.00055
Se2 -0.00001 -0.00316 -0.00143
Se3 0.00005 -0.00196 0.00188
Se4 -0.00139 0.00357 -0.00047
Se5 -0.02348 -0.05471 -0.00251
Se6 -0.00187 0.00236 0.00254
Se7 0.00563 0.00593 -0.00402
Se8 -0.00022 -0.00710 0.00350
Se9 0.00252 0.00280 -0.00137
Se10 0.00718 -0.00030 -0.00132
Se11 -0.00399 -0.00012 -0.00111
Se12 -0.00230 -0.00128 0.00328
Sr1 -0.00126 0.00370 -0.00028
Sr2 0.00376 0.00040 -0.00155
Sr3 0.00004 -0.00168 -0.00048
Sr4 -0.00250 -0.00027 0.00190
Cd1 0.00041 0.00219 0.00008
Cd2 0.00363 0.00154 0.00170
Cd3 0.00043 -0.00161 -0.00161
Cd4 -0.00644 -0.04580 0.00175
Eu1 -0.00089 0.00064 0.00066
Eu2 -0.00082 0.00314 -0.00119
Eu3 -0.00036 -0.00021 -0.00053
Eu4 -0.01190 -0.01128 -0.00793

O36 moved by 0.00224 0.00085 0.01481; energy -168580.062922
O1 -0.00117 -0.00041 0.00218
O2 0.00434 -0.00089 0.00111
O3 0.00138 -0.00078 0.00296
O4 -0.00043 0.00193 0.00731
O5 0.00239 -0.00221 0.00249
O6 -0.00131 -0.00197 0.00252
O7 0.00000 -0.00027 -0.00085
O8 0.00176 -0.00026 -0.00441
O9 -0.00560 0.00142 -0.00456
O10 0.00059 -0.00071 0.00343
O11 0.00340 0.00382 -0.00034
O12 -0.00019 0.00079 0.00300
O13 -0.00976 -0.02393 0.02508
O14 0.00069 0.00344 -0.00454
O15 -0.00113 0.00074 -0.00245
O16 0.00062 0.00047 -0.00159
O17 0.00171 -0.00078 0.00246
O18 0.00713 -0.00093 -0.00630
O19 -0.00043 -0.00018 -0.00110
O20 -0.00440 0.00640 0.00345
O21 -0.00527 0.00272 -0.00299
O22 0.00164 -0.00209 -0.00187
O23 0.00016 0.00118 0.00242
O24 0.00105 -0.00106 0.00216
O25 -0.00085 -0.00036 -0.00089
O26 0.00054 -0.00221 0.00776
O27 0.00777 -0.00659 0.01077
O28 0.00025 0.00108 -0.00614
O29 -0.00071 0.00183 -0.00277
O30 -0.00493 -0.00043 0.00335
O31 0.00053 0.00077 0.00393
O32 0.00102 0.00276 0.00349
O33 0.00244 -0.00073 0.00380
O34 -0.00833 -0.00243 0.00497
O35 0.02205 0.02473 0.03472
O36 -0.19147 0.06191 -0.30871
Se1 0.00103 -0.00031 -0.00381
Se2 -0.00003 0.00033 -0.00928
Se3 -0.00271 0.00032 -0.00495
Se4 -0.00230 0.00120 -0.00501
Se5 0.15721 -0.06724 0.22229
Se6 -0.00110 0.00080 0.00262
Se7 0.00205 -0.00244 0.00633
Se8 -0.00003 -0.00126 0.01022
Se9 0.00215 -0.00290 -0.00302
Se10 0.00618 -0.00176 0.00365
Se11 -0.00605 0.00464 -0.00461
Se12 0.01124 -0.00502 -0.00174
Sr1 -0.00233 0.00777 -0.00263
Sr2 0.00701 0.00028 -0.00077
Sr3 -0.00066 -0.00133 -0.00396
Sr4 0.00453 -0.00396 -0.00874
Cd1 -0.00139 -0.00097 -0.00141
Cd2 -0.00846 -0.00628 0.00325
Cd3 0.00210 0.00142 -0.00621
Cd4 0.00133 0.00422 0.00641
Eu1 -0.00049 0.00080 -0.00406
Eu2 -0.00070 0.00047 0.00267
Eu3 -0.00372 0.00172 0.00587
Eu4 0.00964 0.00272 0.01294

O36 moved by -0.00224 -0.00085 -0.01481; energy -168580.062836
O1 0.00026 0.00088 -0.00205
O2 -0.00398 0.00103 -0.00377
O3 -0.00118 0.00100 -0.00223
O4 0.00034 -0.00033 -0.00699
O5 -0.00230 0.00106 -0.00213
O6 0.00217 0.00126 -0.00200
O7 0.00062 0.00083 0.00045
O8 -0.00164 -0.00017 0.00448
O9 0.00547 -0.00262 0.00130
O10 -0.00046 0.00027 -0.00315
O11 -0.00480 -0.00320 0.00035
O12 -0.00095 0.00037 -0.00109
O13 0.01033 0.02601 -0.02599
O14 -0.00137 -0.00267 0.00521
O15 0.00064 0.00151 0.00216
O16 0.00081 -0.00040 -0.00255
O17 -0.00202 0.00030 -0.00320
O18 -0.00634 0.00157 0.00619
O19 0.00082 -0.00010 0.00065
O20 0.00251 -0.00597 -0.00227
O21 0.00344 -0.00239 0.00325
O22 -0.00001 0.00062 0.00118
O23 -0.00046 0.00067 -0.00176
O24 -0.00195 0.00084 -0.00168
O25 -0.00032 -0.00016 0.00075
O26 -0.00085 0.00041 -0.00560
O27 -0.00798 0.00743 -0.01054
O28 -0.00129 -0.00042 0.00824
O29 0.00018 -0.00064 0.00361
O30 0.00368 0.00195 -0.00287
O31 -0.00012 0.00032 -0.00315
O32 0.00095 -0.00568 -0.00535
O33 -0.00115 0.00105 -0.00463
O34 0.00807 0.00186 -0.00270
O35 -0.02200 -0.02634 -0.03800
O36 0.20634 -0.07316 0.32710
Se1 0.00246 -0.00124 0.00273
Se2 0.00059 -0.00234 0.00589
Se3 0.00286 -0.00149 0.00637
Se4 -0.00175 0.00257 0.00506
Se5 -0.17487 0.07722 -0.23885
Se6 -0.00114 0.00038 0.00104
Se7 0.00154 0.00035 -0.00666
Se8 -0.00088 0.00277 -0.00711
Se9 0.00157 0.00104 0.00136
Se10 -0.00601 0.00168 -0.00676
Se11 0.00606 -0.00338 0.00373
Se12 -0.00777 0.00286 0.00296
Sr1 0.00245 -0.00687 0.00345
Sr2 -0.00699 -0.00007 0.00153
Sr3 -0.00019 -0.00061 0.00270
Sr4 -0.00637 0.00427 0.00857
Cd1 0.00086 -0.00039 0.00267
Cd2 0.01003 0.00628 -0.00199
Cd3 -0.00035 -0.00110 0.00649
Cd4 -0.00237 -0.00346 -0.00664
Eu1 -0.00051 -0.00090 0.00415
Eu2 -0.00001 0.00046 -0.00401
Eu3 0.00364 -0.00081 -0.00614
Eu4 -0.00839 -0.00420 -0.01181

Se1 moved by 0.01500 -0.00004 0.00001; energy -168580.061630
O1 0.21994 0.08719 -0.14303
O2 -0.00025 -0.00365 -0.00294
O3 0.00202 -0.00384 -0.00057
O4 0.00062 -0.00023 -0.00044
O5 0.00122 0.00251 -0.00242
O6 -0.00170 0.00214 0.00020
O7 -0.00182 -0.00409 0.00144
O8 0.00263 -0.00064 0.00073
O9 0.00484 0.00045 0.00702
O10 -0.00155 0.00316 -0.00083
O11 -0.00026 -0.00005 0.00062
O12 -0.00154 -0.00095 0.00146
O13 -0.00040 0.00183 -0.00042
O14 -0.00032 0.00095 -0.00085
O15 -0.00220 0.00229 -0.00131
O16 -0.00386 -0.00368 0.00902
O17 -0.00111 -0.00617 -0.00032
O18 0.00274 0.00016 0.00013
O19 0.00165 0.00305 -0.00076
O20 -0.00177 -0.00272 -0.00141
O21 -0.00126 -0.00058 -0.00008
O22 0.00508 -0.00270 0.00078
O23 0.07005 -0.03819 -0.01797
O24 0.20722 -0.03444 0.17451
O25 -0.00132 -0.00090 0.00074
O26 -0.00474 -0.00125 -0.00595
O27 -0.00382 0.00215 -0.00168
O28 -0.00084 0.00126 0.00285
O29 -0.00151 0.00079 0.00018
O30 -0.00273 0.00006 0.00139
O31 -0.00225 -0.00022 0.00010
O32 -0.00430 -0.00073 -0.00230
O33 -0.00284 0.00401 0.00262
O34 -0.00156 0.00005 0.00145
O35 -0.00150 -0.00051 -0.00045
O36 -0.00090 -0.00107 -0.00121
Se1 -0.50988 -0.01188 -0.02152
Se2 0.00230 -0.00025 -0.00154
Se3 0.00314 0.01208 0.00361
Se4 0.00646 -0.00189 0.00058
Se5 -0.00071 0.00082 0.00167
Se6 -0.00154 0.00633 -0.01001
Se7 0.00331 -0.00182 0.00093
Se8 -0.01126 0.00305 -0.00245
Se9 0.00237 -0.00025 -0.00190
Se10 0.00003 -0.00428 -0.00702
Se11 0.00352 -0.00296 0.01105
Se12 0.00227 0.00235 0.00081
Sr1 -0.00584 -0.01106 0.00228
Sr2 -0.00037 -0.00201 0.00060
Sr3 -0.00898 -0.00030 0.00088
Sr4 0.01917 -0.00609 -0.00600
Cd1 -0.00509 -0.00678 0.00330
Cd2 0.00952 -0.00059 0.00814
Cd3 0.01378 0.00514 -0.00777
Cd4 0.00113 0.00020 -0.00017
Eu1 0.00682 0.01374 0.00240
Eu2 -0.00164 0.00046 0.00033
Eu3 -0.00064 0.00258 0.00005
Eu4 0.00043 -0.00202 0.00141

Se1 moved by -0.01500 0.00004 -0.00001; energy -168580.061636
O1 -0.21472 -0.08006 0.13403
O2 0.00066 0.00378 0.00025
O3 -0.00174 0.00412 0.00130
O4 -0.00069 0.00177 0.00077
O5 -0.00119 -0.00369 0.00278
O6 0.00258 -0.00278 0.00029
O7 0.00247 0.00471 -0.00189
O8 -0.00245 0.00025 -0.00066
O9 -0.00510 -0.00164 -0.01035
O10 0.00167 -0.00362 0.00112
O11 -0.00121 0.00064 -0.00060
O12 0.00040 0.00213 0.00047
O13 0.00110 -0.00044 0.00023
O14 -0.00034 -0.00019 0.00153
O15 0.00172 -0.00009 0.00105
O16 0.00527 0.00380 -0.01339
O17 0.00080 0.00565 -0.00041
O18 -0.00182 0.00043 -0.00022
O19 -0.00128 -0.00332 0.00024
O20 -0.00010 0.00297 0.00250
O21 -0.00058 0.00095 0.00041
O22 -0.00352 0.00125 -0.00152
O23 -0.07040 0.04075 0.01886
O24 -0.20184 0.03223 -0.16252
O25 0.00014 0.00037 -0.00087
O26 0.00434 -0.00056 0.00822
O27 0.00356 -0.00121 0.00182
O28 -0.00025 -0.00062 -0.00078
O29 0.00094 0.00034 0.00063
O30 0.00154 0.00149 -0.00089
O31 0.00263 0.00125 0.00068
O32 0.00616 -0.00212 0.00046
O33 0.00410 -0.00358 -0.00332
O34 0.00134 -0.00062 0.00088
O35 0.00252 -0.00057 -0.00155
O36 0.00073 -0.00153 0.00003
Se1 0.50161 0.00474 0.01783
Se2 -0.00175 -0.00170 -0.00190
Se3 -0.00313 -0.01318 -0.00217
Se4 -0.01040 0.00548 -0.00050
Se5 -0.00186 0.00124 0.00011
Se6 -0.00068 -0.00521 0.01396
Se7 0.00027 -0.00025 -0.00124
Se8 0.01036 -0.00158 0.00561
Se9 0.00135 -0.00159 0.00020
Se10 0.00013 0.00421 0.00395
Se11 -0.00346 0.00431 -0.01215
Se12 0.00106 -0.00446 0.00026
Sr1 0.00576 0.01210 -0.00160
Sr2 0.00044 0.00211 0.00020
Sr3 0.00819 -0.00179 -0.00201
Sr4 -0.02122 0.00657 0.00596
Cd1 0.00434 0.00547 -0.00194
Cd2 -0.00809 0.00057 -0.00663
Cd3 -0.01191 -0.00468 0.00780
Cd4 -0.00224 0.00050 -0.00014
Eu1 -0.00767 -0.01395 -0.00236
Eu2 0.00096 0.00049 -0.00166
Eu3 0.00059 -0.00173 -0.00029
Eu4 -0.00016 0.00012 -0.00088

Se1 moved by 0.00629 0.01362 0.00003; energy -168580.061532
O1 0.17382 0.13809 -0.14622
O2 -0.00078 -0.00131 -0.00429
O3 -0.00304 -0.00972 -0.00149
O4 0.00135 -0.00364 0.00160
O5 0.00466 0.00332 0.00155
O6 0.00350 0.00050 0.00058
O7 -0.00153 -0.00386 0.00043
O8 0.00076 -0.00115 -0.00060
O9 0.00154 0.00047 -0.00124
O10 0.00385 -0.00206 -0.00055
O11 0.00016 -0.00221 0.00077
O12 -0.00304 -0.00283 -0.00032
O13 0.00043 -0.00162 0.00100
O14 -0.00009 0.00030 -0.00093
O15 -0.00034 0.00292 -0.00026
O16 -0.00415 0.00316 0.00618
O17 -0.00515 -0.01499 -0.00133
O18 0.00196 0.00153 -0.00131
O19 0.00183 0.00946 -0.00406
O20 -0.00306 -0.01059 -0.00581
O21 -0.00202 -0.00189 -0.00039
O22 0.00159 -0.00233 0.00209
O23 -0.01061 0.22635 0.06399
O24 0.05394 0.04260 0.03497
O25 -0.00096 -0.00033 0.00065
O26 -0.00247 0.00357 -0.00284
O27 -0.00200 0.00209 -0.00089
O28 -0.00071 0.00267 0.00501
O29 -0.00056 0.00188 0.00064
O30 -0.00545 -0.00627 0.00552
O31 -0.00261 -0.00300 -0.00007
O32 -0.00188 0.00267 -0.00150
O33 0.00514 0.00890 0.00033
O34 -0.00091 0.00265 0.00561
O35 -0.00047 -0.00111 -0.00121
O36 -0.00022 -0.00190 -0.00041
Se1 -0.22487 -0.46688 0.05938
Se2 -0.00115 0.00573 -0.00400
Se3 0.01154 0.01822 0.00947
Se4 -0.00179 -0.00246 -0.00097
Se5 -0.00012 0.00290 0.00029
Se6 0.00063 0.00574 -0.00705
Se7 0.00173 -0.00191 0.00010
Se8 -0.00312 0.00061 0.00630
Se9 0.00136 0.00109 -0.00043
Se10 -0.00351 -0.00925 -0.01204
Se11 0.00041 -0.00629 0.00717
Se12 0.00503 0.00931 -0.00059
Sr1 -0.01096 0.01832 -0.02440
Sr2 -0.00190 0.00344 0.00191
Sr3 -0.01047 0.01966 -0.01167
Sr4 0.00070 -0.00368 -0.00108
Cd1 -0.01578 0.00276 0.02411
Cd2 0.00384 -0.00200 0.00359
Cd3 0.02356 0.00035 -0.00842
Cd4 0.00066 -0.00068 -0.00114
Eu1 0.02245 0.01982 0.00371
Eu2 -0.00041 -0.00053 0.00016
Eu3 0.00019 0.00352 -0.00036
Eu4 -0.00056 -0.00007 0.00076

Se1 moved by -0.00629 -0.01362 -0.00003; energy -168580.061490
O1 -0.16442 -0.13081 0.13315
O2 0.00119 0.00151 0.00150
O3 0.00326 0.00994 0.00217
O4 -0.00144 0.00522 -0.00127
O5 -0.00459 -0.00446 -0.00118
O6 -0.00264 -0.00126 -0.00007
O7 0.00217 0.00442 -0.00084
O8 -0.00058 0.00079 0.00069
O9 -0.00175 -0.00164 -0.00202
O10 -0.00377 0.00164 0.00082
O11 -0.00161 0.00280 -0.00073
O12 0.00196 0.00398 0.00229
O13 0.00026 0.00304 -0.00121
O14 -0.00057 0.00045 0.00167
O15 -0.00012 -0.00076 0.00003
O16 0.00554 -0.00323 -0.01040
O17 0.00485 0.01457 0.00055
O18 -0.00105 -0.00095 0.00125
O19 -0.00151 -0.00982 0.00363
O20 0.00121 0.01096 0.00701
O21 0.00021 0.00227 0.00076
O22 0.00001 0.00085 -0.00283
O23 0.01208 -0.24426 -0.07172
O24 -0.05562 -0.04341 -0.03579
O25 -0.00022 -0.00022 -0.00075
O26 0.00215 -0.00539 0.00503
O27 0.00175 -0.00114 0.00099
O28 -0.00038 -0.00204 -0.00294
O29 -0.00001 -0.00076 0.00019
O30 0.00424 0.00784 -0.00499
O31 0.00300 0.00408 0.00086
O32 0.00393 -0.00555 -0.00038
O33 -0.00384 -0.00859 -0.00113
O34 0.00066 -0.00321 -0.00332
O35 0.00149 0.00007 -0.00078
O36 0.00005 -0.00068 -0.00077
Se1 0.21724 0.47940 -0.03756
Se2 0.00175 -0.00774 0.00057
Se3 -0.01137 -0.01937 -0.00789
Se4 -0.00233 0.00626 0.00107
Se5 -0.00245 -0.00088 0.00150
Se6 -0.00289 -0.00460 0.01089
Se7 0.00182 -0.00012 -0.00047
Se8 0.00217 0.00084 -0.00322
Se9 0.00235 -0.00290 -0.00128
Se10 0.00376 0.00927 0.00901
Se11 -0.00041 0.00761 -0.00817
Se12 -0.00172 -0.01151 0.00161
Sr1 0.01134 -0.01747 0.02561
Sr2 0.00193 -0.00330 -0.00106
Sr3 0.00957 -0.02153 0.01028
Sr4 -0.00248 0.00400 0.00095
Cd1 0.01535 -0.00410 -0.02304
Cd2 -0.00254 0.00183 -0.00234
Cd3 -0.02182 -0.00009 0.00860
Cd4 -0.00177 0.00138 0.00082
Eu1 -0.02371 -0.02016 -0.00374
Eu2 -0.00029 0.00150 -0.00154
Eu3 -0.00026 -0.00266 0.00012
Eu4 0.00083 -0.00185 -0.00025

Se1 moved by 0.00224 0.00085 0.01481; energy -168580.061139
O1 -0.09798 -0.06634 0.15067
O2 -0.00466 -0.01063 0.00437
O3 0.00219 -0.00026 0.00644
O4 0.00027 -0.00086 0.00099
O5 -0.00463 -0.00065 -0.00310
O6 -0.00476 0.00156 0.00512
O7 0.00088 0.00160 -0.00040
O8 0.00188 -0.00650 -0.00406
O9 0.00354 -0.00388 -0.00394
O10 0.00085 -0.00077 0.00320
O11 -0.00110 0.00053 -0.00288
O12 -0.00251 0.00260 -0.00115
O13 0.00055 0.00249 -0.00137
O14 0.00002 0.00106 -0.00628
O15 -0.00454 0.00600 -0.00640
O16 0.00399 0.00160 0.00240
O17 0.00012 -0.00090 0.00449
O18 0.00573 0.00250 -0.00631
O19 0.00060 0.00166 -0.00846
O20 -0.00117 -0.00124 -0.00203
O21 -0.00300 0.00101 -0.00428
O22 0.00341 0.00126 -0.00357
O23 -0.01095 0.09026 0.09009
O24 0.20511 -0.04133 0.28330
O25 0.00048 0.00083 -0.00308
O26 -0.00093 0.00145 0.00379
O27 -0.00181 0.00103 -0.00193
O28 -0.00099 0.00018 -0.01034
O29 -0.00172 0.00033 -0.00213
O30 0.00237 0.00473 -0.00282
O31 0.00103 0.00088 0.00202
O32 -0.00655 0.00268 0.00765
O33 0.01011 -0.00469 0.00825
O34 0.00146 -0.00050 -0.00354
O35 0.00011 -0.00194 -0.00196
O36 -0.00060 -0.00111 -0.00388
Se1 -0.10652 0.03308 -0.56861
Se2 -0.00103 0.00009 -0.00416
Se3 0.00320 0.00708 -0.01511
Se4 -0.00016 -0.00084 -0.01506
Se5 -0.00215 0.00117 0.00487
Se6 -0.00608 -0.00180 0.00541
Se7 0.00604 -0.00411 0.00611
Se8 -0.00663 0.00793 0.02064
Se9 0.00193 -0.00188 0.00288
Se10 -0.00281 -0.00573 0.01490
Se11 0.00723 0.00216 0.00437
Se12 0.00126 -0.00157 0.00635
Sr1 -0.00044 -0.03325 -0.00104
Sr2 -0.00046 0.00286 -0.00262
Sr3 0.00516 -0.01683 0.00335
Sr4 -0.00415 0.00108 -0.00668
Cd1 -0.00947 0.01317 0.01526
Cd2 0.02277 0.00644 0.02051
Cd3 -0.01477 -0.00017 0.00200
Cd4 -0.00269 0.00066 0.00499
Eu1 0.01030 0.00683 -0.00389
Eu2 0.00090 -0.00016 0.00688
Eu3 0.00163 0.00042 0.00450
Eu4 0.00009 -0.00125 0.00524

Se1 moved by -0.00224 -0.00085 -0.01481; energy -168580.061266
O1 0.10377 0.07209 -0.15466
O2 0.00498 0.01071 -0.00698
O3 -0.00198 0.00050 -0.00568
O4 -0.00034 0.00243 -0.00068
O5 0.00472 -0.00048 0.00342
O6 0.00558 -0.00227 -0.00453
O7 -0.00025 -0.00104 0.00000
O8 -0.00167 0.00605 0.00411
O9 -0.00371 0.00271 0.00068
O10 -0.00070 0.00030 -0.00289
O11 -0.00037 0.00004 0.00288
O12 0.00135 -0.00144 0.00304
O13 0.00015 -0.00109 0.00118
O14 -0.00069 -0.00028 0.00695
O15 0.00399 -0.00374 0.00608
O16 -0.00256 -0.00151 -0.00652
O17 -0.00042 0.00043 -0.00517
O18 -0.00474 -0.00189 0.00616
O19 -0.00026 -0.00197 0.00807
O20 -0.00065 0.00159 0.00314
O21 0.00115 -0.00062 0.00459
O22 -0.00174 -0.00271 0.00284
O23 0.01121 -0.09241 -0.08945
O24 -0.18699 0.03642 -0.25889
O25 -0.00165 -0.00135 0.00293
O26 0.00046 -0.00326 -0.00169
O27 0.00155 -0.00007 0.00199
O28 -0.00013 0.00044 0.01243
O29 0.00112 0.00079 0.00295
O30 -0.00354 -0.00311 0.00324
O31 -0.00061 0.00021 -0.00122
O32 0.00850 -0.00555 -0.00942
O33 -0.00874 0.00496 -0.00904
O34 -0.00179 -0.00005 0.00584
O35 0.00091 0.00088 -0.00002
O36 0.00043 -0.00149 0.00269
Se1 0.08385 -0.03101 0.54746
Se2 0.00155 -0.00207 0.00074
Se3 -0.00308 -0.00829 0.01635
Se4 -0.00392 0.00459 0.01500
Se5 -0.00044 0.00088 -0.00309
Se6 0.00378 0.00298 -0.00171
Se7 -0.00239 0.00203 -0.00643
Se8 0.00564 -0.00637 -0.01721
Se9 0.00180 0.00006 -0.00451
Se10 0.00314 0.00574 -0.01806
Se11 -0.00728 -0.00091 -0.00522
Se12 0.00204 -0.00061 -0.00522
Sr1 0.00053 0.03388 0.00174
Sr2 0.00053 -0.00265 0.00340
Sr3 -0.00594 0.01491 -0.00456
Sr4 0.00231 -0.00079 0.00647
Cd1 0.00899 -0.01464 -0.01396
Cd2 -0.02115 -0.00645 -0.01907
Cd3 0.01637 0.00051 -0.00164
Cd4 0.00159 0.00003 -0.00527
Eu1 -0.01117 -0.00690 0.00401
Eu2 -0.00163 0.00107 -0.00820
Eu3 -0.00168 0.00049 -0.00474
Eu4 0.00017 -0.00065 -0.00467

Se2 moved by 0.01500 -0.00004 0.00001; energy -168580.061606
O1 -0.00375 0.00066 -0.00024
O2 -0.00243 -0.00043 0.00359
O3 -0.01490 0.00398 -0.00127
O4 0.06462 0.00755 -0.06236
O5 0.00387 0.00681 0.00457
O6 0.00504 -0.00579 0.00201
O7 -0.00272 -0.00217 -0.00098
O8 -0.00106 0.00031 -0.00193
O9 -0.00313 0.00356 -0.00721
O10 0.29502 -0.12608 0.03308
O11 -0.00006 -0.00036 0.00147
O12 -0.00275 -0.00278 0.00413
O13 0.00662 0.00017 -0.00189
O14 0.00038 0.00007 0.00142
O15 0.00072 0.00076 0.00009
O16 -0.00024 0.00091 -0.00123
O17 -0.00478 -0.00136 0.00094
O18 0.00144 0.00166 -0.00235
O19 -0.00009 -0.00005 -0.00033
O20 -0.00003 0.00300 -0.00192
O21 -0.00312 0.00123 -0.00230
O22 -0.00079 0.00022 -0.00006
O23 -0.00048 0.00438 0.00069
O24 -0.00112 0.00024 0.00038
O25 -0.00079 -0.00131 0.00099
O26 0.00242 -0.00194 0.00068
O27 0.00510 -0.00420 -0.00485
O28 -0.00105 0.00037 0.00096
O29 -0.00037 -0.00037 0.00030
O30 -0.00685 0.00248 -0.00480
O31 0.11541 0.12098 0.02871
O32 0.00176 -0.00801 -0.00020
O33 0.00009 -0.00403 0.00054
O34 -0.00141 -0.00075 0.00042
O35 0.00171 -0.00061 0.00142
O36 0.00052 -0.00126 -0.00103
Se1 0.00375 -0.00332 -0.00201
Se2 -0.51333 -0.00209 -0.00590
Se3 0.02407 0.00307 -0.00597
Se4 0.00225 0.01364 -0.00081
Se5 -0.00318 -0.00138 -0.00027
Se6 0.00093 0.00067 0.00123
Se7 0.00124 0.00037 0.00052
Se8 0.00204 -0.00038 0.00525
Se9 0.00086 0.00218 -0.00643
Se10 0.00180 -0.00024 -0.00108
Se11 -0.00876 -0.00129 0.00096
Se12 0.00483 -0.00495 0.01209
Sr1 -0.00242 -0.00734 -0.00642
Sr2 0.01391 0.00701 0.02151
Sr3 0.02478 -0.00648 -0.01383
Sr4 -0.02038 -0.01045 -0.00146
Cd1 -0.00434 0.00061 0.00235
Cd2 0.00103 0.00196 -0.00034
Cd3 0.01474 0.01560 0.00700
Cd4 -0.00099 0.00147 0.00098
Eu1 0.00552 -0.00342 0.00096
Eu2 0.00022 -0.00103 0.00033
Eu3 0.00227 0.00022 -0.00089
Eu4 -0.00369 -0.00221 0.00077

Se2 moved by -0.01500 0.00004 -0.00001; energy -168580.061702
O1 0.00281 -0.00015 0.00038
O2 0.00285 0.00059 -0.00638
O3 0.01505 -0.00374 0.00198
O4 -0.06522 -0.00633 0.06292
O5 -0.00370 -0.00789 -0.00415
O6 -0.00405 0.00516 -0.00136
O7 0.00333 0.00269 0.00055
O8 0.00128 -0.00073 0.00196
O9 0.00296 -0.00471 0.00385
O10 -0.27147 0.11339 -0.02584
O11 -0.00134 0.00092 -0.00145
O12 0.00165 0.00386 -0.00212
O13 -0.00592 0.00124 0.00166
O14 -0.00106 0.00072 -0.00083
O15 -0.00126 0.00150 -0.00042
O16 0.00169 -0.00086 -0.00295
O17 0.00433 0.00092 -0.00156
O18 -0.00047 -0.00106 0.00222
O19 0.00046 -0.00023 -0.00011
O20 -0.00186 -0.00268 0.00310
O21 0.00127 -0.00085 0.00266
O22 0.00243 -0.00172 -0.00067
O23 0.00014 -0.00253 0.00001
O24 0.00023 -0.00046 0.00010
O25 -0.00035 0.00076 -0.00112
O26 -0.00270 0.00010 0.00149
O27 -0.00531 0.00511 0.00488
O28 -0.00006 0.00028 0.00114
O29 -0.00022 0.00150 0.00051
O30 0.00556 -0.00090 0.00537
O31 -0.11725 -0.12764 -0.02867
O32 0.00022 0.00511 -0.00158
O33 0.00126 0.00436 -0.00129
O34 0.00110 0.00022 0.00191
O35 -0.00070 -0.00044 -0.00340
O36 -0.00072 -0.00133 -0.00018
Se1 -0.00028 0.00176 0.00093
Se2 0.49295 0.02044 -0.00448
Se3 -0.02411 -0.00446 0.00751
Se4 -0.00635 -0.00981 0.00084
Se5 0.00062 0.00339 0.00209
Se6 -0.00318 0.00055 0.00247
Se7 0.00238 -0.00246 -0.00080
Se8 -0.00302 0.00188 -0.00199
Se9 0.00272 -0.00396 0.00469
Se10 -0.00154 0.00015 -0.00208
Se11 0.00866 0.00257 -0.00187
Se12 -0.00142 0.00280 -0.01112
Sr1 0.00261 0.00837 0.00732
Sr2 -0.01376 -0.00677 -0.02041
Sr3 -0.02527 0.00442 0.01232
Sr4 0.01838 0.01080 0.00120
Cd1 0.00394 -0.00219 -0.00105
Cd2 0.00048 -0.00204 0.00169
Cd3 -0.01284 -0.01531 -0.00667
Cd4 -0.00010 -0.00077 -0.00126
Eu1 -0.00655 0.00342 -0.00093
Eu2 -0.00093 0.00198 -0.00167
Eu3 -0.00234 0.00067 0.00067
Eu4 0.00391 0.00038 -0.00005

Se2 moved by 0.00629 0.01362 0.00003; energy -168580.061313
O1 -0.00424 -0.00235 0.00136
O2 -0.00105 0.00147 0.00390
O3 -0.00569 0.00478 0.00064
O4 0.03597 0.06972 -0.07561
O5 0.00394 0.00177 -0.00229
O6 -0.00367 -0.00637 0.00172
O7 -0.00108 -0.00042 0.00001
O8 -0.00114 0.00127 0.00157
O9 0.00205 0.00098 -0.00077
O10 0.00904 0.06051 0.00039
O11 -0.00381 0.00064 0.00296
O12 -0.00417 -0.00045 0.00169
O13 0.00338 0.00447 -0.00440
O14 0.00006 -0.00049 0.00484
O15 0.00063 0.00000 0.00000
O16 0.00126 -0.00265 -0.00033
O17 0.00414 0.00701 0.00061
O18 0.00069 0.00038 -0.00073
O19 0.00058 -0.00247 0.00028
O20 0.00388 0.00466 0.00282
O21 -0.00080 0.00169 -0.00073
O22 0.00157 -0.00083 0.00002
O23 0.00251 -0.00476 -0.00185
O24 -0.00079 -0.00171 -0.00024
O25 -0.00345 -0.00267 0.00238
O26 0.00189 -0.00605 -0.00103
O27 0.00271 -0.00484 -0.00615
O28 -0.00079 0.00005 0.00144
O29 -0.00123 -0.00173 0.00083
O30 -0.00541 0.00729 -0.00917
O31 0.15446 0.31953 0.06228
O32 -0.00106 -0.01384 -0.00176
O33 -0.00338 -0.00825 -0.00093
O34 -0.00156 -0.00202 0.00053
O35 -0.00044 0.00125 0.00582
O36 0.00157 0.00021 0.00015
Se1 0.00326 0.00461 -0.00064
Se2 -0.21227 -0.49828 0.02689
Se3 0.01289 -0.00896 -0.00868
Se4 0.00874 0.02016 0.00051
Se5 -0.00459 -0.00544 -0.00220
Se6 -0.00033 0.00188 -0.00072
Se7 0.00248 0.00158 -0.00197
Se8 -0.00036 -0.00021 0.00054
Se9 0.00952 0.00397 -0.00744
Se10 0.00142 0.00146 -0.00134
Se11 -0.00556 0.00467 0.00412
Se12 -0.00268 -0.01331 0.00948
Sr1 -0.00727 0.00542 0.00887
Sr2 0.00710 -0.00234 0.00723
Sr3 0.00797 -0.00641 -0.00195
Sr4 -0.01967 0.02681 -0.02148
Cd1 -0.00693 0.01988 -0.01027
Cd2 0.00183 0.00340 -0.00066
Cd3 0.02023 0.02407 0.01081
Cd4 0.00011 0.00247 0.00095
Eu1 -0.00050 -0.00060 0.00145
Eu2 -0.00083 0.00112 -0.00057
Eu3 0.00114 -0.00068 -0.00191
Eu4 -0.00231 -0.01110 -0.00130

Se2 moved by -0.00629 -0.01362 -0.00003; energy -168580.061142
O1 0.00335 0.00279 -0.00121
O2 0.00147 -0.00137 -0.00660
O3 0.00598 -0.00457 0.00009
O4 -0.03623 -0.06833 0.07254
O5 -0.00393 -0.00301 0.00266
O6 0.00459 0.00578 -0.00106
O7 0.00172 0.00100 -0.00043
O8 0.00136 -0.00171 -0.00151
O9 -0.00221 -0.00221 -0.00253
O10 -0.01060 -0.06067 -0.00061
O11 0.00239 -0.00004 -0.00299
O12 0.00306 0.00163 0.00026
O13 -0.00271 -0.00303 0.00428
O14 -0.00073 0.00129 -0.00425
O15 -0.00116 0.00227 -0.00034
O16 0.00017 0.00276 -0.00388
O17 -0.00450 -0.00742 -0.00129
O18 0.00025 0.00021 0.00065
O19 -0.00021 0.00217 -0.00071
O20 -0.00577 -0.00433 -0.00169
O21 -0.00105 -0.00131 0.00107
O22 0.00007 -0.00064 -0.00075
O23 -0.00280 0.00658 0.00251
O24 -0.00007 0.00147 0.00071
O25 0.00231 0.00217 -0.00253
O26 -0.00230 0.00435 0.00326
O27 -0.00300 0.00585 0.00634
O28 -0.00031 0.00058 0.00068
O29 0.00065 0.00288 -0.00002
O30 0.00422 -0.00577 0.00974
O31 -0.17309 -0.35185 -0.06721
O32 0.00305 0.01097 -0.00007
O33 0.00469 0.00853 0.00019
O34 0.00130 0.00146 0.00183
O35 0.00146 -0.00236 -0.00789
O36 -0.00176 -0.00283 -0.00134
Se1 0.00021 -0.00611 -0.00044
Se2 0.23373 0.52965 -0.02134
Se3 -0.01284 0.00787 0.01015
Se4 -0.01266 -0.01629 -0.00055
Se5 0.00206 0.00759 0.00397
Se6 -0.00192 -0.00071 0.00446
Se7 0.00113 -0.00368 0.00169
Se8 -0.00063 0.00174 0.00266
Se9 -0.00590 -0.00590 0.00578
Se10 -0.00120 -0.00151 -0.00185
Se11 0.00569 -0.00342 -0.00516
Se12 0.00615 0.01123 -0.00842
Sr1 0.00726 -0.00447 -0.00790
Sr2 -0.00711 0.00235 -0.00650
Sr3 -0.00900 0.00450 0.00078
Sr4 0.01828 -0.02685 0.02180
Cd1 0.00634 -0.02129 0.01134
Cd2 -0.00038 -0.00342 0.00205
Cd3 -0.01875 -0.02392 -0.01062
Cd4 -0.00120 -0.00179 -0.00128
Eu1 -0.00047 0.00045 -0.00137
Eu2 0.00011 -0.00019 -0.00078
Eu3 -0.00121 0.00158 0.00167
Eu4 0.00260 0.00934 0.00192

Se2 moved by 0.00224 0.00085 0.01481; energy -168580.061660
O1 -0.00161 0.00061 0.00173
O2 0.00086 0.00172 -0.00361
O3 -0.00334 0.00117 0.00207
O4 -0.05774 -0.03359 0.31406
O5 0.00226 -0.00510 0.00208
O6 -0.00624 -0.01025 0.00359
O7 -0.00081 -0.00119 -0.00218
O8 0.00052 -0.00169 -0.00477
O9 -0.00391 0.00217 -0.00691
O10 0.07388 -0.02916 0.06731
O11 0.00320 -0.00039 -0.00263
O12 0.00305 -0.00060 0.00450
O13 0.00661 0.00220 -0.01053
O14 0.00042 0.00164 -0.01032
O15 -0.00225 0.00178 -0.00320
O16 0.00057 0.00094 -0.00274
O17 0.00593 0.00296 -0.00074
O18 0.00141 0.00178 -0.00291
O19 0.00049 0.00241 -0.00102
O20 -0.00964 -0.00032 -0.00177
O21 -0.00631 0.00085 -0.00462
O22 0.00069 -0.00095 -0.00291
O23 -0.00168 0.00337 0.00579
O24 -0.00008 -0.00068 0.00137
O25 0.00414 0.00169 -0.00414
O26 -0.00049 -0.00048 0.00524
O27 -0.00158 -0.00053 0.00213
O28 -0.00023 0.00096 -0.00198
O29 0.00039 0.00248 -0.00136
O30 -0.00540 -0.00264 0.00413
O31 0.05463 0.09838 0.07406
O32 0.00152 -0.00370 0.00145
O33 0.00809 0.00312 0.00907
O34 -0.00019 0.00083 0.00055
O35 0.00205 0.00188 -0.00374
O36 -0.00352 0.00018 -0.00770
Se1 0.00224 -0.00328 -0.00307
Se2 -0.08015 -0.01067 -0.49038
Se3 -0.00323 -0.00880 -0.00071
Se4 0.00104 0.01125 -0.01484
Se5 -0.00522 -0.00632 0.01313
Se6 -0.00077 0.00089 0.00430
Se7 0.00225 -0.00419 0.00705
Se8 0.00111 0.00056 0.00754
Se9 -0.01018 -0.00382 0.00320
Se10 -0.00023 -0.00228 0.00088
Se11 0.00079 0.00398 -0.00315
Se12 0.01691 0.00355 0.00718
Sr1 -0.00554 0.01335 0.01051
Sr2 0.01524 0.00407 0.01787
Sr3 -0.00028 0.00244 -0.01253
Sr4 -0.00370 -0.02176 0.00218
Cd1 0.00647 -0.02889 0.00455
Cd2 0.00006 -0.00160 0.00274
Cd3 0.00061 0.00241 -0.00200
Cd4 -0.00072 -0.00208 0.00261
Eu1 -0.00030 0.00057 -0.00621
Eu2 0.00006 -0.00166 0.00287
Eu3 0.00001 0.00177 0.00464
Eu4 -0.00219 0.00865 0.02224

Se2 moved by -0.00224 -0.00085 -0.01481; energy -168580.061592
O1 0.00070 -0.00016 -0.00161
O2 -0.00047 -0.00160 0.00101
O3 0.00360 -0.00093 -0.00132
O4 0.06416 0.04467 -0.33942
O5 -0.00221 0.00405 -0.00178
O6 0.00698 0.00943 -0.00296
O7 0.00142 0.00173 0.00178
O8 -0.00037 0.00133 0.00492
O9 0.00379 -0.00335 0.00367
O10 -0.07105 0.02769 -0.06749
O11 -0.00472 0.00091 0.00263
O12 -0.00420 0.00177 -0.00263
O13 -0.00580 -0.00077 0.01034
O14 -0.00110 -0.00091 0.01106
O15 0.00176 0.00045 0.00291
O16 0.00087 -0.00090 -0.00139
O17 -0.00617 -0.00338 0.00009
O18 -0.00047 -0.00117 0.00282
O19 -0.00013 -0.00272 0.00058
O20 0.00789 0.00063 0.00286
O21 0.00454 -0.00048 0.00496
O22 0.00097 -0.00054 0.00221
O23 0.00140 -0.00154 -0.00515
O24 -0.00078 0.00043 -0.00086
O25 -0.00530 -0.00222 0.00399
O26 0.00018 -0.00135 -0.00316
O27 0.00134 0.00153 -0.00212
O28 -0.00087 -0.00032 0.00409
O29 -0.00100 -0.00138 0.00219
O30 0.00423 0.00425 -0.00376
O31 -0.05455 -0.09862 -0.07274
O32 0.00042 0.00069 -0.00324
O33 -0.00681 -0.00286 -0.00988
O34 -0.00009 -0.00138 0.00177
O35 -0.00102 -0.00285 0.00183
O36 0.00338 -0.00273 0.00653
Se1 0.00121 0.00180 0.00196
Se2 0.07164 0.00116 0.51274
Se3 0.00342 0.00762 0.00201
Se4 -0.00502 -0.00738 0.01480
Se5 0.00251 0.00820 -0.01130
Se6 -0.00147 0.00033 -0.00066
Se7 0.00138 0.00217 -0.00746
Se8 -0.00210 0.00091 -0.00440
Se9 0.01392 0.00207 -0.00480
Se10 0.00047 0.00223 -0.00403
Se11 -0.00082 -0.00276 0.00234
Se12 -0.01381 -0.00575 -0.00603
Sr1 0.00550 -0.01223 -0.00962
Sr2 -0.01498 -0.00397 -0.01711
Sr3 -0.00058 -0.00440 0.01147
Sr4 0.00191 0.02213 -0.00261
Cd1 -0.00705 0.02784 -0.00331
Cd2 0.00140 0.00158 -0.00144
Cd3 0.00125 -0.00199 0.00246
Cd4 -0.00036 0.00275 -0.00291
Eu1 -0.00065 -0.00070 0.00634
Eu2 -0.00080 0.00262 -0.00423
Eu3 -0.00008 -0.00089 -0.00493
Eu4 0.00255 -0.01072 -0.02207

Se3 moved by 0.01500 -0.00004 0.00001; energy -168580.061762
O1 0.00538 -0.00257 0.00255
O2 0.06708 0.00179 -0.07142
O3 0.25151 -0.11341 0.02956
O4 -0.00256 0.00006 0.00535
O5 -0.00300 -0.00309 -0.00047
O6 -0.00273 0.00090 -0.00018
O7 0.00417 0.00700 0.00363
O8 0.00075 -0.00061 0.00169
O9 -0.00235 -0.00395 0.00194
O10 -0.01484 0.00383 -0.00107
O11 -0.00197 0.00110 -0.00153
O12 -0.00270 0.00472 -0.00326
O13 -0.00534 0.00098 -0.00263
O14 -0.00077 0.00039 0.00044
O15 -0.00127 0.00037 -0.00110
O16 0.00335 -0.00218 -0.00335
O17 0.13042 0.14201 0.02536
O18 -0.00048 -0.00055 0.00149
O19 0.00006 -0.00110 -0.00026
O20 -0.00017 -0.00031 0.00220
O21 -0.00020 -0.00018 0.00018
O22 0.00447 -0.00427 -0.00332
O23 0.00090 -0.00559 0.00062
O24 -0.00063 -0.00424 -0.00002
O25 -0.00017 0.00097 -0.00172
O26 -0.00123 -0.00068 0.00179
O27 -0.00171 0.00153 0.00068
O28 0.00034 -0.00008 0.00252
O29 -0.00051 0.00092 0.00013
O30 0.00553 0.00008 0.00016
O31 -0.00531 -0.00012 0.00270
O32 0.00076 0.00181 -0.00022
O33 0.00040 0.00061 -0.00015
O34 0.00104 -0.00062 0.00112
O35 0.00096 0.00176 -0.00527
O36 -0.00239 -0.00023 -0.00313
Se1 0.00493 0.01034 0.00152
Se2 0.02445 0.00216 -0.00893
Se3 -0.48592 -0.03531 0.00723
Se4 -0.00092 -0.00141 -0.00135
Se5 0.00262 0.00030 0.01066
Se6 -0.00848 -0.00073 0.00388
Se7 0.00305 -0.00136 0.00001
Se8 -0.00108 0.00335 -0.00459
Se9 0.00429 -0.00210 0.00184
Se10 -0.00074 0.00125 -0.00100
Se11 0.00206 0.00088 -0.00135
Se12 0.00141 -0.00206 -0.00180
Sr1 0.01273 0.01662 0.00608
Sr2 0.02512 -0.00652 -0.01328
Sr3 0.01282 0.00503 0.02067
Sr4 0.00531 -0.00277 0.00073
Cd1 -0.00004 0.00143 -0.00021
Cd2 -0.00485 0.00020 0.00345
Cd3 -0.00164 -0.00625 -0.00616
Cd4 0.00012 -0.00135 0.00078
Eu1 -0.01996 -0.00790 -0.00244
Eu2 -0.00074 0.00153 -0.00008
Eu3 -0.00373 -0.00118 -0.00006
Eu4 0.00240 -0.00118 -0.00068

Se3 moved by -0.01500 0.00004 -0.00001; energy -168580.061672
O1 -0.00635 0.00294 -0.00258
O2 -0.06600 -0.00130 0.06866
O3 -0.27231 0.12573 -0.03581
O4 0.00245 0.00149 -0.00494
O5 0.00309 0.00199 0.00085
O6 0.00359 -0.00166 0.00071
O7 -0.00362 -0.00648 -0.00409
O8 -0.00061 0.00020 -0.00162
O9 0.00216 0.00284 -0.00536
O10 0.01501 -0.00430 0.00139
O11 0.00048 -0.00052 0.00159
O12 0.00157 -0.00359 0.00520
O13 0.00610 0.00042 0.00237
O14 0.00010 0.00037 0.00028
O15 0.00079 0.00185 0.00082
O16 -0.00194 0.00229 -0.00082
O17 -0.12780 -0.13363 -0.02550
O18 0.00139 0.00116 -0.00159
O19 0.00030 0.00077 -0.00017
O20 -0.00164 0.00063 -0.00105
O21 -0.00158 0.00055 0.00022
O22 -0.00286 0.00283 0.00262
O23 -0.00121 0.00741 0.00001
O24 -0.00035 0.00395 0.00044
O25 -0.00102 -0.00151 0.00162
O26 0.00090 -0.00109 0.00037
O27 0.00144 -0.00055 -0.00057
O28 -0.00143 0.00069 -0.00029
O29 -0.00008 0.00018 0.00069
O30 -0.00674 0.00144 0.00042
O31 0.00580 0.00118 -0.00198
O32 0.00122 -0.00468 -0.00165
O33 0.00091 -0.00029 -0.00064
O34 -0.00129 0.00006 0.00125
O35 0.00013 -0.00280 0.00325
O36 0.00224 -0.00237 0.00195
Se1 -0.00133 -0.01191 -0.00255
Se2 -0.02373 -0.00399 0.00541
Se3 0.50363 0.01277 0.00111
Se4 -0.00312 0.00517 0.00137
Se5 -0.00527 0.00175 -0.00880
Se6 0.00631 0.00191 -0.00020
Se7 0.00054 -0.00066 -0.00037
Se8 0.00026 -0.00186 0.00785
Se9 -0.00056 0.00029 -0.00356
Se10 0.00097 -0.00127 -0.00221
Se11 -0.00205 0.00036 0.00043
Se12 0.00190 -0.00009 0.00280
Sr1 -0.01272 -0.01563 -0.00526
Sr2 -0.02537 0.00684 0.01433
Sr3 -0.01373 -0.00702 -0.02220
Sr4 -0.00706 0.00297 -0.00086
Cd1 -0.00051 -0.00271 0.00144
Cd2 0.00616 0.00001 -0.00220
Cd3 0.00328 0.00647 0.00634
Cd4 -0.00122 0.00203 -0.00110
Eu1 0.01914 0.00772 0.00264
Eu2 0.00002 -0.00058 -0.00129
Eu3 0.00371 0.00196 -0.00038
Eu4 -0.00212 -0.00074 0.00118

Se3 moved by 0.00629 0.01362 0.00003; energy -168580.060983
O1 -0.00241 -0.00339 0.00150
O2 0.03279 0.06154 -0.05952
O3 0.00592 0.06595 -0.00031
O4 -0.00129 0.00169 0.00601
O5 -0.00126 -0.00139 0.00068
O6 -0.00314 -0.00259 0.00137
O7 0.00417 0.00178 -0.00281
O8 -0.00291 0.00033 0.00296
O9 -0.00345 -0.00167 -0.00069
O10 -0.00589 0.00471 0.00077
O11 -0.00188 0.00169 0.00181
O12 0.00214 0.00200 0.00221
O13 -0.00193 0.00399 -0.00604
O14 -0.00053 0.00000 0.00109
O15 -0.00130 -0.00146 -0.00063
O16 0.00258 -0.00570 -0.00460
O17 0.18811 0.37109 0.05897
O18 -0.00269 -0.00157 0.00243
O19 -0.00078 -0.00234 0.00015
O20 -0.00173 0.00191 0.00586
O21 0.00080 0.00126 0.00062
O22 0.00250 -0.00461 -0.00562
O23 -0.00228 -0.01191 -0.00088
O24 -0.00591 -0.00963 -0.00183
O25 -0.00051 -0.00045 -0.00027
O26 0.00019 -0.00473 0.00319
O27 0.00081 0.00038 0.00083
O28 0.00014 -0.00023 0.00528
O29 0.00027 -0.00113 0.00073
O30 0.00258 0.00601 -0.00305
O31 0.00324 0.00818 0.00173
O32 0.00367 -0.00609 -0.00320
O33 0.00095 -0.00160 -0.00069
O34 0.00112 -0.00101 0.00108
O35 0.00489 0.00398 0.00051
O36 -0.00058 0.00031 -0.00095
Se1 0.01448 0.01734 0.00484
Se2 0.01381 -0.00975 -0.01223
Se3 -0.24247 -0.54778 0.01821
Se4 -0.00154 0.00660 0.00026
Se5 -0.00263 -0.00850 0.00699
Se6 -0.00567 0.00452 0.00642
Se7 0.00207 0.00049 -0.00039
Se8 0.00667 0.00509 -0.00515
Se9 0.00183 -0.00151 -0.00240
Se10 0.00007 0.00208 -0.00315
Se11 0.00040 0.00216 -0.00374
Se12 -0.00089 -0.00614 -0.00325
Sr1 0.01850 0.02363 0.00862
Sr2 0.00719 -0.00545 -0.00019
Sr3 0.00612 -0.00373 0.00570
Sr4 -0.00065 -0.00036 0.00154
Cd1 0.00057 0.00294 -0.00029
Cd2 -0.00802 0.01908 -0.01212
Cd3 -0.00603 0.00293 0.00710
Cd4 -0.00083 0.00071 -0.00009
Eu1 -0.01825 0.02915 -0.02221
Eu2 0.00043 0.00231 -0.00051
Eu3 -0.00279 -0.00914 -0.00100
Eu4 0.00115 -0.00196 -0.00173

Se3 moved by -0.00629 -0.01362 -0.00003; energy -168580.061203
O1 0.00146 0.00373 -0.00149
O2 -0.03203 -0.06071 0.05878
O3 -0.00437 -0.06602 0.00146
O4 0.00118 -0.00006 -0.00567
O5 0.00132 0.00021 -0.00031
O6 0.00395 0.00191 -0.00085
O7 -0.00347 -0.00112 0.00239
O8 0.00305 -0.00078 -0.00283
O9 0.00327 0.00044 -0.00266
O10 0.00591 -0.00514 -0.00048
O11 0.00040 -0.00108 -0.00177
O12 -0.00325 -0.00080 -0.00029
O13 0.00261 -0.00254 0.00577
O14 -0.00014 0.00077 -0.00039
O15 0.00077 0.00371 0.00031
O16 -0.00106 0.00568 0.00034
O17 -0.16750 -0.33772 -0.05515
O18 0.00360 0.00214 -0.00250
O19 0.00114 0.00198 -0.00055
O20 -0.00010 -0.00152 -0.00462
O21 -0.00260 -0.00086 -0.00024
O22 -0.00084 0.00310 0.00481
O23 0.00196 0.01373 0.00157
O24 0.00501 0.00941 0.00227
O25 -0.00066 -0.00008 0.00013
O26 -0.00050 0.00288 -0.00098
O27 -0.00108 0.00056 -0.00073
O28 -0.00123 0.00083 -0.00305
O29 -0.00087 0.00224 0.00008
O30 -0.00375 -0.00451 0.00345
O31 -0.00277 -0.00714 -0.00100
O32 -0.00171 0.00323 0.00136
O33 0.00033 0.00194 -0.00011
O34 -0.00138 0.00044 0.00130
O35 -0.00379 -0.00503 -0.00244
O36 0.00044 -0.00290 -0.00020
Se1 -0.01118 -0.01899 -0.00594
Se2 -0.01319 0.00765 0.00879
Se3 0.21983 0.51214 -0.02312
Se4 -0.00251 -0.00290 -0.00021
Se5 -0.00008 0.01044 -0.00523
Se6 0.00331 -0.00331 -0.00260
Se7 0.00157 -0.00256 0.00006
Se8 -0.00753 -0.00346 0.00833
Se9 0.00191 -0.00034 0.00071
Se10 0.00016 -0.00208 -0.00010
Se11 -0.00040 -0.00086 0.00275
Se12 0.00417 0.00384 0.00430
Sr1 -0.01811 -0.02246 -0.00767
Sr2 -0.00691 0.00556 0.00091
Sr3 -0.00686 0.00194 -0.00683
Sr4 -0.00115 0.00070 -0.00168
Cd1 -0.00107 -0.00428 0.00146
Cd2 0.00958 -0.01899 0.01362
Cd3 0.00785 -0.00260 -0.00695
Cd4 -0.00026 0.00000 -0.00023
Eu1 0.01688 -0.02888 0.02184
Eu2 -0.00115 -0.00135 -0.00083
Eu3 0.00269 0.00985 0.00064
Eu4 -0.00087 0.00003 0.00224

Se3 moved by 0.00224 0.00085 0.01481; energy -168580.061504
O1 -0.00572 -0.00846 0.00263
O2 -0.06805 -0.02374 0.34708
O3 0.07033 -0.02951 0.06918
O4 0.00065 0.00227 -0.00184
O5 -0.00120 -0.00187 -0.00192
O6 -0.00046 0.00008 0.00165
O7 0.00243 -0.00409 0.00186
O8 0.00460 -0.00092 -0.00309
O9 0.00358 -0.00147 0.00193
O10 -0.00378 0.00077 0.00191
O11 -0.00029 -0.00123 -0.00498
O12 -0.00447 0.00351 -0.00411
O13 -0.00534 -0.00235 0.00340
O14 0.00029 0.00127 -0.00327
O15 -0.00046 0.00332 -0.00097
O16 0.00021 0.00057 0.00291
O17 0.04875 0.08803 0.07060
O18 0.00569 0.00217 -0.00447
O19 0.00091 0.00201 -0.00252
O20 -0.00005 0.00360 -0.00171
O21 -0.00554 0.00180 -0.00855
O22 0.00072 -0.00287 -0.00002
O23 0.00088 -0.00061 0.00326
O24 0.00715 0.00302 0.01245
O25 0.00034 0.00141 -0.00313
O26 -0.00061 0.00039 0.00006
O27 -0.00024 0.00019 -0.00263
O28 -0.00059 0.00140 -0.01144
O29 -0.00027 0.00299 -0.00088
O30 0.00764 0.00220 -0.01065
O31 0.00522 0.00278 0.00060
O32 0.00006 0.00028 0.00442
O33 0.00094 -0.00052 0.00032
O34 -0.00251 -0.00010 -0.00244
O35 -0.00907 -0.00175 -0.00350
O36 -0.00463 -0.00040 -0.00597
Se1 0.00578 0.00982 -0.01650
Se2 -0.00261 -0.00832 -0.00312
Se3 -0.06631 -0.01156 -0.52416
Se4 -0.00161 -0.00040 -0.00232
Se5 0.01155 0.00670 0.00876
Se6 -0.00053 0.00345 -0.00163
Se7 0.00178 -0.00362 0.00286
Se8 -0.01376 -0.00281 0.00670
Se9 0.00356 -0.00123 0.00526
Se10 0.00184 -0.00331 0.00752
Se11 0.00046 0.00072 0.00222
Se12 -0.00208 -0.01127 0.01535
Sr1 0.00277 0.00430 -0.00155
Sr2 -0.00070 0.00426 -0.01281
Sr3 0.01562 0.00248 0.01843
Sr4 -0.00073 0.00032 -0.00658
Cd1 -0.00076 -0.00175 0.00277
Cd2 0.01013 -0.03064 0.00575
Cd3 -0.00440 0.01133 0.00887
Cd4 -0.00075 -0.00172 0.00384
Eu1 -0.00416 -0.02106 0.00202
Eu2 -0.00034 -0.00192 0.00311
Eu3 -0.00174 0.01159 0.02367
Eu4 -0.00016 0.00051 0.00539

Se3 moved by -0.00224 -0.00085 -0.01481; energy -168580.061612
O1 0.00492 0.00901 -0.00259
O2 0.06111 0.01634 -0.32176
O3 -0.07312 0.03099 -0.06818
O4 -0.00074 -0.00066 0.00206
O5 0.00130 0.00075 0.00227
O6 0.00132 -0.00077 -0.00112
O7 -0.00178 0.00457 -0.00220
O8 -0.00436 0.00055 0.00320
O9 -0.00373 0.00027 -0.00520
O10 0.00385 -0.00125 -0.00166
O11 -0.00113 0.00176 0.00493
O12 0.00330 -0.00237 0.00594
O13 0.00598 0.00371 -0.00350
O14 -0.00098 -0.00051 0.00399
O15 -0.00003 -0.00107 0.00070
O16 0.00120 -0.00045 -0.00701
O17 -0.04914 -0.08788 -0.07196
O18 -0.00477 -0.00157 0.00441
O19 -0.00053 -0.00229 0.00209
O20 -0.00177 -0.00339 0.00281
O21 0.00371 -0.00147 0.00893
O22 0.00091 0.00135 -0.00063
O23 -0.00114 0.00255 -0.00263
O24 -0.00804 -0.00319 -0.01196
O25 -0.00152 -0.00195 0.00300
O26 0.00028 -0.00215 0.00205
O27 -0.00006 0.00078 0.00269
O28 -0.00051 -0.00074 0.01351
O29 -0.00032 -0.00186 0.00171
O30 -0.00901 -0.00070 0.01113
O31 -0.00487 -0.00175 0.00009
O32 0.00190 -0.00316 -0.00624
O33 0.00033 0.00088 -0.00117
O34 0.00222 -0.00042 0.00479
O35 0.01002 0.00071 0.00160
O36 0.00443 -0.00217 0.00482
Se1 -0.00237 -0.01146 0.01557
Se2 0.00310 0.00632 -0.00015
Se3 0.07700 0.01636 0.49776
Se4 -0.00241 0.00408 0.00240
Se5 -0.01398 -0.00463 -0.00707
Se6 -0.00169 -0.00222 0.00521
Se7 0.00182 0.00156 -0.00323
Se8 0.01280 0.00427 -0.00358
Se9 0.00019 -0.00055 -0.00688
Se10 -0.00161 0.00322 -0.01065
Se11 -0.00046 0.00052 -0.00308
Se12 0.00555 0.00936 -0.01447
Sr1 -0.00275 -0.00345 0.00227
Sr2 0.00081 -0.00407 0.01342
Sr3 -0.01670 -0.00433 -0.01963
Sr4 -0.00109 0.00000 0.00639
Cd1 0.00026 0.00040 -0.00150
Cd2 -0.00857 0.03030 -0.00442
Cd3 0.00629 -0.01122 -0.00864
Cd4 -0.00032 0.00240 -0.00415
Eu1 0.00319 0.02081 -0.00161
Eu2 -0.00039 0.00290 -0.00448
Eu3 0.00158 -0.01057 -0.02361
Eu4 0.00044 -0.00242 -0.00483

Se4 moved by 0.01500 -0.00004 0.00001; energy -168580.061675
O1 -0.00326 0.00179 -0.00021
O2 0.00091 -0.00041 -0.00188
O3 -0.00037 0.00304 -0.00083
O4 -0.00067 -0.00253 -0.00100
O5 -0.00129 -0.00489 0.00206
O6 0.21858 0.10437 -0.13177
O7 0.00186 0.00316 -0.00244
O8 0.00061 -0.00074 0.00092
O9 -0.00106 -0.00246 -0.00113
O10 0.00058 -0.00447 -0.00100
O11 0.00235 -0.00019 0.00094
O12 0.00459 0.00256 0.01146
O13 -0.00237 -0.00195 0.00219
O14 -0.00051 0.00074 0.00127
O15 -0.00032 0.00205 0.00162
O16 -0.00364 -0.00019 -0.00828
O17 -0.00251 -0.00028 -0.00110
O18 -0.00028 -0.00047 0.00094
O19 -0.00112 0.00001 -0.00052
O20 -0.00294 0.00052 0.00150
O21 -0.00163 0.00050 -0.00024
O22 -0.00203 0.00091 -0.00201
O23 -0.00635 0.00185 -0.00125
O24 -0.00310 0.00488 0.00307
O25 0.00152 -0.00094 0.00061
O26 -0.00490 -0.00443 0.01245
O27 0.00664 -0.00135 -0.00038
O28 -0.00087 0.00088 -0.00042
O29 0.00092 0.00302 -0.00079
O30 -0.00092 0.00190 0.00023
O31 -0.00124 -0.00491 0.00021
O32 0.07251 -0.04605 -0.02787
O33 0.18312 -0.03745 0.13359
O34 -0.00257 0.00089 -0.00127
O35 -0.00080 -0.00423 -0.00349
O36 -0.00029 -0.00190 -0.00078
Se1 0.01011 -0.00427 0.00027
Se2 0.00460 0.00871 0.00012
Se3 0.00117 -0.00061 0.00096
Se4 -0.49631 -0.01912 0.01606
Se5 0.00022 0.00485 0.00113
Se6 0.00079 -0.00212 0.01154
Se7 0.00003 -0.00422 -0.00320
Se8 0.00005 0.00174 0.00039
Se9 -0.01054 0.00216 -0.00652
Se10 0.00224 -0.00092 -0.00051
Se11 -0.00256 0.00822 -0.01442
Se12 0.00230 -0.00171 0.00107
Sr1 0.01727 0.00494 -0.00803
Sr2 -0.00741 0.00217 -0.00016
Sr3 -0.00086 -0.00331 -0.00013
Sr4 0.00831 0.01604 0.00408
Cd1 0.00863 -0.00065 0.00899
Cd2 -0.00424 -0.00342 0.00472
Cd3 -0.00298 -0.01449 0.00298
Cd4 -0.00193 0.00061 0.00089
Eu1 0.02092 -0.00814 -0.00484
Eu2 0.00145 0.00047 -0.00097
Eu3 0.00010 -0.00077 0.00074
Eu4 -0.00055 0.00060 0.00040

Se4 moved by -0.01500 0.00004 -0.00001; energy -168580.061678
O1 0.00228 -0.00140 0.00041
O2 -0.00053 0.00058 -0.00082
O3 0.00059 -0.00281 0.00155
O4 0.00057 0.00413 0.00131
O5 0.00136 0.00368 -0.00166
O6 -0.22416 -0.11326 0.14104
O7 -0.00117 -0.00256 0.00204
O8 -0.00041 0.00031 -0.00084
O9 0.00091 0.00125 -0.00220
O10 -0.00050 0.00399 0.00128
O11 -0.00379 0.00074 -0.00091
O12 -0.00559 -0.00141 -0.00953
O13 0.00305 0.00337 -0.00239
O14 -0.00018 0.00001 -0.00054
O15 -0.00024 0.00019 -0.00192
O16 0.00514 0.00027 0.00400
O17 0.00223 -0.00013 0.00036
O18 0.00123 0.00107 -0.00103
O19 0.00146 -0.00033 0.00010
O20 0.00112 -0.00016 -0.00032
O21 -0.00018 -0.00011 0.00062
O22 0.00368 -0.00238 0.00126
O23 0.00616 -0.00006 0.00193
O24 0.00224 -0.00520 -0.00268
O25 -0.00268 0.00041 -0.00074
O26 0.00460 0.00260 -0.01009
O27 -0.00682 0.00226 0.00048
O28 -0.00026 -0.00024 0.00255
O29 -0.00150 -0.00193 0.00167
O30 -0.00029 -0.00034 0.00026
O31 0.00167 0.00606 0.00056
O32 -0.07045 0.04217 0.02550
O33 -0.18746 0.04071 -0.14408
O34 0.00226 -0.00139 0.00357
O35 0.00186 0.00327 0.00159
O36 0.00015 -0.00069 -0.00035
Se1 -0.00675 0.00290 -0.00138
Se2 -0.00399 -0.01078 -0.00354
Se3 -0.00104 -0.00064 0.00048
Se4 0.50373 0.02917 -0.01453
Se5 -0.00281 -0.00287 0.00060
Se6 -0.00312 0.00325 -0.00771
Se7 0.00364 0.00219 0.00279
Se8 -0.00102 -0.00020 0.00283
Se9 0.01420 -0.00393 0.00491
Se10 -0.00196 0.00088 -0.00269
Se11 0.00248 -0.00684 0.01323
Se12 0.00100 -0.00049 -0.00003
Sr1 -0.01731 -0.00416 0.00907
Sr2 0.00744 -0.00187 0.00089
Sr3 0.00002 0.00144 -0.00110
Sr4 -0.01021 -0.01561 -0.00417
Cd1 -0.00914 -0.00070 -0.00796
Cd2 0.00593 0.00336 -0.00349
Cd3 0.00485 0.01473 -0.00257
Cd4 0.00081 0.00009 -0.00122
Eu1 -0.02165 0.00781 0.00485
Eu2 -0.00216 0.00047 -0.00039
Eu3 -0.00016 0.00164 -0.00100
Eu4 0.00081 -0.00249 0.00012

Se4 moved by 0.00629 0.01362 0.00003; energy -168580.061155
O1 0.00064 0.00086 0.00085
O2 0.00167 -0.00345 -0.00011
O3 0.00533 -0.00275 -0.00039
O4 -0.00188 -0.00096 -0.00217
O5 -0.00124 -0.00385 0.00059
O6 0.19127 0.16832 -0.14282
O7 0.00546 0.00447 0.00198
O8 0.00098 -0.00285 0.00137
O9 -0.00250 -0.00455 -0.00280
O10 -0.00461 -0.00965 -0.00195
O11 -0.00035 -0.00002 -0.00041
O12 0.00049 0.00289 0.00246
O13 -0.00617 -0.00601 0.00529
O14 -0.00093 0.00206 0.00324
O15 0.00008 0.00515 0.00275
O16 -0.00203 0.00390 -0.00610
O17 -0.00253 -0.00350 -0.00109
O18 0.00004 -0.00004 0.00090
O19 0.00004 0.00059 0.00007
O20 -0.00161 -0.00029 0.00053
O21 -0.00091 -0.00011 0.00017
O22 -0.00149 0.00122 0.00024
O23 -0.00282 0.00548 -0.00107
O24 0.00467 0.00528 0.00180
O25 0.00019 0.00086 -0.00116
O26 -0.00216 0.00337 0.00684
O27 0.00160 -0.00085 0.00168
O28 -0.00046 0.00014 0.00016
O29 0.00068 0.00713 -0.00344
O30 -0.00047 -0.00076 0.00106
O31 -0.00589 -0.01564 -0.00071
O32 -0.01314 0.25481 0.10976
O33 0.03875 0.05035 0.01373
O34 -0.00101 0.00041 0.00013
O35 -0.00149 -0.01063 -0.00770
O36 -0.00086 -0.00293 -0.00114
Se1 0.00196 -0.00509 -0.00209
Se2 0.01275 0.01640 0.00520
Se3 -0.00246 0.00554 -0.00114
Se4 -0.22788 -0.52338 0.03107
Se5 0.00251 0.01036 0.00126
Se6 -0.00126 -0.00669 0.00852
Se7 -0.00096 -0.00932 -0.00651
Se8 -0.00086 0.00307 0.00157
Se9 0.00025 -0.00135 0.00466
Se10 0.00043 -0.00053 -0.00182
Se11 0.00174 0.00563 -0.00902
Se12 0.00262 0.00038 -0.00002
Sr1 0.02293 0.00057 -0.00828
Sr2 -0.00920 0.02218 -0.01249
Sr3 -0.00236 0.00267 0.00130
Sr4 0.02316 0.02048 0.00509
Cd1 0.00096 -0.00436 0.00363
Cd2 -0.01272 0.00464 0.02071
Cd3 -0.00862 0.01248 -0.02229
Cd4 -0.00053 -0.00043 0.00008
Eu1 0.00046 -0.00407 -0.00050
Eu2 0.00019 -0.00038 -0.00145
Eu3 -0.00096 0.00137 -0.00010
Eu4 0.00046 0.00139 0.00002

Se4 moved by -0.00629 -0.01362 -0.00003; energy -168580.061135
O1 -0.00163 -0.00034 -0.00067
O2 -0.00127 0.00359 -0.00260
O3 -0.00510 0.00295 0.00113
O4 0.00179 0.00249 0.00258
O5 0.00131 0.00272 -0.00022
O6 -0.20390 -0.18013 0.15849
O7 -0.00484 -0.00391 -0.00240
O8 -0.00079 0.00243 -0.00131
O9 0.00229 0.00337 -0.00057
O10 0.00474 0.00923 0.00227
O11 -0.00110 0.00053 0.00041
O12 -0.00154 -0.00175 -0.00062
O13 0.00687 0.00741 -0.00551
O14 0.00024 -0.00130 -0.00253
O15 -0.00063 -0.00290 -0.00301
O16 0.00345 -0.00380 0.00188
O17 0.00224 0.00303 0.00034
O18 0.00092 0.00065 -0.00101
O19 0.00030 -0.00089 -0.00052
O20 -0.00021 0.00061 0.00065
O21 -0.00090 0.00049 0.00021
O22 0.00311 -0.00268 -0.00097
O23 0.00246 -0.00367 0.00177
O24 -0.00554 -0.00550 -0.00131
O25 -0.00134 -0.00137 0.00101
O26 0.00197 -0.00501 -0.00469
O27 -0.00181 0.00182 -0.00159
O28 -0.00066 0.00050 0.00192
O29 -0.00125 -0.00599 0.00425
O30 -0.00073 0.00230 -0.00056
O31 0.00629 0.01665 0.00154
O32 0.01280 -0.23910 -0.10056
O33 -0.03665 -0.05011 -0.01304
O34 0.00069 -0.00089 0.00213
O35 0.00253 0.00955 0.00568
O36 0.00069 0.00034 -0.00004
Se1 0.00159 0.00354 0.00093
Se2 -0.01222 -0.01837 -0.00869
Se3 0.00256 -0.00674 0.00259
Se4 0.23838 0.51930 -0.05874
Se5 -0.00508 -0.00831 0.00056
Se6 -0.00099 0.00785 -0.00475
Se7 0.00458 0.00723 0.00610
Se8 -0.00009 -0.00157 0.00166
Se9 0.00344 -0.00039 -0.00622
Se10 -0.00014 0.00045 -0.00132
Se11 -0.00174 -0.00431 0.00797
Se12 0.00067 -0.00255 0.00106
Sr1 -0.02285 0.00038 0.00920
Sr2 0.00932 -0.02211 0.01345
Sr3 0.00156 -0.00460 -0.00260
Sr4 -0.02460 -0.01993 -0.00510
Cd1 -0.00131 0.00320 -0.00235
Cd2 0.01415 -0.00466 -0.01926
Cd3 0.01013 -0.01225 0.02229
Cd4 -0.00058 0.00111 -0.00036
Eu1 -0.00144 0.00392 0.00056
Eu2 -0.00091 0.00133 0.00010
Eu3 0.00090 -0.00049 -0.00013
Eu4 -0.00018 -0.00330 0.00050

Se4 moved by 0.00224 0.00085 0.01481; energy -168580.061595
O1 -0.00920 0.00270 0.00596
O2 0.00059 -0.00126 -0.00091
O3 0.00065 -0.00048 0.00341
O4 -0.00384 -0.00855 0.00706
O5 0.00086 0.00089 0.00047
O6 -0.09566 -0.07587 0.13646
O7 -0.00465 0.00023 -0.00399
O8 -0.00032 0.00011 -0.00295
O9 -0.00256 0.00116 -0.00443
O10 0.00159 0.00046 0.00540
O11 0.00159 -0.00645 -0.00436
O12 0.00270 -0.00187 0.00185
O13 0.00286 0.00266 -0.00275
O14 -0.00031 0.00032 -0.00957
O15 0.00043 0.00180 -0.00512
O16 -0.00100 0.00209 0.00079
O17 0.00076 -0.00034 0.00112
O18 0.00171 0.00123 -0.00332
O19 -0.00168 0.00073 -0.00293
O20 -0.00098 -0.00101 -0.00040
O21 -0.00132 0.00004 -0.00245
O22 -0.00075 -0.00015 -0.00336
O23 -0.00673 0.00398 0.00812
O24 0.00899 -0.00268 0.00891
O25 0.00398 0.00198 -0.00606
O26 0.00095 -0.00030 0.00688
O27 0.00606 0.00286 -0.00453
O28 -0.00088 0.00107 -0.00579
O29 -0.00065 0.00112 -0.00579
O30 0.00025 0.00162 0.00045
O31 0.00027 -0.00011 0.00536
O32 -0.01789 0.12778 0.12156
O33 0.15730 -0.03938 0.20881
O34 -0.00505 0.00364 -0.00665
O35 0.00027 -0.00374 -0.00442
O36 -0.00223 0.00000 -0.00543
Se1 0.00333 -0.00280 -0.01552
Se2 0.00080 0.00228 -0.01571
Se3 -0.00128 0.00066 -0.00159
Se4 -0.05231 0.00438 -0.50662
Se5 -0.00119 0.00115 0.00715
Se6 0.00622 0.00237 0.00667
Se7 0.00029 -0.00505 0.01303
Se8 -0.00001 -0.00044 0.00561
Se9 -0.00456 0.00833 0.01819
Se10 0.00507 -0.00396 0.00460
Se11 -0.00721 -0.00097 0.00036
Se12 0.00121 -0.00064 0.00319
Sr1 -0.01250 -0.00005 0.00114
Sr2 0.00465 -0.01486 0.00562
Sr3 -0.00040 0.00087 -0.00398
Sr4 0.01280 0.00848 -0.00345
Cd1 0.02165 0.00841 0.01663
Cd2 -0.00843 0.01135 0.01558
Cd3 -0.00069 -0.03591 -0.00269
Cd4 0.00004 -0.00065 0.00770
Eu1 -0.00360 0.00140 -0.00646
Eu2 -0.00169 0.00101 0.00410
Eu3 -0.00003 -0.00031 0.00496
Eu4 0.00167 -0.00131 0.00406

Se4 moved by -0.00224 -0.00085 -0.01481; energy -168580.061511
O1 0.00829 -0.00225 -0.00587
O2 -0.00020 0.00140 -0.00175
O3 -0.00046 0.00072 -0.00270
O4 0.00381 0.01022 -0.00685
O5 -0.00078 -0.00204 -0.00012
O6 0.09154 0.07082 -0.13395
O7 0.00526 0.00032 0.00364
O8 0.00052 -0.00052 0.00306
O9 0.00243 -0.00236 0.00115
O10 -0.00147 -0.00094 -0.00515
O11 -0.00307 0.00707 0.00440
O12 -0.00379 0.00296 -0.00005
O13 -0.00220 -0.00130 0.00261
O14 -0.00034 0.00045 0.01028
O15 -0.00090 0.00044 0.00485
O16 0.00255 -0.00200 -0.00490
O17 -0.00108 -0.00012 -0.00186
O18 -0.00078 -0.00065 0.00324
O19 0.00204 -0.00104 0.00250
O20 -0.00085 0.00136 0.00157
O21 -0.00050 0.00034 0.00283
O22 0.00235 -0.00132 0.00269
O23 0.00645 -0.00217 -0.00751
O24 -0.00991 0.00248 -0.00843
O25 -0.00520 -0.00253 0.00599
O26 -0.00126 -0.00152 -0.00474
O27 -0.00636 -0.00194 0.00462
O28 -0.00022 -0.00044 0.00792
O29 0.00008 0.00001 0.00659
O30 -0.00146 -0.00006 0.00002
O31 0.00015 0.00122 -0.00462
O32 0.01889 -0.12336 -0.12193
O33 -0.17105 0.04575 -0.22825
O34 0.00479 -0.00419 0.00899
O35 0.00074 0.00268 0.00248
O36 0.00209 -0.00261 0.00430
Se1 0.00016 0.00128 0.01453
Se2 -0.00022 -0.00425 0.01249
Se3 0.00144 -0.00187 0.00300
Se4 0.06921 -0.00999 0.52223
Se5 -0.00138 0.00091 -0.00543
Se6 -0.00840 -0.00116 -0.00305
Se7 0.00327 0.00296 -0.01338
Se8 -0.00097 0.00196 -0.00246
Se9 0.00832 -0.01025 -0.02011
Se10 -0.00486 0.00392 -0.00779
Se11 0.00728 0.00225 -0.00127
Se12 0.00209 -0.00156 -0.00213
Sr1 0.01269 0.00095 -0.00039
Sr2 -0.00465 0.01505 -0.00489
Sr3 -0.00044 -0.00285 0.00277
Sr4 -0.01466 -0.00818 0.00323
Cd1 -0.02236 -0.00975 -0.01553
Cd2 0.00987 -0.01126 -0.01428
Cd3 0.00242 0.03658 0.00309
Cd4 -0.00113 0.00139 -0.00804
Eu1 0.00265 -0.00149 0.00663
Eu2 0.00097 -0.00006 -0.00548
Eu3 -0.00003 0.00119 -0.00526
Eu4 -0.00141 -0.00062 -0.00354

Se5 moved by 0.01500 -0.00004 0.00001; energy -168580.061415
O1 -0.00113 -0.00062 0.00067
O2 -0.00411 -0.00127 -0.00806
O3 -0.00362 0.00220 -0.00152
O4 -0.00034 0.00058 0.00110
O5 -0.00144 0.00028 -0.00049
O6 -0.00217 -0.00302 0.00276
O7 -0.00224 0.00076 -0.00105
O8 -0.00693 -0.00015 -0.00042
O9 -0.00575 0.00362 -0.00066
O10 -0.00032 0.00040 0.00254
O11 -0.00302 0.00077 0.00126
O12 -0.00138 0.00092 0.00053
O13 0.24035 0.11043 -0.13539
O14 -0.00057 -0.00215 -0.00084
O15 -0.00018 -0.00286 -0.00089
O16 0.00115 0.00043 -0.00281
O17 0.00139 0.00328 -0.00377
O18 -0.00213 0.00192 -0.00064
O19 -0.00030 -0.00396 0.00216
O20 0.00200 0.00014 0.00149
O21 0.00478 0.00191 0.01001
O22 -0.00019 0.00322 -0.00160
O23 0.00024 0.00033 0.00129
O24 -0.00146 -0.00214 0.00066
O25 -0.00081 0.00083 -0.00005
O26 -0.00060 -0.00059 -0.00134
O27 -0.00235 0.00210 -0.00240
O28 -0.00467 -0.00370 0.01232
O29 -0.00136 -0.00393 0.00075
O30 0.00120 -0.00018 0.00080
O31 0.00171 0.00280 -0.00025
O32 0.00045 -0.00375 -0.00231
O33 0.00056 -0.00045 -0.00025
O34 0.00722 -0.00137 0.00000
O35 0.07113 -0.02776 -0.01819
O36 0.19294 -0.06618 0.14763
Se1 0.00232 0.00023 -0.00155
Se2 -0.00164 -0.00378 -0.00512
Se3 0.00405 -0.00376 0.01313
Se4 -0.00051 0.00535 -0.00029
Se5 -0.53583 -0.01317 -0.00311
Se6 0.00027 -0.00018 0.00269
Se7 0.00475 0.00646 0.00167
Se8 0.00705 -0.00147 0.00332
Se9 0.00245 -0.00182 -0.00044
Se10 -0.00425 0.00602 -0.01532
Se11 0.00202 -0.00080 0.00117
Se12 -0.00907 0.00229 -0.00340
Sr1 -0.00825 0.00328 -0.00032
Sr2 0.01732 0.00442 -0.00737
Sr3 0.00157 -0.00090 -0.00066
Sr4 -0.00471 -0.00524 -0.00068
Cd1 -0.00137 0.00077 0.00068
Cd2 0.00895 0.01627 0.00502
Cd3 -0.00066 0.00060 0.00150
Cd4 -0.00232 -0.01425 0.00336
Eu1 -0.00016 -0.00162 0.00121
Eu2 -0.00079 -0.00174 -0.00030
Eu3 0.02982 -0.01042 -0.00904
Eu4 0.01086 0.00065 0.01073

Se5 moved by -0.01500 0.00004 -0.00001; energy -168580.061523
O1 0.00022 0.00109 -0.00054
O2 0.00443 0.00140 0.00550
O3 0.00382 -0.00201 0.00230
O4 0.00026 0.00101 -0.00082
O5 0.00154 -0.00138 0.00083
O6 0.00303 0.00229 -0.00222
O7 0.00284 -0.00028 0.00064
O8 0.00705 -0.00023 0.00048
O9 0.00554 -0.00470 -0.00262
O10 0.00048 -0.00084 -0.00225
O11 0.00156 -0.00023 -0.00126
O12 0.00024 0.00022 0.00139
O13 -0.23097 -0.09990 0.12582
O14 -0.00011 0.00289 0.00157
O15 -0.00033 0.00514 0.00058
O16 0.00030 -0.00037 -0.00135
O17 -0.00177 -0.00380 0.00302
O18 0.00316 -0.00124 0.00047
O19 0.00068 0.00371 -0.00264
O20 -0.00383 0.00023 -0.00032
O21 -0.00672 -0.00152 -0.00960
O22 0.00180 -0.00471 0.00089
O23 -0.00055 0.00152 -0.00064
O24 0.00056 0.00194 -0.00018
O25 -0.00037 -0.00138 -0.00006
O26 0.00028 -0.00122 0.00348
O27 0.00212 -0.00116 0.00252
O28 0.00352 0.00436 -0.01041
O29 0.00072 0.00496 0.00009
O30 -0.00242 0.00171 -0.00028
O31 -0.00130 -0.00169 0.00100
O32 0.00150 0.00081 0.00041
O33 0.00072 0.00077 -0.00058
O34 -0.00760 0.00085 0.00234
O35 -0.07001 0.02797 0.01697
O36 -0.18739 0.05958 -0.13881
Se1 0.00116 -0.00179 0.00046
Se2 0.00216 0.00174 0.00176
Se3 -0.00382 0.00267 -0.01189
Se4 -0.00354 -0.00155 0.00035
Se5 0.51941 0.00864 0.00335
Se6 -0.00252 0.00143 0.00100
Se7 -0.00115 -0.00849 -0.00202
Se8 -0.00795 0.00284 -0.00006
Se9 0.00128 0.00004 -0.00124
Se10 0.00458 -0.00613 0.01241
Se11 -0.00207 0.00205 -0.00205
Se12 0.01240 -0.00453 0.00433
Sr1 0.00836 -0.00249 0.00127
Sr2 -0.01711 -0.00410 0.00800
Sr3 -0.00242 -0.00103 -0.00060
Sr4 0.00277 0.00552 0.00056
Cd1 0.00087 -0.00212 0.00056
Cd2 -0.00728 -0.01645 -0.00375
Cd3 0.00242 -0.00031 -0.00123
Cd4 0.00111 0.01500 -0.00378
Eu1 -0.00084 0.00155 -0.00113
Eu2 0.00008 0.00262 -0.00107
Eu3 -0.03041 0.01165 0.00901
Eu4 -0.01057 -0.00253 -0.00999

Se5 moved by 0.00629 0.01362 0.00003; energy -168580.061108
O1 -0.00107 -0.00029 0.00110
O2 -0.00534 0.00742 -0.00713
O3 -0.00326 0.00313 0.00008
O4 -0.00090 0.00152 0.00360
O5 -0.00037 0.00027 0.00033
O6 -0.00593 -0.00700 0.00617
O7 -0.00155 -0.00215 -0.00093
O8 -0.00328 0.00360 -0.00074
O9 0.00134 0.00458 -0.00172
O10 -0.00018 0.00234 0.00484
O11 -0.00075 0.00029 -0.00013
O12 -0.00061 0.00028 0.00087
O13 0.20714 0.17019 -0.13977
O14 -0.00190 -0.00290 -0.00054
O15 -0.00494 -0.00653 -0.00168
O16 0.00188 -0.00209 -0.00064
O17 0.00607 0.00603 0.00186
O18 0.00091 0.00082 0.00017
O19 -0.00114 -0.00410 0.00087
O20 -0.00070 -0.00021 0.00010
O21 -0.00020 0.00238 0.00076
O22 0.00575 -0.00314 -0.00120
O23 0.00046 -0.00164 0.00185
O24 -0.00223 -0.00413 0.00022
O25 -0.00021 -0.00148 0.00053
O26 -0.00013 -0.00195 -0.00146
O27 -0.00072 0.00146 -0.00089
O28 -0.00407 0.00343 0.00975
O29 -0.00521 -0.01586 0.00188
O30 0.00032 0.00202 -0.00114
O31 0.00203 0.00635 -0.00137
O32 0.00078 -0.01079 -0.00782
O33 -0.00019 -0.00152 -0.00076
O34 0.00258 -0.00164 0.00255
O35 -0.00238 0.24933 0.11932
O36 0.01933 0.05572 -0.00313
Se1 0.00179 0.00163 -0.00092
Se2 -0.00270 -0.00767 -0.00913
Se3 0.00105 -0.01109 0.01177
Se4 0.00214 0.01103 -0.00099
Se5 -0.24121 -0.52318 0.02757
Se6 -0.00405 0.00504 0.00054
Se7 0.01248 0.01375 0.00345
Se8 0.00076 -0.00247 0.00125
Se9 0.00270 0.00016 -0.00149
Se10 0.00054 0.00547 -0.01104
Se11 0.00037 -0.00028 0.00003
Se12 0.00159 -0.00211 0.00582
Sr1 -0.00855 0.02442 -0.01292
Sr2 0.02288 0.00079 -0.00730
Sr3 0.00059 -0.00192 -0.00139
Sr4 -0.01227 0.00064 0.01324
Cd1 -0.00019 0.00194 0.00009
Cd2 0.02870 0.02503 0.00504
Cd3 0.00042 -0.00078 0.00040
Cd4 -0.00976 0.00970 -0.01589
Eu1 -0.00143 0.00052 -0.00007
Eu2 -0.00147 0.00412 0.00150
Eu3 0.00066 -0.00471 -0.00127
Eu4 0.00358 -0.00377 0.00589

Se5 moved by -0.00629 -0.01362 -0.00003; energy -168580.061090
O1 0.00016 0.00076 -0.00095
O2 0.00576 -0.00733 0.00449
O3 0.00348 -0.00292 0.00067
O4 0.00083 0.00009 -0.00329
O5 0.00048 -0.00141 0.00004
O6 0.00677 0.00629 -0.00562
O7 0.00216 0.00269 0.00053
O8 0.00353 -0.00399 0.00080
O9 -0.00150 -0.00577 -0.00163
O10 0.00032 -0.00279 -0.00458
O11 -0.00068 0.00029 0.00012
O12 -0.00054 0.00087 0.00105
O13 -0.19192 -0.15805 0.12574
O14 0.00122 0.00369 0.00117
O15 0.00442 0.00875 0.00136
O16 -0.00044 0.00216 -0.00352
O17 -0.00637 -0.00651 -0.00257
O18 0.00015 -0.00026 -0.00031
O19 0.00152 0.00379 -0.00130
O20 -0.00113 0.00059 0.00108
O21 -0.00169 -0.00198 -0.00029
O22 -0.00414 0.00169 0.00047
O23 -0.00076 0.00348 -0.00118
O24 0.00137 0.00389 0.00028
O25 -0.00099 0.00094 -0.00066
O26 -0.00019 0.00015 0.00365
O27 0.00049 -0.00055 0.00104
O28 0.00285 -0.00297 -0.00766
O29 0.00463 0.01708 -0.00112
O30 -0.00156 -0.00049 0.00167
O31 -0.00163 -0.00528 0.00216
O32 0.00118 0.00794 0.00601
O33 0.00149 0.00184 -0.00004
O34 -0.00294 0.00108 -0.00020
O35 0.00446 -0.26915 -0.13446
O36 -0.02039 -0.05780 0.00018
Se1 0.00168 -0.00317 -0.00018
Se2 0.00326 0.00566 0.00579
Se3 -0.00090 0.00995 -0.01044
Se4 -0.00619 -0.00730 0.00099
Se5 0.22427 0.53321 0.00322
Se6 0.00183 -0.00382 0.00314
Se7 -0.00887 -0.01589 -0.00373
Se8 -0.00182 0.00397 0.00202
Se9 0.00104 -0.00199 -0.00018
Se10 -0.00028 -0.00557 0.00800
Se11 -0.00043 0.00157 -0.00097
Se12 0.00174 -0.00014 -0.00487
Sr1 0.00859 -0.02335 0.01360
Sr2 -0.02281 -0.00064 0.00805
Sr3 -0.00144 -0.00001 0.00012
Sr4 0.01054 -0.00036 -0.01348
Cd1 -0.00033 -0.00328 0.00115
Cd2 -0.02760 -0.02542 -0.00390
Cd3 0.00134 0.00109 -0.00017
Cd4 0.00887 -0.00886 0.01573
Eu1 0.00043 -0.00061 0.00013
Eu2 0.00072 -0.00318 -0.00282
Eu3 -0.00067 0.00562 0.00103
Eu4 -0.00344 0.00172 -0.00540

Se5 moved by 0.00224 0.00085 0.01481; energy -168580.061325
O1 0.00045 0.00091 -0.00312
O2 -0.00351 0.00432 0.00075
O3 -0.00299 0.00139 -0.00301
O4 0.00044 0.00060 -0.00850
O5 -0.00161 0.00091 -0.00259
O6 0.00227 0.00102 -0.00187
O7 0.00129 0.00052 0.00157
O8 -0.00396 0.00039 0.00508
O9 0.00732 -0.00293 0.00620
O10 0.00053 0.00065 -0.00410
O11 -0.00194 -0.00212 -0.00097
O12 -0.00121 0.00043 -0.00221
O13 -0.08577 -0.05749 0.12073
O14 -0.00322 -0.00384 0.00638
O15 0.00022 0.00196 0.00365
O16 0.00072 -0.00085 -0.00074
O17 -0.00540 0.00064 -0.00456
O18 -0.01024 0.00224 0.00549
O19 0.00122 0.00147 -0.00052
O20 0.00067 -0.00617 -0.00390
O21 0.00172 -0.00282 -0.00020
O22 0.00148 -0.00138 0.00293
O23 -0.00046 0.00095 -0.00249
O24 -0.00257 0.00123 -0.00190
O25 0.00042 0.00067 -0.00017
O26 -0.00018 -0.00024 -0.00648
O27 -0.00504 0.00378 -0.00725
O28 0.00146 0.00143 0.00860
O29 0.00164 -0.00092 0.00686
O30 0.00346 0.00267 -0.00584
O31 -0.00007 0.00081 -0.00545
O32 0.00121 -0.00603 -0.00639
O33 -0.00169 0.00122 -0.00562
O34 0.00745 0.00221 -0.00488
O35 -0.01279 0.14786 0.14100
O36 0.17776 -0.07228 0.23824
Se1 0.00259 -0.00152 0.00326
Se2 -0.00129 -0.00458 0.00996
Se3 0.01016 0.00053 0.00930
Se4 -0.00133 0.00312 0.00618
Se5 -0.09376 -0.00988 -0.54270
Se6 -0.00232 0.00091 -0.00119
Se7 0.00304 0.00083 -0.00898
Se8 0.00262 0.00141 -0.01158
Se9 0.00103 -0.00009 0.00268
Se10 -0.00901 -0.00119 0.00009
Se11 0.00422 -0.00303 0.00564
Se12 -0.00197 0.00734 0.01979
Sr1 0.00346 -0.01348 0.00408
Sr2 -0.00936 0.00016 -0.00019
Sr3 -0.00131 -0.00052 0.00438
Sr4 -0.01170 0.01205 0.01513
Cd1 0.00141 -0.00150 0.00414
Cd2 0.01880 0.01272 -0.00358
Cd3 0.00121 -0.00077 0.00843
Cd4 0.00048 -0.03545 0.00170
Eu1 -0.00022 -0.00141 0.00547
Eu2 0.00004 0.00230 -0.00377
Eu3 -0.00559 0.00182 -0.00714
Eu4 0.01967 0.00701 0.01413

Se5 moved by -0.00224 -0.00085 -0.01481; energy -168580.061385
O1 -0.00134 -0.00042 0.00323
O2 0.00378 -0.00422 -0.00351
O3 0.00324 -0.00118 0.00370
O4 -0.00054 0.00098 0.00881
O5 0.00169 -0.00203 0.00294
O6 -0.00139 -0.00170 0.00235
O7 -0.00065 0.00001 -0.00197
O8 0.00417 -0.00079 -0.00495
O9 -0.00745 0.00172 -0.00952
O10 -0.00045 -0.00109 0.00435
O11 0.00049 0.00266 0.00097
O12 0.00008 0.00071 0.00412
O13 0.09047 0.06184 -0.12182
O14 0.00251 0.00456 -0.00557
O15 -0.00074 0.00032 -0.00392
O16 0.00072 0.00092 -0.00345
O17 0.00511 -0.00111 0.00373
O18 0.01120 -0.00162 -0.00556
O19 -0.00085 -0.00177 0.00009
O20 -0.00247 0.00645 0.00504
O21 -0.00357 0.00326 0.00072
O22 0.00017 -0.00012 -0.00362
O23 0.00016 0.00088 0.00311
O24 0.00166 -0.00144 0.00234
O25 -0.00160 -0.00123 0.00008
O26 -0.00014 -0.00155 0.00863
O27 0.00477 -0.00280 0.00735
O28 -0.00258 -0.00078 -0.00643
O29 -0.00224 0.00202 -0.00600
O30 -0.00462 -0.00111 0.00629
O31 0.00045 0.00026 0.00626
O32 0.00076 0.00314 0.00449
O33 0.00296 -0.00089 0.00477
O34 -0.00770 -0.00272 0.00721
O35 0.01427 -0.15901 -0.14630
O36 -0.16254 0.06174 -0.22108
Se1 0.00091 -0.00003 -0.00429
Se2 0.00191 0.00260 -0.01336
Se3 -0.01014 -0.00173 -0.00784
Se4 -0.00273 0.00062 -0.00609
Se5 0.07124 0.02743 0.53009
Se6 0.00006 0.00031 0.00490
Se7 0.00057 -0.00294 0.00850
Se8 -0.00360 0.00009 0.01471
Se9 0.00269 -0.00169 -0.00437
Se10 0.00916 0.00111 -0.00326
Se11 -0.00422 0.00428 -0.00654
Se12 0.00528 -0.00944 -0.01852
Sr1 -0.00330 0.01438 -0.00314
Sr2 0.00931 0.00004 0.00108
Sr3 0.00047 -0.00142 -0.00562
Sr4 0.00998 -0.01191 -0.01527
Cd1 -0.00191 0.00019 -0.00290
Cd2 -0.01724 -0.01279 0.00495
Cd3 0.00052 0.00103 -0.00813
Cd4 -0.00153 0.03587 -0.00209
Eu1 -0.00079 0.00133 -0.00534
Eu2 -0.00076 -0.00131 0.00237
Eu3 0.00553 -0.00096 0.00678
Eu4 -0.01925 -0.00893 -0.01352

Se6 moved by 0.01500 -0.00004 0.00001; energy -168580.061568
O1 -0.00125 -0.00058 0.00144
O2 0.00218 -0.00179 -0.00256
O3 0.00418 -0.00344 -0.00267
O4 -0.00069 0.00070 0.00050
O5 -0.00004 -0.00162 0.00022
O6 -0.00518 0.00022 -0.00215
O7 0.13561 0.13807 0.01816
O8 0.00124 -0.00734 0.00087
O9 0.00039 -0.00416 -0.00169
O10 -0.00155 -0.00069 -0.00106
O11 0.00003 -0.00003 0.00224
O12 0.00048 0.00027 0.00151
O13 -0.00286 0.00239 -0.00048
O14 -0.00302 0.00049 0.00586
O15 -0.01476 0.00468 -0.00129
O16 0.07052 0.00096 -0.07551
O17 0.00371 0.00699 0.00363
O18 0.00523 -0.00267 0.00251
O19 -0.00328 -0.00299 -0.00101
O20 -0.00232 0.00111 -0.00089
O21 -0.00295 0.00432 -0.00401
O22 0.27254 -0.12977 0.04316
O23 0.00032 0.00037 0.00167
O24 -0.00253 -0.00324 0.00313
O25 0.00551 -0.00101 0.00039
O26 0.00054 -0.00141 0.00200
O27 0.00103 -0.00002 0.00022
O28 -0.00171 0.00072 0.00215
O29 -0.00504 0.00084 0.00190
O30 0.00000 0.00214 -0.00155
O31 -0.00018 0.00038 0.00039
O32 -0.00024 -0.00009 -0.00366
O33 -0.00107 0.00084 -0.00236
O34 -0.00173 0.00067 0.00195
O35 0.00016 0.00318 -0.00019
O36 -0.00070 -0.00019 -0.00054
Se1 0.00124 0.00136 -0.00560
Se2 0.00234 -0.00111 -0.00165
Se3 -0.00736 -0.00211 0.00250
Se4 -0.00003 0.00084 0.00715
Se5 0.00009 -0.00288 -0.00030
Se6 -0.51625 -0.01136 0.00640
Se7 0.02612 0.00018 -0.00790
Se8 0.00201 0.01118 0.00299
Se9 0.00174 -0.00194 -0.00393
Se10 0.00211 0.00071 -0.00310
Se11 -0.00080 0.00190 -0.00025
Se12 0.00363 -0.00233 0.00319
Sr1 0.02716 -0.00590 -0.01494
Sr2 0.01380 0.01575 0.00721
Sr3 -0.00094 0.00002 -0.00015
Sr4 -0.00459 -0.00151 0.00340
Cd1 0.00212 -0.00101 -0.00042
Cd2 0.00570 -0.00241 0.00213
Cd3 0.00141 -0.00135 0.00087
Cd4 -0.00269 -0.00641 -0.00682
Eu1 -0.00367 -0.00206 -0.00060
Eu2 0.01411 0.00834 0.02152
Eu3 -0.02088 -0.00720 -0.00293
Eu4 0.00098 0.00103 -0.00108

Se6 moved by -0.01500 0.00004 -0.00001; energy -168580.061684
O1 0.00038 0.00104 -0.00131
O2 -0.00176 0.00188 -0.00012
O3 -0.00395 0.00361 0.00339
O4 0.00060 0.00091 -0.00020
O5 0.00013 0.00051 0.00013
O6 0.00597 -0.00094 0.00276
O7 -0.13865 -0.14713 -0.01878
O8 -0.00104 0.00691 -0.00077
O9 -0.00047 0.00305 -0.00160
O10 0.00165 0.00027 0.00132
O11 -0.00150 0.00061 -0.00222
O12 -0.00165 0.00089 0.00037
O13 0.00354 -0.00096 0.00029
O14 0.00236 0.00030 -0.00526
O15 0.01421 -0.00241 0.00096
O16 -0.06980 -0.00129 0.07136
O17 -0.00393 -0.00745 -0.00431
O18 -0.00422 0.00337 -0.00247
O19 0.00365 0.00265 0.00056
O20 0.00053 -0.00078 0.00200
O21 0.00112 -0.00392 0.00436
O22 -0.25013 0.11615 -0.03622
O23 -0.00057 0.00146 -0.00101
O24 0.00167 0.00295 -0.00257
O25 -0.00668 0.00050 -0.00059
O26 -0.00088 -0.00035 0.00006
O27 -0.00134 0.00099 -0.00016
O28 0.00062 -0.00012 -0.00004
O29 0.00431 0.00034 -0.00100
O30 -0.00120 -0.00060 0.00203
O31 0.00057 0.00073 0.00038
O32 0.00217 -0.00280 0.00186
O33 0.00236 -0.00051 0.00157
O34 0.00146 -0.00123 0.00036
O35 0.00084 -0.00426 -0.00176
O36 0.00052 -0.00241 -0.00064
Se1 0.00212 -0.00290 0.00448
Se2 -0.00176 -0.00095 -0.00175
Se3 0.00743 0.00097 -0.00107
Se4 -0.00396 0.00293 -0.00718
Se5 -0.00269 0.00492 0.00209
Se6 0.49755 0.03468 -0.01054
Se7 -0.02269 -0.00244 0.00769
Se8 -0.00311 -0.00966 0.00018
Se9 0.00198 0.00010 0.00230
Se10 -0.00189 -0.00073 -0.00006
Se11 0.00080 -0.00066 -0.00061
Se12 -0.00032 0.00014 -0.00209
Sr1 -0.02672 0.00668 0.01551
Sr2 -0.01366 -0.01566 -0.00637
Sr3 0.00010 -0.00195 -0.00109
Sr4 0.00294 0.00161 -0.00349
Cd1 -0.00265 -0.00032 0.00169
Cd2 -0.00426 0.00247 -0.00085
Cd3 0.00033 0.00166 -0.00060
Cd4 0.00170 0.00719 0.00661
Eu1 0.00264 0.00207 0.00089
Eu2 -0.01478 -0.00735 -0.02265
Eu3 0.02064 0.00819 0.00256
Eu4 -0.00068 -0.00298 0.00162

Se6 moved by 0.00629 0.01362 0.00003; energy -168580.061205
O1 -0.00301 -0.00151 0.00203
O2 0.00161 -0.00508 -0.00273
O3 0.00226 -0.00368 -0.00460
O4 -0.00036 0.00065 0.00066
O5 -0.00079 -0.00254 0.00051
O6 -0.00182 0.00244 -0.00481
O7 0.17479 0.33775 0.04009
O8 -0.00186 -0.01309 -0.00091
O9 -0.00508 -0.00979 -0.00332
O10 -0.00148 -0.00235 -0.00075
O11 -0.00152 0.00262 0.00584
O12 0.00155 0.00178 0.00164
O13 -0.00253 -0.00060 0.00057
O14 -0.00129 0.00223 0.00537
O15 -0.00520 0.00637 0.00024
O16 0.03198 0.05926 -0.05245
O17 0.00343 0.00161 -0.00292
O18 -0.00218 -0.00396 0.00106
O19 -0.00093 -0.00097 0.00035
O20 -0.00229 0.00150 0.00240
O21 0.00133 0.00193 0.00105
O22 0.00272 0.06754 -0.00251
O23 -0.00267 0.00106 0.00281
O24 -0.00368 -0.00128 0.00096
O25 0.00295 0.00532 -0.00432
O26 0.00036 -0.00149 0.00487
O27 0.00087 -0.00036 0.00002
O28 -0.00056 -0.00282 0.00300
O29 0.00436 0.00815 0.00085
O30 -0.00043 0.00088 0.00000
O31 0.00072 -0.00145 0.00087
O32 0.00290 0.00103 -0.00007
O33 0.00013 0.00120 -0.00105
O34 0.00092 -0.00041 0.00170
O35 0.00320 -0.00337 -0.00239
O36 0.00057 -0.00302 -0.00038
Se1 0.00674 0.00282 -0.00579
Se2 0.00119 0.00023 -0.00151
Se3 -0.00417 0.00323 0.00394
Se4 -0.00360 -0.00467 0.00537
Se5 -0.00143 0.00417 0.00049
Se6 -0.22452 -0.50911 0.03292
Se7 0.01337 -0.01225 -0.00887
Se8 0.01148 0.01756 0.00579
Se9 -0.00091 -0.00697 -0.00462
Se10 0.00004 0.00139 -0.00469
Se11 0.00029 0.00260 -0.00197
Se12 0.00156 -0.00193 -0.00089
Sr1 0.00862 -0.00561 -0.00090
Sr2 0.01804 0.02133 0.00912
Sr3 0.00001 0.00042 -0.00054
Sr4 -0.00813 0.01627 -0.01183
Cd1 0.00090 -0.00153 -0.00148
Cd2 0.00087 0.00006 0.00218
Cd3 0.00067 0.00038 0.00024
Cd4 -0.00737 0.00432 0.00703
Eu1 -0.00304 -0.00847 -0.00189
Eu2 0.00671 -0.00160 0.00622
Eu3 -0.01777 0.02935 -0.02096
Eu4 0.00141 0.00246 -0.00108

Se6 moved by -0.00629 -0.01362 -0.00003; energy -168580.060998
O1 0.00214 0.00201 -0.00191
O2 -0.00128 0.00529 0.00012
O3 -0.00209 0.00393 0.00543
O4 0.00027 0.00093 -0.00034
O5 0.00089 0.00144 -0.00017
O6 0.00270 -0.00321 0.00541
O7 -0.19599 -0.37057 -0.04312
O8 0.00208 0.01272 0.00095
O9 0.00492 0.00861 0.00001
O10 0.00163 0.00191 0.00105
O11 0.00007 -0.00212 -0.00592
O12 -0.00271 -0.00065 0.00026
O13 0.00326 0.00197 -0.00076
O14 0.00063 -0.00149 -0.00469
O15 0.00478 -0.00411 -0.00056
O16 -0.03107 -0.06011 0.04725
O17 -0.00381 -0.00220 0.00220
O18 0.00317 0.00466 -0.00109
O19 0.00133 0.00071 -0.00079
O20 0.00050 -0.00120 -0.00127
O21 -0.00317 -0.00160 -0.00067
O22 -0.00238 -0.06870 0.00142
O23 0.00242 0.00081 -0.00221
O24 0.00282 0.00109 -0.00045
O25 -0.00416 -0.00580 0.00429
O26 -0.00070 -0.00026 -0.00282
O27 -0.00117 0.00134 0.00003
O28 -0.00057 0.00351 -0.00094
O29 -0.00501 -0.00694 -0.00001
O30 -0.00078 0.00065 0.00051
O31 -0.00032 0.00256 -0.00009
O32 -0.00098 -0.00390 -0.00178
O33 0.00115 -0.00087 0.00024
O34 -0.00121 -0.00013 0.00062
O35 -0.00218 0.00230 0.00042
O36 -0.00072 0.00041 -0.00079
Se1 -0.00335 -0.00447 0.00472
Se2 -0.00064 -0.00224 -0.00191
Se3 0.00441 -0.00442 -0.00262
Se4 -0.00036 0.00849 -0.00534
Se5 -0.00116 -0.00209 0.00127
Se6 0.24607 0.54455 -0.02572
Se7 -0.00979 0.01026 0.00856
Se8 -0.01231 -0.01601 -0.00257
Se9 0.00467 0.00529 0.00295
Se10 0.00019 -0.00148 0.00159
Se11 -0.00029 -0.00139 0.00113
Se12 0.00174 -0.00022 0.00195
Sr1 -0.00876 0.00659 0.00184
Sr2 -0.01831 -0.02140 -0.00844
Sr3 -0.00085 -0.00237 -0.00073
Sr4 0.00628 -0.01608 0.01153
Cd1 -0.00143 0.00021 0.00274
Cd2 0.00063 -0.00015 -0.00086
Cd3 0.00106 -0.00010 0.00003
Cd4 0.00619 -0.00366 -0.00723
Eu1 0.00208 0.00855 0.00211
Eu2 -0.00754 0.00238 -0.00770
Eu3 0.01810 -0.02886 0.02117
Eu4 -0.00116 -0.00437 0.00167

Se6 moved by 0.00224 0.00085 0.01481; energy -168580.061546
O1 0.00441 0.00206 -0.00399
O2 -0.00045 0.00018 0.00389
O3 -0.00025 -0.00250 0.00049
O4 0.00093 0.00151 -0.00349
O5 0.00053 0.00082 -0.00227
O6 -0.00396 -0.00222 0.00303
O7 0.04362 0.07303 0.06599
O8 0.00120 -0.00219 0.00250
O9 0.00479 0.00198 0.00732
O10 0.00029 0.00208 -0.00083
O11 0.00008 0.00365 -0.00229
O12 -0.00592 0.00221 -0.00807
O13 -0.00075 0.00094 0.00179
O14 0.00023 0.00158 -0.00111
O15 -0.00346 0.00169 0.00209
O16 -0.06336 -0.01031 0.33650
O17 0.00226 -0.00641 0.00141
O18 -0.00403 -0.00709 0.00208
O19 -0.00120 -0.00112 -0.00260
O20 -0.00031 -0.00132 -0.00506
O21 -0.00467 0.00298 -0.00476
O22 0.08360 -0.03901 0.07214
O23 0.00413 0.00061 -0.00289
O24 0.00340 -0.00048 0.00328
O25 0.00766 0.00068 -0.01062
O26 -0.00015 0.00078 -0.00988
O27 -0.00204 0.00056 -0.00378
O28 -0.00089 0.00114 -0.00022
O29 0.00484 0.00227 0.00088
O30 0.00034 0.00228 -0.00296
O31 -0.00046 0.00318 -0.00195
O32 -0.00383 -0.00094 -0.00195
O33 -0.00312 0.00077 -0.00519
O34 -0.00022 -0.00064 -0.00136
O35 -0.00019 0.00090 0.00347
O36 0.00008 -0.00212 0.00027
Se1 -0.00986 -0.00456 0.00415
Se2 -0.00002 -0.00348 0.00105
Se3 0.00090 0.00341 -0.00277
Se4 0.00757 0.00414 0.00456
Se5 -0.00031 -0.00104 -0.00238
Se6 -0.07530 -0.00866 -0.50932
Se7 -0.00067 -0.00729 -0.00149
Se8 0.00245 0.00842 -0.01190
Se9 -0.00225 -0.01116 0.01515
Se10 0.00058 -0.00014 0.00099
Se11 0.00102 -0.00133 0.00932
Se12 0.00334 -0.00131 0.00681
Sr1 -0.00475 0.00563 -0.01270
Sr2 0.00363 0.00462 -0.00182
Sr3 -0.00011 -0.00306 0.00341
Sr4 0.00618 -0.02237 0.00327
Cd1 -0.00054 0.00063 0.00602
Cd2 0.00014 0.00070 -0.00560
Cd3 0.00031 -0.00123 0.00410
Cd4 -0.00599 0.01138 0.00773
Eu1 -0.00145 0.01249 0.02827
Eu2 0.01633 0.00460 0.01814
Eu3 -0.00383 -0.02046 0.00097
Eu4 -0.00053 -0.00145 0.00221

Se6 moved by -0.00224 -0.00085 -0.01481; energy -168580.061357
O1 -0.00528 -0.00158 0.00410
O2 0.00086 -0.00009 -0.00663
O3 0.00046 0.00275 0.00019
O4 -0.00101 0.00010 0.00379
O5 -0.00046 -0.00198 0.00264
O6 0.00486 0.00154 -0.00258
O7 -0.04249 -0.07239 -0.06593
O8 -0.00104 0.00166 -0.00239
O9 -0.00492 -0.00320 -0.01064
O10 -0.00019 -0.00254 0.00107
O11 -0.00154 -0.00295 0.00236
O12 0.00481 -0.00102 0.00998
O13 0.00144 0.00043 -0.00198
O14 -0.00090 -0.00082 0.00192
O15 0.00298 0.00060 -0.00237
O16 0.07300 0.01665 -0.37122
O17 -0.00259 0.00601 -0.00221
O18 0.00489 0.00761 -0.00211
O19 0.00156 0.00080 0.00218
O20 -0.00155 0.00169 0.00628
O21 0.00288 -0.00258 0.00520
O22 -0.07851 0.03604 -0.07306
O23 -0.00446 0.00118 0.00352
O24 -0.00429 0.00027 -0.00285
O25 -0.00868 -0.00118 0.01059
O26 -0.00018 -0.00261 0.01209
O27 0.00177 0.00037 0.00386
O28 -0.00021 -0.00053 0.00238
O29 -0.00540 -0.00110 0.00003
O30 -0.00156 -0.00073 0.00347
O31 0.00087 -0.00210 0.00273
O32 0.00583 -0.00195 0.00005
O33 0.00445 -0.00046 0.00437
O34 -0.00004 0.00008 0.00372
O35 0.00119 -0.00193 -0.00545
O36 -0.00021 -0.00050 -0.00139
Se1 0.01331 0.00304 -0.00514
Se2 0.00060 0.00145 -0.00443
Se3 -0.00080 -0.00463 0.00429
Se4 -0.01172 -0.00040 -0.00440
Se5 -0.00231 0.00312 0.00410
Se6 0.06074 0.00480 0.54325
Se7 0.00439 0.00523 0.00101
Se8 -0.00337 -0.00682 0.01498
Se9 0.00582 0.00908 -0.01664
Se10 -0.00035 0.00011 -0.00423
Se11 -0.00100 0.00265 -0.01026
Se12 -0.00005 -0.00090 -0.00582
Sr1 0.00483 -0.00473 0.01374
Sr2 -0.00351 -0.00439 0.00278
Sr3 -0.00071 0.00109 -0.00465
Sr4 -0.00801 0.02278 -0.00330
Cd1 0.00000 -0.00196 -0.00482
Cd2 0.00137 -0.00076 0.00697
Cd3 0.00140 0.00154 -0.00383
Cd4 0.00474 -0.01048 -0.00802
Eu1 0.00054 -0.01268 -0.02848
Eu2 -0.01680 -0.00371 -0.01955
Eu3 0.00373 0.02148 -0.00153
Eu4 0.00078 -0.00045 -0.00172

Se7 moved by 0.01500 -0.00004 0.00001; energy -168580.061877
O1 0.00106 0.00193 -0.00248
O2 0.00006 0.00161 -0.00088
O3 -0.00131 0.00111 0.00075
O4 0.00056 0.00058 0.00045
O5 -0.00031 -0.00036 0.00020
O6 0.00605 -0.00104 -0.00128
O7 -0.00400 0.00011 0.00065
O8 -0.00076 0.00372 0.00069
O9 -0.00145 -0.00002 -0.00169
O10 0.00080 -0.00054 0.00050
O11 -0.00099 0.00184 -0.00232
O12 -0.00172 0.00113 -0.00106
O13 0.00280 -0.00471 0.00158
O14 0.05836 0.00356 -0.05526
O15 0.25943 -0.10700 0.02776
O16 -0.00245 0.00018 0.00280
O17 -0.00249 -0.00226 -0.00090
O18 -0.00327 0.00088 -0.00040
O19 0.00316 0.00519 0.00393
O20 0.00039 -0.00050 0.00138
O21 -0.00245 -0.00284 0.00237
O22 -0.01369 0.00283 -0.00211
O23 -0.00101 0.00036 -0.00163
O24 -0.00535 0.00349 -0.00786
O25 -0.00663 0.00175 -0.00550
O26 -0.00080 -0.00076 0.00133
O27 -0.00173 0.00043 -0.00067
O28 0.00360 0.00040 0.00054
O29 0.12865 0.13011 0.01707
O30 -0.00086 0.00006 0.00111
O31 0.00028 -0.00017 0.00039
O32 0.00253 -0.00098 0.00180
O33 0.00156 0.00020 -0.00047
O34 0.00494 -0.00365 -0.00340
O35 -0.00125 -0.00910 -0.00058
O36 -0.00040 -0.00533 -0.00005
Se1 0.00325 -0.00152 0.00353
Se2 -0.00028 0.00000 -0.00126
Se3 0.00132 -0.00091 0.00053
Se4 -0.00384 -0.00029 -0.00109
Se5 0.00169 0.01133 0.00108
Se6 0.02338 0.00220 -0.00455
Se7 -0.47216 -0.02098 0.01003
Se8 0.00228 -0.00236 0.00044
Se9 0.00282 -0.00361 0.00952
Se10 -0.00760 -0.00306 -0.00094
Se11 0.00212 0.00022 -0.00017
Se12 0.00068 0.00085 -0.00343
Sr1 0.01315 0.00918 0.01877
Sr2 -0.00205 -0.00679 -0.00533
Sr3 0.00017 -0.00242 0.00024
Sr4 0.00026 0.00183 -0.00226
Cd1 -0.00243 -0.00084 -0.00008
Cd2 -0.02698 -0.01365 0.00068
Cd3 0.00012 0.00107 0.00109
Cd4 0.01369 0.01452 0.00891
Eu1 0.00154 -0.00021 -0.00095
Eu2 0.02531 -0.00301 -0.01456
Eu3 0.00444 -0.00257 0.00096
Eu4 -0.00225 -0.00119 0.00203

Se7 moved by -0.01500 0.00004 -0.00001; energy -168580.061731
O1 -0.00197 -0.00147 0.00263
O2 0.00032 -0.00145 -0.00183
O3 0.00151 -0.00088 0.00000
O4 -0.00064 0.00096 -0.00001
O5 0.00040 -0.00081 0.00018
O6 -0.00521 0.00031 0.00186
O7 0.00478 0.00040 -0.00116
O8 0.00097 -0.00413 -0.00064
O9 0.00130 -0.00117 -0.00162
O10 -0.00065 0.00008 -0.00018
O11 -0.00042 -0.00125 0.00232
O12 0.00062 0.00002 0.00298
O13 -0.00220 0.00604 -0.00186
O14 -0.05853 -0.00226 0.05536
O15 -0.28145 0.12126 -0.03521
O16 0.00387 -0.00012 -0.00686
O17 0.00219 0.00181 0.00019
O18 0.00423 -0.00032 0.00029
O19 -0.00289 -0.00549 -0.00443
O20 -0.00229 0.00082 -0.00022
O21 0.00060 0.00329 -0.00208
O22 0.01537 -0.00432 0.00143
O23 0.00070 0.00147 0.00232
O24 0.00447 -0.00375 0.00837
O25 0.00552 -0.00230 0.00527
O26 0.00048 -0.00104 0.00083
O27 0.00147 0.00050 0.00076
O28 -0.00476 0.00028 0.00162
O29 -0.12654 -0.12080 -0.01682
O30 -0.00038 0.00149 -0.00061
O31 0.00011 0.00125 0.00040
O32 -0.00053 -0.00192 -0.00368
O33 -0.00024 0.00012 -0.00030
O34 -0.00524 0.00314 0.00577
O35 0.00228 0.00811 -0.00143
O36 0.00022 0.00275 -0.00114
Se1 0.00022 -0.00001 -0.00466
Se2 0.00085 -0.00199 -0.00222
Se3 -0.00119 -0.00030 0.00091
Se4 -0.00023 0.00410 0.00109
Se5 -0.00423 -0.00937 0.00067
Se6 -0.02543 -0.00083 0.00811
Se7 0.49412 -0.00193 -0.00156
Se8 -0.00324 0.00389 0.00276
Se9 0.00081 0.00174 -0.01109
Se10 0.00789 0.00300 -0.00222
Se11 -0.00213 0.00109 -0.00075
Se12 0.00275 -0.00303 0.00454
Sr1 -0.01312 -0.00832 -0.01820
Sr2 0.00202 0.00687 0.00608
Sr3 -0.00101 0.00047 -0.00151
Sr4 -0.00208 -0.00150 0.00208
Cd1 0.00196 -0.00061 0.00108
Cd2 0.02869 0.01363 0.00073
Cd3 0.00161 -0.00078 -0.00085
Cd4 -0.01487 -0.01372 -0.00925
Eu1 -0.00253 0.00010 0.00099
Eu2 -0.02637 0.00406 0.01348
Eu3 -0.00447 0.00336 -0.00116
Eu4 0.00243 -0.00055 -0.00154

Se7 moved by 0.00629 0.01362 0.00003; energy -168580.061288
O1 -0.00002 0.00034 -0.00073
O2 0.00075 -0.00137 0.00038
O3 0.00109 -0.00025 0.00088
O4 0.00039 -0.00185 0.00527
O5 0.00071 -0.00299 0.00097
O6 0.00351 0.00351 -0.00466
O7 0.00550 0.00801 -0.00004
O8 0.00209 -0.00413 -0.00126
O9 -0.00084 -0.00208 -0.00196
O10 0.00094 -0.00140 0.00077
O11 0.00260 0.00255 0.00127
O12 0.00103 0.00121 0.00073
O13 -0.00496 -0.00636 0.00132
O14 0.02693 0.06356 -0.04413
O15 0.00633 0.06772 -0.00228
O16 -0.00047 0.00220 0.00257
O17 -0.00122 -0.00095 -0.00002
O18 -0.00326 -0.00144 0.00057
O19 0.00177 0.00747 -0.00323
O20 -0.00444 -0.00103 0.00286
O21 -0.00387 -0.00118 0.00039
O22 -0.00477 0.00437 -0.00041
O23 -0.00061 0.00220 0.00110
O24 0.00002 0.00096 -0.00029
O25 -0.00367 0.00624 -0.00908
O26 -0.00052 -0.00091 0.00183
O27 -0.00196 -0.00122 -0.00043
O28 0.00310 -0.00502 -0.00366
O29 0.18344 0.33864 0.02908
O30 -0.00275 -0.00146 0.00219
O31 -0.00082 -0.00189 0.00099
O32 0.00030 0.00170 0.00741
O33 0.00250 0.00208 0.00101
O34 0.00338 -0.00373 -0.00566
O35 -0.00318 -0.01355 -0.00228
O36 -0.00272 -0.00881 -0.00094
Se1 0.00167 -0.00166 -0.00149
Se2 0.00135 0.00147 -0.00478
Se3 0.00028 0.00097 -0.00181
Se4 -0.00574 -0.00602 -0.00326
Se5 0.00674 0.01705 0.00103
Se6 0.01030 -0.01062 -0.00610
Se7 -0.22199 -0.51241 0.04397
Se8 0.00065 0.00463 0.00136
Se9 -0.00466 -0.00954 0.00670
Se10 -0.00716 0.00102 0.00552
Se11 0.00159 0.00191 -0.00041
Se12 0.00631 0.00378 -0.00337
Sr1 0.00760 -0.00097 0.00695
Sr2 -0.00596 0.00608 0.00799
Sr3 -0.00095 -0.00010 -0.00073
Sr4 0.00099 0.00332 -0.00292
Cd1 0.00016 -0.01031 -0.00919
Cd2 -0.02413 0.02706 -0.02401
Cd3 0.00151 0.00210 0.00084
Cd4 0.01985 0.02064 0.01363
Eu1 0.00036 -0.00117 -0.00219
Eu2 0.00903 -0.00448 -0.00171
Eu3 -0.00062 0.00080 0.00130
Eu4 -0.00356 0.01525 -0.00789

Se7 moved by -0.00629 -0.01362 -0.00003; energy -168580.061485
O1 -0.00087 0.00015 0.00084
O2 -0.00033 0.00147 -0.00304
O3 -0.00088 0.00045 -0.00013
O4 -0.00048 0.00336 -0.00482
O5 -0.00063 0.00185 -0.00061
O6 -0.00265 -0.00427 0.00515
O7 -0.00485 -0.00752 -0.00041
O8 -0.00191 0.00374 0.00134
O9 0.00066 0.00090 -0.00136
O10 -0.00080 0.00093 -0.00044
O11 -0.00402 -0.00199 -0.00123
O12 -0.00212 -0.00007 0.00120
O13 0.00561 0.00767 -0.00159
O14 -0.02722 -0.06205 0.04647
O15 -0.00519 -0.06582 0.00234
O16 0.00189 -0.00210 -0.00672
O17 0.00091 0.00044 -0.00070
O18 0.00417 0.00206 -0.00068
O19 -0.00137 -0.00761 0.00277
O20 0.00255 0.00129 -0.00166
O21 0.00204 0.00152 -0.00007
O22 0.00634 -0.00585 -0.00029
O23 0.00030 -0.00036 -0.00044
O24 -0.00094 -0.00114 0.00071
O25 0.00246 -0.00671 0.00886
O26 0.00019 -0.00087 0.00032
O27 0.00165 0.00218 0.00049
O28 -0.00410 0.00556 0.00569
O29 -0.16440 -0.30590 -0.02852
O30 0.00151 0.00297 -0.00168
O31 0.00121 0.00294 -0.00019
O32 0.00168 -0.00452 -0.00916
O33 -0.00117 -0.00173 -0.00177
O34 -0.00360 0.00314 0.00787
O35 0.00416 0.01243 0.00031
O36 0.00254 0.00623 -0.00028
Se1 0.00182 0.00010 0.00042
Se2 -0.00077 -0.00344 0.00127
Se3 -0.00016 -0.00212 0.00320
Se4 0.00164 0.00969 0.00330
Se5 -0.00941 -0.01501 0.00082
Se6 -0.01248 0.01172 0.00974
Se7 0.20399 0.47810 -0.04534
Se8 -0.00161 -0.00316 0.00184
Se9 0.00821 0.00763 -0.00836
Se10 0.00723 -0.00109 -0.00851
Se11 -0.00157 -0.00066 -0.00050
Se12 -0.00291 -0.00584 0.00444
Sr1 -0.00745 0.00206 -0.00607
Sr2 0.00612 -0.00595 -0.00729
Sr3 0.00011 -0.00183 -0.00053
Sr4 -0.00274 -0.00304 0.00270
Cd1 -0.00067 0.00882 0.01023
Cd2 0.02507 -0.02677 0.02483
Cd3 0.00023 -0.00178 -0.00055
Cd4 -0.02056 -0.01969 -0.01379
Eu1 -0.00134 0.00107 0.00225
Eu2 -0.00954 0.00541 0.00028
Eu3 0.00052 0.00014 -0.00154
Eu4 0.00389 -0.01710 0.00854

Se7 moved by 0.00224 0.00085 0.01481; energy -168580.061478
O1 0.00079 0.00193 -0.00312
O2 0.00018 0.00140 -0.00228
O3 -0.00024 0.00020 -0.00212
O4 0.00065 0.00271 -0.00813
O5 -0.00078 0.00273 -0.00222
O6 0.00579 0.00080 -0.00963
O7 0.00636 0.00205 -0.00044
O8 -0.00087 0.00097 0.00409
O9 -0.00020 -0.00090 -0.00091
O10 -0.00185 0.00028 -0.00297
O11 -0.00675 0.00156 -0.00128
O12 -0.00650 0.00166 -0.00370
O13 -0.00460 -0.00660 0.00192
O14 -0.05461 -0.02284 0.37552
O15 0.07520 -0.02787 0.06759
O16 0.00123 0.00104 -0.00462
O17 -0.00106 -0.00139 -0.00226
O18 -0.00073 0.00030 0.00262
O19 0.00295 -0.00846 -0.00013
O20 0.00288 -0.00001 -0.00261
O21 0.00277 -0.00028 0.00289
O22 -0.00165 -0.00035 0.00175
O23 -0.00055 -0.00079 -0.00365
O24 -0.00484 0.00225 -0.00611
O25 -0.00490 -0.00376 0.00434
O26 0.00032 -0.00030 -0.00221
O27 0.00027 0.00255 -0.00097
O28 -0.00069 0.00112 0.00804
O29 0.03833 0.05855 0.06150
O30 0.00352 0.00239 -0.00343
O31 0.00057 0.00178 -0.00158
O32 0.00217 0.00017 -0.00424
O33 -0.00268 0.00123 -0.00804
O34 -0.00203 -0.00307 0.00259
O35 -0.00006 -0.00251 -0.00036
O36 0.00360 0.00018 0.00523
Se1 0.00299 -0.00111 0.00605
Se2 0.00091 -0.00306 0.00549
Se3 0.00041 -0.00088 0.00360
Se4 -0.00540 -0.00432 0.01361
Se5 0.00139 0.00630 -0.00825
Se6 -0.00516 -0.00581 0.00088
Se7 -0.05955 0.01744 -0.53026
Se8 0.00157 -0.00132 -0.00147
Se9 0.01826 0.00145 0.00477
Se10 0.00116 0.00732 -0.00621
Se11 -0.00068 -0.00215 0.00211
Se12 -0.00904 -0.00451 0.00440
Sr1 0.01422 0.00534 0.01554
Sr2 -0.00406 0.01069 0.00825
Sr3 -0.00009 -0.00280 0.00295
Sr4 -0.00141 -0.00087 0.00220
Cd1 -0.00222 0.00706 0.02369
Cd2 -0.00377 -0.02386 0.00642
Cd3 0.00058 -0.00197 0.00369
Cd4 -0.00118 0.00298 -0.00642
Eu1 -0.00022 0.00119 0.00516
Eu2 -0.00500 0.00531 -0.01288
Eu3 -0.00014 0.00081 -0.00606
Eu4 0.00439 -0.02195 0.00161

Se7 moved by -0.00224 -0.00085 -0.01481; energy -168580.061619
O1 -0.00168 -0.00146 0.00323
O2 0.00022 -0.00126 -0.00046
O3 0.00042 0.00002 0.00283
O4 -0.00073 -0.00106 0.00837
O5 0.00087 -0.00384 0.00258
O6 -0.00504 -0.00154 0.01013
O7 -0.00579 -0.00156 -0.00005
O8 0.00105 -0.00139 -0.00401
O9 0.00002 -0.00027 -0.00244
O10 0.00195 -0.00070 0.00324
O11 0.00524 -0.00097 0.00136
O12 0.00532 -0.00049 0.00563
O13 0.00540 0.00809 -0.00218
O14 0.04767 0.01566 -0.34440
O15 -0.07861 0.03126 -0.06743
O16 0.00023 -0.00097 0.00036
O17 0.00078 0.00092 0.00150
O18 0.00169 0.00031 -0.00270
O19 -0.00251 0.00797 -0.00027
O20 -0.00465 0.00039 0.00379
O21 -0.00457 0.00064 -0.00247
O22 0.00327 -0.00118 -0.00247
O23 0.00027 0.00258 0.00427
O24 0.00393 -0.00248 0.00651
O25 0.00369 0.00316 -0.00435
O26 -0.00066 -0.00149 0.00437
O27 -0.00054 -0.00158 0.00107
O28 -0.00045 -0.00043 -0.00576
O29 -0.03957 -0.05797 -0.06084
O30 -0.00474 -0.00084 0.00394
O31 -0.00016 -0.00066 0.00236
O32 -0.00020 -0.00313 0.00233
O33 0.00397 -0.00094 0.00723
O34 0.00172 0.00247 -0.00018
O35 0.00111 0.00160 -0.00167
O36 -0.00375 -0.00271 -0.00640
Se1 0.00049 -0.00041 -0.00707
Se2 -0.00036 0.00099 -0.00883
Se3 -0.00030 -0.00032 -0.00212
Se4 0.00146 0.00822 -0.01364
Se5 -0.00402 -0.00439 0.01007
Se6 0.00282 0.00703 0.00293
Se7 0.07314 -0.01200 0.49919
Se8 -0.00250 0.00279 0.00469
Se9 -0.01435 -0.00326 -0.00655
Se10 -0.00090 -0.00723 0.00289
Se11 0.00067 0.00340 -0.00304
Se12 0.01236 0.00229 -0.00344
Sr1 -0.01433 -0.00438 -0.01468
Sr2 0.00423 -0.01067 -0.00745
Sr3 -0.00074 0.00085 -0.00420
Sr4 -0.00036 0.00114 -0.00231
Cd1 0.00161 -0.00829 -0.02205
Cd2 0.00529 0.02376 -0.00481
Cd3 0.00115 0.00229 -0.00343
Cd4 -0.00002 -0.00236 0.00588
Eu1 -0.00078 -0.00128 -0.00502
Eu2 0.00428 -0.00433 0.01132
Eu3 0.00004 0.00011 0.00577
Eu4 -0.00409 0.01990 -0.00115

Se8 moved by 0.01500 -0.00004 0.00001; energy -168580.061613
O1 0.00170 -0.00002 0.00057
O2 -0.00496 -0.00330 0.01083
O3 0.00542 -0.00229 0.00171
O4 -0.00035 0.00121 -0.00131
O5 0.00154 0.00182 0.00061
O6 -0.00030 0.00101 -0.00012
O7 -0.00067 -0.00590 0.00013
O8 0.06900 -0.03591 -0.01103
O9 0.21717 -0.04440 0.16427
O10 -0.00238 0.00223 -0.00212
O11 -0.00046 -0.00151 -0.00155
O12 -0.00071 -0.00006 0.00112
O13 -0.00194 0.00317 -0.00008
O14 -0.00015 0.00104 -0.00101
O15 -0.00295 0.00527 -0.00157
O16 0.00054 -0.00398 -0.00350
O17 -0.00253 -0.00552 0.00125
O18 0.20653 0.06594 -0.12948
O19 0.00209 0.00375 -0.00241
O20 -0.00044 -0.00026 0.00129
O21 -0.00190 -0.00157 0.00077
O22 0.00257 -0.00462 -0.00098
O23 0.00240 0.00095 0.00114
O24 0.00478 0.00080 0.00900
O25 -0.00267 -0.00099 0.00119
O26 -0.00081 -0.00054 0.00322
O27 -0.00217 0.00099 0.00043
O28 -0.00516 0.00028 -0.00741
O29 -0.00314 -0.00017 0.00021
O30 -0.00139 0.00002 0.00117
O31 -0.00138 0.00087 -0.00013
O32 -0.00106 -0.00124 -0.00024
O33 -0.00008 0.00058 -0.00095
O34 -0.00469 0.00161 -0.00105
O35 -0.00564 -0.00091 -0.00153
O36 -0.00629 0.00125 0.00062
Se1 -0.00910 0.00135 -0.00522
Se2 0.00284 -0.00203 -0.00041
Se3 -0.00061 0.00761 -0.01325
Se4 -0.00151 0.00119 0.00047
Se5 0.00618 -0.00095 0.00299
Se6 0.00149 0.01245 0.00370
Se7 0.00458 -0.00112 0.00149
Se8 -0.50566 0.01433 -0.03325
Se9 0.00262 0.00164 -0.00096
Se10 0.00339 -0.00512 0.01316
Se11 0.00078 -0.00327 -0.00637
Se12 0.00221 -0.00010 -0.00067
Sr1 -0.00047 -0.00175 0.00058
Sr2 -0.00552 -0.01297 0.00213
Sr3 -0.00226 -0.00087 0.00028
Sr4 0.01155 0.00203 0.01096
Cd1 0.00017 -0.00217 0.00169
Cd2 0.01914 -0.00650 -0.00503
Cd3 0.00295 0.00008 0.00014
Cd4 0.01165 0.00461 -0.00720
Eu1 -0.00130 0.00237 -0.00001
Eu2 -0.00928 0.00229 0.00048
Eu3 0.00850 0.01636 0.00334
Eu4 -0.00195 -0.00906 -0.00215

Se8 moved by -0.01500 0.00004 -0.00001; energy -168580.061560
O1 -0.00257 0.00051 -0.00046
O2 0.00538 0.00338 -0.01329
O3 -0.00512 0.00245 -0.00095
O4 0.00025 0.00041 0.00166
O5 -0.00145 -0.00297 -0.00020
O6 0.00114 -0.00171 0.00064
O7 0.00132 0.00650 -0.00055
O8 -0.06878 0.03464 0.01079
O9 -0.22499 0.04583 -0.18042
O10 0.00246 -0.00266 0.00238
O11 -0.00098 0.00214 0.00163
O12 -0.00040 0.00121 0.00083
O13 0.00260 -0.00185 -0.00008
O14 -0.00053 -0.00025 0.00170
O15 0.00247 -0.00301 0.00126
O16 0.00089 0.00407 -0.00070
O17 0.00220 0.00495 -0.00195
O18 -0.21181 -0.07113 0.13863
O19 -0.00166 -0.00400 0.00196
O20 -0.00138 0.00057 -0.00012
O21 0.00008 0.00192 -0.00040
O22 -0.00099 0.00308 0.00028
O23 -0.00269 0.00086 -0.00048
O24 -0.00557 -0.00103 -0.00854
O25 0.00147 0.00043 -0.00130
O26 0.00046 -0.00125 -0.00100
O27 0.00184 -0.00001 -0.00032
O28 0.00413 0.00037 0.00938
O29 0.00255 0.00136 0.00060
O30 0.00017 0.00152 -0.00066
O31 0.00176 0.00021 0.00093
O32 0.00301 -0.00161 -0.00155
O33 0.00139 -0.00025 0.00015
O34 0.00437 -0.00213 0.00333
O35 0.00669 -0.00017 -0.00044
O36 0.00619 -0.00392 -0.00185
Se1 0.01251 -0.00284 0.00420
Se2 -0.00223 0.00002 -0.00303
Se3 0.00069 -0.00865 0.01437
Se4 -0.00256 0.00254 -0.00044
Se5 -0.00882 0.00312 -0.00126
Se6 -0.00363 -0.01129 -0.00001
Se7 -0.00096 -0.00102 -0.00181
Se8 0.51815 -0.00868 0.04036
Se9 0.00109 -0.00351 -0.00075
Se10 -0.00320 0.00497 -0.01604
Se11 -0.00073 0.00453 0.00533
Se12 0.00111 -0.00205 0.00173
Sr1 0.00055 0.00275 0.00029
Sr2 0.00575 0.01301 -0.00115
Sr3 0.00139 -0.00106 -0.00156
Sr4 -0.01334 -0.00179 -0.01132
Cd1 -0.00069 0.00082 -0.00045
Cd2 -0.01746 0.00627 0.00626
Cd3 -0.00119 0.00022 0.00012
Cd4 -0.01281 -0.00406 0.00707
Eu1 0.00028 -0.00243 0.00008
Eu2 0.00848 -0.00115 -0.00199
Eu3 -0.00877 -0.01533 -0.00353
Eu4 0.00243 0.00713 0.00259

Se8 moved by 0.00629 0.01362 0.00003; energy -168580.061572
O1 0.00123 0.00160 -0.00104
O2 -0.00476 0.00465 0.00667
O3 0.00112 -0.00168 0.00321
O4 -0.00007 -0.00068 -0.00235
O5 0.00197 0.00642 -0.00050
O6 0.00070 -0.00279 0.00152
O7 -0.00496 -0.01524 -0.00045
O8 -0.01368 0.26328 0.07501
O9 0.05566 0.04276 0.03391
O10 0.00010 0.00200 0.00028
O11 -0.00138 -0.00938 -0.00607
O12 -0.00155 -0.00137 0.00077
O13 0.00336 0.00167 0.00001
O14 0.00061 -0.00181 0.00120
O15 0.00268 0.00004 -0.00113
O16 -0.00034 -0.00320 -0.00378
O17 -0.00202 -0.00466 -0.00002
O18 0.14865 0.11182 -0.11958
O19 0.00411 0.00330 0.00044
O20 0.00014 -0.00282 0.00154
O21 -0.00339 -0.00407 -0.00094
O22 -0.00237 -0.00997 -0.00160
O23 0.00060 -0.00004 -0.00018
O24 0.00136 0.00100 0.00058
O25 -0.00532 -0.00694 0.00513
O26 -0.00104 0.00043 0.00586
O27 -0.00219 0.00373 0.00501
O28 -0.00248 0.00520 -0.00294
O29 -0.00286 -0.00200 -0.00004
O30 -0.00075 0.00061 0.00095
O31 0.00004 0.00194 0.00073
O32 0.00040 -0.00164 -0.00092
O33 0.00063 -0.00045 -0.00005
O34 -0.00265 0.00131 0.00021
O35 -0.00280 0.00167 -0.00124
O36 -0.00098 0.00687 -0.00258
Se1 -0.00072 -0.00094 0.00390
Se2 0.00034 -0.00196 -0.00112
Se3 0.00217 0.00605 -0.00896
Se4 -0.00093 0.00352 -0.00113
Se5 -0.00007 -0.00216 0.00278
Se6 0.00945 0.01799 0.00742
Se7 0.00013 0.00415 -0.00124
Se8 -0.20158 -0.47594 0.02027
Se9 0.00538 0.00877 -0.00236
Se10 0.00101 -0.00628 0.00728
Se11 -0.00160 -0.00667 -0.01188
Se12 0.00098 0.00150 0.00047
Sr1 -0.00165 0.00415 0.00209
Sr2 -0.01332 0.01810 -0.02437
Sr3 -0.00094 -0.00223 -0.00019
Sr4 0.00547 -0.00087 0.00550
Cd1 -0.00108 0.00028 0.00072
Cd2 0.00231 -0.00508 0.00008
Cd3 0.00223 -0.00104 -0.00108
Cd4 0.02047 0.00157 -0.00760
Eu1 -0.00039 0.00340 -0.00058
Eu2 -0.00990 0.02152 -0.01184
Eu3 0.02683 0.02293 0.00566
Eu4 -0.01242 -0.00230 0.01854

Se8 moved by -0.00629 -0.01362 -0.00003; energy -168580.061619
O1 -0.00210 -0.00111 0.00114
O2 0.00522 -0.00438 -0.00931
O3 -0.00088 0.00189 -0.00245
O4 -0.00003 0.00228 0.00263
O5 -0.00186 -0.00749 0.00086
O6 0.00015 0.00206 -0.00097
O7 0.00557 0.01571 0.00008
O8 0.01212 -0.24243 -0.06628
O9 -0.05481 -0.04320 -0.03590
O10 -0.00001 -0.00238 -0.00004
O11 -0.00006 0.00989 0.00604
O12 0.00041 0.00251 0.00114
O13 -0.00269 -0.00023 -0.00019
O14 -0.00128 0.00258 -0.00050
O15 -0.00313 0.00219 0.00084
O16 0.00177 0.00323 -0.00031
O17 0.00170 0.00417 -0.00072
O18 -0.15625 -0.11603 0.13097
O19 -0.00372 -0.00360 -0.00089
O20 -0.00196 0.00314 -0.00040
O21 0.00152 0.00444 0.00127
O22 0.00398 0.00847 0.00093
O23 -0.00089 0.00183 0.00082
O24 -0.00217 -0.00123 -0.00015
O25 0.00414 0.00637 -0.00527
O26 0.00069 -0.00223 -0.00365
O27 0.00188 -0.00276 -0.00486
O28 0.00137 -0.00455 0.00500
O29 0.00227 0.00313 0.00085
O30 -0.00045 0.00095 -0.00047
O31 0.00035 -0.00084 0.00005
O32 0.00155 -0.00126 -0.00090
O33 0.00068 0.00077 -0.00075
O34 0.00235 -0.00185 0.00212
O35 0.00374 -0.00272 -0.00072
O36 0.00079 -0.00944 0.00141
Se1 0.00417 -0.00054 -0.00486
Se2 0.00026 -0.00009 -0.00227
Se3 -0.00202 -0.00714 0.01021
Se4 -0.00314 0.00026 0.00117
Se5 -0.00244 0.00418 -0.00104
Se6 -0.01170 -0.01679 -0.00384
Se7 0.00346 -0.00623 0.00090
Se8 0.20967 0.45972 -0.03845
Se9 -0.00165 -0.01055 0.00072
Se10 -0.00077 0.00618 -0.01036
Se11 0.00159 0.00788 0.01081
Se12 0.00235 -0.00368 0.00062
Sr1 0.00177 -0.00318 -0.00127
Sr2 0.01308 -0.01786 0.02483
Sr3 0.00008 0.00027 -0.00105
Sr4 -0.00712 0.00126 -0.00559
Cd1 0.00056 -0.00161 0.00054
Cd2 -0.00080 0.00500 0.00122
Cd3 -0.00048 0.00133 0.00134
Cd4 -0.02155 -0.00084 0.00735
Eu1 -0.00060 -0.00346 0.00065
Eu2 0.00922 -0.02060 0.01060
Eu3 -0.02660 -0.02175 -0.00577
Eu4 0.01263 0.00036 -0.01793

Se8 moved by 0.00224 0.00085 0.01481; energy -168580.061228
O1 0.00448 0.00232 -0.00579
O2 0.00310 0.00120 0.00309
O3 0.00345 0.00268 -0.00313
O4 0.00041 0.00134 -0.00663
O5 0.00000 0.00034 -0.00689
O6 0.00064 0.00124 -0.00103
O7 0.00075 -0.00090 0.00435
O8 -0.00776 0.09861 0.09141
O9 0.19694 -0.04585 0.25855
O10 -0.00463 0.00427 -0.00568
O11 -0.00103 -0.00118 -0.00247
O12 -0.00267 0.00143 -0.00358
O13 -0.00519 0.00271 0.00465
O14 -0.00050 -0.00069 0.00202
O15 0.00039 0.00040 0.00308
O16 -0.00393 -0.00739 0.00323
O17 0.00071 0.00154 -0.00033
O18 -0.10404 -0.06074 0.15520
O19 -0.00339 0.00046 -0.00372
O20 -0.00146 0.00031 -0.00272
O21 -0.00255 0.00270 -0.00203
O22 0.00283 -0.00119 0.00513
O23 0.00184 -0.00538 -0.00395
O24 0.00327 -0.00377 -0.00205
O25 0.00280 0.00402 -0.00348
O26 0.00047 -0.00142 -0.01006
O27 0.00162 0.00067 -0.00503
O28 -0.00008 0.00288 0.00432
O29 0.00056 0.00097 0.00221
O30 0.00074 0.00201 -0.00302
O31 -0.00137 0.00102 -0.00276
O32 0.00024 -0.00361 -0.00204
O33 0.00032 0.00037 -0.00376
O34 -0.00167 0.00003 -0.00064
O35 -0.00468 0.00206 0.00420
O36 0.00693 -0.00612 0.00723
Se1 -0.00370 0.00642 0.01817
Se2 0.00415 -0.00400 0.00407
Se3 -0.00600 -0.00367 0.00473
Se4 -0.00310 0.00239 0.00419
Se5 0.00139 -0.00059 -0.01202
Se6 0.00126 0.00708 -0.01136
Se7 0.00092 -0.00044 -0.00296
Se8 -0.09875 0.02080 -0.55136
Se9 0.00112 -0.00143 0.00531
Se10 0.00680 0.00073 0.00446
Se11 -0.00254 -0.00357 0.01561
Se12 0.00176 -0.00226 0.00462
Sr1 -0.00026 0.00334 -0.00256
Sr2 -0.00003 -0.03258 -0.00151
Sr3 0.00067 -0.00173 0.00686
Sr4 0.02070 0.00683 0.01934
Cd1 -0.00002 -0.00119 0.00583
Cd2 -0.00276 0.00170 -0.00631
Cd3 -0.00134 0.00049 0.00542
Cd4 -0.01586 -0.00001 0.00143
Eu1 0.00100 -0.00046 0.00466
Eu2 0.00561 -0.01657 0.00398
Eu3 0.01099 0.00787 -0.00384
Eu4 -0.00960 0.01354 0.01534

Se8 moved by -0.00224 -0.00085 -0.01481; energy -168580.061074
O1 -0.00544 -0.00186 0.00597
O2 -0.00269 -0.00111 -0.00581
O3 -0.00328 -0.00249 0.00389
O4 -0.00050 0.00025 0.00698
O5 0.00012 -0.00146 0.00721
O6 0.00020 -0.00196 0.00156
O7 -0.00013 0.00146 -0.00480
O8 0.00740 -0.09524 -0.09143
O9 -0.21679 0.04946 -0.28421
O10 0.00478 -0.00474 0.00598
O11 -0.00043 0.00173 0.00254
O12 0.00157 -0.00029 0.00556
O13 0.00590 -0.00132 -0.00490
O14 -0.00018 0.00146 -0.00131
O15 -0.00094 0.00190 -0.00342
O16 0.00544 0.00754 -0.00750
O17 -0.00102 -0.00203 -0.00041
O18 0.09787 0.05619 -0.15039
O19 0.00374 -0.00078 0.00331
O20 -0.00036 0.00003 0.00391
O21 0.00076 -0.00232 0.00243
O22 -0.00119 -0.00030 -0.00587
O23 -0.00216 0.00725 0.00464
O24 -0.00415 0.00353 0.00246
O25 -0.00402 -0.00463 0.00344
O26 -0.00079 -0.00037 0.01225
O27 -0.00184 0.00029 0.00516
O28 -0.00080 -0.00220 -0.00213
O29 -0.00119 0.00014 -0.00140
O30 -0.00196 -0.00048 0.00354
O31 0.00178 0.00006 0.00355
O32 0.00171 0.00074 0.00021
O33 0.00098 -0.00003 0.00298
O34 0.00138 -0.00059 0.00301
O35 0.00571 -0.00313 -0.00623
O36 -0.00715 0.00358 -0.00842
Se1 0.00721 -0.00802 -0.01947
Se2 -0.00361 0.00199 -0.00751
Se3 0.00621 0.00250 -0.00332
Se4 -0.00095 0.00135 -0.00415
Se5 -0.00395 0.00263 0.01388
Se6 -0.00351 -0.00586 0.01523
Se7 0.00274 -0.00163 0.00262
Se8 0.12502 -0.02300 0.57243
Se9 0.00262 -0.00038 -0.00706
Se10 -0.00651 -0.00076 -0.00771
Se11 0.00246 0.00479 -0.01657
Se12 0.00155 0.00009 -0.00362
Sr1 0.00036 -0.00245 0.00344
Sr2 0.00009 0.03301 0.00249
Sr3 -0.00150 -0.00016 -0.00816
Sr4 -0.02267 -0.00656 -0.01963
Cd1 -0.00049 -0.00016 -0.00464
Cd2 0.00433 -0.00173 0.00770
Cd3 0.00309 -0.00018 -0.00518
Cd4 0.01490 0.00067 -0.00183
Eu1 -0.00201 0.00035 -0.00459
Eu2 -0.00638 0.01752 -0.00538
Eu3 -0.01120 -0.00701 0.00354
Eu4 0.00982 -0.01531 -0.01488

Se9 moved by 0.01500 -0.00004 0.00001; energy -168580.061525
O1 -0.00164 0.00167 -0.00007
O2 -0.00020 0.00026 -0.00309
O3 -0.00235 0.00275 -0.00203
O4 -0.00501 -0.00341 0.01121
O5 -0.00079 -0.00641 0.00071
O6 0.00256 -0.00073 0.00082
O7 0.00183 0.00253 -0.00025
O8 0.00020 -0.00283 -0.00166
O9 0.00016 -0.00136 -0.00110
O10 0.00527 -0.00249 0.00119
O11 0.06923 -0.03932 -0.01499
O12 0.23745 -0.04851 0.16916
O13 -0.00024 0.00006 0.00044
O14 -0.00446 0.00112 -0.00858
O15 -0.00351 0.00392 -0.00238
O16 0.00001 0.00027 -0.00077
O17 -0.00189 0.00038 -0.00098
O18 -0.00346 -0.00237 0.00286
O19 -0.00224 0.00057 -0.00077
O20 -0.00688 0.00005 0.00034
O21 -0.00627 0.00392 0.00078
O22 -0.00009 0.00000 0.00087
O23 -0.00237 0.00135 0.00137
O24 -0.00097 0.00026 0.00000
O25 0.19672 0.07417 -0.13532
O26 -0.00078 -0.00444 -0.00015
O27 0.00093 -0.00404 -0.00252
O28 -0.00077 0.00076 0.00026
O29 0.00498 0.00613 0.00011
O30 -0.00266 0.00280 -0.00005
O31 -0.00204 -0.00466 0.00132
O32 0.00424 -0.00238 -0.00007
O33 0.00594 0.00240 0.00946
O34 0.00008 0.00235 -0.00003
O35 0.00068 -0.00052 -0.00092
O36 -0.00024 -0.00194 -0.00023
Se1 0.00225 -0.00154 -0.00050
Se2 -0.00060 0.00784 -0.01416
Se3 0.00247 -0.00176 0.00214
Se4 -0.01437 0.00582 -0.00492
Se5 -0.00070 0.00164 -0.00008
Se6 -0.00128 -0.00239 -0.00196
Se7 0.00285 -0.00852 0.01648
Se8 0.00029 0.00427 0.00054
Se9 -0.52435 0.00787 -0.02768
Se10 0.00160 -0.00070 -0.00110
Se11 0.00365 0.01094 0.00081
Se12 0.00824 -0.00232 0.00258
Sr1 0.00208 0.00030 0.00021
Sr2 -0.00174 0.00021 0.00147
Sr3 -0.00534 -0.01507 0.00088
Sr4 -0.00181 0.00235 -0.00009
Cd1 0.02177 -0.00917 -0.00666
Cd2 0.00108 -0.00141 0.00177
Cd3 0.00040 -0.00233 0.00099
Cd4 -0.01105 0.00704 -0.00108
Eu1 0.01290 0.00125 0.01069
Eu2 0.01424 0.00434 -0.00815
Eu3 -0.00220 -0.00541 -0.00089
Eu4 0.00814 0.01445 0.00376

Se9 moved by -0.01500 0.00004 -0.00001; energy -168580.061540
O1 0.00074 -0.00122 0.00021
O2 0.00061 -0.00015 0.00037
O3 0.00259 -0.00255 0.00278
O4 0.00488 0.00505 -0.01108
O5 0.00084 0.00521 -0.00034
O6 -0.00173 0.00000 -0.00027
O7 -0.00121 -0.00197 -0.00020
O8 -0.00003 0.00235 0.00168
O9 -0.00034 0.00017 -0.00226
O10 -0.00524 0.00208 -0.00092
O11 -0.07077 0.04066 0.01539
O12 -0.22870 0.04649 -0.15362
O13 0.00095 0.00135 -0.00065
O14 0.00368 -0.00039 0.00940
O15 0.00301 -0.00171 0.00214
O16 0.00146 -0.00020 -0.00348
O17 0.00161 -0.00084 0.00023
O18 0.00445 0.00298 -0.00296
O19 0.00259 -0.00096 0.00034
O20 0.00501 0.00031 0.00081
O21 0.00441 -0.00345 -0.00036
O22 0.00179 -0.00148 -0.00158
O23 0.00209 0.00046 -0.00074
O24 0.00008 -0.00049 0.00047
O25 -0.19301 -0.06909 0.12705
O26 0.00046 0.00263 0.00233
O27 -0.00115 0.00505 0.00262
O28 -0.00033 -0.00016 0.00186
O29 -0.00565 -0.00507 0.00071
O30 0.00148 -0.00120 0.00050
O31 0.00247 0.00582 -0.00055
O32 -0.00228 -0.00046 -0.00175
O33 -0.00474 -0.00205 -0.01023
O34 -0.00039 -0.00289 0.00238
O35 0.00033 -0.00053 -0.00107
O36 0.00006 -0.00063 -0.00095
Se1 0.00125 0.00003 -0.00057
Se2 0.00121 -0.01000 0.01099
Se3 -0.00239 0.00057 -0.00068
Se4 0.01037 -0.00213 0.00486
Se5 -0.00188 0.00037 0.00186
Se6 -0.00103 0.00359 0.00576
Se7 0.00088 0.00657 -0.01711
Se8 -0.00125 -0.00270 0.00268
Se9 0.51383 -0.01308 0.02016
Se10 -0.00136 0.00073 -0.00208
Se11 -0.00373 -0.00961 -0.00173
Se12 -0.00490 0.00003 -0.00149
Sr1 -0.00201 0.00064 0.00063
Sr2 0.00183 -0.00005 -0.00062
Sr3 0.00432 0.01322 -0.00228
Sr4 0.00005 -0.00209 -0.00005
Cd1 -0.02254 0.00809 0.00805
Cd2 0.00040 0.00141 -0.00043
Cd3 0.00134 0.00256 -0.00076
Cd4 0.01002 -0.00649 0.00089
Eu1 -0.01390 -0.00132 -0.01041
Eu2 -0.01484 -0.00325 0.00661
Eu3 0.00194 0.00632 0.00073
Eu4 -0.00766 -0.01648 -0.00328

Se9 moved by 0.00629 0.01362 0.00003; energy -168580.061531
O1 0.00004 -0.00205 0.00094
O2 0.00012 -0.00170 -0.00378
O3 0.00036 0.00220 0.00088
O4 -0.00430 0.00487 0.00730
O5 -0.00524 -0.01604 0.00017
O6 0.00205 0.00136 -0.00089
O7 0.00198 0.00685 -0.00113
O8 -0.00051 -0.01020 -0.00596
O9 -0.00063 -0.00258 -0.00184
O10 0.00082 -0.00205 0.00273
O11 -0.01297 0.23657 0.07681
O12 0.05619 0.04312 0.03316
O13 0.00039 0.00069 0.00032
O14 -0.00239 0.00624 -0.00472
O15 -0.00186 0.00336 -0.00007
O16 -0.00052 0.00154 0.00205
O17 -0.00048 0.00087 -0.00015
O18 -0.00647 -0.00577 0.00535
O19 -0.00141 -0.00210 -0.00094
O20 -0.00378 0.00332 0.00057
O21 0.00171 0.00439 -0.00015
O22 -0.00082 0.00268 0.00403
O23 -0.00057 0.00092 0.00055
O24 -0.00030 -0.00051 0.00061
O25 0.15879 0.12996 -0.14165
O26 -0.00139 -0.00343 -0.00055
O27 -0.00449 -0.00902 -0.00280
O28 0.00033 -0.00213 0.00258
O29 0.00785 0.00601 0.00412
O30 0.00036 0.00084 0.00071
O31 -0.00166 -0.00407 0.00011
O32 0.00178 -0.00266 -0.00139
O33 0.00217 0.00207 0.00092
O34 0.00589 -0.00330 -0.00004
O35 0.00089 -0.00258 -0.00141
O36 -0.00181 -0.00451 -0.00181
Se1 0.00257 0.00060 -0.00159
Se2 0.00267 0.00633 -0.01023
Se3 -0.00002 -0.00115 0.00116
Se4 -0.00445 0.00175 0.00619
Se5 -0.00189 0.00275 0.00125
Se6 -0.00212 -0.00632 -0.00854
Se7 -0.00019 -0.01163 0.00981
Se8 0.00220 0.01079 -0.00019
Se9 -0.21260 -0.47228 0.03974
Se10 -0.00342 0.00439 -0.00392
Se11 0.01248 0.01622 0.00489
Se12 0.00306 -0.00349 -0.00060
Sr1 0.00090 -0.00097 -0.00067
Sr2 -0.00035 -0.00135 0.00093
Sr3 -0.01460 0.01707 -0.02374
Sr4 -0.00080 0.00347 -0.00059
Cd1 0.00077 -0.00669 -0.00021
Cd2 -0.00028 0.00173 0.00033
Cd3 -0.00087 0.00460 0.00245
Cd4 -0.01061 0.02939 -0.01357
Eu1 0.00511 -0.00172 0.00408
Eu2 0.01825 0.00041 -0.00520
Eu3 -0.01177 0.00119 0.01758
Eu4 0.02579 0.02176 0.00596

Se9 moved by -0.00629 -0.01362 -0.00003; energy -168580.061484
O1 -0.00095 0.00253 -0.00082
O2 0.00028 0.00182 0.00113
O3 -0.00013 -0.00205 -0.00012
O4 0.00413 -0.00339 -0.00703
O5 0.00532 0.01499 0.00015
O6 -0.00123 -0.00210 0.00145
O7 -0.00138 -0.00635 0.00072
O8 0.00069 0.00983 0.00608
O9 0.00048 0.00140 -0.00147
O10 -0.00075 0.00161 -0.00248
O11 0.01350 -0.25631 -0.08624
O12 -0.05818 -0.04264 -0.03235
O13 0.00030 0.00070 -0.00050
O14 0.00173 -0.00549 0.00550
O15 0.00136 -0.00113 -0.00020
O16 0.00198 -0.00147 -0.00626
O17 0.00020 -0.00136 -0.00058
O18 0.00743 0.00639 -0.00542
O19 0.00177 0.00178 0.00052
O20 0.00203 -0.00299 0.00057
O21 -0.00350 -0.00403 0.00050
O22 0.00250 -0.00418 -0.00477
O23 0.00029 0.00094 0.00010
O24 -0.00060 0.00030 -0.00013
O25 -0.15107 -0.12426 0.12905
O26 0.00106 0.00168 0.00262
O27 0.00422 0.00996 0.00286
O28 -0.00144 0.00276 -0.00045
O29 -0.00849 -0.00491 -0.00331
O30 -0.00153 0.00066 -0.00023
O31 0.00208 0.00517 0.00066
O32 0.00017 -0.00016 -0.00042
O33 -0.00098 -0.00172 -0.00165
O34 -0.00619 0.00277 0.00237
O35 0.00013 0.00154 -0.00056
O36 0.00169 0.00192 0.00068
Se1 0.00092 -0.00216 0.00053
Se2 -0.00215 -0.00845 0.00699
Se3 0.00011 0.00000 0.00024
Se4 0.00043 0.00194 -0.00624
Se5 -0.00070 -0.00071 0.00049
Se6 -0.00014 0.00757 0.01235
Se7 0.00386 0.00963 -0.01023
Se8 -0.00317 -0.00930 0.00335
Se9 0.20658 0.48558 -0.01842
Se10 0.00366 -0.00441 0.00073
Se11 -0.01242 -0.01497 -0.00569
Se12 0.00017 0.00134 0.00168
Sr1 -0.00082 0.00191 0.00149
Sr2 0.00043 0.00154 -0.00013
Sr3 0.01406 -0.01906 0.02279
Sr4 -0.00099 -0.00322 0.00045
Cd1 -0.00132 0.00542 0.00149
Cd2 0.00176 -0.00175 0.00098
Cd3 0.00256 -0.00432 -0.00215
Cd4 0.00945 -0.02854 0.01306
Eu1 -0.00626 0.00152 -0.00407
Eu2 -0.01899 0.00049 0.00379
Eu3 0.01174 -0.00028 -0.01789
Eu4 -0.02577 -0.02396 -0.00559

Se9 moved by 0.00224 0.00085 0.01481; energy -168580.061276
O1 0.00005 0.00135 -0.00051
O2 0.00089 0.00038 -0.00839
O3 -0.00405 0.00468 -0.00497
O4 0.00177 0.00166 0.00487
O5 0.00080 -0.00232 0.00487
O6 0.00504 0.00169 -0.00518
O7 0.00048 0.00096 -0.00666
O8 -0.00023 -0.00174 -0.00265
O9 -0.00235 0.00022 -0.00629
O10 0.00324 0.00219 -0.00286
O11 -0.01098 0.10564 0.10095
O12 0.20500 -0.04573 0.24323
O13 0.00112 0.00137 -0.00267
O14 0.00003 0.00316 0.00550
O15 -0.00279 0.00189 -0.00303
O16 0.00204 -0.00108 -0.01287
O17 -0.00134 0.00134 -0.00348
O18 0.00528 0.00352 -0.00328
O19 0.00073 -0.00060 0.00207
O20 -0.00617 0.00220 0.00555
O21 0.00432 -0.00111 0.00715
O22 0.00236 -0.00015 -0.00500
O23 -0.00078 -0.00133 -0.00086
O24 -0.00079 -0.00006 -0.00306
O25 -0.09945 -0.06296 0.15587
O26 -0.00378 -0.00783 0.00711
O27 0.00196 0.00115 0.00714
O28 -0.00021 -0.00041 0.00278
O29 -0.00650 -0.00003 -0.00487
O30 -0.00557 0.00302 0.00365
O31 0.00086 0.00210 0.00083
O32 0.00378 -0.00823 -0.00645
O33 0.00455 -0.00285 0.00060
O34 -0.00135 0.00030 0.00522
O35 0.00013 -0.00103 -0.00362
O36 -0.00227 -0.00005 -0.00261
Se1 0.00082 0.00016 0.00320
Se2 -0.00521 -0.00411 0.00131
Se3 0.00301 -0.00370 0.00676
Se4 -0.00934 0.01087 0.01944
Se5 -0.00086 0.00030 0.00433
Se6 -0.00426 -0.00289 0.01724
Se7 0.01193 0.00085 0.00647
Se8 -0.00033 0.00018 0.00768
Se9 -0.11126 0.01589 -0.54693
Se10 -0.00035 0.00101 -0.00416
Se11 0.00081 0.00724 -0.01350
Se12 0.00428 -0.00341 -0.00965
Sr1 -0.00150 0.00085 0.00577
Sr2 0.00081 -0.00102 0.00830
Sr3 -0.00057 -0.03204 -0.00478
Sr4 0.00091 0.00023 0.00422
Cd1 -0.00566 0.00084 -0.00654
Cd2 0.00113 -0.00133 0.00676
Cd3 0.00106 0.00309 -0.00401
Cd4 0.00612 -0.02136 0.00443
Eu1 0.02088 0.00542 0.01902
Eu2 -0.01041 0.00134 -0.00429
Eu3 -0.00961 0.01315 0.01369
Eu4 0.01173 0.00713 -0.00288

Se9 moved by -0.00224 -0.00085 -0.01481; energy -168580.061377
O1 -0.00094 -0.00089 0.00065
O2 -0.00048 -0.00026 0.00568
O3 0.00423 -0.00445 0.00570
O4 -0.00189 -0.00003 -0.00453
O5 -0.00073 0.00117 -0.00446
O6 -0.00414 -0.00239 0.00567
O7 0.00011 -0.00042 0.00628
O8 0.00043 0.00133 0.00268
O9 0.00217 -0.00140 0.00292
O10 -0.00309 -0.00261 0.00312
O11 0.01026 -0.10997 -0.10132
O12 -0.18764 0.04230 -0.22309
O13 -0.00041 0.00004 0.00245
O14 -0.00097 -0.00244 -0.00488
O15 0.00231 0.00036 0.00269
O16 -0.00062 0.00114 0.00869
O17 0.00104 -0.00181 0.00274
O18 -0.00427 -0.00287 0.00311
O19 -0.00034 0.00028 -0.00248
O20 0.00435 -0.00186 -0.00436
O21 -0.00609 0.00147 -0.00678
O22 -0.00076 -0.00132 0.00427
O23 0.00049 0.00316 0.00151
O24 -0.00009 -0.00017 0.00352
O25 0.10500 0.06808 -0.16084
O26 0.00340 0.00599 -0.00486
O27 -0.00224 -0.00016 -0.00700
O28 -0.00089 0.00104 -0.00067
O29 0.00592 0.00114 0.00566
O30 0.00435 -0.00148 -0.00313
O31 -0.00044 -0.00100 -0.00004
O32 -0.00180 0.00530 0.00457
O33 -0.00330 0.00326 -0.00131
O34 0.00108 -0.00088 -0.00285
O35 0.00087 -0.00004 0.00162
O36 0.00207 -0.00254 0.00140
Se1 0.00266 -0.00168 -0.00427
Se2 0.00571 0.00208 -0.00471
Se3 -0.00288 0.00251 -0.00531
Se4 0.00527 -0.00706 -0.01916
Se5 -0.00171 0.00173 -0.00251
Se6 0.00208 0.00414 -0.01353
Se7 -0.00842 -0.00292 -0.00676
Se8 -0.00064 0.00133 -0.00442
Se9 0.08928 -0.01376 0.53204
Se10 0.00055 -0.00102 0.00099
Se11 -0.00081 -0.00600 0.01243
Se12 -0.00098 0.00123 0.01065
Sr1 0.00158 0.00008 -0.00491
Sr2 -0.00075 0.00114 -0.00744
Sr3 -0.00027 0.02990 0.00335
Sr4 -0.00267 0.00008 -0.00437
Cd1 0.00503 -0.00218 0.00773
Cd2 0.00033 0.00131 -0.00539
Cd3 0.00068 -0.00274 0.00422
Cd4 -0.00713 0.02208 -0.00469
Eu1 -0.02176 -0.00553 -0.01887
Eu2 0.00959 -0.00037 0.00299
Eu3 0.00957 -0.01240 -0.01387
Eu4 -0.01132 -0.00901 0.00346

Se10 moved by 0.01500 -0.00004 0.00001; energy -168580.061664
O1 0.00789 0.00125 -0.00074
O2 0.00060 0.00069 -0.00303
O3 0.00037 0.00016 0.00013
O4 -0.00019 0.00128 0.00092
O5 -0.00771 -0.00182 0.00178
O6 0.00151 0.00142 -0.00226
O7 -0.00042 0.00078 -0.00061
O8 -0.00143 0.00078 -0.00185
O9 -0.00162 -0.00009 -0.00316
O10 -0.00126 0.00049 0.00055
O11 -0.00190 0.00451 0.00124
O12 -0.00181 0.00143 0.00075
O13 0.00043 -0.00058 0.00165
O14 0.00353 -0.00212 -0.00438
O15 0.00358 -0.00165 -0.00240
O16 0.00016 0.00034 -0.00225
O17 0.00020 -0.00047 -0.00053
O18 -0.00390 0.00071 -0.00168
O19 0.12152 0.11834 -0.00204
O20 -0.00293 -0.00949 0.00063
O21 0.00034 -0.00325 0.00096
O22 -0.00066 -0.00056 -0.00191
O23 -0.00046 0.00231 0.00560
O24 -0.00001 -0.00021 0.00037
O25 -0.00413 0.00212 -0.00055
O26 -0.00269 -0.00096 0.00340
O27 -0.01856 0.00416 -0.00120
O28 0.04804 -0.00453 -0.01241
O29 0.00515 0.00844 0.00665
O30 0.00291 -0.00657 0.00312
O31 -0.00152 -0.00118 -0.00027
O32 0.00058 -0.00258 -0.00282
O33 -0.00276 0.00608 -0.00800
O34 0.30197 -0.12318 0.02229
O35 0.00257 0.00053 0.00014
O36 -0.00198 -0.00823 0.00635
Se1 0.00169 -0.00476 -0.00327
Se2 0.00195 -0.00033 -0.00235
Se3 -0.00080 -0.00027 0.00263
Se4 0.00008 0.00121 0.00481
Se5 -0.00581 0.00352 -0.00785
Se6 0.00088 -0.00043 0.00207
Se7 -0.00599 -0.00538 0.00228
Se8 0.00287 0.00023 0.00783
Se9 0.00332 -0.00551 -0.00125
Se10 -0.50596 0.00696 -0.02212
Se11 0.02328 0.00414 -0.00338
Se12 0.00443 0.01168 0.00018
Sr1 -0.00098 0.00158 0.00076
Sr2 0.00104 -0.00116 0.00117
Sr3 -0.00093 -0.00963 -0.00771
Sr4 0.00104 0.00009 -0.00049
Cd1 -0.02365 -0.00271 -0.00319
Cd2 -0.00258 0.00210 0.00391
Cd3 0.01521 0.00934 0.02868
Cd4 0.02765 -0.00793 -0.01633
Eu1 0.00101 0.00145 -0.00098
Eu2 0.01253 0.01410 0.00596
Eu3 -0.00127 -0.00458 0.00294
Eu4 0.00549 -0.00205 0.00121

Se10 moved by -0.01500 0.00004 -0.00001; energy -168580.061783
O1 -0.00878 -0.00073 0.00076
O2 -0.00021 -0.00051 0.00021
O3 -0.00020 0.00007 0.00055
O4 0.00011 0.00028 -0.00058
O5 0.00767 0.00070 -0.00137
O6 -0.00065 -0.00213 0.00278
O7 0.00102 -0.00019 0.00018
O8 0.00159 -0.00121 0.00195
O9 0.00145 -0.00110 -0.00016
O10 0.00139 -0.00095 -0.00029
O11 0.00043 -0.00396 -0.00120
O12 0.00067 -0.00028 0.00116
O13 0.00030 0.00197 -0.00184
O14 -0.00417 0.00282 0.00501
O15 -0.00408 0.00383 0.00210
O16 0.00127 -0.00026 -0.00193
O17 -0.00049 0.00001 -0.00022
O18 0.00481 -0.00011 0.00166
O19 -0.12296 -0.12586 0.00299
O20 0.00108 0.00973 0.00054
O21 -0.00211 0.00368 -0.00058
O22 0.00229 -0.00089 0.00119
O23 0.00012 -0.00045 -0.00488
O24 -0.00091 -0.00001 0.00008
O25 0.00295 -0.00261 0.00043
O26 0.00237 -0.00080 -0.00134
O27 0.01823 -0.00317 0.00124
O28 -0.04894 0.00460 0.01620
O29 -0.00563 -0.00726 -0.00573
O30 -0.00406 0.00812 -0.00253
O31 0.00193 0.00224 0.00104
O32 0.00140 -0.00030 0.00097
O33 0.00407 -0.00572 0.00717
O34 -0.27662 0.11058 -0.01379
O35 -0.00148 -0.00155 -0.00212
O36 0.00184 0.00553 -0.00737
Se1 0.00180 0.00315 0.00223
Se2 -0.00139 -0.00167 -0.00107
Se3 0.00092 -0.00094 -0.00112
Se4 -0.00411 0.00253 -0.00471
Se5 0.00306 -0.00146 0.00949
Se6 -0.00311 0.00159 0.00162
Se7 0.00951 0.00331 -0.00260
Se8 -0.00376 0.00131 -0.00471
Se9 0.00038 0.00368 -0.00041
Se10 0.48181 0.01289 0.00924
Se11 -0.02337 -0.00306 0.00257
Se12 -0.00117 -0.01376 0.00085
Sr1 0.00107 -0.00064 0.00008
Sr2 -0.00096 0.00134 -0.00034
Sr3 0.00017 0.00778 0.00653
Sr4 -0.00283 0.00020 0.00037
Cd1 0.02295 0.00145 0.00432
Cd2 0.00399 -0.00201 -0.00234
Cd3 -0.01333 -0.00895 -0.02802
Cd4 -0.02830 0.00845 0.01575
Eu1 -0.00198 -0.00158 0.00109
Eu2 -0.01316 -0.01324 -0.00731
Eu3 0.00131 0.00528 -0.00316
Eu4 -0.00524 0.00022 -0.00072

Se10 moved by 0.00629 0.01362 0.00003; energy -168580.061441
O1 0.00430 0.00706 -0.00492
O2 0.00074 -0.00184 0.00269
O3 0.00071 -0.00090 0.00068
O4 0.00017 -0.00098 0.00180
O5 0.00195 0.00752 0.00061
O6 0.00051 -0.00044 -0.00002
O7 0.00074 -0.00190 0.00039
O8 0.00206 0.00116 0.00060
O9 0.00093 -0.00029 -0.00114
O10 0.00099 -0.00050 0.00060
O11 0.00138 -0.00327 -0.00108
O12 -0.00100 -0.00091 0.00058
O13 -0.00191 -0.00147 0.00177
O14 0.00286 -0.00590 -0.00647
O15 0.00195 0.00114 -0.00573
O16 0.00022 0.00014 -0.00129
O17 -0.00104 -0.00235 0.00024
O18 -0.00040 0.00277 -0.00449
O19 0.15741 0.32283 -0.00846
O20 -0.00419 -0.01289 -0.00092
O21 -0.00472 -0.00808 -0.00110
O22 -0.00129 -0.00257 -0.00199
O23 -0.00174 0.00457 0.01006
O24 0.00149 0.00148 0.00157
O25 -0.00385 -0.00061 0.00021
O26 -0.00131 0.00062 0.00401
O27 -0.00626 0.00448 0.00000
O28 0.01518 0.05651 -0.00653
O29 0.00275 0.00706 -0.00113
O30 -0.00436 -0.00405 0.00184
O31 -0.00097 -0.00017 0.00058
O32 0.00072 -0.00023 -0.00009
O33 0.00253 0.00138 0.00011
O34 0.01624 0.05499 0.00401
O35 -0.00191 -0.00064 0.00093
O36 -0.00324 -0.00279 0.00101
Se1 -0.00215 -0.00985 -0.00591
Se2 0.00081 0.00083 -0.00409
Se3 0.00084 0.00108 -0.00170
Se4 -0.00196 0.00150 -0.00147
Se5 0.00233 0.00498 -0.00482
Se6 0.00035 0.00131 0.00166
Se7 -0.00412 -0.00051 0.00773
Se8 -0.00361 -0.00355 0.00585
Se9 0.00184 0.00188 -0.00026
Se10 -0.20099 -0.48554 0.03003
Se11 0.01336 -0.00758 -0.00623
Se12 0.01079 0.01505 0.00345
Sr1 0.00034 0.00243 -0.00011
Sr2 -0.00022 0.00105 0.00009
Sr3 -0.00837 0.00592 0.00958
Sr4 -0.00006 -0.00104 -0.00211
Cd1 -0.02035 0.02871 -0.02093
Cd2 0.00153 -0.00817 -0.00624
Cd3 0.00894 -0.00197 0.00867
Cd4 0.00728 -0.00401 -0.00325
Eu1 0.00145 0.00341 -0.00194
Eu2 0.01840 0.01910 0.01036
Eu3 -0.00473 0.01433 -0.00919
Eu4 0.00060 -0.00030 0.00191

Se10 moved by -0.00629 -0.01362 -0.00003; energy -168580.061244
O1 -0.00524 -0.00656 0.00511
O2 -0.00035 0.00204 -0.00552
O3 -0.00052 0.00114 0.00000
O4 -0.00027 0.00259 -0.00151
O5 -0.00193 -0.00866 -0.00021
O6 0.00032 -0.00029 0.00058
O7 -0.00011 0.00246 -0.00080
O8 -0.00190 -0.00157 -0.00054
O9 -0.00113 -0.00089 -0.00219
O10 -0.00088 0.00007 -0.00034
O11 -0.00283 0.00382 0.00110
O12 -0.00011 0.00205 0.00134
O13 0.00263 0.00290 -0.00198
O14 -0.00364 0.00678 0.00731
O15 -0.00252 0.00109 0.00555
O16 0.00123 -0.00008 -0.00287
O17 0.00076 0.00191 -0.00099
O18 0.00136 -0.00223 0.00445
O19 -0.17576 -0.35553 0.01290
O20 0.00238 0.01327 0.00204
O21 0.00290 0.00850 0.00148
O22 0.00297 0.00110 0.00134
O23 0.00145 -0.00280 -0.00951
O24 -0.00240 -0.00173 -0.00112
O25 0.00275 0.00002 -0.00032
O26 0.00100 -0.00244 -0.00185
O27 0.00609 -0.00351 0.00010
O28 -0.01664 -0.05679 0.00943
O29 -0.00341 -0.00612 0.00195
O30 0.00318 0.00569 -0.00130
O31 0.00138 0.00129 0.00020
O32 0.00125 -0.00265 -0.00174
O33 -0.00121 -0.00111 -0.00085
O34 -0.01818 -0.05550 -0.00191
O35 0.00300 -0.00036 -0.00294
O36 0.00309 0.00027 -0.00216
Se1 0.00567 0.00844 0.00488
Se2 -0.00024 -0.00288 0.00072
Se3 -0.00074 -0.00230 0.00323
Se4 -0.00209 0.00227 0.00151
Se5 -0.00497 -0.00305 0.00657
Se6 -0.00263 -0.00010 0.00202
Se7 0.00789 -0.00151 -0.00827
Se8 0.00276 0.00512 -0.00266
Se9 0.00188 -0.00365 -0.00143
Se10 0.22211 0.51919 -0.03933
Se11 -0.01343 0.00894 0.00534
Se12 -0.00737 -0.01723 -0.00239
Sr1 -0.00025 -0.00152 0.00094
Sr2 0.00028 -0.00090 0.00074
Sr3 0.00741 -0.00786 -0.01073
Sr4 -0.00173 0.00133 0.00197
Cd1 0.02027 -0.03048 0.02264
Cd2 -0.00006 0.00831 0.00776
Cd3 -0.00725 0.00210 -0.00850
Cd4 -0.00858 0.00474 0.00307
Eu1 -0.00248 -0.00350 0.00209
Eu2 -0.01947 -0.01839 -0.01186
Eu3 0.00460 -0.01356 0.00884
Eu4 -0.00030 -0.00168 -0.00139

Se10 moved by 0.00224 0.00085 0.01481; energy -168580.061324
O1 0.00721 0.00186 -0.01031
O2 0.00068 0.00144 -0.01106
O3 -0.00184 0.00054 -0.00349
O4 -0.00009 0.00181 -0.00017
O5 0.00547 0.00024 0.00143
O6 0.00147 0.00147 -0.00274
O7 -0.00043 0.00383 -0.00310
O8 -0.00597 0.00074 -0.00158
O9 -0.00540 0.00047 -0.00684
O10 -0.00028 -0.00025 -0.00223
O11 -0.00140 0.00197 0.00449
O12 -0.00034 0.00008 0.00183
O13 0.00545 0.00227 -0.00319
O14 -0.00131 0.00062 0.00693
O15 0.00033 -0.00441 -0.00076
O16 0.00171 0.00052 -0.00613
O17 0.00030 0.00097 -0.00280
O18 -0.00417 -0.00192 0.00439
O19 0.01737 0.02137 0.05602
O20 -0.00073 -0.00112 0.00209
O21 0.00323 0.00095 0.00758
O22 0.00201 0.00216 -0.00068
O23 0.00057 0.00451 -0.00150
O24 -0.00424 0.00173 -0.00938
O25 -0.00205 0.00141 0.00173
O26 0.00015 0.00012 -0.00131
O27 -0.00404 0.00047 0.00016
O28 -0.00745 0.00519 0.37761
O29 0.00510 -0.00436 0.00260
O30 -0.00497 -0.00632 0.00207
O31 -0.00080 -0.00071 -0.00144
O32 0.00054 -0.00332 -0.00474
O33 -0.00351 0.00301 -0.00564
O34 0.06322 -0.01769 0.06693
O35 0.00417 -0.00040 -0.00409
O36 0.00417 -0.00467 0.00495
Se1 -0.00407 -0.01094 0.01671
Se2 0.00101 -0.00076 0.00041
Se3 0.00060 -0.00236 0.00987
Se4 -0.00070 0.00099 0.00656
Se5 -0.01531 -0.00243 0.00350
Se6 -0.00228 -0.00220 0.00487
Se7 0.00113 0.00573 -0.00436
Se8 0.01408 0.00333 0.00643
Se9 0.00250 -0.00402 -0.00337
Se10 -0.09050 0.01040 -0.53343
Se11 -0.00140 -0.00414 -0.00114
Se12 0.00417 0.00568 -0.01029
Sr1 -0.00010 -0.00178 0.00477
Sr2 0.00020 -0.00167 0.00458
Sr3 -0.00717 0.01276 0.00889
Sr4 -0.00093 0.00152 0.00524
Cd1 -0.00212 -0.01884 0.00435
Cd2 -0.00091 0.00953 0.02594
Cd3 0.01778 0.00335 0.01610
Cd4 0.00312 0.00197 -0.01605
Eu1 -0.00111 -0.00098 0.00252
Eu2 0.00207 0.00507 -0.00674
Eu3 0.00489 -0.02413 0.00279
Eu4 0.00083 -0.00065 -0.00583

Se10 moved by -0.00224 -0.00085 -0.01481; energy -168580.061186
O1 -0.00792 -0.00136 0.01052
O2 -0.00029 -0.00136 0.00842
O3 0.00206 -0.00036 0.00423
O4 0.00000 -0.00023 0.00054
O5 -0.00536 -0.00132 -0.00098
O6 -0.00064 -0.00219 0.00329
O7 0.00106 -0.00330 0.00269
O8 0.00621 -0.00118 0.00163
O9 0.00527 -0.00166 0.00350
O10 0.00041 -0.00020 0.00253
O11 -0.00006 -0.00139 -0.00448
O12 -0.00076 0.00104 0.00014
O13 -0.00473 -0.00086 0.00296
O14 0.00067 0.00009 -0.00639
O15 -0.00086 0.00676 0.00042
O16 -0.00025 -0.00044 0.00195
O17 -0.00062 -0.00148 0.00207
O18 0.00517 0.00255 -0.00458
O19 -0.01614 -0.02032 -0.05694
O20 -0.00113 0.00131 -0.00090
O21 -0.00503 -0.00057 -0.00722
O22 -0.00040 -0.00365 -0.00007
O23 -0.00087 -0.00253 0.00224
O24 0.00336 -0.00190 0.00982
O25 0.00088 -0.00199 -0.00186
O26 -0.00047 -0.00193 0.00357
O27 0.00385 0.00053 -0.00003
O28 0.00709 0.00157 -0.41258
O29 -0.00579 0.00560 -0.00184
O30 0.00367 0.00779 -0.00150
O31 0.00119 0.00180 0.00224
O32 0.00140 0.00049 0.00296
O33 0.00483 -0.00267 0.00492
O34 -0.06172 0.01650 -0.06544
O35 -0.00319 -0.00070 0.00208
O36 -0.00435 0.00214 -0.00621
Se1 0.00733 0.00910 -0.01757
Se2 -0.00045 -0.00125 -0.00389
Se3 -0.00046 0.00124 -0.00849
Se4 -0.00336 0.00275 -0.00657
Se5 0.01273 0.00450 -0.00161
Se6 0.00006 0.00340 -0.00115
Se7 0.00248 -0.00793 0.00417
Se8 -0.01516 -0.00185 -0.00313
Se9 0.00119 0.00226 0.00164
Se10 0.08720 -0.01758 0.56851
Se11 0.00147 0.00542 0.00011
Se12 -0.00083 -0.00776 0.01125
Sr1 0.00020 0.00268 -0.00393
Sr2 -0.00015 0.00186 -0.00376
Sr3 0.00616 -0.01447 -0.01014
Sr4 -0.00086 -0.00124 -0.00544
Cd1 0.00154 0.01762 -0.00342
Cd2 0.00248 -0.00965 -0.02497
Cd3 -0.01570 -0.00307 -0.01587
Cd4 -0.00432 -0.00126 0.01598
Eu1 0.00010 0.00090 -0.00249
Eu2 -0.00272 -0.00407 0.00557
Eu3 -0.00497 0.02516 -0.00295
Eu4 -0.00054 -0.00129 0.00641

Se11 moved by 0.01500 -0.00004 0.00001; energy -168580.061787
O1 -0.00490 0.00083 -0.00207
O2 -0.00023 0.00012 -0.00138
O3 -0.00140 -0.00002 -0.00100
O4 0.00188 -0.00076 -0.00173
O5 0.13140 0.14129 0.01123
O6 0.00049 -0.00143 0.00174
O7 0.00050 -0.00014 -0.00029
O8 0.00068 -0.00001 0.00236
O9 0.00004 -0.00086 -0.00169
O10 0.00509 -0.00398 -0.00281
O11 -0.00006 -0.00750 0.00074
O12 0.00053 -0.00312 0.00200
O13 0.00120 0.00218 -0.00197
O14 -0.00158 0.00070 0.00133
O15 -0.00170 0.00190 0.00036
O16 0.00128 -0.00015 -0.00235
O17 -0.00076 -0.00016 -0.00056
O18 0.00845 0.00040 -0.00023
O19 -0.00721 -0.00095 0.00235
O20 -0.00150 0.00446 0.00141
O21 -0.00168 0.00121 0.00015
O22 0.00167 -0.00083 -0.00005
O23 -0.00171 0.00236 -0.00166
O24 -0.00249 0.00052 -0.00187
O25 0.00399 -0.00669 0.00265
O26 0.05588 -0.00017 -0.04243
O27 0.25415 -0.10980 0.01398
O28 -0.00281 0.00026 0.00427
O29 -0.00215 -0.00104 -0.00011
O30 -0.00354 0.00292 -0.00048
O31 0.00516 0.00971 0.00556
O32 0.00137 -0.00158 0.00071
O33 -0.00215 -0.00507 0.00436
O34 -0.01864 0.00311 0.00016
O35 -0.00004 -0.00146 -0.00222
O36 -0.00317 0.00451 -0.00658
Se1 0.00521 -0.00193 0.00639
Se2 -0.00839 -0.00319 0.00053
Se3 0.00211 -0.00108 0.00089
Se4 -0.00449 0.00495 -0.00706
Se5 0.00075 0.00051 0.00487
Se6 -0.00192 0.00129 0.00293
Se7 0.00394 -0.00028 -0.00121
Se8 0.00026 -0.00132 -0.00092
Se9 0.00560 0.01103 -0.00127
Se10 0.02349 0.00409 -0.00684
Se11 -0.48201 -0.03225 0.00484
Se12 0.00295 -0.00561 0.00013
Sr1 0.00076 -0.00098 0.00090
Sr2 -0.00069 0.00096 0.00075
Sr3 0.01332 0.01471 0.00631
Sr4 -0.00453 0.00013 0.00079
Cd1 0.00542 -0.00313 0.00228
Cd2 0.00279 -0.00011 -0.00015
Cd3 0.02843 -0.00749 -0.01476
Cd4 0.01376 0.00879 0.02614
Eu1 -0.00270 -0.00345 0.00283
Eu2 -0.00106 -0.00997 -0.01002
Eu3 0.00084 0.00223 -0.00124
Eu4 -0.01990 -0.00865 -0.00101

Se11 moved by -0.01500 0.00004 -0.00001; energy -168580.061686
O1 0.00404 -0.00037 0.00213
O2 0.00064 -0.00001 -0.00129
O3 0.00162 0.00020 0.00176
O4 -0.00199 0.00239 0.00205
O5 -0.12849 -0.13359 -0.01120
O6 0.00033 0.00073 -0.00120
O7 0.00012 0.00068 -0.00011
O8 -0.00047 -0.00042 -0.00229
O9 -0.00015 -0.00033 -0.00159
O10 -0.00501 0.00359 0.00310
O11 -0.00141 0.00811 -0.00074
O12 -0.00174 0.00421 -0.00010
O13 -0.00051 -0.00078 0.00178
O14 0.00089 0.00010 -0.00062
O15 0.00118 0.00036 -0.00063
O16 0.00017 0.00020 -0.00171
O17 0.00047 -0.00035 -0.00016
O18 -0.00750 0.00017 0.00022
O19 0.00773 0.00061 -0.00281
O20 -0.00030 -0.00412 -0.00028
O21 -0.00014 -0.00083 0.00022
O22 0.00001 -0.00066 -0.00061
O23 0.00145 -0.00052 0.00228
O24 0.00162 -0.00075 0.00235
O25 -0.00527 0.00610 -0.00290
O26 -0.05582 -0.00096 0.04292
O27 -0.27756 0.12265 -0.01976
O28 0.00170 0.00034 -0.00207
O29 0.00155 0.00218 0.00093
O30 0.00234 -0.00141 0.00096
O31 -0.00485 -0.00869 -0.00485
O32 0.00054 -0.00130 -0.00254
O33 0.00343 0.00547 -0.00526
O34 0.01841 -0.00370 0.00222
O35 0.00103 0.00042 0.00028
O36 0.00301 -0.00713 0.00545
Se1 -0.00179 0.00038 -0.00739
Se2 0.00904 0.00117 -0.00396
Se3 -0.00200 -0.00005 0.00053
Se4 0.00058 -0.00122 0.00719
Se5 -0.00334 0.00154 -0.00315
Se6 -0.00032 -0.00006 0.00070
Se7 -0.00031 -0.00180 0.00086
Se8 -0.00125 0.00286 0.00408
Se9 -0.00180 -0.01290 -0.00038
Se10 -0.02316 -0.00392 0.00356
Se11 0.50223 0.01215 0.00249
Se12 0.00038 0.00343 0.00092
Sr1 -0.00068 0.00190 -0.00008
Sr2 0.00075 -0.00079 0.00005
Sr3 -0.01425 -0.01659 -0.00759
Sr4 0.00281 0.00006 -0.00114
Cd1 -0.00590 0.00171 -0.00099
Cd2 -0.00130 0.00008 0.00145
Cd3 -0.02708 0.00795 0.01527
Cd4 -0.01497 -0.00818 -0.02677
Eu1 0.00158 0.00357 -0.00280
Eu2 0.00022 0.01083 0.00858
Eu3 -0.00093 -0.00131 0.00098
Eu4 0.02038 0.00664 0.00165

Se11 moved by 0.00629 0.01362 0.00003; energy -168580.060984
O1 -0.00230 0.00290 -0.00468
O2 -0.00014 -0.00002 -0.00070
O3 -0.00181 -0.00202 -0.00086
O4 0.00160 -0.00436 -0.00162
O5 0.19209 0.37611 0.02896
O6 -0.00222 -0.00244 0.00219
O7 -0.00062 -0.00174 0.00021
O8 -0.00065 0.00248 0.00616
O9 0.00180 0.00077 -0.00109
O10 0.00295 -0.00419 -0.00528
O11 -0.00254 -0.01245 -0.00115
O12 -0.00530 -0.00840 -0.00049
O13 0.00069 0.00073 -0.00022
O14 -0.00060 -0.00278 0.00229
O15 0.00096 0.00101 0.00012
O16 0.00106 -0.00049 0.00163
O17 0.00051 -0.00260 0.00028
O18 0.00438 0.00679 -0.00541
O19 0.00191 0.00785 0.00072
O20 0.00184 -0.00318 -0.00063
O21 -0.00085 -0.00161 0.00023
O22 0.00125 -0.00173 -0.00037
O23 0.00180 0.00313 0.00106
O24 -0.00059 0.00060 -0.00020
O25 -0.00396 -0.00412 0.00113
O26 0.02445 0.06123 -0.05193
O27 0.01011 0.05921 0.00194
O28 -0.00155 0.00186 0.00474
O29 -0.00165 -0.00023 0.00080
O30 -0.00312 -0.00007 0.00051
O31 0.00501 0.00374 -0.00133
O32 -0.00120 -0.00084 0.00116
O33 -0.00296 -0.00064 0.00010
O34 -0.00588 0.00375 0.00128
O35 -0.00056 0.00076 0.00083
O36 0.00175 0.00051 0.00013
Se1 -0.00014 -0.00671 0.00459
Se2 -0.00519 0.00294 0.00239
Se3 0.00117 0.00059 0.00078
Se4 0.00377 0.00503 -0.00559
Se5 -0.00172 0.00048 -0.00057
Se6 -0.00029 0.00237 0.00020
Se7 0.00231 0.00078 -0.00321
Se8 -0.00376 -0.00584 -0.00242
Se9 0.01272 0.01539 0.00298
Se10 0.01318 -0.00815 -0.00812
Se11 -0.24005 -0.55034 0.03558
Se12 0.00150 0.00205 0.00065
Sr1 -0.00039 0.00102 0.00031
Sr2 0.00059 0.00175 0.00031
Sr3 0.01865 0.02038 0.00953
Sr4 -0.00240 -0.00807 -0.00172
Cd1 0.00049 -0.00040 0.00247
Cd2 0.00179 -0.00103 -0.00144
Cd3 0.00869 -0.00433 -0.00215
Cd4 0.00745 -0.00224 0.00693
Eu1 -0.00654 0.01603 -0.00992
Eu2 -0.00954 0.00806 0.01027
Eu3 0.00153 0.00395 -0.00206
Eu4 -0.01955 0.02680 -0.02035

Se11 moved by -0.00629 -0.01362 -0.00003; energy -168580.061178
O1 0.00138 -0.00238 0.00476
O2 0.00054 0.00016 -0.00199
O3 0.00199 0.00222 0.00156
O4 -0.00162 0.00587 0.00186
O5 -0.17091 -0.34282 -0.02820
O6 0.00304 0.00169 -0.00163
O7 0.00123 0.00226 -0.00061
O8 0.00083 -0.00282 -0.00599
O9 -0.00193 -0.00192 -0.00222
O10 -0.00278 0.00370 0.00546
O11 0.00106 0.01297 0.00121
O12 0.00417 0.00955 0.00239
O13 0.00002 0.00068 0.00000
O14 -0.00007 0.00349 -0.00155
O15 -0.00147 0.00122 -0.00040
O16 0.00038 0.00053 -0.00570
O17 -0.00081 0.00212 -0.00102
O18 -0.00341 -0.00623 0.00521
O19 -0.00148 -0.00819 -0.00116
O20 -0.00366 0.00353 0.00178
O21 -0.00099 0.00200 0.00013
O22 0.00040 0.00023 -0.00029
O23 -0.00207 -0.00131 -0.00038
O24 -0.00028 -0.00083 0.00069
O25 0.00274 0.00347 -0.00132
O26 -0.02409 -0.06194 0.05463
O27 -0.00903 -0.05843 -0.00151
O28 0.00043 -0.00120 -0.00263
O29 0.00104 0.00132 0.00003
O30 0.00187 0.00167 -0.00004
O31 -0.00450 -0.00250 0.00212
O32 0.00313 -0.00207 -0.00296
O33 0.00424 0.00090 -0.00092
O34 0.00549 -0.00431 0.00104
O35 0.00155 -0.00180 -0.00278
O36 -0.00191 -0.00303 -0.00133
Se1 0.00352 0.00511 -0.00565
Se2 0.00561 -0.00495 -0.00568
Se3 -0.00103 -0.00178 0.00066
Se4 -0.00775 -0.00118 0.00562
Se5 -0.00085 0.00154 0.00235
Se6 -0.00195 -0.00113 0.00341
Se7 0.00131 -0.00280 0.00281
Se8 0.00274 0.00721 0.00561
Se9 -0.00912 -0.01723 -0.00467
Se10 -0.01287 0.00803 0.00492
Se11 0.21668 0.51587 -0.03716
Se12 0.00181 -0.00428 0.00043
Sr1 0.00048 -0.00007 0.00051
Sr2 -0.00053 -0.00157 0.00052
Sr3 -0.01913 -0.02207 -0.01065
Sr4 0.00060 0.00820 0.00145
Cd1 -0.00104 -0.00086 -0.00122
Cd2 -0.00030 0.00100 0.00275
Cd3 -0.00672 0.00458 0.00226
Cd4 -0.00848 0.00311 -0.00713
Eu1 0.00560 -0.01599 0.01012
Eu2 0.00895 -0.00709 -0.01174
Eu3 -0.00157 -0.00308 0.00175
Eu4 0.01944 -0.02836 0.02044

Se11 moved by 0.00224 0.00085 0.01481; energy -168580.061044
O1 -0.00476 -0.00169 0.00399
O2 0.00133 0.00066 -0.00535
O3 0.00091 0.00290 -0.00058
O4 -0.00082 0.00074 0.00475
O5 0.03396 0.05852 0.06332
O6 0.00556 0.00151 -0.00315
O7 0.00093 0.00154 -0.00263
O8 0.00102 0.00367 -0.00219
O9 -0.00499 0.00108 -0.01147
O10 0.00055 -0.00354 0.00043
O11 0.00020 -0.00132 0.00222
O12 0.00498 0.00260 0.00964
O13 0.00096 0.00209 -0.00268
O14 -0.00043 0.00113 -0.00062
O15 -0.00021 0.00125 -0.00276
O16 0.00126 0.00128 -0.01304
O17 -0.00115 0.00333 -0.00340
O18 0.00884 0.00126 -0.01019
O19 0.00507 0.00070 0.00168
O20 -0.00161 0.00166 0.00538
O21 -0.00063 -0.00077 0.00130
O22 -0.00135 -0.00033 -0.00454
O23 -0.00575 0.00160 -0.00070
O24 -0.00490 0.00066 -0.00479
O25 -0.00586 -0.00841 0.00221
O26 -0.03805 -0.03486 0.41840
O27 0.05546 -0.01869 0.06773
O28 -0.00031 0.00140 -0.00078
O29 -0.00122 -0.00025 -0.00153
O30 -0.00217 0.00239 0.00214
O31 0.00509 -0.00290 0.00364
O32 0.00486 -0.00174 -0.00330
O33 0.00399 -0.00322 0.00520
O34 -0.00540 0.00044 0.00109
O35 0.00108 -0.00299 -0.00557
O36 -0.00368 0.00176 -0.00511
Se1 0.01357 0.00177 0.00346
Se2 0.00029 0.00340 -0.00443
Se3 -0.00051 -0.00370 0.00369
Se4 -0.01563 -0.00048 0.00179
Se5 0.00052 0.00073 0.00717
Se6 -0.00101 -0.00102 0.01176
Se7 0.00238 -0.00092 0.00208
Se8 -0.00629 -0.00945 0.01844
Se9 0.00426 0.00673 -0.01404
Se10 0.00082 -0.00499 -0.00247
Se11 -0.06946 0.00919 -0.58742
Se12 0.00219 -0.00391 -0.00239
Sr1 0.00018 -0.00092 0.00438
Sr2 -0.00002 -0.00219 0.00455
Sr3 0.00241 0.00344 -0.00395
Sr4 -0.00286 0.01264 0.02872
Cd1 0.00012 -0.00028 -0.00554
Cd2 0.00067 0.00100 0.00601
Cd3 0.00574 0.00180 -0.01608
Cd4 0.01557 0.00317 0.01557
Eu1 0.00556 -0.02493 0.00473
Eu2 -0.00889 0.01639 0.01077
Eu3 -0.00085 -0.00026 0.00196
Eu4 -0.00158 -0.02062 0.00245

Se11 moved by -0.00224 -0.00085 -0.01481; energy -168580.061226
O1 0.00380 0.00213 -0.00377
O2 -0.00095 -0.00054 0.00268
O3 -0.00068 -0.00267 0.00135
O4 0.00071 0.00088 -0.00438
O5 -0.03460 -0.06038 -0.06313
O6 -0.00473 -0.00224 0.00373
O7 -0.00030 -0.00095 0.00222
O8 -0.00083 -0.00424 0.00222
O9 0.00482 -0.00232 0.00819
O10 -0.00043 0.00304 -0.00009
O11 -0.00163 0.00201 -0.00223
O12 -0.00613 -0.00143 -0.00772
O13 -0.00026 -0.00069 0.00247
O14 -0.00024 -0.00035 0.00127
O15 -0.00032 0.00100 0.00244
O16 0.00018 -0.00117 0.00884
O17 0.00084 -0.00379 0.00266
O18 -0.00812 -0.00067 0.01002
O19 -0.00468 -0.00105 -0.00221
O20 -0.00021 -0.00136 -0.00422
O21 -0.00122 0.00118 -0.00098
O22 0.00297 -0.00112 0.00383
O23 0.00540 0.00026 0.00140
O24 0.00398 -0.00087 0.00529
O25 0.00479 0.00796 -0.00242
O26 0.03338 0.02439 -0.38066
O27 -0.05763 0.02039 -0.06700
O28 -0.00081 -0.00075 0.00277
O29 0.00064 0.00138 0.00233
O30 0.00095 -0.00080 -0.00164
O31 -0.00461 0.00393 -0.00278
O32 -0.00287 -0.00110 0.00152
O33 -0.00270 0.00348 -0.00593
O34 0.00504 -0.00102 0.00120
O35 -0.00002 0.00190 0.00353
O36 0.00351 -0.00438 0.00387
Se1 -0.00998 -0.00329 -0.00465
Se2 0.00029 -0.00536 0.00093
Se3 0.00062 0.00252 -0.00230
Se4 0.01158 0.00423 -0.00186
Se5 -0.00309 0.00132 -0.00535
Se6 -0.00125 0.00216 -0.00805
Se7 0.00123 -0.00116 -0.00236
Se8 0.00555 0.01126 -0.01549
Se9 -0.00057 -0.00863 0.01249
Se10 -0.00065 0.00489 -0.00058
Se11 0.07649 0.00111 0.55061
Se12 0.00117 0.00167 0.00349
Sr1 -0.00007 0.00184 -0.00355
Sr2 0.00007 0.00240 -0.00376
Sr3 -0.00331 -0.00543 0.00255
Sr4 0.00097 -0.01225 -0.02855
Cd1 -0.00067 -0.00101 0.00673
Cd2 0.00082 -0.00103 -0.00465
Cd3 -0.00387 -0.00153 0.01611
Cd4 -0.01700 -0.00244 -0.01584
Eu1 -0.00653 0.02471 -0.00474
Eu2 0.00839 -0.01572 -0.01213
Eu3 0.00081 0.00113 -0.00216
Eu4 0.00190 0.01861 -0.00161

Se12 moved by 0.01500 -0.00004 0.00001; energy -168580.061416
O1 -0.00423 -0.00239 0.00295
O2 -0.00049 0.00016 -0.00013
O3 -0.00076 0.00086 0.00163
O4 -0.00411 -0.00008 -0.00832
O5 -0.00249 0.00048 -0.00073
O6 -0.00010 -0.00108 0.00050
O7 -0.00118 0.00090 -0.00082
O8 -0.00234 0.00052 0.00169
O9 -0.00063 -0.00026 -0.00195
O10 -0.00323 0.00237 -0.00185
O11 -0.00674 0.00019 -0.00021
O12 -0.00608 0.00443 0.00157
O13 0.00261 0.00029 -0.00019
O14 -0.00447 -0.00451 0.01038
O15 0.00373 -0.00074 0.00079
O16 0.00030 0.00012 -0.00402
O17 0.00124 0.00184 -0.00056
O18 -0.00071 0.00176 -0.00017
O19 -0.00048 -0.00517 0.00041
O20 0.07061 -0.03593 -0.01426
O21 0.23062 -0.04638 0.16128
O22 -0.00154 0.00177 -0.00243
O23 -0.00038 -0.00151 -0.00076
O24 -0.00023 -0.00076 0.00076
O25 -0.00231 0.00151 -0.00035
O26 -0.00020 -0.00040 0.00028
O27 -0.00008 0.00374 -0.00100
O28 -0.00079 -0.00216 -0.00054
O29 -0.00203 -0.00343 0.00195
O30 0.20142 0.07614 -0.13515
O31 0.00458 0.00635 -0.00148
O32 0.00125 -0.00174 -0.00081
O33 0.00024 -0.00078 -0.00022
O34 0.00064 -0.00416 -0.00140
O35 0.00365 -0.00207 -0.00061
O36 0.00602 0.00025 0.00802
Se1 0.00234 0.00261 -0.00122
Se2 0.00334 -0.00737 0.01386
Se3 -0.00016 -0.00324 -0.00297
Se4 -0.00137 0.00266 -0.00056
Se5 -0.01203 0.00593 -0.00139
Se6 0.00088 -0.00041 0.00331
Se7 0.00077 0.00456 -0.01126
Se8 0.00005 -0.00028 0.00168
Se9 0.00841 -0.00229 0.00089
Se10 0.00294 0.00861 0.00001
Se11 0.00130 -0.00019 -0.00008
Se12 -0.53395 0.00859 -0.01256
Sr1 -0.00144 0.00056 0.00186
Sr2 0.00169 0.00004 0.00060
Sr3 0.01371 0.00301 -0.00827
Sr4 -0.00052 -0.00117 0.00129
Cd1 0.00484 0.01333 0.00368
Cd2 -0.00018 0.00197 0.00079
Cd3 -0.00943 0.00678 -0.00114
Cd4 -0.00100 -0.00157 0.00050
Eu1 -0.00298 -0.00626 -0.00073
Eu2 -0.00502 -0.01387 0.00034
Eu3 0.01202 0.00170 0.00925
Eu4 0.03443 -0.01384 -0.01215

Se12 moved by -0.01500 0.00004 -0.00001; energy -168580.061296
O1 0.00330 0.00285 -0.00281
O2 0.00087 -0.00003 -0.00250
O3 0.00091 -0.00065 -0.00090
O4 0.00411 0.00168 0.00848
O5 0.00259 -0.00153 0.00109
O6 0.00095 0.00036 0.00003
O7 0.00179 -0.00036 0.00042
O8 0.00252 -0.00091 -0.00159
O9 0.00048 -0.00092 -0.00136
O10 0.00333 -0.00278 0.00207
O11 0.00535 0.00034 0.00025
O12 0.00499 -0.00338 0.00030
O13 -0.00189 0.00112 -0.00003
O14 0.00384 0.00523 -0.00950
O15 -0.00418 0.00296 -0.00107
O16 0.00113 -0.00003 -0.00012
O17 -0.00154 -0.00233 -0.00014
O18 0.00165 -0.00114 0.00007
O19 0.00089 0.00494 -0.00086
O20 -0.07245 0.03542 0.01500
O21 -0.24204 0.04998 -0.17459
O22 0.00313 -0.00324 0.00170
O23 0.00011 0.00339 0.00147
O24 -0.00064 0.00054 -0.00025
O25 0.00110 -0.00211 0.00028
O26 -0.00014 -0.00136 0.00186
O27 -0.00017 -0.00276 0.00108
O28 -0.00032 0.00281 0.00264
O29 0.00141 0.00451 -0.00110
O30 -0.20788 -0.08071 0.14431
O31 -0.00411 -0.00519 0.00227
O32 0.00073 -0.00115 -0.00102
O33 0.00107 0.00108 -0.00059
O34 -0.00096 0.00356 0.00374
O35 -0.00264 0.00098 -0.00138
O36 -0.00609 -0.00288 -0.00925
Se1 0.00113 -0.00421 0.00013
Se2 -0.00289 0.00522 -0.01702
Se3 0.00034 0.00206 0.00431
Se4 -0.00268 0.00112 0.00061
Se5 0.00943 -0.00384 0.00328
Se6 -0.00308 0.00162 0.00035
Se7 0.00281 -0.00656 0.01072
Se8 -0.00103 0.00176 0.00151
Se9 -0.00473 0.00059 -0.00262
Se10 -0.00264 -0.00872 -0.00318
Se11 -0.00129 0.00138 -0.00082
Se12 0.55129 -0.00659 0.01925
Sr1 0.00151 0.00037 -0.00103
Sr2 -0.00162 0.00013 0.00023
Sr3 -0.01471 -0.00509 0.00721
Sr4 -0.00125 0.00143 -0.00144
Cd1 -0.00555 -0.01453 -0.00240
Cd2 0.00164 -0.00198 0.00053
Cd3 0.01111 -0.00635 0.00129
Cd4 -0.00010 0.00234 -0.00079
Eu1 0.00217 0.00615 0.00074
Eu2 0.00449 0.01472 -0.00155
Eu3 -0.01210 -0.00084 -0.00969
Eu4 -0.03353 0.01154 0.01236

Se12 moved by 0.00629 0.01362 0.00003; energy -168580.061386
O1 -0.00770 -0.00606 0.00582
O2 -0.00102 0.00094 0.00271
O3 -0.00157 0.00309 0.00514
O4 -0.00408 0.00963 -0.00684
O5 -0.00155 -0.00282 -0.00050
O6 0.00016 -0.00057 0.00088
O7 0.00006 0.00155 -0.00005
O8 -0.00035 -0.00063 0.00013
O9 0.00006 -0.00103 -0.00137
O10 -0.00169 0.00264 -0.00041
O11 -0.00348 0.00352 0.00012
O12 0.00149 0.00477 0.00083
O13 0.00200 0.00238 -0.00155
O14 -0.00562 0.00212 0.01000
O15 0.00058 -0.00085 0.00223
O16 0.00060 -0.00153 -0.00492
O17 0.00144 0.00578 -0.00086
O18 0.00109 -0.00235 0.00091
O19 -0.00448 -0.01663 0.00187
O20 -0.01105 0.26069 0.09218
O21 0.05452 0.04326 0.03208
O22 0.00098 0.00188 -0.00005
O23 -0.00054 -0.00996 -0.00659
O24 -0.00125 -0.00197 -0.00010
O25 0.00055 0.00006 0.00001
O26 0.00082 -0.00338 0.00262
O27 0.00567 -0.00245 -0.00092
O28 -0.00160 -0.00236 -0.00084
O29 -0.00240 -0.00430 0.00089
O30 0.16004 0.13432 -0.13809
O31 0.00952 0.00815 0.00425
O32 0.00146 -0.00357 -0.00070
O33 -0.00020 -0.00253 -0.00036
O34 -0.00517 -0.00797 -0.00239
O35 0.00116 -0.00198 -0.00184
O36 0.00155 -0.00006 -0.00055
Se1 0.00511 0.00965 -0.00222
Se2 -0.00197 -0.01433 0.01026
Se3 -0.00093 -0.00629 -0.00994
Se4 -0.00230 0.00392 0.00020
Se5 -0.00273 0.00068 0.00738
Se6 -0.00140 -0.00018 0.00249
Se7 0.00315 0.00534 -0.00847
Se8 0.00063 0.00252 0.00029
Se9 0.00359 -0.00345 -0.00200
Se10 0.01285 0.01442 0.00283
Se11 -0.00356 0.00535 -0.00254
Se12 -0.21540 -0.49546 0.02266
Sr1 -0.00023 -0.00110 0.00110
Sr2 0.00086 -0.00115 -0.00044
Sr3 0.01845 -0.00059 -0.00568
Sr4 -0.00198 0.00140 -0.00019
Cd1 0.02578 0.02222 0.00511
Cd2 0.00092 0.00355 0.00004
Cd3 -0.00862 0.02835 -0.01231
Cd4 -0.00224 0.00454 0.00205
Eu1 -0.01183 -0.00114 0.01658
Eu2 -0.01480 0.01802 -0.02405
Eu3 0.00554 -0.00089 0.00449
Eu4 0.00102 -0.00711 -0.00143

Se12 moved by -0.00629 -0.01362 -0.00003; energy -168580.061443
O1 0.00679 0.00652 -0.00571
O2 0.00140 -0.00082 -0.00536
O3 0.00174 -0.00286 -0.00438
O4 0.00398 -0.00799 0.00711
O5 0.00164 0.00170 0.00085
O6 0.00069 -0.00014 -0.00035
O7 0.00054 -0.00098 -0.00037
O8 0.00052 0.00020 -0.00003
O9 -0.00021 -0.00016 -0.00195
O10 0.00180 -0.00307 0.00066
O11 0.00196 -0.00295 -0.00008
O12 -0.00264 -0.00360 0.00111
O13 -0.00127 -0.00096 0.00133
O14 0.00498 -0.00122 -0.00923
O15 -0.00106 0.00310 -0.00250
O16 0.00084 0.00160 0.00071
O17 -0.00173 -0.00622 0.00013
O18 -0.00014 0.00294 -0.00100
O19 0.00484 0.01626 -0.00228
O20 0.00779 -0.23945 -0.08112
O21 -0.05539 -0.04228 -0.03042
O22 0.00063 -0.00330 -0.00069
O23 0.00025 0.01177 0.00723
O24 0.00036 0.00175 0.00057
O25 -0.00176 -0.00056 -0.00012
O26 -0.00115 0.00159 -0.00047
O27 -0.00591 0.00336 0.00101
O28 0.00049 0.00297 0.00304
O29 0.00178 0.00540 -0.00007
O30 -0.17091 -0.13951 0.15186
O31 -0.00910 -0.00704 -0.00346
O32 0.00050 0.00068 -0.00114
O33 0.00148 0.00286 -0.00046
O34 0.00489 0.00746 0.00476
O35 -0.00014 0.00087 -0.00017
O36 -0.00166 -0.00260 -0.00074
Se1 -0.00164 -0.01117 0.00119
Se2 0.00248 0.01224 -0.01357
Se3 0.00108 0.00507 0.01125
Se4 -0.00175 -0.00017 -0.00013
Se5 0.00011 0.00141 -0.00551
Se6 -0.00081 0.00135 0.00123
Se7 0.00047 -0.00733 0.00800
Se8 -0.00161 -0.00100 0.00290
Se9 0.00021 0.00161 0.00028
Se10 -0.01266 -0.01446 -0.00611
Se11 0.00354 -0.00412 0.00164
Se12 0.22881 0.47810 -0.04619
Sr1 0.00030 0.00201 -0.00024
Sr2 -0.00079 0.00132 0.00126
Sr3 -0.01928 -0.00131 0.00449
Sr4 0.00020 -0.00111 0.00005
Cd1 -0.02602 -0.02324 -0.00371
Cd2 0.00057 -0.00355 0.00128
Cd3 0.01043 -0.02822 0.01277
Cd4 0.00119 -0.00382 -0.00239
Eu1 0.01080 0.00102 -0.01642
Eu2 0.01379 -0.01705 0.02240
Eu3 -0.00546 0.00189 -0.00468
Eu4 -0.00088 0.00518 0.00195

Se12 moved by 0.00224 0.00085 0.01481; energy -168580.061276
O1 0.00377 0.00336 -0.00287
O2 0.00100 -0.00053 -0.01106
O3 0.00121 0.00081 -0.00412
O4 -0.00096 0.00430 0.00455
O5 0.00076 -0.00056 0.00232
O6 0.00077 0.00008 -0.00206
O7 -0.00104 0.00191 -0.00309
O8 -0.00111 -0.00216 -0.00095
O9 -0.00083 -0.00060 -0.00522
O10 -0.00353 0.00077 -0.00288
O11 -0.00618 0.00285 0.00496
O12 0.00480 -0.00092 0.00820
O13 0.00493 0.00245 -0.00575
O14 0.00153 0.00149 0.00541
O15 0.00231 0.00301 -0.00294
O16 0.00138 0.00015 -0.00967
O17 -0.00003 0.00053 -0.00653
O18 0.00072 0.00192 -0.00119
O19 0.00093 -0.00373 0.00470
O20 -0.01106 0.11492 0.10300
O21 0.19299 -0.04270 0.23338
O22 -0.00336 0.00390 -0.00569
O23 -0.00013 -0.00132 -0.00274
O24 -0.00254 0.00065 -0.00446
O25 -0.00546 0.00179 0.00300
O26 0.00017 -0.00199 0.00293
O27 -0.00126 0.00103 0.00395
O28 -0.00283 -0.00413 0.00705
O29 -0.00020 0.00098 0.00032
O30 -0.11427 -0.07407 0.16939
O31 -0.00680 -0.00024 -0.00439
O32 0.00072 -0.00151 -0.00338
O33 -0.00082 0.00106 -0.00129
O34 0.00152 0.00100 0.00731
O35 0.00198 -0.00734 -0.00701
O36 0.00358 -0.00536 -0.00209
Se1 0.00229 -0.00103 0.00507
Se2 0.01205 0.00183 0.00553
Se3 -0.00235 -0.00437 0.01503
Se4 -0.00143 0.00126 0.00256
Se5 -0.00651 0.00911 0.02019
Se6 0.00169 -0.00232 0.00814
Se7 -0.00215 -0.00239 0.00262
Se8 -0.00153 0.00119 0.00580
Se9 0.00479 -0.00339 -0.01100
Se10 0.00094 0.00530 -0.01196
Se11 -0.00043 0.00112 -0.00344
Se12 -0.08111 0.01282 -0.54691
Sr1 0.00039 -0.00065 0.00802
Sr2 -0.00119 0.00029 0.00568
Sr3 -0.00932 -0.00026 -0.00449
Sr4 -0.00064 -0.00098 0.00556
Cd1 0.01171 0.00876 -0.00264
Cd2 0.00290 -0.00005 0.00460
Cd3 0.00634 -0.02068 0.00342
Cd4 -0.00029 0.00332 -0.00397
Eu1 -0.01056 0.01331 0.01439
Eu2 -0.00106 -0.03130 -0.00398
Eu3 0.02045 0.00640 0.01710
Eu4 -0.00766 0.00093 -0.00645

Se12 moved by -0.00224 -0.00085 -0.01481; energy -168580.061167
O1 -0.00472 -0.00293 0.00306
O2 -0.00059 0.00066 0.00838
O3 -0.00097 -0.00060 0.00486
O4 0.00109 -0.00267 -0.00411
O5 -0.00069 -0.00055 -0.00198
O6 0.00007 -0.00080 0.00261
O7 0.00167 -0.00136 0.00268
O8 0.00128 0.00176 0.00106
O9 0.00067 -0.00058 0.00192
O10 0.00363 -0.00121 0.00320
O11 0.00472 -0.00230 -0.00498
O12 -0.00597 0.00208 -0.00628
O13 -0.00427 -0.00107 0.00560
O14 -0.00217 -0.00072 -0.00478
O15 -0.00284 -0.00077 0.00265
O16 0.00006 -0.00008 0.00552
O17 -0.00025 -0.00100 0.00578
O18 0.00022 -0.00131 0.00109
O19 -0.00055 0.00346 -0.00518
O20 0.00864 -0.10939 -0.10135
O21 -0.21377 0.04797 -0.25208
O22 0.00501 -0.00540 0.00499
O23 -0.00017 0.00315 0.00346
O24 0.00168 -0.00087 0.00498
O25 0.00430 -0.00233 -0.00314
O26 -0.00050 0.00021 -0.00076
O27 0.00098 -0.00006 -0.00389
O28 0.00176 0.00480 -0.00503
O29 -0.00039 0.00015 0.00048
O30 0.10611 0.06980 -0.16416
O31 0.00719 0.00132 0.00525
O32 0.00125 -0.00135 0.00158
O33 0.00215 -0.00075 0.00052
O34 -0.00179 -0.00158 -0.00501
O35 -0.00098 0.00633 0.00506
O36 -0.00376 0.00270 0.00084
Se1 0.00119 -0.00051 -0.00619
Se2 -0.01136 -0.00381 -0.00900
Se3 0.00242 0.00315 -0.01361
Se4 -0.00264 0.00250 -0.00256
Se5 0.00392 -0.00712 -0.01863
Se6 -0.00395 0.00353 -0.00446
Se7 0.00581 0.00033 -0.00295
Se8 0.00057 0.00030 -0.00261
Se9 -0.00106 0.00158 0.00937
Se10 -0.00071 -0.00533 0.00891
Se11 0.00046 0.00011 0.00252
Se12 0.11097 -0.01952 0.56187
Sr1 -0.00029 0.00163 -0.00722
Sr2 0.00126 -0.00011 -0.00488
Sr3 0.00855 -0.00170 0.00318
Sr4 -0.00113 0.00125 -0.00575
Cd1 -0.01236 -0.01012 0.00384
Cd2 -0.00145 0.00000 -0.00327
Cd3 -0.00469 0.02097 -0.00321
Cd4 -0.00081 -0.00268 0.00370
Eu1 0.00952 -0.01324 -0.01435
Eu2 0.00035 0.03241 0.00279
Eu3 -0.02062 -0.00550 -0.01741
Eu4 0.00790 -0.00280 0.00708

Sr1 moved by 0.01500 -0.00004 0.00001; energy -168580.064488
O1 0.00067 -0.00024 -0.00067
O2 -0.00124 -0.00487 0.00420
O3 -0.00681 0.00016 -0.00101
O4 -0.00044 0.00151 0.00189
O5 -0.00029 -0.00030 0.00025
O6 0.02560 -0.00347 -0.00316
O7 -0.00911 -0.00602 -0.00022
O8 -0.00143 0.00032 0.00011
O9 -0.00041 0.00141 -0.00199
O10 -0.00038 0.00164 0.00095
O11 -0.00199 0.00078 0.00094
O12 -0.00265 0.00099 0.00113
O13 0.01526 -0.00705 0.00200
O14 -0.00025 0.00072 -0.00475
O15 0.00415 0.00513 0.00362
O16 -0.01105 0.00626 -0.00192
O17 0.01402 0.00659 0.00421
O18 0.00045 0.00183 0.00082
O19 0.00117 -0.00018 -0.00058
O20 0.00055 -0.00023 -0.00065
O21 0.00057 -0.00036 0.00102
O22 0.01120 0.00132 -0.01105
O23 0.00636 0.00334 0.00087
O24 0.00806 0.00352 0.00251
O25 -0.00247 0.00000 0.00256
O26 -0.00190 0.00020 0.00072
O27 -0.00131 0.00091 0.00049
O28 0.00033 -0.00127 0.00122
O29 -0.00457 -0.00277 -0.00058
O30 -0.00003 -0.00004 -0.00066
O31 0.00206 0.00334 0.00085
O32 -0.00145 -0.00990 -0.00195
O33 0.00270 -0.00392 0.00739
O34 0.00090 -0.00116 0.00147
O35 0.00195 0.00155 -0.00062
O36 0.00003 0.00009 -0.00311
Se1 -0.00396 -0.01056 0.00059
Se2 -0.00227 -0.00783 -0.00654
Se3 0.01275 0.01352 0.00072
Se4 0.01553 0.01922 -0.01652
Se5 -0.00959 -0.00460 0.00589
Se6 0.02568 -0.00219 -0.00678
Se7 0.01488 0.00123 0.01225
Se8 -0.00099 -0.00092 0.00144
Se9 0.00391 -0.00090 -0.00272
Se10 -0.00092 0.00076 -0.00161
Se11 0.00073 -0.00017 -0.00039
Se12 0.00018 -0.00070 0.00107
Sr1 -0.12536 -0.00867 -0.00140
Sr2 0.01217 -0.00685 0.00240
Sr3 0.00153 -0.00081 0.00022
Sr4 0.00297 -0.00335 0.00164
Cd1 -0.00399 -0.00005 0.00059
Cd2 0.00005 0.00960 0.00203
Cd3 -0.00066 0.00374 -0.00092
Cd4 0.00187 -0.00069 -0.00056
Eu1 0.00977 -0.00153 0.01283
Eu2 -0.00600 -0.00144 -0.00482
Eu3 0.00218 0.00571 -0.00603
Eu4 0.00122 -0.00235 0.00031

Sr1 moved by -0.01500 0.00004 -0.00001; energy -168580.064494
O1 -0.00153 0.00078 0.00072
O2 0.00165 0.00505 -0.00688
O3 0.00700 0.00009 0.00175
O4 0.00036 0.00007 -0.00161
O5 0.00037 -0.00084 0.00011
O6 -0.02209 0.00279 0.00273
O7 0.00974 0.00659 -0.00023
O8 0.00163 -0.00071 -0.00004
O9 0.00024 -0.00258 -0.00132
O10 0.00054 -0.00210 -0.00066
O11 0.00053 -0.00019 -0.00092
O12 0.00153 0.00017 0.00080
O13 -0.01447 0.00796 -0.00195
O14 -0.00040 0.00002 0.00543
O15 -0.00445 -0.00272 -0.00357
O16 0.01255 -0.00628 -0.00232
O17 -0.01506 -0.00804 -0.00543
O18 0.00049 -0.00124 -0.00092
O19 -0.00079 -0.00012 0.00014
O20 -0.00238 0.00056 0.00181
O21 -0.00240 0.00073 -0.00065
O22 -0.01062 -0.00268 0.01141
O23 -0.00672 -0.00144 -0.00035
O24 -0.00901 -0.00367 -0.00208
O25 0.00129 -0.00054 -0.00268
O26 0.00156 -0.00201 0.00146
O27 0.00104 0.00004 -0.00039
O28 -0.00144 0.00191 0.00089
O29 0.00403 0.00389 0.00138
O30 -0.00117 0.00159 0.00115
O31 -0.00166 -0.00228 -0.00007
O32 0.00339 0.00691 0.00015
O33 -0.00138 0.00417 -0.00808
O34 -0.00117 0.00060 0.00087
O35 -0.00095 -0.00265 -0.00137
O36 -0.00020 -0.00271 0.00198
Se1 0.00762 0.00880 -0.00146
Se2 0.00275 0.00585 0.00315
Se3 -0.01270 -0.01492 0.00063
Se4 -0.01913 -0.01524 0.01622
Se5 0.00708 0.00676 -0.00420
Se6 -0.02820 0.00350 0.01080
Se7 -0.01136 -0.00319 -0.01244
Se8 0.00003 0.00240 0.00174
Se9 -0.00019 -0.00092 0.00102
Se10 0.00114 -0.00082 -0.00155
Se11 -0.00072 0.00145 -0.00053
Se12 0.00313 -0.00148 -0.00002
Sr1 0.12411 0.01080 0.00220
Sr2 -0.01202 0.00685 -0.00155
Sr3 -0.00235 -0.00116 -0.00148
Sr4 -0.00473 0.00369 -0.00181
Cd1 0.00341 -0.00127 0.00069
Cd2 0.00136 -0.00959 -0.00068
Cd3 0.00236 -0.00341 0.00118
Cd4 -0.00296 0.00141 0.00025
Eu1 -0.01081 0.00145 -0.01292
Eu2 0.00532 0.00238 0.00344
Eu3 -0.00224 -0.00487 0.00582
Eu4 -0.00096 0.00042 0.00023

Sr1 moved by 0.00629 0.01362 0.00003; energy -168580.064406
O1 -0.00500 -0.00637 0.00721
O2 -0.00365 -0.00758 0.00551
O3 -0.00869 -0.00011 -0.00223
O4 0.00144 0.00197 -0.00561
O5 0.00051 -0.00149 0.00042
O6 0.00961 0.00304 -0.00099
O7 -0.00252 0.00111 0.00019
O8 0.00066 -0.00267 -0.00034
O9 0.00205 -0.00265 -0.00271
O10 0.00328 -0.00217 -0.00087
O11 -0.00127 0.00136 0.00059
O12 -0.00171 0.00116 0.00084
O13 -0.00452 0.00999 0.00027
O14 -0.00109 0.00262 -0.00541
O15 0.00016 0.01338 0.00560
O16 0.00207 0.00396 -0.00465
O17 0.01447 0.01192 0.00471
O18 0.00202 0.00009 -0.00026
O19 0.00032 -0.00169 0.00045
O20 -0.00027 0.00239 0.00034
O21 -0.00031 0.00117 0.00212
O22 0.00332 0.00542 -0.00318
O23 0.00346 0.01009 0.00366
O24 0.01146 0.02847 0.00236
O25 -0.00083 0.00027 0.00024
O26 0.00034 -0.00058 0.00205
O27 0.00031 -0.00048 0.00067
O28 -0.00151 -0.00195 0.00298
O29 -0.00480 -0.00258 -0.00031
O30 -0.00093 -0.00039 -0.00053
O31 0.00079 -0.00277 -0.00154
O32 -0.00242 -0.00538 -0.00069
O33 -0.00053 -0.00075 0.00316
O34 -0.00053 -0.00115 0.00235
O35 0.00043 -0.00814 -0.00294
O36 0.00404 -0.00581 0.00476
Se1 -0.01125 0.01800 -0.03094
Se2 -0.00788 0.00436 0.00863
Se3 0.01995 0.02151 0.00105
Se4 0.00940 0.00721 -0.00784
Se5 -0.00199 0.02128 -0.01149
Se6 0.00452 -0.00404 0.00398
Se7 0.01523 -0.00529 0.00860
Se8 -0.00276 0.00467 0.00426
Se9 0.00257 -0.00226 -0.00116
Se10 0.00070 0.00181 -0.00388
Se11 -0.00100 0.00144 -0.00156
Se12 0.00112 -0.00251 -0.00021
Sr1 -0.06118 -0.12213 0.00559
Sr2 -0.00134 -0.00314 0.00056
Sr3 -0.00053 0.00197 0.00041
Sr4 -0.00247 0.00393 0.00165
Cd1 -0.00011 -0.00398 -0.00198
Cd2 0.01010 0.01486 0.00554
Cd3 0.00375 0.00460 -0.00081
Cd4 0.00056 0.00340 -0.00113
Eu1 0.00345 -0.00753 0.00664
Eu2 -0.00433 -0.00175 0.00126
Eu3 0.00455 0.00181 -0.00545
Eu4 -0.00130 -0.00191 0.00004

Sr1 moved by -0.00629 -0.01362 -0.00003; energy -168580.064395
O1 0.00410 0.00683 -0.00705
O2 0.00409 0.00776 -0.00821
O3 0.00894 0.00030 0.00297
O4 -0.00153 -0.00038 0.00594
O5 -0.00042 0.00036 -0.00006
O6 -0.00836 -0.00384 0.00134
O7 0.00311 -0.00063 -0.00062
O8 -0.00045 0.00224 0.00042
O9 -0.00218 0.00145 -0.00062
O10 -0.00316 0.00172 0.00114
O11 -0.00019 -0.00080 -0.00057
O12 0.00059 -0.00002 0.00109
O13 0.00558 -0.00926 -0.00014
O14 0.00042 -0.00188 0.00615
O15 -0.00027 -0.01083 -0.00522
O16 -0.00071 -0.00387 0.00046
O17 -0.01647 -0.01404 -0.00639
O18 -0.00105 0.00054 0.00015
O19 0.00006 0.00141 -0.00089
O20 -0.00155 -0.00207 0.00083
O21 -0.00150 -0.00081 -0.00173
O22 -0.00177 -0.00686 0.00246
O23 -0.00379 -0.00808 -0.00307
O24 -0.01203 -0.02595 -0.00233
O25 -0.00037 -0.00081 -0.00034
O26 -0.00066 -0.00121 0.00011
O27 -0.00058 0.00144 -0.00058
O28 0.00041 0.00259 -0.00089
O29 0.00423 0.00375 0.00112
O30 -0.00029 0.00192 0.00105
O31 -0.00042 0.00382 0.00232
O32 0.00434 0.00257 -0.00109
O33 0.00181 0.00111 -0.00397
O34 0.00025 0.00061 -0.00001
O35 0.00053 0.00708 0.00095
O36 -0.00426 0.00322 -0.00591
Se1 0.01450 -0.01940 0.02945
Se2 0.00850 -0.00637 -0.01210
Se3 -0.02015 -0.02301 0.00020
Se4 -0.01337 -0.00361 0.00786
Se5 -0.00038 -0.01930 0.01332
Se6 -0.00658 0.00526 -0.00028
Se7 -0.01170 0.00324 -0.00894
Se8 0.00174 -0.00315 -0.00102
Se9 0.00116 0.00047 -0.00053
Se10 -0.00047 -0.00188 0.00072
Se11 0.00100 -0.00018 0.00064
Se12 0.00219 0.00035 0.00124
Sr1 0.06181 0.12231 -0.00367
Sr2 0.00134 0.00336 0.00027
Sr3 -0.00032 -0.00390 -0.00169
Sr4 0.00070 -0.00367 -0.00181
Cd1 -0.00041 0.00265 0.00323
Cd2 -0.00848 -0.01479 -0.00409
Cd3 -0.00200 -0.00431 0.00106
Cd4 -0.00165 -0.00273 0.00081
Eu1 -0.00444 0.00753 -0.00655
Eu2 0.00360 0.00266 -0.00268
Eu3 -0.00465 -0.00088 0.00525
Eu4 0.00158 0.00000 0.00049

Sr1 moved by 0.00224 0.00085 0.01481; energy -168580.064632
O1 0.00219 0.00398 -0.00278
O2 -0.00115 -0.00246 0.00624
O3 -0.00397 0.00017 0.00047
O4 0.00153 0.00018 -0.00650
O5 -0.00028 -0.00056 -0.00150
O6 -0.00163 -0.00011 0.00586
O7 0.00268 0.00270 0.00306
O8 0.00017 0.00014 0.00048
O9 0.00026 -0.00057 0.00147
O10 0.00414 -0.00342 0.00051
O11 -0.00079 0.00003 -0.00207
O12 -0.00284 0.00114 -0.00262
O13 0.00796 -0.00367 0.00704
O14 -0.00099 0.00203 -0.00949
O15 -0.00039 0.01018 0.01808
O16 -0.00322 0.00062 0.00937
O17 0.00908 0.00600 0.00814
O18 -0.00026 -0.00120 0.00006
O19 -0.00024 -0.00034 -0.00352
O20 -0.00140 -0.00153 -0.00410
O21 -0.00270 0.00175 -0.00527
O22 -0.00478 -0.00228 0.01786
O23 0.00004 0.00788 0.01082
O24 0.00412 -0.00082 0.01059
O25 0.00122 0.00073 -0.00299
O26 -0.00084 0.00009 -0.00116
O27 -0.00043 0.00055 -0.00226
O28 0.00005 -0.00017 -0.00194
O29 -0.00593 -0.00469 -0.00122
O30 0.00049 0.00202 -0.00313
O31 -0.00031 -0.00466 -0.00180
O32 0.00161 0.00046 0.00190
O33 0.00323 0.00083 -0.00117
O34 -0.00046 -0.00034 -0.00145
O35 0.00100 0.00370 0.00220
O36 -0.00219 0.00043 -0.00332
Se1 0.00210 -0.02869 -0.00226
Se2 -0.00725 0.01061 0.00869
Se3 0.00849 0.00880 -0.00239
Se4 -0.00764 -0.00132 -0.00005
Se5 -0.00315 -0.01245 0.00521
Se6 -0.01245 0.00544 -0.01039
Se7 0.02262 -0.00235 0.01441
Se8 -0.00054 0.00256 -0.00140
Se9 0.00195 -0.00208 0.00435
Se10 0.00036 -0.00053 0.00261
Se11 0.00050 0.00025 0.00340
Se12 0.00286 -0.00110 0.00796
Sr1 -0.02053 -0.00263 -0.10462
Sr2 0.00290 -0.00147 -0.00615
Sr3 -0.00048 -0.00185 0.00267
Sr4 -0.00041 0.00074 -0.00453
Cd1 -0.00180 -0.00006 0.01195
Cd2 0.00036 0.00749 -0.00654
Cd3 0.00029 0.00019 0.00333
Cd4 0.00100 0.00095 0.00330
Eu1 0.01156 -0.00043 0.00706
Eu2 -0.00420 0.00427 0.01222
Eu3 -0.00289 -0.00307 0.00074
Eu4 0.00134 -0.00207 0.00457

Sr1 moved by -0.00224 -0.00085 -0.01481; energy -168580.064622
O1 -0.00309 -0.00352 0.00288
O2 0.00156 0.00259 -0.00890
O3 0.00413 0.00006 0.00024
O4 -0.00162 0.00143 0.00678
O5 0.00036 -0.00057 0.00186
O6 0.00250 -0.00058 -0.00534
O7 -0.00207 -0.00217 -0.00345
O8 0.00003 -0.00056 -0.00039
O9 -0.00040 -0.00062 -0.00478
O10 -0.00406 0.00299 -0.00023
O11 -0.00068 0.00055 0.00209
O12 0.00171 0.00001 0.00453
O13 -0.00712 0.00470 -0.00714
O14 0.00031 -0.00128 0.01016
O15 0.00068 -0.00710 -0.01687
O16 0.00462 -0.00055 -0.01354
O17 -0.00986 -0.00702 -0.00898
O18 0.00121 0.00179 -0.00015
O19 0.00061 0.00000 0.00308
O20 -0.00041 0.00188 0.00527
O21 0.00089 -0.00134 0.00561
O22 0.00566 0.00090 -0.01808
O23 -0.00064 -0.00558 -0.01142
O24 -0.00512 0.00048 -0.01017
O25 -0.00239 -0.00127 0.00288
O26 0.00052 -0.00188 0.00330
O27 0.00017 0.00041 0.00235
O28 -0.00115 0.00079 0.00406
O29 0.00531 0.00576 0.00203
O30 -0.00169 -0.00046 0.00360
O31 0.00073 0.00576 0.00258
O32 0.00037 -0.00329 -0.00371
O33 -0.00200 -0.00050 0.00030
O34 0.00017 -0.00021 0.00379
O35 -0.00002 -0.00478 -0.00418
O36 0.00203 -0.00304 0.00220
Se1 0.00146 0.02743 0.00139
Se2 0.00790 -0.01282 -0.01219
Se3 -0.00838 -0.01002 0.00379
Se4 0.00357 0.00496 0.00024
Se5 0.00065 0.01451 -0.00356
Se6 0.01022 -0.00421 0.01402
Se7 -0.01876 0.00039 -0.01458
Se8 -0.00044 -0.00105 0.00455
Se9 0.00179 0.00026 -0.00602
Se10 -0.00012 0.00050 -0.00578
Se11 -0.00051 0.00102 -0.00430
Se12 0.00045 -0.00112 -0.00688
Sr1 0.02130 0.00296 0.10471
Sr2 -0.00288 0.00167 0.00694
Sr3 -0.00035 -0.00009 -0.00391
Sr4 -0.00138 -0.00046 0.00439
Cd1 0.00131 -0.00124 -0.01076
Cd2 0.00112 -0.00748 0.00779
Cd3 0.00144 0.00010 -0.00304
Cd4 -0.00208 -0.00024 -0.00361
Eu1 -0.01274 0.00033 -0.00700
Eu2 0.00340 -0.00324 -0.01340
Eu3 0.00281 0.00394 -0.00103
Eu4 -0.00107 0.00013 -0.00404

Sr2 moved by 0.01500 -0.00004 0.00001; energy -168580.064545
O1 -0.00051 0.00191 0.00088
O2 -0.01001 0.00730 -0.00297
O3 0.00918 0.00213 -0.00943
O4 -0.00010 0.00188 -0.00487
O5 0.00083 -0.00095 -0.00028
O6 0.01487 -0.00721 0.00203
O7 0.01623 0.00832 0.00616
O8 0.00649 0.00287 0.00151
O9 0.00951 0.00224 0.00115
O10 0.00412 0.00366 0.00315
O11 0.00065 -0.00015 -0.00139
O12 0.00102 -0.00002 0.00171
O13 0.01538 -0.00155 -0.00053
O14 -0.00078 0.00116 0.00212
O15 -0.00090 0.00284 0.00049
O16 -0.00137 -0.00438 0.00326
O17 -0.00936 -0.00570 -0.00097
O18 0.00203 0.00041 -0.00121
O19 -0.00022 0.00008 -0.00020
O20 -0.00230 0.00053 0.00136
O21 -0.00267 0.00056 0.00049
O22 -0.00653 -0.00031 -0.00194
O23 -0.00166 0.00184 0.00063
O24 -0.00061 0.00189 0.00033
O25 0.00009 -0.00092 -0.00133
O26 0.00081 -0.00249 0.00114
O27 0.00088 -0.00032 0.00009
O28 -0.00220 0.00125 0.00061
O29 0.00170 0.00240 0.00085
O30 -0.00241 0.00108 0.00246
O31 -0.00378 -0.00331 -0.00087
O32 0.00159 0.00148 -0.00086
O33 0.00058 0.00169 -0.00313
O34 -0.00136 0.00008 0.00152
O35 -0.00390 -0.00887 -0.00306
O36 0.00132 -0.00600 0.00651
Se1 0.00133 -0.00269 -0.00087
Se2 0.01415 0.00037 0.01135
Se3 0.02543 -0.00452 -0.00382
Se4 -0.00951 -0.00502 0.00633
Se5 0.01574 0.01813 -0.01201
Se6 0.01265 0.01433 0.00265
Se7 -0.00020 -0.00677 -0.00377
Se8 -0.00621 -0.01116 0.00307
Se9 0.00008 -0.00051 0.00021
Se10 0.00111 -0.00077 -0.00151
Se11 -0.00072 0.00158 -0.00045
Se12 0.00331 -0.00094 -0.00097
Sr1 0.01209 -0.00651 0.00191
Sr2 -0.11739 -0.00990 -0.01181
Sr3 -0.00565 -0.00250 -0.00451
Sr4 -0.00100 0.01097 0.00175
Cd1 0.00112 -0.00225 0.00070
Cd2 0.00525 -0.00378 0.00183
Cd3 0.00311 -0.00083 -0.00003
Cd4 -0.00228 0.00396 -0.00078
Eu1 0.00198 0.00480 -0.00640
Eu2 0.00168 0.00050 0.00042
Eu3 0.01057 -0.00167 0.01143
Eu4 -0.00332 -0.00023 -0.00017

Sr2 moved by -0.01500 0.00004 -0.00001; energy -168580.064540
O1 -0.00039 -0.00143 -0.00074
O2 0.01031 -0.00706 0.00034
O3 -0.00789 -0.00210 0.00916
O4 -0.00001 -0.00026 0.00520
O5 -0.00075 -0.00019 0.00065
O6 -0.01413 0.00698 -0.00176
O7 -0.01476 -0.00676 -0.00598
O8 -0.00623 -0.00336 -0.00128
O9 -0.00960 -0.00351 -0.00440
O10 -0.00420 -0.00422 -0.00322
O11 -0.00210 0.00073 0.00141
O12 -0.00214 0.00117 0.00021
O13 -0.01699 0.00286 0.00111
O14 0.00009 -0.00038 -0.00139
O15 0.00035 -0.00058 -0.00080
O16 0.00279 0.00439 -0.00744
O17 0.00905 0.00522 0.00028
O18 -0.00113 0.00013 0.00120
O19 0.00060 -0.00039 -0.00023
O20 0.00048 -0.00020 -0.00020
O21 0.00085 -0.00020 -0.00014
O22 0.00819 -0.00120 0.00122
O23 0.00136 -0.00003 0.00003
O24 -0.00027 -0.00212 0.00014
O25 -0.00127 0.00038 0.00121
O26 -0.00114 0.00069 0.00103
O27 -0.00116 0.00128 0.00000
O28 0.00112 -0.00060 0.00149
O29 -0.00229 -0.00124 -0.00003
O30 0.00120 0.00047 -0.00196
O31 0.00413 0.00439 0.00167
O32 0.00038 -0.00431 -0.00095
O33 0.00072 -0.00134 0.00230
O34 0.00108 -0.00062 0.00081
O35 0.00494 0.00791 0.00105
O36 -0.00150 0.00349 -0.00779
Se1 0.00214 0.00117 -0.00019
Se2 -0.01350 -0.00247 -0.01492
Se3 -0.02507 0.00323 0.00495
Se4 0.00539 0.00866 -0.00621
Se5 -0.01877 -0.01629 0.01409
Se6 -0.01480 -0.01291 0.00115
Se7 0.00387 0.00466 0.00340
Se8 0.00506 0.01286 -0.00006
Se9 0.00365 -0.00131 -0.00188
Se10 -0.00089 0.00071 -0.00166
Se11 0.00073 -0.00031 -0.00048
Se12 0.00000 -0.00123 0.00203
Sr1 -0.01209 0.00760 -0.00110
Sr2 0.11836 0.00891 0.01270
Sr3 0.00478 0.00057 0.00328
Sr4 -0.00071 -0.01074 -0.00193
Cd1 -0.00163 0.00092 0.00052
Cd2 -0.00378 0.00369 -0.00048
Cd3 -0.00137 0.00111 0.00029
Cd4 0.00122 -0.00330 0.00047
Eu1 -0.00298 -0.00485 0.00643
Eu2 -0.00242 0.00048 -0.00178
Eu3 -0.01059 0.00254 -0.01152
Eu4 0.00364 -0.00170 0.00066

Sr2 moved by 0.00629 0.01362 0.00003; energy -168580.064436
O1 0.00090 -0.00002 -0.00010
O2 0.00191 0.00339 -0.00448
O3 0.00172 0.00660 -0.00131
O4 -0.00063 0.00425 -0.00513
O5 -0.00002 -0.00195 0.00028
O6 -0.00509 0.00962 0.00045
O7 0.01755 0.01434 0.00722
O8 0.00410 0.00891 0.00252
O9 0.01220 0.02044 0.00323
O10 0.00009 0.01166 0.00469
O11 -0.00020 0.00234 -0.00033
O12 -0.00004 0.00139 0.00266
O13 0.00628 0.00500 -0.00027
O14 0.00102 0.00011 -0.00544
O15 0.00289 -0.00145 -0.00083
O16 -0.00350 -0.00625 0.00404
O17 -0.00269 0.00095 -0.00001
O18 -0.00401 -0.00590 0.00737
O19 0.00059 -0.00137 0.00010
O20 -0.00161 0.00112 0.00114
O21 -0.00192 0.00069 0.00020
O22 -0.00780 -0.00050 -0.00311
O23 0.00059 -0.00118 -0.00014
O24 0.00181 -0.00202 -0.00051
O25 -0.00090 -0.00146 -0.00097
O26 -0.00107 -0.00315 0.00269
O27 -0.00042 -0.00039 0.00115
O28 0.00041 0.00034 0.00251
O29 0.00041 -0.00298 -0.00100
O30 -0.00100 0.00122 0.00049
O31 -0.00359 -0.00204 -0.00079
O32 0.00124 -0.00868 -0.00273
O33 0.00498 -0.00314 0.00514
O34 0.00019 -0.00140 0.00199
O35 -0.00318 -0.00508 -0.00167
O36 -0.00153 -0.00267 0.00285
Se1 -0.00026 0.00266 0.00188
Se2 0.01242 -0.00566 0.00689
Se3 0.00447 -0.00491 0.00375
Se4 -0.00336 0.02032 -0.01263
Se5 0.00975 0.00722 -0.00505
Se6 0.01912 0.02124 0.00339
Se7 -0.00528 0.00546 0.00863
Se8 -0.01445 0.01909 -0.02732
Se9 0.00123 -0.00224 -0.00130
Se10 -0.00059 0.00117 -0.00308
Se11 0.00050 0.00234 -0.00276
Se12 0.00231 -0.00225 0.00018
Sr1 -0.00108 -0.00289 0.00055
Sr2 -0.05859 -0.11840 -0.00129
Sr3 -0.00393 -0.00286 0.00145
Sr4 0.00932 0.01634 0.00621
Cd1 -0.00177 -0.00209 0.00071
Cd2 -0.00038 0.00379 0.00203
Cd3 0.00193 0.00311 -0.00093
Cd4 0.00232 0.00487 -0.00085
Eu1 0.00393 0.00091 -0.00555
Eu2 -0.00052 0.00338 0.00035
Eu3 0.00322 -0.00730 0.00538
Eu4 -0.00001 -0.00402 -0.00255

Sr2 moved by -0.00629 -0.01362 -0.00003; energy -168580.064431
O1 -0.00182 0.00047 0.00024
O2 -0.00147 -0.00331 0.00182
O3 -0.00143 -0.00641 0.00207
O4 0.00054 -0.00262 0.00541
O5 0.00010 0.00078 0.00008
O6 0.00557 -0.00973 -0.00025
O7 -0.01524 -0.01232 -0.00661
O8 -0.00386 -0.00949 -0.00239
O9 -0.01262 -0.02415 -0.00618
O10 -0.00032 -0.01229 -0.00498
O11 -0.00126 -0.00175 0.00034
O12 -0.00110 -0.00022 -0.00076
O13 -0.00599 -0.00356 0.00024
O14 -0.00169 0.00066 0.00612
O15 -0.00339 0.00370 0.00053
O16 0.00489 0.00628 -0.00820
O17 0.00243 -0.00137 -0.00070
O18 0.00495 0.00651 -0.00750
O19 -0.00022 0.00105 -0.00053
O20 -0.00021 -0.00078 0.00002
O21 0.00010 -0.00031 0.00016
O22 0.00940 -0.00095 0.00239
O23 -0.00090 0.00303 0.00081
O24 -0.00272 0.00181 0.00098
O25 -0.00027 0.00093 0.00082
O26 0.00073 0.00135 -0.00050
O27 0.00015 0.00134 -0.00107
O28 -0.00152 0.00028 -0.00039
O29 -0.00098 0.00413 0.00182
O30 -0.00019 0.00033 -0.00002
O31 0.00395 0.00308 0.00157
O32 0.00077 0.00583 0.00091
O33 -0.00363 0.00346 -0.00596
O34 -0.00048 0.00085 0.00035
O35 0.00425 0.00398 -0.00034
O36 0.00139 0.00004 -0.00402
Se1 0.00380 -0.00420 -0.00298
Se2 -0.01174 0.00363 -0.01028
Se3 -0.00451 0.00373 -0.00235
Se4 -0.00090 -0.01655 0.01264
Se5 -0.01243 -0.00505 0.00684
Se6 -0.02105 -0.01976 0.00050
Se7 0.00883 -0.00750 -0.00891
Se8 0.01372 -0.01771 0.03090
Se9 0.00249 0.00041 -0.00035
Se10 0.00083 -0.00121 -0.00009
Se11 -0.00050 -0.00105 0.00183
Se12 0.00100 0.00006 0.00089
Sr1 0.00123 0.00377 0.00027
Sr2 0.05805 0.11935 0.00101
Sr3 0.00310 0.00096 -0.00264
Sr4 -0.01128 -0.01622 -0.00652
Cd1 0.00124 0.00075 0.00052
Cd2 0.00185 -0.00378 -0.00069
Cd3 -0.00019 -0.00278 0.00120
Cd4 -0.00342 -0.00417 0.00055
Eu1 -0.00490 -0.00106 0.00559
Eu2 -0.00019 -0.00244 -0.00168
Eu3 -0.00329 0.00811 -0.00565
Eu4 0.00028 0.00211 0.00307

Sr2 moved by 0.00224 0.00085 0.01481; energy -168580.064610
O1 -0.00118 -0.00124 0.00010
O2 -0.00338 0.00019 0.00900
O3 -0.00223 -0.00119 0.01558
O4 -0.00081 0.00355 -0.01049
O5 -0.00060 -0.00126 -0.00308
O6 0.00812 -0.00387 0.00672
O7 0.01100 0.00686 0.00950
O8 0.00093 0.00629 0.01408
O9 0.00523 -0.00049 0.00918
O10 -0.00188 0.00919 0.01719
O11 -0.00108 -0.00166 -0.00474
O12 -0.00229 0.00217 -0.00462
O13 -0.00107 0.00074 0.00624
O14 0.00089 -0.00082 -0.00630
O15 0.00317 -0.00209 0.00059
O16 -0.00097 -0.00224 0.00614
O17 0.00201 0.00221 0.00316
O18 0.00353 0.00430 -0.00347
O19 0.00013 -0.00007 -0.00163
O20 -0.00119 -0.00004 -0.00164
O21 -0.00305 0.00071 -0.00322
O22 -0.00379 -0.00060 -0.00039
O23 -0.00047 0.00167 0.00095
O24 -0.00035 -0.00005 0.00345
O25 0.00073 0.00102 -0.00366
O26 0.00060 -0.00083 -0.00128
O27 -0.00010 0.00060 -0.00273
O28 -0.00153 0.00104 -0.00146
O29 -0.00045 -0.00413 -0.00074
O30 0.00095 0.00181 -0.00271
O31 -0.00579 -0.00592 -0.00233
O32 0.00051 0.00308 0.00187
O33 -0.00144 0.00194 -0.00370
O34 -0.00086 -0.00011 -0.00109
O35 0.00119 0.00130 0.00186
O36 0.00247 -0.00096 -0.00103
Se1 0.00177 0.00073 -0.00353
Se2 0.02327 -0.00328 0.01482
Se3 -0.01016 0.00436 -0.01100
Se4 -0.00362 -0.01168 0.00620
Se5 -0.00606 -0.00126 -0.00037
Se6 0.00856 0.01003 -0.00164
Se7 -0.00452 0.00963 0.00803
Se8 -0.00055 -0.02716 -0.00080
Se9 0.00263 -0.00083 0.00695
Se10 0.00094 -0.00075 0.00242
Se11 0.00028 0.00057 0.00352
Se12 0.00207 -0.00216 0.00563
Sr1 0.00343 -0.00136 -0.00617
Sr2 -0.03047 -0.00367 -0.10573
Sr3 -0.00468 0.00281 0.01188
Sr4 -0.00039 0.00830 -0.00620
Cd1 0.00137 -0.00237 0.00514
Cd2 0.00118 0.00069 -0.00407
Cd3 0.00244 0.00087 0.00368
Cd4 -0.00134 0.00031 0.00305
Eu1 -0.00327 -0.00368 0.00087
Eu2 -0.00023 -0.00062 0.00271
Eu3 0.01192 0.00001 0.00642
Eu4 -0.00160 -0.00062 0.01285

Sr2 moved by -0.00224 -0.00085 -0.01481; energy -168580.064594
O1 0.00027 0.00172 0.00002
O2 0.00380 -0.00006 -0.01168
O3 0.00306 0.00129 -0.01525
O4 0.00073 -0.00195 0.01085
O5 0.00069 0.00015 0.00345
O6 -0.00743 0.00352 -0.00632
O7 -0.00979 -0.00571 -0.00976
O8 -0.00032 -0.00725 -0.01268
O9 -0.00529 -0.00062 -0.01243
O10 0.00112 -0.01041 -0.01866
O11 -0.00039 0.00221 0.00475
O12 0.00115 -0.00105 0.00657
O13 0.00172 0.00063 -0.00642
O14 -0.00157 0.00157 0.00703
O15 -0.00365 0.00432 -0.00089
O16 0.00240 0.00231 -0.01033
O17 -0.00230 -0.00267 -0.00392
O18 -0.00258 -0.00369 0.00340
O19 0.00025 -0.00024 0.00121
O20 -0.00062 0.00036 0.00280
O21 0.00123 -0.00033 0.00360
O22 0.00546 -0.00089 -0.00029
O23 0.00016 0.00016 -0.00031
O24 -0.00055 -0.00017 -0.00299
O25 -0.00192 -0.00157 0.00356
O26 -0.00093 -0.00095 0.00343
O27 -0.00016 0.00036 0.00282
O28 0.00041 -0.00041 0.00360
O29 -0.00016 0.00523 0.00156
O30 -0.00216 -0.00027 0.00320
O31 0.00622 0.00706 0.00313
O32 0.00148 -0.00593 -0.00371
O33 0.00274 -0.00161 0.00285
O34 0.00057 -0.00044 0.00344
O35 -0.00019 -0.00241 -0.00385
O36 -0.00257 -0.00164 -0.00008
Se1 0.00172 -0.00228 0.00250
Se2 -0.02299 0.00118 -0.01845
Se3 0.01026 -0.00556 0.01247
Se4 -0.00051 0.01542 -0.00604
Se5 0.00350 0.00341 0.00201
Se6 -0.01078 -0.00879 0.00537
Se7 0.00808 -0.01154 -0.00833
Se8 -0.00049 0.02843 0.00379
Se9 0.00109 -0.00094 -0.00866
Se10 -0.00070 0.00070 -0.00561
Se11 -0.00029 0.00068 -0.00443
Se12 0.00123 -0.00002 -0.00459
Sr1 -0.00330 0.00226 0.00704
Sr2 0.02993 0.00444 0.10738
Sr3 0.00394 -0.00483 -0.01331
Sr4 -0.00139 -0.00805 0.00613
Cd1 -0.00190 0.00108 -0.00391
Cd2 0.00031 -0.00071 0.00540
Cd3 -0.00073 -0.00060 -0.00342
Cd4 0.00025 0.00040 -0.00338
Eu1 0.00228 0.00360 -0.00073
Eu2 -0.00049 0.00157 -0.00408
Eu3 -0.01182 0.00087 -0.00666
Eu4 0.00184 -0.00134 -0.01223

Sr3 moved by 0.01500 -0.00004 0.00001; energy -168580.064590
O1 0.01426 -0.00676 0.00091
O2 0.00027 0.00068 -0.00632
O3 0.00536 0.00428 0.00601
O4 -0.00960 0.00710 -0.00145
O5 0.01604 0.00718 0.00738
O6 0.00063 0.00161 0.00094
O7 0.00105 -0.00009 -0.00072
O8 0.00141 -0.00063 -0.00145
O9 0.00131 -0.00109 -0.00102
O10 0.00409 0.00288 -0.00546
O11 0.00491 0.00433 0.00040
O12 0.00909 0.00372 0.00370
O13 -0.00113 0.00083 0.00164
O14 -0.00187 0.00128 -0.00009
O15 -0.00090 0.00167 -0.00038
O16 0.00157 -0.00134 -0.00243
O17 -0.00407 -0.00372 -0.00146
O18 0.00125 -0.00038 -0.00158
O19 0.00204 0.00239 0.00006
O20 -0.00376 -0.00757 -0.00028
O21 -0.00050 -0.00310 0.00660
O22 0.00147 -0.00140 -0.00013
O23 0.00044 0.00419 0.00010
O24 -0.00023 0.00121 -0.00268
O25 0.00057 0.00029 -0.00133
O26 -0.00133 -0.00602 0.00660
O27 -0.00757 0.00092 -0.00127
O28 -0.00093 0.00142 0.00397
O29 -0.00060 0.00100 0.00045
O30 0.01405 0.00071 0.00270
O31 -0.00907 -0.00567 -0.00082
O32 -0.00025 -0.00076 -0.00038
O33 -0.00007 0.00173 -0.00038
O34 -0.00170 0.00190 0.00220
O35 -0.00098 -0.00030 -0.00021
O36 -0.00194 -0.00094 -0.00056
Se1 -0.00685 -0.00786 0.00680
Se2 0.02519 -0.00316 -0.00510
Se3 0.01328 0.00045 0.01511
Se4 -0.00246 -0.00009 0.00020
Se5 0.00070 0.00122 -0.00033
Se6 -0.00165 0.00130 0.00220
Se7 0.00240 -0.00188 0.00012
Se8 -0.00231 0.00104 0.00296
Se9 -0.00287 -0.01462 0.00069
Se10 -0.00046 -0.00844 -0.00780
Se11 0.01373 0.01490 -0.00053
Se12 0.01607 0.01323 -0.01163
Sr1 0.00198 -0.00055 0.00013
Sr2 -0.00516 -0.00137 -0.00310
Sr3 -0.11126 -0.01126 -0.02317
Sr4 0.00135 0.00454 -0.00595
Cd1 0.00378 -0.00479 0.00153
Cd2 0.00220 -0.00170 0.00071
Cd3 0.01245 -0.00659 0.00137
Cd4 0.00178 0.00005 0.00105
Eu1 -0.00021 0.01136 0.00200
Eu2 -0.00216 0.00401 -0.00130
Eu3 -0.00372 0.00143 -0.00014
Eu4 0.01083 -0.00272 0.01086

Sr3 moved by -0.01500 0.00004 -0.00001; energy -168580.064606
O1 -0.01497 0.00669 -0.00055
O2 0.00015 -0.00058 0.00363
O3 -0.00498 -0.00397 -0.00492
O4 0.00962 -0.00561 0.00170
O5 -0.01684 -0.00934 -0.00767
O6 0.00020 -0.00234 -0.00041
O7 -0.00043 0.00065 0.00031
O8 -0.00122 0.00021 0.00154
O9 -0.00147 -0.00010 -0.00230
O10 -0.00496 -0.00324 0.00660
O11 -0.00648 -0.00368 -0.00056
O12 -0.01030 -0.00247 -0.00185
O13 0.00182 0.00056 -0.00184
O14 0.00117 -0.00053 0.00081
O15 0.00039 0.00057 0.00008
O16 -0.00013 0.00142 -0.00175
O17 0.00382 0.00325 0.00071
O18 -0.00030 0.00099 0.00149
O19 -0.00168 -0.00273 -0.00049
O20 0.00193 0.00780 0.00146
O21 -0.00130 0.00342 -0.00613
O22 0.00017 -0.00008 -0.00058
O23 -0.00074 -0.00241 0.00054
O24 -0.00065 -0.00144 0.00317
O25 -0.00172 -0.00075 0.00113
O26 0.00102 0.00429 -0.00443
O27 0.00729 0.00007 0.00137
O28 -0.00017 -0.00080 -0.00189
O29 -0.00001 0.00011 0.00037
O30 -0.01309 0.00093 -0.00256
O31 0.00948 0.00676 0.00157
O32 0.00221 -0.00210 -0.00145
O33 0.00136 -0.00140 -0.00041
O34 0.00148 -0.00247 0.00015
O35 0.00199 -0.00075 -0.00177
O36 0.00178 -0.00164 -0.00060
Se1 0.01036 0.00642 -0.00795
Se2 -0.02486 0.00123 0.00196
Se3 -0.01324 -0.00156 -0.01351
Se4 -0.00158 0.00383 -0.00018
Se5 -0.00329 0.00082 0.00209
Se6 -0.00061 -0.00011 0.00150
Se7 0.00122 -0.00016 -0.00047
Se8 0.00134 0.00047 0.00023
Se9 0.00680 0.01263 -0.00219
Se10 0.00064 0.00843 0.00463
Se11 -0.01384 -0.01386 -0.00049
Se12 -0.01241 -0.01522 0.01242
Sr1 -0.00189 0.00150 0.00071
Sr2 0.00527 0.00153 0.00389
Sr3 0.10966 0.01067 0.02166
Sr4 -0.00313 -0.00429 0.00584
Cd1 -0.00428 0.00353 -0.00031
Cd2 -0.00073 0.00167 0.00064
Cd3 -0.01065 0.00674 -0.00109
Cd4 -0.00286 0.00060 -0.00136
Eu1 -0.00086 -0.01139 -0.00188
Eu2 0.00141 -0.00304 -0.00007
Eu3 0.00361 -0.00053 -0.00007
Eu4 -0.01061 0.00082 -0.01049

Sr3 moved by 0.00629 0.01362 0.00003; energy -168580.064410
O1 -0.00375 0.00926 0.00077
O2 -0.00045 0.00303 -0.00652
O3 0.00162 0.01231 0.00783
O4 0.00128 0.00420 -0.00299
O5 0.01670 0.01302 0.00832
O6 0.00145 -0.00082 0.00032
O7 0.00018 -0.00088 -0.00021
O8 0.00064 0.00167 -0.00047
O9 0.00042 0.00016 -0.00020
O10 0.00126 0.00654 -0.00137
O11 0.00307 0.00931 0.00278
O12 0.01151 0.02522 0.00474
O13 0.00025 0.00092 0.00013
O14 0.00066 0.00030 0.00178
O15 0.00032 -0.00009 0.00065
O16 -0.00025 -0.00203 -0.00092
O17 -0.00377 -0.00190 -0.00148
O18 -0.00007 -0.00089 -0.00107
O19 0.00141 -0.00289 -0.00193
O20 -0.00395 -0.00394 0.00027
O21 -0.00316 -0.00041 0.00367
O22 0.00045 -0.00145 0.00040
O23 0.00012 -0.00680 -0.00112
O24 0.00415 -0.00246 0.00599
O25 -0.00391 -0.00718 0.00693
O26 -0.00361 -0.00788 0.00691
O27 -0.00886 0.00060 -0.00177
O28 0.00016 -0.00033 -0.00471
O29 0.00038 -0.00028 0.00073
O30 0.00437 0.00646 0.00130
O31 -0.00272 0.00099 0.00052
O32 0.00193 -0.00348 -0.00161
O33 0.00310 -0.00282 -0.00057
O34 0.00334 -0.00267 0.00046
O35 -0.00020 0.00009 -0.00061
O36 -0.00101 -0.00038 -0.00093
Se1 -0.00101 0.01651 -0.01331
Se2 0.00587 -0.00510 0.00090
Se3 0.01105 -0.00553 0.00933
Se4 -0.00439 0.00569 0.00188
Se5 -0.00039 0.00012 0.00084
Se6 -0.00044 0.00187 -0.00010
Se7 0.00075 0.00008 -0.00161
Se8 -0.00116 -0.00040 0.00151
Se9 -0.01306 0.01744 -0.02837
Se10 -0.00797 0.00700 0.00891
Se11 0.01990 0.02121 0.00051
Se12 0.01135 0.00348 -0.00434
Sr1 0.00103 0.00289 -0.00070
Sr2 -0.00356 -0.00181 0.00273
Sr3 -0.05667 -0.12198 -0.01233
Sr4 0.00333 0.00142 -0.00532
Cd1 -0.00202 0.00300 0.00233
Cd2 -0.00068 -0.00119 0.00082
Cd3 0.00004 -0.00351 0.00013
Cd4 -0.00109 0.00366 0.00137
Eu1 0.01055 0.01623 0.00689
Eu2 0.00204 0.00520 -0.00119
Eu3 -0.00028 -0.00268 -0.00246
Eu4 0.00367 -0.00809 0.00549

Sr3 moved by -0.00629 -0.01362 -0.00003; energy -168580.064444
O1 0.00319 -0.00935 -0.00039
O2 0.00086 -0.00294 0.00389
O3 -0.00110 -0.01197 -0.00653
O4 -0.00141 -0.00257 0.00327
O5 -0.01835 -0.01558 -0.00905
O6 -0.00058 0.00013 0.00021
O7 0.00045 0.00146 -0.00020
O8 -0.00045 -0.00210 0.00056
O9 -0.00058 -0.00136 -0.00311
O10 -0.00129 -0.00696 0.00166
O11 -0.00458 -0.00857 -0.00282
O12 -0.01243 -0.02152 -0.00318
O13 0.00044 0.00048 -0.00030
O14 -0.00133 0.00048 -0.00108
O15 -0.00083 0.00234 -0.00095
O16 0.00169 0.00211 -0.00329
O17 0.00351 0.00147 0.00075
O18 0.00101 0.00149 0.00099
O19 -0.00108 0.00253 0.00152
O20 0.00208 0.00431 0.00091
O21 0.00130 0.00082 -0.00330
O22 0.00118 -0.00002 -0.00110
O23 -0.00048 0.00861 0.00178
O24 -0.00509 0.00225 -0.00551
O25 0.00274 0.00664 -0.00703
O26 0.00333 0.00614 -0.00475
O27 0.00863 0.00033 0.00186
O28 -0.00127 0.00095 0.00682
O29 -0.00098 0.00140 0.00008
O30 -0.00518 -0.00493 -0.00091
O31 0.00310 0.00003 0.00024
O32 0.00005 0.00059 -0.00023
O33 -0.00178 0.00313 -0.00023
O34 -0.00361 0.00211 0.00187
O35 0.00122 -0.00115 -0.00137
O36 0.00085 -0.00222 -0.00023
Se1 0.00473 -0.01808 0.01226
Se2 -0.00516 0.00309 -0.00427
Se3 -0.01107 0.00437 -0.00795
Se4 0.00028 -0.00193 -0.00181
Se5 -0.00219 0.00192 0.00091
Se6 -0.00180 -0.00070 0.00380
Se7 0.00287 -0.00214 0.00126
Se8 0.00020 0.00193 0.00166
Se9 0.01653 -0.01914 0.02635
Se10 0.00830 -0.00701 -0.01216
Se11 -0.02022 -0.02020 -0.00163
Se12 -0.00792 -0.00577 0.00539
Sr1 -0.00094 -0.00198 0.00153
Sr2 0.00363 0.00194 -0.00198
Sr3 0.05662 0.11919 0.01217
Sr4 -0.00515 -0.00109 0.00521
Cd1 0.00151 -0.00436 -0.00109
Cd2 0.00216 0.00118 0.00052
Cd3 0.00164 0.00385 0.00015
Cd4 -0.00002 -0.00295 -0.00169
Eu1 -0.01136 -0.01617 -0.00663
Eu2 -0.00275 -0.00426 -0.00019
Eu3 0.00021 0.00355 0.00221
Eu4 -0.00339 0.00624 -0.00495

Sr3 moved by 0.00224 0.00085 0.01481; energy -168580.064577
O1 0.00500 -0.00259 0.00666
O2 -0.00045 0.00229 -0.01252
O3 0.00213 0.01211 0.02532
O4 -0.00326 0.00033 0.00955
O5 0.01035 0.00517 0.01039
O6 -0.00030 -0.00237 0.00062
O7 -0.00032 -0.00072 -0.00335
O8 -0.00024 -0.00192 -0.00452
O9 -0.00169 0.00101 -0.00715
O10 -0.00030 -0.00179 0.01364
O11 -0.00093 0.00868 0.01007
O12 0.00519 0.00020 0.01159
O13 0.00200 0.00152 -0.00270
O14 -0.00124 0.00105 -0.00165
O15 -0.00114 0.00142 -0.00222
O16 0.00161 -0.00011 -0.00438
O17 -0.00610 -0.00615 -0.00286
O18 0.00192 0.00125 -0.00360
O19 0.00052 -0.00522 -0.00047
O20 -0.00049 0.00091 0.00292
O21 0.00429 0.00084 0.00062
O22 0.00034 -0.00036 -0.00281
O23 -0.00134 0.00520 0.00247
O24 -0.00223 0.00117 -0.00214
O25 0.00168 0.00359 -0.00272
O26 -0.00088 -0.00400 0.00962
O27 -0.00507 0.00073 0.00057
O28 0.00023 -0.00133 -0.00575
O29 -0.00061 0.00029 -0.00105
O30 -0.00012 0.00018 0.00714
O31 0.00252 0.00367 0.00387
O32 0.00060 -0.00058 -0.00045
O33 0.00083 0.00045 0.00305
O34 0.00395 -0.00352 0.00146
O35 0.00021 -0.00097 -0.00310
O36 -0.00194 -0.00065 -0.00374
Se1 0.00193 -0.01316 0.00397
Se2 -0.00916 0.00296 -0.01230
Se3 0.02368 -0.00373 0.01914
Se4 -0.00175 0.00378 -0.00342
Se5 -0.00101 0.00018 0.00579
Se6 -0.00068 0.00066 0.00573
Se7 0.00267 -0.00158 0.00326
Se8 0.00015 0.00073 0.00915
Se9 0.00186 -0.02733 -0.00507
Se10 -0.00740 0.01353 0.00803
Se11 0.00982 0.01147 -0.00515
Se12 -0.00363 -0.00109 -0.00375
Sr1 0.00119 0.00125 0.00343
Sr2 -0.00473 0.00380 0.01316
Sr3 -0.03945 -0.01300 -0.10746
Sr4 -0.00331 -0.00319 0.00071
Cd1 0.00049 0.00012 -0.00416
Cd2 0.00231 -0.00191 0.00536
Cd3 0.00367 -0.00179 -0.00639
Cd4 -0.00060 -0.00090 0.00313
Eu1 0.00067 0.00939 -0.00575
Eu2 -0.00120 0.00076 0.00169
Eu3 -0.00166 0.00068 0.01232
Eu4 0.01135 -0.00138 0.00617

Sr3 moved by -0.00224 -0.00085 -0.01481; energy -168580.064606
O1 -0.00582 0.00285 -0.00646
O2 0.00085 -0.00217 0.00979
O3 -0.00087 -0.01102 -0.02242
O4 0.00316 0.00125 -0.00924
O5 -0.01090 -0.00692 -0.01021
O6 0.00115 0.00163 -0.00007
O7 0.00094 0.00124 0.00293
O8 0.00044 0.00152 0.00460
O9 0.00154 -0.00216 0.00380
O10 -0.00014 0.00142 -0.01298
O11 -0.00092 -0.00764 -0.01115
O12 -0.00643 0.00087 -0.00972
O13 -0.00129 -0.00013 0.00251
O14 0.00057 -0.00028 0.00233
O15 0.00064 0.00083 0.00191
O16 -0.00017 0.00018 0.00023
O17 0.00577 0.00560 0.00210
O18 -0.00095 -0.00064 0.00348
O19 -0.00014 0.00491 0.00003
O20 -0.00132 -0.00054 -0.00176
O21 -0.00621 -0.00047 -0.00030
O22 0.00128 -0.00113 0.00209
O23 0.00102 -0.00339 -0.00180
O24 0.00136 -0.00140 0.00267
O25 -0.00285 -0.00412 0.00257
O26 0.00056 0.00222 -0.00745
O27 0.00476 0.00023 -0.00050
O28 -0.00133 0.00197 0.00780
O29 0.00001 0.00084 0.00186
O30 -0.00109 0.00138 -0.00669
O31 -0.00212 -0.00259 -0.00307
O32 0.00137 -0.00229 -0.00136
O33 0.00049 -0.00013 -0.00383
O34 -0.00425 0.00298 0.00087
O35 0.00080 -0.00008 0.00112
O36 0.00177 -0.00194 0.00255
Se1 0.00163 0.01162 -0.00518
Se2 0.00976 -0.00496 0.00886
Se3 -0.02325 0.00262 -0.01746
Se4 -0.00232 -0.00002 0.00341
Se5 -0.00155 0.00186 -0.00400
Se6 -0.00155 0.00056 -0.00204
Se7 0.00094 -0.00048 -0.00358
Se8 -0.00112 0.00074 -0.00592
Se9 0.00192 0.02570 0.00360
Se10 0.00775 -0.01379 -0.01127
Se11 -0.00985 -0.01026 0.00419
Se12 0.00694 -0.00118 0.00495
Sr1 -0.00108 -0.00030 -0.00260
Sr2 0.00469 -0.00356 -0.01217
Sr3 0.03900 0.01058 0.10483
Sr4 0.00151 0.00347 -0.00091
Cd1 -0.00102 -0.00146 0.00540
Cd2 -0.00082 0.00184 -0.00402
Cd3 -0.00198 0.00212 0.00663
Cd4 -0.00049 0.00159 -0.00342
Eu1 -0.00167 -0.00944 0.00574
Eu2 0.00048 0.00017 -0.00301
Eu3 0.00162 0.00025 -0.01266
Eu4 -0.01123 -0.00053 -0.00565

Sr4 moved by 0.01500 -0.00004 0.00001; energy -168580.064515
O1 -0.00963 -0.00102 0.00423
O2 -0.00300 0.00093 -0.00046
O3 -0.00315 0.00063 0.00066
O4 0.00223 0.00199 -0.00144
O5 0.00139 -0.00034 0.00165
O6 -0.00387 -0.00683 0.00356
O7 0.00238 0.00314 -0.00110
O8 -0.00139 -0.00654 -0.00496
O9 0.01901 0.00820 0.01305
O10 0.01604 -0.00090 0.00038
O11 -0.00038 -0.00082 -0.00070
O12 -0.00007 -0.00016 -0.00040
O13 0.00440 0.00322 -0.00073
O14 -0.00066 0.00000 0.00088
O15 -0.00180 0.00142 0.00014
O16 0.00953 -0.00509 -0.00362
O17 -0.00166 0.00127 -0.00033
O18 0.00363 0.00356 -0.00720
O19 -0.00082 -0.00043 -0.00002
O20 -0.00128 0.00133 0.00100
O21 -0.00151 0.00105 0.00038
O22 -0.00123 0.00111 -0.00168
O23 -0.00432 0.00715 0.00303
O24 -0.00865 0.00226 -0.00232
O25 0.00063 0.00036 -0.00147
O26 0.00481 -0.00255 -0.00151
O27 0.00287 -0.00090 -0.00094
O28 -0.00266 0.00050 0.00170
O29 -0.00031 -0.00159 0.00207
O30 -0.00169 0.00114 -0.00013
O31 0.01404 0.00338 0.00753
O32 0.02669 0.00139 -0.00411
O33 -0.00465 -0.00067 -0.00739
O34 -0.00151 0.00029 0.00087
O35 0.01534 -0.00159 -0.01337
O36 0.00418 -0.00149 0.00430
Se1 0.02212 -0.00842 -0.00651
Se2 -0.01902 -0.01316 -0.00082
Se3 0.00624 -0.00313 0.00010
Se4 0.00718 0.02371 0.01120
Se5 -0.00504 -0.00976 -0.00891
Se6 -0.00490 -0.00562 0.00997
Se7 0.00298 0.00047 -0.00095
Se8 0.01204 0.00193 0.02175
Se9 0.00093 -0.00039 0.00108
Se10 0.00205 0.00000 -0.00192
Se11 -0.00366 0.00065 -0.00177
Se12 0.00203 -0.00246 0.00080
Sr1 0.00389 -0.00308 0.00053
Sr2 -0.00014 0.01148 0.00027
Sr3 0.00179 0.00269 -0.00363
Sr4 -0.12048 -0.00408 -0.01619
Cd1 0.00284 -0.00125 0.00039
Cd2 0.01302 0.00056 -0.00575
Cd3 0.00862 -0.00088 0.00829
Cd4 -0.00412 0.00180 -0.00076
Eu1 -0.00277 -0.00339 -0.00185
Eu2 0.00098 -0.00152 0.00062
Eu3 0.00279 0.00009 0.00037
Eu4 -0.00238 0.00037 0.00213

Sr4 moved by -0.01500 0.00004 -0.00001; energy -168580.064537
O1 0.00868 0.00148 -0.00405
O2 0.00340 -0.00083 -0.00224
O3 0.00337 -0.00045 0.00008
O4 -0.00233 -0.00036 0.00171
O5 -0.00126 -0.00073 -0.00130
O6 0.00476 0.00614 -0.00303
O7 -0.00179 -0.00263 0.00069
O8 0.00160 0.00612 0.00504
O9 -0.01788 -0.00886 -0.01499
O10 -0.01584 0.00083 -0.00026
O11 -0.00108 0.00140 0.00072
O12 -0.00108 0.00130 0.00234
O13 -0.00371 -0.00181 0.00055
O14 -0.00001 0.00078 -0.00019
O15 0.00129 0.00085 -0.00046
O16 -0.00802 0.00489 -0.00043
O17 0.00135 -0.00179 -0.00040
O18 -0.00267 -0.00293 0.00703
O19 0.00121 0.00012 -0.00040
O20 -0.00053 -0.00100 0.00016
O21 -0.00031 -0.00068 0.00000
O22 0.00291 -0.00261 0.00100
O23 0.00401 -0.00524 -0.00234
O24 0.00774 -0.00246 0.00279
O25 -0.00182 -0.00091 0.00136
O26 -0.00513 0.00076 0.00361
O27 -0.00322 0.00189 0.00101
O28 0.00155 0.00013 0.00041
O29 -0.00030 0.00273 -0.00127
O30 0.00047 0.00039 0.00064
O31 -0.01396 -0.00188 -0.00720
O32 -0.02680 -0.00537 0.00221
O33 0.00598 0.00101 0.00663
O34 0.00123 -0.00084 0.00149
O35 -0.01473 0.00088 0.01227
O36 -0.00435 -0.00110 -0.00549
Se1 -0.01826 0.00670 0.00530
Se2 0.01976 0.01091 -0.00249
Se3 -0.00613 0.00203 0.00133
Se4 -0.01137 -0.02018 -0.01125
Se5 0.00245 0.01184 0.01072
Se6 0.00265 0.00691 -0.00640
Se7 0.00064 -0.00255 0.00063
Se8 -0.01283 -0.00038 -0.01829
Se9 0.00280 -0.00143 -0.00277
Se10 -0.00183 -0.00006 -0.00126
Se11 0.00367 0.00052 0.00103
Se12 0.00130 0.00029 0.00024
Sr1 -0.00381 0.00398 0.00033
Sr2 0.00016 -0.01126 0.00056
Sr3 -0.00267 -0.00459 0.00232
Sr4 0.11970 0.00434 0.01415
Cd1 -0.00337 -0.00011 0.00081
Cd2 -0.01163 -0.00060 0.00722
Cd3 -0.00688 0.00121 -0.00817
Cd4 0.00305 -0.00110 0.00046
Eu1 0.00174 0.00335 0.00194
Eu2 -0.00173 0.00247 -0.00196
Eu3 -0.00285 0.00082 -0.00062
Eu4 0.00265 -0.00230 -0.00157

Sr4 moved by 0.00629 0.01362 0.00003; energy -168580.064467
O1 -0.00190 0.00135 -0.00003
O2 -0.00055 0.00022 -0.00146
O3 -0.00224 -0.00154 0.00078
O4 0.00035 -0.00376 0.00865
O5 0.00220 0.00577 0.00082
O6 -0.00629 -0.00845 0.00388
O7 -0.00286 -0.00703 0.00083
O8 -0.00168 -0.00400 -0.00325
O9 0.01240 0.00987 0.00777
O10 0.01286 0.00550 -0.00062
O11 -0.00111 -0.00165 -0.00003
O12 -0.00146 -0.00157 -0.00048
O13 0.00519 -0.00295 -0.00638
O14 -0.00076 -0.00063 0.00218
O15 -0.00085 0.00068 0.00034
O16 -0.00232 0.01564 0.00231
O17 0.00159 -0.00240 -0.00084
O18 0.00362 0.00462 -0.00612
O19 0.00028 0.00048 -0.00054
O20 0.00043 -0.00100 0.00005
O21 -0.00005 -0.00045 0.00071
O22 0.00595 -0.00504 0.00312
O23 -0.00058 0.00287 0.00083
O24 -0.00344 0.00118 -0.00011
O25 -0.00114 -0.00051 0.00115
O26 0.00127 0.01090 0.00862
O27 -0.00252 0.00366 -0.00222
O28 -0.00116 0.00061 -0.00022
O29 -0.00183 -0.00075 0.00206
O30 -0.00039 0.00035 0.00101
O31 0.00408 0.01093 0.00001
O32 0.01970 0.00547 -0.00375
O33 -0.00542 -0.00057 -0.00697
O34 -0.00099 0.00063 0.00036
O35 0.00435 0.00384 -0.00190
O36 0.00030 -0.00031 -0.00217
Se1 0.00440 -0.00510 -0.00120
Se2 -0.01761 0.02534 -0.02207
Se3 0.00008 -0.00101 0.00096
Se4 0.01610 0.02457 0.00939
Se5 -0.00782 -0.00087 0.00839
Se6 -0.00400 0.01478 -0.01622
Se7 0.00381 0.00209 -0.00178
Se8 0.00651 -0.00064 0.01606
Se9 0.00349 0.00173 -0.00042
Se10 0.00087 -0.00118 -0.00037
Se11 -0.00153 -0.00753 0.01091
Se12 0.00064 0.00013 -0.00031
Sr1 -0.00153 0.00427 0.00119
Sr2 0.00994 0.01667 0.00577
Sr3 0.00454 -0.00005 -0.00554
Sr4 -0.05553 -0.11501 -0.01563
Cd1 0.00104 0.00286 0.00094
Cd2 0.00600 -0.00418 -0.00477
Cd3 0.00193 -0.00664 0.00331
Cd4 -0.00160 -0.00216 0.00027
Eu1 -0.00441 0.00840 0.00453
Eu2 -0.00113 -0.00064 -0.00125
Eu3 0.00045 0.00353 -0.00081
Eu4 0.00029 -0.00132 0.00021

Sr4 moved by -0.00629 -0.01362 -0.00003; energy -168580.064475
O1 0.00104 -0.00088 0.00015
O2 0.00094 -0.00008 -0.00124
O3 0.00240 0.00177 -0.00005
O4 -0.00042 0.00537 -0.00832
O5 -0.00211 -0.00689 -0.00044
O6 0.00721 0.00770 -0.00336
O7 0.00344 0.00756 -0.00126
O8 0.00188 0.00363 0.00334
O9 -0.01183 -0.01098 -0.01039
O10 -0.01205 -0.00459 0.00028
O11 -0.00035 0.00223 0.00006
O12 0.00033 0.00273 0.00243
O13 -0.00436 0.00436 0.00605
O14 0.00009 0.00139 -0.00148
O15 0.00036 0.00156 -0.00064
O16 0.00425 -0.01659 -0.00622
O17 -0.00189 0.00193 0.00010
O18 -0.00268 -0.00403 0.00600
O19 0.00010 -0.00080 0.00011
O20 -0.00224 0.00134 0.00112
O21 -0.00177 0.00083 -0.00033
O22 -0.00432 0.00358 -0.00381
O23 0.00030 -0.00107 -0.00019
O24 0.00258 -0.00142 0.00060
O25 -0.00004 -0.00004 -0.00126
O26 -0.00146 -0.01276 -0.00692
O27 0.00222 -0.00270 0.00231
O28 0.00005 0.00002 0.00235
O29 0.00124 0.00185 -0.00126
O30 -0.00083 0.00120 -0.00052
O31 -0.00370 -0.00959 0.00068
O32 -0.01938 -0.00902 0.00186
O33 0.00679 0.00086 0.00621
O34 0.00071 -0.00119 0.00199
O35 -0.00325 -0.00481 -0.00013
O36 -0.00044 -0.00226 0.00102
Se1 -0.00101 0.00361 0.00016
Se2 0.01779 -0.02714 0.01831
Se3 0.00009 -0.00020 0.00049
Se4 -0.02053 -0.02096 -0.00945
Se5 0.00511 0.00268 -0.00664
Se6 0.00188 -0.01366 0.01998
Se7 -0.00020 -0.00415 0.00146
Se8 -0.00741 0.00214 -0.01281
Se9 0.00023 -0.00354 -0.00129
Se10 -0.00064 0.00114 -0.00281
Se11 0.00154 0.00876 -0.01184
Se12 0.00267 -0.00232 0.00135
Sr1 0.00160 -0.00333 -0.00034
Sr2 -0.00972 -0.01633 -0.00482
Sr3 -0.00534 -0.00190 0.00423
Sr4 0.05351 0.11526 0.01613
Cd1 -0.00159 -0.00419 0.00028
Cd2 -0.00451 0.00421 0.00613
Cd3 -0.00018 0.00700 -0.00306
Cd4 0.00052 0.00289 -0.00061
Eu1 0.00348 -0.00855 -0.00448
Eu2 0.00040 0.00160 -0.00010
Eu3 -0.00051 -0.00266 0.00055
Eu4 -0.00003 -0.00062 0.00032

Sr4 moved by 0.00224 0.00085 0.01481; energy -168580.064429
O1 -0.00107 -0.00034 0.00084
O2 -0.00014 -0.00102 0.00332
O3 0.00020 -0.00041 0.00326
O4 0.00119 0.00458 -0.00608
O5 0.00314 0.00420 -0.00662
O6 -0.00188 -0.00264 0.00431
O7 0.00127 0.00391 0.00088
O8 -0.00127 -0.00594 -0.00548
O9 0.01634 0.00839 0.01653
O10 0.00285 -0.00116 0.00873
O11 -0.00033 -0.00014 -0.00254
O12 -0.00180 0.00013 -0.00154
O13 -0.00007 -0.00592 0.00086
O14 0.00004 0.00115 -0.00334
O15 -0.00001 0.00097 -0.00003
O16 0.00251 -0.00035 0.00468
O17 -0.00089 -0.00062 0.00279
O18 0.00212 0.00366 -0.00985
O19 0.00119 0.00059 -0.00201
O20 -0.00124 -0.00054 -0.00117
O21 -0.00257 0.00028 -0.00379
O22 -0.00240 0.00186 -0.00045
O23 0.00034 0.00139 0.00207
O24 0.00115 -0.00032 0.00515
O25 0.00041 0.00050 -0.00397
O26 0.00029 0.01236 0.01868
O27 -0.00604 0.00302 -0.00771
O28 -0.00046 0.00078 -0.00430
O29 0.00167 0.00309 -0.00096
O30 -0.00070 0.00243 -0.00180
O31 0.00897 0.00121 0.01404
O32 0.00388 -0.00104 0.00577
O33 -0.00033 -0.00051 -0.00002
O34 -0.00130 -0.00002 -0.00153
O35 -0.00870 0.00232 0.01698
O36 -0.00317 -0.00176 -0.00815
Se1 -0.00155 -0.00033 -0.00707
Se2 -0.00454 -0.02373 0.00112
Se3 0.00162 0.00047 -0.00604
Se4 0.00434 0.00973 -0.00208
Se5 -0.00283 0.01441 0.01463
Se6 0.00162 -0.01359 0.00518
Se7 -0.00008 -0.00272 0.00232
Se8 0.01263 0.00176 0.02280
Se9 0.00182 -0.00125 0.00377
Se10 -0.00003 -0.00213 0.00397
Se11 0.00042 -0.00217 0.02845
Se12 0.00298 -0.00194 0.00601
Sr1 0.00212 0.00138 -0.00431
Sr2 0.00246 0.00862 -0.00610
Sr3 -0.00565 -0.00348 0.00058
Sr4 -0.03423 -0.01787 -0.12823
Cd1 0.00084 -0.00199 0.00316
Cd2 -0.00438 -0.00392 -0.00257
Cd3 0.01119 0.00103 0.00507
Cd4 -0.00106 -0.00150 0.01007
Eu1 -0.00275 0.00592 -0.00417
Eu2 0.00007 0.00021 0.00416
Eu3 0.00033 0.00072 0.00267
Eu4 0.00136 -0.00170 0.00902

Sr4 moved by -0.00224 -0.00085 -0.01481; energy -168580.064434
O1 0.00021 0.00082 -0.00074
O2 0.00054 0.00114 -0.00598
O3 0.00001 0.00062 -0.00253
O4 -0.00127 -0.00299 0.00636
O5 -0.00308 -0.00533 0.00708
O6 0.00271 0.00187 -0.00375
O7 -0.00068 -0.00337 -0.00124
O8 0.00145 0.00551 0.00558
O9 -0.01486 -0.00902 -0.01866
O10 -0.00274 0.00086 -0.00850
O11 -0.00114 0.00071 0.00255
O12 0.00066 0.00103 0.00343
O13 0.00081 0.00727 -0.00104
O14 -0.00072 -0.00038 0.00404
O15 -0.00049 0.00128 -0.00026
O16 -0.00105 0.00034 -0.00874
O17 0.00058 0.00013 -0.00353
O18 -0.00124 -0.00305 0.00973
O19 -0.00083 -0.00089 0.00158
O20 -0.00058 0.00087 0.00232
O21 0.00076 0.00010 0.00416
O22 0.00404 -0.00334 -0.00019
O23 -0.00063 0.00041 -0.00144
O24 -0.00204 0.00010 -0.00466
O25 -0.00158 -0.00102 0.00384
O26 -0.00036 -0.01550 -0.01849
O27 0.00580 -0.00207 0.00786
O28 -0.00064 -0.00015 0.00643
O29 -0.00225 -0.00195 0.00179
O30 -0.00050 -0.00088 0.00228
O31 -0.00920 0.00049 -0.01391
O32 -0.00196 -0.00194 -0.00763
O33 0.00160 0.00085 -0.00086
O34 0.00103 -0.00052 0.00386
O35 0.00879 -0.00288 -0.01786
O36 0.00305 -0.00086 0.00699
Se1 0.00493 -0.00118 0.00602
Se2 0.00520 0.02176 -0.00439
Se3 -0.00148 -0.00164 0.00745
Se4 -0.00839 -0.00584 0.00230
Se5 0.00006 -0.01224 -0.01278
Se6 -0.00380 0.01470 -0.00176
Se7 0.00368 0.00066 -0.00268
Se8 -0.01328 -0.00019 -0.01947
Se9 0.00189 -0.00058 -0.00542
Se10 0.00027 0.00208 -0.00714
Se11 -0.00035 0.00325 -0.02985
Se12 0.00033 -0.00023 -0.00494
Sr1 -0.00204 -0.00043 0.00513
Sr2 -0.00241 -0.00841 0.00685
Sr3 0.00484 0.00157 -0.00180
Sr4 0.03198 0.01785 0.12838
Cd1 -0.00136 0.00066 -0.00190
Cd2 0.00586 0.00386 0.00384
Cd3 -0.00959 -0.00074 -0.00479
Cd4 -0.00007 0.00217 -0.01034
Eu1 0.00177 -0.00604 0.00434
Eu2 -0.00078 0.00071 -0.00552
Eu3 -0.00039 0.00018 -0.00294
Eu4 -0.00109 -0.00017 -0.00849

Cd1 moved by 0.01500 -0.00004 0.00001; energy -168580.064746
O1 0.00503 0.00282 -0.00127
O2 0.00013 0.00018 -0.00119
O3 -0.00121 0.00021 0.00072
O4 0.00881 -0.00496 -0.00265
O5 -0.00158 0.00081 0.00044
O6 0.00403 0.00342 -0.00580
O7 -0.00113 -0.00004 -0.00048
O8 -0.00048 0.00083 0.00035
O9 -0.00079 0.00013 -0.00171
O10 -0.00167 0.00151 -0.00102
O11 -0.00508 0.00743 0.00312
O12 -0.00987 0.00364 -0.00117
O13 0.00155 0.00086 -0.00105
O14 0.00479 0.00085 0.00252
O15 0.00230 -0.00024 -0.00044
O16 -0.00143 0.00066 -0.00067
O17 0.00005 -0.00148 0.00040
O18 -0.00093 0.00087 -0.00016
O19 0.02334 -0.00455 0.01292
O20 0.01598 -0.00703 -0.00353
O21 -0.00618 -0.00225 -0.00714
O22 -0.00091 -0.00053 -0.00132
O23 0.00927 0.00642 -0.00538
O24 0.00443 0.00089 0.00563
O25 -0.00899 -0.00197 0.00485
O26 -0.00325 -0.00007 0.00172
O27 -0.00332 0.00072 0.00120
O28 0.00214 0.00248 -0.00299
O29 0.00069 0.00024 0.00085
O30 -0.00420 -0.00680 0.00440
O31 0.00266 0.00353 -0.00015
O32 -0.00038 -0.00816 -0.00851
O33 0.00938 0.00892 0.00042
O34 0.01165 -0.01014 0.00549
O35 0.00078 -0.00193 -0.00218
O36 0.00019 -0.00215 -0.00172
Se1 -0.00300 -0.01573 -0.00835
Se2 -0.00387 -0.00642 0.00607
Se3 0.00029 0.00019 0.00013
Se4 0.00691 -0.00099 0.02120
Se5 -0.00241 0.00160 0.00270
Se6 0.00126 0.00078 0.00119
Se7 -0.00039 0.00042 -0.00183
Se8 -0.00005 -0.00035 0.00184
Se9 0.02424 -0.01007 -0.00920
Se10 -0.02324 -0.01183 0.00085
Se11 0.00567 -0.00111 -0.00082
Se12 0.00684 0.02484 0.01038
Sr1 -0.00364 0.00236 -0.00071
Sr2 0.00139 -0.00221 0.00200
Sr3 0.00360 -0.00481 -0.00025
Sr4 0.00222 0.00016 0.00057
Cd1 -0.09029 0.01560 -0.01960
Cd2 -0.00237 0.00161 0.00288
Cd3 -0.00109 0.01195 -0.00192
Cd4 0.00064 0.00334 -0.00244
Eu1 0.01213 0.00051 -0.00651
Eu2 0.00896 -0.00057 0.00879
Eu3 0.00292 -0.00075 -0.00008
Eu4 -0.00258 -0.00361 -0.00140

Cd1 moved by -0.01500 0.00004 -0.00001; energy -168580.064749
O1 -0.00592 -0.00232 0.00140
O2 0.00026 -0.00004 -0.00150
O3 0.00142 0.00002 0.00000
O4 -0.00896 0.00621 0.00310
O5 0.00166 -0.00197 -0.00009
O6 -0.00317 -0.00411 0.00628
O7 0.00176 0.00060 0.00008
O8 0.00068 -0.00124 -0.00026
O9 0.00064 -0.00132 -0.00159
O10 0.00184 -0.00198 0.00134
O11 0.00358 -0.00675 -0.00306
O12 0.00868 -0.00245 0.00307
O13 -0.00086 0.00053 0.00086
O14 -0.00545 -0.00004 -0.00184
O15 -0.00285 0.00251 0.00014
O16 0.00286 -0.00060 -0.00350
O17 -0.00036 0.00101 -0.00114
O18 0.00187 -0.00029 0.00008
O19 -0.02346 0.00529 -0.01428
O20 -0.01961 0.00636 0.00454
O21 0.00439 0.00264 0.00754
O22 0.00254 -0.00094 0.00063
O23 -0.00982 -0.00435 0.00682
O24 -0.00530 -0.00112 -0.00514
O25 0.00774 0.00141 -0.00491
O26 0.00293 -0.00175 0.00043
O27 0.00305 0.00021 -0.00111
O28 -0.00322 -0.00181 0.00507
O29 -0.00125 0.00092 -0.00003
O30 0.00303 0.00839 -0.00393
O31 -0.00230 -0.00250 0.00094
O32 0.00234 0.00526 0.00667
O33 -0.00674 -0.00782 -0.00008
O34 -0.01180 0.00966 -0.00318
O35 0.00024 0.00088 0.00020
O36 -0.00036 -0.00043 0.00055
Se1 0.00647 0.01415 0.00727
Se2 0.00446 0.00452 -0.00967
Se3 -0.00016 -0.00138 0.00131
Se4 -0.01083 0.00477 -0.02101
Se5 -0.00016 0.00044 -0.00095
Se6 -0.00351 0.00041 0.00248
Se7 0.00399 -0.00256 0.00157
Se8 -0.00092 0.00187 0.00135
Se9 -0.02008 0.00805 0.00733
Se10 0.02342 0.01156 -0.00394
Se11 -0.00566 0.00244 -0.00010
Se12 -0.00362 -0.02723 -0.00939
Sr1 0.00375 -0.00141 0.00152
Sr2 -0.00135 0.00237 -0.00118
Sr3 -0.00446 0.00283 -0.00098
Sr4 -0.00399 0.00015 -0.00073
Cd1 0.09070 -0.01743 0.02001
Cd2 0.00384 -0.00165 -0.00152
Cd3 0.00281 -0.01159 0.00220
Cd4 -0.00177 -0.00261 0.00209
Eu1 -0.01320 -0.00061 0.00673
Eu2 -0.00970 0.00156 -0.01028
Eu3 -0.00298 0.00161 -0.00021
Eu4 0.00282 0.00173 0.00195

Cd1 moved by 0.00629 0.01362 0.00003; energy -168580.064787
O1 0.00359 -0.00435 -0.00595
O2 0.00002 -0.00122 0.00039
O3 -0.00024 -0.00046 0.00081
O4 -0.00459 0.01523 0.00938
O5 0.00158 -0.00336 -0.00037
O6 0.00499 0.00531 -0.00481
O7 0.00050 0.00077 -0.00060
O8 0.00105 -0.00140 -0.00067
O9 0.00069 -0.00121 -0.00119
O10 0.00681 -0.00497 0.00496
O11 -0.00072 0.00298 0.00036
O12 -0.00336 0.00214 0.00113
O13 -0.00028 0.00030 0.00116
O14 0.00279 0.00956 -0.00156
O15 -0.00208 0.00427 -0.00180
O16 0.00053 0.00054 -0.00261
O17 -0.00183 -0.00172 0.00095
O18 0.00043 0.00052 0.00021
O19 -0.00078 0.00800 -0.00361
O20 0.00829 -0.00127 -0.00323
O21 -0.00753 -0.00169 -0.00729
O22 0.00013 -0.00037 -0.00094
O23 0.00410 0.00802 -0.00163
O24 0.00022 0.00044 -0.00134
O25 -0.00138 0.00095 -0.00046
O26 -0.00096 -0.00098 0.00088
O27 -0.00264 -0.00138 0.00015
O28 0.00026 -0.00226 0.00944
O29 0.00174 0.00611 0.00107
O30 -0.00646 -0.00814 0.00437
O31 -0.00399 -0.00874 0.00170
O32 -0.00071 -0.00679 -0.00614
O33 0.00631 0.01268 -0.00186
O34 -0.00011 -0.01241 0.00744
O35 -0.00009 -0.00219 -0.00128
O36 -0.00103 -0.00403 -0.00102
Se1 -0.00587 -0.00116 0.00953
Se2 -0.00006 0.01664 -0.02582
Se3 0.00204 0.00248 -0.00095
Se4 0.00173 -0.00313 0.01748
Se5 -0.00044 0.00328 0.00055
Se6 -0.00044 -0.00005 0.00286
Se7 0.00075 -0.00999 0.00681
Se8 -0.00166 0.00186 0.00135
Se9 0.00324 -0.00712 -0.00159
Se10 -0.01171 0.02564 -0.01897
Se11 0.00020 0.00112 -0.00001
Se12 0.01639 0.02660 0.01041
Sr1 -0.00096 -0.00230 0.00062
Sr2 -0.00083 -0.00162 -0.00024
Sr3 -0.00250 0.00286 0.00050
Sr4 -0.00009 0.00390 -0.00116
Cd1 -0.02345 -0.08194 -0.00002
Cd2 0.00068 -0.00022 0.00090
Cd3 0.00870 0.01590 0.00404
Cd4 0.00443 -0.00002 -0.00493
Eu1 0.00552 -0.00399 -0.00627
Eu2 0.00098 -0.00695 0.00300
Eu3 0.00108 0.00303 0.00018
Eu4 -0.00302 0.00634 0.00566

Cd1 moved by -0.00629 -0.01362 -0.00003; energy -168580.064800
O1 -0.00437 0.00484 0.00596
O2 0.00039 0.00135 -0.00309
O3 0.00046 0.00067 -0.00009
O4 0.00519 -0.01524 -0.00871
O5 -0.00150 0.00223 0.00073
O6 -0.00413 -0.00602 0.00532
O7 0.00013 -0.00023 0.00019
O8 -0.00085 0.00099 0.00076
O9 -0.00085 0.00002 -0.00212
O10 -0.00672 0.00455 -0.00466
O11 -0.00072 -0.00245 -0.00035
O12 0.00227 -0.00100 0.00081
O13 0.00097 0.00108 -0.00135
O14 -0.00341 -0.00886 0.00189
O15 0.00154 -0.00200 0.00149
O16 0.00090 -0.00047 -0.00155
O17 0.00153 0.00123 -0.00170
O18 0.00052 0.00009 -0.00031
O19 0.00100 -0.00811 0.00297
O20 -0.01163 0.00089 0.00425
O21 0.00577 0.00204 0.00769
O22 0.00151 -0.00111 0.00024
O23 -0.00438 -0.00606 0.00226
O24 -0.00107 -0.00063 0.00185
O25 0.00024 -0.00148 0.00032
O26 0.00062 -0.00080 0.00126
O27 0.00232 0.00236 -0.00007
O28 -0.00133 0.00292 -0.00730
O29 -0.00231 -0.00494 -0.00024
O30 0.00530 0.00967 -0.00390
O31 0.00436 0.00982 -0.00092
O32 0.00268 0.00392 0.00433
O33 -0.00399 -0.01203 0.00181
O34 0.00007 0.01199 -0.00514
O35 0.00110 0.00115 -0.00070
O36 0.00086 0.00143 -0.00012
Se1 0.00921 -0.00064 -0.01056
Se2 0.00075 -0.01882 0.02248
Se3 -0.00193 -0.00366 0.00240
Se4 -0.00576 0.00690 -0.01743
Se5 -0.00214 -0.00123 0.00119
Se6 -0.00180 0.00125 0.00082
Se7 0.00286 0.00784 -0.00710
Se8 0.00068 -0.00036 0.00184
Se9 0.00037 0.00535 -0.00007
Se10 0.01147 -0.02547 0.01551
Se11 -0.00016 0.00012 -0.00088
Se12 -0.01341 -0.02900 -0.00948
Sr1 0.00105 0.00327 0.00019
Sr2 0.00090 0.00180 0.00107
Sr3 0.00165 -0.00479 -0.00176
Sr4 -0.00168 -0.00363 0.00100
Cd1 0.02298 0.08240 0.00117
Cd2 0.00079 0.00016 0.00043
Cd3 -0.00685 -0.01548 -0.00368
Cd4 -0.00547 0.00068 0.00457
Eu1 -0.00652 0.00395 0.00641
Eu2 -0.00167 0.00796 -0.00437
Eu3 -0.00116 -0.00213 -0.00045
Eu4 0.00334 -0.00828 -0.00517

Cd1 moved by 0.00224 0.00085 0.01481; energy -168580.064738
O1 -0.00327 -0.00767 0.00506
O2 0.00046 0.00002 -0.00469
O3 0.00002 0.00006 0.00016
O4 0.00098 0.00144 0.00601
O5 -0.00101 -0.00071 0.00297
O6 0.00091 0.00307 -0.00748
O7 0.00142 0.00102 -0.00248
O8 -0.00004 -0.00112 -0.00160
O9 -0.00152 -0.00050 -0.00565
O10 -0.00188 0.00130 0.00038
O11 0.00012 0.00042 0.00178
O12 0.00234 -0.00001 0.00612
O13 0.00077 0.00140 -0.00315
O14 0.00272 0.00389 -0.00363
O15 -0.00664 0.00496 -0.00715
O16 0.00224 0.00058 -0.00727
O17 0.00119 0.00117 -0.00144
O18 0.00087 0.00165 -0.00174
O19 0.01638 -0.00663 0.01752
O20 0.00249 -0.00012 0.00687
O21 -0.00138 -0.00060 0.00069
O22 0.00003 -0.00054 -0.00339
O23 -0.00503 -0.00585 0.01412
O24 -0.00486 -0.00145 -0.00886
O25 -0.00108 -0.00127 0.00089
O26 -0.00047 -0.00169 0.00583
O27 -0.00055 0.00017 0.00334
O28 -0.00011 0.00354 -0.00503
O29 0.00369 0.00721 -0.00365
O30 -0.00296 -0.00228 0.00468
O31 0.00139 0.00333 0.00157
O32 -0.00050 -0.00649 -0.00744
O33 0.00520 0.00627 0.00469
O34 0.00702 0.00417 0.00620
O35 0.00084 -0.00103 -0.00357
O36 -0.00059 -0.00077 -0.00277
Se1 0.00326 0.02185 0.01200
Se2 0.00140 -0.01311 0.00204
Se3 -0.00061 -0.00087 0.00282
Se4 0.00776 0.00062 0.01856
Se5 -0.00132 0.00062 0.00465
Se6 -0.00183 -0.00124 0.00751
Se7 0.00089 -0.01174 0.02341
Se8 0.00054 0.00029 0.00672
Se9 -0.00261 0.00004 -0.00805
Se10 -0.00727 -0.02179 0.00339
Se11 0.00234 0.00172 -0.00693
Se12 0.00623 0.00731 -0.00146
Sr1 -0.00056 -0.00232 0.01185
Sr2 0.00024 -0.00026 0.00506
Sr3 0.00086 0.00026 -0.00552
Sr4 -0.00066 0.00083 0.00246
Cd1 -0.03182 0.00390 -0.08896
Cd2 0.00237 -0.00118 0.01013
Cd3 0.00229 0.00805 -0.00848
Cd4 -0.00567 -0.00144 0.00026
Eu1 -0.00532 -0.00371 -0.00373
Eu2 0.01125 0.00134 0.00485
Eu3 0.00075 -0.00062 0.00257
Eu4 -0.00175 0.00457 -0.00306

Cd1 moved by -0.00224 -0.00085 -0.01481; energy -168580.064721
O1 0.00237 0.00809 -0.00489
O2 -0.00006 0.00010 0.00200
O3 0.00020 0.00015 0.00058
O4 -0.00110 0.00016 -0.00566
O5 0.00108 -0.00043 -0.00262
O6 -0.00014 -0.00377 0.00799
O7 -0.00082 -0.00046 0.00208
O8 0.00023 0.00070 0.00167
O9 0.00136 -0.00069 0.00233
O10 0.00203 -0.00175 -0.00004
O11 -0.00158 0.00013 -0.00179
O12 -0.00347 0.00116 -0.00419
O13 -0.00006 0.00002 0.00295
O14 -0.00328 -0.00387 0.00291
O15 0.00616 -0.00274 0.00691
O16 -0.00080 -0.00051 0.00311
O17 -0.00148 -0.00164 0.00071
O18 0.00008 -0.00105 0.00163
O19 -0.01694 0.00759 -0.01869
O20 -0.00440 0.00033 -0.00572
O21 -0.00046 0.00097 -0.00039
O22 0.00161 -0.00093 0.00268
O23 0.00365 0.00821 -0.01190
O24 0.00399 0.00120 0.00934
O25 -0.00007 0.00074 -0.00104
O26 0.00015 -0.00010 -0.00366
O27 0.00028 0.00079 -0.00325
O28 -0.00097 -0.00290 0.00708
O29 -0.00433 -0.00615 0.00453
O30 0.00174 0.00379 -0.00417
O31 -0.00101 -0.00227 -0.00074
O32 0.00245 0.00361 0.00564
O33 -0.00272 -0.00545 -0.00481
O34 -0.00730 -0.00464 -0.00394
O35 0.00017 -0.00003 0.00159
O36 0.00043 -0.00181 0.00158
Se1 0.00008 -0.02321 -0.01296
Se2 -0.00081 0.01106 -0.00568
Se3 0.00073 -0.00030 -0.00140
Se4 -0.01161 0.00323 -0.01851
Se5 -0.00127 0.00141 -0.00285
Se6 -0.00040 0.00244 -0.00382
Se7 0.00280 0.00965 -0.02415
Se8 -0.00152 0.00122 -0.00351
Se9 0.00625 -0.00183 0.00643
Se10 0.00746 0.02181 -0.00646
Se11 -0.00232 -0.00045 0.00600
Se12 -0.00294 -0.00939 0.00263
Sr1 0.00061 0.00322 -0.01095
Sr2 -0.00017 0.00041 -0.00426
Sr3 -0.00170 -0.00218 0.00425
Sr4 -0.00112 -0.00053 -0.00264
Cd1 0.03226 -0.00692 0.09024
Cd2 -0.00089 0.00120 -0.00880
Cd3 -0.00055 -0.00771 0.00870
Cd4 0.00460 0.00216 -0.00053
Eu1 0.00432 0.00360 0.00377
Eu2 -0.01211 -0.00038 -0.00620
Eu3 -0.00081 0.00150 -0.00281
Eu4 0.00203 -0.00653 0.00365

Cd2 moved by 0.01500 -0.00004 0.00001; energy -168580.064735
O1 0.00376 0.00366 -0.00665
O2 0.01043 -0.00567 -0.00503
O3 -0.00230 0.00226 -0.00149
O4 -0.00007 0.00058 0.00043
O5 -0.00122 -0.00078 -0.00005
O6 0.00487 0.00215 -0.00114
O7 -0.00105 0.00188 0.00003
O8 -0.00354 0.00528 0.00206
O9 -0.00788 0.00183 -0.00339
O10 -0.00117 -0.00019 0.00068
O11 -0.00137 0.00131 0.00036
O12 -0.00140 0.00144 0.00097
O13 -0.00533 -0.00824 0.00321
O14 0.00337 0.00196 -0.00173
O15 0.01687 -0.00602 0.00322
O16 -0.00218 0.00080 -0.00095
O17 0.00295 0.00360 -0.00124
O18 -0.00808 -0.00067 0.00406
O19 0.00091 -0.00090 -0.00005
O20 -0.00065 -0.00122 -0.00036
O21 -0.00061 -0.00071 -0.00162
O22 -0.00158 -0.00025 -0.00004
O23 -0.00141 -0.00659 -0.00598
O24 0.00533 0.00676 -0.00086
O25 -0.00189 0.00011 -0.00055
O26 -0.00230 -0.00040 0.00215
O27 -0.00155 0.00096 -0.00017
O28 0.00451 -0.00051 0.00189
O29 0.01713 0.00696 0.00696
O30 0.00066 0.00146 -0.00126
O31 0.00038 -0.00089 0.00143
O32 0.00834 0.00413 -0.00185
O33 0.00555 0.00045 0.00513
O34 0.00332 -0.00193 0.00013
O35 0.03225 0.00142 -0.00870
O36 -0.00548 -0.00201 -0.00909
Se1 0.01046 -0.00136 0.02033
Se2 0.00055 0.00008 -0.00249
Se3 -0.00547 -0.00786 0.01161
Se4 -0.00711 -0.01055 -0.00779
Se5 0.00691 0.02826 0.01635
Se6 0.00386 -0.00159 0.00058
Se7 -0.02609 -0.01527 0.00029
Se8 0.01766 -0.00589 -0.00433
Se9 0.00220 -0.00219 -0.00040
Se10 -0.00318 0.00243 -0.00300
Se11 0.00205 0.00085 -0.00085
Se12 0.00074 -0.00049 0.00284
Sr1 -0.00060 0.01094 -0.00050
Sr2 0.00456 -0.00322 0.00034
Sr3 0.00105 -0.00320 0.00087
Sr4 0.01147 0.00026 -0.00719
Cd1 -0.00337 0.00071 0.00266
Cd2 -0.09323 -0.00356 -0.01204
Cd3 -0.00291 0.00204 -0.00088
Cd4 0.00650 -0.00074 0.00703
Eu1 0.00238 -0.00053 0.00073
Eu2 0.00154 0.00325 -0.00303
Eu3 -0.00255 -0.00286 -0.00225
Eu4 0.00296 -0.00153 0.00058

Cd2 moved by -0.01500 0.00004 -0.00001; energy -168580.064722
O1 -0.00467 -0.00322 0.00684
O2 -0.01007 0.00628 0.00218
O3 0.00245 -0.00202 0.00218
O4 -0.00002 0.00101 -0.00011
O5 0.00130 -0.00036 0.00040
O6 -0.00404 -0.00289 0.00167
O7 0.00168 -0.00129 -0.00044
O8 0.00376 -0.00579 -0.00201
O9 0.00777 -0.00305 0.00009
O10 0.00129 -0.00027 -0.00039
O11 -0.00010 -0.00075 -0.00035
O12 0.00026 -0.00029 0.00093
O13 0.00600 0.00963 -0.00339
O14 -0.00404 -0.00121 0.00246
O15 -0.01750 0.00796 -0.00335
O16 0.00362 -0.00070 -0.00321
O17 -0.00322 -0.00403 0.00051
O18 0.00911 0.00129 -0.00422
O19 -0.00057 0.00055 -0.00037
O20 -0.00117 0.00154 0.00151
O21 -0.00120 0.00109 0.00197
O22 0.00321 -0.00120 -0.00067
O23 0.00111 0.00843 0.00666
O24 -0.00731 -0.00751 0.00022
O25 0.00073 -0.00064 0.00041
O26 0.00198 -0.00139 0.00001
O27 0.00128 0.00000 0.00024
O28 -0.00559 0.00112 0.00028
O29 -0.01719 -0.00644 -0.00545
O30 -0.00186 0.00010 0.00174
O31 0.00003 0.00198 -0.00063
O32 -0.00615 -0.00721 -0.00058
O33 -0.00426 -0.00012 -0.00593
O34 -0.00355 0.00136 0.00221
O35 -0.02870 -0.00084 0.00668
O36 0.00529 -0.00060 0.00789
Se1 -0.00712 -0.00019 -0.02156
Se2 0.00001 -0.00208 -0.00093
Se3 0.00559 0.00658 -0.01001
Se4 0.00309 0.01431 0.00782
Se5 -0.00937 -0.02603 -0.01452
Se6 -0.00610 0.00273 0.00310
Se7 0.02959 0.01339 -0.00073
Se8 -0.01894 0.00755 0.00765
Se9 0.00152 0.00038 -0.00127
Se10 0.00338 -0.00239 -0.00027
Se11 -0.00204 0.00042 -0.00005
Se12 0.00257 -0.00169 -0.00177
Sr1 0.00071 -0.01006 0.00132
Sr2 -0.00448 0.00343 0.00045
Sr3 -0.00187 0.00127 -0.00213
Sr4 -0.01318 0.00003 0.00691
Cd1 0.00285 -0.00203 -0.00145
Cd2 0.09282 0.00280 0.01446
Cd3 0.00463 -0.00175 0.00115
Cd4 -0.00760 0.00140 -0.00724
Eu1 -0.00339 0.00042 -0.00064
Eu2 -0.00223 -0.00234 0.00171
Eu3 0.00252 0.00371 0.00198
Eu4 -0.00269 -0.00037 -0.00001

Cd2 moved by 0.00629 0.01362 0.00003; energy -168580.064592
O1 0.00375 0.00512 -0.00557
O2 -0.00565 0.01736 0.00593
O3 0.00643 -0.00462 0.00535
O4 -0.00040 -0.00082 0.00217
O5 0.00015 0.00007 -0.00006
O6 0.00337 -0.00392 -0.00424
O7 0.00209 -0.00230 -0.00090
O8 0.00015 0.00203 -0.00012
O9 -0.00303 0.00100 -0.00179
O10 -0.00022 -0.00076 0.00085
O11 0.00031 -0.00140 -0.00070
O12 0.00051 -0.00023 0.00173
O13 -0.00775 -0.00967 0.00367
O14 0.00079 -0.00286 0.01073
O15 0.01155 -0.00402 0.00354
O16 -0.00006 -0.00014 -0.00244
O17 -0.00387 -0.00867 0.00132
O18 -0.00087 0.00164 -0.00045
O19 0.00164 0.00553 -0.00062
O20 -0.00145 -0.00210 0.00058
O21 -0.00179 -0.00218 -0.00145
O22 -0.00116 -0.00274 -0.00020
O23 -0.00161 -0.00395 -0.00358
O24 0.00356 0.00943 -0.00156
O25 -0.00060 -0.00094 0.00084
O26 -0.00060 -0.00054 0.00066
O27 -0.00101 0.00123 -0.00065
O28 0.00040 0.00924 0.00071
O29 0.00614 0.01037 0.00081
O30 -0.00123 0.00059 0.00157
O31 -0.00111 -0.00060 0.00186
O32 0.00571 0.00348 -0.00374
O33 0.00105 0.00051 -0.00174
O34 -0.00247 0.00256 -0.00027
O35 0.02459 0.00557 -0.00771
O36 -0.00650 -0.00126 -0.00934
Se1 0.00489 -0.00271 0.01439
Se2 0.00223 0.00201 -0.00392
Se3 -0.00217 0.01546 -0.02396
Se4 -0.00717 0.00285 0.00729
Se5 0.01726 0.03088 0.01585
Se6 -0.00127 0.00083 0.00224
Se7 -0.02192 0.02546 -0.02169
Se8 0.00141 -0.00444 0.00167
Se9 0.00074 0.00089 -0.00180
Se10 0.00058 -0.00810 0.00693
Se11 0.00077 -0.00026 0.00040
Se12 0.00307 0.00188 0.00107
Sr1 0.00846 0.01561 0.00492
Sr2 -0.00144 0.00404 0.00122
Sr3 -0.00134 -0.00239 -0.00147
Sr4 0.00479 -0.00427 -0.00647
Cd1 -0.00008 -0.00095 0.00023
Cd2 -0.04174 -0.10388 0.00561
Cd3 -0.00013 -0.00250 0.00087
Cd4 -0.00075 -0.00721 0.00194
Eu1 0.00000 0.00353 -0.00124
Eu2 0.00513 0.00087 -0.00550
Eu3 -0.00376 0.00821 0.00538
Eu4 0.00158 0.00218 0.00079

Cd2 moved by -0.00629 -0.01362 -0.00003; energy -168580.064588
O1 -0.00465 -0.00465 0.00573
O2 0.00529 -0.01588 -0.00896
O3 -0.00622 0.00483 -0.00463
O4 0.00030 0.00241 -0.00185
O5 -0.00007 -0.00120 0.00042
O6 -0.00263 0.00319 0.00489
O7 -0.00147 0.00284 0.00050
O8 0.00003 -0.00242 0.00020
O9 0.00285 -0.00217 -0.00154
O10 0.00032 0.00032 -0.00057
O11 -0.00177 0.00196 0.00071
O12 -0.00164 0.00138 0.00018
O13 0.00839 0.01110 -0.00383
O14 -0.00149 0.00361 -0.01008
O15 -0.01282 0.00506 -0.00317
O16 0.00151 0.00021 -0.00172
O17 0.00361 0.00821 -0.00204
O18 0.00179 -0.00104 0.00036
O19 -0.00129 -0.00589 0.00017
O20 -0.00037 0.00242 0.00057
O21 -0.00003 0.00255 0.00179
O22 0.00283 0.00125 -0.00051
O23 0.00130 0.00575 0.00422
O24 -0.00515 -0.00976 0.00141
O25 -0.00057 0.00039 -0.00096
O26 0.00028 -0.00125 0.00149
O27 0.00074 -0.00026 0.00073
O28 -0.00159 -0.00857 0.00177
O29 -0.00674 -0.00944 0.00010
O30 0.00003 0.00097 -0.00108
O31 0.00152 0.00171 -0.00107
O32 -0.00377 -0.00646 0.00191
O33 0.00023 -0.00020 0.00091
O34 0.00223 -0.00312 0.00262
O35 -0.02118 -0.00550 0.00572
O36 0.00627 -0.00130 0.00812
Se1 -0.00144 0.00114 -0.01547
Se2 -0.00165 -0.00403 0.00049
Se3 0.00215 -0.01652 0.02529
Se4 0.00324 0.00111 -0.00726
Se5 -0.01942 -0.02860 -0.01396
Se6 -0.00101 0.00039 0.00143
Se7 0.02603 -0.02779 0.02172
Se8 -0.00231 0.00592 0.00152
Se9 0.00299 -0.00269 0.00013
Se10 -0.00036 0.00814 -0.01015
Se11 -0.00076 0.00153 -0.00130
Se12 0.00024 -0.00406 0.00002
Sr1 -0.00849 -0.01480 -0.00419
Sr2 0.00152 -0.00387 -0.00042
Sr3 0.00050 0.00043 0.00020
Sr4 -0.00657 0.00451 0.00627
Cd1 -0.00044 -0.00035 0.00102
Cd2 0.04267 0.10285 -0.00471
Cd3 0.00185 0.00276 -0.00059
Cd4 -0.00036 0.00786 -0.00223
Eu1 -0.00101 -0.00361 0.00133
Eu2 -0.00589 0.00009 0.00419
Eu3 0.00364 -0.00730 -0.00560
Eu4 -0.00129 -0.00411 -0.00024

Cd2 moved by 0.00224 0.00085 0.01481; energy -168580.064813
O1 0.00220 0.00402 -0.00949
O2 0.00201 0.00009 0.00486
O3 -0.00248 0.00225 0.00032
O4 0.00026 0.00105 -0.00314
O5 0.00087 0.00023 -0.00200
O6 -0.00258 -0.00748 0.00391
O7 -0.00060 0.00023 0.00279
O8 0.00076 0.00011 0.00191
O9 0.00206 -0.00101 0.00329
O10 0.00002 -0.00022 -0.00007
O11 -0.00090 -0.00059 -0.00173
O12 -0.00220 0.00061 -0.00344
O13 -0.00200 -0.00143 0.00349
O14 0.00096 0.00398 -0.00633
O15 0.00388 0.00269 0.00731
O16 -0.00025 -0.00059 0.00276
O17 0.00112 0.00327 0.00071
O18 -0.00026 -0.00049 0.00076
O19 0.00319 0.00678 -0.00576
O20 -0.00048 -0.00005 -0.00206
O21 -0.00204 0.00010 -0.00224
O22 0.00086 -0.00096 0.00235
O23 -0.00157 -0.00573 -0.00595
O24 0.00113 0.00543 0.00172
O25 -0.00044 0.00156 -0.00243
O26 0.00049 -0.00029 -0.00384
O27 -0.00103 0.00083 -0.00263
O28 -0.00107 0.00573 0.00207
O29 0.00840 0.00224 0.01246
O30 0.00022 0.00155 -0.00331
O31 0.00151 0.00225 -0.00085
O32 0.00050 -0.00930 0.00365
O33 -0.00367 -0.00026 -0.00948
O34 -0.00721 0.00233 -0.00597
O35 0.00455 0.00146 0.00483
O36 -0.00100 -0.00255 0.00053
Se1 0.01019 -0.00117 0.02162
Se2 -0.00057 -0.00170 0.00036
Se3 0.00197 -0.01571 0.00618
Se4 0.00117 0.02014 0.01263
Se5 0.00520 0.00903 -0.00146
Se6 0.00096 0.00133 -0.00484
Se7 -0.00325 -0.02773 0.00561
Se8 -0.00364 0.00156 -0.00542
Se9 0.00291 -0.00182 0.00510
Se10 0.00275 -0.00926 0.02448
Se11 -0.00050 -0.00132 0.00510
Se12 0.00176 -0.00156 0.00479
Sr1 0.00185 0.00731 -0.00701
Sr2 0.00165 0.00087 -0.00450
Sr3 -0.00027 -0.00119 0.00419
Sr4 -0.00543 -0.00307 -0.00338
Cd1 0.00153 -0.00129 0.01002
Cd2 -0.02628 0.00538 -0.07996
Cd3 0.00057 -0.00226 0.01074
Cd4 0.00899 0.00182 0.00436
Eu1 -0.00031 0.00040 0.00260
Eu2 -0.00539 -0.00142 0.00085
Eu3 -0.00209 0.00597 -0.00396
Eu4 0.00096 -0.00214 0.00286

Cd2 moved by -0.00224 -0.00085 -0.01481; energy -168580.064792
O1 -0.00306 -0.00356 0.00965
O2 -0.00162 0.00011 -0.00761
O3 0.00266 -0.00203 0.00034
O4 -0.00035 0.00055 0.00346
O5 -0.00078 -0.00137 0.00236
O6 0.00343 0.00683 -0.00341
O7 0.00123 0.00033 -0.00320
O8 -0.00057 -0.00052 -0.00182
O9 -0.00221 -0.00018 -0.00662
O10 0.00009 -0.00023 0.00034
O11 -0.00056 0.00116 0.00176
O12 0.00107 0.00054 0.00536
O13 0.00272 0.00289 -0.00370
O14 -0.00164 -0.00322 0.00710
O15 -0.00438 -0.00067 -0.00748
O16 0.00170 0.00067 -0.00695
O17 -0.00138 -0.00372 -0.00150
O18 0.00119 0.00108 -0.00084
O19 -0.00279 -0.00705 0.00526
O20 -0.00133 0.00039 0.00323
O21 0.00022 0.00027 0.00262
O22 0.00078 -0.00052 -0.00305
O23 0.00129 0.00757 0.00659
O24 -0.00323 -0.00609 -0.00210
O25 -0.00074 -0.00210 0.00232
O26 -0.00082 -0.00150 0.00600
O27 0.00075 0.00013 0.00273
O28 -0.00032 -0.00422 0.00165
O29 -0.00824 -0.00186 -0.01094
O30 -0.00144 -0.00002 0.00381
O31 -0.00112 -0.00118 0.00163
O32 0.00222 0.00601 -0.00664
O33 0.00496 0.00060 0.00869
O34 0.00689 -0.00286 0.00826
O35 -0.00359 -0.00247 -0.00681
O36 0.00086 -0.00006 -0.00162
Se1 -0.00692 -0.00042 -0.02280
Se2 0.00114 -0.00032 -0.00377
Se3 -0.00189 0.01462 -0.00449
Se4 -0.00511 -0.01654 -0.01271
Se5 -0.00777 -0.00710 0.00304
Se6 -0.00321 -0.00014 0.00855
Se7 0.00679 0.02551 -0.00609
Se8 0.00273 -0.00007 0.00859
Se9 0.00081 0.00000 -0.00680
Se10 -0.00257 0.00930 -0.02726
Se11 0.00049 0.00258 -0.00602
Se12 0.00156 -0.00060 -0.00376
Sr1 -0.00176 -0.00642 0.00791
Sr2 -0.00158 -0.00072 0.00534
Sr3 -0.00057 -0.00073 -0.00543
Sr4 0.00364 0.00338 0.00328
Cd1 -0.00205 -0.00008 -0.00879
Cd2 0.02786 -0.00441 0.08097
Cd3 0.00119 0.00259 -0.01051
Cd4 -0.00997 -0.00113 -0.00469
Eu1 -0.00069 -0.00052 -0.00249
Eu2 0.00466 0.00234 -0.00225
Eu3 0.00201 -0.00505 0.00363
Eu4 -0.00070 0.00023 -0.00234

Cd3 moved by 0.01500 -0.00004 0.00001; energy -168580.064658
O1 0.01676 -0.00501 0.00295
O2 -0.00040 0.00119 0.00033
O3 -0.00072 0.00211 0.00135
O4 -0.00136 -0.00449 0.00733
O5 -0.00941 -0.00633 -0.00016
O6 0.00110 -0.00099 -0.00080
O7 -0.00020 0.00034 -0.00012
O8 -0.00117 0.00010 0.00099
O9 -0.00155 -0.00012 -0.00094
O10 -0.00872 0.00007 -0.00161
O11 -0.00221 0.00073 0.00012
O12 -0.00135 0.00246 0.00046
O13 0.00098 0.00008 -0.00089
O14 0.00047 -0.00109 0.00077
O15 0.00039 0.00006 0.00046
O16 -0.00126 0.00061 -0.00166
O17 0.00181 0.00266 -0.00014
O18 -0.00215 0.00032 0.00351
O19 -0.00373 -0.00307 -0.00137
O20 0.00076 0.00373 0.00027
O21 -0.00101 0.00168 -0.00335
O22 0.00024 -0.00039 -0.00032
O23 -0.00141 -0.00907 -0.00095
O24 0.00290 -0.00334 0.00923
O25 -0.00040 0.00184 0.00072
O26 -0.00779 0.00387 -0.00383
O27 0.00773 0.00354 -0.00913
O28 -0.00108 0.00040 -0.00455
O29 0.00009 -0.00024 -0.00041
O30 0.01396 -0.00468 -0.00206
O31 0.00999 -0.00083 0.00635
O32 0.00483 0.00337 -0.00364
O33 0.00873 0.00609 0.00096
O34 0.00547 0.00289 0.00675
O35 0.00190 -0.00062 -0.00238
O36 0.00200 -0.00178 0.00036
Se1 0.01446 0.01822 -0.01921
Se2 0.01412 0.01407 -0.00496
Se3 -0.00238 -0.00710 -0.00398
Se4 -0.00600 -0.00663 -0.00047
Se5 -0.00283 0.00122 0.00147
Se6 -0.00058 0.00012 0.00125
Se7 0.00107 0.00002 -0.00040
Se8 0.00158 0.00130 -0.00098
Se9 0.00138 -0.00258 -0.00048
Se10 0.01443 0.00223 0.01296
Se11 0.02791 -0.00376 0.00030
Se12 -0.00870 -0.00701 0.00813
Sr1 -0.00145 0.00431 -0.00015
Sr2 0.00227 0.00021 0.00167
Sr3 0.01110 -0.00712 0.00083
Sr4 0.00687 -0.00227 0.00947
Cd1 -0.00219 0.00874 0.00178
Cd2 -0.00302 0.00064 0.00089
Cd3 -0.10322 -0.00788 -0.00213
Cd4 -0.00745 -0.00156 -0.00515
Eu1 0.00305 -0.00346 0.00129
Eu2 0.00213 -0.00116 -0.00115
Eu3 0.00133 -0.00096 0.00008
Eu4 0.00187 0.00435 -0.00572

Cd3 moved by -0.01500 0.00004 -0.00001; energy -168580.064627
O1 -0.02078 0.00536 -0.00186
O2 0.00079 -0.00106 -0.00300
O3 0.00090 -0.00190 -0.00062
O4 0.00127 0.00604 -0.00701
O5 0.00948 0.00519 0.00055
O6 -0.00028 0.00022 0.00140
O7 0.00083 0.00022 -0.00029
O8 0.00136 -0.00053 -0.00091
O9 0.00139 -0.00107 -0.00238
O10 0.00887 -0.00052 0.00189
O11 0.00075 -0.00018 -0.00010
O12 0.00022 -0.00132 0.00145
O13 -0.00029 0.00132 0.00069
O14 -0.00115 0.00185 -0.00007
O15 -0.00090 0.00219 -0.00077
O16 0.00271 -0.00053 -0.00253
O17 -0.00211 -0.00313 -0.00059
O18 0.00310 0.00029 -0.00360
O19 0.00405 0.00277 0.00097
O20 -0.00256 -0.00333 0.00090
O21 -0.00082 -0.00129 0.00367
O22 0.00139 -0.00108 -0.00040
O23 0.00113 0.01099 0.00158
O24 -0.00379 0.00317 -0.00885
O25 -0.00077 -0.00236 -0.00083
O26 0.00736 -0.00557 0.00601
O27 -0.00659 -0.00284 0.00792
O28 -0.00007 0.00027 0.00668
O29 -0.00070 0.00136 0.00122
O30 -0.01526 0.00684 0.00236
O31 -0.00871 0.00299 -0.00490
O32 -0.00279 -0.00627 0.00191
O33 -0.00728 -0.00566 -0.00175
O34 -0.00585 -0.00357 -0.00480
O35 -0.00088 -0.00043 0.00040
O36 -0.00215 -0.00081 -0.00153
Se1 -0.01132 -0.01991 0.01841
Se2 -0.01347 -0.01601 0.00160
Se3 0.00255 0.00590 0.00541
Se4 0.00179 0.01052 0.00033
Se5 0.00025 0.00081 0.00031
Se6 -0.00167 0.00106 0.00245
Se7 0.00256 -0.00207 0.00006
Se8 -0.00256 0.00021 0.00418
Se9 0.00232 0.00079 -0.00118
Se10 -0.01409 -0.00239 -0.01638
Se11 -0.02759 0.00490 -0.00150
Se12 0.01192 0.00467 -0.00695
Sr1 0.00157 -0.00340 0.00099
Sr2 -0.00222 -0.00002 -0.00086
Sr3 -0.01199 0.00530 -0.00211
Sr4 -0.00863 0.00256 -0.00951
Cd1 0.00172 -0.01010 -0.00057
Cd2 0.00454 -0.00068 0.00042
Cd3 0.10597 0.00696 0.00273
Cd4 0.00631 0.00226 0.00484
Eu1 -0.00406 0.00332 -0.00120
Eu2 -0.00285 0.00209 -0.00020
Eu3 -0.00139 0.00185 -0.00034
Eu4 -0.00160 -0.00623 0.00620

Cd3 moved by 0.00629 0.01362 0.00003; energy -168580.064527
O1 0.00711 0.00341 0.00019
O2 0.00125 0.00086 -0.00640
O3 0.00285 -0.00152 -0.00067
O4 -0.00408 -0.00742 0.00806
O5 -0.00221 0.00023 0.00072
O6 -0.00438 -0.00843 0.00811
O7 0.00081 -0.00067 0.00022
O8 -0.00043 0.00065 0.00067
O9 -0.00098 -0.00001 -0.00163
O10 -0.01088 -0.00085 -0.00284
O11 -0.00005 -0.00258 -0.00063
O12 0.00195 -0.00179 -0.00005
O13 0.00011 -0.00010 -0.00069
O14 -0.00162 -0.00187 0.00252
O15 -0.00056 0.00005 0.00096
O16 0.00083 -0.00002 -0.00105
O17 0.00091 -0.00225 -0.00228
O18 0.00008 0.00042 0.00071
O19 -0.00415 -0.00224 -0.00117
O20 -0.00120 -0.00904 -0.00093
O21 0.00388 -0.00318 0.00729
O22 0.00142 -0.00161 0.00040
O23 -0.00331 -0.00377 0.00042
O24 -0.00095 -0.00073 0.00462
O25 0.00065 -0.00037 -0.00011
O26 0.00045 0.00179 -0.00195
O27 0.00292 0.00588 -0.00306
O28 -0.00245 0.00226 -0.00460
O29 -0.00058 -0.00110 0.00038
O30 -0.00716 0.00899 0.00442
O31 0.01004 0.00156 0.00644
O32 0.00493 0.00681 0.00656
O33 0.01436 0.03106 0.00258
O34 0.00113 0.01173 0.01105
O35 0.00118 0.00161 -0.00124
O36 0.00077 0.00028 0.00086
Se1 0.01153 0.00546 -0.00931
Se2 0.02029 0.02294 -0.00412
Se3 -0.00678 0.00210 0.00973
Se4 -0.01676 0.01671 -0.03242
Se5 -0.00152 -0.00002 0.00032
Se6 -0.00225 0.00128 0.00048
Se7 0.00234 0.00098 -0.00245
Se8 0.00031 -0.00018 0.00092
Se9 -0.00052 0.00387 0.00199
Se10 0.01448 -0.00493 0.00661
Se11 0.00452 -0.00240 0.00253
Se12 0.00328 0.02211 -0.01792
Sr1 0.00267 0.00504 -0.00043
Sr2 0.00010 0.00348 0.00157
Sr3 -0.00162 -0.00448 -0.00086
Sr4 0.00141 -0.00728 0.00523
Cd1 0.00957 0.01399 0.00607
Cd2 0.00087 -0.00316 -0.00152
Cd3 -0.05013 -0.10920 -0.00152
Cd4 -0.00529 -0.00126 0.00204
Eu1 -0.00249 0.00438 0.00251
Eu2 0.00051 0.00336 -0.00212
Eu3 -0.00156 -0.00058 -0.00042
Eu4 0.00433 -0.00020 -0.00484

Cd3 moved by -0.00629 -0.01362 -0.00003; energy -168580.064505
O1 -0.00865 -0.00286 0.00020
O2 -0.00085 -0.00073 0.00370
O3 -0.00263 0.00174 0.00141
O4 0.00396 0.00897 -0.00774
O5 0.00234 -0.00129 -0.00035
O6 0.00523 0.00771 -0.00757
O7 -0.00019 0.00122 -0.00063
O8 0.00062 -0.00106 -0.00059
O9 0.00082 -0.00116 -0.00169
O10 0.01096 0.00042 0.00311
O11 -0.00142 0.00317 0.00066
O12 -0.00310 0.00295 0.00197
O13 0.00059 0.00151 0.00048
O14 0.00094 0.00263 -0.00180
O15 0.00006 0.00219 -0.00126
O16 0.00060 0.00009 -0.00312
O17 -0.00118 0.00179 0.00154
O18 0.00088 0.00019 -0.00083
O19 0.00450 0.00190 0.00076
O20 -0.00057 0.00937 0.00208
O21 -0.00566 0.00355 -0.00692
O22 0.00022 0.00013 -0.00111
O23 0.00306 0.00554 0.00019
O24 0.00009 0.00049 -0.00413
O25 -0.00185 -0.00020 0.00000
O26 -0.00075 -0.00360 0.00416
O27 -0.00308 -0.00501 0.00311
O28 0.00133 -0.00162 0.00669
O29 -0.00002 0.00220 0.00043
O30 0.00540 -0.00653 -0.00423
O31 -0.00793 0.00094 -0.00460
O32 -0.00297 -0.00987 -0.00834
O33 -0.01331 -0.03464 -0.00262
O34 -0.00168 -0.01239 -0.00939
O35 -0.00017 -0.00266 -0.00075
O36 -0.00094 -0.00285 -0.00204
Se1 -0.00817 -0.00684 0.00823
Se2 -0.01950 -0.02473 0.00085
Se3 0.00685 -0.00330 -0.00826
Se4 0.01291 -0.01311 0.03278
Se5 -0.00105 0.00205 0.00147
Se6 0.00001 -0.00007 0.00321
Se7 0.00127 -0.00301 0.00209
Se8 -0.00129 0.00167 0.00230
Se9 0.00429 -0.00568 -0.00370
Se10 -0.01416 0.00490 -0.00980
Se11 -0.00468 0.00367 -0.00351
Se12 -0.00015 -0.02409 0.01884
Sr1 -0.00258 -0.00410 0.00128
Sr2 -0.00003 -0.00332 -0.00073
Sr3 0.00081 0.00250 -0.00041
Sr4 -0.00318 0.00751 -0.00540
Cd1 -0.01022 -0.01543 -0.00492
Cd2 0.00061 0.00312 0.00285
Cd3 0.05167 0.11124 0.00051
Cd4 0.00421 0.00199 -0.00230
Eu1 0.00148 -0.00444 -0.00242
Eu2 -0.00124 -0.00239 0.00077
Eu3 0.00149 0.00146 0.00016
Eu4 -0.00403 -0.00176 0.00534

Cd3 moved by 0.00224 0.00085 0.01481; energy -168580.064859
O1 0.00259 0.00021 0.00466
O2 0.00176 -0.00077 -0.00868
O3 0.00364 -0.00329 0.00098
O4 -0.00141 -0.00251 0.00895
O5 0.00292 0.00283 0.00327
O6 0.00246 0.00291 -0.00158
O7 -0.00014 0.00019 -0.00191
O8 -0.00003 -0.00015 -0.00188
O9 -0.00215 0.00005 -0.00529
O10 -0.00661 -0.00006 -0.00063
O11 -0.00089 0.00095 0.00081
O12 -0.00029 0.00058 0.00428
O13 0.00163 0.00194 -0.00346
O14 0.00028 -0.00021 -0.00138
O15 -0.00105 0.00120 -0.00260
O16 0.00033 0.00074 -0.00400
O17 0.00016 -0.00465 -0.00222
O18 0.00226 0.00104 -0.00304
O19 -0.00672 -0.00666 0.00056
O20 -0.00057 0.00376 0.00267
O21 -0.00196 0.00120 -0.00125
O22 0.00012 -0.00050 -0.00260
O23 0.00082 0.00241 0.00235
O24 0.00211 0.00058 -0.00065
O25 -0.00144 -0.00285 0.00067
O26 -0.00250 -0.00105 0.01173
O27 -0.00224 -0.00175 0.01589
O28 -0.00322 0.00264 -0.01052
O29 -0.00108 -0.00133 -0.00329
O30 0.00341 0.00021 0.00461
O31 0.00599 -0.00189 0.00863
O32 -0.00347 0.01332 -0.00689
O33 0.00535 0.00179 0.00923
O34 -0.00318 0.01160 0.02221
O35 0.00023 -0.00289 -0.00575
O36 -0.00157 0.00144 -0.00660
Se1 -0.00377 -0.00370 -0.00017
Se2 0.01000 0.01087 -0.00598
Se3 -0.00686 0.00932 0.00982
Se4 -0.00082 -0.02390 -0.00409
Se5 -0.00015 0.00067 0.00901
Se6 -0.00040 0.00035 0.00555
Se7 0.00270 -0.00048 0.00307
Se8 -0.00019 -0.00057 0.00662
Se9 0.00253 0.00129 -0.00496
Se10 0.03056 -0.00370 0.01258
Se11 -0.01113 0.00437 -0.01428
Se12 -0.00078 -0.01346 0.00465
Sr1 -0.00101 0.00069 0.00366
Sr2 0.00015 -0.00078 0.00427
Sr3 0.00217 -0.00253 -0.00712
Sr4 0.00840 -0.00090 0.00514
Cd1 -0.00190 0.00654 -0.00743
Cd2 -0.00074 0.00110 0.01129
Cd3 -0.01773 -0.00722 -0.07339
Cd4 -0.00657 0.00460 0.01212
Eu1 -0.00005 0.00074 -0.00431
Eu2 0.00108 0.00170 0.00232
Eu3 0.00113 -0.00128 0.00397
Eu4 -0.00219 -0.00474 0.00037

Cd3 moved by -0.00224 -0.00085 -0.01481; energy -168580.064837
O1 -0.00340 0.00021 -0.00451
O2 -0.00135 0.00087 0.00597
O3 -0.00338 0.00347 -0.00023
O4 0.00132 0.00408 -0.00864
O5 -0.00281 -0.00394 -0.00291
O6 -0.00158 -0.00360 0.00217
O7 0.00076 0.00035 0.00151
O8 0.00024 -0.00027 0.00196
O9 0.00199 -0.00123 0.00197
O10 0.00675 -0.00038 0.00093
O11 -0.00057 -0.00039 -0.00080
O12 -0.00085 0.00057 -0.00237
O13 -0.00095 -0.00056 0.00328
O14 -0.00095 0.00099 0.00206
O15 0.00056 0.00106 0.00230
O16 0.00110 -0.00067 -0.00015
O17 -0.00047 0.00412 0.00148
O18 -0.00130 -0.00044 0.00292
O19 0.00716 0.00643 -0.00100
O20 -0.00123 -0.00337 -0.00151
O21 0.00012 -0.00081 0.00154
O22 0.00151 -0.00098 0.00189
O23 -0.00113 -0.00062 -0.00169
O24 -0.00291 -0.00081 0.00119
O25 0.00026 0.00232 -0.00080
O26 0.00216 -0.00073 -0.00953
O27 0.00279 0.00259 -0.01628
O28 0.00211 -0.00200 0.01267
O29 0.00049 0.00248 0.00410
O30 -0.00463 0.00154 -0.00415
O31 -0.00498 0.00354 -0.00768
O32 0.00543 -0.01601 0.00531
O33 -0.00392 -0.00135 -0.00992
O34 0.00184 -0.01331 -0.02230
O35 0.00078 0.00182 0.00375
O36 0.00139 -0.00406 0.00545
Se1 0.00722 0.00225 -0.00106
Se2 -0.00943 -0.01286 0.00262
Se3 0.00689 -0.01035 -0.00833
Se4 -0.00335 0.02728 0.00376
Se5 -0.00243 0.00141 -0.00725
Se6 -0.00183 0.00084 -0.00187
Se7 0.00090 -0.00160 -0.00339
Se8 -0.00080 0.00207 -0.00341
Se9 0.00120 -0.00311 0.00332
Se10 -0.03067 0.00357 -0.01598
Se11 0.01105 -0.00312 0.01334
Se12 0.00402 0.01123 -0.00340
Sr1 0.00111 0.00026 -0.00284
Sr2 -0.00009 0.00095 -0.00346
Sr3 -0.00296 0.00057 0.00587
Sr4 -0.01004 0.00120 -0.00529
Cd1 0.00138 -0.00790 0.00875
Cd2 0.00219 -0.00114 -0.00991
Cd3 0.01916 0.00811 0.07639
Cd4 0.00559 -0.00398 -0.01256
Eu1 -0.00094 -0.00082 0.00437
Eu2 -0.00182 -0.00077 -0.00366
Eu3 -0.00119 0.00219 -0.00421
Eu4 0.00247 0.00281 0.00020

Cd4 moved by 0.01500 -0.00004 0.00001; energy -168580.064633
O1 -0.00283 0.00019 0.00321
O2 -0.00211 0.00065 -0.00095
O3 -0.00064 0.00052 0.00033
O4 0.00081 -0.00050 0.00031
O5 -0.00387 -0.00410 -0.00082
O6 0.00081 -0.00117 -0.00045
O7 0.00229 0.00292 0.00012
O8 -0.00166 -0.00987 -0.00063
O9 0.00307 -0.00387 0.00663
O10 0.00074 -0.00098 0.00048
O11 0.00050 0.00410 -0.00042
O12 -0.00088 0.00203 -0.00277
O13 0.00141 0.00060 -0.00181
O14 -0.00201 -0.00432 0.00737
O15 -0.00929 0.00117 -0.00152
O16 -0.00001 0.00113 -0.00009
O17 -0.00072 -0.00011 -0.00039
O18 0.01389 -0.00306 0.00452
O19 -0.00881 -0.00559 0.00026
O20 -0.00225 0.00045 0.00065
O21 -0.00168 0.00219 -0.00024
O22 -0.00010 0.00104 0.00060
O23 -0.00120 0.00106 0.00132
O24 -0.00164 0.00053 0.00109
O25 0.01588 -0.01008 -0.00128
O26 -0.00046 -0.00044 -0.00416
O27 0.00518 0.00348 0.00393
O28 -0.00806 0.00429 -0.00425
O29 0.01154 0.00143 0.01053
O30 -0.00036 0.00287 0.00082
O31 0.00060 -0.00044 -0.00037
O32 0.00212 -0.00164 -0.00275
O33 0.00253 -0.00087 0.00073
O34 0.01112 0.00168 -0.01119
O35 0.00267 0.00409 -0.00385
O36 0.00544 0.00250 0.00022
Se1 0.00343 -0.00021 -0.00299
Se2 -0.00017 -0.00009 -0.00187
Se3 0.00074 -0.00120 0.00043
Se4 -0.00340 0.00254 0.00079
Se5 -0.00292 -0.00854 0.00289
Se6 -0.00334 -0.00584 -0.00291
Se7 0.01608 0.01454 -0.00388
Se8 0.01195 0.01833 -0.01697
Se9 -0.00867 -0.00710 0.00781
Se10 0.02794 -0.00414 -0.00167
Se11 0.01432 0.00280 0.01386
Se12 0.00121 -0.00279 0.00093
Sr1 0.00247 0.00054 0.00161
Sr2 -0.00173 0.00406 -0.00036
Sr3 0.00190 -0.00262 -0.00094
Sr4 -0.00450 0.00065 -0.00005
Cd1 0.00095 0.00422 -0.00502
Cd2 0.00778 -0.00347 0.00935
Cd3 -0.00599 -0.00189 -0.00487
Cd4 -0.10533 -0.00061 -0.00527
Eu1 0.00088 -0.00141 0.00037
Eu2 0.01191 -0.00598 0.00101
Eu3 0.00383 -0.00285 0.00087
Eu4 -0.00142 0.00922 0.00164

Cd4 moved by -0.01500 0.00004 -0.00001; energy -168580.064651
O1 0.00192 0.00028 -0.00309
O2 0.00249 -0.00053 -0.00172
O3 0.00084 -0.00031 0.00041
O4 -0.00090 0.00210 0.00000
O5 0.00400 0.00296 0.00116
O6 0.00005 0.00045 0.00099
O7 -0.00168 -0.00238 -0.00054
O8 0.00183 0.00935 0.00073
O9 -0.00321 0.00264 -0.00985
O10 -0.00062 0.00053 -0.00020
O11 -0.00197 -0.00360 0.00043
O12 -0.00024 -0.00090 0.00475
O13 -0.00068 0.00085 0.00155
O14 0.00134 0.00513 -0.00666
O15 0.00874 0.00109 0.00123
O16 0.00145 -0.00106 -0.00410
O17 0.00041 -0.00038 -0.00035
O18 -0.01029 0.00390 -0.00532
O19 0.00919 0.00529 -0.00073
O20 0.00043 -0.00010 0.00050
O21 -0.00014 -0.00180 0.00062
O22 0.00177 -0.00253 -0.00130
O23 0.00091 0.00078 -0.00067
O24 0.00075 -0.00074 -0.00061
O25 -0.01697 0.00882 0.00142
O26 0.00016 -0.00138 0.00630
O27 -0.00533 -0.00239 -0.00350
O28 0.00705 -0.00373 0.00634
O29 -0.01318 -0.00145 -0.01072
O30 -0.00085 -0.00134 -0.00032
O31 -0.00019 0.00154 0.00115
O32 -0.00015 -0.00124 0.00092
O33 -0.00124 0.00119 -0.00153
O34 -0.01295 -0.00187 0.01509
O35 -0.00173 -0.00516 0.00179
O36 -0.00571 -0.00534 -0.00138
Se1 0.00006 -0.00134 0.00191
Se2 0.00073 -0.00194 -0.00155
Se3 -0.00060 0.00004 0.00099
Se4 -0.00066 0.00121 -0.00075
Se5 0.00048 0.01050 -0.00094
Se6 0.00105 0.00706 0.00661
Se7 -0.01251 -0.01668 0.00343
Se8 -0.01260 -0.01667 0.01990
Se9 0.01248 0.00545 -0.00964
Se10 -0.02801 0.00422 -0.00119
Se11 -0.01439 -0.00144 -0.01455
Se12 0.00211 0.00060 0.00010
Sr1 -0.00237 0.00037 -0.00077
Sr2 0.00177 -0.00386 0.00117
Sr3 -0.00273 0.00071 -0.00032
Sr4 0.00268 -0.00036 -0.00010
Cd1 -0.00147 -0.00559 0.00629
Cd2 -0.00630 0.00345 -0.00812
Cd3 0.00777 0.00219 0.00513
Cd4 0.10389 0.00260 0.00437
Eu1 -0.00189 0.00131 -0.00027
Eu2 -0.01257 0.00680 -0.00234
Eu3 -0.00387 0.00379 -0.00112
Eu4 0.00163 -0.01108 -0.00108

Cd4 moved by 0.00629 0.01362 0.00003; energy -168580.064436
O1 -0.00085 0.00038 0.00077
O2 0.00058 -0.00038 0.00011
O3 0.00079 -0.00084 0.00119
O4 -0.00153 -0.00195 0.00234
O5 -0.00422 -0.00252 -0.00070
O6 0.00003 -0.00142 -0.00022
O7 0.00124 -0.00227 -0.00196
O8 -0.00269 -0.00501 -0.00017
O9 -0.00047 -0.00120 0.00277
O10 -0.00016 -0.00113 0.00116
O11 -0.00156 -0.00933 -0.00162
O12 0.00438 -0.00269 0.00809
O13 -0.00422 -0.00683 0.00758
O14 -0.00429 -0.00535 0.00714
O15 -0.01013 0.00055 -0.00245
O16 0.00199 -0.00015 -0.00683
O17 0.00041 -0.00137 0.00029
O18 0.00605 0.00402 0.00126
O19 -0.00169 0.00054 0.00040
O20 -0.00034 -0.00245 -0.00005
O21 0.00141 -0.00217 -0.00105
O22 0.00397 -0.00297 -0.00116
O23 -0.00045 0.00149 0.00065
O24 -0.00132 0.00059 0.00016
O25 -0.00968 0.01202 0.00266
O26 -0.00164 0.00165 -0.00407
O27 0.00062 0.01223 0.00795
O28 -0.00060 0.00326 -0.00162
O29 0.01087 0.00510 0.01002
O30 0.00066 0.00067 0.00007
O31 -0.00032 -0.00140 0.00009
O32 0.00154 0.00052 -0.00154
O33 0.00127 0.00135 0.00124
O34 0.00345 0.00412 -0.00220
O35 0.00517 0.00842 0.00707
O36 0.01139 0.04241 -0.00090
Se1 0.00232 -0.00149 -0.00119
Se2 0.00112 0.00104 -0.00424
Se3 -0.00119 0.00022 -0.00112
Se4 -0.00237 0.00128 -0.00057
Se5 -0.01530 0.01254 -0.03012
Se6 -0.00819 0.00475 0.01045
Se7 0.02059 0.01971 -0.00212
Se8 0.00865 0.00742 -0.00700
Se9 0.00375 0.02251 -0.01954
Se10 0.00446 -0.00272 0.00099
Se11 0.01373 -0.00473 0.00730
Se12 -0.00032 0.00320 0.00345
Sr1 0.00012 0.00400 0.00141
Sr2 0.00261 0.00474 -0.00063
Sr3 0.00032 0.00175 -0.00206
Sr4 -0.00108 -0.00278 -0.00176
Cd1 0.00294 -0.00019 -0.00372
Cd2 0.00270 -0.00853 0.00625
Cd3 -0.00377 -0.00155 0.00228
Cd4 -0.04608 -0.12463 -0.00226
Eu1 -0.00206 -0.00087 -0.00024
Eu2 -0.00143 -0.00326 -0.00081
Eu3 -0.00204 0.00476 0.00236
Eu4 0.01086 0.01498 0.00636

Cd4 moved by -0.00629 -0.01362 -0.00003; energy -168580.064444
O1 -0.00007 0.00009 -0.00061
O2 -0.00018 0.00052 -0.00281
O3 -0.00058 0.00106 -0.00046
O4 0.00145 0.00355 -0.00206
O5 0.00433 0.00142 0.00105
O6 0.00082 0.00070 0.00076
O7 -0.00064 0.00280 0.00155
O8 0.00285 0.00464 0.00029
O9 0.00028 0.00003 -0.00609
O10 0.00027 0.00069 -0.00088
O11 0.00005 0.00989 0.00164
O12 -0.00556 0.00385 -0.00617
O13 0.00492 0.00823 -0.00779
O14 0.00366 0.00615 -0.00643
O15 0.00964 0.00168 0.00217
O16 -0.00055 0.00022 0.00267
O17 -0.00070 0.00090 -0.00103
O18 -0.00443 -0.00346 -0.00158
O19 0.00203 -0.00090 -0.00084
O20 -0.00147 0.00276 0.00120
O21 -0.00321 0.00254 0.00142
O22 -0.00233 0.00149 0.00045
O23 0.00014 0.00033 0.00001
O24 0.00043 -0.00082 0.00031
O25 0.00920 -0.01351 -0.00238
O26 0.00132 -0.00345 0.00624
O27 -0.00062 -0.01115 -0.00722
O28 -0.00053 -0.00263 0.00368
O29 -0.01316 -0.00509 -0.01052
O30 -0.00185 0.00090 0.00041
O31 0.00073 0.00252 0.00070
O32 0.00043 -0.00339 -0.00028
O33 0.00004 -0.00105 -0.00203
O34 -0.00374 -0.00457 0.00453
O35 -0.00414 -0.00936 -0.00904
O36 -0.01175 -0.04076 -0.00130
Se1 0.00118 -0.00003 0.00011
Se2 -0.00056 -0.00308 0.00084
Se3 0.00131 -0.00140 0.00256
Se4 -0.00169 0.00248 0.00060
Se5 0.01257 -0.01035 0.03170
Se6 0.00601 -0.00353 -0.00679
Se7 -0.01718 -0.02191 0.00158
Se8 -0.00950 -0.00603 0.01020
Se9 0.00015 -0.02450 0.01800
Se10 -0.00406 0.00267 -0.00410
Se11 -0.01379 0.00598 -0.00821
Se12 0.00359 -0.00538 -0.00238
Sr1 -0.00003 -0.00306 -0.00058
Sr2 -0.00254 -0.00458 0.00144
Sr3 -0.00115 -0.00371 0.00080
Sr4 -0.00069 0.00306 0.00160
Cd1 -0.00347 -0.00110 0.00498
Cd2 -0.00124 0.00854 -0.00491
Cd3 0.00550 0.00181 -0.00208
Cd4 0.04523 0.12293 0.00363
Eu1 0.00106 0.00079 0.00033
Eu2 0.00068 0.00425 -0.00054
Eu3 0.00199 -0.00390 -0.00262
Eu4 -0.01046 -0.01674 -0.00574

Cd4 moved by 0.00224 0.00085 0.01481; energy -168580.064807
O1 0.00114 0.00098 -0.00277
O2 -0.00051 0.00075 -0.00313
O3 -0.00063 0.00043 -0.00181
O4 0.00076 0.00057 -0.00055
O5 -0.00688 -0.00707 -0.00048
O6 0.00169 0.00091 -0.00320
O7 0.00073 -0.00431 -0.00170
O8 0.00082 0.00123 0.00194
O9 0.00236 0.00021 -0.00268
O10 -0.00072 -0.00013 -0.00213
O11 -0.00087 0.00426 0.00191
O12 -0.00200 0.00166 -0.00089
O13 0.00193 0.00284 -0.00207
O14 -0.00164 -0.00208 0.01119
O15 -0.00818 0.00116 -0.00088
O16 0.00237 -0.00139 -0.00920
O17 -0.00060 -0.00030 -0.00217
O18 0.00507 0.00053 0.00499
O19 0.00297 0.00334 0.00162
O20 -0.00128 0.00052 0.00130
O21 -0.00072 0.00027 0.00327
O22 0.00455 -0.00425 0.00069
O23 -0.00008 0.00078 -0.00164
O24 -0.00211 0.00054 -0.00318
O25 0.00501 -0.00380 0.00455
O26 -0.00218 0.00178 -0.00963
O27 -0.00300 0.01228 0.01886
O28 -0.00213 0.00064 0.01241
O29 0.00821 -0.00032 0.01449
O30 -0.00130 -0.00161 0.00084
O31 -0.00066 -0.00203 -0.00296
O32 0.00099 -0.00355 -0.00585
O33 -0.00067 0.00245 -0.00617
O34 -0.00663 -0.00101 0.02040
O35 -0.00416 0.00906 -0.00697
O36 0.00228 -0.00034 0.00599
Se1 0.00197 -0.00181 0.00432
Se2 0.00139 -0.00006 0.00066
Se3 0.00099 -0.00097 0.00444
Se4 -0.00118 0.00165 0.00781
Se5 0.00115 -0.01810 0.00181
Se6 -0.00840 0.01078 0.01003
Se7 0.01373 0.01294 -0.00888
Se8 -0.00545 -0.00158 0.00183
Se9 -0.00029 -0.01421 0.00447
Se10 -0.01194 0.00320 -0.01529
Se11 0.02889 -0.00385 0.01389
Se12 0.00212 0.00110 -0.00331
Sr1 -0.00005 -0.00018 0.00420
Sr2 -0.00065 0.00037 0.00360
Sr3 0.00111 0.00011 0.00227
Sr4 -0.00194 0.00077 0.01005
Cd1 -0.00216 -0.00416 0.00061
Cd2 0.00872 -0.00197 0.00561
Cd3 -0.00525 0.00444 0.01254
Cd4 -0.02055 -0.00845 -0.08020
Eu1 0.00089 -0.00179 0.00438
Eu2 0.00268 -0.00109 -0.00738
Eu3 0.00063 0.00115 -0.00456
Eu4 -0.00040 0.00669 -0.00734

Cd4 moved by -0.00224 -0.00085 -0.01481; energy -168580.064824
O1 -0.00205 -0.00051 0.00292
O2 0.00093 -0.00063 0.00042
O3 0.00085 -0.00022 0.00255
O4 -0.00086 0.00102 0.00089
O5 0.00691 0.00586 0.00083
O6 -0.00083 -0.00161 0.00371
O7 -0.00010 0.00491 0.00130
O8 -0.00062 -0.00161 -0.00187
O9 -0.00258 -0.00140 -0.00069
O10 0.00083 -0.00032 0.00241
O11 -0.00062 -0.00374 -0.00189
O12 0.00089 -0.00053 0.00289
O13 -0.00124 -0.00144 0.00181
O14 0.00097 0.00286 -0.01050
O15 0.00766 0.00108 0.00058
O16 -0.00094 0.00148 0.00505
O17 0.00030 -0.00017 0.00143
O18 -0.00424 0.00009 -0.00513
O19 -0.00263 -0.00368 -0.00205
O20 -0.00054 -0.00018 -0.00013
O21 -0.00108 0.00011 -0.00289
O22 -0.00297 0.00282 -0.00141
O23 -0.00022 0.00105 0.00230
O24 0.00122 -0.00076 0.00365
O25 -0.00616 0.00300 -0.00466
O26 0.00185 -0.00357 0.01175
O27 0.00367 -0.01030 -0.01672
O28 0.00102 -0.00002 -0.01032
O29 -0.00989 0.00062 -0.01420
O30 0.00009 0.00314 -0.00033
O31 0.00106 0.00309 0.00374
O32 0.00099 0.00069 0.00403
O33 0.00198 -0.00211 0.00536
O34 0.00538 0.00064 -0.01752
O35 0.00522 -0.01033 0.00492
O36 -0.00254 -0.00239 -0.00721
Se1 0.00153 0.00028 -0.00539
Se2 -0.00081 -0.00194 -0.00409
Se3 -0.00087 -0.00020 -0.00300
Se4 -0.00288 0.00207 -0.00776
Se5 -0.00363 0.02041 0.00031
Se6 0.00624 -0.00973 -0.00639
Se7 -0.01013 -0.01504 0.00851
Se8 0.00451 0.00302 0.00150
Se9 0.00412 0.01243 -0.00636
Se10 0.01226 -0.00323 0.01213
Se11 -0.02854 0.00517 -0.01459
Se12 0.00118 -0.00327 0.00433
Sr1 0.00015 0.00110 -0.00336
Sr2 0.00070 -0.00022 -0.00276
Sr3 -0.00193 -0.00203 -0.00354
Sr4 0.00019 -0.00046 -0.01025
Cd1 0.00164 0.00283 0.00059
Cd2 -0.00734 0.00193 -0.00427
Cd3 0.00688 -0.00407 -0.01215
Cd4 0.02039 0.00917 0.07766
Eu1 -0.00189 0.00166 -0.00430
Eu2 -0.00345 0.00206 0.00601
Eu3 -0.00070 -0.00028 0.00433
Eu4 0.00066 -0.00859 0.00779

Eu1 moved by 0.01500 -0.00004 0.00001; energy -168580.064602
O1 -0.00464 -0.00551 0.00386
O2 0.00246 0.00079 -0.00282
O3 0.01600 -0.00201 0.00142
O4 -0.00324 0.00177 0.00106
O5 0.00130 0.00184 -0.00089
O6 -0.00795 -0.00173 0.00398
O7 0.00207 0.00125 0.00176
O8 0.00036 -0.00119 -0.00049
O9 0.00021 -0.00119 -0.00272
O10 -0.00326 0.00039 0.00054
O11 -0.00247 -0.00574 -0.00528
O12 0.01430 0.00728 0.01215
O13 -0.00078 0.00146 -0.00060
O14 -0.00250 0.00050 0.00084
O15 -0.00176 0.00149 -0.00107
O16 0.00643 0.00004 -0.00294
O17 0.01482 0.00233 0.00820
O18 0.00178 0.00064 -0.00140
O19 -0.00012 -0.00255 0.00165
O20 0.01268 0.00086 -0.01215
O21 0.00351 0.00079 0.00431
O22 0.00305 -0.00168 -0.00081
O23 0.01708 -0.00233 -0.00134
O24 -0.00526 -0.00184 -0.00616
O25 0.00130 0.00370 -0.00691
O26 0.00710 -0.00614 0.00016
O27 -0.00186 0.00214 -0.00076
O28 -0.00076 -0.00006 0.00168
O29 -0.00142 0.00021 0.00031
O30 0.00254 0.00328 0.00039
O31 -0.00096 0.00227 0.00059
O32 -0.00342 0.00482 0.00255
O33 -0.00821 0.00339 -0.00345
O34 -0.00181 0.00050 0.00130
O35 0.00027 0.00065 -0.00044
O36 -0.00071 -0.00057 -0.00053
Se1 0.00907 0.02134 0.00800
Se2 0.00632 -0.00386 -0.00229
Se3 -0.01957 -0.01089 0.00055
Se4 0.01905 -0.00678 -0.00582
Se5 -0.00095 -0.00016 0.00120
Se6 -0.00426 -0.00069 0.00129
Se7 0.00385 -0.00103 -0.00019
Se8 -0.00129 0.00122 0.00323
Se9 0.01514 -0.00088 0.01858
Se10 0.00162 0.00145 -0.00251
Se11 -0.00213 -0.00517 0.00645
Se12 -0.00092 -0.01234 -0.00865
Sr1 0.01036 0.00005 0.01130
Sr2 0.00252 0.00378 -0.00295
Sr3 -0.00007 0.01087 -0.00021
Sr4 -0.00312 -0.00321 -0.00185
Cd1 0.01245 0.00014 -0.00629
Cd2 0.00362 -0.00078 0.00049
Cd3 0.00443 -0.00367 0.00025
Cd4 0.00085 -0.00201 0.00118
Eu1 -0.10946 0.00025 -0.01813
Eu2 -0.00412 0.00196 -0.00177
Eu3 -0.00252 0.00172 0.00158
Eu4 0.00299 -0.00116 0.00061

Eu1 moved by -0.01500 0.00004 -0.00001; energy -168580.064618
O1 0.00370 0.00595 -0.00371
O2 -0.00205 -0.00071 0.00018
O3 -0.01593 0.00182 -0.00053
O4 0.00315 -0.00015 -0.00074
O5 -0.00118 -0.00293 0.00125
O6 0.00883 0.00102 -0.00347
O7 -0.00151 -0.00076 -0.00216
O8 -0.00017 0.00078 0.00058
O9 -0.00035 0.00001 -0.00060
O10 0.00337 -0.00080 -0.00027
O11 0.00101 0.00633 0.00532
O12 -0.01666 -0.00654 -0.01150
O13 0.00148 -0.00004 0.00039
O14 0.00183 0.00027 -0.00014
O15 0.00125 0.00076 0.00076
O16 -0.00505 0.00003 -0.00117
O17 -0.01486 -0.00324 -0.00851
O18 -0.00083 -0.00003 0.00129
O19 0.00051 0.00222 -0.00206
O20 -0.01420 -0.00076 0.01249
O21 -0.00533 -0.00042 -0.00393
O22 -0.00135 0.00017 0.00013
O23 -0.01583 0.00494 0.00207
O24 0.00434 0.00160 0.00660
O25 -0.00249 -0.00427 0.00687
O26 -0.00744 0.00450 0.00190
O27 0.00154 -0.00116 0.00082
O28 -0.00034 0.00068 0.00046
O29 0.00081 0.00091 0.00051
O30 -0.00374 -0.00176 0.00008
O31 0.00138 -0.00113 0.00020
O32 0.00541 -0.00777 -0.00441
O33 0.00952 -0.00309 0.00265
O34 0.00153 -0.00106 0.00106
O35 0.00074 -0.00171 -0.00154
O36 0.00055 -0.00202 -0.00065
Se1 -0.00546 -0.02265 -0.00899
Se2 -0.00576 0.00176 -0.00112
Se3 0.01955 0.00993 0.00078
Se4 -0.02352 0.01075 0.00597
Se5 -0.00164 0.00220 0.00058
Se6 0.00204 0.00199 0.00223
Se7 -0.00022 -0.00103 -0.00015
Se8 0.00030 0.00028 -0.00002
Se9 -0.01165 -0.00096 -0.02055
Se10 -0.00137 -0.00148 -0.00068
Se11 0.00216 0.00635 -0.00724
Se12 0.00424 0.01014 0.00967
Sr1 -0.01023 0.00086 -0.01026
Sr2 -0.00242 -0.00365 0.00382
Sr3 -0.00073 -0.01288 -0.00106
Sr4 0.00138 0.00344 0.00170
Cd1 -0.01288 -0.00146 0.00738
Cd2 -0.00214 0.00078 0.00088
Cd3 -0.00268 0.00401 -0.00001
Cd4 -0.00192 0.00271 -0.00150
Eu1 0.10821 -0.00011 0.01985
Eu2 0.00337 -0.00103 0.00042
Eu3 0.00245 -0.00082 -0.00187
Eu4 -0.00273 -0.00078 -0.00008

Eu1 moved by 0.00629 0.01362 0.00003; energy -168580.064532
O1 -0.00709 -0.00732 0.00386
O2 0.00037 -0.00430 0.00775
O3 0.01060 0.00156 0.00093
O4 -0.00063 0.00123 -0.00011
O5 -0.00316 -0.00860 0.00163
O6 -0.00031 0.00108 -0.00042
O7 0.00311 0.00715 0.00087
O8 -0.00032 -0.00198 0.00026
O9 -0.00107 -0.00273 -0.00264
O10 -0.00198 -0.00194 0.00039
O11 -0.00251 -0.00297 -0.00313
O12 0.00817 0.00986 0.00711
O13 0.00012 0.00102 0.00036
O14 -0.00081 0.00079 -0.00095
O15 -0.00116 0.00175 -0.00082
O16 0.00472 0.01286 0.00554
O17 0.00287 0.00874 -0.00093
O18 -0.00013 -0.00016 0.00145
O19 -0.00148 -0.00227 0.00184
O20 0.00385 0.00532 -0.00241
O21 -0.00062 0.00144 -0.00166
O22 -0.00129 0.00266 -0.00313
O23 0.01099 0.00304 -0.00164
O24 -0.00623 -0.00178 -0.00591
O25 0.00187 0.00441 -0.00570
O26 -0.00389 0.02034 0.00641
O27 0.00613 -0.00370 0.00347
O28 -0.00077 -0.00066 0.00299
O29 -0.00021 0.00085 0.00002
O30 0.00528 -0.00456 -0.00724
O31 0.00199 -0.00162 -0.00014
O32 0.00074 0.00001 -0.00026
O33 -0.00221 0.00166 -0.00083
O34 -0.00052 -0.00082 0.00147
O35 0.00195 -0.00141 -0.00126
O36 0.00082 -0.00222 0.00010
Se1 0.01758 0.02272 0.00667
Se2 -0.00031 -0.00126 -0.00097
Se3 -0.01494 0.02720 -0.01922
Se4 -0.00030 -0.00248 -0.00001
Se5 -0.00258 0.00176 -0.00009
Se6 -0.00436 -0.00762 0.01404
Se7 0.00252 -0.00210 0.00106
Se8 0.00137 0.00338 0.00146
Se9 0.00862 -0.00307 0.01238
Se10 0.00214 0.00341 -0.00321
Se11 -0.00408 0.01578 -0.02102
Se12 -0.00501 -0.00415 0.00969
Sr1 0.00299 -0.00664 0.00520
Sr2 0.00542 0.00061 -0.00494
Sr3 0.01001 0.01535 0.00592
Sr4 -0.00491 0.00867 0.00460
Cd1 0.00555 -0.00456 -0.00548
Cd2 0.00154 0.00342 0.00087
Cd3 -0.00069 0.00437 0.00103
Cd4 -0.00120 -0.00091 -0.00098
Eu1 -0.04603 -0.10984 -0.01225
Eu2 -0.00094 -0.00236 -0.00102
Eu3 0.00014 -0.00032 -0.00054
Eu4 0.00027 0.00196 -0.00047

Eu1 moved by -0.00629 -0.01362 -0.00003; energy -168580.064539
O1 0.00612 0.00781 -0.00371
O2 -0.00001 0.00441 -0.01043
O3 -0.01111 -0.00258 0.00033
O4 0.00056 0.00035 0.00045
O5 0.00329 0.00747 -0.00126
O6 0.00112 -0.00180 0.00098
O7 -0.00249 -0.00661 -0.00131
O8 0.00051 0.00155 -0.00019
O9 0.00091 0.00154 -0.00071
O10 0.00214 0.00147 -0.00011
O11 0.00104 0.00349 0.00312
O12 -0.00993 -0.00873 -0.00578
O13 0.00059 0.00038 -0.00056
O14 0.00014 -0.00002 0.00164
O15 0.00065 0.00051 0.00051
O16 -0.00337 -0.01265 -0.00914
O17 -0.00309 -0.00958 0.00037
O18 0.00109 0.00077 -0.00156
O19 0.00185 0.00196 -0.00225
O20 -0.00573 -0.00516 0.00359
O21 -0.00124 -0.00108 0.00200
O22 0.00293 -0.00414 0.00242
O23 -0.01003 -0.00063 0.00236
O24 0.00528 0.00158 0.00636
O25 -0.00303 -0.00493 0.00558
O26 0.00301 -0.02076 -0.00455
O27 -0.00639 0.00464 -0.00339
O28 -0.00034 0.00129 -0.00087
O29 -0.00040 0.00027 0.00079
O30 -0.00662 0.00609 0.00787
O31 -0.00158 0.00269 0.00092
O32 0.00120 -0.00285 -0.00155
O33 0.00347 -0.00131 0.00001
O34 0.00023 0.00028 0.00088
O35 -0.00093 0.00035 -0.00073
O36 -0.00099 -0.00038 -0.00128
Se1 -0.01378 -0.02409 -0.00765
Se2 0.00083 -0.00072 -0.00246
Se3 0.01548 -0.02864 0.02099
Se4 -0.00364 0.00618 0.00002
Se5 0.00000 0.00028 0.00186
Se6 0.00211 0.00884 -0.01028
Se7 0.00110 0.00003 -0.00138
Se8 -0.00234 -0.00187 0.00177
Se9 -0.00496 0.00124 -0.01407
Se10 -0.00188 -0.00345 0.00002
Se11 0.00398 -0.01440 0.01998
Se12 0.00845 0.00222 -0.00864
Sr1 -0.00293 0.00750 -0.00436
Sr2 -0.00540 -0.00043 0.00581
Sr3 -0.01100 -0.01746 -0.00732
Sr4 0.00307 -0.00832 -0.00470
Cd1 -0.00606 0.00317 0.00667
Cd2 -0.00004 -0.00346 0.00048
Cd3 0.00245 -0.00408 -0.00077
Cd4 0.00011 0.00159 0.00066
Eu1 0.04559 0.10952 0.01152
Eu2 0.00021 0.00327 -0.00030
Eu3 -0.00020 0.00123 0.00029
Eu4 -0.00001 -0.00386 0.00100

Eu1 moved by 0.00224 0.00085 0.01481; energy -168580.064456
O1 -0.00293 -0.00227 0.00454
O2 0.00142 0.00350 -0.00766
O3 0.00361 -0.00036 0.00893
O4 -0.00021 -0.00052 0.00479
O5 0.00070 0.00257 0.00068
O6 -0.00084 -0.00117 0.00160
O7 0.00432 0.00474 -0.00730
O8 0.00061 -0.00051 -0.00252
O9 -0.00139 -0.00122 -0.00424
O10 0.00023 -0.00055 0.00297
O11 -0.00215 -0.00496 -0.00570
O12 0.01030 0.00712 0.01494
O13 0.00067 0.00213 -0.00199
O14 0.00030 0.00105 -0.00517
O15 -0.00103 0.00129 -0.00287
O16 0.00508 0.01320 0.01355
O17 0.01077 0.00021 0.01522
O18 0.00145 0.00129 -0.00418
O19 0.00193 0.00195 -0.00093
O20 -0.00768 -0.00092 0.01695
O21 -0.00450 -0.00125 -0.00714
O22 -0.00566 0.00235 -0.00905
O23 0.00112 -0.00036 0.00764
O24 -0.00093 -0.00089 0.00109
O25 0.00077 0.00372 -0.00927
O26 0.00144 -0.00106 0.00605
O27 -0.00274 0.00254 0.00018
O28 -0.00056 0.00098 -0.00256
O29 0.00072 0.00114 -0.00160
O30 -0.00046 -0.00715 0.00265
O31 -0.00013 0.00085 0.00350
O32 0.00132 -0.00059 0.00081
O33 0.00224 0.00003 0.00423
O34 -0.00055 -0.00044 0.00081
O35 0.00024 -0.00138 -0.00270
O36 -0.00169 -0.00121 -0.00441
Se1 0.00597 0.00629 -0.00358
Se2 0.00192 -0.00026 -0.00820
Se3 -0.00591 -0.02292 0.00287
Se4 -0.00402 0.00215 -0.00664
Se5 -0.00018 0.00027 0.00612
Se6 -0.00250 -0.00187 0.03139
Se7 0.00113 -0.00307 0.00526
Se8 -0.00051 0.00032 0.00645
Se9 0.01418 -0.00146 0.01971
Se10 -0.00060 -0.00136 0.00097
Se11 0.00222 -0.01129 0.00426
Se12 0.00032 0.01547 0.01336
Sr1 0.01431 0.00127 0.00708
Sr2 -0.00568 -0.00256 0.00157
Sr3 0.00222 0.00796 -0.00653
Sr4 -0.00328 0.00604 -0.00435
Cd1 -0.00488 -0.00466 -0.00311
Cd2 0.00181 -0.00161 0.00318
Cd3 0.00245 0.00205 -0.00444
Cd4 -0.00011 -0.00047 0.00428
Eu1 -0.03547 -0.01085 -0.12513
Eu2 -0.00070 -0.00199 0.01170
Eu3 0.00118 -0.00090 0.00883
Eu4 0.00032 -0.00034 0.00310

Eu1 moved by -0.00224 -0.00085 -0.01481; energy -168580.064457
O1 0.00204 0.00280 -0.00444
O2 -0.00103 -0.00337 0.00502
O3 -0.00338 0.00044 -0.00815
O4 0.00013 0.00212 -0.00450
O5 -0.00059 -0.00368 -0.00037
O6 0.00163 0.00044 -0.00102
O7 -0.00365 -0.00419 0.00679
O8 -0.00040 0.00010 0.00260
O9 0.00123 0.00002 0.00094
O10 -0.00012 0.00011 -0.00269
O11 0.00070 0.00554 0.00571
O12 -0.01290 -0.00637 -0.01406
O13 0.00002 -0.00073 0.00180
O14 -0.00098 -0.00028 0.00586
O15 0.00051 0.00095 0.00258
O16 -0.00366 -0.01180 -0.01587
O17 -0.01044 -0.00136 -0.01532
O18 -0.00051 -0.00071 0.00408
O19 -0.00157 -0.00227 0.00049
O20 0.00678 0.00088 -0.01704
O21 0.00265 0.00167 0.00750
O22 0.00727 -0.00381 0.00828
O23 -0.00133 0.00232 -0.00694
O24 0.00007 0.00067 -0.00054
O25 -0.00189 -0.00428 0.00917
O26 -0.00177 -0.00068 -0.00401
O27 0.00245 -0.00157 -0.00016
O28 -0.00054 -0.00034 0.00467
O29 -0.00131 -0.00003 0.00242
O30 -0.00076 0.00872 -0.00222
O31 0.00054 0.00025 -0.00272
O32 0.00063 -0.00224 -0.00260
O33 -0.00096 0.00031 -0.00507
O34 0.00026 -0.00011 0.00152
O35 0.00078 0.00034 0.00073
O36 0.00152 -0.00138 0.00323
Se1 -0.00250 -0.00798 0.00237
Se2 -0.00137 -0.00176 0.00481
Se3 0.00594 0.02169 -0.00159
Se4 0.00008 0.00157 0.00664
Se5 -0.00240 0.00176 -0.00437
Se6 0.00019 0.00325 -0.02719
Se7 0.00248 0.00101 -0.00559
Se8 -0.00045 0.00119 -0.00327
Se9 -0.01077 -0.00039 -0.02155
Se10 0.00084 0.00130 -0.00412
Se11 -0.00224 0.01259 -0.00490
Se12 0.00316 -0.01783 -0.01239
Sr1 -0.01401 -0.00033 -0.00624
Sr2 0.00572 0.00271 -0.00080
Sr3 -0.00305 -0.00995 0.00535
Sr4 0.00147 -0.00573 0.00411
Cd1 0.00436 0.00336 0.00442
Cd2 -0.00034 0.00158 -0.00187
Cd3 -0.00071 -0.00177 0.00472
Cd4 -0.00099 0.00119 -0.00458
Eu1 0.03440 0.01095 0.12512
Eu2 0.00003 0.00298 -0.01314
Eu3 -0.00125 0.00174 -0.00908
Eu4 -0.00005 -0.00159 -0.00255

Eu2 moved by 0.01500 -0.00004 0.00001; energy -168580.064640
O1 0.00000 -0.00053 -0.00128
O2 0.00101 -0.00138 -0.00131
O3 0.00081 -0.00065 0.00061
O4 -0.00193 0.00160 -0.00009
O5 0.00208 0.00287 0.00076
O6 -0.00074 -0.00007 0.00201
O7 -0.00412 -0.00342 -0.00128
O8 0.00080 0.00284 -0.00033
O9 -0.00006 0.00063 -0.00468
O10 -0.00071 0.00024 -0.00003
O11 -0.00294 -0.00694 -0.00068
O12 -0.00011 -0.00228 0.00729
O13 0.00060 0.00237 0.00055
O14 -0.01153 0.00547 0.00048
O15 0.00548 0.00324 -0.00634
O16 0.00084 0.00033 -0.00769
O17 0.00048 -0.00089 -0.00092
O18 0.01552 -0.00656 0.00060
O19 0.01678 0.00818 0.01075
O20 0.00439 0.00443 0.00138
O21 0.00869 0.00455 0.00293
O22 0.00487 0.00430 0.00474
O23 0.00104 0.00055 -0.00169
O24 0.00092 -0.00069 0.00097
O25 0.00882 -0.00093 0.00411
O26 -0.00069 0.00009 0.00390
O27 -0.00183 0.00278 0.00119
O28 -0.00132 -0.00491 0.00574
O29 -0.00976 -0.00564 0.00021
O30 0.00063 0.00126 -0.00075
O31 -0.00016 0.00093 0.00042
O32 -0.00024 -0.00103 0.00029
O33 -0.00102 0.00090 -0.00022
O34 -0.00781 -0.00018 -0.00010
O35 -0.00046 -0.00078 -0.00053
O36 -0.00120 -0.00027 -0.00083
Se1 0.00044 -0.00023 0.00092
Se2 0.00085 -0.00180 -0.00131
Se3 -0.00031 0.00046 0.00074
Se4 -0.00022 0.00166 -0.00158
Se5 -0.00173 0.00001 0.00143
Se6 0.01335 0.00172 0.01629
Se7 0.02778 -0.00274 -0.00888
Se8 -0.00940 -0.00579 0.00948
Se9 0.01626 0.01279 -0.01382
Se10 0.01302 0.01496 -0.00192
Se11 -0.00061 -0.00927 -0.00858
Se12 -0.00320 -0.01463 0.00129
Sr1 -0.00564 -0.00127 -0.00246
Sr2 0.00208 -0.00106 0.00030
Sr3 -0.00219 0.00247 -0.00140
Sr4 0.00047 -0.00132 0.00023
Cd1 0.00907 -0.00353 0.01128
Cd2 0.00263 0.00521 -0.00503
Cd3 0.00336 -0.00003 0.00124
Cd4 0.01166 -0.00638 0.00148
Eu1 -0.00422 0.00106 0.00017
Eu2 -0.10434 -0.00889 -0.02256
Eu3 -0.00018 0.01115 0.00130
Eu4 0.00389 -0.00495 0.00120

Eu2 moved by -0.01500 0.00004 -0.00001; energy -168580.064647
O1 -0.00090 0.00100 0.00141
O2 -0.00061 0.00150 -0.00137
O3 -0.00061 0.00086 0.00012
O4 0.00188 0.00000 0.00039
O5 -0.00198 -0.00396 -0.00039
O6 0.00159 -0.00064 -0.00147
O7 0.00468 0.00397 0.00089
O8 -0.00060 -0.00321 0.00042
O9 -0.00010 -0.00181 0.00134
O10 0.00083 -0.00067 0.00031
O11 0.00149 0.00763 0.00068
O12 -0.00105 0.00348 -0.00547
O13 0.00011 -0.00096 -0.00074
O14 0.01077 -0.00461 0.00030
O15 -0.00507 -0.00101 0.00518
O16 0.00057 -0.00022 0.00353
O17 -0.00078 0.00040 0.00019
O18 -0.01476 0.00772 -0.00095
O19 -0.01556 -0.00756 -0.01040
O20 -0.00610 -0.00417 -0.00004
O21 -0.01039 -0.00429 -0.00248
O22 -0.00343 -0.00590 -0.00582
O23 -0.00133 0.00129 0.00234
O24 -0.00180 0.00047 -0.00049
O25 -0.01201 0.00031 -0.00395
O26 0.00035 -0.00187 -0.00169
O27 0.00148 -0.00179 -0.00112
O28 0.00020 0.00548 -0.00363
O29 0.00916 0.00674 0.00065
O30 -0.00188 0.00022 0.00133
O31 0.00058 0.00017 0.00037
O32 0.00220 -0.00185 -0.00211
O33 0.00232 -0.00058 -0.00060
O34 0.00753 -0.00040 0.00241
O35 0.00147 -0.00030 -0.00146
O36 0.00104 -0.00234 -0.00036
Se1 0.00304 -0.00131 -0.00199
Se2 -0.00030 -0.00024 -0.00211
Se3 0.00044 -0.00162 0.00067
Se4 -0.00384 0.00210 0.00163
Se5 -0.00087 0.00205 0.00038
Se6 -0.01552 -0.00060 -0.01277
Se7 -0.02389 0.00061 0.00819
Se8 0.00841 0.00721 -0.00621
Se9 -0.01288 -0.01482 0.01243
Se10 -0.01269 -0.01479 -0.00115
Se11 0.00067 0.01050 0.00767
Se12 0.00631 0.01261 -0.00045
Sr1 0.00569 0.00221 0.00333
Sr2 -0.00202 0.00121 0.00052
Sr3 0.00138 -0.00444 0.00015
Sr4 -0.00224 0.00161 -0.00040
Cd1 -0.00958 0.00216 -0.00989
Cd2 -0.00116 -0.00519 0.00632
Cd3 -0.00163 0.00037 -0.00098
Cd4 -0.01282 0.00724 -0.00181
Eu1 0.00327 -0.00115 -0.00012
Eu2 0.10435 0.00848 0.02147
Eu3 0.00018 -0.01031 -0.00158
Eu4 -0.00364 0.00297 -0.00066

Eu2 moved by 0.00629 0.01362 0.00003; energy -168580.064457
O1 -0.00114 -0.00106 -0.00087
O2 -0.00101 -0.00230 0.00065
O3 -0.00013 -0.00080 0.00129
O4 0.00076 0.00026 0.00159
O5 0.00116 -0.00321 -0.00162
O6 0.00060 0.00000 0.00052
O7 -0.00417 -0.00207 -0.00125
O8 0.00000 -0.00823 -0.00117
O9 0.00434 -0.00323 0.00370
O10 0.00075 -0.00116 0.00073
O11 -0.00362 -0.00331 -0.00027
O12 -0.00274 0.00031 0.00447
O13 0.00156 0.00002 -0.00022
O14 0.00000 0.00438 -0.00208
O15 0.00150 0.00753 -0.00255
O16 0.00003 0.00228 -0.00767
O17 -0.00043 -0.00182 -0.00050
O18 -0.00310 0.00931 0.00131
O19 0.01736 0.01363 0.01122
O20 0.00317 0.01008 0.00336
O21 0.01172 0.02486 0.00416
O22 0.00173 0.01233 0.00721
O23 0.00050 0.00290 -0.00071
O24 -0.00002 0.00057 0.00165
O25 0.00277 0.00527 0.00155
O26 0.00092 -0.00101 -0.00458
O27 0.00359 -0.00186 -0.00079
O28 -0.00386 -0.00600 0.00562
O29 -0.00365 0.00028 0.00057
O30 -0.00378 -0.00584 0.00734
O31 0.00082 -0.00048 0.00080
O32 0.00053 -0.00094 -0.00056
O33 -0.00046 0.00130 -0.00098
O34 -0.00832 -0.00080 -0.00036
O35 0.00107 -0.00270 -0.00165
O36 0.00212 -0.00476 -0.00086
Se1 0.00118 -0.00156 -0.00041
Se2 -0.00084 -0.00005 -0.00337
Se3 0.00087 0.00125 -0.00172
Se4 -0.00128 0.00093 -0.00010
Se5 -0.00342 0.00515 0.00279
Se6 0.01213 -0.00421 0.01103
Se7 0.00933 -0.00521 0.00135
Se8 -0.00270 0.01839 -0.01222
Se9 0.01135 0.00329 -0.00598
Se10 0.01812 0.01935 -0.00008
Se11 -0.00976 0.00840 0.01171
Se12 -0.01310 0.01667 -0.02763
Sr1 -0.00408 -0.00164 0.00306
Sr2 0.00091 0.00253 -0.00081
Sr3 0.00203 0.00373 -0.00134
Sr4 -0.00213 -0.00077 0.00012
Cd1 0.00268 -0.00891 0.00641
Cd2 0.00408 0.00135 -0.00379
Cd3 0.00045 0.00361 0.00177
Cd4 -0.00119 -0.00360 0.00000
Eu1 -0.00072 -0.00301 -0.00217
Eu2 -0.05263 -0.11819 -0.01560
Eu3 0.00996 0.01575 0.00561
Eu4 -0.00191 0.00304 0.00226

Eu2 moved by -0.00629 -0.01362 -0.00003; energy -168580.064443
O1 0.00025 0.00154 0.00098
O2 0.00140 0.00243 -0.00330
O3 0.00034 0.00100 -0.00056
O4 -0.00085 0.00133 -0.00127
O5 -0.00103 0.00215 0.00198
O6 0.00026 -0.00071 0.00000
O7 0.00475 0.00257 0.00085
O8 0.00025 0.00785 0.00125
O9 -0.00446 0.00204 -0.00703
O10 -0.00063 0.00072 -0.00045
O11 0.00221 0.00385 0.00026
O12 0.00164 0.00081 -0.00256
O13 -0.00089 0.00135 0.00004
O14 -0.00061 -0.00362 0.00281
O15 -0.00183 -0.00532 0.00218
O16 0.00140 -0.00218 0.00346
O17 0.00012 0.00131 -0.00024
O18 0.00369 -0.00814 -0.00167
O19 -0.01552 -0.01292 -0.01055
O20 -0.00494 -0.00995 -0.00212
O21 -0.01380 -0.02715 -0.00346
O22 -0.00045 -0.01403 -0.00859
O23 -0.00079 -0.00106 0.00135
O24 -0.00088 -0.00077 -0.00120
O25 -0.00429 -0.00580 -0.00158
O26 -0.00125 -0.00077 0.00677
O27 -0.00390 0.00285 0.00089
O28 0.00270 0.00658 -0.00351
O29 0.00309 0.00091 0.00026
O30 0.00256 0.00740 -0.00687
O31 -0.00043 0.00157 -0.00002
O32 0.00144 -0.00194 -0.00128
O33 0.00176 -0.00096 0.00017
O34 0.00800 0.00027 0.00268
O35 -0.00007 0.00167 -0.00032
O36 -0.00231 0.00218 -0.00031
Se1 0.00230 0.00001 -0.00064
Se2 0.00140 -0.00197 -0.00004
Se3 -0.00075 -0.00240 0.00314
Se4 -0.00278 0.00282 0.00015
Se5 0.00088 -0.00312 -0.00105
Se6 -0.01427 0.00539 -0.00732
Se7 -0.00585 0.00312 -0.00171
Se8 0.00152 -0.01685 0.01540
Se9 -0.00774 -0.00502 0.00432
Se10 -0.01760 -0.01917 -0.00289
Se11 0.00966 -0.00718 -0.01256
Se12 0.01671 -0.01898 0.02909
Sr1 0.00417 0.00262 -0.00216
Sr2 -0.00085 -0.00234 0.00163
Sr3 -0.00289 -0.00566 0.00010
Sr4 0.00035 0.00104 -0.00028
Cd1 -0.00320 0.00750 -0.00517
Cd2 -0.00258 -0.00144 0.00510
Cd3 0.00130 -0.00333 -0.00149
Cd4 0.00016 0.00426 -0.00033
Eu1 -0.00027 0.00294 0.00225
Eu2 0.05137 0.12064 0.01318
Eu3 -0.01019 -0.01501 -0.00602
Eu4 0.00218 -0.00494 -0.00173

Eu2 moved by 0.00224 0.00085 0.01481; energy -168580.064545
O1 0.00073 0.00111 -0.00328
O2 0.00120 -0.00007 -0.00330
O3 -0.00035 0.00047 -0.00202
O4 -0.00130 0.00178 -0.00136
O5 0.00023 -0.00571 -0.00105
O6 0.00214 0.00052 -0.00238
O7 -0.00585 -0.00571 -0.00230
O8 -0.00092 0.00396 0.00175
O9 -0.00201 0.00077 -0.00402
O10 -0.00084 0.00010 -0.00200
O11 -0.00040 0.00064 0.00223
O12 0.00467 0.00114 0.00139
O13 -0.00034 -0.00134 0.00018
O14 -0.00369 0.00033 0.01126
O15 -0.00081 -0.00030 0.01437
O16 0.00016 0.00117 -0.01358
O17 -0.00072 -0.00148 -0.00345
O18 0.00598 -0.00196 0.00644
O19 0.01187 0.00568 0.01328
O20 -0.00099 0.00651 0.01191
O21 0.00499 0.00048 0.01047
O22 0.00196 0.01201 0.02234
O23 -0.00027 -0.00123 -0.00477
O24 -0.00212 0.00133 -0.00538
O25 0.00051 -0.00086 0.00753
O26 0.00105 -0.00221 -0.00528
O27 0.00444 -0.00314 0.00037
O28 -0.00043 -0.00178 0.01061
O29 0.00177 0.00294 0.00313
O30 0.00184 0.00439 -0.00212
O31 -0.00037 0.00012 -0.00132
O32 0.00106 -0.00193 -0.00303
O33 -0.00097 0.00089 -0.00329
O34 -0.00542 -0.00030 0.00181
O35 0.00017 -0.00026 -0.00091
O36 0.00026 -0.00098 0.00262
Se1 0.00252 -0.00027 0.00700
Se2 0.00127 -0.00140 0.00165
Se3 0.00065 -0.00046 0.00428
Se4 -0.00206 0.00107 0.00468
Se5 -0.00108 0.00332 -0.00216
Se6 0.02309 -0.00211 0.01977
Se7 -0.00836 0.00381 -0.01141
Se8 -0.00057 -0.01170 0.00700
Se9 -0.00303 -0.00041 -0.00531
Se10 0.00942 0.01210 -0.00919
Se11 -0.00990 0.01619 0.01126
Se12 0.00097 -0.02740 -0.00330
Sr1 -0.00493 0.00408 0.01333
Sr2 0.00142 0.00068 0.00352
Sr3 -0.00109 -0.00051 0.00167
Sr4 0.00046 -0.00129 0.00468
Cd1 0.01055 -0.00188 0.00641
Cd2 -0.00116 -0.00347 0.00185
Cd3 0.00068 -0.00101 0.00350
Cd4 0.00260 -0.00165 -0.00682
Eu1 -0.00208 -0.00003 0.01254
Eu2 -0.03841 -0.01326 -0.11162
Eu3 0.00058 0.00916 -0.00572
Eu4 0.00124 -0.00063 -0.00449

Eu2 moved by -0.00224 -0.00085 -0.01481; energy -168580.064561
O1 -0.00165 -0.00065 0.00344
O2 -0.00080 0.00020 0.00059
O3 0.00056 -0.00025 0.00276
O4 0.00120 -0.00018 0.00170
O5 -0.00014 0.00459 0.00142
O6 -0.00131 -0.00124 0.00292
O7 0.00650 0.00633 0.00191
O8 0.00115 -0.00434 -0.00169
O9 0.00184 -0.00195 0.00065
O10 0.00096 -0.00054 0.00229
O11 -0.00107 -0.00012 -0.00221
O12 -0.00571 0.00001 0.00059
O13 0.00103 0.00276 -0.00039
O14 0.00304 0.00045 -0.01056
O15 0.00094 0.00253 -0.01515
O16 0.00129 -0.00109 0.00945
O17 0.00043 0.00103 0.00273
O18 -0.00511 0.00279 -0.00658
O19 -0.01067 -0.00529 -0.01334
O20 -0.00045 -0.00667 -0.00963
O21 -0.00669 -0.00001 -0.01003
O22 -0.00134 -0.01450 -0.02508
O23 -0.00003 0.00304 0.00541
O24 0.00122 -0.00158 0.00587
O25 -0.00175 0.00031 -0.00759
O26 -0.00139 0.00041 0.00752
O27 -0.00470 0.00411 -0.00027
O28 -0.00067 0.00240 -0.00850
O29 -0.00236 -0.00181 -0.00233
O30 -0.00306 -0.00285 0.00265
O31 0.00078 0.00097 0.00211
O32 0.00091 -0.00095 0.00121
O33 0.00228 -0.00057 0.00251
O34 0.00515 -0.00024 0.00053
O35 0.00085 -0.00080 -0.00108
O36 -0.00044 -0.00160 -0.00381
Se1 0.00096 -0.00123 -0.00810
Se2 -0.00070 -0.00062 -0.00508
Se3 -0.00054 -0.00074 -0.00285
Se4 -0.00201 0.00268 -0.00465
Se5 -0.00149 -0.00129 0.00398
Se6 -0.02569 0.00326 -0.01633
Se7 0.01195 -0.00590 0.01112
Se8 -0.00048 0.01321 -0.00366
Se9 0.00676 -0.00130 0.00347
Se10 -0.00914 -0.01208 0.00606
Se11 0.00975 -0.01468 -0.01207
Se12 0.00227 0.02502 0.00413
Sr1 0.00513 -0.00323 -0.01267
Sr2 -0.00137 -0.00053 -0.00269
Sr3 0.00026 -0.00141 -0.00296
Sr4 -0.00225 0.00161 -0.00485
Cd1 -0.01092 0.00054 -0.00516
Cd2 0.00265 0.00344 -0.00049
Cd3 0.00106 0.00132 -0.00326
Cd4 -0.00364 0.00231 0.00654
Eu1 0.00105 -0.00010 -0.01238
Eu2 0.03716 0.01462 0.11130
Eu3 -0.00064 -0.00832 0.00556
Eu4 -0.00096 -0.00128 0.00501

Eu3 moved by 0.01500 -0.00004 0.00001; energy -168580.064497
O1 0.00073 0.00064 -0.00109
O2 0.00622 0.00035 -0.00145
O3 0.00258 -0.00093 -0.00023
O4 -0.00225 0.00119 0.00119
O5 -0.00026 -0.00243 0.00147
O6 -0.00076 0.00029 -0.00013
O7 0.01746 0.00180 0.00918
O8 0.02541 -0.00190 -0.00135
O9 -0.00530 -0.00267 -0.00820
O10 -0.00163 0.00005 -0.00061
O11 0.01117 0.00220 -0.00919
O12 0.00398 0.00139 0.00537
O13 -0.00927 -0.00050 0.00420
O14 -0.00298 0.00131 0.00115
O15 -0.00246 0.00157 0.00022
O16 0.00339 0.00084 -0.00378
O17 0.00178 0.00074 0.00221
O18 -0.00444 -0.00605 0.00461
O19 0.00069 0.00164 -0.00141
O20 -0.00286 -0.00585 -0.00452
O21 0.01217 0.00680 0.00975
O22 0.01712 -0.00239 0.00044
O23 0.00013 -0.00027 -0.00052
O24 -0.00027 -0.00075 -0.00111
O25 0.00242 0.00233 -0.00020
O26 -0.00030 -0.00118 0.00178
O27 -0.00165 0.00073 0.00040
O28 0.00607 -0.00229 0.00034
O29 -0.00122 0.00247 0.00036
O30 0.00123 0.00457 -0.00633
O31 -0.00111 0.00020 0.00008
O32 0.00070 -0.00032 -0.00024
O33 0.00016 0.00087 -0.00007
O34 -0.00146 0.00116 0.00061
O35 -0.00302 0.00623 0.00278
O36 -0.00867 0.00299 -0.00325
Se1 0.00113 -0.00024 0.00120
Se2 0.00258 -0.00078 -0.00203
Se3 -0.00366 -0.00190 -0.00028
Se4 -0.00189 0.00079 0.00007
Se5 0.02920 -0.01231 -0.00869
Se6 -0.02183 -0.00976 0.00185
Se7 0.00626 -0.00369 -0.00079
Se8 0.00810 0.02596 0.01001
Se9 -0.00022 -0.01285 -0.00957
Se10 -0.00119 -0.00458 0.00387
Se11 0.00088 0.00192 -0.00149
Se12 0.01382 -0.00062 0.01961
Sr1 0.00224 0.00453 -0.00304
Sr2 0.01059 -0.00120 0.01082
Sr3 -0.00407 0.00047 -0.00182
Sr4 0.00192 -0.00065 -0.00011
Cd1 0.00270 -0.00079 0.00097
Cd2 -0.00182 -0.00290 -0.00087
Cd3 0.00221 -0.00216 0.00124
Cd4 0.00330 -0.00368 0.00017
Eu1 -0.00298 0.00128 0.00160
Eu2 -0.00055 0.01164 -0.00070
Eu3 -0.12377 -0.00306 -0.01782
Eu4 0.01355 -0.00025 -0.00671

Eu3 moved by -0.01500 0.00004 -0.00001; energy -168580.064495
O1 -0.00164 -0.00018 0.00123
O2 -0.00575 -0.00024 -0.00128
O3 -0.00243 0.00117 0.00095
O4 0.00215 0.00040 -0.00089
O5 0.00033 0.00130 -0.00113
O6 0.00161 -0.00102 0.00067
O7 -0.01717 -0.00074 -0.01009
O8 -0.02730 0.00048 0.00125
O9 0.00519 0.00150 0.00492
O10 0.00175 -0.00050 0.00090
O11 -0.01292 -0.00140 0.00992
O12 -0.00511 -0.00024 -0.00345
O13 0.00998 0.00190 -0.00439
O14 0.00231 -0.00057 -0.00045
O15 0.00196 0.00065 -0.00051
O16 -0.00195 -0.00074 -0.00044
O17 -0.00203 -0.00118 -0.00294
O18 0.00544 0.00668 -0.00473
O19 -0.00034 -0.00201 0.00099
O20 0.00104 0.00615 0.00566
O21 -0.01290 -0.00600 -0.00831
O22 -0.01534 0.00131 -0.00129
O23 -0.00043 0.00210 0.00118
O24 -0.00064 0.00052 0.00159
O25 -0.00360 -0.00285 0.00010
O26 -0.00003 -0.00060 0.00037
O27 0.00138 0.00025 -0.00033
O28 -0.00716 0.00283 0.00184
O29 0.00061 -0.00138 0.00045
O30 -0.00243 -0.00298 0.00674
O31 0.00152 0.00090 0.00070
O32 0.00128 -0.00256 -0.00158
O33 0.00114 -0.00055 -0.00072
O34 0.00124 -0.00173 0.00175
O35 0.00404 -0.00724 -0.00473
O36 0.00853 -0.00558 0.00210
Se1 0.00237 -0.00129 -0.00228
Se2 -0.00203 -0.00125 -0.00139
Se3 0.00377 0.00065 0.00184
Se4 -0.00216 0.00297 -0.00003
Se5 -0.03103 0.01400 0.01020
Se6 0.01971 0.01075 0.00194
Se7 -0.00265 0.00169 0.00044
Se8 -0.00921 -0.02474 -0.00691
Se9 0.00394 0.01106 0.00791
Se10 0.00139 0.00462 -0.00717
Se11 -0.00088 -0.00067 0.00060
Se12 -0.01028 -0.00153 -0.01829
Sr1 -0.00217 -0.00356 0.00384
Sr2 -0.01058 0.00140 -0.01018
Sr3 0.00325 -0.00240 0.00054
Sr4 -0.00371 0.00091 -0.00007
Cd1 -0.00321 -0.00051 0.00026
Cd2 0.00326 0.00293 0.00222
Cd3 -0.00050 0.00245 -0.00097
Cd4 -0.00441 0.00434 -0.00045
Eu1 0.00198 -0.00138 -0.00148
Eu2 -0.00020 -0.01064 -0.00066
Eu3 0.12436 0.00402 0.01664
Eu4 -0.01340 -0.00168 0.00740

Eu3 moved by 0.00629 0.01362 0.00003; energy -168580.064513
O1 -0.00096 -0.00013 0.00130
O2 0.00448 0.01117 0.00237
O3 -0.00174 0.00346 -0.00198
O4 -0.00036 0.00164 -0.00073
O5 -0.00159 -0.00249 0.00176
O6 -0.00010 -0.00018 0.00075
O7 0.00280 0.01087 -0.00179
O8 0.01741 0.00352 -0.00164
O9 -0.00618 -0.00248 -0.00774
O10 -0.00092 0.00029 -0.00047
O11 0.00327 0.00591 -0.00163
O12 -0.00017 0.00148 -0.00075
O13 -0.00054 0.00223 -0.00066
O14 -0.00072 0.00010 -0.00001
O15 -0.00181 -0.00122 0.00028
O16 0.00065 -0.00305 0.00711
O17 0.00232 0.00681 0.00154
O18 -0.00654 -0.00747 0.00457
O19 -0.00289 -0.00846 0.00175
O20 -0.00289 -0.00350 -0.00255
O21 0.00735 0.00931 0.00613
O22 0.01246 0.00365 -0.00154
O23 -0.00063 -0.00102 0.00054
O24 -0.00137 -0.00218 -0.00100
O25 0.00462 -0.00568 -0.00681
O26 -0.00040 -0.00197 0.00270
O27 -0.00038 -0.00023 0.00040
O28 -0.00088 0.01649 0.00742
O29 0.00181 -0.00165 -0.00018
O30 0.00176 0.00539 -0.00530
O31 0.00023 0.00099 -0.00002
O32 0.00177 -0.00249 -0.00119
O33 0.00152 -0.00075 0.00027
O34 0.00643 -0.00396 0.00437
O35 0.00079 0.00180 0.00014
O36 -0.00245 0.00057 -0.00071
Se1 0.00344 0.00164 -0.00026
Se2 0.00104 -0.00195 -0.00052
Se3 -0.00295 -0.00998 0.01121
Se4 -0.00306 0.00286 -0.00056
Se5 0.00121 -0.00499 -0.00023
Se6 -0.01695 0.02876 -0.01846
Se7 0.00101 -0.00060 0.00021
Se8 0.01741 0.02697 0.00886
Se9 -0.00440 -0.00286 0.00791
Se10 -0.00480 0.01402 -0.02214
Se11 0.00198 0.00394 -0.00192
Se12 0.00790 -0.00282 0.01392
Sr1 0.00579 0.00128 -0.00495
Sr2 0.00257 -0.00725 0.00510
Sr3 -0.00107 -0.00387 -0.00086
Sr4 -0.00004 0.00306 0.00002
Cd1 -0.00008 0.00234 -0.00022
Cd2 -0.00326 0.00787 0.00499
Cd3 0.00016 -0.00124 -0.00077
Cd4 -0.00194 0.00440 0.00075
Eu1 -0.00039 -0.00080 -0.00061
Eu2 0.00942 0.01609 0.00532
Eu3 -0.05556 -0.10891 -0.00758
Eu4 0.00634 -0.00471 -0.00590

Eu3 moved by -0.00629 -0.01362 -0.00003; energy -168580.064500
O1 0.00005 0.00059 -0.00116
O2 -0.00402 -0.01125 -0.00559
O3 0.00194 -0.00325 0.00272
O4 0.00026 -0.00004 0.00106
O5 0.00168 0.00135 -0.00142
O6 0.00094 -0.00054 -0.00022
O7 -0.00228 -0.00995 0.00119
O8 -0.01883 -0.00457 0.00158
O9 0.00609 0.00126 0.00444
O10 0.00104 -0.00074 0.00076
O11 -0.00470 -0.00517 0.00165
O12 -0.00093 -0.00030 0.00270
O13 0.00129 -0.00081 0.00043
O14 0.00003 0.00068 0.00070
O15 0.00126 0.00349 -0.00057
O16 0.00083 0.00314 -0.01128
O17 -0.00262 -0.00729 -0.00226
O18 0.00756 0.00806 -0.00468
O19 0.00323 0.00814 -0.00219
O20 0.00109 0.00389 0.00373
O21 -0.00850 -0.00882 -0.00516
O22 -0.01005 -0.00376 0.00027
O23 0.00033 0.00286 0.00012
O24 0.00048 0.00196 0.00149
O25 -0.00566 0.00516 0.00655
O26 0.00008 0.00019 -0.00056
O27 0.00012 0.00118 -0.00032
O28 0.00018 -0.01720 -0.00506
O29 -0.00241 0.00278 0.00100
O30 -0.00298 -0.00385 0.00578
O31 0.00018 0.00009 0.00081
O32 0.00019 -0.00038 -0.00064
O33 -0.00023 0.00108 -0.00106
O34 -0.00674 0.00344 -0.00203
O35 0.00024 -0.00291 -0.00214
O36 0.00233 -0.00321 -0.00044
Se1 0.00004 -0.00318 -0.00083
Se2 -0.00048 -0.00007 -0.00290
Se3 0.00309 0.00881 -0.00983
Se4 -0.00099 0.00089 0.00060
Se5 -0.00397 0.00712 0.00206
Se6 0.01427 -0.02730 0.02180
Se7 0.00265 -0.00150 -0.00053
Se8 -0.01875 -0.02569 -0.00577
Se9 0.00800 0.00078 -0.00957
Se10 0.00512 -0.01419 0.01909
Se11 -0.00199 -0.00269 0.00103
Se12 -0.00453 0.00065 -0.01286
Sr1 -0.00566 -0.00036 0.00574
Sr2 -0.00248 0.00748 -0.00429
Sr3 0.00024 0.00198 -0.00044
Sr4 -0.00176 -0.00277 -0.00020
Cd1 -0.00043 -0.00369 0.00146
Cd2 0.00480 -0.00795 -0.00371
Cd3 0.00157 0.00155 0.00105
Cd4 0.00083 -0.00369 -0.00106
Eu1 -0.00062 0.00069 0.00070
Eu2 -0.01000 -0.01500 -0.00654
Eu3 0.05558 0.10994 0.00833
Eu4 -0.00608 0.00286 0.00647

Eu3 moved by 0.00224 0.00085 0.01481; energy -168580.064542
O1 0.00041 0.00109 -0.00373
O2 0.00429 0.00759 0.00895
O3 -0.00528 0.00266 -0.00704
O4 0.00084 0.00164 -0.00442
O5 0.00177 0.00146 -0.00080
O6 0.00088 0.00103 -0.00159
O7 0.01256 -0.00085 0.01602
O8 0.00416 -0.00143 0.00703
O9 -0.00079 -0.00148 -0.00134
O10 -0.00079 0.00002 -0.00257
O11 -0.00692 -0.00217 0.01578
O12 -0.00430 -0.00116 -0.00654
O13 -0.00032 0.00021 0.00078
O14 -0.00054 -0.00033 0.00508
O15 0.00006 0.00114 0.00228
O16 0.00216 0.00260 -0.00795
O17 0.00325 0.00302 -0.00707
O18 -0.00246 -0.00281 0.00497
O19 0.00034 0.00294 0.00001
O20 -0.00231 -0.00507 -0.00454
O21 0.01015 0.00689 0.01403
O22 0.00400 -0.00250 0.00849
O23 0.00030 0.00007 -0.00236
O24 -0.00213 -0.00090 -0.00285
O25 -0.00105 -0.00810 0.00327
O26 -0.00008 -0.00027 -0.00219
O27 -0.00041 0.00043 -0.00032
O28 0.00049 0.00137 0.00723
O29 -0.00126 0.00093 0.00287
O30 0.00035 0.00433 -0.00818
O31 0.00068 0.00096 -0.00185
O32 0.00116 -0.00293 -0.00284
O33 -0.00065 0.00010 -0.00425
O34 -0.00248 0.00167 0.00166
O35 0.00178 0.00029 0.00082
O36 0.00249 -0.00193 0.00461
Se1 0.00193 -0.00091 0.00432
Se2 -0.00016 -0.00264 0.00332
Se3 -0.00041 -0.00242 0.02471
Se4 -0.00123 0.00142 0.00500
Se5 -0.00639 0.00193 -0.00609
Se6 -0.00739 -0.02052 0.00356
Se7 0.00337 -0.00026 -0.00637
Se8 0.00512 0.01024 -0.00131
Se9 0.00038 0.01722 0.01145
Se10 0.00263 -0.01092 0.00073
Se11 -0.00087 -0.00057 0.00163
Se12 0.01302 -0.00047 0.01958
Sr1 -0.00517 -0.00209 0.00164
Sr2 0.01272 0.00021 0.00678
Sr3 -0.00099 -0.00353 0.01190
Sr4 0.00000 -0.00074 0.00273
Cd1 0.00018 -0.00018 0.00326
Cd2 -0.00188 0.00703 -0.00309
Cd3 0.00120 -0.00065 0.00429
Cd4 0.00083 0.00238 -0.00480
Eu1 0.00089 -0.00116 0.00896
Eu2 0.00166 0.00852 -0.00653
Eu3 -0.03557 -0.00775 -0.11353
Eu4 -0.00428 -0.00464 -0.00362

Eu3 moved by -0.00224 -0.00085 -0.01481; energy -168580.064547
O1 -0.00130 -0.00059 0.00386
O2 -0.00387 -0.00854 -0.01309
O3 0.00550 -0.00245 0.00782
O4 -0.00093 -0.00004 0.00475
O5 -0.00167 -0.00257 0.00117
O6 -0.00002 -0.00175 0.00211
O7 -0.01261 0.00215 -0.01702
O8 -0.00407 0.00088 -0.00697
O9 0.00061 0.00030 -0.00205
O10 0.00091 -0.00046 0.00284
O11 0.00462 0.00314 -0.01457
O12 0.00320 0.00227 0.00845
O13 0.00110 0.00120 -0.00103
O14 -0.00014 0.00109 -0.00435
O15 -0.00056 0.00111 -0.00258
O16 -0.00071 -0.00253 0.00373
O17 -0.00359 -0.00349 0.00643
O18 0.00339 0.00335 -0.00503
O19 0.00001 -0.00327 -0.00039
O20 0.00048 0.00539 0.00572
O21 -0.01069 -0.00608 -0.01276
O22 -0.00237 0.00116 -0.00920
O23 -0.00060 0.00176 0.00301
O24 0.00125 0.00069 0.00331
O25 -0.00012 0.00752 -0.00334
O26 -0.00024 -0.00153 0.00435
O27 0.00015 0.00053 0.00042
O28 -0.00160 -0.00076 -0.00498
O29 0.00066 0.00017 -0.00205
O30 -0.00162 -0.00277 0.00866
O31 -0.00029 0.00013 0.00263
O32 0.00081 0.00005 0.00100
O33 0.00195 0.00022 0.00345
O34 0.00222 -0.00221 0.00074
O35 -0.00076 -0.00141 -0.00284
O36 -0.00262 -0.00068 -0.00573
Se1 0.00154 -0.00064 -0.00537
Se2 0.00074 0.00062 -0.00673
Se3 0.00059 0.00107 -0.02368
Se4 -0.00284 0.00233 -0.00495
Se5 0.00366 0.00019 0.00793
Se6 0.00522 0.02176 0.00028
Se7 0.00027 -0.00179 0.00601
Se8 -0.00608 -0.00859 0.00464
Se9 0.00319 -0.01883 -0.01303
Se10 -0.00239 0.01082 -0.00418
Se11 0.00086 0.00183 -0.00256
Se12 -0.00940 -0.00165 -0.01838
Sr1 0.00528 0.00304 -0.00075
Sr2 -0.01285 -0.00005 -0.00596
Sr3 0.00010 0.00156 -0.01306
Sr4 -0.00177 0.00103 -0.00286
Cd1 -0.00070 -0.00113 -0.00205
Cd2 0.00339 -0.00711 0.00450
Cd3 0.00054 0.00093 -0.00404
Cd4 -0.00192 -0.00166 0.00446
Eu1 -0.00189 0.00111 -0.00887
Eu2 -0.00239 -0.00752 0.00509
Eu3 0.03579 0.00803 0.11296
Eu4 0.00456 0.00270 0.00407

Eu4 moved by 0.01500 -0.00004 0.00001; energy -168580.064482
O1 -0.00179 0.00057 0.00002
O2 -0.00189 0.00070 -0.00011
O3 -0.00161 0.00041 -0.00034
O4 0.00610 0.00174 0.00089
O5 0.02058 -0.00211 0.01201
O6 0.00142 -0.00016 -0.00045
O7 0.00010 -0.00128 0.00088
O8 0.01368 0.00166 -0.01209
O9 0.00406 0.00034 0.00281
O10 0.00270 -0.00136 -0.00048
O11 0.02361 -0.00100 -0.00205
O12 -0.00607 -0.00145 -0.00545
O13 0.00257 0.00388 -0.00572
O14 0.00652 0.00019 -0.00100
O15 -0.00153 0.00242 -0.00083
O16 0.00046 -0.00003 -0.00147
O17 -0.00139 -0.00041 -0.00068
O18 0.00494 0.00311 -0.00051
O19 -0.00116 0.00141 -0.00018
O20 -0.00473 0.00736 0.00365
O21 -0.00974 0.00329 -0.00170
O22 -0.00067 -0.00064 -0.00010
O23 -0.00047 0.00192 0.00079
O24 -0.00089 0.00049 0.00044
O25 -0.00430 -0.00690 0.00398
O26 0.00221 0.00063 -0.00147
O27 0.01365 -0.00321 0.00089
O28 -0.00340 0.00127 0.00140
O29 0.00085 0.00167 -0.00026
O30 -0.00893 -0.00050 0.00491
O31 0.00202 0.00127 0.00268
O32 0.00127 -0.00279 -0.00201
O33 0.00085 -0.00079 -0.00178
O34 -0.00338 -0.00041 0.00226
O35 -0.00153 -0.00565 -0.00677
O36 0.01255 0.00589 0.00567
Se1 0.00203 -0.00168 -0.00056
Se2 -0.00351 -0.00189 -0.00354
Se3 0.00233 -0.00052 0.00006
Se4 -0.00272 0.00253 0.00166
Se5 0.00933 -0.00010 0.01891
Se6 -0.00029 0.00163 0.00100
Se7 -0.00055 -0.00416 0.00478
Se8 -0.00269 -0.01200 -0.00721
Se9 0.00985 0.02388 0.00825
Se10 0.00548 -0.00204 -0.00159
Se11 -0.02022 -0.01154 0.00155
Se12 0.03519 -0.01551 -0.01147
Sr1 0.00114 -0.00162 0.00159
Sr2 -0.00345 0.00154 -0.00087
Sr3 0.01034 -0.00204 0.00933
Sr4 -0.00340 0.00148 0.00146
Cd1 -0.00295 -0.00297 -0.00078
Cd2 0.00356 0.00024 0.00107
Cd3 0.00262 0.00394 -0.00268
Cd4 -0.00204 0.01272 -0.00120
Eu1 0.00236 -0.00121 -0.00012
Eu2 0.00341 -0.00351 0.00009
Eu3 0.01350 0.00109 -0.00674
Eu4 -0.12602 0.00022 -0.01084

Eu4 moved by -0.01500 0.00004 -0.00001; energy -168580.064480
O1 0.00089 -0.00009 0.00010
O2 0.00230 -0.00057 -0.00257
O3 0.00181 -0.00020 0.00106
O4 -0.00627 -0.00014 -0.00052
O5 -0.02006 0.00034 -0.01103
O6 -0.00056 -0.00054 0.00098
O7 0.00053 0.00183 -0.00128
O8 -0.01317 -0.00230 0.01138
O9 -0.00423 -0.00153 -0.00613
O10 -0.00253 0.00090 0.00077
O11 -0.02321 0.00253 0.00222
O12 0.00490 0.00259 0.00734
O13 -0.00189 -0.00252 0.00559
O14 -0.00722 0.00068 0.00165
O15 0.00098 -0.00015 0.00051
O16 0.00098 0.00009 -0.00269
O17 0.00108 -0.00008 -0.00005
O18 -0.00399 -0.00253 0.00038
O19 0.00154 -0.00169 -0.00025
O20 0.00290 -0.00705 -0.00250
O21 0.00788 -0.00291 0.00202
O22 0.00231 -0.00086 -0.00060
O23 0.00017 -0.00008 -0.00013
O24 0.00000 -0.00071 0.00002
O25 0.00308 0.00633 -0.00408
O26 -0.00254 -0.00244 0.00367
O27 -0.01404 0.00388 -0.00068
O28 0.00229 -0.00061 0.00072
O29 -0.00141 -0.00049 0.00108
O30 0.00770 0.00205 -0.00442
O31 -0.00165 -0.00022 -0.00190
O32 0.00069 -0.00009 0.00019
O33 0.00046 0.00111 0.00098
O34 0.00310 -0.00011 0.00007
O35 0.00254 0.00463 0.00480
O36 -0.01380 -0.00906 -0.00775
Se1 0.00144 0.00013 -0.00050
Se2 0.00409 -0.00005 0.00003
Se3 -0.00219 -0.00065 0.00136
Se4 -0.00135 0.00122 -0.00161
Se5 -0.01209 0.00211 -0.01737
Se6 -0.00195 -0.00042 0.00268
Se7 0.00416 0.00200 -0.00499
Se8 0.00171 0.01350 0.01040
Se9 -0.00600 -0.02543 -0.00984
Se10 -0.00525 0.00193 -0.00157
Se11 0.02009 0.01298 -0.00253
Se12 -0.03278 0.01372 0.01293
Sr1 -0.00104 0.00256 -0.00077
Sr2 0.00350 -0.00138 0.00171
Sr3 -0.01111 0.00008 -0.01042
Sr4 0.00163 -0.00118 -0.00165
Cd1 0.00245 0.00157 0.00201
Cd2 -0.00209 -0.00029 0.00026
Cd3 -0.00084 -0.00367 0.00297
Cd4 0.00099 -0.01209 0.00089
Eu1 -0.00335 0.00114 0.00023
Eu2 -0.00412 0.00450 -0.00146
Eu3 -0.01345 -0.00018 0.00634
Eu4 0.12595 -0.00208 0.01190

Eu4 moved by 0.00629 0.01362 0.00003; energy -168580.064606
O1 -0.00050 0.00043 0.00037
O2 0.00001 0.00086 -0.00217
O3 -0.00079 0.00060 -0.00033
O4 0.00442 0.01110 0.00194
O5 0.00138 0.00978 -0.00194
O6 -0.00009 -0.00072 0.00124
O7 -0.00138 -0.00138 0.00118
O8 0.00444 0.00617 -0.00159
O9 0.00027 0.00055 -0.00373
O10 -0.00172 0.00288 -0.00178
O11 0.01603 0.00381 -0.00218
O12 -0.00722 -0.00117 -0.00526
O13 0.00368 0.00558 -0.00465
O14 -0.00054 0.01104 0.00688
O15 0.00494 -0.00325 0.00317
O16 0.00040 -0.00086 -0.00070
O17 0.00006 0.00034 -0.00085
O18 0.00640 -0.00521 -0.00823
O19 0.00166 -0.00288 -0.00056
O20 -0.00079 0.00286 0.00150
O21 -0.00327 0.00135 0.00064
O22 0.00012 -0.00126 -0.00010
O23 0.00050 -0.00025 -0.00004
O24 0.00031 -0.00069 0.00069
O25 -0.00659 -0.00875 0.00433
O26 0.00066 -0.00387 0.00865
O27 0.00583 0.00034 0.00047
O28 -0.00110 0.00006 0.00061
O29 -0.00365 -0.00733 0.00169
O30 -0.00127 0.00207 -0.00026
O31 0.00266 0.00749 0.00269
O32 0.00059 -0.00307 -0.00112
O33 -0.00029 -0.00258 -0.00142
O34 -0.00326 -0.00194 0.00136
O35 -0.00163 -0.00462 -0.00503
O36 0.00916 0.01016 0.00397
Se1 0.00090 0.00020 -0.00075
Se2 -0.00252 -0.01109 0.00724
Se3 0.00080 -0.00147 0.00188
Se4 -0.00090 0.00385 0.00010
Se5 0.00462 -0.00287 0.01581
Se6 0.00106 0.00360 0.00060
Se7 0.00055 0.01409 -0.01833
Se8 -0.00871 -0.00239 0.01220
Se9 0.01947 0.02593 0.00738
Se10 0.00131 0.00033 -0.00122
Se11 -0.01509 0.02618 -0.01824
Se12 0.00446 -0.00808 -0.00112
Sr1 -0.00076 -0.00079 0.00011
Sr2 -0.00078 -0.00271 0.00033
Sr3 0.00245 -0.00787 0.00375
Sr4 -0.00072 -0.00020 -0.00025
Cd1 -0.00383 0.00683 0.00505
Cd2 0.00140 0.00350 -0.00037
Cd3 0.00637 0.00032 -0.00515
Cd4 0.00802 0.01708 0.00432
Eu1 0.00055 0.00244 0.00041
Eu2 -0.00236 0.00444 0.00016
Eu3 0.00625 -0.00341 -0.00614
Eu4 -0.05204 -0.09555 -0.00721

Eu4 moved by -0.00629 -0.01362 -0.00003; energy -168580.064632
O1 -0.00040 0.00003 -0.00023
O2 0.00040 -0.00073 -0.00052
O3 0.00100 -0.00038 0.00106
O4 -0.00455 -0.00932 -0.00117
O5 -0.00120 -0.01124 0.00247
O6 0.00094 0.00002 -0.00070
O7 0.00200 0.00194 -0.00157
O8 -0.00430 -0.00675 0.00171
O9 -0.00046 -0.00177 0.00039
O10 0.00183 -0.00331 0.00206
O11 -0.01595 -0.00257 0.00232
O12 0.00602 0.00234 0.00716
O13 -0.00300 -0.00419 0.00446
O14 -0.00042 -0.00918 -0.00635
O15 -0.00542 0.00547 -0.00346
O16 0.00103 0.00093 -0.00346
O17 -0.00037 -0.00082 0.00012
O18 -0.00559 0.00578 0.00825
O19 -0.00127 0.00256 0.00012
O20 -0.00104 -0.00247 -0.00032
O21 0.00140 -0.00095 -0.00029
O22 0.00150 -0.00021 -0.00061
O23 -0.00080 0.00207 0.00070
O24 -0.00119 0.00046 -0.00022
O25 0.00535 0.00823 -0.00444
O26 -0.00103 0.00204 -0.00647
O27 -0.00663 -0.00039 0.00010
O28 0.00002 0.00056 0.00151
O29 0.00307 0.00844 -0.00087
O30 0.00000 -0.00054 0.00079
O31 -0.00227 -0.00642 -0.00191
O32 0.00138 0.00018 -0.00072
O33 0.00159 0.00290 0.00059
O34 0.00303 0.00137 0.00098
O35 0.00263 0.00354 0.00303
O36 -0.01023 -0.01308 -0.00584
Se1 0.00258 -0.00173 -0.00032
Se2 0.00309 0.00906 -0.01064
Se3 -0.00068 0.00029 -0.00045
Se4 -0.00315 -0.00010 -0.00003
Se5 -0.00726 0.00491 -0.01408
Se6 -0.00328 -0.00240 0.00306
Se7 0.00299 -0.01600 0.01789
Se8 0.00786 0.00416 -0.00901
Se9 -0.01539 -0.02749 -0.00893
Se10 -0.00113 -0.00035 -0.00197
Se11 0.01553 -0.02509 0.01761
Se12 -0.00094 0.00583 0.00211
Sr1 0.00085 0.00171 0.00071
Sr2 0.00083 0.00283 0.00053
Sr3 -0.00332 0.00586 -0.00500
Sr4 -0.00105 0.00051 0.00009
Cd1 0.00325 -0.00812 -0.00376
Cd2 0.00007 -0.00350 0.00170
Cd3 -0.00467 0.00000 0.00546
Cd4 -0.00922 -0.01654 -0.00472
Eu1 -0.00153 -0.00254 -0.00031
Eu2 0.00165 -0.00350 -0.00151
Eu3 -0.00631 0.00423 0.00584
Eu4 0.05211 0.09345 0.00701

Eu4 moved by 0.00224 0.00085 0.01481; energy -168580.064586
O1 -0.00018 0.00138 -0.00135
O2 0.00145 0.00068 -0.00610
O3 -0.00060 0.00043 -0.00249
O4 0.00380 0.00749 0.00854
O5 0.01517 -0.00461 0.01819
O6 0.00077 0.00031 -0.00297
O7 0.00193 0.00201 -0.00118
O8 -0.00686 -0.00286 0.01790
O9 -0.00374 -0.00221 -0.00972
O10 -0.00526 0.00216 -0.00673
O11 0.00238 -0.00090 0.00686
O12 -0.00131 -0.00028 0.00123
O13 -0.00105 0.00333 -0.00738
O14 0.00051 0.00264 0.00672
O15 -0.00207 0.00284 0.00003
O16 0.00101 0.00026 -0.00548
O17 0.00073 0.00053 -0.00275
O18 0.00006 -0.00784 0.00318
O19 -0.00138 -0.00014 0.00181
O20 0.00047 0.00033 0.00241
O21 0.00232 -0.00039 0.00555
O22 0.00089 -0.00069 -0.00042
O23 0.00007 -0.00068 -0.00161
O24 -0.00169 -0.00001 -0.00357
O25 -0.00321 -0.00326 0.00467
O26 0.00052 0.00201 -0.00456
O27 0.00348 -0.00006 0.00807
O28 -0.00043 -0.00028 0.00580
O29 0.00019 0.00260 0.00127
O30 -0.00090 -0.00001 0.00111
O31 0.00337 0.00386 -0.00560
O32 0.00136 -0.00226 -0.00361
O33 -0.00052 -0.00026 -0.00281
O34 -0.00009 -0.00046 0.00438
O35 -0.00120 -0.00500 -0.00638
O36 0.00991 0.00547 0.01104
Se1 0.00286 -0.00080 0.00422
Se2 0.00000 -0.00365 0.02103
Se3 -0.00055 -0.00237 0.00605
Se4 -0.00190 0.00176 0.00401
Se5 0.01049 0.00198 0.01623
Se6 -0.00222 0.00003 0.00389
Se7 0.00317 -0.01020 0.00110
Se8 -0.00349 0.01972 0.01539
Se9 0.00741 0.00840 -0.00324
Se10 0.00181 0.00111 -0.00789
Se11 -0.00484 -0.02086 0.00208
Se12 -0.00598 0.00039 -0.00627
Sr1 0.00017 -0.00013 0.00487
Sr2 -0.00085 -0.00277 0.01296
Sr3 0.01171 -0.00073 0.00512
Sr4 0.00063 -0.00066 0.00863
Cd1 -0.00246 0.00619 -0.00280
Cd2 0.00142 0.00065 0.00319
Cd3 -0.00448 -0.00219 0.00056
Cd4 0.00117 0.00887 -0.00807
Eu1 0.00025 -0.00099 0.00286
Eu2 0.00091 0.00197 -0.00551
Eu3 -0.00495 -0.00320 -0.00386
Eu4 -0.03018 -0.00861 -0.10869

Eu4 moved by -0.00224 -0.00085 -0.01481; energy -168580.064578
O1 -0.00073 -0.00091 0.00150
O2 -0.00105 -0.00056 0.00340
O3 0.00080 -0.00022 0.00324
O4 -0.00391 -0.00499 -0.00695
O5 -0.01433 0.00269 -0.01726
O6 0.00007 -0.00105 0.00351
O7 -0.00132 -0.00148 0.00076
O8 0.00802 0.00204 -0.01914
O9 0.00356 0.00106 0.00640
O10 0.00536 -0.00259 0.00697
O11 -0.00374 0.00160 -0.00680
O12 0.00021 0.00144 0.00077
O13 0.00185 -0.00194 0.00722
O14 -0.00117 -0.00181 -0.00616
O15 0.00154 -0.00058 -0.00039
O16 0.00043 -0.00018 0.00130
O17 -0.00101 -0.00101 0.00201
O18 0.00088 0.00848 -0.00335
O19 0.00176 -0.00015 -0.00224
O20 -0.00231 0.00007 -0.00121
O21 -0.00418 0.00078 -0.00522
O22 0.00074 -0.00078 -0.00031
O23 -0.00036 0.00252 0.00227
O24 0.00080 -0.00021 0.00405
O25 0.00205 0.00278 -0.00482
O26 -0.00085 -0.00380 0.00677
O27 -0.00377 0.00086 -0.00794
O28 -0.00068 0.00092 -0.00371
O29 -0.00077 -0.00146 -0.00051
O30 -0.00040 0.00153 -0.00056
O31 -0.00293 -0.00277 0.00629
O32 0.00061 -0.00060 0.00178
O33 0.00182 0.00058 0.00204
O34 -0.00020 -0.00008 -0.00204
O35 0.00223 0.00397 0.00437
O36 -0.01114 -0.00856 -0.01285
Se1 0.00063 -0.00074 -0.00531
Se2 0.00051 0.00178 -0.02406
Se3 0.00066 0.00119 -0.00463
Se4 -0.00214 0.00201 -0.00400
Se5 -0.01334 -0.00003 -0.01450
Se6 -0.00002 0.00117 -0.00018
Se7 0.00042 0.00815 -0.00119
Se8 0.00268 -0.01845 -0.01229
Se9 -0.00369 -0.01036 0.00143
Se10 -0.00158 -0.00117 0.00474
Se11 0.00478 0.02205 -0.00312
Se12 0.00947 -0.00265 0.00725
Sr1 -0.00008 0.00109 -0.00402
Sr2 0.00096 0.00298 -0.01224
Sr3 -0.01237 -0.00120 -0.00639
Sr4 -0.00241 0.00090 -0.00879
Cd1 0.00191 -0.00748 0.00396
Cd2 0.00006 -0.00070 -0.00184
Cd3 0.00619 0.00248 -0.00035
Cd4 -0.00225 -0.00822 0.00784
Eu1 -0.00125 0.00090 -0.00280
Eu2 -0.00162 -0.00104 0.00418
Eu3 0.00489 0.00412 0.00368
Eu4 0.02965 0.00766 0.10938
```

The force constants are Φ(iα, jβ) = −ΔF(jβ)/Δu(iα), with the forces at rest taken off. In the first cell the force on O1 changes by -0.21474 eV/Å along its shift, so its spring that way is 0.21474/0.015 = 14.316 eV/Å² from this one sense. The two senses are averaged, and symmetry supplies the other atoms.

An exact Φ is symmetric, and each row sums to zero over the atoms, since moving the whole crystal costs nothing. The raw one is asymmetric by 0.0013 eV/Å² in root mean square and 0.025 at most, and its sums miss zero by up to 0.00064. Both faults were taken out. That repair, weighted by the masses and applied to a mode's eigenvector, measures the mode's noise, which is taken as no less than the root-mean-square asymmetry divided by the mode's mean mass, weighted by the squared displacements. For the lowest mode its size is 0.000143 eV/Å²/amu, which is worth 521.47 × √0.000143 = 6.2 cm⁻¹. A mode whose frequency is under its own noise can't be told from zero.

Each site's own block of Φ gives the springs that hold it when all other atoms stand still, and the frequencies at which it would rattle alone:

| Site | Atoms | Principal springs (eV/Å²) | Lone frequencies (cm⁻¹) |
| --- | --- | --- | --- |
| O1 | 1 | 3.77 7.03 29.83 | 253 346 712 |
| O2 | 1 | 4.16 6.89 28.47 | 266 342 696 |
| O3 | 1 | 5.69 7.47 25.87 | 311 356 663 |
| O4 | 1 | 3.90 6.53 27.74 | 257 333 687 |
| O5 | 1 | 3.80 7.02 31.94 | 254 345 737 |
| O6 | 1 | 3.35 6.73 31.59 | 239 338 733 |
| O7 | 1 | 3.78 6.43 32.07 | 254 331 738 |
| O8 | 1 | 5.99 7.79 25.55 | 319 364 659 |
| O9 | 1 | 3.68 6.69 33.53 | 250 337 755 |
| O10 | 1 | 6.06 6.64 26.51 | 321 336 671 |
| O11 | 1 | 5.62 7.30 26.18 | 309 352 667 |
| O12 | 1 | 3.55 6.71 31.67 | 246 338 734 |
| O13 | 1 | 3.35 6.50 30.42 | 239 332 719 |
| O14 | 1 | 3.30 5.71 28.25 | 237 311 693 |
| O15 | 1 | 5.38 6.40 26.16 | 302 330 667 |
| O16 | 1 | 3.65 6.65 30.06 | 249 336 715 |
| O17 | 1 | 3.72 6.10 32.30 | 252 322 741 |
| O18 | 1 | 3.56 6.62 28.28 | 246 336 693 |
| O19 | 1 | 3.89 7.91 30.10 | 257 367 715 |
| O20 | 1 | 5.45 7.34 26.41 | 304 353 670 |
| O21 | 1 | 3.54 6.72 32.41 | 245 338 742 |
| O22 | 1 | 5.83 7.86 26.25 | 315 365 668 |
| O23 | 1 | 5.36 7.28 24.02 | 302 352 639 |
| O24 | 1 | 3.69 6.92 30.44 | 251 343 719 |
| O25 | 1 | 3.76 6.91 28.60 | 253 343 697 |
| O26 | 1 | 3.49 7.02 32.34 | 243 346 741 |
| O27 | 1 | 5.25 7.63 25.88 | 299 360 663 |
| O28 | 1 | 3.41 6.49 29.72 | 241 332 711 |
| O29 | 1 | 3.75 6.34 29.02 | 253 328 702 |
| O30 | 1 | 3.79 6.52 30.25 | 254 333 717 |
| O31 | 1 | 3.27 6.07 29.91 | 236 321 713 |
| O32 | 1 | 3.62 7.14 27.65 | 248 348 686 |
| O33 | 1 | 3.85 7.69 26.77 | 256 362 675 |
| O34 | 1 | 3.99 7.94 27.65 | 261 367 686 |
| O35 | 1 | 3.66 8.19 30.10 | 249 373 715 |
| O36 | 1 | 3.68 8.17 29.82 | 250 373 712 |
| Se1 | 1 | 30.97 34.24 40.70 | 327 343 374 |
| Se2 | 1 | 32.91 33.66 38.31 | 337 340 363 |
| Se3 | 1 | 32.45 34.15 39.15 | 334 343 367 |
| Se4 | 1 | 32.73 33.16 40.02 | 336 338 371 |
| Se5 | 1 | 34.81 36.06 38.97 | 346 352 366 |
| Se6 | 1 | 33.22 34.66 39.60 | 338 345 369 |
| Se7 | 1 | 32.02 32.40 38.83 | 332 334 366 |
| Se8 | 1 | 32.10 33.68 40.79 | 332 341 375 |
| Se9 | 1 | 32.73 34.29 39.40 | 336 344 368 |
| Se10 | 1 | 32.35 34.43 40.14 | 334 344 372 |
| Se11 | 1 | 32.33 36.12 41.39 | 334 353 378 |
| Se12 | 1 | 33.49 35.93 40.16 | 340 352 372 |
| Sr1 | 1 | 6.91 7.93 9.22 | 146 157 169 |
| Sr2 | 1 | 6.39 8.11 8.88 | 141 159 166 |
| Sr3 | 1 | 5.60 7.91 9.30 | 132 157 170 |
| Sr4 | 1 | 7.17 7.96 9.67 | 149 157 173 |
| Cd1 | 1 | 4.57 5.73 8.15 | 105 118 140 |
| Cd2 | 1 | 4.58 6.70 7.75 | 105 127 137 |
| Cd3 | 1 | 5.02 6.75 8.10 | 110 128 140 |
| Cd4 | 1 | 5.22 7.02 9.04 | 112 130 148 |
| Eu1 | 1 | 6.38 8.01 9.15 | 107 120 128 |
| Eu2 | 1 | 5.63 7.88 9.22 | 100 119 128 |
| Eu3 | 1 | 6.65 7.88 9.13 | 109 119 128 |
| Eu4 | 1 | 6.74 7.09 8.77 | 110 113 125 |

#### The modes

Dividing Φ by the square roots of the two masses gives the dynamical matrix, whose eigenvalues are the squared frequencies. Three are the crystal's rigid translations, which leaves 177 optical modes. The matrix was first split by the point group's representations, so that each mode has a label however close two frequencies lie. By symmetry the optical modes are 177A, allowed in both Raman and infrared spectra.

For the highest mode the eigenvalue is 2.6253 eV/Å²/amu, and 521.47 × √2.6253 = 844.9 cm⁻¹. These are transverse frequencies, without the field of a long polar wave. The number of atoms that take part is the inverse of the sum of the squares of their shares of the kinetic energy.

| Mode | cm⁻¹ | THz | Symmetry | Allowed in | Atoms taking part | Kinetic energy and motion |
| --- | --- | --- | --- | --- | --- | --- |
| 1 | 53.7 | 1.61 | A | Raman and infrared | 11.7 | Eu 32%, O 25%, Cd 18% |
| 2 | 54.2 | 1.62 | A | Raman and infrared | 16.5 | Cd 31%, O 28%, Eu 21% |
| 3 | 58.7 | 1.76 | A | Raman and infrared | 18.6 | O 28%, Cd 27%, Eu 22% |
| 4 | 60.4 | 1.81 | A | Raman and infrared | 12.2 | Eu 44%, O 21%, Se 21% |
| 5 | 62.9 | 1.89 | A | Raman and infrared | 15.2 | Cd 41%, Eu 20%, O 18% |
| 6 | 65.7 | 1.97 | A | Raman and infrared | 20.7 | Cd 27%, Eu 20%, O 19% |
| 7 | 69.1 | 2.07 | A | Raman and infrared | 23.7 | Cd 28%, O 21%, Se 20% |
| 8 | 69.3 | 2.08 | A | Raman and infrared | 17.3 | Eu 30%, Cd 22%, O 18% |
| 9 | 71.7 | 2.15 | A | Raman and infrared | 15.3 | Eu 28%, O 22%, Cd 20% |
| 10 | 72.5 | 2.17 | A | Raman and infrared | 20.0 | O 31%, Eu 30%, Se 23% |
| 11 | 76.6 | 2.30 | A | Raman and infrared | 21.0 | Cd 29%, Se 23%, Eu 18% |
| 12 | 78.0 | 2.34 | A | Raman and infrared | 18.5 | Eu 30%, Se 27%, O 20% |
| 13 | 79.2 | 2.37 | A | Raman and infrared | 15.3 | Eu 37%, Cd 27%, Se 18% |
| 14 | 80.7 | 2.42 | A | Raman and infrared | 21.6 | Eu 25%, Se 24%, Cd 19% |
| 15 | 81.8 | 2.45 | A | Raman and infrared | 14.7 | Eu 33%, Se 22%, O 21% |
| 16 | 82.3 | 2.47 | A | Raman and infrared | 20.2 | Cd 24%, Eu 23%, Se 22% |
| 17 | 84.3 | 2.53 | A | Raman and infrared | 12.2 | Cd 31%, Se 22%, O 20% |
| 18 | 85.8 | 2.57 | A | Raman and infrared | 16.3 | Eu 34%, O 20%, Se 18% |
| 19 | 89.0 | 2.67 | A | Raman and infrared | 22.0 | Se 28%, O 20%, Cd 19% |
| 20 | 92.2 | 2.76 | A | Raman and infrared | 26.0 | Se 27%, O 21%, Sr 20% |
| 21 | 92.8 | 2.78 | A | Raman and infrared | 21.3 | Se 31%, O 27%, Cd 25% |
| 22 | 93.6 | 2.81 | A | Raman and infrared | 27.0 | Se 31%, O 29%, Cd 18% |
| 23 | 94.3 | 2.83 | A | Raman and infrared | 30.1 | Se 32%, O 26%, Cd 24% |
| 24 | 96.5 | 2.89 | A | Raman and infrared | 20.3 | Eu 28%, Se 23%, O 21% |
| 25 | 97.1 | 2.91 | A | Raman and infrared | 19.1 | Cd 25%, Se 25%, O 22% |
| 26 | 98.8 | 2.96 | A | Raman and infrared | 26.7 | Se 31%, O 22%, Eu 21% |
| 27 | 101.4 | 3.04 | A | Raman and infrared | 24.6 | Se 27%, Cd 23%, O 21% |
| 28 | 102.5 | 3.07 | A | Raman and infrared | 18.4 | Se 27%, Cd 23%, Eu 22% |
| 29 | 105.3 | 3.16 | A | Raman and infrared | 22.4 | Eu 30%, O 26%, Se 25% |
| 30 | 107.4 | 3.22 | A | Raman and infrared | 24.8 | O 35%, Se 32% |
| 31 | 109.9 | 3.29 | A | Raman and infrared | 24.6 | Se 33%, O 28%, Cd 23% |
| 32 | 110.6 | 3.31 | A | Raman and infrared | 29.1 | Se 33%, O 31%, Sr 17% |
| 33 | 111.9 | 3.35 | A | Raman and infrared | 24.3 | Se 34%, O 34%, Sr 15% |
| 34 | 112.2 | 3.36 | A | Raman and infrared | 26.5 | O 32%, Se 28%, Sr 20% |
| 35 | 112.6 | 3.38 | A | Raman and infrared | 27.3 | O 39%, Se 28%, Sr 17% |
| 36 | 114.3 | 3.43 | A | Raman and infrared | 28.3 | Se 36%, O 30% |
| 37 | 115.2 | 3.45 | A | Raman and infrared | 20.5 | Se 33%, O 25%, Sr 25% |
| 38 | 117.7 | 3.53 | A | Raman and infrared | 28.1 | O 37%, Se 29%, Cd 16% |
| 39 | 119.1 | 3.57 | A | Raman and infrared | 16.5 | Se 35%, O 28%, Sr 21% |
| 40 | 122.7 | 3.68 | A | Raman and infrared | 28.4 | O 40%, Se 31% |
| 41 | 124.0 | 3.72 | A | Raman and infrared | 23.3 | Se 39%, O 24%, Sr 21% |
| 42 | 125.4 | 3.76 | A | Raman and infrared | 22.4 | Se 33%, O 26%, Eu 22% |
| 43 | 126.2 | 3.78 | A | Raman and infrared | 26.2 | O 32%, Se 28%, Eu 17% |
| 44 | 127.3 | 3.82 | A | Raman and infrared | 27.4 | Se 39%, O 29% |
| 45 | 129.6 | 3.89 | A | Raman and infrared | 24.6 | O 38%, Se 32% |
| 46 | 132.9 | 3.98 | A | Raman and infrared | 25.9 | O 32%, Se 25%, Cd 17% |
| 47 | 135.7 | 4.07 | A | Raman and infrared | 24.0 | O 32%, Se 31%, Cd 20% |
| 48 | 137.1 | 4.11 | A | Raman and infrared | 26.0 | O 31%, Se 27%, Cd 16% |
| 49 | 137.9 | 4.14 | A | Raman and infrared | 20.6 | O 32%, Se 26%, Cd 24% |
| 50 | 138.4 | 4.15 | A | Raman and infrared | 24.2 | Se 47%, O 29%; shifts SeO₃ groups |
| 51 | 142.7 | 4.28 | A | Raman and infrared | 20.8 | Se 44%, O 30%; shifts SeO₃ groups |
| 52 | 144.8 | 4.34 | A | Raman and infrared | 28.7 | O 38%, Se 31%, Sr 17% |
| 53 | 147.1 | 4.41 | A | Raman and infrared | 34.2 | Se 38%, O 37% |
| 54 | 147.7 | 4.43 | A | Raman and infrared | 24.6 | Se 39%, O 31%; shifts SeO₃ groups |
| 55 | 150.6 | 4.52 | A | Raman and infrared | 29.5 | Se 39%, O 32% |
| 56 | 151.2 | 4.53 | A | Raman and infrared | 29.1 | O 37%, Se 33%, Eu 16% |
| 57 | 154.7 | 4.64 | A | Raman and infrared | 25.7 | Se 43%, O 34% |
| 58 | 157.0 | 4.71 | A | Raman and infrared | 19.1 | Se 39%, O 33%, Eu 15% |
| 59 | 159.1 | 4.77 | A | Raman and infrared | 26.0 | Se 36%, O 34% |
| 60 | 160.7 | 4.82 | A | Raman and infrared | 21.5 | Se 42%, O 32%; shifts SeO₃ groups |
| 61 | 162.6 | 4.87 | A | Raman and infrared | 24.4 | Se 40%, O 33% |
| 62 | 166.9 | 5.00 | A | Raman and infrared | 35.0 | Se 38%, O 33% |
| 63 | 169.1 | 5.07 | A | Raman and infrared | 31.3 | Se 38%, O 37% |
| 64 | 170.2 | 5.10 | A | Raman and infrared | 26.3 | O 45%, Se 28% |
| 65 | 173.2 | 5.19 | A | Raman and infrared | 15.2 | O 34%, Sr 32%, Se 28% |
| 66 | 174.6 | 5.23 | A | Raman and infrared | 22.3 | Se 32%, O 30%, Sr 20% |
| 67 | 176.6 | 5.29 | A | Raman and infrared | 21.6 | O 43%, Sr 28%, Se 24% |
| 68 | 177.8 | 5.33 | A | Raman and infrared | 21.0 | O 39%, Se 30%, Sr 20% |
| 69 | 178.7 | 5.36 | A | Raman and infrared | 30.2 | O 37%, Se 28%, Sr 22% |
| 70 | 180.6 | 5.41 | A | Raman and infrared | 25.7 | O 51%, Se 21%, Sr 20% |
| 71 | 183.3 | 5.50 | A | Raman and infrared | 25.9 | O 43%, Se 23%, Sr 20% |
| 72 | 185.2 | 5.55 | A | Raman and infrared | 27.0 | O 53%, Se 28%; turns SeO₃ groups |
| 73 | 186.6 | 5.60 | A | Raman and infrared | 27.0 | O 51%, Se 26%, Sr 16% |
| 74 | 188.3 | 5.64 | A | Raman and infrared | 27.7 | O 59%, Se 20%, Sr 16% |
| 75 | 190.3 | 5.70 | A | Raman and infrared | 29.4 | O 53%, Se 23%, Sr 17% |
| 76 | 192.6 | 5.77 | A | Raman and infrared | 24.1 | O 62%, Se 24%; turns SeO₃ groups |
| 77 | 194.2 | 5.82 | A | Raman and infrared | 19.9 | O 58%, Se 24%; turns SeO₃ groups |
| 78 | 196.7 | 5.90 | A | Raman and infrared | 28.0 | O 61%, Se 21%; turns SeO₃ groups |
| 79 | 197.7 | 5.93 | A | Raman and infrared | 32.1 | O 57%, Se 21%; turns SeO₃ groups |
| 80 | 198.5 | 5.95 | A | Raman and infrared | 17.4 | O 79%; turns SeO₃ groups |
| 81 | 199.9 | 5.99 | A | Raman and infrared | 35.1 | O 62%, Se 18%; turns SeO₃ groups |
| 82 | 202.4 | 6.07 | A | Raman and infrared | 34.1 | O 61%, Se 23%; turns SeO₃ groups |
| 83 | 204.2 | 6.12 | A | Raman and infrared | 33.3 | O 64%, Se 17%; turns SeO₃ groups |
| 84 | 206.7 | 6.20 | A | Raman and infrared | 26.6 | O 69%, Se 18%; turns SeO₃ groups |
| 85 | 210.0 | 6.30 | A | Raman and infrared | 28.7 | O 65%, Se 25%; turns SeO₃ groups |
| 86 | 211.6 | 6.34 | A | Raman and infrared | 32.7 | O 67%; turns SeO₃ groups |
| 87 | 215.6 | 6.46 | A | Raman and infrared | 12.6 | O 73%, Se 15%; turns SeO₃ groups |
| 88 | 217.9 | 6.53 | A | Raman and infrared | 21.7 | O 59%, Se 20%; turns SeO₃ groups |
| 89 | 218.1 | 6.54 | A | Raman and infrared | 24.5 | O 61%, Se 23%; turns SeO₃ groups |
| 90 | 221.2 | 6.63 | A | Raman and infrared | 26.6 | O 71%, Se 15%; turns SeO₃ groups |
| 91 | 226.2 | 6.78 | A | Raman and infrared | 28.6 | O 61%, Se 19%; turns SeO₃ groups |
| 92 | 228.2 | 6.84 | A | Raman and infrared | 28.2 | O 65%, Se 17%; turns SeO₃ groups |
| 93 | 230.6 | 6.91 | A | Raman and infrared | 15.9 | O 78%; turns SeO₃ groups |
| 94 | 235.9 | 7.07 | A | Raman and infrared | 10.6 | O 88%; turns SeO₃ groups |
| 95 | 242.8 | 7.28 | A | Raman and infrared | 25.0 | O 84%; turns SeO₃ groups |
| 96 | 245.5 | 7.36 | A | Raman and infrared | 21.2 | O 91%; turns SeO₃ groups |
| 97 | 250.2 | 7.50 | A | Raman and infrared | 13.8 | O 91%; turns SeO₃ groups |
| 98 | 254.7 | 7.63 | A | Raman and infrared | 18.4 | O 90%; turns SeO₃ groups |
| 99 | 258.8 | 7.76 | A | Raman and infrared | 13.5 | O 89%; turns SeO₃ groups |
| 100 | 262.1 | 7.86 | A | Raman and infrared | 16.6 | O 88%; turns SeO₃ groups |
| 101 | 264.8 | 7.94 | A | Raman and infrared | 22.1 | O 90%; turns SeO₃ groups |
| 102 | 269.4 | 8.08 | A | Raman and infrared | 12.0 | O 88%; turns SeO₃ groups |
| 103 | 275.6 | 8.26 | A | Raman and infrared | 16.5 | O 91%; turns SeO₃ groups |
| 104 | 282.0 | 8.45 | A | Raman and infrared | 10.4 | O 90%; turns SeO₃ groups |
| 105 | 284.7 | 8.54 | A | Raman and infrared | 17.7 | O 88%; turns SeO₃ groups |
| 106 | 338.5 | 10.15 | A | Raman and infrared | 5.3 | O 92%; bends SeO₃ groups |
| 107 | 342.5 | 10.27 | A | Raman and infrared | 9.0 | O 90%; bends SeO₃ groups |
| 108 | 348.2 | 10.44 | A | Raman and infrared | 11.2 | O 90%; bends SeO₃ groups |
| 109 | 351.5 | 10.54 | A | Raman and infrared | 8.5 | O 91%; bends SeO₃ groups |
| 110 | 353.5 | 10.60 | A | Raman and infrared | 15.1 | O 90%; bends SeO₃ groups |
| 111 | 355.1 | 10.65 | A | Raman and infrared | 10.3 | O 92%; bends SeO₃ groups |
| 112 | 358.2 | 10.74 | A | Raman and infrared | 16.2 | O 92%; bends SeO₃ groups |
| 113 | 361.5 | 10.84 | A | Raman and infrared | 7.2 | O 92%; bends SeO₃ groups |
| 114 | 363.3 | 10.89 | A | Raman and infrared | 16.4 | O 92%; bends SeO₃ groups |
| 115 | 365.2 | 10.95 | A | Raman and infrared | 10.5 | O 90%; bends SeO₃ groups |
| 116 | 365.9 | 10.97 | A | Raman and infrared | 11.6 | O 92%; bends SeO₃ groups |
| 117 | 369.9 | 11.09 | A | Raman and infrared | 7.6 | O 92%; bends SeO₃ groups |
| 118 | 396.5 | 11.89 | A | Raman and infrared | 26.0 | O 90%; bends SeO₃ groups |
| 119 | 400.9 | 12.02 | A | Raman and infrared | 14.9 | O 90%; bends SeO₃ groups |
| 120 | 403.8 | 12.11 | A | Raman and infrared | 10.1 | O 90%; bends SeO₃ groups |
| 121 | 406.0 | 12.17 | A | Raman and infrared | 13.4 | O 90%; bends SeO₃ groups |
| 122 | 410.7 | 12.31 | A | Raman and infrared | 19.6 | O 90%; bends SeO₃ groups |
| 123 | 411.6 | 12.34 | A | Raman and infrared | 15.4 | O 91%; bends SeO₃ groups |
| 124 | 414.8 | 12.44 | A | Raman and infrared | 18.4 | O 91%; bends SeO₃ groups |
| 125 | 418.0 | 12.53 | A | Raman and infrared | 9.0 | O 91%; bends SeO₃ groups |
| 126 | 418.6 | 12.55 | A | Raman and infrared | 13.0 | O 90%; bends SeO₃ groups |
| 127 | 420.8 | 12.62 | A | Raman and infrared | 16.1 | O 89%; bends SeO₃ groups |
| 128 | 422.9 | 12.68 | A | Raman and infrared | 17.3 | O 91%; bends SeO₃ groups |
| 129 | 426.1 | 12.77 | A | Raman and infrared | 10.6 | O 90%; bends SeO₃ groups |
| 130 | 431.4 | 12.93 | A | Raman and infrared | 12.3 | O 85%; bends SeO₃ groups |
| 131 | 434.3 | 13.02 | A | Raman and infrared | 18.0 | O 87%; bends SeO₃ groups |
| 132 | 439.4 | 13.17 | A | Raman and infrared | 23.4 | O 84%, Se 16%; bends SeO₃ groups |
| 133 | 442.3 | 13.26 | A | Raman and infrared | 14.0 | O 83%, Se 17%; bends SeO₃ groups |
| 134 | 446.2 | 13.38 | A | Raman and infrared | 16.3 | O 83%, Se 17%; bends SeO₃ groups |
| 135 | 449.3 | 13.47 | A | Raman and infrared | 16.5 | O 86%; bends SeO₃ groups |
| 136 | 458.0 | 13.73 | A | Raman and infrared | 29.3 | O 84%, Se 16%; bends SeO₃ groups |
| 137 | 459.8 | 13.78 | A | Raman and infrared | 26.3 | O 84%, Se 16%; bends SeO₃ groups |
| 138 | 464.4 | 13.92 | A | Raman and infrared | 15.1 | O 84%; bends SeO₃ groups |
| 139 | 468.1 | 14.03 | A | Raman and infrared | 22.2 | O 83%, Se 16%; bends SeO₃ groups |
| 140 | 470.3 | 14.10 | A | Raman and infrared | 17.9 | O 84%; bends SeO₃ groups |
| 141 | 474.4 | 14.22 | A | Raman and infrared | 23.1 | O 84%, Se 15%; bends SeO₃ groups |
| 142 | 663.6 | 19.89 | A | Raman and infrared | 3.1 | O 80%, Se 19%; stretches Se–O out of phase |
| 143 | 672.3 | 20.16 | A | Raman and infrared | 5.8 | O 81%, Se 19%; stretches Se–O out of phase |
| 144 | 676.1 | 20.27 | A | Raman and infrared | 6.2 | O 81%, Se 19%; stretches Se–O out of phase |
| 145 | 681.5 | 20.43 | A | Raman and infrared | 5.0 | O 81%, Se 19%; stretches Se–O out of phase |
| 146 | 683.1 | 20.48 | A | Raman and infrared | 5.3 | O 81%, Se 19%; stretches Se–O out of phase |
| 147 | 689.9 | 20.68 | A | Raman and infrared | 6.1 | O 81%, Se 19%; stretches Se–O out of phase |
| 148 | 698.9 | 20.95 | A | Raman and infrared | 17.5 | O 82%, Se 18%; stretches Se–O out of phase |
| 149 | 709.9 | 21.28 | A | Raman and infrared | 12.9 | O 81%, Se 19%; stretches Se–O out of phase |
| 150 | 712.8 | 21.37 | A | Raman and infrared | 19.2 | O 82%, Se 18%; stretches Se–O out of phase |
| 151 | 715.1 | 21.44 | A | Raman and infrared | 17.3 | O 82%, Se 18%; stretches Se–O out of phase |
| 152 | 716.6 | 21.48 | A | Raman and infrared | 17.1 | O 82%, Se 18%; stretches Se–O out of phase |
| 153 | 720.2 | 21.59 | A | Raman and infrared | 22.0 | O 82%, Se 18%; stretches Se–O out of phase |
| 154 | 728.1 | 21.83 | A | Raman and infrared | 17.8 | O 82%, Se 18%; stretches Se–O out of phase |
| 155 | 733.5 | 21.99 | A | Raman and infrared | 20.8 | O 82%, Se 18%; stretches Se–O out of phase |
| 156 | 736.1 | 22.07 | A | Raman and infrared | 14.3 | O 82%, Se 18%; stretches Se–O out of phase |
| 157 | 738.4 | 22.14 | A | Raman and infrared | 16.1 | O 81%, Se 19%; stretches Se–O out of phase |
| 158 | 742.7 | 22.27 | A | Raman and infrared | 16.4 | O 83%, Se 17%; stretches Se–O out of phase |
| 159 | 751.1 | 22.52 | A | Raman and infrared | 15.8 | O 82%, Se 18%; stretches Se–O out of phase |
| 160 | 755.2 | 22.64 | A | Raman and infrared | 22.2 | O 82%, Se 18%; stretches Se–O out of phase |
| 161 | 762.5 | 22.86 | A | Raman and infrared | 17.5 | O 84%, Se 16%; stretches Se–O out of phase |
| 162 | 770.2 | 23.09 | A | Raman and infrared | 16.0 | O 83%, Se 17%; stretches Se–O out of phase |
| 163 | 774.7 | 23.23 | A | Raman and infrared | 22.6 | O 84%, Se 16%; stretches Se–O out of phase |
| 164 | 786.9 | 23.59 | A | Raman and infrared | 26.7 | O 84%, Se 16%; stretches Se–O |
| 165 | 792.8 | 23.77 | A | Raman and infrared | 16.8 | O 84%, Se 16%; stretches Se–O |
| 166 | 798.0 | 23.92 | A | Raman and infrared | 6.9 | O 89%; stretches Se–O symmetrically |
| 167 | 802.4 | 24.06 | A | Raman and infrared | 9.5 | O 89%; stretches Se–O symmetrically |
| 168 | 807.9 | 24.22 | A | Raman and infrared | 6.1 | O 89%; stretches Se–O |
| 169 | 812.8 | 24.37 | A | Raman and infrared | 16.8 | O 89%; stretches Se–O |
| 170 | 816.9 | 24.49 | A | Raman and infrared | 13.0 | O 89%; stretches Se–O |
| 171 | 821.1 | 24.61 | A | Raman and infrared | 7.5 | O 89%; stretches Se–O |
| 172 | 823.8 | 24.70 | A | Raman and infrared | 16.3 | O 89%; stretches Se–O |
| 173 | 827.4 | 24.81 | A | Raman and infrared | 12.0 | O 88%; stretches Se–O |
| 174 | 829.8 | 24.88 | A | Raman and infrared | 9.2 | O 89%; stretches Se–O |
| 175 | 834.6 | 25.02 | A | Raman and infrared | 12.2 | O 88%; stretches Se–O |
| 176 | 836.5 | 25.08 | A | Raman and infrared | 21.2 | O 88%; stretches Se–O |
| 177 | 844.9 | 25.33 | A | Raman and infrared | 8.4 | O 87%; stretches Se–O |

The eigenvectors of the lowest and highest modes follow, weighted by mass and of unit length, with one partner of any degenerate set:

| Atom | 54 cm⁻¹ (A) | 54 cm⁻¹ (A) | 59 cm⁻¹ (A) | 836 cm⁻¹ (A) | 845 cm⁻¹ (A) |
| --- | --- | --- | --- | --- | --- |
| O1 | -0.034 0.006 -0.047 | 0.007 0.014 0.003 | -0.048 0.006 0.043 | 0.052 0.038 -0.048 | 0.056 0.028 -0.048 |
| O2 | -0.021 0.017 0.034 | -0.105 0.036 0.038 | -0.022 0.028 -0.026 | 0.041 0.036 -0.213 | -0.025 -0.035 0.147 |
| O3 | -0.059 -0.016 0.039 | 0.011 0.023 -0.009 | -0.018 0.048 -0.007 | 0.107 -0.050 0.019 | 0.011 -0.006 0.010 |
| O4 | -0.014 -0.017 0.035 | 0.006 -0.009 -0.009 | 0.051 0.002 -0.048 | 0.013 0.029 -0.115 | 0.003 0.014 -0.036 |
| O5 | 0.030 -0.026 -0.008 | -0.043 -0.011 -0.001 | -0.007 0.005 -0.012 | -0.127 -0.198 -0.010 | -0.151 -0.231 -0.027 |
| O6 | -0.059 -0.075 -0.111 | 0.021 -0.019 -0.013 | 0.047 0.093 0.058 | 0.083 0.079 -0.080 | -0.079 -0.054 0.065 |
| O7 | 0.007 0.008 -0.019 | 0.009 0.023 -0.021 | 0.008 0.010 0.097 | 0.165 0.247 0.023 | 0.089 0.121 0.026 |
| O8 | -0.025 0.008 0.014 | -0.040 0.006 0.021 | 0.043 0.002 -0.007 | -0.016 0.054 0.040 | 0.007 -0.131 -0.049 |
| O9 | -0.039 0.005 0.021 | -0.049 -0.011 0.034 | -0.045 0.011 0.040 | -0.158 0.010 -0.184 | 0.301 -0.044 0.387 |
| O10 | -0.065 -0.054 0.039 | -0.013 -0.005 0.016 | 0.006 0.051 0.007 | 0.051 -0.029 0.007 | -0.054 0.030 -0.018 |
| O11 | -0.039 0.013 0.010 | -0.030 -0.063 0.044 | 0.035 -0.025 -0.019 | -0.011 0.066 0.035 | 0.003 0.034 0.002 |
| O12 | -0.078 0.002 0.040 | 0.041 -0.035 -0.011 | -0.014 -0.004 -0.002 | -0.053 0.014 -0.063 | -0.098 0.021 -0.125 |
| O13 | -0.052 0.058 0.019 | 0.038 0.125 0.155 | -0.003 -0.017 -0.034 | 0.040 0.017 -0.025 | -0.083 -0.052 0.067 |
| O14 | -0.095 -0.022 -0.034 | 0.081 0.048 -0.048 | -0.028 -0.011 -0.055 | -0.014 -0.018 0.126 | -0.003 0.002 0.014 |
| O15 | 0.076 0.053 -0.091 | 0.037 0.082 -0.011 | 0.029 0.037 -0.052 | -0.012 0.007 0.010 | -0.046 0.025 -0.008 |
| O16 | 0.066 -0.025 -0.007 | 0.058 -0.029 -0.049 | -0.134 0.040 0.040 | -0.037 -0.014 0.175 | -0.039 -0.044 0.246 |
| O17 | -0.034 -0.020 -0.021 | 0.016 -0.013 0.056 | -0.019 0.045 -0.006 | -0.157 -0.234 -0.042 | 0.041 0.052 0.021 |
| O18 | 0.079 -0.040 -0.003 | -0.030 0.008 0.048 | 0.066 0.003 0.048 | -0.157 -0.105 0.156 | 0.052 0.026 -0.039 |
| O19 | 0.122 -0.003 0.005 | -0.065 0.031 0.002 | 0.027 -0.018 0.011 | -0.008 -0.012 0.010 | -0.053 -0.069 -0.006 |
| O20 | -0.004 0.034 -0.007 | 0.058 0.008 -0.050 | 0.000 -0.064 0.055 | 0.006 -0.076 -0.042 | 0.007 0.013 -0.011 |
| O21 | -0.002 0.007 0.012 | -0.013 0.001 0.001 | 0.054 -0.044 0.011 | 0.175 -0.026 0.207 | -0.071 0.018 -0.092 |
| O22 | 0.023 -0.028 0.007 | 0.019 0.004 -0.015 | 0.036 0.021 -0.030 | -0.144 0.073 -0.033 | -0.022 0.011 0.007 |
| O23 | -0.036 0.008 -0.013 | 0.064 -0.008 -0.026 | -0.059 0.013 0.030 | 0.004 0.025 -0.006 | 0.017 -0.066 -0.032 |
| O24 | -0.017 0.034 -0.039 | 0.007 0.019 -0.007 | -0.069 0.008 0.035 | -0.044 0.015 -0.073 | 0.122 -0.020 0.169 |
| O25 | 0.093 -0.034 0.011 | -0.012 -0.087 -0.034 | 0.068 -0.032 -0.012 | 0.019 0.039 -0.029 | 0.036 0.031 -0.039 |
| O26 | 0.024 -0.027 -0.005 | 0.034 -0.052 -0.008 | 0.012 0.033 0.019 | 0.015 0.052 -0.251 | 0.032 0.078 -0.441 |
| O27 | 0.053 -0.049 -0.023 | -0.036 -0.051 0.036 | -0.014 -0.014 0.040 | 0.051 -0.022 0.006 | 0.117 -0.049 0.003 |
| O28 | -0.035 0.025 -0.013 | 0.009 0.037 0.032 | 0.004 -0.019 0.000 | 0.007 -0.025 0.148 | -0.005 0.013 -0.139 |
| O29 | 0.053 0.003 0.085 | 0.034 0.099 -0.040 | 0.025 0.018 -0.016 | 0.088 0.111 0.016 | 0.026 0.035 0.006 |
| O30 | -0.056 0.083 0.059 | 0.006 0.035 0.022 | -0.023 -0.062 0.009 | 0.036 0.011 -0.023 | 0.036 0.025 -0.042 |
| O31 | -0.029 -0.067 -0.036 | 0.012 -0.019 -0.035 | -0.005 0.076 -0.013 | -0.102 -0.156 -0.036 | 0.012 0.029 -0.003 |
| O32 | 0.004 -0.083 0.101 | 0.016 -0.017 -0.029 | -0.117 0.147 -0.248 | 0.005 0.034 0.007 | -0.021 0.043 0.036 |
| O33 | -0.025 0.074 -0.007 | 0.045 -0.032 -0.017 | -0.059 -0.106 -0.079 | -0.022 0.019 -0.040 | -0.048 0.013 -0.063 |
| O34 | 0.086 0.174 -0.062 | -0.067 -0.056 0.077 | 0.017 0.045 0.017 | 0.053 -0.017 0.013 | 0.036 -0.017 -0.008 |
| O35 | -0.023 0.040 -0.030 | -0.090 0.184 -0.206 | -0.071 0.015 -0.086 | 0.010 -0.157 -0.095 | -0.019 0.082 0.070 |
| O36 | 0.045 -0.008 -0.032 | -0.072 -0.106 -0.022 | 0.053 -0.077 -0.077 | 0.123 -0.069 0.168 | -0.025 0.006 -0.028 |
| Se1 | -0.062 0.040 -0.070 | 0.027 -0.037 -0.034 | -0.142 0.025 0.068 | 0.001 -0.030 0.050 | -0.077 0.024 -0.039 |
| Se2 | -0.124 -0.123 0.045 | -0.022 -0.024 -0.033 | 0.045 0.122 -0.077 | 0.011 0.064 0.056 | 0.015 -0.027 0.018 |
| Se3 | -0.117 -0.031 0.052 | -0.037 0.021 0.108 | -0.033 0.102 -0.043 | 0.001 0.101 0.090 | -0.009 -0.007 -0.066 |
| Se4 | -0.066 -0.035 -0.044 | 0.076 -0.065 -0.024 | -0.067 0.097 -0.149 | -0.024 -0.051 0.045 | 0.054 -0.001 -0.013 |
| Se5 | -0.031 0.032 0.038 | -0.072 0.124 0.002 | 0.019 -0.057 -0.057 | -0.069 0.081 -0.019 | 0.045 -0.016 -0.040 |
| Se6 | 0.083 -0.027 -0.022 | 0.073 0.022 -0.103 | -0.001 0.044 0.138 | 0.007 -0.121 -0.062 | -0.006 -0.037 -0.105 |
| Se7 | 0.094 0.033 -0.015 | 0.108 0.182 -0.106 | 0.047 0.045 -0.096 | -0.020 -0.042 -0.056 | 0.010 -0.024 -0.003 |
| Se8 | 0.035 0.045 -0.039 | -0.096 0.002 0.074 | 0.025 -0.003 -0.003 | 0.124 0.009 0.002 | -0.140 0.067 -0.122 |
| Se9 | 0.008 0.056 -0.046 | 0.022 -0.118 0.032 | 0.047 -0.046 -0.079 | 0.013 -0.045 0.025 | 0.025 -0.035 0.063 |
| Se10 | 0.082 0.109 -0.021 | -0.080 0.034 0.060 | 0.026 -0.003 0.010 | -0.018 0.023 -0.070 | 0.004 0.029 0.058 |
| Se11 | 0.114 -0.087 -0.012 | -0.026 -0.068 -0.009 | -0.002 0.004 0.021 | 0.021 0.070 0.101 | -0.002 0.079 0.182 |
| Se12 | -0.066 0.040 0.072 | -0.002 -0.013 -0.027 | 0.025 -0.145 0.097 | -0.085 0.042 -0.058 | 0.015 -0.023 0.055 |
| Sr1 | -0.085 0.057 -0.111 | 0.081 0.052 0.010 | 0.045 -0.009 -0.050 | 0.008 0.000 0.003 | 0.001 -0.001 -0.010 |
| Sr2 | -0.141 0.018 0.061 | 0.009 -0.016 0.028 | 0.047 0.062 0.065 | -0.010 -0.002 0.002 | -0.003 -0.004 -0.011 |
| Sr3 | -0.159 0.032 0.082 | -0.047 -0.050 0.047 | -0.041 0.012 -0.004 | -0.002 0.007 0.001 | 0.007 0.003 0.011 |
| Sr4 | -0.047 -0.133 0.024 | 0.027 -0.067 -0.071 | -0.068 0.141 -0.032 | 0.005 0.010 0.012 | -0.005 0.001 -0.009 |
| Cd1 | -0.015 -0.059 0.147 | 0.186 0.093 -0.213 | -0.181 -0.153 -0.002 | -0.001 -0.003 0.003 | -0.001 0.001 0.007 |
| Cd2 | -0.009 0.052 0.083 | -0.015 0.218 -0.044 | -0.107 0.051 -0.122 | -0.005 0.000 0.003 | 0.004 -0.001 -0.009 |
| Cd3 | -0.070 0.117 -0.178 | -0.046 -0.025 0.195 | -0.089 -0.114 0.312 | 0.000 -0.001 0.004 | -0.007 0.002 0.008 |
| Cd4 | 0.311 -0.023 -0.039 | -0.088 -0.152 0.313 | 0.096 -0.115 0.200 | -0.003 0.004 -0.006 | -0.010 0.001 0.000 |
| Eu1 | -0.111 -0.121 -0.021 | 0.260 -0.152 -0.145 | -0.177 0.161 0.095 | 0.002 -0.003 0.004 | 0.000 -0.002 0.002 |
| Eu2 | 0.470 -0.014 -0.165 | 0.016 -0.002 -0.089 | 0.267 -0.144 -0.039 | 0.004 -0.003 -0.005 | 0.006 -0.005 0.003 |
| Eu3 | -0.085 0.074 0.099 | -0.134 0.116 0.101 | 0.177 -0.040 -0.008 | -0.002 -0.004 -0.005 | 0.001 0.000 0.000 |
| Eu4 | -0.070 -0.051 0.104 | -0.196 -0.108 -0.026 | 0.052 -0.067 -0.156 | 0.004 0.003 -0.008 | -0.001 0.005 0.005 |

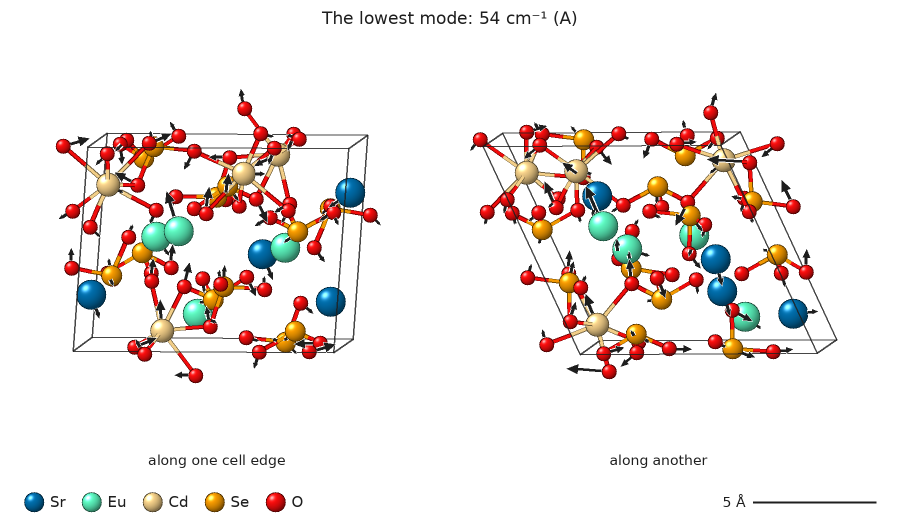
The lowest mode of ordering F1-107 (P1), at 54 cm⁻¹ (A). Its kinetic energy and motion: Eu 32%, O 25%, Cd 18%. The arrows give the atoms' displacements, much enlarged and seen along two edges of the cell. Those under 15% of the largest are left out.

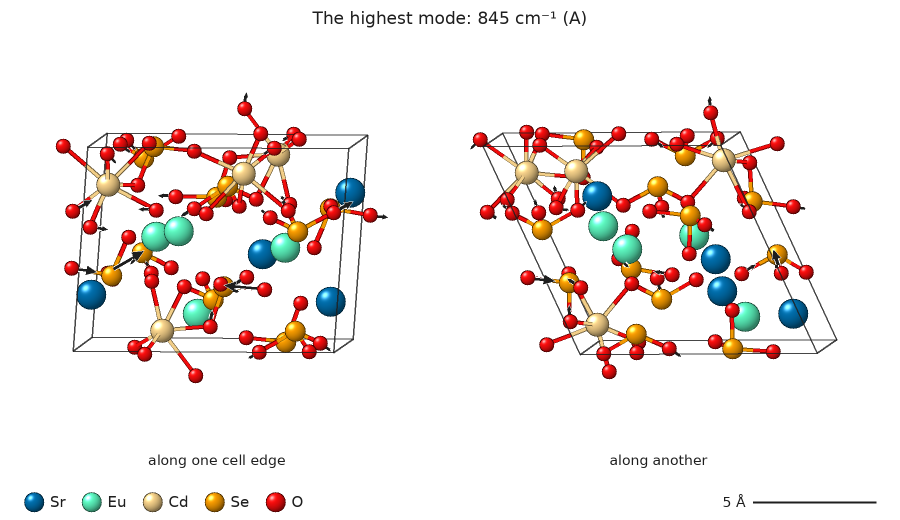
The highest mode of ordering F1-107 (P1), at 845 cm⁻¹ (A). Its kinetic energy and motion: O 87%; stretches Se–O. The arrows give the atoms' displacements, much enlarged and seen along two edges of the cell. Those under 15% of the largest are left out.

#### Convergence and error bars

To test the settings, a mode was frozen in, by 0.03 Å for the atom that moves most, in both senses. The table has its normal coordinate Q in Å √amu, and the returned forces projected on it, in eV/(Å √amu). The frequency is 521.47 times the root of (F₋ − F₊)/2Q.

| Mode | k-mesh | Cutoff (eV) | Q | F₊ | F₋ | cm⁻¹ |
| --- | --- | --- | --- | --- | --- | --- |
| 105 cm⁻¹ (A) | 3×3×2 | 500 | 0.67738 | -0.027574 | 0.027709 | 105.34 |
| 105 cm⁻¹ (A) | 4×4×3 | 500 | 0.67738 | -0.027574 | 0.027709 | 105.34 |
| 105 cm⁻¹ (A) | 3×3×2 | 650 | 0.67738 | -0.027600 | 0.027674 | 105.33 |
| 845 cm⁻¹ (A) | 3×3×2 | 500 | 0.24368 | -0.674385 | 0.608140 | 845.94 |
| 845 cm⁻¹ (A) | 4×4×3 | 500 | 0.24368 | -0.674382 | 0.608144 | 845.94 |
| 845 cm⁻¹ (A) | 3×3×2 | 650 | 0.24368 | -0.674197 | 0.608538 | 846.01 |

So the mode at 105 cm⁻¹ (A) moves by 0.00 for the finer mesh, 0.01 for the higher cutoff, 0.04 for freezing the mode in place of single atoms and 0.16 for the noise in the force constants, which add in quadrature to ±0.2 cm⁻¹.

So the mode at 845 cm⁻¹ (A) moves by 0.00 for the finer mesh, 0.07 for the higher cutoff, 1.01 for freezing the mode in place of single atoms and 0.08 for the noise in the force constants, which add in quadrature to ±1.1 cm⁻¹.

The error bars are numerical, and rounded up. They leave out the functional's own error, which is usually the larger, and all effects of temperature.

#### Against the learned potential

The search kept no frequencies for this cell, so they can't be compared.

```
Our DFT code, r²SCAN+rVV10+U with spin, the search for a lower electronic state: 60 atoms (P1 at rest), 2×2×2 k-points, 500 eV, 65 s on one NVIDIA GB200 GPU
Our DFT code, r²SCAN+rVV10+U with spin, a relaxation of the cell and the atoms: 60 atoms (P1 at rest), 3×3×2 k-points, 500 eV, 78 s on one NVIDIA GB200 GPU
Our DFT code, r²SCAN+rVV10+U with spin, the forces and stress at rest: 60 atoms (P1 at rest), 3×3×2 k-points, 500 eV, 14 s on one NVIDIA GB200 GPU
Our DFT code, r²SCAN+rVV10+U with spin, the forces of a displaced cell: 60 atoms (P1 at rest), 3×3×2 k-points, 500 eV, 15 s (median of 360 runs) on one NVIDIA GB200 GPU
Our DFT code, r²SCAN+rVV10+U with spin, the forces of a frozen mode: 60 atoms (P1 at rest), 3×3×2 k-points, 500 eV, 15 s (median of 4 runs) on one NVIDIA GB200 GPU
Our DFT code, r²SCAN+rVV10+U with spin, the forces of a frozen mode: 60 atoms (P1 at rest), 4×4×3 k-points, 500 eV, 33 s (median of 4 runs) on one NVIDIA GB200 GPU
Our DFT code, r²SCAN+rVV10+U with spin, the forces of a frozen mode: 60 atoms (P1 at rest), 3×3×2 k-points, 650 eV, 21 s (median of 4 runs) on one NVIDIA GB200 GPU
Our DFT code, r²SCAN+rVV10+U with spin, the search for a lower electronic state: 60 atoms (P1 at rest), 2×2×2 k-points, 500 eV, 75 s on one NVIDIA GB200 GPU
Our DFT code, r²SCAN+rVV10+U with spin, a relaxation of the cell and the atoms: 60 atoms (P1 at rest), 3×3×2 k-points, 500 eV, 96 s on one NVIDIA GB200 GPU
Our DFT code, r²SCAN+rVV10+U with spin, the forces and stress at rest: 60 atoms (P1 at rest), 3×3×2 k-points, 500 eV, 15 s on one NVIDIA GB200 GPU
Our DFT code, r²SCAN+rVV10+U with spin, the forces of a displaced cell: 60 atoms (P1 at rest), 3×3×2 k-points, 500 eV, 14 s (median of 360 runs) on one NVIDIA GB200 GPU
Our DFT code, r²SCAN+rVV10+U with spin, the forces of a frozen mode: 60 atoms (P1 at rest), 3×3×2 k-points, 500 eV, 14 s (median of 4 runs) on one NVIDIA GB200 GPU
Our DFT code, r²SCAN+rVV10+U with spin, the forces of a frozen mode: 60 atoms (P1 at rest), 4×4×3 k-points, 500 eV, 32 s (median of 4 runs) on one NVIDIA GB200 GPU
Our DFT code, r²SCAN+rVV10+U with spin, the forces of a frozen mode: 60 atoms (P1 at rest), 3×3×2 k-points, 650 eV, 20 s (median of 4 runs) on one NVIDIA GB200 GPU
```

### Limits

Only Γ was calculated, so these modes say nothing of distortions that enlarge the cell. They are harmonic, at 0 K.

## Permittivity and Born charges: polymorph F1 of SrEuCdSe3O9

Polymorph F1 of SrEuCdSe3O9 has several orderings, and each that is calculated stands for those nearest to it. At 300 K, ordering F1-1 (P1) stands for 74% and ordering F1-107 (P1) stands for 17% of the polymorph. Orderings that stand for the other 10% weren't taken further.

### Ordering F1-1 (P1)

#### The electrons' response

A steady field polarises the electrons while the nuclei stay where they are. Density-functional perturbation theory gives that response, local fields included, here in HSE06 in our DFT code, starting from a mesh of 2×2×2 k-points. The cell is the one that was relaxed for the vibrations, in r²SCAN+rVV10 with a Hubbard U of 8.93 eV on Eu, and the axes are its Cartesian ones. The gap in this run is 2.05 eV.

It printed the following, with the sites numbered from 0 in the order O1, O2, O3, O4, O5, O6, O7, O8, O9, O10, O11, O12, O13, O14, O15, O16, O17, O18, O19, O20, O21, O22, O23, O24, O25, O26, O27, O28, O29, O30, O31, O32, O33, O34, O35, O36, Se1, Se2, Se3, Se4, Se5, Se6, Se7, Se8, Se9, Se10, Se11, Se12, Sr1, Sr2, Sr3, Sr4, Cd1, Cd2, Cd3, Cd4, Eu1, Eu2, Eu3, Eu4.

```
  ε∞ (high-frequency dielectric tensor):
        3.299633     0.133825     0.082431
        0.133825     3.399941    -0.156060
        0.082430    -0.156059     3.464993
  Born effective charges Z* (e; rows j = field, columns β = displacement):
    site 0:
        -1.66472   -0.10323    0.32394
        -0.61512   -1.78909    0.78547
         0.69242    0.68444   -1.90310
    site 1:
        -1.09901    0.05485    0.00866
         0.04914   -1.41526    0.66641
         0.11227    0.16639   -2.85032
    site 2:
        -2.53146    0.57677   -0.25256
         0.27830   -1.35252   -0.01825
        -0.49768    0.24033   -1.61075
    site 3:
        -1.08762    0.00822    0.01220
        -0.01451   -1.38857    0.76998
         0.13389    0.16024   -2.87841
    site 4:
        -1.81454   -1.05751   -0.18583
        -0.46502   -2.11640   -0.09045
        -0.06492    0.11405   -1.15218
    site 5:
        -1.54042   -0.11517    0.27707
        -0.66389   -1.93999    0.85429
         0.64180    0.65021   -1.86517
    site 6:
        -1.75486   -0.98136   -0.16564
        -0.47791   -2.24464   -0.07925
        -0.07036    0.08610   -1.13375
    site 7:
        -1.37277   -0.47549   -0.08868
         0.01369   -2.17779   -0.71221
         0.18181   -0.82874   -1.73723
    site 8:
        -1.50429    0.13797   -0.48667
         0.14281   -1.44788    0.16143
        -0.97575    0.41863   -2.20444
    site 9:
        -2.49826    0.52275   -0.25095
         0.13117   -1.33775   -0.00488
        -0.48593    0.27794   -1.61775
    site 10:
        -1.33333   -0.44107   -0.06512
         0.01644   -2.23362   -0.71154
         0.17342   -0.79323   -1.70536
    site 11:
        -1.45985    0.16834   -0.47131
         0.19518   -1.54014    0.21022
        -0.97384    0.44753   -2.27800
    site 12:
        -1.70968   -0.21183    0.48554
        -0.69363   -1.71715    0.75175
         0.83811    0.56075   -2.05647
    site 13:
        -1.16843    0.03467    0.13357
        -0.07361   -1.55434    0.94364
         0.24379    0.17761   -2.71801
    site 14:
        -2.40388    0.51538   -0.26539
         0.16013   -1.47025    0.09988
        -0.54037    0.32701   -1.55385
    site 15:
        -1.10116   -0.01962    0.09465
        -0.07907   -1.52759    0.90292
         0.20412    0.32647   -2.62664
    site 16:
        -1.89306   -0.94809   -0.10892
        -0.47824   -2.12901    0.01769
         0.03457    0.33727   -1.13754
    site 17:
        -1.90969   -0.37797    0.41992
        -0.91298   -1.97349    0.72694
         0.57671    0.52352   -1.52018
    site 18:
        -1.83959   -0.96771   -0.21012
        -0.44844   -2.21355   -0.08479
         0.01040    0.20601   -1.15956
    site 19:
        -1.33098   -0.54757   -0.07560
        -0.02034   -2.54055   -0.42060
         0.07346   -0.40134   -1.54007
    site 20:
        -1.56454    0.07856   -0.55694
        -0.03319   -1.29330   -0.01541
        -1.04736    0.27900   -2.23933
    site 21:
        -2.37866    0.45247   -0.24669
         0.22143   -1.41052    0.06662
        -0.59262    0.33356   -1.46850
    site 22:
        -1.32714   -0.39062   -0.07754
         0.06456   -2.48491   -0.50721
         0.08798   -0.46256   -1.55622
    site 23:
        -1.66033    0.11595   -0.58889
         0.02912   -1.35908   -0.01421
        -1.06128    0.21819   -2.17099
    site 24:
        -1.77812   -0.31546    0.34708
        -0.91763   -2.07957    0.80141
         0.52334    0.55722   -1.52539
    site 25:
        -1.11393   -0.02538    0.05670
        -0.09456   -1.43914    0.81625
         0.20370    0.30530   -2.71653
    site 26:
        -2.41592    0.42102   -0.24916
         0.12580   -1.27890   -0.01679
        -0.62108    0.31601   -1.55123
    site 27:
        -1.17685    0.07818    0.06972
        -0.02815   -1.46227    0.76399
         0.23697    0.13500   -2.75418
    site 28:
        -1.77761   -0.90341   -0.26308
        -0.46436   -2.30938   -0.05223
        -0.02833    0.23171   -1.14205
    site 29:
        -1.71798   -0.14905    0.47232
        -0.58592   -1.67893    0.75529
         0.81579    0.60623   -2.06699
    site 30:
        -1.89330   -0.95565   -0.17991
        -0.46880   -2.08576    0.04791
        -0.01188    0.37587   -1.14706
    site 31:
        -1.32623   -0.40115   -0.07057
         0.04209   -2.41601   -0.46925
         0.08070   -0.44053   -1.59882
    site 32:
        -1.55060    0.10462   -0.55419
         0.00243   -1.48708    0.00425
        -1.04696    0.23780   -2.18147
    site 33:
        -2.45698    0.54666   -0.29172
         0.18437   -1.32403    0.00580
        -0.59301    0.27548   -1.65764
    site 34:
        -1.35277   -0.58987   -0.06343
        -0.04589   -2.39712   -0.38099
         0.08308   -0.44201   -1.60467
    site 35:
        -1.51811    0.03869   -0.53576
        -0.11777   -1.35146   -0.03977
        -1.01828    0.29676   -2.19981
    site 36:
         2.00983    0.40568    0.22697
         0.48887    2.94053   -0.30075
         0.10651   -0.32987    3.02662
    site 37:
         2.77762    0.28383    0.22969
         0.33486    2.21257   -0.72256
         0.27431   -0.81529    2.90979
    site 38:
         2.82284    0.24501    0.24083
         0.20925    2.21537   -0.68231
         0.29341   -0.76154    2.92705
    site 39:
         1.86049    0.40735    0.27304
         0.57362    3.05270   -0.40323
         0.18768   -0.31521    3.01180
    site 40:
         2.01427    0.62459   -0.01923
         0.57700    2.75591   -0.29838
         0.02806   -0.29772    3.10030
    site 41:
         2.66820    0.36694    0.13034
         0.27863    2.50994   -0.77092
         0.24812   -0.67355    2.65638
    site 42:
         2.69312    0.23612    0.20287
         0.36792    2.50765   -0.87892
         0.15519   -0.64240    2.87548
    site 43:
         2.05015    0.68077    0.16928
         0.56213    2.84890   -0.25276
         0.13435   -0.16858    3.09794
    site 44:
         1.91086    0.62915    0.19057
         0.62878    2.99607   -0.34730
         0.14771   -0.22063    3.12306
    site 45:
         2.80766    0.26144    0.28246
         0.32364    2.29393   -0.71461
         0.21923   -0.66091    2.90261
    site 46:
         2.75648    0.42463    0.18269
         0.35228    2.32803   -0.66794
         0.29563   -0.75605    2.67751
    site 47:
         2.01735    0.58811   -0.00388
         0.54352    2.78528   -0.28004
         0.02307   -0.35380    3.13897
    site 48:
         2.38970    0.06079    0.10515
        -0.02731    2.69507    0.03809
         0.24117    0.13525    2.75370
    site 49:
         2.81262    0.15044    0.01457
         0.18413    2.80280   -0.15727
        -0.02165   -0.17443    2.39201
    site 50:
         2.83687    0.10945    0.18387
         0.17782    2.75989   -0.03092
         0.02064   -0.14191    2.33166
    site 51:
         2.45996   -0.00092    0.13809
        -0.03906    2.77144    0.02693
         0.23581    0.08268    2.77141
    site 52:
         2.83091    0.11717    0.11327
         0.17753    2.79383    0.14601
        -0.02505   -0.18229    2.38574
    site 53:
         2.88422    0.07734    0.10462
         0.14640    2.69803    0.08387
        -0.03750   -0.22096    2.43330
    site 54:
         2.46676   -0.01204    0.14255
        -0.11981    2.73669   -0.08632
         0.26959    0.06073    2.91500
    site 55:
         2.44242    0.06354    0.12611
        -0.03356    2.71544   -0.09879
         0.24952    0.02799    2.95815
    site 56:
         2.38903    0.10928    0.13579
         0.04166    2.57555    0.01076
         0.25996    0.11425    2.79981
    site 57:
         2.48260   -0.03462    0.18431
        -0.07703    2.67104    0.02944
         0.27898    0.10155    2.76598
    site 58:
         2.86730    0.11828    0.20925
         0.16230    2.57496   -0.05272
         0.06835   -0.16018    2.43079
    site 59:
         2.77540    0.20977    0.04012
         0.20878    2.72539   -0.12363
         0.02824   -0.15134    2.44460
  Z* charge neutrality: 6.331e-4 e pre-enforcement
```

The principal values of the electronic permittivity ε∞ are 3.130, 3.441 and 3.594, with a mean of 3.388. Their square roots, 1.769, 1.855 and 1.896, are the refractive indices well below the gap and above the vibrations.

The log of the vibrations tells of the spins and the U.

With spin, this code has no perturbation theory for an electric field in r²SCAN, so that is in the hybrid HSE06, without a U, on the same structure and in the same spin order.

#### Born charges

A Born charge Z*(αβ) is the dipole along α that appears for each Å that the atom moves along β, which is also the force along β in a field along α. The charges have to sum to zero over the cell. Our DFT code's raw ones missed that by 0.00063 e, which it took off itself. The printed tensors come to the following in e, for one atom of each site:

| Site | Atoms | Mean | Principal values of the symmetric part |
| --- | --- | --- | --- |
| O1 | 1 | -1.786 | -2.89 -1.37 -1.09 |
| O2 | 1 | -1.788 | -2.96 -1.32 -1.08 |
| O3 | 1 | -1.832 | -2.80 -1.48 -1.21 |
| O4 | 1 | -1.785 | -3.01 -1.26 -1.08 |
| O5 | 1 | -1.694 | -2.74 -1.28 -1.06 |
| O6 | 1 | -1.782 | -2.92 -1.30 -1.13 |
| O7 | 1 | -1.711 | -2.77 -1.29 -1.07 |
| O8 | 1 | -1.763 | -2.78 -1.46 -1.05 |
| O9 | 1 | -1.719 | -2.74 -1.37 -1.04 |
| O10 | 1 | -1.818 | -2.72 -1.49 -1.25 |
| O11 | 1 | -1.757 | -2.78 -1.43 -1.06 |
| O12 | 1 | -1.759 | -2.81 -1.43 -1.04 |
| O13 | 1 | -1.828 | -3.04 -1.26 -1.18 |
| O14 | 1 | -1.814 | -2.96 -1.34 -1.14 |
| O15 | 1 | -1.809 | -2.69 -1.44 -1.29 |
| O16 | 1 | -1.752 | -2.92 -1.25 -1.09 |
| O17 | 1 | -1.720 | -2.74 -1.37 -1.05 |
| O18 | 1 | -1.801 | -3.01 -1.31 -1.08 |
| O19 | 1 | -1.738 | -2.76 -1.36 -1.09 |
| O20 | 1 | -1.804 | -2.74 -1.45 -1.23 |
| O21 | 1 | -1.699 | -2.78 -1.29 -1.02 |
| O22 | 1 | -1.753 | -2.66 -1.36 -1.24 |
| O23 | 1 | -1.789 | -2.71 -1.40 -1.26 |
| O24 | 1 | -1.730 | -2.79 -1.35 -1.05 |
| O25 | 1 | -1.794 | -3.00 -1.31 -1.07 |
| O26 | 1 | -1.757 | -2.94 -1.23 -1.10 |
| O27 | 1 | -1.749 | -2.67 -1.38 -1.20 |
| O28 | 1 | -1.798 | -2.91 -1.35 -1.14 |
| O29 | 1 | -1.743 | -2.78 -1.42 -1.04 |
| O30 | 1 | -1.821 | -3.00 -1.34 -1.12 |
| O31 | 1 | -1.709 | -2.71 -1.43 -0.98 |
| O32 | 1 | -1.780 | -2.64 -1.44 -1.26 |
| O33 | 1 | -1.740 | -2.74 -1.47 -1.00 |
| O34 | 1 | -1.813 | -2.76 -1.46 -1.22 |
| O35 | 1 | -1.785 | -2.64 -1.51 -1.21 |
| O36 | 1 | -1.690 | -2.71 -1.38 -0.98 |
| Se1 | 1 | 2.659 | 1.77 2.88 3.33 |
| Se2 | 1 | 2.633 | 1.58 2.91 3.41 |
| Se3 | 1 | 2.655 | 1.67 2.90 3.40 |
| Se4 | 1 | 2.642 | 1.60 2.90 3.42 |
| Se5 | 1 | 2.623 | 1.66 2.85 3.36 |
| Se6 | 1 | 2.612 | 1.72 2.80 3.32 |
| Se7 | 1 | 2.692 | 1.78 2.82 3.48 |
| Se8 | 1 | 2.666 | 1.67 3.05 3.28 |
| Se9 | 1 | 2.677 | 1.57 3.03 3.42 |
| Se10 | 1 | 2.668 | 1.71 2.94 3.36 |
| Se11 | 1 | 2.587 | 1.59 2.93 3.24 |
| Se12 | 1 | 2.647 | 1.70 2.84 3.40 |
| Sr1 | 1 | 2.613 | 2.32 2.65 2.87 |
| Sr2 | 1 | 2.669 | 2.33 2.68 3.00 |
| Sr3 | 1 | 2.643 | 2.28 2.70 2.95 |
| Sr4 | 1 | 2.668 | 2.37 2.76 2.88 |
| Cd1 | 1 | 2.670 | 2.38 2.67 2.96 |
| Cd2 | 1 | 2.672 | 2.41 2.67 2.94 |
| Cd3 | 1 | 2.706 | 2.38 2.74 3.00 |
| Cd4 | 1 | 2.705 | 2.38 2.71 3.02 |
| Eu1 | 1 | 2.588 | 2.30 2.56 2.90 |
| Eu2 | 1 | 2.640 | 2.33 2.69 2.90 |
| Eu3 | 1 | 2.624 | 2.31 2.62 2.94 |
| Eu4 | 1 | 2.648 | 2.35 2.62 2.97 |

The mean Born charges are -1.77 on O (nominally -2), +2.65 on Se (nominally +4), +2.65 on Sr (nominally +2), +2.69 on Cd (nominally +2) and +2.63 on Eu (nominally +2). A Born charge differs from the ion's own charge because electrons shift along the bonds as their lengths change. The nominal charges are only those assumed for the formula, and needn't be the ions' own.

#### The lattice's part

In a slow field the ions move too, along the modes that were calculated for the vibrations at Γ. A mode with the mass-weighted eigenvector e has the dipole p(α) = Σ Z*(αβ) e(β)/√m, summed over the atoms, and adds 4π(e²/4πε₀) p(α) p(β)/(V ω²) to the permittivity, where e²/4πε₀ = 14.400 eV Å.

For the mode that adds most, at 107 cm⁻¹ (A), |p|² is 0.17208 e²/amu, ω² is 0.04181 eV/Å²/amu and V is 895.29 Å³. So it adds 4π × 14.400 × 0.17208/(895.29 × 0.04181) = 0.832 to the trace, or 0.277 to the mean. All the real modes that carry a dipole follow.

| cm⁻¹ | Symmetry | Dipole p (e/√amu) | Δε xx | yy | zz | yz | xz | xy | Mean |
| --- | --- | --- | --- | --- | --- | --- | --- | --- | --- |
| 53.8 | A | -0.0330 0.0036 -0.0024 | 0.021 | 0.000 | 0.000 | 0.000 | 0.002 | -0.002 | 0.007 |
| 59.9 | A | 0.0297 0.0451 0.0033 | 0.014 | 0.031 | 0.000 | 0.002 | 0.002 | 0.020 | 0.015 |
| 61.2 | A | -0.0055 0.0494 -0.0334 | 0.000 | 0.036 | 0.016 | -0.024 | 0.003 | -0.004 | 0.018 |
| 61.5 | A | -0.0028 0.0319 -0.0153 | 0.000 | 0.015 | 0.003 | -0.007 | 0.001 | -0.001 | 0.006 |
| 64.4 | A | 0.0099 0.0675 -0.0935 | 0.001 | 0.060 | 0.116 | -0.084 | -0.012 | 0.009 | 0.059 |
| 65.2 | A | -0.0090 -0.0041 0.0363 | 0.001 | 0.000 | 0.017 | -0.002 | -0.004 | 0.000 | 0.006 |
| 68.9 | A | -0.0020 -0.0302 0.0098 | 0.000 | 0.011 | 0.001 | -0.003 | 0.000 | 0.001 | 0.004 |
| 70.2 | A | 0.1365 -0.0121 0.0938 | 0.208 | 0.002 | 0.098 | -0.013 | 0.143 | -0.018 | 0.103 |
| 71.8 | A | 0.0385 0.0365 -0.0310 | 0.016 | 0.014 | 0.010 | -0.012 | -0.013 | 0.015 | 0.013 |
| 73.2 | A | 0.0038 0.0138 0.0382 | 0.000 | 0.002 | 0.015 | 0.005 | 0.001 | 0.001 | 0.006 |
| 77.2 | A | -0.0275 0.0094 0.0208 | 0.007 | 0.001 | 0.004 | 0.002 | -0.005 | -0.002 | 0.004 |
| 78.8 | A | 0.0179 -0.0052 -0.0118 | 0.003 | 0.000 | 0.001 | 0.001 | -0.002 | -0.001 | 0.001 |
| 80.6 | A | -0.0474 0.0422 0.0199 | 0.019 | 0.015 | 0.003 | 0.007 | -0.008 | -0.017 | 0.012 |
| 81.3 | A | -0.0248 -0.0188 0.0063 | 0.005 | 0.003 | 0.000 | -0.001 | -0.001 | 0.004 | 0.003 |
| 83.5 | A | -0.0243 -0.0077 0.0290 | 0.005 | 0.000 | 0.007 | -0.002 | -0.006 | 0.001 | 0.004 |
| 84.6 | A | -0.0093 -0.0041 -0.0812 | 0.001 | 0.000 | 0.051 | 0.003 | 0.006 | 0.000 | 0.017 |
| 85.8 | A | 0.0108 -0.0310 -0.0223 | 0.001 | 0.007 | 0.004 | 0.005 | -0.002 | -0.003 | 0.004 |
| 88.4 | A | -0.0079 -0.0353 -0.0376 | 0.000 | 0.009 | 0.010 | 0.009 | 0.002 | 0.002 | 0.006 |
| 90.6 | A | -0.0343 0.0170 -0.0465 | 0.008 | 0.002 | 0.014 | -0.005 | 0.011 | -0.004 | 0.008 |
| 91.1 | A | 0.0210 0.0088 0.0866 | 0.003 | 0.001 | 0.050 | 0.005 | 0.012 | 0.001 | 0.018 |
| 92.2 | A | 0.0271 -0.0657 -0.1041 | 0.005 | 0.028 | 0.070 | 0.044 | -0.018 | -0.012 | 0.034 |
| 93.4 | A | -0.0090 0.0293 0.0440 | 0.001 | 0.005 | 0.012 | 0.008 | -0.002 | -0.002 | 0.006 |
| 96.6 | A | 0.0178 -0.0803 -0.0233 | 0.002 | 0.038 | 0.003 | 0.011 | -0.002 | -0.008 | 0.014 |
| 98.4 | A | -0.0230 0.0178 0.0283 | 0.003 | 0.002 | 0.005 | 0.003 | -0.004 | -0.002 | 0.003 |
| 100.3 | A | -0.0824 0.0155 0.0449 | 0.037 | 0.001 | 0.011 | 0.004 | -0.020 | -0.007 | 0.016 |
| 102.3 | A | 0.0616 -0.0178 -0.0158 | 0.020 | 0.002 | 0.001 | 0.001 | -0.005 | -0.006 | 0.008 |
| 103.1 | A | -0.0268 -0.0355 0.0207 | 0.004 | 0.007 | 0.002 | -0.004 | -0.003 | 0.005 | 0.004 |
| 104.2 | A | -0.1269 -0.0833 0.0146 | 0.081 | 0.035 | 0.001 | -0.006 | -0.009 | 0.053 | 0.039 |
| 106.6 | A | 0.2780 -0.0813 -0.2970 | 0.374 | 0.032 | 0.426 | 0.117 | -0.399 | -0.109 | 0.277 |
| 107.5 | A | -0.0974 -0.0481 -0.1467 | 0.045 | 0.011 | 0.102 | 0.034 | 0.068 | 0.022 | 0.053 |
| 107.8 | A | 0.1759 -0.1055 -0.2053 | 0.146 | 0.053 | 0.199 | 0.102 | -0.171 | -0.088 | 0.133 |
| 109.3 | A | 0.2732 -0.1154 -0.3010 | 0.343 | 0.061 | 0.416 | 0.160 | -0.378 | -0.145 | 0.274 |
| 110.4 | A | -0.1206 -0.1064 -0.0607 | 0.066 | 0.051 | 0.017 | 0.029 | 0.033 | 0.058 | 0.044 |
| 110.7 | A | -0.1362 0.1543 0.3552 | 0.083 | 0.107 | 0.565 | 0.246 | -0.217 | -0.094 | 0.252 |
| 112.4 | A | 0.3943 0.0371 0.0063 | 0.677 | 0.006 | 0.000 | 0.001 | 0.011 | 0.064 | 0.228 |
| 113.3 | A | -0.0012 -0.1044 -0.2215 | 0.000 | 0.047 | 0.210 | 0.099 | 0.001 | 0.001 | 0.086 |
| 116.8 | A | -0.1087 0.1424 0.3036 | 0.048 | 0.082 | 0.371 | 0.174 | -0.133 | -0.062 | 0.167 |
| 118.2 | A | -0.1599 0.0762 0.0621 | 0.101 | 0.023 | 0.015 | 0.019 | -0.039 | -0.048 | 0.046 |
| 120.0 | A | 0.0266 -0.0218 0.0881 | 0.003 | 0.002 | 0.030 | -0.007 | 0.009 | -0.002 | 0.011 |
| 121.6 | A | 0.0200 -0.0296 0.0456 | 0.001 | 0.003 | 0.008 | -0.005 | 0.003 | -0.002 | 0.004 |
| 123.0 | A | -0.1441 -0.0606 0.1275 | 0.075 | 0.013 | 0.059 | -0.028 | -0.067 | 0.032 | 0.049 |
| 126.5 | A | 0.0550 0.0310 -0.0260 | 0.010 | 0.003 | 0.002 | -0.003 | -0.005 | 0.006 | 0.005 |
| 129.4 | A | 0.1005 0.0569 -0.1252 | 0.033 | 0.011 | 0.052 | -0.023 | -0.041 | 0.019 | 0.032 |
| 130.8 | A | -0.0372 0.1487 -0.1073 | 0.004 | 0.071 | 0.037 | -0.051 | 0.013 | -0.018 | 0.037 |
| 131.8 | A | -0.2406 -0.0962 -0.0010 | 0.183 | 0.029 | 0.000 | 0.000 | 0.001 | 0.073 | 0.071 |
| 134.4 | A | -0.1366 -0.1906 0.0158 | 0.057 | 0.110 | 0.001 | -0.009 | -0.007 | 0.079 | 0.056 |
| 135.7 | A | -0.0270 -0.0323 0.1055 | 0.002 | 0.003 | 0.033 | -0.010 | -0.009 | 0.003 | 0.013 |
| 137.1 | A | 0.1654 -0.0162 0.1613 | 0.080 | 0.001 | 0.076 | -0.008 | 0.078 | -0.008 | 0.052 |
| 138.5 | A | 0.0296 -0.0367 -0.1181 | 0.003 | 0.004 | 0.040 | 0.012 | -0.010 | -0.003 | 0.015 |
| 141.2 | A | -0.0793 -0.1616 0.1933 | 0.017 | 0.072 | 0.103 | -0.086 | -0.042 | 0.035 | 0.064 |
| 143.4 | A | -0.0433 0.0726 -0.3198 | 0.005 | 0.014 | 0.273 | -0.062 | 0.037 | -0.008 | 0.097 |
| 145.6 | A | 0.0995 0.0319 0.1743 | 0.026 | 0.003 | 0.079 | 0.014 | 0.045 | 0.008 | 0.036 |
| 148.9 | A | -0.0098 -0.0558 0.1535 | 0.000 | 0.008 | 0.058 | -0.021 | -0.004 | 0.001 | 0.022 |
| 149.7 | A | 0.2087 0.2867 0.1430 | 0.107 | 0.202 | 0.050 | 0.101 | 0.073 | 0.147 | 0.120 |
| 151.1 | A | 0.1552 0.1057 0.2436 | 0.058 | 0.027 | 0.143 | 0.062 | 0.091 | 0.039 | 0.076 |
| 153.0 | A | -0.0468 -0.0803 -0.0146 | 0.005 | 0.015 | 0.001 | 0.003 | 0.002 | 0.009 | 0.007 |
| 155.9 | A | 0.0238 0.1654 -0.2541 | 0.001 | 0.062 | 0.146 | -0.095 | -0.014 | 0.009 | 0.070 |
| 158.7 | A | 0.2753 0.3101 -0.0144 | 0.165 | 0.210 | 0.000 | -0.010 | -0.009 | 0.186 | 0.125 |
| 160.2 | A | -0.1095 -0.0771 0.0834 | 0.026 | 0.013 | 0.015 | -0.014 | -0.020 | 0.018 | 0.018 |
| 161.5 | A | 0.0058 0.0612 -0.0414 | 0.000 | 0.008 | 0.004 | -0.005 | -0.001 | 0.001 | 0.004 |
| 162.7 | A | -0.0004 0.1663 -0.1184 | 0.000 | 0.057 | 0.029 | -0.041 | 0.000 | 0.000 | 0.029 |
| 164.6 | A | 0.2235 0.0604 -0.0029 | 0.101 | 0.007 | 0.000 | 0.000 | -0.001 | 0.027 | 0.036 |
| 165.3 | A | 0.0501 0.2827 0.0079 | 0.005 | 0.161 | 0.000 | 0.005 | 0.001 | 0.028 | 0.055 |
| 167.4 | A | -0.1701 0.1020 -0.1270 | 0.057 | 0.020 | 0.032 | -0.025 | 0.042 | -0.034 | 0.036 |
| 168.3 | A | 0.0405 -0.0880 0.0543 | 0.003 | 0.015 | 0.006 | -0.009 | 0.004 | -0.007 | 0.008 |
| 171.3 | A | -0.0285 -0.0558 0.1317 | 0.002 | 0.006 | 0.032 | -0.014 | -0.007 | 0.003 | 0.013 |
| 173.7 | A | -0.2566 0.3292 -0.3067 | 0.120 | 0.197 | 0.171 | -0.184 | 0.143 | -0.154 | 0.163 |
| 175.5 | A | 0.0371 0.1803 -0.2031 | 0.002 | 0.058 | 0.074 | -0.065 | -0.013 | 0.012 | 0.045 |
| 177.5 | A | -0.1521 0.0207 -0.0775 | 0.040 | 0.001 | 0.010 | -0.003 | 0.021 | -0.006 | 0.017 |
| 180.0 | A | 0.1157 -0.0006 -0.0041 | 0.023 | 0.000 | 0.000 | 0.000 | -0.001 | 0.000 | 0.008 |
| 182.5 | A | 0.1399 -0.2205 0.0982 | 0.032 | 0.080 | 0.016 | -0.036 | 0.023 | -0.051 | 0.043 |
| 184.3 | A | 0.0686 -0.3367 0.1648 | 0.008 | 0.183 | 0.044 | -0.090 | 0.018 | -0.037 | 0.078 |
| 186.5 | A | -0.0008 -0.1174 0.0844 | 0.000 | 0.022 | 0.011 | -0.016 | 0.000 | 0.000 | 0.011 |
| 187.2 | A | -0.0316 -0.1359 0.0367 | 0.002 | 0.029 | 0.002 | -0.008 | -0.002 | 0.007 | 0.011 |
| 188.2 | A | -0.0012 0.2611 -0.1574 | 0.000 | 0.106 | 0.038 | -0.064 | 0.000 | 0.000 | 0.048 |
| 190.4 | A | -0.0126 -0.0052 0.0235 | 0.000 | 0.000 | 0.001 | 0.000 | 0.000 | 0.000 | 0.000 |
| 193.0 | A | 0.0858 -0.1433 -0.1003 | 0.011 | 0.030 | 0.015 | 0.021 | -0.013 | -0.018 | 0.019 |
| 193.9 | A | 0.0474 -0.0212 0.0785 | 0.003 | 0.001 | 0.009 | -0.002 | 0.005 | -0.001 | 0.004 |
| 198.0 | A | 0.0254 -0.0363 0.2356 | 0.001 | 0.002 | 0.078 | -0.012 | 0.008 | -0.001 | 0.027 |
| 198.3 | A | 0.1104 -0.3514 0.1337 | 0.017 | 0.173 | 0.025 | -0.066 | 0.021 | -0.054 | 0.072 |
| 200.6 | A | -0.1163 0.1277 0.1326 | 0.018 | 0.022 | 0.024 | 0.023 | -0.021 | -0.020 | 0.022 |
| 202.5 | A | 0.0587 -0.2067 0.0316 | 0.005 | 0.057 | 0.001 | -0.009 | 0.002 | -0.016 | 0.021 |
| 206.1 | A | 0.1167 -0.2027 0.1036 | 0.018 | 0.053 | 0.014 | -0.027 | 0.016 | -0.031 | 0.028 |
| 207.3 | A | 0.0744 -0.0733 -0.0272 | 0.007 | 0.007 | 0.001 | 0.003 | -0.003 | -0.007 | 0.005 |
| 210.6 | A | 0.1160 0.1859 0.0703 | 0.017 | 0.043 | 0.006 | 0.016 | 0.010 | 0.027 | 0.022 |
| 211.7 | A | 0.0057 0.2001 0.0225 | 0.000 | 0.049 | 0.001 | 0.006 | 0.000 | 0.001 | 0.017 |
| 212.7 | A | 0.0351 -0.0727 -0.0853 | 0.001 | 0.006 | 0.009 | 0.008 | -0.004 | -0.003 | 0.006 |
| 216.0 | A | -0.5710 -0.1968 -0.2841 | 0.384 | 0.046 | 0.095 | 0.066 | 0.191 | 0.132 | 0.175 |
| 220.0 | A | -0.0739 -0.0767 0.0344 | 0.006 | 0.007 | 0.001 | -0.003 | -0.003 | 0.006 | 0.005 |
| 223.5 | A | 0.0790 -0.0760 0.0536 | 0.007 | 0.006 | 0.003 | -0.004 | 0.005 | -0.007 | 0.005 |
| 226.8 | A | 0.1794 0.0366 0.0332 | 0.034 | 0.001 | 0.001 | 0.001 | 0.006 | 0.007 | 0.012 |
| 228.3 | A | -0.0920 -0.1227 -0.0577 | 0.009 | 0.016 | 0.004 | 0.007 | 0.006 | 0.012 | 0.009 |
| 230.8 | A | -0.0428 -0.0345 -0.0897 | 0.002 | 0.001 | 0.008 | 0.003 | 0.004 | 0.002 | 0.004 |
| 233.9 | A | -0.3192 -0.0770 -0.3594 | 0.102 | 0.006 | 0.130 | 0.028 | 0.115 | 0.025 | 0.079 |
| 241.2 | A | 0.0250 -0.0564 -0.0160 | 0.001 | 0.003 | 0.000 | 0.001 | 0.000 | -0.001 | 0.001 |
| 246.3 | A | 0.2930 0.3645 0.1287 | 0.078 | 0.120 | 0.015 | 0.043 | 0.034 | 0.097 | 0.071 |
| 249.9 | A | 0.0491 0.0561 -0.0055 | 0.002 | 0.003 | 0.000 | 0.000 | 0.000 | 0.002 | 0.002 |
| 253.3 | A | 0.0685 0.2260 -0.0290 | 0.004 | 0.044 | 0.001 | -0.006 | -0.002 | 0.013 | 0.016 |
| 261.0 | A | -0.0202 -0.0213 -0.0041 | 0.000 | 0.000 | 0.000 | 0.000 | 0.000 | 0.000 | 0.000 |
| 263.1 | A | -0.0207 -0.0195 0.0010 | 0.000 | 0.000 | 0.000 | 0.000 | 0.000 | 0.000 | 0.000 |
| 264.2 | A | -0.0257 -0.3659 0.2484 | 0.001 | 0.105 | 0.049 | -0.072 | -0.005 | 0.007 | 0.052 |
| 269.1 | A | -0.0449 -0.0542 0.0236 | 0.002 | 0.002 | 0.000 | -0.001 | -0.001 | 0.002 | 0.001 |
| 277.3 | A | -0.1077 0.5428 -0.3555 | 0.008 | 0.211 | 0.090 | -0.138 | 0.027 | -0.042 | 0.103 |
| 280.8 | A | -0.0269 0.0013 -0.1248 | 0.001 | 0.000 | 0.011 | 0.000 | 0.002 | 0.000 | 0.004 |
| 282.3 | A | -0.0279 -0.0497 -0.0883 | 0.001 | 0.002 | 0.005 | 0.003 | 0.002 | 0.001 | 0.003 |
| 339.9 | A | 0.1639 0.0863 0.1293 | 0.013 | 0.004 | 0.008 | 0.005 | 0.010 | 0.007 | 0.008 |
| 340.8 | A | 0.2648 0.1718 0.2211 | 0.033 | 0.014 | 0.023 | 0.018 | 0.028 | 0.022 | 0.023 |
| 348.5 | A | 0.0217 -0.0224 0.0401 | 0.000 | 0.000 | 0.001 | 0.000 | 0.000 | 0.000 | 0.000 |
| 352.2 | A | -0.0447 0.0185 -0.0593 | 0.001 | 0.000 | 0.002 | 0.000 | 0.001 | 0.000 | 0.001 |
| 353.1 | A | -0.2075 0.0859 -0.3022 | 0.019 | 0.003 | 0.040 | -0.011 | 0.028 | -0.008 | 0.021 |
| 355.3 | A | 0.0915 -0.1320 0.2954 | 0.004 | 0.008 | 0.038 | -0.017 | 0.012 | -0.005 | 0.016 |
| 358.2 | A | -0.0114 -0.0152 0.0144 | 0.000 | 0.000 | 0.000 | 0.000 | 0.000 | 0.000 | 0.000 |
| 361.2 | A | -0.2647 -0.4224 0.1705 | 0.030 | 0.075 | 0.012 | -0.030 | -0.019 | 0.047 | 0.039 |
| 361.7 | A | -0.0225 -0.1351 0.0705 | 0.000 | 0.008 | 0.002 | -0.004 | -0.001 | 0.001 | 0.003 |
| 362.2 | A | 0.0833 0.3624 -0.1317 | 0.003 | 0.055 | 0.007 | -0.020 | -0.005 | 0.013 | 0.022 |
| 367.5 | A | -0.0749 -0.2364 0.3711 | 0.002 | 0.023 | 0.056 | -0.036 | -0.011 | 0.007 | 0.027 |
| 367.8 | A | -0.0705 -0.1718 0.2551 | 0.002 | 0.012 | 0.026 | -0.018 | -0.007 | 0.005 | 0.013 |
| 395.2 | A | -0.0080 0.0000 0.0026 | 0.000 | 0.000 | 0.000 | 0.000 | 0.000 | 0.000 | 0.000 |
| 400.5 | A | -0.2422 0.2492 0.0559 | 0.020 | 0.021 | 0.001 | 0.005 | -0.005 | -0.021 | 0.014 |
| 403.4 | A | 0.0141 -0.0060 0.0761 | 0.000 | 0.000 | 0.002 | 0.000 | 0.000 | 0.000 | 0.001 |
| 406.2 | A | -0.0048 -0.0285 0.0495 | 0.000 | 0.000 | 0.001 | 0.000 | 0.000 | 0.000 | 0.000 |
| 410.0 | A | 0.0063 -0.0200 -0.1010 | 0.000 | 0.000 | 0.003 | 0.001 | 0.000 | 0.000 | 0.001 |
| 411.2 | A | 0.0193 0.0897 -0.5605 | 0.000 | 0.003 | 0.102 | -0.016 | -0.004 | 0.001 | 0.035 |
| 414.3 | A | 0.0712 0.1730 0.0049 | 0.002 | 0.010 | 0.000 | 0.000 | 0.000 | 0.004 | 0.004 |
| 416.2 | A | -0.1189 0.1818 0.1653 | 0.004 | 0.010 | 0.009 | 0.010 | -0.006 | -0.007 | 0.008 |
| 420.4 | A | 0.0389 -0.0258 0.0589 | 0.000 | 0.000 | 0.001 | 0.000 | 0.001 | 0.000 | 0.001 |
| 423.7 | A | 0.3507 -0.2583 -0.3197 | 0.038 | 0.020 | 0.031 | 0.025 | -0.034 | -0.028 | 0.030 |
| 424.9 | A | 0.2379 0.1052 -0.4319 | 0.017 | 0.003 | 0.057 | -0.014 | -0.031 | 0.008 | 0.026 |
| 425.9 | A | 0.1293 -0.1211 -0.1055 | 0.005 | 0.004 | 0.003 | 0.004 | -0.004 | -0.005 | 0.004 |
| 429.9 | A | 0.5217 -0.9231 -0.3478 | 0.081 | 0.253 | 0.036 | 0.095 | -0.054 | -0.143 | 0.123 |
| 434.1 | A | -0.0253 0.0333 0.0122 | 0.000 | 0.000 | 0.000 | 0.000 | 0.000 | 0.000 | 0.000 |
| 439.4 | A | -0.6143 0.0565 0.0036 | 0.107 | 0.001 | 0.000 | 0.000 | -0.001 | -0.010 | 0.036 |
| 440.7 | A | -0.0511 0.0391 0.0036 | 0.001 | 0.000 | 0.000 | 0.000 | 0.000 | -0.001 | 0.000 |
| 443.9 | A | -0.5489 0.0971 -0.0119 | 0.084 | 0.003 | 0.000 | 0.000 | 0.002 | -0.015 | 0.029 |
| 449.0 | A | 0.2562 0.3015 0.2851 | 0.018 | 0.025 | 0.022 | 0.023 | 0.020 | 0.021 | 0.022 |
| 458.6 | A | 0.0259 0.0248 0.0139 | 0.000 | 0.000 | 0.000 | 0.000 | 0.000 | 0.000 | 0.000 |
| 460.2 | A | -0.0041 0.0021 0.0153 | 0.000 | 0.000 | 0.000 | 0.000 | 0.000 | 0.000 | 0.000 |
| 464.3 | A | 0.0190 0.0236 0.1593 | 0.000 | 0.000 | 0.006 | 0.001 | 0.001 | 0.000 | 0.002 |
| 468.7 | A | -0.0039 0.0115 -0.0188 | 0.000 | 0.000 | 0.000 | 0.000 | 0.000 | 0.000 | 0.000 |
| 469.4 | A | 0.1427 0.1528 0.0682 | 0.005 | 0.006 | 0.001 | 0.003 | 0.002 | 0.005 | 0.004 |
| 472.3 | A | 0.0296 -0.0010 -0.0123 | 0.000 | 0.000 | 0.000 | 0.000 | 0.000 | 0.000 | 0.000 |
| 658.0 | A | -0.9550 0.2911 -0.6368 | 0.116 | 0.011 | 0.051 | -0.024 | 0.077 | -0.035 | 0.059 |
| 673.4 | A | -0.9925 -1.1897 -0.5006 | 0.119 | 0.172 | 0.030 | 0.072 | 0.060 | 0.143 | 0.107 |
| 677.5 | A | 0.5596 -0.3685 0.4590 | 0.038 | 0.016 | 0.025 | -0.020 | 0.031 | -0.025 | 0.026 |
| 680.4 | A | 0.7688 0.6656 0.3236 | 0.070 | 0.053 | 0.012 | 0.026 | 0.030 | 0.061 | 0.045 |
| 682.2 | A | 1.0102 -0.5920 0.8874 | 0.121 | 0.041 | 0.093 | -0.062 | 0.106 | -0.071 | 0.085 |
| 697.3 | A | -0.0833 -0.2880 -0.0372 | 0.001 | 0.009 | 0.000 | 0.001 | 0.000 | 0.003 | 0.003 |
| 700.5 | A | -0.4118 -0.8523 -0.0826 | 0.019 | 0.081 | 0.001 | 0.008 | 0.004 | 0.039 | 0.034 |
| 710.1 | A | -0.1614 -0.2304 0.0029 | 0.003 | 0.006 | 0.000 | 0.000 | 0.000 | 0.004 | 0.003 |
| 713.9 | A | -0.3605 -0.6193 -0.1617 | 0.014 | 0.041 | 0.003 | 0.011 | 0.006 | 0.024 | 0.019 |
| 717.7 | A | 0.0273 -0.0839 0.0374 | 0.000 | 0.001 | 0.000 | 0.000 | 0.000 | 0.000 | 0.000 |
| 722.2 | A | -0.5085 -0.2740 1.6715 | 0.027 | 0.008 | 0.294 | -0.048 | -0.090 | 0.015 | 0.110 |
| 723.2 | A | 0.3844 0.6717 -1.3529 | 0.016 | 0.047 | 0.192 | -0.095 | -0.055 | 0.027 | 0.085 |
| 725.3 | A | -0.0960 0.0135 0.2786 | 0.001 | 0.000 | 0.008 | 0.000 | -0.003 | 0.000 | 0.003 |
| 733.5 | A | -0.3351 -1.0952 0.5492 | 0.011 | 0.123 | 0.031 | -0.061 | -0.019 | 0.037 | 0.055 |
| 738.8 | A | -0.3074 -0.5846 0.9246 | 0.010 | 0.034 | 0.086 | -0.054 | -0.029 | 0.018 | 0.043 |
| 739.4 | A | 0.0144 -0.0717 -0.0224 | 0.000 | 0.001 | 0.000 | 0.000 | 0.000 | 0.000 | 0.000 |
| 741.3 | A | -0.0940 -0.1393 0.3315 | 0.001 | 0.002 | 0.011 | -0.005 | -0.003 | 0.001 | 0.005 |
| 745.2 | A | -0.2665 -0.0647 0.0599 | 0.007 | 0.000 | 0.000 | 0.000 | -0.002 | 0.002 | 0.003 |
| 760.0 | A | 0.0211 -0.0032 -0.0145 | 0.000 | 0.000 | 0.000 | 0.000 | 0.000 | 0.000 | 0.000 |
| 766.1 | A | -0.0042 -0.0697 -0.0722 | 0.000 | 0.000 | 0.000 | 0.000 | 0.000 | 0.000 | 0.000 |
| 767.1 | A | -0.0247 -0.0497 -0.0450 | 0.000 | 0.000 | 0.000 | 0.000 | 0.000 | 0.000 | 0.000 |
| 773.4 | A | 0.0300 0.0240 -0.0423 | 0.000 | 0.000 | 0.000 | 0.000 | 0.000 | 0.000 | 0.000 |
| 786.3 | A | 0.0445 -0.0008 -0.2911 | 0.000 | 0.000 | 0.008 | 0.000 | -0.001 | 0.000 | 0.003 |
| 801.0 | A | -0.0233 0.0089 0.1041 | 0.000 | 0.000 | 0.001 | 0.000 | 0.000 | 0.000 | 0.000 |
| 801.3 | A | -0.0337 -0.1720 -0.3572 | 0.000 | 0.003 | 0.011 | 0.005 | 0.001 | 0.000 | 0.005 |
| 802.6 | A | -0.0134 -0.0337 -0.1050 | 0.000 | 0.000 | 0.001 | 0.000 | 0.000 | 0.000 | 0.000 |
| 806.2 | A | -0.0056 0.0408 0.0096 | 0.000 | 0.000 | 0.000 | 0.000 | 0.000 | 0.000 | 0.000 |
| 813.5 | A | 0.5161 0.0291 0.1063 | 0.022 | 0.000 | 0.001 | 0.000 | 0.005 | 0.001 | 0.008 |
| 817.1 | A | -0.3865 0.5633 -0.0742 | 0.012 | 0.026 | 0.000 | -0.003 | 0.002 | -0.018 | 0.013 |
| 821.5 | A | -0.0509 -0.0150 -0.0645 | 0.000 | 0.000 | 0.000 | 0.000 | 0.000 | 0.000 | 0.000 |
| 823.3 | A | -0.6794 -0.5293 -0.5045 | 0.037 | 0.023 | 0.021 | 0.022 | 0.028 | 0.029 | 0.027 |
| 827.2 | A | 0.0845 0.0744 0.0669 | 0.001 | 0.000 | 0.000 | 0.000 | 0.000 | 0.001 | 0.000 |
| 830.1 | A | 0.0574 -0.0595 -0.0093 | 0.000 | 0.000 | 0.000 | 0.000 | 0.000 | 0.000 | 0.000 |
| 832.7 | A | -0.2089 0.2899 0.0091 | 0.003 | 0.007 | 0.000 | 0.000 | 0.000 | -0.005 | 0.003 |
| 836.0 | A | 0.0659 -0.0583 0.0360 | 0.000 | 0.000 | 0.000 | 0.000 | 0.000 | 0.000 | 0.000 |
| 842.8 | A | -0.2578 -0.2477 -0.0914 | 0.005 | 0.005 | 0.001 | 0.002 | 0.002 | 0.005 | 0.004 |

With ε∞, the static permittivity is:

```
 8.789   0.456  -0.246
 0.456   8.316  -0.340
-0.246  -0.340   9.965
```

Its principal values are 8.02, 8.93 and 10.12, with a mean of 9.02, of which the lattice gives 62%. It is the value at fixed cell shape, harmonic and at 0 K.

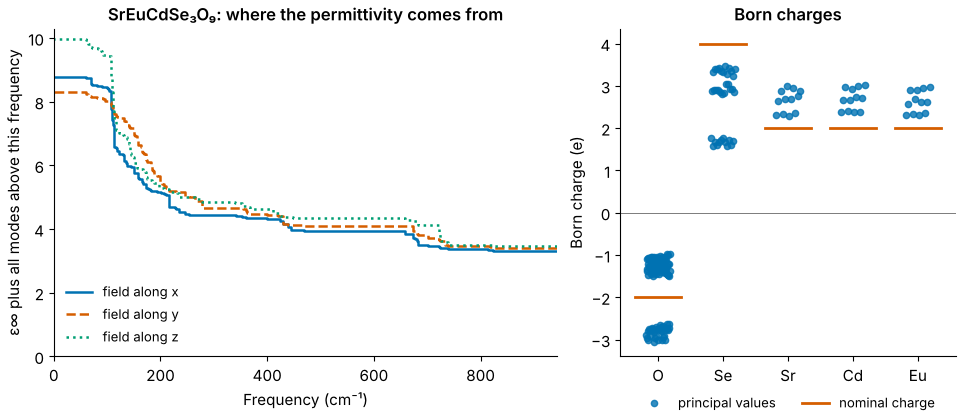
Left: the diagonal entries of the permittivity of ordering F1-1 (P1), as ε∞ plus what each real polar mode adds, summed from the highest mode down, so that they reach the static values at zero frequency. Right: the three principal values of the Born charge of each site, by element.

#### Longitudinal modes

A long longitudinal wave of polarisation carries its own field, which stiffens it. For a wave along the unit vector q, the dynamical matrix gains 4π(e²/4πε₀) (q·p)(q·p)′/(V q·ε∞·q) between any two polar modes. The table has the polar modes' frequencies in cm⁻¹, in order, without that field and for waves along each axis. A row needn't be one mode throughout, since the field mixes them.

| No field | q along x | q along y | q along z |
| --- | --- | --- | --- |
| 53.8 | 53.8 | 53.8 | 53.8 |
| 59.9 | 60.0 | 60.0 | 59.9 |
| 61.2 | 61.2 | 61.3 | 61.2 |
| 61.5 | 61.5 | 61.5 | 61.5 |
| 64.4 | 64.4 | 64.6 | 64.7 |
| 65.2 | 65.2 | 65.2 | 65.3 |
| 68.9 | 68.9 | 69.0 | 68.9 |
| 70.2 | 70.8 | 70.2 | 70.4 |
| 71.8 | 71.9 | 71.9 | 71.9 |
| 73.2 | 73.2 | 73.2 | 73.3 |
| 77.2 | 77.3 | 77.2 | 77.3 |
| 78.8 | 78.8 | 78.8 | 78.8 |
| 80.6 | 80.6 | 80.6 | 80.6 |
| 81.3 | 81.3 | 81.3 | 81.3 |
| 83.5 | 83.5 | 83.5 | 83.5 |
| 84.6 | 84.6 | 84.6 | 84.8 |
| 85.8 | 85.8 | 85.9 | 85.8 |
| 88.4 | 88.4 | 88.4 | 88.4 |
| 90.6 | 90.6 | 90.6 | 90.6 |
| 91.1 | 91.1 | 91.1 | 91.2 |
| 92.2 | 92.2 | 92.3 | 92.4 |
| 93.4 | 93.4 | 93.5 | 93.5 |
| 96.6 | 96.6 | 96.8 | 96.6 |
| 98.4 | 98.4 | 98.4 | 98.4 |
| 100.3 | 100.4 | 100.3 | 100.3 |
| 102.3 | 102.3 | 102.3 | 102.3 |
| 103.1 | 103.1 | 103.1 | 103.1 |
| 104.2 | 104.3 | 104.3 | 104.2 |
| 106.6 | 107.1 | 106.7 | 107.0 |
| 107.5 | 107.6 | 107.5 | 107.6 |
| 107.8 | 108.2 | 108.0 | 108.2 |
| 109.3 | 110.0 | 109.5 | 109.9 |
| 110.4 | 110.5 | 110.5 | 110.4 |
| 110.7 | 111.1 | 111.5 | 112.4 |
| 112.4 | 113.3 | 112.4 | 112.6 |
| 113.3 | 116.3 | 113.7 | 115.1 |
| 116.8 | 117.5 | 117.4 | 118.1 |
| 118.2 | 120.0 | 118.4 | 119.8 |
| 120.0 | 121.0 | 120.1 | 121.4 |
| 121.6 | 121.6 | 121.6 | 122.0 |
| 123.0 | 124.5 | 123.1 | 124.9 |
| 126.5 | 126.6 | 126.5 | 126.5 |
| 129.4 | 129.6 | 129.4 | 129.8 |
| 130.8 | 130.9 | 131.2 | 131.3 |
| 131.8 | 133.3 | 132.0 | 131.8 |
| 134.4 | 135.4 | 135.2 | 134.4 |
| 135.7 | 135.8 | 135.8 | 135.9 |
| 137.1 | 138.4 | 137.1 | 137.6 |
| 138.5 | 139.0 | 138.5 | 138.8 |
| 141.2 | 141.5 | 141.6 | 141.6 |
| 143.4 | 143.5 | 143.5 | 144.9 |
| 145.6 | 145.9 | 145.6 | 147.0 |
| 148.9 | 148.9 | 148.9 | 149.2 |
| 149.7 | 150.4 | 150.6 | 150.1 |
| 151.1 | 152.3 | 151.5 | 153.0 |
| 153.0 | 153.2 | 153.2 | 153.5 |
| 155.9 | 155.9 | 156.3 | 158.7 |
| 158.7 | 159.9 | 159.9 | 159.1 |
| 160.2 | 161.3 | 160.5 | 160.8 |
| 161.5 | 161.5 | 161.5 | 161.6 |
| 162.7 | 162.7 | 163.1 | 163.6 |
| 164.6 | 165.2 | 164.6 | 164.6 |
| 165.3 | 166.0 | 166.7 | 165.3 |
| 167.4 | 168.2 | 167.8 | 167.9 |
| 168.3 | 169.1 | 168.6 | 168.4 |
| 171.3 | 171.3 | 171.3 | 171.6 |
| 173.7 | 175.3 | 174.9 | 174.9 |
| 175.5 | 175.9 | 177.0 | 177.3 |
| 177.5 | 178.6 | 177.5 | 179.6 |
| 180.0 | 180.8 | 180.0 | 180.0 |
| 182.5 | 183.6 | 182.9 | 182.8 |
| 184.3 | 184.9 | 185.8 | 185.4 |
| 186.5 | 186.5 | 186.7 | 186.8 |
| 187.2 | 187.3 | 187.5 | 187.3 |
| 188.2 | 188.2 | 190.4 | 189.6 |
| 190.4 | 190.4 | 191.0 | 190.5 |
| 193.0 | 193.2 | 193.7 | 193.3 |
| 193.9 | 194.0 | 193.9 | 194.2 |
| 198.0 | 198.0 | 198.0 | 198.2 |
| 198.3 | 198.6 | 200.1 | 199.9 |
| 200.6 | 201.0 | 201.4 | 202.3 |
| 202.5 | 202.6 | 204.2 | 202.9 |
| 206.1 | 206.3 | 207.1 | 206.7 |
| 207.3 | 207.4 | 208.1 | 207.4 |
| 210.6 | 210.8 | 211.1 | 210.8 |
| 211.7 | 211.7 | 212.6 | 211.7 |
| 212.7 | 212.7 | 214.2 | 212.9 |
| 216.0 | 219.8 | 218.9 | 219.0 |
| 220.0 | 222.8 | 220.8 | 220.1 |
| 223.5 | 224.3 | 223.8 | 223.6 |
| 226.8 | 227.8 | 226.9 | 226.8 |
| 228.3 | 229.2 | 228.9 | 228.4 |
| 230.8 | 230.9 | 230.9 | 231.0 |
| 233.9 | 239.0 | 234.1 | 238.6 |
| 241.2 | 241.2 | 241.2 | 241.2 |
| 246.3 | 249.7 | 248.8 | 247.0 |
| 249.9 | 251.8 | 250.0 | 249.9 |
| 253.3 | 254.3 | 254.8 | 253.3 |
| 261.0 | 261.0 | 261.0 | 261.0 |
| 263.1 | 263.1 | 263.1 | 263.1 |
| 264.2 | 264.2 | 266.9 | 265.7 |
| 269.1 | 269.2 | 269.2 | 269.1 |
| 277.3 | 277.7 | 280.8 | 279.8 |
| 280.8 | 280.8 | 282.2 | 281.7 |
| 282.3 | 282.3 | 287.6 | 283.3 |
| 339.9 | 340.1 | 340.0 | 340.0 |
| 340.8 | 342.3 | 341.3 | 341.5 |
| 348.5 | 348.5 | 348.5 | 348.5 |
| 352.2 | 352.2 | 352.2 | 352.2 |
| 353.1 | 353.8 | 353.2 | 353.8 |
| 355.3 | 355.5 | 355.5 | 356.8 |
| 358.2 | 358.2 | 358.2 | 358.2 |
| 361.2 | 361.7 | 361.6 | 361.5 |
| 361.7 | 362.0 | 361.8 | 361.8 |
| 362.2 | 362.9 | 365.3 | 362.6 |
| 367.5 | 367.6 | 367.7 | 367.7 |
| 367.8 | 368.0 | 371.1 | 371.8 |
| 395.2 | 395.2 | 395.2 | 395.2 |
| 400.5 | 401.2 | 401.3 | 400.5 |
| 403.4 | 403.4 | 403.4 | 403.4 |
| 406.2 | 406.2 | 406.2 | 406.2 |
| 410.0 | 410.0 | 410.0 | 410.0 |
| 411.2 | 411.2 | 411.3 | 414.3 |
| 414.3 | 414.4 | 414.6 | 414.3 |
| 416.2 | 416.4 | 416.6 | 416.8 |
| 420.4 | 420.4 | 420.4 | 420.4 |
| 423.7 | 424.2 | 424.0 | 424.1 |
| 424.9 | 425.4 | 425.0 | 425.9 |
| 425.9 | 426.1 | 426.0 | 427.8 |
| 429.9 | 432.3 | 434.1 | 434.1 |
| 434.1 | 434.1 | 439.3 | 435.4 |
| 439.4 | 440.7 | 440.7 | 439.4 |
| 440.7 | 441.7 | 442.7 | 440.7 |
| 443.9 | 448.1 | 444.8 | 443.9 |
| 449.0 | 458.2 | 454.3 | 451.0 |
| 458.6 | 459.0 | 458.6 | 458.6 |
| 460.2 | 460.2 | 460.2 | 460.2 |
| 464.3 | 464.3 | 464.3 | 464.8 |
| 468.7 | 468.7 | 468.7 | 468.8 |
| 469.4 | 470.2 | 470.1 | 469.5 |
| 472.3 | 472.4 | 472.3 | 472.3 |
| 658.0 | 661.4 | 658.3 | 659.8 |
| 673.4 | 675.5 | 676.4 | 674.1 |
| 677.5 | 678.3 | 678.3 | 678.0 |
| 680.4 | 681.1 | 681.5 | 680.6 |
| 682.2 | 697.1 | 688.8 | 687.1 |
| 697.3 | 698.2 | 697.6 | 697.3 |
| 700.5 | 707.5 | 706.0 | 700.6 |
| 710.1 | 710.7 | 710.4 | 710.1 |
| 713.9 | 716.4 | 716.7 | 714.0 |
| 717.7 | 717.7 | 717.8 | 717.7 |
| 722.2 | 722.9 | 722.3 | 722.8 |
| 723.2 | 725.2 | 725.3 | 725.2 |
| 725.3 | 730.5 | 726.3 | 732.4 |
| 733.5 | 736.6 | 737.7 | 736.5 |
| 738.8 | 739.4 | 739.4 | 739.4 |
| 739.4 | 741.1 | 741.2 | 741.1 |
| 741.3 | 743.2 | 745.2 | 745.2 |
| 745.2 | 753.4 | 760.0 | 760.0 |
| 760.0 | 760.0 | 765.8 | 766.1 |
| 766.1 | 766.1 | 767.0 | 767.1 |
| 767.1 | 767.1 | 772.9 | 773.4 |
| 773.4 | 773.4 | 773.8 | 783.0 |
| 786.3 | 786.4 | 786.3 | 794.0 |
| 801.0 | 801.0 | 801.0 | 801.1 |
| 801.3 | 801.3 | 801.8 | 802.5 |
| 802.6 | 802.6 | 802.6 | 806.2 |
| 806.2 | 806.2 | 806.2 | 809.1 |
| 813.5 | 815.0 | 813.5 | 814.1 |
| 817.1 | 818.6 | 819.7 | 817.3 |
| 821.5 | 821.5 | 821.5 | 821.5 |
| 823.3 | 827.1 | 827.1 | 827.1 |
| 827.2 | 829.9 | 829.4 | 830.1 |
| 830.1 | 831.2 | 830.3 | 832.7 |
| 832.7 | 835.6 | 835.8 | 835.5 |
| 836.0 | 837.2 | 837.6 | 837.0 |
| 842.8 | 846.1 | 846.3 | 843.5 |

The Lyddane–Sachs–Teller relation checks the bookkeeping: the product of the squared frequencies with the field, over that without it, has to equal ε(0)/ε∞ along q. Along x the product is 2.664, and 8.789/3.300 = 2.664. Along y the product is 2.446, and 8.316/3.400 = 2.446. Along z the product is 2.876, and 9.965/3.465 = 2.876.

Over all directions the highest polar vibration reaches 853 cm⁻¹, against 843 without the field.

#### Error bars

The response was calculated again on the same structure on a mesh of 3×3×2, to see how much rests on the k-points. That run printed:

```
  ε∞ (high-frequency dielectric tensor):
        3.307368     0.135828     0.083472
        0.135828     3.405035    -0.155673
        0.083472    -0.155673     3.466426
  Born effective charges Z* (e; rows j = field, columns β = displacement):
    site 0:
        -1.66437   -0.10283    0.32375
        -0.61518   -1.78895    0.78545
         0.69235    0.68455   -1.90316
    site 1:
        -1.09886    0.05490    0.00869
         0.04919   -1.41503    0.66645
         0.11226    0.16638   -2.85042
    site 2:
        -2.53104    0.57700   -0.25260
         0.27860   -1.35241   -0.01829
        -0.49756    0.24042   -1.61079
    site 3:
        -1.08750    0.00821    0.01232
        -0.01451   -1.38859    0.77015
         0.13396    0.16022   -2.87855
    site 4:
        -1.81470   -1.05779   -0.18594
        -0.46509   -2.11640   -0.09057
        -0.06500    0.11402   -1.15223
    site 5:
        -1.54061   -0.11529    0.27723
        -0.66392   -1.94011    0.85442
         0.64176    0.65012   -1.86513
    site 6:
        -1.75482   -0.98171   -0.16545
        -0.47793   -2.24478   -0.07923
        -0.07040    0.08605   -1.13372
    site 7:
        -1.37278   -0.47573   -0.08865
         0.01377   -2.17786   -0.71211
         0.18174   -0.82880   -1.73719
    site 8:
        -1.50368    0.13804   -0.48605
         0.14297   -1.44781    0.16158
        -0.97549    0.41867   -2.20409
    site 9:
        -2.49791    0.52302   -0.25125
         0.13129   -1.33758   -0.00500
        -0.48582    0.27804   -1.61785
    site 10:
        -1.33323   -0.44120   -0.06491
         0.01649   -2.23375   -0.71141
         0.17341   -0.79328   -1.70528
    site 11:
        -1.45980    0.16808   -0.47122
         0.19514   -1.54032    0.21028
        -0.97381    0.44742   -2.27789
    site 12:
        -1.70983   -0.21203    0.48563
        -0.69381   -1.71730    0.75179
         0.83804    0.56068   -2.05642
    site 13:
        -1.16849    0.03447    0.13373
        -0.07365   -1.55449    0.94377
         0.24383    0.17749   -2.71796
    site 14:
        -2.40410    0.51561   -0.26560
         0.16002   -1.47008    0.09987
        -0.54047    0.32706   -1.55395
    site 15:
        -1.10110   -0.01958    0.09451
        -0.07905   -1.52743    0.90286
         0.20411    0.32643   -2.62675
    site 16:
        -1.89324   -0.94817   -0.10881
        -0.47830   -2.12893    0.01768
         0.03456    0.33732   -1.13754
    site 17:
        -1.90929   -0.37794    0.41990
        -0.91292   -1.97349    0.72703
         0.57667    0.52360   -1.52015
    site 18:
        -1.83976   -0.96772   -0.21010
        -0.44845   -2.21340   -0.08477
         0.01040    0.20606   -1.15958
    site 19:
        -1.33111   -0.54761   -0.07544
        -0.02042   -2.54075   -0.42053
         0.07344   -0.40139   -1.54004
    site 20:
        -1.56437    0.07848   -0.55684
        -0.03317   -1.29329   -0.01532
        -1.04732    0.27896   -2.23930
    site 21:
        -2.37858    0.45248   -0.24682
         0.22155   -1.41052    0.06661
        -0.59258    0.33359   -1.46862
    site 22:
        -1.32712   -0.39087   -0.07765
         0.06455   -2.48506   -0.50734
         0.08798   -0.46269   -1.55625
    site 23:
        -1.65978    0.11610   -0.58836
         0.02927   -1.35903   -0.01398
        -1.06111    0.21823   -2.17075
    site 24:
        -1.77820   -0.31545    0.34721
        -0.91788   -2.07936    0.80147
         0.52328    0.55722   -1.52532
    site 25:
        -1.11393   -0.02533    0.05632
        -0.09460   -1.43908    0.81612
         0.20373    0.30535   -2.71680
    site 26:
        -2.41574    0.42127   -0.24937
         0.12602   -1.27876   -0.01690
        -0.62092    0.31615   -1.55130
    site 27:
        -1.17686    0.07829    0.06953
        -0.02823   -1.46216    0.76405
         0.23693    0.13503   -2.75423
    site 28:
        -1.77714   -0.90279   -0.26288
        -0.46402   -2.30895   -0.05200
        -0.02813    0.23190   -1.14203
    site 29:
        -1.71820   -0.14922    0.47254
        -0.58612   -1.67887    0.75530
         0.81570    0.60622   -2.06698
    site 30:
        -1.89289   -0.95493   -0.17978
        -0.46835   -2.08512    0.04798
        -0.01164    0.37619   -1.14705
    site 31:
        -1.32616   -0.40128   -0.07041
         0.04216   -2.41616   -0.46921
         0.08067   -0.44062   -1.59877
    site 32:
        -1.55056    0.10454   -0.55420
         0.00242   -1.48720    0.00429
        -1.04699    0.23772   -2.18148
    site 33:
        -2.45701    0.54692   -0.29210
         0.18422   -1.32384    0.00566
        -0.59312    0.27558   -1.65777
    site 34:
        -1.35266   -0.58990   -0.06319
        -0.04584   -2.39717   -0.38088
         0.08309   -0.44197   -1.60452
    site 35:
        -1.51803    0.03859   -0.53572
        -0.11779   -1.35147   -0.03968
        -1.01828    0.29671   -2.19980
    site 36:
         2.00905    0.40567    0.22698
         0.48857    2.94047   -0.30081
         0.10630   -0.32978    3.02657
    site 37:
         2.77726    0.28312    0.22945
         0.33471    2.21201   -0.72260
         0.27412   -0.81559    2.90988
    site 38:
         2.82242    0.24462    0.24059
         0.20898    2.21500   -0.68235
         0.29332   -0.76170    2.92717
    site 39:
         1.86042    0.40765    0.27294
         0.57358    3.05300   -0.40337
         0.18763   -0.31499    3.01180
    site 40:
         2.01423    0.62502   -0.01942
         0.57705    2.75612   -0.29853
         0.02810   -0.29760    3.10025
    site 41:
         2.66812    0.36712    0.13031
         0.27864    2.50993   -0.77087
         0.24820   -0.67349    2.65648
    site 42:
         2.69306    0.23550    0.20260
         0.36794    2.50727   -0.87921
         0.15519   -0.64257    2.87541
    site 43:
         2.04956    0.68103    0.16890
         0.56198    2.84883   -0.25297
         0.13422   -0.16857    3.09769
    site 44:
         1.91068    0.62942    0.19022
         0.62889    2.99619   -0.34760
         0.14763   -0.22060    3.12288
    site 45:
         2.80779    0.26102    0.28264
         0.32383    2.29349   -0.71468
         0.21938   -0.66110    2.90267
    site 46:
         2.75669    0.42470    0.18301
         0.35246    2.32788   -0.66769
         0.29571   -0.75608    2.67775
    site 47:
         2.01747    0.58840   -0.00421
         0.54361    2.78540   -0.28022
         0.02302   -0.35371    3.13898
    site 48:
         2.38983    0.06096    0.10518
        -0.02726    2.69526    0.03806
         0.24123    0.13531    2.75368
    site 49:
         2.81267    0.15028    0.01472
         0.18412    2.80281   -0.15737
        -0.02168   -0.17452    2.39211
    site 50:
         2.83682    0.10944    0.18407
         0.17783    2.75995   -0.03078
         0.02063   -0.14189    2.33177
    site 51:
         2.46001   -0.00071    0.13801
        -0.03902    2.77164    0.02687
         0.23585    0.08276    2.77136
    site 52:
         2.83074    0.11724    0.11345
         0.17748    2.79391    0.14620
        -0.02509   -0.18229    2.38578
    site 53:
         2.88419    0.07720    0.10478
         0.14645    2.69796    0.08398
        -0.03747   -0.22102    2.43335
    site 54:
         2.46687   -0.01194    0.14247
        -0.11984    2.73676   -0.08642
         0.26961    0.06080    2.91493
    site 55:
         2.44236    0.06367    0.12603
        -0.03363    2.71549   -0.09886
         0.24947    0.02807    2.95811
    site 56:
         2.38897    0.10913    0.13562
         0.04160    2.57541    0.01065
         0.25998    0.11419    2.79970
    site 57:
         2.48258   -0.03457    0.18400
        -0.07709    2.67093    0.02925
         0.27900    0.10154    2.76576
    site 58:
         2.86676    0.11788    0.20944
         0.16207    2.57467   -0.05254
         0.06827   -0.16030    2.43096
    site 59:
         2.77488    0.20954    0.04019
         0.20863    2.72514   -0.12374
         0.02808   -0.15150    2.44466
  Z* charge neutrality: 6.158e-4 e pre-enforcement
```

Its mean ε∞ is 3.3929, and its Born charges differ from the first run's by at most 0.001 e.

The mean of ε∞ is 3.39 ± 0.01. Worked out again, it changes by 0.005 with the field's response from the other k-mesh.

The mean static permittivity is 9.02 ± 0.02. Worked out again, it changes by 0.017 with every frequency raised by 0.05%, as the tests moved the first frozen mode, with its noise added in quadrature; by 0.005 with the field's response from the other k-mesh. In quadrature those give 0.018.

The error bars are numerical, and rounded up. They leave out the functional's own error, which is usually the larger, and all effects of temperature.

### Ordering F1-107 (P1)

#### The electrons' response

A steady field polarises the electrons while the nuclei stay where they are. Density-functional perturbation theory gives that response, local fields included, here in HSE06 in our DFT code, starting from a mesh of 2×2×2 k-points. The cell is the one that was relaxed for the vibrations, in r²SCAN+rVV10 with a Hubbard U of 8.93 eV on Eu, and the axes are its Cartesian ones. The gap in this run is 2.16 eV.

It printed the following, with the sites numbered from 0 in the order O1, O2, O3, O4, O5, O6, O7, O8, O9, O10, O11, O12, O13, O14, O15, O16, O17, O18, O19, O20, O21, O22, O23, O24, O25, O26, O27, O28, O29, O30, O31, O32, O33, O34, O35, O36, Se1, Se2, Se3, Se4, Se5, Se6, Se7, Se8, Se9, Se10, Se11, Se12, Sr1, Sr2, Sr3, Sr4, Cd1, Cd2, Cd3, Cd4, Eu1, Eu2, Eu3, Eu4.

```
  ε∞ (high-frequency dielectric tensor):
        3.296936     0.126131     0.078202
        0.126131     3.407680    -0.148825
        0.078203    -0.148825     3.471337
  Born effective charges Z* (e; rows j = field, columns β = displacement):
    site 0:
        -1.68227   -0.24938    0.41455
        -0.74683   -1.76002    0.73736
         0.76112    0.58955   -1.92664
    site 1:
        -1.15061    0.02864    0.13927
        -0.09133   -1.53629    0.87624
         0.30529    0.18925   -2.84651
    site 2:
        -2.30903    0.49785   -0.25737
         0.20213   -1.43556    0.11190
        -0.57775    0.38198   -1.62387
    site 3:
        -1.15868   -0.04941    0.15597
        -0.12695   -1.65656    0.96099
         0.24624    0.30921   -2.56453
    site 4:
        -1.87030   -0.85613   -0.20739
        -0.43449   -2.26841    0.01579
        -0.03777    0.29282   -1.12173
    site 5:
        -1.68530   -0.27064    0.35774
        -0.83198   -1.88864    0.79332
         0.63081    0.60080   -1.72891
    site 6:
        -1.85030   -0.89755   -0.21366
        -0.41724   -2.17014   -0.03193
        -0.00074    0.26742   -1.17278
    site 7:
        -1.40872   -0.50080    0.01090
         0.01954   -2.48868   -0.48498
         0.13822   -0.46616   -1.54588
    site 8:
        -1.54334    0.05901   -0.50221
        -0.03058   -1.34282   -0.02393
        -1.10347    0.24899   -2.32160
    site 9:
        -2.41282    0.47791   -0.25616
         0.22531   -1.36322    0.05758
        -0.65332    0.34147   -1.52721
    site 10:
        -1.40408   -0.45902   -0.03447
         0.04949   -2.50525   -0.53809
         0.12924   -0.54296   -1.54039
    site 11:
        -1.69140    0.12736   -0.58161
         0.00911   -1.35431   -0.03955
        -1.11658    0.23853   -2.18678
    site 12:
        -1.84291   -0.33191    0.40584
        -0.83029   -1.90581    0.74236
         0.63465    0.56611   -1.65628
    site 13:
        -1.13261    0.00198    0.07614
        -0.04740   -1.44001    0.83281
         0.18192    0.28433   -2.64480
    site 14:
        -2.38802    0.46351   -0.21261
         0.18402   -1.33947    0.07587
        -0.57395    0.37206   -1.53018
    site 15:
        -1.13676    0.03229    0.17310
        -0.05773   -1.36852    0.69345
         0.33144    0.05005   -2.96526
    site 16:
        -1.76433   -0.92059   -0.23319
        -0.47605   -2.23360   -0.02114
         0.01294    0.27669   -1.22699
    site 17:
        -1.78857   -0.22176    0.51214
        -0.65427   -1.76981    0.75864
         0.78572    0.58999   -1.94235
    site 18:
        -1.79554   -0.88611   -0.08239
        -0.43477   -2.20257    0.10778
         0.04118    0.44047   -1.12823
    site 19:
        -1.36031   -0.42810   -0.09067
         0.03958   -2.47048   -0.45369
         0.11360   -0.47045   -1.61257
    site 20:
        -1.60773    0.10121   -0.60220
        -0.01639   -1.47043   -0.02360
        -1.03285    0.21356   -2.09853
    site 21:
        -2.29799    0.45921   -0.30595
         0.09606   -1.39340    0.01753
        -0.59872    0.32962   -1.64299
    site 22:
        -1.32430   -0.50220    0.00739
         0.01273   -2.45344   -0.51398
         0.10758   -0.61670   -1.61952
    site 23:
        -1.44657    0.00795   -0.51025
        -0.08512   -1.28550   -0.07695
        -0.99572    0.25038   -2.38172
    site 24:
        -1.68452   -0.14525    0.33840
        -0.67298   -1.84361    0.78774
         0.70584    0.62736   -1.84977
    site 25:
        -1.09785    0.05903   -0.04444
         0.03247   -1.49750    0.82115
         0.14027    0.19828   -2.78339
    site 26:
        -2.51174    0.52015   -0.16727
         0.24725   -1.42114   -0.00498
        -0.38662    0.21987   -1.52371
    site 27:
        -1.07226    0.04579   -0.16169
         0.04825   -1.40670    0.74781
        -0.00149    0.19831   -2.77493
    site 28:
        -1.81089   -0.98965   -0.13682
        -0.43506   -2.11716   -0.00331
        -0.00546    0.21699   -1.10354
    site 29:
        -1.63590   -0.13305    0.32220
        -0.66243   -1.90106    0.77680
         0.68627    0.61255   -1.83848
    site 30:
        -1.72070   -1.03711   -0.22425
        -0.53351   -2.27798   -0.11379
        -0.07961    0.09566   -1.16067
    site 31:
        -1.27264   -0.37162   -0.03640
         0.06347   -2.28026   -0.64316
         0.12793   -0.75444   -1.73039
    site 32:
        -1.55043    0.13896   -0.53252
         0.03067   -1.36811    0.00611
        -0.94215    0.31534   -2.25092
    site 33:
        -2.57852    0.53783   -0.20707
         0.15241   -1.23778   -0.05884
        -0.50452    0.18934   -1.52095
    site 34:
        -1.36709   -0.54138   -0.17528
        -0.01429   -2.24120   -0.65634
         0.12131   -0.73047   -1.67635
    site 35:
        -1.56467    0.18263   -0.56454
         0.14407   -1.48430    0.11618
        -0.96487    0.38984   -2.12012
    site 36:
         1.84292    0.65500    0.01843
         0.63886    2.82221   -0.19918
         0.05514   -0.19574    3.14628
    site 37:
         2.72356    0.42150    0.21968
         0.39910    2.50205   -0.83695
         0.29309   -0.67464    2.63080
    site 38:
         2.58873    0.29059    0.22675
         0.36501    2.47774   -0.81277
         0.17111   -0.71948    3.02407
    site 39:
         1.88868    0.44606    0.09045
         0.55814    2.81369   -0.24310
         0.03550   -0.18603    3.09510
    site 40:
         2.07906    0.62102    0.28341
         0.47252    2.85345   -0.24430
         0.09995   -0.21379    3.05805
    site 41:
         2.68486    0.27090    0.10774
         0.34236    2.24794   -0.59614
         0.12260   -0.66325    3.05187
    site 42:
         2.72086    0.34061    0.14073
         0.24927    2.27546   -0.78027
         0.24239   -0.81693    2.63982
    site 43:
         2.11381    0.64319   -0.07659
         0.55619    2.90955   -0.29559
         0.03221   -0.31864    3.13056
    site 44:
         2.05937    0.48482    0.16581
         0.57482    3.00850   -0.29508
         0.05561   -0.24916    3.02850
    site 45:
         2.78445    0.23913    0.25215
         0.32748    2.21764   -0.78553
         0.32194   -0.84859    2.83059
    site 46:
         2.80634    0.20974    0.26062
         0.24481    2.43366   -0.76562
         0.20472   -0.66947    2.88075
    site 47:
         2.02083    0.42262    0.28988
         0.51051    3.04373   -0.34086
         0.11822   -0.27252    2.96312
    site 48:
         2.73491    0.24364   -0.01024
         0.26412    2.72021   -0.09461
        -0.09202   -0.15803    2.51572
    site 49:
         2.83957    0.11267    0.11190
         0.14495    2.69858   -0.14814
         0.03741   -0.20769    2.53766
    site 50:
         2.84433    0.06009    0.18838
         0.11313    2.72702   -0.04216
         0.10479   -0.12980    2.37350
    site 51:
         2.48145   -0.01907    0.15990
        -0.10425    2.59184   -0.06799
         0.28065    0.10683    2.92779
    site 52:
         2.48284    0.09706    0.10472
        -0.08750    2.74278    0.03091
         0.30357    0.10883    2.80709
    site 53:
         2.38350    0.05249    0.18272
        -0.03771    2.73756   -0.06082
         0.31128    0.01409    3.03626
    site 54:
         2.79893    0.18605    0.01946
         0.24848    2.85990    0.03573
        -0.11037   -0.18791    2.43614
    site 55:
         2.88673    0.06130    0.11642
         0.14897    2.76773    0.09257
        -0.03586   -0.19653    2.29810
    site 56:
         2.43008   -0.02438    0.16128
        -0.07440    2.65583   -0.05931
         0.29688    0.04330    2.91046
    site 57:
         2.85265    0.10209    0.21250
         0.15800    2.62053   -0.01794
         0.09325   -0.13853    2.29808
    site 58:
         2.44398    0.03013    0.13436
         0.01437    2.73469    0.07806
         0.23375    0.09261    2.68469
    site 59:
         2.42723    0.10312    0.06627
         0.01592    2.71746    0.09995
         0.19821    0.16545    2.58444
  Z* charge neutrality: 6.398e-4 e pre-enforcement
```

The principal values of the electronic permittivity ε∞ are 3.144, 3.438 and 3.593, with a mean of 3.392. Their square roots, 1.773, 1.854 and 1.896, are the refractive indices well below the gap and above the vibrations.

The log of the vibrations tells of the spins and the U.

With spin, this code has no perturbation theory for an electric field in r²SCAN, so that is in the hybrid HSE06, without a U, on the same structure and in the same spin order.

#### Born charges

A Born charge Z*(αβ) is the dipole along α that appears for each Å that the atom moves along β, which is also the force along β in a field along α. The charges have to sum to zero over the cell. Our DFT code's raw ones missed that by 0.00064 e, which it took off itself. The printed tensors come to the following in e, for one atom of each site:

| Site | Atoms | Mean | Principal values of the symmetric part |
| --- | --- | --- | --- |
| O1 | 1 | -1.790 | -2.97 -1.23 -1.17 |
| O2 | 1 | -1.844 | -3.06 -1.36 -1.12 |
| O3 | 1 | -1.789 | -2.65 -1.46 -1.26 |
| O4 | 1 | -1.793 | -2.92 -1.33 -1.13 |
| O5 | 1 | -1.753 | -2.75 -1.49 -1.02 |
| O6 | 1 | -1.768 | -2.95 -1.25 -1.11 |
| O7 | 1 | -1.731 | -2.69 -1.43 -1.08 |
| O8 | 1 | -1.814 | -2.72 -1.52 -1.20 |
| O9 | 1 | -1.736 | -2.83 -1.34 -1.03 |
| O10 | 1 | -1.768 | -2.72 -1.35 -1.23 |
| O11 | 1 | -1.817 | -2.77 -1.47 -1.21 |
| O12 | 1 | -1.744 | -2.83 -1.34 -1.05 |
| O13 | 1 | -1.802 | -2.98 -1.31 -1.11 |
| O14 | 1 | -1.739 | -2.87 -1.23 -1.12 |
| O15 | 1 | -1.753 | -2.65 -1.42 -1.19 |
| O16 | 1 | -1.824 | -3.08 -1.30 -1.10 |
| O17 | 1 | -1.742 | -2.74 -1.41 -1.08 |
| O18 | 1 | -1.834 | -3.03 -1.34 -1.13 |
| O19 | 1 | -1.709 | -2.72 -1.41 -1.00 |
| O20 | 1 | -1.814 | -2.69 -1.47 -1.28 |
| O21 | 1 | -1.726 | -2.71 -1.46 -1.00 |
| O22 | 1 | -1.778 | -2.62 -1.42 -1.30 |
| O23 | 1 | -1.799 | -2.77 -1.48 -1.15 |
| O24 | 1 | -1.705 | -2.80 -1.30 -1.01 |
| O25 | 1 | -1.793 | -2.91 -1.35 -1.12 |
| O26 | 1 | -1.793 | -2.96 -1.33 -1.08 |
| O27 | 1 | -1.819 | -2.71 -1.45 -1.30 |
| O28 | 1 | -1.751 | -2.93 -1.26 -1.07 |
| O29 | 1 | -1.677 | -2.69 -1.31 -1.03 |
| O30 | 1 | -1.792 | -2.89 -1.35 -1.14 |
| O31 | 1 | -1.720 | -2.84 -1.28 -1.04 |
| O32 | 1 | -1.761 | -2.76 -1.38 -1.14 |
| O33 | 1 | -1.723 | -2.74 -1.34 -1.08 |
| O34 | 1 | -1.779 | -2.77 -1.42 -1.15 |
| O35 | 1 | -1.762 | -2.75 -1.41 -1.12 |
| O36 | 1 | -1.723 | -2.73 -1.41 -1.03 |
| Se1 | 1 | 2.604 | 1.51 2.99 3.31 |
| Se2 | 1 | 2.619 | 1.60 2.91 3.34 |
| Se3 | 1 | 2.697 | 1.76 2.76 3.57 |
| Se4 | 1 | 2.599 | 1.65 2.90 3.25 |
| Se5 | 1 | 2.664 | 1.74 3.01 3.24 |
| Se6 | 1 | 2.662 | 1.79 2.80 3.40 |
| Se7 | 1 | 2.545 | 1.54 2.82 3.28 |
| Se8 | 1 | 2.718 | 1.78 2.90 3.47 |
| Se9 | 1 | 2.699 | 1.79 2.94 3.38 |
| Se10 | 1 | 2.611 | 1.53 2.90 3.41 |
| Se11 | 1 | 2.707 | 1.80 2.90 3.41 |
| Se12 | 1 | 2.676 | 1.76 2.91 3.36 |
| Sr1 | 1 | 2.657 | 2.43 2.53 3.01 |
| Sr2 | 1 | 2.692 | 2.38 2.77 2.92 |
| Sr3 | 1 | 2.648 | 2.30 2.73 2.91 |
| Sr4 | 1 | 2.667 | 2.37 2.61 3.02 |
| Cd1 | 1 | 2.678 | 2.38 2.72 2.93 |
| Cd2 | 1 | 2.719 | 2.30 2.74 3.12 |
| Cd3 | 1 | 2.698 | 2.42 2.61 3.06 |
| Cd4 | 1 | 2.651 | 2.29 2.72 2.95 |
| Eu1 | 1 | 2.665 | 2.33 2.66 3.00 |
| Eu2 | 1 | 2.590 | 2.23 2.61 2.93 |
| Eu3 | 1 | 2.621 | 2.34 2.67 2.85 |
| Eu4 | 1 | 2.576 | 2.35 2.54 2.84 |

The mean Born charges are -1.77 on O (nominally -2), +2.65 on Se (nominally +4), +2.67 on Sr (nominally +2), +2.69 on Cd (nominally +2) and +2.61 on Eu (nominally +2). A Born charge differs from the ion's own charge because electrons shift along the bonds as their lengths change. The nominal charges are only those assumed for the formula, and needn't be the ions' own.

#### The lattice's part

In a slow field the ions move too, along the modes that were calculated for the vibrations at Γ. A mode with the mass-weighted eigenvector e has the dipole p(α) = Σ Z*(αβ) e(β)/√m, summed over the atoms, and adds 4π(e²/4πε₀) p(α) p(β)/(V ω²) to the permittivity, where e²/4πε₀ = 14.400 eV Å.

For the mode that adds most, at 105 cm⁻¹ (A), |p|² is 0.22423 e²/amu, ω² is 0.04077 eV/Å²/amu and V is 894.66 Å³. So it adds 4π × 14.400 × 0.22423/(894.66 × 0.04077) = 1.112 to the trace, or 0.371 to the mean. All the real modes that carry a dipole follow.

| cm⁻¹ | Symmetry | Dipole p (e/√amu) | Δε xx | yy | zz | yz | xz | xy | Mean |
| --- | --- | --- | --- | --- | --- | --- | --- | --- | --- |
| 53.7 | A | 0.0264 -0.0073 0.0528 | 0.013 | 0.001 | 0.053 | -0.007 | 0.027 | -0.004 | 0.022 |
| 54.2 | A | 0.0119 -0.0588 0.0387 | 0.003 | 0.065 | 0.028 | -0.043 | 0.009 | -0.013 | 0.032 |
| 58.7 | A | 0.0300 -0.0965 0.1162 | 0.014 | 0.149 | 0.216 | -0.179 | 0.056 | -0.046 | 0.126 |
| 60.4 | A | -0.0061 -0.0280 0.0065 | 0.001 | 0.012 | 0.001 | -0.003 | -0.001 | 0.003 | 0.004 |
| 62.9 | A | 0.0097 0.0089 -0.0344 | 0.001 | 0.001 | 0.016 | -0.004 | -0.005 | 0.001 | 0.006 |
| 65.7 | A | -0.0101 -0.0205 0.0021 | 0.001 | 0.005 | 0.000 | -0.001 | 0.000 | 0.003 | 0.002 |
| 69.1 | A | -0.0681 -0.0413 -0.0221 | 0.053 | 0.020 | 0.006 | 0.011 | 0.017 | 0.032 | 0.026 |
| 69.3 | A | -0.0657 -0.0979 0.0684 | 0.050 | 0.110 | 0.054 | -0.077 | -0.052 | 0.074 | 0.071 |
| 71.7 | A | -0.0003 -0.0048 -0.1311 | 0.000 | 0.000 | 0.184 | 0.007 | 0.000 | 0.000 | 0.061 |
| 72.5 | A | -0.0282 -0.0324 0.0415 | 0.008 | 0.011 | 0.018 | -0.014 | -0.012 | 0.010 | 0.012 |
| 76.6 | A | 0.0583 0.0474 0.0022 | 0.032 | 0.021 | 0.000 | 0.001 | 0.001 | 0.026 | 0.018 |
| 78.0 | A | -0.0232 -0.0062 0.1046 | 0.005 | 0.000 | 0.099 | -0.006 | -0.022 | 0.001 | 0.035 |
| 79.2 | A | 0.0069 0.0154 0.0103 | 0.000 | 0.002 | 0.001 | 0.001 | 0.001 | 0.001 | 0.001 |
| 80.7 | A | -0.0934 0.0007 -0.0095 | 0.074 | 0.000 | 0.001 | 0.000 | 0.007 | -0.001 | 0.025 |
| 81.8 | A | 0.0321 -0.0077 -0.0528 | 0.008 | 0.000 | 0.023 | 0.003 | -0.014 | -0.002 | 0.011 |
| 82.3 | A | 0.0696 0.0153 0.0204 | 0.039 | 0.002 | 0.003 | 0.003 | 0.012 | 0.009 | 0.015 |
| 84.3 | A | -0.0097 -0.0034 0.0556 | 0.001 | 0.000 | 0.024 | -0.001 | -0.004 | 0.000 | 0.008 |
| 85.8 | A | 0.0812 0.0306 -0.0671 | 0.049 | 0.007 | 0.034 | -0.015 | -0.041 | 0.019 | 0.030 |
| 89.0 | A | -0.0388 0.0156 0.0666 | 0.010 | 0.002 | 0.031 | 0.007 | -0.018 | -0.004 | 0.014 |
| 92.2 | A | 0.1009 -0.0036 -0.0445 | 0.066 | 0.000 | 0.013 | 0.001 | -0.029 | -0.002 | 0.026 |
| 92.8 | A | 0.0865 -0.0031 -0.0466 | 0.048 | 0.000 | 0.014 | 0.001 | -0.026 | -0.002 | 0.021 |
| 93.6 | A | -0.0592 -0.0170 -0.0167 | 0.022 | 0.002 | 0.002 | 0.002 | 0.006 | 0.006 | 0.009 |
| 94.3 | A | -0.1115 0.0691 0.1572 | 0.077 | 0.030 | 0.153 | 0.067 | -0.108 | -0.048 | 0.086 |
| 96.5 | A | 0.0382 0.0457 -0.0528 | 0.009 | 0.012 | 0.016 | -0.014 | -0.012 | 0.010 | 0.012 |
| 97.1 | A | -0.1022 -0.0642 -0.0840 | 0.061 | 0.024 | 0.041 | 0.031 | 0.050 | 0.038 | 0.042 |
| 98.8 | A | 0.1123 -0.0963 -0.1119 | 0.071 | 0.052 | 0.071 | 0.061 | -0.071 | -0.061 | 0.065 |
| 101.4 | A | 0.0241 0.0411 -0.0188 | 0.003 | 0.009 | 0.002 | -0.004 | -0.002 | 0.005 | 0.005 |
| 102.5 | A | 0.1532 -0.0991 -0.1414 | 0.123 | 0.051 | 0.105 | 0.073 | -0.113 | -0.079 | 0.093 |
| 105.3 | A | 0.2763 -0.1299 -0.3619 | 0.379 | 0.084 | 0.650 | 0.233 | -0.496 | -0.178 | 0.371 |
| 107.4 | A | 0.0437 0.0320 0.0705 | 0.009 | 0.005 | 0.024 | 0.011 | 0.015 | 0.007 | 0.013 |
| 109.9 | A | -0.0032 0.0030 -0.0180 | 0.000 | 0.000 | 0.001 | 0.000 | 0.000 | 0.000 | 0.001 |
| 110.6 | A | 0.0239 -0.1295 -0.2594 | 0.003 | 0.076 | 0.303 | 0.151 | -0.028 | -0.014 | 0.127 |
| 111.9 | A | 0.3752 0.0921 -0.0305 | 0.619 | 0.037 | 0.004 | -0.012 | -0.050 | 0.152 | 0.220 |
| 112.2 | A | -0.0957 0.1147 0.2940 | 0.040 | 0.057 | 0.378 | 0.147 | -0.123 | -0.048 | 0.158 |
| 112.6 | A | 0.1547 -0.1630 -0.2124 | 0.104 | 0.115 | 0.196 | 0.150 | -0.142 | -0.109 | 0.138 |
| 114.3 | A | 0.1196 -0.0930 -0.1736 | 0.060 | 0.036 | 0.127 | 0.068 | -0.088 | -0.047 | 0.075 |
| 115.2 | A | 0.1530 -0.0312 -0.1477 | 0.097 | 0.004 | 0.090 | 0.019 | -0.094 | -0.020 | 0.064 |
| 117.7 | A | 0.1826 0.0595 0.2334 | 0.133 | 0.014 | 0.216 | 0.055 | 0.169 | 0.043 | 0.121 |
| 119.1 | A | -0.1066 -0.0312 0.0784 | 0.044 | 0.004 | 0.024 | -0.009 | -0.032 | 0.013 | 0.024 |
| 122.7 | A | -0.0690 0.0337 0.0423 | 0.017 | 0.004 | 0.007 | 0.005 | -0.011 | -0.008 | 0.009 |
| 124.0 | A | 0.1408 0.0104 -0.1736 | 0.071 | 0.000 | 0.108 | -0.006 | -0.087 | 0.005 | 0.060 |
| 125.4 | A | 0.0442 0.0338 -0.0267 | 0.007 | 0.004 | 0.002 | -0.003 | -0.004 | 0.005 | 0.004 |
| 126.2 | A | -0.0404 -0.0545 0.1945 | 0.006 | 0.010 | 0.131 | -0.037 | -0.027 | 0.008 | 0.049 |
| 127.3 | A | 0.1241 -0.0672 -0.0727 | 0.052 | 0.015 | 0.018 | 0.017 | -0.031 | -0.028 | 0.029 |
| 129.6 | A | 0.1398 0.1394 0.0096 | 0.064 | 0.064 | 0.000 | 0.004 | 0.004 | 0.064 | 0.043 |
| 132.9 | A | -0.0214 -0.1200 -0.1630 | 0.001 | 0.045 | 0.083 | 0.061 | 0.011 | 0.008 | 0.043 |
| 135.7 | A | -0.1932 -0.0969 -0.0094 | 0.112 | 0.028 | 0.000 | 0.003 | 0.005 | 0.056 | 0.047 |
| 137.1 | A | 0.0090 0.0689 -0.0860 | 0.000 | 0.014 | 0.022 | -0.017 | -0.002 | 0.002 | 0.012 |
| 137.9 | A | 0.1966 -0.0823 0.1118 | 0.112 | 0.020 | 0.036 | -0.027 | 0.064 | -0.047 | 0.056 |
| 138.4 | A | -0.0393 -0.0196 0.0521 | 0.004 | 0.001 | 0.008 | -0.003 | -0.006 | 0.002 | 0.004 |
| 142.7 | A | -0.2395 -0.2202 -0.0896 | 0.155 | 0.131 | 0.022 | 0.053 | 0.058 | 0.143 | 0.103 |
| 144.8 | A | -0.1475 -0.2878 0.1626 | 0.057 | 0.217 | 0.069 | -0.123 | -0.063 | 0.111 | 0.115 |
| 147.1 | A | 0.1330 0.1158 0.2083 | 0.045 | 0.034 | 0.110 | 0.061 | 0.070 | 0.039 | 0.063 |
| 147.7 | A | -0.0578 0.1465 -0.1614 | 0.008 | 0.054 | 0.066 | -0.060 | 0.024 | -0.021 | 0.043 |
| 150.6 | A | -0.1756 -0.1175 0.2265 | 0.075 | 0.033 | 0.124 | -0.065 | -0.096 | 0.050 | 0.078 |
| 151.2 | A | -0.2601 -0.1188 -0.1299 | 0.163 | 0.034 | 0.041 | 0.037 | 0.081 | 0.074 | 0.079 |
| 154.7 | A | -0.1514 -0.0792 -0.0153 | 0.053 | 0.014 | 0.001 | 0.003 | 0.005 | 0.028 | 0.023 |
| 157.0 | A | -0.0315 -0.0488 -0.0626 | 0.002 | 0.005 | 0.009 | 0.007 | 0.004 | 0.003 | 0.005 |
| 159.1 | A | -0.2460 0.0055 -0.3087 | 0.132 | 0.000 | 0.207 | -0.004 | 0.165 | -0.003 | 0.113 |
| 160.7 | A | -0.0369 -0.1786 0.0444 | 0.003 | 0.068 | 0.004 | -0.017 | -0.003 | 0.014 | 0.025 |
| 162.6 | A | 0.0526 0.2970 -0.2153 | 0.006 | 0.184 | 0.096 | -0.133 | -0.024 | 0.033 | 0.095 |
| 166.9 | A | 0.0371 -0.0334 -0.0297 | 0.003 | 0.002 | 0.002 | 0.002 | -0.002 | -0.002 | 0.002 |
| 169.1 | A | 0.0461 -0.0687 -0.0116 | 0.004 | 0.009 | 0.000 | 0.002 | -0.001 | -0.006 | 0.004 |
| 170.2 | A | 0.1219 0.0617 0.0682 | 0.028 | 0.007 | 0.009 | 0.008 | 0.016 | 0.014 | 0.015 |
| 173.2 | A | -0.0864 0.2800 -0.1424 | 0.014 | 0.144 | 0.037 | -0.073 | 0.023 | -0.044 | 0.065 |
| 174.6 | A | -0.0164 -0.1292 0.0503 | 0.000 | 0.030 | 0.005 | -0.012 | -0.001 | 0.004 | 0.012 |
| 176.6 | A | -0.1095 0.0804 -0.2662 | 0.021 | 0.011 | 0.125 | -0.038 | 0.051 | -0.016 | 0.053 |
| 177.8 | A | 0.1051 -0.1417 0.0781 | 0.019 | 0.035 | 0.011 | -0.019 | 0.014 | -0.026 | 0.022 |
| 178.7 | A | 0.1233 -0.2361 -0.0777 | 0.026 | 0.096 | 0.010 | 0.032 | -0.017 | -0.050 | 0.044 |
| 180.6 | A | -0.0309 -0.0551 0.0235 | 0.002 | 0.005 | 0.001 | -0.002 | -0.001 | 0.003 | 0.003 |
| 183.3 | A | 0.0750 -0.3715 0.2114 | 0.009 | 0.226 | 0.073 | -0.129 | 0.026 | -0.046 | 0.103 |
| 185.2 | A | -0.0719 0.1477 -0.1597 | 0.008 | 0.035 | 0.041 | -0.038 | 0.018 | -0.017 | 0.028 |
| 186.6 | A | -0.1349 0.0871 -0.1218 | 0.029 | 0.012 | 0.023 | -0.017 | 0.026 | -0.019 | 0.021 |
| 188.3 | A | -0.0245 0.2736 -0.3050 | 0.001 | 0.116 | 0.144 | -0.129 | 0.012 | -0.010 | 0.087 |
| 190.3 | A | -0.0171 -0.0895 0.0273 | 0.000 | 0.012 | 0.001 | -0.004 | -0.001 | 0.002 | 0.005 |
| 192.6 | A | -0.0011 0.1766 -0.1395 | 0.000 | 0.046 | 0.029 | -0.037 | 0.000 | 0.000 | 0.025 |
| 194.2 | A | 0.0014 0.1864 -0.1367 | 0.000 | 0.051 | 0.027 | -0.037 | 0.000 | 0.000 | 0.026 |
| 196.7 | A | 0.1270 -0.1512 -0.0466 | 0.023 | 0.033 | 0.003 | 0.010 | -0.008 | -0.027 | 0.020 |
| 197.7 | A | 0.1627 -0.1493 -0.0091 | 0.037 | 0.031 | 0.000 | 0.002 | -0.002 | -0.034 | 0.023 |
| 198.5 | A | 0.1141 -0.0347 -0.0096 | 0.018 | 0.002 | 0.000 | 0.000 | -0.002 | -0.006 | 0.007 |
| 199.9 | A | 0.2131 -0.1557 0.0199 | 0.063 | 0.033 | 0.001 | -0.004 | 0.006 | -0.046 | 0.032 |
| 202.4 | A | 0.0415 0.0724 -0.0013 | 0.002 | 0.007 | 0.000 | 0.000 | 0.000 | 0.004 | 0.003 |
| 204.2 | A | -0.1189 0.1624 -0.0310 | 0.019 | 0.035 | 0.001 | -0.007 | 0.005 | -0.025 | 0.018 |
| 206.7 | A | 0.1902 -0.2290 0.1231 | 0.047 | 0.068 | 0.020 | -0.036 | 0.030 | -0.056 | 0.045 |
| 210.0 | A | 0.0573 0.1034 0.1084 | 0.004 | 0.013 | 0.015 | 0.014 | 0.008 | 0.007 | 0.011 |
| 211.6 | A | -0.1386 -0.2286 -0.1034 | 0.024 | 0.064 | 0.013 | 0.029 | 0.018 | 0.039 | 0.034 |
| 215.6 | A | 0.3573 0.1082 0.0328 | 0.151 | 0.014 | 0.001 | 0.004 | 0.014 | 0.046 | 0.055 |
| 217.9 | A | 0.1542 0.2077 -0.0160 | 0.028 | 0.050 | 0.000 | -0.004 | -0.003 | 0.037 | 0.026 |
| 218.1 | A | -0.3691 -0.1965 -0.3703 | 0.157 | 0.045 | 0.159 | 0.084 | 0.158 | 0.084 | 0.120 |
| 221.2 | A | 0.1172 0.1144 0.0858 | 0.015 | 0.015 | 0.008 | 0.011 | 0.011 | 0.015 | 0.013 |
| 226.2 | A | 0.0322 -0.1554 0.0830 | 0.001 | 0.026 | 0.007 | -0.014 | 0.003 | -0.005 | 0.011 |
| 228.2 | A | 0.0045 0.1082 0.0028 | 0.000 | 0.012 | 0.000 | 0.000 | 0.000 | 0.001 | 0.004 |
| 230.6 | A | -0.0462 0.0171 -0.0622 | 0.002 | 0.000 | 0.004 | -0.001 | 0.003 | -0.001 | 0.002 |
| 235.9 | A | 0.2244 0.0891 0.2869 | 0.050 | 0.008 | 0.081 | 0.025 | 0.064 | 0.020 | 0.046 |
| 242.8 | A | 0.3552 0.3009 0.2039 | 0.118 | 0.084 | 0.039 | 0.057 | 0.068 | 0.100 | 0.080 |
| 245.5 | A | -0.0777 -0.1534 -0.0470 | 0.006 | 0.021 | 0.002 | 0.007 | 0.003 | 0.011 | 0.010 |
| 250.2 | A | 0.0821 0.1244 0.0500 | 0.006 | 0.014 | 0.002 | 0.005 | 0.004 | 0.009 | 0.007 |
| 254.7 | A | 0.0168 -0.1064 0.1169 | 0.000 | 0.010 | 0.012 | -0.011 | 0.002 | -0.002 | 0.007 |
| 258.8 | A | 0.0274 0.0461 -0.0448 | 0.001 | 0.002 | 0.002 | -0.002 | -0.001 | 0.001 | 0.001 |
| 262.1 | A | -0.0078 0.1933 -0.1433 | 0.000 | 0.030 | 0.016 | -0.022 | 0.001 | -0.001 | 0.015 |
| 264.8 | A | 0.0111 -0.3463 0.1549 | 0.000 | 0.094 | 0.019 | -0.042 | 0.001 | -0.003 | 0.038 |
| 269.4 | A | 0.0684 0.2272 -0.1291 | 0.004 | 0.039 | 0.013 | -0.022 | -0.007 | 0.012 | 0.018 |
| 275.6 | A | -0.0813 0.5328 -0.3273 | 0.005 | 0.206 | 0.078 | -0.126 | 0.019 | -0.031 | 0.096 |
| 282.0 | A | -0.0074 0.0701 -0.1244 | 0.000 | 0.003 | 0.011 | -0.006 | 0.001 | 0.000 | 0.005 |
| 284.7 | A | -0.0384 -0.1272 0.0365 | 0.001 | 0.011 | 0.001 | -0.003 | -0.001 | 0.003 | 0.004 |
| 338.5 | A | 0.1730 0.1111 0.0563 | 0.014 | 0.006 | 0.002 | 0.003 | 0.005 | 0.009 | 0.007 |
| 342.5 | A | 0.2881 0.1135 0.2378 | 0.039 | 0.006 | 0.027 | 0.013 | 0.032 | 0.015 | 0.024 |
| 348.2 | A | -0.1501 -0.2050 -0.0226 | 0.010 | 0.019 | 0.000 | 0.002 | 0.002 | 0.014 | 0.010 |
| 351.5 | A | -0.0129 0.0826 -0.0751 | 0.000 | 0.003 | 0.003 | -0.003 | 0.000 | 0.000 | 0.002 |
| 353.5 | A | -0.2306 -0.0266 -0.3605 | 0.023 | 0.000 | 0.057 | 0.004 | 0.037 | 0.003 | 0.027 |
| 355.1 | A | -0.0503 -0.1200 -0.0046 | 0.001 | 0.006 | 0.000 | 0.000 | 0.000 | 0.003 | 0.002 |
| 358.2 | A | 0.0128 0.2294 -0.2536 | 0.000 | 0.023 | 0.028 | -0.025 | -0.001 | 0.001 | 0.017 |
| 361.5 | A | 0.1009 0.1186 -0.0176 | 0.004 | 0.006 | 0.000 | -0.001 | -0.001 | 0.005 | 0.003 |
| 363.3 | A | -0.0121 -0.0250 -0.1990 | 0.000 | 0.000 | 0.016 | 0.002 | 0.001 | 0.000 | 0.006 |
| 365.2 | A | -0.1173 -0.4635 0.3113 | 0.006 | 0.089 | 0.040 | -0.060 | -0.015 | 0.022 | 0.045 |
| 365.9 | A | 0.0438 -0.0246 0.1963 | 0.001 | 0.000 | 0.016 | -0.002 | 0.004 | 0.000 | 0.006 |
| 369.9 | A | -0.1581 -0.3272 0.3172 | 0.010 | 0.043 | 0.040 | -0.042 | -0.020 | 0.021 | 0.031 |
| 396.5 | A | -0.0257 0.0550 0.0127 | 0.000 | 0.001 | 0.000 | 0.000 | 0.000 | 0.000 | 0.000 |
| 400.9 | A | -0.2096 0.1462 -0.0082 | 0.015 | 0.007 | 0.000 | 0.000 | 0.001 | -0.010 | 0.007 |
| 403.8 | A | -0.0239 0.0897 -0.0805 | 0.000 | 0.003 | 0.002 | -0.002 | 0.001 | -0.001 | 0.002 |
| 406.0 | A | 0.0774 -0.0601 0.0115 | 0.002 | 0.001 | 0.000 | 0.000 | 0.000 | -0.002 | 0.001 |
| 410.7 | A | -0.1181 -0.0655 0.3784 | 0.005 | 0.001 | 0.047 | -0.008 | -0.015 | 0.003 | 0.018 |
| 411.6 | A | -0.1276 0.2349 -0.0333 | 0.005 | 0.018 | 0.000 | -0.003 | 0.001 | -0.010 | 0.008 |
| 414.8 | A | 0.1409 0.0113 0.0151 | 0.006 | 0.000 | 0.000 | 0.000 | 0.001 | 0.001 | 0.002 |
| 418.0 | A | -0.0002 0.1464 -0.2177 | 0.000 | 0.007 | 0.015 | -0.010 | 0.000 | 0.000 | 0.007 |
| 418.6 | A | 0.1541 -0.0539 -0.2229 | 0.007 | 0.001 | 0.016 | 0.004 | -0.011 | -0.003 | 0.008 |
| 420.8 | A | -0.2299 0.3790 0.2378 | 0.016 | 0.045 | 0.018 | 0.028 | -0.017 | -0.027 | 0.026 |
| 422.9 | A | 0.3695 -0.0182 -0.5151 | 0.042 | 0.000 | 0.082 | 0.003 | -0.059 | -0.002 | 0.041 |
| 426.1 | A | -0.0365 -0.1864 0.0106 | 0.000 | 0.011 | 0.000 | -0.001 | 0.000 | 0.002 | 0.004 |
| 431.4 | A | 0.6211 -0.7744 -0.2938 | 0.114 | 0.177 | 0.026 | 0.067 | -0.054 | -0.142 | 0.106 |
| 434.3 | A | -0.3677 -0.1127 0.0631 | 0.039 | 0.004 | 0.001 | -0.002 | -0.007 | 0.012 | 0.015 |
| 439.4 | A | 0.0367 0.2743 0.1596 | 0.000 | 0.021 | 0.007 | 0.012 | 0.002 | 0.003 | 0.010 |
| 442.3 | A | 0.4634 -0.3606 -0.1504 | 0.060 | 0.037 | 0.006 | 0.015 | -0.020 | -0.047 | 0.034 |
| 446.2 | A | 0.3869 0.0087 0.0919 | 0.041 | 0.000 | 0.002 | 0.000 | 0.010 | 0.001 | 0.015 |
| 449.3 | A | 0.4045 0.2525 0.2860 | 0.045 | 0.017 | 0.022 | 0.020 | 0.032 | 0.028 | 0.028 |
| 458.0 | A | 0.0484 -0.0056 0.0132 | 0.001 | 0.000 | 0.000 | 0.000 | 0.000 | 0.000 | 0.000 |
| 459.8 | A | -0.0443 -0.0123 -0.0084 | 0.001 | 0.000 | 0.000 | 0.000 | 0.000 | 0.000 | 0.000 |
| 464.4 | A | 0.0413 0.0971 0.1651 | 0.000 | 0.002 | 0.007 | 0.004 | 0.002 | 0.001 | 0.003 |
| 468.1 | A | -0.0351 0.0010 0.0006 | 0.000 | 0.000 | 0.000 | 0.000 | 0.000 | 0.000 | 0.000 |
| 470.3 | A | -0.0172 -0.0762 -0.0075 | 0.000 | 0.001 | 0.000 | 0.000 | 0.000 | 0.000 | 0.001 |
| 474.4 | A | 0.0159 -0.0726 -0.0259 | 0.000 | 0.001 | 0.000 | 0.000 | 0.000 | 0.000 | 0.001 |
| 663.6 | A | -0.3595 -1.0160 -0.2501 | 0.016 | 0.129 | 0.008 | 0.032 | 0.011 | 0.046 | 0.051 |
| 672.3 | A | -1.1760 -0.4382 -0.7508 | 0.168 | 0.023 | 0.069 | 0.040 | 0.107 | 0.063 | 0.087 |
| 676.1 | A | -0.2160 -1.0377 -0.0568 | 0.006 | 0.130 | 0.000 | 0.007 | 0.001 | 0.027 | 0.045 |
| 681.5 | A | 1.1783 -0.4123 1.2062 | 0.164 | 0.020 | 0.172 | -0.059 | 0.168 | -0.058 | 0.119 |
| 683.1 | A | 0.6639 -0.1837 0.4271 | 0.052 | 0.004 | 0.021 | -0.009 | 0.033 | -0.014 | 0.026 |
| 689.9 | A | -0.3434 -0.8689 -0.4632 | 0.014 | 0.087 | 0.025 | 0.047 | 0.018 | 0.034 | 0.042 |
| 698.9 | A | 0.0248 0.1285 -0.0158 | 0.000 | 0.002 | 0.000 | 0.000 | 0.000 | 0.000 | 0.001 |
| 709.9 | A | -0.3401 -0.1312 0.3944 | 0.013 | 0.002 | 0.017 | -0.006 | -0.015 | 0.005 | 0.010 |
| 712.8 | A | 0.1916 -0.1335 0.2567 | 0.004 | 0.002 | 0.007 | -0.004 | 0.005 | -0.003 | 0.004 |
| 715.1 | A | -0.3793 -0.8517 0.4840 | 0.015 | 0.078 | 0.025 | -0.044 | -0.020 | 0.035 | 0.040 |
| 716.6 | A | -0.5978 -0.5348 0.9151 | 0.038 | 0.031 | 0.090 | -0.052 | -0.059 | 0.034 | 0.053 |
| 720.2 | A | 0.4359 0.3278 -1.2428 | 0.020 | 0.011 | 0.164 | -0.043 | -0.057 | 0.015 | 0.065 |
| 728.1 | A | 0.3504 0.9300 -0.6329 | 0.013 | 0.090 | 0.042 | -0.061 | -0.023 | 0.034 | 0.048 |
| 733.5 | A | -0.2371 0.1175 0.4922 | 0.006 | 0.001 | 0.025 | 0.006 | -0.012 | -0.003 | 0.011 |
| 736.1 | A | 0.1151 0.0556 -0.1259 | 0.001 | 0.000 | 0.002 | -0.001 | -0.001 | 0.001 | 0.001 |
| 738.4 | A | 0.2677 0.5622 -1.2602 | 0.007 | 0.032 | 0.160 | -0.071 | -0.034 | 0.015 | 0.066 |
| 742.7 | A | -0.0965 -0.1861 0.1306 | 0.001 | 0.003 | 0.002 | -0.002 | -0.001 | 0.002 | 0.002 |
| 751.1 | A | -0.2138 -0.1275 0.1021 | 0.004 | 0.002 | 0.001 | -0.001 | -0.002 | 0.003 | 0.002 |
| 755.2 | A | -0.2420 -0.3164 0.2983 | 0.006 | 0.010 | 0.009 | -0.009 | -0.007 | 0.007 | 0.008 |
| 762.5 | A | 0.0217 -0.0632 0.2110 | 0.000 | 0.000 | 0.004 | -0.001 | 0.000 | 0.000 | 0.002 |
| 770.2 | A | -0.0838 -0.1597 0.3040 | 0.001 | 0.002 | 0.009 | -0.005 | -0.002 | 0.001 | 0.004 |
| 774.7 | A | 0.1017 0.0096 0.0924 | 0.001 | 0.000 | 0.001 | 0.000 | 0.001 | 0.000 | 0.001 |
| 786.9 | A | 0.0516 0.1866 -0.2759 | 0.000 | 0.003 | 0.007 | -0.005 | -0.001 | 0.001 | 0.003 |
| 792.8 | A | -0.1480 -0.0770 -0.0348 | 0.002 | 0.001 | 0.000 | 0.000 | 0.000 | 0.001 | 0.001 |
| 798.0 | A | -0.0326 0.2247 0.2243 | 0.000 | 0.004 | 0.004 | 0.004 | -0.001 | -0.001 | 0.003 |
| 802.4 | A | -0.1672 -0.1241 -0.0619 | 0.002 | 0.001 | 0.000 | 0.001 | 0.001 | 0.002 | 0.001 |
| 807.9 | A | 0.3020 0.0077 0.0209 | 0.008 | 0.000 | 0.000 | 0.000 | 0.001 | 0.000 | 0.003 |
| 812.8 | A | 0.1036 0.2860 -0.0795 | 0.001 | 0.007 | 0.001 | -0.002 | -0.001 | 0.002 | 0.003 |
| 816.9 | A | -0.2679 -0.4015 -0.2492 | 0.006 | 0.013 | 0.005 | 0.008 | 0.006 | 0.009 | 0.008 |
| 821.1 | A | -0.6093 0.3061 -0.1264 | 0.030 | 0.008 | 0.001 | -0.003 | 0.006 | -0.015 | 0.013 |
| 823.8 | A | 0.1164 0.4317 0.2881 | 0.001 | 0.015 | 0.007 | 0.010 | 0.003 | 0.004 | 0.008 |
| 827.4 | A | 0.3728 0.3858 0.3246 | 0.011 | 0.012 | 0.008 | 0.010 | 0.010 | 0.012 | 0.011 |
| 829.8 | A | -0.4899 -0.0075 -0.3064 | 0.019 | 0.000 | 0.007 | 0.000 | 0.012 | 0.000 | 0.009 |
| 834.6 | A | 0.0484 -0.1175 0.0870 | 0.000 | 0.001 | 0.001 | -0.001 | 0.000 | 0.000 | 0.001 |
| 836.5 | A | -0.0074 0.1441 0.1811 | 0.000 | 0.002 | 0.003 | 0.002 | 0.000 | 0.000 | 0.001 |
| 844.9 | A | -0.0676 -0.0119 -0.0819 | 0.000 | 0.000 | 0.001 | 0.000 | 0.000 | 0.000 | 0.000 |

With ε∞, the static permittivity is:

```
 8.859   0.533  -0.382
 0.533   8.500  -0.411
-0.382  -0.411  10.275
```

Its principal values are 8.11, 9.01 and 10.52, with a mean of 9.21, of which the lattice gives 63%. It is the value at fixed cell shape, harmonic and at 0 K.

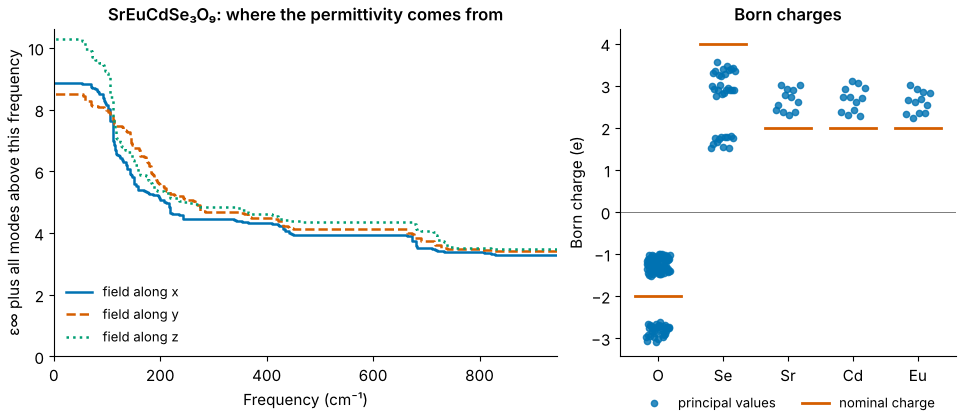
Left: the diagonal entries of the permittivity of ordering F1-107 (P1), as ε∞ plus what each real polar mode adds, summed from the highest mode down, so that they reach the static values at zero frequency. Right: the three principal values of the Born charge of each site, by element.

#### Longitudinal modes

A long longitudinal wave of polarisation carries its own field, which stiffens it. For a wave along the unit vector q, the dynamical matrix gains 4π(e²/4πε₀) (q·p)(q·p)′/(V q·ε∞·q) between any two polar modes. The table has the polar modes' frequencies in cm⁻¹, in order, without that field and for waves along each axis. A row needn't be one mode throughout, since the field mixes them.

| No field | q along x | q along y | q along z |
| --- | --- | --- | --- |
| 53.7 | 53.7 | 53.7 | 53.8 |
| 54.2 | 54.2 | 54.3 | 54.2 |
| 58.7 | 58.7 | 59.2 | 59.2 |
| 60.4 | 60.4 | 60.4 | 60.4 |
| 62.9 | 62.9 | 62.9 | 63.0 |
| 65.7 | 65.7 | 65.7 | 65.7 |
| 69.1 | 69.2 | 69.1 | 69.1 |
| 69.3 | 69.5 | 69.8 | 69.4 |
| 71.7 | 71.7 | 71.7 | 72.2 |
| 72.5 | 72.5 | 72.5 | 72.6 |
| 76.6 | 76.7 | 76.7 | 76.6 |
| 78.0 | 78.0 | 78.0 | 78.3 |
| 79.2 | 79.2 | 79.2 | 79.2 |
| 80.7 | 80.9 | 80.7 | 80.7 |
| 81.8 | 81.8 | 81.8 | 81.9 |
| 82.3 | 82.4 | 82.3 | 82.3 |
| 84.3 | 84.3 | 84.3 | 84.4 |
| 85.8 | 86.0 | 85.9 | 85.9 |
| 89.0 | 89.1 | 89.0 | 89.1 |
| 92.2 | 92.3 | 92.2 | 92.2 |
| 92.8 | 92.9 | 92.8 | 92.8 |
| 93.6 | 93.7 | 93.6 | 93.6 |
| 94.3 | 94.6 | 94.4 | 94.7 |
| 96.5 | 96.5 | 96.5 | 96.5 |
| 97.1 | 97.3 | 97.2 | 97.3 |
| 98.8 | 99.0 | 99.0 | 99.0 |
| 101.4 | 101.4 | 101.5 | 101.4 |
| 102.5 | 102.8 | 102.7 | 102.7 |
| 105.3 | 106.5 | 105.7 | 106.8 |
| 107.4 | 107.4 | 107.4 | 107.6 |
| 109.9 | 109.9 | 109.9 | 109.9 |
| 110.6 | 110.6 | 110.8 | 111.1 |
| 111.9 | 112.2 | 112.0 | 111.9 |
| 112.2 | 112.5 | 112.3 | 112.5 |
| 112.6 | 113.9 | 113.5 | 113.8 |
| 114.3 | 114.8 | 114.8 | 114.9 |
| 115.2 | 116.5 | 115.3 | 116.5 |
| 117.7 | 118.8 | 117.8 | 119.0 |
| 119.1 | 120.9 | 119.2 | 121.3 |
| 122.7 | 122.9 | 122.8 | 122.8 |
| 124.0 | 124.9 | 124.0 | 124.9 |
| 125.4 | 125.6 | 125.4 | 125.4 |
| 126.2 | 126.3 | 126.3 | 127.2 |
| 127.3 | 127.9 | 127.4 | 129.2 |
| 129.6 | 130.5 | 130.0 | 129.6 |
| 132.9 | 132.9 | 133.2 | 134.1 |
| 135.7 | 136.4 | 135.9 | 135.7 |
| 137.1 | 137.1 | 137.2 | 137.3 |
| 137.9 | 138.3 | 138.1 | 138.2 |
| 138.4 | 139.2 | 138.4 | 138.7 |
| 142.7 | 143.8 | 143.2 | 142.8 |
| 144.8 | 145.6 | 146.1 | 145.2 |
| 147.1 | 147.5 | 147.3 | 147.4 |
| 147.7 | 148.0 | 148.6 | 148.7 |
| 150.6 | 150.8 | 150.9 | 151.1 |
| 151.2 | 153.6 | 151.9 | 153.2 |
| 154.7 | 156.2 | 154.9 | 154.7 |
| 157.0 | 157.0 | 157.0 | 157.0 |
| 159.1 | 160.6 | 159.1 | 160.6 |
| 160.7 | 162.3 | 161.0 | 161.2 |
| 162.6 | 163.9 | 164.5 | 165.6 |
| 166.9 | 167.0 | 166.9 | 167.0 |
| 169.1 | 169.1 | 169.2 | 169.1 |
| 170.2 | 170.9 | 170.3 | 170.4 |
| 173.2 | 173.6 | 174.1 | 173.7 |
| 174.6 | 174.6 | 175.1 | 174.7 |
| 176.6 | 176.9 | 176.7 | 177.6 |
| 177.8 | 178.1 | 178.0 | 178.3 |
| 178.7 | 179.5 | 179.6 | 179.3 |
| 180.6 | 180.7 | 180.6 | 180.6 |
| 183.3 | 183.5 | 184.7 | 184.1 |
| 185.2 | 185.3 | 186.0 | 185.7 |
| 186.6 | 187.3 | 186.9 | 186.9 |
| 188.3 | 188.3 | 189.9 | 190.3 |
| 190.3 | 190.3 | 190.9 | 191.5 |
| 192.6 | 192.6 | 193.2 | 193.5 |
| 194.2 | 194.2 | 195.3 | 196.4 |
| 196.7 | 196.9 | 197.1 | 197.6 |
| 197.7 | 198.0 | 198.4 | 197.8 |
| 198.5 | 198.8 | 198.8 | 198.5 |
| 199.9 | 201.2 | 201.0 | 199.9 |
| 202.4 | 202.5 | 202.6 | 202.4 |
| 204.2 | 204.5 | 204.8 | 204.3 |
| 206.7 | 207.5 | 208.2 | 207.2 |
| 210.0 | 210.1 | 210.2 | 210.3 |
| 211.6 | 211.8 | 213.3 | 211.9 |
| 215.6 | 216.6 | 215.8 | 215.6 |
| 217.9 | 217.9 | 218.0 | 217.9 |
| 218.1 | 221.0 | 220.4 | 220.9 |
| 221.2 | 226.0 | 222.6 | 223.2 |
| 226.2 | 227.2 | 227.1 | 226.6 |
| 228.2 | 228.2 | 229.0 | 228.2 |
| 230.6 | 230.8 | 230.6 | 230.8 |
| 235.9 | 237.5 | 236.1 | 238.5 |
| 242.8 | 245.3 | 244.3 | 244.6 |
| 245.5 | 249.2 | 246.6 | 245.7 |
| 250.2 | 252.2 | 250.6 | 250.3 |
| 254.7 | 254.7 | 254.9 | 255.1 |
| 258.8 | 258.9 | 258.9 | 258.9 |
| 262.1 | 262.1 | 262.5 | 262.6 |
| 264.8 | 264.8 | 266.6 | 265.4 |
| 269.4 | 269.6 | 270.3 | 269.8 |
| 275.6 | 275.8 | 281.7 | 278.7 |
| 282.0 | 282.0 | 283.7 | 282.8 |
| 284.7 | 284.8 | 288.4 | 284.8 |
| 338.5 | 338.9 | 338.7 | 338.6 |
| 342.5 | 343.9 | 342.7 | 343.3 |
| 348.2 | 348.6 | 348.7 | 348.2 |
| 351.5 | 351.5 | 351.6 | 351.5 |
| 353.5 | 354.5 | 353.5 | 354.9 |
| 355.1 | 355.2 | 355.3 | 355.1 |
| 358.2 | 358.2 | 358.7 | 359.1 |
| 361.5 | 361.7 | 361.6 | 361.5 |
| 363.3 | 363.3 | 363.3 | 363.6 |
| 365.2 | 365.4 | 365.9 | 365.6 |
| 365.9 | 365.9 | 367.6 | 367.3 |
| 369.9 | 370.4 | 373.6 | 373.2 |
| 396.5 | 396.6 | 396.6 | 396.5 |
| 400.9 | 401.4 | 401.2 | 400.9 |
| 403.8 | 403.9 | 403.9 | 403.9 |
| 406.0 | 406.0 | 406.0 | 406.0 |
| 410.7 | 410.8 | 410.7 | 411.6 |
| 411.6 | 411.8 | 412.2 | 412.1 |
| 414.8 | 415.0 | 414.8 | 414.8 |
| 418.0 | 418.0 | 418.2 | 418.2 |
| 418.6 | 418.8 | 418.6 | 419.1 |
| 420.8 | 421.1 | 422.0 | 421.1 |
| 422.9 | 424.1 | 422.9 | 426.1 |
| 426.1 | 426.1 | 426.4 | 427.5 |
| 431.4 | 433.3 | 434.2 | 433.7 |
| 434.3 | 437.3 | 437.4 | 434.7 |
| 439.4 | 439.5 | 440.7 | 440.0 |
| 442.3 | 444.2 | 446.2 | 442.9 |
| 446.2 | 447.9 | 447.1 | 446.3 |
| 449.3 | 457.8 | 455.1 | 451.5 |
| 458.0 | 459.5 | 458.0 | 458.0 |
| 459.8 | 461.3 | 459.8 | 459.8 |
| 464.4 | 464.6 | 464.8 | 465.0 |
| 468.1 | 468.2 | 468.1 | 468.1 |
| 470.3 | 470.4 | 470.5 | 470.4 |
| 474.4 | 474.4 | 474.6 | 474.4 |
| 663.6 | 663.9 | 666.9 | 663.8 |
| 672.3 | 675.4 | 672.8 | 673.8 |
| 676.1 | 676.6 | 680.2 | 676.2 |
| 681.5 | 682.8 | 682.9 | 682.9 |
| 683.1 | 689.4 | 684.5 | 687.7 |
| 689.9 | 698.8 | 697.8 | 693.0 |
| 698.9 | 702.1 | 699.7 | 698.9 |
| 709.9 | 710.8 | 709.9 | 710.2 |
| 712.8 | 713.1 | 712.9 | 713.0 |
| 715.1 | 715.5 | 716.1 | 715.3 |
| 716.6 | 719.1 | 719.5 | 717.8 |
| 720.2 | 726.2 | 722.6 | 726.0 |
| 728.1 | 732.2 | 733.4 | 731.1 |
| 733.5 | 735.6 | 735.8 | 734.6 |
| 736.1 | 737.0 | 736.3 | 736.1 |
| 738.4 | 742.4 | 742.5 | 742.7 |
| 742.7 | 746.2 | 750.7 | 751.1 |
| 751.1 | 752.7 | 753.2 | 754.5 |
| 755.2 | 759.1 | 762.3 | 762.0 |
| 762.5 | 762.5 | 767.2 | 768.9 |
| 770.2 | 770.4 | 773.1 | 774.6 |
| 774.7 | 775.0 | 774.7 | 784.3 |
| 786.9 | 786.9 | 787.8 | 792.7 |
| 792.8 | 793.1 | 792.9 | 794.9 |
| 798.0 | 798.0 | 799.0 | 802.0 |
| 802.4 | 802.7 | 802.7 | 804.2 |
| 807.9 | 808.8 | 807.9 | 807.9 |
| 812.8 | 812.9 | 813.5 | 813.0 |
| 816.9 | 817.4 | 818.5 | 818.3 |
| 821.1 | 823.5 | 821.9 | 821.3 |
| 823.8 | 824.5 | 825.9 | 825.0 |
| 827.4 | 828.4 | 829.8 | 828.7 |
| 829.8 | 834.5 | 833.7 | 834.1 |
| 834.6 | 836.5 | 835.6 | 835.3 |
| 836.5 | 841.5 | 840.5 | 842.2 |
| 844.9 | 845.3 | 844.9 | 845.9 |

The Lyddane–Sachs–Teller relation checks the bookkeeping: the product of the squared frequencies with the field, over that without it, has to equal ε(0)/ε∞ along q. Along x the product is 2.687, and 8.859/3.297 = 2.687. Along y the product is 2.494, and 8.500/3.408 = 2.494. Along z the product is 2.960, and 10.275/3.471 = 2.960.

Over all directions the highest polar vibration reaches 852 cm⁻¹, against 845 without the field.

#### Error bars

The response was calculated again on the same structure on a mesh of 3×3×2, to see how much rests on the k-points. That run printed:

```
  ε∞ (high-frequency dielectric tensor):
        3.304383     0.127998     0.079256
        0.127999     3.412478    -0.148448
        0.079257    -0.148448     3.472752
  Born effective charges Z* (e; rows j = field, columns β = displacement):
    site 0:
        -1.68241   -0.24957    0.41456
        -0.74693   -1.76013    0.73736
         0.76108    0.58948   -1.92663
    site 1:
        -1.15060    0.02867    0.13909
        -0.09135   -1.53625    0.87629
         0.30531    0.18922   -2.84665
    site 2:
        -2.30913    0.49811   -0.25761
         0.20210   -1.43541    0.11188
        -0.57779    0.38205   -1.62401
    site 3:
        -1.15865   -0.04924    0.15582
        -0.12690   -1.65641    0.96096
         0.24619    0.30918   -2.56460
    site 4:
        -1.87044   -0.85603   -0.20738
        -0.43450   -2.26828    0.01576
        -0.03777    0.29287   -1.12173
    site 5:
        -1.68536   -0.27071    0.35784
        -0.83211   -1.88863    0.79341
         0.63077    0.60082   -1.72894
    site 6:
        -1.85042   -0.89743   -0.21371
        -0.41732   -2.17006   -0.03193
        -0.00075    0.26748   -1.17284
    site 7:
        -1.40880   -0.50104    0.01099
         0.01956   -2.48895   -0.48492
         0.13813   -0.46623   -1.54580
    site 8:
        -1.54325    0.05894   -0.50219
        -0.03054   -1.34286   -0.02382
        -1.10348    0.24898   -2.32162
    site 9:
        -2.41269    0.47790   -0.25637
         0.22544   -1.36324    0.05757
        -0.65327    0.34149   -1.52733
    site 10:
        -1.40408   -0.45923   -0.03437
         0.04950   -2.50533   -0.53807
         0.12917   -0.54304   -1.54026
    site 11:
        -1.69085    0.12740   -0.58117
         0.00926   -1.35431   -0.03933
        -1.11635    0.23853   -2.18651
    site 12:
        -1.84296   -0.33193    0.40594
        -0.83037   -1.90585    0.74246
         0.63464    0.56615   -1.65630
    site 13:
        -1.13264    0.00193    0.07612
        -0.04740   -1.43990    0.83277
         0.18193    0.28429   -2.64488
    site 14:
        -2.38794    0.46360   -0.21290
         0.18420   -1.33935    0.07573
        -0.57393    0.37212   -1.53036
    site 15:
        -1.13668    0.03236    0.17282
        -0.05778   -1.36848    0.69340
         0.33150    0.05008   -2.96555
    site 16:
        -1.76438   -0.92051   -0.23322
        -0.47610   -2.23349   -0.02111
         0.01299    0.27681   -1.22706
    site 17:
        -1.78875   -0.22199    0.51229
        -0.65444   -1.76979    0.75854
         0.78564    0.58997   -1.94229
    site 18:
        -1.79516   -0.88567   -0.08201
        -0.43425   -2.20212    0.10800
         0.04142    0.44067   -1.12808
    site 19:
        -1.36040   -0.42825   -0.09047
         0.03957   -2.47047   -0.45369
         0.11363   -0.47053   -1.61238
    site 20:
        -1.60705    0.10122   -0.60141
        -0.01620   -1.47045   -0.02323
        -1.03254    0.21351   -2.09810
    site 21:
        -2.29820    0.45958   -0.30618
         0.09599   -1.39323    0.01740
        -0.59877    0.32971   -1.64315
    site 22:
        -1.32411   -0.50233    0.00751
         0.01284   -2.45349   -0.51391
         0.10759   -0.61676   -1.61946
    site 23:
        -1.44660    0.00780   -0.51038
        -0.08515   -1.28555   -0.07696
        -0.99578    0.25035   -2.38183
    site 24:
        -1.68430   -0.14509    0.33838
        -0.67303   -1.84359    0.78780
         0.70572    0.62732   -1.84971
    site 25:
        -1.09767    0.05901   -0.04448
         0.03248   -1.49740    0.82120
         0.14034    0.19825   -2.78350
    site 26:
        -2.51142    0.52047   -0.16724
         0.24755   -1.42101   -0.00499
        -0.38644    0.21996   -1.52370
    site 27:
        -1.07219    0.04564   -0.16136
         0.04820   -1.40663    0.74797
        -0.00144    0.19828   -2.77494
    site 28:
        -1.81085   -0.98975   -0.13671
        -0.43503   -2.11713   -0.00332
        -0.00545    0.21697   -1.10348
    site 29:
        -1.63604   -0.13294    0.32228
        -0.66248   -1.90117    0.77693
         0.68626    0.61260   -1.83849
    site 30:
        -1.72066   -1.03724   -0.22410
        -0.53353   -2.27795   -0.11374
        -0.07966    0.09570   -1.16068
    site 31:
        -1.27264   -0.37182   -0.03624
         0.06348   -2.28043   -0.64310
         0.12788   -0.75455   -1.73037
    site 32:
        -1.55032    0.13890   -0.53239
         0.03067   -1.36807    0.00615
        -0.94212    0.31527   -2.25078
    site 33:
        -2.57832    0.53805   -0.20726
         0.15246   -1.23762   -0.05890
        -0.50445    0.18942   -1.52099
    site 34:
        -1.36712   -0.54155   -0.17527
        -0.01423   -2.24136   -0.65638
         0.12131   -0.73055   -1.67641
    site 35:
        -1.56416    0.18264   -0.56393
         0.14423   -1.48430    0.11641
        -0.96465    0.38985   -2.11976
    site 36:
         1.84291    0.65549    0.01837
         0.63885    2.82236   -0.19924
         0.05515   -0.19564    3.14635
    site 37:
         2.72345    0.42145    0.21972
         0.39904    2.50193   -0.83701
         0.29317   -0.67465    2.63092
    site 38:
         2.58877    0.29013    0.22682
         0.36507    2.47745   -0.81288
         0.17115   -0.71963    3.02422
    site 39:
         1.88859    0.44635    0.09020
         0.55816    2.81372   -0.24323
         0.03543   -0.18592    3.09503
    site 40:
         2.07887    0.62131    0.28301
         0.47244    2.85356   -0.24442
         0.09974   -0.21374    3.05787
    site 41:
         2.68502    0.27030    0.10783
         0.34250    2.24756   -0.59613
         0.12267   -0.66343    3.05211
    site 42:
         2.72095    0.34060    0.14066
         0.24929    2.27532   -0.78021
         0.24244   -0.81693    2.63991
    site 43:
         2.11379    0.64376   -0.07674
         0.55613    2.90990   -0.29568
         0.03219   -0.31854    3.13058
    site 44:
         2.05873    0.48501    0.16573
         0.57463    3.00858   -0.29522
         0.05547   -0.24895    3.02833
    site 45:
         2.78424    0.23870    0.25175
         0.32743    2.21712   -0.78569
         0.32180   -0.84879    2.83057
    site 46:
         2.80608    0.20923    0.26037
         0.24452    2.43336   -0.76564
         0.20456   -0.66960    2.88082
    site 47:
         2.02055    0.42272    0.28933
         0.51036    3.04382   -0.34116
         0.11792   -0.27240    2.96282
    site 48:
         2.73491    0.24357   -0.00996
         0.26411    2.72022   -0.09451
        -0.09207   -0.15809    2.51593
    site 49:
         2.83957    0.11257    0.11221
         0.14495    2.69860   -0.14814
         0.03736   -0.20776    2.53785
    site 50:
         2.84424    0.06005    0.18855
         0.11314    2.72705   -0.04210
         0.10476   -0.12982    2.37359
    site 51:
         2.48147   -0.01896    0.15990
        -0.10426    2.59192   -0.06807
         0.28069    0.10687    2.92781
    site 52:
         2.48303    0.09703    0.10457
        -0.08754    2.74275    0.03083
         0.30358    0.10885    2.80694
    site 53:
         2.38360    0.05251    0.18265
        -0.03772    2.73755   -0.06087
         0.31130    0.01414    3.03627
    site 54:
         2.79889    0.18595    0.01965
         0.24844    2.85992    0.03587
        -0.11037   -0.18797    2.43618
    site 55:
         2.88662    0.06122    0.11645
         0.14898    2.76774    0.09261
        -0.03585   -0.19658    2.29804
    site 56:
         2.42968   -0.02421    0.16109
        -0.07447    2.65579   -0.05944
         0.29679    0.04333    2.91032
    site 57:
         2.85210    0.10187    0.21249
         0.15775    2.62030   -0.01787
         0.09318   -0.13855    2.29807
    site 58:
         2.44390    0.03033    0.13401
         0.01440    2.73476    0.07784
         0.23379    0.09266    2.68443
    site 59:
         2.42725    0.10313    0.06601
         0.01588    2.71742    0.09979
         0.19829    0.16544    2.58422
  Z* charge neutrality: 6.135e-4 e pre-enforcement
```

Its mean ε∞ is 3.3965, and its Born charges differ from the first run's by at most 0.001 e.

The mean of ε∞ is 3.39 ± 0.01. Worked out again, it changes by 0.005 with the field's response from the other k-mesh.

The mean static permittivity is 9.21 ± 0.02. Worked out again, it changes by 0.018 with every frequency raised by 0.04%, as the tests moved the first frozen mode, with its noise added in quadrature; by 0.004 with the field's response from the other k-mesh. In quadrature those give 0.019.

The error bars are numerical, and rounded up. They leave out the functional's own error, which is usually the larger, and all effects of temperature.

Weighted over these orderings, which stand for 90% of the polymorph, the mean of ε∞ is 3.39 ± 0.01, with a spread among them of 0.00, and that of the static permittivity is 9.1 ± 0.1, with a spread among them of 0.1.

```
Our DFT code, HSE06 with spin, ε∞ and the Born charges: 60 atoms (P1 at rest), 2×2×2 k-points, 500 eV, 4.3 min on one NVIDIA GB200 GPU
Our DFT code, HSE06 with spin, ε∞ and the Born charges on the finer mesh: 60 atoms (P1 at rest), 3×3×2 k-points, 500 eV, 23.7 min on one NVIDIA GB200 GPU
Our DFT code, HSE06 with spin, ε∞ and the Born charges: 60 atoms (P1 at rest), 2×2×2 k-points, 500 eV, 4.5 min on one NVIDIA GB200 GPU
Our DFT code, HSE06 with spin, ε∞ and the Born charges on the finer mesh: 60 atoms (P1 at rest), 3×3×2 k-points, 500 eV, 16.3 min on one NVIDIA GB200 GPU
```

### Limits

The static value is harmonic, at 0 K and fixed cell shape, and leaves out any conduction by ions or electrons.

## Piezoelectricity, polarisation and second harmonics: polymorph F1 of SrEuCdSe3O9

Polymorph F1 of SrEuCdSe3O9 has several orderings, and each that is calculated stands for those nearest to it. At 300 K, ordering F1-1 (P1) stands for 74% and ordering F1-107 (P1) stands for 17% of the polymorph. Orderings that stand for the other 10% weren't taken further.

### Ordering F1-1 (P1)

#### Strained cells

The point group 1 has no inversion centre, so a strain can polarise the crystal. The relaxed cell was strained in each of the six ways, in both senses, with the atoms held at their fractional places. Each cell gave its polarisation as a Berry phase, its stress and its forces, in r²SCAN+rVV10 with a Hubbard U of 8.93 eV on Eu in our DFT code, on a mesh of 3×3×3 k-points. Shears are engineering strains, and a positive stress is a tension. The phases are along the cell's three vectors, in cycles, and only their changes mean anything. For each cell our DFT code printed the axis, the mesh, and the electronic, ionic and total phases, and returned the stress in GPa, as xx, yy, zz, yz, xz and xy, and the forces in eV/Å:

```
strain xx +1%
b1 3×3×3 -0.08296822 286.08296948 286.00000126
b2 3×3×3 0.03864219 291.96571300 292.00435518
b3 3×3×3 -0.58653293 310.58311138 309.99657844
stress 1.9279 0.7277 0.7436 -0.0962 0.1619 0.1290
O1 -0.08337 -0.02638 0.05389
O2 0.01211 -0.00783 -0.00704
O3 0.26028 -0.07091 0.05508
O4 -0.01207 0.00758 0.00731
O5 -0.11425 -0.10268 -0.01797
O6 0.08440 0.02529 -0.05358
O7 0.11629 0.10182 0.01615
O8 0.03402 0.01502 0.00318
O9 0.05843 -0.00939 0.04402
O10 -0.25971 0.07077 -0.05592
O11 -0.03436 -0.01386 -0.00306
O12 -0.05753 0.00780 -0.04500
O13 -0.09181 -0.04854 0.07360
O14 0.05231 -0.01660 -0.01925
O15 0.27052 -0.07397 0.07965
O16 -0.03777 0.00698 0.01977
O17 -0.13644 -0.10236 -0.00163
O18 0.11280 0.08626 -0.05667
O19 0.12406 0.10158 0.02944
O20 0.04108 0.00895 -0.00516
O21 0.11284 -0.01532 0.09631
O22 -0.30353 0.07213 -0.07009
O23 -0.03594 -0.00979 0.00346
O24 -0.11698 0.02073 -0.09421
O25 -0.11640 -0.08346 0.05803
O26 0.03754 -0.00553 -0.01993
O27 0.29653 -0.07290 0.06907
O28 -0.05276 0.01360 0.01902
O29 -0.12249 -0.09963 -0.02901
O30 0.09203 0.04715 -0.07491
O31 0.13175 0.09968 0.00258
O32 0.03666 0.00855 -0.00362
O33 0.12149 -0.01771 0.09552
O34 -0.26642 0.07373 -0.07962
O35 -0.04207 -0.00865 0.00371
O36 -0.11635 0.01519 -0.09581
Se1 0.25669 0.04023 0.03814
Se2 0.19019 -0.22220 0.04344
Se3 -0.18736 0.22018 -0.04504
Se4 -0.25818 -0.03596 -0.03703
Se5 0.27461 0.02982 0.00851
Se6 0.21217 -0.20506 0.03066
Se7 -0.19247 0.20084 -0.02973
Se8 -0.27082 -0.05745 0.02117
Se9 0.27150 0.05825 -0.02353
Se10 0.19058 -0.19824 0.02788
Se11 -0.20989 0.20636 -0.02583
Se12 -0.27390 -0.03510 -0.00778
Sr1 0.00691 -0.02623 -0.01238
Sr2 -0.04952 0.00987 -0.02136
Sr3 0.02656 -0.02030 0.02048
Sr4 -0.01134 0.01482 0.01395
Cd1 -0.01877 -0.00389 -0.03418
Cd2 0.02098 0.00603 0.03577
Cd3 -0.02422 0.01526 0.01686
Cd4 0.02636 -0.01468 -0.01676
Eu1 -0.00822 0.02613 0.01467
Eu2 0.01200 -0.01562 -0.01450
Eu3 -0.02619 0.02085 -0.02342
Eu4 0.04743 -0.01113 0.02273

strain xx -1%
b1 3×3×3 -0.08316604 286.08296948 285.99980344
b2 3×3×3 0.03888322 291.96571300 292.00459622
b3 3×3×3 -0.58664458 310.58311138 309.99646680
stress -2.0560 -0.7718 -0.7969 0.1059 -0.1710 -0.1301
O1 0.07557 0.02826 -0.05539
O2 -0.01189 0.00974 0.00504
O3 -0.28372 0.08104 -0.06469
O4 0.01211 -0.00892 -0.00421
O5 0.11890 0.10204 0.01922
O6 -0.07976 -0.02703 0.05666
O7 -0.11770 -0.10321 -0.01728
O8 -0.03916 -0.01542 -0.00282
O9 -0.05965 0.01312 -0.04595
O10 0.28250 -0.07870 0.06447
O11 0.03909 0.01502 0.00309
O12 0.06004 -0.01077 0.04673
O13 0.08928 0.05043 -0.07898
O14 -0.05133 0.01640 0.01808
O15 -0.29357 0.08164 -0.09085
O16 0.03892 -0.00837 -0.02043
O17 0.13966 0.10571 0.00205
O18 -0.10940 -0.09150 0.05789
O19 -0.12816 -0.10307 -0.03141
O20 -0.04501 -0.00971 0.00490
O21 -0.11388 0.01920 -0.09852
O22 0.32379 -0.08171 0.08010
O23 0.03867 0.01141 -0.00265
O24 0.11661 -0.02332 0.09670
O25 0.11406 0.08898 -0.05891
O26 -0.04053 0.00519 0.01872
O27 -0.31840 0.08331 -0.07904
O28 0.05353 -0.01640 -0.01805
O29 0.12738 0.10085 0.03098
O30 -0.08902 -0.04901 0.07738
O31 -0.13685 -0.10226 -0.00287
O32 -0.03844 -0.01099 0.00312
O33 -0.12167 0.02124 -0.10011
O34 0.28721 -0.08359 0.09072
O35 0.04441 0.00916 -0.00510
O36 0.11659 -0.01615 0.09884
Se1 -0.25631 -0.04310 -0.03928
Se2 -0.20985 0.23676 -0.05360
Se3 0.20824 -0.23668 0.05349
Se4 0.25993 0.03862 0.03798
Se5 -0.28265 -0.03003 -0.00640
Se6 -0.23193 0.21988 -0.03559
Se7 0.20933 -0.21256 0.03731
Se8 0.27819 0.06102 -0.02062
Se9 -0.27927 -0.06214 0.02309
Se10 -0.20624 0.20939 -0.03582
Se11 0.22813 -0.21510 0.03265
Se12 0.28219 0.03353 0.00704
Sr1 -0.00841 0.02131 0.01415
Sr2 0.05650 -0.01212 0.01876
Sr3 -0.02916 0.02206 -0.02003
Sr4 0.01380 -0.01096 -0.01440
Cd1 0.02107 0.00411 0.03553
Cd2 -0.02378 -0.00255 -0.03552
Cd3 0.02961 -0.01423 -0.01961
Cd4 -0.02868 0.01448 0.02031
Eu1 0.00822 -0.02330 -0.01472
Eu2 -0.01382 0.01259 0.01832
Eu3 0.03174 -0.02456 0.02334
Eu4 -0.05703 0.01100 -0.02381

strain yy +1%
b1 3×3×3 -0.08301308 286.08296948 285.99995640
b2 3×3×3 0.03871353 291.96571300 292.00442653
b3 3×3×3 -0.58658740 310.58311138 309.99652398
stress 0.7256 2.1519 0.8211 -0.1018 0.0527 0.3196
O1 -0.07925 -0.06554 0.10357
O2 0.00765 -0.01341 -0.02720
O3 0.02247 -0.04966 -0.00340
O4 -0.00709 0.00950 0.02805
O5 -0.11974 -0.20729 -0.00367
O6 0.07806 0.06502 -0.10336
O7 0.12034 0.20375 0.00006
O8 0.00314 -0.23463 -0.12087
O9 0.02956 0.01607 0.02962
O10 -0.02414 0.04963 0.00359
O11 -0.00290 0.23918 0.12044
O12 -0.02990 -0.01523 -0.03111
O13 -0.04395 -0.02024 0.07129
O14 0.02202 -0.00195 -0.05701
O15 0.04554 -0.05127 0.00175
O16 -0.01598 -0.01106 0.05973
O17 -0.13870 -0.23633 0.02733
O18 0.11606 0.10489 -0.07474
O19 0.12602 0.23684 0.01114
O20 -0.01985 -0.30818 -0.07965
O21 0.02668 0.02322 0.00753
O22 -0.04851 0.06618 -0.00689
O23 0.00172 0.30749 0.09926
O24 -0.03259 -0.02646 -0.01542
O25 -0.11910 -0.10015 0.07395
O26 0.01440 0.01582 -0.06191
O27 0.04655 -0.06627 0.00593
O28 -0.02045 -0.00105 0.05664
O29 -0.12421 -0.23207 -0.01205
O30 0.04611 0.01762 -0.07063
O31 0.13734 0.23699 -0.02342
O32 -0.00165 -0.30244 -0.09730
O33 0.03745 0.02768 0.01652
O34 -0.04282 0.05096 -0.00167
O35 0.01759 0.29889 0.07803
O36 -0.03056 -0.02341 -0.00893
Se1 0.11897 -0.25903 -0.15850
Se2 -0.10615 -0.36862 0.00295
Se3 0.10818 0.36702 -0.00472
Se4 -0.12029 0.25541 0.15458
Se5 0.08382 -0.29339 -0.10331
Se6 -0.05407 -0.33044 -0.03551
Se7 0.07116 0.35581 0.04308
Se8 -0.13993 0.20251 0.15660
Se9 0.14013 -0.21076 -0.15504
Se10 -0.07301 -0.35713 -0.04438
Se11 0.05363 0.33262 0.04101
Se12 -0.08047 0.30132 0.10621
Sr1 0.03221 -0.01085 0.02908
Sr2 0.00869 -0.02030 0.01468
Sr3 -0.01147 0.02498 -0.02244
Sr4 -0.02579 0.00322 -0.03406
Cd1 0.00964 -0.03877 0.01005
Cd2 -0.00888 0.03795 -0.00812
Cd3 -0.04936 -0.00082 -0.02272
Cd4 0.05052 -0.00015 0.02261
Eu1 -0.03538 0.01304 -0.03058
Eu2 0.02824 -0.00249 0.03874
Eu3 0.01186 -0.02641 0.02405
Eu4 -0.00959 0.02224 -0.01944

strain yy -1%
b1 3×3×3 -0.08311852 286.08296948 285.99985096
b2 3×3×3 0.03881893 291.96571300 292.00453193
b3 3×3×3 -0.58659051 310.58311138 309.99652087
stress -0.7741 -2.3146 -0.8696 0.1046 -0.0586 -0.3482
O1 0.08115 0.06572 -0.10529
O2 -0.00826 0.02061 0.02427
O3 -0.02388 0.04907 0.00450
O4 0.00789 -0.01570 -0.02398
O5 0.13687 0.22383 0.00491
O6 -0.08263 -0.06516 0.10661
O7 -0.13402 -0.22198 -0.00084
O8 -0.00354 0.25851 0.13560
O9 -0.03077 -0.02564 -0.02727
O10 0.02504 -0.04674 -0.00596
O11 0.00281 -0.26301 -0.13494
O12 0.03257 0.02528 0.02866
O13 0.04881 0.01984 -0.07506
O14 -0.02168 0.00541 0.05568
O15 -0.04865 0.04740 -0.00064
O16 0.01749 0.00527 -0.05973
O17 0.15302 0.25547 -0.02967
O18 -0.12325 -0.10720 0.07629
O19 -0.14160 -0.25477 -0.01277
O20 0.02277 0.34487 0.09143
O21 -0.02753 -0.02850 -0.00372
O22 0.04599 -0.06440 0.00569
O23 -0.00341 -0.34093 -0.11256
O24 0.03092 0.03401 0.01161
O25 0.12688 0.10249 -0.07478
O26 -0.01767 -0.01205 0.05989
O27 -0.04608 0.06532 -0.00466
O28 0.02172 -0.00544 -0.05535
O29 0.14067 0.24974 0.01385
O30 -0.05080 -0.01716 0.07139
O31 -0.15406 -0.25618 0.02549
O32 0.00452 0.33490 0.11084
O33 -0.03634 -0.03437 -0.01450
O34 0.04383 -0.04953 0.00045
O35 -0.02209 -0.33532 -0.09148
O36 0.03058 0.03189 0.00580
Se1 -0.11664 0.28772 0.17601
Se2 0.12185 0.39038 -0.00900
Se3 -0.12251 -0.39018 0.00910
Se4 0.11990 -0.28386 -0.17211
Se5 -0.08615 0.32705 0.11777
Se6 0.06707 0.35327 0.03752
Se7 -0.08588 -0.37635 -0.04375
Se8 0.14551 -0.22077 -0.17093
Se9 -0.14601 0.22996 0.16922
Se10 0.08882 0.37744 0.04445
Se11 -0.06783 -0.34981 -0.04103
Se12 0.08294 -0.33770 -0.11925
Sr1 -0.03253 0.00552 -0.03100
Sr2 -0.00599 0.02445 -0.01783
Sr3 0.01243 -0.03069 0.02498
Sr4 0.02538 0.00036 0.03786
Cd1 -0.00925 0.04687 -0.01068
Cd2 0.00811 -0.04206 0.01011
Cd3 0.04945 0.00240 0.02486
Cd4 -0.04732 -0.00051 -0.02385
Eu1 0.03409 -0.00981 0.03465
Eu2 -0.02708 -0.00048 -0.03976
Eu3 -0.00970 0.03057 -0.02627
Eu4 0.00406 -0.02929 0.01922

strain zz +1%
b1 3×3×3 -0.08313107 286.08296948 285.99983842
b2 3×3×3 0.03885190 291.96571300 292.00456490
b3 3×3×3 -0.58659515 310.58311138 309.99651623
stress 0.7456 0.8206 2.1923 -0.2059 0.1353 0.0348
O1 -0.08376 -0.07447 0.14416
O2 0.02181 0.06605 -0.37998
O3 0.01571 -0.01839 0.01655
O4 -0.02173 -0.07057 0.38254
O5 0.00410 -0.00903 -0.02112
O6 0.08428 0.07609 -0.14665
O7 -0.00189 0.00847 0.01840
O8 0.00072 -0.09844 -0.09234
O9 0.10932 -0.05073 0.23610
O10 -0.01440 0.01879 -0.01671
O11 -0.00088 0.09769 0.08807
O12 -0.11019 0.04887 -0.24201
O13 -0.09308 -0.07079 0.15888
O14 0.05227 0.08928 -0.31199
O15 0.02232 -0.03025 0.00535
O16 -0.03647 -0.10009 0.33462
O17 -0.00429 -0.00750 -0.00139
O18 0.06482 0.05798 -0.07250
O19 0.00832 0.01526 0.02335
O20 -0.02599 -0.04949 -0.04902
O21 0.14838 -0.01243 0.24575
O22 -0.02401 0.02547 0.00754
O23 0.01629 0.07394 0.06449
O24 -0.14524 0.02382 -0.23401
O25 -0.06794 -0.05648 0.07399
O26 0.03678 0.10712 -0.33042
O27 0.02112 -0.02613 -0.00913
O28 -0.05286 -0.09461 0.30742
O29 -0.00671 -0.01354 -0.02305
O30 0.09422 0.06629 -0.15684
O31 0.00105 0.00470 0.00272
O32 -0.01736 -0.07079 -0.06192
O33 0.14651 -0.02029 0.22914
O34 -0.02298 0.03116 -0.00440
O35 0.02598 0.04729 0.04812
O36 -0.14876 0.01239 -0.23982
Se1 0.25436 -0.03818 0.01533
Se2 0.06231 0.02001 -0.41301
Se3 -0.06106 -0.01742 0.40891
Se4 -0.25354 0.03607 -0.01008
Se5 0.26137 -0.03492 0.03264
Se6 0.07350 0.02779 -0.38088
Se7 -0.08746 -0.02276 0.36691
Se8 -0.20347 0.13316 -0.04654
Se9 0.20538 -0.13105 0.05422
Se10 0.09123 0.02320 -0.36530
Se11 -0.07621 -0.02963 0.38111
Se12 -0.26246 0.03590 -0.04083
Sr1 0.01682 -0.00429 -0.00127
Sr2 0.01845 -0.03974 -0.01541
Sr3 -0.00578 0.01189 0.03303
Sr4 -0.00810 -0.02376 0.01070
Cd1 0.00744 -0.01095 -0.03637
Cd2 -0.00997 0.01320 0.03665
Cd3 -0.00550 -0.02874 -0.00598
Cd4 0.00741 0.02874 0.00700
Eu1 -0.02112 0.00291 0.00310
Eu2 0.01112 0.02692 -0.00903
Eu3 0.00854 -0.01503 -0.03321
Eu4 -0.01875 0.04007 0.01447

strain zz -1%
b1 3×3×3 -0.08299542 286.08296948 285.99997407
b2 3×3×3 0.03867046 291.96571300 292.00438346
b3 3×3×3 -0.58658229 310.58311138 309.99652909
stress -0.7949 -0.8701 -2.3548 0.2262 -0.1413 -0.0387
O1 0.08582 0.08220 -0.14893
O2 -0.02324 -0.07617 0.42149
O3 -0.01358 0.01903 -0.01536
O4 0.02351 0.08162 -0.42290
O5 -0.00120 0.00435 0.02269
O6 -0.08918 -0.08395 0.15321
O7 0.00227 -0.00574 -0.01981
O8 0.00072 0.10505 0.09403
O9 -0.12145 0.05827 -0.25328
O10 0.01145 -0.01727 0.01433
O11 -0.00106 -0.10325 -0.08912
O12 0.12396 -0.05581 0.25962
O13 0.10130 0.07856 -0.16922
O14 -0.05734 -0.10433 0.34611
O15 -0.02054 0.02959 -0.00324
O16 0.04249 0.11467 -0.36907
O17 0.00444 0.00793 0.00168
O18 -0.06664 -0.06117 0.07235
O19 -0.01003 -0.01383 -0.02409
O20 0.03056 0.04962 0.04945
O21 -0.16074 0.01750 -0.25930
O22 0.01811 -0.02573 -0.00887
O23 -0.02080 -0.07466 -0.06430
O24 0.15396 -0.02771 0.24499
O25 0.07050 0.05997 -0.07342
O26 -0.04477 -0.12390 0.36179
O27 -0.01710 0.02739 0.01063
O28 0.05985 0.10688 -0.34099
O29 0.00919 0.01184 0.02391
O30 -0.10213 -0.07382 0.16417
O31 -0.00325 -0.00448 -0.00298
O32 0.02324 0.07057 0.06196
O33 -0.15526 0.02499 -0.24125
O34 0.01928 -0.03303 0.00203
O35 -0.03247 -0.04773 -0.05031
O36 0.15973 -0.01448 0.25325
Se1 -0.26627 0.03566 -0.01952
Se2 -0.06396 -0.02917 0.45565
Se3 0.06402 0.02426 -0.45341
Se4 0.26721 -0.03324 0.01322
Se5 -0.28274 0.03319 -0.03606
Se6 -0.07960 -0.03807 0.42067
Se7 0.09374 0.03415 -0.40374
Se8 0.21786 -0.14197 0.06059
Se9 -0.22039 0.13945 -0.06915
Se10 -0.09686 -0.03499 0.40110
Se11 0.08127 0.04623 -0.41766
Se12 0.28445 -0.03637 0.04669
Sr1 -0.02064 0.00093 0.00041
Sr2 -0.01768 0.04279 0.01429
Sr3 0.00753 -0.01493 -0.03561
Sr4 0.01102 0.02595 -0.01004
Cd1 -0.00854 0.01338 0.04229
Cd2 0.01087 -0.01190 -0.04095
Cd3 0.00840 0.02787 0.00816
Cd4 -0.00707 -0.02703 -0.00832
Eu1 0.02365 -0.00176 -0.00039
Eu2 -0.01361 -0.02827 0.01132
Eu3 -0.00760 0.01657 0.03611
Eu4 0.01530 -0.04564 -0.01691

strain yz +2%
b1 3×3×3 -0.08301376 286.08296948 285.99995573
b2 3×3×3 0.03862428 291.96571300 292.00433728
b3 3×3×3 -0.58671959 310.58311138 309.99639179
stress -0.2205 -0.2513 -0.4741 1.5076 0.0549 0.0827
O1 0.13803 0.21409 -0.20456
O2 -0.02665 -0.07323 0.13504
O3 -0.07819 0.03133 -0.06651
O4 0.02737 0.07938 -0.13719
O5 0.01653 -0.00461 -0.01260
O6 -0.13731 -0.21408 0.20874
O7 -0.01973 -0.00229 0.01363
O8 -0.01566 -0.26805 -0.22047
O9 -0.07997 0.08131 -0.14748
O10 0.07758 -0.02942 0.06535
O11 0.01517 0.26707 0.21856
O12 0.07804 -0.08027 0.14751
O13 0.13257 0.15388 -0.17071
O14 -0.03715 -0.12632 0.20834
O15 -0.08055 0.03494 -0.09214
O16 0.02945 0.10415 -0.23660
O17 0.09336 0.07817 -0.04970
O18 -0.17328 -0.16564 0.14191
O19 -0.02373 0.00934 0.03933
O20 -0.02143 -0.16927 -0.11405
O21 -0.00938 0.04331 -0.03323
O22 0.08077 -0.03750 0.08321
O23 0.02084 0.22887 0.15841
O24 0.03317 -0.06350 0.06377
O25 0.17607 0.16184 -0.14180
O26 -0.03273 -0.11331 0.24375
O27 -0.07989 0.03759 -0.08236
O28 0.03889 0.12370 -0.21380
O29 0.02792 -0.00718 -0.03878
O30 -0.13411 -0.14773 0.16573
O31 -0.09435 -0.07539 0.04720
O32 -0.02111 -0.22495 -0.15069
O33 -0.03341 0.05984 -0.06237
O34 0.07895 -0.03762 0.09321
O35 0.02179 0.16596 0.10578
O36 0.01113 -0.03899 0.03245
Se1 -0.21389 -0.32269 -0.04707
Se2 -0.04766 0.06347 -0.00236
Se3 0.04635 -0.07053 0.01076
Se4 0.21272 0.31862 0.03808
Se5 -0.18387 -0.23154 -0.04390
Se6 -0.10913 -0.04337 0.06330
Se7 0.10990 0.04915 -0.02717
Se8 0.26088 0.36568 0.25338
Se9 -0.26002 -0.36051 -0.25105
Se10 -0.10989 -0.05291 0.02892
Se11 0.11065 0.06086 -0.07583
Se12 0.18327 0.22671 0.05480
Sr1 -0.00200 0.07207 -0.02370
Sr2 0.02321 0.01955 -0.03560
Sr3 -0.02675 -0.03783 0.00763
Sr4 -0.00151 -0.06968 -0.00117
Cd1 0.04158 0.01579 0.00831
Cd2 -0.04188 -0.01385 -0.00882
Cd3 -0.03226 -0.04475 0.00445
Cd4 0.03537 0.04213 -0.00296
Eu1 0.00187 -0.07485 0.03170
Eu2 0.00183 0.07557 -0.00339
Eu3 0.02968 0.04025 -0.01588
Eu4 -0.02746 -0.02270 0.04072

strain yz -2%
b1 3×3×3 -0.08309781 286.08296948 285.99987167
b2 3×3×3 0.03889333 291.96571300 292.00460633
b3 3×3×3 -0.58645263 310.58311138 309.99665875
stress 0.1838 0.1614 0.3885 -1.5047 -0.0469 -0.0948
O1 -0.12543 -0.20286 0.18620
O2 0.02589 0.07072 -0.13373
O3 0.07792 -0.03236 0.06739
O4 -0.02627 -0.07612 0.13654
O5 -0.01493 -0.00304 0.01057
O6 0.12192 0.20293 -0.18852
O7 0.02135 0.00798 -0.01153
O8 0.01272 0.30056 0.24077
O9 0.07473 -0.07752 0.13619
O10 -0.07807 0.03270 -0.06747
O11 -0.01275 -0.29819 -0.23764
O12 -0.07155 0.07742 -0.13655
O13 -0.11828 -0.14935 0.15337
O14 0.03713 0.11759 -0.20493
O15 0.07946 -0.03909 0.09310
O16 -0.02731 -0.09880 0.22732
O17 -0.09318 -0.08052 0.04860
O18 0.15983 0.15745 -0.13166
O19 0.02154 -0.00518 -0.03804
O20 0.02630 0.18400 0.12024
O21 0.00794 -0.04386 0.03155
O22 -0.08409 0.03901 -0.08609
O23 -0.02419 -0.25059 -0.16787
O24 -0.03467 0.06549 -0.06182
O25 -0.16193 -0.15386 0.13206
O26 0.02848 0.10558 -0.23500
O27 0.08118 -0.03815 0.08534
O28 -0.03707 -0.11762 0.21003
O29 -0.02468 0.00301 0.03782
O30 0.12037 0.14358 -0.15194
O31 0.09191 0.07815 -0.04637
O32 0.02590 0.24572 0.16046
O33 0.03471 -0.06109 0.05882
O34 -0.07966 0.03925 -0.09426
O35 -0.02860 -0.18135 -0.11388
O36 -0.01070 0.04257 -0.03005
Se1 0.20221 0.33144 0.07115
Se2 0.04826 -0.06777 0.00131
Se3 -0.04548 0.07267 -0.01084
Se4 -0.19937 -0.32672 -0.06281
Se5 0.17084 0.24123 0.06173
Se6 0.10632 0.03958 -0.05311
Se7 -0.10851 -0.04146 0.01930
Se8 -0.24120 -0.39445 -0.27052
Se9 0.24032 0.38877 0.26726
Se10 0.10907 0.04454 -0.02122
Se11 -0.10873 -0.05049 0.06643
Se12 -0.17013 -0.23916 -0.07017
Sr1 -0.00011 -0.07232 0.01802
Sr2 -0.02125 -0.02131 0.03337
Sr3 0.02881 0.04041 -0.00495
Sr4 0.00286 0.07265 0.01023
Cd1 -0.04430 -0.01547 -0.00502
Cd2 0.04437 0.01734 0.00706
Cd3 0.03582 0.04191 -0.00091
Cd4 -0.03577 -0.03854 0.00028
Eu1 -0.00101 0.07290 -0.02392
Eu2 -0.00274 -0.07761 -0.00303
Eu3 -0.02895 -0.04434 0.01352
Eu4 0.02273 0.02207 -0.04214

strain xz +2%
b1 3×3×3 -0.08290726 286.08296948 286.00006223
b2 3×3×3 0.03865992 291.96571300 292.00437292
b3 3×3×3 -0.58660521 310.58311138 309.99650617
stress 0.2840 0.0887 0.2245 0.0620 1.4560 -0.1063
O1 0.12590 0.13559 -0.18329
O2 -0.03684 -0.02779 0.02893
O3 0.12866 -0.03595 0.06999
O4 0.03645 0.02828 -0.02894
O5 -0.04269 -0.04206 -0.01687
O6 -0.13019 -0.13517 0.18360
O7 0.04001 0.03563 0.01540
O8 -0.03639 -0.00534 0.01057
O9 0.15070 -0.06111 0.26329
O10 -0.13060 0.03646 -0.06701
O11 0.03456 0.00503 -0.01026
O12 -0.14989 0.05809 -0.26526
O13 0.16425 0.13236 -0.22842
O14 -0.04795 -0.04023 0.09731
O15 0.14624 -0.05815 0.05415
O16 0.04956 0.03352 -0.08068
O17 -0.00732 0.05384 -0.05538
O18 -0.08869 -0.14526 0.14199
O19 0.05956 0.00331 0.05454
O20 -0.02205 0.01031 -0.03645
O21 0.23732 -0.01507 0.33673
O22 -0.11555 0.03677 -0.05674
O23 0.01811 -0.00007 0.02165
O24 -0.22739 0.02276 -0.30866
O25 0.09428 0.14709 -0.14181
O26 -0.05133 -0.03631 0.07996
O27 0.11177 -0.03645 0.05068
O28 0.05141 0.03942 -0.09997
O29 -0.05864 0.00041 -0.05645
O30 -0.16473 -0.13175 0.22659
O31 0.01058 -0.05113 0.05627
O32 -0.01540 0.00162 -0.02840
O33 0.23238 -0.01806 0.30723
O34 -0.14449 0.05894 -0.05058
O35 0.01889 -0.01283 0.04047
O36 -0.24130 0.01405 -0.33472
Se1 0.07917 -0.18779 0.55651
Se2 0.06261 -0.07525 0.07792
Se3 -0.06667 0.06770 -0.07870
Se4 -0.07801 0.18494 -0.55425
Se5 0.01734 -0.16648 0.60035
Se6 -0.00965 -0.11991 0.17815
Se7 -0.01732 0.10494 -0.17546
Se8 -0.01279 0.21988 -0.46630
Se9 0.01024 -0.21710 0.46732
Se10 0.01521 -0.10455 0.17675
Se11 0.01645 0.12788 -0.17267
Se12 -0.01513 0.16552 -0.60101
Sr1 -0.03169 -0.03077 0.04572
Sr2 0.00540 -0.01977 0.02997
Sr3 -0.00317 0.02772 -0.00741
Sr4 0.03372 0.02906 -0.02734
Cd1 0.00523 -0.01601 0.02894
Cd2 -0.00395 0.01596 -0.02963
Cd3 0.04831 0.03121 -0.01420
Cd4 -0.04531 -0.02836 0.01567
Eu1 0.03204 0.03270 -0.04649
Eu2 -0.03819 -0.03265 0.02965
Eu3 0.00602 -0.02953 0.01026
Eu4 -0.00910 0.01996 -0.03317

strain xz -2%
b1 3×3×3 -0.08322395 286.08296948 285.99974553
b2 3×3×3 0.03886993 291.96571300 292.00458292
b3 3×3×3 -0.58657436 310.58311138 309.99653702
stress -0.3818 -0.1335 -0.3296 -0.0395 -1.4869 0.1011
O1 -0.11745 -0.12260 0.17033
O2 0.04113 0.02669 -0.03269
O3 -0.13016 0.04177 -0.07717
O4 -0.04052 -0.02663 0.03397
O5 0.04224 0.03600 0.01317
O6 0.11888 0.12217 -0.16893
O7 -0.03610 -0.03146 -0.01157
O8 0.03859 0.00640 -0.01095
O9 -0.16353 0.07478 -0.29041
O10 0.13119 -0.04008 0.07315
O11 -0.03719 -0.00535 0.01099
O12 0.16380 -0.07064 0.29230
O13 -0.14736 -0.11757 0.20728
O14 0.05415 0.03397 -0.09584
O15 -0.15012 0.06348 -0.05847
O16 -0.05300 -0.03076 0.07892
O17 0.00480 -0.05633 0.05507
O18 0.08087 0.13352 -0.13628
O19 -0.06057 0.00037 -0.05319
O20 0.02570 -0.00971 0.03642
O21 -0.26141 0.02366 -0.36975
O22 0.11589 -0.04305 0.06022
O23 -0.02176 0.00027 -0.02153
O24 0.24935 -0.03153 0.34115
O25 -0.08519 -0.13477 0.13630
O26 0.05283 0.03194 -0.08019
O27 -0.11406 0.04354 -0.05400
O28 -0.05581 -0.03621 0.09808
O29 0.06047 -0.00438 0.05535
O30 0.14784 0.11694 -0.20808
O31 -0.01029 0.05437 -0.05599
O32 0.02031 -0.00249 0.02866
O33 -0.25540 0.02751 -0.34127
O34 0.14684 -0.06673 0.05461
O35 -0.02432 0.01172 -0.04220
O36 0.26505 -0.01981 0.36829
Se1 -0.11411 0.18295 -0.57657
Se2 -0.06886 0.07633 -0.08896
Se3 0.07433 -0.07073 0.08779
Se4 0.11551 -0.17989 0.57339
Se5 -0.06293 0.16142 -0.61445
Se6 0.00361 0.12305 -0.17992
Se7 0.02407 -0.10545 0.17760
Se8 0.04174 -0.22281 0.48853
Se9 -0.03994 0.21918 -0.48958
Se10 -0.02131 0.10462 -0.17913
Se11 -0.01149 -0.12502 0.17662
Se12 0.06101 -0.16223 0.61691
Sr1 0.03099 0.03538 -0.03906
Sr2 -0.00656 0.02089 -0.02419
Sr3 0.01120 -0.02768 0.00018
Sr4 -0.03461 -0.03438 0.01963
Cd1 -0.01391 0.01635 -0.02134
Cd2 0.01249 -0.01272 0.02343
Cd3 -0.04630 -0.03864 0.00724
Cd4 0.04634 0.03672 -0.00790
Eu1 -0.03290 -0.03991 0.04126
Eu2 0.03999 0.03920 -0.01853
Eu3 -0.01152 0.02788 -0.00222
Eu4 0.00747 -0.02348 0.02350

strain xy +2%
b1 3×3×3 -0.08326586 286.08296948 285.99970362
b2 3×3×3 0.03880189 291.96571300 292.00451489
b3 3×3×3 -0.58657287 310.58311138 309.99653851
stress 0.2159 0.6160 0.0538 0.0955 -0.1080 1.3359
O1 -0.08639 -0.14441 0.11648
O2 -0.01327 0.00279 -0.02492
O3 -0.18605 0.13107 -0.04569
O4 0.01418 -0.00220 0.02686
O5 -0.23567 -0.26424 -0.00717
O6 0.08515 0.14193 -0.11603
O7 0.23913 0.26216 0.00228
O8 -0.06147 -0.00565 -0.02645
O9 -0.05205 0.06709 -0.06984
O10 0.18383 -0.12788 0.04320
O11 0.06369 0.00733 0.02655
O12 0.05062 -0.06425 0.06638
O13 -0.08674 -0.11947 0.10596
O14 -0.01520 0.02451 -0.01452
O15 -0.18162 0.13999 -0.07397
O16 0.00299 -0.01960 0.01472
O17 -0.24215 -0.29855 0.07907
O18 0.18823 0.23152 -0.14865
O19 0.23705 0.29241 -0.01616
O20 -0.05425 -0.02907 -0.01003
O21 -0.00608 0.05633 -0.00022
O22 0.19820 -0.12608 0.06261
O23 0.04785 0.00638 0.02127
O24 0.02044 -0.07157 0.01133
O25 -0.18872 -0.22728 0.14890
O26 -0.00457 0.02054 -0.01639
O27 -0.19686 0.12692 -0.06332
O28 0.01628 -0.02545 0.01481
O29 -0.23142 -0.28784 0.02089
O30 0.08597 0.11917 -0.10529
O31 0.23263 0.29402 -0.07884
O32 -0.04525 -0.01025 -0.02047
O33 -0.02044 0.06964 -0.01179
O34 0.17806 -0.14326 0.07658
O35 0.04952 0.02673 0.00749
O36 0.00617 -0.05437 0.00207
Se1 0.04473 0.20015 -0.16629
Se2 -0.46363 -0.19830 -0.04022
Se3 0.47348 0.19820 0.03893
Se4 -0.04468 -0.19536 0.16545
Se5 0.00477 0.15217 -0.14351
Se6 -0.39464 -0.10305 -0.08314
Se7 0.44176 0.13430 0.06934
Se8 -0.10056 -0.24463 0.24551
Se9 0.10028 0.23880 -0.24379
Se10 -0.44313 -0.13556 -0.07349
Se11 0.38868 0.10565 0.08828
Se12 -0.00063 -0.15122 0.14176
Sr1 0.01062 0.01516 -0.01899
Sr2 0.03073 0.01712 0.02389
Sr3 -0.05147 -0.02443 -0.02082
Sr4 -0.01841 0.00535 0.00688
Cd1 0.01795 0.01676 0.04716
Cd2 -0.01836 -0.01511 -0.04608
Cd3 -0.03212 -0.00761 -0.00580
Cd4 0.03330 0.00646 0.00673
Eu1 -0.01077 -0.01509 0.02237
Eu2 0.01723 -0.00463 -0.00754
Eu3 0.05715 0.02629 0.02042
Eu4 -0.03409 -0.02049 -0.02468

strain xy -2%
b1 3×3×3 -0.08286456 286.08296948 286.00010492
b2 3×3×3 0.03873368 291.96571300 292.00444668
b3 3×3×3 -0.58660476 310.58311138 309.99650662
stress -0.3026 -0.7198 -0.0936 -0.0822 0.0994 -1.3721
O1 0.09175 0.15046 -0.12596
O2 0.01544 -0.00087 0.02058
O3 0.16715 -0.12857 0.03906
O4 -0.01589 0.00088 -0.02126
O5 0.25547 0.28939 0.00817
O6 -0.09298 -0.14763 0.12691
O7 -0.25606 -0.28941 -0.00260
O8 0.05798 0.00570 0.02447
O9 0.05087 -0.06467 0.06813
O10 -0.16591 0.12766 -0.03772
O11 -0.06088 -0.00657 -0.02411
O12 -0.04815 0.06261 -0.06499
O13 0.09430 0.12357 -0.11678
O14 0.01565 -0.02362 0.01392
O15 0.16177 -0.13833 0.06799
O16 -0.00344 0.01891 -0.01459
O17 0.26098 0.33158 -0.08391
O18 -0.20696 -0.24913 0.16261
O19 -0.25571 -0.32109 0.01414
O20 0.05053 0.02918 0.00915
O21 0.00538 -0.05583 0.00187
O22 -0.18066 0.12235 -0.05694
O23 -0.04375 -0.00491 -0.02031
O24 -0.02266 0.07225 -0.01359
O25 0.20802 0.24473 -0.16228
O26 0.00299 -0.02142 0.01441
O27 0.17724 -0.12224 0.05795
O28 -0.01500 0.02141 -0.01455
O29 0.25056 0.31621 -0.01900
O30 -0.09343 -0.12329 0.11316
O31 -0.25261 -0.32633 0.08336
O32 0.04217 0.00809 0.02014
O33 0.02246 -0.06936 0.01240
O34 -0.15992 0.13935 -0.07099
O35 -0.04734 -0.02737 -0.00861
O36 -0.00650 0.05681 -0.00304
Se1 -0.04381 -0.20731 0.17691
Se2 0.46976 0.24008 0.02736
Se3 -0.47868 -0.24232 -0.02742
Se4 0.04545 0.20261 -0.17650
Se5 -0.01179 -0.15613 0.15457
Se6 0.39404 0.14094 0.07863
Se7 -0.44489 -0.17088 -0.06505
Se8 0.11949 0.25801 -0.25481
Se9 -0.11935 -0.25213 0.25313
Se10 0.44720 0.17188 0.06888
Se11 -0.38887 -0.13749 -0.08222
Se12 0.00800 0.15321 -0.15116
Sr1 -0.01453 -0.01799 0.01820
Sr2 -0.03160 -0.02698 -0.02589
Sr3 0.05568 0.03330 0.02379
Sr4 0.02277 -0.00300 -0.00419
Cd1 -0.02059 -0.02353 -0.04739
Cd2 0.02085 0.02544 0.04787
Cd3 0.03766 0.01031 0.00490
Cd4 -0.03549 -0.00834 -0.00508
Eu1 0.01327 0.01580 -0.01988
Eu2 -0.02125 0.00310 0.00807
Eu3 -0.05904 -0.03735 -0.02314
Eu4 0.03280 0.02834 0.02323
```

A change of one cycle is a polarisation of one electron's charge times that vector over the volume. For the strain xx the phases change by 0.00020, -0.00024, 0.00011 over 2%. Multiplying by the unstrained vectors, dividing by 895.29 Å³ and by the strain, and taking 1 e/Å² as 16.022 C/m² gives 0.001, -0.002, 0.001 C/m² along x, y and z. Here and below a 3×6 matrix has the polarisation along x, y and z as rows and the strains xx, yy, zz, yz, xz and xy as columns. With the atoms held, and averaged over the symmetry, the piezoelectric tensor e in C/m² is:

```
 0.001   0.001  -0.001   0.000   0.001  -0.002
-0.002  -0.001   0.001  -0.001  -0.001   0.000
 0.001   0.000   0.000  -0.001   0.000   0.000
```

Real atoms don't stay put. The strain's forces on them, Λ, shift them by Φ⁻¹Λ, where Φ is the force constants, and the Born charges turn those shifts into a polarisation. The shifts, in Å for a strain of 1, are the following for one atom of each site, along x, y and z:

| Site | xx | yy | zz | yz | xz | xy |
| --- | --- | --- | --- | --- | --- | --- |
| O1 | -0.04 0.13 0.88 | -0.43 0.99 2.36 | 0.50 -0.43 0.55 | 0.17 1.36 0.19 | 0.00 0.10 0.37 | 0.30 0.07 -0.11 |
| O2 | -0.34 0.21 0.23 | 0.98 0.92 -0.49 | 0.29 0.39 -0.62 | -0.63 0.33 0.28 | 0.06 0.12 -0.30 | -0.96 -0.27 0.18 |
| O3 | 0.26 0.48 0.44 | 0.34 1.03 -0.34 | -0.10 -0.25 0.34 | 0.12 0.93 -0.37 | 0.10 0.16 0.45 | -0.09 0.75 -0.20 |
| O4 | 0.37 -0.22 -0.22 | -0.96 -1.03 0.50 | -0.34 -0.46 0.63 | 0.63 -0.27 -0.23 | -0.06 -0.10 0.30 | 0.97 0.26 -0.18 |
| O5 | -0.91 0.25 -0.35 | -0.87 1.41 0.30 | 0.40 1.20 0.48 | 0.20 -0.38 0.01 | 0.25 -0.09 -0.45 | -0.60 -1.08 0.53 |
| O6 | 0.07 -0.12 -0.89 | 0.44 -1.03 -2.31 | -0.50 0.40 -0.57 | -0.12 -1.33 -0.18 | -0.01 -0.09 -0.39 | -0.28 -0.10 0.09 |
| O7 | 0.90 -0.21 0.31 | 0.89 -1.39 -0.40 | -0.35 -1.14 -0.71 | -0.20 0.36 0.05 | -0.26 0.07 0.47 | 0.64 1.05 -0.57 |
| O8 | -1.30 1.50 -1.31 | 0.30 -1.21 1.19 | 0.75 -1.20 1.32 | -0.43 0.40 -0.54 | -0.65 0.68 -0.73 | -0.70 1.04 -0.83 |
| O9 | -0.64 0.18 -0.60 | -0.61 1.47 0.41 | -1.51 0.98 2.25 | 0.26 -0.02 -0.07 | -0.63 0.19 0.16 | -0.16 -0.15 -0.04 |
| O10 | -0.22 -0.50 -0.44 | -0.33 -1.11 0.36 | 0.05 0.19 -0.33 | -0.13 -0.95 0.40 | -0.12 -0.17 -0.43 | 0.12 -0.78 0.18 |
| O11 | 1.26 -1.42 1.26 | -0.35 1.26 -1.38 | -0.86 1.35 -1.61 | 0.49 -0.45 0.64 | 0.67 -0.68 0.75 | 0.76 -1.04 0.84 |
| O12 | 0.66 -0.16 0.56 | 0.64 -1.59 -0.51 | 1.52 -1.14 -2.34 | -0.31 0.07 0.12 | 0.62 -0.20 -0.12 | 0.15 0.17 0.03 |
| O13 | 0.87 -1.18 0.24 | 0.50 1.71 2.58 | -0.06 0.14 0.15 | 0.26 0.53 -0.19 | -0.52 -0.11 -0.15 | -0.40 -0.30 -0.19 |
| O14 | 2.91 -0.52 -0.13 | 0.19 0.67 -1.13 | -0.42 1.48 0.23 | -0.22 -0.55 0.32 | 0.65 -0.31 -0.32 | -0.40 -0.28 -0.25 |
| O15 | 0.75 -0.66 0.99 | 0.29 1.67 -0.49 | -0.20 -0.06 0.32 | 0.23 0.29 -0.51 | 0.04 -0.48 0.32 | 0.11 0.60 -0.53 |
| O16 | -2.44 0.24 -0.45 | -1.40 -0.82 0.26 | 0.46 -1.39 0.44 | 0.89 -0.07 -0.95 | 0.20 0.21 0.61 | 1.29 0.23 0.01 |
| O17 | -1.26 0.61 0.48 | 0.03 1.16 -0.26 | -0.30 0.37 0.26 | 0.47 0.13 -0.60 | -0.03 0.49 -0.70 | -0.42 -0.24 1.38 |
| O18 | -0.71 1.40 0.64 | 0.49 0.30 -0.89 | 0.09 -0.65 -0.51 | -0.40 0.31 1.00 | 0.75 0.00 0.22 | 0.18 1.06 0.80 |
| O19 | 0.95 -0.81 0.74 | 0.24 -1.42 -0.33 | 0.37 -0.75 0.03 | -0.12 -0.02 -0.04 | 0.44 -0.32 1.02 | 0.38 0.51 -0.79 |
| O20 | 0.21 0.50 -0.98 | -0.97 -1.59 0.30 | -1.01 0.18 -0.23 | 0.09 -0.26 -0.11 | 0.11 0.43 -0.41 | 0.39 -0.27 0.32 |
| O21 | -0.29 0.74 -0.65 | -0.60 1.60 -1.27 | -1.70 -0.28 1.70 | 0.79 0.14 -0.01 | 0.50 0.25 0.40 | 0.66 0.22 0.29 |
| O22 | -0.54 1.02 -1.39 | 0.50 0.19 -0.68 | -0.62 -0.88 0.39 | -0.09 -0.26 0.35 | -0.50 -0.22 0.39 | 0.20 -0.15 0.85 |
| O23 | 0.59 -0.47 0.59 | 0.41 1.41 -0.67 | 0.16 -0.25 0.62 | 0.31 0.88 -0.31 | 0.35 -0.20 0.59 | 0.02 0.53 -0.33 |
| O24 | 0.11 -0.82 0.66 | 0.09 -1.43 0.83 | 0.79 -0.15 -1.09 | -0.47 -0.32 0.18 | -0.15 -0.23 0.08 | -0.16 -0.13 -0.22 |
| O25 | 0.69 -1.35 -0.63 | -0.56 -0.20 0.89 | -0.11 0.76 0.59 | 0.40 -0.32 -0.97 | -0.73 0.03 -0.18 | -0.21 -1.04 -0.77 |
| O26 | 2.49 -0.20 0.49 | 1.37 0.97 -0.31 | -0.31 1.55 -0.39 | -0.93 0.02 0.96 | -0.25 -0.19 -0.58 | -1.34 -0.15 0.02 |
| O27 | 0.51 -1.07 1.42 | -0.53 -0.12 0.63 | 0.62 0.88 -0.36 | 0.12 0.27 -0.38 | 0.52 0.20 -0.44 | -0.17 0.20 -0.90 |
| O28 | -2.99 0.48 0.08 | -0.16 -0.66 1.19 | 0.38 -1.48 -0.26 | 0.25 0.51 -0.38 | -0.59 0.31 0.30 | 0.41 0.23 0.26 |
| O29 | -0.98 0.87 -0.67 | -0.21 1.43 0.33 | -0.32 0.79 0.01 | 0.13 0.02 -0.04 | -0.43 0.35 -1.05 | -0.41 -0.52 0.84 |
| O30 | -0.90 1.15 -0.20 | -0.46 -1.82 -2.60 | 0.11 -0.24 -0.08 | -0.31 -0.48 0.20 | 0.52 0.06 0.14 | 0.42 0.29 0.18 |
| O31 | 1.30 -0.71 -0.54 | -0.08 -1.11 0.36 | 0.23 -0.40 -0.16 | -0.47 -0.14 0.60 | 0.02 -0.49 0.67 | 0.43 0.24 -1.39 |
| O32 | -0.58 0.51 -0.60 | -0.41 -1.43 0.69 | -0.19 0.25 -0.61 | -0.34 -0.84 0.26 | -0.37 0.23 -0.64 | -0.02 -0.55 0.33 |
| O33 | -0.09 0.88 -0.66 | 0.00 1.38 -0.83 | -0.71 0.13 1.04 | 0.41 0.31 -0.18 | 0.18 0.21 -0.11 | 0.18 0.12 0.20 |
| O34 | -0.75 0.71 -1.00 | -0.26 -1.64 0.55 | 0.24 0.13 -0.31 | -0.24 -0.27 0.49 | -0.03 0.48 -0.30 | -0.13 -0.62 0.57 |
| O35 | -0.20 -0.59 0.99 | 0.94 1.58 -0.25 | 1.03 -0.23 0.31 | -0.07 0.27 0.10 | -0.15 -0.46 0.42 | -0.45 0.29 -0.30 |
| O36 | 0.20 -0.83 0.70 | 0.52 -1.53 1.30 | 1.63 0.28 -1.61 | -0.72 -0.17 0.00 | -0.52 -0.25 -0.41 | -0.68 -0.23 -0.29 |
| Se1 | 0.86 -0.45 0.79 | 0.16 -0.63 0.89 | 0.89 -0.25 0.02 | -0.19 0.23 -0.22 | 0.03 -0.35 0.91 | 0.09 0.67 -0.41 |
| Se2 | 0.92 -0.93 -0.32 | -0.56 -2.04 0.44 | -0.09 -0.19 -0.82 | 0.08 -0.37 -0.01 | -0.09 -0.36 0.38 | -0.11 -0.21 -0.35 |
| Se3 | -0.90 0.85 0.31 | 0.59 2.02 -0.42 | 0.05 0.15 0.83 | -0.09 0.37 0.05 | 0.08 0.36 -0.38 | 0.14 0.20 0.34 |
| Se4 | -0.84 0.50 -0.80 | -0.13 0.61 -0.84 | -0.89 0.25 0.01 | 0.18 -0.20 0.18 | -0.02 0.36 -0.92 | -0.07 -0.67 0.39 |
| Se5 | 1.39 -0.43 0.55 | 0.79 -0.34 1.15 | 1.23 -0.21 -0.16 | -0.33 0.00 -0.43 | -0.51 -0.48 0.63 | -0.54 0.40 -0.36 |
| Se6 | 0.07 -0.09 -0.26 | -0.22 -1.92 0.10 | -0.38 -1.05 -0.99 | 0.10 0.07 -0.61 | -0.31 -0.07 0.71 | 0.13 0.45 -0.13 |
| Se7 | 0.35 0.48 -0.30 | 0.35 2.40 -0.68 | -0.22 0.59 1.41 | 0.14 0.07 0.10 | 0.17 0.00 -0.65 | 0.31 -0.03 -0.04 |
| Se8 | -1.59 0.75 -0.22 | -0.24 0.88 -0.09 | -0.65 0.06 0.17 | -0.03 0.41 0.71 | -0.08 0.75 -0.90 | -0.22 0.14 0.41 |
| Se9 | 1.58 -0.71 0.20 | 0.22 -0.91 0.04 | 0.62 -0.04 -0.20 | 0.02 -0.42 -0.70 | 0.09 -0.74 0.92 | 0.21 -0.15 -0.41 |
| Se10 | -0.36 -0.43 0.30 | -0.33 -2.39 0.73 | 0.25 -0.55 -1.41 | -0.14 -0.08 -0.16 | -0.15 0.01 0.63 | -0.32 0.02 0.05 |
| Se11 | -0.06 0.10 0.28 | 0.19 1.98 -0.14 | 0.41 1.08 0.98 | -0.10 -0.08 0.61 | 0.32 0.06 -0.69 | -0.14 -0.44 0.15 |
| Se12 | -1.43 0.34 -0.54 | -0.81 0.34 -1.17 | -1.23 0.16 0.19 | 0.34 -0.01 0.47 | 0.49 0.47 -0.63 | 0.54 -0.37 0.36 |
| Sr1 | 0.51 0.45 -0.35 | -0.19 1.34 0.04 | 0.03 0.01 -0.11 | -0.03 0.62 -0.57 | 0.02 0.12 0.33 | 0.18 0.08 -0.08 |
| Sr2 | -0.49 1.01 -0.78 | -0.62 0.13 -0.38 | -0.23 -0.50 -0.24 | 0.38 0.01 -0.51 | -0.19 0.37 0.36 | 0.57 -0.05 0.25 |
| Sr3 | 0.98 -1.38 0.35 | 0.91 0.12 -0.03 | -0.38 -0.04 1.04 | -0.08 -0.17 -0.03 | -0.10 -0.29 0.26 | -0.63 0.31 0.01 |
| Sr4 | 0.08 -0.68 0.11 | 0.03 -1.65 -0.38 | -0.46 -0.09 0.64 | 0.33 -0.63 0.06 | 0.37 -0.07 -0.09 | 0.18 0.07 0.06 |
| Cd1 | 0.14 0.50 -0.40 | -0.19 -0.02 -0.58 | -0.45 0.30 -1.29 | 0.42 -0.18 -0.10 | -0.45 0.33 0.16 | 0.21 -0.25 0.37 |
| Cd2 | -0.11 -0.49 0.37 | 0.22 -0.06 0.64 | 0.43 -0.40 1.34 | -0.43 0.23 0.09 | 0.44 -0.35 -0.18 | -0.17 0.25 -0.42 |
| Cd3 | -0.98 0.00 0.36 | 0.03 -1.13 0.11 | -0.40 -0.70 -0.17 | 0.22 0.12 0.18 | 0.27 0.15 -0.03 | 0.09 0.28 0.11 |
| Cd4 | 0.98 0.00 -0.37 | -0.02 1.12 -0.19 | 0.41 0.71 0.07 | -0.19 -0.12 -0.15 | -0.25 -0.15 0.04 | -0.06 -0.29 -0.10 |
| Eu1 | -0.48 -0.48 0.40 | 0.14 -1.26 -0.03 | -0.08 0.00 0.16 | 0.02 -0.64 0.62 | -0.03 -0.10 -0.30 | -0.20 -0.05 0.14 |
| Eu2 | -0.07 0.67 -0.16 | -0.02 1.62 0.43 | 0.49 0.11 -0.62 | -0.33 0.65 -0.16 | -0.40 0.07 0.09 | -0.19 -0.09 -0.08 |
| Eu3 | -0.94 1.40 -0.39 | -0.88 -0.19 0.13 | 0.42 -0.01 -1.05 | 0.11 0.18 -0.05 | 0.12 0.29 -0.27 | 0.66 -0.32 -0.04 |
| Eu4 | 0.46 -1.03 0.84 | 0.59 -0.04 0.34 | 0.22 0.53 0.33 | -0.39 -0.04 0.52 | 0.18 -0.37 -0.36 | -0.63 0.07 -0.24 |

They add this to e, in C/m²:

```
 0.007  -0.003  -0.002   0.001  -0.001   0.001
-0.004  -0.003  -0.006   0.002   0.002   0.003
-0.005   0.004   0.012  -0.006   0.002  -0.002
```

So the whole tensor is:

```
 0.008  -0.002  -0.003   0.001   0.000  -0.001
-0.006  -0.004  -0.005   0.001   0.001   0.003
-0.004   0.004   0.012  -0.008   0.002  -0.002
```

Its largest entry has a size of 0.01 ± 0.01 C/m². None of the tests changes it in these digits.

The same shifts lower the elastic constants by ΛᵀΦ⁻¹Λ/V, from a mean of 216.6 GPa for C₁₁, C₂₂ and C₃₃ with the atoms held to 103.4. At zero field, in GPa, they are:

```
106.6   41.5   48.6    5.0    4.9   16.4
 41.5   99.6   55.4  -17.2    5.3   15.3
 48.6   55.4  104.1   -2.3   11.5    2.6
  5.0  -17.2   -2.3   41.1    2.7    5.5
  4.9    5.3   11.5    2.7   33.7    7.2
 16.4   15.3    2.6    5.5    7.2   28.3
```

The response to a stress is d = e C⁻¹, in pC/N:

```
 0.13  -0.02  -0.08   0.01   0.02  -0.09
-0.06  -0.04   0.00  -0.01   0.02   0.16
-0.09  -0.06   0.18  -0.20   0.03   0.04
```

Over all directions, the largest longitudinal coefficient, the charge on two faces for a force across them, is 0.2 ± 0.1 pC/N, along (-0.06, -0.25, 0.97). None of the tests changes it in these digits. The strained cells' mesh, cutoff and step weren't tested, and aren't in these error bars. In Kelvin's form, which doubles the shear constants, the lowest eigenvalue of the elastic constants is 25.7 GPa.

The log of the vibrations tells of the spins and the U.

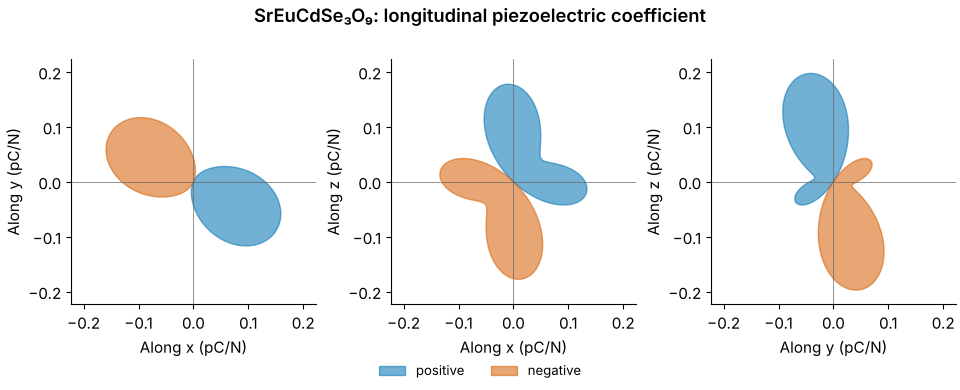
The longitudinal piezoelectric coefficient of ordering F1-1 (P1) in the three Cartesian planes. The distance from the centre is its size along that direction, and the colour its sign. A plane that looks empty has almost none.

#### Polarisation

The point group 1 is polar. A polarisation has a meaning only against a non-polar reference, and the nearest centrosymmetric arrangement that was found in this cell needs an atom to move by 2.08 Å, so none is given.

#### Second harmonics

The second-harmonic coefficients weren't calculated, since third-order perturbation theory was used only without spin.

### Ordering F1-107 (P1)

#### Strained cells

The point group 1 has no inversion centre, so a strain can polarise the crystal. The relaxed cell was strained in each of the six ways, in both senses, with the atoms held at their fractional places. Each cell gave its polarisation as a Berry phase, its stress and its forces, in r²SCAN+rVV10 with a Hubbard U of 8.93 eV on Eu in our DFT code, on a mesh of 3×3×3 k-points. Shears are engineering strains, and a positive stress is a tension. The phases are along the cell's three vectors, in cycles, and only their changes mean anything. For each cell our DFT code printed the axis, the mesh, and the electronic, ionic and total phases, and returned the stress in GPa, as xx, yy, zz, yz, xz and xy, and the forces in eV/Å:

```
strain xx +1%
b1 3×3×3 0.53248070 303.48078301 304.01326371
b2 3×3×3 0.58366958 305.37482142 305.95849100
b3 3×3×3 -0.05341902 292.07634250 292.02292348
stress 1.9300 0.7159 0.7537 -0.0983 0.1629 0.1298
O1 -0.10305 -0.06246 0.07416
O2 0.05178 -0.01762 -0.01756
O3 0.26865 -0.06786 0.07976
O4 -0.04580 0.01940 0.01074
O5 -0.12860 -0.09925 -0.01203
O6 0.08758 0.07225 -0.06058
O7 0.13456 0.10449 0.02206
O8 0.04787 0.00926 -0.00200
O9 0.10129 -0.02251 0.07480
O10 -0.29402 0.07238 -0.07824
O11 -0.03999 -0.00801 0.00462
O12 -0.11609 0.02291 -0.08637
O13 -0.11241 -0.07499 0.06144
O14 0.03619 -0.00679 -0.01132
O15 0.29041 -0.06757 0.07501
O16 -0.04174 0.00474 0.02767
O17 -0.12249 -0.09957 -0.03056
O18 0.10771 0.05469 -0.07769
O19 0.12219 0.07820 -0.00526
O20 0.02900 -0.00155 -0.00377
O21 0.11371 -0.01996 0.09090
O22 -0.26372 0.07596 -0.08199
O23 -0.02609 -0.01566 -0.00763
O24 -0.09114 0.01362 -0.08270
O25 -0.09136 -0.02561 0.05648
O26 0.01984 -0.00676 -0.00824
O27 0.27396 -0.07747 0.05039
O28 -0.01118 0.00753 0.00602
O29 -0.13113 -0.10814 -0.01107
O30 0.09259 0.03179 -0.05516
O31 0.11126 0.10862 0.02913
O32 0.03848 0.02072 0.00221
O33 0.07073 -0.00715 0.06367
O34 -0.30096 0.07510 -0.05260
O35 -0.04578 -0.00799 0.00248
O36 -0.06862 0.01046 -0.05644
Se1 0.26774 0.05862 -0.00722
Se2 0.22611 -0.19732 0.02506
Se3 -0.19394 0.19944 -0.02872
Se4 -0.26812 -0.05212 0.01554
Se5 0.26007 0.04781 -0.01429
Se6 0.18107 -0.21088 0.02984
Se7 -0.19177 0.21608 -0.03016
Se8 -0.27846 -0.03279 -0.00256
Se9 0.27514 0.02316 0.02633
Se10 0.24357 -0.20766 0.04794
Se11 -0.20876 0.20979 -0.03783
Se12 -0.25444 -0.03882 -0.02800
Sr1 0.05220 -0.01268 0.01801
Sr2 -0.03720 0.01211 -0.02080
Sr3 0.02597 -0.01547 0.02416
Sr4 -0.02060 0.02108 0.03697
Cd1 -0.01994 0.02321 0.00860
Cd2 0.02705 -0.00804 -0.00832
Cd3 -0.04236 -0.00998 -0.03550
Cd4 0.01720 0.00480 0.04326
Eu1 0.00842 -0.02577 -0.02514
Eu2 -0.02592 0.01549 -0.02902
Eu3 -0.01599 0.01511 0.01346
Eu4 0.00928 -0.02034 -0.01200

strain xx -1%
b1 3×3×3 0.53309816 303.48078301 304.01388117
b2 3×3×3 0.58465910 305.37482142 305.95948052
b3 3×3×3 -0.05346333 292.07634250 292.02287917
stress -2.0591 -0.7588 -0.8103 0.1108 -0.1729 -0.1304
O1 0.09739 0.06485 -0.07608
O2 -0.05245 0.01944 0.01441
O3 -0.28976 0.07735 -0.08971
O4 0.04693 -0.01938 -0.01012
O5 0.13195 0.10008 0.01299
O6 -0.08127 -0.07592 0.06226
O7 -0.13721 -0.10688 -0.02404
O8 -0.05256 -0.01279 0.00114
O9 -0.10223 0.02371 -0.08076
O10 0.31818 -0.08310 0.08913
O11 0.04259 0.01187 -0.00366
O12 0.11676 -0.02428 0.09233
O13 0.10997 0.08023 -0.06394
O14 -0.03795 0.00804 0.01154
O15 -0.31399 0.07953 -0.08549
O16 0.04329 -0.00534 -0.03215
O17 0.12495 0.10152 0.03179
O18 -0.10261 -0.05560 0.08024
O19 -0.12478 -0.07998 0.00505
O20 -0.03478 -0.00023 0.00385
O21 -0.11748 0.02303 -0.09495
O22 0.28651 -0.08716 0.09215
O23 0.02906 0.02015 0.00945
O24 0.08972 -0.01567 0.08575
O25 0.08496 0.02590 -0.05867
O26 -0.02074 0.00551 0.01047
O27 -0.29861 0.08924 -0.05843
O28 0.01094 -0.00726 -0.00347
O29 0.13360 0.11212 0.01294
O30 -0.08922 -0.03126 0.05764
O31 -0.11260 -0.10972 -0.02958
O32 -0.04028 -0.02700 -0.00499
O33 -0.06827 0.00960 -0.06620
O34 0.32875 -0.08618 0.06309
O35 0.05169 0.01032 -0.00361
O36 0.06865 -0.01536 0.05711
Se1 -0.26806 -0.06314 0.00683
Se2 -0.24711 0.20908 -0.03577
Se3 0.21222 -0.21450 0.03726
Se4 0.26825 0.05922 -0.01632
Se5 -0.26705 -0.05054 0.01689
Se6 -0.20021 0.22658 -0.03346
Se7 0.21412 -0.23236 0.03675
Se8 0.28199 0.03642 0.00609
Se9 -0.27666 -0.02678 -0.03072
Se10 -0.26980 0.22247 -0.05779
Se11 0.23137 -0.22345 0.04278
Se12 0.26165 0.03956 0.03235
Sr1 -0.05803 0.01516 -0.01599
Sr2 0.04244 -0.01358 0.02064
Sr3 -0.03187 0.01544 -0.02526
Sr4 0.02158 -0.01885 -0.03992
Cd1 0.02118 -0.02354 -0.00885
Cd2 -0.02941 0.00546 0.01139
Cd3 0.04878 0.00951 0.03548
Cd4 -0.02194 -0.00343 -0.04383
Eu1 -0.01067 0.02401 0.02796
Eu2 0.03012 -0.01663 0.02776
Eu3 0.01729 -0.01149 -0.01546
Eu4 -0.00934 0.01600 0.01367

strain yy +1%
b1 3×3×3 0.53305626 303.48078301 304.01383927
b2 3×3×3 0.58384324 305.37482142 305.95866467
b3 3×3×3 -0.05352561 292.07634250 292.02281689
stress 0.7137 2.1574 0.8209 -0.1038 0.0389 0.3080
O1 -0.05685 -0.04508 0.07717
O2 0.02185 -0.00227 -0.05843
O3 0.04791 -0.05403 0.00202
O4 -0.02376 -0.01795 0.07033
O5 -0.13259 -0.24015 0.00726
O6 0.10648 0.09430 -0.08828
O7 0.13141 0.22461 0.00641
O8 -0.00599 -0.30272 -0.08023
O9 0.03500 0.02498 0.02091
O10 -0.04487 0.04797 0.00099
O11 0.00134 0.29294 0.08885
O12 -0.03427 -0.02533 -0.01497
O13 -0.10647 -0.08571 0.07844
O14 0.01245 0.00925 -0.04308
O15 0.04552 -0.05759 0.00714
O16 -0.01909 0.01252 0.03529
O17 -0.13296 -0.23192 -0.01569
O18 0.05543 0.03183 -0.07429
O19 0.12739 0.21750 -0.03737
O20 -0.00672 -0.28632 -0.09372
O21 0.03470 0.03003 0.01646
O22 -0.04821 0.05070 -0.00290
O23 0.00465 0.28719 0.08362
O24 -0.02782 -0.03104 -0.00893
O25 -0.07902 -0.05381 0.09848
O26 0.01229 -0.01643 -0.04317
O27 0.02344 -0.04829 -0.00275
O28 -0.00443 0.01699 0.02914
O29 -0.12275 -0.19933 0.00666
O30 0.07418 0.06616 -0.10361
O31 0.12759 0.23542 0.02099
O32 0.00263 -0.28030 -0.11413
O33 0.02698 0.01102 0.01955
O34 -0.01456 0.05990 0.00047
O35 0.00643 0.26429 0.12721
O36 -0.03169 -0.01686 -0.02811
Se1 0.11622 -0.26474 -0.12401
Se2 -0.06466 -0.33018 -0.07412
Se3 0.07641 0.35592 0.05003
Se4 -0.13839 0.22462 0.14753
Se5 0.12398 -0.23431 -0.15342
Se6 -0.08090 -0.36394 -0.01288
Se7 0.06279 0.33913 0.01452
Se8 -0.09775 0.29280 0.11384
Se9 0.11310 -0.25619 -0.14314
Se10 -0.09303 -0.35443 0.01221
Se11 0.09864 0.35462 0.02003
Se12 -0.11309 0.25087 0.15218
Sr1 -0.00854 0.01996 -0.02056
Sr2 0.00973 -0.02431 0.01606
Sr3 -0.01129 0.03002 -0.02180
Sr4 -0.03286 0.00875 -0.03473
Cd1 -0.04996 -0.00676 -0.00999
Cd2 0.04855 0.00425 0.02243
Cd3 0.00872 -0.02675 0.00695
Cd4 -0.01049 0.03570 -0.00412
Eu1 0.02125 0.00305 0.03160
Eu2 0.00844 -0.03686 0.02698
Eu3 -0.03215 0.01329 -0.04065
Eu4 0.03961 -0.01696 0.03729

strain yy -1%
b1 3×3×3 0.53249684 303.48078301 304.01327985
b2 3×3×3 0.58449801 305.37482142 305.95931944
b3 3×3×3 -0.05336427 292.07634250 292.02297824
stress -0.7612 -2.3222 -0.8722 0.1089 -0.0442 -0.3343
O1 0.05891 0.04477 -0.07838
O2 -0.02341 0.00801 0.05516
O3 -0.05007 0.05282 0.00025
O4 0.02564 0.01368 -0.06945
O5 0.14772 0.25846 -0.00729
O6 -0.11154 -0.09639 0.09121
O7 -0.14507 -0.24116 -0.00789
O8 0.00735 0.33595 0.09188
O9 -0.03577 -0.03357 -0.02248
O10 0.04663 -0.04687 -0.00263
O11 -0.00333 -0.32428 -0.10125
O12 0.03389 0.03423 0.01506
O13 0.11330 0.08776 -0.08013
O14 -0.01415 -0.00358 0.04300
O15 -0.04721 0.05806 -0.00612
O16 0.02219 -0.01712 -0.03878
O17 0.14725 0.24987 0.01685
O18 -0.05746 -0.03031 0.07499
O19 -0.14178 -0.23637 0.04045
O20 0.00589 0.31800 0.10779
O21 -0.03763 -0.03782 -0.01444
O22 0.05218 -0.05011 0.00060
O23 -0.00588 -0.31745 -0.09447
O24 0.02733 0.03856 0.00692
O25 0.08209 0.05164 -0.10017
O26 -0.01425 0.02072 0.04460
O27 -0.02466 0.04815 0.00491
O28 0.00448 -0.02229 -0.02586
O29 0.13638 0.21854 -0.00629
O30 -0.07942 -0.06336 0.10571
O31 -0.14176 -0.25500 -0.02296
O32 -0.00006 0.30535 0.12637
O33 -0.02567 -0.02003 -0.01736
O34 0.01413 -0.06066 0.00084
O35 -0.00740 -0.28925 -0.14390
O36 0.03134 0.02536 0.02394
Se1 -0.11432 0.29295 0.13538
Se2 0.07867 0.35146 0.07327
Se3 -0.08987 -0.37942 -0.05011
Se4 0.13729 -0.24451 -0.16364
Se5 -0.12768 0.25678 0.17154
Se6 0.09174 0.38634 0.01640
Se7 -0.07203 -0.36231 -0.01353
Se8 0.09736 -0.32288 -0.12252
Se9 -0.11097 0.28313 0.15528
Se10 0.10672 0.37677 -0.01985
Se11 -0.11283 -0.37626 -0.01967
Se12 0.11770 -0.28203 -0.16524
Sr1 0.00749 -0.02380 0.02338
Sr2 -0.00845 0.02972 -0.01710
Sr3 0.00918 -0.03753 0.02302
Sr4 0.02885 -0.00741 0.03726
Cd1 0.04868 0.01040 0.01263
Cd2 -0.04513 -0.00718 -0.02330
Cd3 -0.00503 0.03243 -0.00810
Cd4 0.00785 -0.04197 0.00530
Eu1 -0.01993 -0.00593 -0.03415
Eu2 -0.00715 0.04419 -0.03057
Eu3 0.03040 -0.01024 0.04365
Eu4 -0.03872 0.01299 -0.04004

strain zz +1%
b1 3×3×3 0.53262526 303.48078301 304.01340827
b2 3×3×3 0.58517299 305.37482142 305.95999441
b3 3×3×3 -0.05338756 292.07634250 292.02295495
stress 0.7570 0.8220 2.1844 -0.2017 0.1434 0.0400
O1 -0.08850 -0.07107 0.13308
O2 0.05557 0.08814 -0.30372
O3 0.02537 -0.03187 0.00560
O4 -0.04354 -0.09612 0.28603
O5 -0.00772 -0.00811 -0.01161
O6 0.07922 0.06963 -0.10878
O7 0.00750 0.00959 0.01889
O8 -0.02317 -0.05384 -0.04848
O9 0.13751 -0.01994 0.26033
O10 -0.02899 0.02892 -0.00321
O11 0.02022 0.06598 0.05852
O12 -0.13607 0.02276 -0.22522
O13 -0.07748 -0.06608 0.09551
O14 0.03268 0.07938 -0.35782
O15 0.02392 -0.02415 0.00083
O16 -0.06104 -0.09471 0.33161
O17 -0.00731 -0.02005 -0.02781
O18 0.09173 0.06800 -0.13665
O19 0.00594 -0.00060 0.00683
O20 -0.02117 -0.06018 -0.05420
O21 0.14270 -0.02962 0.23506
O22 -0.02113 0.03081 -0.01525
O23 0.00781 0.06304 0.05065
O24 -0.14271 0.01722 -0.27397
O25 -0.08393 -0.07263 0.14066
O26 0.02672 0.10301 -0.36566
O27 0.01823 -0.01631 0.00948
O28 0.00138 -0.05758 0.39625
O29 0.00320 -0.00459 -0.00601
O30 0.08664 0.07845 -0.14775
O31 0.00573 0.01312 0.02933
O32 0.00653 -0.10874 -0.07324
O33 0.11800 -0.01351 0.21858
O34 -0.00684 0.01886 -0.00136
O35 0.01364 0.09213 0.07512
O36 -0.11915 0.04320 -0.23370
Se1 0.26794 -0.04306 0.08476
Se2 0.07534 0.03376 -0.35464
Se3 -0.09330 -0.01946 0.35613
Se4 -0.22531 0.08258 -0.03323
Se5 0.21779 -0.11552 0.03504
Se6 0.10275 0.00938 -0.37295
Se7 -0.07302 -0.02245 0.37654
Se8 -0.26460 0.04024 -0.06560
Se9 0.23919 -0.03441 0.02296
Se10 0.03920 0.00914 -0.40690
Se11 -0.06725 -0.02907 0.41935
Se12 -0.24973 0.04087 -0.01889
Sr1 -0.02202 0.03631 0.02256
Sr2 0.02062 -0.02981 -0.01572
Sr3 -0.00862 0.01670 0.02886
Sr4 -0.00040 -0.02218 -0.00569
Cd1 -0.01656 -0.00900 0.00743
Cd2 -0.00419 0.02484 0.00748
Cd3 -0.00421 -0.02296 -0.04900
Cd4 -0.00658 0.01032 0.04127
Eu1 0.01431 0.02833 -0.00538
Eu2 0.00980 -0.01339 -0.03168
Eu3 -0.01603 -0.01684 0.01189
Eu4 0.02334 0.00315 -0.01260

strain zz -1%
b1 3×3×3 0.53295115 303.48078301 304.01373416
b2 3×3×3 0.58315309 305.37482142 305.95797451
b3 3×3×3 -0.05349429 292.07634250 292.02284822
stress -0.8070 -0.8711 -2.3501 0.2243 -0.1508 -0.0438
O1 0.09174 0.07726 -0.13673
O2 -0.06273 -0.10131 0.33430
O3 -0.02251 0.03355 -0.00230
O4 0.04941 0.11264 -0.31489
O5 0.00851 0.00661 0.01246
O6 -0.08124 -0.07479 0.11157
O7 -0.00737 -0.00859 -0.01998
O8 0.02754 0.05196 0.04837
O9 -0.14965 0.02280 -0.28056
O10 0.02689 -0.03058 0.00157
O11 -0.02547 -0.06449 -0.05822
O12 0.14528 -0.02545 0.23972
O13 0.08062 0.07114 -0.09704
O14 -0.03894 -0.09129 0.39548
O15 -0.02226 0.02708 -0.00013
O16 0.07116 0.10789 -0.37252
O17 0.00747 0.01918 0.02788
O18 -0.09581 -0.07331 0.14110
O19 -0.00642 0.00181 -0.00773
O20 0.02292 0.05962 0.05512
O21 -0.15563 0.03427 -0.24790
O22 0.01984 -0.03388 0.01280
O23 -0.01158 -0.05989 -0.04933
O24 0.15504 -0.02112 0.29360
O25 0.08734 0.07862 -0.14571
O26 -0.03044 -0.12039 0.40941
O27 -0.01575 0.01774 -0.00718
O28 -0.00354 0.06851 -0.43904
O29 -0.00341 0.00397 0.00762
O30 -0.09237 -0.08351 0.15327
O31 -0.00561 -0.01097 -0.02956
O32 -0.00201 0.10782 0.07034
O33 -0.12781 0.01767 -0.23531
O34 0.00332 -0.01969 0.00072
O35 -0.01576 -0.09593 -0.07714
O36 0.12965 -0.05112 0.24774
Se1 -0.28298 0.04014 -0.09998
Se2 -0.08112 -0.04700 0.38394
Se3 0.10141 0.02725 -0.39034
Se4 0.23479 -0.08110 0.04551
Se5 -0.23282 0.12271 -0.04433
Se6 -0.11428 -0.01567 0.41550
Se7 0.08308 0.03069 -0.41679
Se8 0.28184 -0.03696 0.07957
Se9 -0.25083 0.03003 -0.03120
Se10 -0.03900 -0.01698 0.45014
Se11 0.07148 0.04046 -0.46420
Se12 0.26934 -0.04111 0.02677
Sr1 0.02297 -0.03832 -0.02235
Sr2 -0.02096 0.03327 0.01766
Sr3 0.00750 -0.02165 -0.03265
Sr4 -0.00038 0.02360 0.00801
Cd1 0.01860 0.00684 -0.00574
Cd2 0.00457 -0.02471 -0.00746
Cd3 0.00664 0.02561 0.05412
Cd4 0.00548 -0.01128 -0.04622
Eu1 -0.01735 -0.02970 0.00435
Eu2 -0.01049 0.01712 0.03279
Eu3 0.01796 0.01833 -0.01213
Eu4 -0.02590 -0.00541 0.01320

strain yz +2%
b1 3×3×3 0.53355261 303.48078301 304.01433562
b2 3×3×3 0.58338940 305.37482142 305.95821082
b3 3×3×3 -0.05222140 292.07634250 292.02412111
stress -0.2279 -0.2568 -0.4687 1.5096 0.0618 0.0580
O1 0.15545 0.16942 -0.18635
O2 -0.03925 -0.12178 0.20668
O3 -0.08086 0.03669 -0.09265
O4 0.03336 0.15226 -0.24833
O5 0.06670 0.03474 -0.04021
O6 -0.18294 -0.19930 0.18212
O7 -0.04200 -0.00262 0.03808
O8 -0.02241 -0.18240 -0.12460
O9 -0.03246 0.06103 -0.06455
O10 0.08356 -0.02453 0.07312
O11 0.02080 0.21022 0.14300
O12 0.03418 -0.06200 0.06066
O13 0.16076 0.16794 -0.14832
O14 -0.02955 -0.09157 0.17116
O15 -0.08834 0.04346 -0.08463
O16 0.03979 0.07143 -0.18876
O17 0.02068 -0.01370 -0.03747
O18 -0.13921 -0.15238 0.16695
O19 -0.09423 -0.10627 0.05124
O20 -0.03379 -0.22021 -0.13533
O21 -0.03784 0.06540 -0.07635
O22 0.08744 -0.03486 0.10577
O23 0.00590 0.17580 0.13734
O24 0.00829 -0.04466 0.04333
O25 0.13395 0.19861 -0.19884
O26 -0.02668 -0.08034 0.23603
O27 -0.06871 0.02809 -0.06801
O28 0.00766 0.06830 -0.12091
O29 0.03346 0.02193 -0.02102
O30 -0.13858 -0.20989 0.20167
O31 0.00581 0.05536 0.01756
O32 -0.00690 -0.23791 -0.20949
O33 -0.03300 0.05173 -0.07167
O34 0.06302 -0.03143 0.06664
O35 0.04653 0.28026 0.20086
O36 0.07409 -0.08078 0.13464
Se1 -0.20001 -0.26865 -0.04599
Se2 -0.14098 -0.10547 0.09203
Se3 0.11627 0.05491 -0.02480
Se4 0.23070 0.36209 0.10446
Se5 -0.25836 -0.35305 -0.22410
Se6 -0.09638 -0.01279 -0.02911
Se7 0.09808 -0.02279 -0.03173
Se8 0.18654 0.23939 0.07040
Se9 -0.20317 -0.29025 -0.04194
Se10 -0.00423 0.09139 -0.01804
Se11 0.06390 0.00310 -0.03876
Se12 0.22656 0.30147 0.05642
Sr1 -0.02768 -0.02930 0.01826
Sr2 0.02425 0.02119 -0.02389
Sr3 -0.01958 -0.03310 0.01405
Sr4 -0.01829 -0.07179 0.00169
Cd1 -0.00068 -0.03219 0.02574
Cd2 0.02308 0.04491 -0.00330
Cd3 0.03084 0.00761 0.00567
Cd4 -0.04411 -0.00621 -0.00244
Eu1 0.01447 0.07293 0.00620
Eu2 0.02462 0.03914 -0.01743
Eu3 -0.00733 -0.08214 0.01849
Eu4 -0.00321 0.07356 -0.03131

strain yz -2%
b1 3×3×3 0.53202325 303.48078301 304.01280626
b2 3×3×3 0.58488760 305.37482142 305.95970902
b3 3×3×3 -0.05461382 292.07634250 292.02172869
stress 0.1904 0.1685 0.3818 -1.5025 -0.0527 -0.0699
O1 -0.14199 -0.16305 0.17142
O2 0.03725 0.11495 -0.20476
O3 0.08056 -0.03849 0.09447
O4 -0.03076 -0.14084 0.23725
O5 -0.06578 -0.03908 0.03928
O6 0.16812 0.18943 -0.16684
O7 0.04154 0.00690 -0.03764
O8 0.02648 0.19659 0.13128
O9 0.03207 -0.06563 0.05724
O10 -0.08291 0.02562 -0.07424
O11 -0.02528 -0.22797 -0.15097
O12 -0.03406 0.06512 -0.05393
O13 -0.14599 -0.15902 0.13528
O14 0.02738 0.08773 -0.16254
O15 0.08728 -0.04275 0.08753
O16 -0.03600 -0.06578 0.18373
O17 -0.01996 0.01046 0.03582
O18 0.12725 0.14850 -0.15330
O19 0.09195 0.10887 -0.05196
O20 0.03458 0.23953 0.14537
O21 0.03476 -0.06708 0.07234
O22 -0.08529 0.03554 -0.10830
O23 -0.00875 -0.18820 -0.14321
O24 -0.00864 0.04631 -0.03899
O25 -0.12079 -0.19082 0.18166
O26 0.02510 0.07288 -0.22962
O27 0.06846 -0.02853 0.06962
O28 -0.00779 -0.06403 0.12021
O29 -0.03494 -0.02621 0.01989
O30 0.12264 0.20262 -0.18357
O31 -0.00598 -0.05156 -0.01445
O32 0.00826 0.25915 0.21881
O33 0.03197 -0.05162 0.06521
O34 -0.06531 0.03121 -0.06714
O35 -0.04681 -0.31083 -0.21849
O36 -0.07076 0.07701 -0.12678
Se1 0.18971 0.27535 0.06108
Se2 0.13852 0.09644 -0.08289
Se3 -0.11275 -0.05086 0.01816
Se4 -0.21762 -0.37396 -0.12338
Se5 0.23992 0.37955 0.24466
Se6 0.09136 0.00965 0.03724
Se7 -0.09165 0.02522 0.02655
Se8 -0.17626 -0.24653 -0.08150
Se9 0.19260 0.29685 0.05847
Se10 0.00559 -0.09441 0.01614
Se11 -0.06269 0.00348 0.03167
Se12 -0.20755 -0.31302 -0.07512
Sr1 0.02692 0.03160 -0.01613
Sr2 -0.02437 -0.02294 0.02326
Sr3 0.01891 0.03376 -0.01306
Sr4 0.01638 0.07340 0.00600
Cd1 0.00339 0.02764 -0.02220
Cd2 -0.02287 -0.04235 0.00151
Cd3 -0.02974 -0.00732 -0.00278
Cd4 0.04436 0.00811 0.00009
Eu1 -0.01549 -0.07462 -0.01584
Eu2 -0.02476 -0.04113 0.01355
Eu3 0.00792 0.08324 -0.01082
Eu4 0.00227 -0.07407 0.02564

strain xz +2%
b1 3×3×3 0.53344210 303.48078301 304.01422511
b2 3×3×3 0.58390062 305.37482142 305.95872205
b3 3×3×3 -0.05289734 292.07634250 292.02344516
stress 0.2874 0.0600 0.2398 0.0699 1.4713 -0.1147
O1 0.15367 0.14957 -0.21083
O2 -0.05021 -0.03763 0.09315
O3 0.14328 -0.05617 0.06070
O4 0.04082 0.03142 -0.08450
O5 -0.02585 0.02501 -0.05719
O6 -0.11178 -0.15953 0.17402
O7 0.04356 -0.01471 0.05599
O8 -0.01697 0.00935 -0.03742
O9 0.20212 -0.02428 0.30980
O10 -0.12788 0.05085 -0.06955
O11 0.01810 -0.00484 0.03096
O12 -0.21367 0.02400 -0.29578
O13 0.11765 0.14793 -0.16480
O14 -0.04459 -0.02662 0.09089
O15 0.12131 -0.03370 0.05729
O16 0.07095 0.04269 -0.11745
O17 -0.06435 -0.00476 -0.05342
O18 -0.16324 -0.13665 0.20959
O19 -0.00893 -0.05075 0.04054
O20 -0.01941 -0.00932 -0.03694
O21 0.22623 -0.02098 0.30865
O22 -0.15814 0.06485 -0.06085
O23 0.02281 -0.02421 -0.00383
O24 -0.22573 0.01074 -0.34109
O25 0.13241 0.13213 -0.18302
O26 -0.04523 -0.03505 0.02605
O27 0.11368 -0.03597 0.07849
O28 0.03429 0.01544 0.02244
O29 -0.02849 -0.02300 -0.01710
O30 -0.13500 -0.13718 0.19595
O31 0.07077 0.04397 0.04439
O32 -0.02652 0.01640 0.03205
O33 0.18443 -0.01980 0.28594
O34 -0.12582 0.01357 -0.04595
O35 0.01985 0.03497 0.02488
O36 -0.16642 0.05458 -0.27526
Se1 0.01397 -0.17587 0.59735
Se2 -0.00187 -0.13802 0.16381
Se3 -0.00881 0.10949 -0.17766
Se4 0.01282 0.20542 -0.50510
Se5 -0.00012 -0.23802 0.48972
Se6 0.02241 -0.10052 0.21372
Se7 0.00253 0.10382 -0.17549
Se8 -0.03314 0.16272 -0.59627
Se9 0.05418 -0.16876 0.53650
Se10 0.05929 -0.04311 0.02717
Se11 -0.03684 0.09382 -0.08925
Se12 -0.06497 0.20244 -0.56154
Sr1 -0.00623 0.01158 -0.03301
Sr2 0.00298 -0.01325 0.03164
Sr3 -0.00011 0.03128 -0.01717
Sr4 0.07430 0.02622 -0.00250
Cd1 0.02502 0.03714 -0.03967
Cd2 -0.02936 -0.03159 0.00774
Cd3 0.00764 -0.03639 0.00601
Cd4 0.00842 0.01709 -0.02515
Eu1 -0.06147 -0.02517 0.02830
Eu2 -0.00982 -0.03437 0.01193
Eu3 0.03545 0.02632 -0.03144
Eu4 -0.02400 -0.03463 0.05354

strain xz -2%
b1 3×3×3 0.53216006 303.48078301 304.01294307
b2 3×3×3 0.58440342 305.37482142 305.95922485
b3 3×3×3 -0.05400942 292.07634250 292.02233308
stress -0.3843 -0.1056 -0.3495 -0.0443 -1.5023 0.1092
O1 -0.14121 -0.13422 0.19630
O2 0.05425 0.03353 -0.09252
O3 -0.14668 0.06368 -0.06370
O4 -0.04470 -0.02634 0.08277
O5 0.02465 -0.02975 0.05685
O6 0.10405 0.14521 -0.16286
O7 -0.04256 0.01849 -0.05470
O8 0.02043 -0.01160 0.03639
O9 -0.22201 0.03223 -0.34723
O10 0.13218 -0.05816 0.07322
O11 -0.02267 0.00692 -0.03064
O12 0.23574 -0.03159 0.33068
O13 -0.10614 -0.13388 0.15555
O14 0.04810 0.02380 -0.08896
O15 -0.12594 0.04284 -0.06228
O16 -0.07260 -0.03797 0.10899
O17 0.06351 0.00196 0.05159
O18 0.14929 0.12323 -0.19346
O19 0.01116 0.05456 -0.04053
O20 0.02056 0.00790 0.03745
O21 -0.25191 0.03050 -0.34252
O22 0.16395 -0.07489 0.06518
O23 -0.02595 0.02728 0.00477
O24 0.24362 -0.01773 0.37527
O25 -0.12148 -0.12092 0.16974
O26 0.04825 0.03044 -0.02566
O27 -0.11445 0.04222 -0.08374
O28 -0.03827 -0.01230 -0.01767
O29 0.02483 0.02092 0.01434
O30 0.12060 0.12579 -0.18136
O31 -0.06903 -0.04082 -0.04199
O32 0.03138 -0.01931 -0.03329
O33 -0.19795 0.02799 -0.31413
O34 0.12445 -0.01901 0.05519
O35 -0.02254 -0.03395 -0.02497
O36 0.18055 -0.06872 0.30206
Se1 -0.04707 0.16610 -0.61943
Se2 -0.00466 0.13838 -0.16918
Se3 0.01727 -0.11356 0.18014
Se4 0.01313 -0.19724 0.52313
Se5 -0.03352 0.23998 -0.50625
Se6 -0.03473 0.10439 -0.21154
Se7 0.00850 -0.10813 0.17916
Se8 0.07368 -0.15562 0.62060
Se9 -0.09093 0.16377 -0.55996
Se10 -0.06607 0.04372 -0.03789
Se11 0.04378 -0.09309 0.09545
Se12 0.10841 -0.19991 0.58299
Sr1 0.00956 -0.01169 0.02562
Sr2 -0.00693 0.01453 -0.02349
Sr3 0.00541 -0.03332 0.00822
Sr4 -0.07865 -0.03479 -0.00797
Cd1 -0.02495 -0.04486 0.03571
Cd2 0.03198 0.03683 -0.00145
Cd3 -0.01072 0.03765 0.00174
Cd4 -0.00179 -0.01659 0.01779
Eu1 0.06320 0.03291 -0.01852
Eu2 0.00248 0.03472 -0.00562
Eu3 -0.03761 -0.03306 0.02253
Eu4 0.02474 0.04056 -0.04590

strain xy +2%
b1 3×3×3 0.53196168 303.48078301 304.01274469
b2 3×3×3 0.58435059 305.37482142 305.95917201
b3 3×3×3 -0.05365346 292.07634250 292.02268904
stress 0.2187 0.5918 0.0623 0.0721 -0.1162 1.3157
O1 -0.12576 -0.14363 0.13498
O2 -0.02249 0.02605 -0.01616
O3 -0.17918 0.14615 -0.07247
O4 0.01426 -0.02698 0.00943
O5 -0.22555 -0.28682 0.04777
O6 0.15141 0.20629 -0.15367
O7 0.24363 0.28664 -0.03151
O8 -0.04559 -0.01018 -0.01419
O9 -0.02213 0.05932 -0.01823
O10 0.19009 -0.15294 0.07189
O11 0.04489 0.00595 0.02130
O12 0.01811 -0.07056 0.01174
O13 -0.16322 -0.20325 0.14059
O14 -0.00588 0.00901 -0.02618
O15 -0.19708 0.12891 -0.06208
O16 0.01912 -0.03555 0.01985
O17 -0.23582 -0.29561 0.01491
O18 0.10918 0.13428 -0.11339
O19 0.21066 0.24765 -0.07069
O20 -0.08373 -0.03960 -0.02816
O21 -0.02836 0.06948 -0.02189
O22 0.19190 -0.14523 0.08458
O23 0.05080 0.00476 0.00227
O24 0.00726 -0.05395 -0.00206
O25 -0.08198 -0.13991 0.11466
O26 -0.01064 0.01508 -0.02432
O27 -0.19890 0.13391 -0.04011
O28 0.00442 0.00303 0.02155
O29 -0.25627 -0.25791 0.00823
O30 0.09488 0.13093 -0.11660
O31 0.23992 0.31548 0.01032
O32 -0.03259 0.02776 -0.00162
O33 -0.01179 0.05365 -0.01266
O34 0.19560 -0.10127 0.02890
O35 0.06198 0.03668 0.05840
O36 0.05679 -0.07321 0.06933
Se1 0.06731 0.20359 -0.16513
Se2 -0.41549 -0.12570 -0.10491
Se3 0.45124 0.14206 0.07643
Se4 -0.08223 -0.24890 0.19115
Se5 0.07106 0.20597 -0.25109
Se6 -0.46491 -0.14363 -0.07811
Se7 0.41384 0.10893 0.06608
Se8 -0.02003 -0.17754 0.15050
Se9 0.01592 0.19662 -0.15675
Se10 -0.41523 -0.15514 -0.01272
Se11 0.44001 0.17794 0.06646
Se12 -0.05461 -0.17876 0.18771
Sr1 -0.03613 -0.02084 -0.02768
Sr2 0.03178 0.02008 0.03180
Sr3 -0.04031 -0.02170 -0.01696
Sr4 -0.00859 0.01324 0.00776
Cd1 -0.00814 -0.02686 0.01015
Cd2 0.04657 0.00395 0.00507
Cd3 0.01071 0.02150 0.02825
Cd4 -0.02012 -0.01303 -0.04904
Eu1 -0.00266 -0.02111 -0.00157
Eu2 0.04290 0.00957 0.01360
Eu3 -0.01661 0.00012 0.00475
Eu4 0.01572 0.02529 -0.02051

strain xy -2%
b1 3×3×3 0.53360623 303.48078301 304.01438924
b2 3×3×3 0.58398117 305.37482142 305.95880259
b3 3×3×3 -0.05321442 292.07634250 292.02312808
stress -0.3020 -0.6931 -0.1056 -0.0561 0.1076 -1.3505
O1 0.13354 0.15055 -0.14541
O2 0.02141 -0.02351 0.01354
O3 0.15987 -0.14183 0.06722
O4 -0.01383 0.02699 -0.00865
O5 0.24337 0.31690 -0.04914
O6 -0.16264 -0.21944 0.16746
O7 -0.26303 -0.31800 0.03096
O8 0.04124 0.00799 0.01291
O9 0.02239 -0.06200 0.01596
O10 -0.17036 0.14981 -0.06580
O11 -0.04111 -0.00288 -0.02017
O12 -0.01898 0.07244 -0.01026
O13 0.17945 0.21859 -0.15417
O14 0.00565 -0.00872 0.02468
O15 0.17598 -0.12295 0.05669
O16 -0.01726 0.03375 -0.02428
O17 0.25301 0.32495 -0.01347
O18 -0.11520 -0.13822 0.12223
O19 -0.22658 -0.27237 0.07559
O20 0.08001 0.03850 0.02841
O21 0.02606 -0.06954 0.02265
O22 -0.17093 0.13992 -0.07962
O23 -0.04807 0.00029 0.00105
O24 -0.00805 0.05466 0.00201
O25 0.08854 0.14346 -0.12405
O26 0.01099 -0.01499 0.02600
O27 0.18000 -0.13115 0.03449
O28 -0.00698 -0.00295 -0.01692
O29 0.27554 0.28902 -0.00934
O30 -0.10466 -0.13506 0.12751
O31 -0.25558 -0.34298 -0.01437
O32 0.03085 -0.03400 -0.00293
O33 0.01364 -0.05351 0.01180
O34 -0.17749 0.09844 -0.02112
O35 -0.05712 -0.03613 -0.05817
O36 -0.05726 0.07005 -0.06984
Se1 -0.07053 -0.21413 0.17477
Se2 0.41503 0.15944 0.09825
Se3 -0.45295 -0.18302 -0.07140
Se4 0.08782 0.26533 -0.20293
Se5 -0.08681 -0.21519 0.26328
Se6 0.46726 0.18652 0.07608
Se7 -0.41197 -0.15033 -0.05778
Se8 0.02386 0.18567 -0.15626
Se9 -0.01652 -0.20463 0.16332
Se10 0.41453 0.18924 -0.00034
Se11 -0.44264 -0.21632 -0.06090
Se12 0.06276 0.18240 -0.19567
Sr1 0.03922 0.03189 0.02957
Sr2 -0.03413 -0.02899 -0.03200
Sr3 0.04157 0.02897 0.01778
Sr4 0.01058 -0.01094 -0.00829
Cd1 0.01092 0.02614 -0.00806
Cd2 -0.04910 -0.00827 -0.00397
Cd3 -0.01106 -0.02844 -0.02915
Cd4 0.02032 0.02126 0.05012
Eu1 -0.00118 0.01998 0.00118
Eu2 -0.04459 -0.01641 -0.01754
Eu3 0.01964 0.00061 -0.00351
Eu4 -0.01848 -0.02687 0.01996
```

A change of one cycle is a polarisation of one electron's charge times that vector over the volume. For the strain zz the phases change by -0.00033, 0.00202, 0.00011 over 2%. Multiplying by the unstrained vectors, dividing by 894.66 Å³ and by the strain, and taking 1 e/Å² as 16.022 C/m² gives 0.005, 0.016, 0.001 C/m² along x, y and z. Here and below a 3×6 matrix has the polarisation along x, y and z as rows and the strains xx, yy, zz, yz, xz and xy as columns. With the atoms held, and averaged over the symmetry, the piezoelectric tensor e in C/m² is:

```
-0.009   0.002   0.005   0.006   0.005  -0.007
-0.008  -0.005   0.016  -0.005  -0.002   0.001
 0.000  -0.002   0.001   0.011   0.005  -0.002
```

Real atoms don't stay put. The strain's forces on them, Λ, shift them by Φ⁻¹Λ, where Φ is the force constants, and the Born charges turn those shifts into a polarisation. The shifts, in Å for a strain of 1, are the following for one atom of each site, along x, y and z:

| Site | xx | yy | zz | yz | xz | xy |
| --- | --- | --- | --- | --- | --- | --- |
| O1 | 0.36 -0.80 0.23 | 0.42 0.68 1.86 | 0.06 0.22 -0.01 | 0.37 0.12 -0.68 | -0.36 -0.12 -0.30 | -0.34 -0.14 -0.43 |
| O2 | 2.42 -0.46 -0.08 | 0.38 0.62 -0.97 | -0.37 1.42 0.22 | -0.22 -0.57 0.51 | 0.82 -0.45 -0.45 | -0.14 -0.32 -0.38 |
| O3 | 0.61 -0.21 0.96 | 0.08 1.16 -0.35 | -0.27 -0.17 0.37 | 0.36 0.08 -0.49 | 0.18 -0.58 0.18 | 0.12 0.59 -0.54 |
| O4 | -1.87 0.47 -0.26 | -0.94 -0.96 0.91 | -0.38 -1.31 0.20 | 0.26 0.91 -0.75 | -0.85 0.40 0.27 | 1.01 0.26 0.04 |
| O5 | -1.34 0.60 0.26 | 0.31 0.92 -0.40 | 0.02 0.60 -0.28 | 0.06 0.43 -0.27 | -0.13 0.63 -0.74 | -0.49 -0.15 1.42 |
| O6 | -0.52 1.58 0.89 | 0.17 -0.72 -1.95 | -0.75 -1.76 -2.26 | -0.23 0.24 1.26 | 0.78 0.24 0.52 | 0.03 0.85 0.67 |
| O7 | 0.98 -0.96 0.68 | -0.03 -1.40 -0.10 | 0.23 -0.77 -0.08 | 0.01 -0.25 -0.11 | 0.33 -0.58 0.78 | 0.57 0.34 -1.46 |
| O8 | 0.15 0.59 -0.77 | -0.62 -1.60 0.70 | -0.91 0.36 -0.45 | -0.18 -0.42 -0.01 | -0.07 0.14 -0.66 | 0.31 -0.27 0.04 |
| O9 | 0.13 0.77 -0.84 | 0.15 1.62 -1.17 | -2.11 -0.32 1.95 | 0.44 0.35 -0.12 | 0.27 0.40 -0.22 | 0.49 0.27 0.02 |
| O10 | -0.67 0.56 -1.11 | -0.33 -1.27 0.13 | -0.67 -0.80 -0.17 | 0.23 0.39 -0.01 | -0.02 0.63 -0.41 | 0.07 -0.22 0.76 |
| O11 | 0.61 -0.62 0.66 | 0.32 1.47 -0.68 | 0.18 -0.16 0.70 | 0.18 0.73 -0.10 | 0.18 -0.07 0.63 | -0.16 0.84 -0.44 |
| O12 | 0.33 -0.73 0.54 | -0.40 -1.69 1.15 | 0.74 -0.04 -0.98 | -0.13 -0.31 0.01 | -0.22 -0.16 0.08 | -0.62 0.00 -0.05 |
| O13 | 0.47 -1.62 -1.06 | -0.49 0.52 1.46 | -0.17 1.02 1.06 | 0.47 0.30 -0.17 | -0.56 0.04 0.08 | -0.35 -1.22 -1.01 |
| O14 | 2.15 -0.33 0.68 | 0.88 1.08 0.27 | -0.76 0.63 -1.01 | -0.85 0.28 0.38 | -0.04 -0.01 -0.43 | -1.48 -0.58 -0.18 |
| O15 | 0.58 -0.91 1.39 | -0.19 0.40 0.53 | 0.68 1.11 -0.53 | 0.04 0.55 -0.59 | 0.40 0.16 -0.17 | -0.35 0.08 -0.80 |
| O16 | -2.68 0.23 -0.03 | -0.88 -0.38 1.17 | 0.78 -1.84 0.01 | 1.03 -0.15 -0.54 | 0.09 0.14 0.42 | 1.58 0.12 0.21 |
| O17 | -0.95 0.78 -0.59 | -0.49 1.37 0.29 | -0.25 0.51 -0.36 | 0.24 -0.19 0.05 | -0.40 0.41 -1.11 | -0.34 -0.56 0.59 |
| O18 | -0.67 0.91 -0.48 | -0.10 -1.70 -2.70 | 0.47 -0.05 0.31 | -0.70 -0.56 0.09 | 0.01 -0.17 -0.52 | 0.52 0.23 -0.11 |
| O19 | 1.88 -1.05 -0.84 | 1.20 -1.39 -0.45 | 1.08 -0.75 0.04 | -1.49 0.24 0.73 | -0.94 -0.22 0.60 | 0.67 -0.12 -0.91 |
| O20 | -0.79 0.26 -0.79 | -0.77 -1.12 0.79 | -0.22 0.53 -0.71 | -0.47 -0.82 0.30 | -0.73 0.32 -0.78 | -0.59 -0.63 0.34 |
| O21 | 0.00 0.45 -0.76 | 0.13 1.56 -0.90 | -0.82 0.26 1.10 | 0.37 0.23 -0.10 | -0.39 0.13 0.09 | -0.16 -0.05 0.21 |
| O22 | -0.64 0.35 -0.99 | -0.45 -1.41 0.47 | 0.19 -0.14 -0.10 | -0.13 -0.55 0.67 | -0.19 -0.03 -0.07 | -0.10 -0.86 0.80 |
| O23 | 0.04 -0.66 0.65 | 0.51 1.14 -0.13 | 0.49 -0.03 0.14 | 0.10 0.16 0.03 | 0.07 -0.48 -0.05 | -0.20 0.20 -0.75 |
| O24 | 0.36 -0.79 0.49 | 0.59 -1.57 0.83 | 1.37 0.25 -1.78 | -0.48 -0.10 -0.31 | -0.32 -0.44 -0.58 | -0.04 -0.33 -0.79 |
| O25 | 0.21 -0.12 0.54 | -0.19 1.05 2.68 | 0.55 -0.41 0.68 | -0.02 1.18 0.00 | -0.37 0.35 0.51 | 0.10 0.43 0.17 |
| O26 | 0.18 0.26 0.30 | 1.10 0.53 -1.22 | 0.56 1.07 -0.40 | -0.78 0.46 0.67 | -0.11 0.27 -0.38 | -1.25 0.01 0.24 |
| O27 | 0.24 -0.01 0.56 | 0.68 1.06 -0.60 | 0.32 -0.04 0.13 | -0.20 1.02 -0.19 | -0.04 0.50 0.32 | -0.12 1.05 -0.36 |
| O28 | -0.14 -0.19 -0.39 | -0.89 -0.48 0.14 | -0.71 -0.35 1.03 | 0.87 -0.42 -0.17 | 0.21 -0.34 0.43 | 0.30 0.14 -0.13 |
| O29 | -1.05 0.22 0.18 | -0.61 1.53 0.76 | 0.34 1.23 1.47 | 0.34 -0.30 -0.63 | 0.34 -0.17 -0.68 | -0.80 -1.06 0.87 |
| O30 | -0.15 -0.05 -0.67 | -0.12 -0.63 -2.18 | -0.36 0.82 -0.40 | 0.24 -1.72 -0.30 | 0.57 -0.38 -0.36 | -0.37 -0.27 0.04 |
| O31 | 0.62 0.10 0.27 | 0.05 -1.21 -0.43 | -0.25 -1.64 -0.33 | 0.16 0.64 0.00 | 0.27 -0.01 1.13 | 0.45 1.20 -0.44 |
| O32 | -0.77 1.52 -1.01 | 0.17 -1.89 1.58 | 0.84 -2.32 2.67 | 0.03 0.24 -0.73 | 0.23 0.50 0.52 | 0.36 0.30 0.59 |
| O33 | -1.26 0.41 -0.05 | -0.62 1.64 -0.10 | -0.90 1.69 1.65 | 0.78 -0.32 0.25 | 0.24 0.65 0.95 | 0.19 0.47 0.74 |
| O34 | 0.04 0.91 -0.85 | 0.52 1.08 -0.53 | 0.59 1.21 -0.47 | -0.74 -2.58 0.86 | -0.67 -1.80 0.02 | 0.29 -0.42 -0.10 |
| O35 | 0.76 -1.35 1.48 | 0.19 1.58 -1.33 | -0.74 1.35 -1.58 | 0.47 0.26 0.16 | 0.77 -0.54 1.23 | 0.86 -1.22 1.74 |
| O36 | 0.95 -0.05 0.28 | 0.86 -1.29 -0.32 | 1.28 -1.19 -2.17 | -0.71 -0.16 0.37 | 0.21 0.02 0.31 | 0.25 0.64 0.29 |
| Se1 | 1.17 -0.46 0.52 | 0.81 -0.59 0.75 | 1.05 -0.01 -0.29 | -0.17 -0.12 -0.66 | -0.28 -0.57 0.40 | -0.17 0.35 -0.63 |
| Se2 | 0.13 -0.05 -0.09 | -0.55 -2.22 0.49 | -0.61 -1.24 -1.07 | 0.15 0.45 -0.37 | -0.21 0.16 0.62 | 0.00 0.49 -0.05 |
| Se3 | 0.06 0.55 -0.23 | 0.31 2.16 -0.56 | -0.30 0.37 1.33 | 0.23 -0.08 0.26 | 0.36 -0.02 -0.78 | 0.37 -0.05 -0.19 |
| Se4 | -1.67 0.94 -0.19 | -0.37 0.56 -0.44 | -0.74 -0.36 0.00 | 0.33 0.09 0.82 | 0.45 0.79 -0.20 | 0.12 -0.01 0.81 |
| Se5 | 1.46 -0.64 0.25 | 0.34 -0.68 0.34 | 0.53 -0.02 -0.08 | -0.12 -0.12 -0.50 | 0.01 -0.56 1.14 | 0.17 -0.03 -0.18 |
| Se6 | -0.24 -0.64 0.16 | -0.66 -2.23 0.89 | 0.33 -0.76 -1.29 | 0.13 -0.34 -0.42 | -0.13 -0.28 0.64 | -0.08 -0.19 -0.20 |
| Se7 | -0.09 0.13 0.55 | 0.24 2.17 0.38 | 0.43 1.09 0.76 | -0.17 0.02 0.09 | 0.23 0.03 -0.64 | -0.24 -0.48 0.04 |
| Se8 | -1.13 0.45 -0.53 | -0.29 0.43 -0.98 | -1.19 0.31 0.17 | -0.06 -0.07 0.41 | 0.12 0.27 -1.09 | 0.48 -0.39 0.04 |
| Se9 | 1.16 -0.50 0.61 | 0.01 -0.60 0.98 | 0.87 -0.17 0.10 | -0.15 0.17 -0.13 | -0.21 -0.24 1.06 | -0.22 0.91 -0.35 |
| Se10 | 0.80 -0.73 -0.48 | -0.33 -1.63 0.05 | 0.05 -0.13 -0.47 | 0.01 -0.51 0.03 | -0.18 -0.64 0.39 | -0.19 -0.30 -0.21 |
| Se11 | -0.78 0.72 0.33 | 0.84 1.84 -0.95 | 0.37 0.39 0.87 | -0.33 0.60 0.34 | -0.06 0.58 -0.44 | 0.00 0.38 0.44 |
| Se12 | -0.94 0.19 -0.73 | -0.38 0.81 -0.63 | -0.83 0.47 -0.08 | 0.30 -0.12 0.19 | -0.03 0.56 -1.11 | -0.32 -0.68 0.37 |
| Sr1 | 0.63 -1.08 0.67 | 0.54 -0.09 0.48 | -0.05 0.46 0.27 | -0.38 -0.02 0.33 | 0.14 -0.42 -0.34 | -0.76 0.10 -0.35 |
| Sr2 | -0.39 1.12 -0.59 | -0.74 -0.14 -0.19 | -0.40 -0.41 -0.54 | 0.35 0.06 -0.45 | -0.20 0.48 0.10 | 0.42 -0.06 0.13 |
| Sr3 | 0.57 -1.16 0.53 | 0.56 -0.04 0.15 | -0.28 0.09 0.92 | 0.18 -0.18 0.00 | 0.36 -0.27 -0.07 | -0.66 0.40 -0.02 |
| Sr4 | -0.68 0.20 0.56 | 0.12 -1.29 -0.27 | -0.33 -1.04 0.18 | 0.30 -0.02 0.24 | 0.59 0.20 0.10 | 0.23 0.44 0.33 |
| Cd1 | -0.95 -0.70 0.49 | -0.34 -1.58 0.57 | -0.23 -0.45 0.77 | 0.25 0.35 0.06 | 0.15 0.33 -0.52 | -0.04 -0.32 0.20 |
| Cd2 | 0.83 -0.03 -0.25 | 0.14 1.24 0.08 | 0.13 0.75 0.53 | -0.02 -0.02 -0.38 | 0.10 -0.24 -0.09 | 0.21 -0.35 -0.11 |
| Cd3 | -0.50 0.59 -0.44 | -0.35 0.16 -1.26 | -0.35 0.54 -1.91 | 0.50 -0.38 0.12 | -0.14 0.34 -0.14 | 0.21 -0.10 -0.16 |
| Cd4 | 0.15 -0.44 0.41 | 0.76 0.12 0.44 | 0.78 -0.37 1.43 | -0.74 0.09 0.24 | 0.14 -0.23 -0.17 | -0.10 0.54 -0.74 |
| Eu1 | 0.18 0.43 -0.35 | -0.53 1.43 0.54 | 0.46 0.12 -0.59 | -0.09 0.51 -0.19 | -0.50 0.20 0.10 | -0.47 -0.05 -0.03 |
| Eu2 | -0.77 1.09 -0.55 | -0.64 -0.08 0.08 | 0.64 0.16 -0.84 | -0.13 0.16 -0.06 | -0.41 0.19 -0.23 | 0.52 -0.40 0.10 |
| Eu3 | 0.03 -0.67 0.13 | -0.01 -1.32 -0.36 | -0.51 -0.05 0.71 | 0.15 -0.80 0.41 | 0.15 -0.37 -0.15 | 0.01 -0.10 -0.01 |
| Eu4 | 0.43 0.61 -0.25 | -0.03 1.27 0.24 | 0.04 0.07 -0.55 | -0.25 0.91 -0.48 | 0.00 0.30 0.22 | 0.23 0.29 -0.14 |

They add this to e, in C/m²:

```
-0.038  -0.036   0.009   0.001   0.025  -0.014
 0.005  -0.008  -0.008   0.037   0.035   0.016
 0.026   0.026   0.041  -0.012  -0.074  -0.050
```

So the whole tensor is:

```
-0.046  -0.034   0.014   0.006   0.030  -0.020
-0.003  -0.014   0.008   0.032   0.034   0.018
 0.026   0.025   0.042  -0.001  -0.069  -0.052
```

Its largest entry has a size of 0.07 ± 0.01 C/m². Worked out again, it changes by 0.001 with every frequency raised by 0.04%, as the tests moved the first frozen mode, with its noise added in quadrature.

The same shifts lower the elastic constants by ΛᵀΦ⁻¹Λ/V, from a mean of 216.7 GPa for C₁₁, C₂₂ and C₃₃ with the atoms held to 102.7. At zero field, in GPa, they are:

```
106.9   40.7   48.4    5.7    6.0   16.8
 40.7  100.1   54.2  -15.2    3.4   13.9
 48.4   54.2  101.0   -1.6   11.9    2.4
  5.7  -15.2   -1.6   40.6    1.6    4.9
  6.0    3.4   11.9    1.6   33.0    6.6
 16.8   13.9    2.4    4.9    6.6   26.8
```

The response to a stress is d = e C⁻¹, in pC/N:

```
-0.48  -0.30   0.43   0.16   0.99  -0.60
-0.21  -0.12   0.14   0.68   0.88   0.50
 0.37   0.29   0.37   0.36  -1.94  -1.93
```

Over all directions, the largest longitudinal coefficient, the charge on two faces for a force across them, is 1.3 ± 0.1 pC/N, along (-0.68, 0.12, 0.72). Worked out again, it changes by 0.01 with every frequency raised by 0.04%, as the tests moved the first frozen mode, with its noise added in quadrature. The strained cells' mesh, cutoff and step weren't tested, and aren't in these error bars. In Kelvin's form, which doubles the shear constants, the lowest eigenvalue of the elastic constants is 25.4 GPa.

The log of the vibrations tells of the spins and the U.

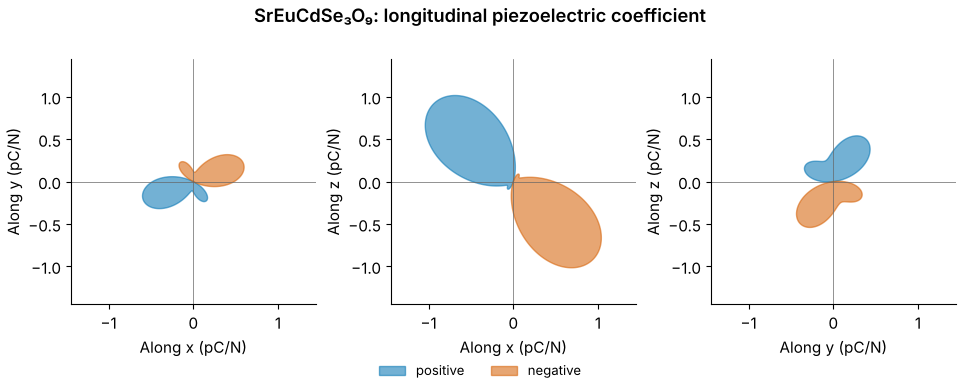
The longitudinal piezoelectric coefficient of ordering F1-107 (P1) in the three Cartesian planes. The distance from the centre is its size along that direction, and the colour its sign. A plane that looks empty has almost none.

#### Polarisation

The point group 1 is polar. A polarisation has a meaning only against a non-polar reference, and the nearest centrosymmetric arrangement that was found in this cell needs an atom to move by 2.72 Å, so none is given.

#### Second harmonics

The second-harmonic coefficients weren't calculated, since third-order perturbation theory was used only without spin.

These values belong to single orderings and aren't averaged. A disordered crystal that holds each ordering and its inverse equally has no net piezoelectricity, polarisation or second harmonic.

The error bars are numerical, and rounded up. They leave out the functional's own error, which is usually the larger, and all effects of temperature.

```
Our DFT code, r²SCAN+rVV10+U with spin, the stress and forces of a strained cell: 60 atoms (P1 at rest), 3×3×3 k-points, 500 eV, 59 s (median of 12 runs) on one NVIDIA GB200 GPU
Our DFT code, r²SCAN+rVV10+U with spin, the stress and forces of a strained cell: 60 atoms (P1 at rest), 3×3×3 k-points, 500 eV, 62 s (median of 12 runs) on one NVIDIA GB200 GPU
```

### Limits

All values are at 0 K, for a single domain.
